# Simulated properties of Ca3Sc2P4O16, polymorph F1 (part 2 of 4)

The nominal charges in Ca3Sc2P4O16 are Ca +2, Sc +3, P +5 and O -2. A structure search gave the polymorphs and their orderings their names. “The learned potential” is the interatomic potential of that search. PET-MAD and PET-OMat are open learned potentials, and are named wherever they're used. Our DFT code, like VASP, is a plane-wave DFT code. These logs supplement a report on the compound, whose other calculations supply the inputs that aren't derived here.

F1-1, one ordering of polymorph F1, as relaxed in r²SCAN+rVV10 with no U, in fractional coordinates:
P1; a 4.920, b 8.593, c 14.989, α 85.8, β 89.6, γ 86.9
Ca 0.469 0.760 0.511
Ca 0.952 0.969 0.386
Ca 0.507 0.538 0.137
Ca 0.943 0.219 0.996
Ca 0.511 0.495 0.878
Ca 0.007 0.037 0.636
Sc 0.393 0.373 0.333
Sc 0.988 0.908 0.135
Sc 0.999 0.890 0.857
Sc 0.536 0.415 0.643
P 0.015 0.553 0.497
P 0.487 0.118 0.506
P 0.521 0.776 0.277
P 0.996 0.264 0.223
P 0.479 0.047 0.985
P 0.960 0.604 0.007
P 0.059 0.273 0.777
P 0.521 0.772 0.732
O 0.578 0.214 0.422
O 0.131 0.460 0.421
O 0.412 0.853 0.359
O 0.155 0.414 0.207
O 0.410 0.224 0.973
O 0.883 0.704 0.086
O 0.117 0.190 0.311
O 0.558 0.596 0.293
O 0.648 0.013 0.070
O 0.710 0.986 0.523
O 0.798 0.850 0.254
O 0.049 0.150 0.149
O 0.340 0.803 0.192
O 0.690 0.308 0.230
O 0.732 0.502 0.527
O 0.795 0.458 0.024
O 0.864 0.683 0.917
O 0.663 0.003 0.908
O 0.906 0.339 0.855
O 0.352 0.844 0.653
O 0.979 0.727 0.468
O 0.893 0.290 0.689
O 0.626 0.604 0.716
O 0.126 0.095 0.793
O 0.216 0.539 0.576
O 0.265 0.564 0.005
O 0.326 0.356 0.763
O 0.453 0.209 0.590
O 0.773 0.870 0.743
O 0.349 0.761 0.818
O 0.204 0.962 0.991
O 0.221 0.039 0.495
Ca has 6 to 8 O at 2.21–2.76 Å (uncounted ones from 2.78); Sc has 6 O at 2.00–2.42 Å; P has 4 O at 1.52–1.57 Å.
By those neighbours, the Ca polyhedra share corners, edges and faces with one another and form chains; the Sc polyhedra share corners with one another and form isolated groups; no two P share an anion. All the bonds between cations and anions together form a three-dimensional network.

A calculation below may use another cell or other axes, or relax the structure again.

## Vibrations at the zone centre, in DFT: polymorph F1 of Ca3Sc2P4O16

The state of this polymorph that was run is F1-1.

### The relaxed cell

Frequencies are curvatures of the energy at its minimum, and a low one moves a lot with a small error in the structure. So the cell and the atoms were relaxed again with the settings that give the forces: r²SCAN+rVV10 in our DFT code, with projector-augmented waves up to 500 eV and a mesh of 5×3×2 k-points through Γ. All the runs here are without spin polarisation or spin–orbit coupling. Our DFT code's steps follow, between which the energy can also shift slightly as the basis follows the cell. The aim was forces under 0.004 eV/Å and stresses under 0.01 GPa.

| Step | Energy above the lowest (meV/atom) | Largest force component (eV/Å) | Pressure (GPa) |
| --- | --- | --- | --- |
| 1 | 0.053 | 0.0540 | 0.378 |
| 2 | 0.010 | 0.0399 | -0.007 |
| 3 | 0.004 | 0.0421 | -0.006 |
| 4 | 0.000 | 0.0043 | 0.001 |
| 5 | 0.000 | 0.0014 | 0.000 |

The volume went from 12.620 to 12.652 Å³ per atom. The total energy at rest is -876.2693 eV per atom, which compares only with runs of the same build and settings. The space group is P1 and the point group 1. The gap on this mesh is 5.03 eV. The primitive cell that it returned, averaged over that symmetry, has these vectors, as rows in Å. They fix the Cartesian axes x, y and z of every tensor below:

```
 4.9240   0.0009   0.0010
 0.4683   8.5861   0.0003
 0.0957   1.0917  14.9632
```

| Atom | Fractional coordinates in the primitive cell |
| --- | --- |
| O1 | 0.57797 0.21390 0.42220 |
| O2 | 0.13311 0.45995 0.42144 |
| O3 | 0.41059 0.85205 0.35900 |
| O4 | 0.15513 0.41450 0.20694 |
| O5 | 0.40879 0.22391 0.97245 |
| O6 | 0.88107 0.70534 0.08507 |
| O7 | 0.11723 0.19007 0.31116 |
| O8 | 0.55937 0.59650 0.29297 |
| O9 | 0.64710 0.01484 0.07058 |
| O10 | 0.70993 0.98588 0.52338 |
| O11 | 0.79576 0.85108 0.25374 |
| O12 | 0.04978 0.15044 0.14896 |
| O13 | 0.33782 0.80261 0.19257 |
| O14 | 0.69071 0.30776 0.22998 |
| O15 | 0.73377 0.50068 0.52748 |
| O16 | 0.79545 0.45765 0.02453 |
| O17 | 0.86442 0.68226 0.91678 |
| O18 | 0.66351 0.00214 0.90807 |
| O19 | 0.90550 0.33896 0.85482 |
| O20 | 0.35233 0.84418 0.65299 |
| O21 | 0.97821 0.72723 0.46776 |
| O22 | 0.89332 0.28909 0.68926 |
| O23 | 0.62575 0.60406 0.71623 |
| O24 | 0.12604 0.09428 0.79353 |
| O25 | 0.21760 0.53923 0.57615 |
| O26 | 0.26499 0.56543 0.00549 |
| O27 | 0.32572 0.35632 0.76265 |
| O28 | 0.45281 0.20903 0.59002 |
| O29 | 0.77302 0.86976 0.74327 |
| O30 | 0.34854 0.76127 0.81830 |
| O31 | 0.20390 0.96186 0.99141 |
| O32 | 0.22134 0.03846 0.49496 |
| P1 | 0.01557 0.55241 0.49754 |
| P2 | 0.48738 0.11755 0.50631 |
| P3 | 0.51943 0.77576 0.27671 |
| P4 | 0.99612 0.26462 0.22263 |
| P5 | 0.47827 0.04689 0.98485 |
| P6 | 0.96047 0.60391 0.00710 |
| P7 | 0.05929 0.27225 0.77658 |
| P8 | 0.52084 0.77209 0.73158 |
| Ca1 | 0.46956 0.75991 0.51145 |
| Ca2 | 0.95214 0.96888 0.38569 |
| Ca3 | 0.50767 0.53812 0.13735 |
| Ca4 | 0.94294 0.21883 0.99584 |
| Ca5 | 0.51139 0.49439 0.87785 |
| Ca6 | 0.00656 0.03691 0.63628 |
| Sc1 | 0.39358 0.37276 0.33245 |
| Sc2 | 0.98676 0.90849 0.13513 |
| Sc3 | 0.99882 0.89011 0.85725 |
| Sc4 | 0.53642 0.41505 0.64342 |

### Displaced cells and force constants

Each atom that symmetry doesn't relate to an earlier one was moved by 0.015 Å, in as many directions as its site's symmetry needs, and in both senses unless symmetry turns one into the other. That takes 300 cells, where there would be 300 without symmetry. Our DFT code returned these energies in eV (at zero smearing) and forces along x, y and z in eV/Å, with the shifts in Å:

```
at rest; energy -43813.463330
O1 0.00006 -0.00013 0.00042
O2 -0.00025 -0.00004 0.00036
O3 -0.00029 0.00002 0.00053
O4 0.00010 0.00021 0.00006
O5 -0.00023 0.00018 -0.00021
O6 0.00023 -0.00019 -0.00003
O7 0.00006 -0.00017 0.00050
O8 -0.00021 -0.00037 0.00036
O9 -0.00027 -0.00002 -0.00044
O10 0.00018 -0.00015 0.00044
O11 -0.00003 0.00006 0.00028
O12 0.00005 -0.00068 -0.00055
O13 0.00028 -0.00016 -0.00002
O14 -0.00038 -0.00015 0.00020
O15 -0.00013 -0.00029 0.00043
O16 -0.00001 -0.00035 -0.00060
O17 0.00005 0.00002 -0.00034
O18 0.00022 0.00001 -0.00032
O19 0.00032 0.00004 -0.00038
O20 0.00029 0.00011 0.00031
O21 0.00001 -0.00034 0.00019
O22 -0.00018 -0.00013 -0.00031
O23 0.00016 0.00025 0.00001
O24 0.00006 -0.00012 -0.00023
O25 0.00030 -0.00037 0.00064
O26 0.00020 -0.00001 -0.00045
O27 -0.00032 0.00007 0.00011
O28 -0.00002 0.00006 0.00038
O29 0.00021 0.00011 -0.00024
O30 0.00006 0.00006 -0.00019
O31 -0.00018 -0.00041 0.00010
O32 -0.00004 0.00002 0.00039
P1 0.00001 0.00081 -0.00113
P2 -0.00022 0.00035 -0.00080
P3 0.00013 0.00053 -0.00051
P4 -0.00002 0.00083 0.00006
P5 0.00022 0.00021 0.00138
P6 -0.00024 0.00014 0.00069
P7 0.00016 0.00023 0.00006
P8 -0.00049 0.00002 0.00028
Ca1 0.00008 -0.00021 -0.00083
Ca2 0.00037 -0.00022 -0.00108
Ca3 0.00012 -0.00001 0.00097
Ca4 -0.00001 -0.00025 0.00056
Ca5 -0.00021 0.00022 0.00063
Ca6 -0.00021 0.00016 -0.00021
Sc1 0.00008 0.00018 -0.00141
Sc2 0.00016 0.00022 0.00009
Sc3 -0.00027 -0.00031 0.00047
Sc4 0.00002 -0.00003 -0.00063

O1 moved by 0.01500 0.00000 0.00000; energy -43813.462081
O1 -0.16684 -0.04430 0.09086
O2 0.00927 -0.00871 -0.00277
O3 -0.00017 -0.00103 0.00027
O4 0.00197 0.00138 0.00102
O5 -0.00025 0.00023 -0.00034
O6 0.00023 -0.00037 -0.00017
O7 0.01445 0.00217 0.00280
O8 -0.00181 -0.00431 0.00084
O9 -0.00038 0.00001 -0.00071
O10 -0.00675 -0.03082 0.02529
O11 -0.00066 -0.00127 -0.00042
O12 0.00010 -0.00042 -0.00032
O13 0.00027 -0.00060 -0.00011
O14 0.00014 0.00113 -0.00235
O15 0.00126 0.00246 0.00190
O16 0.00003 -0.00031 -0.00072
O17 0.00005 0.00007 -0.00048
O18 0.00029 -0.00001 -0.00051
O19 0.00041 -0.00001 -0.00059
O20 -0.00124 0.00067 0.00001
O21 0.00161 -0.00233 -0.00015
O22 -0.00055 -0.00053 -0.00042
O23 -0.00005 0.00019 0.00010
O24 0.00014 -0.00005 -0.00053
O25 0.00061 -0.00129 0.00033
O26 0.00023 -0.00005 -0.00052
O27 -0.00030 -0.00017 -0.00011
O28 -0.01156 0.00158 -0.00743
O29 0.00023 0.00029 -0.00009
O30 0.00009 0.00011 -0.00030
O31 -0.00018 -0.00040 -0.00006
O32 0.02224 0.03078 -0.02715
P1 -0.00532 0.00297 0.00398
P2 0.12488 0.06746 -0.11748
P3 0.00015 0.00394 -0.00014
P4 -0.00222 -0.00010 0.00265
P5 0.00028 0.00017 0.00178
P6 -0.00031 0.00019 0.00090
P7 -0.00007 0.00032 0.00056
P8 -0.00022 0.00005 -0.00009
Ca1 0.00417 -0.00095 -0.00082
Ca2 -0.01053 0.00906 -0.00112
Ca3 0.00039 -0.00014 0.00070
Ca4 -0.00005 -0.00028 0.00081
Ca5 -0.00019 0.00030 0.00080
Ca6 -0.00448 0.00038 0.00063
Sc1 0.02946 -0.02992 0.02984
Sc2 -0.00001 0.00030 0.00081
Sc3 -0.00042 -0.00048 0.00072
Sc4 0.00160 0.00263 -0.00171

O1 moved by -0.01500 0.00000 0.00000; energy -43813.462086
O1 0.16560 0.04509 -0.09124
O2 -0.00985 0.00887 0.00359
O3 -0.00040 0.00109 0.00083
O4 -0.00175 -0.00093 -0.00094
O5 -0.00021 0.00013 -0.00009
O6 0.00022 -0.00001 0.00010
O7 -0.01441 -0.00251 -0.00214
O8 0.00139 0.00361 -0.00014
O9 -0.00017 -0.00004 -0.00020
O10 0.00695 0.03065 -0.02463
O11 0.00059 0.00140 0.00097
O12 -0.00001 -0.00097 -0.00084
O13 0.00028 0.00029 0.00006
O14 -0.00094 -0.00142 0.00272
O15 -0.00157 -0.00303 -0.00098
O16 -0.00005 -0.00038 -0.00050
O17 0.00004 -0.00001 -0.00023
O18 0.00015 0.00002 -0.00015
O19 0.00025 0.00009 -0.00020
O20 0.00183 -0.00042 0.00060
O21 -0.00162 0.00167 0.00059
O22 0.00019 0.00025 -0.00022
O23 0.00036 0.00031 -0.00008
O24 0.00000 -0.00019 0.00004
O25 0.00002 0.00054 0.00099
O26 0.00018 0.00002 -0.00040
O27 -0.00032 0.00030 0.00030
O28 0.01173 -0.00145 0.00808
O29 0.00019 -0.00007 -0.00041
O30 0.00004 0.00002 -0.00010
O31 -0.00018 -0.00042 0.00025
O32 -0.02285 -0.03169 0.02862
P1 0.00538 -0.00144 -0.00642
P2 -0.12371 -0.06794 0.11805
P3 0.00014 -0.00292 -0.00090
P4 0.00220 0.00172 -0.00244
P5 0.00016 0.00025 0.00103
P6 -0.00017 0.00008 0.00053
P7 0.00038 0.00014 -0.00038
P8 -0.00077 -0.00002 0.00069
Ca1 -0.00406 0.00046 -0.00089
Ca2 0.01143 -0.00952 -0.00112
Ca3 -0.00016 0.00010 0.00128
Ca4 0.00004 -0.00022 0.00034
Ca5 -0.00024 0.00014 0.00049
Ca6 0.00409 -0.00005 -0.00105
Sc1 -0.02907 0.03098 -0.03358
Sc2 0.00033 0.00014 -0.00058
Sc3 -0.00014 -0.00014 0.00026
Sc4 -0.00152 -0.00255 0.00046

O1 moved by 0.00082 0.01498 0.00000; energy -43813.461203
O1 -0.05110 -0.28067 0.28179
O2 -0.01697 0.01952 0.01528
O3 -0.00143 0.00949 0.00956
O4 -0.00712 -0.00399 -0.01006
O5 -0.00009 -0.00025 -0.00176
O6 0.00059 0.00023 -0.00201
O7 -0.00251 -0.01267 0.00549
O8 0.00199 0.01603 -0.00209
O9 -0.00128 -0.00015 -0.00271
O10 -0.01061 0.04296 -0.05440
O11 0.00052 0.00393 0.00389
O12 0.00062 -0.00657 -0.00400
O13 -0.00033 0.00316 0.00095
O14 0.00437 -0.00352 -0.00653
O15 0.00021 0.00818 0.01000
O16 0.00036 0.00025 -0.00345
O17 -0.00014 0.00175 -0.00370
O18 0.00164 -0.00108 -0.00298
O19 0.00082 -0.00073 -0.00293
O20 -0.00051 0.00443 -0.00570
O21 -0.00096 0.01427 0.00214
O22 0.00004 -0.00291 -0.00190
O23 -0.00033 0.00331 -0.00025
O24 0.00011 -0.00135 -0.00300
O25 0.00377 0.00313 0.00661
O26 -0.00009 0.00046 -0.00300
O27 -0.00076 -0.00069 -0.00045
O28 -0.00200 -0.01988 0.00637
O29 -0.00015 0.00143 -0.00510
O30 0.00105 0.00096 -0.00380
O31 -0.00026 -0.00085 -0.00197
O32 0.02832 0.01097 -0.02564
P1 0.00150 -0.02346 -0.01892
P2 0.05958 0.19183 -0.15940
P3 0.00306 -0.01803 -0.00848
P4 -0.00182 0.01404 0.00043
P5 -0.00002 0.00122 0.00569
P6 0.00000 -0.00173 0.00596
P7 0.00044 0.00271 0.00355
P8 0.00072 -0.00576 0.00798
Ca1 -0.00283 -0.01892 -0.00370
Ca2 0.00732 -0.00671 -0.02039
Ca3 -0.00074 -0.00320 0.00647
Ca4 0.00006 0.00045 0.00428
Ca5 -0.00019 -0.00008 0.00376
Ca6 0.00257 0.00525 0.01366
Sc1 -0.01850 0.04605 -0.03599
Sc2 0.00131 0.00195 0.00078
Sc3 -0.00093 -0.00033 0.00688
Sc4 0.00070 0.00555 -0.00724

O1 moved by -0.00082 -0.01498 0.00000; energy -43813.461195
O1 0.05630 0.28257 -0.29051
O2 0.01610 -0.01934 -0.01428
O3 0.00082 -0.00942 -0.00844
O4 0.00718 0.00434 0.01000
O5 -0.00037 0.00061 0.00131
O6 -0.00013 -0.00061 0.00192
O7 0.00265 0.01217 -0.00432
O8 -0.00237 -0.01663 0.00277
O9 0.00072 0.00011 0.00179
O10 0.01154 -0.04412 0.05677
O11 -0.00056 -0.00376 -0.00333
O12 -0.00051 0.00514 0.00287
O13 0.00087 -0.00344 -0.00102
O14 -0.00507 0.00313 0.00686
O15 -0.00048 -0.00870 -0.00895
O16 -0.00037 -0.00095 0.00220
O17 0.00023 -0.00169 0.00296
O18 -0.00119 0.00109 0.00231
O19 -0.00016 0.00080 0.00210
O20 0.00107 -0.00416 0.00630
O21 0.00096 -0.01488 -0.00171
O22 -0.00042 0.00262 0.00122
O23 0.00063 -0.00283 0.00025
O24 0.00003 0.00113 0.00249
O25 -0.00309 -0.00391 -0.00522
O26 0.00050 -0.00048 0.00205
O27 0.00013 0.00080 0.00061
O28 0.00210 0.01999 -0.00628
O29 0.00057 -0.00121 0.00461
O30 -0.00092 -0.00083 0.00338
O31 -0.00010 0.00003 0.00215
O32 -0.02894 -0.01078 0.02685
P1 -0.00141 0.02494 0.01636
P2 -0.06380 -0.19392 0.16855
P3 -0.00278 0.01893 0.00746
P4 0.00176 -0.01217 -0.00039
P5 0.00047 -0.00079 -0.00285
P6 -0.00047 0.00200 -0.00450
P7 -0.00013 -0.00226 -0.00331
P8 -0.00169 0.00580 -0.00738
Ca1 0.00302 0.01841 0.00198
Ca2 -0.00647 0.00598 0.01810
Ca3 0.00097 0.00314 -0.00444
Ca4 -0.00007 -0.00095 -0.00310
Ca5 -0.00023 0.00054 -0.00244
Ca6 -0.00304 -0.00502 -0.01402
Sc1 0.01738 -0.04432 0.03065
Sc2 -0.00097 -0.00153 -0.00054
Sc3 0.00037 -0.00031 -0.00587
Sc4 -0.00059 -0.00527 0.00601

O1 moved by 0.00010 0.00109 0.01496; energy -43813.459728
O1 0.09365 0.26859 -0.50610
O2 0.01156 -0.01286 -0.02656
O3 0.00130 -0.00131 -0.00878
O4 0.00339 0.00005 0.01090
O5 -0.00038 -0.00002 0.00396
O6 -0.00038 0.00106 0.00540
O7 0.00932 0.00608 0.00847
O8 -0.00358 -0.01624 0.00147
O9 0.00275 -0.00045 0.00620
O10 0.00401 -0.04743 0.01748
O11 -0.00079 -0.00162 -0.00045
O12 -0.00083 0.00766 0.00905
O13 0.00168 -0.00265 0.00119
O14 -0.00632 -0.00319 0.01623
O15 0.00636 0.00287 -0.00790
O16 -0.00075 -0.00110 0.00544
O17 0.00053 -0.00301 0.00699
O18 -0.00295 0.00195 0.00606
O19 -0.00149 0.00146 0.00765
O20 0.00127 -0.00423 0.00522
O21 0.00191 -0.00489 -0.00782
O22 0.00225 0.00240 0.00702
O23 0.00061 0.00212 0.00350
O24 -0.00080 -0.00228 0.00647
O25 -0.00437 0.00122 -0.00857
O26 0.00050 -0.00031 0.00508
O27 -0.00144 0.00216 0.00666
O28 -0.01748 0.00221 0.05884
O29 0.00130 -0.00082 0.00614
O30 -0.00223 0.00001 0.00566
O31 -0.00024 0.00009 0.00553
O32 -0.01578 -0.01659 -0.00640
P1 -0.00695 0.01180 0.02478
P2 -0.09923 -0.16080 0.35879
P3 -0.00288 0.01274 0.00309
P4 0.00740 -0.00738 -0.01508
P5 0.00032 -0.00050 -0.01001
P6 -0.00034 0.00211 -0.01132
P7 0.00165 -0.00047 -0.01439
P8 -0.00041 0.00205 -0.00993
Ca1 0.00278 0.01054 0.00856
Ca2 0.00303 -0.00768 0.02574
Ca3 0.00090 0.00492 -0.00879
Ca4 -0.00008 -0.00055 -0.00877
Ca5 -0.00040 -0.00068 -0.00780
Ca6 -0.00103 0.00405 -0.01062
Sc1 0.01712 -0.02291 0.05774
Sc2 -0.00200 -0.00363 -0.00767
Sc3 0.00195 0.00114 -0.01227
Sc4 -0.00440 -0.02567 -0.00605

O1 moved by -0.00010 -0.00109 -0.01496; energy -43813.459829
O1 -0.07978 -0.25229 0.48283
O2 -0.01202 0.01265 0.02739
O3 -0.00191 0.00142 0.00994
O4 -0.00320 0.00035 -0.01085
O5 -0.00008 0.00038 -0.00438
O6 0.00083 -0.00143 -0.00545
O7 -0.00936 -0.00653 -0.00745
O8 0.00322 0.01563 -0.00074
O9 -0.00329 0.00040 -0.00708
O10 -0.00354 0.04631 -0.01670
O11 0.00073 0.00178 0.00106
O12 0.00095 -0.00907 -0.01016
O13 -0.00111 0.00235 -0.00120
O14 0.00567 0.00294 -0.01611
O15 -0.00662 -0.00346 0.00867
O16 0.00074 0.00041 -0.00666
O17 -0.00044 0.00306 -0.00769
O18 0.00339 -0.00193 -0.00670
O19 0.00213 -0.00137 -0.00841
O20 -0.00070 0.00449 -0.00467
O21 -0.00190 0.00421 0.00819
O22 -0.00261 -0.00266 -0.00764
O23 -0.00030 -0.00158 -0.00349
O24 0.00092 0.00201 -0.00693
O25 0.00492 -0.00193 0.00978
O26 -0.00010 0.00029 -0.00600
O27 0.00081 -0.00199 -0.00642
O28 0.01675 -0.00215 -0.05602
O29 -0.00088 0.00104 -0.00665
O30 0.00235 0.00012 -0.00608
O31 -0.00012 -0.00091 -0.00532
O32 0.01581 0.01668 0.00667
P1 0.00701 -0.01014 -0.02690
P2 0.08720 0.14328 -0.33538
P3 0.00317 -0.01181 -0.00423
P4 -0.00753 0.00915 0.01514
P5 0.00013 0.00093 0.01278
P6 -0.00013 -0.00185 0.01272
P7 -0.00130 0.00094 0.01448
P8 -0.00055 -0.00203 0.01057
Ca1 -0.00261 -0.01103 -0.01021
Ca2 -0.00218 0.00705 -0.02809
Ca3 -0.00067 -0.00499 0.01077
Ca4 0.00007 0.00006 0.00991
Ca5 -0.00002 0.00111 0.00908
Ca6 0.00062 -0.00364 0.01034
Sc1 -0.01866 0.02608 -0.06262
Sc2 0.00232 0.00408 0.00784
Sc3 -0.00250 -0.00174 0.01323
Sc4 0.00436 0.02535 0.00485

O2 moved by 0.01500 0.00000 0.00000; energy -43813.461874
O1 0.00966 -0.01739 0.01353
O2 -0.19433 0.14740 0.19021
O3 -0.00130 0.00149 0.00578
O4 -0.00277 0.00005 -0.00474
O5 -0.00015 0.00030 -0.00191
O6 0.00055 -0.00048 -0.00223
O7 -0.00546 -0.00503 0.00161
O8 0.00877 0.01074 -0.00589
O9 -0.00142 0.00010 -0.00295
O10 0.00146 -0.00537 0.00437
O11 0.00071 0.00168 0.00174
O12 0.00091 -0.00505 -0.00442
O13 -0.00053 0.00143 -0.00009
O14 0.00871 -0.00315 -0.00640
O15 0.04512 -0.01754 -0.04996
O16 0.00031 -0.00002 -0.00322
O17 -0.00022 0.00117 -0.00341
O18 0.00144 -0.00077 -0.00274
O19 0.00118 -0.00022 -0.00375
O20 0.00014 -0.00109 -0.00115
O21 -0.00807 -0.02907 -0.00791
O22 -0.00209 0.00170 -0.00363
O23 0.00077 -0.00283 -0.00444
O24 0.00010 0.00154 -0.00227
O25 -0.00823 0.00417 0.01559
O26 0.00005 0.00014 -0.00289
O27 0.00173 0.00092 -0.00378
O28 0.00045 0.00358 0.00550
O29 -0.00078 -0.00100 -0.00210
O30 0.00144 -0.00081 -0.00282
O31 -0.00016 -0.00063 -0.00197
O32 -0.00180 -0.00245 0.00382
P1 0.11270 -0.06698 -0.09110
P2 0.00392 0.00836 -0.01857
P3 0.00095 -0.01016 -0.00380
P4 -0.00283 0.00645 0.00209
P5 0.00017 0.00047 0.00576
P6 -0.00017 -0.00083 0.00574
P7 -0.00043 -0.00133 0.00536
P8 -0.00119 0.00408 0.00440
Ca1 -0.00289 0.00421 -0.00585
Ca2 0.00009 0.00745 -0.00857
Ca3 -0.00034 -0.00226 0.00581
Ca4 0.00005 -0.00013 0.00443
Ca5 -0.00020 0.00047 0.00471
Ca6 -0.00023 0.00018 -0.00016
Sc1 0.04271 -0.02655 -0.04841
Sc2 0.00121 0.00193 0.00242
Sc3 -0.00132 -0.00038 0.00519
Sc4 -0.00841 -0.00850 0.01304

O2 moved by -0.01500 0.00000 0.00000; energy -43813.461892
O1 -0.00946 0.01676 -0.01247
O2 0.19160 -0.14808 -0.19051
O3 0.00069 -0.00142 -0.00463
O4 0.00291 0.00039 0.00482
O5 -0.00031 0.00006 0.00146
O6 -0.00009 0.00010 0.00215
O7 0.00552 0.00468 -0.00053
O8 -0.00910 -0.01124 0.00642
O9 0.00087 -0.00014 0.00203
O10 -0.00107 0.00497 -0.00342
O11 -0.00075 -0.00152 -0.00116
O12 -0.00079 0.00363 0.00327
O13 0.00107 -0.00170 0.00004
O14 -0.00933 0.00279 0.00664
O15 -0.04623 0.01733 0.05215
O16 -0.00032 -0.00067 0.00197
O17 0.00031 -0.00111 0.00268
O18 -0.00099 0.00078 0.00207
O19 -0.00052 0.00030 0.00293
O20 0.00042 0.00129 0.00174
O21 0.00850 0.02821 0.00820
O22 0.00171 -0.00194 0.00297
O23 -0.00047 0.00332 0.00443
O24 0.00003 -0.00177 0.00178
O25 0.00863 -0.00510 -0.01484
O26 0.00036 -0.00017 0.00195
O27 -0.00236 -0.00076 0.00397
O28 -0.00051 -0.00343 -0.00468
O29 0.00119 0.00120 0.00159
O30 -0.00131 0.00093 0.00239
O31 -0.00020 -0.00019 0.00214
O32 0.00167 0.00245 -0.00298
P1 -0.11193 0.07115 0.09218
P2 -0.00425 -0.00755 0.01667
P3 -0.00064 0.01100 0.00271
P4 0.00271 -0.00469 -0.00196
P5 0.00028 -0.00004 -0.00292
P6 -0.00031 0.00109 -0.00428
P7 0.00074 0.00176 -0.00516
P8 0.00022 -0.00400 -0.00376
Ca1 0.00309 -0.00459 0.00413
Ca2 0.00065 -0.00776 0.00629
Ca3 0.00057 0.00220 -0.00378
Ca4 -0.00007 -0.00037 -0.00325
Ca5 -0.00022 -0.00002 -0.00339
Ca6 -0.00020 0.00015 -0.00026
Sc1 -0.04086 0.02514 0.04280
Sc2 -0.00088 -0.00148 -0.00219
Sc3 0.00076 -0.00024 -0.00418
Sc4 0.00867 0.00830 -0.01424

O2 moved by 0.00082 0.01498 0.00000; energy -43813.461160
O1 -0.00810 0.01879 -0.01304
O2 0.13986 -0.29836 -0.27805
O3 0.00106 0.00161 -0.00667
O4 0.00081 -0.00168 0.00707
O5 -0.00040 0.00030 0.00154
O6 -0.00004 -0.00034 0.00161
O7 0.00458 0.01353 0.01172
O8 0.00041 -0.00994 -0.00420
O9 0.00074 0.00042 0.00180
O10 -0.00327 0.01140 -0.00356
O11 0.00085 0.00068 -0.00317
O12 -0.00020 0.00545 0.00688
O13 -0.00025 -0.00085 -0.00205
O14 -0.00731 0.00164 0.00842
O15 -0.00494 -0.01561 0.00559
O16 -0.00031 -0.00118 0.00206
O17 0.00028 -0.00124 0.00263
O18 -0.00103 0.00094 0.00209
O19 -0.00046 0.00014 0.00263
O20 0.00091 0.00232 0.00299
O21 -0.02587 0.06108 0.03026
O22 0.00119 -0.00249 0.00176
O23 0.00022 0.00203 0.00322
O24 -0.00007 -0.00136 0.00143
O25 0.00545 -0.00880 0.02957
O26 0.00033 -0.00042 0.00186
O27 -0.00172 -0.00155 0.00354
O28 -0.00109 -0.00230 -0.00647
O29 0.00150 0.00144 0.00193
O30 -0.00116 0.00075 0.00269
O31 -0.00010 0.00012 0.00202
O32 0.00151 0.00835 -0.00427
P1 -0.07789 0.22174 0.18041
P2 -0.00005 -0.01661 0.02280
P3 -0.00150 0.00473 0.00868
P4 0.00028 -0.00216 -0.01280
P5 0.00035 -0.00053 -0.00287
P6 -0.00028 0.00196 -0.00399
P7 0.00158 0.00199 -0.00449
P8 -0.00090 -0.00313 -0.00517
Ca1 -0.00152 -0.01051 -0.00320
Ca2 -0.00068 -0.01979 0.00886
Ca3 0.00091 0.00434 -0.00272
Ca4 -0.00014 -0.00042 -0.00379
Ca5 -0.00032 0.00024 -0.00346
Ca6 -0.00051 -0.00312 0.00126
Sc1 -0.01784 0.02893 0.01884
Sc2 -0.00084 -0.00424 -0.00028
Sc3 0.00074 -0.00075 -0.00435
Sc4 -0.00468 0.01245 -0.00759

O2 moved by -0.00082 -0.01498 0.00000; energy -43813.461191
O1 0.00841 -0.01917 0.01388
O2 -0.13450 0.29193 0.26648
O3 -0.00163 -0.00161 0.00769
O4 -0.00061 0.00215 -0.00698
O5 -0.00006 0.00006 -0.00197
O6 0.00049 -0.00004 -0.00167
O7 -0.00447 -0.01404 -0.01095
O8 -0.00086 0.00910 0.00501
O9 -0.00129 -0.00046 -0.00269
O10 0.00361 -0.01166 0.00449
O11 -0.00092 -0.00058 0.00371
O12 0.00031 -0.00683 -0.00803
O13 0.00083 0.00050 0.00201
O14 0.00660 -0.00195 -0.00811
O15 0.00486 0.01475 -0.00501
O16 0.00029 0.00049 -0.00327
O17 -0.00018 0.00128 -0.00332
O18 0.00147 -0.00092 -0.00273
O19 0.00111 -0.00006 -0.00341
O20 -0.00033 -0.00212 -0.00234
O21 0.02495 -0.05966 -0.02892
O22 -0.00156 0.00225 -0.00240
O23 0.00010 -0.00157 -0.00323
O24 0.00020 0.00113 -0.00190
O25 -0.00485 0.00767 -0.02820
O26 0.00008 0.00040 -0.00277
O27 0.00111 0.00171 -0.00334
O28 0.00107 0.00249 0.00730
O29 -0.00108 -0.00125 -0.00240
O30 0.00128 -0.00064 -0.00308
O31 -0.00026 -0.00094 -0.00182
O32 -0.00158 -0.00833 0.00509
P1 0.07184 -0.21478 -0.17013
P2 -0.00039 0.01728 -0.02453
P3 0.00177 -0.00349 -0.00967
P4 -0.00031 0.00375 0.01299
P5 0.00010 0.00096 0.00566
P6 -0.00020 -0.00169 0.00539
P7 -0.00126 -0.00156 0.00464
P8 -0.00009 0.00324 0.00573
Ca1 0.00167 0.01018 0.00146
Ca2 0.00143 0.01933 -0.01095
Ca3 -0.00067 -0.00439 0.00465
Ca4 0.00013 -0.00008 0.00493
Ca5 -0.00010 0.00021 0.00474
Ca6 0.00008 0.00342 -0.00174
Sc1 0.01881 -0.02865 -0.02253
Sc2 0.00116 0.00470 0.00048
Sc3 -0.00129 0.00013 0.00530
Sc4 0.00472 -0.01265 0.00647

O2 moved by 0.00010 0.00109 0.01496; energy -43813.459533
O1 -0.00373 0.01621 -0.02846
O2 0.20450 -0.31378 -0.49029
O3 0.00126 -0.00349 -0.01152
O4 0.00159 0.00416 0.01291
O5 -0.00041 -0.00030 0.00422
O6 -0.00049 0.00112 0.00616
O7 0.00637 0.01731 0.00607
O8 -0.00757 -0.01942 0.00656
O9 0.00292 -0.00066 0.00638
O10 -0.00079 0.00683 -0.00754
O11 -0.00080 -0.00367 -0.00150
O12 -0.00048 0.00885 0.00967
O13 0.00202 -0.00425 0.00147
O14 -0.01163 0.00513 0.01140
O15 -0.03399 0.01443 0.02004
O16 -0.00073 -0.00092 0.00591
O17 0.00074 -0.00282 0.00770
O18 -0.00298 0.00202 0.00606
O19 -0.00172 0.00062 0.00812
O20 0.00147 0.00448 0.00366
O21 -0.00859 0.02873 -0.01200
O22 0.00391 -0.00515 0.00732
O23 0.00071 0.00709 0.00888
O24 -0.00026 -0.00441 0.00500
O25 0.01605 0.03143 0.06815
O26 0.00049 -0.00027 0.00581
O27 -0.00360 -0.00296 0.00929
O28 0.00092 -0.01047 -0.00981
O29 0.00277 0.00285 0.00444
O30 -0.00306 0.00212 0.00639
O31 -0.00030 0.00004 0.00566
O32 0.00093 0.00285 -0.00847
P1 -0.11487 0.19822 0.34053
P2 -0.00567 -0.00446 0.03282
P3 -0.00218 0.02308 0.00599
P4 0.00072 -0.01275 -0.01200
P5 0.00031 -0.00018 -0.01020
P6 -0.00044 0.00193 -0.01272
P7 0.00257 0.00499 -0.01438
P8 -0.00038 -0.00986 -0.01066
Ca1 -0.00197 -0.01697 0.01106
Ca2 -0.00077 -0.01204 0.01511
Ca3 0.00161 0.00441 -0.01086
Ca4 -0.00018 -0.00037 -0.00920
Ca5 -0.00039 -0.00050 -0.01000
Ca6 0.00014 0.00082 0.00129
Sc1 -0.03290 0.02025 0.06114
Sc2 -0.00259 -0.00294 -0.00781
Sc3 0.00249 -0.00028 -0.01191
Sc4 -0.01103 0.02293 -0.02588

O2 moved by -0.00010 -0.00109 -0.01496; energy -43813.459635
O1 0.00376 -0.01634 0.02952
O2 -0.19495 0.29353 0.46976
O3 -0.00188 0.00353 0.01270
O4 -0.00141 -0.00380 -0.01298
O5 -0.00005 0.00065 -0.00465
O6 0.00094 -0.00148 -0.00622
O7 -0.00635 -0.01793 -0.00507
O8 0.00727 0.01884 -0.00578
O9 -0.00346 0.00061 -0.00727
O10 0.00118 -0.00717 0.00840
O11 0.00073 0.00381 0.00212
O12 0.00060 -0.01031 -0.01082
O13 -0.00144 0.00394 -0.00147
O14 0.01104 -0.00550 -0.01117
O15 0.03304 -0.01472 -0.01915
O16 0.00071 0.00023 -0.00714
O17 -0.00065 0.00288 -0.00841
O18 0.00343 -0.00201 -0.00671
O19 0.00237 -0.00054 -0.00891
O20 -0.00090 -0.00421 -0.00309
O21 0.00873 -0.02973 0.01190
O22 -0.00427 0.00486 -0.00797
O23 -0.00037 -0.00657 -0.00886
O24 0.00039 0.00416 -0.00548
O25 -0.01484 -0.03102 -0.06470
O26 -0.00008 0.00026 -0.00674
O27 0.00297 0.00309 -0.00908
O28 -0.00097 0.01054 0.01050
O29 -0.00235 -0.00263 -0.00495
O30 0.00319 -0.00199 -0.00680
O31 -0.00006 -0.00087 -0.00546
O32 -0.00104 -0.00280 0.00924
P1 0.10126 -0.17509 -0.32018
P2 0.00528 0.00509 -0.03432
P3 0.00249 -0.02208 -0.00717
P4 -0.00077 0.01454 0.01210
P5 0.00014 0.00061 0.01300
P6 -0.00004 -0.00168 0.01414
P7 -0.00224 -0.00451 0.01454
P8 -0.00060 0.00986 0.01127
Ca1 0.00213 0.01657 -0.01259
Ca2 0.00153 0.01169 -0.01743
Ca3 -0.00139 -0.00451 0.01285
Ca4 0.00017 -0.00013 0.01036
Ca5 -0.00004 0.00094 0.01128
Ca6 -0.00056 -0.00050 -0.00163
Sc1 0.03657 -0.02232 -0.06703
Sc2 0.00291 0.00342 0.00797
Sc3 -0.00305 -0.00034 0.01289
Sc4 0.01091 -0.02283 0.02469

O3 moved by 0.01500 0.00000 0.00000; energy -43813.461967
O1 0.00016 -0.00122 0.00208
O2 -0.00122 0.00134 0.00181
O3 -0.18105 0.10870 0.18420
O4 -0.00030 -0.00101 0.00155
O5 -0.00031 0.00071 -0.00078
O6 0.00024 -0.00242 -0.00209
O7 0.00107 -0.00488 0.00381
O8 -0.01440 -0.01591 -0.00841
O9 -0.00195 0.00058 -0.00218
O10 0.00108 0.00109 0.00121
O11 0.05279 -0.00386 -0.06403
O12 0.00089 0.00150 0.00081
O13 -0.00463 0.00554 0.02477
O14 0.00041 -0.00087 0.00123
O15 0.00103 0.00175 -0.00017
O16 -0.00004 -0.00078 -0.00110
O17 -0.00001 0.00012 -0.00149
O18 0.00086 -0.00025 -0.00148
O19 0.00053 -0.00006 -0.00136
O20 0.00003 0.00043 -0.00055
O21 0.01408 0.00482 -0.00702
O22 -0.00059 -0.00008 -0.00130
O23 0.00014 -0.00008 -0.00080
O24 0.00010 0.00026 -0.00110
O25 -0.00025 -0.00010 0.00014
O26 0.00051 -0.00016 -0.00093
O27 -0.00006 0.00017 -0.00077
O28 -0.00102 -0.00090 -0.00059
O29 -0.00007 0.00000 -0.00120
O30 0.00047 -0.00008 -0.00116
O31 0.00066 -0.00030 -0.00160
O32 -0.00092 -0.00480 -0.00472
P1 0.00095 -0.00456 -0.00029
P2 0.00489 0.00225 -0.00085
P3 0.13604 -0.08231 -0.12993
P4 -0.00230 0.00114 -0.00558
P5 0.00028 -0.00025 0.00314
P6 -0.00079 0.00129 0.00270
P7 0.00008 -0.00002 0.00182
P8 -0.00040 0.00033 0.00204
Ca1 0.00491 -0.00152 0.00247
Ca2 -0.00420 -0.00862 -0.00590
Ca3 0.00116 -0.00027 0.00226
Ca4 -0.00005 -0.00069 0.00132
Ca5 -0.00018 0.00025 0.00171
Ca6 -0.00063 0.00023 0.00151
Sc1 0.00336 0.00440 -0.00599
Sc2 -0.01086 -0.00077 0.00910
Sc3 -0.00063 -0.00016 0.00248
Sc4 0.00015 0.00003 0.00120

O3 moved by -0.01500 0.00000 0.00000; energy -43813.461962
O1 -0.00007 0.00104 -0.00129
O2 0.00076 -0.00146 -0.00114
O3 0.18325 -0.10820 -0.17969
O4 0.00052 0.00148 -0.00147
O5 -0.00015 -0.00035 0.00037
O6 0.00021 0.00203 0.00207
O7 -0.00091 0.00465 -0.00289
O8 0.01371 0.01548 0.00936
O9 0.00140 -0.00063 0.00132
O10 -0.00076 -0.00136 -0.00026
O11 -0.05185 0.00389 0.06286
O12 -0.00080 -0.00285 -0.00192
O13 0.00533 -0.00578 -0.02451
O14 -0.00121 0.00064 -0.00085
O15 -0.00132 -0.00237 0.00103
O16 0.00001 0.00009 -0.00008
O17 0.00011 -0.00009 0.00083
O18 -0.00043 0.00028 0.00086
O19 0.00011 0.00015 0.00062
O20 0.00056 -0.00021 0.00119
O21 -0.01418 -0.00574 0.00769
O22 0.00024 -0.00018 0.00070
O23 0.00017 0.00059 0.00084
O24 0.00002 -0.00051 0.00065
O25 0.00088 -0.00067 0.00115
O26 -0.00009 0.00014 0.00005
O27 -0.00057 -0.00003 0.00101
O28 0.00100 0.00106 0.00137
O29 0.00049 0.00021 0.00075
O30 -0.00036 0.00021 0.00080
O31 -0.00101 -0.00053 0.00181
O32 0.00089 0.00490 0.00559
P1 -0.00095 0.00635 -0.00195
P2 -0.00534 -0.00163 -0.00074
P3 -0.13758 0.08184 0.12609
P4 0.00232 0.00044 0.00578
P5 0.00017 0.00067 -0.00041
P6 0.00030 -0.00102 -0.00137
P7 0.00024 0.00048 -0.00174
P8 -0.00058 -0.00028 -0.00152
Ca1 -0.00483 0.00120 -0.00422
Ca2 0.00355 0.00891 0.00396
Ca3 -0.00092 0.00017 -0.00040
Ca4 0.00004 0.00018 -0.00021
Ca5 -0.00024 0.00019 -0.00048
Ca6 0.00020 0.00008 -0.00198
Sc1 -0.00330 -0.00424 0.00331
Sc2 0.01100 0.00131 -0.00887
Sc3 0.00009 -0.00045 -0.00159
Sc4 -0.00011 -0.00010 -0.00249

O3 moved by 0.00082 0.01498 0.00000; energy -43813.461584
O1 -0.00099 0.00935 -0.00150
O2 0.00113 0.00159 -0.00316
O3 0.09615 -0.23805 -0.21543
O4 0.00211 0.00584 -0.00191
O5 -0.00021 0.00013 0.00025
O6 -0.00030 -0.00056 0.00114
O7 -0.00220 0.01183 -0.00592
O8 -0.01487 0.05002 0.03918
O9 0.00000 -0.00086 0.00041
O10 0.00112 0.00166 0.00664
O11 0.00641 -0.02049 -0.00742
O12 -0.00075 0.00000 -0.00222
O13 0.00165 -0.01342 0.00841
O14 -0.00348 0.00685 -0.00100
O15 0.00044 0.00051 -0.00165
O16 -0.00049 0.00023 0.00065
O17 0.00027 -0.00066 0.00126
O18 -0.00026 0.00023 0.00059
O19 0.00005 0.00044 0.00082
O20 0.00092 -0.00156 0.00113
O21 0.00320 -0.00442 -0.00419
O22 0.00010 0.00066 0.00087
O23 0.00029 0.00008 0.00051
O24 0.00000 -0.00021 0.00101
O25 -0.00067 -0.00021 -0.00102
O26 0.00084 0.00009 0.00118
O27 -0.00030 0.00040 0.00087
O28 0.00095 0.00475 0.00400
O29 0.00026 -0.00033 0.00122
O30 -0.00038 -0.00007 0.00099
O31 -0.00023 -0.00077 0.00105
O32 -0.00122 0.00795 0.01210
P1 -0.00046 0.00075 0.00491
P2 -0.00433 -0.01020 -0.00681
P3 -0.06877 0.20209 0.17672
P4 0.00433 -0.00734 0.00947
P5 0.00051 0.00051 -0.00013
P6 -0.00073 0.00010 -0.00195
P7 0.00009 -0.00024 -0.00210
P8 -0.00041 0.00091 -0.00182
Ca1 -0.00094 0.01278 -0.00977
Ca2 -0.00812 0.00749 -0.00245
Ca3 -0.00082 -0.00283 -0.00665
Ca4 0.00008 -0.00065 0.00001
Ca5 -0.00018 -0.00005 -0.00094
Ca6 -0.00019 0.00026 -0.00463
Sc1 -0.00621 -0.02551 0.00804
Sc2 -0.00308 0.00426 0.00183
Sc3 0.00004 0.00019 -0.00199
Sc4 -0.00036 -0.00350 -0.00061

O3 moved by -0.00082 -0.01498 0.00000; energy -43813.461572
O1 0.00111 -0.00955 0.00242
O2 -0.00167 -0.00162 0.00395
O3 -0.10083 0.24051 0.22650
O4 -0.00191 -0.00542 0.00196
O5 -0.00025 0.00021 -0.00066
O6 0.00077 0.00025 -0.00115
O7 0.00225 -0.01208 0.00685
O8 0.01513 -0.05254 -0.03964
O9 -0.00051 0.00079 -0.00125
O10 -0.00074 -0.00197 -0.00569
O11 -0.00689 0.02072 0.00850
O12 0.00085 -0.00147 0.00106
O13 -0.00112 0.01336 -0.00833
O14 0.00273 -0.00719 0.00134
O15 -0.00069 -0.00105 0.00252
O16 0.00048 -0.00091 -0.00186
O17 -0.00017 0.00071 -0.00194
O18 0.00068 -0.00020 -0.00120
O19 0.00059 -0.00035 -0.00158
O20 -0.00034 0.00178 -0.00050
O21 -0.00320 0.00384 0.00452
O22 -0.00045 -0.00092 -0.00148
O23 0.00002 0.00043 -0.00048
O24 0.00012 -0.00004 -0.00146
O25 0.00127 -0.00051 0.00230
O26 -0.00045 -0.00009 -0.00209
O27 -0.00033 -0.00026 -0.00064
O28 -0.00099 -0.00462 -0.00321
O29 0.00017 0.00054 -0.00168
O30 0.00049 0.00020 -0.00137
O31 -0.00014 -0.00006 -0.00081
O32 0.00106 -0.00785 -0.01115
P1 0.00051 0.00070 -0.00722
P2 0.00392 0.01094 0.00510
P3 0.07313 -0.20281 -0.18743
P4 -0.00439 0.00907 -0.00920
P5 -0.00006 -0.00006 0.00286
P6 0.00025 0.00013 0.00330
P7 0.00023 0.00070 0.00220
P8 -0.00057 -0.00087 0.00236
Ca1 0.00109 -0.01304 0.00821
Ca2 0.00867 -0.00768 0.00041
Ca3 0.00107 0.00273 0.00868
Ca4 -0.00010 0.00016 0.00112
Ca5 -0.00024 0.00049 0.00219
Ca6 -0.00023 0.00006 0.00418
Sc1 0.00644 0.02593 -0.01092
Sc2 0.00338 -0.00370 -0.00183
Sc3 -0.00058 -0.00081 0.00290
Sc4 0.00041 0.00343 -0.00068

O3 moved by 0.00010 0.00109 0.01496; energy -43813.459193
O1 -0.00029 0.00957 -0.00979
O2 0.00506 -0.00739 -0.01154
O3 0.17986 -0.23567 -0.53243
O4 0.00033 0.00323 -0.00505
O5 0.00002 -0.00196 0.00341
O6 0.00098 0.00654 0.00863
O7 -0.00057 0.00187 -0.00917
O8 -0.00499 0.02742 -0.00667
O9 0.00391 -0.00439 0.00847
O10 0.00335 0.00973 0.00585
O11 -0.04190 0.00449 0.02142
O12 0.00003 -0.00787 -0.00348
O13 0.00409 0.02062 0.04993
O14 0.00013 0.00175 -0.00448
O15 0.00021 -0.00712 0.00166
O16 -0.00010 0.00162 0.00321
O17 0.00057 -0.00174 0.00725
O18 -0.00317 0.00184 0.00655
O19 -0.00109 0.00095 0.00616
O20 0.00133 0.00103 0.01189
O21 -0.00577 -0.01349 0.00526
O22 0.00218 -0.00043 0.00573
O23 0.00051 0.00108 0.00542
O24 -0.00025 -0.00186 0.00529
O25 0.00021 -0.00641 0.00311
O26 -0.00001 0.00174 0.00461
O27 -0.00181 -0.00047 0.00559
O28 0.00110 0.00516 0.00402
O29 0.00275 0.00078 0.00657
O30 -0.00267 0.00034 0.00742
O31 -0.00076 -0.00172 0.00746
O32 -0.00316 0.01557 0.01051
P1 -0.00350 0.02141 0.00482
P2 -0.00540 -0.01834 0.00157
P3 -0.11792 0.18501 0.40986
P4 0.00143 0.00245 0.01267
P5 0.00029 0.00292 -0.01156
P6 -0.00038 -0.00460 -0.01316
P7 0.00081 0.00102 -0.01108
P8 -0.00343 0.00054 -0.01460
Ca1 0.00551 -0.00598 0.02097
Ca2 -0.00313 -0.00351 0.02519
Ca3 0.00095 -0.01010 -0.00310
Ca4 0.00015 0.00115 -0.00475
Ca5 -0.00019 -0.00005 -0.00743
Ca6 0.00012 -0.00161 -0.00865
Sc1 -0.00480 -0.01035 0.02183
Sc2 -0.01131 0.01477 -0.02130
Sc3 0.00209 -0.00086 -0.01319
Sc4 -0.00136 0.00131 -0.01092

O3 moved by -0.00010 -0.00109 -0.01496; energy -43813.459018
O1 0.00042 -0.00981 0.01052
O2 -0.00553 0.00728 0.01217
O3 -0.19732 0.26044 0.56371
O4 -0.00014 -0.00283 0.00522
O5 -0.00048 0.00233 -0.00382
O6 -0.00056 -0.00694 -0.00868
O7 0.00073 -0.00234 0.01023
O8 0.00464 -0.02812 0.00782
O9 -0.00445 0.00437 -0.00935
O10 -0.00291 -0.00991 -0.00494
O11 0.04272 -0.00444 -0.02080
O12 0.00007 0.00656 0.00245
O13 -0.00378 -0.02163 -0.05188
O14 -0.00091 -0.00205 0.00492
O15 -0.00043 0.00652 -0.00084
O16 0.00008 -0.00233 -0.00440
O17 -0.00047 0.00178 -0.00793
O18 0.00360 -0.00181 -0.00718
O19 0.00173 -0.00086 -0.00692
O20 -0.00077 -0.00076 -0.01120
O21 0.00570 0.01278 -0.00500
O22 -0.00254 0.00017 -0.00636
O23 -0.00019 -0.00060 -0.00539
O24 0.00038 0.00163 -0.00576
O25 0.00033 0.00563 -0.00188
O26 0.00042 -0.00178 -0.00551
O27 0.00118 0.00061 -0.00538
O28 -0.00113 -0.00506 -0.00330
O29 -0.00232 -0.00057 -0.00704
O30 0.00279 -0.00023 -0.00779
O31 0.00040 0.00091 -0.00725
O32 0.00293 -0.01530 -0.00958
P1 0.00351 -0.01982 -0.00689
P2 0.00497 0.01898 -0.00301
P3 0.13394 -0.20725 -0.44300
P4 -0.00147 -0.00078 -0.01272
P5 0.00016 -0.00252 0.01433
P6 -0.00009 0.00492 0.01454
P7 -0.00049 -0.00057 0.01120
P8 0.00242 -0.00047 0.01511
Ca1 -0.00494 0.00463 -0.01970
Ca2 0.00394 0.00322 -0.02711
Ca3 -0.00074 0.01016 0.00496
Ca4 -0.00017 -0.00166 0.00584
Ca5 -0.00023 0.00050 0.00869
Ca6 -0.00054 0.00191 0.00825
Sc1 0.00494 0.01069 -0.02460
Sc2 0.01183 -0.01449 0.02143
Sc3 -0.00263 0.00023 0.01412
Sc4 0.00141 -0.00132 0.00969

O4 moved by 0.01500 0.00000 0.00000; energy -43813.461120
O1 0.00194 -0.00743 0.00427
O2 -0.00314 0.00084 0.00183
O3 -0.00071 0.00209 0.00063
O4 -0.29413 -0.23638 0.05251
O5 -0.00034 -0.00053 0.00040
O6 0.00285 0.00177 0.00084
O7 -0.01341 0.01012 -0.00651
O8 0.00830 0.00751 0.00391
O9 0.00060 0.00081 0.00102
O10 0.00044 -0.00109 0.00109
O11 0.00206 0.00312 -0.00116
O12 -0.00278 0.01960 0.00370
O13 -0.00109 0.00437 -0.00022
O14 0.09677 0.02373 -0.01950
O15 -0.00035 -0.00015 0.00102
O16 0.00269 -0.00337 0.00130
O17 -0.00083 0.00013 -0.00049
O18 -0.00017 0.00038 0.00066
O19 0.00022 -0.00021 0.00039
O20 0.00033 0.00015 0.00055
O21 0.00001 0.00050 0.00015
O22 0.00000 -0.00022 0.00015
O23 0.00016 0.00042 0.00026
O24 0.00005 -0.00026 0.00017
O25 0.00052 -0.00024 0.00112
O26 -0.00205 0.00045 -0.00344
O27 -0.00051 -0.00006 0.00050
O28 -0.00018 -0.00006 0.00074
O29 0.00039 0.00026 0.00010
O30 -0.00009 0.00029 -0.00002
O31 -0.00015 0.00037 0.00118
O32 -0.00081 -0.00021 -0.00007
P1 0.00032 -0.00053 -0.00272
P2 0.00198 0.00167 -0.00306
P3 -0.00118 -0.00821 -0.00008
P4 0.17158 0.15176 -0.02734
P5 -0.00003 0.00025 -0.00110
P6 0.00436 0.00134 0.00028
P7 0.00033 0.00039 -0.00084
P8 -0.00061 -0.00021 -0.00016
Ca1 0.00017 -0.00065 -0.00095
Ca2 -0.00056 -0.00281 0.00215
Ca3 0.02143 0.02104 -0.01598
Ca4 -0.00010 0.00059 -0.00341
Ca5 -0.00069 0.00079 0.00082
Ca6 -0.00030 0.00015 -0.00053
Sc1 0.00724 0.01863 0.00810
Sc2 -0.00034 -0.00978 -0.00038
Sc3 -0.00010 -0.00126 -0.00033
Sc4 -0.00008 0.00014 -0.00157

O4 moved by -0.01500 0.00000 0.00000; energy -43813.461101
O1 -0.00177 0.00709 -0.00338
O2 0.00255 -0.00090 -0.00110
O3 0.00011 -0.00199 0.00046
O4 0.29756 0.24876 -0.05465
O5 -0.00013 0.00088 -0.00082
O6 -0.00229 -0.00208 -0.00090
O7 0.01394 -0.00980 0.00694
O8 -0.00859 -0.00803 -0.00307
O9 -0.00111 -0.00084 -0.00187
O10 -0.00007 0.00078 -0.00021
O11 -0.00208 -0.00294 0.00171
O12 0.00326 -0.02067 -0.00469
O13 0.00162 -0.00461 0.00018
O14 -0.09919 -0.02539 0.02054
O15 0.00009 -0.00042 -0.00015
O16 -0.00265 0.00264 -0.00259
O17 0.00093 -0.00006 -0.00022
O18 0.00059 -0.00035 -0.00128
O19 0.00043 0.00029 -0.00116
O20 0.00025 0.00008 0.00007
O21 0.00000 -0.00117 0.00023
O22 -0.00036 -0.00005 -0.00078
O23 0.00015 0.00008 -0.00024
O24 0.00008 0.00001 -0.00064
O25 0.00008 -0.00051 0.00015
O26 0.00241 -0.00050 0.00254
O27 -0.00012 0.00020 -0.00028
O28 0.00014 0.00016 0.00002
O29 0.00003 -0.00005 -0.00058
O30 0.00021 -0.00016 -0.00037
O31 -0.00021 -0.00118 -0.00096
O32 0.00070 0.00024 0.00083
P1 -0.00030 0.00213 0.00045
P2 -0.00238 -0.00091 0.00145
P3 0.00144 0.00910 -0.00095
P4 -0.17698 -0.16302 0.02971
P5 0.00048 0.00017 0.00384
P6 -0.00489 -0.00108 0.00110
P7 -0.00001 0.00007 0.00096
P8 -0.00038 0.00026 0.00073
Ca1 -0.00001 0.00020 -0.00071
Ca2 0.00126 0.00231 -0.00427
Ca3 -0.01924 -0.01977 0.01672
Ca4 0.00006 -0.00106 0.00448
Ca5 0.00027 -0.00034 0.00046
Ca6 -0.00013 0.00017 0.00012
Sc1 -0.00611 -0.01823 -0.00996
Sc2 0.00064 0.01003 0.00054
Sc3 -0.00044 0.00062 0.00127
Sc4 0.00013 -0.00019 0.00031

O4 moved by 0.00082 0.01498 0.00000; energy -43813.459703
O1 0.00131 -0.00467 0.00071
O2 -0.00054 -0.00194 0.00452
O3 -0.00156 0.00583 0.00318
O4 -0.24687 -0.46596 0.11256
O5 -0.00064 -0.00084 0.00147
O6 0.00167 0.01083 -0.00519
O7 0.01650 0.04485 -0.04982
O8 0.00608 0.00906 0.00835
O9 0.00212 0.00315 0.00302
O10 0.00028 -0.00003 -0.00048
O11 0.00347 0.00728 -0.00054
O12 0.02240 0.05157 0.01692
O13 -0.00084 0.00938 0.00004
O14 0.02133 -0.00976 -0.00397
O15 -0.00043 -0.00028 0.00097
O16 0.00107 -0.00507 -0.00452
O17 -0.00086 0.00166 -0.00404
O18 -0.00064 0.00108 0.00136
O19 0.00057 -0.00115 -0.00022
O20 0.00007 0.00066 -0.00055
O21 -0.00001 0.00187 0.00020
O22 -0.00030 -0.00042 -0.00071
O23 0.00010 0.00025 -0.00054
O24 0.00016 -0.00003 -0.00041
O25 0.00058 0.00004 0.00133
O26 -0.00091 0.00005 -0.00669
O27 -0.00048 -0.00034 -0.00028
O28 -0.00020 -0.00128 -0.00125
O29 0.00032 0.00055 -0.00075
O30 0.00024 0.00066 -0.00117
O31 0.00043 0.00171 0.00206
O32 -0.00122 0.00073 -0.00222
P1 0.00092 -0.00146 -0.00387
P2 0.00184 0.00091 0.00248
P3 -0.00205 -0.01856 -0.00369
P4 0.16458 0.33742 -0.06084
P5 -0.00019 -0.00085 -0.00356
P6 0.00383 0.00037 0.01059
P7 0.00032 0.00070 0.00053
P8 -0.00061 -0.00057 0.00176
Ca1 0.00010 -0.00201 -0.00123
Ca2 -0.00238 -0.01004 0.00384
Ca3 0.01626 0.01472 -0.00433
Ca4 -0.00129 0.00444 -0.00690
Ca5 -0.00047 0.00202 0.00317
Ca6 -0.00032 -0.00001 0.00126
Sc1 -0.00130 0.04497 -0.01169
Sc2 -0.00211 -0.02924 -0.00176
Sc3 -0.00046 -0.00365 0.00110
Sc4 0.00010 0.00138 -0.00024

O4 moved by -0.00082 -0.01498 0.00000; energy -43813.459541
O1 -0.00120 0.00457 0.00000
O2 0.00011 0.00177 -0.00390
O3 0.00097 -0.00579 -0.00207
O4 0.27012 0.49636 -0.11935
O5 0.00018 0.00123 -0.00191
O6 -0.00125 -0.01121 0.00505
O7 -0.01679 -0.04615 0.05252
O8 -0.00637 -0.00983 -0.00748
O9 -0.00272 -0.00317 -0.00395
O10 0.00008 -0.00023 0.00135
O11 -0.00356 -0.00716 0.00115
O12 -0.02305 -0.05459 -0.01864
O13 0.00146 -0.00969 -0.00003
O14 -0.02239 0.00990 0.00446
O15 0.00018 -0.00031 -0.00013
O16 -0.00106 0.00433 0.00333
O17 0.00096 -0.00163 0.00333
O18 0.00109 -0.00106 -0.00202
O19 0.00008 0.00124 -0.00057
O20 0.00051 -0.00043 0.00116
O21 0.00003 -0.00260 0.00020
O22 -0.00007 0.00016 0.00007
O23 0.00021 0.00024 0.00054
O24 -0.00004 -0.00021 -0.00008
O25 0.00001 -0.00080 -0.00009
O26 0.00132 -0.00012 0.00577
O27 -0.00014 0.00049 0.00047
O28 0.00017 0.00139 0.00197
O29 0.00009 -0.00034 0.00025
O30 -0.00011 -0.00054 0.00076
O31 -0.00079 -0.00253 -0.00189
O32 0.00116 -0.00068 0.00301
P1 -0.00093 0.00317 0.00169
P2 -0.00233 -0.00027 -0.00398
P3 0.00232 0.01965 0.00256
P4 -0.18719 -0.36415 0.06703
P5 0.00063 0.00123 0.00640
P6 -0.00433 -0.00001 -0.00917
P7 0.00000 -0.00026 -0.00036
P8 -0.00037 0.00063 -0.00116
Ca1 0.00006 0.00160 -0.00044
Ca2 0.00314 0.00960 -0.00605
Ca3 -0.01519 -0.01444 0.00572
Ca4 0.00127 -0.00501 0.00808
Ca5 0.00004 -0.00158 -0.00189
Ca6 -0.00010 0.00032 -0.00166
Sc1 0.00144 -0.04452 0.00908
Sc2 0.00248 0.02982 0.00195
Sc3 -0.00010 0.00304 -0.00012
Sc4 -0.00004 -0.00144 -0.00097

O4 moved by 0.00010 0.00109 0.01496; energy -43813.462189
O1 0.00115 -0.01066 0.01212
O2 -0.00509 0.00715 0.01322
O3 0.00112 -0.00156 -0.00429
O4 0.03199 0.07676 -0.15875
O5 -0.00084 0.00247 0.00196
O6 -0.00006 -0.00656 0.00120
O7 -0.01644 -0.06221 0.01794
O8 0.00384 0.01032 -0.00731
O9 0.00035 0.00086 -0.00014
O10 0.00085 -0.00239 0.00452
O11 0.00299 0.00212 -0.00840
O12 0.01449 0.04016 -0.01048
O13 -0.00409 0.00096 -0.00938
O14 0.00231 -0.00333 -0.02921
O15 -0.00250 0.00008 0.00485
O16 0.00244 -0.00215 0.00693
O17 0.00082 -0.00368 0.00540
O18 -0.00145 0.00127 0.00233
O19 -0.00103 0.00134 0.00511
O20 0.00134 -0.00060 0.00507
O21 -0.00042 0.00111 0.00169
O22 0.00183 -0.00044 0.00477
O23 0.00029 0.00198 0.00412
O24 -0.00020 -0.00147 0.00352
O25 0.00257 0.00015 0.00643
O26 0.00041 -0.00421 0.00704
O27 -0.00150 -0.00004 0.00488
O28 -0.00015 0.00196 0.00578
O29 0.00134 0.00030 0.00386
O30 -0.00175 0.00007 0.00463
O31 -0.00009 0.00033 0.00144
O32 -0.00066 -0.00153 0.00405
P1 0.00370 -0.00647 -0.01279
P2 0.00224 0.00382 -0.01376
P3 0.00084 -0.00674 0.01485
P4 -0.02452 -0.03809 0.11774
P5 0.00153 -0.00276 -0.00154
P6 -0.00400 0.00966 -0.00909
P7 0.00084 0.00036 -0.00910
P8 -0.00083 -0.00086 -0.00810
Ca1 0.00014 -0.00053 -0.00309
Ca2 0.00215 0.00609 -0.00028
Ca3 -0.01435 -0.00390 0.02139
Ca4 -0.00151 -0.00454 -0.00601
Ca5 -0.00013 -0.00069 -0.00714
Ca6 -0.00026 0.00050 -0.00630
Sc1 0.00017 -0.00145 0.02693
Sc2 0.00031 -0.00412 0.00970
Sc3 0.00122 0.00154 -0.00742
Sc4 -0.00142 -0.00037 -0.01089

O4 moved by -0.00010 -0.00109 -0.01496; energy -43813.462195
O1 -0.00099 0.01020 -0.01116
O2 0.00452 -0.00714 -0.01229
O3 -0.00170 0.00161 0.00532
O4 -0.03575 -0.07759 0.15722
O5 0.00037 -0.00214 -0.00235
O6 0.00050 0.00627 -0.00122
O7 0.01648 0.06072 -0.01687
O8 -0.00417 -0.01099 0.00797
O9 -0.00085 -0.00088 -0.00067
O10 -0.00048 0.00207 -0.00362
O11 -0.00301 -0.00195 0.00892
O12 -0.01433 -0.04157 0.00959
O13 0.00464 -0.00124 0.00931
O14 -0.00267 0.00330 0.02928
O15 0.00222 -0.00065 -0.00396
O16 -0.00253 0.00146 -0.00823
O17 -0.00073 0.00374 -0.00608
O18 0.00187 -0.00123 -0.00293
O19 0.00167 -0.00126 -0.00585
O20 -0.00076 0.00083 -0.00443
O21 0.00042 -0.00175 -0.00131
O22 -0.00218 0.00017 -0.00537
O23 0.00003 -0.00147 -0.00409
O24 0.00032 0.00122 -0.00397
O25 -0.00195 -0.00088 -0.00511
O26 0.00001 0.00427 -0.00804
O27 0.00086 0.00018 -0.00465
O28 0.00011 -0.00185 -0.00501
O29 -0.00091 -0.00008 -0.00432
O30 0.00186 0.00006 -0.00500
O31 -0.00027 -0.00113 -0.00119
O32 0.00054 0.00155 -0.00327
P1 -0.00362 0.00798 0.01044
P2 -0.00264 -0.00307 0.01211
P3 -0.00059 0.00774 -0.01582
P4 0.02579 0.04168 -0.11880
P5 -0.00109 0.00320 0.00421
P6 0.00358 -0.00947 0.01043
P7 -0.00051 0.00010 0.00919
P8 -0.00016 0.00090 0.00864
Ca1 0.00002 0.00008 0.00144
Ca2 -0.00142 -0.00658 -0.00180
Ca3 0.01499 0.00427 -0.01951
Ca4 0.00151 0.00412 0.00706
Ca5 -0.00030 0.00114 0.00841
Ca6 -0.00017 -0.00018 0.00586
Sc1 0.00179 0.00176 -0.02687
Sc2 -0.00002 0.00433 -0.00953
Sc3 -0.00176 -0.00219 0.00832
Sc4 0.00145 0.00033 0.00959

O5 moved by 0.01500 0.00000 0.00000; energy -43813.462122
O1 0.00004 0.00001 0.00026
O2 -0.00017 -0.00021 0.00020
O3 -0.00037 0.00005 0.00078
O4 0.00000 -0.00019 -0.00051
O5 -0.16001 0.09375 -0.00192
O6 0.00224 -0.00116 -0.00106
O7 -0.00019 -0.00037 -0.00036
O8 -0.00025 -0.00101 0.00052
O9 0.01122 -0.03477 0.02639
O10 0.00018 0.00000 0.00038
O11 0.00023 -0.00016 0.00093
O12 0.00290 0.00085 -0.00522
O13 0.00041 -0.00105 0.00061
O14 0.00043 -0.00058 0.00008
O15 -0.00013 -0.00041 0.00047
O16 0.00539 0.00112 0.00002
O17 0.00160 -0.00201 0.00108
O18 0.01427 -0.04648 -0.01866
O19 0.01070 -0.00121 0.00212
O20 0.00009 0.00014 -0.00011
O21 0.00002 -0.00047 0.00023
O22 0.00004 -0.00009 0.00068
O23 0.00019 -0.00066 -0.00031
O24 0.00191 0.00251 0.00188
O25 0.00032 -0.00052 0.00067
O26 0.00176 -0.00246 -0.00080
O27 -0.00054 -0.00019 0.00045
O28 -0.00002 0.00016 0.00042
O29 0.00046 -0.00045 -0.00152
O30 0.00036 -0.00095 -0.00070
O31 0.00966 0.04655 -0.00627
O32 -0.00002 0.00014 0.00036
P1 -0.00003 0.00108 -0.00108
P2 -0.00022 0.00007 -0.00068
P3 0.00041 0.00129 -0.00176
P4 -0.00089 0.00286 0.00230
P5 0.10353 -0.06383 0.00735
P6 -0.00459 0.00139 0.00062
P7 -0.00006 0.00049 -0.00496
P8 0.00013 0.00128 0.00195
Ca1 0.00008 -0.00014 -0.00074
Ca2 0.00028 -0.00056 -0.00112
Ca3 0.00098 -0.00001 0.00127
Ca4 0.01891 0.00314 -0.00402
Ca5 0.00325 -0.00121 0.00103
Ca6 -0.00041 -0.00041 -0.00019
Sc1 0.00034 0.00051 -0.00100
Sc2 -0.01107 0.00159 0.00149
Sc3 -0.01337 0.00211 -0.00064
Sc4 0.00002 0.00045 -0.00092

O5 moved by -0.01500 0.00000 0.00000; energy -43813.462104
O1 0.00008 -0.00027 0.00058
O2 -0.00033 0.00014 0.00053
O3 -0.00021 -0.00001 0.00028
O4 0.00021 0.00062 0.00064
O5 0.16464 -0.09416 0.00091
O6 -0.00177 0.00090 0.00103
O7 0.00033 0.00003 0.00138
O8 -0.00017 0.00028 0.00019
O9 -0.01226 0.03450 -0.02707
O10 0.00019 -0.00030 0.00050
O11 -0.00028 0.00030 -0.00040
O12 -0.00280 -0.00229 0.00424
O13 0.00013 0.00075 -0.00068
O14 -0.00120 0.00028 0.00033
O15 -0.00013 -0.00016 0.00040
O16 -0.00536 -0.00152 -0.00120
O17 -0.00150 0.00215 -0.00181
O18 -0.01430 0.04617 0.01777
O19 -0.01004 0.00135 -0.00320
O20 0.00049 0.00009 0.00074
O21 -0.00001 -0.00021 0.00015
O22 -0.00040 -0.00021 -0.00134
O23 0.00011 0.00119 0.00034
O24 -0.00176 -0.00284 -0.00234
O25 0.00028 -0.00023 0.00061
O26 -0.00134 0.00251 -0.00011
O27 -0.00005 0.00031 -0.00024
O28 -0.00002 -0.00005 0.00033
O29 -0.00002 0.00068 0.00108
O30 -0.00027 0.00111 0.00033
O31 -0.00980 -0.04761 0.00648
O32 -0.00006 -0.00011 0.00043
P1 0.00006 0.00053 -0.00119
P2 -0.00022 0.00064 -0.00093
P3 -0.00014 -0.00026 0.00077
P4 0.00085 -0.00123 -0.00224
P5 -0.10426 0.06558 -0.00456
P6 0.00404 -0.00135 0.00079
P7 0.00024 0.00013 0.00523
P8 -0.00112 -0.00127 -0.00142
Ca1 0.00008 -0.00029 -0.00093
Ca2 0.00047 0.00014 -0.00104
Ca3 -0.00073 -0.00006 0.00063
Ca4 -0.02217 -0.00371 0.00585
Ca5 -0.00364 0.00166 0.00026
Ca6 -0.00002 0.00074 -0.00024
Sc1 -0.00019 -0.00017 -0.00184
Sc2 0.01142 -0.00115 -0.00116
Sc3 0.01287 -0.00282 0.00145
Sc4 0.00004 -0.00052 -0.00034

O5 moved by 0.00082 0.01498 0.00000; energy -43813.458913
O1 0.00011 -0.00055 0.00024
O2 -0.00013 0.00006 -0.00014
O3 0.00023 -0.00004 -0.00160
O4 -0.00062 -0.00082 0.00241
O5 0.07948 -0.58604 0.06396
O6 -0.00036 0.01450 0.00471
O7 0.00027 -0.00144 0.00075
O8 -0.00007 0.00300 -0.00025
O9 -0.03046 0.02189 -0.02706
O10 0.00037 -0.00071 0.00025
O11 0.00177 0.00176 -0.00419
O12 -0.00180 -0.00944 -0.00070
O13 -0.00257 0.00339 -0.00407
O14 0.00045 -0.00142 0.00145
O15 0.00040 0.00036 -0.00077
O16 0.00901 0.01459 0.00271
O17 0.00028 0.01283 -0.00455
O18 -0.03647 0.04002 0.01989
O19 0.00155 -0.00500 -0.01171
O20 0.00068 0.00096 0.00122
O21 -0.00002 0.00060 -0.00061
O22 -0.00057 -0.00332 -0.00334
O23 -0.00011 0.00513 -0.00092
O24 -0.00032 -0.01093 0.00419
O25 -0.00030 0.00044 -0.00064
O26 -0.00549 0.01873 0.00262
O27 -0.00055 -0.00220 -0.00833
O28 -0.00017 -0.00131 -0.00081
O29 0.00292 0.00303 0.00466
O30 -0.00362 0.00738 0.00187
O31 0.02562 0.04947 -0.00807
O32 -0.00035 -0.00058 -0.00001
P1 -0.00001 -0.00030 0.00055
P2 -0.00021 0.00188 0.00030
P3 -0.00056 -0.00329 0.00470
P4 -0.00023 0.00588 -0.00051
P5 -0.05276 0.45188 -0.04678
P6 0.00828 -0.02569 0.00078
P7 -0.00013 0.01922 0.01164
P8 -0.00199 -0.00712 -0.00314
Ca1 0.00009 -0.00090 -0.00012
Ca2 0.00057 0.00081 0.00034
Ca3 -0.00095 -0.00857 -0.00732
Ca4 0.00049 0.03057 -0.00589
Ca5 -0.00339 -0.01636 0.01174
Ca6 -0.00004 0.00179 -0.00114
Sc1 -0.00032 -0.00049 -0.00232
Sc2 0.00496 -0.00696 0.01873
Sc3 0.00783 -0.01534 -0.01915
Sc4 -0.00078 -0.00133 0.00443

O5 moved by -0.00082 -0.01498 0.00000; energy -43813.458651
O1 0.00001 0.00031 0.00059
O2 -0.00037 -0.00015 0.00085
O3 -0.00082 0.00009 0.00267
O4 0.00081 0.00121 -0.00230
O5 -0.09111 0.63855 -0.07133
O6 0.00076 -0.01487 -0.00471
O7 -0.00015 0.00108 0.00021
O8 -0.00034 -0.00377 0.00097
O9 0.03032 -0.02197 0.02663
O10 0.00000 0.00042 0.00062
O11 -0.00183 -0.00163 0.00478
O12 0.00196 0.00811 -0.00055
O13 0.00316 -0.00371 0.00405
O14 -0.00120 0.00109 -0.00108
O15 -0.00066 -0.00095 0.00163
O16 -0.00891 -0.01531 -0.00385
O17 -0.00020 -0.01282 0.00388
O18 0.03781 -0.04081 -0.02104
O19 -0.00091 0.00498 0.01104
O20 -0.00011 -0.00072 -0.00063
O21 0.00003 -0.00129 0.00099
O22 0.00021 0.00307 0.00275
O23 0.00043 -0.00466 0.00090
O24 0.00050 0.01080 -0.00462
O25 0.00090 -0.00119 0.00192
O26 0.00586 -0.01856 -0.00347
O27 -0.00011 0.00230 0.00858
O28 0.00014 0.00142 0.00156
O29 -0.00251 -0.00282 -0.00518
O30 0.00377 -0.00725 -0.00230
O31 -0.02701 -0.05203 0.00866
O32 0.00026 0.00062 0.00079
P1 0.00004 0.00193 -0.00280
P2 -0.00023 -0.00119 -0.00189
P3 0.00083 0.00436 -0.00574
P4 0.00020 -0.00411 0.00072
P5 0.06350 -0.50175 0.05650
P6 -0.00865 0.02607 0.00053
P7 0.00044 -0.01880 -0.01169
P8 0.00101 0.00718 0.00378
Ca1 0.00007 0.00048 -0.00153
Ca2 0.00018 -0.00126 -0.00250
Ca3 0.00118 0.00857 0.00921
Ca4 -0.00025 -0.03103 0.00698
Ca5 0.00306 0.01734 -0.01073
Ca6 -0.00038 -0.00150 0.00072
Sc1 0.00047 0.00088 -0.00048
Sc2 -0.00458 0.00728 -0.01868
Sc3 -0.00839 0.01468 0.02026
Sc4 0.00083 0.00132 -0.00570

O5 moved by 0.00010 0.00109 0.01496; energy -43813.462497
O1 -0.00006 -0.00168 0.00469
O2 -0.00192 0.00182 0.00464
O3 -0.00083 0.00050 0.00395
O4 0.00066 0.00179 0.00226
O5 0.00402 0.02176 -0.11263
O6 0.00124 -0.00463 -0.00441
O7 0.00108 0.00002 0.00417
O8 -0.00037 -0.00117 0.00223
O9 0.02985 -0.04609 0.01142
O10 0.00043 -0.00008 0.00302
O11 -0.00102 -0.00093 0.00343
O12 -0.00339 0.00040 0.00632
O13 0.00210 -0.00211 0.00275
O14 -0.00132 0.00166 0.00322
O15 -0.00152 -0.00108 0.00363
O16 0.00226 0.00361 -0.00595
O17 -0.00134 0.00420 -0.00774
O18 -0.02669 0.04214 -0.00406
O19 0.00067 -0.00227 0.00125
O20 0.00072 0.00002 0.00260
O21 -0.00005 -0.00126 0.00244
O22 0.00175 -0.00042 0.00349
O23 0.00020 -0.00014 0.00155
O24 0.00256 0.00310 0.00349
O25 0.00192 -0.00124 0.00431
O26 0.00025 0.00160 -0.00602
O27 -0.00035 -0.00226 0.00772
O28 -0.00002 0.00193 0.00424
O29 0.00076 0.00096 0.00098
O30 -0.00052 0.00087 0.00014
O31 -0.00246 -0.00641 -0.02397
O32 0.00017 0.00035 0.00311
P1 0.00075 0.00053 -0.00767
P2 0.00030 0.00014 -0.00760
P3 0.00095 0.00142 -0.00632
P4 -0.00027 -0.00440 -0.00824
P5 0.00296 -0.01457 0.09953
P6 0.00028 -0.00148 0.01342
P7 -0.00446 0.00045 -0.00950
P8 -0.00151 -0.00001 -0.00244
Ca1 0.00015 0.00001 -0.00442
Ca2 0.00042 0.00005 -0.00545
Ca3 -0.00043 -0.00327 0.00138
Ca4 -0.00624 -0.00269 0.02328
Ca5 0.00027 0.00849 0.00779
Ca6 -0.00029 -0.00079 -0.00469
Sc1 0.00058 -0.00054 -0.00846
Sc2 -0.00740 0.00926 -0.00263
Sc3 0.00511 -0.00908 0.00483
Sc4 0.00006 0.00151 -0.00908

O5 moved by -0.00010 -0.00109 -0.01496; energy -43813.462500
O1 0.00018 0.00143 -0.00385
O2 0.00143 -0.00190 -0.00391
O3 0.00025 -0.00046 -0.00290
O4 -0.00046 -0.00137 -0.00214
O5 -0.00478 -0.02458 0.11313
O6 -0.00079 0.00430 0.00436
O7 -0.00095 -0.00036 -0.00317
O8 -0.00004 0.00044 -0.00152
O9 -0.02991 0.04535 -0.01216
O10 -0.00006 -0.00022 -0.00214
O11 0.00097 0.00106 -0.00290
O12 0.00339 -0.00183 -0.00735
O13 -0.00154 0.00180 -0.00282
O14 0.00055 -0.00196 -0.00282
O15 0.00126 0.00051 -0.00278
O16 -0.00226 -0.00429 0.00473
O17 0.00144 -0.00410 0.00705
O18 0.02737 -0.04240 0.00359
O19 -0.00002 0.00238 -0.00205
O20 -0.00014 0.00021 -0.00197
O21 0.00007 0.00058 -0.00206
O22 -0.00212 0.00015 -0.00413
O23 0.00011 0.00068 -0.00152
O24 -0.00250 -0.00345 -0.00400
O25 -0.00132 0.00050 -0.00304
O26 0.00015 -0.00156 0.00513
O27 -0.00030 0.00244 -0.00764
O28 -0.00001 -0.00183 -0.00350
O29 -0.00033 -0.00073 -0.00142
O30 0.00061 -0.00071 -0.00049
O31 0.00220 0.00592 0.02403
O32 -0.00026 -0.00032 -0.00233
P1 -0.00072 0.00107 0.00542
P2 -0.00074 0.00058 0.00601
P3 -0.00068 -0.00039 0.00534
P4 0.00023 0.00605 0.00834
P5 -0.00321 0.01864 -0.09748
P6 -0.00074 0.00167 -0.01205
P7 0.00484 0.00007 0.00967
P8 0.00053 0.00001 0.00296
Ca1 0.00001 -0.00044 0.00276
Ca2 0.00033 -0.00047 0.00329
Ca3 0.00066 0.00318 0.00057
Ca4 0.00645 0.00235 -0.02231
Ca5 -0.00069 -0.00801 -0.00658
Ca6 -0.00013 0.00113 0.00426
Sc1 -0.00043 0.00089 0.00564
Sc2 0.00772 -0.00881 0.00297
Sc3 -0.00558 0.00840 -0.00408
Sc4 -0.00003 -0.00158 0.00786

O6 moved by 0.01500 0.00000 0.00000; energy -43813.462323
O1 0.00006 0.00023 -0.00020
O2 0.00006 -0.00032 -0.00031
O3 -0.00028 -0.00051 0.00138
O4 0.00262 0.00151 -0.00033
O5 0.00178 -0.00047 0.00083
O6 -0.13410 0.02725 0.07167
O7 -0.00023 0.00044 0.00056
O8 0.00070 -0.00248 -0.00102
O9 0.00061 -0.00894 0.00091
O10 0.00016 -0.00005 0.00022
O11 -0.00122 -0.00259 0.00105
O12 0.00053 0.00470 0.00050
O13 0.01393 -0.00102 0.00610
O14 -0.00139 0.00175 -0.00076
O15 0.00002 -0.00030 0.00005
O16 -0.00921 0.03146 0.01444
O17 -0.01412 -0.00021 0.01099
O18 0.00108 -0.00037 0.00010
O19 0.00041 -0.00036 0.00016
O20 0.00023 0.00025 -0.00009
O21 -0.00001 -0.00044 0.00003
O22 -0.00034 -0.00016 -0.00052
O23 0.00024 0.00040 -0.00053
O24 -0.00012 -0.00035 -0.00031
O25 0.00012 -0.00037 0.00024
O26 0.03052 -0.03862 -0.03622
O27 -0.00060 -0.00028 -0.00047
O28 -0.00001 -0.00009 0.00001
O29 0.00032 0.00014 -0.00024
O30 -0.00027 0.00059 -0.00082
O31 0.00503 0.00521 -0.00307
O32 -0.00003 0.00009 0.00018
P1 -0.00011 0.00116 -0.00029
P2 -0.00035 0.00012 -0.00007
P3 -0.00221 0.00588 -0.00112
P4 0.00255 -0.00323 -0.00188
P5 -0.00789 0.00146 -0.00322
P6 0.10243 -0.05168 -0.07153
P7 0.00060 0.00062 0.00050
P8 -0.00093 -0.00038 0.00078
Ca1 0.00006 -0.00012 -0.00057
Ca2 0.00042 -0.00049 -0.00102
Ca3 -0.00731 0.00501 -0.00071
Ca4 0.00258 -0.00173 -0.00031
Ca5 -0.00421 0.00137 0.00333
Ca6 -0.00018 0.00015 0.00009
Sc1 -0.00059 -0.00035 0.00024
Sc2 0.01672 0.02525 0.00989
Sc3 0.00185 0.00077 0.00110
Sc4 0.00004 0.00007 0.00025

O6 moved by -0.01500 0.00000 0.00000; energy -43813.462305
O1 0.00006 -0.00049 0.00106
O2 -0.00057 0.00025 0.00108
O3 -0.00030 0.00057 -0.00025
O4 -0.00252 -0.00115 0.00047
O5 -0.00223 0.00087 -0.00127
O6 0.13676 -0.02694 -0.07254
O7 0.00036 -0.00080 0.00043
O8 -0.00112 0.00171 0.00179
O9 -0.00113 0.00898 -0.00185
O10 0.00020 -0.00025 0.00068
O11 0.00121 0.00274 -0.00048
O12 -0.00044 -0.00612 -0.00165
O13 -0.01329 0.00085 -0.00587
O14 0.00064 -0.00209 0.00116
O15 -0.00030 -0.00029 0.00084
O16 0.00942 -0.03194 -0.01548
O17 0.01419 0.00037 -0.01129
O18 -0.00060 0.00037 -0.00077
O19 0.00023 0.00047 -0.00090
O20 0.00036 -0.00003 0.00075
O21 0.00002 -0.00026 0.00038
O22 -0.00001 -0.00010 -0.00007
O23 0.00007 0.00012 0.00059
O24 0.00024 0.00009 -0.00013
O25 0.00050 -0.00038 0.00107
O26 -0.02951 0.03764 0.03441
O27 -0.00004 0.00042 0.00071
O28 -0.00003 0.00021 0.00077
O29 0.00012 0.00005 -0.00020
O30 0.00037 -0.00048 0.00046
O31 -0.00537 -0.00593 0.00317
O32 -0.00006 -0.00006 0.00063
P1 0.00014 0.00046 -0.00204
P2 -0.00009 0.00059 -0.00159
P3 0.00242 -0.00483 -0.00003
P4 -0.00261 0.00495 0.00206
P5 0.00830 -0.00110 0.00608
P6 -0.10459 0.05218 0.07335
P7 -0.00027 -0.00017 -0.00042
P8 -0.00008 0.00043 -0.00029
Ca1 0.00010 -0.00031 -0.00114
Ca2 0.00033 0.00005 -0.00118
Ca3 0.00661 -0.00564 0.00308
Ca4 -0.00256 0.00114 0.00146
Ca5 0.00372 -0.00096 -0.00210
Ca6 -0.00025 0.00017 -0.00055
Sc1 0.00076 0.00074 -0.00312
Sc2 -0.01682 -0.02474 -0.00953
Sc3 -0.00233 -0.00122 -0.00021
Sc4 0.00000 -0.00013 -0.00157

O6 moved by 0.00082 0.01498 0.00000; energy -43813.460214
O1 -0.00012 0.00032 0.00162
O2 -0.00053 -0.00019 0.00166
O3 -0.00254 -0.00030 0.00741
O4 0.00220 0.01128 -0.00721
O5 -0.00117 0.01496 -0.00575
O6 0.01721 -0.41617 -0.28095
O7 0.00051 0.00470 0.00032
O8 -0.00085 -0.01098 0.00089
O9 -0.01758 0.02768 -0.01748
O10 0.00017 0.00049 0.00246
O11 -0.00867 -0.00011 0.01916
O12 0.00081 0.02790 0.00278
O13 0.01129 -0.00886 0.01053
O14 -0.00253 0.00529 -0.00174
O15 -0.00102 -0.00120 0.00262
O16 0.01523 0.08098 0.04642
O17 -0.00352 -0.01958 0.01325
O18 0.00439 -0.00118 -0.00894
O19 -0.00203 0.00480 0.00431
O20 0.00079 -0.00058 0.00330
O21 0.00003 -0.00219 0.00266
O22 0.00069 0.00059 0.00253
O23 0.00037 0.00015 0.00298
O24 -0.00042 0.00122 -0.00017
O25 0.00148 -0.00127 0.00313
O26 -0.02384 0.00440 0.02375
O27 -0.00056 0.00150 0.00324
O28 0.00012 0.00162 0.00276
O29 -0.00026 -0.00139 0.00086
O30 -0.00031 -0.00277 0.00283
O31 0.00635 0.00758 -0.01314
O32 0.00059 0.00100 0.00260
P1 0.00001 0.00294 -0.00519
P2 -0.00035 -0.00123 -0.00435
P3 0.00656 0.01447 -0.01612
P4 0.00083 -0.01995 -0.00667
P5 0.00540 -0.01400 0.02710
P6 -0.03691 0.22450 0.15387
P7 0.00136 -0.00426 -0.00487
P8 -0.00015 0.00187 -0.00487
Ca1 0.00013 0.00033 -0.00502
Ca2 -0.00039 -0.00343 -0.00698
Ca3 -0.00089 0.01562 0.02289
Ca4 0.00334 -0.02334 0.00536
Ca5 -0.00219 -0.00350 -0.01278
Ca6 -0.00024 0.00007 -0.00293
Sc1 0.00129 0.00140 0.00096
Sc2 0.02624 0.06612 0.03194
Sc3 0.00023 0.01314 0.00521
Sc4 -0.00056 -0.00044 -0.00626

O6 moved by -0.00082 -0.01498 0.00000; energy -43813.460201
O1 0.00024 -0.00057 -0.00074
O2 0.00002 0.00012 -0.00089
O3 0.00190 0.00033 -0.00625
O4 -0.00192 -0.01070 0.00729
O5 0.00068 -0.01445 0.00521
O6 -0.02248 0.41980 0.29362
O7 -0.00037 -0.00498 0.00071
O8 0.00044 0.01008 -0.00019
O9 0.01655 -0.02716 0.01625
O10 0.00020 -0.00078 -0.00154
O11 0.00835 0.00014 -0.01818
O12 -0.00068 -0.02871 -0.00381
O13 -0.01051 0.00822 -0.01054
O14 0.00170 -0.00549 0.00214
O15 0.00074 0.00062 -0.00172
O16 -0.01602 -0.08401 -0.04921
O17 0.00359 0.01989 -0.01304
O18 -0.00385 0.00109 0.00814
O19 0.00267 -0.00464 -0.00510
O20 -0.00019 0.00079 -0.00260
O21 -0.00002 0.00147 -0.00223
O22 -0.00103 -0.00085 -0.00313
O23 -0.00004 0.00039 -0.00289
O24 0.00054 -0.00150 -0.00029
O25 -0.00086 0.00051 -0.00180
O26 0.02432 -0.00388 -0.02470
O27 -0.00006 -0.00134 -0.00300
O28 -0.00015 -0.00148 -0.00196
O29 0.00068 0.00157 -0.00128
O30 0.00040 0.00286 -0.00313
O31 -0.00660 -0.00839 0.01308
O32 -0.00067 -0.00096 -0.00176
P1 0.00003 -0.00130 0.00284
P2 -0.00009 0.00192 0.00266
P3 -0.00609 -0.01317 0.01498
P4 -0.00087 0.02127 0.00658
P5 -0.00489 0.01447 -0.02389
P6 0.04101 -0.23323 -0.16809
P7 -0.00105 0.00470 0.00496
P8 -0.00084 -0.00181 0.00528
Ca1 0.00003 -0.00075 0.00328
Ca2 0.00112 0.00296 0.00470
Ca3 0.00052 -0.01617 -0.02044
Ca4 -0.00339 0.02272 -0.00408
Ca5 0.00178 0.00375 0.01396
Ca6 -0.00019 0.00026 0.00245
Sc1 -0.00113 -0.00106 -0.00379
Sc2 -0.02341 -0.05956 -0.02848
Sc3 -0.00070 -0.01332 -0.00431
Sc4 0.00059 0.00036 0.00490

O6 moved by 0.00010 0.00109 0.01496; energy -43813.460006
O1 -0.00009 -0.00204 0.00606
O2 -0.00245 0.00170 0.00652
O3 -0.00254 0.00125 0.00960
O4 0.00115 -0.00414 0.00109
O5 -0.00134 0.00600 -0.00531
O6 0.06922 -0.31054 -0.41802
O7 -0.00012 -0.00011 0.00261
O8 -0.00243 -0.00691 0.00511
O9 -0.01131 0.00833 -0.02015
O10 0.00048 0.00006 0.00505
O11 -0.00420 0.00873 0.01658
O12 0.00011 0.01455 -0.00318
O13 0.00846 0.00184 0.00972
O14 -0.00163 -0.00016 -0.00050
O15 -0.00227 -0.00148 0.00560
O16 0.00503 0.03842 -0.00394
O17 -0.00500 0.01319 0.06123
O18 0.00473 -0.00478 -0.00806
O19 -0.00127 0.00434 0.00257
O20 0.00176 -0.00096 0.00732
O21 -0.00002 -0.00232 0.00470
O22 0.00185 -0.00031 0.00456
O23 0.00089 0.00286 0.00629
O24 -0.00077 -0.00311 0.00279
O25 0.00297 -0.00146 0.00654
O26 -0.02294 0.02015 -0.00070
O27 -0.00104 0.00086 0.00477
O28 0.00007 0.00276 0.00591
O29 0.00125 -0.00182 0.00539
O30 -0.00245 -0.00188 0.00668
O31 -0.00308 -0.00311 -0.00973
O32 0.00057 0.00089 0.00511
P1 0.00088 0.00151 -0.01202
P2 0.00031 -0.00018 -0.01070
P3 0.00668 0.00528 -0.01981
P4 0.00344 0.00016 -0.00180
P5 0.00473 -0.00239 0.02371
P6 -0.06175 0.18540 0.30500
P7 0.00032 -0.00042 -0.00756
P8 -0.00181 0.00025 -0.01295
Ca1 0.00023 -0.00006 -0.00894
Ca2 -0.00025 -0.00295 -0.00962
Ca3 -0.00384 0.00843 0.02766
Ca4 0.00117 -0.01040 0.00908
Ca5 -0.00293 -0.00836 -0.00752
Ca6 -0.00014 0.00091 -0.00729
Sc1 0.00068 0.00395 -0.00899
Sc2 0.01475 0.01540 0.03909
Sc3 0.00543 0.02406 -0.00730
Sc4 -0.00149 -0.00140 -0.01230

O6 moved by -0.00010 -0.00109 -0.01496; energy -43813.459882
O1 0.00021 0.00180 -0.00524
O2 0.00196 -0.00179 -0.00581
O3 0.00194 -0.00122 -0.00855
O4 -0.00090 0.00457 -0.00101
O5 0.00087 -0.00566 0.00493
O6 -0.07735 0.33222 0.44159
O7 0.00024 -0.00022 -0.00164
O8 0.00199 0.00614 -0.00440
O9 0.01084 -0.00856 0.01929
O10 -0.00012 -0.00035 -0.00417
O11 0.00411 -0.00840 -0.01578
O12 -0.00002 -0.01583 0.00208
O13 -0.00780 -0.00213 -0.00975
O14 0.00086 -0.00013 0.00087
O15 0.00201 0.00090 -0.00475
O16 -0.00505 -0.03943 0.00314
O17 0.00509 -0.01375 -0.06446
O18 -0.00437 0.00485 0.00752
O19 0.00191 -0.00426 -0.00328
O20 -0.00119 0.00120 -0.00672
O21 0.00003 0.00163 -0.00432
O22 -0.00221 0.00005 -0.00517
O23 -0.00059 -0.00238 -0.00629
O24 0.00091 0.00291 -0.00326
O25 -0.00237 0.00071 -0.00527
O26 0.02365 -0.02041 0.00018
O27 0.00041 -0.00072 -0.00454
O28 -0.00011 -0.00265 -0.00517
O29 -0.00084 0.00206 -0.00590
O30 0.00258 0.00201 -0.00708
O31 0.00269 0.00225 0.01003
O32 -0.00066 -0.00086 -0.00433
P1 -0.00086 0.00012 0.00978
P2 -0.00075 0.00087 0.00912
P3 -0.00636 -0.00419 0.01879
P4 -0.00349 0.00148 0.00196
P5 -0.00427 0.00286 -0.02113
P6 0.06910 -0.20728 -0.32583
P7 0.00002 0.00086 0.00765
P8 0.00085 -0.00020 0.01358
Ca1 -0.00006 -0.00037 0.00730
Ca2 0.00099 0.00250 0.00746
Ca3 0.00397 -0.00860 -0.02563
Ca4 -0.00117 0.00988 -0.00799
Ca5 0.00255 0.00889 0.00870
Ca6 -0.00028 -0.00060 0.00689
Sc1 -0.00052 -0.00358 0.00623
Sc2 -0.01396 -0.01356 -0.03887
Sc3 -0.00605 -0.02501 0.00821
Sc4 0.00154 0.00137 0.01105

O7 moved by 0.01500 0.00000 0.00000; energy -43813.461917
O1 0.01455 -0.00352 0.01015
O2 -0.00582 0.00480 0.00647
O3 0.00069 -0.00226 0.00002
O4 -0.01372 0.01737 -0.01742
O5 -0.00050 0.00041 0.00080
O6 -0.00006 0.00027 -0.00023
O7 -0.18869 0.02090 -0.15210
O8 0.00294 0.00793 -0.00568
O9 -0.00007 0.00066 0.00012
O10 0.00121 -0.00205 0.00072
O11 0.00336 0.00380 -0.00103
O12 -0.01067 -0.00124 0.01254
O13 -0.00103 0.00122 -0.00266
O14 0.05041 -0.03338 0.03231
O15 -0.00085 0.00059 0.00199
O16 -0.00063 -0.00152 0.00030
O17 0.00005 -0.00056 0.00055
O18 -0.00040 0.00055 0.00075
O19 0.00000 0.00009 0.00123
O20 0.00054 0.00001 0.00136
O21 -0.00052 0.00397 -0.00082
O22 0.00034 -0.00027 0.00103
O23 0.00018 0.00077 0.00101
O24 0.00001 -0.00050 0.00078
O25 0.00073 0.00026 0.00211
O26 0.00041 -0.00018 -0.00005
O27 -0.00070 -0.00004 0.00134
O28 -0.00041 -0.00002 0.00180
O29 0.00054 0.00025 0.00075
O30 -0.00039 0.00023 0.00087
O31 -0.00019 0.00027 0.00106
O32 -0.00137 -0.00144 0.00172
P1 0.00173 -0.00440 -0.00589
P2 0.00156 0.00423 -0.00760
P3 -0.00233 -0.00400 0.00408
P4 0.13115 -0.03401 0.11472
P5 0.00065 -0.00077 -0.00042
P6 0.00029 0.00142 0.00027
P7 0.00040 0.00038 -0.00240
P8 -0.00061 -0.00040 -0.00159
Ca1 0.00000 -0.00083 -0.00130
Ca2 0.01093 0.01293 -0.00512
Ca3 -0.00276 0.00439 0.00097
Ca4 -0.00026 0.00005 -0.00242
Ca5 -0.00029 0.00039 -0.00080
Ca6 -0.00013 0.00040 -0.00149
Sc1 0.00951 0.00910 0.01173
Sc2 0.00041 -0.00567 0.00052
Sc3 0.00010 -0.00054 -0.00158
Sc4 -0.00030 -0.00003 -0.00348

O7 moved by -0.01500 0.00000 0.00000; energy -43813.461922
O1 -0.01430 0.00322 -0.00890
O2 0.00517 -0.00487 -0.00566
O3 -0.00129 0.00230 0.00102
O4 0.01363 -0.01745 0.01797
O5 0.00003 -0.00004 -0.00120
O6 0.00052 -0.00065 0.00019
O7 0.18739 -0.02494 0.15681
O8 -0.00331 -0.00846 0.00626
O9 -0.00044 -0.00068 -0.00098
O10 -0.00083 0.00170 0.00019
O11 -0.00337 -0.00364 0.00153
O12 0.01112 -0.00007 -0.01322
O13 0.00154 -0.00150 0.00255
O14 -0.05209 0.03397 -0.03305
O15 0.00058 -0.00115 -0.00109
O16 0.00062 0.00081 -0.00149
O17 0.00005 0.00059 -0.00122
O18 0.00082 -0.00052 -0.00136
O19 0.00064 -0.00001 -0.00195
O20 0.00005 0.00021 -0.00071
O21 0.00053 -0.00463 0.00120
O22 -0.00069 0.00000 -0.00161
O23 0.00013 -0.00026 -0.00096
O24 0.00011 0.00025 -0.00122
O25 -0.00011 -0.00100 -0.00081
O26 -0.00001 0.00015 -0.00084
O27 0.00006 0.00018 -0.00109
O28 0.00037 0.00014 -0.00098
O29 -0.00011 -0.00004 -0.00120
O30 0.00050 -0.00010 -0.00123
O31 -0.00017 -0.00107 -0.00082
O32 0.00124 0.00144 -0.00091
P1 -0.00171 0.00594 0.00357
P2 -0.00192 -0.00339 0.00584
P3 0.00262 0.00495 -0.00500
P4 -0.13078 0.03751 -0.11911
P5 -0.00020 0.00118 0.00314
P6 -0.00077 -0.00113 0.00106
P7 -0.00008 0.00008 0.00246
P8 -0.00038 0.00044 0.00210
Ca1 0.00017 0.00040 -0.00037
Ca2 -0.01007 -0.01369 0.00324
Ca3 0.00308 -0.00440 0.00102
Ca4 0.00024 -0.00053 0.00347
Ca5 -0.00014 0.00006 0.00202
Ca6 -0.00030 -0.00008 0.00103
Sc1 -0.00770 -0.00704 -0.01403
Sc2 -0.00013 0.00595 -0.00029
Sc3 -0.00064 -0.00009 0.00246
Sc4 0.00034 -0.00004 0.00215

O7 moved by 0.00082 0.01498 0.00000; energy -43813.461441
O1 0.00321 -0.01285 0.00811
O2 -0.00541 0.01432 0.01740
O3 -0.00496 0.01204 0.00174
O4 0.00949 0.04665 -0.06676
O5 -0.00045 -0.00106 0.00014
O6 0.00083 0.00465 -0.00034
O7 0.01249 -0.25279 0.19340
O8 0.00252 0.01806 -0.00098
O9 0.00082 0.00017 0.00118
O10 0.00185 -0.00330 -0.00231
O11 0.00397 0.00774 0.00424
O12 0.00484 -0.01647 0.03542
O13 -0.00028 0.00650 0.00198
O14 -0.00767 -0.01550 -0.01095
O15 -0.00153 0.00186 0.00254
O16 0.00027 -0.00084 -0.00343
O17 -0.00033 0.00145 -0.00211
O18 0.00003 0.00024 0.00024
O19 0.00047 -0.00069 -0.00043
O20 0.00000 0.00091 -0.00110
O21 -0.00150 0.01072 -0.00263
O22 -0.00019 -0.00068 -0.00058
O23 0.00007 0.00079 -0.00017
O24 0.00011 -0.00035 -0.00056
O25 0.00078 0.00184 0.00344
O26 -0.00046 0.00110 -0.00344
O27 -0.00051 -0.00028 -0.00003
O28 -0.00068 -0.00325 -0.00085
O29 0.00020 0.00049 -0.00096
O30 0.00021 0.00052 -0.00106
O31 -0.00024 0.00010 0.00121
O32 -0.00444 -0.00224 -0.00528
P1 0.00557 -0.01301 -0.01112
P2 0.00439 0.01011 -0.00275
P3 -0.00024 -0.02239 -0.00702
P4 -0.04186 0.16357 -0.13132
P5 0.00002 0.00092 -0.00060
P6 0.00179 -0.00323 0.00446
P7 0.00034 0.00086 0.00052
P8 -0.00023 -0.00118 0.00189
Ca1 -0.00016 -0.00453 0.00165
Ca2 0.01436 0.02441 -0.00873
Ca3 -0.00565 -0.00722 0.00716
Ca4 -0.00044 0.00296 -0.00070
Ca5 -0.00031 0.00088 0.00230
Ca6 -0.00031 0.00070 0.00219
Sc1 0.01133 0.03683 -0.01612
Sc2 -0.00155 -0.00954 -0.00846
Sc3 -0.00043 -0.00182 0.00123
Sc4 -0.00014 0.00181 -0.00166

O7 moved by -0.00082 -0.01498 0.00000; energy -43813.461447
O1 -0.00304 0.01261 -0.00735
O2 0.00491 -0.01431 -0.01656
O3 0.00445 -0.01214 -0.00070
O4 -0.00893 -0.04517 0.06495
O5 -0.00002 0.00142 -0.00053
O6 -0.00038 -0.00501 0.00029
O7 -0.01273 0.25225 -0.19003
O8 -0.00292 -0.01884 0.00161
O9 -0.00133 -0.00016 -0.00203
O10 -0.00152 0.00306 0.00326
O11 -0.00404 -0.00765 -0.00381
O12 -0.00450 0.01545 -0.03604
O13 0.00079 -0.00681 -0.00213
O14 0.00713 0.01472 0.01148
O15 0.00125 -0.00247 -0.00164
O16 -0.00030 0.00010 0.00225
O17 0.00043 -0.00142 0.00145
O18 0.00038 -0.00019 -0.00083
O19 0.00017 0.00077 -0.00028
O20 0.00059 -0.00069 0.00177
O21 0.00153 -0.01151 0.00307
O22 -0.00016 0.00041 0.00000
O23 0.00024 -0.00028 0.00023
O24 0.00001 0.00009 0.00013
O25 -0.00016 -0.00262 -0.00211
O26 0.00087 -0.00113 0.00253
O27 -0.00014 0.00041 0.00028
O28 0.00065 0.00341 0.00163
O29 0.00023 -0.00027 0.00053
O30 -0.00011 -0.00039 0.00071
O31 -0.00011 -0.00089 -0.00097
O32 0.00441 0.00231 0.00614
P1 -0.00553 0.01470 0.00881
P2 -0.00484 -0.00955 0.00119
P3 0.00051 0.02353 0.00617
P4 0.04014 -0.16304 0.12796
P5 0.00044 -0.00052 0.00328
P6 -0.00225 0.00354 -0.00309
P7 -0.00001 -0.00041 -0.00047
P8 -0.00076 0.00122 -0.00140
Ca1 0.00032 0.00413 -0.00336
Ca2 -0.01480 -0.02670 0.00801
Ca3 0.00584 0.00730 -0.00522
Ca4 0.00041 -0.00343 0.00169
Ca5 -0.00012 -0.00043 -0.00108
Ca6 -0.00012 -0.00039 -0.00268
Sc1 -0.00882 -0.03402 0.01409
Sc2 0.00185 0.00970 0.00884
Sc3 -0.00011 0.00118 -0.00036
Sc4 0.00018 -0.00185 0.00032

O7 moved by 0.00010 0.00109 0.01496; energy -43813.459626
O1 0.00285 0.00373 0.00863
O2 0.00044 0.01234 0.00636
O3 0.00270 -0.00564 -0.00862
O4 -0.00596 -0.04666 0.01636
O5 -0.00111 0.00041 0.00346
O6 0.00033 -0.00005 0.00209
O7 -0.14556 0.17393 -0.50241
O8 0.00141 0.00415 -0.00928
O9 0.00278 0.00235 0.00374
O10 0.00091 -0.00186 0.00460
O11 0.00366 0.00161 -0.01045
O12 0.01959 0.01137 0.06385
O13 -0.00441 0.00168 -0.00848
O14 0.02046 -0.01361 -0.00760
O15 -0.00189 -0.00012 0.00376
O16 -0.00004 -0.00265 0.00282
O17 0.00028 -0.00199 0.00431
O18 -0.00242 0.00208 0.00462
O19 -0.00105 0.00043 0.00657
O20 0.00169 -0.00122 0.00582
O21 -0.00057 -0.00191 0.00196
O22 0.00200 -0.00016 0.00548
O23 0.00036 0.00186 0.00412
O24 -0.00019 -0.00157 0.00439
O25 0.00208 -0.00072 0.00528
O26 0.00011 -0.00087 0.00273
O27 -0.00174 -0.00020 0.00519
O28 0.00052 0.00381 0.00720
O29 0.00164 0.00044 0.00463
O30 -0.00198 0.00052 0.00490
O31 -0.00003 0.00163 0.00433
O32 0.00323 -0.00453 0.01067
P1 0.00312 -0.00236 -0.00923
P2 -0.00396 0.00143 -0.01553
P3 -0.00084 0.00119 0.01795
P4 0.11161 -0.10836 0.36789
P5 0.00116 -0.00190 -0.00758
P6 -0.00013 0.00340 -0.00657
P7 0.00105 0.00047 -0.01057
P8 -0.00125 -0.00067 -0.00884
Ca1 -0.00004 0.00182 -0.00214
Ca2 -0.00642 -0.00716 0.01568
Ca3 0.00327 0.00656 0.00004
Ca4 -0.00113 0.00166 -0.01083
Ca5 -0.00036 0.00056 -0.00573
Ca6 0.00013 0.00051 -0.00858
Sc1 -0.00345 -0.01364 0.04728
Sc2 -0.00289 -0.01944 0.00583
Sc3 0.00144 -0.00092 -0.00924
Sc4 -0.00144 -0.00173 -0.01088

O7 moved by -0.00010 -0.00109 -0.01496; energy -43813.459458
O1 -0.00259 -0.00393 -0.00774
O2 -0.00090 -0.01230 -0.00563
O3 -0.00331 0.00572 0.00969
O4 0.00618 0.04803 -0.01626
O5 0.00066 -0.00004 -0.00390
O6 0.00011 -0.00036 -0.00214
O7 0.16191 -0.18964 0.53525
O8 -0.00183 -0.00496 0.01003
O9 -0.00337 -0.00242 -0.00465
O10 -0.00054 0.00157 -0.00374
O11 -0.00374 -0.00148 0.01108
O12 -0.02013 -0.01330 -0.06762
O13 0.00502 -0.00203 0.00851
O14 -0.02144 0.01347 0.00834
O15 0.00164 -0.00046 -0.00292
O16 0.00002 0.00197 -0.00400
O17 -0.00019 0.00203 -0.00500
O18 0.00287 -0.00207 -0.00528
O19 0.00170 -0.00034 -0.00738
O20 -0.00112 0.00145 -0.00521
O21 0.00057 0.00125 -0.00158
O22 -0.00237 -0.00010 -0.00613
O23 -0.00005 -0.00137 -0.00412
O24 0.00031 0.00133 -0.00488
O25 -0.00149 -0.00002 -0.00403
O26 0.00031 0.00084 -0.00363
O27 0.00112 0.00035 -0.00499
O28 -0.00055 -0.00371 -0.00648
O29 -0.00123 -0.00024 -0.00512
O30 0.00210 -0.00040 -0.00530
O31 -0.00033 -0.00248 -0.00416
O32 -0.00328 0.00447 -0.00975
P1 -0.00309 0.00399 0.00701
P2 0.00352 -0.00073 0.01400
P3 0.00111 -0.00011 -0.01907
P4 -0.12711 0.12494 -0.39759
P5 -0.00072 0.00233 0.01041
P6 -0.00037 -0.00311 0.00795
P7 -0.00074 -0.00001 0.01074
P8 0.00027 0.00073 0.00944
Ca1 0.00020 -0.00224 0.00051
Ca2 0.00694 0.00619 -0.01782
Ca3 -0.00303 -0.00654 0.00184
Ca4 0.00113 -0.00223 0.01203
Ca5 -0.00006 -0.00012 0.00701
Ca6 -0.00055 -0.00019 0.00818
Sc1 0.00369 0.01411 -0.05005
Sc2 0.00323 0.02016 -0.00577
Sc3 -0.00199 0.00033 0.01022
Sc4 0.00149 0.00167 0.00966

O8 moved by 0.01500 0.00000 0.00000; energy -43813.462505
O1 -0.00153 0.00211 -0.00312
O2 0.00864 0.00009 -0.00702
O3 -0.01425 -0.01428 -0.00316
O4 0.00850 0.00588 0.00353
O5 -0.00027 0.00031 -0.00038
O6 0.00114 -0.00087 -0.00220
O7 0.00316 0.00233 0.00190
O8 -0.10999 0.02473 -0.01211
O9 -0.00139 -0.00009 -0.00096
O10 -0.00020 0.00063 -0.00008
O11 0.01354 0.04488 -0.01555
O12 0.00157 0.00193 -0.00023
O13 0.00323 -0.03197 0.02558
O14 -0.00073 -0.00477 -0.00032
O15 0.00077 -0.00127 0.00039
O16 -0.00049 -0.00077 -0.00057
O17 -0.00004 -0.00002 -0.00119
O18 0.00040 -0.00003 -0.00071
O19 0.00041 -0.00003 -0.00075
O20 0.00022 0.00021 -0.00004
O21 0.00179 -0.00147 0.00202
O22 -0.00032 -0.00015 -0.00070
O23 0.00012 0.00010 -0.00028
O24 0.00009 0.00003 -0.00056
O25 0.00032 -0.00113 0.00015
O26 0.00037 -0.00024 -0.00092
O27 -0.00025 0.00006 -0.00023
O28 0.00006 -0.00011 -0.00038
O29 0.00013 0.00011 -0.00059
O30 0.00021 0.00004 -0.00056
O31 0.00024 -0.00037 -0.00025
O32 0.00077 0.00045 0.00003
P1 -0.00379 0.00660 0.00054
P2 -0.00118 -0.00092 0.00184
P3 0.08333 -0.04158 0.00411
P4 -0.00537 -0.00056 -0.00033
P5 0.00049 0.00018 0.00165
P6 -0.00061 0.00189 0.00227
P7 0.00014 0.00016 0.00076
P8 -0.00044 0.00008 0.00093
Ca1 0.00078 -0.00088 -0.00054
Ca2 -0.00143 -0.00288 -0.00502
Ca3 0.00803 0.00119 0.00434
Ca4 -0.00009 -0.00033 0.00079
Ca5 -0.00019 0.00033 0.00106
Ca6 -0.00021 -0.00002 0.00036
Sc1 0.01664 0.01001 -0.00316
Sc2 -0.01215 0.00063 0.00835
Sc3 -0.00049 -0.00051 0.00121
Sc4 0.00033 0.00029 0.00008

O8 moved by -0.01500 0.00000 0.00000; energy -43813.462519
O1 0.00167 -0.00244 0.00402
O2 -0.00924 -0.00020 0.00800
O3 0.01386 0.01418 0.00424
O4 -0.00840 -0.00568 -0.00355
O5 -0.00019 0.00004 -0.00004
O6 -0.00068 0.00053 0.00215
O7 -0.00309 -0.00278 -0.00093
O8 0.10815 -0.02187 0.01231
O9 0.00087 0.00003 0.00010
O10 0.00057 -0.00095 0.00096
O11 -0.01349 -0.04421 0.01593
O12 -0.00148 -0.00339 -0.00091
O13 -0.00236 0.03180 -0.02586
O14 -0.00007 0.00451 0.00071
O15 -0.00106 0.00071 0.00050
O16 0.00047 0.00008 -0.00063
O17 0.00013 0.00007 0.00051
O18 0.00003 0.00005 0.00009
O19 0.00023 0.00012 -0.00001
O20 0.00036 0.00002 0.00067
O21 -0.00177 0.00085 -0.00162
O22 -0.00003 -0.00011 0.00009
O23 0.00019 0.00041 0.00032
O24 0.00003 -0.00029 0.00010
O25 0.00030 0.00040 0.00116
O26 0.00005 0.00022 0.00003
O27 -0.00039 0.00008 0.00046
O28 -0.00010 0.00021 0.00114
O29 0.00030 0.00010 0.00012
O30 -0.00009 0.00008 0.00018
O31 -0.00060 -0.00045 0.00047
O32 -0.00087 -0.00045 0.00074
P1 0.00387 -0.00512 -0.00294
P2 0.00077 0.00170 -0.00347
P3 -0.08207 0.03936 -0.00454
P4 0.00543 0.00235 0.00047
P5 -0.00004 0.00025 0.00109
P6 0.00012 -0.00162 -0.00090
P7 0.00019 0.00030 -0.00066
P8 -0.00054 -0.00004 -0.00038
Ca1 -0.00062 0.00041 -0.00106
Ca2 0.00215 0.00249 0.00291
Ca3 -0.00775 -0.00128 -0.00231
Ca4 0.00008 -0.00016 0.00033
Ca5 -0.00023 0.00012 0.00019
Ca6 -0.00022 0.00034 -0.00079
Sc1 -0.01649 -0.01021 0.00050
Sc2 0.01240 -0.00013 -0.00826
Sc3 -0.00006 -0.00012 -0.00029
Sc4 -0.00029 -0.00034 -0.00138

O8 moved by 0.00082 0.01498 0.00000; energy -43813.458410
O1 -0.00394 0.01647 -0.01678
O2 0.01116 -0.01001 -0.01849
O3 -0.01703 0.05199 0.02475
O4 0.00828 0.00964 0.01011
O5 -0.00088 0.00362 -0.00127
O6 -0.00184 -0.01067 -0.00588
O7 0.00832 0.01789 0.00370
O8 0.02066 -0.66617 0.09504
O9 -0.00403 0.00529 -0.00749
O10 -0.00047 0.00612 0.00055
O11 0.03038 0.04978 -0.02147
O12 -0.00257 0.01995 0.00949
O13 -0.03185 0.03292 -0.04230
O14 -0.01493 0.02895 0.01439
O15 0.00136 -0.00455 -0.00450
O16 -0.00210 -0.00270 0.00202
O17 0.00033 -0.00183 -0.00132
O18 0.00149 -0.00029 -0.00335
O19 0.00051 0.00030 -0.00149
O20 0.00006 0.00018 0.00046
O21 0.00078 -0.01082 0.00454
O22 -0.00104 0.00056 -0.00208
O23 0.00023 -0.00139 -0.00139
O24 0.00010 0.00127 -0.00176
O25 -0.00104 -0.00407 -0.00303
O26 0.00304 -0.00279 0.00124
O27 0.00025 0.00046 -0.00153
O28 0.00100 0.00210 -0.00216
O29 -0.00024 -0.00036 -0.00139
O30 0.00075 -0.00071 -0.00122
O31 0.00057 0.00146 -0.00455
O32 0.00283 0.00715 0.00260
P1 -0.00397 0.02342 0.01210
P2 -0.00676 -0.01539 0.01079
P3 -0.02413 0.46794 -0.06521
P4 0.01431 -0.02336 -0.01390
P5 0.00108 -0.00435 0.00858
P6 -0.00180 0.00998 0.00492
P7 0.00014 -0.00135 0.00295
P8 -0.00086 0.00197 0.00174
Ca1 -0.00016 0.00535 -0.01166
Ca2 0.00150 -0.01632 -0.01261
Ca3 0.00147 0.02080 -0.00677
Ca4 -0.00017 -0.00388 -0.00062
Ca5 -0.00024 0.00026 0.00111
Ca6 -0.00009 -0.00107 0.00067
Sc1 0.00412 0.00998 0.00452
Sc2 0.00590 -0.01445 0.02909
Sc3 -0.00080 0.00098 0.00412
Sc4 0.00031 -0.00027 0.00474

O8 moved by -0.00082 -0.01498 0.00000; energy -43813.458663
O1 0.00415 -0.01687 0.01787
O2 -0.01177 0.01021 0.01930
O3 0.01588 -0.05072 -0.02306
O4 -0.00814 -0.00903 -0.01019
O5 0.00042 -0.00324 0.00085
O6 0.00224 0.01023 0.00588
O7 -0.00838 -0.01840 -0.00285
O8 -0.01435 0.61664 -0.08553
O9 0.00347 -0.00534 0.00660
O10 0.00085 -0.00648 0.00040
O11 -0.02967 -0.04861 0.02147
O12 0.00273 -0.02138 -0.01072
O13 0.03205 -0.03326 0.04170
O14 0.01443 -0.02978 -0.01441
O15 -0.00164 0.00400 0.00532
O16 0.00204 0.00204 -0.00318
O17 -0.00022 0.00185 0.00068
O18 -0.00105 0.00031 0.00272
O19 0.00013 -0.00021 0.00074
O20 0.00052 0.00003 0.00019
O21 -0.00081 0.01010 -0.00420
O22 0.00068 -0.00081 0.00148
O23 0.00008 0.00189 0.00143
O24 0.00003 -0.00152 0.00131
O25 0.00164 0.00333 0.00431
O26 -0.00259 0.00276 -0.00209
O27 -0.00088 -0.00031 0.00176
O28 -0.00104 -0.00195 0.00299
O29 0.00066 0.00057 0.00093
O30 -0.00064 0.00083 0.00085
O31 -0.00093 -0.00229 0.00475
O32 -0.00295 -0.00714 -0.00175
P1 0.00406 -0.02187 -0.01429
P2 0.00638 0.01615 -0.01262
P3 0.01997 -0.41591 0.05519
P4 -0.01450 0.02483 0.01424
P5 -0.00063 0.00477 -0.00580
P6 0.00130 -0.00971 -0.00361
P7 0.00018 0.00180 -0.00286
P8 -0.00012 -0.00191 -0.00122
Ca1 0.00031 -0.00565 0.01005
Ca2 -0.00075 0.01601 0.01041
Ca3 -0.00128 -0.02101 0.00835
Ca4 0.00016 0.00334 0.00176
Ca5 -0.00018 0.00017 0.00011
Ca6 -0.00034 0.00140 -0.00114
Sc1 -0.00582 -0.01354 -0.00610
Sc2 -0.00566 0.01508 -0.02881
Sc3 0.00026 -0.00157 -0.00322
Sc4 -0.00028 0.00017 -0.00602

O8 moved by 0.00010 0.00109 0.01496; energy -43813.462315
O1 0.00025 -0.00138 0.00042
O2 -0.00560 -0.00506 0.00553
O3 -0.01047 0.04371 -0.00791
O4 0.00418 0.00860 -0.00740
O5 -0.00012 -0.00020 0.00164
O6 -0.00130 -0.00029 0.00428
O7 -0.00527 0.00016 -0.00880
O8 -0.01104 0.04504 -0.13892
O9 0.00143 -0.00220 0.00317
O10 0.00070 0.00087 0.00207
O11 -0.00159 -0.01231 -0.01800
O12 0.00019 -0.00381 -0.00397
O13 0.02837 -0.05064 0.01548
O14 -0.00075 0.00741 -0.00728
O15 -0.00064 -0.00125 0.00735
O16 -0.00211 0.00162 0.00361
O17 0.00093 -0.00209 0.00511
O18 -0.00139 0.00081 0.00294
O19 -0.00074 0.00094 0.00404
O20 0.00115 0.00011 0.00474
O21 0.00118 0.00148 0.00246
O22 0.00169 -0.00092 0.00411
O23 0.00017 0.00212 0.00390
O24 -0.00014 -0.00173 0.00313
O25 0.00273 -0.00113 0.00529
O26 0.00281 0.00003 0.00529
O27 -0.00151 -0.00034 0.00430
O28 0.00000 0.00050 0.00275
O29 0.00144 0.00058 0.00344
O30 -0.00164 0.00038 0.00412
O31 -0.00029 -0.00101 0.00300
O32 -0.00065 0.00105 0.00202
P1 -0.00165 -0.00160 -0.01179
P2 -0.00029 -0.00013 -0.00401
P3 0.00108 -0.03199 0.11061
P4 0.00249 -0.00324 0.01422
P5 0.00050 0.00095 -0.00442
P6 -0.00176 0.00001 -0.00768
P7 0.00068 0.00109 -0.00769
P8 -0.00097 -0.00144 -0.00732
Ca1 0.00059 -0.00487 -0.01003
Ca2 0.00228 -0.00299 0.00491
Ca3 0.00240 -0.00205 0.01735
Ca4 0.00023 -0.00104 -0.00199
Ca5 -0.00014 -0.00065 -0.00544
Ca6 -0.00018 0.00024 -0.00452
Sc1 -0.00027 0.00528 0.02698
Sc2 -0.00780 0.00890 -0.00296
Sc3 0.00120 0.00077 -0.00725
Sc4 -0.00037 0.00174 -0.01085

O8 moved by -0.00010 -0.00109 -0.01496; energy -43813.462296
O1 -0.00013 0.00109 0.00041
O2 0.00496 0.00494 -0.00472
O3 0.00973 -0.04338 0.00881
O4 -0.00402 -0.00823 0.00756
O5 -0.00034 0.00053 -0.00205
O6 0.00180 0.00002 -0.00430
O7 0.00540 -0.00057 0.00981
O8 0.01129 -0.04300 0.14128
O9 -0.00195 0.00214 -0.00399
O10 -0.00033 -0.00118 -0.00122
O11 0.00141 0.01219 0.01886
O12 -0.00010 0.00238 0.00288
O13 -0.02832 0.05109 -0.01558
O14 -0.00001 -0.00780 0.00770
O15 0.00040 0.00069 -0.00643
O16 0.00215 -0.00234 -0.00487
O17 -0.00085 0.00217 -0.00583
O18 0.00182 -0.00078 -0.00355
O19 0.00139 -0.00087 -0.00482
O20 -0.00058 0.00013 -0.00414
O21 -0.00113 -0.00209 -0.00210
O22 -0.00205 0.00065 -0.00474
O23 0.00014 -0.00162 -0.00388
O24 0.00027 0.00148 -0.00360
O25 -0.00212 0.00040 -0.00401
O26 -0.00247 -0.00003 -0.00628
O27 0.00088 0.00047 -0.00409
O28 -0.00004 -0.00041 -0.00201
O29 -0.00102 -0.00036 -0.00392
O30 0.00176 -0.00025 -0.00452
O31 -0.00007 0.00018 -0.00276
O32 0.00056 -0.00105 -0.00127
P1 0.00166 0.00311 0.00950
P2 -0.00013 0.00090 0.00243
P3 -0.00039 0.03031 -0.11079
P4 -0.00254 0.00501 -0.01412
P5 -0.00007 -0.00049 0.00713
P6 0.00132 0.00018 0.00907
P7 -0.00036 -0.00062 0.00783
P8 -0.00001 0.00147 0.00791
Ca1 -0.00041 0.00435 0.00840
Ca2 -0.00154 0.00263 -0.00699
Ca3 -0.00250 0.00128 -0.01775
Ca4 -0.00025 0.00058 0.00310
Ca5 -0.00028 0.00110 0.00674
Ca6 -0.00024 0.00008 0.00412
Sc1 0.00057 -0.00485 -0.02992
Sc2 0.00811 -0.00846 0.00289
Sc3 -0.00175 -0.00142 0.00820
Sc4 0.00043 -0.00177 0.00958

O9 moved by 0.01500 0.00000 0.00000; energy -43813.461061
O1 -0.00004 -0.00113 0.00354
O2 -0.00140 0.00104 0.00352
O3 -0.00198 0.00037 0.00477
O4 0.00096 0.00261 0.00048
O5 0.01177 -0.03077 0.03183
O6 0.00103 -0.01741 -0.00998
O7 0.00025 0.00090 0.00353
O8 -0.00134 -0.00412 0.00235
O9 -0.30196 0.06763 -0.26688
O10 0.00038 -0.00001 0.00289
O11 -0.00459 -0.00358 0.00994
O12 0.02028 0.01885 0.01089
O13 0.01635 -0.00346 0.00233
O14 -0.00187 0.00064 0.00039
O15 -0.00125 -0.00098 0.00308
O16 -0.00105 -0.00312 -0.00522
O17 0.00027 0.00314 -0.00610
O18 -0.01270 0.00101 -0.00223
O19 0.00068 -0.00081 -0.00034
O20 0.00108 0.00001 0.00346
O21 -0.00002 -0.00141 0.00250
O22 0.00129 -0.00091 0.00251
O23 0.00011 0.00154 0.00209
O24 0.00024 -0.00190 0.00346
O25 0.00167 -0.00104 0.00366
O26 0.00229 -0.00192 -0.00524
O27 -0.00087 -0.00099 0.00337
O28 0.00000 0.00148 0.00346
O29 0.00226 0.00127 0.00316
O30 -0.00145 0.00150 0.00224
O31 0.07004 0.01198 0.03134
O32 0.00028 0.00046 0.00293
P1 0.00048 0.00120 -0.00661
P2 0.00005 0.00003 -0.00625
P3 0.00672 0.00446 -0.00808
P4 0.00390 -0.00716 -0.00686
P5 0.16345 -0.03116 0.15623
P6 -0.00464 0.00535 0.01732
P7 -0.00167 0.00336 -0.00534
P8 -0.00148 -0.00157 -0.00434
Ca1 0.00015 -0.00012 -0.00476
Ca2 0.00010 -0.00132 -0.00587
Ca3 0.00087 0.00222 0.00627
Ca4 0.00025 0.00232 0.01151
Ca5 0.00129 0.00482 0.00019
Ca6 -0.00022 0.00010 -0.00442
Sc1 0.00023 0.00091 -0.00524
Sc2 0.03288 -0.01613 0.03376
Sc3 -0.00254 -0.00848 -0.00840
Sc4 -0.00055 0.00030 -0.00684

O9 moved by -0.01500 0.00000 0.00000; energy -43813.461064
O1 0.00016 0.00086 -0.00265
O2 0.00089 -0.00111 -0.00274
O3 0.00137 -0.00032 -0.00360
O4 -0.00075 -0.00215 -0.00036
O5 -0.01170 0.03139 -0.03246
O6 -0.00072 0.01685 0.00975
O7 -0.00012 -0.00123 -0.00248
O8 0.00092 0.00327 -0.00159
O9 0.30260 -0.06807 0.27689
O10 -0.00001 -0.00028 -0.00196
O11 0.00436 0.00367 -0.00920
O12 -0.01984 -0.01961 -0.01163
O13 -0.01543 0.00294 -0.00216
O14 0.00105 -0.00094 -0.00001
O15 0.00096 0.00040 -0.00217
O16 0.00101 0.00237 0.00395
O17 -0.00020 -0.00304 0.00531
O18 0.01310 -0.00075 0.00275
O19 -0.00003 0.00087 -0.00042
O20 -0.00049 0.00022 -0.00278
O21 0.00003 0.00070 -0.00207
O22 -0.00163 0.00063 -0.00308
O23 0.00020 -0.00101 -0.00204
O24 -0.00012 0.00163 -0.00388
O25 -0.00104 0.00028 -0.00233
O26 -0.00188 0.00186 0.00427
O27 0.00022 0.00111 -0.00311
O28 -0.00003 -0.00134 -0.00265
O29 -0.00183 -0.00101 -0.00356
O30 0.00155 -0.00134 -0.00259
O31 -0.07140 -0.01327 -0.03258
O32 -0.00036 -0.00042 -0.00210
P1 -0.00045 0.00042 0.00425
P2 -0.00049 0.00067 0.00455
P3 -0.00641 -0.00333 0.00690
P4 -0.00382 0.00869 0.00687
P5 -0.16848 0.03339 -0.16681
P6 0.00414 -0.00498 -0.01572
P7 0.00199 -0.00284 0.00537
P8 0.00046 0.00156 0.00480
Ca1 0.00001 -0.00031 0.00302
Ca2 0.00065 0.00086 0.00362
Ca3 -0.00064 -0.00218 -0.00423
Ca4 0.00030 -0.00235 -0.01053
Ca5 -0.00170 -0.00432 0.00109
Ca6 -0.00020 0.00022 0.00392
Sc1 -0.00009 -0.00052 0.00236
Sc2 -0.02903 0.01455 -0.03103
Sc3 0.00231 0.00763 0.00934
Sc4 0.00058 -0.00035 0.00547

O9 moved by 0.00082 0.01498 0.00000; energy -43813.462387
O1 0.00008 -0.00032 0.00018
O2 -0.00019 0.00046 -0.00012
O3 0.00021 -0.00082 -0.00354
O4 0.00097 0.00344 0.00072
O5 -0.03452 0.02256 -0.04623
O6 -0.00855 0.02650 0.00589
O7 0.00074 0.00001 0.00304
O8 -0.00033 0.00473 -0.00209
O9 0.04990 -0.12867 0.06572
O10 0.00020 -0.00069 -0.00033
O11 0.00090 0.00057 -0.00644
O12 0.00922 -0.00094 0.01185
O13 -0.00240 0.00607 -0.01112
O14 -0.00051 0.00237 0.00280
O15 0.00031 0.00034 -0.00071
O16 0.00204 0.01042 0.00224
O17 0.00044 0.00219 0.00295
O18 0.00034 -0.02151 0.01316
O19 -0.00019 0.00060 -0.00615
O20 0.00025 0.00021 -0.00020
O21 -0.00004 0.00056 -0.00100
O22 -0.00076 -0.00077 -0.00252
O23 0.00008 0.00129 -0.00046
O24 -0.00072 -0.00344 -0.00058
O25 -0.00029 0.00026 -0.00060
O26 -0.00238 0.00583 0.00369
O27 0.00040 0.00025 -0.00306
O28 -0.00009 -0.00075 -0.00073
O29 0.00048 0.00023 0.00012
O30 -0.00038 0.00063 0.00016
O31 0.01278 -0.01735 0.01505
O32 -0.00030 -0.00067 -0.00043
P1 0.00009 -0.00044 0.00083
P2 -0.00019 0.00155 0.00049
P3 0.00167 -0.00293 0.01088
P4 -0.00074 -0.00564 -0.00719
P5 -0.01373 0.09617 -0.03086
P6 0.00115 -0.01756 -0.01405
P7 -0.00024 0.00438 0.00691
P8 -0.00036 -0.00111 0.00031
Ca1 0.00005 -0.00043 0.00103
Ca2 0.00069 0.00216 0.00084
Ca3 -0.00067 -0.00905 -0.00006
Ca4 0.00127 0.00679 -0.00069
Ca5 -0.00132 -0.00754 0.00219
Ca6 -0.00016 0.00087 0.00088
Sc1 -0.00018 -0.00327 -0.00231
Sc2 -0.01582 0.02291 -0.00826
Sc3 0.00078 0.00053 -0.00484
Sc4 0.00004 -0.00097 0.00262

O9 moved by -0.00082 -0.01498 0.00000; energy -43813.462387
O1 0.00004 0.00005 0.00068
O2 -0.00031 -0.00053 0.00088
O3 -0.00080 0.00087 0.00465
O4 -0.00077 -0.00305 -0.00060
O5 0.03336 -0.02170 0.04486
O6 0.00927 -0.02746 -0.00599
O7 -0.00061 -0.00036 -0.00204
O8 -0.00009 -0.00550 0.00283
O9 -0.05260 0.12882 -0.06917
O10 0.00017 0.00040 0.00124
O11 -0.00097 -0.00044 0.00706
O12 -0.00903 -0.00052 -0.01294
O13 0.00296 -0.00645 0.01121
O14 -0.00024 -0.00267 -0.00238
O15 -0.00058 -0.00092 0.00160
O16 -0.00207 -0.01113 -0.00350
O17 -0.00035 -0.00206 -0.00374
O18 0.00014 0.02168 -0.01329
O19 0.00083 -0.00054 0.00532
O20 0.00034 0.00002 0.00086
O21 0.00005 -0.00125 0.00140
O22 0.00042 0.00048 0.00191
O23 0.00023 -0.00075 0.00050
O24 0.00085 0.00312 0.00015
O25 0.00091 -0.00101 0.00190
O26 0.00282 -0.00586 -0.00468
O27 -0.00103 -0.00013 0.00327
O28 0.00005 0.00087 0.00151
O29 -0.00003 0.00002 -0.00053
O30 0.00048 -0.00046 -0.00052
O31 -0.01310 0.01666 -0.01476
O32 0.00021 0.00070 0.00124
P1 -0.00005 0.00206 -0.00314
P2 -0.00024 -0.00084 -0.00214
P3 -0.00141 0.00400 -0.01197
P4 0.00068 0.00736 0.00732
P5 0.01566 -0.09671 0.03632
P6 -0.00165 0.01786 0.01572
P7 0.00054 -0.00382 -0.00677
P8 -0.00065 0.00110 0.00019
Ca1 0.00011 0.00000 -0.00273
Ca2 0.00005 -0.00260 -0.00304
Ca3 0.00092 0.00904 0.00200
Ca4 -0.00084 -0.00668 0.00150
Ca5 0.00090 0.00798 -0.00087
Ca6 -0.00027 -0.00055 -0.00135
Sc1 0.00035 0.00364 -0.00055
Sc2 0.01654 -0.02229 0.00886
Sc3 -0.00120 -0.00135 0.00566
Sc4 0.00000 0.00091 -0.00392

O9 moved by 0.00010 0.00109 0.01496; energy -43813.459483
O1 -0.00019 -0.00237 0.00720
O2 -0.00273 0.00237 0.00700
O3 -0.00201 0.00088 0.00910
O4 0.00160 0.00386 0.00010
O5 0.02384 -0.02634 0.01030
O6 0.00090 -0.01509 -0.01814
O7 0.00065 0.00142 0.00475
O8 -0.00075 -0.00704 0.00428
O9 -0.25764 0.07033 -0.51229
O10 0.00065 -0.00003 0.00553
O11 -0.00156 -0.00664 0.01379
O12 0.01507 0.01940 0.00545
O13 0.00712 -0.01249 0.01297
O14 -0.00158 0.00339 0.00245
O15 -0.00235 -0.00159 0.00575
O16 0.00024 -0.00506 -0.00895
O17 -0.00073 0.00711 -0.01066
O18 -0.00231 0.01173 0.08322
O19 0.00032 -0.00273 0.00156
O20 0.00188 0.00002 0.00683
O21 -0.00004 -0.00228 0.00477
O22 0.00240 -0.00186 0.00542
O23 0.00032 0.00380 0.00413
O24 -0.00051 -0.00471 0.00583
O25 0.00303 -0.00159 0.00672
O26 0.00124 -0.00253 -0.00877
O27 -0.00192 -0.00213 0.00488
O28 -0.00001 0.00276 0.00669
O29 0.00281 0.00421 0.00795
O30 -0.00267 0.00444 0.00439
O31 0.02204 0.00308 -0.00822
O32 0.00047 0.00078 0.00559
P1 0.00103 0.00124 -0.01233
P2 0.00044 0.00011 -0.01227
P3 0.00427 0.00851 -0.01857
P4 0.00055 -0.01131 -0.01007
P5 0.16485 -0.04118 0.36897
P6 -0.00173 0.00487 0.02529
P7 -0.00051 0.00762 -0.00969
P8 -0.00389 -0.00518 -0.01028
Ca1 0.00023 -0.00013 -0.00888
Ca2 -0.00003 -0.00184 -0.01050
Ca3 -0.00011 0.00326 0.01137
Ca4 -0.00250 0.00302 0.02537
Ca5 0.00064 0.00444 0.00215
Ca6 0.00002 0.00041 -0.00918
Sc1 0.00141 0.00068 -0.01041
Sc2 0.01263 0.00085 0.03280
Sc3 0.01667 -0.02091 -0.01072
Sc4 -0.00153 0.00047 -0.01268

O9 moved by -0.00010 -0.00109 -0.01496; energy -43813.459340
O1 0.00032 0.00212 -0.00638
O2 0.00224 -0.00246 -0.00628
O3 0.00141 -0.00084 -0.00803
O4 -0.00140 -0.00343 -0.00001
O5 -0.02460 0.02711 -0.01057
O6 -0.00056 0.01490 0.01803
O7 -0.00054 -0.00176 -0.00379
O8 0.00033 0.00625 -0.00357
O9 0.27891 -0.07575 0.54302
O10 -0.00029 -0.00026 -0.00466
O11 0.00151 0.00665 -0.01302
O12 -0.01476 -0.02058 -0.00662
O13 -0.00651 0.01207 -0.01294
O14 0.00082 -0.00368 -0.00208
O15 0.00209 0.00101 -0.00489
O16 -0.00025 0.00431 0.00776
O17 0.00082 -0.00712 0.01006
O18 0.00288 -0.01217 -0.08736
O19 0.00032 0.00283 -0.00224
O20 -0.00131 0.00020 -0.00622
O21 0.00006 0.00159 -0.00439
O22 -0.00275 0.00162 -0.00603
O23 -0.00001 -0.00333 -0.00411
O24 0.00067 0.00453 -0.00630
O25 -0.00243 0.00084 -0.00544
O26 -0.00084 0.00251 0.00790
O27 0.00129 0.00228 -0.00463
O28 -0.00002 -0.00264 -0.00594
O29 -0.00239 -0.00404 -0.00849
O30 0.00280 -0.00436 -0.00477
O31 -0.02271 -0.00388 0.00875
O32 -0.00055 -0.00074 -0.00481
P1 -0.00100 0.00039 0.01008
P2 -0.00088 0.00059 0.01068
P3 -0.00391 -0.00741 0.01757
P4 -0.00057 0.01299 0.01024
P5 -0.18707 0.04726 -0.39502
P6 0.00127 -0.00462 -0.02409
P7 0.00084 -0.00725 0.00975
P8 0.00294 0.00529 0.01087
Ca1 -0.00007 -0.00030 0.00723
Ca2 0.00077 0.00139 0.00833
Ca3 0.00033 -0.00329 -0.00936
Ca4 0.00261 -0.00328 -0.02444
Ca5 -0.00106 -0.00395 -0.00095
Ca6 -0.00046 -0.00010 0.00878
Sc1 -0.00126 -0.00030 0.00762
Sc2 -0.01111 -0.00110 -0.03225
Sc3 -0.01751 0.02047 0.01159
Sc4 0.00158 -0.00051 0.01141

O10 moved by 0.01500 0.00000 0.00000; energy -43813.460246
O1 -0.00655 -0.01104 0.00521
O2 0.00103 -0.00357 -0.00039
O3 0.00064 0.00091 0.00363
O4 0.00036 0.00030 0.00073
O5 -0.00023 0.00037 0.00002
O6 0.00020 -0.00020 0.00028
O7 0.00110 0.00147 0.00109
O8 -0.00060 -0.00102 0.00093
O9 -0.00008 -0.00002 0.00004
O10 -0.40931 0.22739 -0.06103
O11 -0.00145 -0.00074 -0.00009
O12 0.00003 -0.00004 0.00013
O13 0.00037 -0.00034 0.00071
O14 -0.00070 -0.00012 0.00102
O15 -0.00185 -0.00161 0.00094
O16 -0.00008 -0.00042 -0.00025
O17 0.00002 -0.00043 0.00023
O18 -0.00014 0.00025 0.00030
O19 0.00026 0.00067 -0.00021
O20 0.00478 0.00200 -0.00776
O21 0.00506 -0.01460 -0.00196
O22 -0.00161 0.00264 -0.00081
O23 -0.00063 -0.00196 -0.00110
O24 0.00035 0.00195 0.00244
O25 0.00240 -0.00164 0.00123
O26 0.00031 -0.00007 -0.00017
O27 0.00062 0.00048 -0.00125
O28 0.00053 -0.02636 -0.00931
O29 -0.00175 -0.00173 0.00244
O30 -0.00024 -0.00049 -0.00118
O31 -0.00014 -0.00037 0.00061
O32 0.11742 -0.01837 0.01238
P1 -0.00052 0.00860 -0.00443
P2 0.25220 -0.18474 0.04734
P3 0.00190 0.00114 -0.00208
P4 0.00045 0.00001 -0.00069
P5 0.00027 -0.00005 0.00047
P6 -0.00035 0.00040 -0.00008
P7 -0.00096 -0.00311 0.00070
P8 0.00477 0.00244 0.00199
Ca1 0.01691 0.01306 0.00276
Ca2 0.00334 -0.00519 -0.01330
Ca3 0.00019 0.00025 0.00031
Ca4 0.00002 -0.00046 -0.00001
Ca5 -0.00010 0.00030 0.00065
Ca6 0.01175 0.00494 0.01987
Sc1 -0.00236 0.00288 -0.00510
Sc2 -0.00022 0.00012 -0.00012
Sc3 -0.00069 0.00052 -0.00150
Sc4 0.00327 0.00561 0.00435

O10 moved by -0.01500 0.00000 0.00000; energy -43813.460175
O1 0.00715 0.01039 -0.00401
O2 -0.00150 0.00346 0.00109
O3 -0.00119 -0.00085 -0.00252
O4 -0.00015 0.00013 -0.00060
O5 -0.00023 -0.00001 -0.00044
O6 0.00025 -0.00017 -0.00032
O7 -0.00095 -0.00178 -0.00011
O8 0.00017 0.00025 -0.00020
O9 -0.00046 -0.00002 -0.00090
O10 0.42263 -0.24630 0.06613
O11 0.00136 0.00085 0.00065
O12 0.00007 -0.00132 -0.00123
O13 0.00020 0.00002 -0.00074
O14 -0.00008 -0.00018 -0.00061
O15 0.00158 0.00104 -0.00009
O16 0.00006 -0.00027 -0.00094
O17 0.00007 0.00046 -0.00090
O18 0.00057 -0.00023 -0.00092
O19 0.00038 -0.00057 -0.00054
O20 -0.00413 -0.00184 0.00841
O21 -0.00506 0.01376 0.00227
O22 0.00123 -0.00285 0.00018
O23 0.00094 0.00245 0.00111
O24 -0.00022 -0.00216 -0.00283
O25 -0.00180 0.00089 0.00003
O26 0.00010 0.00005 -0.00073
O27 -0.00124 -0.00033 0.00146
O28 -0.00022 0.02665 0.01011
O29 0.00214 0.00193 -0.00291
O30 0.00036 0.00061 0.00079
O31 -0.00022 -0.00046 -0.00039
O32 -0.11967 0.01933 -0.01249
P1 0.00053 -0.00698 0.00218
P2 -0.26509 0.20402 -0.05323
P3 -0.00161 -0.00007 0.00101
P4 -0.00047 0.00162 0.00080
P5 0.00018 0.00047 0.00228
P6 -0.00013 -0.00012 0.00144
P7 0.00127 0.00350 -0.00059
P8 -0.00574 -0.00239 -0.00139
Ca1 -0.01718 -0.01440 -0.00447
Ca2 -0.00224 0.00471 0.01057
Ca3 0.00005 -0.00027 0.00161
Ca4 -0.00003 -0.00005 0.00112
Ca5 -0.00033 0.00014 0.00060
Ca6 -0.01134 -0.00418 -0.01911
Sc1 0.00245 -0.00247 0.00220
Sc2 0.00053 0.00032 0.00030
Sc3 0.00016 -0.00112 0.00241
Sc4 -0.00317 -0.00562 -0.00554

O10 moved by 0.00082 0.01498 0.00000; energy -43813.460375
O1 -0.03135 0.04485 -0.05001
O2 -0.00533 0.01154 0.00648
O3 0.00096 0.00185 0.01038
O4 -0.00083 0.00036 -0.00215
O5 -0.00008 -0.00038 -0.00009
O6 0.00032 0.00045 0.00015
O7 -0.00176 -0.00319 -0.00093
O8 0.00056 0.00587 0.00095
O9 -0.00013 -0.00057 -0.00026
O10 0.22469 -0.40866 0.05830
O11 -0.00099 0.00050 0.00330
O12 0.00019 -0.00284 -0.00208
O13 0.00079 0.00089 0.00266
O14 0.00063 0.00025 -0.00238
O15 0.00182 0.00956 -0.00235
O16 0.00012 0.00029 -0.00093
O17 0.00005 0.00058 -0.00099
O18 0.00056 -0.00071 -0.00067
O19 -0.00007 0.00045 0.00126
O20 0.00656 0.00003 -0.01246
O21 -0.00980 0.02676 0.00465
O22 0.00088 0.00117 0.00334
O23 0.00008 0.00588 -0.00037
O24 -0.00019 -0.00260 0.00158
O25 -0.00057 0.01142 -0.00508
O26 0.00008 0.00041 -0.00075
O27 -0.00022 0.00173 0.00246
O28 -0.03626 0.04535 0.02344
O29 -0.00162 -0.00108 -0.00384
O30 0.00035 0.00079 -0.00355
O31 -0.00036 -0.00095 0.00008
O32 0.00411 -0.02406 -0.00200
P1 0.00023 -0.02497 0.00068
P2 -0.18512 0.29254 -0.04567
P3 0.00299 -0.00677 -0.00884
P4 -0.00127 0.00256 0.00306
P5 0.00004 0.00127 0.00140
P6 -0.00023 -0.00117 0.00125
P7 0.00001 0.00131 -0.00539
P8 0.00369 -0.00525 0.01069
Ca1 0.00984 0.01890 0.00370
Ca2 0.00229 0.01486 -0.00423
Ca3 -0.00001 -0.00177 0.00164
Ca4 0.00005 0.00014 0.00059
Ca5 -0.00023 -0.00143 0.00071
Ca6 0.01007 0.01851 0.00778
Sc1 0.00856 -0.01405 0.00884
Sc2 0.00004 0.00206 -0.00190
Sc3 -0.00003 0.00234 0.00240
Sc4 -0.00409 -0.02500 -0.00484

O10 moved by -0.00082 -0.01498 0.00000; energy -43813.460438
O1 0.03078 -0.04441 0.04956
O2 0.00485 -0.01170 -0.00580
O3 -0.00158 -0.00174 -0.00935
O4 0.00102 0.00004 0.00225
O5 -0.00038 0.00074 -0.00033
O6 0.00013 -0.00082 -0.00020
O7 0.00187 0.00279 0.00197
O8 -0.00097 -0.00658 -0.00025
O9 -0.00041 0.00053 -0.00062
O10 -0.20312 0.39545 -0.05233
O11 0.00096 -0.00034 -0.00271
O12 -0.00009 0.00146 0.00098
O13 -0.00023 -0.00120 -0.00271
O14 -0.00138 -0.00056 0.00277
O15 -0.00206 -0.01018 0.00321
O16 -0.00013 -0.00099 -0.00027
O17 0.00005 -0.00053 0.00030
O18 -0.00012 0.00073 0.00004
O19 0.00072 -0.00037 -0.00202
O20 -0.00604 0.00034 0.01310
O21 0.01004 -0.02779 -0.00449
O22 -0.00123 -0.00149 -0.00395
O23 0.00023 -0.00532 0.00043
O24 0.00032 0.00231 -0.00208
O25 0.00114 -0.01224 0.00641
O26 0.00032 -0.00043 -0.00016
O27 -0.00044 -0.00161 -0.00220
O28 0.03506 -0.04435 -0.02197
O29 0.00206 0.00134 0.00334
O30 -0.00024 -0.00065 0.00316
O31 0.00000 0.00013 0.00012
O32 -0.00366 0.02363 0.00292
P1 -0.00016 0.02666 -0.00288
P2 0.16634 -0.27694 0.03978
P3 -0.00274 0.00777 0.00783
P4 0.00122 -0.00086 -0.00297
P5 0.00041 -0.00084 0.00137
P6 -0.00024 0.00144 0.00014
P7 0.00034 -0.00079 0.00548
P8 -0.00466 0.00520 -0.01012
Ca1 -0.01139 -0.02177 -0.00566
Ca2 -0.00160 -0.01546 0.00199
Ca3 0.00025 0.00174 0.00031
Ca4 -0.00007 -0.00063 0.00054
Ca5 -0.00019 0.00187 0.00054
Ca6 -0.01041 -0.01838 -0.00793
Sc1 -0.00840 0.01446 -0.01163
Sc2 0.00028 -0.00163 0.00208
Sc3 -0.00051 -0.00297 -0.00144
Sc4 0.00408 0.02493 0.00347

O10 moved by 0.00010 0.00109 0.01496; energy -43813.462043
O1 0.02262 -0.05333 0.01786
O2 0.00327 -0.00344 -0.00686
O3 0.00051 0.00622 0.00617
O4 0.00068 -0.00073 0.00404
O5 -0.00028 -0.00004 0.00239
O6 0.00000 0.00187 0.00445
O7 0.00021 -0.00316 0.00478
O8 -0.00067 0.00016 0.00205
O9 0.00216 -0.00097 0.00472
O10 -0.05100 0.03016 -0.17452
O11 -0.00063 0.00113 0.00595
O12 0.00008 0.00132 0.00426
O13 0.00225 -0.00013 0.00491
O14 -0.00092 -0.00046 0.00341
O15 0.00313 0.00225 -0.00702
O16 -0.00039 -0.00041 0.00286
O17 0.00032 -0.00212 0.00489
O18 -0.00222 0.00165 0.00446
O19 -0.00060 0.00131 0.00380
O20 -0.00549 -0.01068 0.00776
O21 -0.00282 0.00934 -0.00710
O22 -0.00038 0.00387 0.00230
O23 0.00066 -0.00271 0.00042
O24 -0.00021 0.00144 0.00517
O25 -0.00358 0.00407 -0.00819
O26 0.00034 0.00005 0.00307
O27 0.00013 0.00138 0.00158
O28 -0.02569 0.04409 -0.00426
O29 0.00033 -0.00237 0.00723
O30 -0.00137 -0.00089 0.00461
O31 -0.00028 -0.00020 0.00438
O32 0.01368 -0.01069 -0.02841
P1 -0.00105 -0.00194 0.01454
P2 0.03908 -0.02588 0.11654
P3 0.00128 -0.00340 -0.00964
P4 -0.00027 0.00033 -0.00815
P5 0.00027 -0.00012 -0.00690
P6 -0.00033 0.00029 -0.00787
P7 0.00003 -0.00371 -0.00612
P8 -0.00134 0.00834 -0.00985
Ca1 0.00227 0.00265 0.01664
Ca2 -0.00645 -0.00062 0.02405
Ca3 0.00054 0.00032 -0.00450
Ca4 -0.00003 -0.00026 -0.00476
Ca5 -0.00023 0.00042 -0.00404
Ca6 0.01951 0.00907 0.03110
Sc1 -0.00534 0.00806 -0.00691
Sc2 -0.00135 0.00027 -0.00945
Sc3 0.00068 0.00000 -0.01005
Sc4 -0.00116 -0.01176 0.00422

O10 moved by -0.00010 -0.00109 -0.01496; energy -43813.462035
O1 -0.02262 0.05396 -0.01707
O2 -0.00377 0.00334 0.00761
O3 -0.00114 -0.00628 -0.00517
O4 -0.00048 0.00115 -0.00392
O5 -0.00018 0.00041 -0.00281
O6 0.00045 -0.00225 -0.00450
O7 -0.00006 0.00286 -0.00376
O8 0.00025 -0.00096 -0.00132
O9 -0.00270 0.00094 -0.00560
O10 0.04647 -0.02968 0.17448
O11 0.00056 -0.00102 -0.00542
O12 0.00001 -0.00267 -0.00535
O13 -0.00168 -0.00020 -0.00497
O14 0.00014 0.00016 -0.00299
O15 -0.00341 -0.00285 0.00789
O16 0.00037 -0.00029 -0.00406
O17 -0.00022 0.00216 -0.00557
O18 0.00265 -0.00162 -0.00508
O19 0.00125 -0.00121 -0.00458
O20 0.00594 0.01075 -0.00708
O21 0.00286 -0.01008 0.00751
O22 -0.00001 -0.00410 -0.00297
O23 -0.00034 0.00315 -0.00043
O24 0.00034 -0.00164 -0.00561
O25 0.00420 -0.00484 0.00946
O26 0.00007 -0.00007 -0.00398
O27 -0.00075 -0.00124 -0.00140
O28 0.02550 -0.04370 0.00477
O29 0.00008 0.00254 -0.00764
O30 0.00149 0.00101 -0.00500
O31 -0.00008 -0.00061 -0.00417
O32 -0.01336 0.01054 0.02965
P1 0.00109 0.00360 -0.01682
P2 -0.03759 0.02482 -0.11693
P3 -0.00103 0.00454 0.00866
P4 0.00025 0.00131 0.00824
P5 0.00018 0.00053 0.00966
P6 -0.00015 0.00000 0.00924
P7 0.00028 0.00410 0.00629
P8 0.00038 -0.00821 0.01042
Ca1 -0.00201 -0.00309 -0.01824
Ca2 0.00845 -0.00021 -0.02837
Ca3 -0.00030 -0.00034 0.00644
Ca4 0.00002 -0.00025 0.00588
Ca5 -0.00020 0.00004 0.00532
Ca6 -0.01832 -0.00824 -0.02995
Sc1 0.00547 -0.00762 0.00398
Sc2 0.00167 0.00015 0.00966
Sc3 -0.00124 -0.00062 0.01095
Sc4 0.00126 0.01185 -0.00536

O11 moved by 0.01500 0.00000 0.00000; energy -43813.459810
O1 -0.00056 0.00045 -0.00040
O2 0.00048 0.00080 -0.00048
O3 0.05152 0.00381 -0.04176
O4 0.00217 0.00362 0.00281
O5 0.00003 0.00197 -0.00134
O6 -0.00103 -0.00866 -0.00353
O7 0.00342 0.00366 0.00392
O8 0.01340 0.02885 -0.00334
O9 -0.00477 0.00117 -0.00200
O10 -0.00122 -0.00104 -0.00008
O11 -0.46386 -0.15487 0.12762
O12 0.00202 0.01098 0.00076
O13 0.10053 0.00656 0.03112
O14 -0.00340 0.00372 0.00317
O15 0.00018 0.00077 -0.00152
O16 -0.00082 -0.00100 -0.00057
O17 0.00011 -0.00047 -0.00196
O18 0.00212 -0.00045 -0.00262
O19 0.00068 0.00011 -0.00227
O20 -0.00009 -0.00009 -0.00228
O21 0.00161 -0.00005 -0.00021
O22 -0.00101 0.00024 -0.00226
O23 0.00012 -0.00047 -0.00163
O24 0.00012 0.00079 -0.00207
O25 -0.00026 0.00034 -0.00111
O26 0.00158 -0.00049 -0.00007
O27 0.00026 0.00042 -0.00164
O28 -0.00006 -0.00033 -0.00089
O29 -0.00059 -0.00028 -0.00218
O30 0.00093 -0.00038 -0.00219
O31 0.00435 0.00094 -0.00630
O32 0.00202 -0.00127 -0.00027
P1 0.00031 -0.00021 0.00162
P2 0.00012 0.00139 0.00188
P3 0.28692 0.10034 -0.07973
P4 0.00170 -0.01069 -0.00813
P5 -0.00232 -0.00202 0.00432
P6 -0.00232 0.00372 0.00394
P7 0.00000 -0.00065 0.00351
P8 0.00011 0.00063 0.00405
Ca1 0.00096 -0.00059 0.00760
Ca2 0.00058 0.00657 -0.00237
Ca3 0.00161 -0.00330 -0.00636
Ca4 0.00039 -0.00246 0.00254
Ca5 -0.00010 -0.00001 0.00224
Ca6 -0.00031 0.00029 0.00188
Sc1 -0.00423 -0.01074 -0.00241
Sc2 0.00694 0.01821 -0.02745
Sc3 -0.00073 0.00090 0.00498
Sc4 0.00038 -0.00074 0.00344

O11 moved by -0.01500 0.00000 0.00000; energy -43813.459643
O1 0.00069 -0.00070 0.00121
O2 -0.00098 -0.00088 0.00119
O3 -0.05310 -0.00379 0.04431
O4 -0.00197 -0.00319 -0.00268
O5 -0.00048 -0.00160 0.00092
O6 0.00140 0.00825 0.00354
O7 -0.00331 -0.00400 -0.00290
O8 -0.01363 -0.02981 0.00413
O9 0.00418 -0.00120 0.00119
O10 0.00159 0.00076 0.00096
O11 0.49732 0.17178 -0.13545
O12 -0.00196 -0.01224 -0.00185
O13 -0.10158 -0.00758 -0.03224
O14 0.00261 -0.00404 -0.00276
O15 -0.00043 -0.00135 0.00237
O16 0.00080 0.00030 -0.00063
O17 -0.00001 0.00051 0.00127
O18 -0.00167 0.00048 0.00200
O19 -0.00004 -0.00003 0.00149
O20 0.00066 0.00032 0.00290
O21 -0.00162 -0.00063 0.00057
O22 0.00065 -0.00050 0.00163
O23 0.00020 0.00097 0.00165
O24 0.00001 -0.00103 0.00160
O25 0.00085 -0.00109 0.00238
O26 -0.00118 0.00046 -0.00084
O27 -0.00089 -0.00028 0.00185
O28 0.00002 0.00043 0.00164
O29 0.00101 0.00049 0.00170
O30 -0.00081 0.00051 0.00180
O31 -0.00466 -0.00174 0.00646
O32 -0.00214 0.00131 0.00104
P1 -0.00027 0.00182 -0.00386
P2 -0.00056 -0.00070 -0.00346
P3 -0.31843 -0.11568 0.08794
P4 -0.00166 0.01231 0.00818
P5 0.00270 0.00242 -0.00156
P6 0.00183 -0.00345 -0.00253
P7 0.00033 0.00110 -0.00338
P8 -0.00110 -0.00058 -0.00348
Ca1 -0.00081 0.00017 -0.00930
Ca2 0.00031 -0.00687 0.00049
Ca3 -0.00141 0.00330 0.00828
Ca4 -0.00039 0.00195 -0.00141
Ca5 -0.00032 0.00046 -0.00097
Ca6 -0.00012 0.00003 -0.00230
Sc1 0.00437 0.01109 -0.00040
Sc2 -0.00585 -0.01745 0.02598
Sc3 0.00019 -0.00152 -0.00402
Sc4 -0.00033 0.00069 -0.00469

O11 moved by 0.00082 0.01498 0.00000; energy -43813.461963
O1 -0.00131 0.00380 -0.00157
O2 0.00136 0.00057 -0.00344
O3 -0.00108 -0.02012 0.00399
O4 0.00324 0.00746 0.00169
O5 -0.00044 0.00198 -0.00139
O6 -0.00248 -0.00060 0.00835
O7 0.00397 0.00754 0.00166
O8 0.04437 0.04728 -0.01552
O9 -0.00414 0.00074 -0.00723
O10 -0.00069 0.00025 0.00146
O11 -0.18531 -0.17216 0.04184
O12 0.00295 0.00905 -0.00186
O13 0.02782 -0.01886 0.01103
O14 -0.00291 0.00732 0.00194
O15 0.00048 -0.00028 -0.00165
O16 -0.00037 0.00144 0.00042
O17 0.00032 -0.00054 0.00177
O18 0.00152 -0.00086 -0.00320
O19 0.00038 0.00054 -0.00118
O20 0.00019 -0.00030 -0.00013
O21 -0.00054 -0.00311 -0.00126
O22 -0.00058 0.00035 -0.00111
O23 0.00021 -0.00033 -0.00060
O24 0.00004 0.00040 -0.00100
O25 -0.00059 -0.00038 -0.00116
O26 0.00028 0.00070 0.00117
O27 0.00006 0.00047 -0.00065
O28 0.00028 0.00138 0.00067
O29 -0.00018 -0.00039 -0.00083
O30 0.00039 -0.00050 -0.00064
O31 0.00131 -0.00016 -0.00375
O32 0.00301 0.00132 0.00227
P1 -0.00036 0.00283 0.00433
P2 -0.00139 -0.00261 0.00010
P3 0.11466 0.13671 -0.02959
P4 -0.00110 -0.01644 -0.00341
P5 0.00162 -0.00110 0.00608
P6 -0.00087 -0.00245 -0.00223
P7 0.00005 -0.00064 0.00150
P8 -0.00035 0.00098 0.00114
Ca1 -0.00003 0.00234 0.00101
Ca2 0.00150 0.01050 0.00214
Ca3 -0.00137 -0.00568 -0.00781
Ca4 0.00010 -0.00295 0.00255
Ca5 -0.00022 -0.00059 0.00049
Ca6 -0.00022 0.00009 -0.00026
Sc1 -0.00453 -0.02160 0.00171
Sc2 0.00138 0.02587 -0.01178
Sc3 -0.00054 0.00213 0.00216
Sc4 0.00012 -0.00139 0.00176

O11 moved by -0.00082 -0.01498 0.00000; energy -43813.461950
O1 0.00143 -0.00410 0.00248
O2 -0.00191 -0.00061 0.00424
O3 0.00095 0.02025 -0.00329
O4 -0.00303 -0.00702 -0.00161
O5 -0.00002 -0.00163 0.00097
O6 0.00297 0.00027 -0.00844
O7 -0.00383 -0.00787 -0.00066
O8 -0.04607 -0.04946 0.01682
O9 0.00359 -0.00080 0.00631
O10 0.00105 -0.00058 -0.00057
O11 0.19261 0.17401 -0.04394
O12 -0.00279 -0.01043 0.00064
O13 -0.02712 0.01889 -0.01102
O14 0.00216 -0.00759 -0.00158
O15 -0.00074 -0.00027 0.00253
O16 0.00035 -0.00212 -0.00163
O17 -0.00023 0.00059 -0.00245
O18 -0.00109 0.00088 0.00257
O19 0.00026 -0.00045 0.00041
O20 0.00039 0.00052 0.00076
O21 0.00056 0.00247 0.00161
O22 0.00023 -0.00061 0.00049
O23 0.00010 0.00084 0.00063
O24 0.00009 -0.00065 0.00054
O25 0.00120 -0.00035 0.00244
O26 0.00011 -0.00071 -0.00208
O27 -0.00069 -0.00033 0.00087
O28 -0.00031 -0.00126 0.00010
O29 0.00060 0.00060 0.00036
O30 -0.00028 0.00062 0.00026
O31 -0.00168 -0.00066 0.00398
O32 -0.00308 -0.00131 -0.00147
P1 0.00041 -0.00133 -0.00664
P2 0.00098 0.00338 -0.00177
P3 -0.12124 -0.13653 0.03040
P4 0.00101 0.01805 0.00358
P5 -0.00115 0.00155 -0.00332
P6 0.00040 0.00267 0.00356
P7 0.00027 0.00110 -0.00138
P8 -0.00063 -0.00094 -0.00058
Ca1 0.00020 -0.00278 -0.00260
Ca2 -0.00059 -0.01069 -0.00382
Ca3 0.00165 0.00559 0.00985
Ca4 -0.00012 0.00246 -0.00141
Ca5 -0.00020 0.00103 0.00077
Ca6 -0.00021 0.00023 -0.00017
Sc1 0.00474 0.02201 -0.00459
Sc2 -0.00124 -0.02553 0.01211
Sc3 0.00000 -0.00274 -0.00124
Sc4 -0.00007 0.00132 -0.00303

O11 moved by 0.00010 0.00109 0.01496; energy -43813.461571
O1 -0.00073 0.00383 -0.00078
O2 0.00134 -0.00351 -0.00152
O3 -0.06408 -0.00588 0.02266
O4 -0.00108 0.00002 -0.00837
O5 0.00041 -0.00417 0.00317
O6 0.00078 0.01817 0.01527
O7 -0.00090 0.00450 -0.01044
O8 -0.01235 -0.01713 -0.01779
O9 0.00888 -0.00715 0.01282
O10 -0.00026 0.00290 0.00597
O11 0.11409 0.02133 -0.23702
O12 -0.00131 -0.01755 -0.01069
O13 0.01671 0.01078 -0.02174
O14 0.00251 -0.00217 -0.00750
O15 -0.00212 -0.00385 0.00450
O16 0.00129 0.00294 0.00065
O17 0.00031 0.00023 0.00631
O18 -0.00363 0.00162 0.00728
O19 -0.00088 0.00052 0.00532
O20 0.00176 -0.00058 0.00754
O21 0.00006 -0.00916 0.00933
O22 0.00229 -0.00074 0.00567
O23 0.00033 0.00226 0.00491
O24 -0.00019 -0.00259 0.00520
O25 0.00311 -0.00376 0.00579
O26 -0.00246 0.00270 0.00177
O27 -0.00183 -0.00058 0.00546
O28 0.00059 0.00428 0.00567
O29 0.00226 0.00084 0.00585
O30 -0.00250 0.00095 0.00602
O31 -0.00380 -0.00264 0.01120
O32 0.00447 0.00506 0.00736
P1 -0.00139 0.01332 -0.00727
P2 -0.00216 -0.00785 -0.00576
P3 -0.02921 -0.00168 0.12941
P4 -0.00067 0.00846 0.02353
P5 -0.00001 0.00554 -0.01187
P6 0.00189 -0.01091 -0.01198
P7 0.00060 0.00207 -0.01059
P8 -0.00183 -0.00116 -0.01121
Ca1 -0.00022 0.00235 -0.01268
Ca2 0.00408 -0.00081 0.01662
Ca3 -0.00193 -0.00653 0.01030
Ca4 0.00032 0.00357 -0.00250
Ca5 -0.00029 0.00001 -0.00557
Ca6 -0.00018 -0.00038 -0.00869
Sc1 0.00055 0.00310 0.00867
Sc2 -0.03299 -0.00885 0.07426
Sc3 0.00185 -0.00176 -0.01261
Sc4 -0.00148 0.00003 -0.01198

O11 moved by -0.00010 -0.00109 -0.01496; energy -43813.461542
O1 0.00085 -0.00404 0.00155
O2 -0.00180 0.00343 0.00216
O3 0.06236 0.00605 -0.02136
O4 0.00132 0.00048 0.00857
O5 -0.00089 0.00460 -0.00363
O6 -0.00034 -0.01895 -0.01558
O7 0.00107 -0.00482 0.01149
O8 0.01237 0.01686 0.01825
O9 -0.00962 0.00726 -0.01393
O10 0.00062 -0.00320 -0.00511
O11 -0.11822 -0.02403 0.24198
O12 0.00142 0.01645 0.00976
O13 -0.01532 -0.01116 0.02239
O14 -0.00335 0.00193 0.00798
O15 0.00188 0.00329 -0.00369
O16 -0.00134 -0.00368 -0.00184
O17 -0.00022 -0.00021 -0.00705
O18 0.00411 -0.00161 -0.00800
O19 0.00153 -0.00044 -0.00613
O20 -0.00119 0.00080 -0.00698
O21 -0.00003 0.00844 -0.00894
O22 -0.00267 0.00049 -0.00634
O23 -0.00002 -0.00178 -0.00493
O24 0.00031 0.00237 -0.00571
O25 -0.00253 0.00302 -0.00457
O26 0.00292 -0.00275 -0.00266
O27 0.00121 0.00073 -0.00529
O28 -0.00062 -0.00417 -0.00496
O29 -0.00186 -0.00063 -0.00637
O30 0.00264 -0.00084 -0.00646
O31 0.00351 0.00184 -0.01116
O32 -0.00450 -0.00503 -0.00656
P1 0.00141 -0.01168 0.00514
P2 0.00170 0.00853 0.00426
P3 0.02926 0.00248 -0.13130
P4 0.00070 -0.00697 -0.02364
P5 0.00047 -0.00518 0.01478
P6 -0.00241 0.01133 0.01343
P7 -0.00028 -0.00164 0.01080
P8 0.00086 0.00123 0.01186
Ca1 0.00039 -0.00276 0.01113
Ca2 -0.00260 0.00148 -0.01727
Ca3 0.00221 0.00645 -0.00861
Ca4 -0.00033 -0.00415 0.00364
Ca5 -0.00013 0.00044 0.00687
Ca6 -0.00025 0.00069 0.00832
Sc1 -0.00048 -0.00299 -0.01145
Sc2 0.03675 0.01098 -0.07934
Sc3 -0.00241 0.00117 0.01367
Sc4 0.00154 -0.00009 0.01083

O12 moved by 0.01500 0.00000 0.00000; energy -43813.462439
O1 0.00011 0.00044 -0.00053
O2 0.00060 -0.00036 -0.00017
O3 0.00055 -0.00083 0.00058
O4 -0.00300 0.02318 0.01283
O5 0.00263 -0.00185 -0.00352
O6 0.00071 0.00054 0.00000
O7 -0.01091 0.00501 0.02003
O8 0.00131 -0.00313 0.00070
O9 0.01967 0.00785 0.01363
O10 0.00016 0.00000 0.00046
O11 0.00195 0.00280 -0.00127
O12 -0.11908 0.02775 0.02929
O13 0.00173 -0.00405 0.00094
O14 0.02559 -0.03759 -0.03383
O15 -0.00010 -0.00035 0.00032
O16 -0.00074 -0.00157 0.00019
O17 -0.00022 -0.00033 -0.00004
O18 0.00046 -0.00086 0.00127
O19 0.00040 -0.00021 0.00031
O20 0.00031 0.00009 0.00037
O21 -0.00002 -0.00059 0.00023
O22 -0.00020 -0.00008 -0.00023
O23 0.00018 0.00024 0.00001
O24 -0.00007 -0.00013 -0.00026
O25 0.00029 -0.00041 0.00066
O26 -0.00009 0.00045 -0.00061
O27 -0.00039 0.00009 0.00002
O28 0.00007 0.00017 0.00028
O29 0.00021 0.00012 -0.00018
O30 0.00006 0.00007 -0.00021
O31 0.00215 -0.00210 -0.00108
O32 0.00028 0.00001 0.00070
P1 0.00021 0.00096 -0.00106
P2 -0.00077 -0.00027 -0.00060
P3 -0.00465 0.00217 -0.00269
P4 0.08240 -0.03985 -0.04407
P5 -0.00687 0.00725 -0.00240
P6 0.00171 0.00024 0.00078
P7 0.00053 0.00005 -0.00007
P8 -0.00057 0.00002 0.00022
Ca1 0.00005 -0.00007 -0.00088
Ca2 0.00175 0.00077 -0.00109
Ca3 -0.00415 0.00127 -0.00039
Ca4 0.00649 -0.00086 0.00791
Ca5 -0.00053 -0.00015 0.00078
Ca6 -0.00018 0.00014 -0.00033
Sc1 -0.01167 0.00156 0.00186
Sc2 0.01130 0.01275 0.00121
Sc3 0.00035 -0.00035 0.00049
Sc4 -0.00003 -0.00004 -0.00057

O12 moved by -0.01500 0.00000 0.00000; energy -43813.462442
O1 0.00000 -0.00068 0.00133
O2 -0.00109 0.00024 0.00087
O3 -0.00114 0.00088 0.00051
O4 0.00305 -0.02268 -0.01278
O5 -0.00307 0.00222 0.00301
O6 -0.00026 -0.00091 -0.00003
O7 0.01089 -0.00554 -0.01918
O8 -0.00174 0.00233 0.00003
O9 -0.02045 -0.00824 -0.01486
O10 0.00020 -0.00029 0.00041
O11 -0.00203 -0.00272 0.00190
O12 0.11827 -0.02779 -0.02860
O13 -0.00115 0.00368 -0.00095
O14 -0.02688 0.03814 0.03494
O15 -0.00016 -0.00022 0.00053
O16 0.00073 0.00089 -0.00138
O17 0.00032 0.00036 -0.00064
O18 0.00000 0.00087 -0.00196
O19 0.00024 0.00029 -0.00108
O20 0.00026 0.00014 0.00024
O21 0.00004 -0.00011 0.00014
O22 -0.00017 -0.00018 -0.00041
O23 0.00013 0.00025 0.00000
O24 0.00019 -0.00010 -0.00022
O25 0.00031 -0.00034 0.00060
O26 0.00049 -0.00047 -0.00029
O27 -0.00023 0.00006 0.00018
O28 -0.00011 -0.00007 0.00045
O29 0.00021 0.00008 -0.00031
O30 0.00007 0.00005 -0.00019
O31 -0.00254 0.00124 0.00124
O32 -0.00037 0.00003 0.00007
P1 -0.00020 0.00068 -0.00115
P2 0.00033 0.00096 -0.00094
P3 0.00493 -0.00104 0.00159
P4 -0.08102 0.03972 0.04225
P5 0.00732 -0.00684 0.00525
P6 -0.00218 0.00005 0.00057
P7 -0.00021 0.00039 0.00023
P8 -0.00041 0.00003 0.00037
Ca1 0.00011 -0.00036 -0.00078
Ca2 -0.00102 -0.00127 -0.00106
Ca3 0.00441 -0.00129 0.00227
Ca4 -0.00635 0.00031 -0.00673
Ca5 0.00010 0.00058 0.00050
Ca6 -0.00025 0.00017 -0.00006
Sc1 0.01196 -0.00114 -0.00465
Sc2 -0.01072 -0.01212 -0.00107
Sc3 -0.00091 -0.00025 0.00050
Sc4 0.00008 -0.00001 -0.00065

O12 moved by 0.00082 0.01498 0.00000; energy -43813.460366
O1 0.00034 -0.00596 0.00913
O2 -0.00453 0.00627 0.00946
O3 0.00189 0.00061 -0.00667
O4 0.02033 0.05418 0.03830
O5 0.00146 -0.00871 0.00139
O6 0.00556 0.02756 0.01293
O7 -0.00122 -0.01610 0.01466
O8 0.00253 0.01985 -0.00417
O9 0.01982 -0.00068 0.02017
O10 0.00082 -0.00231 0.00259
O11 0.01156 0.00929 -0.01736
O12 0.02404 -0.39783 -0.27430
O13 -0.01144 0.01634 -0.01253
O14 -0.03060 0.01509 0.03080
O15 -0.00162 0.00053 0.00325
O16 0.00123 0.00909 -0.00597
O17 0.00009 0.00410 0.00033
O18 -0.00304 -0.00001 0.00679
O19 0.00005 -0.00044 0.00148
O20 0.00100 -0.00019 0.00302
O21 -0.00033 0.00197 0.00026
O22 0.00110 -0.00078 0.00252
O23 0.00018 0.00193 0.00221
O24 -0.00001 -0.00233 0.00292
O25 0.00159 0.00039 0.00404
O26 -0.00222 0.00435 -0.00235
O27 -0.00110 -0.00060 0.00245
O28 -0.00024 0.00087 0.00407
O29 0.00150 0.00089 0.00294
O30 -0.00139 0.00140 0.00258
O31 -0.00145 0.00136 0.01403
O32 -0.00086 -0.00209 0.00251
P1 0.00233 -0.00576 -0.00871
P2 0.00141 0.00489 -0.01000
P3 -0.00408 -0.02015 0.02171
P4 -0.02962 0.26960 0.18465
P5 0.00021 0.01323 -0.01819
P6 0.00274 -0.01830 -0.00541
P7 0.00001 0.00286 -0.00458
P8 -0.00103 -0.00167 -0.00464
Ca1 0.00012 -0.00087 -0.00097
Ca2 0.00158 0.00795 0.00402
Ca3 -0.00585 -0.01847 0.01421
Ca4 0.00003 0.01482 -0.00144
Ca5 0.00000 0.00050 0.00033
Ca6 -0.00019 0.00065 -0.00410
Sc1 -0.00298 -0.00647 -0.02691
Sc2 0.00084 0.02373 0.00325
Sc3 0.00033 -0.00415 -0.00815
Sc4 -0.00086 -0.00040 -0.00659

O12 moved by -0.00082 -0.01498 0.00000; energy -43813.460427
O1 -0.00021 0.00572 -0.00837
O2 0.00405 -0.00645 -0.00880
O3 -0.00254 -0.00053 0.00790
O4 -0.01954 -0.05229 -0.03708
O5 -0.00199 0.00922 -0.00176
O6 -0.00528 -0.02855 -0.01334
O7 0.00113 0.01517 -0.01450
O8 -0.00294 -0.02090 0.00502
O9 -0.02076 0.00096 -0.02134
O10 -0.00046 0.00205 -0.00173
O11 -0.01185 -0.00923 0.01833
O12 -0.01882 0.38796 0.25456
O13 0.01230 -0.01692 0.01275
O14 0.02966 -0.01585 -0.03018
O15 0.00136 -0.00113 -0.00240
O16 -0.00130 -0.00999 0.00471
O17 0.00000 -0.00409 -0.00111
O18 0.00350 0.00008 -0.00748
O19 0.00059 0.00049 -0.00217
O20 -0.00043 0.00043 -0.00242
O21 0.00035 -0.00269 0.00014
O22 -0.00147 0.00053 -0.00316
O23 0.00014 -0.00145 -0.00221
O24 0.00014 0.00213 -0.00341
O25 -0.00099 -0.00115 -0.00279
O26 0.00267 -0.00446 0.00139
O27 0.00047 0.00075 -0.00224
O28 0.00020 -0.00077 -0.00336
O29 -0.00109 -0.00068 -0.00346
O30 0.00153 -0.00128 -0.00301
O31 0.00118 -0.00215 -0.01410
O32 0.00077 0.00216 -0.00175
P1 -0.00232 0.00746 0.00650
P2 -0.00184 -0.00424 0.00851
P3 0.00442 0.02139 -0.02316
P4 0.02578 -0.25368 -0.16541
P5 0.00020 -0.01314 0.02110
P6 -0.00326 0.01888 0.00708
P7 0.00034 -0.00247 0.00469
P8 0.00005 0.00174 0.00526
Ca1 0.00004 0.00044 -0.00071
Ca2 -0.00088 -0.00861 -0.00621
Ca3 0.00606 0.01870 -0.01232
Ca4 -0.00004 -0.01548 0.00247
Ca5 -0.00043 0.00000 0.00096
Ca6 -0.00024 -0.00034 0.00372
Sc1 0.00317 0.00727 0.02411
Sc2 -0.00148 -0.02891 -0.00381
Sc3 -0.00087 0.00350 0.00920
Sc4 0.00091 0.00037 0.00536

O12 moved by 0.00010 0.00109 0.01496; energy -43813.459902
O1 0.00035 -0.00399 0.01090
O2 -0.00439 0.00809 0.01072
O3 0.00125 -0.00166 -0.00289
O4 0.00570 0.02166 -0.00870
O5 -0.00477 -0.00031 0.00672
O6 0.00171 0.00518 -0.00188
O7 0.01307 0.03419 0.06600
O8 0.00034 0.01121 -0.00417
O9 0.01243 0.01163 0.00632
O10 0.00091 -0.00188 0.00550
O11 0.00215 -0.00054 -0.01119
O12 0.03293 -0.30730 -0.43880
O13 -0.00736 0.00509 -0.01276
O14 -0.02346 0.02646 0.00302
O15 -0.00271 -0.00043 0.00595
O16 0.00182 -0.00816 -0.00409
O17 -0.00062 0.00048 0.00025
O18 -0.00386 0.00434 0.00619
O19 -0.00161 -0.00215 0.01226
O20 0.00172 -0.00073 0.00646
O21 -0.00043 -0.00024 0.00288
O22 0.00259 -0.00035 0.00728
O23 0.00036 0.00219 0.00471
O24 -0.00019 -0.00127 0.00560
O25 0.00300 -0.00071 0.00720
O26 -0.00147 -0.00067 -0.00385
O27 -0.00287 -0.00083 0.00656
O28 0.00001 0.00322 0.00797
O29 0.00225 0.00111 0.00534
O30 -0.00232 0.00142 0.00511
O31 -0.00046 0.00831 0.01002
O32 0.00036 -0.00175 0.00648
P1 0.00274 -0.00400 -0.01384
P2 0.00022 0.00335 -0.01687
P3 0.00150 -0.00774 0.01444
P4 -0.04039 0.22086 0.31838
P5 0.00495 -0.00440 -0.01061
P6 0.00335 0.00216 0.00376
P7 0.00266 -0.00014 -0.01471
P8 -0.00163 -0.00148 -0.00966
Ca1 0.00015 0.00015 -0.00524
Ca2 0.00371 0.01156 -0.00734
Ca3 -0.00260 -0.00655 0.01952
Ca4 0.00546 0.00545 0.02144
Ca5 -0.00075 0.00359 -0.00355
Ca6 -0.00014 0.00017 -0.00895
Sc1 -0.00770 -0.01947 -0.01278
Sc2 0.00278 -0.00899 0.02997
Sc3 0.00105 -0.00590 -0.01107
Sc4 -0.00176 -0.00021 -0.01405

O12 moved by -0.00010 -0.00109 -0.01496; energy -43813.460016
O1 -0.00021 0.00375 -0.01009
O2 0.00391 -0.00815 -0.01003
O3 -0.00181 0.00169 0.00387
O4 -0.00555 -0.02126 0.00843
O5 0.00440 0.00064 -0.00719
O6 -0.00122 -0.00537 0.00196
O7 -0.01238 -0.03355 -0.06243
O8 -0.00074 -0.01191 0.00483
O9 -0.01307 -0.01182 -0.00699
O10 -0.00054 0.00157 -0.00464
O11 -0.00217 0.00073 0.01169
O12 -0.02774 0.28131 0.42015
O13 0.00788 -0.00530 0.01269
O14 0.02247 -0.02652 -0.00294
O15 0.00246 -0.00013 -0.00511
O16 -0.00185 0.00757 0.00296
O17 0.00072 -0.00045 -0.00088
O18 0.00429 -0.00436 -0.00678
O19 0.00227 0.00229 -0.01318
O20 -0.00114 0.00096 -0.00585
O21 0.00043 -0.00043 -0.00252
O22 -0.00296 0.00008 -0.00794
O23 -0.00005 -0.00168 -0.00470
O24 0.00032 0.00101 -0.00608
O25 -0.00241 -0.00003 -0.00595
O26 0.00187 0.00067 0.00299
O27 0.00227 0.00098 -0.00637
O28 -0.00004 -0.00311 -0.00723
O29 -0.00183 -0.00090 -0.00582
O30 0.00244 -0.00130 -0.00551
O31 0.00014 -0.00932 -0.00992
O32 -0.00045 0.00176 -0.00570
P1 -0.00271 0.00559 0.01162
P2 -0.00068 -0.00263 0.01528
P3 -0.00127 0.00874 -0.01532
P4 0.03586 -0.19625 -0.29955
P5 -0.00460 0.00496 0.01321
P6 -0.00382 -0.00197 -0.00254
P7 -0.00238 0.00064 0.01492
P8 0.00065 0.00152 0.01023
Ca1 0.00001 -0.00057 0.00362
Ca2 -0.00293 -0.01189 0.00524
Ca3 0.00286 0.00652 -0.01766
Ca4 -0.00621 -0.00546 -0.02321
Ca5 0.00034 -0.00319 0.00480
Ca6 -0.00029 0.00016 0.00855
Sc1 0.00771 0.01963 0.01019
Sc2 -0.00251 0.00931 -0.02997
Sc3 -0.00158 0.00533 0.01201
Sc4 0.00181 0.00014 0.01284

O13 moved by 0.01500 0.00000 0.00000; energy -43813.460831
O1 0.00006 -0.00073 0.00186
O2 -0.00105 -0.00053 0.00213
O3 -0.00548 0.00162 0.00410
O4 -0.00123 -0.00083 -0.00420
O5 -0.00010 -0.00265 0.00180
O6 0.01373 0.00978 0.00714
O7 -0.00121 -0.00063 -0.00415
O8 0.00232 -0.03257 0.03120
O9 0.01538 -0.00346 0.00641
O10 0.00026 0.00034 0.00235
O11 0.10168 0.02237 0.01483
O12 0.00152 -0.01251 -0.00725
O13 -0.33397 0.06020 -0.27283
O14 0.00265 -0.00328 -0.00394
O15 -0.00083 -0.00106 0.00315
O16 0.00125 0.00137 -0.00085
O17 -0.00026 0.00053 0.00223
O18 -0.00157 0.00052 0.00270
O19 -0.00016 0.00012 0.00205
O20 0.00088 -0.00005 0.00323
O21 0.00014 -0.00127 0.00224
O22 0.00095 -0.00054 0.00234
O23 0.00020 0.00132 0.00219
O24 -0.00003 -0.00133 0.00221
O25 0.00152 -0.00107 0.00320
O26 -0.00105 0.00116 -0.00046
O27 -0.00103 -0.00030 0.00251
O28 0.00004 0.00116 0.00262
O29 0.00114 0.00050 0.00233
O30 -0.00109 0.00057 0.00243
O31 -0.00038 -0.00200 0.00555
O32 0.00035 0.00098 0.00236
P1 -0.00036 0.00161 -0.00584
P2 -0.00011 -0.00062 -0.00420
P3 0.17248 -0.03427 0.16919
P4 -0.00353 0.00765 0.01267
P5 0.00245 0.00272 -0.00615
P6 0.00208 -0.00625 -0.00638
P7 0.00031 0.00128 -0.00463
P8 -0.00100 -0.00080 -0.00451
Ca1 0.00015 -0.00061 -0.00522
Ca2 -0.00132 -0.00299 -0.00245
Ca3 0.00531 0.00205 0.01232
Ca4 -0.00015 0.00222 -0.00070
Ca5 -0.00022 0.00027 -0.00177
Ca6 -0.00021 0.00012 -0.00353
Sc1 0.00554 0.01083 0.00053
Sc2 0.02400 -0.01992 0.04076
Sc3 0.00044 -0.00131 -0.00547
Sc4 -0.00051 0.00030 -0.00612

O13 moved by -0.01500 0.00000 0.00000; energy -43813.460839
O1 0.00007 0.00047 -0.00103
O2 0.00055 0.00047 -0.00142
O3 0.00446 -0.00170 -0.00362
O4 0.00148 0.00133 0.00438
O5 -0.00038 0.00310 -0.00227
O6 -0.01348 -0.01057 -0.00751
O7 0.00136 0.00030 0.00522
O8 -0.00326 0.03173 -0.03028
O9 -0.01639 0.00364 -0.00758
O10 0.00009 -0.00067 -0.00152
O11 -0.10044 -0.02164 -0.01280
O12 -0.00137 0.01142 0.00631
O13 0.33122 -0.06128 0.26049
O14 -0.00347 0.00306 0.00439
O15 0.00058 0.00051 -0.00233
O16 -0.00131 -0.00212 -0.00033
O17 0.00037 -0.00051 -0.00298
O18 0.00206 -0.00052 -0.00343
O19 0.00081 -0.00003 -0.00287
O20 -0.00031 0.00028 -0.00268
O21 -0.00013 0.00061 -0.00190
O22 -0.00133 0.00028 -0.00302
O23 0.00011 -0.00084 -0.00221
O24 0.00015 0.00112 -0.00273
O25 -0.00094 0.00035 -0.00197
O26 0.00153 -0.00121 -0.00043
O27 0.00041 0.00045 -0.00234
O28 -0.00008 -0.00107 -0.00191
O29 -0.00074 -0.00030 -0.00286
O30 0.00123 -0.00046 -0.00288
O31 0.00006 0.00120 -0.00547
O32 -0.00042 -0.00098 -0.00161
P1 0.00039 -0.00004 0.00366
P2 -0.00032 0.00138 0.00267
P3 -0.16512 0.03361 -0.15591
P4 0.00353 -0.00619 -0.01279
P5 -0.00199 -0.00235 0.00910
P6 -0.00266 0.00673 0.00793
P7 0.00000 -0.00085 0.00485
P8 0.00003 0.00087 0.00518
Ca1 0.00000 0.00017 0.00370
Ca2 0.00203 0.00262 0.00023
Ca3 -0.00496 -0.00226 -0.01061
Ca4 0.00013 -0.00280 0.00186
Ca5 -0.00020 0.00017 0.00308
Ca6 -0.00022 0.00020 0.00318
Sc1 -0.00544 -0.01062 -0.00336
Sc2 -0.02726 0.02260 -0.04308
Sc3 -0.00101 0.00073 0.00655
Sc4 0.00057 -0.00036 0.00497

O13 moved by 0.00082 0.01498 0.00000; energy -43813.462410
O1 -0.00038 0.00314 -0.00223
O2 0.00127 -0.00081 -0.00358
O3 0.00500 -0.01364 0.02277
O4 0.00450 0.00941 0.00025
O5 -0.00112 0.00363 -0.00232
O6 0.00005 -0.00809 0.00302
O7 0.00135 0.00636 0.00165
O8 -0.03155 0.03245 -0.05072
O9 -0.00258 0.00625 -0.01286
O10 0.00001 0.00092 0.00049
O11 0.01243 -0.01816 0.01337
O12 -0.00378 0.01557 0.00308
O13 0.04341 -0.12482 0.05279
O14 -0.00398 0.00728 0.00200
O15 0.00023 -0.00095 -0.00158
O16 -0.00211 0.00129 0.00255
O17 0.00056 -0.00190 0.00192
O18 0.00161 -0.00120 -0.00427
O19 0.00027 0.00087 -0.00109
O20 0.00013 0.00004 0.00018
O21 -0.00025 -0.00307 0.00044
O22 -0.00060 0.00027 -0.00116
O23 0.00020 -0.00040 -0.00045
O24 0.00001 0.00055 -0.00123
O25 -0.00039 -0.00106 -0.00076
O26 0.00234 0.00019 0.00328
O27 0.00006 0.00052 -0.00060
O28 0.00015 0.00062 -0.00015
O29 -0.00022 -0.00042 -0.00097
O30 0.00042 -0.00073 -0.00049
O31 -0.00071 -0.00076 -0.00419
O32 0.00062 0.00121 0.00068
P1 -0.00022 0.00534 0.00362
P2 -0.00125 -0.00262 0.00119
P3 -0.00746 0.09995 -0.01573
P4 0.00215 -0.01810 -0.00885
P5 0.00342 -0.00177 0.01233
P6 -0.00266 0.00177 -0.00303
P7 0.00015 -0.00093 0.00159
P8 -0.00036 0.00107 0.00088
Ca1 -0.00005 0.00196 -0.00172
Ca2 0.00143 -0.00280 -0.00647
Ca3 0.00124 -0.00173 -0.00954
Ca4 -0.00005 -0.00503 0.00247
Ca5 -0.00013 -0.00104 -0.00047
Ca6 -0.00020 -0.00006 0.00038
Sc1 -0.00592 -0.01698 0.00380
Sc2 -0.01650 0.02396 -0.00457
Sc3 -0.00063 0.00307 0.00271
Sc4 0.00008 -0.00061 0.00157

O13 moved by -0.00082 -0.01498 0.00000; energy -43813.462408
O1 0.00050 -0.00344 0.00310
O2 -0.00178 0.00077 0.00433
O3 -0.00576 0.01357 -0.02187
O4 -0.00432 -0.00904 -0.00007
O5 0.00066 -0.00326 0.00188
O6 0.00043 0.00778 -0.00301
O7 -0.00122 -0.00675 -0.00058
O8 0.03182 -0.03371 0.05247
O9 0.00207 -0.00623 0.01187
O10 0.00035 -0.00125 0.00036
O11 -0.01269 0.01796 -0.01282
O12 0.00379 -0.01680 -0.00418
O13 -0.04162 0.12582 -0.05021
O14 0.00319 -0.00758 -0.00153
O15 -0.00048 0.00040 0.00242
O16 0.00213 -0.00197 -0.00381
O17 -0.00047 0.00197 -0.00263
O18 -0.00116 0.00121 0.00360
O19 0.00038 -0.00079 0.00029
O20 0.00044 0.00019 0.00040
O21 0.00026 0.00243 -0.00009
O22 0.00022 -0.00054 0.00050
O23 0.00011 0.00090 0.00045
O24 0.00011 -0.00078 0.00074
O25 0.00098 0.00034 0.00201
O26 -0.00195 -0.00019 -0.00422
O27 -0.00069 -0.00038 0.00079
O28 -0.00019 -0.00054 0.00088
O29 0.00063 0.00063 0.00046
O30 -0.00029 0.00085 0.00006
O31 0.00035 -0.00006 0.00437
O32 -0.00071 -0.00122 0.00007
P1 0.00026 -0.00381 -0.00587
P2 0.00083 0.00340 -0.00278
P3 0.00621 -0.09831 0.01218
P4 -0.00217 0.01976 0.00881
P5 -0.00298 0.00220 -0.00953
P6 0.00220 -0.00159 0.00441
P7 0.00017 0.00138 -0.00141
P8 -0.00061 -0.00102 -0.00026
Ca1 0.00021 -0.00242 0.00017
Ca2 -0.00066 0.00248 0.00433
Ca3 -0.00069 0.00065 0.01115
Ca4 0.00004 0.00454 -0.00131
Ca5 -0.00029 0.00148 0.00178
Ca6 -0.00022 0.00039 -0.00076
Sc1 0.00606 0.01731 -0.00674
Sc2 0.01649 -0.02360 0.00422
Sc3 0.00008 -0.00369 -0.00171
Sc4 -0.00003 0.00055 -0.00277

O13 moved by 0.00010 0.00109 0.01496; energy -43813.460037
O1 -0.00005 0.00112 0.00133
O2 -0.00020 -0.00214 0.00167
O3 0.02504 0.00629 0.05341
O4 0.00023 0.00094 -0.00929
O5 0.00035 -0.00367 0.00273
O6 0.00615 0.00942 0.00915
O7 -0.00244 0.00250 -0.00809
O8 0.02338 -0.04171 0.01515
O9 0.00186 -0.01082 0.01244
O10 0.00090 0.00259 0.00520
O11 0.03285 0.00805 -0.02194
O12 0.00075 -0.01223 -0.01209
O13 -0.27423 0.05869 -0.44720
O14 0.00221 -0.00243 -0.00858
O15 -0.00160 -0.00288 0.00530
O16 0.00074 0.00314 0.00068
O17 0.00041 -0.00056 0.00579
O18 -0.00277 0.00126 0.00589
O19 -0.00088 0.00076 0.00518
O20 0.00160 -0.00021 0.00765
O21 0.00006 -0.00436 0.00491
O22 0.00228 -0.00083 0.00560
O23 0.00030 0.00231 0.00502
O24 -0.00018 -0.00254 0.00505
O25 0.00260 -0.00276 0.00590
O26 -0.00011 0.00370 0.00343
O27 -0.00180 -0.00053 0.00548
O28 0.00022 0.00314 0.00528
O29 0.00220 0.00079 0.00558
O30 -0.00246 0.00078 0.00613
O31 0.00052 -0.00447 0.00871
O32 0.00010 0.00355 0.00505
P1 -0.00068 0.00654 -0.00918
P2 -0.00075 -0.00529 -0.00751
P3 0.16812 -0.02121 0.34403
P4 -0.00166 0.00540 0.01965
P5 0.00147 0.00641 -0.01236
P6 -0.00161 -0.00915 -0.01280
P7 0.00059 0.00197 -0.01041
P8 -0.00173 -0.00119 -0.01122
Ca1 0.00044 0.00155 -0.01447
Ca2 0.00191 -0.00889 -0.00386
Ca3 0.00167 -0.00771 0.02050
Ca4 0.00036 0.00250 -0.00072
Ca5 0.00001 -0.00052 -0.00623
Ca6 -0.00021 -0.00019 -0.00788
Sc1 0.00543 0.01301 0.00560
Sc2 0.00847 0.00034 0.04104
Sc3 0.00147 -0.00100 -0.01231
Sc4 -0.00131 0.00054 -0.01240

O13 moved by -0.00010 -0.00109 -0.01496; energy -43813.460166
O1 0.00018 -0.00133 -0.00053
O2 -0.00028 0.00203 -0.00099
O3 -0.02486 -0.00579 -0.05033
O4 -0.00001 -0.00048 0.00939
O5 -0.00081 0.00404 -0.00313
O6 -0.00582 -0.00987 -0.00922
O7 0.00256 -0.00285 0.00904
O8 -0.02333 0.04032 -0.01453
O9 -0.00236 0.01083 -0.01332
O10 -0.00052 -0.00286 -0.00431
O11 -0.03265 -0.00800 0.02197
O12 -0.00060 0.01082 0.01103
O13 0.25325 -0.05537 0.42125
O14 -0.00297 0.00212 0.00895
O15 0.00135 0.00229 -0.00444
O16 -0.00077 -0.00385 -0.00186
O17 -0.00031 0.00059 -0.00646
O18 0.00321 -0.00122 -0.00650
O19 0.00153 -0.00067 -0.00593
O20 -0.00102 0.00045 -0.00701
O21 -0.00006 0.00364 -0.00453
O22 -0.00263 0.00057 -0.00622
O23 0.00001 -0.00181 -0.00499
O24 0.00030 0.00230 -0.00551
O25 -0.00200 0.00200 -0.00462
O26 0.00052 -0.00375 -0.00433
O27 0.00117 0.00067 -0.00525
O28 -0.00025 -0.00302 -0.00453
O29 -0.00177 -0.00057 -0.00605
O30 0.00257 -0.00066 -0.00650
O31 -0.00088 0.00371 -0.00860
O32 -0.00021 -0.00349 -0.00425
P1 0.00070 -0.00487 0.00696
P2 0.00030 0.00593 0.00591
P3 -0.14686 0.01860 -0.32017
P4 0.00160 -0.00371 -0.01947
P5 -0.00109 -0.00603 0.01504
P6 0.00114 0.00946 0.01417
P7 -0.00027 -0.00152 0.01052
P8 0.00074 0.00125 0.01176
Ca1 -0.00028 -0.00194 0.01274
Ca2 -0.00114 0.00844 0.00182
Ca3 -0.00132 0.00737 -0.01874
Ca4 -0.00037 -0.00301 0.00181
Ca5 -0.00044 0.00097 0.00748
Ca6 -0.00022 0.00051 0.00744
Sc1 -0.00527 -0.01269 -0.00834
Sc2 -0.00911 0.00065 -0.04100
Sc3 -0.00200 0.00038 0.01324
Sc4 0.00136 -0.00059 0.01113

O14 moved by 0.01500 0.00000 0.00000; energy -43813.458532
O1 0.00066 0.00453 -0.00593
O2 0.00864 -0.00740 -0.01038
O3 0.00053 -0.00315 0.00126
O4 0.09870 0.01720 0.00050
O5 0.00059 0.00096 -0.00120
O6 -0.00079 -0.00227 -0.00112
O7 0.05159 -0.01069 0.02220
O8 -0.00045 -0.01508 0.00102
O9 -0.00173 -0.00006 -0.00162
O10 -0.00013 0.00087 -0.00015
O11 -0.00303 -0.00229 0.00340
O12 0.02637 -0.03259 -0.02167
O13 0.00334 -0.00392 0.00283
O14 -0.64831 0.15151 0.06020
O15 0.00124 -0.00082 -0.00170
O16 -0.00142 0.00057 -0.00085
O17 0.00028 -0.00011 -0.00091
O18 0.00100 -0.00056 -0.00162
O19 0.00064 0.00024 -0.00219
O20 0.00009 0.00007 -0.00065
O21 0.00025 -0.00285 0.00013
O22 -0.00076 0.00012 -0.00170
O23 0.00015 -0.00040 -0.00104
O24 0.00012 0.00038 -0.00134
O25 -0.00048 -0.00080 -0.00121
O26 0.00181 0.00024 0.00022
O27 0.00016 0.00028 -0.00118
O28 0.00035 0.00032 -0.00123
O29 -0.00020 -0.00015 -0.00127
O30 0.00056 -0.00026 -0.00124
O31 0.00016 -0.00145 -0.00216
O32 0.00132 0.00062 0.00103
P1 -0.00059 0.00487 0.00364
P2 -0.00280 -0.00340 0.00223
P3 0.00010 0.00892 -0.00592
P4 0.46956 -0.11612 -0.03793
P5 -0.00124 0.00003 0.00428
P6 -0.00140 0.00029 0.00263
P7 -0.00018 -0.00013 0.00265
P8 -0.00039 0.00068 0.00214
Ca1 0.00002 0.00091 -0.00045
Ca2 0.00360 0.00328 -0.00525
Ca3 -0.00107 0.00010 -0.00234
Ca4 0.00193 -0.00239 0.00600
Ca5 -0.00008 -0.00010 0.00156
Ca6 -0.00013 -0.00001 0.00084
Sc1 -0.01263 -0.00469 -0.00930
Sc2 0.00421 0.01454 -0.00062
Sc3 -0.00052 0.00050 0.00288
Sc4 0.00038 -0.00037 0.00251

O14 moved by -0.01500 0.00000 0.00000; energy -43813.458802
O1 -0.00042 -0.00486 0.00677
O2 -0.00940 0.00751 0.01137
O3 -0.00110 0.00316 -0.00023
O4 -0.09725 -0.01591 -0.00081
O5 -0.00104 -0.00059 0.00079
O6 0.00123 0.00186 0.00106
O7 -0.05090 0.00974 -0.02064
O8 0.00022 0.01426 -0.00039
O9 0.00118 0.00004 0.00076
O10 0.00049 -0.00118 0.00105
O11 0.00298 0.00245 -0.00286
O12 -0.02608 0.03059 0.02010
O13 -0.00277 0.00359 -0.00288
O14 0.59590 -0.13740 -0.05661
O15 -0.00155 0.00025 0.00261
O16 0.00136 -0.00134 -0.00027
O17 -0.00019 0.00012 0.00026
O18 -0.00057 0.00059 0.00101
O19 0.00000 -0.00015 0.00145
O20 0.00050 0.00016 0.00129
O21 -0.00025 0.00221 0.00026
O22 0.00042 -0.00039 0.00111
O23 0.00016 0.00091 0.00108
O24 0.00001 -0.00063 0.00089
O25 0.00111 0.00006 0.00253
O26 -0.00141 -0.00027 -0.00112
O27 -0.00080 -0.00014 0.00143
O28 -0.00038 -0.00021 0.00199
O29 0.00063 0.00037 0.00081
O30 -0.00045 0.00038 0.00088
O31 -0.00051 0.00063 0.00236
O32 -0.00140 -0.00059 -0.00024
P1 0.00066 -0.00335 -0.00603
P2 0.00238 0.00412 -0.00388
P3 0.00017 -0.00786 0.00494
P4 -0.41862 0.10288 0.03377
P5 0.00166 0.00037 -0.00155
P6 0.00097 0.00007 -0.00126
P7 0.00050 0.00059 -0.00257
P8 -0.00060 -0.00065 -0.00162
Ca1 0.00014 -0.00135 -0.00121
Ca2 -0.00279 -0.00372 0.00315
Ca3 0.00106 0.00016 0.00418
Ca4 -0.00190 0.00184 -0.00493
Ca5 -0.00036 0.00054 -0.00034
Ca6 -0.00030 0.00033 -0.00129
Sc1 0.01149 0.00566 0.00779
Sc2 -0.00384 -0.01408 0.00082
Sc3 -0.00001 -0.00111 -0.00198
Sc4 -0.00034 0.00033 -0.00384

O14 moved by 0.00082 0.01498 0.00000; energy -43813.462251
O1 0.00136 -0.00325 -0.00278
O2 -0.00273 0.00150 0.00496
O3 -0.00102 0.00695 0.00199
O4 0.02996 -0.01015 -0.00260
O5 -0.00061 -0.00100 0.00164
O6 0.00209 0.00498 -0.00050
O7 -0.03072 -0.01386 -0.01064
O8 -0.00496 0.02872 0.00598
O9 0.00044 0.00246 0.00284
O10 0.00020 0.00032 0.00006
O11 0.00369 0.00718 -0.00215
O12 -0.03603 0.01511 0.02354
O13 -0.00273 0.00726 -0.00268
O14 0.11044 -0.15037 -0.01295
O15 -0.00073 -0.00034 0.00170
O16 0.00157 -0.00210 -0.00432
O17 -0.00051 0.00180 -0.00223
O18 -0.00074 0.00095 0.00178
O19 0.00038 -0.00080 0.00029
O20 0.00029 0.00045 0.00038
O21 -0.00006 0.00135 0.00055
O22 0.00000 -0.00044 0.00003
O23 0.00013 0.00052 0.00016
O24 0.00012 -0.00032 0.00018
O25 0.00083 -0.00023 0.00190
O26 -0.00221 -0.00003 -0.00448
O27 -0.00060 -0.00032 0.00041
O28 0.00005 -0.00060 -0.00074
O29 0.00049 0.00051 0.00000
O30 -0.00008 0.00059 -0.00024
O31 0.00027 0.00126 0.00223
O32 -0.00042 0.00053 -0.00051
P1 0.00068 -0.00118 -0.00483
P2 0.00008 -0.00054 0.00132
P3 -0.00342 -0.01961 0.00462
P4 -0.06252 0.11477 0.00278
P5 -0.00032 -0.00044 -0.00415
P6 0.00164 -0.00285 0.00365
P7 0.00029 0.00079 -0.00072
P8 -0.00067 -0.00063 0.00020
Ca1 0.00007 -0.00166 -0.00175
Ca2 0.00111 -0.00653 0.00423
Ca3 -0.00294 0.01037 0.00357
Ca4 -0.00095 0.00402 -0.00533
Ca5 -0.00026 0.00147 0.00191
Ca6 -0.00024 0.00004 -0.00002
Sc1 -0.00008 0.02483 -0.00680
Sc2 -0.00050 -0.01985 -0.00034
Sc3 -0.00016 -0.00283 -0.00043
Sc4 -0.00001 0.00123 -0.00174

O14 moved by -0.00082 -0.01498 0.00000; energy -43813.462271
O1 -0.00124 0.00303 0.00357
O2 0.00222 -0.00160 -0.00425
O3 0.00041 -0.00683 -0.00088
O4 -0.02974 0.01039 0.00265
O5 0.00015 0.00137 -0.00206
O6 -0.00163 -0.00536 0.00045
O7 0.03092 0.01381 0.01178
O8 0.00436 -0.02892 -0.00505
O9 -0.00098 -0.00249 -0.00374
O10 0.00017 -0.00060 0.00081
O11 -0.00373 -0.00706 0.00272
O12 0.03674 -0.01652 -0.02516
O13 0.00327 -0.00754 0.00263
O14 -0.10984 0.14708 0.01426
O15 0.00047 -0.00024 -0.00084
O16 -0.00159 0.00137 0.00312
O17 0.00060 -0.00176 0.00153
O18 0.00117 -0.00092 -0.00242
O19 0.00027 0.00088 -0.00107
O20 0.00028 -0.00021 0.00024
O21 0.00008 -0.00204 -0.00016
O22 -0.00037 0.00018 -0.00066
O23 0.00019 -0.00002 -0.00015
O24 0.00000 0.00008 -0.00066
O25 -0.00023 -0.00052 -0.00062
O26 0.00258 -0.00001 0.00353
O27 -0.00003 0.00046 -0.00020
O28 -0.00009 0.00071 0.00147
O29 -0.00007 -0.00030 -0.00048
O30 0.00021 -0.00047 -0.00016
O31 -0.00063 -0.00207 -0.00202
O32 0.00033 -0.00048 0.00129
P1 -0.00066 0.00282 0.00258
P2 -0.00052 0.00122 -0.00287
P3 0.00369 0.02061 -0.00565
P4 0.06115 -0.11155 -0.00269
P5 0.00077 0.00085 0.00694
P6 -0.00209 0.00314 -0.00225
P7 0.00003 -0.00034 0.00086
P8 -0.00031 0.00067 0.00038
Ca1 0.00009 0.00122 0.00007
Ca2 -0.00041 0.00605 -0.00643
Ca3 0.00275 -0.00946 -0.00235
Ca4 0.00094 -0.00453 0.00643
Ca5 -0.00017 -0.00102 -0.00064
Ca6 -0.00019 0.00028 -0.00039
Sc1 0.00020 -0.02454 0.00414
Sc2 0.00080 0.02023 0.00054
Sc3 -0.00039 0.00220 0.00138
Sc4 0.00006 -0.00128 0.00049

O14 moved by 0.00010 0.00109 0.01496; energy -43813.462324
O1 -0.00241 -0.00699 0.01701
O2 -0.00697 0.00872 0.01144
O3 0.00070 -0.00070 -0.00400
O4 -0.01777 -0.00367 -0.02897
O5 -0.00039 0.00136 0.00286
O6 -0.00059 -0.00169 -0.00059
O7 0.03052 -0.01432 -0.00761
O8 -0.00106 0.01616 -0.00782
O9 -0.00002 0.00274 0.00189
O10 0.00100 -0.00275 0.00380
O11 0.00320 0.00220 -0.00778
O12 -0.03664 0.03248 0.00208
O13 -0.00409 0.00237 -0.00911
O14 0.06675 -0.02809 -0.13343
O15 -0.00204 0.00041 0.00440
O16 -0.00307 -0.00575 0.00606
O17 -0.00007 -0.00326 0.00405
O18 -0.00175 0.00158 0.00333
O19 -0.00083 0.00075 0.00492
O20 0.00125 -0.00056 0.00445
O21 -0.00036 0.00136 0.00099
O22 0.00168 -0.00040 0.00441
O23 0.00027 0.00187 0.00358
O24 -0.00016 -0.00144 0.00342
O25 0.00210 0.00003 0.00508
O26 0.00037 -0.00111 0.00195
O27 -0.00151 -0.00015 0.00445
O28 -0.00043 0.00176 0.00676
O29 0.00136 0.00043 0.00356
O30 -0.00159 0.00040 0.00390
O31 0.00029 0.00123 0.00257
O32 -0.00153 -0.00235 0.00346
P1 0.00180 -0.00518 -0.00985
P2 0.00217 0.00715 -0.01420
P3 -0.00014 -0.00666 0.01458
P4 -0.02451 0.01123 0.10980
P5 0.00064 -0.00282 -0.00507
P6 0.00217 0.00755 -0.00300
P7 0.00086 0.00061 -0.00856
P8 -0.00094 -0.00093 -0.00702
Ca1 0.00018 -0.00034 -0.00252
Ca2 0.00035 0.00678 0.00033
Ca3 -0.00070 0.00120 0.01398
Ca4 0.00109 -0.00177 -0.00891
Ca5 -0.00061 0.00031 -0.00536
Ca6 -0.00023 0.00062 -0.00583
Sc1 -0.00726 -0.00679 0.02968
Sc2 -0.00110 -0.01254 0.00774
Sc3 0.00123 -0.00010 -0.00704
Sc4 -0.00119 -0.00094 -0.00990

O14 moved by -0.00010 -0.00109 -0.01496; energy -43813.462329
O1 0.00245 0.00655 -0.01582
O2 0.00636 -0.00870 -0.01057
O3 -0.00128 0.00076 0.00503
O4 0.01732 0.00398 0.02920
O5 -0.00008 -0.00101 -0.00326
O6 0.00105 0.00134 0.00057
O7 -0.03041 0.01370 0.00838
O8 0.00065 -0.01679 0.00845
O9 -0.00050 -0.00278 -0.00273
O10 -0.00062 0.00242 -0.00291
O11 -0.00323 -0.00203 0.00831
O12 0.03713 -0.03432 -0.00305
O13 0.00463 -0.00266 0.00904
O14 -0.06267 0.02641 0.13182
O15 0.00176 -0.00097 -0.00351
O16 0.00310 0.00513 -0.00736
O17 0.00017 0.00332 -0.00473
O18 0.00217 -0.00154 -0.00393
O19 0.00147 -0.00067 -0.00566
O20 -0.00066 0.00079 -0.00382
O21 0.00037 -0.00200 -0.00062
O22 -0.00203 0.00013 -0.00501
O23 0.00004 -0.00135 -0.00354
O24 0.00029 0.00118 -0.00386
O25 -0.00148 -0.00076 -0.00377
O26 0.00004 0.00109 -0.00283
O27 0.00087 0.00029 -0.00421
O28 0.00039 -0.00165 -0.00596
O29 -0.00093 -0.00022 -0.00402
O30 0.00169 -0.00027 -0.00427
O31 -0.00065 -0.00204 -0.00233
O32 0.00140 0.00234 -0.00268
P1 -0.00175 0.00671 0.00754
P2 -0.00257 -0.00633 0.01251
P3 0.00038 0.00766 -0.01555
P4 0.02160 -0.00867 -0.10910
P5 -0.00018 0.00324 0.00778
P6 -0.00268 -0.00733 0.00433
P7 -0.00053 -0.00015 0.00864
P8 -0.00005 0.00097 0.00755
Ca1 -0.00002 -0.00010 0.00087
Ca2 0.00037 -0.00725 -0.00239
Ca3 0.00083 -0.00075 -0.01227
Ca4 -0.00115 0.00131 0.00999
Ca5 0.00019 0.00014 0.00660
Ca6 -0.00019 -0.00029 0.00539
Sc1 0.00606 0.00798 -0.03119
Sc2 0.00140 0.01284 -0.00758
Sc3 -0.00177 -0.00053 0.00794
Sc4 0.00123 0.00088 0.00859

O15 moved by 0.01500 0.00000 0.00000; energy -43813.458907
O1 0.00151 0.00015 0.00691
O2 0.04581 -0.00751 -0.03352
O3 0.00088 0.00052 0.00082
O4 -0.00012 -0.00009 -0.00230
O5 -0.00023 0.00071 -0.00164
O6 0.00039 -0.00108 -0.00211
O7 -0.00066 -0.00154 -0.00117
O8 0.00072 0.00109 -0.00027
O9 -0.00138 0.00048 -0.00270
O10 -0.00153 0.00189 0.00358
O11 0.00027 0.00066 -0.00176
O12 0.00008 -0.00219 -0.00304
O13 -0.00042 0.00024 -0.00152
O14 0.00102 -0.00083 -0.00168
O15 -0.59692 -0.16941 0.20009
O16 0.00012 -0.00044 -0.00241
O17 -0.00021 0.00056 -0.00255
O18 0.00106 -0.00036 -0.00210
O19 0.00232 0.00025 -0.00303
O20 0.00185 -0.00046 0.00155
O21 0.02007 0.03328 -0.01441
O22 -0.00195 0.00051 0.00124
O23 0.00095 -0.00666 -0.00618
O24 0.00084 0.00220 -0.00136
O25 0.11275 0.00346 0.02067
O26 0.00025 -0.00016 -0.00227
O27 0.00891 0.00272 -0.00911
O28 0.00465 0.01199 0.00435
O29 -0.00040 -0.00122 -0.00055
O30 0.00137 -0.00132 -0.00153
O31 -0.00005 -0.00033 -0.00160
O32 0.00231 0.00107 0.00402
P1 0.41840 0.11783 -0.14006
P2 -0.00028 -0.00526 -0.01199
P3 0.00079 -0.00081 0.00181
P4 0.00026 0.00272 0.00356
P5 0.00033 -0.00027 0.00491
P6 -0.00028 0.00029 0.00462
P7 -0.00540 -0.00361 0.00145
P8 -0.00307 0.00666 0.00057
Ca1 -0.00063 0.00115 -0.00558
Ca2 0.00072 -0.00541 -0.00059
Ca3 -0.00019 -0.00045 0.00398
Ca4 0.00002 -0.00052 0.00345
Ca5 -0.00006 0.00106 0.00420
Ca6 -0.00052 -0.00158 -0.00286
Sc1 -0.01229 0.00688 0.00262
Sc2 0.00080 0.00034 0.00401
Sc3 -0.00113 -0.00069 0.00334
Sc4 -0.00176 0.01347 -0.02189

O15 moved by -0.01500 0.00000 0.00000; energy -43813.459124
O1 -0.00132 -0.00040 -0.00604
O2 -0.04552 0.00730 0.03319
O3 -0.00147 -0.00048 0.00027
O4 0.00032 0.00050 0.00239
O5 -0.00023 -0.00035 0.00122
O6 0.00007 0.00070 0.00205
O7 0.00077 0.00117 0.00216
O8 -0.00111 -0.00181 0.00099
O9 0.00083 -0.00052 0.00181
O10 0.00191 -0.00219 -0.00270
O11 -0.00033 -0.00053 0.00233
O12 0.00002 0.00080 0.00192
O13 0.00098 -0.00055 0.00148
O14 -0.00177 0.00052 0.00205
O15 0.55412 0.15399 -0.18455
O16 -0.00014 -0.00025 0.00120
O17 0.00030 -0.00051 0.00185
O18 -0.00062 0.00038 0.00146
O19 -0.00169 -0.00017 0.00225
O20 -0.00126 0.00070 -0.00092
O21 -0.02035 -0.03357 0.01462
O22 0.00159 -0.00074 -0.00199
O23 -0.00054 0.00716 0.00612
O24 -0.00073 -0.00244 0.00088
O25 -0.11080 -0.00359 -0.01853
O26 0.00016 0.00014 0.00135
O27 -0.00967 -0.00259 0.00939
O28 -0.00465 -0.01203 -0.00362
O29 0.00083 0.00143 0.00007
O30 -0.00124 0.00142 0.00112
O31 -0.00031 -0.00050 0.00180
O32 -0.00241 -0.00105 -0.00323
P1 -0.37662 -0.10223 0.12203
P2 -0.00021 0.00597 0.01044
P3 -0.00053 0.00184 -0.00286
P4 -0.00029 -0.00104 -0.00343
P5 0.00012 0.00070 -0.00213
P6 -0.00019 -0.00002 -0.00322
P7 0.00581 0.00411 -0.00129
P8 0.00206 -0.00656 -0.00001
Ca1 0.00044 -0.00109 0.00390
Ca2 0.00003 0.00501 -0.00161
Ca3 0.00042 0.00041 -0.00203
Ca4 -0.00004 0.00001 -0.00232
Ca5 -0.00037 -0.00063 -0.00293
Ca6 0.00011 0.00188 0.00245
Sc1 0.01229 -0.00644 -0.00538
Sc2 -0.00049 0.00010 -0.00381
Sc3 0.00058 0.00007 -0.00239
Sc4 0.00113 -0.01402 0.02215

O15 moved by 0.00082 0.01498 0.00000; energy -43813.461915
O1 0.00285 0.00817 0.00325
O2 -0.01539 -0.01462 0.01442
O3 0.00184 0.00071 -0.00638
O4 0.00022 0.00021 0.00030
O5 -0.00036 0.00087 -0.00113
O6 0.00023 -0.00115 -0.00126
O7 0.00090 0.00189 0.00041
O8 -0.00115 -0.00455 -0.00032
O9 -0.00102 0.00067 -0.00190
O10 -0.00123 0.00991 0.00244
O11 0.00105 0.00003 -0.00342
O12 -0.00002 0.00008 -0.00089
O13 -0.00054 -0.00078 -0.00265
O14 -0.00085 -0.00020 0.00080
O15 -0.19385 -0.17812 0.08793
O16 0.00000 -0.00091 -0.00139
O17 -0.00003 0.00000 -0.00103
O18 0.00044 0.00034 -0.00110
O19 0.00147 -0.00069 -0.00409
O20 0.00055 0.00178 0.00523
O21 0.05525 0.04285 -0.03163
O22 -0.00456 0.00321 -0.00991
O23 -0.00142 -0.00423 0.00461
O24 -0.00020 0.00425 -0.00249
O25 0.01558 -0.02424 0.00908
O26 0.00027 -0.00040 -0.00118
O27 0.00360 0.00126 -0.00687
O28 0.00675 0.01392 0.00222
O29 0.00129 0.00084 0.00099
O30 -0.00049 0.00016 0.00139
O31 0.00002 0.00004 -0.00089
O32 0.00261 0.00921 0.00285
P1 0.13112 0.13836 -0.05201
P2 -0.00243 -0.01914 -0.00628
P3 -0.00073 0.00564 0.00742
P4 0.00051 0.00006 0.00002
P5 0.00042 -0.00085 0.00344
P6 -0.00024 0.00123 0.00238
P7 0.00091 -0.00256 0.00709
P8 -0.00218 0.00019 -0.00469
Ca1 -0.00114 0.00513 -0.00643
Ca2 0.00104 -0.01251 0.00309
Ca3 0.00009 0.00097 0.00206
Ca4 -0.00004 -0.00071 0.00231
Ca5 -0.00003 0.00238 0.00187
Ca6 -0.00001 -0.00801 -0.00199
Sc1 -0.00079 0.00101 -0.00880
Sc2 0.00051 -0.00101 0.00382
Sc3 -0.00077 -0.00274 0.00097
Sc4 -0.00005 0.02204 -0.01173

O15 moved by -0.00082 -0.01498 0.00000; energy -43813.461928
O1 -0.00279 -0.00844 -0.00255
O2 0.01446 0.01466 -0.01343
O3 -0.00240 -0.00069 0.00738
O4 -0.00002 0.00022 -0.00017
O5 -0.00011 -0.00051 0.00072
O6 0.00022 0.00077 0.00121
O7 -0.00076 -0.00219 0.00058
O8 0.00073 0.00373 0.00107
O9 0.00048 -0.00071 0.00103
O10 0.00161 -0.01019 -0.00157
O11 -0.00111 0.00008 0.00396
O12 0.00011 -0.00143 -0.00020
O13 0.00111 0.00044 0.00260
O14 0.00006 -0.00009 -0.00039
O15 0.19110 0.17702 -0.08533
O16 -0.00002 0.00021 0.00019
O17 0.00013 0.00004 0.00035
O18 -0.00001 -0.00031 0.00048
O19 -0.00083 0.00079 0.00336
O20 0.00003 -0.00159 -0.00457
O21 -0.05381 -0.04227 0.03091
O22 0.00426 -0.00349 0.00943
O23 0.00175 0.00468 -0.00464
O24 0.00033 -0.00452 0.00204
O25 -0.01539 0.02327 -0.00789
O26 0.00014 0.00037 0.00028
O27 -0.00425 -0.00112 0.00714
O28 -0.00694 -0.01393 -0.00141
O29 -0.00088 -0.00065 -0.00146
O30 0.00062 -0.00005 -0.00178
O31 -0.00038 -0.00086 0.00111
O32 -0.00270 -0.00914 -0.00208
P1 -0.12842 -0.13835 0.04877
P2 0.00197 0.01980 0.00478
P3 0.00098 -0.00448 -0.00841
P4 -0.00054 0.00157 0.00008
P5 0.00003 0.00127 -0.00068
P6 -0.00024 -0.00095 -0.00101
P7 -0.00061 0.00301 -0.00701
P8 0.00118 -0.00004 0.00523
Ca1 0.00066 -0.00427 0.00457
Ca2 -0.00028 0.01203 -0.00520
Ca3 0.00015 -0.00099 -0.00014
Ca4 0.00002 0.00020 -0.00120
Ca5 -0.00040 -0.00195 -0.00061
Ca6 -0.00042 0.00837 0.00153
Sc1 0.00106 -0.00081 0.00587
Sc2 -0.00020 0.00144 -0.00363
Sc3 0.00023 0.00213 -0.00005
Sc4 0.00008 -0.02207 0.01075

O15 moved by 0.00010 0.00109 0.01496; energy -43813.461809
O1 0.00170 0.00984 -0.00835
O2 -0.05173 0.00685 0.02054
O3 -0.00075 -0.00198 0.00148
O4 0.00069 0.00072 0.00444
O5 -0.00021 -0.00098 0.00303
O6 -0.00017 0.00194 0.00492
O7 0.00166 0.00197 0.00369
O8 -0.00033 -0.00556 0.00755
O9 0.00230 -0.00127 0.00487
O10 0.00060 -0.00226 -0.00669
O11 -0.00190 -0.00192 0.00429
O12 -0.00006 0.00220 0.00477
O13 0.00296 -0.00235 0.00482
O14 -0.00256 0.00123 0.00412
O15 0.17665 0.06323 -0.21030
O16 -0.00040 -0.00005 0.00363
O17 0.00064 -0.00128 0.00493
O18 -0.00179 0.00095 0.00390
O19 -0.00219 0.00015 0.00648
O20 -0.00183 0.00355 -0.00526
O21 -0.02907 -0.03030 -0.00964
O22 0.00584 -0.00889 0.00849
O23 -0.00397 0.01498 0.01411
O24 0.00001 -0.00631 0.00329
O25 0.00645 0.00987 -0.02490
O26 0.00021 0.00036 0.00381
O27 -0.00923 -0.00400 0.01406
O28 -0.00248 -0.01411 -0.01387
O29 0.00145 0.00347 0.00029
O30 -0.00304 0.00385 0.00288
O31 -0.00047 -0.00061 0.00416
O32 -0.00125 -0.00240 -0.00682
P1 -0.07633 -0.02322 0.13498
P2 -0.00277 0.00240 0.02441
P3 -0.00038 0.00896 -0.00792
P4 0.00040 -0.00277 -0.00747
P5 0.00000 0.00123 -0.00691
P6 -0.00021 -0.00029 -0.00862
P7 0.00371 0.00719 -0.01019
P8 0.00510 -0.01773 0.00034
Ca1 -0.00101 -0.00062 0.01728
Ca2 0.00026 0.00335 -0.00060
Ca3 0.00057 0.00024 -0.00656
Ca4 -0.00005 0.00035 -0.00601
Ca5 -0.00030 -0.00128 -0.00761
Ca6 -0.00016 0.00379 0.00793
Sc1 0.00458 -0.01273 -0.01711
Sc2 -0.00178 0.00045 -0.00909
Sc3 0.00190 0.00053 -0.00638
Sc4 -0.02126 -0.01076 0.05675

O15 moved by -0.00010 -0.00109 -0.01496; energy -43813.461823
O1 -0.00159 -0.01014 0.00915
O2 0.05207 -0.00713 -0.02000
O3 0.00013 0.00202 -0.00032
O4 -0.00049 -0.00031 -0.00430
O5 -0.00026 0.00133 -0.00342
O6 0.00062 -0.00229 -0.00493
O7 -0.00153 -0.00233 -0.00266
O8 -0.00009 0.00484 -0.00684
O9 -0.00281 0.00122 -0.00570
O10 -0.00022 0.00188 0.00751
O11 0.00182 0.00204 -0.00366
O12 0.00016 -0.00355 -0.00583
O13 -0.00238 0.00203 -0.00481
O14 0.00179 -0.00153 -0.00370
O15 -0.17566 -0.06229 0.20586
O16 0.00038 -0.00065 -0.00480
O17 -0.00054 0.00131 -0.00558
O18 0.00220 -0.00092 -0.00450
O19 0.00280 -0.00007 -0.00717
O20 0.00237 -0.00330 0.00576
O21 0.02892 0.02964 0.01050
O22 -0.00607 0.00843 -0.00896
O23 0.00418 -0.01416 -0.01380
O24 0.00012 0.00597 -0.00372
O25 -0.00665 -0.01053 0.02563
O26 0.00019 -0.00038 -0.00468
O27 0.00845 0.00410 -0.01359
O28 0.00243 0.01408 0.01443
O29 -0.00102 -0.00321 -0.00079
O30 0.00311 -0.00367 -0.00325
O31 0.00011 -0.00021 -0.00391
O32 0.00113 0.00237 0.00755
P1 0.07780 0.02528 -0.13582
P2 0.00231 -0.00161 -0.02587
P3 0.00066 -0.00795 0.00676
P4 -0.00044 0.00442 0.00751
P5 0.00045 -0.00080 0.00960
P6 -0.00026 0.00056 0.00992
P7 -0.00334 -0.00665 0.01021
P8 -0.00598 0.01752 0.00032
Ca1 0.00114 0.00030 -0.01884
Ca2 0.00049 -0.00367 -0.00162
Ca3 -0.00033 -0.00027 0.00845
Ca4 0.00004 -0.00084 0.00707
Ca5 -0.00013 0.00170 0.00879
Ca6 -0.00026 -0.00341 -0.00824
Sc1 -0.00435 0.01305 0.01422
Sc2 0.00208 -0.00001 0.00918
Sc3 -0.00242 -0.00113 0.00728
Sc4 0.01885 0.00892 -0.05444

O16 moved by 0.01500 0.00000 0.00000; energy -43813.461118
O1 0.00010 0.00023 -0.00035
O2 0.00007 -0.00036 -0.00033
O3 -0.00032 -0.00046 0.00048
O4 0.00274 0.00111 0.00248
O5 0.00510 0.00878 0.00136
O6 -0.00930 0.01579 0.00385
O7 -0.00056 0.00014 0.00045
O8 -0.00068 -0.00240 -0.00159
O9 -0.00129 0.00209 -0.00034
O10 0.00011 -0.00002 0.00006
O11 -0.00083 -0.00024 0.00162
O12 -0.00069 0.00061 0.00117
O13 0.00155 -0.00232 0.00089
O14 -0.00176 0.00149 -0.00301
O15 0.00000 -0.00029 0.00005
O16 -0.29582 -0.21924 0.07585
O17 -0.00943 0.00778 -0.00300
O18 -0.00117 0.00188 0.00024
O19 -0.00120 -0.00080 -0.00228
O20 0.00019 0.00010 -0.00057
O21 0.00000 -0.00043 -0.00004
O22 -0.00017 0.00010 -0.00090
O23 0.00005 -0.00080 -0.00016
O24 0.00044 0.00122 -0.00081
O25 0.00013 -0.00040 0.00022
O26 0.08263 0.03038 -0.00684
O27 0.00045 0.00098 0.00070
O28 0.00000 0.00000 -0.00004
O29 -0.00007 0.00015 -0.00128
O30 0.00075 -0.00063 -0.00173
O31 0.00132 0.00292 -0.00009
O32 0.00002 0.00011 0.00004
P1 -0.00007 0.00113 -0.00021
P2 -0.00034 -0.00001 0.00016
P3 0.00085 0.00353 -0.00138
P4 0.00486 -0.00077 -0.00151
P5 0.00182 -0.00737 0.00152
P6 0.21148 0.19125 -0.04260
P7 -0.00154 -0.00069 0.00125
P8 -0.00055 0.00114 0.00222
Ca1 0.00005 -0.00006 -0.00026
Ca2 0.00033 -0.00050 -0.00085
Ca3 0.01026 -0.00524 -0.01731
Ca4 0.00830 -0.02533 -0.00521
Ca5 -0.00335 0.00433 -0.00221
Ca6 -0.00024 -0.00008 0.00050
Sc1 -0.00129 0.00006 0.00037
Sc2 -0.00183 -0.00443 -0.00395
Sc3 -0.00144 -0.00448 0.00351
Sc4 0.00034 0.00009 -0.00017

O16 moved by -0.01500 0.00000 0.00000; energy -43813.461144
O1 0.00002 -0.00049 0.00120
O2 -0.00057 0.00028 0.00107
O3 -0.00027 0.00051 0.00059
O4 -0.00260 -0.00073 -0.00234
O5 -0.00565 -0.00858 -0.00183
O6 0.00932 -0.01656 -0.00403
O7 0.00069 -0.00050 0.00054
O8 0.00028 0.00169 0.00236
O9 0.00077 -0.00214 -0.00054
O10 0.00025 -0.00028 0.00083
O11 0.00080 0.00039 -0.00108
O12 0.00078 -0.00200 -0.00232
O13 -0.00101 0.00206 -0.00093
O14 0.00102 -0.00182 0.00340
O15 -0.00026 -0.00029 0.00082
O16 0.29062 0.20323 -0.07475
O17 0.00911 -0.00815 0.00258
O18 0.00164 -0.00189 -0.00089
O19 0.00180 0.00091 0.00162
O20 0.00039 0.00014 0.00120
O21 0.00001 -0.00026 0.00043
O22 -0.00019 -0.00036 0.00030
O23 0.00027 0.00132 0.00017
O24 -0.00033 -0.00149 0.00037
O25 0.00048 -0.00035 0.00106
O26 -0.08073 -0.02897 0.00553
O27 -0.00111 -0.00087 -0.00049
O28 -0.00004 0.00011 0.00080
O29 0.00051 0.00007 0.00082
O30 -0.00065 0.00079 0.00133
O31 -0.00173 -0.00373 0.00030
O32 -0.00011 -0.00008 0.00076
P1 0.00010 0.00048 -0.00207
P2 -0.00010 0.00072 -0.00178
P3 -0.00061 -0.00254 0.00036
P4 -0.00489 0.00247 0.00170
P5 -0.00139 0.00787 0.00125
P6 -0.20593 -0.17683 0.04103
P7 0.00191 0.00117 -0.00116
P8 -0.00046 -0.00112 -0.00167
Ca1 0.00011 -0.00037 -0.00141
Ca2 0.00042 0.00007 -0.00131
Ca3 -0.01073 0.00574 0.02023
Ca4 -0.00864 0.02475 0.00635
Ca5 0.00260 -0.00381 0.00326
Ca6 -0.00018 0.00040 -0.00094
Sc1 0.00144 0.00032 -0.00322
Sc2 0.00218 0.00492 0.00420
Sc3 0.00094 0.00392 -0.00262
Sc4 -0.00031 -0.00013 -0.00110

O16 moved by 0.00082 0.01498 0.00000; energy -43813.458915
O1 0.00010 0.00050 -0.00044
O2 0.00009 -0.00091 -0.00020
O3 -0.00074 0.00058 0.00248
O4 -0.00275 -0.00422 -0.00132
O5 0.00134 0.01550 0.00269
O6 0.03186 0.08259 0.03368
O7 -0.00113 -0.00054 -0.00178
O8 -0.00066 -0.00287 0.00239
O9 -0.00309 0.01100 -0.00589
O10 0.00010 0.00050 0.00031
O11 -0.00075 0.00185 0.00358
O12 -0.00121 0.00904 -0.00894
O13 0.00213 0.00122 0.00343
O14 0.00048 -0.00180 -0.00530
O15 -0.00022 -0.00084 0.00075
O16 -0.24028 -0.58059 0.04558
O17 0.02277 0.04515 -0.04497
O18 -0.00371 0.00995 0.00382
O19 -0.00323 0.00142 0.01510
O20 -0.00008 0.00037 -0.00126
O21 0.00005 -0.00092 0.00054
O22 0.00013 0.00099 0.00306
O23 0.00006 -0.00243 -0.00130
O24 0.00050 0.00742 -0.00019
O25 0.00044 -0.00097 0.00087
O26 0.01529 -0.00890 -0.00461
O27 -0.00243 -0.00024 0.00269
O28 0.00007 0.00051 0.00066
O29 -0.00015 0.00146 -0.00266
O30 0.00172 0.00042 -0.00354
O31 -0.00001 0.01342 -0.00109
O32 0.00015 0.00064 0.00036
P1 -0.00014 0.00199 -0.00127
P2 -0.00035 -0.00107 -0.00042
P3 0.00066 0.00144 -0.00601
P4 0.00445 0.00403 0.01013
P5 0.00489 -0.02181 0.00260
P6 0.20171 0.37149 -0.05945
P7 0.00514 -0.00591 -0.00877
P8 -0.00037 0.00153 0.00543
Ca1 0.00007 0.00000 -0.00096
Ca2 0.00013 -0.00198 -0.00144
Ca3 -0.00628 0.02286 0.00582
Ca4 -0.01531 0.06011 0.01503
Ca5 -0.00255 0.01867 -0.00102
Ca6 -0.00030 -0.00150 -0.00007
Sc1 -0.00040 0.00339 0.00069
Sc2 -0.00381 -0.03141 -0.00271
Sc3 -0.00436 -0.02336 0.00616
Sc4 -0.00003 0.00222 -0.00226

O16 moved by -0.00082 -0.01498 0.00000; energy -43813.459057
O1 0.00002 -0.00074 0.00125
O2 -0.00058 0.00082 0.00091
O3 0.00014 -0.00055 -0.00139
O4 0.00296 0.00475 0.00132
O5 -0.00187 -0.01520 -0.00321
O6 -0.03041 -0.08071 -0.03254
O7 0.00127 0.00025 0.00278
O8 0.00024 0.00204 -0.00171
O9 0.00251 -0.01108 0.00504
O10 0.00026 -0.00079 0.00056
O11 0.00064 -0.00175 -0.00294
O12 0.00134 -0.01031 0.00801
O13 -0.00150 -0.00162 -0.00342
O14 -0.00127 0.00159 0.00569
O15 -0.00004 0.00027 0.00011
O16 0.21375 0.55499 -0.03846
O17 -0.02220 -0.04458 0.04323
O18 0.00416 -0.01001 -0.00453
O19 0.00385 -0.00119 -0.01591
O20 0.00066 -0.00015 0.00189
O21 -0.00004 0.00022 -0.00016
O22 -0.00050 -0.00124 -0.00369
O23 0.00025 0.00291 0.00134
O24 -0.00037 -0.00762 -0.00032
O25 0.00016 0.00022 0.00040
O26 -0.01495 0.00833 0.00373
O27 0.00183 0.00042 -0.00246
O28 -0.00011 -0.00040 0.00009
O29 0.00054 -0.00127 0.00216
O30 -0.00158 -0.00036 0.00317
O31 -0.00028 -0.01443 0.00128
O32 -0.00024 -0.00061 0.00042
P1 0.00017 -0.00035 -0.00098
P2 -0.00009 0.00176 -0.00117
P3 -0.00036 -0.00027 0.00492
P4 -0.00448 -0.00266 -0.01011
P5 -0.00446 0.02233 0.00022
P6 -0.17854 -0.34299 0.05366
P7 -0.00482 0.00630 0.00893
P8 -0.00059 -0.00144 -0.00487
Ca1 0.00009 -0.00042 -0.00071
Ca2 0.00061 0.00154 -0.00074
Ca3 0.00637 -0.02296 -0.00348
Ca4 0.01701 -0.06586 -0.01519
Ca5 0.00207 -0.01839 0.00200
Ca6 -0.00013 0.00182 -0.00034
Sc1 0.00056 -0.00305 -0.00344
Sc2 0.00406 0.03186 0.00276
Sc3 0.00378 0.02287 -0.00513
Sc4 0.00008 -0.00229 0.00099

O16 moved by 0.00010 0.00109 0.01496; energy -43813.462133
O1 -0.00005 -0.00290 0.00662
O2 -0.00282 0.00270 0.00667
O3 -0.00083 0.00135 0.00438
O4 0.00186 -0.00417 0.00788
O5 0.00050 0.00456 -0.00557
O6 0.01737 0.05288 -0.00482
O7 0.00087 -0.00311 0.00395
O8 -0.00021 0.00207 0.00456
O9 -0.00505 0.00390 -0.00940
O10 0.00052 -0.00045 0.00392
O11 -0.00004 0.00122 0.00167
O12 0.00075 -0.00540 -0.00433
O13 0.00014 0.00315 0.00125
O14 -0.00062 -0.00400 0.00681
O15 -0.00194 -0.00102 0.00474
O16 0.05975 -0.00415 -0.15983
O17 -0.02004 -0.05573 0.01775
O18 0.00377 -0.00262 -0.00580
O19 -0.00548 0.01028 0.01429
O20 0.00127 -0.00063 0.00468
O21 -0.00008 -0.00111 0.00310
O22 0.00167 0.00036 0.00578
O23 0.00050 0.00072 0.00414
O24 -0.00111 0.00024 0.00209
O25 0.00243 -0.00111 0.00549
O26 -0.00477 -0.00642 -0.02820
O27 -0.00177 0.00107 0.00525
O28 0.00001 0.00229 0.00523
O29 0.00098 -0.00059 0.00278
O30 -0.00099 -0.00144 0.00303
O31 -0.00002 0.00153 -0.00619
O32 0.00007 0.00014 0.00394
P1 0.00117 -0.00032 -0.01030
P2 0.00066 0.00094 -0.00994
P3 0.00031 -0.00400 -0.00542
P4 -0.00331 0.01265 -0.00506
P5 0.00137 -0.00277 0.01492
P6 -0.02604 -0.02838 0.11249
P7 0.00344 -0.00330 -0.00910
P8 -0.00145 0.00105 -0.00699
Ca1 0.00018 -0.00017 -0.00595
Ca2 0.00048 0.00045 -0.00587
Ca3 -0.01433 0.01238 0.03122
Ca4 -0.00483 0.01671 0.01740
Ca5 -0.00649 -0.00113 0.00127
Ca6 -0.00021 -0.00007 -0.00559
Sc1 0.00104 0.00072 -0.01355
Sc2 0.00058 -0.00855 0.00590
Sc3 0.00208 0.01015 -0.00055
Sc4 -0.00127 0.00000 -0.01075

O16 moved by -0.00010 -0.00109 -0.01496; energy -43813.462160
O1 0.00017 0.00263 -0.00576
O2 0.00231 -0.00277 -0.00592
O3 0.00025 -0.00130 -0.00333
O4 -0.00161 0.00453 -0.00766
O5 -0.00098 -0.00420 0.00515
O6 -0.01695 -0.05297 0.00446
O7 -0.00074 0.00273 -0.00295
O8 -0.00020 -0.00276 -0.00383
O9 0.00451 -0.00396 0.00851
O10 -0.00016 0.00015 -0.00303
O11 0.00000 -0.00109 -0.00115
O12 -0.00064 0.00394 0.00317
O13 0.00039 -0.00342 -0.00134
O14 -0.00016 0.00364 -0.00634
O15 0.00168 0.00044 -0.00386
O16 -0.05598 0.00404 0.15686
O17 0.02026 0.05673 -0.01868
O18 -0.00334 0.00264 0.00519
O19 0.00622 -0.01044 -0.01542
O20 -0.00069 0.00086 -0.00404
O21 0.00010 0.00043 -0.00271
O22 -0.00203 -0.00063 -0.00642
O23 -0.00019 -0.00019 -0.00411
O24 0.00124 -0.00055 -0.00254
O25 -0.00182 0.00036 -0.00420
O26 0.00488 0.00609 0.02746
O27 0.00114 -0.00095 -0.00504
O28 -0.00004 -0.00218 -0.00447
O29 -0.00055 0.00080 -0.00323
O30 0.00109 0.00157 -0.00337
O31 -0.00035 -0.00238 0.00640
O32 -0.00016 -0.00012 -0.00314
P1 -0.00114 0.00192 0.00801
P2 -0.00110 -0.00022 0.00832
P3 -0.00006 0.00498 0.00445
P4 0.00324 -0.01085 0.00522
P5 -0.00090 0.00321 -0.01215
P6 0.02380 0.02640 -0.10987
P7 -0.00314 0.00379 0.00921
P8 0.00047 -0.00103 0.00750
Ca1 -0.00002 -0.00026 0.00428
Ca2 0.00027 -0.00086 0.00371
Ca3 0.01304 -0.01155 -0.02762
Ca4 0.00480 -0.01723 -0.01598
Ca5 0.00566 0.00157 -0.00084
Ca6 -0.00022 0.00040 0.00515
Sc1 -0.00088 -0.00036 0.01066
Sc2 -0.00021 0.00914 -0.00559
Sc3 -0.00260 -0.01068 0.00139
Sc4 0.00131 -0.00007 0.00949

O17 moved by 0.01500 0.00000 0.00000; energy -43813.462093
O1 0.00007 -0.00030 0.00090
O2 -0.00051 0.00020 0.00103
O3 -0.00035 0.00024 0.00102
O4 -0.00078 -0.00065 0.00089
O5 0.00132 0.00033 -0.00161
O6 -0.01398 -0.00299 -0.00499
O7 0.00006 -0.00055 0.00075
O8 -0.00029 -0.00009 0.00122
O9 -0.00002 0.00035 -0.00122
O10 0.00016 -0.00015 0.00070
O11 0.00004 0.00033 0.00051
O12 -0.00022 -0.00063 -0.00123
O13 -0.00004 0.00037 0.00029
O14 -0.00015 -0.00071 0.00010
O15 -0.00038 -0.00035 0.00101
O16 -0.00921 0.02277 -0.02256
O17 -0.16470 0.02599 -0.12536
O18 -0.00013 -0.00713 -0.00010
O19 -0.00185 0.00224 0.00060
O20 0.00025 -0.00064 0.00033
O21 0.00000 -0.00052 0.00053
O22 -0.00021 0.00081 -0.00008
O23 0.00128 -0.00096 0.00204
O24 0.00177 0.00674 -0.00255
O25 0.00061 -0.00049 0.00126
O26 0.03975 -0.02948 0.04501
O27 0.00109 0.00249 0.00211
O28 0.00004 0.00050 0.00088
O29 -0.00041 -0.00173 -0.00079
O30 0.01943 -0.00263 -0.00333
O31 0.00279 0.00295 0.00104
O32 0.00002 0.00009 0.00067
P1 0.00015 0.00080 -0.00222
P2 -0.00017 0.00023 -0.00160
P3 0.00002 -0.00019 -0.00117
P4 0.00050 0.00200 0.00084
P5 -0.00529 0.00094 0.00484
P6 0.11991 -0.04423 0.12073
P7 0.00082 -0.00517 -0.00071
P8 -0.00174 0.00457 -0.00092
Ca1 0.00004 -0.00004 -0.00141
Ca2 0.00039 -0.00022 -0.00151
Ca3 -0.00420 0.00033 -0.00190
Ca4 0.00208 -0.00187 0.00108
Ca5 -0.00639 0.00064 0.00144
Ca6 -0.00008 0.00015 -0.00005
Sc1 0.00007 0.00051 -0.00251
Sc2 0.00107 -0.00072 -0.00019
Sc3 0.01741 0.02667 -0.01155
Sc4 -0.00008 -0.00079 -0.00230

O17 moved by -0.01500 0.00000 0.00000; energy -43813.462082
O1 0.00006 0.00006 -0.00010
O2 0.00003 -0.00030 -0.00034
O3 -0.00023 -0.00021 0.00000
O4 0.00098 0.00108 -0.00080
O5 -0.00178 0.00002 0.00122
O6 0.01432 0.00259 0.00451
O7 0.00006 0.00021 0.00022
O8 -0.00012 -0.00065 -0.00053
O9 -0.00048 -0.00042 0.00040
O10 0.00021 -0.00015 0.00016
O11 -0.00008 -0.00022 0.00001
O12 0.00032 -0.00075 0.00012
O13 0.00059 -0.00070 -0.00036
O14 -0.00062 0.00042 0.00027
O15 0.00013 -0.00022 -0.00018
O16 0.00933 -0.02328 0.02110
O17 0.16655 -0.02464 0.12341
O18 0.00058 0.00720 -0.00048
O19 0.00251 -0.00213 -0.00132
O20 0.00032 0.00088 0.00023
O21 0.00001 -0.00016 -0.00017
O22 -0.00016 -0.00108 -0.00055
O23 -0.00096 0.00143 -0.00208
O24 -0.00165 -0.00702 0.00211
O25 -0.00002 -0.00026 -0.00002
O26 -0.03846 0.02859 -0.04467
O27 -0.00176 -0.00240 -0.00194
O28 -0.00007 -0.00040 -0.00015
O29 0.00087 0.00199 0.00026
O30 -0.01926 0.00290 0.00256
O31 -0.00315 -0.00372 -0.00077
O32 -0.00011 -0.00005 0.00010
P1 -0.00013 0.00082 0.00002
P2 -0.00027 0.00047 0.00005
P3 0.00022 0.00124 0.00022
P4 -0.00052 -0.00035 -0.00068
P5 0.00570 -0.00054 -0.00215
P6 -0.12218 0.04374 -0.11773
P7 -0.00045 0.00565 0.00080
P8 0.00075 -0.00452 0.00159
Ca1 0.00012 -0.00039 -0.00020
Ca2 0.00036 -0.00020 -0.00061
Ca3 0.00436 -0.00035 0.00384
Ca4 -0.00206 0.00129 -0.00003
Ca5 0.00534 -0.00067 -0.00037
Ca6 -0.00035 0.00015 -0.00034
Sc1 0.00007 -0.00016 -0.00025
Sc2 -0.00071 0.00132 0.00039
Sc3 -0.01831 -0.02688 0.01211
Sc4 0.00013 0.00076 0.00110

O17 moved by 0.00082 0.01498 0.00000; energy -43813.461354
O1 0.00010 0.00160 -0.00276
O2 0.00089 -0.00136 -0.00240
O3 -0.00019 -0.00067 -0.00119
O4 0.00015 0.00183 -0.00377
O5 -0.00224 0.01321 0.00299
O6 -0.00091 -0.02019 0.01425
O7 -0.00051 0.00129 -0.00163
O8 -0.00025 -0.00219 -0.00163
O9 0.00288 0.00193 0.00658
O10 -0.00027 0.00043 -0.00176
O11 -0.00051 -0.00048 0.00052
O12 -0.00031 0.00342 -0.00041
O13 0.00077 -0.00211 -0.00048
O14 -0.00048 0.00162 -0.00324
O15 0.00040 -0.00033 -0.00086
O16 0.00725 0.04494 -0.06061
O17 0.01494 -0.26550 0.22955
O18 -0.01514 0.02677 0.00951
O19 -0.00396 0.01509 0.00970
O20 -0.00098 -0.00116 -0.00363
O21 0.00006 -0.00056 -0.00102
O22 -0.00162 0.00405 0.00028
O23 0.00112 -0.00687 0.00020
O24 0.00285 0.02851 -0.00892
O25 -0.00036 -0.00062 -0.00090
O26 -0.02028 -0.01009 -0.02189
O27 0.00118 0.00628 0.00408
O28 0.00017 0.00024 -0.00134
O29 -0.00674 -0.00149 -0.01172
O30 0.00768 -0.01008 -0.00545
O31 0.00319 0.00657 0.00860
O32 0.00011 0.00033 -0.00158
P1 -0.00046 0.00203 0.00240
P2 -0.00057 -0.00130 0.00349
P3 0.00062 0.00322 0.00122
P4 0.00173 -0.00430 0.00408
P5 0.00687 -0.01723 -0.01761
P6 -0.03059 0.15048 -0.11934
P7 0.00722 -0.02265 -0.00832
P8 0.00376 0.01173 0.00837
Ca1 -0.00001 0.00058 0.00203
Ca2 0.00024 -0.00072 0.00130
Ca3 -0.00252 0.00536 0.01240
Ca4 0.00261 -0.01955 -0.00430
Ca5 -0.00071 0.00395 -0.01520
Ca6 -0.00053 -0.00184 0.00506
Sc1 -0.00025 0.00010 0.00458
Sc2 -0.00122 0.00183 -0.00654
Sc3 0.02396 0.05358 -0.02286
Sc4 0.00088 0.00035 0.00012

O17 moved by -0.00082 -0.01498 0.00000; energy -43813.461376
O1 0.00002 -0.00182 0.00351
O2 -0.00136 0.00125 0.00305
O3 -0.00039 0.00069 0.00218
O4 0.00006 -0.00135 0.00381
O5 0.00174 -0.01269 -0.00331
O6 0.00121 0.01954 -0.01507
O7 0.00064 -0.00161 0.00258
O8 -0.00015 0.00145 0.00228
O9 -0.00331 -0.00204 -0.00726
O10 0.00062 -0.00072 0.00258
O11 0.00046 0.00057 -0.00003
O12 0.00041 -0.00481 -0.00067
O13 -0.00023 0.00176 0.00036
O14 -0.00028 -0.00189 0.00361
O15 -0.00064 -0.00023 0.00167
O16 -0.00767 -0.04643 0.06096
O17 -0.01753 0.26103 -0.23212
O18 0.01511 -0.02609 -0.00991
O19 0.00457 -0.01500 -0.01042
O20 0.00153 0.00137 0.00420
O21 -0.00005 -0.00012 0.00136
O22 0.00121 -0.00424 -0.00096
O23 -0.00080 0.00729 -0.00018
O24 -0.00262 -0.02825 0.00825
O25 0.00094 -0.00012 0.00212
O26 0.02053 0.01063 0.02079
O27 -0.00176 -0.00605 -0.00387
O28 -0.00020 -0.00014 0.00203
O29 0.00696 0.00164 0.01099
O30 -0.00742 0.00996 0.00514
O31 -0.00348 -0.00733 -0.00816
O32 -0.00020 -0.00030 0.00232
P1 0.00048 -0.00040 -0.00455
P2 0.00013 0.00200 -0.00497
P3 -0.00037 -0.00215 -0.00209
P4 -0.00178 0.00589 -0.00394
P5 -0.00632 0.01755 0.01992
P6 0.03176 -0.14970 0.12546
P7 -0.00685 0.02279 0.00846
P8 -0.00458 -0.01150 -0.00778
Ca1 0.00017 -0.00100 -0.00361
Ca2 0.00051 0.00030 -0.00338
Ca3 0.00276 -0.00549 -0.01027
Ca4 -0.00264 0.01890 0.00529
Ca5 -0.00033 -0.00418 0.01602
Ca6 0.00010 0.00214 -0.00535
Sc1 0.00040 0.00023 -0.00726
Sc2 0.00160 -0.00096 0.00670
Sc3 -0.02213 -0.04993 0.02082
Sc4 -0.00082 -0.00043 -0.00128

O17 moved by 0.00010 0.00109 0.01496; energy -43813.459328
O1 -0.00006 -0.00332 0.00778
O2 -0.00321 0.00300 0.00802
O3 -0.00145 0.00164 0.00790
O4 -0.00003 -0.00335 0.00579
O5 0.00107 -0.00317 -0.00710
O6 0.01135 0.01104 0.06415
O7 0.00090 -0.00189 0.00513
O8 -0.00107 -0.00148 0.00577
O9 -0.00577 0.00380 -0.01058
O10 0.00071 -0.00078 0.00556
O11 -0.00169 0.00224 0.00686
O12 0.00032 0.00034 -0.00004
O13 0.00293 0.00183 0.00591
O14 -0.00098 -0.00187 0.00447
O15 -0.00229 -0.00086 0.00566
O16 -0.00230 -0.04124 0.01636
O17 -0.13027 0.22742 -0.55645
O18 0.01132 -0.01027 -0.01728
O19 0.00152 0.00343 -0.00720
O20 0.00247 -0.00096 0.00863
O21 -0.00008 -0.00150 0.00448
O22 0.00164 -0.00175 0.00186
O23 0.00247 0.00666 0.00788
O24 -0.00255 -0.01497 0.00486
O25 0.00300 -0.00076 0.00674
O26 0.02419 -0.01661 0.00117
O27 -0.00081 -0.00056 0.00077
O28 -0.00004 0.00226 0.00596
O29 0.00259 -0.00661 0.01174
O30 -0.00592 -0.00255 0.01012
O31 0.00177 -0.00018 -0.01077
O32 0.00021 0.00014 0.00543
P1 0.00121 -0.00028 -0.01292
P2 0.00058 0.00176 -0.01207
P3 0.00175 -0.00062 -0.01318
P4 -0.00028 0.00533 -0.00706
P5 -0.00386 0.00423 0.02357
P6 0.11220 -0.14528 0.42772
P7 -0.00266 0.00755 0.00113
P8 -0.00580 -0.00268 -0.01844
Ca1 0.00023 -0.00045 -0.00928
Ca2 0.00033 -0.00065 -0.00885
Ca3 0.00442 0.00333 -0.00979
Ca4 -0.00156 0.00901 0.01270
Ca5 -0.00079 -0.00621 0.02470
Ca6 0.00024 0.00293 -0.00834
Sc1 0.00088 0.00173 -0.01412
Sc2 -0.00411 -0.02445 -0.00244
Sc3 -0.01081 -0.00038 0.02795
Sc4 -0.00199 -0.00398 -0.01086

O17 moved by -0.00010 -0.00109 -0.01496; energy -43813.459511
O1 0.00018 0.00307 -0.00693
O2 0.00271 -0.00308 -0.00727
O3 0.00086 -0.00159 -0.00680
O4 0.00023 0.00376 -0.00569
O5 -0.00153 0.00352 0.00663
O6 -0.01061 -0.01110 -0.06168
O7 -0.00078 0.00155 -0.00413
O8 0.00064 0.00070 -0.00504
O9 0.00516 -0.00380 0.00959
O10 -0.00035 0.00048 -0.00467
O11 0.00161 -0.00208 -0.00624
O12 -0.00022 -0.00166 -0.00108
O13 -0.00234 -0.00215 -0.00593
O14 0.00020 0.00157 -0.00408
O15 0.00202 0.00028 -0.00478
O16 0.00222 0.03977 -0.01754
O17 0.11657 -0.20954 0.51982
O18 -0.01081 0.01010 0.01663
O19 -0.00089 -0.00334 0.00648
O20 -0.00190 0.00118 -0.00797
O21 0.00009 0.00080 -0.00408
O22 -0.00198 0.00148 -0.00245
O23 -0.00220 -0.00617 -0.00789
O24 0.00267 0.01467 -0.00534
O25 -0.00239 0.00000 -0.00544
O26 -0.02353 0.01634 -0.00247
O27 0.00017 0.00070 -0.00050
O28 0.00000 -0.00213 -0.00518
O29 -0.00220 0.00697 -0.01238
O30 0.00606 0.00272 -0.01047
O31 -0.00213 -0.00068 0.01091
O32 -0.00029 -0.00010 -0.00463
P1 -0.00117 0.00191 0.01062
P2 -0.00102 -0.00106 0.01044
P3 -0.00145 0.00169 0.01208
P4 0.00025 -0.00367 0.00717
P5 0.00428 -0.00374 -0.02060
P6 -0.09953 0.12802 -0.39250
P7 0.00297 -0.00708 -0.00108
P8 0.00488 0.00274 0.01895
Ca1 -0.00007 0.00002 0.00759
Ca2 0.00041 0.00020 0.00666
Ca3 -0.00414 -0.00328 0.01181
Ca4 0.00154 -0.00952 -0.01153
Ca5 0.00026 0.00648 -0.02352
Ca6 -0.00068 -0.00262 0.00789
Sc1 -0.00073 -0.00136 0.01128
Sc2 0.00436 0.02455 0.00266
Sc3 0.01054 0.00054 -0.02687
Sc4 0.00203 0.00394 0.00954

O18 moved by 0.01500 0.00000 0.00000; energy -43813.460848
O1 0.00013 0.00130 -0.00290
O2 0.00098 -0.00137 -0.00279
O3 0.00036 -0.00049 -0.00286
O4 -0.00028 -0.00064 -0.00155
O5 0.01432 -0.03759 -0.02452
O6 0.00105 0.00393 0.00427
O7 -0.00055 -0.00031 -0.00217
O8 -0.00002 0.00090 -0.00136
O9 -0.01313 0.00075 -0.00361
O10 -0.00017 0.00021 -0.00205
O11 0.00187 0.00128 -0.00373
O12 0.00027 -0.00400 -0.00443
O13 -0.00154 0.00135 -0.00314
O14 0.00040 -0.00116 -0.00172
O15 0.00072 -0.00010 -0.00160
O16 -0.00142 -0.00424 0.00328
O17 -0.00038 -0.01514 0.01195
O18 -0.33059 0.16277 0.27754
O19 0.00034 0.00326 0.00370
O20 -0.00145 -0.00028 -0.00367
O21 0.00006 0.00005 -0.00168
O22 -0.00097 0.00128 -0.00070
O23 -0.00024 -0.00524 -0.00257
O24 0.01531 0.01108 -0.00748
O25 -0.00074 -0.00033 -0.00170
O26 0.00251 -0.00223 0.00356
O27 0.00061 0.00168 0.00177
O28 0.00007 -0.00054 -0.00200
O29 -0.00640 -0.00486 -0.01106
O30 0.01696 -0.00644 -0.00221
O31 0.07012 0.00228 -0.02690
O32 -0.00012 0.00003 -0.00200
P1 -0.00052 0.00135 0.00365
P2 -0.00051 -0.00058 0.00426
P3 -0.00077 -0.00075 0.00491
P4 -0.00008 0.00414 0.00550
P5 0.19326 -0.07947 -0.17067
P6 -0.00514 0.00441 -0.01709
P7 -0.00020 -0.01062 -0.00167
P8 0.00540 0.00594 0.00730
Ca1 0.00002 0.00013 0.00305
Ca2 0.00038 -0.00006 0.00273
Ca3 0.00055 0.00049 0.00123
Ca4 -0.00476 -0.00223 -0.00863
Ca5 0.00173 0.00710 -0.00668
Ca6 -0.00050 -0.00168 0.00468
Sc1 -0.00028 0.00019 0.00373
Sc2 -0.00041 -0.00665 0.01047
Sc3 0.04259 -0.03032 -0.03504
Sc4 0.00117 0.00142 0.00255

O18 moved by -0.01500 0.00000 0.00000; energy -43813.460823
O1 -0.00001 -0.00153 0.00367
O2 -0.00145 0.00127 0.00345
O3 -0.00093 0.00052 0.00386
O4 0.00047 0.00104 0.00164
O5 -0.01424 0.03833 0.02432
O6 -0.00063 -0.00423 -0.00424
O7 0.00067 -0.00004 0.00311
O8 -0.00039 -0.00162 0.00204
O9 0.01268 -0.00086 0.00150
O10 0.00053 -0.00050 0.00288
O11 -0.00192 -0.00112 0.00423
O12 -0.00019 0.00257 0.00326
O13 0.00209 -0.00162 0.00304
O14 -0.00116 0.00084 0.00208
O15 -0.00096 -0.00047 0.00243
O16 0.00139 0.00349 -0.00443
O17 0.00033 0.01509 -0.01244
O18 0.33471 -0.16641 -0.29131
O19 0.00024 -0.00315 -0.00435
O20 0.00199 0.00050 0.00419
O21 -0.00005 -0.00074 0.00203
O22 0.00057 -0.00148 0.00006
O23 0.00057 0.00562 0.00253
O24 -0.01500 -0.01094 0.00666
O25 0.00132 -0.00042 0.00294
O26 -0.00210 0.00217 -0.00441
O27 -0.00122 -0.00149 -0.00152
O28 -0.00010 0.00064 0.00271
O29 0.00659 0.00505 0.01046
O30 -0.01647 0.00629 0.00168
O31 -0.07129 -0.00318 0.02853
O32 0.00003 0.00000 0.00274
P1 0.00054 0.00027 -0.00582
P2 0.00007 0.00127 -0.00577
P3 0.00102 0.00176 -0.00581
P4 0.00006 -0.00240 -0.00528
P5 -0.20096 0.08623 0.18900
P6 0.00466 -0.00408 0.01826
P7 0.00061 0.01075 0.00170
P8 -0.00636 -0.00579 -0.00659
Ca1 0.00014 -0.00055 -0.00463
Ca2 0.00037 -0.00037 -0.00482
Ca3 -0.00032 -0.00052 0.00069
Ca4 0.00506 0.00194 0.00978
Ca5 -0.00216 -0.00653 0.00784
Ca6 0.00009 0.00197 -0.00500
Sc1 0.00042 0.00017 -0.00646
Sc2 0.00104 0.00688 -0.01024
Sc3 -0.03923 0.02680 0.03355
Sc4 -0.00111 -0.00144 -0.00376

O18 moved by 0.00082 0.01498 0.00000; energy -43813.462036
O1 0.00005 -0.00113 0.00225
O2 -0.00095 0.00085 0.00213
O3 -0.00052 0.00022 0.00214
O4 0.00044 0.00120 0.00114
O5 -0.04634 0.04165 0.03843
O6 -0.00009 -0.00102 -0.00448
O7 0.00056 0.00000 0.00240
O8 -0.00024 -0.00059 0.00107
O9 -0.00008 -0.02175 0.01267
O10 0.00040 -0.00086 0.00198
O11 -0.00038 -0.00070 0.00171
O12 -0.00081 -0.00090 0.00358
O13 0.00069 -0.00129 0.00112
O14 -0.00092 0.00075 0.00158
O15 -0.00045 0.00007 0.00123
O16 0.00179 0.00931 -0.00372
O17 -0.00702 0.02573 -0.01171
O18 0.14669 -0.18050 -0.15944
O19 0.00380 0.00453 -0.00836
O20 0.00160 -0.00023 0.00504
O21 -0.00003 -0.00024 0.00119
O22 -0.00037 -0.00136 -0.00267
O23 -0.00042 0.00693 0.00300
O24 -0.00081 -0.01175 -0.00160
O25 0.00072 0.00019 0.00162
O26 -0.00292 0.00548 -0.00473
O27 0.00076 0.00055 -0.00346
O28 -0.00008 -0.00015 0.00097
O29 0.00139 0.00358 0.01216
O30 -0.00479 0.01053 0.00862
O31 0.00657 -0.02001 -0.01116
O32 -0.00008 -0.00039 0.00174
P1 0.00028 -0.00004 -0.00356
P2 -0.00012 0.00198 -0.00319
P3 0.00059 0.00093 -0.00301
P4 0.00005 -0.00204 -0.00432
P5 -0.06406 0.12866 0.09696
P6 0.00363 -0.01298 0.02132
P7 -0.00302 0.00713 0.01065
P8 -0.00147 -0.00663 -0.01258
Ca1 0.00013 -0.00071 -0.00361
Ca2 0.00042 0.00001 -0.00322
Ca3 -0.00024 -0.00259 0.00122
Ca4 -0.00330 -0.00424 -0.00511
Ca5 -0.00129 -0.01405 0.00538
Ca6 0.00022 0.00367 -0.00247
Sc1 0.00022 -0.00026 -0.00448
Sc2 -0.00310 0.00680 0.00052
Sc3 -0.02634 0.02934 0.01333
Sc4 -0.00076 -0.00367 -0.00029

O18 moved by -0.00082 -0.01498 0.00000; energy -43813.462028
O1 0.00007 0.00089 -0.00144
O2 0.00047 -0.00095 -0.00143
O3 -0.00006 -0.00018 -0.00112
O4 -0.00025 -0.00080 -0.00103
O5 0.04466 -0.04010 -0.03789
O6 0.00055 0.00076 0.00453
O7 -0.00044 -0.00036 -0.00143
O8 -0.00018 -0.00013 -0.00038
O9 -0.00044 0.02145 -0.01412
O10 -0.00004 0.00057 -0.00112
O11 0.00034 0.00086 -0.00121
O12 0.00089 -0.00055 -0.00471
O13 -0.00015 0.00101 -0.00120
O14 0.00016 -0.00107 -0.00120
O15 0.00020 -0.00064 -0.00038
O16 -0.00182 -0.01003 0.00259
O17 0.00733 -0.02627 0.01118
O18 -0.14576 0.18196 0.15831
O19 -0.00309 -0.00438 0.00754
O20 -0.00103 0.00047 -0.00447
O21 0.00004 -0.00044 -0.00082
O22 0.00001 0.00108 0.00204
O23 0.00074 -0.00647 -0.00301
O24 0.00093 0.01150 0.00120
O25 -0.00013 -0.00093 -0.00037
O26 0.00337 -0.00549 0.00390
O27 -0.00138 -0.00043 0.00366
O28 0.00004 0.00025 -0.00024
O29 -0.00099 -0.00337 -0.01279
O30 0.00494 -0.01054 -0.00913
O31 -0.00677 0.01922 0.01120
O32 -0.00001 0.00042 -0.00098
P1 -0.00026 0.00166 0.00135
P2 -0.00032 -0.00128 0.00164
P3 -0.00034 0.00009 0.00206
P4 -0.00008 0.00376 0.00448
P5 0.06351 -0.13013 -0.09322
P6 -0.00414 0.01322 -0.02027
P7 0.00332 -0.00656 -0.01048
P8 0.00049 0.00669 0.01322
Ca1 0.00003 0.00028 0.00200
Ca2 0.00033 -0.00043 0.00110
Ca3 0.00047 0.00254 0.00067
Ca4 0.00336 0.00407 0.00626
Ca5 0.00088 0.01453 -0.00412
Ca6 -0.00065 -0.00338 0.00208
Sc1 -0.00007 0.00061 0.00170
Sc2 0.00353 -0.00653 -0.00017
Sc3 0.02690 -0.03011 -0.01306
Sc4 0.00081 0.00364 -0.00092

O18 moved by 0.00010 0.00109 0.01496; energy -43813.459532
O1 -0.00012 -0.00282 0.00712
O2 -0.00270 0.00256 0.00671
O3 -0.00148 0.00099 0.00745
O4 0.00109 0.00193 0.00263
O5 -0.02173 0.02456 -0.00294
O6 0.00064 -0.00884 -0.00756
O7 0.00115 0.00032 0.00554
O8 -0.00061 -0.00341 0.00387
O9 -0.00282 0.01200 0.08666
O10 0.00080 -0.00058 0.00535
O11 -0.00236 -0.00276 0.00825
O12 0.00162 0.00637 0.00569
O13 0.00337 -0.00436 0.00654
O14 -0.00174 0.00209 0.00377
O15 -0.00193 -0.00096 0.00475
O16 0.00069 0.00447 -0.00665
O17 -0.00033 0.01167 -0.01881
O18 0.30503 -0.19296 -0.49979
O19 0.00071 -0.00492 -0.00962
O20 0.00239 0.00074 0.00714
O21 -0.00009 -0.00140 0.00403
O22 0.00150 -0.00375 0.00185
O23 0.00045 0.00829 0.00362
O24 -0.00571 -0.01391 0.00678
O25 0.00250 -0.00084 0.00563
O26 -0.00084 0.00140 -0.00738
O27 -0.00086 -0.00331 -0.00102
O28 -0.00012 0.00162 0.00567
O29 0.00174 0.01259 0.01839
O30 -0.00721 0.01290 0.00584
O31 -0.01966 -0.00290 -0.00814
O32 0.00021 0.00024 0.00520
P1 0.00105 0.00008 -0.01096
P2 0.00041 0.00148 -0.01135
P3 0.00207 0.00403 -0.01285
P4 -0.00028 -0.00635 -0.01033
P5 -0.21238 0.13046 0.37243
P6 0.00125 -0.00115 0.02503
P7 -0.00171 0.01978 0.00303
P8 -0.00859 -0.01188 -0.01249
Ca1 0.00019 -0.00070 -0.00831
Ca2 0.00029 -0.00071 -0.00895
Ca3 0.00017 0.00061 0.00215
Ca4 -0.00265 -0.01074 0.01535
Ca5 -0.00117 -0.00605 0.01218
Ca6 0.00059 0.00239 -0.00973
Sc1 0.00093 0.00021 -0.01149
Sc2 -0.01620 0.01684 -0.01476
Sc3 -0.01571 0.00560 0.03308
Sc4 -0.00186 -0.00091 -0.00862

O18 moved by -0.00010 -0.00109 -0.01496; energy -43813.459671
O1 0.00024 0.00257 -0.00628
O2 0.00220 -0.00264 -0.00597
O3 0.00089 -0.00095 -0.00637
O4 -0.00088 -0.00149 -0.00253
O5 0.02117 -0.02406 0.00216
O6 -0.00019 0.00839 0.00741
O7 -0.00102 -0.00066 -0.00454
O8 0.00019 0.00263 -0.00316
O9 0.00222 -0.01156 -0.08395
O10 -0.00044 0.00029 -0.00446
O11 0.00230 0.00286 -0.00765
O12 -0.00148 -0.00767 -0.00682
O13 -0.00279 0.00400 -0.00657
O14 0.00097 -0.00237 -0.00338
O15 0.00166 0.00038 -0.00388
O16 -0.00070 -0.00520 0.00539
O17 0.00033 -0.01143 0.01812
O18 -0.28258 0.18128 0.47385
O19 -0.00011 0.00499 0.00895
O20 -0.00182 -0.00052 -0.00650
O21 0.00010 0.00070 -0.00364
O22 -0.00185 0.00350 -0.00244
O23 -0.00015 -0.00783 -0.00358
O24 0.00594 0.01378 -0.00728
O25 -0.00189 0.00008 -0.00434
O26 0.00124 -0.00144 0.00642
O27 0.00021 0.00347 0.00128
O28 0.00009 -0.00150 -0.00490
O29 -0.00127 -0.01263 -0.01925
O30 0.00739 -0.01287 -0.00624
O31 0.01903 0.00205 0.00803
O32 -0.00029 -0.00020 -0.00440
P1 -0.00102 0.00155 0.00868
P2 -0.00085 -0.00078 0.00973
P3 -0.00178 -0.00293 0.01178
P4 0.00025 0.00797 0.01044
P5 0.19012 -0.11838 -0.34704
P6 -0.00171 0.00141 -0.02345
P7 0.00208 -0.01941 -0.00303
P8 0.00771 0.01196 0.01296
Ca1 -0.00003 0.00028 0.00663
Ca2 0.00046 0.00027 0.00677
Ca3 0.00006 -0.00062 -0.00013
Ca4 0.00264 0.01037 -0.01400
Ca5 0.00073 0.00652 -0.01097
Ca6 -0.00102 -0.00209 0.00930
Sc1 -0.00077 0.00015 0.00866
Sc2 0.01623 -0.01622 0.01501
Sc3 0.01629 -0.00688 -0.03216
Sc4 0.00191 0.00087 0.00732

O19 moved by 0.01500 0.00000 0.00000; energy -43813.461388
O1 0.00014 0.00035 -0.00142
O2 0.00060 -0.00088 -0.00163
O3 -0.00008 -0.00026 -0.00085
O4 -0.00001 0.00046 -0.00130
O5 0.01012 0.00076 0.00011
O6 0.00031 -0.00253 -0.00143
O7 -0.00025 -0.00001 -0.00089
O8 -0.00012 -0.00019 -0.00071
O9 0.00010 -0.00056 -0.00040
O10 0.00013 -0.00054 -0.00045
O11 0.00033 0.00011 -0.00093
O12 0.00013 -0.00096 -0.00249
O13 -0.00020 -0.00019 -0.00122
O14 -0.00006 -0.00012 -0.00096
O15 0.00189 0.00075 -0.00216
O16 -0.00148 -0.00381 -0.00616
O17 -0.00212 -0.00410 0.00116
O18 0.00028 0.00344 -0.00017
O19 -0.25944 0.14768 0.23084
O20 0.00111 -0.00135 0.00124
O21 0.00008 0.00049 -0.00080
O22 -0.00946 0.00355 0.01530
O23 0.00233 0.00031 0.00437
O24 -0.00507 -0.02726 -0.01247
O25 -0.00094 0.00058 -0.00147
O26 0.00202 -0.00057 -0.00261
O27 0.06345 0.00032 -0.05395
O28 -0.00006 -0.00178 -0.00216
O29 -0.00106 -0.00117 0.00077
O30 0.00044 -0.00331 0.00315
O31 0.00036 0.00044 0.00133
O32 -0.00028 -0.00039 -0.00061
P1 -0.00051 0.00075 0.00168
P2 -0.00048 0.00135 0.00227
P3 0.00000 0.00058 0.00183
P4 0.00002 0.00105 0.00254
P5 -0.00111 -0.00091 0.00213
P6 0.00111 0.00458 0.00040
P7 0.18443 -0.10247 -0.17469
P8 0.00009 0.00213 -0.00300
Ca1 0.00001 -0.00063 -0.00020
Ca2 0.00034 -0.00029 0.00052
Ca3 -0.00037 0.00026 0.00344
Ca4 0.00477 -0.00431 0.00467
Ca5 0.01173 -0.01667 -0.00751
Ca6 0.00081 0.00098 0.00238
Sc1 -0.00012 0.00021 0.00168
Sc2 0.00051 0.00071 0.00166
Sc3 0.00489 0.00776 -0.00815
Sc4 -0.00933 -0.00434 0.00732

O19 moved by -0.01500 0.00000 0.00000; energy -43813.461383
O1 -0.00002 -0.00062 0.00228
O2 -0.00110 0.00080 0.00236
O3 -0.00051 0.00031 0.00194
O4 0.00021 -0.00005 0.00143
O5 -0.01062 -0.00056 -0.00035
O6 0.00013 0.00219 0.00141
O7 0.00038 -0.00034 0.00189
O8 -0.00030 -0.00056 0.00144
O9 -0.00061 0.00051 -0.00047
O10 0.00025 0.00025 0.00135
O11 -0.00039 0.00003 0.00150
O12 -0.00004 -0.00041 0.00136
O13 0.00077 -0.00013 0.00119
O14 -0.00071 -0.00019 0.00136
O15 -0.00212 -0.00133 0.00301
O16 0.00152 0.00311 0.00503
O17 0.00224 0.00419 -0.00188
O18 0.00018 -0.00345 -0.00048
O19 0.25921 -0.14406 -0.22146
O20 -0.00056 0.00161 -0.00064
O21 -0.00007 -0.00117 0.00119
O22 0.00910 -0.00368 -0.01538
O23 -0.00199 0.00024 -0.00440
O24 0.00485 0.02701 0.01199
O25 0.00153 -0.00134 0.00274
O26 -0.00168 0.00057 0.00179
O27 -0.06280 -0.00015 0.05239
O28 0.00003 0.00188 0.00293
O29 0.00151 0.00142 -0.00126
O30 -0.00034 0.00353 -0.00360
O31 -0.00074 -0.00127 -0.00115
O32 0.00019 0.00043 0.00142
P1 0.00054 0.00088 -0.00397
P2 0.00004 -0.00065 -0.00392
P3 0.00027 0.00047 -0.00288
P4 -0.00005 0.00063 -0.00243
P5 0.00153 0.00145 0.00066
P6 -0.00153 -0.00435 0.00098
P7 -0.18219 0.09775 0.16545
P8 -0.00109 -0.00216 0.00364
Ca1 0.00016 0.00019 -0.00146
Ca2 0.00040 -0.00015 -0.00271
Ca3 0.00061 -0.00029 -0.00154
Ca4 -0.00489 0.00399 -0.00378
Ca5 -0.01383 0.01850 0.00912
Ca6 -0.00124 -0.00075 -0.00285
Sc1 0.00027 0.00016 -0.00453
Sc2 -0.00020 -0.00031 -0.00148
Sc3 -0.00548 -0.00856 0.00918
Sc4 0.00917 0.00440 -0.00844

O19 moved by 0.00082 0.01498 0.00000; energy -43813.461743
O1 0.00001 -0.00086 0.00181
O2 -0.00047 0.00003 0.00084
O3 -0.00039 0.00041 0.00134
O4 -0.00015 -0.00096 0.00138
O5 -0.00095 -0.00466 -0.00219
O6 -0.00019 0.00444 0.00389
O7 0.00010 -0.00090 0.00087
O8 -0.00028 -0.00011 0.00120
O9 -0.00109 0.00059 -0.00326
O10 0.00079 0.00022 0.00162
O11 0.00006 0.00056 0.00067
O12 -0.00019 -0.00115 -0.00284
O13 0.00034 0.00066 0.00058
O14 -0.00018 -0.00100 0.00092
O15 0.00017 -0.00100 0.00048
O16 -0.00096 0.00081 0.00943
O17 0.00210 0.01481 0.00209
O18 0.00338 0.00447 -0.00557
O19 0.13026 -0.21908 -0.16362
O20 -0.00150 0.00465 -0.00026
O21 -0.00006 -0.00015 0.00040
O22 -0.00076 -0.01370 0.01198
O23 -0.00326 0.00668 -0.00581
O24 -0.02334 0.04796 0.03093
O25 0.00015 -0.00083 0.00046
O26 -0.00076 0.00272 0.00512
O27 0.01100 -0.02059 -0.01161
O28 -0.00044 -0.00085 0.00130
O29 0.00385 0.00566 0.00034
O30 -0.00150 0.00881 -0.00248
O31 0.00015 0.00067 -0.00309
O32 -0.00029 0.00024 0.00148
P1 0.00040 0.00087 -0.00159
P2 0.00000 0.00052 -0.00304
P3 0.00005 -0.00026 -0.00180
P4 -0.00032 0.00370 -0.00013
P5 -0.00179 0.00233 0.00969
P6 0.00119 -0.00742 -0.00807
P7 -0.08350 0.17425 0.14054
P8 -0.00067 -0.01287 0.00211
Ca1 0.00013 -0.00102 -0.00085
Ca2 0.00036 -0.00050 -0.00211
Ca3 0.00050 -0.00006 -0.00304
Ca4 -0.00166 0.01824 -0.01842
Ca5 -0.01905 0.01193 0.00165
Ca6 -0.00155 -0.00302 -0.00742
Sc1 0.00002 0.00087 -0.00331
Sc2 0.00003 -0.00415 0.00103
Sc3 -0.00672 -0.02829 0.01188
Sc4 -0.00305 0.00634 0.00447

O19 moved by -0.00082 -0.01498 0.00000; energy -43813.461742
O1 0.00011 0.00061 -0.00094
O2 -0.00004 -0.00010 -0.00008
O3 -0.00020 -0.00036 -0.00026
O4 0.00035 0.00137 -0.00124
O5 0.00047 0.00511 0.00171
O6 0.00063 -0.00479 -0.00388
O7 0.00003 0.00055 0.00014
O8 -0.00014 -0.00065 -0.00046
O9 0.00055 -0.00059 0.00239
O10 -0.00043 -0.00049 -0.00074
O11 -0.00012 -0.00043 -0.00009
O12 0.00029 -0.00022 0.00174
O13 0.00024 -0.00098 -0.00060
O14 -0.00060 0.00070 -0.00051
O15 -0.00046 0.00039 0.00043
O16 0.00092 -0.00152 -0.01051
O17 -0.00201 -0.01458 -0.00266
O18 -0.00303 -0.00447 0.00501
O19 -0.13292 0.21925 0.16832
O20 0.00207 -0.00441 0.00082
O21 0.00007 -0.00056 0.00000
O22 0.00035 0.01376 -0.01242
O23 0.00351 -0.00624 0.00571
O24 0.02439 -0.04960 -0.03234
O25 0.00048 0.00005 0.00085
O26 0.00118 -0.00273 -0.00595
O27 -0.01205 0.02070 0.01227
O28 0.00041 0.00101 -0.00050
O29 -0.00344 -0.00545 -0.00088
O30 0.00165 -0.00870 0.00204
O31 -0.00051 -0.00145 0.00333
O32 0.00021 -0.00019 -0.00068
P1 -0.00035 0.00076 -0.00073
P2 -0.00044 0.00013 0.00137
P3 0.00022 0.00132 0.00073
P4 0.00028 -0.00203 0.00022
P5 0.00226 -0.00206 -0.00697
P6 -0.00164 0.00771 0.00931
P7 0.08764 -0.17371 -0.14629
P8 -0.00034 0.01297 -0.00143
Ca1 0.00003 0.00061 -0.00080
Ca2 0.00038 0.00007 -0.00008
Ca3 -0.00026 0.00004 0.00494
Ca4 0.00165 -0.01856 0.02006
Ca5 0.01770 -0.01098 -0.00013
Ca6 0.00115 0.00324 0.00705
Sc1 0.00013 -0.00051 0.00043
Sc2 0.00028 0.00455 -0.00088
Sc3 0.00623 0.02765 -0.01096
Sc4 0.00310 -0.00621 -0.00591

O19 moved by 0.00010 0.00109 0.01496; energy -43813.459433
O1 -0.00014 -0.00268 0.00873
O2 -0.00360 0.00317 0.00871
O3 -0.00129 0.00130 0.00705
O4 0.00086 0.00026 0.00562
O5 0.00240 -0.01170 0.00208
O6 0.00073 0.00481 0.00281
O7 0.00166 -0.00039 0.00751
O8 -0.00058 -0.00144 0.00493
O9 -0.00032 -0.00573 0.00165
O10 0.00039 0.00150 0.00460
O11 -0.00190 -0.00059 0.00609
O12 0.00073 0.00107 0.01192
O13 0.00274 -0.00093 0.00562
O14 -0.00219 0.00057 0.00550
O15 -0.00275 -0.00390 0.00754
O16 -0.00208 0.01546 0.01399
O17 0.00114 0.01109 -0.00781
O18 0.00450 -0.00781 -0.00948
O19 0.22477 -0.18382 -0.50467
O20 -0.00089 0.00079 -0.00236
O21 -0.00022 -0.00296 0.00444
O22 -0.00542 0.02400 0.05715
O23 0.00158 -0.00945 -0.00499
O24 -0.00790 0.02902 -0.01182
O25 0.00346 -0.00412 0.00800
O26 0.00142 0.00445 0.00041
O27 -0.03743 0.00063 0.00916
O28 0.00096 0.00555 0.00924
O29 -0.00041 0.00042 -0.00686
O30 0.00330 0.00151 -0.00972
O31 -0.00077 -0.00655 -0.00386
O32 0.00055 0.00197 0.00539
P1 0.00229 0.00223 -0.01459
P2 0.00103 -0.00361 -0.01535
P3 0.00090 0.00082 -0.01137
P4 0.00016 -0.00356 -0.01314
P5 -0.00166 0.01790 0.00820
P6 -0.00355 -0.01813 0.00310
P7 -0.15938 0.14698 0.36792
P8 -0.00315 0.00575 0.01281
Ca1 0.00012 0.00108 -0.00507
Ca2 0.00048 -0.00011 -0.00892
Ca3 0.00163 -0.00145 -0.00702
Ca4 0.00151 -0.01203 0.04185
Ca5 -0.00471 0.00087 0.02509
Ca6 0.00082 -0.01122 -0.00423
Sc1 0.00081 -0.00003 -0.01529
Sc2 -0.00192 0.00325 -0.00839
Sc3 -0.00914 -0.01012 0.02498
Sc4 -0.00953 0.01589 -0.01720

O19 moved by -0.00010 -0.00109 -0.01496; energy -43813.459321
O1 0.00026 0.00242 -0.00788
O2 0.00309 -0.00324 -0.00796
O3 0.00070 -0.00126 -0.00597
O4 -0.00065 0.00017 -0.00550
O5 -0.00285 0.01202 -0.00258
O6 -0.00026 -0.00518 -0.00291
O7 -0.00152 0.00005 -0.00649
O8 0.00017 0.00070 -0.00421
O9 -0.00028 0.00564 -0.00258
O10 -0.00002 -0.00181 -0.00370
O11 0.00184 0.00072 -0.00553
O12 -0.00061 -0.00244 -0.01290
O13 -0.00217 0.00060 -0.00566
O14 0.00141 -0.00086 -0.00509
O15 0.00246 0.00335 -0.00666
O16 0.00198 -0.01588 -0.01489
O17 -0.00106 -0.01103 0.00699
O18 -0.00400 0.00785 0.00871
O19 -0.24497 0.20396 0.52732
O20 0.00149 -0.00059 0.00304
O21 0.00023 0.00227 -0.00405
O22 0.00510 -0.02508 -0.06008
O23 -0.00125 0.00994 0.00510
O24 0.00808 -0.02914 0.01175
O25 -0.00284 0.00340 -0.00671
O26 -0.00098 -0.00445 -0.00139
O27 0.03735 -0.00049 -0.00856
O28 -0.00102 -0.00544 -0.00847
O29 0.00083 -0.00022 0.00640
O30 -0.00318 -0.00140 0.00935
O31 0.00044 0.00568 0.00399
O32 -0.00063 -0.00196 -0.00459
P1 -0.00227 -0.00064 0.01230
P2 -0.00147 0.00435 0.01374
P3 -0.00063 0.00023 0.01033
P4 -0.00019 0.00516 0.01320
P5 0.00208 -0.01742 -0.00522
P6 0.00303 0.01829 -0.00153
P7 0.17962 -0.16429 -0.39358
P8 0.00216 -0.00564 -0.01230
Ca1 0.00004 -0.00150 0.00336
Ca2 0.00027 -0.00031 0.00673
Ca3 -0.00138 0.00141 0.00898
Ca4 -0.00129 0.00977 -0.03721
Ca5 0.00428 -0.00032 -0.02369
Ca6 -0.00128 0.01163 0.00372
Sc1 -0.00065 0.00038 0.01244
Sc2 0.00223 -0.00274 0.00858
Sc3 0.00856 0.00943 -0.02392
Sc4 0.00977 -0.01609 0.01575

O20 moved by 0.01500 0.00000 0.00000; energy -43813.461165
O1 -0.00147 -0.00081 0.00145
O2 -0.00039 0.00059 0.00151
O3 -0.00056 0.00066 0.00155
O4 0.00014 -0.00001 0.00112
O5 -0.00043 0.00060 0.00019
O6 0.00016 0.00030 0.00142
O7 0.00031 -0.00048 0.00192
O8 -0.00027 -0.00060 0.00124
O9 0.00052 -0.00011 0.00116
O10 0.00462 0.00593 -0.00583
O11 -0.00041 -0.00001 0.00177
O12 0.00007 0.00003 0.00083
O13 0.00088 -0.00034 0.00130
O14 -0.00059 -0.00013 0.00115
O15 0.00142 -0.00010 -0.00169
O16 -0.00011 -0.00071 0.00040
O17 0.00001 -0.00124 0.00194
O18 -0.00151 0.00142 0.00171
O19 0.00115 -0.00178 -0.00143
O20 -0.28951 0.13848 -0.24606
O21 0.00103 0.00166 0.00157
O22 0.00001 -0.00509 -0.00473
O23 0.00332 -0.03231 0.01873
O24 0.00153 -0.00050 -0.00475
O25 -0.00050 0.00490 0.00134
O26 0.00040 0.00000 0.00049
O27 -0.00232 -0.00179 -0.00096
O28 -0.00195 -0.00316 -0.00121
O29 0.06330 0.00869 0.04651
O30 -0.00981 0.00453 -0.01595
O31 0.00048 0.00038 0.00193
O32 -0.00285 -0.00477 0.00730
P1 -0.00307 -0.00205 -0.00193
P2 0.00857 0.00256 -0.00145
P3 0.00018 0.00065 -0.00290
P4 -0.00011 0.00053 -0.00227
P5 0.00046 -0.00073 -0.00067
P6 -0.00064 0.00082 -0.00222
P7 0.00173 0.00276 0.00439
P8 0.20959 -0.10277 0.19851
Ca1 0.00851 -0.00624 -0.00837
Ca2 -0.00071 -0.00041 -0.00362
Ca3 0.00025 0.00013 -0.00065
Ca4 -0.00011 -0.00047 -0.00012
Ca5 0.00109 0.00108 -0.00277
Ca6 0.01269 -0.01754 0.00826
Sc1 0.00028 0.00072 -0.00377
Sc2 -0.00030 0.00019 -0.00260
Sc3 -0.00953 -0.00346 -0.00359
Sc4 0.00444 0.01001 0.00983

O20 moved by -0.01500 0.00000 0.00000; energy -43813.461175
O1 0.00160 0.00059 -0.00065
O2 -0.00011 -0.00067 -0.00078
O3 -0.00002 -0.00063 -0.00047
O4 0.00006 0.00044 -0.00102
O5 -0.00003 -0.00023 -0.00061
O6 0.00029 -0.00069 -0.00148
O7 -0.00018 0.00014 -0.00094
O8 -0.00014 -0.00015 -0.00053
O9 -0.00106 0.00007 -0.00204
O10 -0.00430 -0.00620 0.00657
O11 0.00035 0.00014 -0.00121
O12 0.00003 -0.00140 -0.00194
O13 -0.00031 0.00003 -0.00135
O14 -0.00018 -0.00017 -0.00077
O15 -0.00169 -0.00046 0.00257
O16 0.00010 0.00002 -0.00161
O17 0.00008 0.00127 -0.00264
O18 0.00193 -0.00140 -0.00233
O19 -0.00052 0.00189 0.00069
O20 0.28632 -0.13407 0.23333
O21 -0.00103 -0.00238 -0.00121
O22 -0.00037 0.00492 0.00417
O23 -0.00326 0.03242 -0.01848
O24 -0.00136 0.00028 0.00432
O25 0.00116 -0.00563 -0.00005
O26 0.00002 -0.00001 -0.00143
O27 0.00170 0.00196 0.00120
O28 0.00191 0.00329 0.00198
O29 -0.06177 -0.00819 -0.04538
O30 0.00993 -0.00431 0.01495
O31 -0.00083 -0.00120 -0.00171
O32 0.00282 0.00484 -0.00660
P1 0.00308 0.00370 -0.00036
P2 -0.00904 -0.00188 -0.00019
P3 0.00010 0.00040 0.00188
P4 0.00008 0.00112 0.00241
P5 0.00000 0.00115 0.00344
P6 0.00014 -0.00054 0.00364
P7 -0.00144 -0.00236 -0.00434
P8 -0.20624 0.09704 -0.18519
Ca1 -0.00852 0.00589 0.00666
Ca2 0.00146 0.00000 0.00149
Ca3 -0.00002 -0.00016 0.00261
Ca4 0.00009 -0.00004 0.00124
Ca5 -0.00150 -0.00073 0.00406
Ca6 -0.01421 0.01927 -0.00894
Sc1 -0.00013 -0.00038 0.00097
Sc2 0.00061 0.00025 0.00280
Sc3 0.00878 0.00296 0.00437
Sc4 -0.00438 -0.01019 -0.01111

O20 moved by 0.00082 0.01498 0.00000; energy -43813.461895
O1 0.00053 0.00411 -0.00423
O2 -0.00145 0.00227 0.00460
O3 0.00001 -0.00164 0.00159
O4 0.00014 0.00075 -0.00066
O5 -0.00021 0.00103 -0.00034
O6 0.00036 -0.00086 -0.00099
O7 -0.00003 0.00062 -0.00083
O8 -0.00012 -0.00031 0.00038
O9 -0.00034 0.00008 -0.00047
O10 0.00236 -0.00013 -0.01066
O11 -0.00025 -0.00034 -0.00031
O12 0.00003 -0.00096 -0.00131
O13 0.00014 -0.00023 -0.00029
O14 -0.00044 0.00018 -0.00046
O15 -0.00063 0.00145 0.00362
O16 -0.00003 -0.00010 -0.00132
O17 -0.00071 -0.00125 -0.00122
O18 -0.00025 -0.00026 0.00043
O19 -0.00112 0.00456 -0.00005
O20 0.12003 -0.19861 0.14525
O21 0.00046 -0.00350 0.00223
O22 -0.00184 0.00901 0.00207
O23 -0.03136 0.04121 -0.03238
O24 -0.00215 0.00728 0.00520
O25 0.00439 0.00717 0.00823
O26 0.00064 -0.00007 -0.00166
O27 0.00333 0.00579 -0.00063
O28 0.00265 0.01299 -0.00096
O29 0.01620 -0.01788 0.01582
O30 0.00102 -0.01724 -0.01349
O31 0.00008 -0.00061 0.00044
O32 0.00027 0.00359 -0.00959
P1 -0.00252 0.00119 -0.01103
P2 -0.00289 -0.00874 0.00770
P3 0.00054 0.00076 -0.00037
P4 0.00007 0.00036 0.00176
P5 0.00059 -0.00032 0.00093
P6 -0.00086 0.00017 0.00257
P7 -0.00110 -0.01291 -0.00134
P8 -0.07811 0.14916 -0.10906
Ca1 -0.00310 0.01678 0.00824
Ca2 0.00061 0.00293 0.00262
Ca3 0.00009 -0.00024 0.00199
Ca4 0.00011 -0.00113 0.00079
Ca5 -0.00136 -0.00253 0.00761
Ca6 -0.01914 0.01987 -0.00311
Sc1 0.00161 -0.00341 -0.00049
Sc2 0.00026 0.00092 0.00086
Sc3 -0.00339 0.00610 -0.00676
Sc4 -0.00313 -0.02706 -0.01096

O20 moved by -0.00082 -0.01498 0.00000; energy -43813.461901
O1 -0.00040 -0.00435 0.00502
O2 0.00096 -0.00236 -0.00391
O3 -0.00059 0.00166 -0.00055
O4 0.00006 -0.00032 0.00074
O5 -0.00024 -0.00069 -0.00008
O6 0.00009 0.00047 0.00091
O7 0.00015 -0.00096 0.00179
O8 -0.00030 -0.00043 0.00031
O9 -0.00021 -0.00012 -0.00045
O10 -0.00197 -0.00027 0.01146
O11 0.00020 0.00047 0.00084
O12 0.00007 -0.00042 0.00018
O13 0.00041 -0.00008 0.00022
O14 -0.00032 -0.00048 0.00083
O15 0.00036 -0.00200 -0.00276
O16 0.00002 -0.00058 0.00010
O17 0.00081 0.00133 0.00048
O18 0.00072 0.00023 -0.00111
O19 0.00175 -0.00446 -0.00066
O20 -0.12068 0.19684 -0.14653
O21 -0.00045 0.00282 -0.00185
O22 0.00150 -0.00924 -0.00262
O23 0.03272 -0.04169 0.03323
O24 0.00222 -0.00757 -0.00552
O25 -0.00386 -0.00803 -0.00707
O26 -0.00024 0.00007 0.00072
O27 -0.00396 -0.00564 0.00090
O28 -0.00264 -0.01271 0.00161
O29 -0.01612 0.01791 -0.01663
O30 -0.00096 0.01762 0.01284
O31 -0.00045 -0.00024 -0.00027
O32 -0.00037 -0.00353 0.01022
P1 0.00257 0.00037 0.00881
P2 0.00240 0.00951 -0.00918
P3 -0.00027 0.00029 -0.00061
P4 -0.00011 0.00130 -0.00159
P5 -0.00015 0.00079 0.00188
P6 0.00037 0.00008 -0.00110
P7 0.00140 0.01338 0.00133
P8 0.07904 -0.14740 0.11213
Ca1 0.00331 -0.01712 -0.01030
Ca2 0.00014 -0.00334 -0.00474
Ca3 0.00014 0.00020 -0.00001
Ca4 -0.00012 0.00063 0.00033
Ca5 0.00097 0.00287 -0.00638
Ca6 0.01739 -0.01850 0.00239
Sc1 -0.00146 0.00375 -0.00227
Sc2 0.00006 -0.00048 -0.00062
Sc3 0.00283 -0.00652 0.00782
Sc4 0.00320 0.02692 0.00967

O20 moved by 0.00010 0.00109 0.01496; energy -43813.459679
O1 -0.00020 -0.00580 0.00548
O2 -0.00178 0.00286 0.00388
O3 -0.00114 0.00078 0.01205
O4 0.00034 -0.00062 0.00482
O5 -0.00066 0.00119 0.00199
O6 -0.00018 0.00273 0.00671
O7 0.00109 -0.00160 0.00602
O8 -0.00056 -0.00023 0.00479
O9 0.00283 -0.00071 0.00611
O10 -0.00761 -0.01236 0.00799
O11 -0.00262 -0.00027 0.00753
O12 0.00011 0.00201 0.00534
O13 0.00322 -0.00044 0.00728
O14 -0.00136 0.00000 0.00428
O15 0.00106 0.00463 -0.00517
O16 -0.00089 -0.00187 0.00382
O17 0.00003 -0.00399 0.00817
O18 -0.00374 0.00497 0.00622
O19 0.00116 -0.00023 -0.00306
O20 -0.24143 0.15277 -0.50136
O21 0.00044 0.00571 0.00234
O22 -0.00392 -0.00057 -0.01027
O23 0.00785 -0.01956 -0.01690
O24 -0.00083 0.01121 -0.00510
O25 0.00020 0.01042 -0.00356
O26 0.00013 -0.00129 0.00558
O27 0.00073 0.00017 -0.00677
O28 -0.00120 -0.00899 -0.00762
O29 0.03642 0.00100 0.00750
O30 0.00624 -0.02341 0.06274
O31 0.00001 0.00181 0.00614
O32 0.00035 -0.01339 0.01010
P1 -0.00152 -0.00948 -0.00070
P2 0.00297 0.01951 -0.00007
P3 0.00219 -0.00191 -0.01490
P4 -0.00027 -0.00031 -0.00969
P5 0.00014 -0.00343 -0.00910
P6 0.00086 0.00233 -0.01346
P7 0.00244 -0.00728 0.01314
P8 0.19216 -0.11589 0.38484
Ca1 -0.00526 0.00794 0.02466
Ca2 -0.00020 0.00058 -0.00994
Ca3 0.00051 0.00036 -0.00725
Ca4 -0.00014 -0.00080 -0.00355
Ca5 -0.00224 0.01064 -0.00177
Ca6 -0.00147 0.00156 0.02426
Sc1 0.00040 0.00093 -0.01095
Sc2 -0.00201 0.00004 -0.01260
Sc3 0.01131 -0.01681 -0.01377
Sc4 0.00600 0.00509 0.02377

O20 moved by -0.00010 -0.00109 -0.01496; energy -43813.459769
O1 0.00032 0.00554 -0.00461
O2 0.00128 -0.00296 -0.00312
O3 0.00055 -0.00071 -0.01108
O4 -0.00014 0.00104 -0.00471
O5 0.00019 -0.00083 -0.00243
O6 0.00063 -0.00312 -0.00678
O7 -0.00096 0.00126 -0.00503
O8 0.00014 -0.00054 -0.00409
O9 -0.00339 0.00068 -0.00702
O10 0.00818 0.01225 -0.00711
O11 0.00258 0.00040 -0.00699
O12 -0.00001 -0.00338 -0.00646
O13 -0.00266 0.00012 -0.00736
O14 0.00059 -0.00030 -0.00389
O15 -0.00133 -0.00528 0.00612
O16 0.00087 0.00116 -0.00504
O17 0.00005 0.00404 -0.00888
O18 0.00418 -0.00493 -0.00688
O19 -0.00050 0.00030 0.00223
O20 0.22067 -0.13695 0.48108
O21 -0.00043 -0.00648 -0.00194
O22 0.00356 0.00030 0.00964
O23 -0.00763 0.02036 0.01651
O24 0.00096 -0.01145 0.00457
O25 0.00043 -0.01125 0.00498
O26 0.00027 0.00125 -0.00648
O27 -0.00135 -0.00002 0.00697
O28 0.00115 0.00910 0.00850
O29 -0.03549 -0.00081 -0.00831
O30 -0.00608 0.02271 -0.06078
O31 -0.00037 -0.00261 -0.00595
O32 -0.00051 0.01367 -0.00948
P1 0.00152 0.01123 -0.00169
P2 -0.00342 -0.01888 -0.00172
P3 -0.00195 0.00300 0.01396
P4 0.00023 0.00197 0.00982
P5 0.00030 0.00384 0.01191
P6 -0.00131 -0.00204 0.01486
P7 -0.00212 0.00778 -0.01296
P8 -0.17337 0.10222 -0.36176
Ca1 0.00622 -0.00975 -0.02923
Ca2 0.00096 -0.00106 0.00778
Ca3 -0.00028 -0.00038 0.00921
Ca4 0.00012 0.00030 0.00471
Ca5 0.00176 -0.01011 0.00314
Ca6 0.00115 -0.00132 -0.02481
Sc1 -0.00025 -0.00055 0.00812
Sc2 0.00234 0.00037 0.01283
Sc3 -0.01167 0.01605 0.01490
Sc4 -0.00600 -0.00521 -0.02523

O21 moved by 0.01500 0.00000 0.00000; energy -43813.462489
O1 0.00166 -0.00112 0.00236
O2 -0.00874 -0.02485 -0.00641
O3 0.01388 0.00252 -0.00565
O4 0.00010 0.00019 -0.00035
O5 -0.00022 0.00016 -0.00027
O6 0.00021 -0.00016 -0.00005
O7 -0.00045 -0.00164 0.00005
O8 0.00157 0.00028 0.00145
O9 -0.00029 -0.00007 -0.00049
O10 0.00527 -0.01025 -0.00169
O11 0.00161 -0.00058 0.00035
O12 0.00002 -0.00101 -0.00095
O13 0.00041 -0.00043 0.00004
O14 -0.00014 -0.00023 -0.00015
O15 0.02010 0.05289 -0.03253
O16 -0.00001 -0.00031 -0.00069
O17 0.00004 0.00007 -0.00043
O18 0.00027 -0.00002 -0.00041
O19 0.00040 -0.00003 -0.00061
O20 0.00132 0.00052 0.00078
O21 -0.11205 0.02958 -0.00649
O22 -0.00049 -0.00063 -0.00090
O23 0.00094 -0.00019 -0.00073
O24 0.00000 -0.00007 -0.00036
O25 0.01296 -0.03693 0.03570
O26 0.00021 0.00001 -0.00052
O27 0.00056 -0.00007 -0.00033
O28 0.00293 -0.00080 -0.00028
O29 0.00043 0.00011 -0.00040
O30 0.00025 -0.00006 -0.00021
O31 -0.00018 -0.00043 0.00004
O32 0.00289 0.00345 0.00105
P1 0.09260 -0.02188 0.00737
P2 -0.00672 0.00214 -0.00354
P3 -0.00319 0.00361 -0.00063
P4 0.00013 0.00104 0.00075
P5 0.00019 0.00026 0.00153
P6 -0.00024 0.00006 0.00082
P7 0.00054 0.00058 -0.00016
P8 -0.00171 0.00053 0.00015
Ca1 -0.01265 -0.00131 0.00323
Ca2 0.00506 0.00106 -0.00199
Ca3 0.00003 -0.00027 0.00099
Ca4 0.00001 -0.00025 0.00075
Ca5 -0.00027 0.00021 0.00072
Ca6 0.00099 -0.00045 0.00010
Sc1 -0.00550 0.00217 0.00203
Sc2 0.00040 0.00042 -0.00006
Sc3 -0.00023 -0.00040 0.00065
Sc4 -0.01492 0.00257 0.00634

O21 moved by -0.01500 0.00000 0.00000; energy -43813.462484
O1 -0.00156 0.00097 -0.00159
O2 0.00782 0.02509 0.00720
O3 -0.01438 -0.00234 0.00638
O4 0.00010 0.00023 0.00049
O5 -0.00025 0.00021 -0.00015
O6 0.00024 -0.00022 0.00000
O7 0.00059 0.00133 0.00096
O8 -0.00200 -0.00112 -0.00074
O9 -0.00025 0.00003 -0.00039
O10 -0.00485 0.01015 0.00258
O11 -0.00162 0.00070 0.00019
O12 0.00008 -0.00033 -0.00014
O13 0.00015 0.00009 -0.00012
O14 -0.00064 -0.00006 0.00057
O15 -0.02032 -0.05411 0.03370
O16 -0.00001 -0.00040 -0.00051
O17 0.00005 -0.00004 -0.00025
O18 0.00016 0.00005 -0.00022
O19 0.00025 0.00012 -0.00016
O20 -0.00074 -0.00028 -0.00002
O21 0.11291 -0.03313 0.00655
O22 0.00011 0.00039 0.00026
O23 -0.00062 0.00064 0.00074
O24 0.00012 -0.00015 -0.00010
O25 -0.01270 0.03596 -0.03410
O26 0.00020 -0.00003 -0.00039
O27 -0.00118 0.00022 0.00053
O28 -0.00297 0.00098 0.00104
O29 0.00001 0.00009 -0.00005
O30 -0.00013 0.00017 -0.00015
O31 -0.00018 -0.00038 0.00018
O32 -0.00298 -0.00331 -0.00028
P1 -0.09315 0.02648 -0.01047
P2 0.00629 -0.00163 0.00198
P3 0.00339 -0.00242 -0.00024
P4 -0.00016 0.00059 -0.00066
P5 0.00026 0.00016 0.00123
P6 -0.00024 0.00023 0.00055
P7 -0.00022 -0.00015 0.00031
P8 0.00067 -0.00041 0.00032
Ca1 0.01303 0.00109 -0.00431
Ca2 -0.00431 -0.00163 -0.00008
Ca3 0.00020 0.00026 0.00094
Ca4 -0.00002 -0.00026 0.00036
Ca5 -0.00015 0.00024 0.00054
Ca6 -0.00141 0.00073 -0.00054
Sc1 0.00579 -0.00189 -0.00502
Sc2 -0.00009 -0.00001 0.00026
Sc3 -0.00031 -0.00024 0.00027
Sc4 0.01500 -0.00265 -0.00747

O21 moved by 0.00082 0.01498 0.00000; energy -43813.458619
O1 -0.00184 0.01448 -0.00506
O2 -0.02895 0.05963 0.02465
O3 0.00575 -0.00434 -0.01259
O4 0.00094 0.00241 0.00127
O5 -0.00036 0.00113 -0.00120
O6 0.00014 -0.00201 -0.00188
O7 0.00434 0.01065 -0.00197
O8 -0.00124 -0.01068 0.00298
O9 -0.00133 0.00094 -0.00245
O10 -0.01383 0.02749 0.00821
O11 0.00034 -0.00280 -0.00830
O12 -0.00019 0.00162 -0.00067
O13 -0.00064 -0.00287 -0.00380
O14 -0.00288 0.00167 0.00172
O15 0.03386 0.04293 -0.03411
O16 -0.00009 -0.00091 -0.00134
O17 -0.00013 -0.00018 -0.00149
O18 0.00062 0.00009 -0.00138
O19 0.00115 0.00020 -0.00303
O20 0.00236 -0.00315 0.00662
O21 0.02334 -0.62261 0.17785
O22 -0.00324 0.00478 -0.00409
O23 0.00051 -0.00733 -0.00369
O24 0.00008 0.00375 -0.00135
O25 -0.02427 0.01778 -0.02900
O26 0.00045 -0.00054 -0.00133
O27 0.00223 0.00223 -0.00518
O28 0.00072 0.01767 0.00865
O29 0.00032 -0.00152 0.00180
O30 0.00072 -0.00185 0.00033
O31 0.00008 0.00002 -0.00125
O32 0.00912 0.01717 0.00481
P1 -0.01502 0.43366 -0.11697
P2 -0.00152 -0.02829 -0.00208
P3 0.00002 0.01905 0.01175
P4 0.00160 -0.00417 0.00161
P5 0.00052 -0.00102 0.00396
P6 -0.00042 0.00164 0.00312
P7 -0.00108 -0.00438 0.00575
P8 -0.00318 0.01033 -0.00366
Ca1 0.00141 0.02873 -0.01080
Ca2 -0.00287 0.01544 -0.01021
Ca3 0.00021 0.00162 0.00105
Ca4 -0.00003 -0.00101 0.00217
Ca5 -0.00014 0.00136 0.00322
Ca6 -0.00108 -0.00833 -0.00966
Sc1 0.01410 -0.01452 -0.02199
Sc2 0.00005 -0.00137 0.00664
Sc3 -0.00107 -0.00109 0.00116
Sc4 0.00045 -0.01352 0.02122

O21 moved by -0.00082 -0.01498 0.00000; energy -43813.458397
O1 0.00198 -0.01478 0.00595
O2 0.02920 -0.06150 -0.02448
O3 -0.00634 0.00424 0.01379
O4 -0.00074 -0.00196 -0.00122
O5 -0.00010 -0.00077 0.00077
O6 0.00031 0.00164 0.00182
O7 -0.00418 -0.01094 0.00288
O8 0.00087 0.01004 -0.00224
O9 0.00079 -0.00098 0.00156
O10 0.01395 -0.02750 -0.00710
O11 -0.00043 0.00288 0.00891
O12 0.00029 -0.00303 -0.00048
O13 0.00122 0.00256 0.00380
O14 0.00214 -0.00197 -0.00137
O15 -0.03511 -0.04437 0.03589
O16 0.00008 0.00022 0.00013
O17 0.00023 0.00023 0.00079
O18 -0.00018 -0.00007 0.00074
O19 -0.00051 -0.00011 0.00226
O20 -0.00179 0.00335 -0.00608
O21 -0.02740 0.66855 -0.19336
O22 0.00289 -0.00504 0.00347
O23 -0.00019 0.00788 0.00370
O24 0.00005 -0.00400 0.00089
O25 0.02505 -0.01836 0.03069
O26 -0.00005 0.00052 0.00042
O27 -0.00287 -0.00208 0.00542
O28 -0.00077 -0.01749 -0.00782
O29 0.00009 0.00172 -0.00230
O30 -0.00060 0.00198 -0.00075
O31 -0.00044 -0.00084 0.00145
O32 -0.00908 -0.01700 -0.00394
P1 0.01950 -0.47911 0.13107
P2 0.00101 0.02913 0.00037
P3 0.00027 -0.01805 -0.01298
P4 -0.00162 0.00583 -0.00137
P5 -0.00007 0.00145 -0.00118
P6 -0.00006 -0.00138 -0.00172
P7 0.00141 0.00484 -0.00563
P8 0.00222 -0.01032 0.00431
Ca1 -0.00132 -0.02901 0.00923
Ca2 0.00350 -0.01352 0.00640
Ca3 0.00002 -0.00169 0.00090
Ca4 0.00002 0.00051 -0.00102
Ca5 -0.00029 -0.00093 -0.00194
Ca6 0.00065 0.00870 0.00920
Sc1 -0.01410 0.01484 0.01934
Sc2 0.00027 0.00185 -0.00647
Sc3 0.00052 0.00048 -0.00020
Sc4 -0.00034 0.01338 -0.02252

O21 moved by 0.00010 0.00109 0.01496; energy -43813.462253
O1 -0.00045 0.00291 -0.00813
O2 -0.01045 0.03435 -0.01182
O3 -0.00710 -0.00420 0.00502
O4 0.00013 0.00037 0.00166
O5 -0.00020 -0.00055 0.00202
O6 0.00005 0.00212 0.00417
O7 -0.00062 -0.00215 0.00231
O8 0.00151 0.00309 0.00251
O9 0.00193 -0.00127 0.00407
O10 -0.00295 0.00654 -0.00664
O11 -0.00041 -0.00155 0.00883
O12 0.00007 -0.00044 0.00214
O13 0.00228 -0.00021 0.00439
O14 -0.00064 0.00035 0.00110
O15 -0.01206 -0.02742 -0.01018
O16 -0.00025 -0.00003 0.00222
O17 0.00039 -0.00120 0.00394
O18 -0.00160 0.00112 0.00337
O19 -0.00061 0.00031 0.00365
O20 0.00184 0.00184 0.00277
O21 -0.00527 0.13804 -0.15390
O22 0.00217 -0.00275 0.00315
O23 -0.00002 0.00256 0.00404
O24 -0.00008 -0.00197 0.00241
O25 0.03200 -0.04887 0.02261
O26 0.00017 0.00031 0.00258
O27 -0.00176 -0.00126 0.00416
O28 -0.00060 -0.00610 -0.00492
O29 0.00178 0.00165 0.00306
O30 -0.00163 0.00094 0.00353
O31 -0.00040 -0.00049 0.00361
O32 -0.00147 0.00060 -0.00657
P1 0.00544 -0.08431 0.12497
P2 0.00045 0.00103 0.01332
P3 -0.00270 -0.00278 -0.01169
P4 -0.00066 0.00050 -0.00326
P5 0.00009 0.00071 -0.00536
P6 -0.00018 -0.00061 -0.00668
P7 0.00124 0.00222 -0.00691
P8 -0.00014 -0.00355 -0.00685
Ca1 0.00002 -0.00606 0.02345
Ca2 0.00192 -0.00590 0.01631
Ca3 0.00034 -0.00102 -0.00371
Ca4 -0.00002 0.00018 -0.00367
Ca5 -0.00027 0.00003 -0.00458
Ca6 -0.00034 -0.00278 0.00059
Sc1 0.00460 -0.00557 0.00010
Sc2 -0.00051 0.00179 -0.00972
Sc3 0.00104 -0.00073 -0.00662
Sc4 -0.00607 0.01017 -0.01084

O21 moved by -0.00010 -0.00109 -0.01496; energy -43813.462238
O1 0.00056 -0.00310 0.00896
O2 0.00990 -0.03433 0.01280
O3 0.00662 0.00432 -0.00397
O4 0.00008 0.00005 -0.00152
O5 -0.00026 0.00091 -0.00245
O6 0.00041 -0.00252 -0.00423
O7 0.00077 0.00187 -0.00130
O8 -0.00197 -0.00393 -0.00179
O9 -0.00247 0.00124 -0.00496
O10 0.00328 -0.00677 0.00752
O11 0.00031 0.00170 -0.00840
O12 0.00002 -0.00090 -0.00324
O13 -0.00172 -0.00012 -0.00445
O14 -0.00015 -0.00064 -0.00069
O15 0.01176 0.02683 0.01059
O16 0.00023 -0.00067 -0.00343
O17 -0.00029 0.00124 -0.00463
O18 0.00204 -0.00110 -0.00401
O19 0.00126 -0.00022 -0.00443
O20 -0.00124 -0.00162 -0.00213
O21 0.00460 -0.13896 0.15620
O22 -0.00254 0.00250 -0.00380
O23 0.00034 -0.00209 -0.00404
O24 0.00021 0.00174 -0.00289
O25 -0.03069 0.04721 -0.02099
O26 0.00024 -0.00034 -0.00350
O27 0.00114 0.00141 -0.00398
O28 0.00057 0.00625 0.00568
O29 -0.00135 -0.00144 -0.00353
O30 0.00175 -0.00083 -0.00392
O31 0.00005 -0.00033 -0.00341
O32 0.00140 -0.00054 0.00737
P1 -0.00553 0.08623 -0.12905
P2 -0.00089 -0.00042 -0.01493
P3 0.00302 0.00391 0.01072
P4 0.00063 0.00113 0.00336
P5 0.00036 -0.00030 0.00815
P6 -0.00030 0.00090 0.00808
P7 -0.00093 -0.00178 0.00707
P8 -0.00084 0.00364 0.00740
Ca1 0.00022 0.00579 -0.02515
Ca2 -0.00123 0.00595 -0.01856
Ca3 -0.00010 0.00101 0.00566
Ca4 0.00000 -0.00069 0.00480
Ca5 -0.00016 0.00042 0.00586
Ca6 -0.00009 0.00304 -0.00102
Sc1 -0.00433 0.00586 -0.00312
Sc2 0.00081 -0.00138 0.00998
Sc3 -0.00159 0.00010 0.00757
Sc4 0.00607 -0.01025 0.00973

O22 moved by 0.01500 0.00000 0.00000; energy -43813.461007
O1 -0.00031 0.00012 0.00281
O2 -0.00213 0.00142 0.00431
O3 -0.00070 0.00032 0.00286
O4 0.00028 0.00008 0.00205
O5 -0.00002 -0.00021 0.00174
O6 0.00006 0.00067 0.00193
O7 0.00057 -0.00022 0.00266
O8 -0.00035 -0.00122 0.00228
O9 0.00118 -0.00068 0.00216
O10 -0.00121 0.00097 0.00020
O11 -0.00085 -0.00029 0.00278
O12 0.00003 0.00059 0.00210
O13 0.00141 -0.00063 0.00244
O14 -0.00097 0.00006 0.00203
O15 -0.00185 -0.00457 0.00665
O16 0.00000 -0.00005 0.00120
O17 0.00003 -0.00140 0.00157
O18 -0.00055 -0.00013 0.00137
O19 -0.00907 -0.00010 -0.00593
O20 0.00046 -0.00153 -0.00329
O21 -0.00029 -0.00336 0.00274
O22 -0.30972 0.05639 -0.27150
O23 0.00192 -0.00959 -0.00821
O24 0.00270 -0.03248 0.03608
O25 0.01324 -0.00390 0.00773
O26 0.00007 0.00030 0.00117
O27 0.07571 0.02361 0.02920
O28 0.01901 0.00927 0.01168
O29 -0.00305 -0.00220 -0.00438
O30 0.00304 -0.00233 -0.00440
O31 -0.00018 -0.00109 0.00302
O32 0.00158 0.00272 0.00150
P1 0.00374 0.00156 -0.00809
P2 0.00225 -0.00648 -0.00821
P3 0.00033 0.00124 -0.00489
P4 -0.00001 -0.00019 -0.00406
P5 -0.00119 0.00091 -0.00330
P6 -0.00038 -0.00036 -0.00271
P7 0.17508 -0.01997 0.17208
P8 -0.00210 0.00708 0.00819
Ca1 -0.00008 0.00233 -0.00066
Ca2 0.00036 0.00008 -0.00341
Ca3 0.00034 0.00011 -0.00209
Ca4 0.00025 -0.00084 -0.00295
Ca5 -0.00254 -0.00366 -0.00071
Ca6 0.00658 -0.00247 0.00818
Sc1 0.00062 -0.00030 -0.00678
Sc2 -0.00057 0.00054 -0.00474
Sc3 0.00497 0.01097 -0.00156
Sc4 0.02231 -0.02108 0.02712

O22 moved by -0.01500 0.00000 0.00000; energy -43813.461019
O1 0.00043 -0.00039 -0.00203
O2 0.00167 -0.00155 -0.00370
O3 0.00013 -0.00028 -0.00184
O4 -0.00008 0.00034 -0.00199
O5 -0.00046 0.00060 -0.00219
O6 0.00040 -0.00107 -0.00202
O7 -0.00046 -0.00013 -0.00172
O8 -0.00006 0.00049 -0.00161
O9 -0.00174 0.00066 -0.00309
O10 0.00163 -0.00130 0.00071
O11 0.00081 0.00043 -0.00227
O12 0.00007 -0.00198 -0.00327
O13 -0.00087 0.00032 -0.00254
O14 0.00021 -0.00037 -0.00167
O15 0.00170 0.00408 -0.00594
O16 -0.00001 -0.00068 -0.00246
O17 0.00007 0.00143 -0.00227
O18 0.00099 0.00018 -0.00202
O19 0.00948 0.00000 0.00446
O20 0.00008 0.00183 0.00397
O21 0.00030 0.00276 -0.00243
O22 0.30800 -0.05899 0.25961
O23 -0.00153 0.01032 0.00839
O24 -0.00305 0.03209 -0.03631
O25 -0.01298 0.00335 -0.00673
O26 0.00033 -0.00033 -0.00210
O27 -0.07525 -0.02277 -0.02750
O28 -0.01934 -0.00955 -0.01139
O29 0.00354 0.00249 0.00394
O30 -0.00296 0.00252 0.00407
O31 -0.00017 0.00029 -0.00285
O32 -0.00173 -0.00275 -0.00072
P1 -0.00374 0.00004 0.00601
P2 -0.00272 0.00738 0.00677
P3 -0.00007 -0.00020 0.00396
P4 -0.00003 0.00188 0.00427
P5 0.00164 -0.00053 0.00614
P6 -0.00008 0.00069 0.00415
P7 -0.16986 0.02002 -0.15933
P8 0.00113 -0.00724 -0.00775
Ca1 0.00024 -0.00285 -0.00100
Ca2 0.00038 -0.00052 0.00129
Ca3 -0.00011 -0.00013 0.00410
Ca4 -0.00026 0.00029 0.00420
Ca5 0.00205 0.00417 0.00190
Ca6 -0.00703 0.00274 -0.00877
Sc1 -0.00049 0.00068 0.00409
Sc2 0.00090 -0.00012 0.00503
Sc3 -0.00556 -0.01176 0.00251
Sc4 -0.02556 0.02346 -0.03007

O22 moved by 0.00082 0.01498 0.00000; energy -43813.462206
O1 -0.00035 -0.00284 0.00327
O2 0.00148 -0.00244 -0.00428
O3 -0.00026 0.00082 0.00028
O4 0.00002 -0.00008 -0.00014
O5 -0.00016 -0.00301 -0.00017
O6 0.00019 0.00057 -0.00017
O7 -0.00005 -0.00071 0.00061
O8 -0.00023 0.00027 -0.00039
O9 -0.00097 -0.00063 -0.00201
O10 0.00282 0.00111 0.00429
O11 0.00030 0.00050 -0.00025
O12 0.00010 -0.00128 -0.00060
O13 -0.00007 0.00025 -0.00064
O14 -0.00015 -0.00047 0.00004
O15 0.00039 0.00280 -0.00817
O16 0.00022 0.00075 -0.00012
O17 0.00099 0.00402 -0.00215
O18 0.00155 -0.00127 -0.00376
O19 0.00335 -0.01398 0.02476
O20 -0.00467 0.00940 -0.00094
O21 -0.00052 0.00442 -0.00266
O22 0.04147 -0.15175 0.01726
O23 -0.00534 0.02248 0.00515
O24 -0.02967 0.02748 -0.05361
O25 -0.00382 0.00644 -0.01089
O26 -0.00039 0.00080 -0.00007
O27 0.02032 -0.01348 0.01638
O28 0.00194 -0.00846 0.00486
O29 0.00548 0.00894 -0.00073
O30 -0.00257 0.00710 0.00188
O31 -0.00053 -0.00093 -0.00322
O32 -0.00184 0.00047 0.00424
P1 0.00005 -0.00098 0.01164
P2 0.00107 0.00306 -0.00546
P3 0.00015 -0.00064 0.00050
P4 -0.00003 0.00148 0.00027
P5 0.00058 0.00448 0.00642
P6 0.00036 -0.00228 0.00177
P7 -0.00029 0.09904 -0.00187
P8 -0.00083 -0.02242 -0.00236
Ca1 -0.00020 -0.00691 -0.00061
Ca2 0.00023 -0.00207 -0.00248
Ca3 0.00012 -0.00022 0.00116
Ca4 -0.00054 0.00317 -0.00042
Ca5 0.00084 -0.00423 -0.00545
Ca6 -0.00291 0.01916 -0.00187
Sc1 -0.00136 0.00296 0.00003
Sc2 0.00021 -0.00027 0.00191
Sc3 -0.00550 -0.01625 0.00922
Sc4 -0.02099 0.02564 -0.00045

O22 moved by -0.00082 -0.01498 0.00000; energy -43813.462196
O1 0.00047 0.00262 -0.00247
O2 -0.00196 0.00233 0.00496
O3 -0.00032 -0.00079 0.00074
O4 0.00017 0.00050 0.00021
O5 -0.00031 0.00343 -0.00029
O6 0.00026 -0.00097 0.00009
O7 0.00016 0.00037 0.00035
O8 -0.00018 -0.00101 0.00107
O9 0.00041 0.00061 0.00110
O10 -0.00250 -0.00138 -0.00346
O11 -0.00035 -0.00037 0.00077
O12 0.00000 -0.00010 -0.00056
O13 0.00062 -0.00056 0.00055
O14 -0.00060 0.00016 0.00032
O15 -0.00067 -0.00336 0.00897
O16 -0.00024 -0.00149 -0.00114
O17 -0.00090 -0.00402 0.00148
O18 -0.00113 0.00134 0.00314
O19 -0.00286 0.01388 -0.02578
O20 0.00531 -0.00921 0.00163
O21 0.00053 -0.00511 0.00302
O22 -0.04011 0.15432 -0.01387
O23 0.00551 -0.02174 -0.00499
O24 0.03041 -0.02800 0.05403
O25 0.00443 -0.00712 0.01209
O26 0.00080 -0.00085 -0.00087
O27 -0.02108 0.01328 -0.01619
O28 -0.00202 0.00865 -0.00404
O29 -0.00504 -0.00874 0.00037
O30 0.00264 -0.00697 -0.00216
O31 0.00019 0.00013 0.00343
O32 0.00179 -0.00041 -0.00351
P1 -0.00003 0.00262 -0.01385
P2 -0.00152 -0.00247 0.00385
P3 0.00011 0.00170 -0.00145
P4 0.00000 0.00019 -0.00007
P5 -0.00012 -0.00414 -0.00362
P6 -0.00084 0.00263 -0.00036
P7 -0.00102 -0.09858 -0.00098
P8 -0.00014 0.02247 0.00276
Ca1 0.00035 0.00650 -0.00101
Ca2 0.00052 0.00164 0.00037
Ca3 0.00011 0.00019 0.00084
Ca4 0.00052 -0.00374 0.00167
Ca5 -0.00127 0.00483 0.00673
Ca6 0.00302 -0.02127 0.00044
Sc1 0.00151 -0.00260 -0.00277
Sc2 0.00012 0.00069 -0.00165
Sc3 0.00494 0.01555 -0.00837
Sc4 0.02029 -0.02566 -0.00154

O22 moved by 0.00010 0.00109 0.01496; energy -43813.459572
O1 -0.00007 -0.00188 0.00809
O2 -0.00342 0.00205 0.00756
O3 -0.00129 0.00131 0.00650
O4 0.00056 -0.00023 0.00515
O5 0.00079 -0.00317 0.00383
O6 0.00000 0.00272 0.00464
O7 0.00138 -0.00057 0.00635
O8 -0.00061 -0.00209 0.00487
O9 0.00247 -0.00244 0.00533
O10 -0.00012 0.00361 0.00311
O11 -0.00195 -0.00060 0.00633
O12 0.00014 0.00211 0.00687
O13 0.00294 -0.00111 0.00591
O14 -0.00178 0.00025 0.00489
O15 0.00149 -0.00975 0.00919
O16 -0.00060 0.00316 0.00531
O17 0.00035 0.00094 0.00163
O18 -0.00006 -0.00243 0.00174
O19 0.01602 0.01068 0.06032
O20 -0.00450 0.00336 -0.00991
O21 -0.00060 -0.00375 0.00376
O22 -0.27460 0.02002 -0.50718
O23 -0.00059 -0.00317 -0.01208
O24 0.02348 -0.03996 0.01992
O25 0.00189 -0.00767 0.00758
O26 0.00038 0.00173 0.00320
O27 0.03133 0.00851 -0.01305
O28 0.00911 0.00856 0.01300
O29 -0.00278 -0.00101 -0.01025
O30 0.00446 -0.00201 -0.00844
O31 -0.00080 -0.00269 0.00392
O32 0.00074 0.00430 0.00494
P1 0.00537 0.00591 -0.01358
P2 0.00185 -0.00920 -0.01757
P3 0.00074 0.00157 -0.01121
P4 -0.00003 -0.00164 -0.01081
P5 -0.00114 0.00540 -0.00691
P6 -0.00088 -0.00527 -0.00642
P7 0.17951 -0.00453 0.39014
P8 -0.00043 0.00234 0.01753
Ca1 -0.00022 0.00180 -0.00039
Ca2 0.00032 -0.00085 -0.00825
Ca3 0.00086 -0.00003 -0.00677
Ca4 -0.00006 0.00390 -0.01309
Ca5 0.00339 -0.01059 -0.00011
Ca6 0.00131 0.00143 0.02070
Sc1 0.00076 0.00057 -0.01450
Sc2 -0.00189 0.00113 -0.01090
Sc3 0.00492 0.01462 0.00247
Sc4 0.00189 0.00466 0.03661

O22 moved by -0.00010 -0.00109 -0.01496; energy -43813.459741
O1 0.00019 0.00162 -0.00722
O2 0.00292 -0.00212 -0.00679
O3 0.00070 -0.00127 -0.00541
O4 -0.00036 0.00065 -0.00502
O5 -0.00124 0.00350 -0.00425
O6 0.00045 -0.00308 -0.00467
O7 -0.00124 0.00022 -0.00533
O8 0.00019 0.00134 -0.00414
O9 -0.00301 0.00239 -0.00621
O10 0.00049 -0.00391 -0.00220
O11 0.00188 0.00072 -0.00575
O12 -0.00004 -0.00347 -0.00795
O13 -0.00237 0.00079 -0.00594
O14 0.00100 -0.00055 -0.00448
O15 -0.00181 0.00931 -0.00844
O16 0.00057 -0.00382 -0.00648
O17 -0.00026 -0.00086 -0.00234
O18 0.00050 0.00243 -0.00240
O19 -0.01497 -0.01000 -0.05872
O20 0.00510 -0.00315 0.01053
O21 0.00063 0.00305 -0.00334
O22 0.25092 -0.01805 0.47469
O23 0.00096 0.00354 0.01205
O24 -0.02280 0.03901 -0.02033
O25 -0.00120 0.00690 -0.00623
O26 0.00003 -0.00173 -0.00410
O27 -0.03157 -0.00839 0.01282
O28 -0.00935 -0.00851 -0.01226
O29 0.00319 0.00123 0.00973
O30 -0.00430 0.00211 0.00799
O31 0.00044 0.00186 -0.00373
O32 -0.00083 -0.00428 -0.00413
P1 -0.00541 -0.00432 0.01119
P2 -0.00229 0.00992 0.01594
P3 -0.00047 -0.00052 0.01015
P4 0.00000 0.00329 0.01088
P5 0.00159 -0.00492 0.00969
P6 0.00040 0.00548 0.00780
P7 -0.15685 0.00314 -0.36001
P8 -0.00060 -0.00220 -0.01690
Ca1 0.00038 -0.00222 -0.00131
Ca2 0.00043 0.00042 0.00606
Ca3 -0.00062 0.00000 0.00868
Ca4 0.00004 -0.00434 0.01411
Ca5 -0.00375 0.01099 0.00149
Ca6 -0.00160 -0.00163 -0.02121
Sc1 -0.00060 -0.00022 0.01164
Sc2 0.00220 -0.00069 0.01106
Sc3 -0.00546 -0.01524 -0.00146
Sc4 -0.00223 -0.00443 -0.03779

O23 moved by 0.01500 0.00000 0.00000; energy -43813.462194
O1 -0.00015 -0.00060 0.00091
O2 0.00036 -0.00002 0.00089
O3 -0.00031 0.00016 0.00088
O4 0.00011 0.00016 0.00019
O5 -0.00019 -0.00009 -0.00014
O6 0.00031 0.00001 0.00071
O7 0.00009 -0.00026 0.00071
O8 -0.00025 -0.00030 0.00037
O9 -0.00031 -0.00009 -0.00027
O10 -0.00060 -0.00018 0.00095
O11 -0.00007 0.00013 0.00045
O12 0.00008 -0.00067 -0.00035
O13 0.00033 -0.00011 0.00012
O14 -0.00039 -0.00018 0.00032
O15 0.00059 -0.00191 -0.00353
O16 -0.00012 -0.00044 -0.00025
O17 0.00117 0.00093 0.00193
O18 -0.00018 -0.00055 0.00002
O19 0.00249 -0.00349 0.00129
O20 0.00362 -0.03190 0.01026
O21 0.00078 -0.00003 -0.00002
O22 0.00155 -0.00568 -0.00071
O23 -0.15196 0.11545 0.01575
O24 0.00325 0.00038 -0.00014
O25 0.00704 -0.00009 0.00497
O26 0.00077 0.00014 -0.00052
O27 0.00935 0.01220 -0.00413
O28 0.00033 0.00032 0.00119
O29 0.00325 0.04233 0.01013
O30 0.01208 -0.03308 -0.02757
O31 -0.00002 -0.00090 -0.00021
O32 0.00016 -0.00049 0.00149
P1 -0.00514 0.00134 0.00036
P2 0.00112 0.00136 -0.00248
P3 0.00023 0.00029 -0.00083
P4 -0.00005 0.00084 -0.00026
P5 0.00089 0.00096 0.00161
P6 -0.00128 0.00072 -0.00062
P7 -0.01006 0.00327 -0.00029
P8 0.11369 -0.12080 -0.01680
Ca1 0.00278 -0.00189 -0.00274
Ca2 0.00024 -0.00050 -0.00150
Ca3 0.00022 -0.00002 0.00083
Ca4 -0.00011 0.00020 -0.00019
Ca5 0.00755 -0.00116 -0.00127
Ca6 -0.00511 0.00124 0.00250
Sc1 0.00016 0.00049 -0.00156
Sc2 -0.00002 0.00004 -0.00002
Sc3 -0.01336 0.00174 -0.00458
Sc4 0.01507 0.02074 0.01212

O23 moved by -0.01500 0.00000 0.00000; energy -43813.462200
O1 0.00027 0.00034 -0.00007
O2 -0.00087 -0.00008 -0.00019
O3 -0.00027 -0.00011 0.00019
O4 0.00009 0.00026 -0.00008
O5 -0.00027 0.00045 -0.00028
O6 0.00014 -0.00039 -0.00076
O7 0.00003 -0.00009 0.00028
O8 -0.00017 -0.00045 0.00034
O9 -0.00023 0.00005 -0.00062
O10 0.00097 -0.00012 -0.00006
O11 0.00001 0.00001 0.00010
O12 0.00002 -0.00071 -0.00076
O13 0.00023 -0.00020 -0.00016
O14 -0.00038 -0.00012 0.00007
O15 -0.00089 0.00134 0.00441
O16 0.00011 -0.00026 -0.00095
O17 -0.00107 -0.00086 -0.00261
O18 0.00063 0.00056 -0.00067
O19 -0.00184 0.00353 -0.00203
O20 -0.00295 0.03263 -0.00992
O21 -0.00078 -0.00065 0.00039
O22 -0.00190 0.00537 0.00008
O23 0.15019 -0.11693 -0.01624
O24 -0.00315 -0.00071 -0.00033
O25 -0.00650 -0.00069 -0.00386
O26 -0.00036 -0.00016 -0.00039
O27 -0.01005 -0.01232 0.00442
O28 -0.00036 -0.00023 -0.00043
O29 -0.00297 -0.04203 -0.01061
O30 -0.01189 0.03372 0.02778
O31 -0.00034 0.00007 0.00041
O32 -0.00025 0.00052 -0.00069
P1 0.00524 0.00028 -0.00256
P2 -0.00155 -0.00064 0.00087
P3 0.00004 0.00076 -0.00019
P4 0.00002 0.00083 0.00038
P5 -0.00045 -0.00052 0.00117
P6 0.00080 -0.00044 0.00201
P7 0.01042 -0.00270 0.00040
P8 -0.11292 0.12214 0.01755
Ca1 -0.00263 0.00144 0.00104
Ca2 0.00050 0.00006 -0.00067
Ca3 0.00001 -0.00001 0.00112
Ca4 0.00010 -0.00070 0.00131
Ca5 -0.00796 0.00155 0.00259
Ca6 0.00469 -0.00088 -0.00297
Sc1 -0.00001 -0.00012 -0.00125
Sc2 0.00033 0.00039 0.00022
Sc3 0.01286 -0.00237 0.00562
Sc4 -0.01473 -0.02083 -0.01342

O23 moved by 0.00082 0.01498 0.00000; energy -43813.458441
O1 -0.00001 0.00293 0.00204
O2 -0.00329 0.00193 0.00711
O3 -0.00063 -0.00013 0.00140
O4 0.00027 0.00020 0.00178
O5 -0.00115 0.00512 -0.00097
O6 0.00038 -0.00032 0.00262
O7 0.00057 0.00033 0.00207
O8 -0.00036 -0.00200 0.00234
O9 0.00100 0.00093 0.00306
O10 -0.00206 0.00553 -0.00289
O11 -0.00075 -0.00048 0.00235
O12 0.00004 0.00100 0.00127
O13 0.00136 -0.00087 0.00208
O14 -0.00104 0.00015 0.00179
O15 -0.00696 -0.00436 0.01512
O16 -0.00108 -0.00295 0.00006
O17 -0.00111 -0.00698 0.00668
O18 -0.00524 0.00697 0.00731
O19 0.00045 0.00636 -0.01041
O20 -0.03221 0.04181 -0.02224
O21 -0.00037 -0.00790 0.00307
O22 -0.00992 0.02207 -0.00523
O23 0.11712 -0.66654 -0.12399
O24 0.00382 0.02719 -0.00638
O25 0.00836 -0.00889 0.01167
O26 0.00209 -0.00266 0.00069
O27 0.02490 0.02371 -0.01670
O28 0.00461 0.02851 0.01421
O29 0.02818 0.07262 0.02159
O30 -0.03128 0.01998 0.03100
O31 0.00066 0.00302 0.00461
O32 0.00285 0.00586 -0.00080
P1 0.00503 0.00851 -0.01539
P2 0.00086 -0.01611 -0.00998
P3 0.00001 0.00262 -0.00384
P4 0.00010 -0.00035 -0.00318
P5 0.00203 -0.00807 -0.00543
P6 -0.00126 0.00582 -0.00716
P7 -0.00491 -0.02966 0.01847
P8 -0.10717 0.44701 0.06040
Ca1 -0.00070 0.01052 0.00936
Ca2 0.00046 0.00034 -0.00146
Ca3 0.00026 0.00073 -0.00151
Ca4 -0.00012 -0.00359 0.00270
Ca5 -0.00170 0.01782 0.01270
Ca6 0.00068 -0.02093 0.01104
Sc1 0.00131 -0.00155 -0.00731
Sc2 -0.00058 0.00008 -0.00485
Sc3 -0.00201 -0.01633 -0.02434
Sc4 0.00852 0.03098 0.01348

O23 moved by -0.00082 -0.01498 0.00000; energy -43813.458637
O1 0.00014 -0.00316 -0.00128
O2 0.00279 -0.00200 -0.00637
O3 0.00005 0.00016 -0.00035
O4 -0.00007 0.00022 -0.00169
O5 0.00069 -0.00473 0.00055
O6 0.00008 -0.00008 -0.00272
O7 -0.00045 -0.00067 -0.00110
O8 -0.00005 0.00126 -0.00164
O9 -0.00154 -0.00096 -0.00394
O10 0.00244 -0.00590 0.00373
O11 0.00069 0.00061 -0.00181
O12 0.00006 -0.00237 -0.00239
O13 -0.00080 0.00055 -0.00214
O14 0.00027 -0.00045 -0.00142
O15 0.00677 0.00397 -0.01430
O16 0.00106 0.00227 -0.00129
O17 0.00116 0.00696 -0.00745
O18 0.00565 -0.00696 -0.00792
O19 0.00014 -0.00618 0.00977
O20 0.03207 -0.04110 0.02252
O21 0.00038 0.00723 -0.00268
O22 0.00978 -0.02262 0.00470
O23 -0.09930 0.62530 0.11842
O24 -0.00367 -0.02752 0.00602
O25 -0.00780 0.00834 -0.01035
O26 -0.00167 0.00263 -0.00165
O27 -0.02597 -0.02381 0.01728
O28 -0.00472 -0.02880 -0.01363
O29 -0.02685 -0.07028 -0.02142
O30 0.03119 -0.02022 -0.03123
O31 -0.00101 -0.00384 -0.00439
O32 -0.00297 -0.00588 0.00153
P1 -0.00502 -0.00691 0.01308
P2 -0.00132 0.01692 0.00858
P3 0.00026 -0.00157 0.00285
P4 -0.00013 0.00200 0.00334
P5 -0.00157 0.00849 0.00819
P6 0.00077 -0.00556 0.00863
P7 0.00521 0.03001 -0.01863
P8 0.09080 -0.40257 -0.05180
Ca1 0.00081 -0.01084 -0.01119
Ca2 0.00029 -0.00075 -0.00067
Ca3 -0.00002 -0.00076 0.00350
Ca4 0.00011 0.00306 -0.00158
Ca5 0.00120 -0.01763 -0.01106
Ca6 -0.00114 0.02135 -0.01145
Sc1 -0.00114 0.00188 0.00454
Sc2 0.00090 0.00038 0.00507
Sc3 0.00130 0.01593 0.02511
Sc4 -0.00983 -0.03535 -0.01792

O23 moved by 0.00010 0.00109 0.01496; energy -43813.462132
O1 0.00014 -0.00018 0.00406
O2 -0.00487 0.00355 0.00946
O3 -0.00114 0.00055 0.00597
O4 0.00036 -0.00035 0.00432
O5 -0.00062 -0.00038 0.00133
O6 -0.00033 0.00277 0.00625
O7 0.00108 -0.00040 0.00474
O8 -0.00052 -0.00188 0.00449
O9 0.00188 -0.00054 0.00395
O10 -0.00108 -0.00009 0.00069
O11 -0.00172 -0.00049 0.00540
O12 0.00005 0.00164 0.00412
O13 0.00255 -0.00077 0.00515
O14 -0.00149 0.00008 0.00386
O15 -0.00669 0.00431 0.01495
O16 -0.00025 -0.00185 0.00367
O17 0.00204 -0.00037 0.00804
O18 -0.00271 0.00364 0.00359
O19 0.00473 -0.00552 -0.00576
O20 0.01656 -0.03087 -0.01551
O21 -0.00075 -0.00450 0.00470
O22 -0.00912 0.00694 -0.01305
O23 0.02437 -0.16698 -0.14799
O24 0.00054 0.00757 -0.00778
O25 0.00787 -0.00045 0.00904
O26 -0.00055 -0.00001 0.00527
O27 -0.00017 -0.00411 -0.01417
O28 0.00212 0.01249 0.00648
O29 0.00572 0.02480 -0.01966
O30 -0.04263 0.05309 0.02144
O31 -0.00027 0.00087 0.00364
O32 0.00143 0.00094 0.00195
P1 0.00793 0.00387 -0.01632
P2 0.00092 -0.00278 -0.00752
P3 0.00070 0.00154 -0.00995
P4 -0.00004 -0.00047 -0.00788
P5 -0.00015 -0.00135 -0.00513
P6 0.00066 0.00197 -0.01166
P7 0.00121 -0.00336 0.02117
P8 -0.01854 0.07671 0.11679
Ca1 -0.00227 0.00832 -0.01135
Ca2 0.00040 0.00083 -0.00592
Ca3 0.00050 0.00048 -0.00635
Ca4 -0.00025 0.00037 -0.00215
Ca5 0.00035 0.01169 -0.00227
Ca6 -0.00299 -0.00144 0.00986
Sc1 0.00154 -0.00142 -0.01224
Sc2 -0.00156 -0.00088 -0.00916
Sc3 0.00701 -0.01530 -0.00248
Sc4 0.00804 0.01769 0.03989

O23 moved by -0.00010 -0.00109 -0.01496; energy -43813.462124
O1 -0.00002 -0.00012 -0.00321
O2 0.00443 -0.00366 -0.00881
O3 0.00055 -0.00051 -0.00491
O4 -0.00016 0.00076 -0.00422
O5 0.00016 0.00069 -0.00176
O6 0.00078 -0.00313 -0.00630
O7 -0.00096 0.00004 -0.00376
O8 0.00010 0.00114 -0.00379
O9 -0.00243 0.00050 -0.00486
O10 0.00146 -0.00024 0.00025
O11 0.00167 0.00063 -0.00485
O12 0.00005 -0.00302 -0.00524
O13 -0.00199 0.00047 -0.00521
O14 0.00073 -0.00039 -0.00348
O15 0.00658 -0.00500 -0.01444
O16 0.00024 0.00115 -0.00487
O17 -0.00190 0.00049 -0.00873
O18 0.00317 -0.00365 -0.00429
O19 -0.00406 0.00557 0.00497
O20 -0.01589 0.03079 0.01643
O21 0.00077 0.00390 -0.00434
O22 0.00886 -0.00733 0.01251
O23 -0.02265 0.16998 0.14915
O24 -0.00040 -0.00792 0.00731
O25 -0.00747 -0.00026 -0.00792
O26 0.00094 0.00001 -0.00617
O27 -0.00038 0.00434 0.01438
O28 -0.00220 -0.01259 -0.00580
O29 -0.00542 -0.02492 0.01871
O30 0.04186 -0.05208 -0.02154
O31 -0.00009 -0.00171 -0.00347
O32 -0.00154 -0.00096 -0.00111
P1 -0.00805 -0.00238 0.01419
P2 -0.00135 0.00363 0.00590
P3 -0.00044 -0.00051 0.00894
P4 0.00000 0.00215 0.00802
P5 0.00058 0.00183 0.00797
P6 -0.00112 -0.00172 0.01307
P7 -0.00098 0.00394 -0.02113
P8 0.01778 -0.07686 -0.11741
Ca1 0.00249 -0.00895 0.00966
Ca2 0.00034 -0.00128 0.00374
Ca3 -0.00026 -0.00051 0.00830
Ca4 0.00023 -0.00084 0.00329
Ca5 -0.00101 -0.01153 0.00444
Ca6 0.00252 0.00195 -0.01040
Sc1 -0.00140 0.00181 0.00946
Sc2 0.00188 0.00130 0.00939
Sc3 -0.00749 0.01471 0.00370
Sc4 -0.00851 -0.01970 -0.04181

O24 moved by 0.01500 0.00000 0.00000; energy -43813.462347
O1 0.00013 -0.00009 -0.00044
O2 -0.00022 -0.00018 0.00005
O3 -0.00025 -0.00004 0.00022
O4 0.00008 0.00031 -0.00021
O5 0.00160 -0.00030 0.00236
O6 0.00005 -0.00067 -0.00083
O7 0.00001 -0.00012 0.00024
O8 -0.00018 -0.00034 0.00015
O9 -0.00009 -0.00081 -0.00095
O10 0.00047 -0.00042 0.00019
O11 0.00003 0.00004 0.00004
O12 -0.00008 -0.00075 -0.00080
O13 0.00020 -0.00021 -0.00025
O14 -0.00033 -0.00009 -0.00003
O15 0.00065 -0.00060 0.00040
O16 0.00037 0.00006 -0.00182
O17 0.00175 0.00264 -0.00316
O18 0.01532 -0.00173 -0.00598
O19 -0.00454 -0.02347 -0.00658
O20 0.00173 -0.00217 -0.00045
O21 -0.00006 -0.00033 0.00005
O22 0.00282 -0.03024 0.02489
O23 0.00335 0.00377 0.00020
O24 -0.13153 0.04581 -0.00848
O25 -0.00032 -0.00063 0.00013
O26 -0.00050 0.00019 -0.00073
O27 0.00746 0.04652 -0.01219
O28 0.00104 0.00011 -0.00191
O29 0.01143 0.00980 0.00467
O30 -0.00015 -0.00273 0.00106
O31 0.00015 -0.00162 0.00130
O32 -0.00066 -0.00021 0.00036
P1 0.00058 0.00124 -0.00111
P2 -0.00022 0.00159 0.00104
P3 0.00009 0.00058 -0.00001
P4 -0.00002 0.00078 0.00050
P5 -0.00466 0.00545 -0.00018
P6 0.00131 -0.00007 0.00372
P7 0.09099 -0.07501 0.01139
P8 -0.00873 0.00010 -0.00098
Ca1 -0.00006 -0.00010 -0.00029
Ca2 0.00034 -0.00019 -0.00079
Ca3 -0.00005 -0.00011 0.00149
Ca4 0.00131 -0.00102 0.00258
Ca5 -0.00426 -0.00129 -0.00304
Ca6 0.00820 -0.00008 0.00227
Sc1 0.00011 0.00001 -0.00082
Sc2 0.00057 0.00055 0.00037
Sc3 0.01652 0.02568 -0.01393
Sc4 -0.01175 0.00038 0.00626

O24 moved by -0.01500 0.00000 0.00000; energy -43813.462355
O1 -0.00001 -0.00016 0.00128
O2 -0.00029 0.00010 0.00069
O3 -0.00033 0.00008 0.00085
O4 0.00012 0.00011 0.00032
O5 -0.00207 0.00072 -0.00276
O6 0.00040 0.00028 0.00078
O7 0.00012 -0.00022 0.00075
O8 -0.00024 -0.00041 0.00057
O9 -0.00044 0.00078 0.00012
O10 -0.00010 0.00013 0.00070
O11 -0.00009 0.00009 0.00053
O12 0.00018 -0.00061 -0.00030
O13 0.00037 -0.00011 0.00022
O14 -0.00044 -0.00021 0.00043
O15 -0.00092 0.00002 0.00048
O16 -0.00039 -0.00077 0.00060
O17 -0.00167 -0.00266 0.00249
O18 -0.01500 0.00168 0.00565
O19 0.00539 0.02375 0.00594
O20 -0.00116 0.00237 0.00103
O21 0.00007 -0.00037 0.00034
O22 -0.00293 0.03026 -0.02590
O23 -0.00305 -0.00339 -0.00018
O24 0.12967 -0.04409 0.00763
O25 0.00093 -0.00013 0.00117
O26 0.00092 -0.00023 -0.00018
O27 -0.00810 -0.04599 0.01232
O28 -0.00106 0.00003 0.00266
O29 -0.01115 -0.00986 -0.00524
O30 0.00028 0.00282 -0.00145
O31 -0.00054 0.00082 -0.00108
O32 0.00058 0.00025 0.00043
P1 -0.00055 0.00038 -0.00118
P2 -0.00022 -0.00089 -0.00265
P3 0.00018 0.00048 -0.00103
P4 -0.00002 0.00088 -0.00039
P5 0.00519 -0.00511 0.00282
P6 -0.00179 0.00038 -0.00235
P7 -0.08920 0.07352 -0.01090
P8 0.00781 0.00010 0.00157
Ca1 0.00022 -0.00032 -0.00137
Ca2 0.00041 -0.00024 -0.00138
Ca3 0.00028 0.00008 0.00045
Ca4 -0.00133 0.00048 -0.00141
Ca5 0.00382 0.00180 0.00437
Ca6 -0.00860 0.00030 -0.00276
Sc1 0.00005 0.00035 -0.00201
Sc2 -0.00027 -0.00011 -0.00020
Sc3 -0.01681 -0.02675 0.01512
Sc4 0.01179 -0.00039 -0.00763

O24 moved by 0.00082 0.01498 0.00000; energy -43813.458425
O1 0.00013 -0.00138 -0.00167
O2 0.00141 -0.00139 -0.00386
O3 0.00009 -0.00009 -0.00122
O4 -0.00004 0.00031 -0.00130
O5 0.00252 -0.01088 0.00397
O6 0.00000 0.00118 -0.00314
O7 -0.00031 -0.00037 -0.00094
O8 -0.00005 0.00101 -0.00136
O9 -0.00203 -0.00324 -0.00486
O10 0.00227 -0.00272 0.00217
O11 0.00088 0.00054 -0.00225
O12 0.00003 -0.00292 -0.00155
O13 -0.00094 0.00058 -0.00249
O14 0.00012 -0.00038 -0.00111
O15 0.00224 0.00396 -0.00606
O16 0.00135 0.00708 -0.00078
O17 0.00694 0.02797 -0.01730
O18 0.01199 -0.01217 -0.01372
O19 -0.02743 0.04947 0.02514
O20 -0.00006 0.00748 0.01101
O21 0.00004 0.00354 -0.00196
O22 -0.03246 0.02766 -0.04064
O23 0.00089 0.02774 0.00573
O24 0.04387 -0.66473 0.13003
O25 -0.00284 0.00493 -0.00616
O26 -0.00287 0.00413 -0.00086
O27 0.02902 0.06239 -0.02001
O28 -0.00139 -0.00857 -0.00660
O29 0.02285 0.01822 0.01653
O30 -0.01106 0.02437 0.00551
O31 -0.00282 -0.00583 -0.01119
O32 -0.00174 -0.00279 0.00071
P1 -0.00134 -0.00284 0.00771
P2 -0.00065 0.00992 0.00541
P3 0.00000 -0.00094 0.00343
P4 -0.00004 0.00171 0.00281
P5 -0.00101 0.02124 0.01351
P6 0.00439 -0.01224 0.01421
P7 -0.05312 0.43239 -0.06344
P8 -0.00097 -0.03259 -0.01890
Ca1 0.00023 -0.00461 -0.00316
Ca2 0.00038 -0.00036 0.00030
Ca3 -0.00004 -0.00130 0.00269
Ca4 0.00029 0.00938 -0.01132
Ca5 0.00141 -0.02124 -0.01238
Ca6 -0.00048 0.02098 -0.00969
Sc1 -0.00070 0.00074 0.00317
Sc2 0.00041 0.00046 0.00687
Sc3 0.00915 0.04060 -0.01597
Sc4 0.00147 -0.01640 0.02495

O24 moved by -0.00082 -0.01498 0.00000; energy -43813.458643
O1 -0.00001 0.00111 0.00255
O2 -0.00190 0.00130 0.00459
O3 -0.00068 0.00014 0.00230
O4 0.00024 0.00010 0.00143
O5 -0.00303 0.01120 -0.00445
O6 0.00045 -0.00151 0.00317
O7 0.00044 0.00002 0.00195
O8 -0.00037 -0.00176 0.00208
O9 0.00147 0.00321 0.00395
O10 -0.00186 0.00245 -0.00124
O11 -0.00094 -0.00040 0.00282
O12 0.00007 0.00155 0.00044
O13 0.00151 -0.00088 0.00246
O14 -0.00089 0.00007 0.00152
O15 -0.00248 -0.00453 0.00689
O16 -0.00139 -0.00786 -0.00034
O17 -0.00698 -0.02833 0.01686
O18 -0.01165 0.01247 0.01299
O19 0.02734 -0.04847 -0.02543
O20 0.00057 -0.00717 -0.01053
O21 -0.00003 -0.00421 0.00234
O22 0.03170 -0.02804 0.03954
O23 -0.00053 -0.02730 -0.00581
O24 -0.03219 0.62086 -0.12394
O25 0.00343 -0.00568 0.00742
O26 0.00330 -0.00417 0.00002
O27 -0.02872 -0.06059 0.01961
O28 0.00132 0.00861 0.00741
O29 -0.02275 -0.01805 -0.01733
O30 0.01140 -0.02458 -0.00599
O31 0.00249 0.00514 0.01132
O32 0.00163 0.00283 0.00012
P1 0.00137 0.00446 -0.00996
P2 0.00022 -0.00921 -0.00708
P3 0.00027 0.00198 -0.00448
P4 0.00000 -0.00002 -0.00272
P5 0.00151 -0.02083 -0.01055
P6 -0.00490 0.01256 -0.01309
P7 0.04481 -0.38530 0.05465
P8 -0.00004 0.03255 0.01976
Ca1 -0.00007 0.00415 0.00152
Ca2 0.00037 -0.00009 -0.00249
Ca3 0.00028 0.00128 -0.00080
Ca4 -0.00035 -0.00973 0.01254
Ca5 -0.00185 0.02177 0.01360
Ca6 -0.00003 -0.02087 0.00891
Sc1 0.00084 -0.00036 -0.00603
Sc2 -0.00011 -0.00009 -0.00668
Sc3 -0.01176 -0.04626 0.02020
Sc4 -0.00154 0.01650 -0.02604

O24 moved by 0.00010 0.00109 0.01496; energy -43813.462300
O1 -0.00022 -0.00293 0.00715
O2 -0.00216 0.00164 0.00519
O3 -0.00114 0.00129 0.00584
O4 0.00049 0.00003 0.00371
O5 0.00210 0.00371 0.00354
O6 0.00012 -0.00004 0.00275
O7 0.00103 -0.00058 0.00504
O8 -0.00052 -0.00180 0.00371
O9 0.00327 -0.00081 0.00532
O10 0.00292 0.00134 0.00578
O11 -0.00179 -0.00057 0.00561
O12 0.00002 0.00232 0.00499
O13 0.00265 -0.00123 0.00515
O14 -0.00146 0.00032 0.00371
O15 -0.00109 -0.00219 0.00366
O16 -0.00050 0.00028 0.00167
O17 -0.00178 -0.00641 0.00413
O18 -0.00601 -0.00191 0.00588
O19 -0.01395 0.03587 -0.01272
O20 -0.00422 0.00620 -0.00411
O21 -0.00012 -0.00119 0.00278
O22 0.03329 -0.05347 0.02070
O23 0.00031 -0.00399 -0.00665
O24 -0.00504 0.08194 -0.14327
O25 0.00221 -0.00253 0.00432
O26 0.00118 -0.00015 0.00058
O27 -0.00299 -0.01438 -0.02097
O28 -0.00109 0.00037 0.00640
O29 0.00155 0.00566 -0.01252
O30 0.00754 -0.00425 -0.01168
O31 0.00138 -0.00385 0.01276
O32 -0.00060 0.00107 0.00550
P1 0.00129 0.00121 -0.00841
P2 0.00080 0.00025 -0.01145
P3 0.00076 0.00123 -0.00954
P4 -0.00006 -0.00152 -0.00838
P5 -0.00532 -0.00293 -0.01012
P6 -0.00213 0.00088 -0.00421
P7 0.00296 -0.01940 0.11009
P8 -0.00120 0.00000 0.01864
Ca1 0.00006 -0.00108 -0.00344
Ca2 0.00037 -0.00101 -0.00761
Ca3 0.00058 0.00039 -0.00389
Ca4 0.00220 -0.00647 -0.00921
Ca5 0.00267 -0.00074 0.00885
Ca6 -0.00008 -0.00902 0.00160
Sc1 0.00033 0.00116 -0.01087
Sc2 -0.00067 0.00198 -0.01112
Sc3 -0.01004 -0.01657 0.03736
Sc4 -0.00794 0.01187 -0.00229

O24 moved by -0.00010 -0.00109 -0.01496; energy -43813.462303
O1 0.00034 0.00271 -0.00634
O2 0.00165 -0.00171 -0.00444
O3 0.00055 -0.00126 -0.00477
O4 -0.00029 0.00039 -0.00361
O5 -0.00252 -0.00325 -0.00393
O6 0.00033 -0.00037 -0.00282
O7 -0.00091 0.00024 -0.00405
O8 0.00011 0.00104 -0.00299
O9 -0.00379 0.00079 -0.00619
O10 -0.00263 -0.00164 -0.00496
O11 0.00173 0.00070 -0.00505
O12 0.00007 -0.00367 -0.00609
O13 -0.00208 0.00090 -0.00519
O14 0.00069 -0.00061 -0.00332
O15 0.00081 0.00159 -0.00275
O16 0.00048 -0.00100 -0.00292
O17 0.00185 0.00637 -0.00482
O18 0.00629 0.00193 -0.00645
O19 0.01446 -0.03567 0.01174
O20 0.00486 -0.00605 0.00475
O21 0.00013 0.00047 -0.00238
O22 -0.03427 0.05406 -0.02150
O23 0.00000 0.00438 0.00670
O24 0.00613 -0.07882 0.14334
O25 -0.00158 0.00176 -0.00299
O26 -0.00077 0.00011 -0.00151
O27 0.00223 0.01412 0.02148
O28 0.00109 -0.00017 -0.00562
O29 -0.00109 -0.00544 0.01209
O30 -0.00738 0.00430 0.01127
O31 -0.00168 0.00295 -0.01228
O32 0.00054 -0.00102 -0.00475
P1 -0.00126 0.00043 0.00607
P2 -0.00125 0.00036 0.00984
P3 -0.00049 -0.00016 0.00851
P4 0.00002 0.00317 0.00851
P5 0.00570 0.00323 0.01288
P6 0.00165 -0.00054 0.00564
P7 -0.00208 0.01736 -0.10909
P8 0.00013 0.00018 -0.01809
Ca1 0.00011 0.00070 0.00177
Ca2 0.00038 0.00060 0.00546
Ca3 -0.00035 -0.00041 0.00586
Ca4 -0.00218 0.00581 0.01035
Ca5 -0.00312 0.00130 -0.00748
Ca6 -0.00076 0.00893 -0.00350
Sc1 -0.00017 -0.00082 0.00805
Sc2 0.00101 -0.00153 0.01127
Sc3 0.00925 0.01517 -0.03646
Sc4 0.00801 -0.01191 0.00076

O25 moved by 0.01500 0.00000 0.00000; energy -43813.460563
O1 0.00035 0.00331 -0.00454
O2 -0.00850 0.00573 0.01585
O3 -0.00085 -0.00093 0.00054
O4 0.00032 0.00049 0.00233
O5 -0.00021 -0.00043 0.00147
O6 0.00004 0.00100 0.00259
O7 0.00049 0.00029 0.00227
O8 -0.00020 -0.00174 0.00291
O9 0.00110 -0.00070 0.00236
O10 0.00229 -0.00113 -0.00343
O11 -0.00059 -0.00081 0.00319
O12 0.00004 0.00062 0.00210
O13 0.00152 -0.00092 0.00236
O14 -0.00119 0.00043 0.00197
O15 0.11101 0.00886 0.00502
O16 -0.00019 -0.00019 0.00154
O17 0.00036 -0.00065 0.00243
O18 -0.00082 0.00049 0.00188
O19 -0.00093 -0.00005 0.00283
O20 -0.00059 0.00429 -0.00016
O21 0.01307 -0.02564 0.03324
O22 0.01308 -0.00506 0.00155
O23 0.00698 0.00811 0.00722
O24 -0.00056 -0.00327 0.00192
O25 -0.36787 0.04576 -0.27470
O26 0.00018 0.00018 0.00173
O27 -0.00360 -0.00223 0.00601
O28 0.00019 -0.01139 -0.00867
O29 0.00132 0.00182 -0.00007
O30 -0.00113 0.00120 0.00142
O31 -0.00034 -0.00052 0.00225
O32 -0.00169 -0.00177 -0.00386
P1 0.20108 -0.01291 0.17091
P2 -0.00155 0.00273 0.01333
P3 -0.00087 0.00298 -0.00483
P4 -0.00017 -0.00081 -0.00375
P5 0.00008 0.00076 -0.00296
P6 -0.00021 -0.00012 -0.00415
P7 0.00411 0.00325 -0.00591
P8 0.00003 -0.00810 -0.00200
Ca1 0.00414 0.00647 0.00450
Ca2 0.00085 0.00548 -0.00162
Ca3 0.00038 0.00006 -0.00271
Ca4 -0.00003 0.00005 -0.00276
Ca5 -0.00027 -0.00063 -0.00378
Ca6 0.00037 0.00201 0.00419
Sc1 0.00453 -0.00574 -0.00747
Sc2 -0.00066 0.00043 -0.00505
Sc3 0.00092 0.00018 -0.00314
Sc4 0.02417 -0.02124 0.04361

O25 moved by -0.01500 0.00000 0.00000; energy -43813.460512
O1 -0.00024 -0.00352 0.00528
O2 0.00836 -0.00550 -0.01443
O3 0.00027 0.00095 0.00052
O4 -0.00012 -0.00006 -0.00217
O5 -0.00025 0.00078 -0.00186
O6 0.00041 -0.00136 -0.00260
O7 -0.00035 -0.00061 -0.00124
O8 -0.00022 0.00095 -0.00216
O9 -0.00161 0.00065 -0.00319
O10 -0.00191 0.00081 0.00426
O11 0.00052 0.00093 -0.00260
O12 0.00006 -0.00196 -0.00315
O13 -0.00094 0.00059 -0.00236
O14 0.00041 -0.00072 -0.00154
O15 -0.11255 -0.00996 -0.00533
O16 0.00017 -0.00050 -0.00270
O17 -0.00026 0.00068 -0.00307
O18 0.00124 -0.00047 -0.00247
O19 0.00154 0.00014 -0.00352
O20 0.00107 -0.00407 0.00067
O21 -0.01258 0.02516 -0.03314
O22 -0.01314 0.00464 -0.00209
O23 -0.00656 -0.00734 -0.00695
O24 0.00069 0.00294 -0.00234
O25 0.37681 -0.04537 0.29256
O26 0.00022 -0.00020 -0.00260
O27 0.00283 0.00235 -0.00567
O28 -0.00035 0.01136 0.00926
O29 -0.00090 -0.00156 -0.00043
O30 0.00122 -0.00103 -0.00179
O31 -0.00003 -0.00030 -0.00200
O32 0.00158 0.00177 0.00459
P1 -0.21234 0.01500 -0.19119
P2 0.00109 -0.00198 -0.01475
P3 0.00112 -0.00188 0.00375
P4 0.00013 0.00243 0.00378
P5 0.00037 -0.00032 0.00565
P6 -0.00027 0.00040 0.00545
P7 -0.00376 -0.00272 0.00592
P8 -0.00088 0.00789 0.00263
Ca1 -0.00352 -0.00631 -0.00638
Ca2 -0.00009 -0.00587 -0.00054
Ca3 -0.00013 -0.00008 0.00458
Ca4 0.00001 -0.00054 0.00382
Ca5 -0.00015 0.00105 0.00495
Ca6 -0.00080 -0.00162 -0.00454
Sc1 -0.00420 0.00596 0.00452
Sc2 0.00095 0.00000 0.00515
Sc3 -0.00144 -0.00078 0.00403
Sc4 -0.02148 0.01922 -0.04259

O25 moved by 0.00082 0.01498 0.00000; energy -43813.462327
O1 -0.00084 0.00368 0.00142
O2 0.00395 -0.00808 0.03306
O3 -0.00004 0.00010 -0.00553
O4 0.00025 0.00064 0.00068
O5 -0.00038 0.00097 -0.00104
O6 0.00022 -0.00101 -0.00089
O7 0.00072 0.00207 0.00009
O8 -0.00098 -0.00414 0.00002
O9 -0.00085 0.00061 -0.00154
O10 -0.00095 0.01170 0.00380
O11 0.00065 -0.00005 -0.00295
O12 0.00002 0.00017 -0.00078
O13 -0.00035 -0.00087 -0.00222
O14 -0.00086 0.00005 0.00069
O15 0.00956 -0.02360 0.01269
O16 -0.00005 -0.00094 -0.00117
O17 -0.00005 -0.00027 -0.00054
O18 0.00020 0.00060 -0.00069
O19 0.00121 -0.00045 -0.00393
O20 0.00555 0.00773 0.01064
O21 -0.03593 0.01842 -0.04772
O22 -0.00309 0.00656 -0.00795
O23 0.00083 -0.00796 0.00091
O24 -0.00022 0.00502 -0.00264
O25 0.02371 -0.13514 0.02589
O26 0.00032 -0.00045 -0.00092
O27 0.00061 0.00083 -0.00630
O28 -0.00581 0.02054 0.00718
O29 0.00242 0.00062 0.00240
O30 -0.00013 -0.00084 0.00244
O31 0.00004 0.00013 -0.00054
O32 0.00221 0.00743 0.00271
P1 0.01621 0.09495 0.00160
P2 0.00171 -0.01824 -0.01221
P3 -0.00046 0.00572 0.00619
P4 0.00019 -0.00055 0.00016
P5 0.00046 -0.00106 0.00285
P6 -0.00028 0.00131 0.00165
P7 0.00064 -0.00394 0.01081
P8 -0.00652 0.00576 -0.00992
Ca1 0.00111 0.00781 -0.00689
Ca2 -0.00039 -0.00951 0.00249
Ca3 0.00016 0.00088 0.00160
Ca4 -0.00005 -0.00076 0.00208
Ca5 -0.00007 0.00273 0.00199
Ca6 0.00039 -0.00945 -0.00219
Sc1 0.00408 -0.00213 -0.00727
Sc2 0.00037 -0.00082 0.00309
Sc3 -0.00065 -0.00332 -0.00038
Sc4 -0.01888 0.02654 -0.01294

O25 moved by -0.00082 -0.01498 0.00000; energy -43813.462347
O1 0.00096 -0.00384 -0.00069
O2 -0.00438 0.00828 -0.03228
O3 -0.00055 -0.00007 0.00655
O4 -0.00004 -0.00022 -0.00053
O5 -0.00009 -0.00061 0.00064
O6 0.00023 0.00064 0.00087
O7 -0.00058 -0.00238 0.00093
O8 0.00056 0.00333 0.00073
O9 0.00033 -0.00066 0.00069
O10 0.00135 -0.01199 -0.00298
O11 -0.00072 0.00016 0.00352
O12 0.00008 -0.00151 -0.00028
O13 0.00093 0.00054 0.00219
O14 0.00008 -0.00034 -0.00027
O15 -0.00966 0.02327 -0.01174
O16 0.00003 0.00024 -0.00002
O17 0.00015 0.00030 -0.00012
O18 0.00023 -0.00057 0.00008
O19 -0.00057 0.00055 0.00319
O20 -0.00487 -0.00735 -0.00988
O21 0.03544 -0.01893 0.04731
O22 0.00272 -0.00687 0.00741
O23 -0.00051 0.00846 -0.00092
O24 0.00035 -0.00528 0.00220
O25 -0.02672 0.13281 -0.02678
O26 0.00008 0.00042 0.00004
O27 -0.00125 -0.00070 0.00657
O28 0.00594 -0.02080 -0.00651
O29 -0.00197 -0.00041 -0.00284
O30 0.00025 0.00096 -0.00280
O31 -0.00040 -0.00095 0.00077
O32 -0.00232 -0.00739 -0.00198
P1 -0.01408 -0.09323 -0.00132
P2 -0.00216 0.01893 0.01088
P3 0.00071 -0.00459 -0.00722
P4 -0.00023 0.00218 -0.00010
P5 -0.00001 0.00148 -0.00013
P6 -0.00020 -0.00103 -0.00032
P7 -0.00031 0.00440 -0.01074
P8 0.00549 -0.00562 0.01042
Ca1 -0.00021 -0.00717 0.00467
Ca2 0.00114 0.00909 -0.00463
Ca3 0.00008 -0.00090 0.00030
Ca4 0.00003 0.00026 -0.00099
Ca5 -0.00036 -0.00229 -0.00076
Ca6 -0.00081 0.00978 0.00178
Sc1 -0.00380 0.00236 0.00430
Sc2 -0.00007 0.00125 -0.00294
Sc3 0.00012 0.00271 0.00127
Sc4 0.01962 -0.02668 0.01247

O25 moved by 0.00010 0.00109 0.01496; energy -43813.460166
O1 -0.00032 0.00605 -0.00907
O2 0.01484 0.02688 0.06592
O3 -0.00078 -0.00160 0.00275
O4 0.00059 0.00092 0.00581
O5 -0.00021 -0.00105 0.00350
O6 -0.00019 0.00225 0.00565
O7 0.00156 0.00265 0.00491
O8 -0.00076 -0.00426 0.00526
O9 0.00268 -0.00139 0.00565
O10 0.00070 -0.00508 -0.00772
O11 -0.00173 -0.00165 0.00538
O12 0.00008 0.00278 0.00575
O13 0.00282 -0.00173 0.00519
O14 -0.00228 0.00122 0.00456
O15 0.02038 0.00546 -0.02435
O16 -0.00043 -0.00013 0.00419
O17 0.00068 -0.00154 0.00584
O18 -0.00210 0.00117 0.00458
O19 -0.00172 -0.00008 0.00674
O20 0.00134 0.00829 -0.00383
O21 0.03191 -0.03040 0.02064
O22 0.00690 -0.01156 0.00687
O23 0.00468 0.01049 0.00782
O24 -0.00048 -0.00653 0.00374
O25 -0.27069 0.03147 -0.42064
O26 0.00022 0.00033 0.00438
O27 -0.00213 -0.00670 0.01157
O28 0.00013 -0.01249 -0.01652
O29 0.00185 0.00357 0.00073
O30 -0.00206 0.00296 0.00313
O31 -0.00049 -0.00057 0.00478
O32 -0.00145 -0.00264 -0.00718
P1 0.17179 -0.01011 0.30462
P2 -0.00286 0.00334 0.02228
P3 -0.00034 0.00577 -0.00931
P4 -0.00054 -0.00349 -0.00941
P5 0.00000 0.00124 -0.00816
P6 -0.00023 -0.00016 -0.01009
P7 0.00576 0.00906 -0.01441
P8 0.00098 -0.01552 -0.00303
Ca1 -0.00272 -0.00051 0.02257
Ca2 0.00106 0.00589 -0.00126
Ca3 0.00079 0.00060 -0.00721
Ca4 -0.00007 0.00035 -0.00686
Ca5 -0.00064 -0.00146 -0.00879
Ca6 0.00053 0.00273 0.01002
Sc1 0.01528 -0.01370 -0.01771
Sc2 -0.00189 0.00025 -0.01052
Sc3 0.00217 0.00009 -0.00785
Sc4 0.00741 -0.00148 0.03906

O25 moved by -0.00010 -0.00109 -0.01496; energy -43813.460038
O1 0.00046 -0.00636 0.01001
O2 -0.01604 -0.02802 -0.06749
O3 0.00019 0.00165 -0.00160
O4 -0.00040 -0.00051 -0.00572
O5 -0.00025 0.00140 -0.00392
O6 0.00064 -0.00261 -0.00569
O7 -0.00145 -0.00306 -0.00393
O8 0.00036 0.00356 -0.00454
O9 -0.00322 0.00134 -0.00653
O10 -0.00035 0.00474 0.00862
O11 0.00166 0.00178 -0.00480
O12 0.00002 -0.00417 -0.00687
O13 -0.00225 0.00143 -0.00521
O14 0.00152 -0.00153 -0.00419
O15 -0.02064 -0.00599 0.02570
O16 0.00042 -0.00057 -0.00539
O17 -0.00058 0.00159 -0.00654
O18 0.00254 -0.00116 -0.00522
O19 0.00236 0.00016 -0.00751
O20 -0.00079 -0.00803 0.00434
O21 -0.03257 0.03042 -0.02038
O22 -0.00716 0.01121 -0.00748
O23 -0.00425 -0.00987 -0.00769
O24 0.00060 0.00625 -0.00422
O25 0.29320 -0.03270 0.44377
O26 0.00018 -0.00035 -0.00530
O27 0.00149 0.00673 -0.01119
O28 -0.00023 0.01270 0.01723
O29 -0.00144 -0.00334 -0.00125
O30 0.00217 -0.00282 -0.00355
O31 0.00013 -0.00026 -0.00457
O32 0.00136 0.00265 0.00800
P1 -0.19363 0.01297 -0.32765
P2 0.00242 -0.00264 -0.02403
P3 0.00062 -0.00478 0.00822
P4 0.00051 0.00519 0.00955
P5 0.00045 -0.00080 0.01093
P6 -0.00024 0.00043 0.01148
P7 -0.00534 -0.00854 0.01457
P8 -0.00189 0.01545 0.00371
Ca1 0.00300 0.00040 -0.02425
Ca2 -0.00031 -0.00628 -0.00096
Ca3 -0.00056 -0.00065 0.00917
Ca4 0.00006 -0.00085 0.00798
Ca5 0.00021 0.00189 0.01005
Ca6 -0.00096 -0.00239 -0.01039
Sc1 -0.01532 0.01417 0.01495
Sc2 0.00220 0.00020 0.01069
Sc3 -0.00271 -0.00070 0.00881
Sc4 -0.00621 0.00066 -0.03976

O26 moved by 0.01500 0.00000 0.00000; energy -43813.458194
O1 0.00009 -0.00042 0.00074
O2 -0.00040 0.00009 0.00064
O3 0.00001 0.00066 0.00027
O4 -0.00212 -0.00077 0.00030
O5 0.00128 -0.00555 0.00025
O6 0.03008 -0.02560 -0.02146
O7 0.00027 -0.00084 0.00044
O8 -0.00005 0.00244 0.00282
O9 0.00180 -0.00272 0.00077
O10 0.00029 -0.00027 0.00059
O11 0.00135 0.00008 -0.00242
O12 -0.00023 -0.00311 -0.00205
O13 -0.00101 0.00206 -0.00050
O14 0.00124 -0.00264 0.00054
O15 -0.00009 -0.00022 0.00044
O16 0.08110 0.00991 -0.00660
O17 0.03885 -0.02221 0.02460
O18 0.00251 -0.00324 -0.00112
O19 0.00219 -0.00101 0.00091
O20 0.00048 0.00055 0.00021
O21 0.00001 -0.00009 0.00014
O22 -0.00031 -0.00072 -0.00009
O23 0.00071 0.00211 -0.00088
O24 -0.00065 -0.00316 0.00097
O25 0.00028 -0.00025 0.00065
O26 -0.67557 0.13818 0.00000
O27 -0.00206 -0.00171 -0.00135
O28 -0.00005 -0.00017 0.00038
O29 0.00158 0.00015 0.00195
O30 -0.00002 0.00268 -0.00176
O31 -0.00203 0.00041 0.00020
O32 -0.00016 -0.00010 0.00047
P1 0.00003 0.00042 -0.00134
P2 -0.00016 0.00075 -0.00108
P3 -0.00205 -0.00314 0.00157
P4 -0.00109 0.00334 0.00259
P5 -0.00358 0.00284 0.00081
P6 0.50448 -0.10054 -0.00289
P7 0.00172 0.00314 -0.00026
P8 -0.00325 -0.00231 -0.00113
Ca1 0.00009 -0.00045 -0.00092
Ca2 0.00052 0.00012 -0.00070
Ca3 0.00620 -0.00105 0.01908
Ca4 0.00263 -0.00465 -0.00083
Ca5 0.00106 -0.00490 -0.01084
Ca6 -0.00003 0.00048 -0.00083
Sc1 0.00054 0.00087 -0.00271
Sc2 0.00642 0.01051 0.00479
Sc3 0.00737 0.01001 -0.00546
Sc4 -0.00028 0.00008 0.00009

O26 moved by -0.01500 0.00000 0.00000; energy -43813.457891
O1 0.00004 0.00017 0.00010
O2 -0.00009 -0.00017 0.00008
O3 -0.00060 -0.00061 0.00079
O4 0.00234 0.00122 -0.00028
O5 -0.00182 0.00598 -0.00068
O6 -0.02993 0.02588 0.02189
O7 -0.00014 0.00051 0.00054
O8 -0.00036 -0.00317 -0.00206
O9 -0.00237 0.00271 -0.00168
O10 0.00008 -0.00002 0.00029
O11 -0.00141 0.00006 0.00299
O12 0.00035 0.00176 0.00095
O13 0.00157 -0.00238 0.00044
O14 -0.00199 0.00233 -0.00013
O15 -0.00017 -0.00036 0.00043
O16 -0.08226 -0.01146 0.00570
O17 -0.03935 0.02294 -0.02605
O18 -0.00211 0.00331 0.00051
O19 -0.00151 0.00113 -0.00164
O20 0.00009 -0.00032 0.00042
O21 0.00000 -0.00060 0.00025
O22 -0.00005 0.00046 -0.00053
O23 -0.00041 -0.00159 0.00089
O24 0.00077 0.00294 -0.00144
O25 0.00032 -0.00049 0.00063
O26 0.73527 -0.15309 -0.00224
O27 0.00141 0.00184 0.00157
O28 0.00002 0.00028 0.00037
O29 -0.00117 0.00006 -0.00243
O30 0.00010 -0.00257 0.00143
O31 0.00167 -0.00128 0.00001
O32 0.00007 0.00013 0.00032
P1 -0.00001 0.00120 -0.00093
P2 -0.00027 -0.00005 -0.00052
P3 0.00234 0.00417 -0.00259
P4 0.00098 -0.00172 -0.00247
P5 0.00410 -0.00247 0.00197
P6 -0.56277 0.11564 0.00532
P7 -0.00138 -0.00271 0.00033
P8 0.00232 0.00233 0.00167
Ca1 0.00007 0.00002 -0.00074
Ca2 0.00022 -0.00055 -0.00147
Ca3 -0.00546 0.00097 -0.01616
Ca4 -0.00279 0.00413 0.00197
Ca5 -0.00107 0.00505 0.01140
Ca6 -0.00040 -0.00016 0.00041
Sc1 -0.00037 -0.00050 -0.00010
Sc2 -0.00617 -0.01013 -0.00458
Sc3 -0.00803 -0.01069 0.00638
Sc4 0.00033 -0.00013 -0.00135

O26 moved by 0.00082 0.01498 0.00000; energy -43813.462526
O1 0.00003 0.00033 0.00010
O2 -0.00010 -0.00045 0.00014
O3 -0.00042 0.00015 0.00227
O4 0.00046 0.00023 -0.00417
O5 -0.00258 0.01852 0.00003
O6 -0.03646 0.00457 0.01908
O7 -0.00009 0.00091 -0.00045
O8 -0.00043 -0.00299 0.00072
O9 -0.00203 0.00576 -0.00330
O10 0.00013 0.00027 0.00048
O11 -0.00043 0.00079 0.00281
O12 0.00049 0.00356 -0.00162
O13 0.00140 0.00008 0.00368
O14 -0.00004 -0.00031 -0.00089
O15 -0.00028 -0.00066 0.00083
O16 0.03390 -0.00993 -0.00658
O17 -0.02685 -0.01017 -0.01471
O18 -0.00183 0.00540 0.00065
O19 -0.00016 0.00274 0.00393
O20 0.00031 0.00007 -0.00096
O21 0.00003 -0.00086 0.00056
O22 0.00012 0.00064 0.00137
O23 0.00034 -0.00230 0.00015
O24 0.00023 0.00384 -0.00060
O25 0.00049 -0.00081 0.00101
O26 0.10603 -0.11276 -0.00874
O27 -0.00050 0.00088 0.00246
O28 0.00005 0.00057 0.00080
O29 0.00008 0.00046 -0.00178
O30 0.00128 -0.00051 -0.00456
O31 0.00251 0.01000 -0.00133
O32 0.00012 0.00045 0.00052
P1 -0.00007 0.00167 -0.00152
P2 -0.00031 -0.00062 -0.00092
P3 -0.00033 0.00284 -0.00542
P4 -0.00088 -0.00227 0.00254
P5 -0.00165 -0.01693 0.00503
P6 -0.06781 0.11386 0.00323
P7 0.00154 -0.00471 -0.00476
P8 -0.00173 0.00235 0.00395
Ca1 0.00006 0.00009 -0.00115
Ca2 0.00022 -0.00124 -0.00176
Ca3 0.00159 0.01246 0.00546
Ca4 -0.00339 -0.01475 0.00031
Ca5 -0.00289 0.01236 0.00311
Ca6 -0.00023 -0.00085 -0.00017
Sc1 0.00069 0.00117 0.00025
Sc2 -0.00098 -0.01481 -0.00487
Sc3 0.00021 -0.01006 0.00720
Sc4 0.00015 0.00096 -0.00242

O26 moved by -0.00082 -0.01498 0.00000; energy -43813.462515
O1 0.00009 -0.00058 0.00074
O2 -0.00040 0.00037 0.00058
O3 -0.00016 -0.00011 -0.00121
O4 -0.00026 0.00022 0.00430
O5 0.00222 -0.01841 -0.00049
O6 0.03642 -0.00506 -0.01875
O7 0.00021 -0.00125 0.00144
O8 0.00002 0.00223 -0.00002
O9 0.00152 -0.00584 0.00246
O10 0.00024 -0.00057 0.00040
O11 0.00037 -0.00067 -0.00225
O12 -0.00040 -0.00493 0.00053
O13 -0.00083 -0.00041 -0.00370
O14 -0.00073 0.00002 0.00128
O15 0.00002 0.00009 0.00003
O16 -0.03423 0.00937 0.00550
O17 0.02685 0.00985 0.01388
O18 0.00231 -0.00545 -0.00132
O19 0.00078 -0.00266 -0.00473
O20 0.00027 0.00016 0.00159
O21 -0.00001 0.00017 -0.00017
O22 -0.00049 -0.00091 -0.00200
O23 -0.00003 0.00281 -0.00013
O24 -0.00011 -0.00411 0.00013
O25 0.00011 0.00007 0.00026
O26 -0.10751 0.11503 0.00800
O27 -0.00013 -0.00074 -0.00225
O28 -0.00008 -0.00045 -0.00005
O29 0.00035 -0.00025 0.00131
O30 -0.00115 0.00064 0.00415
O31 -0.00288 -0.01073 0.00154
O32 -0.00021 -0.00041 0.00027
P1 0.00010 -0.00005 -0.00074
P2 -0.00013 0.00133 -0.00067
P3 0.00059 -0.00177 0.00439
P4 0.00086 0.00391 -0.00244
P5 0.00202 0.01739 -0.00227
P6 0.06998 -0.11560 -0.00191
P7 -0.00123 0.00519 0.00492
P8 0.00074 -0.00231 -0.00341
Ca1 0.00011 -0.00052 -0.00051
Ca2 0.00053 0.00080 -0.00041
Ca3 -0.00156 -0.01247 -0.00378
Ca4 0.00350 0.01429 0.00080
Ca5 0.00250 -0.01184 -0.00196
Ca6 -0.00019 0.00118 -0.00025
Sc1 -0.00054 -0.00081 -0.00306
Sc2 0.00133 0.01530 0.00503
Sc3 -0.00068 0.00955 -0.00625
Sc4 -0.00011 -0.00103 0.00117

O26 moved by 0.00010 0.00109 0.01496; energy -43813.462040
O1 0.00000 -0.00262 0.00613
O2 -0.00266 0.00238 0.00647
O3 -0.00079 0.00170 0.00560
O4 -0.00288 -0.00589 0.00780
O5 -0.00075 0.00457 -0.00597
O6 -0.03776 0.02640 -0.00092
O7 0.00044 -0.00312 0.00383
O8 -0.00070 0.00116 0.00607
O9 -0.00514 0.00483 -0.00929
O10 0.00046 -0.00043 0.00399
O11 0.00034 0.00172 0.00253
O12 -0.00008 -0.00227 -0.00394
O13 0.00033 0.00363 0.00384
O14 0.00033 -0.00423 0.00280
O15 -0.00195 -0.00095 0.00477
O16 -0.00316 -0.00481 -0.02865
O17 0.04269 -0.02433 0.00200
O18 0.00404 -0.00413 -0.00684
O19 -0.00188 0.00585 0.00044
O20 0.00125 -0.00112 0.00634
O21 -0.00006 -0.00125 0.00332
O22 0.00147 0.00023 0.00343
O23 0.00011 0.00126 0.00565
O24 -0.00021 -0.00029 0.00084
O25 0.00247 -0.00100 0.00554
O26 0.00377 -0.01573 -0.17093
O27 0.00029 0.00224 0.00496
O28 0.00001 0.00225 0.00501
O29 -0.00046 -0.00157 0.00260
O30 -0.00109 -0.00449 0.00815
O31 0.00059 0.00021 -0.00720
O32 0.00015 0.00020 0.00402
P1 0.00106 -0.00007 -0.01040
P2 0.00053 0.00086 -0.00956
P3 -0.00082 -0.00359 -0.00836
P4 0.00103 0.01017 -0.00072
P5 0.00029 -0.00183 0.01596
P6 -0.01175 0.01086 0.11526
P7 -0.00050 -0.00344 -0.00623
P8 0.00151 0.00161 -0.01043
Ca1 0.00021 -0.00021 -0.00669
Ca2 0.00049 -0.00020 -0.00621
Ca3 0.02168 0.00247 0.04054
Ca4 -0.00117 -0.00165 0.01066
Ca5 -0.01065 0.00218 0.02851
Ca6 -0.00032 0.00074 -0.00536
Sc1 0.00034 0.00208 -0.01246
Sc2 -0.00027 -0.01467 0.00328
Sc3 0.00009 0.01563 0.00055
Sc4 -0.00095 -0.00135 -0.01072

O26 moved by -0.00010 -0.00109 -0.01496; energy -43813.462055
O1 0.00012 0.00236 -0.00528
O2 0.00215 -0.00245 -0.00573
O3 0.00021 -0.00165 -0.00454
O4 0.00304 0.00623 -0.00759
O5 0.00028 -0.00421 0.00558
O6 0.03785 -0.02641 0.00066
O7 -0.00032 0.00274 -0.00283
O8 0.00028 -0.00186 -0.00532
O9 0.00459 -0.00488 0.00839
O10 -0.00010 0.00013 -0.00311
O11 -0.00037 -0.00159 -0.00201
O12 0.00017 0.00085 0.00278
O13 0.00020 -0.00391 -0.00391
O14 -0.00107 0.00387 -0.00240
O15 0.00168 0.00037 -0.00390
O16 0.00379 0.00419 0.02728
O17 -0.04301 0.02475 -0.00258
O18 -0.00362 0.00414 0.00622
O19 0.00256 -0.00584 -0.00120
O20 -0.00067 0.00136 -0.00571
O21 0.00007 0.00057 -0.00294
O22 -0.00183 -0.00050 -0.00405
O23 0.00021 -0.00072 -0.00564
O24 0.00033 -0.00001 -0.00127
O25 -0.00187 0.00026 -0.00426
O26 -0.01064 0.01702 0.16975
O27 -0.00094 -0.00213 -0.00476
O28 -0.00005 -0.00214 -0.00425
O29 0.00091 0.00178 -0.00304
O30 0.00121 0.00469 -0.00859
O31 -0.00097 -0.00107 0.00740
O32 -0.00024 -0.00017 -0.00322
P1 -0.00103 0.00167 0.00813
P2 -0.00097 -0.00014 0.00794
P3 0.00106 0.00458 0.00737
P4 -0.00106 -0.00840 0.00092
P5 0.00020 0.00227 -0.01319
P6 0.01549 -0.01165 -0.11412
P7 0.00083 0.00397 0.00636
P8 -0.00252 -0.00161 0.01096
Ca1 -0.00005 -0.00022 0.00502
Ca2 0.00026 -0.00022 0.00405
Ca3 -0.01963 -0.00270 -0.03601
Ca4 0.00117 0.00105 -0.00958
Ca5 0.01149 -0.00258 -0.02907
Ca6 -0.00011 -0.00042 0.00492
Sc1 -0.00019 -0.00171 0.00960
Sc2 0.00064 0.01520 -0.00297
Sc3 -0.00057 -0.01615 0.00024
Sc4 0.00100 0.00130 0.00947

O27 moved by 0.01500 0.00000 0.00000; energy -43813.459362
O1 0.00007 -0.00057 -0.00068
O2 0.00180 -0.00157 -0.00283
O3 -0.00004 0.00002 -0.00097
O4 -0.00010 0.00005 -0.00112
O5 -0.00048 -0.00002 -0.00024
O6 -0.00006 -0.00042 -0.00074
O7 -0.00031 -0.00034 -0.00092
O8 -0.00014 0.00019 -0.00088
O9 -0.00082 0.00073 -0.00211
O10 0.00111 -0.00009 0.00087
O11 0.00054 0.00041 -0.00127
O12 -0.00003 -0.00147 -0.00307
O13 -0.00044 0.00026 -0.00154
O14 0.00010 -0.00047 -0.00098
O15 0.00921 0.00316 -0.00877
O16 0.00077 -0.00251 -0.00191
O17 0.00147 0.00142 -0.00096
O18 0.00113 0.00103 -0.00094
O19 0.06280 0.00804 -0.03817
O20 -0.00173 0.00388 0.00110
O21 0.00089 0.00217 -0.00145
O22 0.07467 0.01610 0.02904
O23 0.00988 0.02541 -0.00179
O24 0.00800 0.02837 -0.00499
O25 -0.00293 0.00073 -0.00119
O26 -0.00154 -0.00010 0.00018
O27 -0.52277 -0.22794 0.09504
O28 0.00061 -0.00605 -0.00200
O29 0.00453 0.00609 0.00332
O30 -0.00348 0.00486 0.00291
O31 -0.00029 0.00055 -0.00140
O32 -0.00092 -0.00017 0.00049
P1 -0.00442 0.00037 0.00264
P2 -0.00027 0.00229 0.00068
P3 -0.00004 -0.00008 0.00226
P4 -0.00006 0.00212 0.00292
P5 0.00054 -0.00053 0.00389
P6 0.00148 0.00184 0.00221
P7 0.35782 0.14782 -0.05640
P8 0.00326 -0.01642 -0.00593
Ca1 0.00038 -0.00272 0.00030
Ca2 0.00032 -0.00085 0.00014
Ca3 -0.00020 0.00009 0.00241
Ca4 0.00077 -0.00211 0.00884
Ca5 0.00111 0.00969 0.00142
Ca6 0.00086 -0.00521 -0.00622
Sc1 -0.00049 0.00111 0.00201
Sc2 0.00064 -0.00081 0.00313
Sc3 -0.00310 -0.01151 0.00188
Sc4 -0.00013 0.01315 -0.01825

O27 moved by -0.01500 0.00000 0.00000; energy -43813.459189
O1 0.00005 0.00032 0.00151
O2 -0.00228 0.00149 0.00356
O3 -0.00055 0.00002 0.00203
O4 0.00030 0.00037 0.00123
O5 0.00001 0.00040 -0.00022
O6 0.00051 0.00005 0.00068
O7 0.00044 -0.00001 0.00191
O8 -0.00028 -0.00094 0.00159
O9 0.00027 -0.00076 0.00121
O10 -0.00075 -0.00021 0.00001
O11 -0.00060 -0.00028 0.00183
O12 0.00013 0.00010 0.00197
O13 0.00100 -0.00057 0.00149
O14 -0.00086 0.00016 0.00137
O15 -0.00937 -0.00369 0.00957
O16 -0.00079 0.00184 0.00071
O17 -0.00138 -0.00137 0.00025
O18 -0.00070 -0.00101 0.00029
O19 -0.06343 -0.00815 0.03881
O20 0.00229 -0.00364 -0.00046
O21 -0.00086 -0.00285 0.00183
O22 -0.07628 -0.01714 -0.03065
O23 -0.00950 -0.02447 0.00177
O24 -0.00755 -0.02859 0.00452
O25 0.00350 -0.00148 0.00256
O26 0.00194 0.00008 -0.00109
O27 0.55871 0.24993 -0.10055
O28 -0.00072 0.00613 0.00276
O29 -0.00408 -0.00585 -0.00376
O30 0.00356 -0.00475 -0.00327
O31 -0.00006 -0.00138 0.00159
O32 0.00083 0.00019 0.00029
P1 0.00436 0.00123 -0.00491
P2 -0.00019 -0.00157 -0.00226
P3 0.00030 0.00113 -0.00327
P4 0.00003 -0.00046 -0.00280
P5 -0.00008 0.00093 -0.00109
P6 -0.00197 -0.00159 -0.00079
P7 -0.39275 -0.16921 0.06302
P8 -0.00416 0.01642 0.00639
Ca1 -0.00021 0.00228 -0.00196
Ca2 0.00043 0.00042 -0.00230
Ca3 0.00044 -0.00012 -0.00045
Ca4 -0.00080 0.00164 -0.00776
Ca5 -0.00127 -0.00895 0.00027
Ca6 -0.00132 0.00558 0.00577
Sc1 0.00064 -0.00075 -0.00482
Sc2 -0.00032 0.00125 -0.00293
Sc3 0.00252 0.01085 -0.00091
Sc4 0.00086 -0.01302 0.01546

O27 moved by 0.00082 0.01498 0.00000; energy -43813.461451
O1 -0.00017 -0.00088 0.00250
O2 0.00070 -0.00180 -0.00271
O3 -0.00018 0.00034 -0.00011
O4 -0.00004 -0.00021 -0.00008
O5 -0.00049 -0.00204 -0.00241
O6 -0.00014 0.00125 0.00064
O7 -0.00007 -0.00052 0.00017
O8 -0.00021 0.00004 -0.00014
O9 -0.00135 0.00028 -0.00274
O10 0.00063 0.00152 0.00165
O11 0.00035 0.00046 -0.00048
O12 0.00006 -0.00140 -0.00155
O13 -0.00013 0.00033 -0.00073
O14 -0.00015 -0.00057 -0.00006
O15 0.00300 0.00094 -0.00417
O16 0.00096 -0.00087 0.00037
O17 0.00256 0.00610 -0.00143
O18 0.00182 0.00050 -0.00376
O19 0.00421 -0.02009 -0.00058
O20 -0.00170 0.00614 0.00001
O21 -0.00009 0.00195 -0.00139
O22 0.02708 -0.01367 0.01068
O23 0.01310 0.02483 -0.00618
O24 0.04596 0.05943 -0.01906
O25 -0.00216 0.00056 -0.00625
O26 -0.00167 0.00088 0.00173
O27 -0.26228 -0.23605 0.03617
O28 -0.00133 -0.00039 0.00714
O29 0.00647 0.00961 0.00347
O30 -0.00293 0.00979 0.00186
O31 -0.00010 0.00014 -0.00281
O32 -0.00005 0.00110 0.00154
P1 0.00104 0.00114 0.00447
P2 -0.00014 -0.00205 -0.00436
P3 0.00000 -0.00017 0.00072
P4 0.00000 0.00201 0.00097
P5 0.00020 0.00113 0.00745
P6 0.00183 -0.00171 0.00009
P7 0.16979 0.17092 -0.02204
P8 0.00028 -0.02401 -0.00307
Ca1 -0.00011 -0.00327 0.00072
Ca2 0.00037 -0.00122 -0.00108
Ca3 0.00001 -0.00003 0.00047
Ca4 -0.00056 0.00271 0.00322
Ca5 0.00419 0.01400 0.00683
Ca6 -0.00105 -0.00583 -0.00824
Sc1 -0.00089 0.00185 -0.00035
Sc2 0.00040 -0.00140 0.00234
Sc3 -0.00522 -0.02384 0.00749
Sc4 -0.00181 0.02206 -0.00695

O27 moved by -0.00082 -0.01498 0.00000; energy -43813.461431
O1 0.00029 0.00063 -0.00164
O2 -0.00121 0.00172 0.00345
O3 -0.00041 -0.00030 0.00119
O4 0.00024 0.00062 0.00021
O5 0.00003 0.00246 0.00196
O6 0.00059 -0.00161 -0.00066
O7 0.00020 0.00017 0.00083
O8 -0.00020 -0.00080 0.00086
O9 0.00081 -0.00030 0.00187
O10 -0.00028 -0.00179 -0.00077
O11 -0.00041 -0.00033 0.00106
O12 0.00004 0.00004 0.00044
O13 0.00070 -0.00065 0.00070
O14 -0.00062 0.00027 0.00046
O15 -0.00332 -0.00153 0.00512
O16 -0.00097 0.00013 -0.00155
O17 -0.00248 -0.00611 0.00081
O18 -0.00144 -0.00042 0.00317
O19 -0.00314 0.02035 -0.00052
O20 0.00226 -0.00590 0.00056
O21 0.00010 -0.00265 0.00178
O22 -0.02744 0.01381 -0.01132
O23 -0.01243 -0.02407 0.00600
O24 -0.04726 -0.06163 0.01920
O25 0.00276 -0.00134 0.00749
O26 0.00207 -0.00092 -0.00261
O27 0.27308 0.23928 -0.03889
O28 0.00132 0.00055 -0.00637
O29 -0.00607 -0.00938 -0.00399
O30 0.00309 -0.00965 -0.00228
O31 -0.00025 -0.00093 0.00306
O32 -0.00003 -0.00104 -0.00075
P1 -0.00095 0.00052 -0.00676
P2 -0.00029 0.00269 0.00270
P3 0.00026 0.00123 -0.00176
P4 -0.00004 -0.00034 -0.00087
P5 0.00025 -0.00082 -0.00473
P6 -0.00230 0.00202 0.00122
P7 -0.18067 -0.17286 0.02407
P8 -0.00126 0.02404 0.00372
Ca1 0.00027 0.00286 -0.00236
Ca2 0.00038 0.00079 -0.00110
Ca3 0.00022 0.00001 0.00145
Ca4 0.00055 -0.00326 -0.00203
Ca5 -0.00419 -0.01303 -0.00474
Ca6 0.00066 0.00606 0.00789
Sc1 0.00105 -0.00149 -0.00250
Sc2 -0.00008 0.00182 -0.00218
Sc3 0.00478 0.02330 -0.00665
Sc4 0.00176 -0.02221 0.00576

O27 moved by 0.00010 0.00109 0.01496; energy -43813.461842
O1 -0.00016 -0.00071 0.00712
O2 -0.00402 0.00345 0.00903
O3 -0.00117 0.00085 0.00589
O4 0.00048 -0.00022 0.00482
O5 0.00010 -0.00848 0.00796
O6 -0.00039 0.00306 0.00444
O7 0.00126 -0.00042 0.00555
O8 -0.00055 -0.00196 0.00461
O9 0.00288 -0.00334 0.00434
O10 -0.00112 0.00236 0.00187
O11 -0.00173 -0.00057 0.00564
O12 -0.00004 0.00159 0.00564
O13 0.00266 -0.00094 0.00531
O14 -0.00166 0.00019 0.00447
O15 -0.00904 -0.00664 0.01429
O16 0.00067 0.00214 0.00441
O17 0.00227 0.00437 -0.00011
O18 0.00200 -0.00360 -0.00150
O19 -0.05263 -0.01044 0.00935
O20 -0.00094 -0.00013 -0.00648
O21 -0.00043 -0.00540 0.00451
O22 0.03034 0.01360 -0.01341
O23 -0.00315 -0.01454 -0.01338
O24 -0.00850 -0.01444 -0.02153
O25 0.00589 -0.00698 0.01187
O26 -0.00141 0.00249 0.00439
O27 0.07341 0.01236 -0.19981
O28 0.00018 0.01307 0.01367
O29 -0.00279 -0.00253 -0.00769
O30 0.00401 0.00116 -0.00950
O31 -0.00159 -0.00346 0.00137
O32 0.00170 0.00265 0.00299
P1 0.00341 0.00331 -0.01477
P2 0.00033 -0.00823 -0.01298
P3 0.00063 0.00161 -0.01024
P4 -0.00002 -0.00113 -0.00948
P5 -0.00207 0.01225 -0.00289
P6 0.00127 -0.00555 -0.00527
P7 -0.02001 0.00308 0.12275
P8 -0.00357 0.00829 0.01672
Ca1 0.00019 0.00383 -0.00167
Ca2 0.00047 0.00019 -0.00678
Ca3 0.00061 -0.00021 -0.00670
Ca4 -0.00017 0.00417 -0.00953
Ca5 0.00872 0.00267 0.02351
Ca6 0.00011 -0.00652 0.00662
Sc1 0.00120 -0.00048 -0.01353
Sc2 -0.00190 0.00052 -0.00922
Sc3 -0.00039 0.00215 0.00825
Sc4 -0.02533 0.00146 0.05507

O27 moved by -0.00010 -0.00109 -0.01496; energy -43813.461822
O1 0.00029 0.00044 -0.00633
O2 0.00357 -0.00358 -0.00839
O3 0.00059 -0.00081 -0.00486
O4 -0.00028 0.00064 -0.00474
O5 -0.00055 0.00878 -0.00832
O6 0.00084 -0.00344 -0.00452
O7 -0.00114 0.00007 -0.00459
O8 0.00014 0.00123 -0.00393
O9 -0.00343 0.00330 -0.00527
O10 0.00151 -0.00269 -0.00097
O11 0.00169 0.00070 -0.00512
O12 0.00013 -0.00299 -0.00680
O13 -0.00211 0.00063 -0.00540
O14 0.00091 -0.00050 -0.00411
O15 0.00892 0.00615 -0.01370
O16 -0.00067 -0.00285 -0.00564
O17 -0.00213 -0.00424 -0.00063
O18 -0.00153 0.00362 0.00079
O19 0.05257 0.01054 -0.01018
O20 0.00151 0.00039 0.00718
O21 0.00044 0.00479 -0.00417
O22 -0.03052 -0.01393 0.01322
O23 0.00346 0.01524 0.01356
O24 0.00911 0.01483 0.02077
O25 -0.00539 0.00637 -0.01078
O26 0.00179 -0.00251 -0.00531
O27 -0.07991 -0.01618 0.20380
O28 -0.00018 -0.01324 -0.01312
O29 0.00330 0.00282 0.00728
O30 -0.00395 -0.00096 0.00916
O31 0.00123 0.00264 -0.00122
O32 -0.00182 -0.00264 -0.00220
P1 -0.00342 -0.00172 0.01265
P2 -0.00075 0.00904 0.01144
P3 -0.00037 -0.00057 0.00929
P4 -0.00002 0.00282 0.00967
P5 0.00250 -0.01177 0.00579
P6 -0.00172 0.00583 0.00672
P7 0.02241 -0.00157 -0.12354
P8 0.00258 -0.00839 -0.01628
Ca1 -0.00003 -0.00434 -0.00001
Ca2 0.00027 -0.00064 0.00464
Ca3 -0.00038 0.00018 0.00869
Ca4 0.00016 -0.00467 0.01077
Ca5 -0.00825 -0.00102 -0.02108
Ca6 -0.00053 0.00678 -0.00724
Sc1 -0.00106 0.00086 0.01081
Sc2 0.00223 -0.00011 0.00949
Sc3 -0.00025 -0.00305 -0.00718
Sc4 0.02821 -0.00026 -0.06011

O28 moved by 0.01500 0.00000 0.00000; energy -43813.462579
O1 -0.01165 -0.00150 -0.01648
O2 0.00025 -0.00116 0.00135
O3 -0.00130 0.00106 0.00159
O4 -0.00006 0.00002 -0.00005
O5 -0.00023 0.00002 -0.00019
O6 0.00024 -0.00004 0.00007
O7 -0.00032 -0.00083 0.00111
O8 -0.00013 0.00064 0.00031
O9 -0.00025 -0.00010 -0.00041
O10 0.00049 -0.03611 -0.02271
O11 -0.00007 0.00036 0.00088
O12 0.00014 -0.00090 -0.00049
O13 0.00035 0.00001 0.00022
O14 -0.00002 -0.00011 -0.00020
O15 0.00454 0.00638 -0.00259
O16 0.00001 -0.00026 -0.00057
O17 0.00011 0.00020 -0.00036
O18 0.00029 -0.00005 -0.00040
O19 0.00028 -0.00037 0.00068
O20 -0.00163 0.00286 -0.00107
O21 0.00296 0.00027 -0.00047
O22 0.01907 0.00091 0.00896
O23 0.00050 0.00490 0.00184
O24 0.00111 -0.00155 -0.00120
O25 0.00058 -0.00626 0.00122
O26 0.00017 0.00006 -0.00042
O27 0.00037 -0.00128 0.00039
O28 -0.09992 -0.01224 0.01086
O29 0.00088 0.00128 -0.00086
O30 -0.00019 0.00073 -0.00042
O31 -0.00021 -0.00046 0.00005
O32 0.01209 0.04564 0.03981
P1 -0.00826 0.00231 -0.00152
P2 0.08872 -0.01876 -0.02997
P3 0.00015 -0.00033 -0.00092
P4 -0.00064 0.00133 -0.00010
P5 0.00023 0.00042 0.00145
P6 -0.00023 -0.00007 0.00063
P7 -0.00228 0.00466 -0.00061
P8 0.00185 -0.00358 0.00135
Ca1 0.00536 -0.00206 -0.00056
Ca2 -0.00587 -0.00170 -0.00280
Ca3 0.00013 -0.00019 0.00102
Ca4 -0.00004 -0.00005 0.00048
Ca5 -0.00003 0.00009 0.00021
Ca6 -0.02242 -0.00111 0.00385
Sc1 0.00268 -0.00228 -0.00034
Sc2 0.00015 0.00033 -0.00020
Sc3 -0.00057 -0.00079 0.00091
Sc4 0.01263 0.01967 0.00668

O28 moved by -0.01500 0.00000 0.00000; energy -43813.462571
O1 0.01163 0.00134 0.01746
O2 -0.00071 0.00106 -0.00069
O3 0.00072 -0.00100 -0.00051
O4 0.00026 0.00038 0.00019
O5 -0.00023 0.00033 -0.00021
O6 0.00021 -0.00032 -0.00009
O7 0.00045 0.00047 -0.00008
O8 -0.00028 -0.00140 0.00042
O9 -0.00028 0.00005 -0.00044
O10 -0.00027 0.03532 0.02339
O11 0.00001 -0.00023 -0.00029
O12 -0.00004 -0.00045 -0.00058
O13 0.00023 -0.00033 -0.00024
O14 -0.00075 -0.00020 0.00063
O15 -0.00476 -0.00684 0.00337
O16 -0.00003 -0.00044 -0.00061
O17 -0.00001 -0.00017 -0.00030
O18 0.00013 0.00008 -0.00020
O19 0.00036 0.00047 -0.00138
O20 0.00224 -0.00265 0.00166
O21 -0.00294 -0.00091 0.00083
O22 -0.01928 -0.00096 -0.00918
O23 -0.00019 -0.00442 -0.00182
O24 -0.00098 0.00128 0.00079
O25 0.00004 0.00552 0.00001
O26 0.00024 -0.00008 -0.00047
O27 -0.00097 0.00144 -0.00017
O28 0.10147 0.01107 -0.01291
O29 -0.00048 -0.00111 0.00042
O30 0.00030 -0.00061 0.00004
O31 -0.00015 -0.00036 0.00018
O32 -0.01217 -0.04619 -0.03947
P1 0.00822 -0.00075 -0.00065
P2 -0.08997 0.02144 0.03128
P3 0.00011 0.00139 -0.00014
P4 0.00062 0.00032 0.00015
P5 0.00022 0.00000 0.00126
P6 -0.00025 0.00034 0.00070
P7 0.00254 -0.00421 0.00062
P8 -0.00280 0.00366 -0.00077
Ca1 -0.00520 0.00158 -0.00106
Ca2 0.00663 0.00121 0.00060
Ca3 0.00011 0.00018 0.00089
Ca4 0.00003 -0.00045 0.00060
Ca5 -0.00039 0.00034 0.00102
Ca6 0.02171 0.00148 -0.00423
Sc1 -0.00261 0.00277 -0.00256
Sc2 0.00015 0.00010 0.00034
Sc3 0.00003 0.00020 -0.00003
Sc4 -0.01289 -0.01976 -0.00783

O28 moved by 0.00082 0.01498 0.00000; energy -43813.460386
O1 0.00089 -0.02017 0.00363
O2 0.00334 -0.00278 -0.01005
O3 -0.00133 0.00484 0.00537
O4 -0.00001 -0.00114 0.00209
O5 -0.00013 -0.00121 0.00179
O6 0.00007 0.00139 0.00260
O7 -0.00003 -0.00353 0.00458
O8 -0.00037 0.00169 0.00067
O9 0.00115 -0.00092 0.00235
O10 -0.02584 0.04387 0.03950
O11 -0.00042 0.00142 0.00446
O12 0.00017 0.00014 0.00260
O13 0.00141 0.00037 0.00305
O14 -0.00011 -0.00083 0.00197
O15 0.01227 0.01344 -0.01508
O16 -0.00006 0.00011 0.00163
O17 0.00050 0.00019 0.00187
O18 -0.00038 -0.00016 0.00127
O19 -0.00153 -0.00083 0.00528
O20 -0.00307 0.01335 -0.00979
O21 -0.00072 0.01740 -0.00738
O22 0.01033 -0.00930 0.00932
O23 0.00047 0.02943 0.01071
O24 0.00017 -0.00885 0.00060
O25 -0.01121 0.02081 -0.01358
O26 -0.00003 0.00052 0.00173
O27 -0.00646 -0.00017 0.01349
O28 -0.01870 -0.39192 -0.31194
O29 0.00137 0.00667 -0.00473
O30 -0.00182 0.00431 -0.00104
O31 -0.00049 -0.00089 0.00194
O32 0.02961 0.03274 0.04839
P1 -0.00211 -0.01245 0.02636
P2 -0.00841 0.22523 0.17625
P3 0.00072 -0.00421 -0.00631
P4 -0.00064 0.00189 -0.00567
P5 -0.00014 0.00192 -0.00265
P6 -0.00006 -0.00093 -0.00381
P7 0.00501 0.01248 -0.01240
P8 0.00823 -0.02386 0.00998
Ca1 -0.00286 -0.02392 0.00415
Ca2 -0.00064 -0.00613 -0.01497
Ca3 0.00035 -0.00002 -0.00209
Ca4 -0.00005 0.00071 -0.00340
Ca5 -0.00046 -0.00233 -0.00538
Ca6 -0.00209 0.00769 0.02288
Sc1 -0.00350 0.00874 -0.00043
Sc2 -0.00069 0.00019 -0.00562
Sc3 0.00118 0.00083 -0.00001
Sc4 0.01708 0.06416 0.02583

O28 moved by -0.00082 -0.01498 0.00000; energy -43813.460378
O1 -0.00087 0.02003 -0.00179
O2 -0.00371 0.00252 0.01055
O3 0.00074 -0.00475 -0.00430
O4 0.00022 0.00153 -0.00192
O5 -0.00034 0.00155 -0.00217
O6 0.00037 -0.00174 -0.00260
O7 0.00018 0.00318 -0.00350
O8 -0.00005 -0.00249 0.00006
O9 -0.00166 0.00087 -0.00317
O10 0.02710 -0.04483 -0.03948
O11 0.00035 -0.00129 -0.00387
O12 -0.00007 -0.00146 -0.00363
O13 -0.00083 -0.00069 -0.00305
O14 -0.00068 0.00050 -0.00150
O15 -0.01222 -0.01382 0.01556
O16 0.00004 -0.00081 -0.00278
O17 -0.00040 -0.00015 -0.00250
O18 0.00080 0.00019 -0.00187
O19 0.00213 0.00088 -0.00599
O20 0.00358 -0.01301 0.01033
O21 0.00074 -0.01791 0.00762
O22 -0.01054 0.00873 -0.00997
O23 -0.00010 -0.02836 -0.01042
O24 -0.00003 0.00849 -0.00108
O25 0.01149 -0.02113 0.01454
O26 0.00043 -0.00054 -0.00259
O27 0.00564 0.00026 -0.01298
O28 0.01525 0.39343 0.32566
O29 -0.00090 -0.00632 0.00423
O30 0.00189 -0.00411 0.00070
O31 0.00012 0.00006 -0.00170
O32 -0.03041 -0.03280 -0.04862
P1 0.00206 0.01413 -0.02807
P2 0.00957 -0.23151 -0.19337
P3 -0.00046 0.00527 0.00524
P4 0.00064 -0.00024 0.00564
P5 0.00059 -0.00148 0.00534
P6 -0.00042 0.00120 0.00509
P7 -0.00451 -0.01181 0.01246
P8 -0.00912 0.02352 -0.00940
Ca1 0.00302 0.02327 -0.00570
Ca2 0.00140 0.00553 0.01276
Ca3 -0.00011 0.00001 0.00396
Ca4 0.00003 -0.00120 0.00445
Ca5 0.00003 0.00275 0.00652
Ca6 0.00156 -0.00768 -0.02302
Sc1 0.00346 -0.00802 -0.00257
Sc2 0.00098 0.00022 0.00572
Sc3 -0.00170 -0.00148 0.00090
Sc4 -0.01526 -0.05850 -0.02373

O28 moved by 0.00010 0.00109 0.01496; energy -43813.459510
O1 -0.00740 0.00500 0.05651
O2 0.00505 -0.00735 -0.00998
O3 -0.00135 0.00403 0.00431
O4 0.00045 -0.00151 0.00569
O5 -0.00018 -0.00111 0.00389
O6 -0.00017 0.00230 0.00552
O7 0.00144 -0.00174 0.00771
O8 -0.00097 -0.00273 0.00295
O9 0.00287 -0.00137 0.00614
O10 -0.01140 0.02615 -0.00264
O11 -0.00132 0.00052 0.00589
O12 -0.00002 0.00307 0.00699
O13 0.00262 -0.00076 0.00514
O14 -0.00196 -0.00121 0.00674
O15 0.00471 0.00226 -0.01496
O16 -0.00043 0.00000 0.00438
O17 0.00059 -0.00167 0.00550
O18 -0.00217 0.00073 0.00504
O19 -0.00235 0.00101 0.00881
O20 -0.00156 -0.00009 -0.00841
O21 -0.00071 0.00919 -0.00622
O22 0.01220 0.00304 0.01266
O23 0.00099 0.01624 0.00593
O24 -0.00222 -0.00764 0.00635
O25 -0.00944 0.00839 -0.01773
O26 0.00019 0.00045 0.00430
O27 -0.00316 0.00699 0.01407
O28 0.00848 -0.33505 -0.48122
O29 0.00062 0.00065 -0.00056
O30 -0.00170 0.00190 0.00087
O31 -0.00058 -0.00078 0.00509
O32 0.02234 0.04107 0.01744
P1 -0.00036 -0.00136 0.02531
P2 -0.02323 0.20708 0.36347
P3 0.00015 0.00018 -0.00863
P4 0.00128 -0.00054 -0.01301
P5 0.00005 0.00142 -0.00919
P6 -0.00022 -0.00040 -0.00977
P7 0.00595 0.00544 -0.02073
P8 0.00514 -0.00897 0.00413
Ca1 -0.00115 -0.01342 0.00938
Ca2 0.00051 -0.00969 -0.00944
Ca3 0.00066 0.00124 -0.00678
Ca4 -0.00004 0.00034 -0.00793
Ca5 -0.00069 -0.00317 -0.00785
Ca6 -0.00010 0.01507 0.02627
Sc1 -0.01012 0.01961 -0.01521
Sc2 -0.00188 -0.00054 -0.01103
Sc3 0.00211 0.00394 -0.00772
Sc4 0.00847 0.01376 0.03249

O28 moved by -0.00010 -0.00109 -0.01496; energy -43813.459328
O1 0.00804 -0.00555 -0.05777
O2 -0.00562 0.00735 0.01086
O3 0.00076 -0.00398 -0.00320
O4 -0.00025 0.00194 -0.00561
O5 -0.00028 0.00146 -0.00432
O6 0.00062 -0.00268 -0.00559
O7 -0.00132 0.00138 -0.00673
O8 0.00057 0.00203 -0.00223
O9 -0.00342 0.00133 -0.00704
O10 0.01183 -0.02654 0.00400
O11 0.00126 -0.00039 -0.00532
O12 0.00012 -0.00447 -0.00812
O13 -0.00206 0.00045 -0.00518
O14 0.00121 0.00092 -0.00640
O15 -0.00505 -0.00295 0.01587
O16 0.00041 -0.00069 -0.00560
O17 -0.00050 0.00172 -0.00621
O18 0.00261 -0.00071 -0.00569
O19 0.00299 -0.00094 -0.00961
O20 0.00211 0.00037 0.00898
O21 0.00070 -0.00990 0.00667
O22 -0.01241 -0.00328 -0.01334
O23 -0.00067 -0.01571 -0.00586
O24 0.00232 0.00738 -0.00682
O25 0.01008 -0.00930 0.01902
O26 0.00022 -0.00048 -0.00522
O27 0.00247 -0.00673 -0.01367
O28 -0.01271 0.36083 0.51417
O29 -0.00020 -0.00044 0.00004
O30 0.00183 -0.00177 -0.00128
O31 0.00022 -0.00005 -0.00490
O32 -0.02297 -0.04191 -0.01670
P1 0.00042 0.00299 -0.02781
P2 0.02635 -0.23219 -0.39609
P3 0.00012 0.00085 0.00757
P4 -0.00134 0.00222 0.01318
P5 0.00040 -0.00099 0.01199
P6 -0.00026 0.00066 0.01119
P7 -0.00553 -0.00495 0.02091
P8 -0.00611 0.00898 -0.00348
Ca1 0.00129 0.01302 -0.01107
Ca2 0.00023 0.00935 0.00720
Ca3 -0.00043 -0.00128 0.00875
Ca4 0.00003 -0.00084 0.00908
Ca5 0.00026 0.00361 0.00913
Ca6 -0.00033 -0.01497 -0.02655
Sc1 0.01045 -0.01951 0.01246
Sc2 0.00220 0.00099 0.01123
Sc3 -0.00266 -0.00455 0.00870
Sc4 -0.00799 -0.01207 -0.03360

O29 moved by 0.01500 0.00000 0.00000; energy -43813.460028
O1 0.00009 -0.00050 0.00155
O2 -0.00124 0.00130 0.00284
O3 -0.00057 0.00008 0.00307
O4 0.00028 0.00032 0.00118
O5 0.00002 0.00290 0.00014
O6 0.00033 -0.00066 0.00106
O7 0.00039 -0.00020 0.00194
O8 -0.00029 -0.00083 0.00163
O9 0.00179 0.00013 0.00213
O10 -0.00175 -0.00189 0.00073
O11 -0.00083 -0.00028 0.00238
O12 0.00005 0.00061 0.00141
O13 0.00123 -0.00063 0.00200
O14 -0.00080 0.00015 0.00133
O15 -0.00075 0.00083 0.00160
O16 -0.00030 -0.00068 0.00019
O17 -0.00063 -0.00683 0.00256
O18 -0.00630 0.00154 0.00103
O19 -0.00097 0.00378 -0.00128
O20 0.06220 0.01266 0.03437
O21 0.00021 -0.00025 0.00176
O22 -0.00350 0.00533 -0.00370
O23 0.00350 0.02778 0.00361
O24 0.01143 0.02232 -0.00060
O25 0.00141 0.00176 0.00213
O26 0.00157 -0.00023 -0.00113
O27 0.00402 0.00615 -0.00344
O28 0.00067 0.00116 0.00073
O29 -0.43618 -0.22538 -0.08063
O30 0.06826 0.01583 -0.02977
O31 0.00446 0.00310 0.00689
O32 0.00150 -0.00190 0.00014
P1 0.00003 -0.00074 -0.00472
P2 -0.00012 0.00188 -0.00308
P3 0.00056 0.00072 -0.00424
P4 -0.00005 -0.00028 -0.00276
P5 -0.00228 -0.00332 -0.00156
P6 -0.00267 0.00207 -0.00164
P7 0.00120 -0.01721 0.00621
P8 0.27640 0.13910 0.04296
Ca1 0.00218 -0.00107 -0.00887
Ca2 0.00038 0.00040 -0.00296
Ca3 0.00039 0.00014 -0.00033
Ca4 0.00033 -0.00255 -0.00045
Ca5 0.00170 -0.00471 0.00655
Ca6 0.00194 0.01239 0.00153
Sc1 0.00055 -0.00032 -0.00446
Sc2 -0.00019 0.00132 -0.00459
Sc3 0.01115 0.01609 0.02625
Sc4 -0.00078 -0.01139 -0.00170

O29 moved by -0.01500 0.00000 0.00000; energy -43813.459889
O1 0.00004 0.00023 -0.00069
O2 0.00074 -0.00138 -0.00210
O3 -0.00001 -0.00004 -0.00200
O4 -0.00008 0.00010 -0.00106
O5 -0.00046 -0.00253 -0.00056
O6 0.00012 0.00029 -0.00110
O7 -0.00026 -0.00014 -0.00094
O8 -0.00012 0.00007 -0.00091
O9 -0.00231 -0.00016 -0.00304
O10 0.00214 0.00159 0.00020
O11 0.00077 0.00041 -0.00181
O12 0.00005 -0.00197 -0.00250
O13 -0.00066 0.00032 -0.00203
O14 0.00003 -0.00046 -0.00093
O15 0.00048 -0.00141 -0.00072
O16 0.00028 -0.00002 -0.00139
O17 0.00064 0.00682 -0.00325
O18 0.00670 -0.00156 -0.00185
O19 0.00160 -0.00367 0.00049
O20 -0.06286 -0.01289 -0.03510
O21 -0.00020 -0.00045 -0.00136
O22 0.00309 -0.00557 0.00304
O23 -0.00272 -0.02700 -0.00353
O24 -0.01115 -0.02212 0.00015
O25 -0.00080 -0.00252 -0.00083
O26 -0.00117 0.00019 0.00023
O27 -0.00460 -0.00594 0.00360
O28 -0.00069 -0.00104 0.00007
O29 0.46309 0.24617 0.08344
O30 -0.06913 -0.01654 0.03021
O31 -0.00474 -0.00386 -0.00662
O32 -0.00156 0.00195 0.00064
P1 0.00001 0.00236 0.00243
P2 -0.00037 -0.00118 0.00143
P3 -0.00030 0.00034 0.00320
P4 0.00002 0.00194 0.00286
P5 0.00261 0.00373 0.00436
P6 0.00220 -0.00177 0.00298
P7 -0.00083 0.01751 -0.00597
P8 -0.30372 -0.15966 -0.04667
Ca1 -0.00207 0.00065 0.00722
Ca2 0.00038 -0.00083 0.00078
Ca3 -0.00016 -0.00017 0.00225
Ca4 -0.00033 0.00204 0.00157
Ca5 -0.00216 0.00519 -0.00523
Ca6 -0.00194 -0.01161 -0.00246
Sc1 -0.00039 0.00068 0.00162
Sc2 0.00052 -0.00090 0.00475
Sc3 -0.01050 -0.01644 -0.02326
Sc4 0.00080 0.01126 0.00038

O29 moved by 0.00082 0.01498 0.00000; energy -43813.461191
O1 0.00025 0.00116 -0.00056
O2 -0.00139 0.00143 0.00314
O3 -0.00041 -0.00041 0.00137
O4 0.00026 0.00065 0.00027
O5 -0.00078 0.00327 0.00045
O6 0.00028 -0.00170 -0.00182
O7 0.00022 0.00020 0.00088
O8 -0.00020 -0.00086 0.00093
O9 0.00097 0.00003 0.00382
O10 -0.00175 -0.00138 -0.00190
O11 -0.00045 -0.00043 0.00116
O12 0.00007 0.00016 0.00050
O13 0.00073 -0.00073 0.00080
O14 -0.00067 0.00029 0.00055
O15 -0.00147 0.00061 0.00376
O16 0.00002 0.00101 -0.00136
O17 -0.00184 -0.00180 -0.00687
O18 -0.00510 0.00382 0.01218
O19 -0.00105 0.00588 -0.00048
O20 0.01225 -0.01741 0.00452
O21 0.00003 -0.00194 0.00194
O22 -0.00268 0.00913 -0.00224
O23 0.04178 0.06967 0.01948
O24 0.01060 0.01874 0.00405
O25 0.00203 0.00019 0.00411
O26 0.00032 0.00034 -0.00220
O27 0.00587 0.00957 -0.00344
O28 0.00120 0.00651 0.00043
O29 -0.25202 -0.27068 -0.03887
O30 0.02941 -0.01030 -0.01314
O31 0.00056 0.00069 0.00367
O32 0.00177 -0.00081 -0.00196
P1 0.00077 0.00062 -0.00689
P2 -0.00039 -0.00166 0.00054
P3 0.00030 0.00127 -0.00196
P4 0.00000 -0.00043 -0.00102
P5 0.00403 -0.00340 -0.00493
P6 -0.00076 -0.00082 0.00440
P7 -0.00125 -0.02231 0.00327
P8 0.16081 0.18992 0.02085
Ca1 0.00012 0.00306 -0.00545
Ca2 0.00041 0.00091 -0.00093
Ca3 0.00016 -0.00007 0.00131
Ca4 -0.00006 -0.00327 -0.00051
Ca5 -0.00069 -0.00590 0.00886
Ca6 0.00303 0.01400 -0.00108
Sc1 0.00087 -0.00131 -0.00274
Sc2 -0.00041 0.00243 -0.00247
Sc3 -0.00253 0.02681 0.00547
Sc4 -0.00322 -0.02478 -0.00988

O29 moved by -0.00082 -0.01498 0.00000; energy -43813.461148
O1 -0.00012 -0.00142 0.00137
O2 0.00091 -0.00152 -0.00244
O3 -0.00017 0.00045 -0.00032
O4 -0.00006 -0.00023 -0.00017
O5 0.00033 -0.00293 -0.00086
O6 0.00018 0.00132 0.00174
O7 -0.00010 -0.00054 0.00010
O8 -0.00021 0.00012 -0.00023
O9 -0.00152 -0.00007 -0.00470
O10 0.00212 0.00103 0.00279
O11 0.00040 0.00056 -0.00062
O12 0.00003 -0.00154 -0.00161
O13 -0.00018 0.00042 -0.00086
O14 -0.00010 -0.00059 -0.00017
O15 0.00124 -0.00115 -0.00295
O16 -0.00003 -0.00168 0.00015
O17 0.00194 0.00187 0.00617
O18 0.00552 -0.00384 -0.01274
O19 0.00168 -0.00578 -0.00022
O20 -0.01140 0.01790 -0.00365
O21 -0.00001 0.00128 -0.00156
O22 0.00236 -0.00939 0.00165
O23 -0.04277 -0.07162 -0.02008
O24 -0.01025 -0.01887 -0.00433
O25 -0.00146 -0.00088 -0.00288
O26 0.00008 -0.00034 0.00128
O27 -0.00652 -0.00943 0.00371
O28 -0.00125 -0.00647 0.00025
O29 0.26727 0.27803 0.04153
O30 -0.02947 0.01076 0.01283
O31 -0.00095 -0.00154 -0.00353
O32 -0.00184 0.00080 0.00271
P1 -0.00077 0.00095 0.00467
P2 -0.00008 0.00244 -0.00207
P3 -0.00004 -0.00023 0.00096
P4 -0.00003 0.00209 0.00117
P5 -0.00357 0.00388 0.00771
P6 0.00029 0.00107 -0.00295
P7 0.00158 0.02275 -0.00325
P8 -0.17604 -0.19572 -0.02239
Ca1 0.00006 -0.00354 0.00373
Ca2 0.00034 -0.00133 -0.00122
Ca3 0.00007 0.00004 0.00065
Ca4 0.00005 0.00278 0.00161
Ca5 0.00029 0.00627 -0.00767
Ca6 -0.00298 -0.01315 0.00001
Sc1 -0.00072 0.00167 -0.00004
Sc2 0.00072 -0.00199 0.00270
Sc3 0.00187 -0.02746 -0.00477
Sc4 0.00334 0.02482 0.00874

O29 moved by 0.00010 0.00109 0.01496; energy -43813.461765
O1 0.00023 -0.00489 0.00711
O2 -0.00219 0.00235 0.00515
O3 -0.00128 0.00149 0.00733
O4 0.00046 -0.00027 0.00422
O5 -0.00158 0.00544 0.00068
O6 0.00021 0.00076 0.00543
O7 0.00105 -0.00094 0.00548
O8 -0.00057 -0.00156 0.00418
O9 0.00319 0.00013 0.00812
O10 0.00269 -0.00396 0.00794
O11 -0.00200 -0.00047 0.00654
O12 0.00011 0.00259 0.00490
O13 0.00292 -0.00106 0.00593
O14 -0.00145 0.00018 0.00401
O15 -0.00055 0.00102 0.00116
O16 -0.00106 -0.00261 0.00253
O17 -0.00062 -0.01158 0.01217
O18 -0.01106 0.01352 0.01876
O19 0.00123 0.00105 -0.00711
O20 0.04678 0.01257 0.00732
O21 -0.00017 0.00158 0.00349
O22 -0.00455 0.00027 -0.01043
O23 0.01376 0.02663 -0.01912
O24 0.00584 0.01811 -0.01357
O25 0.00063 0.00228 0.00173
O26 0.00242 -0.00166 0.00234
O27 0.00372 0.00436 -0.00797
O28 -0.00056 -0.00388 0.00044
O29 -0.10392 -0.05761 -0.20514
O30 -0.01724 -0.01713 -0.01726
O31 0.00259 0.00429 0.00982
O32 -0.00060 -0.00166 0.00569
P1 0.00055 -0.00358 -0.00659
P2 -0.00123 0.00976 -0.00846
P3 0.00109 0.00060 -0.01138
P4 -0.00015 -0.00106 -0.00898
P5 0.00383 -0.00869 -0.01065
P6 -0.00241 0.00550 -0.01153
P7 0.00224 -0.01221 0.01756
P8 0.03120 0.02060 0.12281
Ca1 0.00006 -0.00488 -0.01134
Ca2 0.00055 -0.00061 -0.00916
Ca3 0.00065 0.00075 -0.00514
Ca4 -0.00041 -0.00388 -0.00061
Ca5 -0.00042 0.00462 0.00900
Ca6 -0.00622 0.00377 0.01790
Sc1 0.00036 0.00130 -0.01138
Sc2 -0.00193 0.00099 -0.01213
Sc3 0.03430 0.00308 0.07363
Sc4 -0.00048 -0.00542 0.00454

O29 moved by -0.00010 -0.00109 -0.01496; energy -43813.461799
O1 -0.00012 0.00464 -0.00624
O2 0.00167 -0.00240 -0.00435
O3 0.00069 -0.00145 -0.00621
O4 -0.00025 0.00069 -0.00408
O5 0.00110 -0.00499 -0.00110
O6 0.00024 -0.00115 -0.00545
O7 -0.00091 0.00059 -0.00444
O8 0.00015 0.00079 -0.00344
O9 -0.00369 -0.00016 -0.00889
O10 -0.00236 0.00369 -0.00710
O11 0.00193 0.00059 -0.00592
O12 -0.00001 -0.00393 -0.00596
O13 -0.00233 0.00073 -0.00592
O14 0.00067 -0.00048 -0.00359
O15 0.00027 -0.00159 -0.00024
O16 0.00103 0.00189 -0.00372
O17 0.00071 0.01135 -0.01267
O18 0.01123 -0.01315 -0.01894
O19 -0.00059 -0.00092 0.00627
O20 -0.04686 -0.01234 -0.00666
O21 0.00018 -0.00229 -0.00307
O22 0.00412 -0.00046 0.00974
O23 -0.01311 -0.02562 0.01953
O24 -0.00561 -0.01803 0.01293
O25 0.00001 -0.00302 -0.00038
O26 -0.00197 0.00162 -0.00326
O27 -0.00426 -0.00412 0.00810
O28 0.00053 0.00405 0.00037
O29 0.09949 0.05486 0.19929
O30 0.01779 0.01715 0.01640
O31 -0.00289 -0.00505 -0.00946
O32 0.00051 0.00169 -0.00487
P1 -0.00051 0.00519 0.00421
P2 0.00084 -0.00908 0.00677
P3 -0.00082 0.00046 0.01027
P4 0.00011 0.00270 0.00902
P5 -0.00332 0.00900 0.01329
P6 0.00189 -0.00516 0.01284
P7 -0.00192 0.01246 -0.01728
P8 -0.03150 -0.01999 -0.12125
Ca1 0.00013 0.00448 0.00959
Ca2 0.00019 0.00019 0.00695
Ca3 -0.00040 -0.00077 0.00705
Ca4 0.00040 0.00330 0.00174
Ca5 0.00002 -0.00424 -0.00755
Ca6 0.00636 -0.00276 -0.01879
Sc1 -0.00019 -0.00095 0.00848
Sc2 0.00223 -0.00054 0.01220
Sc3 -0.03132 -0.00262 -0.06830
Sc4 0.00048 0.00511 -0.00592

O30 moved by 0.01500 0.00000 0.00000; energy -43813.461069
O1 0.00009 0.00085 -0.00193
O2 0.00112 -0.00133 -0.00266
O3 0.00012 -0.00043 -0.00214
O4 -0.00005 0.00040 -0.00175
O5 0.00007 -0.00348 -0.00050
O6 -0.00009 -0.00053 -0.00249
O7 -0.00038 0.00001 -0.00154
O8 -0.00006 0.00031 -0.00138
O9 -0.00175 -0.00036 -0.00310
O10 -0.00013 0.00014 -0.00100
O11 0.00083 0.00035 -0.00229
O12 0.00005 -0.00213 -0.00281
O13 -0.00086 0.00025 -0.00254
O14 0.00012 -0.00032 -0.00142
O15 0.00117 -0.00091 -0.00260
O16 0.00068 0.00124 -0.00175
O17 0.01930 0.00636 -0.00672
O18 0.01671 -0.00565 -0.00721
O19 0.00070 -0.00153 0.00296
O20 -0.00970 0.00154 0.00685
O21 0.00020 0.00031 -0.00154
O22 0.00280 -0.00288 0.00423
O23 0.01200 -0.03189 -0.04034
O24 -0.00010 -0.01124 0.00798
O25 -0.00087 -0.00048 -0.00145
O26 0.00018 0.00119 -0.00170
O27 -0.00381 -0.00271 0.00431
O28 -0.00027 -0.00180 -0.00126
O29 0.06927 0.02619 -0.02076
O30 -0.30196 0.05068 0.25025
O31 -0.00053 -0.00330 -0.00417
O32 -0.00007 0.00004 -0.00135
P1 -0.00165 0.00107 0.00370
P2 -0.00058 -0.00038 0.00262
P3 -0.00019 0.00017 0.00399
P4 -0.00001 0.00167 0.00380
P5 0.00172 0.00463 0.00695
P6 0.00177 -0.00320 0.00818
P7 -0.00067 0.00823 -0.00842
P8 0.16818 -0.01817 -0.16255
Ca1 0.00046 -0.00113 0.00297
Ca2 0.00038 -0.00029 0.00176
Ca3 -0.00002 -0.00044 0.00364
Ca4 -0.00019 0.00157 0.00061
Ca5 0.00641 -0.00036 -0.00787
Ca6 -0.00265 -0.00261 -0.00053
Sc1 -0.00030 0.00023 0.00315
Sc2 0.00076 0.00010 0.00544
Sc3 0.01747 -0.02238 -0.02809
Sc4 0.00429 0.01242 0.00242

O30 moved by -0.01500 0.00000 0.00000; energy -43813.461079
O1 0.00004 -0.00113 0.00281
O2 -0.00163 0.00127 0.00344
O3 -0.00072 0.00048 0.00327
O4 0.00025 0.00002 0.00189
O5 -0.00055 0.00395 0.00009
O6 0.00055 0.00015 0.00250
O7 0.00051 -0.00036 0.00257
O8 -0.00036 -0.00107 0.00212
O9 0.00125 0.00034 0.00231
O10 0.00047 -0.00048 0.00192
O11 -0.00091 -0.00022 0.00291
O12 0.00005 0.00079 0.00175
O13 0.00145 -0.00058 0.00255
O14 -0.00089 0.00003 0.00185
O15 -0.00144 0.00035 0.00348
O16 -0.00072 -0.00198 0.00058
O17 -0.01940 -0.00665 0.00649
O18 -0.01672 0.00591 0.00680
O19 -0.00008 0.00167 -0.00377
O20 0.01004 -0.00151 -0.00542
O21 -0.00019 -0.00099 0.00195
O22 -0.00319 0.00266 -0.00491
O23 -0.01196 0.03196 0.03983
O24 0.00033 0.01121 -0.00861
O25 0.00148 -0.00023 0.00275
O26 0.00030 -0.00125 0.00078
O27 0.00323 0.00294 -0.00412
O28 0.00023 0.00189 0.00200
O29 -0.06811 -0.02530 0.01903
O30 0.29971 -0.05318 -0.23900
O31 0.00021 0.00253 0.00448
O32 -0.00002 -0.00005 0.00218
P1 0.00168 0.00052 -0.00603
P2 0.00015 0.00116 -0.00428
P3 0.00047 0.00089 -0.00511
P4 -0.00003 -0.00003 -0.00376
P5 -0.00125 -0.00432 -0.00432
P6 -0.00236 0.00360 -0.00698
P7 0.00098 -0.00799 0.00865
P8 -0.16356 0.01825 0.15031
Ca1 -0.00027 0.00066 -0.00476
Ca2 0.00037 -0.00014 -0.00399
Ca3 0.00027 0.00042 -0.00173
Ca4 0.00017 -0.00214 0.00050
Ca5 -0.00677 0.00060 0.00931
Ca6 0.00213 0.00302 0.00020
Sc1 0.00046 0.00012 -0.00605
Sc2 -0.00047 0.00034 -0.00537
Sc3 -0.02098 0.02445 0.03057
Sc4 -0.00425 -0.01259 -0.00368

O30 moved by 0.00082 0.01498 0.00000; energy -43813.462302
O1 0.00011 0.00080 0.00019
O2 -0.00105 0.00064 0.00223
O3 -0.00042 -0.00013 0.00071
O4 0.00032 0.00081 -0.00007
O5 -0.00125 0.00733 0.00005
O6 0.00074 -0.00304 -0.00189
O7 0.00020 0.00028 0.00083
O8 -0.00022 -0.00111 0.00065
O9 0.00108 0.00042 0.00380
O10 -0.00039 0.00060 -0.00062
O11 -0.00043 -0.00046 0.00110
O12 0.00006 0.00059 0.00061
O13 0.00075 -0.00095 0.00064
O14 -0.00068 0.00039 0.00042
O15 -0.00143 -0.00013 0.00402
O16 -0.00067 0.00018 -0.00218
O17 -0.00169 -0.00947 -0.00263
O18 -0.00522 0.01063 0.01149
O19 -0.00305 0.00889 0.00060
O20 0.00409 -0.01758 -0.02099
O21 -0.00010 -0.00221 0.00113
O22 -0.00247 0.00689 -0.00269
O23 -0.03227 0.02037 0.04876
O24 -0.00278 0.02405 -0.00591
O25 0.00135 -0.00132 0.00348
O26 0.00280 -0.00065 -0.00506
O27 0.00430 0.00937 0.00062
O28 0.00063 0.00411 0.00181
O29 0.02008 -0.01005 -0.01781
O30 0.03654 -0.13901 -0.00537
O31 -0.00030 0.00220 0.00588
O32 0.00053 0.00090 -0.00026
P1 0.00126 0.00235 -0.00551
P2 -0.00027 -0.00257 -0.00120
P3 0.00021 0.00164 -0.00138
P4 0.00001 -0.00086 -0.00095
P5 0.00355 -0.00836 -0.01024
P6 -0.00387 0.00290 0.00397
P7 -0.00244 -0.02391 0.00350
P8 0.00838 0.10097 -0.01277
Ca1 -0.00076 0.00314 -0.00084
Ca2 0.00039 0.00007 -0.00109
Ca3 0.00032 0.00022 0.00250
Ca4 0.00004 -0.00576 0.00039
Ca5 -0.00003 0.00338 0.00590
Ca6 0.00044 -0.00416 0.00620
Sc1 0.00054 -0.00063 -0.00239
Sc2 -0.00007 0.00297 -0.00328
Sc3 -0.02372 0.03047 0.00313
Sc4 -0.00317 -0.01520 -0.00950

O30 moved by -0.00082 -0.01498 0.00000; energy -43813.462291
O1 0.00002 -0.00109 0.00069
O2 0.00054 -0.00070 -0.00146
O3 -0.00017 0.00018 0.00041
O4 -0.00011 -0.00039 0.00021
O5 0.00078 -0.00700 -0.00044
O6 -0.00030 0.00269 0.00186
O7 -0.00007 -0.00063 0.00020
O8 -0.00020 0.00035 0.00009
O9 -0.00159 -0.00048 -0.00463
O10 0.00074 -0.00093 0.00155
O11 0.00036 0.00058 -0.00050
O12 0.00004 -0.00194 -0.00167
O13 -0.00016 0.00063 -0.00064
O14 -0.00010 -0.00069 0.00000
O15 0.00117 -0.00042 -0.00317
O16 0.00067 -0.00085 0.00101
O17 0.00173 0.00955 0.00188
O18 0.00567 -0.01050 -0.01204
O19 0.00373 -0.00882 -0.00142
O20 -0.00368 0.01759 0.02198
O21 0.00011 0.00154 -0.00073
O22 0.00205 -0.00714 0.00195
O23 0.03316 -0.01999 -0.04939
O24 0.00279 -0.02397 0.00530
O25 -0.00074 0.00061 -0.00221
O26 -0.00243 0.00065 0.00419
O27 -0.00491 -0.00924 -0.00052
O28 -0.00067 -0.00404 -0.00107
O29 -0.01972 0.00997 0.01723
O30 -0.03446 0.14085 0.00122
O31 -0.00007 -0.00302 -0.00563
O32 -0.00062 -0.00091 0.00110
P1 -0.00123 -0.00077 0.00321
P2 -0.00015 0.00338 -0.00045
P3 0.00007 -0.00059 0.00028
P4 -0.00005 0.00251 0.00100
P5 -0.00311 0.00882 0.01295
P6 0.00341 -0.00269 -0.00258
P7 0.00279 0.02433 -0.00320
P8 -0.01085 -0.10128 0.01612
Ca1 0.00094 -0.00363 -0.00095
Ca2 0.00035 -0.00050 -0.00113
Ca3 -0.00009 -0.00025 -0.00061
Ca4 -0.00006 0.00526 0.00069
Ca5 0.00007 -0.00437 -0.00397
Ca6 -0.00089 0.00463 -0.00659
Sc1 -0.00038 0.00099 -0.00050
Sc2 0.00037 -0.00253 0.00339
Sc3 0.02205 -0.03082 -0.00136
Sc4 0.00319 0.01504 0.00832

O30 moved by 0.00010 0.00109 0.01496; energy -43813.459892
O1 -0.00004 -0.00362 0.00652
O2 -0.00290 0.00302 0.00688
O3 -0.00128 0.00124 0.00805
O4 0.00029 -0.00072 0.00492
O5 -0.00081 0.00281 -0.00005
O6 -0.00037 0.00261 0.00648
O7 0.00111 -0.00108 0.00567
O8 -0.00057 -0.00144 0.00476
O9 0.00223 0.00023 0.00439
O10 -0.00083 -0.00337 0.00540
O11 -0.00204 -0.00031 0.00660
O12 0.00004 0.00220 0.00462
O13 0.00296 -0.00063 0.00634
O14 -0.00146 -0.00009 0.00429
O15 -0.00155 0.00137 0.00365
O16 -0.00159 -0.00358 0.00271
O17 -0.00301 -0.00582 0.01016
O18 -0.00204 0.00973 0.00590
O19 0.00345 -0.00176 -0.00968
O20 -0.01472 -0.01313 0.06031
O21 -0.00004 0.00005 0.00394
O22 -0.00454 0.00261 -0.00879
O23 -0.02941 0.03386 0.02267
O24 0.00114 0.00722 -0.01251
O25 0.00198 0.00207 0.00400
O26 -0.00121 -0.00435 0.00792
O27 0.00309 0.00265 -0.00930
O28 -0.00020 -0.00049 0.00163
O29 -0.02798 -0.01191 -0.01718
O30 0.23496 -0.02671 -0.45419
O31 -0.00084 0.00554 0.00643
O32 0.00016 -0.00268 0.00549
P1 0.00125 -0.00235 -0.01020
P2 0.00113 0.00720 -0.00868
P3 0.00104 0.00032 -0.01220
P4 -0.00009 -0.00015 -0.00911
P5 -0.00213 -0.00793 -0.00642
P6 0.00410 0.00460 -0.01532
P7 -0.00008 -0.00522 0.01713
P8 -0.14782 0.01218 0.34332
Ca1 0.00135 -0.00329 -0.01386
Ca2 0.00029 -0.00007 -0.00873
Ca3 0.00013 0.00100 -0.00755
Ca4 -0.00009 -0.00151 0.00071
Ca5 -0.00292 0.00641 0.01972
Ca6 -0.00454 0.01094 0.00175
Sc1 0.00078 0.00059 -0.01251
Sc2 -0.00134 -0.00110 -0.01167
Sc3 -0.00118 -0.00141 0.03610
Sc4 -0.00386 -0.01575 -0.00052

O30 moved by -0.00010 -0.00109 -0.01496; energy -43813.459750
O1 0.00016 0.00339 -0.00570
O2 0.00240 -0.00311 -0.00616
O3 0.00070 -0.00120 -0.00701
O4 -0.00009 0.00114 -0.00482
O5 0.00036 -0.00244 -0.00040
O6 0.00082 -0.00299 -0.00656
O7 -0.00099 0.00073 -0.00469
O8 0.00016 0.00069 -0.00406
O9 -0.00278 -0.00026 -0.00531
O10 0.00122 0.00311 -0.00453
O11 0.00199 0.00044 -0.00606
O12 0.00006 -0.00357 -0.00574
O13 -0.00240 0.00032 -0.00640
O14 0.00069 -0.00021 -0.00391
O15 0.00128 -0.00196 -0.00277
O16 0.00156 0.00287 -0.00394
O17 0.00301 0.00580 -0.01085
O18 0.00255 -0.00971 -0.00658
O19 -0.00279 0.00184 0.00891
O20 0.01561 0.01406 -0.06209
O21 0.00005 -0.00076 -0.00356
O22 0.00421 -0.00289 0.00823
O23 0.03052 -0.03409 -0.02286
O24 -0.00097 -0.00758 0.01207
O25 -0.00137 -0.00285 -0.00270
O26 0.00159 0.00427 -0.00878
O27 -0.00373 -0.00249 0.00957
O28 0.00017 0.00064 -0.00085
O29 0.02858 0.01211 0.01709
O30 -0.25733 0.02656 0.48354
O31 0.00048 -0.00628 -0.00616
O32 -0.00026 0.00275 -0.00473
P1 -0.00122 0.00399 0.00793
P2 -0.00159 -0.00657 0.00709
P3 -0.00078 0.00074 0.01121
P4 0.00006 0.00182 0.00926
P5 0.00251 0.00832 0.00930
P6 -0.00457 -0.00432 0.01675
P7 0.00036 0.00574 -0.01709
P8 0.16833 -0.01180 -0.37036
Ca1 -0.00121 0.00291 0.01228
Ca2 0.00046 -0.00036 0.00659
Ca3 0.00010 -0.00103 0.00952
Ca4 0.00009 0.00100 0.00045
Ca5 0.00257 -0.00620 -0.01835
Ca6 0.00420 -0.01066 -0.00229
Sc1 -0.00063 -0.00023 0.00972
Sc2 0.00167 0.00153 0.01189
Sc3 0.00024 0.00107 -0.03527
Sc4 0.00392 0.01573 -0.00082

O31 moved by 0.01500 0.00000 0.00000; energy -43813.459999
O1 0.00006 -0.00021 0.00037
O2 -0.00023 0.00004 0.00024
O3 0.00054 -0.00007 -0.00005
O4 0.00013 0.00082 0.00010
O5 0.00931 0.02609 -0.00451
O6 0.00542 0.00593 -0.00338
O7 0.00005 -0.00024 0.00065
O8 0.00021 0.00035 0.00019
O9 0.07105 0.00940 0.02138
O10 0.00022 -0.00033 0.00035
O11 0.00446 0.00131 -0.00349
O12 0.00243 -0.00214 -0.00078
O13 0.00007 -0.00068 0.00069
O14 -0.00005 0.00028 0.00063
O15 0.00000 -0.00009 0.00013
O16 0.00151 -0.00030 -0.00045
O17 0.00302 0.00315 0.00136
O18 0.07145 0.00302 -0.02087
O19 0.00087 0.00034 -0.00102
O20 0.00094 0.00034 0.00049
O21 0.00001 -0.00009 -0.00005
O22 -0.00018 -0.00050 -0.00090
O23 0.00031 0.00108 -0.00014
O24 0.00044 -0.00280 0.00153
O25 0.00015 -0.00014 0.00031
O26 -0.00162 0.00281 0.00013
O27 -0.00043 0.00015 -0.00131
O28 -0.00005 -0.00025 0.00000
O29 0.00480 0.00061 0.00244
O30 -0.00030 -0.00003 -0.00082
O31 -0.44928 -0.18715 0.02059
O32 -0.00013 -0.00018 0.00025
P1 0.00001 0.00047 -0.00068
P2 -0.00022 0.00082 -0.00047
P3 -0.00232 -0.00026 -0.00121
P4 -0.00024 -0.00012 -0.00117
P5 0.30582 0.14122 -0.01518
P6 0.00106 -0.00861 -0.00094
P7 0.00012 0.00211 0.00234
P8 -0.00205 -0.00148 0.00142
Ca1 0.00009 -0.00036 -0.00061
Ca2 0.00048 0.00025 -0.00074
Ca3 -0.00064 -0.00157 0.00072
Ca4 0.00183 -0.00031 -0.00012
Ca5 -0.00129 -0.00449 0.00213
Ca6 -0.00020 0.00069 -0.00003
Sc1 0.00012 -0.00038 -0.00157
Sc2 -0.01409 0.00671 0.01295
Sc3 -0.01357 0.00539 -0.01148
Sc4 -0.00011 -0.00059 0.00054

O31 moved by -0.01500 0.00000 0.00000; energy -43813.460159
O1 0.00006 -0.00005 0.00047
O2 -0.00027 -0.00012 0.00049
O3 -0.00113 0.00011 0.00111
O4 0.00007 -0.00040 0.00001
O5 -0.01016 -0.02555 0.00407
O6 -0.00498 -0.00647 0.00339
O7 0.00007 -0.00011 0.00033
O8 -0.00063 -0.00110 0.00052
O9 -0.07038 -0.00881 -0.02127
O10 0.00014 0.00004 0.00053
O11 -0.00456 -0.00120 0.00408
O12 -0.00226 0.00075 -0.00037
O13 0.00050 0.00036 -0.00079
O14 -0.00071 -0.00059 -0.00024
O15 -0.00026 -0.00048 0.00074
O16 -0.00154 -0.00041 -0.00075
O17 -0.00293 -0.00321 -0.00205
O18 -0.06995 -0.00262 0.01926
O19 -0.00023 -0.00026 0.00025
O20 -0.00037 -0.00012 0.00014
O21 0.00000 -0.00060 0.00043
O22 -0.00017 0.00022 0.00029
O23 0.00000 -0.00058 0.00016
O24 -0.00025 0.00256 -0.00194
O25 0.00046 -0.00060 0.00097
O26 0.00208 -0.00279 -0.00104
O27 -0.00020 -0.00001 0.00153
O28 0.00001 0.00036 0.00075
O29 -0.00441 -0.00041 -0.00293
O30 0.00044 0.00015 0.00048
O31 0.41797 0.16703 -0.01797
O32 0.00005 0.00021 0.00054
P1 0.00002 0.00115 -0.00158
P2 -0.00022 -0.00011 -0.00113
P3 0.00264 0.00132 0.00019
P4 0.00022 0.00180 0.00129
P5 -0.27499 -0.12288 0.01547
P6 -0.00167 0.00898 0.00231
P7 0.00019 -0.00164 -0.00222
P8 0.00110 0.00155 -0.00086
Ca1 0.00007 -0.00007 -0.00105
Ca2 0.00026 -0.00068 -0.00143
Ca3 0.00090 0.00153 0.00124
Ca4 -0.00216 0.00026 0.00128
Ca5 0.00088 0.00495 -0.00089
Ca6 -0.00023 -0.00038 -0.00039
Sc1 0.00004 0.00073 -0.00125
Sc2 0.01387 -0.00625 -0.01247
Sc3 0.01250 -0.00610 0.01210
Sc4 0.00015 0.00053 -0.00180

O31 moved by 0.00082 0.01498 0.00000; energy -43813.461453
O1 0.00007 -0.00057 0.00095
O2 -0.00047 0.00050 0.00078
O3 -0.00013 -0.00035 -0.00080
O4 0.00087 0.00231 0.00064
O5 0.04806 0.05078 -0.01063
O6 0.00602 0.00782 -0.00342
O7 0.00073 0.00027 0.00252
O8 -0.00014 0.00155 -0.00039
O9 0.01604 -0.01736 0.00538
O10 0.00023 -0.00070 0.00068
O11 0.00156 0.00032 -0.00221
O12 -0.00151 0.00104 0.00813
O13 -0.00133 -0.00043 -0.00404
O14 -0.00140 0.00159 0.00174
O15 -0.00004 0.00017 0.00018
O16 0.00339 0.01343 0.00035
O17 0.00351 0.00695 -0.00055
O18 0.00661 -0.01968 -0.00239
O19 0.00122 0.00105 -0.00665
O20 0.00112 -0.00010 0.00254
O21 -0.00002 0.00010 0.00006
O22 -0.00086 -0.00066 -0.00258
O23 -0.00032 0.00376 0.00104
O24 -0.00113 -0.00572 -0.00310
O25 0.00018 0.00018 0.00042
O26 0.00093 0.01041 -0.00053
O27 0.00064 0.00055 -0.00308
O28 -0.00007 -0.00043 0.00003
O29 0.00393 0.00107 0.00449
O30 -0.00286 0.00284 0.00547
O31 -0.20520 -0.23997 0.01179
O32 -0.00015 -0.00048 0.00055
P1 0.00012 -0.00007 -0.00114
P2 -0.00018 0.00158 -0.00106
P3 0.00108 -0.00058 0.00202
P4 -0.00040 -0.00405 -0.00493
P5 0.14521 0.18029 -0.00605
P6 -0.00681 -0.01891 0.00296
P7 -0.00063 0.00371 0.00762
P8 0.00015 -0.00308 -0.00416
Ca1 0.00012 -0.00055 -0.00117
Ca2 0.00052 0.00086 -0.00118
Ca3 0.00051 -0.00632 0.00196
Ca4 0.00057 0.00944 -0.00086
Ca5 -0.00044 -0.01253 0.00412
Ca6 -0.00002 0.00209 -0.00034
Sc1 -0.00007 -0.00148 -0.00270
Sc2 -0.00890 0.01831 0.00872
Sc3 -0.01004 0.01314 -0.01233
Sc4 -0.00028 -0.00211 0.00113

O31 moved by -0.00082 -0.01498 0.00000; energy -43813.461492
O1 0.00005 0.00031 -0.00011
O2 -0.00003 -0.00058 -0.00005
O3 -0.00045 0.00039 0.00185
O4 -0.00068 -0.00192 -0.00051
O5 -0.04703 -0.04841 0.00982
O6 -0.00568 -0.00821 0.00350
O7 -0.00061 -0.00063 -0.00154
O8 -0.00027 -0.00228 0.00110
O9 -0.01686 0.01703 -0.00633
O10 0.00014 0.00041 0.00020
O11 -0.00160 -0.00017 0.00273
O12 0.00157 -0.00249 -0.00924
O13 0.00189 0.00015 0.00401
O14 0.00064 -0.00191 -0.00134
O15 -0.00022 -0.00074 0.00068
O16 -0.00340 -0.01406 -0.00153
O17 -0.00348 -0.00692 -0.00020
O18 -0.00654 0.01955 0.00190
O19 -0.00055 -0.00101 0.00583
O20 -0.00054 0.00034 -0.00193
O21 0.00003 -0.00079 0.00031
O22 0.00051 0.00036 0.00196
O23 0.00063 -0.00325 -0.00103
O24 0.00126 0.00541 0.00271
O25 0.00042 -0.00093 0.00085
O26 -0.00055 -0.01053 -0.00036
O27 -0.00128 -0.00043 0.00326
O28 0.00003 0.00054 0.00072
O29 -0.00351 -0.00084 -0.00497
O30 0.00300 -0.00269 -0.00593
O31 0.19507 0.23423 -0.01043
O32 0.00006 0.00051 0.00024
P1 -0.00009 0.00168 -0.00111
P2 -0.00026 -0.00087 -0.00054
P3 -0.00084 0.00161 -0.00302
P4 0.00036 0.00578 0.00507
P5 -0.13502 -0.17719 0.00804
P6 0.00640 0.01916 -0.00161
P7 0.00094 -0.00311 -0.00746
P8 -0.00116 0.00309 0.00474
Ca1 0.00005 0.00012 -0.00048
Ca2 0.00023 -0.00129 -0.00098
Ca3 -0.00027 0.00629 -0.00010
Ca4 -0.00124 -0.00853 0.00198
Ca5 0.00000 0.01294 -0.00277
Ca6 -0.00040 -0.00178 -0.00010
Sc1 0.00022 0.00184 -0.00012
Sc2 0.00924 -0.01813 -0.00843
Sc3 0.00949 -0.01410 0.01305
Sc4 0.00032 0.00206 -0.00237

O31 moved by 0.00010 0.00109 0.01496; energy -43813.462361
O1 -0.00010 -0.00220 0.00603
O2 -0.00231 0.00202 0.00582
O3 -0.00199 0.00102 0.00774
O4 0.00123 0.00228 0.00125
O5 -0.00334 -0.00440 -0.02427
O6 -0.00247 -0.01257 -0.00924
O7 0.00105 0.00090 0.00481
O8 -0.00056 -0.00488 0.00352
O9 0.03302 0.01196 -0.00971
O10 0.00068 -0.00023 0.00473
O11 -0.00631 -0.00344 0.01164
O12 -0.00126 0.01365 0.00907
O13 0.00569 -0.00478 0.00869
O14 -0.00272 0.00223 0.00260
O15 -0.00182 -0.00116 0.00453
O16 0.00004 -0.00059 -0.00675
O17 0.00120 0.00882 -0.01178
O18 -0.02672 -0.01100 -0.00763
O19 0.00161 -0.00315 -0.00447
O20 0.00216 0.00035 0.00648
O21 -0.00007 -0.00166 0.00379
O22 0.00269 -0.00363 0.00360
O23 -0.00018 0.00499 0.00332
O24 0.00114 -0.01174 0.01279
O25 0.00242 -0.00111 0.00535
O26 0.00037 -0.00070 -0.00766
O27 -0.00174 -0.00273 0.00142
O28 -0.00009 0.00185 0.00522
O29 0.00718 0.00340 0.00941
O30 -0.00445 0.00620 0.00608
O31 0.00526 -0.00681 -0.12913
O32 0.00027 0.00046 0.00471
P1 0.00087 0.00079 -0.01005
P2 0.00030 0.00071 -0.01004
P3 0.00228 0.00519 -0.01180
P4 0.00013 -0.00754 -0.00831
P5 -0.00706 0.00659 0.12412
P6 -0.00090 0.00237 0.02441
P7 -0.00242 0.01641 -0.00224
P8 -0.00284 -0.00633 -0.00876
Ca1 0.00023 -0.00040 -0.00758
Ca2 0.00022 -0.00133 -0.00830
Ca3 0.00002 0.00311 0.00560
Ca4 0.00061 -0.00234 0.01983
Ca5 -0.00021 -0.00189 0.00580
Ca6 -0.00026 0.00083 -0.00819
Sc1 0.00085 0.00081 -0.00920
Sc2 0.00820 0.01329 -0.00753
Sc3 -0.00830 -0.01338 -0.00078
Sc4 -0.00161 -0.00023 -0.00893

O31 moved by -0.00010 -0.00109 -0.01496; energy -43813.462360
O1 0.00022 0.00196 -0.00520
O2 0.00182 -0.00211 -0.00509
O3 0.00139 -0.00097 -0.00665
O4 -0.00102 -0.00185 -0.00117
O5 0.00239 0.00427 0.02399
O6 0.00288 0.01208 0.00913
O7 -0.00092 -0.00124 -0.00382
O8 0.00014 0.00409 -0.00280
O9 -0.03344 -0.01188 0.00863
O10 -0.00032 -0.00005 -0.00385
O11 0.00617 0.00354 -0.01093
O12 0.00128 -0.01482 -0.01009
O13 -0.00506 0.00441 -0.00864
O14 0.00194 -0.00252 -0.00223
O15 0.00156 0.00058 -0.00366
O16 -0.00008 -0.00024 0.00552
O17 -0.00114 -0.00885 0.01114
O18 0.02723 0.01116 0.00719
O19 -0.00100 0.00325 0.00383
O20 -0.00159 -0.00013 -0.00587
O21 0.00008 0.00096 -0.00340
O22 -0.00306 0.00341 -0.00420
O23 0.00050 -0.00454 -0.00329
O24 -0.00106 0.01170 -0.01348
O25 -0.00181 0.00035 -0.00406
O26 0.00007 0.00063 0.00674
O27 0.00111 0.00289 -0.00114
O28 0.00005 -0.00172 -0.00446
O29 -0.00686 -0.00320 -0.01001
O30 0.00462 -0.00616 -0.00652
O31 -0.00190 0.00851 0.12906
O32 -0.00036 -0.00042 -0.00391
P1 -0.00084 0.00084 0.00778
P2 -0.00074 -0.00002 0.00843
P3 -0.00200 -0.00410 0.01075
P4 -0.00017 0.00919 0.00847
P5 0.00530 -0.00767 -0.12106
P6 0.00037 -0.00194 -0.02303
P7 0.00278 -0.01615 0.00222
P8 0.00187 0.00643 0.00933
Ca1 -0.00006 -0.00002 0.00591
Ca2 0.00053 0.00088 0.00612
Ca3 0.00021 -0.00310 -0.00356
Ca4 -0.00067 0.00182 -0.01865
Ca5 -0.00020 0.00247 -0.00465
Ca6 -0.00016 -0.00053 0.00778
Sc1 -0.00069 -0.00043 0.00641
Sc2 -0.00827 -0.01308 0.00893
Sc3 0.00727 0.01213 0.00043
Sc4 0.00166 0.00019 0.00763

O32 moved by 0.01500 0.00000 0.00000; energy -43813.458626
O1 0.02275 0.02769 -0.01777
O2 -0.00199 0.00160 0.00126
O3 -0.00124 -0.00101 -0.00234
O4 -0.00066 -0.00095 -0.00046
O5 -0.00021 -0.00013 0.00003
O6 0.00024 0.00044 0.00054
O7 -0.00122 -0.00454 0.00411
O8 0.00061 0.00250 -0.00046
O9 0.00005 -0.00029 0.00009
O10 0.11976 -0.00305 0.01386
O11 0.00202 0.00297 0.00452
O12 0.00037 -0.00152 -0.00009
O13 0.00066 0.00049 0.00010
O14 0.00098 -0.00060 -0.00126
O15 0.00222 0.00225 -0.00095
O16 0.00005 -0.00015 -0.00051
O17 0.00011 0.00017 -0.00011
O18 0.00014 -0.00002 -0.00007
O19 0.00009 -0.00019 0.00022
O20 -0.00258 0.00063 0.00063
O21 0.00294 0.00855 -0.00191
O22 0.00146 -0.00203 0.00060
O23 0.00035 0.00316 0.00128
O24 -0.00055 -0.00177 -0.00066
O25 -0.00132 0.00199 -0.00093
O26 0.00009 0.00016 -0.00027
O27 -0.00119 0.00011 0.00187
O28 0.01194 0.02957 0.02095
O29 0.00173 0.00183 -0.00093
O30 0.00003 0.00064 -0.00005
O31 -0.00027 -0.00051 0.00043
O32 -0.63392 -0.25992 -0.09325
P1 0.00034 -0.00556 0.00195
P2 0.44562 0.20081 0.05214
P3 -0.00275 -0.00352 -0.00026
P4 -0.00248 0.00359 -0.00116
P5 0.00016 0.00058 0.00077
P6 -0.00015 -0.00042 0.00011
P7 0.00149 0.00236 -0.00163
P8 -0.00079 -0.00230 -0.00055
Ca1 0.00985 0.00184 0.00055
Ca2 0.01637 0.01079 0.02614
Ca3 0.00011 -0.00066 0.00117
Ca4 -0.00003 0.00004 0.00022
Ca5 -0.00028 -0.00010 -0.00009
Ca6 0.00305 0.00006 -0.00905
Sc1 0.00811 -0.00639 0.00761
Sc2 0.00063 0.00058 -0.00210
Sc3 -0.00009 -0.00044 0.00065
Sc4 -0.00261 -0.00932 -0.00497

O32 moved by -0.01500 0.00000 0.00000; energy -43813.458828
O1 -0.02233 -0.02719 0.01822
O2 0.00148 -0.00169 -0.00050
O3 0.00057 0.00115 0.00358
O4 0.00085 0.00136 0.00056
O5 -0.00025 0.00049 -0.00045
O6 0.00021 -0.00082 -0.00060
O7 0.00139 0.00418 -0.00307
O8 -0.00103 -0.00320 0.00118
O9 -0.00059 0.00026 -0.00098
O10 -0.11732 0.00212 -0.01211
O11 -0.00215 -0.00290 -0.00402
O12 -0.00027 0.00014 -0.00102
O13 -0.00011 -0.00080 -0.00012
O14 -0.00173 0.00030 0.00163
O15 -0.00251 -0.00281 0.00184
O16 -0.00007 -0.00054 -0.00071
O17 -0.00002 -0.00013 -0.00059
O18 0.00030 0.00004 -0.00057
O19 0.00055 0.00028 -0.00100
O20 0.00308 -0.00031 -0.00019
O21 -0.00293 -0.00936 0.00231
O22 -0.00184 0.00178 -0.00123
O23 -0.00006 -0.00264 -0.00127
O24 0.00069 0.00154 0.00022
O25 0.00195 -0.00273 0.00222
O26 0.00032 -0.00018 -0.00065
O27 0.00056 0.00003 -0.00166
O28 -0.01233 -0.02923 -0.02005
O29 -0.00133 -0.00163 0.00045
O30 0.00009 -0.00052 -0.00038
O31 -0.00009 -0.00031 -0.00022
O32 0.59385 0.23675 0.08847
P1 -0.00032 0.00721 -0.00427
P2 -0.40692 -0.17638 -0.04795
P3 0.00310 0.00457 -0.00083
P4 0.00243 -0.00192 0.00128
P5 0.00029 -0.00016 0.00201
P6 -0.00033 0.00070 0.00129
P7 -0.00117 -0.00193 0.00177
P8 -0.00012 0.00234 0.00117
Ca1 -0.00947 -0.00255 -0.00219
Ca2 -0.01662 -0.01190 -0.02982
Ca3 0.00013 0.00063 0.00079
Ca4 0.00001 -0.00054 0.00091
Ca5 -0.00014 0.00054 0.00136
Ca6 -0.00378 0.00027 0.00923
Sc1 -0.00788 0.00670 -0.01039
Sc2 -0.00033 -0.00014 0.00232
Sc3 -0.00047 -0.00017 0.00030
Sc4 0.00266 0.00930 0.00372

O32 moved by 0.00082 0.01498 0.00000; energy -43813.461411
O1 0.03283 0.01053 -0.01827
O2 -0.00278 0.00851 0.00262
O3 -0.00515 0.00810 0.01517
O4 -0.00017 0.00085 -0.00156
O5 -0.00011 -0.00044 0.00018
O6 0.00030 0.00082 0.00081
O7 -0.00144 -0.00262 -0.00362
O8 0.00028 0.00689 0.00084
O9 0.00018 -0.00074 0.00040
O10 -0.01249 -0.02300 -0.00773
O11 -0.00120 0.00161 0.00546
O12 0.00006 -0.00285 -0.00212
O13 0.00127 0.00103 0.00341
O14 0.00030 0.00029 -0.00227
O15 0.00106 0.00893 -0.00269
O16 0.00009 0.00028 -0.00051
O17 0.00012 0.00034 -0.00024
O18 0.00023 -0.00040 -0.00005
O19 -0.00010 0.00026 0.00160
O20 -0.00465 0.00398 -0.01341
O21 0.00349 0.01698 -0.00062
O22 0.00266 0.00004 0.00399
O23 -0.00034 0.00632 0.00061
O24 -0.00020 -0.00302 0.00099
O25 -0.00156 0.00725 -0.00263
O26 0.00009 0.00043 -0.00029
O27 -0.00055 0.00115 0.00279
O28 0.04696 0.03211 0.04109
O29 -0.00162 -0.00048 -0.00190
O30 0.00010 0.00100 -0.00296
O31 -0.00038 -0.00090 0.00060
O32 -0.28760 -0.24094 -0.06525
P1 0.00289 -0.01981 0.00073
P2 0.20540 0.20145 0.02830
P3 0.00180 -0.00742 -0.00832
P4 -0.00072 0.00186 0.00350
P5 0.00009 0.00124 0.00045
P6 -0.00023 -0.00120 0.00007
P7 0.00014 0.00234 -0.00566
P8 0.00470 -0.00474 0.00648
Ca1 0.00647 -0.01432 0.00248
Ca2 0.01006 0.01533 0.00905
Ca3 0.00003 -0.00184 0.00103
Ca4 0.00003 0.00018 0.00011
Ca5 -0.00021 -0.00121 -0.00010
Ca6 -0.00207 0.01553 0.00526
Sc1 0.00506 -0.01223 0.01039
Sc2 0.00002 0.00234 -0.00345
Sc3 -0.00033 0.00155 0.00101
Sc4 -0.00285 -0.02138 -0.00575

O32 moved by -0.00082 -0.01498 0.00000; energy -43813.461423
O1 -0.03199 -0.01082 0.01874
O2 0.00231 -0.00862 -0.00193
O3 0.00463 -0.00811 -0.01428
O4 0.00037 -0.00045 0.00168
O5 -0.00036 0.00080 -0.00060
O6 0.00015 -0.00120 -0.00087
O7 0.00157 0.00224 0.00465
O8 -0.00070 -0.00767 -0.00013
O9 -0.00073 0.00070 -0.00128
O10 0.01222 0.02293 0.00854
O11 0.00116 -0.00148 -0.00492
O12 0.00004 0.00149 0.00103
O13 -0.00072 -0.00135 -0.00348
O14 -0.00106 -0.00060 0.00266
O15 -0.00131 -0.00959 0.00358
O16 -0.00010 -0.00098 -0.00069
O17 -0.00003 -0.00030 -0.00046
O18 0.00021 0.00042 -0.00059
O19 0.00075 -0.00018 -0.00237
O20 0.00525 -0.00371 0.01414
O21 -0.00358 -0.01780 0.00098
O22 -0.00299 -0.00034 -0.00461
O23 0.00065 -0.00579 -0.00057
O24 0.00033 0.00276 -0.00147
O25 0.00215 -0.00802 0.00392
O26 0.00032 -0.00046 -0.00062
O27 -0.00009 -0.00101 -0.00255
O28 -0.04604 -0.03163 -0.03922
O29 0.00207 0.00073 0.00140
O30 0.00001 -0.00087 0.00258
O31 0.00002 0.00008 -0.00040
O32 0.27438 0.23918 0.06443
P1 -0.00288 0.02148 -0.00299
P2 -0.19389 -0.19851 -0.02843
P3 -0.00153 0.00848 0.00730
P4 0.00066 -0.00018 -0.00342
P5 0.00036 -0.00082 0.00233
P6 -0.00025 0.00148 0.00132
P7 0.00020 -0.00185 0.00578
P8 -0.00570 0.00474 -0.00590
Ca1 -0.00603 0.01308 -0.00410
Ca2 -0.00957 -0.01567 -0.01163
Ca3 0.00021 0.00182 0.00092
Ca4 -0.00005 -0.00068 0.00102
Ca5 -0.00021 0.00165 0.00136
Ca6 0.00171 -0.01528 -0.00570
Sc1 -0.00491 0.01265 -0.01321
Sc2 0.00030 -0.00192 0.00366
Sc3 -0.00022 -0.00217 -0.00005
Sc4 0.00287 0.02133 0.00443

O32 moved by 0.00010 0.00109 0.01496; energy -43813.461790
O1 -0.02532 -0.02396 -0.00540
O2 0.00296 -0.00430 -0.00799
O3 -0.00574 0.01236 0.01072
O4 -0.00036 -0.00232 0.00379
O5 -0.00026 -0.00026 0.00257
O6 0.00001 0.00207 0.00460
O7 0.00125 -0.00607 0.01075
O8 -0.00053 0.00231 0.00188
O9 0.00227 -0.00104 0.00488
O10 0.01166 -0.00496 -0.02920
O11 -0.00077 0.00207 0.00747
O12 0.00036 0.00128 0.00527
O13 0.00234 0.00012 0.00485
O14 0.00029 -0.00105 0.00316
O15 0.00357 0.00265 -0.00719
O16 -0.00036 -0.00032 0.00295
O17 0.00034 -0.00192 0.00484
O18 -0.00215 0.00147 0.00441
O19 -0.00072 0.00119 0.00467
O20 0.00690 -0.00997 0.00988
O21 0.00092 0.00526 -0.00715
O22 0.00112 0.00370 0.00424
O23 0.00121 -0.00054 0.00166
O24 0.00001 -0.00003 0.00497
O25 -0.00405 0.00276 -0.00737
O26 0.00027 0.00014 0.00317
O27 -0.00023 0.00129 0.00281
O28 0.04327 0.04923 0.01688
O29 -0.00019 -0.00228 0.00510
O30 -0.00170 -0.00046 0.00477
O31 -0.00034 -0.00028 0.00444
O32 -0.10969 -0.07717 -0.19977
P1 -0.00105 -0.00104 0.01489
P2 0.06539 0.03950 0.11302
P3 0.00019 -0.00369 -0.00842
P4 -0.00168 0.00239 -0.01023
P5 0.00020 0.00019 -0.00711
P6 -0.00027 0.00003 -0.00800
P7 -0.00014 -0.00219 -0.00844
P8 -0.00186 0.00333 -0.00658
Ca1 0.00081 0.00009 0.01534
Ca2 0.02518 0.00932 0.03946
Ca3 0.00054 0.00026 -0.00442
Ca4 -0.00004 -0.00004 -0.00515
Ca5 -0.00024 0.00003 -0.00460
Ca6 -0.01002 0.00580 0.02992
Sc1 -0.00265 0.00980 -0.00251
Sc2 -0.00128 0.00001 -0.00988
Sc3 0.00134 0.00041 -0.00934
Sc4 -0.00073 -0.01518 0.00135

O32 moved by -0.00010 -0.00109 -0.01496; energy -43813.461773
O1 0.02545 0.02375 0.00649
O2 -0.00344 0.00417 0.00872
O3 0.00526 -0.01260 -0.00984
O4 0.00058 0.00277 -0.00367
O5 -0.00020 0.00063 -0.00299
O6 0.00045 -0.00246 -0.00465
O7 -0.00114 0.00586 -0.00992
O8 0.00011 -0.00315 -0.00116
O9 -0.00281 0.00101 -0.00576
O10 -0.01191 0.00466 0.02968
O11 0.00070 -0.00197 -0.00696
O12 -0.00027 -0.00263 -0.00637
O13 -0.00177 -0.00045 -0.00490
O14 -0.00108 0.00075 -0.00274
O15 -0.00384 -0.00324 0.00803
O16 0.00034 -0.00039 -0.00415
O17 -0.00024 0.00196 -0.00552
O18 0.00258 -0.00144 -0.00504
O19 0.00137 -0.00110 -0.00544
O20 -0.00623 0.01001 -0.00911
O21 -0.00093 -0.00599 0.00757
O22 -0.00150 -0.00393 -0.00489
O23 -0.00089 0.00101 -0.00166
O24 0.00012 -0.00019 -0.00542
O25 0.00465 -0.00351 0.00862
O26 0.00014 -0.00017 -0.00408
O27 -0.00039 -0.00114 -0.00261
O28 -0.04261 -0.04814 -0.01595
O29 0.00057 0.00244 -0.00556
O30 0.00181 0.00057 -0.00516
O31 -0.00002 -0.00054 -0.00423
O32 0.11507 0.07864 0.20145
P1 0.00108 0.00272 -0.01712
P2 -0.06813 -0.03993 -0.11611
P3 0.00010 0.00481 0.00740
P4 0.00168 -0.00077 0.01032
P5 0.00025 0.00023 0.00988
P6 -0.00021 0.00026 0.00938
P7 0.00046 0.00261 0.00859
P8 0.00089 -0.00326 0.00718
Ca1 -0.00070 -0.00069 -0.01703
Ca2 -0.02634 -0.01081 -0.04334
Ca3 -0.00030 -0.00027 0.00635
Ca4 0.00003 -0.00047 0.00627
Ca5 -0.00018 0.00042 0.00587
Ca6 0.00825 -0.00531 -0.02774
Sc1 0.00271 -0.00932 -0.00053
Sc2 0.00159 0.00042 0.01010
Sc3 -0.00189 -0.00103 0.01026
Sc4 0.00081 0.01519 -0.00252

P1 moved by 0.01500 0.00000 0.00000; energy -43813.456148
O1 -0.00526 0.00163 -0.00665
O2 0.11143 -0.08210 -0.10375
O3 0.00066 -0.00053 -0.00289
O4 0.00041 0.00112 0.00365
O5 -0.00028 0.00015 0.00053
O6 0.00010 -0.00019 0.00086
O7 0.00178 0.00527 0.00319
O8 -0.00402 -0.00418 -0.00095
O9 0.00020 0.00002 0.00058
O10 -0.00036 0.00004 -0.00066
O11 0.00024 -0.00035 -0.00108
O12 0.00025 0.00162 0.00200
O13 -0.00008 -0.00039 -0.00067
O14 -0.00100 0.00055 0.00192
O15 0.37584 0.10107 -0.07949
O16 -0.00009 -0.00049 0.00057
O17 0.00019 -0.00046 0.00089
O18 -0.00031 0.00031 0.00071
O19 -0.00022 0.00045 0.00189
O20 -0.00279 -0.00227 -0.00108
O21 0.09311 -0.02475 0.00751
O22 0.00360 -0.00032 0.00507
O23 -0.00500 0.00563 0.00767
O24 0.00062 -0.00154 0.00115
O25 0.21251 0.00320 0.19104
O26 0.00022 -0.00009 0.00060
O27 -0.00477 0.00128 0.00356
O28 -0.00826 -0.00164 0.00009
O29 0.00022 0.00088 0.00023
O30 -0.00160 0.00141 0.00094
O31 -0.00018 -0.00031 0.00096
O32 0.00029 0.00286 -0.00090
P1 -0.95232 0.01564 0.02132
P2 0.00214 -0.00078 0.00338
P3 0.00125 0.00326 0.00257
P4 -0.00164 -0.00227 -0.00437
P5 0.00025 0.00006 -0.00048
P6 -0.00030 0.00059 -0.00142
P7 -0.00250 -0.00080 -0.00173
P8 0.00472 -0.00581 0.00108
Ca1 0.05986 0.00552 -0.00129
Ca2 0.00075 -0.00538 0.00339
Ca3 0.00063 0.00136 -0.00090
Ca4 -0.00007 -0.00028 -0.00134
Ca5 0.00016 0.00017 -0.00115
Ca6 -0.00117 0.00213 -0.00136
Sc1 0.03017 -0.01553 -0.01892
Sc2 -0.00032 -0.00092 -0.00051
Sc3 0.00017 0.00028 -0.00126
Sc4 0.09078 -0.00514 -0.03450

P1 moved by -0.01500 0.00000 0.00000; energy -43813.455982
O1 0.00544 -0.00185 0.00752
O2 -0.11320 0.07983 0.10198
O3 -0.00124 0.00054 0.00406
O4 -0.00021 -0.00070 -0.00355
O5 -0.00018 0.00019 -0.00094
O6 0.00035 -0.00017 -0.00088
O7 -0.00166 -0.00566 -0.00221
O8 0.00363 0.00343 0.00177
O9 -0.00073 -0.00007 -0.00144
O10 0.00069 -0.00040 0.00151
O11 -0.00034 0.00046 0.00168
O12 -0.00015 -0.00301 -0.00310
O13 0.00067 0.00005 0.00068
O14 0.00025 -0.00085 -0.00154
O15 -0.41920 -0.11614 0.09653
O16 0.00008 -0.00019 -0.00176
O17 -0.00009 0.00050 -0.00156
O18 0.00074 -0.00029 -0.00132
O19 0.00083 -0.00037 -0.00262
O20 0.00336 0.00249 0.00159
O21 -0.09265 0.01964 -0.00556
O22 -0.00387 0.00000 -0.00572
O23 0.00538 -0.00499 -0.00764
O24 -0.00051 0.00123 -0.00160
O25 -0.20091 -0.00461 -0.17206
O26 0.00018 0.00007 -0.00149
O27 0.00401 -0.00120 -0.00316
O28 0.00822 0.00162 0.00052
O29 0.00019 -0.00065 -0.00072
O30 0.00172 -0.00127 -0.00135
O31 -0.00018 -0.00052 -0.00073
O32 -0.00036 -0.00288 0.00166
P1 0.98547 0.00652 -0.05711
P2 -0.00265 0.00151 -0.00485
P3 -0.00094 -0.00214 -0.00374
P4 0.00162 0.00394 0.00449
P5 0.00020 0.00039 0.00321
P6 -0.00018 -0.00032 0.00277
P7 0.00294 0.00135 0.00181
P8 -0.00564 0.00577 -0.00043
Ca1 -0.05957 -0.00438 -0.00012
Ca2 0.00001 0.00500 -0.00560
Ca3 -0.00039 -0.00141 0.00281
Ca4 0.00006 -0.00022 0.00244
Ca5 -0.00060 0.00024 0.00237
Ca6 0.00074 -0.00179 0.00099
Sc1 -0.03020 0.01577 0.01591
Sc2 0.00062 0.00137 0.00065
Sc3 -0.00071 -0.00088 0.00219
Sc4 -0.09105 0.00503 0.03366

P1 moved by 0.00082 0.01498 0.00000; energy -43813.456097
O1 0.00200 -0.02439 0.01287
O2 -0.06020 0.21482 0.15928
O3 -0.00573 0.00033 0.02106
O4 -0.00122 -0.00200 -0.00682
O5 0.00004 -0.00096 -0.00036
O6 0.00057 0.00192 0.00056
O7 -0.00501 -0.01346 -0.00146
O8 0.00543 0.02177 -0.00375
O9 0.00014 -0.00129 0.00013
O10 0.00797 -0.02642 -0.00051
O11 -0.00103 0.00219 0.01258
O12 0.00021 -0.00719 -0.00473
O13 0.00108 0.00437 0.00532
O14 0.00372 -0.00235 -0.00554
O15 0.13007 0.13899 -0.03874
O16 0.00031 0.00080 -0.00175
O17 0.00005 0.00121 -0.00147
O18 0.00073 -0.00086 -0.00094
O19 0.00022 0.00012 0.00117
O20 -0.00278 0.00059 -0.01020
O21 -0.02138 0.48025 -0.12674
O22 0.00081 -0.00203 0.00521
O23 0.00039 0.00827 0.00302
O24 0.00052 -0.00388 0.00049
O25 -0.00389 0.09491 -0.00955
O26 -0.00018 0.00087 -0.00133
O27 -0.00101 0.00045 0.00282
O28 0.00104 -0.01345 -0.00089
O29 -0.00134 0.00008 -0.00461
O30 0.00024 0.00170 -0.00343
O31 -0.00052 -0.00126 0.00019
O32 -0.00643 -0.02012 -0.00003
P1 -0.04612 -0.97192 -0.00094
P2 -0.00072 0.04287 -0.01259
P3 0.00083 -0.02784 -0.02446
P4 -0.00077 0.01034 0.00715
P5 -0.00021 0.00211 0.00162
P6 0.00002 -0.00277 0.00180
P7 -0.00230 0.00337 -0.00509
P8 0.00321 -0.00938 0.01057
Ca1 0.01319 0.00755 0.01814
Ca2 0.00163 0.04641 -0.02194
Ca3 -0.00057 -0.00432 0.00423
Ca4 0.00011 0.00079 0.00168
Ca5 -0.00008 -0.00125 0.00103
Ca6 0.00063 0.01583 0.00485
Sc1 -0.02949 0.02679 0.04339
Sc2 0.00111 0.00448 -0.00647
Sc3 -0.00007 0.00154 0.00357
Sc4 0.01475 0.00141 -0.02839

P1 moved by -0.00082 -0.01498 0.00000; energy -43813.456299
O1 -0.00182 0.02407 -0.01185
O2 0.06576 -0.22040 -0.17138
O3 0.00507 -0.00025 -0.01987
O4 0.00140 0.00239 0.00690
O5 -0.00050 0.00131 -0.00006
O6 -0.00012 -0.00229 -0.00061
O7 0.00513 0.01309 0.00255
O8 -0.00585 -0.02247 0.00445
O9 -0.00069 0.00125 -0.00102
O10 -0.00755 0.02603 0.00143
O11 0.00097 -0.00204 -0.01200
O12 -0.00010 0.00579 0.00363
O13 -0.00052 -0.00466 -0.00535
O14 -0.00442 0.00202 0.00589
O15 -0.13232 -0.13756 0.04009
O16 -0.00033 -0.00149 0.00054
O17 0.00005 -0.00116 0.00077
O18 -0.00029 0.00087 0.00030
O19 0.00041 -0.00004 -0.00195
O20 0.00330 -0.00030 0.01072
O21 0.01711 -0.43278 0.11033
O22 -0.00112 0.00167 -0.00588
O23 -0.00010 -0.00767 -0.00294
O24 -0.00040 0.00361 -0.00097
O25 0.00148 -0.09521 0.00742
O26 0.00059 -0.00089 0.00042
O27 0.00033 -0.00035 -0.00254
O28 -0.00112 0.01347 0.00154
O29 0.00176 0.00016 0.00409
O30 -0.00013 -0.00154 0.00302
O31 0.00016 0.00044 0.00001
O32 0.00628 0.02016 0.00083
P1 0.04900 0.92808 0.03139
P2 0.00036 -0.04218 0.01097
P3 -0.00052 0.02876 0.02335
P4 0.00071 -0.00859 -0.00710
P5 0.00065 -0.00168 0.00116
P6 -0.00050 0.00304 -0.00040
P7 0.00270 -0.00285 0.00526
P8 -0.00415 0.00927 -0.00993
Ca1 -0.01272 -0.00795 -0.01972
Ca2 -0.00094 -0.04671 0.01956
Ca3 0.00080 0.00428 -0.00226
Ca4 -0.00013 -0.00129 -0.00054
Ca5 -0.00035 0.00169 0.00023
Ca6 -0.00106 -0.01553 -0.00512
Sc1 0.02973 -0.02629 -0.04655
Sc2 -0.00080 -0.00404 0.00665
Sc3 -0.00048 -0.00217 -0.00259
Sc4 -0.01475 -0.00107 0.02714

P1 moved by 0.00010 0.00109 0.01496; energy -43813.456311
O1 0.00538 -0.01981 0.02840
O2 -0.08941 0.18499 0.31844
O3 0.00014 0.00603 0.00739
O4 -0.00159 -0.00260 -0.01186
O5 -0.00016 0.00177 -0.00689
O6 0.00113 -0.00409 -0.01059
O7 -0.00504 -0.01083 -0.00704
O8 0.00195 0.01433 -0.01154
O9 -0.00565 0.00216 -0.01173
O10 -0.00255 -0.00008 0.01594
O11 0.00263 0.00553 -0.00543
O12 0.00012 -0.00876 -0.01304
O13 -0.00440 0.00515 -0.00804
O14 0.00478 -0.00427 -0.00869
O15 -0.12021 -0.03337 0.13566
O16 0.00094 -0.00046 -0.00983
O17 -0.00107 0.00364 -0.01245
O18 0.00498 -0.00276 -0.01002
O19 0.00313 -0.00053 -0.01368
O20 -0.00073 -0.00975 0.00080
O21 0.00785 -0.09175 0.12853
O22 -0.00706 0.01286 -0.01319
O23 0.00166 -0.01344 -0.01395
O24 0.00013 0.00843 -0.00805
O25 0.19239 -0.00245 0.32679
O26 -0.00002 -0.00033 -0.00975
O27 0.00337 0.00552 -0.01380
O28 -0.00042 0.02629 0.02491
O29 -0.00346 -0.00548 -0.00552
O30 0.00492 -0.00444 -0.00918
O31 0.00024 -0.00051 -0.00880
O32 0.00259 0.00025 0.01622
P1 0.01518 -0.07460 -0.93148
P2 0.00215 0.00125 -0.05584
P3 0.00258 -0.02390 0.00828
P4 0.00061 0.01209 0.01770
P5 0.00039 -0.00055 0.01946
P6 -0.00011 -0.00020 0.02134
P7 -0.00202 -0.00985 0.02546
P8 -0.00265 0.02188 0.01346
Ca1 0.00552 0.02623 -0.04627
Ca2 0.00127 -0.00365 -0.00921
Ca3 -0.00124 -0.00192 0.01780
Ca4 0.00015 -0.00087 0.01440
Ca5 -0.00002 0.00174 0.01714
Ca6 -0.00103 -0.00342 -0.01228
Sc1 -0.04415 0.04370 0.04281
Sc2 0.00420 0.00072 0.01828
Sc3 -0.00462 -0.00035 0.01838
Sc4 0.02723 -0.04954 0.04057

P1 moved by -0.00010 -0.00109 -0.01496; energy -43813.456325
O1 -0.00524 0.01953 -0.02759
O2 0.10260 -0.20683 -0.34077
O3 -0.00074 -0.00603 -0.00640
O4 0.00176 0.00309 0.01194
O5 -0.00031 -0.00141 0.00647
O6 -0.00068 0.00372 0.01054
O7 0.00512 0.01047 0.00800
O8 -0.00232 -0.01504 0.01228
O9 0.00512 -0.00221 0.01086
O10 0.00293 -0.00017 -0.01502
O11 -0.00268 -0.00544 0.00600
O12 0.00000 0.00736 0.01190
O13 0.00497 -0.00550 0.00800
O14 -0.00546 0.00396 0.00901
O15 0.11960 0.03239 -0.13695
O16 -0.00096 -0.00024 0.00862
O17 0.00116 -0.00360 0.01175
O18 -0.00454 0.00278 0.00938
O19 -0.00249 0.00062 0.01292
O20 0.00129 0.00993 -0.00012
O21 -0.00759 0.09001 -0.12628
O22 0.00684 -0.01310 0.01258
O23 -0.00127 0.01397 0.01401
O24 -0.00001 -0.00867 0.00760
O25 -0.16946 0.00049 -0.30403
O26 0.00044 0.00030 0.00884
O27 -0.00405 -0.00535 0.01404
O28 0.00035 -0.02615 -0.02407
O29 0.00389 0.00568 0.00505
O30 -0.00481 0.00455 0.00880
O31 -0.00061 -0.00031 0.00901
O32 -0.00269 -0.00020 -0.01543
P1 -0.05137 0.10126 0.93130
P2 -0.00260 -0.00053 0.05419
P3 -0.00233 0.02512 -0.00931
P4 -0.00068 -0.01046 -0.01753
P5 0.00006 0.00098 -0.01669
P6 -0.00037 0.00047 -0.01995
P7 0.00236 0.01026 -0.02531
P8 0.00167 -0.02176 -0.01291
Ca1 -0.00543 -0.02694 0.04446
Ca2 -0.00052 0.00331 0.00714
Ca3 0.00148 0.00186 -0.01586
Ca4 -0.00016 0.00037 -0.01327
Ca5 -0.00040 -0.00130 -0.01586
Ca6 0.00060 0.00376 0.01176
Sc1 0.04459 -0.04375 -0.04572
Sc2 -0.00388 -0.00026 -0.01811
Sc3 0.00408 -0.00026 -0.01743
Sc4 -0.02724 0.04927 -0.04184

P2 moved by 0.01500 0.00000 0.00000; energy -43813.456114
O1 0.12358 0.05518 -0.09846
O2 0.00380 -0.00013 -0.00513
O3 0.00480 -0.00436 -0.00434
O4 0.00227 0.00216 0.00233
O5 -0.00024 0.00019 0.00031
O6 0.00010 -0.00032 0.00051
O7 0.00179 0.00432 -0.00353
O8 -0.00117 -0.00689 0.00076
O9 0.00000 -0.00001 0.00021
O10 0.26518 -0.19947 0.05331
O11 0.00031 -0.00114 -0.00157
O12 -0.00050 0.00097 -0.00021
O13 0.00038 -0.00120 -0.00047
O14 -0.00296 0.00029 0.00255
O15 -0.00015 -0.00251 -0.00196
O16 -0.00013 -0.00047 0.00028
O17 0.00010 -0.00033 0.00048
O18 -0.00007 0.00013 0.00030
O19 0.00006 0.00027 0.00084
O20 0.00907 -0.00297 0.00363
O21 -0.00649 -0.00131 0.00094
O22 0.00231 0.00101 0.00162
O23 0.00149 0.00130 0.00108
O24 0.00006 -0.00056 0.00082
O25 -0.00103 0.00163 -0.00215
O26 0.00026 -0.00010 0.00030
O27 -0.00037 0.00015 0.00066
O28 0.08963 -0.01514 -0.02564
O29 0.00034 -0.00005 -0.00127
O30 -0.00031 0.00003 0.00117
O31 -0.00018 -0.00037 0.00062
O32 0.40609 0.16498 0.04890
P1 0.00241 0.00022 0.00130
P2 -0.95731 -0.01337 0.04702
P3 -0.00059 0.00538 0.00098
P4 0.00319 -0.00353 0.00050
P5 0.00019 0.00011 0.00015
P6 -0.00026 0.00059 -0.00074
P7 -0.00009 0.00015 -0.00232
P8 -0.00342 -0.00179 0.00098
Ca1 -0.02667 0.00800 -0.00290
Ca2 0.04876 0.00002 0.00049
Ca3 0.00027 0.00104 -0.00079
Ca4 0.00000 -0.00041 -0.00068
Ca5 -0.00022 0.00002 -0.00053
Ca6 0.05176 0.00401 -0.01204
Sc1 -0.01481 0.00939 -0.00899
Sc2 -0.00006 -0.00029 -0.00013
Sc3 0.00068 0.00026 -0.00059
Sc4 -0.00184 -0.00509 0.00136

P2 moved by -0.01500 0.00000 0.00000; energy -43813.455978
O1 -0.12500 -0.05477 0.09763
O2 -0.00437 -0.00003 0.00589
O3 -0.00543 0.00447 0.00549
O4 -0.00210 -0.00178 -0.00224
O5 -0.00023 0.00017 -0.00073
O6 0.00036 -0.00006 -0.00057
O7 -0.00169 -0.00473 0.00465
O8 0.00077 0.00617 -0.00005
O9 -0.00054 -0.00003 -0.00110
O10 -0.25210 0.18065 -0.04813
O11 -0.00037 0.00127 0.00213
O12 0.00061 -0.00234 -0.00087
O13 0.00018 0.00089 0.00043
O14 0.00223 -0.00060 -0.00217
O15 -0.00007 0.00190 0.00280
O16 0.00011 -0.00023 -0.00149
O17 0.00000 0.00038 -0.00117
O18 0.00051 -0.00011 -0.00094
O19 0.00058 -0.00020 -0.00162
O20 -0.00855 0.00329 -0.00313
O21 0.00652 0.00052 -0.00062
O22 -0.00265 -0.00131 -0.00231
O23 -0.00118 -0.00073 -0.00103
O24 0.00005 0.00031 -0.00130
O25 0.00161 -0.00238 0.00341
O26 0.00015 0.00008 -0.00121
O27 -0.00029 0.00000 -0.00041
O28 -0.08906 0.01239 0.02283
O29 0.00010 0.00028 0.00078
O30 0.00042 0.00011 -0.00157
O31 -0.00018 -0.00045 -0.00042
O32 -0.44649 -0.18922 -0.05407
P1 -0.00238 0.00155 -0.00351
P2 0.98548 0.05996 -0.04218
P3 0.00088 -0.00435 -0.00202
P4 -0.00328 0.00526 -0.00047
P5 0.00026 0.00031 0.00262
P6 -0.00022 -0.00031 0.00213
P7 0.00048 0.00032 0.00249
P8 0.00248 0.00179 -0.00040
Ca1 0.02691 -0.00847 0.00124
Ca2 -0.04804 -0.00094 -0.00306
Ca3 -0.00003 -0.00107 0.00275
Ca4 -0.00001 -0.00010 0.00180
Ca5 -0.00020 0.00042 0.00179
Ca6 -0.05228 -0.00408 0.01256
Sc1 0.01510 -0.00902 0.00616
Sc2 0.00037 0.00072 0.00033
Sc3 -0.00123 -0.00089 0.00154
Sc4 0.00181 0.00501 -0.00269

P2 moved by 0.00082 0.01498 0.00000; energy -43813.456046
O1 0.07642 0.19338 -0.17642
O2 0.00790 -0.01740 -0.00340
O3 0.00193 -0.01087 -0.01753
O4 0.00151 0.00085 0.00357
O5 -0.00052 0.00173 -0.00051
O6 -0.00001 -0.00175 -0.00040
O7 0.00397 0.00969 0.00062
O8 -0.00156 -0.01640 0.00104
O9 -0.00057 0.00119 -0.00073
O10 -0.17087 0.27725 -0.04028
O11 0.00101 -0.00307 -0.00778
O12 -0.00059 0.00399 0.00212
O13 -0.00070 -0.00317 -0.00541
O14 -0.00427 -0.00078 0.00711
O15 -0.00577 -0.01958 0.00370
O16 -0.00038 -0.00175 0.00013
O17 -0.00007 -0.00164 0.00123
O18 -0.00072 0.00170 0.00074
O19 0.00130 0.00020 -0.00431
O20 0.00298 -0.00930 0.02025
O21 0.00153 -0.02918 0.00306
O22 -0.00696 0.00310 -0.00996
O23 0.00123 -0.01626 -0.00196
O24 0.00129 0.00934 -0.00091
O25 0.00257 -0.01896 0.00478
O26 0.00061 -0.00101 0.00016
O27 0.00161 -0.00236 -0.00831
O28 -0.01611 0.23207 0.20961
O29 0.00172 -0.00207 0.00928
O30 -0.00073 -0.00287 0.00696
O31 0.00028 0.00079 0.00041
O32 0.20529 0.19829 0.02720
P1 -0.00097 0.04336 -0.00322
P2 -0.09358 -0.96639 -0.01599
P3 -0.00519 0.01995 0.01532
P4 0.00529 -0.00452 -0.00511
P5 0.00061 -0.00246 0.00101
P6 -0.00037 0.00318 -0.00061
P7 -0.00188 -0.00812 0.01366
P8 -0.00947 0.01831 -0.01952
Ca1 0.00902 0.07184 -0.00261
Ca2 0.00180 -0.00173 0.04236
Ca3 0.00024 0.00365 -0.00104
Ca4 -0.00005 -0.00144 0.00054
Ca5 -0.00004 0.00407 0.00156
Ca6 -0.00350 -0.03542 -0.03827
Sc1 -0.01594 0.03166 -0.04157
Sc2 0.00020 -0.00329 0.00459
Sc3 -0.00076 -0.00477 -0.00542
Sc4 0.01127 0.05695 0.03027

P2 moved by -0.00082 -0.01498 0.00000; energy -43813.455993
O1 -0.07238 -0.19098 0.16675
O2 -0.00843 0.01736 0.00432
O3 -0.00252 0.01096 0.01884
O4 -0.00130 -0.00041 -0.00347
O5 0.00006 -0.00137 0.00009
O6 0.00047 0.00139 0.00036
O7 -0.00383 -0.01005 0.00035
O8 0.00115 0.01571 -0.00028
O9 0.00004 -0.00124 -0.00014
O10 0.18925 -0.29271 0.04570
O11 -0.00112 0.00317 0.00838
O12 0.00070 -0.00539 -0.00325
O13 0.00128 0.00285 0.00543
O14 0.00352 0.00051 -0.00679
O15 0.00544 0.01899 -0.00293
O16 0.00037 0.00106 -0.00134
O17 0.00017 0.00168 -0.00192
O18 0.00116 -0.00168 -0.00137
O19 -0.00067 -0.00011 0.00356
O20 -0.00241 0.00954 -0.01988
O21 -0.00154 0.02855 -0.00266
O22 0.00660 -0.00330 0.00934
O23 -0.00092 0.01677 0.00194
O24 -0.00118 -0.00961 0.00049
O25 -0.00200 0.01825 -0.00360
O26 -0.00020 0.00099 -0.00107
O27 -0.00224 0.00257 0.00858
O28 0.01453 -0.22538 -0.19377
O29 -0.00135 0.00222 -0.00976
O30 0.00085 0.00299 -0.00741
O31 -0.00065 -0.00162 -0.00020
O32 -0.21697 -0.20042 -0.02787
P1 0.00107 -0.04175 0.00094
P2 0.08434 0.97615 0.00681
P3 0.00555 -0.01896 -0.01654
P4 -0.00536 0.00617 0.00529
P5 -0.00016 0.00289 0.00175
P6 -0.00011 -0.00292 0.00199
P7 0.00224 0.00855 -0.01359
P8 0.00863 -0.01827 0.02027
Ca1 -0.00893 -0.07346 0.00102
Ca2 -0.00107 0.00156 -0.04470
Ca3 -0.00001 -0.00371 0.00298
Ca4 0.00004 0.00094 0.00058
Ca5 -0.00039 -0.00365 -0.00030
Ca6 0.00302 0.03601 0.03774
Sc1 0.01620 -0.03159 0.03838
Sc2 0.00010 0.00376 -0.00443
Sc3 0.00020 0.00420 0.00636
Sc4 -0.01125 -0.05723 -0.03101

P2 moved by 0.00010 0.00109 0.01496; energy -43813.455732
O1 -0.10600 -0.13416 0.33417
O2 -0.01720 0.02326 0.03194
O3 -0.00017 -0.00666 0.00193
O4 -0.00207 0.00359 -0.01288
O5 -0.00013 0.00137 -0.00711
O6 0.00097 -0.00384 -0.00971
O7 -0.00633 -0.00110 -0.01407
O8 0.00234 0.01004 -0.00368
O9 -0.00567 0.00168 -0.01201
O10 0.03663 -0.02384 0.11654
O11 0.00271 0.00064 -0.00539
O12 0.00018 -0.00960 -0.01575
O13 -0.00322 0.00180 -0.00726
O14 0.00239 0.00170 -0.01282
O15 -0.01175 -0.00664 0.02624
O16 0.00093 -0.00013 -0.00971
O17 -0.00078 0.00417 -0.01179
O18 0.00515 -0.00255 -0.01062
O19 0.00348 -0.00232 -0.01505
O20 -0.00013 0.00797 0.00199
O21 -0.00265 -0.00354 0.01460
O22 -0.00814 -0.00419 -0.01742
O23 -0.00143 -0.01004 -0.00612
O24 0.00201 0.00669 -0.01139
O25 0.01446 -0.01403 0.02490
O26 -0.00004 -0.00019 -0.00915
O27 0.00126 -0.00374 -0.01242
O28 -0.03342 0.21651 0.39743
O29 -0.00193 0.00141 -0.00726
O30 0.00343 -0.00070 -0.00753
O31 0.00019 -0.00060 -0.00909
O32 0.06760 0.04149 0.11572
P1 0.00406 -0.00808 -0.05545
P2 0.03151 -0.10963 -1.00919
P3 -0.00018 -0.00439 0.00912
P4 -0.00246 0.00453 0.02693
P5 0.00025 -0.00004 0.02042
P6 -0.00011 -0.00071 0.02014
P7 -0.00180 -0.00126 0.02924
P8 -0.00173 0.00048 0.01173
Ca1 -0.00259 0.00503 -0.02466
Ca2 -0.00827 0.03174 -0.00534
Ca3 -0.00111 -0.00399 0.01539
Ca4 0.00013 -0.00063 0.01536
Ca5 0.00006 0.00301 0.01440
Ca6 -0.00379 -0.02826 0.00203
Sc1 0.02879 -0.05921 0.04178
Sc2 0.00402 0.00350 0.01760
Sc3 -0.00409 -0.00418 0.01951
Sc4 0.01464 0.07764 0.01375

P2 moved by -0.00010 -0.00109 -0.01496; energy -43813.455807
O1 0.11792 0.15276 -0.35901
O2 0.01675 -0.02340 -0.03125
O3 -0.00041 0.00684 -0.00084
O4 0.00221 -0.00321 0.01292
O5 -0.00033 -0.00102 0.00669
O6 -0.00052 0.00347 0.00966
O7 0.00648 0.00064 0.01513
O8 -0.00275 -0.01068 0.00438
O9 0.00513 -0.00172 0.01114
O10 -0.03855 0.02624 -0.11690
O11 -0.00278 -0.00048 0.00596
O12 -0.00008 0.00821 0.01465
O13 0.00378 -0.00209 0.00723
O14 -0.00313 -0.00206 0.01319
O15 0.01145 0.00601 -0.02537
O16 -0.00095 -0.00057 0.00850
O17 0.00088 -0.00412 0.01110
O18 -0.00471 0.00257 0.00998
O19 -0.00284 0.00239 0.01430
O20 0.00069 -0.00758 -0.00137
O21 0.00266 0.00282 -0.01427
O22 0.00777 0.00382 0.01678
O23 0.00174 0.01072 0.00622
O24 -0.00186 -0.00697 0.01091
O25 -0.01387 0.01326 -0.02361
O26 0.00045 0.00017 0.00824
O27 -0.00195 0.00383 0.01272
O28 0.02983 -0.18986 -0.36465
O29 0.00234 -0.00114 0.00677
O30 -0.00333 0.00085 0.00714
O31 -0.00055 -0.00022 0.00930
O32 -0.06474 -0.03961 -0.11329
P1 -0.00403 0.00969 0.05318
P2 -0.04110 0.05994 1.00089
P3 0.00051 0.00529 -0.01025
P4 0.00243 -0.00276 -0.02690
P5 0.00019 0.00048 -0.01765
P6 -0.00036 0.00098 -0.01875
P7 0.00216 0.00180 -0.02911
P8 0.00083 -0.00062 -0.01106
Ca1 0.00275 -0.00524 0.02300
Ca2 0.00924 -0.03241 0.00329
Ca3 0.00134 0.00395 -0.01342
Ca4 -0.00014 0.00014 -0.01424
Ca5 -0.00048 -0.00257 -0.01316
Ca6 0.00326 0.02836 -0.00249
Sc1 -0.02854 0.06003 -0.04466
Sc2 -0.00371 -0.00307 -0.01742
Sc3 0.00355 0.00354 -0.01855
Sc4 -0.01463 -0.07742 -0.01505

P3 moved by 0.01500 0.00000 0.00000; energy -43813.457411
O1 0.00007 0.00279 -0.00281
O2 0.00051 -0.00168 -0.00185
O3 0.13751 -0.07761 -0.11949
O4 -0.00122 -0.00187 0.00096
O5 0.00004 -0.00051 0.00065
O6 -0.00213 0.00622 0.00609
O7 -0.00242 -0.00043 -0.00042
O8 0.08217 -0.02479 0.00214
O9 0.00625 0.00119 0.00352
O10 0.00195 0.00262 0.00138
O11 0.31912 0.11027 -0.04328
O12 -0.00473 -0.00459 0.00120
O13 0.16575 -0.01526 0.15088
O14 -0.00041 -0.00371 0.00021
O15 0.00056 -0.00116 -0.00005
O16 0.00072 0.00013 -0.00045
O17 -0.00005 0.00053 0.00122
O18 -0.00066 0.00052 0.00156
O19 0.00019 -0.00003 0.00037
O20 0.00032 0.00052 0.00234
O21 -0.00328 -0.00023 -0.00275
O22 0.00001 -0.00011 0.00027
O23 0.00025 0.00011 0.00057
O24 0.00002 -0.00024 0.00039
O25 -0.00072 -0.00088 0.00017
O26 -0.00200 -0.00035 -0.00136
O27 -0.00048 -0.00005 0.00060
O28 0.00000 0.00064 0.00034
O29 0.00063 0.00025 0.00069
O30 -0.00026 0.00014 0.00069
O31 -0.00264 0.00071 0.00211
O32 -0.00300 0.00184 0.00032
P1 0.00111 0.00131 0.00135
P2 -0.00095 -0.00497 -0.00076
P3 -0.79414 -0.00515 0.03208
P4 0.00316 0.00703 0.00183
P5 -0.00193 -0.00076 0.00036
P6 0.00297 -0.00309 -0.00155
P7 0.00023 0.00031 -0.00109
P8 -0.00129 0.00033 -0.00177
Ca1 -0.00096 0.00247 -0.01045
Ca2 0.02320 0.00674 0.01851
Ca3 -0.01206 0.01060 0.00097
Ca4 0.00009 0.00070 -0.00129
Ca5 -0.00045 0.00062 0.00025
Ca6 -0.00018 -0.00023 -0.00104
Sc1 -0.00102 0.00096 0.00219
Sc2 0.08978 -0.01134 -0.04324
Sc3 0.00044 -0.00085 -0.00118
Sc4 -0.00009 0.00036 -0.00138

P3 moved by -0.01500 0.00000 0.00000; energy -43813.457549
O1 0.00006 -0.00305 0.00367
O2 -0.00107 0.00168 0.00258
O3 -0.13611 0.07921 0.12258
O4 0.00141 0.00237 -0.00081
O5 -0.00050 0.00091 -0.00109
O6 0.00250 -0.00670 -0.00606
O7 0.00253 0.00006 0.00146
O8 -0.08323 0.02803 -0.00218
O9 -0.00688 -0.00118 -0.00443
O10 -0.00156 -0.00293 -0.00051
O11 -0.28623 -0.09358 0.03436
O12 0.00485 0.00340 -0.00222
O13 -0.17184 0.01687 -0.16488
O14 -0.00035 0.00341 0.00021
O15 -0.00077 0.00062 0.00088
O16 -0.00074 -0.00082 -0.00075
O17 0.00015 -0.00049 -0.00191
O18 0.00113 -0.00051 -0.00223
O19 0.00046 0.00012 -0.00117
O20 0.00025 -0.00029 -0.00175
O21 0.00330 -0.00035 0.00295
O22 -0.00038 -0.00014 -0.00093
O23 0.00006 0.00037 -0.00058
O24 0.00011 0.00002 -0.00089
O25 0.00127 0.00017 0.00104
O26 0.00239 0.00032 0.00045
O27 -0.00014 0.00020 -0.00042
O28 -0.00004 -0.00054 0.00040
O29 -0.00023 -0.00005 -0.00120
O30 0.00039 -0.00003 -0.00111
O31 0.00232 -0.00149 -0.00204
O32 0.00285 -0.00182 0.00046
P1 -0.00108 0.00010 -0.00347
P2 0.00052 0.00569 -0.00086
P3 0.76616 -0.01872 -0.01068
P4 -0.00325 -0.00552 -0.00186
P5 0.00230 0.00112 0.00249
P6 -0.00345 0.00336 0.00294
P7 0.00008 0.00013 0.00128
P8 0.00031 -0.00026 0.00239
Ca1 0.00115 -0.00290 0.00881
Ca2 -0.02236 -0.00660 -0.02023
Ca3 0.01235 -0.01059 0.00098
Ca4 -0.00010 -0.00126 0.00244
Ca5 0.00002 -0.00018 0.00104
Ca6 -0.00024 0.00055 0.00066
Sc1 0.00130 -0.00065 -0.00506
Sc2 -0.08887 0.01209 0.04284
Sc3 -0.00098 0.00026 0.00220
Sc4 0.00015 -0.00043 0.00020

P3 moved by 0.00082 0.01498 0.00000; energy -43813.456352
O1 0.00350 -0.01866 0.01385
O2 -0.01078 0.00456 0.02255
O3 -0.07685 0.20347 0.18025
O4 -0.00860 -0.01849 -0.00573
O5 0.00055 -0.00371 0.00102
O6 0.00543 0.01364 0.00401
O7 -0.00455 -0.02298 0.00278
O8 -0.03415 0.41636 -0.05832
O9 0.00394 -0.00359 0.00797
O10 0.00089 -0.00728 -0.00296
O11 0.12734 0.13674 -0.01494
O12 0.00141 -0.02171 -0.00715
O13 -0.02319 0.09935 -0.01676
O14 0.00799 -0.02093 -0.00554
O15 -0.00142 0.00478 0.00850
O16 0.00305 0.00036 -0.00514
O17 -0.00067 0.00277 -0.00161
O18 -0.00108 0.00053 0.00323
O19 0.00037 -0.00075 0.00000
O20 0.00042 0.00038 -0.00205
O21 0.00282 0.01803 -0.00467
O22 0.00055 -0.00134 0.00085
O23 -0.00008 0.00235 0.00092
O24 0.00012 -0.00159 0.00060
O25 0.00267 0.00461 0.00551
O26 -0.00355 0.00246 -0.00474
O27 -0.00093 -0.00060 0.00128
O28 -0.00087 -0.00461 0.00037
O29 0.00042 0.00085 -0.00018
O30 -0.00032 0.00120 -0.00044
O31 -0.00109 -0.00139 0.00492
O32 -0.00424 -0.00760 -0.00330
P1 0.00277 -0.02755 -0.02345
P2 0.00460 0.01925 -0.00703
P3 -0.03987 -0.92184 -0.10543
P4 -0.00755 0.03833 0.00513
P5 -0.00250 0.00462 -0.00667
P6 0.00228 -0.00879 0.00056
P7 0.00015 0.00232 -0.00158
P8 0.00043 -0.00308 0.00136
Ca1 0.00075 -0.01367 0.01008
Ca2 0.00681 0.02225 0.02474
Ca3 0.00482 0.01288 0.05328
Ca4 0.00018 0.00480 0.00082
Ca5 -0.00022 0.00074 0.00185
Ca6 -0.00021 0.00179 0.00119
Sc1 0.02421 0.08500 -0.02657
Sc2 0.01376 0.00639 -0.04555
Sc3 0.00011 -0.00280 -0.00138
Sc4 0.00035 0.00218 -0.00646

P3 moved by -0.00082 -0.01498 0.00000; energy -43813.456081
O1 -0.00334 0.01836 -0.01305
O2 0.01028 -0.00462 -0.02188
O3 0.07237 -0.20183 -0.16956
O4 0.00882 0.01900 0.00584
O5 -0.00102 0.00410 -0.00144
O6 -0.00501 -0.01413 -0.00409
O7 0.00465 0.02247 -0.00179
O8 0.03802 -0.46907 0.06837
O9 -0.00455 0.00363 -0.00889
O10 -0.00052 0.00701 0.00382
O11 -0.12072 -0.13584 0.01392
O12 -0.00129 0.02044 0.00614
O13 0.02619 -0.10087 0.02005
O14 -0.00877 0.02060 0.00590
O15 0.00116 -0.00539 -0.00765
O16 -0.00309 -0.00108 0.00397
O17 0.00077 -0.00274 0.00092
O18 0.00153 -0.00050 -0.00388
O19 0.00028 0.00084 -0.00077
O20 0.00015 -0.00013 0.00269
O21 -0.00282 -0.01875 0.00507
O22 -0.00091 0.00108 -0.00148
O23 0.00039 -0.00185 -0.00090
O24 0.00001 0.00135 -0.00108
O25 -0.00207 -0.00538 -0.00424
O26 0.00399 -0.00252 0.00386
O27 0.00030 0.00074 -0.00107
O28 0.00084 0.00471 0.00035
O29 0.00000 -0.00064 -0.00031
O30 0.00044 -0.00108 0.00005
O31 0.00076 0.00060 -0.00478
O32 0.00415 0.00766 0.00404
P1 -0.00276 0.02927 0.02125
P2 -0.00503 -0.01856 0.00553
P3 0.03036 0.97464 0.08407
P4 0.00754 -0.03673 -0.00513
P5 0.00292 -0.00426 0.00947
P6 -0.00277 0.00915 0.00085
P7 0.00017 -0.00188 0.00172
P8 -0.00142 0.00314 -0.00080
Ca1 -0.00059 0.01322 -0.01173
Ca2 -0.00594 -0.02280 -0.02666
Ca3 -0.00461 -0.01316 -0.05206
Ca4 -0.00019 -0.00534 0.00027
Ca5 -0.00020 -0.00029 -0.00059
Ca6 -0.00021 -0.00148 -0.00159
Sc1 -0.02394 -0.08485 0.02390
Sc2 -0.01334 -0.00623 0.04579
Sc3 -0.00066 0.00219 0.00235
Sc4 -0.00030 -0.00221 0.00522

P3 moved by 0.00010 0.00109 0.01496; energy -43813.455431
O1 0.00070 -0.00946 0.00569
O2 -0.00429 0.00969 0.00797
O3 -0.14154 0.21555 0.44290
O4 -0.00009 -0.00429 0.01517
O5 -0.00144 0.00518 -0.00634
O6 0.00000 -0.01470 -0.01788
O7 0.00424 -0.00866 0.01965
O8 0.00149 -0.02657 0.11035
O9 -0.00750 0.01153 -0.01873
O10 -0.00130 -0.00895 -0.00833
O11 -0.07449 -0.01537 0.13274
O12 -0.00200 0.02030 0.01218
O13 0.15035 -0.01386 0.31890
O14 -0.00520 0.00376 0.01445
O15 0.00210 0.00789 -0.00691
O16 -0.00065 -0.00569 -0.00547
O17 -0.00069 0.00191 -0.01318
O18 0.00548 -0.00278 -0.01221
O19 0.00268 -0.00141 -0.01112
O20 -0.00208 0.00038 -0.01431
O21 -0.00001 0.01340 -0.01231
O22 -0.00454 0.00100 -0.01097
O23 -0.00018 -0.00292 -0.00913
O24 0.00058 0.00370 -0.00949
O25 -0.00381 0.00695 -0.00826
O26 0.00200 -0.00483 -0.00828
O27 0.00240 0.00111 -0.00967
O28 -0.00047 -0.00602 -0.00728
O29 -0.00348 -0.00110 -0.01095
O30 0.00457 -0.00093 -0.01187
O31 -0.00093 0.00206 -0.01101
O32 -0.00007 -0.00835 -0.00716
P1 0.00339 -0.02544 0.00775
P2 0.00161 0.01758 0.00720
P3 0.03707 -0.17999 -1.04456
P4 0.00201 -0.00765 -0.03543
P5 0.00258 -0.00617 0.02637
P6 -0.00036 0.01412 0.02599
P7 -0.00088 -0.00208 0.01923
P8 0.00235 0.00150 0.02197
Ca1 -0.00159 -0.00288 0.04181
Ca2 -0.00057 0.02532 -0.01067
Ca3 -0.00038 0.04654 0.00759
Ca4 -0.00074 -0.00359 0.00694
Ca5 -0.00029 0.00119 0.01362
Ca6 -0.00017 0.00163 0.01349
Sc1 0.00011 -0.00527 -0.02617
Sc2 0.03589 -0.04160 0.03289
Sc3 -0.00433 0.00014 0.02277
Sc4 0.00248 -0.00187 0.02005

P3 moved by -0.00010 -0.00109 -0.01496; energy -43813.455494
O1 -0.00057 0.00918 -0.00474
O2 0.00373 -0.00966 -0.00710
O3 0.12479 -0.19187 -0.40898
O4 0.00032 0.00475 -0.01512
O5 0.00098 -0.00481 0.00589
O6 0.00033 0.01425 0.01783
O7 -0.00413 0.00833 -0.01863
O8 -0.00227 0.02952 -0.11058
O9 0.00678 -0.01158 0.01779
O10 0.00166 0.00857 0.00924
O11 0.07289 0.01506 -0.13047
O12 0.00212 -0.02165 -0.01335
O13 -0.17137 0.01733 -0.34465
O14 0.00442 -0.00405 -0.01411
O15 -0.00238 -0.00841 0.00776
O16 0.00063 0.00502 0.00426
O17 0.00079 -0.00187 0.01249
O18 -0.00503 0.00279 0.01155
O19 -0.00203 0.00150 0.01034
O20 0.00266 -0.00016 0.01489
O21 -0.00002 -0.01401 0.01263
O22 0.00418 -0.00125 0.01034
O23 0.00049 0.00342 0.00914
O24 -0.00045 -0.00394 0.00901
O25 0.00440 -0.00764 0.00952
O26 -0.00159 0.00484 0.00738
O27 -0.00302 -0.00096 0.00988
O28 0.00044 0.00615 0.00807
O29 0.00390 0.00131 0.01046
O30 -0.00445 0.00105 0.01147
O31 0.00060 -0.00291 0.01118
O32 -0.00002 0.00838 0.00805
P1 -0.00331 0.02680 -0.01005
P2 -0.00207 -0.01681 -0.00893
P3 0.00308 0.15051 1.03572
P4 -0.00205 0.00924 0.03559
P5 -0.00216 0.00662 -0.02359
P6 -0.00016 -0.01390 -0.02463
P7 0.00119 0.00253 -0.01909
P8 -0.00331 -0.00146 -0.02137
Ca1 0.00169 0.00254 -0.04302
Ca2 0.00147 -0.02545 0.00835
Ca3 0.00055 -0.04733 -0.00590
Ca4 0.00074 0.00307 -0.00577
Ca5 -0.00013 -0.00076 -0.01235
Ca6 -0.00025 -0.00129 -0.01393
Sc1 0.00005 0.00561 0.02317
Sc2 -0.03546 0.04237 -0.03259
Sc3 0.00378 -0.00074 -0.02180
Sc4 -0.00243 0.00178 -0.02128

P4 moved by 0.01500 0.00000 0.00000; energy -43813.456350
O1 -0.00213 -0.00183 0.00800
O2 -0.00307 0.00046 0.00117
O3 -0.00260 0.00453 0.00167
O4 0.17672 0.17286 -0.03954
O5 -0.00109 0.00002 -0.00043
O6 0.00279 0.00049 0.00336
O7 0.13053 -0.04906 0.12457
O8 -0.00557 0.01433 0.00181
O9 0.00356 -0.00092 0.00018
O10 0.00064 -0.00142 0.00027
O11 0.00163 -0.00107 -0.00032
O12 0.08100 -0.03152 -0.03558
O13 -0.00323 0.00220 -0.00179
O14 0.41738 -0.07886 -0.01711
O15 0.00014 0.00022 0.00083
O16 0.00484 0.00384 -0.00420
O17 0.00056 0.00174 -0.00073
O18 0.00014 0.00008 -0.00057
O19 0.00036 -0.00026 -0.00019
O20 0.00020 0.00021 0.00006
O21 0.00014 0.00128 -0.00056
O22 -0.00017 -0.00015 -0.00032
O23 0.00012 0.00037 -0.00001
O24 0.00006 -0.00014 -0.00027
O25 0.00016 -0.00015 0.00011
O26 -0.00083 -0.00084 0.00067
O27 -0.00036 0.00009 0.00011
O28 -0.00064 -0.00055 0.00173
O29 0.00018 0.00012 -0.00037
O30 0.00007 0.00009 -0.00026
O31 -0.00039 -0.00078 0.00027
O32 -0.00249 -0.00054 -0.00123
P1 -0.00160 0.00012 -0.00047
P2 0.00301 0.00549 -0.00362
P3 0.00334 -0.00722 0.00206
P4 -0.92254 -0.01337 -0.05694
P5 0.00113 0.00096 0.00190
P6 -0.00492 -0.00412 -0.00411
P7 0.00025 0.00022 0.00003
P8 -0.00035 -0.00011 0.00053
Ca1 0.00025 -0.00086 -0.00086
Ca2 -0.00731 -0.00275 -0.00142
Ca3 0.03143 -0.01459 0.01009
Ca4 -0.00448 0.00224 0.00241
Ca5 0.00028 0.00012 0.00110
Ca6 -0.00033 0.00035 0.00030
Sc1 0.10837 0.00181 0.00772
Sc2 -0.00488 -0.00226 0.00033
Sc3 -0.00042 -0.00050 0.00046
Sc4 0.00014 -0.00037 -0.00084

P4 moved by -0.01500 0.00000 0.00000; energy -43813.456099
O1 0.00230 0.00151 -0.00723
O2 0.00247 -0.00042 -0.00028
O3 0.00202 -0.00446 -0.00062
O4 -0.17183 -0.16002 0.03742
O5 0.00065 0.00036 0.00004
O6 -0.00236 -0.00091 -0.00345
O7 -0.13141 0.04735 -0.11978
O8 0.00523 -0.01509 -0.00115
O9 -0.00415 0.00093 -0.00102
O10 -0.00028 0.00113 0.00061
O11 -0.00172 0.00123 0.00089
O12 -0.08242 0.03258 0.03689
O13 0.00382 -0.00250 0.00175
O14 -0.47083 0.09393 0.02239
O15 -0.00042 -0.00079 0.00007
O16 -0.00491 -0.00459 0.00304
O17 -0.00046 -0.00172 0.00006
O18 0.00028 -0.00005 -0.00003
O19 0.00029 0.00035 -0.00057
O20 0.00039 0.00002 0.00058
O21 -0.00014 -0.00192 0.00096
O22 -0.00019 -0.00012 -0.00029
O23 0.00019 0.00014 0.00005
O24 0.00006 -0.00011 -0.00019
O25 0.00046 -0.00059 0.00121
O26 0.00124 0.00079 -0.00157
O27 -0.00027 0.00004 0.00012
O28 0.00061 0.00066 -0.00099
O29 0.00025 0.00009 -0.00010
O30 0.00005 0.00003 -0.00011
O31 0.00007 -0.00004 -0.00008
O32 0.00242 0.00057 0.00203
P1 0.00167 0.00142 -0.00190
P2 -0.00347 -0.00481 0.00206
P3 -0.00308 0.00822 -0.00309
P4 0.97280 -0.01511 0.04728
P5 -0.00073 -0.00059 0.00079
P6 0.00446 0.00446 0.00552
P7 0.00007 0.00025 0.00007
P8 -0.00063 0.00015 0.00001
Ca1 -0.00009 0.00041 -0.00080
Ca2 0.00810 0.00229 -0.00072
Ca3 -0.03133 0.01503 -0.00827
Ca4 0.00450 -0.00275 -0.00129
Ca5 -0.00071 0.00032 0.00014
Ca6 -0.00009 -0.00003 -0.00074
Sc1 -0.10795 -0.00062 -0.00966
Sc2 0.00529 0.00273 -0.00008
Sc3 -0.00012 -0.00012 0.00046
Sc4 -0.00010 0.00034 -0.00047

P4 moved by 0.00082 0.01498 0.00000; energy -43813.456375
O1 -0.00095 0.01289 -0.00833
O2 0.00511 -0.00321 -0.01301
O3 -0.00007 -0.00795 0.00277
O4 0.17850 0.36623 -0.07125
O5 0.00177 0.00506 -0.00584
O6 -0.00371 -0.02054 0.00107
O7 -0.02779 0.16308 -0.12005
O8 -0.00189 -0.02353 -0.00197
O9 -0.00796 -0.00615 -0.01205
O10 -0.00058 0.00152 -0.00018
O11 -0.01137 -0.01657 0.00926
O12 -0.03343 0.25437 0.17780
O13 0.00700 -0.01933 0.00582
O14 -0.08435 0.11329 0.00093
O15 0.00176 -0.00110 -0.00309
O16 -0.00135 0.00334 0.01075
O17 0.00125 -0.00505 0.00453
O18 0.00349 -0.00306 -0.00729
O19 0.00053 0.00289 -0.00495
O20 -0.00001 -0.00034 -0.00081
O21 0.00024 -0.00524 0.00018
O22 -0.00121 0.00057 -0.00282
O23 0.00016 -0.00092 -0.00121
O24 0.00001 0.00074 -0.00264
O25 -0.00132 -0.00163 -0.00363
O26 0.00267 -0.00328 0.00914
O27 0.00097 0.00118 -0.00195
O28 0.00045 0.00106 -0.00099
O29 -0.00090 -0.00109 -0.00203
O30 0.00091 -0.00166 -0.00106
O31 -0.00114 -0.00532 -0.00792
O32 0.00256 0.00083 0.00181
P1 -0.00318 0.01037 0.00951
P2 -0.00442 -0.00442 0.00304
P3 0.00652 0.03727 -0.01154
P4 -0.06634 -0.92867 -0.03484
P5 0.00066 0.00041 0.01924
P6 -0.00627 0.01258 -0.01113
P7 -0.00081 -0.00119 0.00525
P8 0.00012 0.00199 0.00232
Ca1 0.00004 0.00272 -0.00038
Ca2 0.00329 0.01248 -0.02207
Ca3 0.01106 0.02804 -0.02561
Ca4 0.00333 -0.01726 0.01925
Ca5 -0.00005 -0.00352 -0.00234
Ca6 -0.00010 0.00012 0.00126
Sc1 0.01792 -0.03589 0.07570
Sc2 0.00900 0.07825 0.01121
Sc3 -0.00088 0.00750 0.00544
Sc4 0.00075 -0.00185 0.00468

P4 moved by -0.00082 -0.01498 0.00000; energy -43813.456431
O1 0.00111 -0.01324 0.00930
O2 -0.00572 0.00326 0.01382
O3 -0.00052 0.00800 -0.00178
O4 -0.15523 -0.33634 0.06492
O5 -0.00222 -0.00469 0.00540
O6 0.00417 0.02016 -0.00100
O7 0.02934 -0.16219 0.12335
O8 0.00160 0.02291 0.00260
O9 0.00744 0.00609 0.01123
O10 0.00096 -0.00186 0.00107
O11 0.01141 0.01679 -0.00869
O12 0.03743 -0.26977 -0.19774
O13 -0.00643 0.01904 -0.00583
O14 0.08548 -0.11554 -0.00088
O15 -0.00203 0.00055 0.00396
O16 0.00136 -0.00399 -0.01190
O17 -0.00115 0.00508 -0.00517
O18 -0.00304 0.00308 0.00667
O19 0.00011 -0.00279 0.00418
O20 0.00059 0.00056 0.00144
O21 -0.00024 0.00460 0.00017
O22 0.00086 -0.00083 0.00221
O23 0.00015 0.00142 0.00124
O24 0.00011 -0.00099 0.00218
O25 0.00192 0.00090 0.00491
O26 -0.00227 0.00327 -0.01001
O27 -0.00160 -0.00103 0.00218
O28 -0.00049 -0.00095 0.00178
O29 0.00132 0.00130 0.00156
O30 -0.00080 0.00179 0.00068
O31 0.00080 0.00444 0.00808
O32 -0.00267 -0.00085 -0.00101
P1 0.00321 -0.00883 -0.01179
P2 0.00401 0.00523 -0.00476
P3 -0.00635 -0.03626 0.01061
P4 0.03572 0.91597 0.05825
P5 -0.00028 0.00004 -0.01649
P6 0.00581 -0.01233 0.01236
P7 0.00113 0.00164 -0.00514
P8 -0.00110 -0.00195 -0.00177
Ca1 0.00012 -0.00315 -0.00124
Ca2 -0.00260 -0.01294 0.02026
Ca3 -0.01088 -0.02796 0.02734
Ca4 -0.00335 0.01675 -0.01809
Ca5 -0.00038 0.00394 0.00357
Ca6 -0.00033 0.00020 -0.00170
Sc1 -0.01752 0.03572 -0.07833
Sc2 -0.00864 -0.07794 -0.01152
Sc3 0.00035 -0.00808 -0.00451
Sc4 -0.00071 0.00177 -0.00597

P4 moved by 0.00010 0.00109 0.01496; energy -43813.456224
O1 0.00259 0.00106 -0.01530
O2 0.00210 -0.01329 -0.01171
O3 -0.00596 0.00909 0.01277
O4 -0.01674 -0.03751 0.11864
O5 0.00216 -0.00015 -0.00886
O6 -0.00203 -0.00827 -0.00142
O7 0.12292 -0.13223 0.39917
O8 -0.00074 -0.01605 0.01541
O9 -0.00769 -0.00727 -0.01094
O10 -0.00062 0.00303 -0.00801
O11 -0.00900 -0.00421 0.02482
O12 -0.04327 0.18386 0.29973
O13 0.01347 -0.01107 0.02058
O14 -0.03921 0.01198 0.10912
O15 0.00349 -0.00057 -0.00731
O16 -0.00169 0.00999 -0.00564
O17 0.00089 0.00358 -0.00740
O18 0.00584 -0.00489 -0.01091
O19 0.00281 -0.00006 -0.01384
O20 -0.00206 0.00189 -0.00964
O21 0.00073 0.00074 -0.00322
O22 -0.00441 0.00032 -0.01133
O23 -0.00016 -0.00308 -0.00778
O24 0.00051 0.00269 -0.00905
O25 -0.00356 -0.00014 -0.00915
O26 0.00289 0.00206 -0.00079
O27 0.00263 0.00092 -0.00968
O28 -0.00011 -0.00551 -0.01240
O29 -0.00267 -0.00092 -0.00928
O30 0.00389 -0.00125 -0.00938
O31 -0.00146 -0.00567 -0.00855
O32 -0.00108 0.00361 -0.01002
P1 -0.00466 0.00889 0.01675
P2 -0.00003 -0.00522 0.02676
P3 0.00245 0.00821 -0.03724
P4 -0.06959 -0.08824 -0.94483
P5 -0.00108 0.00615 0.02188
P6 -0.00709 -0.00937 0.00873
P7 -0.00171 -0.00071 0.02048
P8 0.00100 0.00204 0.01701
Ca1 -0.00002 -0.00188 0.00413
Ca2 -0.00766 -0.03471 0.00999
Ca3 0.00249 -0.00403 -0.01602
Ca4 0.00431 -0.00162 0.03851
Ca5 0.00060 -0.00170 0.01164
Ca6 -0.00035 -0.00039 0.01402
Sc1 0.04906 0.07142 -0.00415
Sc2 0.00871 0.06376 -0.01471
Sc3 -0.00366 0.00291 0.01869
Sc4 0.00276 0.00183 0.01970

P4 moved by -0.00010 -0.00109 -0.01496; energy -43813.456264
O1 -0.00234 -0.00138 0.01623
O2 -0.00272 0.01315 0.01248
O3 0.00536 -0.00903 -0.01162
O4 0.01503 0.03494 -0.11725
O5 -0.00266 0.00061 0.00846
O6 0.00245 0.00770 0.00119
O7 -0.10714 0.11653 -0.36751
O8 0.00033 0.01533 -0.01465
O9 0.00710 0.00736 0.00996
O10 0.00098 -0.00332 0.00891
O11 0.00893 0.00433 -0.02420
O12 0.04792 -0.20870 -0.32011
O13 -0.01287 0.01073 -0.02061
O14 0.04240 -0.01364 -0.10959
O15 -0.00376 -0.00002 0.00819
O16 0.00168 -0.01095 0.00447
O17 -0.00082 -0.00361 0.00671
O18 -0.00540 0.00494 0.01026
O19 -0.00218 0.00015 0.01314
O20 0.00264 -0.00166 0.01027
O21 -0.00071 -0.00144 0.00363
O22 0.00405 -0.00058 0.01073
O23 0.00047 0.00357 0.00782
O24 -0.00038 -0.00292 0.00859
O25 0.00418 -0.00062 0.01043
O26 -0.00251 -0.00216 -0.00017
O27 -0.00326 -0.00078 0.00992
O28 0.00007 0.00563 0.01316
O29 0.00310 0.00113 0.00880
O30 -0.00377 0.00137 0.00899
O31 0.00113 0.00489 0.00866
O32 0.00098 -0.00355 0.01083
P1 0.00466 -0.00722 -0.01902
P2 -0.00038 0.00590 -0.02838
P3 -0.00219 -0.00716 0.03613
P4 0.04648 0.13327 0.93336
P5 0.00152 -0.00589 -0.01902
P6 0.00672 0.00998 -0.00722
P7 0.00205 0.00114 -0.02041
P8 -0.00199 -0.00199 -0.01646
Ca1 0.00019 0.00145 -0.00584
Ca2 0.00839 0.03403 -0.01219
Ca3 -0.00222 0.00408 0.01819
Ca4 -0.00439 0.00093 -0.03788
Ca5 -0.00104 0.00217 -0.01040
Ca6 -0.00008 0.00071 -0.01446
Sc1 -0.04818 -0.07065 0.00104
Sc2 -0.00824 -0.06335 0.01512
Sc3 0.00312 -0.00353 -0.01773
Sc4 -0.00272 -0.00188 -0.02099

P5 moved by 0.01500 0.00000 0.00000; energy -43813.456115
O1 0.00012 -0.00037 0.00053
O2 -0.00030 0.00008 0.00044
O3 -0.00025 0.00030 0.00058
O4 -0.00016 -0.00020 0.00140
O5 0.10436 -0.06475 0.00704
O6 -0.00790 0.00535 0.00413
O7 0.00048 -0.00042 0.00143
O8 0.00005 0.00045 0.00058
O9 0.16812 -0.02480 0.18271
O10 0.00023 -0.00033 0.00050
O11 -0.00256 0.00156 0.00000
O12 -0.00703 -0.00031 0.00414
O13 0.00252 0.00292 0.00103
O14 -0.00182 -0.00063 0.00064
O15 -0.00003 -0.00010 0.00019
O16 0.00160 0.00415 0.00019
O17 -0.00547 0.00687 -0.00486
O18 0.20111 -0.07781 -0.20510
O19 -0.00100 -0.00194 -0.00205
O20 0.00051 0.00047 0.00019
O21 -0.00002 -0.00005 0.00003
O22 -0.00159 0.00029 -0.00168
O23 0.00082 0.00199 -0.00050
O24 -0.00483 -0.00108 -0.00560
O25 0.00016 -0.00013 0.00039
O26 -0.00363 -0.00164 -0.00026
O27 -0.00002 0.00002 -0.00218
O28 -0.00001 -0.00031 0.00023
O29 -0.00227 0.00402 0.00301
O30 0.00157 0.00329 -0.00277
O31 0.27449 0.11527 -0.01580
O32 -0.00010 -0.00011 0.00037
P1 0.00004 0.00038 -0.00093
P2 -0.00026 0.00073 -0.00080
P3 -0.00195 -0.00205 0.00206
P4 0.00091 0.00131 -0.00123
P5 -0.95932 0.05480 0.02729
P6 0.00993 -0.00174 0.00258
P7 0.00434 -0.00086 0.00357
P8 -0.00506 -0.00482 -0.00152
Ca1 0.00005 -0.00042 -0.00087
Ca2 0.00061 0.00010 -0.00057
Ca3 -0.00114 -0.00042 -0.00332
Ca4 0.09499 0.00968 -0.00002
Ca5 -0.00190 -0.00425 0.00626
Ca6 0.00054 0.00120 -0.00057
Sc1 -0.00031 0.00040 -0.00193
Sc2 0.06666 -0.01214 -0.01622
Sc3 0.07487 -0.01370 0.01680
Sc4 -0.00017 -0.00025 0.00044

P5 moved by -0.01500 0.00000 0.00000; energy -43813.456020
O1 0.00000 0.00012 0.00030
O2 -0.00019 -0.00017 0.00029
O3 -0.00035 -0.00026 0.00050
O4 0.00035 0.00059 -0.00130
O5 -0.10344 0.06240 -0.00713
O6 0.00830 -0.00584 -0.00420
O7 -0.00037 0.00006 -0.00048
O8 -0.00048 -0.00124 0.00014
O9 -0.16380 0.02277 -0.17113
O10 0.00013 0.00004 0.00038
O11 0.00245 -0.00148 0.00067
O12 0.00716 -0.00109 -0.00546
O13 -0.00192 -0.00325 -0.00106
O14 0.00108 0.00031 -0.00027
O15 -0.00024 -0.00048 0.00068
O16 -0.00160 -0.00502 -0.00140
O17 0.00552 -0.00692 0.00422
O18 -0.19311 0.07149 0.18956
O19 0.00164 0.00197 0.00139
O20 0.00005 -0.00024 0.00041
O21 0.00004 -0.00064 0.00036
O22 0.00125 -0.00057 0.00111
O23 -0.00052 -0.00153 0.00051
O24 0.00502 0.00089 0.00525
O25 0.00045 -0.00063 0.00089
O26 0.00405 0.00162 -0.00064
O27 -0.00065 0.00011 0.00240
O28 -0.00002 0.00043 0.00053
O29 0.00262 -0.00385 -0.00360
O30 -0.00140 -0.00320 0.00238
O31 -0.30634 -0.13433 0.01851
O32 0.00002 0.00015 0.00042
P1 -0.00001 0.00125 -0.00133
P2 -0.00018 -0.00004 -0.00081
P3 0.00228 0.00315 -0.00311
P4 -0.00095 0.00047 0.00145
P5 0.97758 -0.02645 -0.02515
P6 -0.01039 0.00217 -0.00123
P7 -0.00395 0.00137 -0.00357
P8 0.00414 0.00492 0.00211
Ca1 0.00012 0.00000 -0.00079
Ca2 0.00014 -0.00056 -0.00161
Ca3 0.00137 0.00041 0.00528
Ca4 -0.09478 -0.00807 0.00140
Ca5 0.00146 0.00474 -0.00502
Ca6 -0.00098 -0.00092 0.00014
Sc1 0.00047 -0.00001 -0.00087
Sc2 -0.06656 0.01238 0.01674
Sc3 -0.07567 0.01279 -0.01614
Sc4 0.00021 0.00023 -0.00172

P5 moved by 0.00082 0.01498 0.00000; energy -43813.456383
O1 0.00002 0.00087 -0.00037
O2 0.00000 -0.00079 0.00003
O3 -0.00076 0.00034 0.00325
O4 0.00013 -0.00084 -0.00279
O5 -0.06466 0.50285 -0.05481
O6 0.00104 -0.01424 -0.00144
O7 -0.00088 0.00060 -0.00162
O8 -0.00023 -0.00491 0.00142
O9 -0.02455 0.09766 -0.04351
O10 -0.00008 0.00092 0.00004
O11 -0.00241 -0.00108 0.00577
O12 0.00672 0.01218 -0.00598
O13 0.00296 -0.00215 0.00640
O14 -0.00064 -0.00080 -0.00277
O15 -0.00061 -0.00131 0.00151
O16 -0.00755 -0.02178 -0.00193
O17 0.00046 -0.01706 0.00470
O18 -0.07150 0.13105 0.10369
O19 -0.00096 0.00223 0.01708
O20 -0.00064 -0.00038 -0.00328
O21 0.00005 -0.00157 0.00078
O22 0.00046 0.00417 0.00446
O23 0.00093 -0.00798 -0.00100
O24 0.00507 0.02060 -0.00519
O25 0.00083 -0.00166 0.00174
O26 0.00268 -0.01737 -0.00125
O27 -0.00102 0.00110 0.01195
O28 0.00019 0.00173 0.00145
O29 -0.00347 -0.00315 -0.00866
O30 0.00464 -0.00861 -0.00781
O31 0.14235 0.17670 -0.00670
O32 0.00032 0.00102 0.00029
P1 -0.00015 0.00269 -0.00202
P2 -0.00032 -0.00230 -0.00086
P3 -0.00089 0.00490 -0.00710
P4 0.00081 0.00098 0.00601
P5 -0.00069 -0.93682 -0.00262
P6 -0.00295 0.03712 -0.00427
P7 -0.00146 -0.02427 -0.02243
P8 -0.00065 0.00991 0.01044
Ca1 0.00004 0.00077 -0.00061
Ca2 0.00009 -0.00207 -0.00176
Ca3 0.00082 0.01456 0.00565
Ca4 0.00925 -0.01076 0.01188
Ca5 0.00361 0.03479 -0.01239
Ca6 -0.00048 -0.00317 0.00162
Sc1 0.00042 0.00233 0.00138
Sc2 0.00716 -0.00027 -0.03344
Sc3 -0.00504 0.01976 0.04182
Sc4 0.00151 0.00352 -0.00677

P5 moved by -0.00082 -0.01498 0.00000; energy -43813.456636
O1 0.00010 -0.00112 0.00120
O2 -0.00050 0.00071 0.00070
O3 0.00016 -0.00030 -0.00217
O4 0.00008 0.00129 0.00288
O5 0.05386 -0.45096 0.04711
O6 -0.00064 0.01376 0.00129
O7 0.00101 -0.00093 0.00261
O8 -0.00019 0.00412 -0.00071
O9 0.02180 -0.09614 0.03946
O10 0.00044 -0.00121 0.00084
O11 0.00230 0.00116 -0.00513
O12 -0.00658 -0.01346 0.00483
O13 -0.00234 0.00176 -0.00645
O14 -0.00014 0.00052 0.00315
O15 0.00035 0.00073 -0.00065
O16 0.00748 0.02104 0.00071
O17 -0.00042 0.01706 -0.00532
O18 0.07244 -0.12863 -0.10515
O19 0.00155 -0.00208 -0.01778
O20 0.00121 0.00059 0.00392
O21 -0.00004 0.00087 -0.00039
O22 -0.00082 -0.00441 -0.00508
O23 -0.00063 0.00847 0.00104
O24 -0.00493 -0.02079 0.00467
O25 -0.00023 0.00091 -0.00046
O26 -0.00221 0.01742 0.00034
O27 0.00041 -0.00093 -0.01171
O28 -0.00023 -0.00161 -0.00070
O29 0.00383 0.00331 0.00814
O30 -0.00448 0.00870 0.00751
O31 -0.15240 -0.18000 0.00762
O32 -0.00041 -0.00099 0.00049
P1 0.00018 -0.00107 -0.00024
P2 -0.00012 0.00300 -0.00074
P3 0.00121 -0.00380 0.00606
P4 -0.00084 0.00065 -0.00587
P5 0.02251 0.88398 0.01606
P6 0.00242 -0.03685 0.00567
P7 0.00180 0.02457 0.02253
P8 -0.00026 -0.00982 -0.00996
Ca1 0.00012 -0.00120 -0.00106
Ca2 0.00065 0.00163 -0.00042
Ca3 -0.00058 -0.01460 -0.00359
Ca4 -0.00871 0.00995 -0.01071
Ca5 -0.00406 -0.03430 0.01355
Ca6 0.00005 0.00349 -0.00203
Sc1 -0.00027 -0.00197 -0.00417
Sc2 -0.00687 0.00104 0.03352
Sc3 0.00441 -0.01999 -0.04095
Sc4 -0.00146 -0.00359 0.00550

P5 moved by 0.00010 0.00109 0.01496; energy -43813.456336
O1 0.00043 0.00419 -0.01135
O2 0.00410 -0.00460 -0.01096
O3 0.00144 -0.00154 -0.01209
O4 -0.00237 -0.00473 -0.00264
O5 0.00219 -0.01907 0.09878
O6 -0.00441 0.02452 0.02048
O7 -0.00178 -0.00196 -0.00851
O8 0.00006 0.00645 -0.00585
O9 0.17135 -0.03836 0.39593
O10 -0.00073 0.00000 -0.00786
O11 0.00268 0.00452 -0.01294
O12 -0.00326 -0.01914 -0.01140
O13 -0.00703 0.01104 -0.01401
O14 0.00250 -0.00593 -0.00606
O15 0.00334 0.00150 -0.00790
O16 -0.00043 -0.00070 0.01276
O17 0.00353 -0.02013 0.02343
O18 -0.17253 0.10829 0.34839
O19 0.00096 0.00844 0.00693
O20 -0.00184 -0.00028 -0.01043
O21 0.00016 0.00212 -0.00670
O22 -0.00483 0.00543 -0.00861
O23 0.00044 -0.00717 -0.00613
O24 -0.00098 0.01350 -0.01299
O25 -0.00395 0.00125 -0.00892
O26 -0.00020 0.00239 0.01381
O27 0.00212 0.00606 -0.00383
O28 0.00009 -0.00381 -0.00984
O29 -0.00306 -0.00624 -0.01238
O30 0.00611 -0.01245 -0.00782
O31 -0.00256 0.00733 0.12257
O32 -0.00063 -0.00082 -0.00803
P1 -0.00184 0.00128 0.01686
P2 -0.00146 -0.00015 0.01825
P3 -0.00098 -0.00717 0.02457
P4 0.00062 0.01871 0.01966
P5 -0.00212 -0.06643 -0.93275
P6 0.00022 -0.00346 -0.04714
P7 0.00383 -0.02715 0.00970
P8 0.00329 0.01124 0.02017
Ca1 -0.00017 -0.00002 0.01166
Ca2 0.00049 0.00076 0.01296
Ca3 -0.00010 -0.00372 -0.00854
Ca4 0.00514 0.00847 -0.05525
Ca5 0.00064 0.00109 -0.01030
Ca6 -0.00037 -0.00024 0.01558
Sc1 -0.00176 0.00052 0.01575
Sc2 0.04059 -0.04139 0.02328
Sc3 -0.03981 0.04855 0.01233
Sc4 0.00287 -0.00100 0.01733

P5 moved by -0.00010 -0.00109 -0.01496; energy -43813.456324
O1 -0.00031 -0.00444 0.01218
O2 -0.00460 0.00451 0.01169
O3 -0.00204 0.00160 0.01319
O4 0.00255 0.00511 0.00278
O5 -0.00157 0.01537 -0.09834
O6 0.00480 -0.02490 -0.02048
O7 0.00190 0.00160 0.00950
O8 -0.00049 -0.00723 0.00659
O9 -0.14863 0.03253 -0.36701
O10 0.00110 -0.00029 0.00875
O11 -0.00283 -0.00439 0.01361
O12 0.00342 0.01782 0.01031
O13 0.00778 -0.01135 0.01401
O14 -0.00327 0.00557 0.00642
O15 -0.00361 -0.00208 0.00877
O16 0.00039 0.00004 -0.01394
O17 -0.00348 0.02018 -0.02416
O18 0.19629 -0.12011 -0.37236
O19 -0.00031 -0.00842 -0.00780
O20 0.00240 0.00052 0.01103
O21 -0.00015 -0.00281 0.00709
O22 0.00449 -0.00574 0.00801
O23 -0.00013 0.00765 0.00612
O24 0.00130 -0.01370 0.01250
O25 0.00456 -0.00201 0.01021
O26 0.00062 -0.00242 -0.01471
O27 -0.00274 -0.00597 0.00404
O28 -0.00013 0.00393 0.01061
O29 0.00339 0.00651 0.01184
O30 -0.00581 0.01256 0.00736
O31 0.00510 -0.00686 -0.12258
O32 0.00054 0.00085 0.00883
P1 0.00187 0.00035 -0.01914
P2 0.00102 0.00084 -0.01987
P3 0.00131 0.00821 -0.02562
P4 -0.00060 -0.01694 -0.01949
P5 -0.04821 0.08784 0.92839
P6 -0.00069 0.00376 0.04853
P7 -0.00356 0.02783 -0.00957
P8 -0.00428 -0.01124 -0.01957
Ca1 0.00033 -0.00040 -0.01332
Ca2 0.00026 -0.00121 -0.01514
Ca3 0.00034 0.00373 0.01040
Ca4 -0.00526 -0.00933 0.05622
Ca5 -0.00106 -0.00059 0.01167
Ca6 -0.00006 0.00052 -0.01604
Sc1 0.00190 -0.00012 -0.01857
Sc2 -0.04029 0.04161 -0.02314
Sc3 0.03926 -0.04947 -0.01119
Sc4 -0.00283 0.00099 -0.01861

P6 moved by 0.01500 0.00000 0.00000; energy -43813.455341
O1 -0.00001 0.00011 0.00030
O2 -0.00018 -0.00008 0.00016
O3 -0.00084 -0.00044 0.00042
O4 0.00475 0.00407 -0.00407
O5 -0.00456 0.00892 -0.00032
O6 0.10469 -0.04522 -0.06334
O7 0.00059 0.00183 0.00047
O8 -0.00058 -0.00191 -0.00108
O9 -0.00469 0.00162 -0.00204
O10 0.00007 -0.00014 0.00035
O11 -0.00212 -0.00046 0.00251
O12 0.00200 0.00223 0.00283
O13 0.00266 -0.00274 -0.00126
O14 -0.00158 0.00179 0.00250
O15 -0.00017 -0.00029 0.00046
O16 0.20585 0.17157 -0.03850
O17 0.12212 -0.03770 0.10718
O18 -0.00472 0.00418 0.00091
O19 0.00163 0.00139 -0.00379
O20 -0.00010 -0.00048 0.00146
O21 0.00001 -0.00052 0.00026
O22 -0.00033 0.00048 -0.00100
O23 -0.00090 -0.00070 0.00098
O24 0.00162 0.00446 -0.00248
O25 0.00033 -0.00042 0.00064
O26 0.56373 -0.10598 -0.01088
O27 0.00141 0.00205 0.00146
O28 0.00000 0.00023 0.00038
O29 -0.00224 -0.00028 -0.00236
O30 0.00214 -0.00372 0.00447
O31 0.00121 -0.00715 -0.00005
O32 0.00004 0.00002 0.00037
P1 -0.00004 0.00107 -0.00102
P2 -0.00024 0.00023 -0.00066
P3 0.00338 0.00288 -0.00079
P4 -0.00471 -0.00499 -0.00644
P5 0.01044 -0.00301 0.00201
P6 -1.07502 0.02091 0.01028
P7 -0.00152 -0.00390 -0.00031
P8 0.00476 0.00192 -0.00093
Ca1 0.00009 -0.00007 -0.00090
Ca2 0.00019 -0.00037 -0.00158
Ca3 0.05836 -0.00159 0.00541
Ca4 -0.01367 0.00708 0.00435
Ca5 0.04483 -0.00492 -0.00736
Ca6 -0.00044 0.00018 0.00053
Sc1 0.00122 -0.00084 -0.00010
Sc2 -0.00638 -0.00392 0.00029
Sc3 -0.01350 -0.00693 0.00150
Sc4 0.00043 -0.00044 -0.00124

P6 moved by -0.01500 0.00000 0.00000; energy -43813.455637
O1 0.00013 -0.00037 0.00054
O2 -0.00032 0.00000 0.00057
O3 0.00025 0.00048 0.00064
O4 -0.00449 -0.00361 0.00415
O5 0.00407 -0.00850 -0.00012
O6 -0.10232 0.04381 0.06222
O7 -0.00047 -0.00216 0.00053
O8 0.00015 0.00115 0.00179
O9 0.00408 -0.00165 0.00113
O10 0.00029 -0.00016 0.00053
O11 0.00203 0.00059 -0.00190
O12 -0.00189 -0.00355 -0.00391
O13 -0.00207 0.00239 0.00117
O14 0.00080 -0.00208 -0.00210
O15 -0.00009 -0.00029 0.00041
O16 -0.21156 -0.18611 0.04026
O17 -0.11998 0.03793 -0.10876
O18 0.00510 -0.00415 -0.00153
O19 -0.00100 -0.00130 0.00303
O20 0.00067 0.00070 -0.00080
O21 0.00000 -0.00017 0.00013
O22 -0.00003 -0.00074 0.00038
O23 0.00119 0.00122 -0.00095
O24 -0.00148 -0.00467 0.00199
O25 0.00028 -0.00033 0.00063
O26 -0.50357 0.09071 0.00894
O27 -0.00203 -0.00190 -0.00123
O28 -0.00003 -0.00012 0.00038
O29 0.00263 0.00050 0.00186
O30 -0.00199 0.00380 -0.00474
O31 -0.00153 0.00624 0.00025
O32 -0.00013 0.00001 0.00043
P1 0.00007 0.00054 -0.00125
P2 -0.00020 0.00048 -0.00094
P3 -0.00304 -0.00182 -0.00022
P4 0.00466 0.00661 0.00650
P5 -0.00988 0.00346 0.00078
P6 1.01664 0.01012 -0.00928
P7 0.00183 0.00434 0.00044
P8 -0.00564 -0.00187 0.00141
Ca1 0.00007 -0.00036 -0.00077
Ca2 0.00056 -0.00006 -0.00060
Ca3 -0.05821 0.00126 -0.00250
Ca4 0.01364 -0.00759 -0.00322
Ca5 -0.04523 0.00495 0.00803
Ca6 0.00001 0.00015 -0.00095
Sc1 -0.00107 0.00120 -0.00272
Sc2 0.00664 0.00428 -0.00011
Sc3 0.01286 0.00624 -0.00047
Sc4 -0.00038 0.00038 -0.00003

P6 moved by 0.00082 0.01498 0.00000; energy -43813.456596
O1 0.00011 -0.00199 0.00253
O2 -0.00120 0.00183 0.00204
O3 0.00083 -0.00008 -0.00423
O4 0.00154 0.00052 0.00937
O5 0.00086 -0.02530 0.00009
O6 -0.04848 0.23338 0.18398
O7 0.00136 -0.00352 0.00398
O8 0.00152 0.00928 -0.00051
O9 0.00462 -0.01792 0.00544
O10 0.00043 -0.00147 0.00068
O11 0.00344 -0.00269 -0.01051
O12 0.00026 -0.01912 0.00300
O13 -0.00608 0.00176 -0.00951
O14 -0.00033 -0.00307 0.00799
O15 0.00002 0.00078 -0.00006
O16 0.18334 0.34215 -0.05313
O17 -0.03813 0.14997 -0.14378
O18 0.00416 -0.01308 -0.00055
O19 0.00484 -0.00766 -0.01815
O20 0.00094 0.00010 0.00255
O21 -0.00008 0.00116 -0.00067
O22 -0.00070 -0.00252 -0.00551
O23 0.00067 0.00585 0.00148
O24 -0.00008 -0.01224 0.00128
O25 0.00005 0.00080 0.00027
O26 -0.07988 0.11624 0.00225
O27 0.00147 -0.00180 -0.00536
O28 -0.00022 -0.00098 -0.00007
O29 0.00201 -0.00094 0.00504
O30 -0.00323 0.00287 0.00430
O31 -0.00898 -0.01938 0.00366
O32 -0.00060 -0.00129 0.00038
P1 0.00047 -0.00210 -0.00126
P2 0.00023 0.00337 -0.00187
P3 -0.00289 -0.00815 0.01413
P4 -0.00458 0.01325 -0.01083
P5 -0.00110 0.03716 -0.00488
P6 -0.03527 -0.89391 0.00921
P7 -0.00706 0.01443 0.01340
P8 -0.00212 -0.00426 -0.00784
Ca1 0.00011 -0.00090 -0.00025
Ca2 0.00103 0.00356 0.00082
Ca3 0.00667 -0.03825 -0.02962
Ca4 -0.00541 0.06215 0.00604
Ca5 0.00546 -0.01387 0.03544
Ca6 -0.00001 0.00287 -0.00098
Sc1 -0.00025 -0.00370 -0.00886
Sc2 0.01229 0.06482 0.02883
Sc3 0.00813 0.03521 -0.03237
Sc4 -0.00020 -0.00331 0.00260

P6 moved by -0.00082 -0.01498 0.00000; energy -43813.456486
O1 0.00001 0.00173 -0.00169
O2 0.00070 -0.00191 -0.00130
O3 -0.00142 0.00013 0.00532
O4 -0.00138 -0.00015 -0.00930
O5 -0.00142 0.02565 -0.00052
O6 0.04425 -0.22517 -0.16887
O7 -0.00124 0.00316 -0.00302
O8 -0.00195 -0.01004 0.00126
O9 -0.00522 0.01789 -0.00644
O10 -0.00007 0.00118 0.00021
O11 -0.00350 0.00289 0.01115
O12 -0.00015 0.01776 -0.00421
O13 0.00662 -0.00203 0.00946
O14 -0.00042 0.00272 -0.00760
O15 -0.00029 -0.00137 0.00094
O16 -0.20731 -0.37179 0.05923
O17 0.03653 -0.15088 0.13916
O18 -0.00377 0.01313 0.00000
O19 -0.00423 0.00780 0.01761
O20 -0.00037 0.00014 -0.00194
O21 0.00009 -0.00186 0.00106
O22 0.00035 0.00226 0.00496
O23 -0.00037 -0.00537 -0.00148
O24 0.00020 0.01203 -0.00171
O25 0.00056 -0.00156 0.00103
O26 0.07739 -0.11427 -0.00300
O27 -0.00215 0.00191 0.00562
O28 0.00019 0.00111 0.00084
O29 -0.00157 0.00121 -0.00553
O30 0.00334 -0.00268 -0.00473
O31 0.00844 0.01846 -0.00346
O32 0.00051 0.00133 0.00042
P1 -0.00044 0.00372 -0.00103
P2 -0.00067 -0.00267 0.00025
P3 0.00320 0.00918 -0.01522
P4 0.00450 -0.01151 0.01104
P5 0.00171 -0.03668 0.00767
P6 0.06841 0.91363 -0.02641
P7 0.00750 -0.01401 -0.01347
P8 0.00114 0.00429 0.00846
Ca1 0.00005 0.00047 -0.00142
Ca2 -0.00028 -0.00400 -0.00301
Ca3 -0.00635 0.03841 0.03145
Ca4 0.00520 -0.06314 -0.00486
Ca5 -0.00600 0.01459 -0.03429
Ca6 -0.00042 -0.00257 0.00054
Sc1 0.00042 0.00410 0.00603
Sc2 -0.01198 -0.06448 -0.02814
Sc3 -0.00863 -0.03599 0.03280
Sc4 0.00024 0.00330 -0.00391

P6 moved by 0.00010 0.00109 0.01496; energy -43813.455976
O1 0.00025 0.00496 -0.01184
O2 0.00469 -0.00487 -0.01263
O3 0.00182 -0.00272 -0.01346
O4 -0.00019 0.01024 -0.00980
O5 -0.00025 -0.00154 0.01251
O6 -0.07941 0.19275 0.32799
O7 -0.00022 0.00342 -0.00679
O8 0.00151 0.00447 -0.00840
O9 0.01655 -0.01709 0.02573
O10 -0.00055 0.00036 -0.00814
O11 0.00342 -0.00324 -0.01295
O12 0.00017 -0.00818 0.00337
O13 -0.00729 -0.00341 -0.01389
O14 0.00156 0.00251 -0.00310
O15 0.00379 0.00127 -0.00901
O16 -0.02600 -0.02647 0.10995
O17 0.11006 -0.10907 0.39093
O18 -0.01714 0.02079 0.02242
O19 0.00036 -0.00910 0.00127
O20 -0.00259 0.00210 -0.01382
O21 0.00014 0.00217 -0.00743
O22 -0.00364 0.00096 -0.00787
O23 -0.00111 -0.00718 -0.01166
O24 0.00308 0.01255 -0.00609
O25 -0.00450 0.00095 -0.01023
O26 -0.01094 0.01166 0.11432
O27 0.00131 -0.00069 -0.00624
O28 -0.00006 -0.00446 -0.00981
O29 -0.00200 0.00381 -0.01235
O30 0.00738 0.00306 -0.01615
O31 -0.00245 0.00055 0.02392
O32 -0.00067 -0.00067 -0.00825
P1 -0.00205 0.00182 0.01943
P2 -0.00162 -0.00066 0.01867
P3 -0.00231 -0.00007 0.02585
P4 -0.00522 -0.00990 0.00803
P5 0.00204 -0.00217 -0.04654
P6 0.01589 -0.07136 -0.97732
P7 0.00038 -0.00213 0.01033
P8 0.00139 0.00185 0.02932
Ca1 -0.00022 -0.00013 0.01347
Ca2 0.00053 0.00149 0.01257
Ca3 -0.01797 -0.02339 0.01058
Ca4 0.00196 0.00265 -0.02152
Ca5 0.01180 0.03040 0.00127
Ca6 -0.00035 -0.00238 0.01312
Sc1 0.00000 -0.00385 0.01935
Sc2 0.01194 0.07249 0.00983
Sc3 -0.01628 -0.07832 0.02135
Sc4 0.00300 0.00372 0.01969

P6 moved by -0.00010 -0.00109 -0.01496; energy -43813.455906
O1 -0.00013 -0.00520 0.01266
O2 -0.00518 0.00478 0.01333
O3 -0.00242 0.00276 0.01456
O4 0.00039 -0.00961 0.00983
O5 -0.00022 0.00188 -0.01298
O6 0.07182 -0.17027 -0.30515
O7 0.00037 -0.00369 0.00777
O8 -0.00191 -0.00528 0.00912
O9 -0.01709 0.01704 -0.02660
O10 0.00092 -0.00065 0.00902
O11 -0.00353 0.00330 0.01362
O12 -0.00007 0.00698 -0.00438
O13 0.00789 0.00298 0.01390
O14 -0.00233 -0.00276 0.00352
O15 -0.00406 -0.00185 0.00987
O16 0.02794 0.02887 -0.11248
O17 -0.12325 0.12731 -0.42649
O18 0.01759 -0.02078 -0.02309
O19 0.00027 0.00936 -0.00200
O20 0.00316 -0.00188 0.01442
O21 -0.00013 -0.00286 0.00781
O22 0.00327 -0.00120 0.00726
O23 0.00144 0.00764 0.01170
O24 -0.00295 -0.01265 0.00557
O25 0.00511 -0.00171 0.01151
O26 0.00615 -0.01023 -0.11505
O27 -0.00195 0.00086 0.00647
O28 0.00003 0.00458 0.01057
O29 0.00236 -0.00363 0.01178
O30 -0.00728 -0.00304 0.01576
O31 0.00206 -0.00140 -0.02371
O32 0.00058 0.00071 0.00904
P1 0.00207 -0.00019 -0.02168
P2 0.00118 0.00135 -0.02026
P3 0.00261 0.00122 -0.02693
P4 0.00507 0.01127 -0.00802
P5 -0.00162 0.00260 0.04933
P6 0.00884 0.02574 0.99183
P7 0.00003 0.00242 -0.01031
P8 -0.00232 -0.00170 -0.02875
Ca1 0.00038 -0.00029 -0.01513
Ca2 0.00022 -0.00194 -0.01475
Ca3 0.01791 0.02319 -0.00863
Ca4 -0.00195 -0.00307 0.02271
Ca5 -0.01239 -0.03018 0.00000
Ca6 -0.00008 0.00269 -0.01352
Sc1 0.00019 0.00420 -0.02210
Sc2 -0.01168 -0.07180 -0.00974
Sc3 0.01563 0.07791 -0.02027
Sc4 -0.00296 -0.00378 -0.02096

P7 moved by 0.01500 0.00000 0.00000; energy -43813.456505
O1 -0.00017 0.00017 0.00189
O2 -0.00082 0.00140 0.00265
O3 -0.00037 -0.00005 0.00118
O4 0.00027 0.00036 0.00071
O5 -0.00036 -0.00005 -0.00493
O6 0.00066 0.00100 0.00004
O7 0.00030 -0.00001 0.00137
O8 -0.00023 -0.00039 0.00087
O9 -0.00212 -0.00029 -0.00112
O10 -0.00094 -0.00024 0.00033
O11 -0.00019 -0.00003 0.00072
O12 0.00042 -0.00087 0.00197
O13 0.00043 -0.00017 0.00040
O14 -0.00072 0.00000 0.00088
O15 -0.00572 0.00082 0.00386
O16 -0.00175 0.00473 0.00237
O17 0.00067 0.00703 -0.00367
O18 -0.00023 -0.00308 -0.00201
O19 0.18279 -0.09298 -0.15981
O20 0.00188 -0.00123 0.00270
O21 0.00039 -0.00159 0.00136
O22 0.17008 -0.00876 0.16162
O23 -0.01005 -0.00420 0.00153
O24 0.08958 -0.05245 0.00538
O25 0.00422 -0.00009 0.00614
O26 0.00177 0.00129 -0.00123
O27 0.39320 0.16638 -0.03837
O28 -0.00246 0.00493 0.00584
O29 0.00121 -0.00135 0.00195
O30 -0.00076 -0.00252 -0.00021
O31 -0.00018 -0.00118 -0.00244
O32 0.00129 -0.00008 0.00009
P1 -0.00274 -0.00156 -0.00310
P2 -0.00051 -0.00172 -0.00266
P3 0.00021 0.00051 -0.00153
P4 0.00008 -0.00014 -0.00173
P5 0.00434 -0.00174 0.00527
P6 -0.00192 -0.00708 0.00138
P7 -0.91521 -0.02697 0.04823
P8 0.00016 0.00579 -0.00205
Ca1 0.00050 0.00102 -0.00250
Ca2 0.00051 0.00043 -0.00148
Ca3 0.00059 -0.00043 0.00012
Ca4 -0.00329 0.00750 -0.01403
Ca5 0.03047 0.00391 0.01777
Ca6 -0.01098 0.01538 0.00060
Sc1 0.00037 -0.00037 -0.00310
Sc2 -0.00009 0.00096 0.00004
Sc3 -0.00814 -0.00465 0.00787
Sc4 0.08356 -0.00736 -0.04120

P7 moved by -0.01500 0.00000 0.00000; energy -43813.456649
O1 0.00028 -0.00043 -0.00103
O2 0.00035 -0.00150 -0.00196
O3 -0.00021 0.00009 -0.00013
O4 -0.00007 0.00005 -0.00061
O5 -0.00006 0.00049 0.00436
O6 -0.00021 -0.00136 -0.00008
O7 -0.00018 -0.00034 -0.00039
O8 -0.00018 -0.00035 -0.00017
O9 0.00154 0.00029 0.00017
O10 0.00129 -0.00003 0.00056
O11 0.00014 0.00017 -0.00018
O12 -0.00032 -0.00051 -0.00309
O13 0.00012 -0.00014 -0.00046
O14 -0.00004 -0.00031 -0.00049
O15 0.00549 -0.00131 -0.00312
O16 0.00171 -0.00542 -0.00350
O17 -0.00059 -0.00698 0.00301
O18 0.00059 0.00321 0.00132
O19 -0.18382 0.09831 0.16780
O20 -0.00129 0.00146 -0.00206
O21 -0.00037 0.00094 -0.00100
O22 -0.17486 0.00930 -0.17438
O23 0.01041 0.00482 -0.00146
O24 -0.09060 0.05494 -0.00640
O25 -0.00365 -0.00063 -0.00488
O26 -0.00133 -0.00132 0.00032
O27 -0.35739 -0.14437 0.03179
O28 0.00237 -0.00486 -0.00497
O29 -0.00082 0.00160 -0.00243
O30 0.00089 0.00263 -0.00016
O31 -0.00012 0.00039 0.00266
O32 -0.00137 0.00012 0.00070
P1 0.00270 0.00315 0.00090
P2 0.00007 0.00237 0.00100
P3 0.00006 0.00054 0.00054
P4 -0.00011 0.00182 0.00188
P5 -0.00395 0.00199 -0.00236
P6 0.00142 0.00731 -0.00005
P7 0.88577 -0.00423 -0.03714
P8 -0.00115 -0.00580 0.00257
Ca1 -0.00033 -0.00149 0.00085
Ca2 0.00024 -0.00087 -0.00067
Ca3 -0.00035 0.00040 0.00183
Ca4 0.00333 -0.00798 0.01515
Ca5 -0.03076 -0.00300 -0.01623
Ca6 0.01065 -0.01503 -0.00098
Sc1 -0.00023 0.00075 0.00032
Sc2 0.00043 -0.00055 0.00020
Sc3 0.00772 0.00401 -0.00698
Sc4 -0.08320 0.00763 0.03942

P7 moved by 0.00082 0.01498 0.00000; energy -43813.456477
O1 0.00014 0.00236 -0.00039
O2 -0.00182 0.00190 0.00511
O3 -0.00054 -0.00044 0.00140
O4 0.00027 0.00069 0.00019
O5 -0.00006 0.01915 -0.00165
O6 0.00065 -0.00463 -0.00035
O7 0.00023 0.00046 0.00074
O8 -0.00028 -0.00194 0.00135
O9 0.00272 0.00388 0.00665
O10 -0.00316 0.00106 -0.00353
O11 -0.00091 -0.00077 0.00223
O12 -0.00010 0.00198 -0.00098
O13 0.00136 -0.00137 0.00183
O14 -0.00076 0.00044 0.00058
O15 -0.00427 -0.00277 0.00773
O16 -0.00103 -0.00610 -0.00354
O17 -0.00533 -0.02207 0.00843
O18 -0.01047 0.00726 0.01869
O19 -0.09143 0.17411 0.13671
O20 0.00293 -0.01324 -0.00612
O21 0.00039 -0.00503 0.00259
O22 -0.00952 0.09898 -0.00022
O23 0.00263 -0.02999 -0.00134
O24 -0.06507 0.38607 -0.04359
O25 0.00347 -0.00466 0.01004
O26 0.00321 -0.00504 -0.00387
O27 0.18368 0.17297 -0.01327
O28 0.00426 0.01218 0.00495
O29 -0.01703 -0.02152 -0.01081
O30 0.00814 -0.02470 -0.00397
O31 0.00168 0.00284 0.01599
O32 0.00216 0.00197 -0.00217
P1 -0.00123 0.00383 -0.01153
P2 -0.00032 -0.00804 -0.00181
P3 0.00023 0.00262 -0.00303
P4 -0.00002 -0.00065 -0.00087
P5 -0.00066 -0.02418 -0.02410
P6 -0.00446 0.01416 -0.00252
P7 -0.06914 -0.90415 -0.07842
P8 0.00220 0.04726 0.01220
Ca1 0.00025 0.00606 0.00044
Ca2 0.00037 0.00066 -0.00076
Ca3 0.00009 0.00133 0.00212
Ca4 0.00315 -0.02114 0.00655
Ca5 0.00316 0.03166 0.02602
Ca6 0.00875 0.01257 0.04842
Sc1 0.00139 -0.00156 -0.00377
Sc2 0.00030 0.00224 -0.00732
Sc3 0.02866 0.08940 -0.04231
Sc4 0.02113 0.00389 -0.04876

P7 moved by -0.00082 -0.01498 0.00000; energy -43813.456239
O1 -0.00002 -0.00263 0.00122
O2 0.00133 -0.00198 -0.00439
O3 -0.00004 0.00048 -0.00033
O4 -0.00007 -0.00027 -0.00008
O5 -0.00039 -0.01883 0.00124
O6 -0.00019 0.00425 0.00027
O7 -0.00010 -0.00081 0.00026
O8 -0.00014 0.00120 -0.00064
O9 -0.00327 -0.00395 -0.00755
O10 0.00356 -0.00139 0.00444
O11 0.00085 0.00089 -0.00167
O12 0.00020 -0.00335 -0.00009
O13 -0.00079 0.00106 -0.00188
O14 -0.00001 -0.00074 -0.00018
O15 0.00405 0.00226 -0.00694
O16 0.00102 0.00546 0.00235
O17 0.00539 0.02202 -0.00919
O18 0.01092 -0.00725 -0.01942
O19 0.08862 -0.17433 -0.13173
O20 -0.00237 0.01348 0.00679
O21 -0.00037 0.00437 -0.00221
O22 0.01164 -0.09984 0.00340
O23 -0.00224 0.03050 0.00147
O24 0.07396 -0.43390 0.05214
O25 -0.00292 0.00398 -0.00877
O26 -0.00280 0.00503 0.00293
O27 -0.17308 -0.17047 0.01177
O28 -0.00432 -0.01216 -0.00424
O29 0.01751 0.02181 0.01027
O30 -0.00797 0.02470 0.00353
O31 -0.00205 -0.00369 -0.01582
O32 -0.00227 -0.00197 0.00298
P1 0.00121 -0.00225 0.00927
P2 -0.00012 0.00884 0.00024
P3 0.00004 -0.00157 0.00201
P4 -0.00001 0.00229 0.00097
P5 0.00109 0.02474 0.02695
P6 0.00397 -0.01395 0.00401
P7 0.05028 0.95184 0.06190
P8 -0.00323 -0.04713 -0.01161
Ca1 -0.00009 -0.00652 -0.00216
Ca2 0.00037 -0.00109 -0.00141
Ca3 0.00015 -0.00137 -0.00016
Ca4 -0.00317 0.02068 -0.00547
Ca5 -0.00348 -0.03130 -0.02453
Ca6 -0.00928 -0.01250 -0.04957
Sc1 -0.00125 0.00192 0.00095
Sc2 0.00002 -0.00178 0.00752
Sc3 -0.02910 -0.09044 0.04355
Sc4 -0.02104 -0.00439 0.04759

P7 moved by 0.00010 0.00109 0.01496; energy -43813.455578
O1 0.00054 0.00346 -0.01432
O2 0.00489 -0.00476 -0.01344
O3 0.00147 -0.00225 -0.01039
O4 -0.00079 0.00073 -0.00911
O5 -0.00539 0.01356 -0.01079
O6 0.00072 -0.00543 -0.00728
O7 -0.00235 0.00050 -0.01017
O8 0.00050 0.00237 -0.00754
O9 -0.00541 0.00743 -0.01013
O10 0.00058 -0.00551 -0.00566
O11 0.00335 0.00126 -0.01039
O12 -0.00010 -0.00511 -0.01508
O13 -0.00437 0.00151 -0.01046
O14 0.00219 -0.00104 -0.00832
O15 0.00095 0.00650 -0.00977
O16 0.00112 -0.00970 -0.00929
O17 -0.00109 -0.00993 0.00206
O18 -0.00229 0.01124 0.00340
O19 -0.18600 0.17427 0.39290
O20 0.00481 -0.00241 0.01294
O21 -0.00020 0.00501 -0.00704
O22 0.15345 -0.00145 0.35918
O23 -0.00003 0.01659 0.01968
O24 0.00599 -0.02816 0.10957
O25 -0.00542 0.01039 -0.01396
O26 0.00013 -0.00521 -0.00661
O27 -0.04763 -0.00764 0.12476
O28 -0.00039 -0.01146 -0.01919
O29 0.00503 0.00145 0.01614
O30 -0.00786 0.00206 0.01641
O31 0.00224 0.00728 -0.00151
O32 -0.00158 -0.00546 -0.00789
P1 -0.00186 -0.00403 0.02388
P2 -0.00264 0.01344 0.02729
P3 -0.00105 -0.00091 0.01860
P4 -0.00004 0.00593 0.02007
P5 0.00377 -0.02439 0.01077
P6 -0.00092 0.01461 0.00972
P7 0.06035 -0.15082 -1.02555
P8 0.00277 -0.00956 -0.02830
Ca1 -0.00009 -0.00328 0.00228
Ca2 0.00031 0.00038 0.01184
Ca3 -0.00107 0.00067 0.01460
Ca4 -0.00378 -0.01165 0.04672
Ca5 -0.01002 0.02705 -0.01147
Ca6 -0.00188 0.04848 0.00735
Sc1 -0.00119 -0.00037 0.02181
Sc2 0.00422 -0.00256 0.01865
Sc3 0.00196 -0.01371 -0.02014
Sc4 0.03410 -0.04939 0.01318

P7 moved by -0.00010 -0.00109 -0.01496; energy -43813.455560
O1 -0.00041 -0.00371 0.01516
O2 -0.00537 0.00465 0.01413
O3 -0.00205 0.00230 0.01145
O4 0.00098 -0.00032 0.00922
O5 0.00476 -0.01306 0.01029
O6 -0.00027 0.00508 0.00727
O7 0.00247 -0.00085 0.01116
O8 -0.00091 -0.00312 0.00825
O9 0.00485 -0.00739 0.00924
O10 -0.00021 0.00525 0.00654
O11 -0.00340 -0.00112 0.01094
O12 0.00020 0.00374 0.01392
O13 0.00493 -0.00182 0.01040
O14 -0.00296 0.00073 0.00871
O15 -0.00115 -0.00708 0.01057
O16 -0.00113 0.00892 0.00815
O17 0.00119 0.00992 -0.00264
O18 0.00264 -0.01109 -0.00390
O19 0.16618 -0.15612 -0.36731
O20 -0.00428 0.00268 -0.01241
O21 0.00021 -0.00569 0.00740
O22 -0.17677 0.00311 -0.39081
O23 0.00038 -0.01607 -0.01972
O24 -0.00655 0.03126 -0.11121
O25 0.00589 -0.01115 0.01517
O26 0.00027 0.00516 0.00577
O27 0.04347 0.00611 -0.12318
O28 0.00021 0.01151 0.01994
O29 -0.00460 -0.00123 -0.01667
O30 0.00800 -0.00195 -0.01681
O31 -0.00258 -0.00801 0.00176
O32 0.00148 0.00550 0.00868
P1 0.00186 0.00569 -0.02613
P2 0.00219 -0.01280 -0.02894
P3 0.00131 0.00195 -0.01960
P4 0.00001 -0.00423 -0.01992
P5 -0.00325 0.02449 -0.00806
P6 0.00045 -0.01427 -0.00848
P7 -0.01189 0.12994 1.03009
P8 -0.00375 0.00958 0.02898
Ca1 0.00025 0.00284 -0.00390
Ca2 0.00044 -0.00082 -0.01399
Ca3 0.00131 -0.00069 -0.01267
Ca4 0.00358 0.01112 -0.04506
Ca5 0.00964 -0.02641 0.01258
Ca6 0.00133 -0.04886 -0.00798
Sc1 0.00134 0.00074 -0.02462
Sc2 -0.00389 0.00294 -0.01845
Sc3 -0.00244 0.01310 0.02086
Sc4 -0.03395 0.04955 -0.01418

P8 moved by 0.01500 0.00000 0.00000; energy -43813.456726
O1 0.00034 0.00106 0.00040
O2 -0.00096 -0.00040 0.00052
O3 -0.00020 0.00009 -0.00241
O4 -0.00002 0.00010 -0.00027
O5 0.00039 -0.00134 -0.00113
O6 -0.00020 0.00017 -0.00140
O7 -0.00005 0.00010 -0.00029
O8 -0.00015 -0.00075 -0.00010
O9 -0.00123 0.00018 -0.00387
O10 0.00546 0.00373 -0.00073
O11 0.00057 0.00017 -0.00108
O12 -0.00004 -0.00121 -0.00165
O13 -0.00023 -0.00001 -0.00127
O14 -0.00028 -0.00034 -0.00024
O15 -0.00268 -0.00183 0.00610
O16 -0.00005 -0.00023 -0.00158
O17 -0.00124 0.00424 -0.00607
O18 0.00607 -0.00129 -0.00845
O19 0.00092 -0.00014 -0.00304
O20 0.20605 -0.08703 0.18256
O21 -0.00118 -0.00298 0.00076
O22 -0.00179 -0.00039 -0.00020
O23 0.11270 -0.10489 -0.01123
O24 -0.00816 -0.00009 -0.00087
O25 0.00074 -0.00639 0.00254
O26 -0.00260 -0.00110 0.00166
O27 0.00338 0.00066 -0.00303
O28 0.00231 0.00860 0.00537
O29 0.30388 0.16350 0.02059
O30 0.16328 0.00088 -0.15330
O31 -0.00174 0.00036 -0.00226
O32 -0.00038 0.00526 -0.00139
P1 0.00516 0.00419 -0.00362
P2 -0.00320 -0.00854 -0.00140
P3 -0.00067 0.00150 0.00225
P4 0.00012 0.00143 0.00150
P5 -0.00441 0.00024 0.00520
P6 0.00498 -0.00179 0.00269
P7 0.00082 0.00286 0.00314
P8 -0.88291 0.03183 -0.05235
Ca1 -0.00804 0.00685 0.00985
Ca2 0.00081 -0.00045 0.00041
Ca3 -0.00035 0.00019 0.00098
Ca4 0.00036 0.00086 0.00234
Ca5 -0.01270 0.01299 0.00450
Ca6 0.03354 -0.00416 -0.01443
Sc1 0.00000 0.00005 -0.00105
Sc2 0.00111 -0.00081 0.00247
Sc3 0.09188 -0.01379 0.03812
Sc4 -0.00943 -0.01215 -0.01527

P8 moved by -0.01500 0.00000 0.00000; energy -43813.456823
O1 -0.00021 -0.00132 0.00045
O2 0.00046 0.00034 0.00024
O3 -0.00039 -0.00005 0.00348
O4 0.00022 0.00032 0.00039
O5 -0.00085 0.00174 0.00070
O6 0.00065 -0.00056 0.00132
O7 0.00018 -0.00045 0.00129
O8 -0.00026 -0.00001 0.00082
O9 0.00071 -0.00022 0.00301
O10 -0.00504 -0.00406 0.00163
O11 -0.00064 -0.00005 0.00165
O12 0.00013 -0.00014 0.00057
O13 0.00080 -0.00032 0.00124
O14 -0.00049 0.00004 0.00064
O15 0.00245 0.00126 -0.00526
O16 0.00003 -0.00045 0.00037
O17 0.00125 -0.00426 0.00526
O18 -0.00570 0.00132 0.00778
O19 -0.00027 0.00026 0.00225
O20 -0.20978 0.09315 -0.19421
O21 0.00120 0.00230 -0.00034
O22 0.00143 0.00014 -0.00044
O23 -0.11389 0.10493 0.01125
O24 0.00837 -0.00004 0.00035
O25 -0.00017 0.00569 -0.00121
O26 0.00298 0.00106 -0.00257
O27 -0.00404 -0.00047 0.00325
O28 -0.00234 -0.00852 -0.00464
O29 -0.27626 -0.14272 -0.01653
O30 -0.16846 -0.00033 0.16528
O31 0.00141 -0.00112 0.00255
O32 0.00028 -0.00520 0.00213
P1 -0.00520 -0.00261 0.00127
P2 0.00269 0.00927 -0.00017
P3 0.00093 -0.00044 -0.00330
P4 -0.00015 0.00022 -0.00141
P5 0.00479 0.00012 -0.00246
P6 -0.00542 0.00204 -0.00124
P7 -0.00049 -0.00253 -0.00298
P8 0.86537 -0.05907 0.04807
Ca1 0.00822 -0.00729 -0.01152
Ca2 -0.00005 0.00003 -0.00259
Ca3 0.00058 -0.00022 0.00096
Ca4 -0.00037 -0.00140 -0.00122
Ca5 0.01231 -0.01254 -0.00326
Ca6 -0.03381 0.00490 0.01379
Sc1 0.00015 0.00030 -0.00179
Sc2 -0.00079 0.00127 -0.00232
Sc3 -0.09205 0.01358 -0.03657
Sc4 0.00951 0.01209 0.01400

P8 moved by 0.00082 0.01498 0.00000; energy -43813.456483
O1 0.00011 -0.00584 0.00290
O2 0.00375 -0.00347 -0.00927
O3 0.00002 0.00090 0.00080
O4 -0.00014 -0.00038 -0.00080
O5 0.00108 -0.00710 0.00023
O6 -0.00020 0.00169 0.00000
O7 -0.00037 -0.00134 -0.00016
O8 -0.00014 0.00154 -0.00127
O9 -0.00188 -0.00102 -0.00579
O10 0.00289 -0.00526 0.00905
O11 0.00061 0.00100 -0.00106
O12 0.00004 -0.00242 -0.00199
O13 -0.00058 0.00094 -0.00139
O14 0.00029 -0.00085 -0.00073
O15 0.00633 -0.00062 -0.01692
O16 0.00111 0.00107 0.00027
O17 0.00450 0.01158 -0.00421
O18 0.00635 -0.00700 -0.01223
O19 0.00249 -0.01300 0.00608
O20 -0.08880 0.14791 -0.11013
O21 0.00041 0.00979 -0.00414
O22 0.00691 -0.02303 0.00361
O23 -0.10763 0.40336 0.04170
O24 -0.00032 -0.03266 0.00197
O25 -0.00764 0.00541 -0.01513
O26 -0.00225 0.00237 0.00111
O27 -0.01646 -0.02296 0.01010
O28 -0.00350 -0.02300 -0.00655
O29 0.17212 0.19616 0.00768
O30 -0.00791 0.10204 -0.00590
O31 -0.00176 -0.00334 -0.00616
O32 -0.00237 -0.00428 0.00396
P1 -0.00550 -0.00797 0.02125
P2 -0.00217 0.01822 -0.00168
P3 0.00038 -0.00254 0.00135
P4 -0.00014 0.00284 0.00201
P5 -0.00492 0.01031 0.01216
P6 0.00193 -0.00432 0.00286
P7 0.00592 0.04727 -0.01282
P8 -0.01769 -0.90674 0.05514
Ca1 0.00425 -0.02092 -0.00013
Ca2 0.00049 -0.00214 -0.00301
Ca3 0.00001 -0.00056 0.00146
Ca4 0.00013 0.00537 -0.00096
Ca5 0.00570 0.01188 -0.04404
Ca6 0.00230 0.03086 -0.02335
Sc1 -0.00229 0.00425 0.00333
Sc2 0.00090 -0.00149 0.00450
Sc3 0.02663 0.00162 0.05207
Sc4 0.01700 0.08586 0.04418

P8 moved by -0.00082 -0.01498 0.00000; energy -43813.456281
O1 0.00001 0.00559 -0.00203
O2 -0.00425 0.00337 0.01001
O3 -0.00060 -0.00085 0.00024
O4 0.00034 0.00080 0.00091
O5 -0.00154 0.00751 -0.00068
O6 0.00066 -0.00207 -0.00004
O7 0.00049 0.00099 0.00116
O8 -0.00027 -0.00230 0.00198
O9 0.00135 0.00099 0.00490
O10 -0.00251 0.00503 -0.00813
O11 -0.00066 -0.00087 0.00162
O12 0.00006 0.00105 0.00089
O13 0.00114 -0.00126 0.00134
O14 -0.00105 0.00055 0.00113
O15 -0.00660 0.00004 0.01780
O16 -0.00114 -0.00180 -0.00148
O17 -0.00444 -0.01162 0.00355
O18 -0.00601 0.00711 0.01157
O19 -0.00186 0.01309 -0.00690
O20 0.08795 -0.14971 0.10848
O21 -0.00040 -0.01052 0.00451
O22 -0.00721 0.02267 -0.00418
O23 0.12342 -0.44806 -0.04986
O24 0.00058 0.03248 -0.00254
O25 0.00827 -0.00619 0.01646
O26 0.00268 -0.00243 -0.00202
O27 0.01593 0.02324 -0.00985
O28 0.00345 0.02305 0.00740
O29 -0.15732 -0.18989 -0.00619
O30 0.01045 -0.10226 0.00203
O31 0.00144 0.00258 0.00642
O32 0.00229 0.00437 -0.00315
P1 0.00551 0.00968 -0.02357
P2 0.00173 -0.01758 -0.00005
P3 -0.00012 0.00361 -0.00236
P4 0.00011 -0.00118 -0.00189
P5 0.00531 -0.00995 -0.00935
P6 -0.00242 0.00465 -0.00153
P7 -0.00571 -0.04678 0.01292
P8 -0.01450 0.94910 -0.04282
Ca1 -0.00408 0.02052 -0.00148
Ca2 0.00026 0.00169 0.00084
Ca3 0.00023 0.00054 0.00049
Ca4 -0.00014 -0.00590 0.00213
Ca5 -0.00614 -0.01162 0.04594
Ca6 -0.00271 -0.03059 0.02275
Sc1 0.00244 -0.00388 -0.00617
Sc2 -0.00058 0.00191 -0.00432
Sc3 -0.02704 -0.00270 -0.05118
Sc4 -0.01679 -0.08622 -0.04571

P8 moved by 0.00010 0.00109 0.01496; energy -43813.455822
O1 -0.00031 0.00715 -0.01023
O2 0.00412 -0.00595 -0.01091
O3 0.00151 -0.00210 -0.01413
O4 -0.00036 0.00166 -0.00849
O5 0.00155 -0.00391 -0.00262
O6 0.00073 -0.00515 -0.01293
O7 -0.00181 0.00149 -0.00881
O8 0.00046 0.00121 -0.00749
O9 -0.00494 0.00021 -0.01140
O10 0.00206 0.00971 -0.00984
O11 0.00378 0.00079 -0.01142
O12 -0.00002 -0.00575 -0.01024
O13 -0.00461 0.00075 -0.01164
O14 0.00154 -0.00039 -0.00716
O15 0.00063 -0.00525 -0.00048
O16 0.00202 0.00481 -0.00816
O17 -0.00097 0.00899 -0.01992
O18 0.00753 -0.01378 -0.01298
O19 -0.00285 0.00105 0.01256
O20 0.17574 -0.10349 0.36223
O21 -0.00006 -0.00357 -0.00696
O22 0.00828 -0.00478 0.01735
O23 -0.02534 0.08838 0.11713
O24 -0.00124 -0.02172 0.01975
O25 -0.00259 -0.00995 -0.00315
O26 -0.00138 0.00393 -0.01131
O27 -0.00763 -0.00467 0.01760
O28 0.00079 0.00799 0.00293
O29 0.05645 0.03302 0.11996
O30 -0.16760 0.00145 0.37167
O31 0.00085 -0.00514 -0.00906
O32 -0.00107 0.00592 -0.00672
P1 0.00037 0.01034 0.01294
P2 0.00028 -0.01821 0.01203
P3 -0.00193 0.00149 0.02121
P4 0.00023 0.00300 0.01678
P5 -0.00200 0.01126 0.02132
P6 -0.00126 -0.00830 0.03051
P7 -0.00172 0.01567 -0.03042
P8 -0.02995 -0.02188 -1.00340
Ca1 -0.00013 0.00802 0.04379
Ca2 0.00020 -0.00110 0.01311
Ca3 -0.00059 -0.00137 0.01545
Ca4 0.00061 0.00169 0.00363
Ca5 0.00598 -0.04109 -0.00044
Ca6 0.01514 -0.02344 -0.01889
Sc1 -0.00122 -0.00039 0.01794
Sc2 0.00385 0.00191 0.02121
Sc3 -0.03305 0.05426 0.01153
Sc4 -0.00012 0.02524 -0.01348

P8 moved by -0.00010 -0.00109 -0.01496; energy -43813.455843
O1 0.00045 -0.00741 0.01103
O2 -0.00462 0.00588 0.01165
O3 -0.00210 0.00214 0.01525
O4 0.00056 -0.00123 0.00860
O5 -0.00200 0.00426 0.00222
O6 -0.00028 0.00477 0.01287
O7 0.00193 -0.00184 0.00981
O8 -0.00087 -0.00195 0.00820
O9 0.00441 -0.00026 0.01054
O10 -0.00173 -0.01015 0.01070
O11 -0.00384 -0.00066 0.01199
O12 0.00012 0.00439 0.00914
O13 0.00518 -0.00107 0.01160
O14 -0.00231 0.00010 0.00755
O15 -0.00088 0.00474 0.00129
O16 -0.00203 -0.00548 0.00697
O17 0.00088 -0.00900 0.01923
O18 -0.00726 0.01378 0.01239
O19 0.00346 -0.00094 -0.01324
O20 -0.19531 0.11748 -0.38456
O21 0.00006 0.00291 0.00735
O22 -0.00864 0.00453 -0.01798
O23 0.02523 -0.08666 -0.11559
O24 0.00141 0.02149 -0.02014
O25 0.00319 0.00930 0.00438
O26 0.00179 -0.00392 0.01037
O27 0.00701 0.00480 -0.01736
O28 -0.00082 -0.00792 -0.00227
O29 -0.05809 -0.03411 -0.12184
O30 0.14562 -0.00153 -0.34354
O31 -0.00119 0.00430 0.00931
O32 0.00100 -0.00593 0.00743
P1 -0.00035 -0.00878 -0.01519
P2 -0.00080 0.01905 -0.01353
P3 0.00220 -0.00046 -0.02227
P4 -0.00026 -0.00135 -0.01667
P5 0.00240 -0.01078 -0.01853
P6 0.00074 0.00853 -0.02907
P7 0.00204 -0.01523 0.03045
P8 0.07398 0.00884 0.99866
Ca1 0.00019 -0.00850 -0.04612
Ca2 0.00056 0.00069 -0.01528
Ca3 0.00082 0.00133 -0.01349
Ca4 -0.00062 -0.00220 -0.00255
Ca5 -0.00644 0.04104 0.00177
Ca6 -0.01558 0.02385 0.01863
Sc1 0.00138 0.00074 -0.02075
Sc2 -0.00354 -0.00145 -0.02104
Sc3 0.03273 -0.05471 -0.01088
Sc4 0.00020 -0.02542 0.01249

Ca1 moved by 0.01500 0.00000 0.00000; energy -43813.462731
O1 0.00417 -0.00328 0.00332
O2 -0.00329 -0.00136 -0.00153
O3 0.00460 -0.00129 0.00587
O4 0.00019 0.00022 0.00012
O5 -0.00023 0.00019 -0.00014
O6 0.00021 -0.00014 0.00012
O7 -0.00003 -0.00041 0.00041
O8 0.00050 -0.00068 0.00086
O9 -0.00020 -0.00005 -0.00029
O10 0.01751 0.01000 0.00179
O11 0.00089 -0.00010 -0.00001
O12 0.00002 -0.00064 -0.00047
O13 0.00035 -0.00030 0.00032
O14 -0.00044 -0.00015 0.00030
O15 -0.00046 -0.00119 -0.00062
O16 -0.00004 -0.00036 -0.00050
O17 0.00001 -0.00007 -0.00018
O18 0.00016 0.00007 -0.00021
O19 0.00025 0.00010 -0.00035
O20 0.00885 -0.00355 -0.00516
O21 -0.01295 0.00161 -0.00021
O22 -0.00035 -0.00039 -0.00060
O23 0.00288 -0.00069 -0.00231
O24 -0.00008 0.00005 -0.00027
O25 0.00388 -0.00004 -0.00231
O26 0.00022 -0.00004 -0.00032
O27 -0.00002 -0.00013 0.00022
O28 0.00527 -0.00318 -0.00066
O29 0.00236 0.00002 -0.00029
O30 0.00042 -0.00082 0.00118
O31 -0.00017 -0.00037 0.00025
O32 0.00952 0.00586 0.00065
P1 0.05963 0.00969 0.00330
P2 -0.02705 0.01067 -0.00406
P3 -0.00098 0.00129 -0.00213
P4 0.00015 0.00077 -0.00006
P5 0.00019 0.00017 0.00113
P6 -0.00022 0.00017 0.00038
P7 0.00058 0.00037 -0.00011
P8 -0.00871 0.00467 -0.00027
Ca1 -0.07994 -0.02617 0.00316
Ca2 0.01703 -0.00005 -0.00200
Ca3 0.00011 -0.00004 0.00073
Ca4 0.00000 -0.00027 0.00043
Ca5 -0.00038 0.00027 0.00073
Ca6 0.00715 -0.00262 -0.00046
Sc1 -0.00204 0.00130 -0.00111
Sc2 0.00013 0.00024 -0.00019
Sc3 0.00036 -0.00058 0.00014
Sc4 -0.01003 0.00120 0.00137

Ca1 moved by -0.01500 0.00000 0.00000; energy -43813.462728
O1 -0.00405 0.00304 -0.00250
O2 0.00269 0.00151 0.00234
O3 -0.00513 0.00126 -0.00472
O4 0.00001 0.00019 0.00001
O5 -0.00023 0.00017 -0.00028
O6 0.00024 -0.00024 -0.00016
O7 0.00014 0.00006 0.00061
O8 -0.00089 -0.00013 -0.00017
O9 -0.00034 0.00001 -0.00059
O10 -0.01659 -0.00939 -0.00087
O11 -0.00089 0.00023 0.00059
O12 0.00008 -0.00072 -0.00061
O13 0.00021 -0.00004 -0.00041
O14 -0.00033 -0.00015 0.00010
O15 0.00061 0.00054 0.00139
O16 0.00002 -0.00034 -0.00070
O17 0.00008 0.00011 -0.00049
O18 0.00027 -0.00004 -0.00041
O19 0.00040 -0.00001 -0.00042
O20 -0.00818 0.00379 0.00589
O21 0.01271 -0.00254 0.00012
O22 -0.00003 0.00014 -0.00004
O23 -0.00252 0.00111 0.00236
O24 0.00021 -0.00027 -0.00020
O25 -0.00379 -0.00095 0.00354
O26 0.00019 0.00001 -0.00058
O27 -0.00061 0.00028 -0.00002
O28 -0.00529 0.00330 0.00139
O29 -0.00189 0.00019 -0.00019
O30 -0.00031 0.00092 -0.00150
O31 -0.00019 -0.00044 -0.00003
O32 -0.00980 -0.00561 0.00009
P1 -0.05980 -0.00975 -0.00549
P2 0.02653 -0.01025 0.00248
P3 0.00113 -0.00016 0.00124
P4 -0.00019 0.00088 0.00014
P5 0.00026 0.00025 0.00162
P6 -0.00025 0.00011 0.00098
P7 -0.00026 0.00007 0.00026
P8 0.00754 -0.00455 0.00060
Ca1 0.08029 0.02641 -0.00425
Ca2 -0.01625 -0.00003 -0.00049
Ca3 0.00013 0.00003 0.00121
Ca4 -0.00001 -0.00023 0.00068
Ca5 -0.00004 0.00020 0.00053
Ca6 -0.00753 0.00304 0.00014
Sc1 0.00225 -0.00095 -0.00178
Sc2 0.00020 0.00018 0.00037
Sc3 -0.00089 -0.00006 0.00077
Sc4 0.01011 -0.00117 -0.00258

Ca1 moved by 0.00082 0.01498 0.00000; energy -43813.462259
O1 -0.00042 -0.01896 0.01277
O2 0.00403 -0.01072 -0.01575
O3 -0.00139 0.01290 -0.00554
O4 -0.00032 -0.00158 -0.00010
O5 -0.00016 -0.00051 0.00007
O6 0.00032 0.00034 0.00009
O7 -0.00055 -0.00448 0.00286
O8 -0.00081 0.00508 -0.00462
O9 -0.00017 -0.00024 -0.00034
O10 0.01554 0.02118 0.00198
O11 -0.00033 0.00264 0.00261
O12 0.00020 -0.00133 -0.00013
O13 -0.00011 0.00202 0.00154
O14 0.00074 -0.00165 0.00019
O15 0.00123 0.00363 -0.00032
O16 0.00015 -0.00015 -0.00057
O17 0.00022 0.00080 -0.00063
O18 0.00056 -0.00050 -0.00077
O19 -0.00009 -0.00075 0.00096
O20 -0.00535 0.01722 0.00782
O21 -0.00193 0.02858 -0.00781
O22 0.00238 -0.00700 0.00215
O23 -0.00136 0.01092 0.00774
O24 0.00017 -0.00448 -0.00082
O25 0.00655 0.00621 -0.00026
O26 -0.00003 0.00030 -0.00047
O27 -0.00279 -0.00287 0.00442
O28 -0.00155 -0.02365 -0.01121
O29 -0.00051 0.00346 -0.00516
O30 -0.00082 0.00343 -0.00344
O31 -0.00032 -0.00073 -0.00006
O32 0.00267 -0.01313 0.00179
P1 0.00799 0.00905 0.02507
P2 0.00661 0.07372 -0.00117
P3 0.00271 -0.01291 -0.00221
P4 -0.00064 0.00379 -0.00186
P5 0.00001 0.00120 0.00150
P6 -0.00009 -0.00054 0.00081
P7 0.00144 0.00645 -0.00344
P8 0.00608 -0.02080 0.00992
Ca1 -0.03096 -0.14138 0.00494
Ca2 0.00067 -0.00536 -0.01878
Ca3 0.00018 -0.00002 0.00206
Ca4 -0.00002 0.00034 0.00006
Ca5 -0.00010 -0.00070 -0.00139
Ca6 -0.00089 0.00930 0.01593
Sc1 -0.00620 0.01739 0.00605
Sc2 0.00011 0.00001 -0.00093
Sc3 0.00005 0.00019 0.00311
Sc4 -0.00269 0.03429 -0.02872

Ca1 moved by -0.00082 -0.01498 0.00000; energy -43813.462272
O1 0.00053 0.01864 -0.01187
O2 -0.00444 0.01060 0.01656
O3 0.00079 -0.01292 0.00635
O4 0.00052 0.00198 0.00024
O5 -0.00031 0.00088 -0.00049
O6 0.00013 -0.00073 -0.00016
O7 0.00068 0.00414 -0.00182
O8 0.00039 -0.00596 0.00536
O9 -0.00037 0.00021 -0.00055
O10 -0.01375 -0.01905 -0.00088
O11 0.00033 -0.00251 -0.00210
O12 -0.00010 -0.00001 -0.00095
O13 0.00067 -0.00238 -0.00167
O14 -0.00151 0.00135 0.00023
O15 -0.00092 -0.00556 0.00141
O16 -0.00016 -0.00055 -0.00064
O17 -0.00013 -0.00076 -0.00006
O18 -0.00012 0.00053 0.00013
O19 0.00074 0.00083 -0.00175
O20 0.00585 -0.01694 -0.00681
O21 0.00187 -0.02952 0.00829
O22 -0.00277 0.00673 -0.00281
O23 0.00167 -0.01053 -0.00774
O24 -0.00004 0.00427 0.00032
O25 -0.00664 -0.00813 0.00210
O26 0.00044 -0.00033 -0.00044
O27 0.00217 0.00301 -0.00424
O28 0.00149 0.02369 0.01192
O29 0.00098 -0.00322 0.00469
O30 0.00094 -0.00333 0.00311
O31 -0.00003 -0.00008 0.00026
O32 -0.00277 0.01388 -0.00101
P1 -0.00838 -0.00698 -0.02749
P2 -0.00689 -0.07183 -0.00046
P3 -0.00254 0.01419 0.00145
P4 0.00061 -0.00215 0.00192
P5 0.00044 -0.00079 0.00129
P6 -0.00039 0.00084 0.00058
P7 -0.00111 -0.00601 0.00363
P8 -0.00716 0.02091 -0.00956
Ca1 0.03022 0.13961 -0.00796
Ca2 0.00011 0.00466 0.01646
Ca3 0.00005 0.00002 -0.00012
Ca4 0.00001 -0.00085 0.00107
Ca5 -0.00033 0.00116 0.00266
Ca6 0.00046 -0.00902 -0.01618
Sc1 0.00635 -0.01701 -0.00905
Sc2 0.00022 0.00039 0.00116
Sc3 -0.00059 -0.00084 -0.00217
Sc4 0.00277 -0.03452 0.02782

Ca1 moved by 0.00010 0.00109 0.01496; energy -43813.462369
O1 0.00006 -0.00431 0.01085
O2 -0.00487 -0.00293 0.01108
O3 0.00282 -0.00779 0.01961
O4 -0.00005 -0.00030 -0.00221
O5 -0.00013 0.00083 -0.00383
O6 0.00052 -0.00431 -0.00783
O7 -0.00045 0.00203 -0.00087
O8 0.00001 -0.01074 -0.00838
O9 -0.00414 0.00205 -0.00861
O10 0.00486 0.00581 0.01761
O11 0.00835 0.00158 -0.01157
O12 0.00001 -0.00087 -0.00496
O13 -0.00419 -0.00072 -0.01342
O14 0.00008 -0.00118 -0.00145
O15 -0.00478 -0.00525 0.01886
O16 0.00058 -0.00048 -0.00571
O17 -0.00054 0.00293 -0.00901
O18 0.00408 -0.00304 -0.00763
O19 0.00091 -0.00006 -0.00448
O20 -0.00797 0.01169 0.02863
O21 0.00363 -0.00843 0.02453
O22 0.00020 -0.00045 0.00036
O23 -0.00186 0.01151 -0.01075
O24 0.00061 -0.00283 -0.00269
O25 0.00615 -0.00607 0.02445
O26 0.00010 -0.00030 -0.00629
O27 0.00063 0.00134 -0.00048
O28 0.00012 0.00325 0.00945
O29 -0.00789 -0.00383 -0.01074
O30 0.00387 0.00013 -0.01353
O31 0.00003 -0.00079 -0.00663
O32 0.00152 0.00227 0.01643
P1 0.00016 0.02058 -0.04579
P2 -0.00183 0.00382 -0.02451
P3 -0.00928 0.01098 0.04072
P4 -0.00009 0.00148 0.00491
P5 0.00016 0.00052 0.01386
P6 -0.00029 0.00066 0.01496
P7 -0.00142 0.00209 0.00274
P8 0.01063 -0.00132 0.04623
Ca1 0.00203 -0.00544 -0.12733
Ca2 0.00125 -0.01819 -0.00535
Ca3 -0.00018 0.00233 0.00995
Ca4 0.00003 -0.00060 0.00727
Ca5 -0.00041 -0.00254 0.00967
Ca6 -0.00432 0.01435 -0.00680
Sc1 0.00112 0.00949 -0.00491
Sc2 0.00343 -0.00295 0.01700
Sc3 -0.00294 0.00425 0.01650
Sc4 -0.00034 -0.02024 -0.00993

Ca1 moved by -0.00010 -0.00109 -0.01496; energy -43813.462396
O1 0.00005 0.00413 -0.01015
O2 0.00449 0.00274 -0.01057
O3 -0.00371 0.00868 -0.02151
O4 0.00025 0.00074 0.00229
O5 -0.00033 -0.00048 0.00341
O6 -0.00007 0.00394 0.00778
O7 0.00057 -0.00239 0.00181
O8 -0.00043 0.01016 0.00920
O9 0.00361 -0.00210 0.00774
O10 -0.00455 -0.00611 -0.01678
O11 -0.00847 -0.00148 0.01220
O12 0.00009 -0.00052 0.00382
O13 0.00476 0.00037 0.01339
O14 -0.00084 0.00089 0.00181
O15 0.00453 0.00456 -0.01795
O16 -0.00059 -0.00020 0.00450
O17 0.00064 -0.00288 0.00831
O18 -0.00364 0.00305 0.00699
O19 -0.00028 0.00016 0.00375
O20 0.00783 -0.01015 -0.02499
O21 -0.00355 0.00774 -0.02434
O22 -0.00052 0.00017 -0.00089
O23 0.00212 -0.01078 0.01064
O24 -0.00049 0.00253 0.00227
O25 -0.00567 0.00501 -0.02301
O26 0.00031 0.00028 0.00538
O27 -0.00127 -0.00119 0.00078
O28 -0.00017 -0.00309 -0.00860
O29 0.00825 0.00398 0.01020
O30 -0.00373 -0.00005 0.01311
O31 -0.00039 -0.00004 0.00683
O32 -0.00164 -0.00221 -0.01566
P1 -0.00016 -0.01852 0.04385
P2 0.00143 -0.00343 0.02294
P3 0.00958 -0.00988 -0.04229
P4 0.00007 0.00019 -0.00472
P5 0.00028 -0.00008 -0.01110
P6 -0.00018 -0.00041 -0.01357
P7 0.00174 -0.00160 -0.00274
P8 -0.01159 0.00152 -0.04496
Ca1 -0.00059 0.00269 0.12553
Ca2 -0.00052 0.01787 0.00345
Ca3 0.00041 -0.00239 -0.00802
Ca4 -0.00005 0.00010 -0.00615
Ca5 -0.00002 0.00294 -0.00839
Ca6 0.00385 -0.01390 0.00619
Sc1 -0.00102 -0.00922 0.00230
Sc2 -0.00312 0.00341 -0.01684
Sc3 0.00241 -0.00482 -0.01553
Sc4 0.00034 0.02005 0.00826

Ca2 moved by 0.01500 0.00000 0.00000; energy -43813.462635
O1 -0.01102 0.00735 0.00257
O2 -0.00051 -0.00111 -0.00073
O3 -0.00339 -0.00851 -0.00246
O4 -0.00080 -0.00248 0.00203
O5 -0.00033 0.00038 -0.00018
O6 0.00028 -0.00095 -0.00060
O7 0.01056 0.01409 -0.00744
O8 -0.00204 0.00091 0.00223
O9 -0.00055 0.00031 -0.00086
O10 0.00278 0.00171 -0.00688
O11 -0.00004 0.00103 0.00350
O12 0.00144 0.00047 0.00266
O13 -0.00140 0.00099 0.00151
O14 0.00280 0.00044 0.00013
O15 0.00019 0.00033 0.00028
O16 -0.00006 -0.00059 -0.00048
O17 0.00006 -0.00011 -0.00037
O18 0.00023 0.00005 -0.00041
O19 0.00029 0.00003 -0.00028
O20 -0.00080 0.00041 -0.00029
O21 0.00469 -0.00373 0.00196
O22 -0.00019 -0.00028 -0.00035
O23 0.00003 0.00034 0.00004
O24 0.00003 -0.00012 -0.00024
O25 0.00080 -0.00118 0.00140
O26 0.00036 -0.00017 -0.00033
O27 -0.00037 0.00007 0.00021
O28 -0.00626 -0.00061 0.00060
O29 0.00021 0.00015 -0.00006
O30 0.00006 0.00008 -0.00029
O31 -0.00007 -0.00027 -0.00006
O32 0.01692 0.00927 0.02621
P1 0.00037 0.00218 -0.00036
P2 0.04822 -0.00069 -0.00948
P3 0.02314 0.00545 -0.00237
P4 -0.00770 0.00415 -0.00812
P5 0.00046 -0.00008 0.00152
P6 -0.00042 0.00080 0.00080
P7 0.00029 0.00023 -0.00001
P8 -0.00005 0.00011 0.00009
Ca1 0.01673 -0.00099 0.00018
Ca2 -0.09330 -0.02826 -0.01297
Ca3 0.00073 0.00036 0.00061
Ca4 -0.00011 -0.00034 0.00014
Ca5 -0.00021 0.00023 0.00052
Ca6 -0.00433 -0.00020 0.00173
Sc1 0.00743 0.00059 0.00297
Sc2 -0.00457 -0.00161 0.00229
Sc3 -0.00037 -0.00030 0.00044
Sc4 -0.00021 0.00004 -0.00103

Ca2 moved by -0.01500 0.00000 0.00000; energy -43813.462634
O1 0.01094 -0.00765 -0.00171
O2 0.00005 0.00097 0.00142
O3 0.00436 0.00790 0.00339
O4 0.00102 0.00295 -0.00196
O5 -0.00013 -0.00002 -0.00024
O6 0.00018 0.00057 0.00055
O7 -0.01043 -0.01395 0.00813
O8 0.00155 -0.00152 -0.00145
O9 0.00001 -0.00036 -0.00001
O10 -0.00280 -0.00189 0.00833
O11 -0.00031 -0.00105 -0.00303
O12 -0.00134 -0.00184 -0.00380
O13 0.00196 -0.00128 -0.00140
O14 -0.00359 -0.00073 0.00027
O15 -0.00051 -0.00095 0.00061
O16 0.00004 -0.00011 -0.00072
O17 0.00003 0.00015 -0.00031
O18 0.00021 -0.00003 -0.00022
O19 0.00035 0.00005 -0.00048
O20 0.00137 -0.00018 0.00090
O21 -0.00468 0.00316 -0.00165
O22 -0.00017 0.00001 -0.00026
O23 0.00028 0.00017 -0.00001
O24 0.00010 -0.00013 -0.00022
O25 -0.00015 0.00040 -0.00008
O26 0.00005 0.00015 -0.00058
O27 -0.00026 0.00007 0.00001
O28 0.00623 0.00077 0.00015
O29 0.00021 0.00007 -0.00041
O30 0.00005 0.00004 -0.00010
O31 -0.00029 -0.00055 0.00027
O32 -0.01607 -0.00862 -0.02394
P1 -0.00037 -0.00036 -0.00196
P2 -0.04858 0.00169 0.00851
P3 -0.02243 -0.00484 0.00072
P4 0.00771 -0.00259 0.00837
P5 -0.00001 0.00051 0.00124
P6 -0.00006 -0.00053 0.00057
P7 0.00003 0.00024 0.00012
P8 -0.00092 -0.00008 0.00047
Ca1 -0.01656 0.00028 -0.00147
Ca2 0.09213 0.02745 0.00873
Ca3 -0.00050 -0.00040 0.00132
Ca4 0.00010 -0.00016 0.00098
Ca5 -0.00021 0.00021 0.00073
Ca6 0.00389 0.00051 -0.00217
Sc1 -0.00738 -0.00019 -0.00582
Sc2 0.00482 0.00209 -0.00205
Sc3 -0.00017 -0.00032 0.00049
Sc4 0.00025 -0.00008 -0.00026

Ca2 moved by 0.00082 0.01498 0.00000; energy -43813.462407
O1 0.00870 -0.00636 -0.00644
O2 0.00732 -0.02005 -0.01019
O3 -0.00913 0.00748 -0.00357
O4 -0.00251 -0.00960 0.00723
O5 -0.00059 0.00125 -0.00002
O6 -0.00004 -0.00342 -0.00255
O7 0.01455 0.02648 -0.00926
O8 -0.00298 -0.01640 -0.00115
O9 -0.00137 0.00244 -0.00225
O10 -0.00460 0.01542 -0.00130
O11 0.00657 0.01021 -0.00176
O12 0.00114 0.00764 0.01080
O13 -0.00262 -0.00262 -0.00843
O14 0.00330 -0.00662 0.00771
O15 -0.00529 -0.01222 0.00480
O16 -0.00029 -0.00211 0.00019
O17 0.00004 -0.00050 -0.00073
O18 0.00037 0.00023 -0.00083
O19 0.00025 -0.00024 -0.00025
O20 0.00002 0.00326 0.00088
O21 0.00163 0.01273 -0.00598
O22 0.00012 -0.00200 -0.00082
O23 -0.00013 0.00081 0.00102
O24 0.00009 -0.00025 -0.00103
O25 0.00598 -0.01001 0.00740
O26 0.00055 -0.00106 -0.00036
O27 -0.00095 -0.00090 0.00060
O28 -0.00180 -0.00565 -0.00869
O29 0.00082 0.00119 -0.00070
O30 -0.00002 0.00035 -0.00007
O31 0.00029 0.00065 -0.00109
O32 0.01230 0.01538 0.01082
P1 -0.00515 0.04753 -0.00777
P2 0.00289 -0.00166 0.03104
P3 0.00797 0.02313 0.02313
P4 -0.00291 0.01391 -0.03589
P5 0.00057 -0.00168 0.00252
P6 -0.00040 0.00397 0.00214
P7 0.00082 0.00106 0.00059
P8 -0.00071 -0.00185 -0.00050
Ca1 0.00098 -0.00513 -0.01844
Ca2 -0.03322 -0.12119 0.00492
Ca3 0.00079 0.00729 0.00023
Ca4 -0.00028 -0.00084 -0.00160
Ca5 -0.00027 0.00058 0.00017
Ca6 -0.00089 -0.00282 0.00706
Sc1 0.00014 0.03455 -0.00263
Sc2 -0.00151 -0.01094 0.01348
Sc3 -0.00027 -0.00079 0.00125
Sc4 -0.00026 0.00939 -0.00372

Ca2 moved by -0.00082 -0.01498 0.00000; energy -43813.462411
O1 -0.00865 0.00652 0.00719
O2 -0.00786 0.02001 0.01088
O3 0.00879 -0.00775 0.00454
O4 0.00270 0.01005 -0.00712
O5 0.00012 -0.00088 -0.00040
O6 0.00049 0.00303 0.00250
O7 -0.01320 -0.02471 0.00877
O8 0.00258 0.01550 0.00190
O9 0.00083 -0.00247 0.00137
O10 0.00499 -0.01564 0.00213
O11 -0.00687 -0.01036 0.00178
O12 -0.00104 -0.00894 -0.01182
O13 0.00316 0.00224 0.00836
O14 -0.00404 0.00629 -0.00724
O15 0.00507 0.01168 -0.00402
O16 0.00027 0.00140 -0.00139
O17 0.00006 0.00053 0.00005
O18 0.00006 -0.00020 0.00020
O19 0.00040 0.00033 -0.00051
O20 0.00055 -0.00307 -0.00024
O21 -0.00156 -0.01571 0.00783
O22 -0.00048 0.00176 0.00019
O23 0.00045 -0.00033 -0.00101
O24 0.00004 0.00002 0.00057
O25 -0.00541 0.00929 -0.00620
O26 -0.00014 0.00103 -0.00054
O27 0.00033 0.00105 -0.00039
O28 0.00178 0.00593 0.00949
O29 -0.00041 -0.00099 0.00024
O30 0.00014 -0.00023 -0.00031
O31 -0.00065 -0.00147 0.00130
O32 -0.01213 -0.01536 -0.00973
P1 0.00519 -0.04630 0.00588
P2 -0.00333 0.00182 -0.03244
P3 -0.00781 -0.02176 -0.02421
P4 0.00295 -0.01216 0.03569
P5 -0.00012 0.00209 0.00025
P6 -0.00008 -0.00367 -0.00076
P7 -0.00050 -0.00062 -0.00047
P8 -0.00028 0.00194 0.00104
Ca1 -0.00083 0.00496 0.01684
Ca2 0.03250 0.12122 -0.00686
Ca3 -0.00056 -0.00728 0.00168
Ca4 0.00027 0.00033 0.00270
Ca5 -0.00015 -0.00014 0.00109
Ca6 0.00045 0.00310 -0.00758
Sc1 0.00009 -0.03413 -0.00025
Sc2 0.00181 0.01138 -0.01319
Sc3 -0.00028 0.00018 -0.00033
Sc4 0.00031 -0.00953 0.00253

Ca2 moved by 0.00010 0.00109 0.01496; energy -43813.462016
O1 0.00062 -0.01983 0.02835
O2 -0.00712 0.00880 0.01517
O3 -0.00583 -0.00067 0.02642
O4 0.00310 0.00427 0.00092
O5 -0.00030 0.00168 -0.00467
O6 0.00029 -0.00625 -0.00832
O7 -0.00295 -0.00611 0.01712
O8 -0.00435 -0.01282 0.00700
O9 -0.00508 0.00236 -0.01011
O10 -0.01273 -0.00129 0.02787
O11 -0.00129 0.00338 0.01605
O12 0.00011 0.00496 -0.00638
O13 -0.00132 -0.00562 -0.00312
O14 -0.00430 0.00491 0.00169
O15 -0.00002 0.00294 0.00098
O16 0.00020 -0.00084 -0.00531
O17 -0.00040 0.00235 -0.00830
O18 0.00400 -0.00233 -0.00806
O19 0.00193 -0.00108 -0.00812
O20 -0.00229 0.00418 -0.00878
O21 -0.00081 -0.00785 0.01787
O22 -0.00250 -0.00158 -0.00739
O23 -0.00028 -0.00007 -0.00471
O24 0.00036 0.00124 -0.00693
O25 0.00020 0.00249 0.00076
O26 0.00061 -0.00078 -0.00553
O27 0.00085 -0.00006 -0.00556
O28 -0.00185 -0.01412 -0.00757
O29 -0.00161 0.00044 -0.00834
O30 0.00292 -0.00005 -0.00786
O31 0.00020 -0.00045 -0.00719
O32 0.02985 0.01048 0.04281
P1 0.00412 -0.01673 -0.00834
P2 0.00187 0.04377 -0.00604
P3 0.01999 0.02676 -0.00998
P4 -0.00055 -0.01919 0.01018
P5 0.00076 -0.00062 0.01556
P6 -0.00074 0.00235 0.01432
P7 -0.00019 0.00065 0.01299
P8 0.00099 -0.00214 0.01456
Ca1 -0.00056 -0.01821 -0.00532
Ca2 -0.01313 -0.00287 -0.17475
Ca3 0.00017 0.00232 0.00572
Ca4 0.00010 -0.00159 0.00914
Ca5 -0.00014 0.00032 0.00915
Ca6 0.00097 0.00349 0.02063
Sc1 -0.00253 0.00065 -0.03233
Sc2 -0.00007 0.00272 0.03119
Sc3 -0.00273 0.00001 0.01532
Sc4 0.00143 0.00564 0.00724

Ca2 moved by -0.00010 -0.00109 -0.01496; energy -43813.462064
O1 -0.00059 0.01952 -0.02731
O2 0.00661 -0.00888 -0.01442
O3 0.00532 0.00058 -0.02551
O4 -0.00292 -0.00382 -0.00091
O5 -0.00017 -0.00132 0.00425
O6 0.00017 0.00590 0.00827
O7 0.00333 0.00634 -0.01627
O8 0.00397 0.01206 -0.00638
O9 0.00455 -0.00240 0.00925
O10 0.01179 0.00134 -0.02477
O11 0.00057 -0.00425 -0.01717
O12 -0.00003 -0.00647 0.00528
O13 0.00178 0.00538 0.00299
O14 0.00354 -0.00526 -0.00136
O15 -0.00028 -0.00355 -0.00007
O16 -0.00022 0.00014 0.00410
O17 0.00049 -0.00230 0.00761
O18 -0.00356 0.00236 0.00744
O19 -0.00128 0.00117 0.00737
O20 0.00285 -0.00392 0.00939
O21 0.00084 0.00656 -0.01721
O22 0.00215 0.00129 0.00677
O23 0.00059 0.00060 0.00475
O24 -0.00023 -0.00150 0.00646
O25 0.00045 -0.00326 0.00058
O26 -0.00021 0.00076 0.00461
O27 -0.00149 0.00019 0.00579
O28 0.00183 0.01424 0.00836
O29 0.00204 -0.00021 0.00785
O30 -0.00280 0.00018 0.00747
O31 -0.00056 -0.00037 0.00740
O32 -0.02781 -0.00943 -0.03998
P1 -0.00410 0.01837 0.00600
P2 -0.00235 -0.04274 0.00436
P3 -0.01990 -0.02577 0.00944
P4 0.00062 0.02113 -0.00983
P5 -0.00032 0.00105 -0.01281
P6 0.00027 -0.00208 -0.01293
P7 0.00052 -0.00017 -0.01288
P8 -0.00197 0.00214 -0.01399
Ca1 0.00073 0.01765 0.00347
Ca2 0.01370 0.00208 0.16968
Ca3 0.00006 -0.00236 -0.00374
Ca4 -0.00012 0.00110 -0.00804
Ca5 -0.00029 0.00012 -0.00789
Ca6 -0.00137 -0.00310 -0.02085
Sc1 0.00265 -0.00037 0.02956
Sc2 0.00037 -0.00243 -0.03129
Sc3 0.00219 -0.00064 -0.01438
Sc4 -0.00140 -0.00567 -0.00857

Ca3 moved by 0.01500 0.00000 0.00000; energy -43813.462500
O1 0.00034 -0.00099 0.00126
O2 -0.00070 0.00077 0.00180
O3 0.00075 -0.00095 0.00147
O4 0.01936 0.01425 -0.01528
O5 0.00062 -0.00094 -0.00069
O6 -0.00621 -0.00030 -0.00405
O7 -0.00282 -0.00573 0.00404
O8 0.00768 0.00060 0.00277
O9 0.00050 -0.00087 -0.00061
O10 0.00025 -0.00028 0.00087
O11 0.00152 -0.00153 -0.00173
O12 -0.00420 -0.00636 -0.00285
O13 0.00534 0.00064 0.00141
O14 -0.00137 -0.00305 -0.00031
O15 -0.00043 -0.00030 0.00089
O16 0.01087 -0.00743 -0.01437
O17 -0.00426 -0.00237 0.00419
O18 0.00065 -0.00037 -0.00023
O19 -0.00017 0.00045 0.00110
O20 0.00043 0.00008 0.00071
O21 -0.00008 -0.00025 0.00041
O22 0.00005 -0.00014 0.00043
O23 0.00026 0.00039 0.00038
O24 -0.00010 -0.00028 0.00025
O25 0.00056 -0.00035 0.00131
O26 0.00581 0.00127 0.01961
O27 -0.00064 -0.00002 0.00061
O28 -0.00001 0.00029 0.00090
O29 0.00049 0.00013 0.00029
O30 -0.00009 0.00028 -0.00019
O31 -0.00095 0.00002 -0.00002
O32 -0.00005 -0.00007 0.00082
P1 0.00052 0.00011 -0.00245
P2 -0.00007 0.00047 -0.00204
P3 -0.01214 0.00573 -0.00136
P4 0.03111 0.00984 0.00171
P5 -0.00104 0.00099 0.00111
P6 0.05820 0.00347 -0.01850
P7 0.00063 0.00017 -0.00113
P8 -0.00096 -0.00006 -0.00042
Ca1 0.00007 -0.00015 -0.00114
Ca2 0.00099 0.00041 -0.00107
Ca3 -0.11066 -0.01365 0.03009
Ca4 0.00388 -0.00402 0.00010
Ca5 -0.00415 0.00116 0.00032
Ca6 -0.00019 0.00013 -0.00091
Sc1 -0.00984 0.00338 -0.01174
Sc2 0.00967 0.00509 0.00448
Sc3 0.00078 0.00029 -0.00055
Sc4 -0.00019 0.00004 -0.00175

Ca3 moved by -0.01500 0.00000 0.00000; energy -43813.462493
O1 -0.00022 0.00075 -0.00043
O2 0.00020 -0.00087 -0.00109
O3 -0.00134 0.00106 -0.00035
O4 -0.02132 -0.01506 0.01656
O5 -0.00109 0.00129 0.00026
O6 0.00771 0.00033 0.00365
O7 0.00302 0.00546 -0.00313
O8 -0.00810 -0.00130 -0.00190
O9 -0.00101 0.00081 -0.00028
O10 0.00012 -0.00001 0.00001
O11 -0.00150 0.00167 0.00221
O12 0.00436 0.00509 0.00173
O13 -0.00493 -0.00073 -0.00143
O14 0.00077 0.00252 0.00080
O15 0.00017 -0.00028 -0.00001
O16 -0.01012 0.00638 0.01217
O17 0.00430 0.00245 -0.00479
O18 -0.00021 0.00039 -0.00040
O19 0.00081 -0.00036 -0.00186
O20 0.00015 0.00015 -0.00008
O21 0.00009 -0.00044 -0.00002
O22 -0.00040 -0.00013 -0.00104
O23 0.00005 0.00012 -0.00035
O24 0.00023 0.00003 -0.00070
O25 0.00005 -0.00040 -0.00003
O26 -0.00585 -0.00125 -0.02154
O27 0.00001 0.00016 -0.00039
O28 -0.00003 -0.00017 -0.00015
O29 -0.00006 0.00008 -0.00075
O30 0.00020 -0.00015 -0.00019
O31 0.00058 -0.00084 0.00022
O32 -0.00003 0.00011 -0.00003
P1 -0.00050 0.00153 0.00017
P2 -0.00037 0.00023 0.00043
P3 0.01226 -0.00507 0.00018
P4 -0.03165 -0.00871 -0.00124
P5 0.00148 -0.00056 0.00165
P6 -0.05839 -0.00319 0.01872
P7 -0.00031 0.00029 0.00125
P8 -0.00003 0.00011 0.00097
Ca1 0.00009 -0.00028 -0.00055
Ca2 -0.00024 -0.00087 -0.00109
Ca3 0.11156 0.01507 -0.02623
Ca4 -0.00391 0.00348 0.00098
Ca5 0.00371 -0.00071 0.00096
Ca6 -0.00023 0.00019 0.00048
Sc1 0.01025 -0.00289 0.00888
Sc2 -0.00923 -0.00448 -0.00418
Sc3 -0.00132 -0.00089 0.00146
Sc4 0.00023 -0.00009 0.00047

Ca3 moved by 0.00082 0.01498 0.00000; energy -43813.462638
O1 -0.00004 -0.00334 0.00566
O2 -0.00250 0.00449 0.00460
O3 -0.00045 -0.00280 -0.00938
O4 0.02116 0.01430 -0.00574
O5 -0.00015 -0.00845 -0.00279
O6 0.00546 0.01572 0.00706
O7 0.00430 -0.00801 0.00778
O8 0.00144 0.02058 -0.00274
O9 0.00197 -0.00924 0.00353
O10 0.00045 -0.00192 0.00092
O11 -0.00326 -0.00549 -0.00595
O12 0.00110 -0.01967 -0.00590
O13 0.00258 -0.00088 -0.00722
O14 -0.00025 0.00907 0.00080
O15 -0.00058 0.00072 0.00063
O16 -0.00480 0.02249 0.00883
O17 0.00012 0.00537 0.00277
O18 0.00072 -0.00259 0.00052
O19 0.00058 -0.00002 -0.00174
O20 0.00044 -0.00011 0.00071
O21 -0.00026 0.00134 -0.00094
O22 -0.00005 -0.00035 -0.00028
O23 0.00016 0.00101 0.00046
O24 -0.00004 -0.00142 0.00030
O25 0.00039 0.00052 0.00123
O26 -0.00046 0.01259 0.00244
O27 -0.00023 0.00003 -0.00006
O28 -0.00020 0.00006 0.00166
O29 0.00038 0.00005 0.00055
O30 -0.00038 0.00034 0.00080
O31 -0.00175 -0.00661 0.00370
O32 -0.00069 -0.00179 0.00081
P1 0.00143 -0.00362 -0.00278
P2 0.00084 0.00399 -0.00510
P3 0.01005 0.01332 0.04583
P4 -0.01307 0.03023 -0.00580
P5 -0.00027 0.01485 -0.00350
P6 0.00159 -0.03819 -0.02078
P7 -0.00023 0.00161 0.00059
P8 -0.00031 -0.00055 -0.00105
Ca1 0.00005 -0.00024 0.00154
Ca2 0.00079 0.00709 0.00075
Ca3 -0.02041 -0.09141 0.00553
Ca4 -0.00130 0.00745 0.00811
Ca5 0.00046 -0.00286 0.00292
Ca6 -0.00021 0.00069 -0.00093
Sc1 0.00173 -0.01279 -0.02932
Sc2 -0.00594 0.03409 -0.00485
Sc3 -0.00011 0.00125 -0.00297
Sc4 -0.00025 -0.00092 -0.00120

Ca3 moved by -0.00082 -0.01498 0.00000; energy -43813.462641
O1 0.00017 0.00308 -0.00482
O2 0.00200 -0.00457 -0.00387
O3 -0.00014 0.00285 0.01039
O4 -0.02178 -0.01423 0.00640
O5 -0.00029 0.00882 0.00246
O6 -0.00440 -0.01546 -0.00722
O7 -0.00416 0.00760 -0.00677
O8 -0.00188 -0.02121 0.00342
O9 -0.00251 0.00919 -0.00432
O10 -0.00008 0.00162 -0.00005
O11 0.00317 0.00559 0.00642
O12 -0.00099 0.01825 0.00473
O13 -0.00227 0.00166 0.00755
O14 -0.00006 -0.01046 0.00036
O15 0.00032 -0.00129 0.00022
O16 0.00503 -0.02318 -0.01036
O17 -0.00009 -0.00519 -0.00354
O18 -0.00033 0.00265 -0.00109
O19 0.00008 0.00007 0.00095
O20 0.00013 0.00035 -0.00011
O21 0.00027 -0.00201 0.00131
O22 -0.00031 0.00008 -0.00035
O23 0.00015 -0.00050 -0.00046
O24 0.00017 0.00117 -0.00076
O25 0.00021 -0.00126 0.00004
O26 0.00092 -0.01258 -0.00318
O27 -0.00041 0.00010 0.00027
O28 0.00017 0.00005 -0.00092
O29 0.00004 0.00017 -0.00103
O30 0.00050 -0.00019 -0.00121
O31 0.00142 0.00579 -0.00343
O32 0.00059 0.00181 -0.00004
P1 -0.00140 0.00521 0.00053
P2 -0.00128 -0.00327 0.00351
P3 -0.00976 -0.01215 -0.04611
P4 0.01310 -0.02840 0.00617
P5 0.00070 -0.01444 0.00611
P6 -0.00194 0.03796 0.02227
P7 0.00054 -0.00112 -0.00045
P8 -0.00068 0.00058 0.00165
Ca1 0.00011 -0.00020 -0.00317
Ca2 -0.00003 -0.00750 -0.00287
Ca3 0.02029 0.09084 -0.00581
Ca4 0.00131 -0.00784 -0.00710
Ca5 -0.00089 0.00337 -0.00155
Ca6 -0.00022 -0.00037 0.00052
Sc1 -0.00162 0.01331 0.02648
Sc2 0.00622 -0.03361 0.00495
Sc3 -0.00043 -0.00198 0.00389
Sc4 0.00030 0.00087 -0.00004

Ca3 moved by 0.00010 0.00109 0.01496; energy -43813.461893
O1 -0.00024 0.00511 -0.00937
O2 0.00438 -0.00365 -0.01093
O3 0.00102 -0.00793 -0.00364
O4 -0.01479 -0.00300 0.02050
O5 0.00010 -0.00868 0.00059
O6 -0.00128 0.02265 0.02544
O7 0.00037 0.00541 -0.00027
O8 0.00340 -0.00621 0.01946
O9 0.00511 -0.00199 0.01024
O10 -0.00044 0.00042 -0.00503
O11 -0.00759 -0.00881 0.00999
O12 -0.00122 0.01123 0.01666
O13 0.01193 -0.01116 0.01994
O14 -0.00358 0.00347 0.01334
O15 0.00283 0.00072 -0.00714
O16 -0.01827 0.00656 0.02833
O17 -0.00285 0.01187 -0.01175
O18 0.00053 0.00008 0.00085
O19 0.00282 -0.00407 -0.00820
O20 -0.00132 0.00118 -0.00796
O21 0.00001 -0.00016 -0.00458
O22 -0.00325 0.00018 -0.00804
O23 0.00001 -0.00219 -0.00709
O24 0.00058 0.00150 -0.00520
O25 -0.00332 0.00054 -0.00754
O26 0.01680 0.00462 0.03629
O27 0.00112 -0.00049 -0.00756
O28 0.00003 -0.00296 -0.00707
O29 -0.00106 0.00050 -0.00630
O30 0.00271 0.00148 -0.00877
O31 -0.00055 0.00018 0.00484
O32 0.00010 -0.00007 -0.00495
P1 -0.00174 0.00384 0.01535
P2 -0.00191 -0.00130 0.01343
P3 0.00079 0.05445 0.00577
P4 0.00823 -0.02388 -0.01563
P5 -0.00409 0.00610 -0.00870
P6 0.00409 -0.03322 0.01095
P7 -0.00073 0.00151 0.01365
P8 -0.00047 0.00047 0.01461
Ca1 -0.00016 0.00089 0.00824
Ca2 0.00005 -0.00038 0.00381
Ca3 0.02657 -0.00236 -0.19294
Ca4 -0.00213 0.01416 -0.00384
Ca5 -0.00114 0.00566 0.02175
Ca6 -0.00016 -0.00015 0.00879
Sc1 -0.01041 -0.02308 0.03689
Sc2 -0.01055 -0.00937 -0.03353
Sc3 -0.00215 -0.00975 0.01057
Sc4 0.00181 0.00011 0.01570

Ca3 moved by -0.00010 -0.00109 -0.01496; energy -43813.461859
O1 0.00035 -0.00535 0.01022
O2 -0.00487 0.00357 0.01164
O3 -0.00161 0.00794 0.00475
O4 0.01458 0.00311 -0.02025
O5 -0.00056 0.00913 -0.00103
O6 0.00183 -0.02311 -0.02573
O7 -0.00018 -0.00579 0.00136
O8 -0.00351 0.00618 -0.01629
O9 -0.00569 0.00198 -0.01119
O10 0.00081 -0.00072 0.00592
O11 0.00748 0.00885 -0.00934
O12 0.00131 -0.01263 -0.01780
O13 -0.01132 0.01095 -0.01968
O14 0.00295 -0.00421 -0.01253
O15 -0.00310 -0.00130 0.00801
O16 0.01986 -0.00808 -0.03126
O17 0.00287 -0.01184 0.01101
O18 -0.00009 -0.00006 -0.00151
O19 -0.00218 0.00418 0.00743
O20 0.00190 -0.00096 0.00859
O21 0.00000 -0.00055 0.00497
O22 0.00289 -0.00044 0.00742
O23 0.00030 0.00269 0.00712
O24 -0.00045 -0.00174 0.00473
O25 0.00393 -0.00129 0.00882
O26 -0.01829 -0.00453 -0.04002
O27 -0.00174 0.00064 0.00779
O28 -0.00007 0.00308 0.00783
O29 0.00148 -0.00029 0.00582
O30 -0.00259 -0.00137 0.00840
O31 0.00021 -0.00100 -0.00469
O32 -0.00019 0.00011 0.00576
P1 0.00176 -0.00220 -0.01760
P2 0.00147 0.00200 -0.01505
P3 -0.00057 -0.05266 -0.00674
P4 -0.00835 0.02568 0.01564
P5 0.00456 -0.00573 0.01159
P6 -0.00435 0.03374 -0.00946
P7 0.00104 -0.00107 -0.01353
P8 -0.00051 -0.00041 -0.01406
Ca1 0.00033 -0.00131 -0.00991
Ca2 0.00070 -0.00003 -0.00602
Ca3 -0.02611 0.00274 0.19591
Ca4 0.00213 -0.01472 0.00504
Ca5 0.00072 -0.00527 -0.02069
Ca6 -0.00027 0.00047 -0.00923
Sc1 0.01038 0.02293 -0.03926
Sc2 0.01090 0.00966 0.03371
Sc3 0.00159 0.00917 -0.00961
Sc4 -0.00176 -0.00017 -0.01698

Ca4 moved by 0.01500 0.00000 0.00000; energy -43813.462434
O1 0.00002 -0.00006 0.00034
O2 -0.00019 -0.00018 0.00020
O3 -0.00034 0.00011 0.00068
O4 0.00003 -0.00106 -0.00137
O5 0.02197 -0.00060 -0.00698
O6 0.00282 0.00309 0.00090
O7 -0.00018 -0.00058 -0.00059
O8 -0.00029 -0.00053 0.00061
O9 -0.00066 0.00094 -0.00308
O10 0.00020 -0.00009 0.00041
O11 0.00036 0.00016 0.00059
O12 0.00643 -0.00103 0.00527
O13 0.00014 -0.00019 0.00034
O14 0.00151 -0.00120 0.00138
O15 -0.00010 -0.00032 0.00039
O16 0.00855 -0.01685 -0.00426
O17 0.00214 0.00258 -0.00212
O18 -0.00490 -0.00300 -0.00266
O19 0.00519 -0.00197 0.00124
O20 0.00019 0.00023 0.00018
O21 0.00002 -0.00037 0.00018
O22 0.00008 -0.00069 -0.00036
O23 0.00005 0.00015 -0.00022
O24 0.00141 0.00009 0.00193
O25 0.00028 -0.00041 0.00058
O26 0.00296 -0.00365 -0.00139
O27 0.00050 -0.00053 -0.00001
O28 -0.00005 0.00002 0.00034
O29 0.00054 0.00004 -0.00063
O30 -0.00013 0.00012 -0.00028
O31 0.00198 0.00045 0.00065
O32 -0.00006 0.00006 0.00035
P1 -0.00005 0.00093 -0.00098
P2 -0.00021 0.00031 -0.00066
P3 0.00023 0.00070 -0.00126
P4 -0.00452 0.00438 0.00412
P5 0.09512 0.00278 0.00565
P6 -0.01406 -0.00459 0.00309
P7 -0.00327 0.00362 -0.00376
P8 -0.00013 0.00013 0.00088
Ca1 0.00009 -0.00023 -0.00079
Ca2 0.00027 -0.00048 -0.00095
Ca3 0.00405 -0.00150 -0.00106
Ca4 -0.11997 0.02624 0.00053
Ca5 0.00880 -0.00358 0.00469
Ca6 -0.00037 -0.00004 -0.00038
Sc1 0.00092 0.00032 -0.00118
Sc2 -0.01019 -0.00237 0.00064
Sc3 -0.00737 -0.00149 -0.00068
Sc4 0.00018 0.00014 -0.00051

Ca4 moved by -0.01500 0.00000 0.00000; energy -43813.462447
O1 0.00010 -0.00020 0.00051
O2 -0.00031 0.00010 0.00053
O3 -0.00025 -0.00007 0.00038
O4 0.00020 0.00150 0.00148
O5 -0.01913 0.00087 0.00592
O6 -0.00232 -0.00336 -0.00094
O7 0.00032 0.00025 0.00162
O8 -0.00013 -0.00020 0.00010
O9 -0.00061 -0.00118 0.00219
O10 0.00016 -0.00021 0.00047
O11 -0.00042 -0.00002 -0.00004
O12 -0.00641 -0.00040 -0.00639
O13 0.00042 -0.00012 -0.00040
O14 -0.00232 0.00091 -0.00099
O15 -0.00016 -0.00025 0.00048
O16 -0.00839 0.01637 0.00307
O17 -0.00200 -0.00244 0.00138
O18 0.00493 0.00314 0.00213
O19 -0.00447 0.00188 -0.00179
O20 0.00039 -0.00001 0.00046
O21 -0.00001 -0.00032 0.00020
O22 -0.00043 0.00040 -0.00032
O23 0.00026 0.00037 0.00025
O24 -0.00123 -0.00040 -0.00240
O25 0.00032 -0.00033 0.00070
O26 -0.00247 0.00355 0.00046
O27 -0.00107 0.00067 0.00025
O28 0.00002 0.00010 0.00041
O29 -0.00011 0.00018 0.00018
O30 0.00023 0.00001 -0.00009
O31 -0.00201 -0.00117 -0.00050
O32 -0.00002 -0.00003 0.00044
P1 0.00008 0.00068 -0.00128
P2 -0.00022 0.00040 -0.00095
P3 0.00004 0.00034 0.00025
P4 0.00447 -0.00280 -0.00416
P5 -0.09466 -0.00486 -0.00299
P6 0.01326 0.00453 -0.00166
P7 0.00335 -0.00307 0.00405
P8 -0.00085 -0.00010 -0.00035
Ca1 0.00007 -0.00020 -0.00087
Ca2 0.00048 0.00006 -0.00121
Ca3 -0.00375 0.00153 0.00303
Ca4 0.11731 -0.02434 0.00131
Ca5 -0.00910 0.00426 -0.00359
Ca6 -0.00005 0.00037 -0.00005
Sc1 -0.00077 0.00003 -0.00164
Sc2 0.01053 0.00295 -0.00045
Sc3 0.00684 0.00089 0.00158
Sc4 -0.00012 -0.00021 -0.00076

Ca4 moved by 0.00082 0.01498 0.00000; energy -43813.461952
O1 0.00003 0.00058 0.00006
O2 -0.00013 -0.00022 0.00025
O3 -0.00073 -0.00036 0.00197
O4 0.00093 0.00486 -0.00473
O5 0.00426 0.03061 -0.00530
O6 -0.00103 -0.02300 -0.00847
O7 0.00035 0.00300 0.00217
O8 -0.00029 -0.00399 -0.00019
O9 0.00183 0.00627 0.00226
O10 -0.00002 0.00025 0.00041
O11 -0.00221 -0.00253 0.00436
O12 -0.00022 0.01446 0.00410
O13 0.00278 -0.00510 0.00308
O14 -0.00241 0.00422 -0.00158
O15 -0.00039 -0.00073 0.00105
O16 -0.02555 0.06587 0.01226
O17 -0.00141 -0.01904 0.01029
O18 -0.00212 -0.00439 -0.01073
O19 -0.00360 0.01856 -0.01275
O20 0.00007 -0.00075 -0.00017
O21 0.00001 -0.00110 0.00068
O22 -0.00073 0.00331 0.00353
O23 0.00060 -0.00309 0.00086
O24 -0.00062 0.00944 -0.00695
O25 0.00060 -0.00090 0.00127
O26 -0.00410 -0.01458 -0.00079
O27 -0.00213 0.00313 0.00430
O28 0.00018 0.00099 0.00089
O29 -0.00206 -0.00280 -0.00361
O30 0.00189 -0.00555 -0.00104
O31 -0.00003 0.00787 -0.00262
O32 0.00024 0.00043 0.00058
P1 -0.00002 0.00185 -0.00182
P2 -0.00037 -0.00083 -0.00109
P3 0.00112 0.00557 -0.00424
P4 0.00222 -0.01625 0.00015
P5 0.01404 -0.01007 0.01124
P6 0.00627 0.06256 -0.00087
P7 0.00767 -0.02088 -0.00992
P8 0.00066 0.00560 0.00182
Ca1 0.00006 0.00038 -0.00122
Ca2 0.00028 -0.00080 -0.00238
Ca3 -0.00343 0.00775 0.01485
Ca4 0.02018 -0.18541 0.02555
Ca5 -0.00641 0.00682 -0.01521
Ca6 -0.00013 -0.00074 0.00119
Sc1 0.00023 -0.00051 0.00101
Sc2 -0.00300 0.03141 -0.03015
Sc3 -0.00330 0.02738 0.01911
Sc4 -0.00007 0.00044 -0.00345

Ca4 moved by -0.00082 -0.01498 0.00000; energy -43813.461975
O1 0.00009 -0.00083 0.00078
O2 -0.00037 0.00014 0.00048
O3 0.00015 0.00039 -0.00092
O4 -0.00071 -0.00436 0.00479
O5 -0.00480 -0.03054 0.00495
O6 0.00154 0.02255 0.00837
O7 -0.00020 -0.00331 -0.00113
O8 -0.00012 0.00324 0.00088
O9 -0.00283 -0.00706 -0.00276
O10 0.00038 -0.00055 0.00047
O11 0.00215 0.00264 -0.00382
O12 0.00025 -0.01588 -0.00526
O13 -0.00222 0.00475 -0.00316
O14 0.00161 -0.00444 0.00199
O15 0.00013 0.00016 -0.00020
O16 0.02361 -0.06103 -0.01229
O17 0.00152 0.01896 -0.01088
O18 0.00256 0.00402 0.01004
O19 0.00417 -0.01848 0.01152
O20 0.00051 0.00097 0.00082
O21 0.00000 0.00042 -0.00030
O22 0.00037 -0.00360 -0.00422
O23 -0.00029 0.00362 -0.00081
O24 0.00073 -0.00978 0.00650
O25 0.00001 0.00015 0.00000
O26 0.00437 0.01437 -0.00013
O27 0.00154 -0.00297 -0.00411
O28 -0.00021 -0.00089 -0.00014
O29 0.00248 0.00300 0.00317
O30 -0.00179 0.00566 0.00070
O31 0.00034 -0.01022 0.00279
O32 -0.00033 -0.00040 0.00021
P1 0.00005 -0.00024 -0.00044
P2 -0.00007 0.00154 -0.00051
P3 -0.00085 -0.00450 0.00325
P4 -0.00227 0.01764 -0.00022
P5 -0.01402 0.01119 -0.00852
P6 -0.00687 -0.06144 0.00232
P7 -0.00743 0.02142 0.01028
P8 -0.00163 -0.00556 -0.00132
Ca1 0.00010 -0.00081 -0.00044
Ca2 0.00047 0.00039 0.00021
Ca3 0.00364 -0.00778 -0.01274
Ca4 -0.01754 0.18161 -0.02563
Ca5 0.00592 -0.00651 0.01625
Ca6 -0.00030 0.00108 -0.00161
Sc1 -0.00008 0.00084 -0.00382
Sc2 0.00333 -0.03100 0.03079
Sc3 0.00277 -0.02802 -0.01843
Sc4 0.00012 -0.00053 0.00222

Ca4 moved by 0.00010 0.00109 0.01496; energy -43813.462336
O1 0.00030 0.00361 -0.00923
O2 0.00360 -0.00463 -0.00912
O3 0.00044 -0.00060 -0.00460
O4 -0.00380 -0.00678 -0.00630
O5 -0.00484 -0.00375 0.02269
O6 -0.00074 0.00295 0.00760
O7 -0.00285 -0.00096 -0.01072
O8 0.00002 -0.00186 -0.00212
O9 0.01086 -0.00135 0.02485
O10 -0.00040 -0.00006 -0.00489
O11 0.00178 0.00175 -0.00261
O12 0.00768 -0.00219 0.02377
O13 -0.00079 0.00143 -0.00115
O14 0.00495 -0.00605 -0.00902
O15 0.00273 0.00127 -0.00619
O16 -0.00755 0.01965 0.01575
O17 0.00050 -0.00615 0.01283
O18 -0.00913 -0.00560 0.01388
O19 0.00417 -0.01724 0.03782
O20 -0.00041 0.00033 -0.00388
O21 0.00020 0.00118 -0.00413
O22 -0.00378 -0.00075 -0.01354
O23 -0.00056 0.00217 -0.00282
O24 0.00199 -0.01134 -0.00956
O25 -0.00296 0.00130 -0.00684
O26 -0.00148 -0.00121 0.00966
O27 0.00781 0.00244 -0.00993
O28 -0.00006 -0.00379 -0.00780
O29 -0.00096 -0.00111 -0.00161
O30 0.00026 -0.00050 -0.00015
O31 -0.00091 -0.00117 0.01924
O32 -0.00036 -0.00038 -0.00526
P1 -0.00188 0.00211 0.01258
P2 -0.00147 0.00030 0.01399
P3 -0.00166 0.00128 0.00550
P4 0.00203 0.01817 0.03718
P5 0.00078 0.01107 -0.05434
P6 0.00396 0.00975 -0.02194
P7 -0.01380 0.00559 0.04449
P8 0.00136 -0.00120 0.00364
Ca1 -0.00005 -0.00067 0.00588
Ca2 -0.00005 -0.00240 0.00757
Ca3 -0.00056 0.00821 -0.00311
Ca4 0.00059 0.01151 -0.13415
Ca5 0.00495 -0.01654 -0.00809
Ca6 0.00011 0.00304 0.00904
Sc1 -0.00061 0.00385 0.01506
Sc2 -0.00227 -0.03129 -0.00138
Sc3 0.00068 0.02027 -0.00473
Sc4 0.00220 -0.00368 0.01615

Ca4 moved by -0.00010 -0.00109 -0.01496; energy -43813.462317
O1 -0.00017 -0.00385 0.01005
O2 -0.00409 0.00453 0.00984
O3 -0.00103 0.00065 0.00570
O4 0.00395 0.00710 0.00637
O5 0.00424 0.00411 -0.02308
O6 0.00120 -0.00326 -0.00756
O7 0.00298 0.00065 0.01172
O8 -0.00043 0.00106 0.00287
O9 -0.01145 0.00105 -0.02542
O10 0.00076 -0.00023 0.00577
O11 -0.00185 -0.00162 0.00323
O12 -0.00693 0.00032 -0.02185
O13 0.00139 -0.00176 0.00119
O14 -0.00567 0.00567 0.00931
O15 -0.00299 -0.00185 0.00706
O16 0.00753 -0.02028 -0.01723
O17 -0.00039 0.00625 -0.01363
O18 0.00960 0.00539 -0.01482
O19 -0.00370 0.01901 -0.04228
O20 0.00098 -0.00008 0.00447
O21 -0.00019 -0.00188 0.00451
O22 0.00343 0.00044 0.01293
O23 0.00088 -0.00170 0.00281
O24 -0.00190 0.01130 0.00924
O25 0.00356 -0.00206 0.00812
O26 0.00192 0.00125 -0.01057
O27 -0.00849 -0.00235 0.01018
O28 0.00003 0.00391 0.00856
O29 0.00138 0.00133 0.00107
O30 -0.00012 0.00062 -0.00031
O31 0.00050 0.00027 -0.01907
O32 0.00028 0.00043 0.00605
P1 0.00190 -0.00047 -0.01484
P2 0.00103 0.00038 -0.01558
P3 0.00191 -0.00020 -0.00662
P4 -0.00194 -0.01647 -0.03653
P5 -0.00033 -0.01004 0.05731
P6 -0.00449 -0.00973 0.02333
P7 0.01424 -0.00493 -0.04500
P8 -0.00235 0.00127 -0.00299
Ca1 0.00021 0.00024 -0.00755
Ca2 0.00080 0.00194 -0.00974
Ca3 0.00081 -0.00816 0.00488
Ca4 -0.00081 -0.01315 0.13599
Ca5 -0.00542 0.01706 0.00959
Ca6 -0.00054 -0.00276 -0.00949
Sc1 0.00075 -0.00344 -0.01783
Sc2 0.00250 0.03143 0.00131
Sc3 -0.00131 -0.02108 0.00593
Sc4 -0.00215 0.00367 -0.01743

Ca5 moved by 0.01500 0.00000 0.00000; energy -43813.462663
O1 0.00009 -0.00010 0.00022
O2 -0.00024 -0.00015 0.00019
O3 -0.00026 0.00005 0.00054
O4 -0.00038 -0.00002 0.00016
O5 0.00319 -0.00330 0.00053
O6 -0.00377 -0.00196 -0.00265
O7 -0.00001 -0.00026 0.00035
O8 -0.00019 -0.00041 0.00042
O9 0.00124 -0.00122 0.00049
O10 0.00030 -0.00017 0.00042
O11 0.00008 0.00005 0.00019
O12 -0.00027 -0.00045 -0.00112
O13 0.00027 -0.00008 0.00019
O14 -0.00024 -0.00021 -0.00021
O15 0.00003 -0.00012 0.00032
O16 -0.00284 -0.00249 -0.00647
O17 -0.00547 0.00032 -0.00077
O18 0.00218 -0.00119 -0.00120
O19 0.01406 -0.01972 -0.00372
O20 0.00157 -0.00110 -0.00164
O21 -0.00005 -0.00027 0.00013
O22 -0.00249 0.00106 0.00327
O23 0.00795 -0.00160 0.00070
O24 -0.00402 0.00176 0.00258
O25 0.00024 -0.00023 0.00020
O26 0.00106 -0.00262 -0.01099
O27 0.00072 0.00403 0.00813
O28 0.00016 -0.00020 -0.00009
O29 0.00217 -0.00047 -0.00041
O30 0.00660 -0.00021 -0.00300
O31 -0.00128 -0.00059 0.00012
O32 -0.00011 0.00002 0.00036
P1 0.00039 0.00093 -0.00094
P2 -0.00023 0.00053 -0.00054
P3 -0.00010 0.00053 -0.00058
P4 0.00048 0.00097 0.00088
P5 -0.00149 0.00420 0.00196
P6 0.04492 0.00355 0.01269
P7 0.03105 0.00167 -0.01041
P8 -0.01305 0.00651 0.00620
Ca1 -0.00009 -0.00009 -0.00102
Ca2 0.00038 -0.00028 -0.00100
Ca3 -0.00382 0.00088 -0.00001
Ca4 0.00893 -0.00701 0.00629
Ca5 -0.08911 0.02126 0.00238
Ca6 0.00015 -0.00030 -0.00046
Sc1 -0.00003 0.00031 -0.00120
Sc2 0.00038 0.00038 -0.00002
Sc3 0.00714 0.00022 -0.00235
Sc4 -0.00618 -0.00240 0.00085

Ca5 moved by -0.01500 0.00000 0.00000; energy -43813.462683
O1 0.00004 -0.00015 0.00061
O2 -0.00026 0.00007 0.00053
O3 -0.00032 -0.00001 0.00051
O4 0.00058 0.00044 -0.00005
O5 -0.00370 0.00355 -0.00090
O6 0.00415 0.00159 0.00254
O7 0.00014 -0.00008 0.00063
O8 -0.00023 -0.00034 0.00028
O9 -0.00175 0.00117 -0.00136
O10 0.00007 -0.00012 0.00045
O11 -0.00014 0.00008 0.00036
O12 0.00036 -0.00092 0.00000
O13 0.00029 -0.00024 -0.00024
O14 -0.00052 -0.00010 0.00060
O15 -0.00028 -0.00047 0.00053
O16 0.00310 0.00181 0.00537
O17 0.00626 0.00007 0.00021
O18 -0.00171 0.00120 0.00056
O19 -0.01150 0.01850 0.00267
O20 -0.00101 0.00137 0.00221
O21 0.00007 -0.00042 0.00025
O22 0.00210 -0.00130 -0.00374
O23 -0.00756 0.00214 -0.00085
O24 0.00407 -0.00193 -0.00301
O25 0.00036 -0.00053 0.00107
O26 -0.00107 0.00288 0.01079
O27 -0.00166 -0.00424 -0.00826
O28 -0.00020 0.00031 0.00084
O29 -0.00169 0.00071 -0.00004
O30 -0.00657 0.00059 0.00252
O31 0.00089 -0.00026 0.00009
O32 0.00002 0.00001 0.00043
P1 -0.00037 0.00069 -0.00131
P2 -0.00021 0.00017 -0.00106
P3 0.00037 0.00053 -0.00043
P4 -0.00051 0.00070 -0.00075
P5 0.00188 -0.00368 0.00082
P6 -0.04514 -0.00304 -0.01052
P7 -0.03020 -0.00166 0.00994
P8 0.01195 -0.00669 -0.00545
Ca1 0.00025 -0.00034 -0.00061
Ca2 0.00037 -0.00016 -0.00116
Ca3 0.00404 -0.00091 0.00192
Ca4 -0.00896 0.00631 -0.00496
Ca5 0.08601 -0.01968 -0.00187
Ca6 -0.00056 0.00058 0.00003
Sc1 0.00018 0.00005 -0.00161
Sc2 -0.00006 0.00006 0.00021
Sc3 -0.00757 -0.00075 0.00320
Sc4 0.00620 0.00244 -0.00203

Ca5 moved by 0.00082 0.01498 0.00000; energy -43813.462617
O1 0.00014 -0.00044 -0.00046
O2 0.00000 -0.00004 -0.00037
O3 -0.00026 -0.00025 0.00028
O4 0.00064 0.00196 -0.00098
O5 -0.00149 -0.01699 0.00937
O6 0.00116 -0.00391 -0.00853
O7 0.00022 0.00046 0.00078
O8 -0.00010 -0.00033 -0.00052
O9 0.00435 -0.00808 0.00433
O10 0.00027 -0.00181 0.00076
O11 -0.00026 -0.00073 0.00012
O12 -0.00033 -0.00042 0.00278
O13 0.00033 -0.00141 -0.00066
O14 -0.00069 0.00110 0.00018
O15 0.00072 0.00184 -0.00123
O16 0.00393 0.01786 -0.00360
O17 0.00067 0.00442 -0.00697
O18 0.00712 -0.01470 -0.00565
O19 -0.01606 0.01112 -0.00086
O20 0.00125 -0.00269 0.01082
O21 -0.00001 0.00081 -0.00009
O22 -0.00423 -0.00440 -0.01058
O23 -0.00080 0.01807 0.01035
O24 -0.00169 -0.02150 0.00049
O25 -0.00054 0.00219 -0.00125
O26 -0.00478 0.01223 0.00052
O27 0.00882 0.01303 0.00098
O28 -0.00013 -0.00250 -0.00286
O29 -0.00463 -0.00574 0.00468
O30 -0.00026 0.00468 0.00541
O31 -0.00493 -0.01289 -0.00116
O32 -0.00037 -0.00140 0.00031
P1 0.00000 -0.00066 0.00051
P2 -0.00042 0.00424 0.00172
P3 0.00051 0.00101 0.00042
P4 -0.00009 -0.00286 -0.00156
P5 -0.00437 0.03512 -0.00015
P6 -0.00265 -0.01386 0.03276
P7 0.00525 0.03168 0.02390
P8 0.01162 0.01143 -0.04172
Ca1 0.00011 -0.00115 -0.00352
Ca2 0.00039 0.00014 -0.00101
Ca3 0.00084 -0.00314 0.00657
Ca4 -0.00340 0.00633 -0.01637
Ca5 0.01519 -0.09635 -0.02198
Ca6 -0.00054 0.00789 -0.00021
Sc1 0.00004 -0.00058 -0.00019
Sc2 -0.00059 0.00862 -0.00058
Sc3 -0.00609 0.03772 0.00061
Sc4 -0.00385 -0.01516 0.01439

Ca5 moved by -0.00082 -0.01498 0.00000; energy -43813.462615
O1 -0.00002 0.00018 0.00131
O2 -0.00050 -0.00004 0.00110
O3 -0.00032 0.00030 0.00079
O4 -0.00044 -0.00156 0.00111
O5 0.00100 0.01694 -0.00969
O6 -0.00075 0.00367 0.00851
O7 -0.00010 -0.00082 0.00021
O8 -0.00031 -0.00041 0.00124
O9 -0.00494 0.00808 -0.00529
O10 0.00010 0.00151 0.00014
O11 0.00020 0.00087 0.00044
O12 0.00043 -0.00098 -0.00392
O13 0.00023 0.00111 0.00062
O14 -0.00007 -0.00142 0.00023
O15 -0.00098 -0.00242 0.00208
O16 -0.00387 -0.01852 0.00247
O17 0.00000 -0.00365 0.00638
O18 -0.00671 0.01475 0.00498
O19 0.01765 -0.01161 -0.00013
O20 -0.00069 0.00294 -0.01013
O21 0.00002 -0.00149 0.00047
O22 0.00384 0.00410 0.00996
O23 0.00107 -0.01732 -0.01041
O24 0.00183 0.02115 -0.00092
O25 0.00114 -0.00294 0.00252
O26 0.00504 -0.01221 -0.00130
O27 -0.00993 -0.01344 -0.00159
O28 0.00009 0.00259 0.00361
O29 0.00504 0.00596 -0.00508
O30 0.00000 -0.00308 -0.00634
O31 0.00460 0.01208 0.00131
O32 0.00028 0.00143 0.00049
P1 0.00003 0.00227 -0.00277
P2 -0.00002 -0.00352 -0.00333
P3 -0.00025 0.00003 -0.00145
P4 0.00005 0.00458 0.00168
P5 0.00480 -0.03489 0.00313
P6 0.00231 0.01370 -0.03126
P7 -0.00496 -0.03109 -0.02391
P8 -0.01252 -0.01139 0.04165
Ca1 0.00006 0.00070 0.00185
Ca2 0.00036 -0.00057 -0.00116
Ca3 -0.00060 0.00309 -0.00471
Ca4 0.00344 -0.00671 0.01762
Ca5 -0.01619 0.09604 0.02480
Ca6 0.00011 -0.00755 -0.00026
Sc1 0.00011 0.00094 -0.00264
Sc2 0.00092 -0.00826 0.00083
Sc3 0.00552 -0.03828 0.00033
Sc4 0.00389 0.01518 -0.01559

Ca5 moved by 0.00010 0.00109 0.01496; energy -43813.462386
O1 0.00022 0.00294 -0.00832
O2 0.00381 -0.00435 -0.01004
O3 0.00080 -0.00163 -0.00743
O4 0.00032 0.00287 -0.00799
O5 0.00006 0.01008 0.00694
O6 0.00298 -0.01399 -0.00777
O7 -0.00133 0.00164 -0.00598
O8 0.00023 0.00010 -0.00584
O9 -0.00036 0.00093 0.00138
O10 0.00021 -0.00018 -0.00423
O11 0.00155 -0.00022 -0.00594
O12 0.00016 -0.00097 -0.00444
O13 -0.00212 -0.00125 -0.00683
O14 0.00054 0.00117 -0.00589
O15 0.00348 0.00091 -0.00799
O16 -0.00225 -0.00039 0.00074
O17 0.00104 -0.01531 0.02455
O18 -0.00653 0.00409 0.01056
O19 -0.00911 0.00212 0.02390
O20 -0.00304 0.00705 -0.00192
O21 0.00010 0.00231 -0.00523
O22 -0.00182 -0.00642 -0.00146
O23 -0.00174 0.01356 -0.00392
O24 -0.00375 -0.01445 0.00890
O25 -0.00410 0.00142 -0.00900
O26 -0.01193 0.00440 0.02922
O27 0.00058 0.00625 0.02138
O28 -0.00043 -0.00604 -0.00791
O29 0.00573 0.00758 0.00773
O30 -0.00848 0.00579 0.01883
O31 0.00097 0.00202 0.00500
O32 -0.00079 -0.00078 -0.00479
P1 -0.00175 0.00120 0.01546
P2 -0.00139 0.00162 0.01310
P3 -0.00024 0.00181 0.01245
P4 0.00046 -0.00244 0.01117
P5 0.00552 -0.01047 -0.00883
P6 -0.00798 0.03457 0.00107
P7 0.01748 0.02682 -0.01191
P8 0.00419 -0.04401 -0.00050
Ca1 0.00018 -0.00230 0.00815
Ca2 0.00027 -0.00065 0.00747
Ca3 -0.00016 0.00203 0.02254
Ca4 0.00391 -0.01577 -0.00846
Ca5 0.00358 -0.03035 -0.12472
Ca6 0.00012 0.00157 0.00328
Sc1 -0.00108 -0.00007 0.01499
Sc2 0.00170 0.00718 0.00692
Sc3 0.00964 0.00827 -0.03016
Sc4 0.00057 0.00971 0.03171

Ca5 moved by -0.00010 -0.00109 -0.01496; energy -43813.462370
O1 -0.00010 -0.00319 0.00914
O2 -0.00431 0.00427 0.01077
O3 -0.00139 0.00166 0.00850
O4 -0.00011 -0.00243 0.00808
O5 -0.00054 -0.00984 -0.00718
O6 -0.00256 0.01358 0.00776
O7 0.00146 -0.00198 0.00697
O8 -0.00065 -0.00086 0.00654
O9 -0.00014 -0.00099 -0.00220
O10 0.00015 -0.00011 0.00510
O11 -0.00162 0.00034 0.00652
O12 -0.00006 -0.00037 0.00337
O13 0.00270 0.00091 0.00679
O14 -0.00131 -0.00146 0.00627
O15 -0.00375 -0.00149 0.00886
O16 0.00264 -0.00030 -0.00113
O17 -0.00078 0.01539 -0.02497
O18 0.00694 -0.00405 -0.01116
O19 0.00987 -0.00212 -0.02472
O20 0.00363 -0.00687 0.00248
O21 -0.00009 -0.00301 0.00562
O22 0.00138 0.00622 0.00073
O23 0.00222 -0.01294 0.00300
O24 0.00392 0.01420 -0.00945
O25 0.00472 -0.00217 0.01030
O26 0.01100 -0.00365 -0.02812
O27 -0.00193 -0.00720 -0.02260
O28 0.00039 0.00617 0.00866
O29 -0.00532 -0.00743 -0.00829
O30 0.00865 -0.00558 -0.01941
O31 -0.00134 -0.00287 -0.00476
O32 0.00070 0.00081 0.00558
P1 0.00177 0.00043 -0.01774
P2 0.00096 -0.00093 -0.01470
P3 0.00051 -0.00073 -0.01348
P4 -0.00049 0.00405 -0.01107
P5 -0.00507 0.01094 0.01152
P6 0.00753 -0.03393 0.00013
P7 -0.01732 -0.02641 0.01247
P8 -0.00526 0.04459 0.00122
Ca1 -0.00002 0.00189 -0.00981
Ca2 0.00048 0.00022 -0.00964
Ca3 0.00041 -0.00201 -0.02039
Ca4 -0.00390 0.01519 0.00939
Ca5 -0.00258 0.03057 0.12543
Ca6 -0.00054 -0.00126 -0.00366
Sc1 0.00124 0.00042 -0.01780
Sc2 -0.00140 -0.00672 -0.00678
Sc3 -0.01015 -0.00900 0.03114
Sc4 -0.00053 -0.00994 -0.03333

Ca6 moved by 0.01500 0.00000 0.00000; energy -43813.462651
O1 -0.00422 0.00293 -0.00055
O2 -0.00026 -0.00034 0.00074
O3 -0.00071 0.00006 0.00087
O4 0.00001 0.00010 0.00002
O5 -0.00042 0.00036 -0.00030
O6 0.00026 -0.00021 0.00005
O7 0.00015 -0.00027 0.00085
O8 -0.00020 -0.00026 0.00038
O9 -0.00027 0.00003 -0.00020
O10 0.01128 0.00930 0.01800
O11 -0.00012 0.00007 0.00032
O12 0.00008 -0.00066 -0.00047
O13 0.00029 -0.00015 -0.00001
O14 -0.00030 -0.00018 0.00018
O15 -0.00046 -0.00006 0.00047
O16 -0.00004 -0.00043 -0.00058
O17 0.00018 -0.00031 0.00015
O18 -0.00008 0.00046 0.00046
O19 0.00134 -0.00134 0.00080
O20 0.01440 -0.01964 0.00040
O21 0.00120 -0.00128 0.00013
O22 0.00660 -0.00339 0.00136
O23 -0.00476 0.00142 -0.00281
O24 0.00851 -0.00077 0.00023
O25 0.00090 0.00020 0.00134
O26 0.00039 -0.00004 -0.00056
O27 0.00082 -0.00083 0.00046
O28 -0.02189 -0.00066 0.00070
O29 0.00194 0.00278 -0.00654
O30 -0.00234 0.00086 -0.00467
O31 -0.00017 -0.00023 0.00005
O32 0.00354 -0.00203 -0.00882
P1 -0.00095 0.00171 -0.00201
P2 0.05177 -0.00576 -0.00479
P3 0.00016 0.00053 -0.00048
P4 -0.00013 0.00095 -0.00010
P5 0.00098 -0.00009 0.00123
P6 -0.00047 0.00035 0.00053
P7 -0.01076 0.00972 -0.00228
P8 0.03331 0.00052 0.01560
Ca1 0.00741 -0.00133 -0.00494
Ca2 -0.00372 -0.00066 0.00015
Ca3 0.00014 -0.00001 0.00102
Ca4 -0.00016 -0.00016 0.00087
Ca5 0.00015 -0.00013 0.00099
Ca6 -0.09042 0.01424 -0.00536
Sc1 0.00057 0.00015 -0.00133
Sc2 0.00007 0.00021 0.00009
Sc3 -0.00920 -0.00284 -0.00213
Sc4 0.00562 -0.00288 0.00047

Ca6 moved by -0.01500 0.00000 0.00000; energy -43813.462663
O1 0.00435 -0.00317 0.00150
O2 -0.00023 0.00026 -0.00001
O3 0.00012 -0.00002 0.00021
O4 0.00019 0.00032 0.00010
O5 -0.00003 0.00000 -0.00011
O6 0.00019 -0.00015 -0.00009
O7 -0.00002 -0.00008 0.00016
O8 -0.00021 -0.00050 0.00034
O9 -0.00025 -0.00008 -0.00067
O10 -0.01181 -0.00996 -0.01839
O11 0.00006 0.00006 0.00026
O12 0.00002 -0.00070 -0.00061
O13 0.00028 -0.00017 -0.00002
O14 -0.00047 -0.00012 0.00022
O15 0.00018 -0.00051 0.00039
O16 0.00002 -0.00026 -0.00061
O17 -0.00009 0.00034 -0.00082
O18 0.00051 -0.00044 -0.00109
O19 -0.00071 0.00148 -0.00149
O20 -0.01250 0.01841 0.00040
O21 -0.00120 0.00059 0.00025
O22 -0.00702 0.00326 -0.00197
O23 0.00504 -0.00093 0.00281
O24 -0.00829 0.00059 -0.00043
O25 -0.00027 -0.00094 -0.00007
O26 0.00002 0.00002 -0.00034
O27 -0.00136 0.00100 -0.00030
O28 0.02223 0.00057 0.00009
O29 -0.00194 -0.00303 0.00653
O30 0.00244 -0.00073 0.00418
O31 -0.00019 -0.00060 0.00018
O32 -0.00329 0.00212 0.00919
P1 0.00096 -0.00009 -0.00025
P2 -0.05227 0.00646 0.00207
P3 0.00010 0.00053 -0.00057
P4 0.00010 0.00070 0.00018
P5 -0.00054 0.00052 0.00151
P6 -0.00001 -0.00008 0.00083
P7 0.01086 -0.00955 0.00219
P8 -0.03403 -0.00083 -0.01465
Ca1 -0.00727 0.00080 0.00318
Ca2 0.00450 0.00023 -0.00231
Ca3 0.00010 -0.00002 0.00091
Ca4 0.00015 -0.00035 0.00022
Ca5 -0.00056 0.00055 0.00028
Ca6 0.08904 -0.01129 0.00665
Sc1 -0.00043 0.00023 -0.00152
Sc2 0.00024 0.00022 0.00006
Sc3 0.00869 0.00236 0.00295
Sc4 -0.00539 0.00300 -0.00155

Ca6 moved by 0.00082 0.01498 0.00000; energy -43813.462475
O1 0.00005 0.00525 0.00379
O2 -0.00026 -0.00330 0.00133
O3 -0.00024 0.00009 -0.00123
O4 0.00009 0.00005 0.00039
O5 -0.00082 0.00187 -0.00130
O6 0.00022 -0.00029 0.00073
O7 0.00031 0.00037 0.00081
O8 -0.00039 -0.00160 0.00053
O9 -0.00033 0.00070 -0.00023
O10 0.00529 0.01864 0.00866
O11 0.00010 -0.00002 -0.00026
O12 0.00003 -0.00019 -0.00059
O13 0.00024 -0.00038 -0.00036
O14 -0.00055 -0.00026 0.00065
O15 -0.00187 -0.00839 0.00467
O16 -0.00025 -0.00200 -0.00072
O17 0.00005 -0.00199 0.00260
O18 -0.00162 0.00366 0.00171
O19 0.00124 -0.00322 -0.01157
O20 -0.01658 0.01862 0.00054
O21 -0.00051 -0.00889 -0.00205
O22 -0.00265 0.02126 0.00035
O23 0.00097 -0.02094 -0.00031
O24 0.00031 0.02089 -0.01079
O25 0.00215 -0.01006 0.00398
O26 0.00054 -0.00105 0.00018
O27 -0.00566 -0.00564 -0.00612
O28 -0.00245 0.00801 0.01494
O29 0.01199 0.01291 0.00203
O30 -0.00291 -0.00415 0.01070
O31 0.00036 0.00151 0.00063
O32 0.00005 0.01537 0.00437
P1 0.00192 0.01642 -0.00601
P2 0.00661 -0.03622 -0.02672
P3 -0.00026 0.00220 0.00085
P4 0.00017 0.00078 -0.00047
P5 0.00133 -0.00320 0.00125
P6 -0.00024 0.00288 -0.00204
P7 0.01480 0.01253 0.04808
P8 -0.00315 0.03108 -0.02474
Ca1 -0.00233 0.00911 0.01237
Ca2 -0.00019 -0.00313 0.00255
Ca3 0.00009 0.00052 0.00064
Ca4 -0.00022 -0.00115 0.00356
Ca5 -0.00063 0.00796 0.00153
Ca6 0.00742 -0.11491 -0.01582
Sc1 -0.00013 0.00144 -0.00409
Sc2 0.00010 -0.00062 0.00022
Sc3 -0.00454 -0.01682 -0.01670
Sc4 -0.00765 0.03431 -0.00251

Ca6 moved by -0.00082 -0.01498 0.00000; energy -43813.462478
O1 0.00010 -0.00533 -0.00305
O2 -0.00028 0.00328 -0.00051
O3 -0.00034 -0.00010 0.00227
O4 0.00011 0.00038 -0.00030
O5 0.00035 -0.00150 0.00087
O6 0.00024 -0.00010 -0.00080
O7 -0.00018 -0.00069 0.00015
O8 -0.00002 0.00084 0.00019
O9 -0.00022 -0.00073 -0.00066
O10 -0.00506 -0.01880 -0.00792
O11 -0.00016 0.00014 0.00080
O12 0.00006 -0.00118 -0.00053
O13 0.00032 0.00006 0.00030
O14 -0.00022 -0.00003 -0.00028
O15 0.00162 0.00778 -0.00374
O16 0.00024 0.00130 -0.00050
O17 0.00004 0.00202 -0.00330
O18 0.00205 -0.00363 -0.00235
O19 -0.00060 0.00330 0.01073
O20 0.01872 -0.01968 0.00038
O21 0.00053 0.00818 0.00254
O22 0.00184 -0.01908 0.00001
O23 -0.00062 0.02133 0.00031
O24 -0.00023 -0.02092 0.01021
O25 -0.00155 0.00931 -0.00262
O26 -0.00013 0.00102 -0.00111
O27 0.00499 0.00576 0.00626
O28 0.00256 -0.00744 -0.01406
O29 -0.01218 -0.01325 -0.00175
O30 0.00298 0.00424 -0.01111
O31 -0.00071 -0.00232 -0.00043
O32 -0.00011 -0.01522 -0.00352
P1 -0.00188 -0.01483 0.00357
P2 -0.00715 0.03633 0.02515
P3 0.00052 -0.00111 -0.00184
P4 -0.00020 0.00087 0.00064
P5 -0.00088 0.00361 0.00154
P6 -0.00024 -0.00259 0.00345
P7 -0.01436 -0.01193 -0.04723
P8 0.00224 -0.03094 0.02542
Ca1 0.00254 -0.00940 -0.01415
Ca2 0.00096 0.00280 -0.00461
Ca3 0.00014 -0.00055 0.00133
Ca4 0.00021 0.00063 -0.00241
Ca5 0.00021 -0.00749 -0.00022
Ca6 -0.00835 0.11381 0.01280
Sc1 0.00032 -0.00117 0.00128
Sc2 0.00022 0.00106 0.00000
Sc3 0.00397 0.01627 0.01759
Sc4 0.00760 -0.03428 0.00118

Ca6 moved by 0.00010 0.00109 0.01496; energy -43813.462110
O1 0.00090 0.01403 -0.01084
O2 -0.00019 0.00120 0.00176
O3 0.00144 -0.00446 -0.00773
O4 -0.00023 0.00167 -0.00610
O5 -0.00025 -0.00064 -0.00470
O6 0.00055 -0.00289 -0.00686
O7 -0.00118 0.00235 -0.00802
O8 0.00035 0.00041 -0.00402
O9 -0.00443 0.00137 -0.00948
O10 0.01920 0.00774 0.03014
O11 0.00207 -0.00010 -0.00826
O12 -0.00008 -0.00454 -0.00902
O13 -0.00306 0.00058 -0.00774
O14 0.00067 -0.00004 -0.00539
O15 -0.00290 -0.00247 0.00893
O16 0.00069 -0.00038 -0.00599
O17 0.00020 0.00508 -0.00861
O18 0.00492 -0.00226 -0.00954
O19 0.00300 -0.00759 -0.00462
O20 0.00759 -0.00171 0.02500
O21 0.00030 -0.01035 0.00150
O22 0.00814 -0.00015 0.02085
O23 0.00294 0.00977 0.00932
O24 0.00279 -0.00783 0.00299
O25 0.00477 -0.00329 0.01118
O26 -0.00039 -0.00002 -0.00554
O27 -0.00669 -0.00811 0.00723
O28 0.00377 0.02329 0.02602
O29 0.00285 0.00012 0.01867
O30 -0.00058 0.00619 0.00221
O31 0.00004 -0.00040 -0.00783
O32 -0.00848 0.00698 0.02778
P1 -0.00102 0.00697 -0.01379
P2 -0.01180 -0.03946 0.00246
P3 -0.00075 0.00208 0.01320
P4 0.00051 0.00228 0.01414
P5 -0.00006 0.00181 0.01706
P6 0.00050 -0.00046 0.01385
P7 0.00197 0.05040 0.00762
P8 -0.01471 -0.01994 -0.01875
Ca1 -0.00036 0.01647 -0.00747
Ca2 0.00224 0.00673 0.01928
Ca3 -0.00058 -0.00066 0.01001
Ca4 -0.00019 0.00110 0.00994
Ca5 -0.00049 0.00083 0.00414
Ca6 -0.00560 -0.02200 -0.16104
Sc1 0.00183 -0.00697 0.01111
Sc2 0.00273 -0.00024 0.01538
Sc3 -0.00412 -0.01732 0.03353
Sc4 -0.00885 -0.00518 -0.03397

Ca6 moved by -0.00010 -0.00109 -0.01496; energy -43813.462107
O1 -0.00075 -0.01431 0.01165
O2 -0.00030 -0.00131 -0.00108
O3 -0.00204 0.00452 0.00879
O4 0.00043 -0.00126 0.00622
O5 -0.00021 0.00098 0.00428
O6 -0.00010 0.00253 0.00682
O7 0.00130 -0.00272 0.00904
O8 -0.00077 -0.00116 0.00473
O9 0.00389 -0.00142 0.00860
O10 -0.02048 -0.00862 -0.03098
O11 -0.00212 0.00023 0.00883
O12 0.00018 0.00318 0.00792
O13 0.00363 -0.00089 0.00770
O14 -0.00143 -0.00027 0.00579
O15 0.00266 0.00193 -0.00813
O16 -0.00071 -0.00032 0.00480
O17 -0.00010 -0.00501 0.00794
O18 -0.00447 0.00229 0.00889
O19 -0.00236 0.00763 0.00391
O20 -0.00705 0.00202 -0.02444
O21 -0.00028 0.00977 -0.00115
O22 -0.00846 0.00019 -0.02123
O23 -0.00260 -0.00932 -0.00922
O24 -0.00232 0.00797 -0.00193
O25 -0.00420 0.00256 -0.00998
O26 0.00080 -0.00001 0.00465
O27 0.00604 0.00818 -0.00693
O28 -0.00379 -0.02323 -0.02556
O29 -0.00288 -0.00049 -0.01833
O30 0.00060 -0.00602 -0.00247
O31 -0.00040 -0.00042 0.00804
O32 0.00977 -0.00718 -0.02965
P1 0.00105 -0.00540 0.01168
P2 0.01148 0.04044 -0.00385
P3 0.00100 -0.00104 -0.01423
P4 -0.00055 -0.00061 -0.01404
P5 0.00049 -0.00137 -0.01427
P6 -0.00097 0.00074 -0.01249
P7 -0.00165 -0.04922 -0.00750
P8 0.01365 0.02005 0.01892
Ca1 0.00055 -0.01698 0.00594
Ca2 -0.00153 -0.00724 -0.02165
Ca3 0.00081 0.00063 -0.00807
Ca4 0.00018 -0.00159 -0.00882
Ca5 0.00006 -0.00037 -0.00292
Ca6 0.00558 0.02253 0.16241
Sc1 -0.00168 0.00737 -0.01393
Sc2 -0.00241 0.00067 -0.01521
Sc3 0.00352 0.01637 -0.03217
Sc4 0.00893 0.00502 0.03271

Sc1 moved by 0.01500 0.00000 0.00000; energy -43813.461885
O1 0.02936 -0.02012 0.02014
O2 0.04034 -0.01972 -0.03167
O3 0.00302 -0.00647 -0.00390
O4 0.00632 -0.00156 -0.00116
O5 0.00003 -0.00023 0.00033
O6 -0.00045 0.00106 0.00049
O7 0.00774 0.00860 -0.00404
O8 0.01652 0.00417 -0.00061
O9 -0.00011 -0.00029 0.00092
O10 -0.00221 0.00843 -0.00557
O11 -0.00429 -0.00429 0.00112
O12 -0.01174 -0.00312 -0.00800
O13 0.00575 -0.00644 0.00575
O14 -0.01195 0.00010 -0.00708
O15 -0.01244 -0.00055 0.00499
O16 -0.00138 -0.00076 0.00040
O17 0.00005 -0.00030 0.00049
O18 -0.00013 0.00018 0.00053
O19 0.00013 0.00000 0.00036
O20 0.00049 0.00164 0.00053
O21 -0.00564 0.01409 0.00365
O22 0.00038 -0.00160 0.00048
O23 0.00024 0.00147 0.00140
O24 0.00009 -0.00090 0.00008
O25 0.00467 0.00333 0.01567
O26 0.00066 0.00058 -0.00023
O27 -0.00088 -0.00087 0.00132
O28 0.00262 -0.00356 -0.00965
O29 0.00068 0.00087 -0.00001
O30 -0.00032 0.00054 0.00049
O31 -0.00014 -0.00056 0.00089
O32 0.00792 0.00456 -0.00268
P1 0.03018 -0.03039 -0.04338
P2 -0.01511 -0.01484 0.02906
P3 -0.00098 0.02463 -0.00221
P4 0.10820 0.01231 0.04655
P5 -0.00017 0.00058 -0.00049
P6 0.00091 -0.00025 0.00061
P7 0.00046 0.00153 -0.00132
P8 -0.00057 -0.00234 -0.00086
Ca1 -0.00206 -0.00637 0.00070
Ca2 0.00776 -0.00065 -0.00366
Ca3 -0.00998 0.00222 -0.00948
Ca4 0.00084 -0.00014 -0.00015
Ca5 -0.00032 0.00020 -0.00054
Ca6 0.00029 -0.00009 0.00156
Sc1 -0.19209 0.02577 0.00566
Sc2 -0.00014 0.00231 -0.00197
Sc3 0.00011 -0.00060 -0.00072
Sc4 -0.00265 0.00786 -0.00482

Sc1 moved by -0.01500 0.00000 0.00000; energy -43813.461864
O1 -0.02916 0.01899 -0.01821
O2 -0.04323 0.02154 0.03547
O3 -0.00364 0.00656 0.00496
O4 -0.00704 0.00190 0.00032
O5 -0.00049 0.00059 -0.00074
O6 0.00090 -0.00144 -0.00054
O7 -0.00948 -0.01064 0.00460
O8 -0.01661 -0.00395 0.00103
O9 -0.00043 0.00026 -0.00179
O10 0.00260 -0.00882 0.00650
O11 0.00431 0.00453 -0.00062
O12 0.01188 0.00177 0.00696
O13 -0.00523 0.00615 -0.00584
O14 0.01217 -0.00094 0.00619
O15 0.01214 -0.00004 -0.00414
O16 0.00135 0.00005 -0.00160
O17 0.00005 0.00034 -0.00116
O18 0.00056 -0.00015 -0.00115
O19 0.00051 0.00009 -0.00111
O20 0.00009 -0.00142 0.00011
O21 0.00566 -0.01476 -0.00327
O22 -0.00073 0.00134 -0.00108
O23 0.00007 -0.00097 -0.00136
O24 0.00003 0.00065 -0.00053
O25 -0.00405 -0.00408 -0.01440
O26 -0.00025 -0.00061 -0.00067
O27 0.00025 0.00101 -0.00108
O28 -0.00268 0.00369 0.01048
O29 -0.00026 -0.00066 -0.00045
O30 0.00043 -0.00042 -0.00086
O31 -0.00022 -0.00026 -0.00067
O32 -0.00807 -0.00455 0.00346
P1 -0.03021 0.03217 0.04138
P2 0.01480 0.01571 -0.03084
P3 0.00135 -0.02374 0.00125
P4 -0.10811 -0.01140 -0.04787
P5 0.00062 -0.00016 0.00323
P6 -0.00138 0.00055 0.00075
P7 -0.00013 -0.00108 0.00141
P8 -0.00042 0.00239 0.00140
Ca1 0.00222 0.00595 -0.00237
Ca2 -0.00706 0.00010 0.00158
Ca3 0.01012 -0.00221 0.01155
Ca4 -0.00085 -0.00036 0.00123
Ca5 -0.00011 0.00025 0.00178
Ca6 -0.00072 0.00041 -0.00200
Sc1 0.19597 -0.02447 -0.00867
Sc2 0.00045 -0.00193 0.00220
Sc3 -0.00065 -0.00002 0.00163
Sc4 0.00267 -0.00795 0.00353

Sc1 moved by 0.00082 0.01498 0.00000; energy -43813.461597
O1 -0.02784 0.04473 -0.02482
O2 -0.02426 0.02910 0.01827
O3 0.00421 -0.02634 -0.00840
O4 0.01883 0.04390 -0.00496
O5 0.00012 -0.00056 -0.00085
O6 -0.00035 0.00117 0.00370
O7 0.00737 0.03390 -0.01641
O8 0.01177 0.01303 0.00390
O9 0.00046 -0.00354 0.00040
O10 0.00271 -0.01415 0.00899
O11 -0.01118 -0.02140 0.00504
O12 0.00080 -0.00789 -0.02007
O13 0.01134 -0.01830 0.01449
O14 -0.00617 0.02480 -0.00937
O15 0.00579 0.00030 -0.01228
O16 -0.00022 0.00288 -0.00026
O17 0.00038 -0.00007 0.00125
O18 0.00020 -0.00042 -0.00020
O19 0.00034 0.00073 -0.00060
O20 0.00085 -0.00341 0.00131
O21 0.00171 -0.01426 -0.00431
O22 -0.00064 0.00259 -0.00007
O23 0.00046 -0.00140 -0.00140
O24 -0.00010 0.00039 0.00074
O25 -0.00529 -0.00206 -0.01227
O26 0.00091 0.00098 0.00138
O27 0.00058 0.00163 -0.00061
O28 -0.00241 0.00836 0.01880
O29 -0.00027 -0.00131 0.00101
O30 0.00009 -0.00072 0.00031
O31 -0.00073 -0.00206 0.00090
O32 -0.00616 -0.01184 0.01067
P1 -0.01393 0.02625 0.03838
P2 0.00827 0.03071 -0.06099
P3 0.00099 0.08723 -0.01247
P4 0.00697 -0.03396 0.07624
P5 0.00040 0.00239 0.00142
P6 -0.00119 -0.00377 -0.00306
P7 -0.00038 -0.00140 -0.00044
P8 -0.00062 0.00395 -0.00064
Ca1 0.00109 0.01658 0.00745
Ca2 0.00114 0.03408 -0.00318
Ca3 0.00269 -0.01328 -0.02172
Ca4 0.00019 -0.00091 0.00424
Ca5 -0.00009 -0.00055 0.00038
Ca6 -0.00023 0.00146 -0.00738
Sc1 0.01434 -0.23247 0.00993
Sc2 -0.00242 0.01869 -0.00786
Sc3 -0.00028 0.00106 -0.00107
Sc4 -0.00026 -0.01483 0.00645

Sc1 moved by -0.00082 -0.01498 0.00000; energy -43813.461593
O1 0.02981 -0.04682 0.02858
O2 0.02279 -0.02904 -0.01659
O3 -0.00480 0.02628 0.00942
O4 -0.01869 -0.04339 0.00495
O5 -0.00058 0.00089 0.00043
O6 0.00080 -0.00148 -0.00371
O7 -0.00970 -0.03713 0.01703
O8 -0.01027 -0.00984 -0.00436
O9 -0.00099 0.00347 -0.00123
O10 -0.00236 0.01372 -0.00812
O11 0.01108 0.02150 -0.00439
O12 -0.00062 0.00627 0.01890
O13 -0.01068 0.01785 -0.01432
O14 0.00547 -0.02518 0.00972
O15 -0.00618 -0.00077 0.01320
O16 0.00019 -0.00354 -0.00098
O17 -0.00028 0.00013 -0.00194
O18 0.00023 0.00044 -0.00042
O19 0.00031 -0.00065 -0.00017
O20 -0.00028 0.00365 -0.00071
O21 -0.00174 0.01375 0.00462
O22 0.00028 -0.00286 -0.00054
O23 -0.00015 0.00192 0.00143
O24 0.00023 -0.00065 -0.00120
O25 0.00592 0.00139 0.01364
O26 -0.00050 -0.00098 -0.00229
O27 -0.00122 -0.00150 0.00084
O28 0.00235 -0.00828 -0.01806
O29 0.00069 0.00153 -0.00149
O30 0.00002 0.00085 -0.00070
O31 0.00037 0.00122 -0.00067
O32 0.00605 0.01183 -0.00998
P1 0.01407 -0.02513 -0.04075
P2 -0.00849 -0.02989 0.05978
P3 -0.00046 -0.08518 0.01101
P4 -0.00722 0.03649 -0.07637
P5 0.00004 -0.00193 0.00131
P6 0.00072 0.00396 0.00443
P7 0.00071 0.00188 0.00056
P8 -0.00035 -0.00394 0.00121
Ca1 -0.00092 -0.01703 -0.00894
Ca2 -0.00043 -0.03452 0.00110
Ca3 -0.00249 0.01292 0.02359
Ca4 -0.00020 0.00044 -0.00309
Ca5 -0.00034 0.00099 0.00089
Ca6 -0.00020 -0.00113 0.00698
Sc1 -0.01469 0.23246 -0.01470
Sc2 0.00269 -0.01811 0.00787
Sc3 -0.00026 -0.00168 0.00199
Sc4 0.00029 0.01480 -0.00777

Sc1 moved by 0.00010 0.00109 0.01496; energy -43813.460967
O1 0.03060 -0.03341 0.06227
O2 -0.04947 0.02651 0.06595
O3 -0.00461 0.00785 0.02244
O4 0.00956 -0.00730 0.02582
O5 0.00021 -0.00080 -0.00724
O6 0.00185 0.00216 -0.00756
O7 0.01343 -0.01331 0.04894
O8 -0.00121 0.00592 0.02870
O9 -0.00402 -0.00093 -0.00933
O10 -0.00328 0.00925 -0.00506
O11 -0.00181 0.00176 0.01040
O12 0.00335 -0.02683 -0.01169
O13 0.00300 0.00368 0.00755
O14 -0.00857 -0.00364 0.02947
O15 0.00417 -0.00784 -0.01561
O16 0.00176 0.00184 -0.01282
O17 -0.00105 0.00598 -0.01335
O18 0.00530 -0.00338 -0.01017
O19 0.00342 -0.00194 -0.01413
O20 -0.00203 0.00088 -0.00920
O21 0.00364 -0.02218 0.00302
O22 -0.00563 0.00176 -0.01346
O23 0.00003 -0.00579 -0.01051
O24 0.00065 0.00448 -0.00995
O25 -0.00607 -0.00597 -0.01615
O26 -0.00103 0.00178 -0.01146
O27 0.00316 0.00108 -0.01220
O28 0.00091 0.00171 -0.01220
O29 -0.00285 -0.00118 -0.00996
O30 0.00465 -0.00119 -0.01120
O31 -0.00038 -0.00181 -0.00756
O32 0.00850 0.01048 -0.00071
P1 -0.01842 0.04864 0.04265
P2 -0.00711 -0.03720 0.04100
P3 0.00384 -0.01869 -0.02412
P4 0.00920 0.07436 -0.00231
P5 -0.00029 0.00315 0.01836
P6 0.00099 -0.00762 0.02169
P7 -0.00158 -0.00216 0.02341
P8 -0.00014 0.00504 0.01920
Ca1 0.00049 0.00855 -0.00442
Ca2 0.00484 0.00089 -0.03216
Ca3 -0.00989 -0.02802 0.03916
Ca4 0.00024 0.00208 0.01709
Ca5 -0.00001 0.00138 0.01691
Ca6 -0.00013 -0.00245 0.01197
Sc1 0.00946 -0.00431 -0.31447
Sc2 0.00313 0.00936 0.00153
Sc3 -0.00438 -0.00186 0.02110
Sc4 0.00357 -0.00075 0.03033

Sc1 moved by -0.00010 -0.00109 -0.01496; energy -43813.461013
O1 -0.02861 0.03005 -0.05900
O2 0.04480 -0.02395 -0.06179
O3 0.00400 -0.00773 -0.02131
O4 -0.01125 0.00808 -0.02873
O5 -0.00068 0.00119 0.00682
O6 -0.00142 -0.00260 0.00747
O7 -0.01352 0.01306 -0.04808
O8 0.00077 -0.00660 -0.02803
O9 0.00346 0.00093 0.00843
O10 0.00365 -0.00962 0.00608
O11 0.00184 -0.00150 -0.00995
O12 -0.00321 0.02553 0.01046
O13 -0.00250 -0.00396 -0.00774
O14 0.00939 0.00270 -0.03081
O15 -0.00463 0.00717 0.01650
O16 -0.00180 -0.00256 0.01164
O17 0.00115 -0.00595 0.01267
O18 -0.00487 0.00341 0.00953
O19 -0.00278 0.00203 0.01337
O20 0.00261 -0.00066 0.00984
O21 -0.00362 0.02146 -0.00256
O22 0.00527 -0.00201 0.01283
O23 0.00029 0.00627 0.01053
O24 -0.00052 -0.00471 0.00949
O25 0.00668 0.00517 0.01745
O26 0.00146 -0.00182 0.01058
O27 -0.00379 -0.00093 0.01241
O28 -0.00097 -0.00151 0.01299
O29 0.00328 0.00139 0.00950
O30 -0.00453 0.00131 0.01083
O31 0.00002 0.00100 0.00774
O32 -0.00860 -0.01041 0.00155
P1 0.01825 -0.04668 -0.04498
P2 0.00686 0.03749 -0.04265
P3 -0.00350 0.01943 0.02329
P4 -0.00966 -0.07348 0.00280
P5 0.00074 -0.00276 -0.01557
P6 -0.00149 0.00797 -0.02030
P7 0.00191 0.00260 -0.02329
P8 -0.00085 -0.00497 -0.01866
Ca1 -0.00032 -0.00891 0.00268
Ca2 -0.00409 -0.00126 0.02990
Ca3 0.01035 0.02849 -0.03775
Ca4 -0.00025 -0.00261 -0.01598
Ca5 -0.00042 -0.00093 -0.01566
Ca6 -0.00031 0.00274 -0.01243
Sc1 -0.00614 0.00566 0.31070
Sc2 -0.00279 -0.00896 -0.00118
Sc3 0.00383 0.00125 -0.02017
Sc4 -0.00352 0.00070 -0.03150

Sc2 moved by 0.01500 0.00000 0.00000; energy -43813.461964
O1 -0.00011 0.00102 -0.00182
O2 0.00080 -0.00109 -0.00232
O3 -0.01133 -0.00263 -0.01090
O4 -0.00037 -0.00203 0.00042
O5 -0.01144 0.00556 -0.00810
O6 0.01714 0.02351 0.01242
O7 0.00035 -0.00188 -0.00240
O8 -0.01257 0.00612 -0.00804
O9 0.02847 -0.01683 0.01133
O10 -0.00019 -0.00025 -0.00106
O11 0.00594 0.00077 -0.03367
O12 0.01102 -0.00017 0.00201
O13 0.02799 -0.01924 0.01106
O14 0.00359 -0.00100 -0.00099
O15 0.00051 0.00003 -0.00153
O16 -0.00204 -0.00425 0.00005
O17 0.00094 -0.00143 -0.00456
O18 -0.00049 -0.00325 -0.01622
O19 0.00068 -0.00011 -0.00246
O20 -0.00017 0.00024 -0.00188
O21 0.00025 -0.00046 -0.00046
O22 -0.00092 -0.00005 -0.00237
O23 -0.00002 -0.00048 -0.00166
O24 0.00048 0.00011 -0.00109
O25 -0.00050 -0.00011 -0.00143
O26 0.00655 -0.00153 -0.00086
O27 0.00016 0.00028 -0.00198
O28 -0.00002 -0.00078 -0.00161
O29 -0.00014 -0.00043 -0.00228
O30 0.00067 -0.00018 -0.00169
O31 -0.01398 -0.00872 0.00898
O32 0.00044 -0.00016 -0.00103
P1 -0.00045 0.00178 0.00285
P2 -0.00043 0.00042 0.00307
P3 0.09013 0.00906 0.03470
P4 -0.00508 0.00982 0.00780
P5 0.06653 0.00378 0.04079
P6 -0.00679 0.01280 0.01186
P7 -0.00010 0.00039 0.00412
P8 0.00046 0.00071 0.00394
Ca1 0.00005 -0.00027 0.00247
Ca2 -0.00434 -0.00162 -0.00121
Ca3 0.00962 -0.00673 -0.00941
Ca4 -0.01033 -0.00288 -0.00149
Ca5 0.00001 -0.00053 0.00226
Ca6 -0.00030 0.00010 0.00237
Sc1 -0.00024 -0.00240 0.00172
Sc2 -0.18235 0.00518 -0.04555
Sc3 -0.00855 -0.00002 0.00211
Sc4 0.00046 -0.00019 0.00374

Sc2 moved by -0.01500 0.00000 0.00000; energy -43813.461959
O1 0.00023 -0.00128 0.00268
O2 -0.00130 0.00103 0.00306
O3 0.01052 0.00264 0.01179
O4 0.00061 0.00253 -0.00025
O5 0.01104 -0.00523 0.00769
O6 -0.01640 -0.02436 -0.01267
O7 -0.00018 0.00156 0.00349
O8 0.01198 -0.00681 0.00869
O9 -0.03346 0.01901 -0.01476
O10 0.00056 -0.00005 0.00195
O11 -0.00686 -0.00117 0.03639
O12 -0.01101 -0.00129 -0.00308
O13 -0.02329 0.01665 -0.00893
O14 -0.00446 0.00075 0.00144
O15 -0.00078 -0.00061 0.00239
O16 0.00197 0.00343 -0.00133
O17 -0.00085 0.00149 0.00373
O18 0.00094 0.00331 0.01580
O19 -0.00003 0.00018 0.00168
O20 0.00075 -0.00001 0.00250
O21 -0.00024 -0.00022 0.00085
O22 0.00056 -0.00022 0.00175
O23 0.00033 0.00098 0.00168
O24 -0.00036 -0.00037 0.00064
O25 0.00111 -0.00064 0.00271
O26 -0.00604 0.00148 -0.00009
O27 -0.00079 -0.00015 0.00220
O28 -0.00002 0.00089 0.00237
O29 0.00057 0.00066 0.00181
O30 -0.00056 0.00032 0.00130
O31 0.01396 0.00791 -0.00894
O32 -0.00052 0.00018 0.00183
P1 0.00049 -0.00018 -0.00512
P2 0.00000 0.00030 -0.00469
P3 -0.08848 -0.00831 -0.03443
P4 0.00510 -0.00844 -0.00795
P5 -0.06666 -0.00298 -0.03896
P6 0.00624 -0.01225 -0.01010
P7 0.00042 0.00009 -0.00400
P8 -0.00145 -0.00068 -0.00337
Ca1 0.00011 -0.00016 -0.00411
Ca2 0.00506 0.00120 -0.00104
Ca3 -0.00929 0.00647 0.01128
Ca4 0.01039 0.00233 0.00279
Ca5 -0.00043 0.00100 -0.00096
Ca6 -0.00013 0.00022 -0.00280
Sc1 0.00036 0.00269 -0.00459
Sc2 0.18266 -0.00332 0.04381
Sc3 0.00803 -0.00072 -0.00116
Sc4 -0.00042 0.00013 -0.00500

Sc2 moved by 0.00082 0.01498 0.00000; energy -43813.461297
O1 0.00013 0.00170 -0.00372
O2 0.00153 -0.00470 -0.00267
O3 -0.00200 0.00392 0.01441
O4 -0.00983 -0.02889 -0.00203
O5 0.00050 -0.00661 0.00892
O6 0.02477 0.05901 0.00884
O7 -0.00576 -0.00960 -0.01894
O8 -0.00052 -0.01504 0.00971
O9 -0.01404 0.02248 -0.00049
O10 0.00006 0.00172 0.00029
O11 0.01809 0.02499 -0.01335
O12 0.01371 0.02811 -0.01119
O13 -0.01923 0.02367 -0.00117
O14 0.01421 -0.02111 -0.01125
O15 0.00003 -0.00152 0.00065
O16 -0.00478 -0.03201 -0.00709
O17 -0.00091 0.00137 -0.02509
O18 -0.00655 0.00687 0.01483
O19 0.00084 -0.00433 0.00285
O20 0.00024 0.00082 -0.00001
O21 0.00024 -0.00200 0.00188
O22 0.00011 -0.00062 0.00054
O23 -0.00003 0.00007 -0.00115
O24 0.00041 0.00016 0.00145
O25 0.00048 -0.00142 0.00063
O26 0.01082 -0.01567 -0.01429
O27 -0.00132 -0.00147 0.00045
O28 0.00010 0.00000 -0.00049
O29 0.00129 0.00222 0.00025
O30 -0.00002 0.00278 -0.00178
O31 0.00550 0.01706 0.01241
O32 0.00035 0.00214 -0.00004
P1 -0.00117 0.00524 -0.00073
P2 -0.00074 -0.00318 0.00298
P3 -0.00654 0.00828 -0.04132
P4 -0.00281 0.08013 0.05884
P5 -0.00839 0.00021 -0.03782
P6 -0.00477 0.06537 0.06845
P7 0.00091 0.00217 -0.00265
P8 -0.00148 -0.00157 0.00227
Ca1 0.00011 -0.00040 -0.00386
Ca2 -0.00175 -0.01147 0.00224
Ca3 0.00540 0.03324 -0.01153
Ca4 -0.00326 0.03101 -0.03350
Ca5 -0.00004 0.00859 0.00701
Ca6 -0.00022 -0.00069 -0.00047
Sc1 0.00220 0.01844 0.00670
Sc2 -0.00495 -0.27148 0.02103
Sc3 -0.00104 -0.01988 -0.00019
Sc4 0.00010 0.00190 -0.00084

Sc2 moved by -0.00082 -0.01498 0.00000; energy -43813.461288
O1 -0.00001 -0.00190 0.00449
O2 -0.00200 0.00454 0.00334
O3 0.00128 -0.00387 -0.01308
O4 0.01000 0.02934 0.00204
O5 -0.00100 0.00719 -0.00934
O6 -0.02702 -0.06657 -0.01232
O7 0.00580 0.00920 0.01959
O8 0.00006 0.01382 -0.00891
O9 0.01318 -0.02244 -0.00064
O10 0.00030 -0.00198 0.00061
O11 -0.01820 -0.02458 0.01411
O12 -0.01237 -0.02326 0.01072
O13 0.02040 -0.02425 0.00142
O14 -0.01482 0.02062 0.01144
O15 -0.00029 0.00091 0.00023
O16 0.00477 0.03117 0.00592
O17 0.00102 -0.00137 0.02461
O18 0.00705 -0.00684 -0.01558
O19 -0.00021 0.00445 -0.00354
O20 0.00034 -0.00059 0.00066
O21 -0.00022 0.00125 -0.00145
O22 -0.00046 0.00037 -0.00113
O23 0.00034 0.00042 0.00120
O24 -0.00029 -0.00038 -0.00193
O25 0.00013 0.00064 0.00066
O26 -0.01049 0.01573 0.01351
O27 0.00068 0.00162 -0.00020
O28 -0.00013 0.00013 0.00125
O29 -0.00088 -0.00203 -0.00072
O30 0.00014 -0.00269 0.00142
O31 -0.00591 -0.01777 -0.01228
O32 -0.00042 -0.00206 0.00084
P1 0.00117 -0.00351 -0.00154
P2 0.00029 0.00380 -0.00455
P3 0.00711 -0.00656 0.03984
P4 0.00277 -0.07734 -0.05791
P5 0.00882 -0.00018 0.04078
P6 0.00418 -0.06575 -0.06781
P7 -0.00057 -0.00178 0.00271
P8 0.00050 0.00165 -0.00175
Ca1 0.00005 -0.00001 0.00211
Ca2 0.00245 0.01080 -0.00455
Ca3 -0.00518 -0.03322 0.01362
Ca4 0.00318 -0.03141 0.03407
Ca5 -0.00039 -0.00819 -0.00585
Ca6 -0.00020 0.00100 0.00003
Sc1 -0.00199 -0.01785 -0.00929
Sc2 0.00657 0.27222 -0.01761
Sc3 0.00051 0.01942 0.00119
Sc4 -0.00006 -0.00195 -0.00047

Sc2 moved by 0.00010 0.00109 0.01496; energy -43813.461399
O1 0.00076 0.00061 -0.00767
O2 0.00217 -0.00086 -0.00771
O3 0.00851 0.00169 -0.01997
O4 -0.00106 -0.00370 0.00972
O5 0.00109 0.01826 -0.00377
O6 0.01153 0.03337 0.03763
O7 0.00005 -0.00959 0.00560
O8 0.00807 0.02707 -0.00400
O9 0.03044 -0.00841 0.03256
O10 -0.00002 -0.00200 -0.00899
O11 -0.02728 -0.00941 0.08002
O12 0.00211 0.00464 0.02842
O13 0.04127 -0.00541 0.04123
O14 -0.00009 -0.00204 0.00713
O15 0.00378 0.00314 -0.00897
O16 -0.00443 -0.00520 0.00482
O17 -0.00031 -0.00644 -0.00427
O18 0.01009 0.00024 -0.01422
O19 0.00193 0.00058 -0.00873
O20 -0.00241 0.00105 -0.01249
O21 -0.00014 0.00612 -0.01003
O22 -0.00503 0.00188 -0.01136
O23 0.00003 -0.00471 -0.00899
O24 0.00038 0.00664 -0.01180
O25 -0.00477 0.00285 -0.01018
O26 0.00568 -0.00635 0.00196
O27 0.00264 0.00205 -0.00941
O28 -0.00028 -0.00560 -0.01040
O29 -0.00436 -0.00207 -0.01217
O30 0.00544 -0.00335 -0.01186
O31 0.01308 0.00876 -0.00858
O32 -0.00223 -0.00327 -0.00937
P1 -0.00065 -0.00543 0.01757
P2 -0.00049 0.00464 0.01664
P3 -0.04345 -0.04243 0.03275
P4 -0.00002 0.01785 -0.01169
P5 -0.01656 -0.03217 0.02443
P6 -0.00040 0.03327 0.01354
P7 0.00012 -0.00701 0.01898
P8 0.00182 0.00418 0.02123
Ca1 -0.00020 -0.00126 0.01596
Ca2 0.00236 0.01224 0.02959
Ca3 0.00485 -0.00270 -0.03324
Ca4 0.00027 -0.02832 -0.00094
Ca5 -0.00031 0.00013 0.00803
Ca6 -0.00020 0.00021 0.01506
Sc1 -0.00184 -0.00625 0.00103
Sc2 -0.04276 0.00367 -0.25912
Sc3 -0.00205 0.00906 0.03446
Sc4 0.00287 -0.00022 0.02152

Sc2 moved by -0.00010 -0.00109 -0.01496; energy -43813.461421
O1 -0.00063 -0.00091 0.00855
O2 -0.00270 0.00082 0.00848
O3 -0.00912 -0.00154 0.02112
O4 0.00130 0.00420 -0.00949
O5 -0.00161 -0.01798 0.00327
O6 -0.01167 -0.03510 -0.03749
O7 0.00008 0.00911 -0.00444
O8 -0.00838 -0.02778 0.00480
O9 -0.03228 0.00903 -0.03366
O10 0.00040 0.00168 0.00986
O11 0.02344 0.00797 -0.07330
O12 -0.00209 -0.00599 -0.02943
O13 -0.03952 0.00453 -0.04111
O14 -0.00078 0.00180 -0.00659
O15 -0.00405 -0.00370 0.00984
O16 0.00440 0.00444 -0.00614
O17 0.00040 0.00656 0.00351
O18 -0.00958 -0.00030 0.01350
O19 -0.00128 -0.00051 0.00793
O20 0.00298 -0.00082 0.01310
O21 0.00014 -0.00676 0.01038
O22 0.00467 -0.00215 0.01072
O23 0.00028 0.00522 0.00901
O24 -0.00025 -0.00691 0.01134
O25 0.00538 -0.00359 0.01146
O26 -0.00525 0.00634 -0.00296
O27 -0.00326 -0.00191 0.00961
O28 0.00024 0.00570 0.01116
O29 0.00479 0.00229 0.01170
O30 -0.00533 0.00349 0.01148
O31 -0.01303 -0.00948 0.00734
O32 0.00211 0.00328 0.01015
P1 0.00069 0.00697 -0.01986
P2 0.00006 -0.00389 -0.01828
P3 0.04297 0.04300 -0.03384
P4 0.00000 -0.01634 0.01126
P5 0.01725 0.03288 -0.02142
P6 -0.00010 -0.03322 -0.01186
P7 0.00018 0.00751 -0.01884
P8 -0.00280 -0.00415 -0.02067
Ca1 0.00036 0.00082 -0.01761
Ca2 -0.00162 -0.01254 -0.03143
Ca3 -0.00462 0.00274 0.03519
Ca4 -0.00031 0.02807 0.00224
Ca5 -0.00011 0.00030 -0.00672
Ca6 -0.00022 0.00012 -0.01549
Sc1 0.00202 0.00660 -0.00401
Sc2 0.04774 -0.00041 0.25406
Sc3 0.00150 -0.00972 -0.03372
Sc4 -0.00282 0.00017 -0.02278

Sc3 moved by 0.01500 0.00000 0.00000; energy -43813.461815
O1 -0.00008 -0.00077 0.00269
O2 -0.00129 0.00103 0.00307
O3 -0.00065 0.00035 0.00288
O4 0.00027 0.00001 0.00156
O5 -0.01331 0.00901 0.00458
O6 0.00232 0.00018 0.00574
O7 0.00043 -0.00036 0.00223
O8 -0.00042 -0.00089 0.00187
O9 -0.00267 0.00109 0.01652
O10 -0.00025 0.00011 0.00138
O11 -0.00049 -0.00018 0.00243
O12 0.00068 -0.00012 0.00071
O13 0.00100 -0.00055 0.00174
O14 -0.00064 -0.00003 0.00169
O15 -0.00098 -0.00074 0.00263
O16 -0.00121 -0.00441 0.00209
O17 0.01796 0.02175 -0.01255
O18 0.03870 -0.02731 -0.01335
O19 0.00549 -0.00670 -0.00876
O20 -0.00893 -0.00253 0.01218
O21 0.00005 -0.00114 0.00157
O22 0.00505 -0.00560 0.00523
O23 -0.01301 -0.00069 0.00745
O24 0.01670 0.00963 -0.01083
O25 0.00148 -0.00082 0.00310
O26 0.00795 0.00001 -0.00017
O27 -0.00310 -0.00475 0.00041
O28 -0.00032 0.00151 0.00266
O29 0.01032 -0.00292 0.03156
O30 0.02104 -0.02523 0.00009
O31 -0.01301 -0.00942 -0.00685
O32 0.00015 -0.00006 0.00202
P1 0.00045 0.00098 -0.00550
P2 0.00073 -0.00018 -0.00459
P3 0.00084 0.00087 -0.00460
P4 -0.00017 0.00024 -0.00329
P5 0.07515 -0.00832 -0.03764
P6 -0.01347 0.00935 -0.01609
P7 -0.00780 0.02943 0.00019
P8 0.09192 0.02175 -0.03547
Ca1 0.00071 0.00007 -0.00355
Ca2 0.00028 -0.00020 -0.00354
Ca3 0.00117 0.00009 -0.00092
Ca4 -0.00708 -0.00289 0.00177
Ca5 0.00718 -0.00606 0.01098
Ca6 -0.00917 -0.00361 -0.00363
Sc1 0.00045 0.00015 -0.00552
Sc2 -0.00812 -0.00015 -0.00160
Sc3 -0.20135 0.00948 0.05069
Sc4 -0.00097 -0.00046 -0.00528

Sc3 moved by -0.01500 0.00000 0.00000; energy -43813.461812
O1 0.00020 0.00052 -0.00186
O2 0.00079 -0.00111 -0.00234
O3 0.00007 -0.00031 -0.00181
O4 -0.00007 0.00040 -0.00145
O5 0.01293 -0.00865 -0.00501
O6 -0.00186 -0.00052 -0.00569
O7 -0.00031 0.00001 -0.00124
O8 0.00001 0.00015 -0.00116
O9 0.00219 -0.00114 -0.01761
O10 0.00060 -0.00042 -0.00051
O11 0.00043 0.00031 -0.00188
O12 -0.00058 -0.00126 -0.00183
O13 -0.00044 0.00024 -0.00178
O14 -0.00013 -0.00028 -0.00130
O15 0.00072 0.00017 -0.00177
O16 0.00117 0.00362 -0.00321
O17 -0.01776 -0.02242 0.01231
O18 -0.04313 0.03053 0.01508
O19 -0.00490 0.00684 0.00805
O20 0.00937 0.00270 -0.01134
O21 -0.00004 0.00046 -0.00118
O22 -0.00548 0.00543 -0.00593
O23 0.01322 0.00120 -0.00739
O24 -0.01665 -0.00947 0.01011
O25 -0.00088 0.00008 -0.00183
O26 -0.00745 -0.00003 -0.00073
O27 0.00253 0.00496 -0.00020
O28 0.00028 -0.00140 -0.00192
O29 -0.01135 0.00264 -0.03450
O30 -0.01740 0.02274 -0.00170
O31 0.01305 0.00871 0.00729
O32 -0.00023 0.00008 -0.00123
P1 -0.00043 0.00062 0.00324
P2 -0.00117 0.00090 0.00300
P3 -0.00058 0.00017 0.00358
P4 0.00013 0.00145 0.00342
P5 -0.07541 0.00933 0.04130
P6 0.01289 -0.00886 0.01709
P7 0.00807 -0.02928 -0.00002
P8 -0.09202 -0.02199 0.03483
Ca1 -0.00054 -0.00050 0.00186
Ca2 0.00047 -0.00022 0.00138
Ca3 -0.00093 -0.00011 0.00285
Ca4 0.00712 0.00241 -0.00070
Ca5 -0.00752 0.00636 -0.00966
Ca6 0.00872 0.00394 0.00336
Sc1 -0.00030 0.00021 0.00270
Sc2 0.00847 0.00050 0.00179
Sc3 0.20308 -0.01006 -0.04850
Sc4 0.00103 0.00035 0.00403

Sc3 moved by 0.00082 0.01498 0.00000; energy -43813.461207
O1 -0.00012 -0.00015 0.00197
O2 -0.00037 -0.00042 0.00057
O3 -0.00017 0.00053 0.00007
O4 -0.00083 -0.00308 0.00224
O5 0.00149 -0.01437 -0.00763
O6 0.00132 0.01296 0.02378
O7 -0.00014 -0.00166 0.00007
O8 -0.00041 0.00087 0.00143
O9 -0.00841 0.00144 -0.02022
O10 0.00098 0.00249 0.00059
O11 0.00115 0.00241 -0.00125
O12 0.00004 -0.00445 -0.00583
O13 -0.00069 0.00324 -0.00086
O14 0.00041 -0.00270 0.00067
O15 -0.00055 -0.00273 0.00157
O16 -0.00426 -0.02348 0.01166
O17 0.02651 0.04902 -0.00389
O18 -0.02674 0.02998 0.00340
O19 0.00876 -0.02875 -0.00857
O20 -0.00347 0.00643 -0.01601
O21 -0.00007 -0.00118 -0.00010
O22 0.01146 -0.01696 0.01615
O23 0.00150 -0.01620 -0.01343
O24 0.02840 0.04508 -0.02168
O25 0.00084 -0.00345 0.00140
O26 0.01091 -0.01034 0.01608
O27 -0.01164 -0.02313 0.00454
O28 -0.00053 0.00133 0.00468
O29 0.01703 0.02631 0.00239
O30 -0.02160 0.03033 -0.00377
O31 0.00486 0.01251 -0.01394
O32 -0.00017 0.00189 0.00105
P1 0.00062 0.00266 -0.00155
P2 0.00041 -0.00423 -0.00454
P3 -0.00038 -0.00191 -0.00009
P4 -0.00022 0.00858 0.00254
P5 -0.00891 0.02012 0.04687
P6 -0.00756 0.03641 -0.08057
P7 -0.00451 0.09231 -0.02020
P8 -0.00896 0.00446 0.05279
Ca1 -0.00015 0.00034 0.00355
Ca2 0.00037 -0.00070 -0.00084
Ca3 0.00076 0.00158 -0.00867
Ca4 -0.00161 0.02739 0.01946
Ca5 0.00065 0.03782 0.00704
Ca6 -0.00331 -0.01657 -0.01601
Sc1 -0.00019 0.00156 -0.00327
Sc2 0.00006 -0.01942 0.01079
Sc3 -0.00166 -0.28326 0.02199
Sc4 -0.00093 0.01911 -0.00638

Sc3 moved by -0.00082 -0.01498 0.00000; energy -43813.461221
O1 0.00024 -0.00008 -0.00116
O2 -0.00012 0.00033 0.00015
O3 -0.00042 -0.00049 0.00097
O4 0.00103 0.00353 -0.00216
O5 -0.00200 0.01496 0.00717
O6 -0.00087 -0.01344 -0.02404
O7 0.00026 0.00133 0.00091
O8 0.00000 -0.00164 -0.00074
O9 0.00793 -0.00144 0.01945
O10 -0.00062 -0.00276 0.00025
O11 -0.00122 -0.00230 0.00181
O12 0.00006 0.00312 0.00472
O13 0.00127 -0.00358 0.00081
O14 -0.00118 0.00241 -0.00029
O15 0.00029 0.00214 -0.00069
O16 0.00426 0.02273 -0.01288
O17 -0.02895 -0.05399 0.00614
O18 0.02581 -0.02944 -0.00336
O19 -0.00812 0.02881 0.00787
O20 0.00394 -0.00626 0.01651
O21 0.00008 0.00047 0.00048
O22 -0.01180 0.01668 -0.01663
O23 -0.00118 0.01639 0.01346
O24 -0.02584 -0.03997 0.01778
O25 -0.00024 0.00268 -0.00010
O26 -0.01059 0.01039 -0.01716
O27 0.01099 0.02332 -0.00420
O28 0.00049 -0.00118 -0.00391
O29 -0.01662 -0.02590 -0.00286
O30 0.02304 -0.03089 0.00297
O31 -0.00520 -0.01312 0.01440
O32 0.00009 -0.00184 -0.00029
P1 -0.00059 -0.00101 -0.00071
P2 -0.00084 0.00487 0.00295
P3 0.00065 0.00299 -0.00090
P4 0.00018 -0.00696 -0.00240
P5 0.00936 -0.02011 -0.04413
P6 0.00702 -0.03650 0.08283
P7 0.00502 -0.09121 0.01973
P8 0.00836 -0.00373 -0.05222
Ca1 0.00031 -0.00074 -0.00516
Ca2 0.00037 0.00027 -0.00130
Ca3 -0.00053 -0.00160 0.01071
Ca4 0.00155 -0.02785 -0.01804
Ca5 -0.00111 -0.03745 -0.00583
Ca6 0.00284 0.01665 0.01566
Sc1 0.00034 -0.00121 0.00049
Sc2 0.00026 0.01996 -0.01069
Sc3 0.00099 0.28176 -0.02143
Sc4 0.00098 -0.01909 0.00502

Sc3 moved by 0.00010 0.00109 0.01496; energy -43813.461508
O1 0.00028 0.00622 -0.01268
O2 0.00442 -0.00514 -0.01168
O3 0.00175 -0.00249 -0.01298
O4 -0.00076 0.00062 -0.00769
O5 -0.00121 -0.02050 0.00521
O6 0.00097 0.00557 -0.00634
O7 -0.00197 0.00062 -0.00931
O8 0.00053 0.00335 -0.00755
O9 -0.00968 -0.00471 -0.01253
O10 -0.00170 0.00206 -0.01017
O11 0.00455 0.00169 -0.01310
O12 0.00005 -0.00963 -0.01184
O13 -0.00579 0.00263 -0.01301
O14 0.00210 -0.00137 -0.00719
O15 0.00270 -0.00011 -0.00637
O16 0.00273 0.00342 -0.00103
O17 -0.00985 -0.01762 0.02818
O18 -0.03635 0.01746 0.03154
O19 -0.00772 0.00984 0.02266
O20 -0.00408 -0.00643 -0.01469
O21 0.00019 0.00028 -0.00698
O22 -0.00138 0.00754 0.00216
O23 -0.00480 -0.02532 -0.00228
O24 -0.01228 -0.01382 0.03649
O25 -0.00323 -0.00121 -0.00758
O26 -0.00488 0.00629 0.00049
O27 0.00027 0.00539 0.00758
O28 0.00041 -0.00035 -0.00750
O29 0.02418 0.00529 0.06792
O30 -0.03044 0.00593 0.03515
O31 -0.01132 -0.01125 0.00020
O32 0.00012 0.00066 -0.00938
P1 -0.00167 0.00410 0.01653
P2 -0.00124 -0.00577 0.01839
P3 -0.00159 -0.00143 0.02194
P4 -0.00004 0.00637 0.01807
P5 0.01632 0.04220 0.01312
P6 0.00015 -0.02994 0.01772
P7 0.00723 -0.03639 -0.01867
P8 0.03604 0.04970 0.01159
Ca1 -0.00025 0.00247 0.01530
Ca2 0.00035 0.00054 0.01371
Ca3 -0.00084 -0.00328 0.01059
Ca4 -0.00128 0.02064 -0.00482
Ca5 -0.00290 0.00329 -0.02954
Ca6 -0.00298 -0.01789 0.03251
Sc1 -0.00112 -0.00118 0.01919
Sc2 0.00175 -0.00197 0.03510
Sc3 0.05077 -0.00216 -0.24342
Sc4 0.00350 0.00584 0.00697

Sc3 moved by -0.00010 -0.00109 -0.01496; energy -43813.461472
O1 -0.00016 -0.00649 0.01351
O2 -0.00491 0.00506 0.01240
O3 -0.00234 0.00254 0.01405
O4 0.00096 -0.00020 0.00780
O5 0.00067 0.02083 -0.00553
O6 -0.00050 -0.00580 0.00635
O7 0.00209 -0.00097 0.01031
O8 -0.00094 -0.00408 0.00827
O9 0.00920 0.00460 0.01178
O10 0.00208 -0.00238 0.01107
O11 -0.00460 -0.00156 0.01366
O12 0.00005 0.00824 0.01074
O13 0.00634 -0.00294 0.01295
O14 -0.00287 0.00107 0.00759
O15 -0.00295 -0.00045 0.00720
O16 -0.00275 -0.00413 -0.00006
O17 0.00962 0.01705 -0.02910
O18 0.03566 -0.01681 -0.03237
O19 0.00833 -0.00969 -0.02338
O20 0.00444 0.00678 0.01521
O21 -0.00018 -0.00094 0.00735
O22 0.00096 -0.00777 -0.00292
O23 0.00523 0.02590 0.00219
O24 0.01268 0.01441 -0.03711
O25 0.00382 0.00049 0.00883
O26 0.00532 -0.00627 -0.00129
O27 -0.00085 -0.00517 -0.00745
O28 -0.00045 0.00042 0.00822
O29 -0.02774 -0.00607 -0.07370
O30 0.03120 -0.00608 -0.03555
O31 0.01151 0.01097 0.00159
O32 -0.00022 -0.00065 0.01018
P1 0.00169 -0.00251 -0.01876
P2 0.00080 0.00654 -0.01997
P3 0.00186 0.00247 -0.02295
P4 0.00000 -0.00470 -0.01796
P5 -0.01556 -0.04157 -0.01074
P6 -0.00070 0.02990 -0.01666
P7 -0.00687 0.03665 0.01902
P8 -0.03762 -0.05008 -0.01060
Ca1 0.00041 -0.00292 -0.01698
Ca2 0.00040 -0.00097 -0.01589
Ca3 0.00107 0.00323 -0.00867
Ca4 0.00124 -0.02100 0.00584
Ca5 0.00246 -0.00274 0.03077
Ca6 0.00259 0.01853 -0.03337
Sc1 0.00127 0.00154 -0.02201
Sc2 -0.00145 0.00246 -0.03473
Sc3 -0.04691 0.00117 0.24896
Sc4 -0.00344 -0.00592 -0.00811

Sc4 moved by 0.01500 0.00000 0.00000; energy -43813.461922
O1 0.00163 0.00044 -0.00409
O2 -0.00875 -0.00427 -0.01021
O3 -0.00016 -0.00038 -0.00084
O4 -0.00001 0.00029 -0.00139
O5 -0.00024 -0.00062 -0.00011
O6 0.00025 -0.00076 -0.00151
O7 -0.00026 -0.00031 -0.00097
O8 0.00010 -0.00009 -0.00007
O9 -0.00084 0.00004 -0.00201
O10 0.00344 -0.00448 -0.00051
O11 0.00033 0.00014 -0.00125
O12 -0.00001 -0.00157 -0.00229
O13 -0.00026 -0.00007 -0.00137
O14 -0.00002 -0.00021 -0.00102
O15 -0.00135 -0.00006 -0.02031
O16 0.00032 -0.00043 -0.00190
O17 -0.00005 0.00087 -0.00242
O18 0.00136 -0.00083 -0.00215
O19 -0.00897 -0.00256 -0.00994
O20 0.00466 -0.00327 0.00654
O21 -0.01492 0.00088 -0.00590
O22 0.02572 -0.02331 0.00395
O23 0.01498 0.00863 0.00761
O24 -0.01176 0.00208 -0.00834
O25 0.02153 -0.01979 0.00769
O26 -0.00010 0.00013 -0.00144
O27 -0.00119 -0.00188 -0.02575
O28 0.01288 0.01555 0.00740
O29 -0.00055 -0.00309 -0.00046
O30 0.00429 -0.00332 -0.00383
O31 -0.00031 -0.00069 -0.00152
O32 -0.00272 -0.00274 -0.00019
P1 0.09064 0.01079 0.02446
P2 -0.00203 0.01187 0.01323
P3 0.00001 0.00086 0.00194
P4 0.00010 0.00156 0.00277
P5 0.00004 0.00170 0.00415
P6 0.00017 -0.00009 0.00370
P7 0.08398 0.01661 0.03306
P8 -0.00994 0.01730 -0.00115
Ca1 -0.00995 -0.00240 -0.00091
Ca2 0.00014 -0.00048 0.00038
Ca3 -0.00009 -0.00028 0.00279
Ca4 0.00015 -0.00037 0.00278
Ca5 -0.00641 -0.00329 0.00143
Ca6 0.00532 -0.00789 -0.00865
Sc1 -0.00256 0.00002 0.00218
Sc2 0.00060 0.00027 0.00296
Sc3 -0.00127 -0.00126 0.00401
Sc4 -0.18790 0.00078 -0.01057

Sc4 moved by -0.01500 0.00000 0.00000; energy -43813.461926
O1 -0.00150 -0.00068 0.00480
O2 0.00831 0.00422 0.01106
O3 -0.00042 0.00041 0.00189
O4 0.00020 0.00014 0.00150
O5 -0.00022 0.00099 -0.00032
O6 0.00020 0.00038 0.00146
O7 0.00038 -0.00003 0.00195
O8 -0.00052 -0.00066 0.00078
O9 0.00029 -0.00007 0.00111
O10 -0.00301 0.00406 0.00134
O11 -0.00038 -0.00001 0.00180
O12 0.00010 0.00020 0.00117
O13 0.00082 -0.00024 0.00132
O14 -0.00075 -0.00009 0.00140
O15 0.00152 -0.00010 0.01984
O16 -0.00033 -0.00028 0.00068
O17 0.00015 -0.00084 0.00174
O18 -0.00093 0.00087 0.00152
O19 0.00952 0.00258 0.00892
O20 -0.00417 0.00356 -0.00595
O21 0.01499 -0.00154 0.00626
O22 -0.02218 0.02069 -0.00315
O23 -0.01483 -0.00811 -0.00758
O24 0.01177 -0.00223 0.00781
O25 -0.02415 0.02130 -0.00872
O26 0.00050 -0.00016 0.00053
O27 -0.00022 0.00163 0.02761
O28 -0.01263 -0.01544 -0.00669
O29 0.00104 0.00341 0.00002
O30 -0.00426 0.00353 0.00353
O31 -0.00005 -0.00011 0.00172
O32 0.00255 0.00270 0.00093
P1 -0.09116 -0.00883 -0.02756
P2 0.00163 -0.01091 -0.01452
P3 0.00026 0.00020 -0.00295
P4 -0.00014 0.00011 -0.00263
P5 0.00041 -0.00130 -0.00136
P6 -0.00064 0.00040 -0.00232
P7 -0.08274 -0.01651 -0.03167
P8 0.00901 -0.01762 0.00160
Ca1 0.01018 0.00197 -0.00067
Ca2 0.00060 0.00007 -0.00251
Ca3 0.00033 0.00026 -0.00083
Ca4 -0.00016 -0.00015 -0.00160
Ca5 0.00597 0.00378 -0.00028
Ca6 -0.00570 0.00796 0.00811
Sc1 0.00276 0.00028 -0.00499
Sc2 -0.00028 0.00016 -0.00275
Sc3 0.00072 0.00054 -0.00309
Sc4 0.18709 -0.00048 0.00971

Sc4 moved by 0.00082 0.01498 0.00000; energy -43813.461206
O1 0.00273 0.00513 -0.02561
O2 -0.00904 0.01268 0.02169
O3 -0.00022 -0.00345 0.00205
O4 0.00025 0.00161 -0.00048
O5 0.00025 -0.00123 0.00145
O6 0.00033 -0.00062 -0.00146
O7 0.00005 0.00163 -0.00140
O8 0.00012 -0.00058 0.00210
O9 0.00003 -0.00098 0.00004
O10 0.00596 -0.02559 -0.00956
O11 -0.00072 -0.00124 0.00037
O12 0.00003 -0.00112 -0.00079
O13 0.00058 -0.00075 0.00052
O14 -0.00071 0.00111 -0.00086
O15 0.01358 0.02097 -0.01236
O16 0.00012 0.00191 -0.00079
O17 -0.00073 0.00051 -0.00446
O18 0.00172 -0.00378 -0.00106
O19 -0.00459 0.00641 0.01473
O20 0.01063 -0.02764 0.00771
O21 0.00181 -0.01374 0.01101
O22 -0.02067 0.02532 0.00276
O23 0.02253 0.03513 0.01837
O24 -0.00020 -0.01662 0.01245
O25 -0.01907 0.02640 -0.00222
O26 0.00029 0.00099 -0.00190
O27 0.01277 0.02151 -0.00215
O28 0.01940 0.05789 0.00760
O29 -0.01115 -0.02422 -0.00376
O30 0.01280 -0.01593 -0.01514
O31 -0.00075 -0.00249 -0.00005
O32 -0.00947 -0.02095 -0.01322
P1 -0.00021 0.00271 -0.04910
P2 -0.00542 0.05793 0.07290
P3 0.00053 0.00269 -0.00238
P4 -0.00037 -0.00091 0.00218
P5 -0.00003 0.00390 0.00028
P6 -0.00063 -0.00318 0.00486
P7 -0.00265 0.00593 -0.04805
P8 -0.01309 0.08798 0.01963
Ca1 0.00069 0.03403 -0.02372
Ca2 0.00042 0.00918 0.00392
Ca3 0.00017 -0.00093 0.00127
Ca4 0.00018 0.00023 -0.00305
Ca5 -0.00298 -0.01510 0.01160
Ca6 -0.00284 0.03415 -0.00821
Sc1 0.00779 -0.01499 -0.00087
Sc2 0.00002 0.00215 -0.00009
Sc3 -0.00073 0.01881 0.00521
Sc4 -0.00954 -0.28285 0.00804

Sc4 moved by -0.00082 -0.01498 0.00000; energy -43813.461197
O1 -0.00263 -0.00546 0.02675
O2 0.00868 -0.01287 -0.02117
O3 -0.00037 0.00353 -0.00094
O4 -0.00006 -0.00120 0.00059
O5 -0.00071 0.00156 -0.00184
O6 0.00012 0.00025 0.00141
O7 0.00007 -0.00201 0.00243
O8 -0.00054 -0.00014 -0.00140
O9 -0.00056 0.00093 -0.00091
O10 -0.00562 0.02542 0.01057
O11 0.00067 0.00138 0.00021
O12 0.00007 -0.00025 -0.00030
O13 -0.00002 0.00044 -0.00055
O14 -0.00005 -0.00143 0.00127
O15 -0.01370 -0.02164 0.01277
O16 -0.00013 -0.00258 -0.00040
O17 0.00083 -0.00045 0.00375
O18 -0.00127 0.00378 0.00040
O19 0.00515 -0.00634 -0.01537
O20 -0.01003 0.02783 -0.00717
O21 -0.00178 0.01331 -0.01072
O22 0.02116 -0.02601 -0.00309
O23 -0.02063 -0.02986 -0.01502
O24 0.00031 0.01608 -0.01288
O25 0.01881 -0.02679 0.00281
O26 0.00011 -0.00100 0.00100
O27 -0.01330 -0.02114 0.00229
O28 -0.02138 -0.06434 -0.01008
O29 0.01155 0.02450 0.00313
O30 -0.01266 0.01604 0.01463
O31 0.00038 0.00165 0.00025
O32 0.00940 0.02104 0.01409
P1 0.00002 -0.00140 0.04714
P2 0.00490 -0.05803 -0.07556
P3 -0.00025 -0.00170 0.00133
P4 0.00033 0.00259 -0.00210
P5 0.00046 -0.00341 0.00249
P6 0.00016 0.00342 -0.00347
P7 0.00322 -0.00497 0.04804
P8 0.01219 -0.08733 -0.01844
Ca1 -0.00058 -0.03442 0.02166
Ca2 0.00034 -0.00969 -0.00618
Ca3 0.00006 0.00090 0.00066
Ca4 -0.00019 -0.00071 0.00413
Ca5 0.00253 0.01536 -0.01040
Ca6 0.00244 -0.03391 0.00791
Sc1 -0.00772 0.01552 -0.00194
Sc2 0.00029 -0.00172 0.00026
Sc3 0.00020 -0.01933 -0.00417
Sc4 0.00972 0.28463 -0.00792

Sc4 moved by 0.00010 0.00109 0.01496; energy -43813.461046
O1 -0.00080 -0.00624 -0.00652
O2 0.01271 -0.00693 -0.02294
O3 0.00156 -0.00031 -0.00969
O4 -0.00083 0.00074 -0.01026
O5 -0.00048 0.00518 -0.00894
O6 0.00114 -0.00585 -0.01141
O7 -0.00275 -0.00087 -0.00985
O8 0.00055 0.00493 -0.01012
O9 -0.00639 0.00352 -0.01268
O10 0.00556 -0.00646 0.00474
O11 0.00398 0.00214 -0.01132
O12 0.00009 -0.00669 -0.01360
O13 -0.00523 0.00226 -0.01190
O14 0.00276 -0.00134 -0.00906
O15 -0.01974 -0.00794 0.05379
O16 0.00047 -0.00184 -0.01063
O17 -0.00171 0.00083 -0.01090
O18 0.00347 -0.00011 -0.00837
O19 0.00774 0.00532 -0.01613
O20 0.01151 -0.01281 0.02611
O21 0.00696 0.02015 -0.01096
O22 0.02710 0.00058 0.03705
O23 0.01479 0.01858 0.04137
O24 0.00700 0.02379 -0.00266
O25 0.04118 -0.01302 0.04052
O26 0.00094 -0.00178 -0.01054
O27 -0.01765 -0.00437 0.06025
O28 0.00850 0.02804 0.03213
O29 -0.00164 -0.01091 0.00546
O30 0.00404 -0.01021 -0.00047
O31 0.00095 0.00112 -0.00831
O32 -0.00509 -0.00640 0.00166
P1 -0.03354 -0.02470 0.03876
P2 0.00137 0.03501 0.01699
P3 -0.00063 -0.00508 0.02047
P4 -0.00023 0.00603 0.02020
P5 0.00128 -0.00573 0.01972
P6 -0.00088 0.00320 0.02110
P7 -0.04035 -0.04549 0.01372
P8 -0.01604 0.05231 -0.01463
Ca1 0.00206 -0.02601 -0.00946
Ca2 -0.00001 -0.00263 0.00745
Ca3 -0.00099 -0.00060 0.01739
Ca4 0.00013 -0.00307 0.01732
Ca5 0.00100 0.01409 0.03307
Ca6 0.00061 0.00080 -0.03404
Sc1 -0.00354 0.00638 0.02902
Sc2 0.00450 -0.00007 0.02225
Sc3 -0.00495 -0.00435 0.00874
Sc4 -0.01048 -0.01316 -0.30391

Sc4 moved by -0.00010 -0.00109 -0.01496; energy -43813.461069
O1 0.00096 0.00610 0.00724
O2 -0.01318 0.00675 0.02360
O3 -0.00214 0.00033 0.01072
O4 0.00103 -0.00031 0.01035
O5 0.00002 -0.00477 0.00849
O6 -0.00069 0.00546 0.01135
O7 0.00287 0.00053 0.01082
O8 -0.00096 -0.00570 0.01084
O9 0.00585 -0.00354 0.01180
O10 -0.00516 0.00611 -0.00395
O11 -0.00403 -0.00201 0.01186
O12 0.00001 0.00532 0.01247
O13 0.00579 -0.00259 0.01184
O14 -0.00353 0.00105 0.00944
O15 0.02227 0.00906 -0.05724
O16 -0.00049 0.00113 0.00941
O17 0.00179 -0.00082 0.01021
O18 -0.00305 0.00016 0.00775
O19 -0.00722 -0.00510 0.01547
O20 -0.01090 0.01299 -0.02546
O21 -0.00699 -0.02083 0.01128
O22 -0.02695 -0.00104 -0.03758
O23 -0.01388 -0.01612 -0.04044
O24 -0.00675 -0.02400 0.00232
O25 -0.04209 0.01328 -0.03962
O26 -0.00051 0.00174 0.00961
O27 0.01415 0.00343 -0.05550
O28 -0.00898 -0.02958 -0.03164
O29 0.00209 0.01114 -0.00586
O30 -0.00393 0.01027 0.00014
O31 -0.00130 -0.00194 0.00853
O32 0.00496 0.00638 -0.00099
P1 0.03403 0.02672 -0.04098
P2 -0.00190 -0.03448 -0.01822
P3 0.00089 0.00618 -0.02146
P4 0.00020 -0.00438 -0.02005
P5 -0.00083 0.00611 -0.01696
P6 0.00039 -0.00289 -0.01970
P7 0.04007 0.04549 -0.01401
P8 0.01506 -0.05193 0.01505
Ca1 -0.00193 0.02570 0.00793
Ca2 0.00076 0.00220 -0.00955
Ca3 0.00122 0.00057 -0.01543
Ca4 -0.00014 0.00255 -0.01617
Ca5 -0.00143 -0.01346 -0.03139
Ca6 -0.00106 -0.00033 0.03359
Sc1 0.00368 -0.00606 -0.03189
Sc2 -0.00418 0.00050 -0.02204
Sc3 0.00440 0.00375 -0.00789
Sc4 0.01174 0.01088 0.30186
```

The force constants are Φ(iα, jβ) = −ΔF(jβ)/Δu(iα), with the forces at rest taken off. In the first cell the force on O1 changes by -0.16689 eV/Å along its shift, so its spring that way is 0.16689/0.015 = 11.126 eV/Å² from this one sense. The two senses are averaged, and symmetry supplies the other atoms.

An exact Φ is symmetric, and each row sums to zero over the atoms, since moving the whole crystal costs nothing. The raw one is asymmetric by 0.002 eV/Å² in root mean square and 0.033 at most, and its sums miss zero by up to 0.00079. Both faults were taken out. That repair, weighted by the masses and applied to a mode's eigenvector, measures the mode's noise, which is taken as no less than the root-mean-square asymmetry divided by the mode's mean mass, weighted by the squared displacements. For the lowest mode its size is 0.000389 eV/Å²/amu, which is worth 521.47 × √0.000389 = 10.3 cm⁻¹. A mode whose frequency is under its own noise can't be told from zero.

Each site's own block of Φ gives the springs that hold it when all other atoms stand still, and the frequencies at which it would rattle alone:

| Site | Atoms | Principal springs (eV/Å²) | Lone frequencies (cm⁻¹) |
| --- | --- | --- | --- |
| O1 | 1 | 5.98 10.06 48.15 | 319 413 905 |
| O2 | 1 | 5.85 6.29 51.77 | 315 327 938 |
| O3 | 1 | 6.66 7.95 49.50 | 336 368 917 |
| O4 | 1 | 7.27 10.16 44.67 | 351 416 871 |
| O5 | 1 | 7.07 9.82 43.03 | 347 409 855 |
| O6 | 1 | 6.19 10.50 47.69 | 324 422 900 |
| O7 | 1 | 6.50 13.04 45.53 | 332 471 880 |
| O8 | 1 | 7.03 8.89 44.06 | 346 389 865 |
| O9 | 1 | 7.09 8.65 48.80 | 347 384 911 |
| O10 | 1 | 10.86 11.97 44.53 | 430 451 870 |
| O11 | 1 | 6.15 13.03 40.06 | 323 471 825 |
| O12 | 1 | 7.72 9.11 44.84 | 362 393 873 |
| O13 | 1 | 7.26 7.92 44.81 | 351 367 873 |
| O14 | 1 | 7.71 8.35 44.68 | 362 377 871 |
| O15 | 1 | 7.30 8.90 47.80 | 352 389 901 |
| O16 | 1 | 7.72 14.19 45.58 | 362 491 880 |
| O17 | 1 | 6.48 11.55 47.76 | 332 443 901 |
| O18 | 1 | 5.40 8.40 52.90 | 303 378 948 |
| O19 | 1 | 6.28 10.44 49.46 | 327 421 917 |
| O20 | 1 | 6.82 10.31 49.27 | 341 419 915 |
| O21 | 1 | 6.87 7.53 47.58 | 342 358 899 |
| O22 | 1 | 6.79 11.20 45.88 | 340 436 883 |
| O23 | 1 | 7.16 8.76 47.04 | 349 386 894 |
| O24 | 1 | 8.04 8.54 45.40 | 370 381 878 |
| O25 | 1 | 7.71 8.83 46.37 | 362 387 888 |
| O26 | 1 | 5.80 11.40 49.32 | 314 440 916 |
| O27 | 1 | 6.22 12.50 46.02 | 325 461 884 |
| O28 | 1 | 5.91 8.24 50.46 | 317 374 926 |
| O29 | 1 | 6.60 12.31 41.83 | 335 457 843 |
| O30 | 1 | 6.65 11.07 43.24 | 336 434 857 |
| O31 | 1 | 8.39 8.62 35.77 | 378 383 780 |
| O32 | 1 | 6.87 11.87 50.38 | 342 449 925 |
| P1 | 1 | 60.26 63.39 66.57 | 727 746 764 |
| P2 | 1 | 60.99 66.34 69.27 | 732 763 780 |
| P3 | 1 | 51.89 59.20 73.33 | 675 721 802 |
| P4 | 1 | 57.90 62.30 67.10 | 713 740 768 |
| P5 | 1 | 59.45 61.41 66.80 | 722 734 766 |
| P6 | 1 | 60.11 66.04 69.84 | 726 761 783 |
| P7 | 1 | 57.50 61.42 71.40 | 711 734 792 |
| P8 | 1 | 56.39 60.66 70.49 | 704 730 787 |
| Ca1 | 1 | 4.67 8.34 10.09 | 178 238 262 |
| Ca2 | 1 | 4.91 9.15 11.65 | 183 249 281 |
| Ca3 | 1 | 5.48 7.35 13.64 | 193 223 304 |
| Ca4 | 1 | 7.16 8.72 13.53 | 220 243 303 |
| Ca5 | 1 | 4.53 6.68 9.38 | 175 213 252 |
| Ca6 | 1 | 5.52 7.87 11.01 | 194 231 273 |
| Sc1 | 1 | 12.06 16.36 21.08 | 270 315 357 |
| Sc2 | 1 | 10.78 16.94 19.85 | 255 320 347 |
| Sc3 | 1 | 11.18 18.15 19.63 | 260 331 345 |
| Sc4 | 1 | 12.44 18.74 20.55 | 274 337 353 |

### The modes

Dividing Φ by the square roots of the two masses gives the dynamical matrix, whose eigenvalues are the squared frequencies. Three are the crystal's rigid translations, which leaves 147 optical modes. The matrix was first split by the point group's representations, so that each mode has a label however close two frequencies lie. By symmetry the optical modes are 147A, allowed in both Raman and infrared spectra.

For the highest mode the eigenvalue is 5.0287 eV/Å²/amu, and 521.47 × √5.0287 = 1169.4 cm⁻¹. These are transverse frequencies, without the field of a long polar wave. The number of atoms that take part is the inverse of the sum of the squares of their shares of the kinetic energy.

| Mode | cm⁻¹ | THz | Symmetry | Allowed in | Atoms taking part | Kinetic energy and motion |
| --- | --- | --- | --- | --- | --- | --- |
| 1 | 52.0 | 1.56 | A | Raman and infrared | 14.5 | O 63%, Ca 19% |
| 2 | 76.4 | 2.29 | A | Raman and infrared | 33.4 | O 44%, Ca 26%, P 16% |
| 3 | 80.1 | 2.40 | A | Raman and infrared | 28.7 | O 44%, Ca 29%, P 18% |
| 4 | 86.6 | 2.60 | A | Raman and infrared | 28.5 | O 49%, Ca 20%, P 17% |
| 5 | 93.3 | 2.80 | A | Raman and infrared | 23.4 | O 47%, P 21%, Sc 18%; shifts PO₄ groups |
| 6 | 96.1 | 2.88 | A | Raman and infrared | 21.8 | O 55%, Ca 16% |
| 7 | 102.9 | 3.08 | A | Raman and infrared | 21.2 | O 67%, Ca 17% |
| 8 | 106.5 | 3.19 | A | Raman and infrared | 13.9 | O 73%, P 16% |
| 9 | 112.1 | 3.36 | A | Raman and infrared | 28.2 | O 48%, Ca 22%, Sc 17% |
| 10 | 114.7 | 3.44 | A | Raman and infrared | 25.2 | O 61%, Ca 16% |
| 11 | 121.0 | 3.63 | A | Raman and infrared | 27.5 | O 53%, Ca 26% |
| 12 | 124.0 | 3.72 | A | Raman and infrared | 14.6 | O 66%, Ca 18% |
| 13 | 128.5 | 3.85 | A | Raman and infrared | 26.2 | O 55%, Ca 29% |
| 14 | 131.7 | 3.95 | A | Raman and infrared | 20.9 | O 57%, Ca 21% |
| 15 | 136.1 | 4.08 | A | Raman and infrared | 20.2 | O 41%, Ca 40% |
| 16 | 140.7 | 4.22 | A | Raman and infrared | 28.9 | O 61%, Ca 18% |
| 17 | 142.4 | 4.27 | A | Raman and infrared | 18.1 | O 47%, Ca 36% |
| 18 | 146.8 | 4.40 | A | Raman and infrared | 24.8 | O 51%, Ca 24%, P 16% |
| 19 | 157.2 | 4.71 | A | Raman and infrared | 18.6 | O 45%, Ca 41% |
| 20 | 160.1 | 4.80 | A | Raman and infrared | 26.7 | O 57%, Ca 19% |
| 21 | 161.5 | 4.84 | A | Raman and infrared | 21.7 | O 56%, Ca 28% |
| 22 | 165.2 | 4.95 | A | Raman and infrared | 25.1 | O 60%, Ca 28% |
| 23 | 166.8 | 5.00 | A | Raman and infrared | 25.2 | O 63%, Ca 19% |
| 24 | 169.1 | 5.07 | A | Raman and infrared | 29.7 | O 64%, Ca 21% |
| 25 | 175.3 | 5.26 | A | Raman and infrared | 20.1 | O 59%, Ca 25% |
| 26 | 176.4 | 5.29 | A | Raman and infrared | 19.0 | O 66%, Ca 24% |
| 27 | 181.3 | 5.44 | A | Raman and infrared | 19.0 | O 59%, Ca 26% |
| 28 | 185.1 | 5.55 | A | Raman and infrared | 24.8 | O 52%, Ca 31% |
| 29 | 185.3 | 5.56 | A | Raman and infrared | 20.0 | O 59%, Ca 28% |
| 30 | 189.8 | 5.69 | A | Raman and infrared | 30.4 | O 57%, Ca 21% |
| 31 | 195.1 | 5.85 | A | Raman and infrared | 21.7 | O 66%, Ca 20% |
| 32 | 196.9 | 5.90 | A | Raman and infrared | 25.6 | O 73%; turns PO₄ groups |
| 33 | 198.4 | 5.95 | A | Raman and infrared | 18.6 | O 52%, Ca 32% |
| 34 | 202.6 | 6.07 | A | Raman and infrared | 28.4 | O 64%, Ca 16% |
| 35 | 204.8 | 6.14 | A | Raman and infrared | 34.2 | O 65%, Ca 16% |
| 36 | 208.2 | 6.24 | A | Raman and infrared | 30.2 | O 63%, Ca 19% |
| 37 | 212.4 | 6.37 | A | Raman and infrared | 20.2 | O 47%, Ca 33% |
| 38 | 216.3 | 6.49 | A | Raman and infrared | 33.0 | O 61%, Ca 18% |
| 39 | 218.7 | 6.56 | A | Raman and infrared | 26.0 | O 55%, Sc 19%, Ca 18% |
| 40 | 218.9 | 6.56 | A | Raman and infrared | 29.9 | O 60%, Ca 19% |
| 41 | 223.3 | 6.69 | A | Raman and infrared | 23.7 | O 62%, Ca 23% |
| 42 | 228.4 | 6.85 | A | Raman and infrared | 26.8 | O 53%, Ca 26% |
| 43 | 231.5 | 6.94 | A | Raman and infrared | 17.8 | O 61%, Ca 28% |
| 44 | 234.3 | 7.03 | A | Raman and infrared | 24.8 | O 56%, Ca 22% |
| 45 | 238.2 | 7.14 | A | Raman and infrared | 20.7 | O 59%, Ca 25% |
| 46 | 241.8 | 7.25 | A | Raman and infrared | 27.4 | O 54%, Ca 31% |
| 47 | 246.1 | 7.38 | A | Raman and infrared | 27.4 | O 55%, Ca 24% |
| 48 | 247.9 | 7.43 | A | Raman and infrared | 24.6 | O 54%, Ca 20%, Sc 17% |
| 49 | 254.8 | 7.64 | A | Raman and infrared | 22.5 | O 54%, Ca 29% |
| 50 | 258.0 | 7.74 | A | Raman and infrared | 20.0 | O 54%, Ca 29% |
| 51 | 258.7 | 7.75 | A | Raman and infrared | 28.1 | O 51%, Ca 27%, Sc 16% |
| 52 | 262.9 | 7.88 | A | Raman and infrared | 18.9 | O 52%, Ca 30% |
| 53 | 264.7 | 7.94 | A | Raman and infrared | 26.8 | O 58%, Sc 20% |
| 54 | 267.0 | 8.00 | A | Raman and infrared | 18.6 | O 55%, Ca 25%, Sc 16% |
| 55 | 268.8 | 8.06 | A | Raman and infrared | 19.7 | O 46%, Ca 30%, Sc 17% |
| 56 | 273.8 | 8.21 | A | Raman and infrared | 20.4 | O 50%, Ca 29% |
| 57 | 279.5 | 8.38 | A | Raman and infrared | 20.5 | O 48%, Ca 37% |
| 58 | 283.5 | 8.50 | A | Raman and infrared | 18.1 | O 55%, Sc 24% |
| 59 | 286.4 | 8.59 | A | Raman and infrared | 17.5 | O 55%, Ca 21%, Sc 20% |
| 60 | 290.0 | 8.69 | A | Raman and infrared | 19.9 | O 48%, Ca 32% |
| 61 | 292.2 | 8.76 | A | Raman and infrared | 18.1 | O 51%, Ca 28%, Sc 16% |
| 62 | 297.3 | 8.91 | A | Raman and infrared | 19.2 | O 46%, Ca 36% |
| 63 | 305.9 | 9.17 | A | Raman and infrared | 16.3 | O 51%, Sc 22%, Ca 20% |
| 64 | 310.0 | 9.29 | A | Raman and infrared | 20.9 | O 56%, Ca 21%, Sc 17% |
| 65 | 315.0 | 9.44 | A | Raman and infrared | 17.7 | O 53%, Sc 30% |
| 66 | 324.1 | 9.72 | A | Raman and infrared | 17.7 | O 44%, Ca 24%, Sc 23% |
| 67 | 326.5 | 9.79 | A | Raman and infrared | 13.0 | Sc 45%, O 43% |
| 68 | 333.1 | 9.99 | A | Raman and infrared | 10.9 | Ca 44%, O 33%, Sc 20% |
| 69 | 338.2 | 10.14 | A | Raman and infrared | 11.3 | O 46%, Sc 34% |
| 70 | 340.0 | 10.19 | A | Raman and infrared | 11.4 | O 50%, Sc 33% |
| 71 | 347.6 | 10.42 | A | Raman and infrared | 12.8 | O 47%, Sc 42% |
| 72 | 367.0 | 11.00 | A | Raman and infrared | 10.4 | O 49%, Sc 39% |
| 73 | 381.4 | 11.43 | A | Raman and infrared | 15.5 | O 56%, Sc 28% |
| 74 | 385.0 | 11.54 | A | Raman and infrared | 18.5 | O 56%, Sc 31% |
| 75 | 389.5 | 11.68 | A | Raman and infrared | 19.4 | O 66%, Sc 21% |
| 76 | 396.6 | 11.89 | A | Raman and infrared | 17.9 | O 89%; bends PO₄ groups |
| 77 | 400.7 | 12.01 | A | Raman and infrared | 10.2 | O 96%; bends PO₄ groups |
| 78 | 409.7 | 12.28 | A | Raman and infrared | 18.3 | O 89%; bends PO₄ groups |
| 79 | 414.6 | 12.43 | A | Raman and infrared | 13.7 | O 88%; bends PO₄ groups |
| 80 | 424.7 | 12.73 | A | Raman and infrared | 3.9 | O 94%; bends PO₄ groups |
| 81 | 437.2 | 13.11 | A | Raman and infrared | 24.1 | O 83%; bends PO₄ groups |
| 82 | 440.0 | 13.19 | A | Raman and infrared | 20.8 | O 76%; bends PO₄ groups |
| 83 | 443.6 | 13.30 | A | Raman and infrared | 17.8 | O 89%; bends PO₄ groups |
| 84 | 457.2 | 13.71 | A | Raman and infrared | 12.1 | O 89%; bends PO₄ groups |
| 85 | 459.4 | 13.77 | A | Raman and infrared | 10.6 | O 96%; bends PO₄ groups |
| 86 | 463.6 | 13.90 | A | Raman and infrared | 7.9 | O 92%; bends PO₄ groups |
| 87 | 470.3 | 14.10 | A | Raman and infrared | 15.1 | O 92%; bends PO₄ groups |
| 88 | 470.8 | 14.11 | A | Raman and infrared | 15.1 | O 89%; bends PO₄ groups |
| 89 | 476.8 | 14.30 | A | Raman and infrared | 13.6 | O 87%; bends PO₄ groups |
| 90 | 478.3 | 14.34 | A | Raman and infrared | 15.9 | O 91%; bends PO₄ groups |
| 91 | 489.8 | 14.68 | A | Raman and infrared | 6.6 | O 88%; bends PO₄ groups |
| 92 | 528.1 | 15.83 | A | Raman and infrared | 11.1 | O 72%, P 27%; bends PO₄ groups |
| 93 | 538.2 | 16.13 | A | Raman and infrared | 12.2 | O 72%, P 26%; bends PO₄ groups |
| 94 | 545.5 | 16.35 | A | Raman and infrared | 9.3 | O 68%, P 30%; bends PO₄ groups |
| 95 | 546.2 | 16.37 | A | Raman and infrared | 13.9 | O 70%, P 27%; bends PO₄ groups |
| 96 | 548.3 | 16.44 | A | Raman and infrared | 20.8 | O 74%, P 23%; bends PO₄ groups |
| 97 | 550.2 | 16.50 | A | Raman and infrared | 20.6 | O 70%, P 29%; bends PO₄ groups |
| 98 | 556.7 | 16.69 | A | Raman and infrared | 13.2 | O 71%, P 26%; bends PO₄ groups |
| 99 | 558.2 | 16.74 | A | Raman and infrared | 10.5 | O 71%, P 27%; bends PO₄ groups |
| 100 | 565.9 | 16.97 | A | Raman and infrared | 18.3 | O 73%, P 24%; bends PO₄ groups |
| 101 | 574.4 | 17.22 | A | Raman and infrared | 10.8 | O 70%, P 27%; bends PO₄ groups |
| 102 | 575.3 | 17.25 | A | Raman and infrared | 11.9 | O 70%, P 27%; bends PO₄ groups |
| 103 | 582.9 | 17.48 | A | Raman and infrared | 12.3 | O 75%, P 23%; bends PO₄ groups |
| 104 | 586.1 | 17.57 | A | Raman and infrared | 19.2 | O 72%, P 26%; bends PO₄ groups |
| 105 | 588.6 | 17.64 | A | Raman and infrared | 14.3 | O 67%, P 29%; bends PO₄ groups |
| 106 | 603.4 | 18.09 | A | Raman and infrared | 12.7 | O 70%, P 26%; bends PO₄ groups |
| 107 | 606.4 | 18.18 | A | Raman and infrared | 17.7 | O 72%, P 25%; bends PO₄ groups |
| 108 | 610.9 | 18.31 | A | Raman and infrared | 14.0 | O 73%, P 24%; bends PO₄ groups |
| 109 | 615.6 | 18.46 | A | Raman and infrared | 24.8 | O 70%, P 26%; bends PO₄ groups |
| 110 | 622.8 | 18.67 | A | Raman and infrared | 18.5 | O 73%, P 23%; bends PO₄ groups |
| 111 | 625.9 | 18.77 | A | Raman and infrared | 8.3 | O 74%, P 23%; bends PO₄ groups |
| 112 | 627.8 | 18.82 | A | Raman and infrared | 14.0 | O 74%, P 23%; bends PO₄ groups |
| 113 | 644.8 | 19.33 | A | Raman and infrared | 20.5 | O 75%, P 19%; bends PO₄ groups |
| 114 | 653.9 | 19.60 | A | Raman and infrared | 6.4 | O 77%, P 19%; bends PO₄ groups |
| 115 | 660.4 | 19.80 | A | Raman and infrared | 9.8 | O 74%, P 20%; bends PO₄ groups |
| 116 | 919.8 | 27.58 | A | Raman and infrared | 2.6 | O 75%, P 24%; stretches P–O |
| 117 | 931.8 | 27.93 | A | Raman and infrared | 2.3 | O 68%, P 32%; stretches P–O out of phase |
| 118 | 959.0 | 28.75 | A | Raman and infrared | 2.9 | O 77%, P 23%; stretches P–O |
| 119 | 966.4 | 28.97 | A | Raman and infrared | 4.2 | O 98%; stretches P–O symmetrically |
| 120 | 980.7 | 29.40 | A | Raman and infrared | 5.5 | O 82%, P 18%; stretches P–O |
| 121 | 984.1 | 29.50 | A | Raman and infrared | 6.5 | O 80%, P 19%; stretches P–O |
| 122 | 986.1 | 29.56 | A | Raman and infrared | 8.7 | O 84%, P 16%; stretches P–O |
| 123 | 991.2 | 29.71 | A | Raman and infrared | 11.6 | O 89%; stretches P–O |
| 124 | 991.6 | 29.73 | A | Raman and infrared | 10.4 | O 77%, P 23%; stretches P–O |
| 125 | 995.7 | 29.85 | A | Raman and infrared | 11.6 | O 74%, P 26%; stretches P–O |
| 126 | 998.7 | 29.94 | A | Raman and infrared | 6.1 | O 91%; stretches P–O |
| 127 | 1006.3 | 30.17 | A | Raman and infrared | 12.9 | O 65%, P 35%; stretches P–O out of phase |
| 128 | 1007.8 | 30.21 | A | Raman and infrared | 4.9 | O 66%, P 33%; stretches P–O out of phase |
| 129 | 1013.2 | 30.38 | A | Raman and infrared | 5.6 | O 74%, P 26%; stretches P–O |
| 130 | 1018.5 | 30.53 | A | Raman and infrared | 10.9 | O 63%, P 37%; stretches P–O out of phase |
| 131 | 1021.4 | 30.62 | A | Raman and infrared | 8.7 | O 74%, P 25%; stretches P–O |
| 132 | 1023.7 | 30.69 | A | Raman and infrared | 11.0 | O 68%, P 32%; stretches P–O out of phase |
| 133 | 1026.1 | 30.76 | A | Raman and infrared | 18.7 | O 61%, P 38%; stretches P–O out of phase |
| 134 | 1034.9 | 31.03 | A | Raman and infrared | 18.0 | O 61%, P 38%; stretches P–O out of phase |
| 135 | 1045.4 | 31.34 | A | Raman and infrared | 14.8 | O 59%, P 40%; stretches P–O out of phase |
| 136 | 1048.8 | 31.44 | A | Raman and infrared | 11.6 | O 60%, P 40%; stretches P–O out of phase |
| 137 | 1057.7 | 31.71 | A | Raman and infrared | 12.1 | O 59%, P 40%; stretches P–O out of phase |
| 138 | 1060.4 | 31.79 | A | Raman and infrared | 16.3 | O 60%, P 40%; stretches P–O out of phase |
| 139 | 1065.6 | 31.94 | A | Raman and infrared | 8.1 | O 65%, P 35%; stretches P–O out of phase |
| 140 | 1079.4 | 32.36 | A | Raman and infrared | 4.6 | O 62%, P 38%; stretches P–O out of phase |
| 141 | 1091.1 | 32.71 | A | Raman and infrared | 11.3 | O 58%, P 42%; stretches P–O out of phase |
| 142 | 1100.2 | 32.98 | A | Raman and infrared | 6.6 | O 58%, P 42%; stretches P–O out of phase |
| 143 | 1122.7 | 33.66 | A | Raman and infrared | 11.2 | O 59%, P 41%; stretches P–O out of phase |
| 144 | 1128.1 | 33.82 | A | Raman and infrared | 22.5 | O 60%, P 40%; stretches P–O out of phase |
| 145 | 1143.2 | 34.27 | A | Raman and infrared | 14.0 | O 61%, P 38%; stretches P–O out of phase |
| 146 | 1154.4 | 34.61 | A | Raman and infrared | 12.6 | O 59%, P 40%; stretches P–O out of phase |
| 147 | 1169.4 | 35.06 | A | Raman and infrared | 15.7 | O 60%, P 40%; stretches P–O out of phase |

The eigenvectors of the lowest and highest modes follow, weighted by mass and of unit length, with one partner of any degenerate set:

| Atom | 52 cm⁻¹ (A) | 76 cm⁻¹ (A) | 80 cm⁻¹ (A) | 1154 cm⁻¹ (A) | 1169 cm⁻¹ (A) |
| --- | --- | --- | --- | --- | --- |
| O1 | -0.073 0.057 0.013 | -0.001 -0.056 0.033 | 0.000 -0.039 0.040 | 0.001 -0.024 -0.011 | 0.049 0.147 -0.231 |
| O2 | -0.010 0.114 -0.004 | -0.045 -0.052 -0.009 | -0.086 -0.049 -0.054 | 0.018 -0.023 -0.051 | 0.116 -0.177 -0.245 |
| O3 | -0.026 0.001 -0.049 | 0.043 0.172 -0.029 | -0.029 -0.050 0.008 | -0.107 0.151 0.264 | 0.097 -0.136 -0.251 |
| O4 | -0.038 0.018 0.002 | 0.125 0.082 0.062 | 0.106 -0.091 -0.004 | -0.008 -0.017 0.019 | 0.014 0.020 -0.001 |
| O5 | 0.014 -0.024 -0.045 | 0.064 0.026 -0.119 | 0.039 -0.023 0.086 | -0.001 0.006 0.002 | -0.003 0.022 0.012 |
| O6 | 0.001 -0.003 -0.027 | 0.060 0.085 -0.019 | 0.082 -0.049 0.025 | -0.005 0.007 0.015 | -0.016 0.068 0.090 |
| O7 | -0.048 0.053 0.041 | 0.097 0.052 0.025 | 0.095 -0.090 0.004 | 0.030 -0.053 0.103 | -0.010 0.048 -0.059 |
| O8 | 0.006 0.000 -0.024 | 0.028 0.133 0.070 | 0.041 -0.061 0.052 | -0.008 0.059 0.010 | 0.004 -0.096 -0.002 |
| O9 | 0.036 0.017 -0.021 | 0.089 0.128 -0.037 | 0.026 -0.090 0.031 | 0.004 0.000 0.009 | 0.065 -0.021 0.110 |
| O10 | 0.097 0.201 0.119 | -0.096 -0.093 0.007 | -0.071 -0.014 0.069 | 0.068 -0.088 -0.007 | -0.023 0.027 -0.022 |
| O11 | 0.009 -0.001 -0.013 | 0.054 0.098 -0.022 | 0.003 -0.050 0.032 | -0.035 -0.006 0.048 | 0.024 0.000 -0.039 |
| O12 | 0.004 -0.007 0.042 | 0.083 0.103 0.022 | 0.056 -0.079 0.003 | -0.006 0.050 0.064 | -0.003 -0.006 -0.006 |
| O13 | 0.023 -0.016 -0.048 | 0.068 0.089 -0.018 | 0.025 -0.108 0.017 | 0.082 -0.013 0.126 | -0.062 0.007 -0.097 |
| O14 | -0.038 -0.005 -0.004 | 0.116 0.123 0.063 | 0.099 -0.063 0.042 | 0.007 -0.007 0.016 | -0.037 0.015 0.004 |
| O15 | -0.011 -0.008 0.034 | -0.091 0.013 -0.068 | -0.121 -0.033 -0.089 | 0.153 0.071 -0.090 | 0.096 0.028 -0.063 |
| O16 | -0.005 -0.016 0.001 | 0.055 0.023 0.101 | 0.169 -0.032 -0.012 | -0.010 -0.018 0.009 | -0.024 -0.040 0.022 |
| O17 | 0.049 -0.044 -0.026 | 0.025 -0.068 0.004 | 0.134 0.011 0.014 | 0.011 -0.018 0.041 | 0.043 -0.092 0.177 |
| O18 | 0.045 -0.040 -0.013 | -0.017 -0.090 -0.022 | 0.055 0.026 0.021 | -0.020 0.015 0.027 | -0.136 0.092 0.187 |
| O19 | -0.122 -0.105 0.014 | -0.029 -0.096 -0.005 | -0.050 0.042 0.022 | -0.025 0.017 0.050 | -0.104 0.090 0.192 |
| O20 | 0.167 -0.055 0.022 | -0.065 -0.112 -0.005 | -0.071 0.121 0.017 | -0.138 0.102 -0.221 | 0.018 -0.012 0.031 |
| O21 | -0.152 0.072 0.002 | 0.004 -0.030 -0.071 | -0.129 -0.029 -0.100 | -0.008 0.213 -0.076 | -0.001 -0.030 -0.009 |
| O22 | -0.186 -0.127 0.019 | -0.071 -0.073 -0.015 | -0.098 0.093 0.015 | 0.037 -0.022 0.043 | 0.066 -0.009 0.109 |
| O23 | 0.062 -0.088 0.092 | -0.045 -0.102 0.007 | -0.037 0.095 -0.132 | -0.035 0.161 0.023 | -0.005 0.040 0.024 |
| O24 | 0.045 -0.013 -0.016 | -0.044 -0.087 -0.052 | -0.014 0.094 -0.023 | 0.003 -0.039 0.003 | -0.003 0.026 0.013 |
| O25 | -0.019 0.151 -0.014 | -0.097 -0.056 -0.008 | -0.132 0.014 -0.067 | -0.105 0.046 -0.131 | -0.077 0.012 -0.095 |
| O26 | 0.002 -0.051 0.015 | 0.047 0.009 0.039 | 0.153 0.051 0.025 | 0.006 -0.004 0.008 | 0.019 -0.008 0.026 |
| O27 | -0.189 0.088 -0.061 | -0.057 -0.073 -0.033 | -0.086 0.144 -0.017 | -0.060 -0.031 0.027 | -0.043 -0.016 0.042 |
| O28 | -0.385 0.103 -0.061 | -0.021 -0.064 0.020 | -0.108 0.015 0.008 | 0.004 -0.239 -0.271 | 0.003 -0.108 -0.150 |
| O29 | 0.155 -0.096 0.016 | -0.057 -0.104 -0.006 | -0.001 0.068 -0.029 | -0.005 0.006 -0.024 | 0.004 -0.001 0.007 |
| O30 | 0.109 0.008 0.027 | -0.045 -0.102 0.001 | 0.051 0.053 0.000 | 0.028 0.009 -0.058 | -0.018 -0.005 0.040 |
| O31 | 0.041 -0.024 -0.009 | 0.040 0.062 0.059 | 0.038 -0.036 -0.024 | 0.001 0.003 0.003 | -0.002 0.005 0.036 |
| O32 | 0.105 -0.232 -0.051 | -0.087 0.004 0.019 | -0.061 -0.010 -0.009 | -0.167 -0.106 -0.048 | 0.055 0.040 -0.010 |
| P1 | -0.064 0.109 0.013 | -0.089 -0.036 -0.052 | -0.168 -0.032 -0.123 | -0.045 -0.176 0.200 | -0.084 0.113 0.241 |
| P2 | -0.051 0.059 0.020 | -0.081 -0.076 0.023 | -0.087 -0.023 0.042 | 0.057 0.273 0.207 | -0.081 -0.065 0.260 |
| P3 | 0.006 -0.003 -0.046 | 0.068 0.174 0.004 | 0.009 -0.091 0.044 | 0.042 -0.140 -0.287 | -0.046 0.159 0.247 |
| P4 | -0.045 0.020 0.024 | 0.149 0.125 0.058 | 0.131 -0.114 0.014 | -0.023 0.006 -0.121 | 0.031 -0.038 0.047 |
| P5 | 0.054 -0.024 -0.042 | 0.068 0.044 -0.043 | 0.049 -0.042 0.052 | 0.008 -0.013 -0.024 | 0.052 -0.058 -0.203 |
| P6 | 0.008 -0.037 -0.010 | 0.065 0.019 0.044 | 0.193 -0.011 0.014 | -0.002 0.021 -0.043 | -0.017 0.042 -0.195 |
| P7 | -0.163 -0.053 -0.024 | -0.071 -0.113 -0.042 | -0.084 0.128 -0.008 | 0.038 0.038 -0.077 | 0.063 -0.070 -0.219 |
| P8 | 0.184 -0.083 0.059 | -0.081 -0.149 -0.008 | -0.016 0.124 -0.058 | 0.112 -0.180 0.186 | 0.009 -0.014 -0.057 |
| Ca1 | 0.037 0.166 -0.047 | -0.167 -0.073 -0.105 | -0.228 0.033 0.021 | 0.002 -0.027 0.021 | 0.001 -0.001 0.016 |
| Ca2 | -0.057 0.057 -0.013 | -0.120 0.141 -0.008 | -0.172 0.014 0.020 | 0.003 0.004 -0.008 | 0.001 -0.013 0.024 |
| Ca3 | 0.002 -0.032 -0.010 | 0.117 0.209 0.083 | 0.259 -0.169 0.039 | 0.001 0.007 -0.007 | -0.001 -0.003 -0.011 |
| Ca4 | 0.052 -0.012 0.042 | 0.125 0.087 0.063 | 0.043 -0.104 -0.024 | 0.000 0.000 -0.005 | -0.001 -0.001 -0.020 |
| Ca5 | -0.051 -0.081 -0.014 | -0.042 -0.191 0.035 | 0.116 0.177 -0.020 | 0.001 0.003 -0.012 | 0.002 0.006 -0.025 |
| Ca6 | 0.347 -0.104 0.045 | -0.160 -0.171 0.016 | -0.090 0.196 0.002 | -0.001 0.021 0.025 | 0.002 0.007 0.004 |
| Sc1 | -0.077 0.093 0.008 | 0.169 0.094 0.086 | 0.071 -0.056 0.041 | 0.005 0.015 -0.009 | -0.008 -0.007 0.034 |
| Sc2 | 0.020 -0.021 -0.019 | 0.134 0.159 -0.043 | 0.065 -0.113 0.077 | 0.001 -0.001 -0.018 | -0.003 0.000 -0.003 |
| Sc3 | 0.159 -0.045 0.048 | -0.058 -0.127 -0.054 | 0.055 0.078 -0.040 | 0.001 -0.005 0.005 | 0.004 0.000 -0.028 |
| Sc4 | -0.159 0.033 -0.019 | -0.112 -0.084 -0.051 | -0.190 0.103 -0.078 | 0.004 0.001 0.021 | 0.001 -0.002 0.001 |

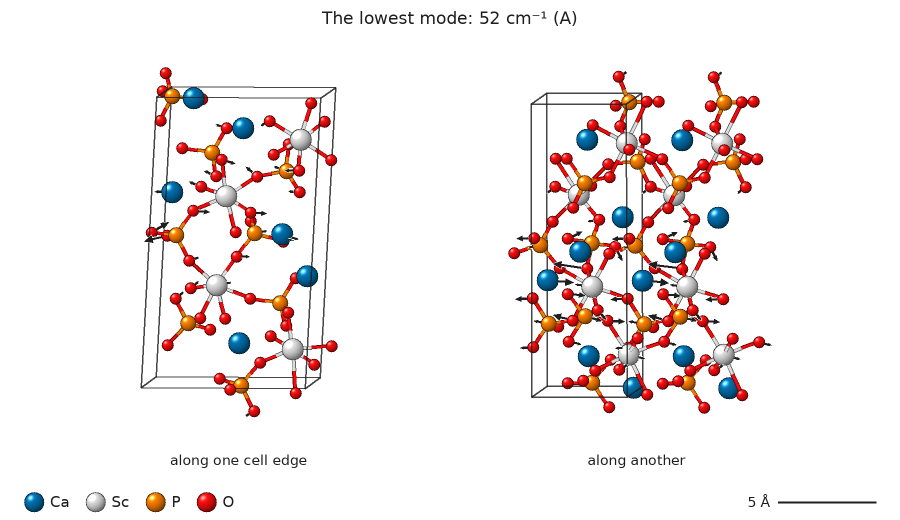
The lowest mode of polymorph F1 of Ca3Sc2P4O16, at 52 cm⁻¹ (A). Its kinetic energy and motion: O 63%, Ca 19%. The arrows give the atoms' displacements, much enlarged and seen along two edges of the cell. Those under 15% of the largest are left out.

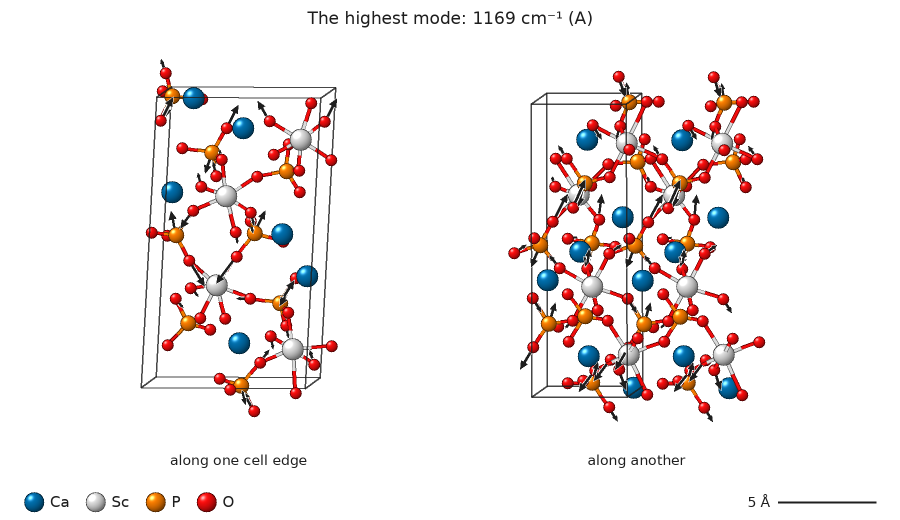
The highest mode of polymorph F1 of Ca3Sc2P4O16, at 1169 cm⁻¹ (A). Its kinetic energy and motion: O 60%, P 40%; stretches P–O out of phase. The arrows give the atoms' displacements, much enlarged and seen along two edges of the cell. Those under 15% of the largest are left out.

### Convergence and error bars

To test the settings, a mode was frozen in, by 0.03 Å for the atom that moves most, in both senses. The table has its normal coordinate Q in Å √amu, and the returned forces projected on it, in eV/(Å √amu). The frequency is 521.47 times the root of (F₋ − F₊)/2Q.

| Mode | k-mesh | Cutoff (eV) | Q | F₊ | F₋ | cm⁻¹ |
| --- | --- | --- | --- | --- | --- | --- |
| 326 cm⁻¹ (A) | 5×3×2 | 500 | 0.45656 | -0.178077 | 0.180186 | 326.64 |
| 326 cm⁻¹ (A) | 7×4×3 | 500 | 0.45656 | -0.178076 | 0.180187 | 326.64 |
| 326 cm⁻¹ (A) | 5×3×2 | 650 | 0.45656 | -0.178021 | 0.180254 | 326.64 |
| 1169 cm⁻¹ (A) | 5×3×2 | 500 | 0.37017 | -1.865340 | 1.882269 | 1173.25 |
| 1169 cm⁻¹ (A) | 7×4×3 | 500 | 0.37017 | -1.865338 | 1.882268 | 1173.25 |
| 1169 cm⁻¹ (A) | 5×3×2 | 650 | 0.37017 | -1.865855 | 1.883017 | 1173.44 |

So the mode at 326 cm⁻¹ (A) moves by 0.00 for the finer mesh, 0.01 for the higher cutoff, 0.18 for freezing the mode in place of single atoms and 0.12 for the noise in the force constants, which add in quadrature to ±0.3 cm⁻¹.

So the mode at 1169 cm⁻¹ (A) moves by 0.00 for the finer mesh, 0.20 for the higher cutoff, 3.86 for freezing the mode in place of single atoms and 0.11 for the noise in the force constants, which add in quadrature to ±3.9 cm⁻¹.

A frozen mode moves its atoms further than the force constants' step does, so in a stiff bond the change from freezing it is largely that longer step's anharmonicity, and overstates the error.

The error bars are numerical, and rounded up. They leave out the functional's own error, which is usually the larger, and all effects of temperature.

### Against the learned potential

The search for structures calculated the same modes in its learned interatomic potential, which is neither PET-MAD nor PET-OMat, and returned the frequencies in the last column.

| Place | DFT (cm⁻¹) | Potential (cm⁻¹) |
| --- | --- | --- |
| 1 | 52 | 58 |
| 2 | 76 | 76 |
| 3 | 80 | 82 |
| 4 | 87 | 87 |
| 5 | 93 | 95 |
| 6 | 96 | 99 |
| 7 | 103 | 106 |
| 8 | 106 | 110 |
| 9 | 112 | 113 |
| 10 | 115 | 117 |
| 11 | 121 | 124 |
| 12 | 124 | 125 |
| 13 | 128 | 130 |
| 14 | 132 | 134 |
| 15 | 136 | 139 |
| 16 | 141 | 143 |
| 17 | 142 | 147 |
| 18 | 147 | 150 |
| 19 | 157 | 159 |
| 20 | 160 | 163 |
| 21 | 162 | 164 |
| 22 | 165 | 169 |
| 23 | 167 | 170 |
| 24 | 169 | 172 |
| 25 | 175 | 176 |
| 26 | 176 | 179 |
| 27 | 181 | 183 |
| 28 | 185 | 186 |
| 29 | 185 | 188 |
| 30 | 190 | 192 |
| 31 | 195 | 194 |
| 32 | 197 | 200 |
| 33 | 198 | 203 |
| 34 | 203 | 206 |
| 35 | 205 | 209 |
| 36 | 208 | 211 |
| 37 | 212 | 214 |
| 38 | 216 | 220 |
| 39 | 219 | 222 |
| 40 | 219 | 223 |
| 41 | 223 | 229 |
| 42 | 228 | 231 |
| 43 | 232 | 235 |
| 44 | 234 | 237 |
| 45 | 238 | 242 |
| 46 | 242 | 246 |
| 47 | 246 | 250 |
| 48 | 248 | 253 |
| 49 | 255 | 259 |
| 50 | 258 | 261 |
| 51 | 259 | 262 |
| 52 | 263 | 265 |
| 53 | 265 | 269 |
| 54 | 267 | 271 |
| 55 | 269 | 274 |
| 56 | 274 | 278 |
| 57 | 280 | 283 |
| 58 | 284 | 288 |
| 59 | 286 | 290 |
| 60 | 290 | 295 |
| 61 | 292 | 298 |
| 62 | 297 | 301 |
| 63 | 306 | 310 |
| 64 | 310 | 316 |
| 65 | 315 | 321 |
| 66 | 324 | 329 |
| 67 | 326 | 335 |
| 68 | 333 | 341 |
| 69 | 338 | 346 |
| 70 | 340 | 347 |
| 71 | 348 | 354 |
| 72 | 367 | 374 |
| 73 | 381 | 390 |
| 74 | 385 | 394 |
| 75 | 389 | 399 |
| 76 | 397 | 406 |
| 77 | 401 | 410 |
| 78 | 410 | 420 |
| 79 | 415 | 425 |
| 80 | 425 | 434 |
| 81 | 437 | 447 |
| 82 | 440 | 449 |
| 83 | 444 | 453 |
| 84 | 457 | 466 |
| 85 | 459 | 470 |
| 86 | 464 | 474 |
| 87 | 470 | 478 |
| 88 | 471 | 480 |
| 89 | 477 | 485 |
| 90 | 478 | 488 |
| 91 | 490 | 500 |
| 92 | 528 | 543 |
| 93 | 538 | 553 |
| 94 | 545 | 560 |
| 95 | 546 | 561 |
| 96 | 548 | 563 |
| 97 | 550 | 564 |
| 98 | 557 | 570 |
| 99 | 558 | 572 |
| 100 | 566 | 581 |
| 101 | 574 | 589 |
| 102 | 575 | 590 |
| 103 | 583 | 599 |
| 104 | 586 | 600 |
| 105 | 589 | 604 |
| 106 | 603 | 617 |
| 107 | 606 | 621 |
| 108 | 611 | 626 |
| 109 | 616 | 630 |
| 110 | 623 | 639 |
| 111 | 626 | 641 |
| 112 | 628 | 644 |
| 113 | 645 | 660 |
| 114 | 654 | 669 |
| 115 | 660 | 676 |
| 116 | 920 | 928 |
| 117 | 932 | 955 |
| 118 | 959 | 981 |
| 119 | 966 | 987 |
| 120 | 981 | 1003 |
| 121 | 984 | 1006 |
| 122 | 986 | 1007 |
| 123 | 991 | 1012 |
| 124 | 992 | 1013 |
| 125 | 996 | 1016 |
| 126 | 999 | 1021 |
| 127 | 1006 | 1028 |
| 128 | 1008 | 1029 |
| 129 | 1013 | 1035 |
| 130 | 1018 | 1041 |
| 131 | 1021 | 1043 |
| 132 | 1024 | 1046 |
| 133 | 1026 | 1048 |
| 134 | 1035 | 1056 |
| 135 | 1045 | 1067 |
| 136 | 1049 | 1072 |
| 137 | 1058 | 1079 |
| 138 | 1060 | 1082 |
| 139 | 1066 | 1088 |
| 140 | 1079 | 1098 |
| 141 | 1091 | 1114 |
| 142 | 1100 | 1121 |
| 143 | 1123 | 1147 |
| 144 | 1128 | 1152 |
| 145 | 1143 | 1168 |
| 146 | 1154 | 1178 |
| 147 | 1169 | 1196 |

Paired in order of frequency, the learned potential's 147 optical modes differ from DFT's by 13 cm⁻¹ in root mean square, and by 26 at most. Above 100 cm⁻¹ the potential is 2.1% higher at the median. Its lowest is 58 cm⁻¹ and its highest 1196. Each method is on its own relaxed cell.

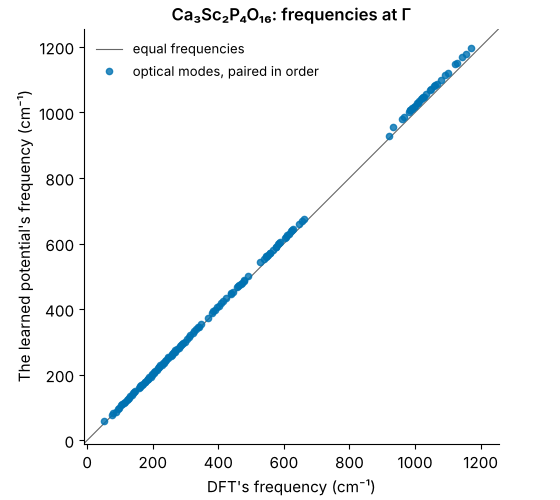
The optical frequencies at Γ of polymorph F1 of Ca3Sc2P4O16, in the learned potential against DFT, paired in order of frequency and not by symmetry. An imaginary frequency is drawn as negative.


```
Our DFT code, r²SCAN+rVV10, a relaxation of the cell and the atoms: 50 atoms (P1 at rest), 5×3×2 k-points, 500 eV, 8 s on one NVIDIA H100 GPU
Our DFT code, r²SCAN+rVV10, the forces and stress at rest: 50 atoms (P1 at rest), 5×3×2 k-points, 500 eV, 4 s on one NVIDIA H100 GPU
Our DFT code, r²SCAN+rVV10, the forces of a displaced cell: 50 atoms (P1 at rest), 5×3×2 k-points, 500 eV, 4 s (median of 300 runs) on one NVIDIA H100 GPU
Our DFT code, r²SCAN+rVV10, the forces of a frozen mode: 50 atoms (P1 at rest), 5×3×2 k-points, 500 eV, 4 s (median of 4 runs) on one NVIDIA H100 GPU
Our DFT code, r²SCAN+rVV10, the forces of a frozen mode: 50 atoms (P1 at rest), 7×4×3 k-points, 500 eV, 6 s (median of 4 runs) on one NVIDIA H100 GPU
Our DFT code, r²SCAN+rVV10, the forces of a frozen mode: 50 atoms (P1 at rest), 5×3×2 k-points, 650 eV, 5 s (median of 4 runs) on one NVIDIA H100 GPU
```

### Limits

Only Γ was calculated, so these modes say nothing of distortions that enlarge the cell. They are harmonic, at 0 K.

## Permittivity and Born charges: polymorph F1 of Ca3Sc2P4O16

The state of this polymorph that was run is F1-1.

### The electrons' response

A steady field polarises the electrons while the nuclei stay where they are. Density-functional perturbation theory gives that response, local fields included, here in r²SCAN in our DFT code, starting from a mesh of 4×3×2 k-points. The cell is the one that was relaxed for the vibrations, in r²SCAN+rVV10, and the axes are its Cartesian ones. The gap in this run is 5.01 eV.

It returned the following, as our script lays it out, with the sites numbered from 0 in the order O1, O2, O3, O4, O5, O6, O7, O8, O9, O10, O11, O12, O13, O14, O15, O16, O17, O18, O19, O20, O21, O22, O23, O24, O25, O26, O27, O28, O29, O30, O31, O32, P1, P2, P3, P4, P5, P6, P7, P8, Ca1, Ca2, Ca3, Ca4, Ca5, Ca6, Sc1, Sc2, Sc3, Sc4.

```
  ε∞ (high-frequency dielectric tensor):
        2.886776    -0.007555    -0.010926
       -0.007555     2.901398     0.001158
       -0.010926     0.001158     2.938802
  Born effective charges Z* (e; rows j = field, columns β = displacement):
    site 0:
         -1.225502     0.269288    -0.086529
          0.185396    -1.875167     0.978029
          0.053764     0.960879    -2.431651
    site 1:
         -1.658490     0.550448     0.742974
          0.676553    -1.748774    -1.002938
          0.964669    -1.015505    -2.469203
    site 2:
         -1.510260     0.149011     0.190767
          0.191075    -1.460111    -0.403559
          0.342816    -0.431101    -2.287178
    site 3:
         -1.954743    -0.700230    -0.129428
         -0.601830    -1.763485     0.207161
         -0.125337     0.195705    -1.659880
    site 4:
         -1.903654     0.272139    -0.012140
          0.197825    -2.183719     0.193226
          0.012281     0.241529    -1.180439
    site 5:
         -1.331638    -0.126046     0.205960
         -0.195418    -2.448341    -0.843980
          0.119522    -0.875908    -1.954033
    site 6:
         -1.574200    -0.342860    -0.402173
         -0.365931    -1.726691     0.172332
         -0.399564     0.204871    -1.854068
    site 7:
         -1.128113    -0.270434     0.020634
         -0.266438    -2.999272     0.295499
          0.131596     0.480391    -1.490794
    site 8:
         -2.241137     0.333940    -0.835497
          0.339409    -1.302340     0.400681
         -1.035548     0.441954    -2.177397
    site 9:
         -1.882490     0.394678    -0.183326
          0.316698    -2.014247    -0.023854
         -0.148746     0.058648    -1.580110
    site 10:
         -2.433252    -0.728560     0.655522
         -0.652675    -1.359521     0.203149
          0.674981     0.191472    -2.125032
    site 11:
         -1.115346    -0.143123    -0.014618
          0.032375    -2.628594    -0.868825
         -0.010620    -0.986124    -2.139394
    site 12:
         -2.313583     0.477555    -1.014816
          0.479337    -1.443722     0.292355
         -0.913062     0.273444    -2.081189
    site 13:
         -2.702562     0.604184     0.467906
          0.642825    -1.380031    -0.169524
          0.423807    -0.101839    -1.488878
    site 14:
         -2.587354    -0.333166     0.849793
         -0.233710    -1.397097     0.324883
          0.756381     0.352125    -1.794319
    site 15:
         -1.611473    -0.276073     0.179085
         -0.354103    -2.415457     0.003148
          0.161875    -0.027004    -1.572821
    site 16:
         -1.338689    -0.169427    -0.209867
         -0.238556    -2.046336     0.759249
         -0.160184     0.746825    -2.201785
    site 17:
         -2.289277     0.593808     0.736439
          0.631067    -1.430944    -0.527588
          0.947179    -0.582505    -1.903646
    site 18:
         -1.586604     0.316211     0.328672
          0.400617    -1.566064    -0.275984
          0.484784    -0.287875    -2.210229
    site 19:
         -1.535858     0.367427    -0.297672
          0.426601    -1.543297     0.251808
         -0.450103     0.225447    -2.150215
    site 20:
         -1.711994     0.141306    -0.055394
          0.139777    -2.448076     0.448778
          0.032959     0.467277    -1.358839
    site 21:
         -2.033777     0.391964    -0.763545
          0.462724    -1.573496     0.201115
         -0.838245     0.180055    -2.082165
    site 22:
         -1.137271     0.035271     0.057252
          0.110974    -3.020246    -0.592883
         -0.052837    -0.719287    -1.671573
    site 23:
         -1.159827    -0.218202     0.002998
         -0.143799    -3.062345     0.575499
          0.096348     0.680500    -1.687380
    site 24:
         -2.309890     0.270532    -0.943610
          0.230010    -1.433183     0.369341
         -0.902499     0.338203    -2.041295
    site 25:
         -2.292922     0.305639    -0.013847
          0.395383    -1.260583    -0.056241
         -0.034698    -0.069721    -1.606133
    site 26:
         -2.355805    -0.760061     0.467154
         -0.790142    -1.513812     0.210072
          0.527887     0.149532    -1.909731
    site 27:
         -1.254020    -0.199461    -0.051451
         -0.208210    -2.381326    -0.939836
         -0.006072    -0.921834    -2.059089
    site 28:
         -2.417426    -0.835343    -0.482473
         -0.860451    -1.556420    -0.215431
         -0.582240    -0.183672    -1.836860
    site 29:
         -2.152998     0.488999     0.814149
          0.543747    -1.604749    -0.176865
          0.792007    -0.177450    -1.993248
    site 30:
         -2.535149    -0.558389     0.067908
         -0.426749    -1.476118     0.007867
          0.072170    -0.034366    -1.746779
    site 31:
         -2.118800    -0.399968    -0.170826
         -0.524956    -1.646047    -0.172136
         -0.109020    -0.134373    -1.620467
    site 32:
          4.125355    -0.188418     0.009335
         -0.289377     3.507800     0.145575
         -0.427092     0.217133     3.813778
    site 33:
          3.107096    -0.067412     0.225634
          0.177269     3.789106     0.004202
         -0.289141    -0.109708     3.829203
    site 34:
          3.679313     0.493981     0.375485
          0.145512     3.761356    -0.117146
         -0.275599    -0.153129     3.799303
    site 35:
          3.819219     0.170027     0.293418
         -0.297322     3.496707     0.817169
          0.023220     0.655958     3.404806
    site 36:
          4.335831    -0.168881     0.051153
         -0.326226     3.075997    -0.019263
          0.018086    -0.065238     3.452948
    site 37:
          3.339806     0.055357    -0.056421
         -0.174879     3.667322    -0.069831
          0.013133     0.026346     3.719059
    site 38:
          3.634273     0.455210     0.203629
          0.056105     3.832824    -0.200418
         -0.254462    -0.322477     3.748113
    site 39:
          3.743682     0.441053    -0.203511
         -0.087494     3.872070     0.178935
          0.298872     0.433685     3.587545
    site 40:
          2.279468     0.032874    -0.064581
          0.131774     2.609263     0.032206
         -0.049054    -0.025640     2.429119
    site 41:
          2.467662     0.025199     0.083990
          0.066922     2.642404     0.026302
         -0.012319     0.032486     2.537047
    site 42:
          2.475107    -0.064846    -0.160903
          0.150810     2.200844    -0.157166
         -0.181519    -0.127784     2.618818
    site 43:
          2.340088    -0.057013    -0.068533
         -0.107015     2.499764     0.018138
          0.017705    -0.105371     2.406976
    site 44:
          2.391960    -0.082510     0.128227
         -0.010047     2.634158     0.107820
          0.026552     0.129394     2.557977
    site 45:
          2.457060    -0.094227    -0.166186
         -0.079251     2.238394    -0.041845
          0.000337    -0.025737     2.587048
    site 46:
          3.499128    -0.097617    -0.370281
         -0.143387     3.707785     0.039170
         -0.253421    -0.118135     4.058993
    site 47:
          3.888303    -0.255132    -0.144250
          0.008288     4.079950    -0.324042
          0.713469    -0.052823     3.899965
    site 48:
          3.985443    -0.312081     0.160838
          0.102803     4.000567    -0.038658
         -0.702193    -0.045939     3.770621
    site 49:
          3.835313    -0.186621    -0.417049
          0.136090     4.093299    -0.025696
          0.507177     0.016688     4.144499
  Z* charge neutrality: 0.02553766 e pre-enforcement
  ε∞ is read to err by 0.006090, Z* by 0.021456 e
```

This build chooses its own k-points for the field. Its relative estimates, times the values, put the error of ε∞ at 0.00609 and that of the charges at 0.0215 e.

The principal values of the electronic permittivity ε∞ are 2.882, 2.904 and 2.941, with a mean of 2.909. Their square roots, 1.698, 1.704 and 1.715, are the refractive indices well below the gap and above the vibrations.

### Born charges

A Born charge Z*(αβ) is the dipole along α that appears for each Å that the atom moves along β, which is also the force along β in a field along α. The charges have to sum to zero over the cell. Our DFT code's raw ones missed that by 0.026 e, which it took off itself. The printed tensors come to the following in e, for one atom of each site:

| Site | Atoms | Mean | Principal values of the symmetric part |
| --- | --- | --- | --- |
| O1 | 1 | -1.844 | -3.17 -1.35 -1.00 |
| O2 | 1 | -1.959 | -3.72 -1.12 -1.04 |
| O3 | 1 | -1.753 | -2.55 -1.44 -1.27 |
| O4 | 1 | -1.793 | -2.52 -1.76 -1.10 |
| O5 | 1 | -1.756 | -2.35 -1.79 -1.13 |
| O6 | 1 | -1.911 | -3.10 -1.55 -1.09 |
| O7 | 1 | -1.718 | -2.15 -1.95 -1.05 |
| O8 | 1 | -1.873 | -3.13 -1.40 -1.09 |
| O9 | 1 | -1.907 | -3.29 -1.30 -1.13 |
| O10 | 1 | -1.826 | -2.33 -1.69 -1.46 |
| O11 | 1 | -1.973 | -3.21 -1.71 -1.01 |
| O12 | 1 | -1.961 | -3.34 -1.43 -1.11 |
| O13 | 1 | -1.946 | -3.33 -1.36 -1.15 |
| O14 | 1 | -1.857 | -3.09 -1.36 -1.13 |
| O15 | 1 | -1.926 | -3.19 -1.43 -1.16 |
| O16 | 1 | -1.867 | -2.53 -1.71 -1.37 |
| O17 | 1 | -1.862 | -2.88 -1.63 -1.08 |
| O18 | 1 | -1.875 | -3.32 -1.25 -1.06 |
| O19 | 1 | -1.788 | -2.58 -1.57 -1.21 |
| O20 | 1 | -1.743 | -2.49 -1.61 -1.13 |
| O21 | 1 | -1.840 | -2.64 -1.69 -1.19 |
| O22 | 1 | -1.896 | -2.99 -1.54 -1.16 |
| O23 | 1 | -1.943 | -3.29 -1.41 -1.13 |
| O24 | 1 | -1.970 | -3.32 -1.44 -1.14 |
| O25 | 1 | -1.928 | -3.21 -1.40 -1.18 |
| O26 | 1 | -1.720 | -2.40 -1.62 -1.14 |
| O27 | 1 | -1.926 | -3.05 -1.69 -1.04 |
| O28 | 1 | -1.898 | -3.18 -1.37 -1.15 |
| O29 | 1 | -1.937 | -3.17 -1.62 -1.02 |
| O30 | 1 | -1.917 | -3.06 -1.57 -1.13 |
| O31 | 1 | -1.919 | -2.73 -1.75 -1.28 |
| O32 | 1 | -1.795 | -2.45 -1.59 -1.35 |
| P1 | 1 | 3.816 | 3.39 3.72 4.34 |
| P2 | 1 | 3.575 | 3.10 3.75 3.87 |
| P3 | 1 | 3.747 | 3.36 3.82 4.06 |
| P4 | 1 | 3.574 | 2.69 3.83 4.20 |
| P5 | 1 | 3.622 | 3.03 3.45 4.38 |
| P6 | 1 | 3.575 | 3.33 3.67 3.73 |
| P7 | 1 | 3.738 | 3.40 3.67 4.15 |
| P8 | 1 | 3.734 | 3.38 3.68 4.14 |
| Ca1 | 1 | 2.439 | 2.24 2.45 2.63 |
| Ca2 | 1 | 2.549 | 2.45 2.54 2.66 |
| Ca3 | 1 | 2.432 | 2.16 2.37 2.77 |
| Ca4 | 1 | 2.416 | 2.29 2.41 2.54 |
| Ca5 | 1 | 2.528 | 2.33 2.53 2.72 |
| Ca6 | 1 | 2.428 | 2.20 2.46 2.63 |
| Sc1 | 1 | 3.755 | 3.32 3.75 4.20 |
| Sc2 | 1 | 3.956 | 3.60 3.91 4.36 |
| Sc3 | 1 | 3.919 | 3.57 4.00 4.19 |
| Sc4 | 1 | 4.024 | 3.83 4.09 4.15 |

The mean Born charges are -1.87 on O (nominally -2), +3.67 on P (nominally +5), +2.47 on Ca (nominally +2) and +3.91 on Sc (nominally +3). A Born charge differs from the ion's own charge because electrons shift along the bonds as their lengths change. The nominal charges are only those assumed for the formula, and needn't be the ions' own.

### The lattice's part

In a slow field the ions move too, along the modes that were calculated for the vibrations at Γ. A mode with the mass-weighted eigenvector e has the dipole p(α) = Σ Z*(αβ) e(β)/√m, summed over the atoms, and adds 4π(e²/4πε₀) p(α) p(β)/(V ω²) to the permittivity, where e²/4πε₀ = 14.400 eV Å.

For the mode that adds most, at 326 cm⁻¹ (A), |p|² is 1.52416 e²/amu, ω² is 0.39193 eV/Å²/amu and V is 632.61 Å³. So it adds 4π × 14.400 × 1.52416/(632.61 × 0.39193) = 1.112 to the trace, or 0.371 to the mean. All the real modes that carry a dipole follow.

| cm⁻¹ | Symmetry | Dipole p (e/√amu) | Δε xx | yy | zz | yz | xz | xy | Mean |
| --- | --- | --- | --- | --- | --- | --- | --- | --- | --- |
| 52.0 | A | 0.1848 0.0436 0.0115 | 0.981 | 0.055 | 0.004 | 0.014 | 0.061 | 0.232 | 0.347 |
| 76.4 | A | -0.0987 0.0041 -0.0232 | 0.130 | 0.000 | 0.007 | -0.001 | 0.031 | -0.005 | 0.046 |
| 80.1 | A | -0.0407 0.0870 0.0205 | 0.020 | 0.092 | 0.005 | 0.022 | -0.010 | -0.043 | 0.039 |
| 86.6 | A | -0.0941 -0.0493 0.0215 | 0.092 | 0.025 | 0.005 | -0.011 | -0.021 | 0.048 | 0.041 |
| 93.3 | A | -0.0130 -0.0616 0.2589 | 0.002 | 0.034 | 0.599 | -0.142 | -0.030 | 0.007 | 0.211 |
| 96.1 | A | 0.1004 -0.0364 0.0377 | 0.085 | 0.011 | 0.012 | -0.012 | 0.032 | -0.031 | 0.036 |
| 102.9 | A | -0.0581 0.0526 -0.0159 | 0.025 | 0.020 | 0.002 | -0.006 | 0.007 | -0.022 | 0.016 |
| 106.5 | A | 0.0252 0.0559 0.0946 | 0.004 | 0.021 | 0.061 | 0.036 | 0.016 | 0.010 | 0.029 |
| 112.1 | A | -0.1428 0.0998 0.0410 | 0.126 | 0.062 | 0.010 | 0.025 | -0.036 | -0.088 | 0.066 |
| 114.7 | A | 0.0350 -0.0600 -0.0786 | 0.007 | 0.021 | 0.037 | 0.028 | -0.016 | -0.012 | 0.022 |
| 121.0 | A | -0.0847 0.0103 0.0123 | 0.038 | 0.001 | 0.001 | 0.001 | -0.006 | -0.005 | 0.013 |
| 124.0 | A | 0.0711 -0.1692 0.0000 | 0.026 | 0.145 | 0.000 | 0.000 | 0.000 | -0.061 | 0.057 |
| 128.5 | A | 0.1311 0.1838 -0.0321 | 0.081 | 0.159 | 0.005 | -0.028 | -0.020 | 0.114 | 0.082 |
| 131.7 | A | 0.1063 0.0377 -0.0540 | 0.051 | 0.006 | 0.013 | -0.009 | -0.026 | 0.018 | 0.023 |
| 136.1 | A | 0.0067 0.0359 -0.1351 | 0.000 | 0.005 | 0.077 | -0.020 | -0.004 | 0.001 | 0.027 |
| 140.7 | A | -0.0513 0.0719 -0.1787 | 0.010 | 0.020 | 0.125 | -0.050 | 0.036 | -0.015 | 0.052 |
| 142.4 | A | 0.0301 -0.2137 0.1116 | 0.003 | 0.175 | 0.048 | -0.092 | 0.013 | -0.025 | 0.076 |
| 146.8 | A | 0.0131 0.1236 0.1380 | 0.001 | 0.055 | 0.069 | 0.062 | 0.007 | 0.006 | 0.041 |
| 157.2 | A | 0.1519 0.0546 -0.0441 | 0.073 | 0.009 | 0.006 | -0.008 | -0.021 | 0.026 | 0.029 |
| 160.1 | A | -0.0427 -0.0981 -0.1847 | 0.006 | 0.029 | 0.103 | 0.055 | 0.024 | 0.013 | 0.046 |
| 161.5 | A | -0.0740 -0.2236 0.1098 | 0.016 | 0.149 | 0.036 | -0.073 | -0.024 | 0.049 | 0.067 |
| 165.2 | A | 0.0975 0.1361 0.0632 | 0.027 | 0.053 | 0.011 | 0.025 | 0.018 | 0.038 | 0.030 |
| 166.8 | A | 0.0985 -0.2569 -0.1216 | 0.027 | 0.185 | 0.041 | 0.087 | -0.033 | -0.071 | 0.084 |
| 169.1 | A | -0.1123 0.0527 -0.0797 | 0.034 | 0.008 | 0.017 | -0.011 | 0.024 | -0.016 | 0.020 |
| 175.3 | A | -0.0277 0.0850 0.0450 | 0.002 | 0.018 | 0.005 | 0.010 | -0.003 | -0.006 | 0.008 |
| 176.4 | A | 0.2179 0.1564 -0.1364 | 0.119 | 0.061 | 0.047 | -0.053 | -0.074 | 0.085 | 0.075 |
| 181.3 | A | -0.0483 -0.1148 0.0500 | 0.006 | 0.031 | 0.006 | -0.014 | -0.006 | 0.013 | 0.014 |
| 185.1 | A | -0.3368 0.0663 -0.1866 | 0.258 | 0.010 | 0.079 | -0.028 | 0.143 | -0.051 | 0.116 |
| 185.3 | A | 0.0760 -0.1460 -0.0375 | 0.013 | 0.048 | 0.003 | 0.012 | -0.006 | -0.025 | 0.022 |
| 189.8 | A | -0.0433 -0.1841 -0.3472 | 0.004 | 0.073 | 0.260 | 0.138 | 0.032 | 0.017 | 0.113 |
| 195.1 | A | 0.0416 0.0271 -0.0423 | 0.004 | 0.002 | 0.004 | -0.002 | -0.004 | 0.002 | 0.003 |
| 196.9 | A | -0.0206 0.0289 -0.0446 | 0.001 | 0.002 | 0.004 | -0.003 | 0.002 | -0.001 | 0.002 |
| 198.4 | A | -0.0588 0.1463 0.2509 | 0.007 | 0.042 | 0.124 | 0.073 | -0.029 | -0.017 | 0.058 |
| 202.6 | A | 0.0073 -0.0203 -0.0333 | 0.000 | 0.001 | 0.002 | 0.001 | 0.000 | 0.000 | 0.001 |
| 204.8 | A | 0.2441 0.0683 0.2509 | 0.110 | 0.009 | 0.117 | 0.032 | 0.114 | 0.031 | 0.079 |
| 208.2 | A | -0.3249 0.2861 0.1548 | 0.189 | 0.147 | 0.043 | 0.079 | -0.090 | -0.167 | 0.126 |
| 212.4 | A | -0.0089 0.2405 -0.0882 | 0.000 | 0.100 | 0.013 | -0.037 | 0.001 | -0.004 | 0.038 |
| 216.3 | A | -0.4115 -0.0948 -0.0400 | 0.281 | 0.015 | 0.003 | 0.006 | 0.027 | 0.065 | 0.100 |
| 218.7 | A | 0.1747 -0.1092 -0.2402 | 0.050 | 0.019 | 0.094 | 0.043 | -0.068 | -0.031 | 0.054 |
| 218.9 | A | 0.1749 -0.1731 -0.1639 | 0.050 | 0.049 | 0.044 | 0.046 | -0.047 | -0.049 | 0.047 |
| 223.3 | A | -0.1787 0.1493 -0.1525 | 0.050 | 0.035 | 0.036 | -0.036 | 0.042 | -0.042 | 0.040 |
| 228.4 | A | 0.0789 -0.3549 0.2548 | 0.009 | 0.188 | 0.097 | -0.135 | 0.030 | -0.042 | 0.098 |
| 231.5 | A | 0.2601 -0.0442 0.0287 | 0.098 | 0.003 | 0.001 | -0.002 | 0.011 | -0.017 | 0.034 |
| 234.3 | A | 0.1348 -0.1463 -0.0950 | 0.026 | 0.030 | 0.013 | 0.020 | -0.018 | -0.028 | 0.023 |
| 238.2 | A | 0.2189 -0.4284 0.1005 | 0.066 | 0.251 | 0.014 | -0.059 | 0.030 | -0.128 | 0.110 |
| 241.8 | A | -0.0109 0.3125 -0.1628 | 0.000 | 0.130 | 0.035 | -0.068 | 0.002 | -0.005 | 0.055 |
| 246.1 | A | 0.1037 0.0248 -0.0133 | 0.014 | 0.001 | 0.000 | 0.000 | -0.002 | 0.003 | 0.005 |
| 247.9 | A | 0.0003 -0.3378 0.1216 | 0.000 | 0.144 | 0.019 | -0.052 | 0.000 | 0.000 | 0.054 |
| 254.8 | A | 0.1063 0.2376 -0.3209 | 0.014 | 0.068 | 0.123 | -0.091 | -0.041 | 0.030 | 0.068 |
| 258.0 | A | -0.2235 0.0448 -0.2398 | 0.058 | 0.002 | 0.067 | -0.013 | 0.063 | -0.012 | 0.043 |
| 258.7 | A | 0.4660 0.4397 -0.2065 | 0.252 | 0.225 | 0.050 | -0.106 | -0.112 | 0.238 | 0.176 |
| 262.9 | A | -0.1369 -0.1227 -0.3860 | 0.021 | 0.017 | 0.168 | 0.053 | 0.059 | 0.019 | 0.069 |
| 264.7 | A | 0.1158 -0.1459 0.0510 | 0.015 | 0.024 | 0.003 | -0.008 | 0.007 | -0.019 | 0.014 |
| 267.0 | A | -0.1649 -0.1171 -0.1418 | 0.030 | 0.015 | 0.022 | 0.018 | 0.026 | 0.021 | 0.022 |
| 268.8 | A | -0.1073 -0.0203 0.1514 | 0.012 | 0.000 | 0.025 | -0.003 | -0.017 | 0.002 | 0.012 |
| 273.8 | A | 0.2421 -0.2198 -0.0017 | 0.061 | 0.050 | 0.000 | 0.000 | 0.000 | -0.055 | 0.037 |
| 279.5 | A | -0.3398 -0.5279 0.1514 | 0.115 | 0.277 | 0.023 | -0.080 | -0.051 | 0.179 | 0.138 |
| 283.5 | A | -0.6307 -0.0142 -0.4110 | 0.385 | 0.000 | 0.163 | 0.006 | 0.251 | 0.009 | 0.183 |
| 286.4 | A | -0.1527 -0.2819 -0.5072 | 0.022 | 0.075 | 0.244 | 0.136 | 0.073 | 0.041 | 0.114 |
| 290.0 | A | 0.5415 0.1611 -0.1562 | 0.271 | 0.024 | 0.023 | -0.023 | -0.078 | 0.081 | 0.106 |
| 292.2 | A | 0.0686 -0.0622 0.0933 | 0.004 | 0.004 | 0.008 | -0.005 | 0.006 | -0.004 | 0.005 |
| 297.3 | A | -0.0669 0.2314 0.0469 | 0.004 | 0.047 | 0.002 | 0.010 | -0.003 | -0.014 | 0.018 |
| 305.9 | A | -0.7788 -0.2193 -0.0974 | 0.504 | 0.040 | 0.008 | 0.018 | 0.063 | 0.142 | 0.184 |
| 310.0 | A | 0.0290 -0.1334 0.0848 | 0.001 | 0.014 | 0.006 | -0.009 | 0.002 | -0.003 | 0.007 |
| 315.0 | A | -0.5401 -0.3719 0.3417 | 0.229 | 0.108 | 0.091 | -0.100 | -0.145 | 0.157 | 0.143 |
| 324.1 | A | -0.1468 0.4463 0.4822 | 0.016 | 0.148 | 0.172 | 0.159 | -0.052 | -0.049 | 0.112 |
| 326.5 | A | 0.5416 -0.2761 -1.0745 | 0.214 | 0.056 | 0.843 | 0.217 | -0.425 | -0.109 | 0.371 |
| 333.1 | A | 0.2437 0.3424 -0.3590 | 0.042 | 0.082 | 0.090 | -0.086 | -0.061 | 0.059 | 0.071 |
| 338.2 | A | 0.1336 -0.3035 -0.1173 | 0.012 | 0.063 | 0.009 | 0.024 | -0.011 | -0.028 | 0.028 |
| 340.0 | A | 0.5425 -0.3187 0.7390 | 0.198 | 0.068 | 0.367 | -0.158 | 0.270 | -0.116 | 0.211 |
| 347.6 | A | 0.5586 -0.5145 0.0417 | 0.201 | 0.170 | 0.001 | -0.014 | 0.015 | -0.185 | 0.124 |
| 367.0 | A | 0.1731 0.3639 -0.1433 | 0.017 | 0.076 | 0.012 | -0.030 | -0.014 | 0.036 | 0.035 |
| 381.4 | A | 0.0948 0.8763 0.3283 | 0.005 | 0.411 | 0.058 | 0.154 | 0.017 | 0.044 | 0.158 |
| 385.0 | A | -0.3124 0.2100 -0.2920 | 0.051 | 0.023 | 0.045 | -0.032 | 0.048 | -0.034 | 0.040 |
| 389.5 | A | 0.1942 0.0919 -0.1095 | 0.019 | 0.004 | 0.006 | -0.005 | -0.011 | 0.009 | 0.010 |
| 396.6 | A | -0.1290 0.2403 -0.0037 | 0.008 | 0.029 | 0.000 | 0.000 | 0.000 | -0.015 | 0.012 |
| 400.7 | A | -0.0905 0.0734 -0.0981 | 0.004 | 0.003 | 0.005 | -0.003 | 0.004 | -0.003 | 0.004 |
| 409.7 | A | 0.0365 -0.1204 -0.4153 | 0.001 | 0.007 | 0.080 | 0.023 | -0.007 | -0.002 | 0.029 |
| 414.6 | A | -0.0085 0.1495 -0.2095 | 0.000 | 0.010 | 0.020 | -0.014 | 0.001 | -0.001 | 0.010 |
| 424.7 | A | 0.1291 -0.1370 -0.0085 | 0.007 | 0.008 | 0.000 | 0.001 | 0.000 | -0.008 | 0.005 |
| 437.2 | A | 0.0095 -0.0373 -0.1186 | 0.000 | 0.001 | 0.006 | 0.002 | 0.000 | 0.000 | 0.002 |
| 440.0 | A | 0.1497 0.3184 0.1669 | 0.009 | 0.041 | 0.011 | 0.021 | 0.010 | 0.019 | 0.020 |
| 443.6 | A | 0.0302 -0.0303 -0.0019 | 0.000 | 0.000 | 0.000 | 0.000 | 0.000 | 0.000 | 0.000 |
| 457.2 | A | -0.1539 0.4047 -0.0298 | 0.009 | 0.061 | 0.000 | -0.004 | 0.002 | -0.023 | 0.023 |
| 459.4 | A | -0.0647 0.1564 0.1996 | 0.002 | 0.009 | 0.015 | 0.012 | -0.005 | -0.004 | 0.008 |
| 463.6 | A | -0.2604 0.0740 0.0489 | 0.025 | 0.002 | 0.001 | 0.001 | -0.005 | -0.007 | 0.009 |
| 470.3 | A | -0.0432 -0.1030 0.2864 | 0.001 | 0.004 | 0.029 | -0.010 | -0.004 | 0.002 | 0.011 |
| 470.8 | A | 0.0643 -0.1773 -0.0218 | 0.001 | 0.011 | 0.000 | 0.001 | 0.000 | -0.004 | 0.004 |
| 476.8 | A | -0.0069 0.0366 -0.2242 | 0.000 | 0.000 | 0.017 | -0.003 | 0.001 | 0.000 | 0.006 |
| 478.3 | A | -0.0800 -0.2050 0.1484 | 0.002 | 0.014 | 0.007 | -0.010 | -0.004 | 0.006 | 0.008 |
| 489.8 | A | 0.0905 -0.0910 0.1341 | 0.003 | 0.003 | 0.006 | -0.004 | 0.004 | -0.003 | 0.004 |
| 528.1 | A | -0.0181 0.5439 -0.1920 | 0.000 | 0.083 | 0.010 | -0.029 | 0.001 | -0.003 | 0.031 |
| 538.2 | A | -0.0009 0.1965 -0.2022 | 0.000 | 0.010 | 0.011 | -0.011 | 0.000 | 0.000 | 0.007 |
| 545.5 | A | -0.2757 0.2371 -0.0070 | 0.020 | 0.015 | 0.000 | 0.000 | 0.001 | -0.017 | 0.012 |
| 546.2 | A | 0.2115 -0.0965 -0.0409 | 0.012 | 0.002 | 0.000 | 0.001 | -0.002 | -0.005 | 0.005 |
| 548.3 | A | -0.1896 -0.0985 0.2246 | 0.009 | 0.003 | 0.013 | -0.006 | -0.011 | 0.005 | 0.008 |
| 550.2 | A | -0.2359 0.1311 -0.2101 | 0.014 | 0.004 | 0.011 | -0.007 | 0.013 | -0.008 | 0.010 |
| 556.7 | A | 0.1960 0.1370 0.1241 | 0.010 | 0.005 | 0.004 | 0.004 | 0.006 | 0.007 | 0.006 |
| 558.2 | A | 0.1069 0.1469 -0.1429 | 0.003 | 0.005 | 0.005 | -0.005 | -0.004 | 0.004 | 0.004 |
| 565.9 | A | -0.0076 -0.1418 0.2324 | 0.000 | 0.005 | 0.013 | -0.008 | 0.000 | 0.000 | 0.006 |
| 574.4 | A | -0.0819 -0.0874 -0.1155 | 0.002 | 0.002 | 0.003 | 0.002 | 0.002 | 0.002 | 0.002 |
| 575.3 | A | 0.4613 -0.1404 0.1471 | 0.050 | 0.005 | 0.005 | -0.005 | 0.016 | -0.015 | 0.020 |
| 582.9 | A | -0.1426 -0.2156 0.2145 | 0.005 | 0.011 | 0.011 | -0.011 | -0.007 | 0.007 | 0.009 |
| 586.1 | A | 0.0694 -0.0477 -0.0651 | 0.001 | 0.001 | 0.001 | 0.001 | -0.001 | -0.001 | 0.001 |
| 588.6 | A | 0.0226 0.2669 -0.0990 | 0.000 | 0.016 | 0.002 | -0.006 | -0.001 | 0.001 | 0.006 |
| 603.4 | A | 0.1797 0.3447 0.5218 | 0.007 | 0.025 | 0.058 | 0.038 | 0.020 | 0.013 | 0.030 |
| 606.4 | A | -0.3155 0.0355 -0.1047 | 0.021 | 0.000 | 0.002 | -0.001 | 0.007 | -0.002 | 0.008 |
| 610.9 | A | 0.1586 0.1656 0.2192 | 0.005 | 0.006 | 0.010 | 0.008 | 0.007 | 0.005 | 0.007 |
| 615.6 | A | -0.1818 0.0723 0.0330 | 0.007 | 0.001 | 0.000 | 0.000 | -0.001 | -0.003 | 0.003 |
| 622.8 | A | 0.0519 0.2183 -0.2899 | 0.001 | 0.010 | 0.017 | -0.013 | -0.003 | 0.002 | 0.009 |
| 625.9 | A | -0.3140 -0.1486 0.0206 | 0.020 | 0.004 | 0.000 | -0.001 | -0.001 | 0.009 | 0.008 |
| 627.8 | A | 0.1387 -0.2783 -0.4934 | 0.004 | 0.015 | 0.048 | 0.027 | -0.014 | -0.008 | 0.022 |
| 644.8 | A | -0.1884 -0.0646 0.2318 | 0.007 | 0.001 | 0.010 | -0.003 | -0.008 | 0.002 | 0.006 |
| 653.9 | A | 0.1550 -0.0197 -0.0940 | 0.004 | 0.000 | 0.002 | 0.000 | -0.003 | -0.001 | 0.002 |
| 660.4 | A | -0.2216 0.0446 0.0835 | 0.009 | 0.000 | 0.001 | 0.001 | -0.003 | -0.002 | 0.003 |
| 919.8 | A | 0.7283 0.3863 -0.0356 | 0.049 | 0.014 | 0.000 | -0.001 | -0.002 | 0.026 | 0.021 |
| 931.8 | A | 0.8515 0.0905 -0.1189 | 0.065 | 0.001 | 0.001 | -0.001 | -0.009 | 0.007 | 0.022 |
| 959.0 | A | 0.5182 0.8937 0.2063 | 0.023 | 0.068 | 0.004 | 0.016 | 0.009 | 0.039 | 0.031 |
| 966.4 | A | 0.0138 0.1236 0.3460 | 0.000 | 0.001 | 0.010 | 0.004 | 0.000 | 0.000 | 0.004 |
| 980.7 | A | 0.3349 -0.5514 1.1464 | 0.009 | 0.025 | 0.106 | -0.051 | 0.031 | -0.015 | 0.047 |
| 984.1 | A | 0.8702 0.5113 -0.4928 | 0.061 | 0.021 | 0.020 | -0.020 | -0.034 | 0.036 | 0.034 |
| 986.1 | A | -0.4614 0.5654 -0.2217 | 0.017 | 0.026 | 0.004 | -0.010 | 0.008 | -0.021 | 0.016 |
| 991.2 | A | 0.3048 -0.0516 0.4026 | 0.007 | 0.000 | 0.013 | -0.002 | 0.010 | -0.001 | 0.007 |
| 991.6 | A | -0.4051 0.7337 -0.5436 | 0.013 | 0.043 | 0.023 | -0.032 | 0.017 | -0.024 | 0.026 |
| 995.7 | A | 0.3698 -0.4128 0.2407 | 0.011 | 0.013 | 0.005 | -0.008 | 0.007 | -0.012 | 0.010 |
| 998.7 | A | -0.3977 -0.0455 -0.6174 | 0.012 | 0.000 | 0.030 | 0.002 | 0.019 | 0.001 | 0.014 |
| 1006.3 | A | 0.0591 0.4088 1.5123 | 0.000 | 0.013 | 0.176 | 0.047 | 0.007 | 0.002 | 0.063 |
| 1007.8 | A | -0.0695 -1.4144 -0.1158 | 0.000 | 0.153 | 0.001 | 0.013 | 0.001 | 0.008 | 0.052 |
| 1013.2 | A | 0.1161 0.5005 -0.3933 | 0.001 | 0.019 | 0.012 | -0.015 | -0.003 | 0.004 | 0.011 |
| 1018.5 | A | 0.6228 0.3520 -0.0369 | 0.029 | 0.009 | 0.000 | -0.001 | -0.002 | 0.016 | 0.013 |
| 1021.4 | A | -0.0388 -0.7733 0.3128 | 0.000 | 0.045 | 0.007 | -0.018 | -0.001 | 0.002 | 0.017 |
| 1023.7 | A | -0.2378 0.8558 -0.2054 | 0.004 | 0.054 | 0.003 | -0.013 | 0.004 | -0.015 | 0.021 |
| 1026.1 | A | 0.9796 -0.0152 0.2529 | 0.071 | 0.000 | 0.005 | 0.000 | 0.018 | -0.001 | 0.025 |
| 1034.9 | A | -1.0591 0.9150 1.1485 | 0.081 | 0.061 | 0.096 | 0.076 | -0.088 | -0.070 | 0.079 |
| 1045.4 | A | 0.3500 0.7044 -0.3260 | 0.009 | 0.035 | 0.008 | -0.016 | -0.008 | 0.018 | 0.017 |
| 1048.8 | A | 0.8572 0.3838 0.3991 | 0.052 | 0.010 | 0.011 | 0.011 | 0.024 | 0.023 | 0.025 |
| 1057.7 | A | 0.0653 -0.0546 -0.3326 | 0.000 | 0.000 | 0.008 | 0.001 | -0.002 | 0.000 | 0.003 |
| 1060.4 | A | -0.1938 -0.0290 0.1326 | 0.003 | 0.000 | 0.001 | 0.000 | -0.002 | 0.000 | 0.001 |
| 1065.6 | A | -0.6279 0.1958 -0.2902 | 0.027 | 0.003 | 0.006 | -0.004 | 0.012 | -0.008 | 0.012 |
| 1079.4 | A | -0.5769 -0.6071 -0.0799 | 0.022 | 0.025 | 0.000 | 0.003 | 0.003 | 0.023 | 0.016 |
| 1091.1 | A | 0.8301 -0.2389 0.3537 | 0.045 | 0.004 | 0.008 | -0.006 | 0.019 | -0.013 | 0.019 |
| 1100.2 | A | -0.5300 0.3378 0.5191 | 0.018 | 0.007 | 0.017 | 0.011 | -0.018 | -0.012 | 0.014 |
| 1122.7 | A | -0.1531 0.2362 0.8051 | 0.001 | 0.003 | 0.040 | 0.012 | -0.008 | -0.002 | 0.015 |
| 1128.1 | A | -0.3745 -0.0303 0.2519 | 0.009 | 0.000 | 0.004 | 0.000 | -0.006 | 0.001 | 0.004 |
| 1143.2 | A | -0.3443 0.2567 0.4419 | 0.007 | 0.004 | 0.012 | 0.007 | -0.009 | -0.005 | 0.008 |
| 1154.4 | A | 0.2153 -0.1836 0.0841 | 0.003 | 0.002 | 0.000 | -0.001 | 0.001 | -0.002 | 0.002 |
| 1169.4 | A | -0.0329 0.1275 0.3012 | 0.000 | 0.001 | 0.005 | 0.002 | -0.001 | 0.000 | 0.002 |

With ε∞, the static permittivity is:

```
 9.811   0.160  -0.018
 0.160   8.834  -0.111
-0.018  -0.111   8.996
```

Its principal values are 8.76, 9.04 and 9.84, with a mean of 9.21, of which the lattice gives 68%. It is the value at fixed cell shape, harmonic and at 0 K.

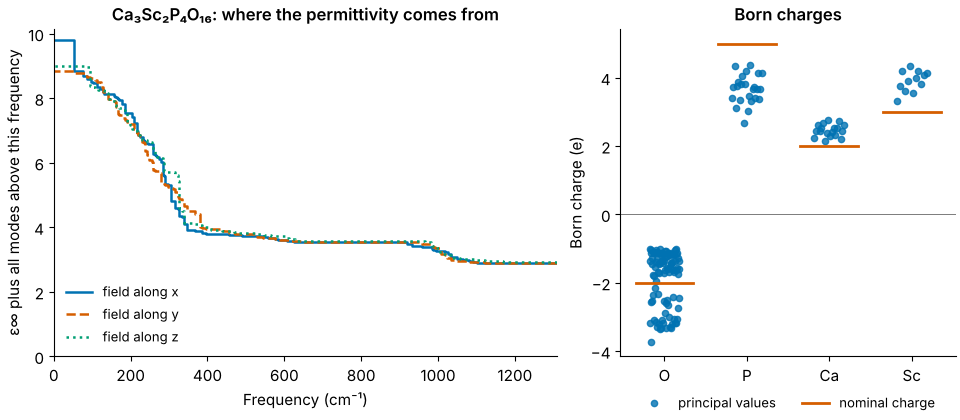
Left: the diagonal entries of the permittivity of polymorph F1 of Ca3Sc2P4O16, as ε∞ plus what each real polar mode adds, summed from the highest mode down, so that they reach the static values at zero frequency. Right: the three principal values of the Born charge of each site, by element.

### Longitudinal modes

A long longitudinal wave of polarisation carries its own field, which stiffens it. For a wave along the unit vector q, the dynamical matrix gains 4π(e²/4πε₀) (q·p)(q·p)′/(V q·ε∞·q) between any two polar modes. The table has the polar modes' frequencies in cm⁻¹, in order, without that field and for waves along each axis. A row needn't be one mode throughout, since the field mixes them.

| No field | q along x | q along y | q along z |
| --- | --- | --- | --- |
| 52.0 | 54.7 | 52.2 | 52.1 |
| 76.4 | 76.9 | 76.4 | 76.4 |
| 80.1 | 80.2 | 80.5 | 80.1 |
| 86.6 | 87.0 | 86.7 | 86.6 |
| 93.3 | 93.3 | 93.5 | 95.8 |
| 96.1 | 96.6 | 96.2 | 96.6 |
| 102.9 | 103.0 | 103.0 | 102.9 |
| 106.5 | 106.5 | 106.6 | 106.9 |
| 112.1 | 112.9 | 112.4 | 112.2 |
| 114.7 | 114.7 | 114.8 | 114.9 |
| 121.0 | 121.2 | 121.0 | 121.0 |
| 124.0 | 124.2 | 124.7 | 124.0 |
| 128.5 | 129.0 | 129.5 | 128.5 |
| 131.7 | 132.1 | 131.7 | 131.7 |
| 136.1 | 136.1 | 136.1 | 136.5 |
| 140.7 | 140.8 | 140.8 | 141.4 |
| 142.4 | 142.4 | 143.6 | 142.9 |
| 146.8 | 146.8 | 147.3 | 147.5 |
| 157.2 | 157.7 | 157.3 | 157.3 |
| 160.1 | 160.1 | 160.2 | 160.7 |
| 161.5 | 161.7 | 162.5 | 162.0 |
| 165.2 | 165.4 | 165.5 | 165.3 |
| 166.8 | 167.0 | 168.6 | 167.1 |
| 169.1 | 169.4 | 169.4 | 169.3 |
| 175.3 | 175.3 | 175.4 | 175.4 |
| 176.4 | 177.2 | 177.1 | 176.8 |
| 181.3 | 181.3 | 181.6 | 181.3 |
| 185.1 | 185.3 | 185.1 | 185.3 |
| 185.3 | 187.4 | 185.8 | 185.6 |
| 189.8 | 189.8 | 190.6 | 192.1 |
| 195.1 | 195.2 | 195.2 | 195.2 |
| 196.9 | 196.9 | 196.9 | 196.9 |
| 198.4 | 198.5 | 198.8 | 199.8 |
| 202.6 | 202.6 | 202.6 | 202.6 |
| 204.8 | 205.4 | 204.9 | 206.1 |
| 208.2 | 209.8 | 209.3 | 209.0 |
| 212.4 | 212.4 | 213.5 | 212.6 |
| 216.3 | 217.9 | 216.5 | 216.4 |
| 218.7 | 218.8 | 218.8 | 218.9 |
| 218.9 | 221.0 | 219.6 | 220.3 |
| 223.3 | 224.4 | 223.6 | 223.9 |
| 228.4 | 228.5 | 230.1 | 229.9 |
| 231.5 | 232.7 | 231.6 | 231.5 |
| 234.3 | 234.8 | 234.6 | 234.5 |
| 238.2 | 239.3 | 240.0 | 238.4 |
| 241.8 | 241.8 | 243.9 | 242.2 |
| 246.1 | 246.2 | 246.1 | 246.1 |
| 247.9 | 247.9 | 250.2 | 248.1 |
| 254.8 | 254.9 | 255.5 | 255.7 |
| 258.0 | 258.1 | 258.0 | 258.3 |
| 258.7 | 261.4 | 262.1 | 259.6 |
| 262.9 | 263.4 | 263.6 | 264.6 |
| 264.7 | 265.0 | 265.7 | 265.4 |
| 267.0 | 267.4 | 267.6 | 267.5 |
| 268.8 | 269.0 | 268.8 | 269.5 |
| 273.8 | 274.3 | 274.5 | 273.8 |
| 279.5 | 280.1 | 283.5 | 279.7 |
| 283.5 | 286.0 | 283.9 | 284.4 |
| 286.4 | 287.1 | 288.9 | 289.5 |
| 290.0 | 292.2 | 291.6 | 291.7 |
| 292.2 | 295.3 | 292.7 | 293.3 |
| 297.3 | 297.4 | 299.0 | 297.3 |
| 305.9 | 310.0 | 306.8 | 306.0 |
| 310.0 | 311.6 | 310.3 | 310.1 |
| 315.0 | 321.2 | 317.1 | 315.8 |
| 324.1 | 324.3 | 325.6 | 324.4 |
| 326.5 | 331.7 | 328.9 | 332.2 |
| 333.1 | 335.3 | 334.9 | 336.5 |
| 338.2 | 338.3 | 339.0 | 338.3 |
| 340.0 | 344.6 | 342.7 | 347.5 |
| 347.6 | 366.2 | 355.9 | 366.2 |
| 367.0 | 378.8 | 369.3 | 374.5 |
| 381.4 | 381.9 | 384.8 | 383.5 |
| 385.0 | 388.5 | 389.4 | 389.1 |
| 389.5 | 395.8 | 395.4 | 396.6 |
| 396.6 | 400.3 | 400.6 | 397.6 |
| 400.7 | 409.4 | 408.6 | 401.6 |
| 409.7 | 414.5 | 412.9 | 413.6 |
| 414.6 | 415.2 | 420.1 | 424.7 |
| 424.7 | 426.9 | 426.8 | 428.4 |
| 437.2 | 437.2 | 437.3 | 437.9 |
| 440.0 | 441.5 | 443.5 | 442.9 |
| 443.6 | 443.7 | 444.4 | 443.6 |
| 457.2 | 458.0 | 459.0 | 457.2 |
| 459.4 | 459.6 | 463.1 | 460.9 |
| 463.6 | 467.2 | 465.6 | 463.7 |
| 470.3 | 470.4 | 470.4 | 470.8 |
| 470.8 | 471.3 | 473.3 | 472.8 |
| 476.8 | 476.8 | 476.9 | 477.8 |
| 478.3 | 478.6 | 481.6 | 482.0 |
| 489.8 | 490.1 | 490.2 | 490.9 |
| 528.1 | 528.1 | 534.2 | 529.0 |
| 538.2 | 538.2 | 539.8 | 539.1 |
| 545.5 | 545.8 | 546.1 | 545.5 |
| 546.2 | 547.1 | 547.4 | 546.2 |
| 548.3 | 549.0 | 548.9 | 549.0 |
| 550.2 | 552.2 | 551.4 | 551.6 |
| 556.7 | 557.5 | 557.2 | 557.0 |
| 558.2 | 558.9 | 559.4 | 558.9 |
| 565.9 | 565.9 | 566.6 | 567.2 |
| 574.4 | 574.5 | 574.6 | 574.6 |
| 575.3 | 580.1 | 575.8 | 575.8 |
| 582.9 | 584.0 | 583.9 | 583.8 |
| 586.1 | 586.4 | 586.2 | 586.2 |
| 588.6 | 588.6 | 590.7 | 588.8 |
| 603.4 | 603.8 | 606.1 | 606.1 |
| 606.4 | 608.5 | 606.7 | 608.0 |
| 610.9 | 611.8 | 612.0 | 612.6 |
| 615.6 | 616.7 | 615.8 | 615.6 |
| 622.8 | 622.9 | 623.7 | 623.8 |
| 625.9 | 627.4 | 626.3 | 625.9 |
| 627.8 | 630.1 | 631.6 | 636.1 |
| 644.8 | 645.8 | 645.0 | 647.4 |
| 653.9 | 654.5 | 653.9 | 654.3 |
| 660.4 | 661.9 | 660.5 | 660.7 |
| 919.8 | 922.4 | 920.8 | 919.8 |
| 931.8 | 937.9 | 931.8 | 931.9 |
| 959.0 | 960.9 | 962.6 | 959.2 |
| 966.4 | 966.4 | 966.5 | 966.8 |
| 980.7 | 981.0 | 981.5 | 983.1 |
| 984.1 | 985.5 | 984.7 | 985.6 |
| 986.1 | 988.7 | 987.4 | 986.9 |
| 991.2 | 991.3 | 991.2 | 991.3 |
| 991.6 | 993.6 | 993.5 | 993.3 |
| 995.7 | 996.9 | 996.7 | 995.9 |
| 998.7 | 1001.2 | 998.7 | 999.8 |
| 1006.3 | 1006.3 | 1006.4 | 1007.8 |
| 1007.8 | 1007.9 | 1012.3 | 1012.7 |
| 1013.2 | 1013.3 | 1016.3 | 1018.5 |
| 1018.5 | 1019.8 | 1019.0 | 1020.1 |
| 1021.4 | 1021.5 | 1022.6 | 1023.1 |
| 1023.7 | 1023.8 | 1026.1 | 1024.8 |
| 1026.1 | 1029.8 | 1031.0 | 1027.3 |
| 1034.9 | 1042.5 | 1042.8 | 1044.6 |
| 1045.4 | 1046.1 | 1048.3 | 1047.8 |
| 1048.8 | 1057.6 | 1057.7 | 1056.4 |
| 1057.7 | 1059.2 | 1060.4 | 1060.3 |
| 1060.4 | 1061.5 | 1065.0 | 1064.4 |
| 1065.6 | 1073.5 | 1073.9 | 1078.7 |
| 1079.4 | 1084.2 | 1090.1 | 1081.5 |
| 1091.1 | 1098.1 | 1098.0 | 1093.8 |
| 1100.2 | 1121.3 | 1119.7 | 1107.5 |
| 1122.7 | 1124.6 | 1128.1 | 1127.6 |
| 1128.1 | 1138.7 | 1135.1 | 1138.3 |
| 1143.2 | 1152.2 | 1149.4 | 1154.0 |
| 1154.4 | 1168.5 | 1159.3 | 1161.4 |
| 1169.4 | 1170.6 | 1170.8 | 1179.6 |

The Lyddane–Sachs–Teller relation checks the bookkeeping: the product of the squared frequencies with the field, over that without it, has to equal ε(0)/ε∞ along q. Along x the product is 3.399, and 9.811/2.887 = 3.399. Along y the product is 3.045, and 8.834/2.901 = 3.045. Along z the product is 3.061, and 8.996/2.939 = 3.061.

Over all directions the highest polar vibration reaches 1187 cm⁻¹, against 1169 without the field.

### Error bars

The response was calculated again on the same structure in HSE06, from a mesh of 3×2×1, to see how much rests on the functional. That run printed:

```
  ε∞ (high-frequency dielectric tensor):
        2.760892    -0.004632    -0.009813
       -0.004632     2.770924     0.001387
       -0.009813     0.001387     2.803138
  Born effective charges Z* (e; rows j = field, columns β = displacement):
    site 0:
        -1.23448    0.25165   -0.06913
         0.17401   -1.86474    0.94958
         0.05410    0.93397   -2.40798
    site 1:
        -1.64893    0.53968    0.72762
         0.65912   -1.75038   -0.98317
         0.92818   -0.98370   -2.43440
    site 2:
        -1.50515    0.15455    0.19615
         0.18936   -1.45017   -0.40226
         0.33123   -0.42929   -2.26757
    site 3:
        -1.94162   -0.69059   -0.12103
        -0.59807   -1.75912    0.20496
        -0.12059    0.19847   -1.64247
    site 4:
        -1.87681    0.25483   -0.01273
         0.19087   -2.16447    0.19012
         0.00953    0.24198   -1.17511
    site 5:
        -1.33565   -0.12522    0.20284
        -0.18405   -2.41435   -0.82395
         0.12385   -0.85312   -1.94104
    site 6:
        -1.56214   -0.33217   -0.39002
        -0.34522   -1.71602    0.19195
        -0.39435    0.21460   -1.86058
    site 7:
        -1.12820   -0.26215    0.02658
        -0.25948   -2.95521    0.27398
         0.12177    0.43755   -1.48258
    site 8:
        -2.21398    0.31796   -0.82358
         0.32326   -1.30132    0.39604
        -0.99230    0.42395   -2.14974
    site 9:
        -1.87529    0.38786   -0.17482
         0.31375   -1.98349   -0.02157
        -0.14632    0.05108   -1.56580
    site 10:
        -2.39935   -0.70583    0.63441
        -0.63986   -1.36008    0.19661
         0.64735    0.17685   -2.09048
    site 11:
        -1.11222   -0.13415   -0.01456
         0.03052   -2.57448   -0.83645
        -0.01003   -0.94985   -2.12570
    site 12:
        -2.26968    0.45756   -0.97749
         0.45860   -1.43648    0.27425
        -0.89110    0.25265   -2.07748
    site 13:
        -2.66881    0.59251    0.45108
         0.62563   -1.37968   -0.14691
         0.41107   -0.09312   -1.48390
    site 14:
        -2.55160   -0.32113    0.81956
        -0.23925   -1.39649    0.32142
         0.73190    0.34477   -1.76259
    site 15:
        -1.60947   -0.27869    0.17176
        -0.34646   -2.36651    0.00411
         0.15612   -0.02534   -1.55493
    site 16:
        -1.33950   -0.16479   -0.20975
        -0.22648   -2.01428    0.73773
        -0.16162    0.71922   -2.17417
    site 17:
        -2.26138    0.57403    0.72495
         0.60575   -1.43092   -0.52033
         0.90312   -0.55855   -1.87768
    site 18:
        -1.58130    0.31630    0.33344
         0.39273   -1.54993   -0.27573
         0.47464   -0.28784   -2.18859
    site 19:
        -1.52816    0.36233   -0.30131
         0.41911   -1.52998    0.25046
        -0.43953    0.22619   -2.13596
    site 20:
        -1.69502    0.13453   -0.05238
         0.13428   -2.42319    0.43826
         0.02395    0.46404   -1.34855
    site 21:
        -2.00361    0.37647   -0.73888
         0.43961   -1.55622    0.18182
        -0.81280    0.16323   -2.06654
    site 22:
        -1.13438    0.03976    0.04876
         0.11302   -2.96836   -0.55800
        -0.04895   -0.67195   -1.65327
    site 23:
        -1.15568   -0.19927    0.00479
        -0.13456   -3.01111    0.54185
         0.08696    0.64093   -1.66975
    site 24:
        -2.28243    0.25184   -0.91868
         0.21818   -1.42305    0.35722
        -0.87860    0.32451   -2.01559
    site 25:
        -2.28920    0.29986   -0.01299
         0.37816   -1.25685   -0.05575
        -0.03232   -0.06904   -1.59073
    site 26:
        -2.32754   -0.73914    0.45032
        -0.76771   -1.50295    0.19435
         0.50485    0.13869   -1.87631
    site 27:
        -1.25969   -0.18676   -0.04194
        -0.19730   -2.34754   -0.92082
        -0.00519   -0.89844   -2.04682
    site 28:
        -2.38673   -0.81479   -0.46561
        -0.83808   -1.55035   -0.19905
        -0.55627   -0.17079   -1.81259
    site 29:
        -2.11303    0.46738    0.78376
         0.51642   -1.58905   -0.16177
         0.76910   -0.16034   -1.98477
    site 30:
        -2.50235   -0.54210    0.06771
        -0.42615   -1.48294    0.00612
         0.07436   -0.03127   -1.72495
    site 31:
        -2.11536   -0.39773   -0.16563
        -0.50896   -1.63197   -0.16594
        -0.10991   -0.13308   -1.60783
    site 32:
         4.05417   -0.17683    0.00569
        -0.26587    3.48890    0.14024
        -0.39182    0.19101    3.75161
    site 33:
         3.12065   -0.06529    0.19877
         0.16697    3.74833    0.00525
        -0.26886   -0.09851    3.78038
    site 34:
         3.62014    0.45745    0.32615
         0.14461    3.71282   -0.09483
        -0.24786   -0.10630    3.76883
    site 35:
         3.76973    0.17112    0.26480
        -0.28642    3.47331    0.73026
         0.02612    0.60226    3.40209
    site 36:
         4.25059   -0.15899    0.05024
        -0.30630    3.07760   -0.01814
         0.01651   -0.07137    3.40840
    site 37:
         3.34320    0.05525   -0.05384
        -0.15774    3.62121   -0.06753
         0.01006    0.03144    3.66455
    site 38:
         3.59560    0.41389    0.16946
         0.05538    3.77461   -0.17462
        -0.23349   -0.27833    3.70934
    site 39:
         3.68399    0.40904   -0.16448
        -0.07797    3.81600    0.15375
         0.28232    0.37750    3.56715
    site 40:
         2.28133    0.03641   -0.06352
         0.12282    2.57779    0.03403
        -0.04597   -0.02062    2.41435
    site 41:
         2.46274    0.02583    0.08606
         0.06492    2.61702    0.02871
        -0.02228    0.02812    2.52134
    site 42:
         2.46587   -0.05802   -0.14370
         0.14230    2.19468   -0.14079
        -0.17880   -0.10942    2.60037
    site 43:
         2.34003   -0.04649   -0.06098
        -0.10017    2.46369    0.02656
         0.02142   -0.10462    2.39016
    site 44:
         2.38757   -0.06875    0.12209
        -0.00800    2.61512    0.09349
         0.02653    0.11884    2.54000
    site 45:
         2.45291   -0.07808   -0.16254
        -0.07140    2.23302   -0.02565
         0.00058   -0.01741    2.57050
    site 46:
         3.49640   -0.08630   -0.35602
        -0.13486    3.69299    0.04389
        -0.23433   -0.10439    4.03038
    site 47:
         3.85101   -0.23920   -0.13209
         0.01212    4.03638   -0.32029
         0.66837   -0.04903    3.87025
    site 48:
         3.94275   -0.29614    0.15203
         0.09882    3.95995   -0.02636
        -0.65607   -0.04062    3.72637
    site 49:
         3.79004   -0.17949   -0.39127
         0.13003    4.03824   -0.02710
         0.47535    0.01448    4.08037
  Z* charge neutrality: 4.347e-6 e pre-enforcement
```

Its mean ε∞ is 2.7783, and its Born charges differ from the first run's by at most 0.087 e.

The mean of ε∞ is 2.91 ± 0.01. Worked out again, it changes by 0.006 with ε∞ raised by the program's estimate of its error. With the field's response in HSE06 instead it is 2.78, which the error bar leaves out.

The mean static permittivity is 9.21 ± 0.07. Worked out again, it changes by 0.031 with every frequency raised by 0.05%, as the tests moved the first frozen mode, with its noise added in quadrature; by 0.063 with the Born charges raised by the program's estimate of their error; by 0.006 with ε∞ raised by the program's estimate of its error. In quadrature those give 0.070. With the field's response in HSE06 instead it is 9.00, which the error bar leaves out.

The error bars are numerical, and rounded up. They leave out the functional's own error, which is usually the larger, and all effects of temperature.


```
Our DFT code, r²SCAN, ε∞ and the Born charges: 50 atoms (P1 at rest), 4×3×2 k-points, 500 eV, 4 s on one NVIDIA H100 GPU
Our DFT code, HSE06, ε∞ and the Born charges: 50 atoms (P1 at rest), 3×2×1 k-points, 500 eV, 58 s on one NVIDIA H100 GPU
```

### Limits

The static value is harmonic, at 0 K and fixed cell shape, and leaves out any conduction by ions or electrons.

## The vibrations under pressure: polymorph F1 of Ca3Sc2P4O16

The state of this polymorph that was run is F1-1.

The modes are from r²SCAN+rVV10, in our DFT code.

Pressure shortens bonds and usually raises their frequencies, and a mode that falls instead may point to a coming distortion. The elastic constants and the atoms' shifts under strain, from strained cells, gave the cell and the atoms for a small pressure of each sign. Each of those cells then had its force constants calculated as the relaxed one had, by displacements of 0.015 Å in r²SCAN+rVV10, in our DFT code.

### The squeezed cell

Its vectors, as rows in Å, are:

```
 4.8995   0.0043  -0.0052
 0.4720   8.5558   0.0050
 0.0769   1.0971  14.9122
```

It returned this stress in GPa, positive in tension:

```
-0.9566  -0.0010   0.0002
-0.0010  -0.9651  -0.0024
 0.0002  -0.0024  -0.9597
```

So its pressure is +0.9601 GPa from the relaxed cell's 0.0004, at a volume -1.20% from it. The largest force left on an atom is 23.8 meV/Å. Its displaced cells returned these forces in eV/Å, with the shifts in Å:

```
at rest
O1 -0.00781 -0.00480 0.00978
O2 -0.00374 0.00331 0.00592
O3 0.00161 -0.00361 -0.00475
O4 -0.00300 -0.00383 0.00191
O5 0.00041 -0.00074 0.00016
O6 0.00131 0.00008 -0.00194
O7 -0.00085 -0.00013 -0.00096
O8 -0.00188 0.00420 -0.00129
O9 0.00016 -0.00024 0.00012
O10 -0.00493 0.01394 -0.00212
O11 -0.00143 -0.00204 -0.00171
O12 -0.00072 0.00149 0.00081
O13 0.00123 0.00150 0.00554
O14 0.00338 -0.00177 0.00003
O15 0.00548 -0.00291 0.00069
O16 0.00164 0.00153 -0.00068
O17 0.00261 0.00050 0.00182
O18 -0.00009 -0.00050 -0.00040
O19 0.00208 -0.00015 -0.00186
O20 0.00281 -0.00331 0.00412
O21 -0.00056 -0.00697 0.00149
O22 0.00050 0.00078 0.00250
O23 -0.00167 0.00588 -0.00060
O24 -0.00052 0.00026 -0.00119
O25 -0.00249 0.00153 -0.00577
O26 -0.00344 0.00137 -0.00037
O27 -0.00103 -0.00219 -0.00232
O28 0.00208 -0.00622 -0.00494
O29 -0.00444 -0.00311 0.00210
O30 0.00179 0.00182 -0.00481
O31 0.00194 -0.00016 -0.00110
O32 0.02090 0.01039 0.00458
P1 0.00137 -0.00041 -0.00346
P2 -0.00899 -0.00745 -0.00389
P3 -0.00255 0.00044 0.00018
P4 0.00000 0.00215 -0.00051
P5 -0.00014 0.00006 0.00212
P6 0.00056 0.00002 0.00090
P7 -0.00166 0.00051 -0.00041
P8 -0.00001 0.00016 -0.00146
Ca1 -0.00140 0.00028 -0.00048
Ca2 0.00453 -0.00027 -0.00062
Ca3 0.00082 -0.00351 0.00075
Ca4 0.00017 0.00065 -0.00047
Ca5 -0.00049 -0.00189 0.00298
Ca6 -0.00087 0.00090 -0.00096
Sc1 -0.00055 0.00229 0.00167
Sc2 -0.00081 0.00001 0.00180
Sc3 -0.00133 -0.00073 -0.00061
Sc4 0.00001 0.00094 -0.00223

O1 moved by 0.01500 0.00001 -0.00002
O1 -0.18184 -0.05090 0.10662
O2 0.00604 -0.00504 0.00296
O3 0.00178 -0.00464 -0.00496
O4 -0.00113 -0.00265 0.00280
O5 0.00039 -0.00069 -0.00001
O6 0.00132 -0.00013 -0.00214
O7 0.01346 0.00222 0.00126
O8 -0.00351 0.00024 -0.00082
O9 0.00002 -0.00021 -0.00022
O10 -0.01247 -0.01555 0.02129
O11 -0.00210 -0.00342 -0.00251
O12 -0.00067 0.00171 0.00096
O13 0.00119 0.00106 0.00543
O14 0.00391 -0.00042 -0.00259
O15 0.00674 -0.00011 0.00230
O16 0.00169 0.00157 -0.00085
O17 0.00262 0.00057 0.00161
O18 0.00001 -0.00054 -0.00066
O19 0.00218 -0.00022 -0.00213
O20 0.00127 -0.00265 0.00377
O21 0.00094 -0.00902 0.00131
O22 0.00011 0.00032 0.00233
O23 -0.00189 0.00586 -0.00051
O24 -0.00045 0.00032 -0.00155
O25 -0.00211 0.00059 -0.00595
O26 -0.00342 0.00134 -0.00049
O27 -0.00103 -0.00245 -0.00256
O28 -0.00920 -0.00465 -0.01252
O29 -0.00440 -0.00287 0.00217
O30 0.00184 0.00188 -0.00498
O31 0.00194 -0.00016 -0.00133
O32 0.04529 0.04080 -0.02301
P1 -0.00390 0.00168 0.00129
P2 0.12019 0.06195 -0.12566
P3 -0.00245 0.00390 0.00052
P4 -0.00223 0.00122 0.00218
P5 -0.00008 0.00003 0.00262
P6 0.00050 0.00007 0.00121
P7 -0.00188 0.00065 0.00020
P8 0.00028 0.00009 -0.00172
Ca1 0.00252 -0.00066 -0.00059
Ca2 -0.00551 0.00835 -0.00100
Ca3 0.00109 -0.00365 0.00054
Ca4 0.00013 0.00062 -0.00014
Ca5 -0.00046 -0.00181 0.00322
Ca6 -0.00500 0.00118 -0.00002
Sc1 0.02922 -0.02869 0.03331
Sc2 -0.00097 0.00011 0.00264
Sc3 -0.00148 -0.00091 -0.00022
Sc4 0.00153 0.00377 -0.00334

O1 moved by -0.01500 -0.00001 0.00002
O1 0.16504 0.04272 -0.08890
O2 -0.01360 0.01191 0.00897
O3 0.00146 -0.00256 -0.00452
O4 -0.00484 -0.00498 0.00099
O5 0.00043 -0.00080 0.00031
O6 0.00131 0.00027 -0.00175
O7 -0.01524 -0.00247 -0.00352
O8 -0.00025 0.00820 -0.00177
O9 0.00029 -0.00028 0.00043
O10 0.00246 0.04360 -0.02579
O11 -0.00076 -0.00066 -0.00093
O12 -0.00077 0.00126 0.00060
O13 0.00125 0.00194 0.00564
O14 0.00282 -0.00311 0.00263
O15 0.00416 -0.00570 -0.00087
O16 0.00159 0.00149 -0.00053
O17 0.00261 0.00043 0.00200
O18 -0.00019 -0.00047 -0.00017
O19 0.00199 -0.00009 -0.00161
O20 0.00437 -0.00396 0.00446
O21 -0.00207 -0.00490 0.00172
O22 0.00088 0.00123 0.00265
O23 -0.00146 0.00591 -0.00069
O24 -0.00059 0.00020 -0.00085
O25 -0.00284 0.00246 -0.00554
O26 -0.00347 0.00140 -0.00027
O27 -0.00102 -0.00194 -0.00210
O28 0.01357 -0.00778 0.00255
O29 -0.00447 -0.00334 0.00201
O30 0.00175 0.00176 -0.00465
O31 0.00193 -0.00017 -0.00090
O32 -0.00407 -0.02099 0.03290
P1 0.00668 -0.00258 -0.00837
P2 -0.13676 -0.07839 0.12068
P3 -0.00261 -0.00305 -0.00017
P4 0.00225 0.00305 -0.00311
P5 -0.00020 0.00010 0.00165
P6 0.00063 -0.00003 0.00062
P7 -0.00146 0.00037 -0.00097
P8 -0.00030 0.00021 -0.00115
Ca1 -0.00539 0.00115 -0.00041
Ca2 0.01475 -0.00898 -0.00034
Ca3 0.00055 -0.00338 0.00099
Ca4 0.00022 0.00068 -0.00077
Ca5 -0.00051 -0.00197 0.00277
Ca6 0.00328 0.00064 -0.00191
Sc1 -0.03008 0.03398 -0.03090
Sc2 -0.00064 -0.00007 0.00100
Sc3 -0.00118 -0.00056 -0.00096
Sc4 -0.00149 -0.00176 -0.00111

O1 moved by 0.00083 0.01498 0.00001
O1 -0.06095 -0.28531 0.28807
O2 -0.02014 0.02252 0.02055
O3 0.00051 0.00604 0.00430
O4 -0.01018 -0.00791 -0.00817
O5 0.00054 -0.00117 -0.00137
O6 0.00167 0.00053 -0.00387
O7 -0.00344 -0.01261 0.00386
O8 0.00036 0.02077 -0.00373
O9 -0.00081 -0.00040 -0.00209
O10 -0.01455 0.05865 -0.05778
O11 -0.00088 0.00189 0.00202
O12 -0.00013 -0.00431 -0.00264
O13 0.00064 0.00486 0.00654
O14 0.00807 -0.00512 -0.00672
O15 0.00604 0.00624 0.01052
O16 0.00199 0.00213 -0.00351
O17 0.00243 0.00220 -0.00150
O18 0.00130 -0.00159 -0.00303
O19 0.00256 -0.00090 -0.00433
O20 0.00211 0.00093 -0.00185
O21 -0.00137 0.00766 0.00326
O22 0.00074 -0.00200 0.00096
O23 -0.00216 0.00901 -0.00080
O24 -0.00050 -0.00099 -0.00389
O25 0.00097 0.00509 0.00015
O26 -0.00374 0.00185 -0.00289
O27 -0.00148 -0.00293 -0.00282
O28 0.00011 -0.02604 0.00133
O29 -0.00480 -0.00178 -0.00281
O30 0.00276 0.00274 -0.00840
O31 0.00185 -0.00060 -0.00316
O32 0.04867 0.01937 -0.02046
P1 0.00243 -0.02484 -0.02072
P2 0.05315 0.18196 -0.15952
P3 0.00040 -0.01831 -0.00774
P4 -0.00186 0.01522 0.00005
P5 -0.00039 0.00107 0.00637
P6 0.00080 -0.00186 0.00612
P7 -0.00138 0.00298 0.00297
P8 0.00121 -0.00568 0.00629
Ca1 -0.00460 -0.01843 -0.00338
Ca2 0.01122 -0.00553 -0.01995
Ca3 -0.00002 -0.00674 0.00619
Ca4 0.00024 0.00136 0.00319
Ca5 -0.00045 -0.00221 0.00605
Ca6 0.00196 0.00630 0.01272
Sc1 -0.01993 0.04864 -0.03341
Sc2 0.00033 0.00176 0.00235
Sc3 -0.00195 -0.00073 0.00576
Sc4 0.00058 0.00627 -0.00900

O1 moved by -0.00083 -0.01498 -0.00001
O1 0.05044 0.27771 -0.27768
O2 0.01230 -0.01564 -0.00843
O3 0.00269 -0.01323 -0.01376
O4 0.00404 0.00018 0.01182
O5 0.00027 -0.00031 0.00165
O6 0.00096 -0.00038 -0.00004
O7 0.00176 0.01219 -0.00561
O8 -0.00409 -0.01222 0.00111
O9 0.00110 -0.00009 0.00229
O10 0.00524 -0.03169 0.05507
O11 -0.00196 -0.00593 -0.00545
O12 -0.00129 0.00723 0.00423
O13 0.00179 -0.00182 0.00451
O14 -0.00124 0.00150 0.00672
O15 0.00490 -0.01197 -0.00894
O16 0.00129 0.00092 0.00211
O17 0.00280 -0.00119 0.00508
O18 -0.00147 0.00057 0.00218
O19 0.00161 0.00058 0.00055
O20 0.00350 -0.00751 0.01007
O21 0.00025 -0.02152 -0.00023
O22 0.00023 0.00354 0.00396
O23 -0.00119 0.00273 -0.00041
O24 -0.00054 0.00153 0.00146
O25 -0.00588 -0.00206 -0.01156
O26 -0.00315 0.00089 0.00211
O27 -0.00057 -0.00148 -0.00187
O28 0.00420 0.01359 -0.01185
O29 -0.00408 -0.00442 0.00700
O30 0.00084 0.00089 -0.00124
O31 0.00202 0.00028 0.00092
O32 -0.00736 0.00162 0.03001
P1 0.00036 0.02389 0.01352
P2 -0.07502 -0.19944 0.16212
P3 -0.00548 0.01902 0.00810
P4 0.00184 -0.01071 -0.00114
P5 0.00011 -0.00095 -0.00206
P6 0.00033 0.00190 -0.00424
P7 -0.00197 -0.00197 -0.00367
P8 -0.00122 0.00600 -0.00917
Ca1 0.00182 0.01890 0.00236
Ca2 -0.00202 0.00461 0.01855
Ca3 0.00165 -0.00032 -0.00460
Ca4 0.00011 -0.00005 -0.00408
Ca5 -0.00052 -0.00155 -0.00004
Ca6 -0.00375 -0.00459 -0.01457
Sc1 0.01753 -0.04267 0.03421
Sc2 -0.00193 -0.00173 0.00130
Sc3 -0.00073 -0.00076 -0.00691
Sc4 -0.00052 -0.00405 0.00457

O1 moved by 0.00008 0.00110 0.01496
O1 0.09189 0.26022 -0.49286
O2 0.00794 -0.00910 -0.02062
O3 0.00315 -0.00464 -0.01390
O4 0.00017 -0.00416 0.01257
O5 0.00026 -0.00097 0.00434
O6 0.00071 0.00131 0.00348
O7 0.00836 0.00590 0.00720
O8 -0.00534 -0.01152 -0.00026
O9 0.00313 -0.00065 0.00674
O10 -0.00219 -0.03402 0.01497
O11 -0.00217 -0.00368 -0.00236
O12 -0.00161 0.00967 0.01042
O13 0.00262 -0.00099 0.00682
O14 -0.00244 -0.00495 0.01615
O15 0.01187 0.00033 -0.00758
O16 0.00091 0.00077 0.00538
O17 0.00312 -0.00249 0.00915
O18 -0.00323 0.00143 0.00597
O19 0.00027 0.00125 0.00612
O20 0.00376 -0.00766 0.00898
O21 0.00127 -0.01122 -0.00658
O22 0.00290 0.00337 0.00979
O23 -0.00121 0.00772 0.00285
O24 -0.00139 -0.00188 0.00549
O25 -0.00715 0.00307 -0.01496
O26 -0.00314 0.00107 0.00517
O27 -0.00213 -0.00009 0.00422
O28 -0.01577 -0.00389 0.05281
O29 -0.00335 -0.00410 0.00855
O30 -0.00048 0.00172 0.00108
O31 0.00187 0.00033 0.00437
O32 0.00510 -0.00563 -0.00257
P1 -0.00559 0.01050 0.02208
P2 -0.11272 -0.16523 0.35215
P3 -0.00546 0.01237 0.00342
P4 0.00749 -0.00569 -0.01585
P5 -0.00004 -0.00064 -0.00932
P6 0.00045 0.00197 -0.01114
P7 -0.00018 -0.00023 -0.01483
P8 0.00012 0.00230 -0.01173
Ca1 0.00144 0.01094 0.00910
Ca2 0.00701 -0.00752 0.02651
Ca3 0.00158 0.00143 -0.00894
Ca4 0.00009 0.00036 -0.00978
Ca5 -0.00069 -0.00279 -0.00543
Ca6 -0.00195 0.00470 -0.01131
Sc1 0.01688 -0.02128 0.06099
Sc2 -0.00296 -0.00377 -0.00600
Sc3 0.00086 0.00070 -0.01338
Sc4 -0.00407 -0.02460 -0.00743

O1 moved by -0.00008 -0.00110 -0.01496
O1 -0.09328 -0.25368 0.48870
O2 -0.01539 0.01560 0.03257
O3 0.00005 -0.00251 0.00449
O4 -0.00617 -0.00352 -0.00881
O5 0.00055 -0.00052 -0.00403
O6 0.00192 -0.00115 -0.00735
O7 -0.01022 -0.00627 -0.00911
O8 0.00162 0.02006 -0.00231
O9 -0.00282 0.00016 -0.00651
O10 -0.00758 0.06107 -0.01931
O11 -0.00069 -0.00037 -0.00102
O12 0.00019 -0.00674 -0.00881
O13 -0.00017 0.00400 0.00428
O14 0.00930 0.00146 -0.01636
O15 -0.00091 -0.00615 0.00887
O16 0.00237 0.00229 -0.00675
O17 0.00211 0.00349 -0.00553
O18 0.00305 -0.00244 -0.00679
O19 0.00389 -0.00156 -0.00984
O20 0.00185 0.00106 -0.00081
O21 -0.00239 -0.00269 0.00954
O22 -0.00191 -0.00181 -0.00480
O23 -0.00213 0.00409 -0.00405
O24 0.00033 0.00237 -0.00787
O25 0.00212 0.00002 0.00336
O26 -0.00375 0.00167 -0.00592
O27 0.00007 -0.00427 -0.00883
O28 0.01923 -0.00860 -0.06063
O29 -0.00553 -0.00211 -0.00437
O30 0.00407 0.00192 -0.01072
O31 0.00200 -0.00066 -0.00658
O32 0.03680 0.02646 0.01122
P1 0.00836 -0.01127 -0.02886
P2 0.08267 0.13257 -0.33537
P3 0.00039 -0.01161 -0.00317
P4 -0.00758 0.01010 0.01479
P5 -0.00024 0.00077 0.01356
P6 0.00067 -0.00195 0.01295
P7 -0.00312 0.00126 0.01399
P8 -0.00011 -0.00200 0.00889
Ca1 -0.00424 -0.01044 -0.01005
Ca2 0.00216 0.00677 -0.02796
Ca3 0.00006 -0.00850 0.01046
Ca4 0.00025 0.00094 0.00884
Ca5 -0.00028 -0.00100 0.01140
Ca6 0.00021 -0.00280 0.00952
Sc1 -0.01966 0.02863 -0.05964
Sc2 0.00134 0.00382 0.00957
Sc3 -0.00352 -0.00215 0.01218
Sc4 0.00401 0.02622 0.00304

O2 moved by 0.01500 0.00001 -0.00002
O1 0.00208 -0.02179 0.02280
O2 -0.20301 0.15604 0.20031
O3 0.00058 -0.00225 0.00058
O4 -0.00581 -0.00390 -0.00292
O5 0.00048 -0.00062 -0.00158
O6 0.00164 -0.00020 -0.00416
O7 -0.00658 -0.00519 -0.00004
O8 0.00739 0.01543 -0.00727
O9 -0.00099 -0.00014 -0.00241
O10 -0.00377 0.00864 0.00175
O11 -0.00074 -0.00044 -0.00021
O12 0.00020 -0.00295 -0.00320
O13 0.00046 0.00306 0.00553
O14 0.01283 -0.00488 -0.00695
O15 0.05218 -0.02127 -0.04936
O16 0.00196 0.00187 -0.00335
O17 0.00233 0.00165 -0.00130
O18 0.00114 -0.00129 -0.00286
O19 0.00295 -0.00041 -0.00526
O20 0.00265 -0.00456 0.00262
O21 -0.00890 -0.03563 -0.00613
O22 -0.00143 0.00262 -0.00085
O23 -0.00112 0.00276 -0.00509
O24 -0.00047 0.00194 -0.00326
O25 -0.01117 0.00579 0.00801
O26 -0.00360 0.00153 -0.00284
O27 0.00103 -0.00132 -0.00632
O28 0.00257 -0.00268 0.00015
O29 -0.00544 -0.00423 0.00023
O30 0.00319 0.00095 -0.00748
O31 0.00196 -0.00039 -0.00322
O32 0.01921 0.00804 0.00802
P1 0.11503 -0.07136 -0.09498
P2 -0.00478 0.00057 -0.02151
P3 -0.00168 -0.01016 -0.00316
P4 -0.00300 0.00767 0.00175
P5 -0.00019 0.00032 0.00657
P6 0.00064 -0.00097 0.00602
P7 -0.00231 -0.00108 0.00498
P8 -0.00071 0.00428 0.00276
Ca1 -0.00415 0.00492 -0.00552
Ca2 0.00416 0.00749 -0.00813
Ca3 0.00037 -0.00588 0.00561
Ca4 0.00023 0.00076 0.00346
Ca5 -0.00046 -0.00163 0.00711
Ca6 -0.00091 0.00085 -0.00092
Sc1 0.04393 -0.02526 -0.04791
Sc2 0.00025 0.00181 0.00410
Sc3 -0.00239 -0.00080 0.00418
Sc4 -0.00784 -0.00766 0.01171

O2 moved by -0.01500 -0.00001 0.00002
O1 -0.01761 0.01180 -0.00300
O2 0.19321 -0.15016 -0.18949
O3 0.00261 -0.00494 -0.01000
O4 -0.00025 -0.00374 0.00670
O5 0.00033 -0.00087 0.00187
O6 0.00099 0.00035 0.00025
O7 0.00481 0.00492 -0.00180
O8 -0.01107 -0.00677 0.00450
O9 0.00129 -0.00034 0.00261
O10 -0.00606 0.01913 -0.00593
O11 -0.00210 -0.00360 -0.00320
O12 -0.00161 0.00587 0.00478
O13 0.00196 -0.00002 0.00553
O14 -0.00592 0.00127 0.00686
O15 -0.04211 0.01586 0.05210
O16 0.00132 0.00119 0.00195
O17 0.00289 -0.00064 0.00488
O18 -0.00130 0.00027 0.00201
O19 0.00122 0.00010 0.00150
O20 0.00296 -0.00209 0.00559
O21 0.00821 0.02149 0.00901
O22 0.00241 -0.00104 0.00580
O23 -0.00224 0.00899 0.00386
O24 -0.00057 -0.00141 0.00086
O25 0.00599 -0.00292 -0.02009
O26 -0.00329 0.00121 0.00206
O27 -0.00309 -0.00304 0.00165
O28 0.00157 -0.00972 -0.00995
O29 -0.00344 -0.00200 0.00395
O30 0.00041 0.00268 -0.00217
O31 0.00191 0.00006 0.00098
O32 0.02254 0.01272 0.00121
P1 -0.11160 0.07331 0.09158
P2 -0.01308 -0.01537 0.01344
P3 -0.00338 0.01082 0.00346
P4 0.00291 -0.00328 -0.00274
P5 -0.00009 -0.00020 -0.00227
P6 0.00049 0.00100 -0.00415
P7 -0.00103 0.00207 -0.00571
P8 0.00071 -0.00391 -0.00559
Ca1 0.00139 -0.00431 0.00451
Ca2 0.00488 -0.00790 0.00676
Ca3 0.00127 -0.00118 -0.00404
Ca4 0.00011 0.00054 -0.00435
Ca5 -0.00050 -0.00215 -0.00109
Ca6 -0.00084 0.00097 -0.00100
Sc1 -0.04320 0.02801 0.04830
Sc2 -0.00185 -0.00176 -0.00047
Sc3 -0.00028 -0.00066 -0.00533
Sc4 0.00808 0.00940 -0.01612

O2 moved by 0.00083 0.01498 0.00001
O1 -0.01568 0.01378 -0.00329
O2 0.14152 -0.30313 -0.27661
O3 0.00287 -0.00195 -0.01178
O4 -0.00237 -0.00588 0.00884
O5 0.00024 -0.00065 0.00192
O6 0.00105 -0.00009 -0.00031
O7 0.00361 0.01379 0.01078
O8 -0.00127 -0.00529 -0.00600
O9 0.00114 0.00021 0.00234
O10 -0.00838 0.02562 -0.00598
O11 -0.00055 -0.00135 -0.00517
O12 -0.00099 0.00753 0.00830
O13 0.00067 0.00082 0.00351
O14 -0.00353 0.00004 0.00843
O15 0.00041 -0.01806 0.00617
O16 0.00134 0.00069 0.00198
O17 0.00285 -0.00073 0.00477
O18 -0.00132 0.00041 0.00199
O19 0.00129 -0.00006 0.00115
O20 0.00342 -0.00104 0.00673
O21 -0.02613 0.05524 0.03085
O22 0.00185 -0.00166 0.00459
O23 -0.00165 0.00774 0.00262
O24 -0.00066 -0.00101 0.00048
O25 0.00243 -0.00648 0.02320
O26 -0.00332 0.00096 0.00193
O27 -0.00243 -0.00382 0.00116
O28 0.00096 -0.00859 -0.01174
O29 -0.00315 -0.00174 0.00421
O30 0.00058 0.00251 -0.00193
O31 0.00201 0.00036 0.00081
O32 0.02223 0.01888 -0.00016
P1 -0.08085 0.22786 0.18221
P2 -0.00846 -0.02431 0.01955
P3 -0.00402 0.00430 0.00923
P4 0.00034 -0.00047 -0.01357
P5 -0.00002 -0.00067 -0.00215
P6 0.00053 0.00183 -0.00378
P7 -0.00025 0.00232 -0.00500
P8 -0.00041 -0.00312 -0.00686
Ca1 -0.00327 -0.01020 -0.00291
Ca2 0.00344 -0.02000 0.00911
Ca3 0.00159 0.00087 -0.00286
Ca4 0.00004 0.00049 -0.00481
Ca5 -0.00060 -0.00189 -0.00110
Ca6 -0.00118 -0.00230 0.00070
Sc1 -0.01895 0.03036 0.02174
Sc2 -0.00181 -0.00446 0.00146
Sc3 -0.00031 -0.00116 -0.00539
Sc4 -0.00486 0.01350 -0.00929

O2 moved by -0.00083 -0.01498 -0.00001
O1 0.00023 -0.02350 0.02284
O2 -0.14268 0.30278 0.27561
O3 0.00036 -0.00530 0.00222
O4 -0.00364 -0.00173 -0.00503
O5 0.00057 -0.00084 -0.00161
O6 0.00158 0.00023 -0.00356
O7 -0.00532 -0.01423 -0.01294
O8 -0.00252 0.01360 0.00351
O9 -0.00083 -0.00070 -0.00211
O10 -0.00150 0.00230 0.00178
O11 -0.00231 -0.00277 0.00172
O12 -0.00044 -0.00456 -0.00673
O13 0.00179 0.00214 0.00757
O14 0.01034 -0.00359 -0.00844
O15 0.01072 0.01195 -0.00506
O16 0.00193 0.00237 -0.00335
O17 0.00238 0.00173 -0.00114
O18 0.00114 -0.00142 -0.00280
O19 0.00287 -0.00024 -0.00488
O20 0.00221 -0.00561 0.00154
O21 0.02407 -0.06701 -0.02693
O22 -0.00087 0.00325 0.00039
O23 -0.00170 0.00399 -0.00385
O24 -0.00039 0.00154 -0.00286
O25 -0.00741 0.00916 -0.03462
O26 -0.00356 0.00178 -0.00268
O27 0.00039 -0.00055 -0.00582
O28 0.00322 -0.00378 0.00194
O29 -0.00573 -0.00448 0.00001
O30 0.00300 0.00111 -0.00768
O31 0.00186 -0.00069 -0.00302
O32 0.01958 0.00188 0.00936
P1 0.07713 -0.22280 -0.17611
P2 -0.00954 0.00938 -0.02744
P3 -0.00108 -0.00323 -0.00884
P4 -0.00032 0.00470 0.01262
P5 -0.00026 0.00079 0.00639
P6 0.00060 -0.00179 0.00558
P7 -0.00309 -0.00133 0.00420
P8 0.00038 0.00350 0.00394
Ca1 0.00045 0.01085 0.00187
Ca2 0.00561 0.01942 -0.01028
Ca3 0.00005 -0.00791 0.00435
Ca4 0.00031 0.00080 0.00387
Ca5 -0.00037 -0.00189 0.00708
Ca6 -0.00057 0.00409 -0.00268
Sc1 0.01861 -0.02579 -0.01919
Sc2 0.00019 0.00451 0.00215
Sc3 -0.00235 -0.00030 0.00417
Sc4 0.00486 -0.01174 0.00497

O2 moved by 0.00008 0.00110 0.01496
O1 -0.01147 0.01125 -0.01871
O2 0.20576 -0.31530 -0.48167
O3 0.00317 -0.00697 -0.01668
O4 -0.00162 0.00003 0.01494
O5 0.00024 -0.00125 0.00461
O6 0.00060 0.00133 0.00420
O7 0.00546 0.01765 0.00511
O8 -0.00909 -0.01495 0.00456
O9 0.00329 -0.00084 0.00690
O10 -0.00577 0.02095 -0.01001
O11 -0.00217 -0.00570 -0.00354
O12 -0.00128 0.01100 0.01114
O13 0.00291 -0.00257 0.00703
O14 -0.00791 0.00355 0.01155
O15 -0.02817 0.01243 0.01918
O16 0.00093 0.00094 0.00586
O17 0.00333 -0.00230 0.00984
O18 -0.00325 0.00149 0.00595
O19 0.00004 0.00042 0.00665
O20 0.00400 0.00107 0.00741
O21 -0.00875 0.02137 -0.01136
O22 0.00453 -0.00428 0.01019
O23 -0.00116 0.01274 0.00816
O24 -0.00085 -0.00405 0.00407
O25 0.01270 0.03417 0.06160
O26 -0.00315 0.00110 0.00590
O27 -0.00422 -0.00517 0.00692
O28 0.00306 -0.01665 -0.01492
O29 -0.00190 -0.00038 0.00675
O30 -0.00131 0.00385 0.00179
O31 0.00181 0.00029 0.00448
O32 0.02183 0.01297 -0.00427
P1 -0.11539 0.20064 0.33505
P2 -0.01452 -0.01202 0.02942
P3 -0.00479 0.02272 0.00652
P4 0.00083 -0.01120 -0.01286
P5 -0.00005 -0.00032 -0.00950
P6 0.00035 0.00184 -0.01252
P7 0.00070 0.00528 -0.01497
P8 0.00014 -0.00972 -0.01238
Ca1 -0.00364 -0.01647 0.01138
Ca2 0.00343 -0.01211 0.01538
Ca3 0.00230 0.00103 -0.01101
Ca4 -0.00001 0.00055 -0.01024
Ca5 -0.00068 -0.00266 -0.00762
Ca6 -0.00052 0.00173 0.00055
Sc1 -0.03604 0.02284 0.06554
Sc2 -0.00356 -0.00319 -0.00600
Sc3 0.00143 -0.00069 -0.01297
Sc4 -0.01161 0.02353 -0.02732

O2 moved by -0.00008 -0.00110 -0.01496
O1 -0.00424 -0.02075 0.03850
O2 -0.20332 0.30171 0.47316
O3 0.00002 -0.00024 0.00729
O4 -0.00440 -0.00776 -0.01132
O5 0.00058 -0.00025 -0.00431
O6 0.00203 -0.00117 -0.00808
O7 -0.00726 -0.01822 -0.00704
O8 0.00543 0.02352 -0.00708
O9 -0.00298 0.00035 -0.00667
O10 -0.00406 0.00688 0.00575
O11 -0.00069 0.00163 0.00018
O12 -0.00014 -0.00811 -0.00958
O13 -0.00044 0.00557 0.00410
O14 0.01485 -0.00717 -0.01166
O15 0.03844 -0.01796 -0.01780
O16 0.00235 0.00212 -0.00724
O17 0.00190 0.00331 -0.00623
O18 0.00307 -0.00251 -0.00678
O19 0.00413 -0.00073 -0.01039
O20 0.00162 -0.00766 0.00078
O21 0.00777 -0.03565 0.01386
O22 -0.00354 0.00582 -0.00523
O23 -0.00216 -0.00096 -0.00936
O24 -0.00019 0.00455 -0.00646
O25 -0.01710 -0.02993 -0.07095
O26 -0.00374 0.00165 -0.00666
O27 0.00217 0.00077 -0.01156
O28 0.00110 0.00417 0.00499
O29 -0.00698 -0.00582 -0.00257
O30 0.00490 -0.00020 -0.01143
O31 0.00205 -0.00063 -0.00670
O32 0.01994 0.00783 0.01343
P1 0.10452 -0.17992 -0.32019
P2 -0.00341 -0.00295 -0.03709
P3 -0.00027 -0.02189 -0.00633
P4 -0.00084 0.01563 0.01184
P5 -0.00023 0.00046 0.01376
P6 0.00078 -0.00182 0.01435
P7 -0.00402 -0.00425 0.01420
P8 -0.00016 0.01000 0.00952
Ca1 0.00083 0.01705 -0.01221
Ca2 0.00563 0.01165 -0.01679
Ca3 -0.00068 -0.00813 0.01254
Ca4 0.00035 0.00076 0.00932
Ca5 -0.00029 -0.00112 0.01361
Ca6 -0.00123 0.00008 -0.00238
Sc1 0.03857 -0.02065 -0.06527
Sc2 0.00194 0.00327 0.00957
Sc3 -0.00409 -0.00078 0.01179
Sc4 0.01146 -0.02149 0.02294

O3 moved by 0.01500 0.00001 -0.00002
O1 -0.00767 -0.00587 0.01140
O2 -0.00474 0.00462 0.00739
O3 -0.18141 0.10822 0.18087
O4 -0.00339 -0.00504 0.00339
O5 0.00033 -0.00021 -0.00042
O6 0.00128 -0.00216 -0.00401
O7 0.00026 -0.00500 0.00229
O8 -0.01601 -0.01127 -0.00971
O9 -0.00150 0.00034 -0.00161
O10 -0.00412 0.01524 -0.00109
O11 0.05209 -0.00652 -0.06592
O12 0.00011 0.00367 0.00217
O13 -0.00368 0.00728 0.02998
O14 0.00417 -0.00247 0.00105
O15 0.00664 -0.00080 0.00010
O16 0.00161 0.00109 -0.00117
O17 0.00256 0.00058 0.00067
O18 0.00054 -0.00076 -0.00156
O19 0.00229 -0.00025 -0.00283
O20 0.00255 -0.00305 0.00320
O21 0.01397 -0.00168 -0.00571
O22 0.00009 0.00084 0.00151
O23 -0.00169 0.00556 -0.00142
O24 -0.00048 0.00064 -0.00205
O25 -0.00303 0.00182 -0.00625
O26 -0.00313 0.00123 -0.00084
O27 -0.00077 -0.00209 -0.00321
O28 0.00106 -0.00707 -0.00587
O29 -0.00472 -0.00321 0.00114
O30 0.00220 0.00168 -0.00579
O31 0.00279 -0.00005 -0.00287
O32 0.02024 0.00556 -0.00046
P1 0.00238 -0.00576 -0.00273
P2 -0.00377 -0.00574 -0.00379
P3 0.13498 -0.08550 -0.13149
P4 -0.00228 0.00245 -0.00613
P5 -0.00012 -0.00041 0.00387
P6 -0.00001 0.00119 0.00290
P7 -0.00174 0.00025 0.00135
P8 0.00012 0.00047 0.00034
Ca1 0.00328 -0.00091 0.00289
Ca2 -0.00099 -0.00831 -0.00562
Ca3 0.00187 -0.00378 0.00199
Ca4 0.00013 0.00020 0.00029
Ca5 -0.00045 -0.00186 0.00405
Ca6 -0.00131 0.00097 0.00070
Sc1 0.00273 0.00651 -0.00282
Sc2 -0.01173 -0.00100 0.01083
Sc3 -0.00168 -0.00057 0.00141
Sc4 0.00013 0.00095 -0.00040

O3 moved by -0.01500 -0.00001 0.00002
O1 -0.00799 -0.00366 0.00811
O2 -0.00270 0.00198 0.00440
O3 0.18727 -0.11480 -0.18675
O4 -0.00260 -0.00256 0.00040
O5 0.00049 -0.00128 0.00074
O6 0.00135 0.00230 0.00016
O7 -0.00192 0.00484 -0.00430
O8 0.01197 0.02000 0.00735
O9 0.00180 -0.00084 0.00186
O10 -0.00577 0.01265 -0.00309
O11 -0.05393 0.00233 0.06075
O12 -0.00155 -0.00066 -0.00056
O13 0.00626 -0.00420 -0.01860
O14 0.00255 -0.00100 -0.00099
O15 0.00429 -0.00504 0.00128
O16 0.00166 0.00197 -0.00017
O17 0.00267 0.00040 0.00299
O18 -0.00074 -0.00024 0.00077
O19 0.00187 -0.00005 -0.00086
O20 0.00308 -0.00359 0.00506
O21 -0.01520 -0.01250 0.00898
O22 0.00092 0.00072 0.00351
O23 -0.00165 0.00621 0.00024
O24 -0.00056 -0.00013 -0.00031
O25 -0.00193 0.00121 -0.00527
O26 -0.00374 0.00152 0.00013
O27 -0.00128 -0.00229 -0.00141
O28 0.00311 -0.00534 -0.00398
O29 -0.00415 -0.00300 0.00309
O30 0.00137 0.00196 -0.00380
O31 0.00109 -0.00028 0.00066
O32 0.02160 0.01529 0.00971
P1 0.00034 0.00511 -0.00416
P2 -0.01423 -0.00924 -0.00398
P3 -0.14187 0.08472 0.12889
P4 0.00235 0.00177 0.00520
P5 -0.00016 0.00054 0.00033
P6 0.00112 -0.00115 -0.00116
P7 -0.00159 0.00076 -0.00221
P8 -0.00013 -0.00014 -0.00329
Ca1 -0.00617 0.00157 -0.00396
Ca2 0.00874 0.00845 0.00457
Ca3 -0.00023 -0.00332 -0.00059
Ca4 0.00021 0.00109 -0.00125
Ca5 -0.00052 -0.00192 0.00188
Ca6 -0.00044 0.00083 -0.00267
Sc1 -0.00393 -0.00213 0.00630
Sc2 0.00994 0.00114 -0.00719
Sc3 -0.00097 -0.00088 -0.00268
Sc4 -0.00012 0.00092 -0.00410

O3 moved by 0.00083 0.01498 0.00001
O1 -0.00885 0.00486 0.00813
O2 -0.00247 0.00501 0.00254
O3 0.10069 -0.24833 -0.22335
O4 -0.00102 0.00191 -0.00010
O5 0.00043 -0.00081 0.00062
O6 0.00079 -0.00024 -0.00075
O7 -0.00331 0.01242 -0.00753
O8 -0.01668 0.05519 0.03660
O9 0.00044 -0.00113 0.00099
O10 -0.00386 0.01563 0.00434
O11 0.00484 -0.02269 -0.00910
O12 -0.00153 0.00207 -0.00096
O13 0.00256 -0.01140 0.01460
O14 0.00030 0.00525 -0.00119
O15 0.00602 -0.00200 -0.00144
O16 0.00118 0.00213 0.00056
O17 0.00284 -0.00016 0.00343
O18 -0.00057 -0.00029 0.00051
O19 0.00181 0.00024 -0.00066
O20 0.00345 -0.00504 0.00490
O21 0.00274 -0.01078 -0.00318
O22 0.00077 0.00160 0.00369
O23 -0.00153 0.00571 -0.00011
O24 -0.00058 0.00016 0.00006
O25 -0.00349 0.00176 -0.00743
O26 -0.00281 0.00149 0.00127
O27 -0.00101 -0.00186 -0.00155
O28 0.00307 -0.00156 -0.00124
O29 -0.00440 -0.00357 0.00359
O30 0.00135 0.00168 -0.00361
O31 0.00188 -0.00055 -0.00012
O32 0.01969 0.01829 0.01619
P1 0.00109 -0.00088 0.00248
P2 -0.01309 -0.01775 -0.01031
P3 -0.07422 0.20719 0.18120
P4 0.00440 -0.00607 0.00916
P5 0.00015 0.00040 0.00057
P6 0.00006 -0.00009 -0.00178
P7 -0.00174 0.00004 -0.00259
P8 0.00009 0.00108 -0.00356
Ca1 -0.00231 0.01367 -0.01024
Ca2 -0.00352 0.00718 -0.00211
Ca3 -0.00008 -0.00644 -0.00681
Ca4 0.00027 0.00027 -0.00102
Ca5 -0.00046 -0.00217 0.00141
Ca6 -0.00088 0.00098 -0.00540
Sc1 -0.00703 -0.02383 0.01109
Sc2 -0.00413 0.00429 0.00350
Sc3 -0.00102 -0.00023 -0.00310
Sc4 -0.00035 -0.00258 -0.00218

O3 moved by -0.00083 -0.01498 -0.00001
O1 -0.00676 -0.01441 0.01151
O2 -0.00504 0.00167 0.00938
O3 -0.10192 0.24386 0.22433
O4 -0.00498 -0.00957 0.00386
O5 0.00038 -0.00070 -0.00030
O6 0.00185 0.00045 -0.00309
O7 0.00153 -0.01258 0.00554
O8 0.01361 -0.04859 -0.04034
O9 -0.00010 0.00061 -0.00072
O10 -0.00597 0.01222 -0.00851
O11 -0.00812 0.01872 0.00619
O12 0.00010 0.00081 0.00252
O13 -0.00014 0.01467 -0.00342
O14 0.00647 -0.00884 0.00119
O15 0.00493 -0.00377 0.00283
O16 0.00211 0.00094 -0.00193
O17 0.00239 0.00117 0.00022
O18 0.00038 -0.00071 -0.00130
O19 0.00235 -0.00055 -0.00305
O20 0.00218 -0.00160 0.00335
O21 -0.00387 -0.00304 0.00611
O22 0.00022 -0.00003 0.00131
O23 -0.00181 0.00607 -0.00108
O24 -0.00046 0.00035 -0.00242
O25 -0.00149 0.00133 -0.00410
O26 -0.00409 0.00127 -0.00201
O27 -0.00105 -0.00253 -0.00307
O28 0.00110 -0.01086 -0.00859
O29 -0.00447 -0.00265 0.00063
O30 0.00222 0.00197 -0.00599
O31 0.00198 0.00021 -0.00205
O32 0.02203 0.00256 -0.00686
P1 0.00167 -0.00010 -0.00944
P2 -0.00487 0.00289 0.00242
P3 0.07352 -0.20847 -0.19105
P4 -0.00442 0.01044 -0.01002
P5 -0.00043 -0.00025 0.00363
P6 0.00107 0.00008 0.00354
P7 -0.00159 0.00098 0.00175
P8 -0.00010 -0.00075 0.00063
Ca1 -0.00050 -0.01294 0.00942
Ca2 0.01240 -0.00747 0.00098
Ca3 0.00173 -0.00067 0.00839
Ca4 0.00008 0.00104 0.00007
Ca5 -0.00051 -0.00161 0.00454
Ca6 -0.00087 0.00083 0.00345
Sc1 0.00602 0.02849 -0.00781
Sc2 0.00251 -0.00413 -0.00009
Sc3 -0.00163 -0.00123 0.00185
Sc4 0.00036 0.00444 -0.00231

O3 moved by 0.00008 0.00110 0.01496
O1 -0.00812 0.00495 -0.00026
O2 0.00164 -0.00385 -0.00585
O3 0.18358 -0.24268 -0.53632
O4 -0.00278 -0.00078 -0.00315
O5 0.00066 -0.00288 0.00380
O6 0.00202 0.00675 0.00669
O7 -0.00142 0.00178 -0.01062
O8 -0.00645 0.03142 -0.00912
O9 0.00431 -0.00458 0.00897
O10 -0.00148 0.02412 0.00377
O11 -0.04358 0.00280 0.01939
O12 -0.00072 -0.00565 -0.00210
O13 0.00461 0.02306 0.05508
O14 0.00394 0.00006 -0.00467
O15 0.00589 -0.00980 0.00180
O16 0.00154 0.00350 0.00314
O17 0.00316 -0.00123 0.00941
O18 -0.00345 0.00131 0.00645
O19 0.00067 0.00074 0.00467
O20 0.00388 -0.00235 0.01558
O21 -0.00632 -0.02031 0.00635
O22 0.00284 0.00050 0.00856
O23 -0.00132 0.00672 0.00482
O24 -0.00084 -0.00149 0.00434
O25 -0.00262 -0.00446 -0.00332
O26 -0.00363 0.00313 0.00473
O27 -0.00250 -0.00271 0.00320
O28 0.00315 -0.00114 -0.00126
O29 -0.00191 -0.00245 0.00893
O30 -0.00092 0.00207 0.00284
O31 0.00134 -0.00148 0.00631
O32 0.01772 0.02562 0.01445
P1 -0.00217 0.02002 0.00248
P2 -0.01398 -0.02605 -0.00179
P3 -0.12260 0.18875 0.40845
P4 0.00135 0.00373 0.01199
P5 -0.00007 0.00278 -0.01083
P6 0.00040 -0.00474 -0.01295
P7 -0.00102 0.00130 -0.01159
P8 -0.00293 0.00061 -0.01635
Ca1 0.00386 -0.00623 0.02334
Ca2 0.00121 -0.00351 0.02584
Ca3 0.00172 -0.01370 -0.00321
Ca4 0.00033 0.00205 -0.00581
Ca5 -0.00048 -0.00218 -0.00508
Ca6 -0.00060 -0.00090 -0.00935
Sc1 -0.00536 -0.00829 0.02474
Sc2 -0.01217 0.01470 -0.01967
Sc3 0.00101 -0.00126 -0.01430
Sc4 -0.00141 0.00227 -0.01248

O3 moved by -0.00008 -0.00110 -0.01496
O1 -0.00749 -0.01454 0.01971
O2 -0.00908 0.01045 0.01760
O3 -0.19726 0.26049 0.55619
O4 -0.00323 -0.00691 0.00703
O5 0.00015 0.00140 -0.00348
O6 0.00057 -0.00662 -0.01056
O7 -0.00024 -0.00217 0.00876
O8 0.00275 -0.02293 0.00698
O9 -0.00399 0.00412 -0.00873
O10 -0.00830 0.00389 -0.00797
O11 0.04161 -0.00697 -0.02276
O12 -0.00071 0.00869 0.00379
O13 -0.00240 -0.02079 -0.04590
O14 0.00281 -0.00360 0.00479
O15 0.00510 0.00396 -0.00047
O16 0.00173 -0.00046 -0.00448
O17 0.00207 0.00222 -0.00577
O18 0.00326 -0.00231 -0.00725
O19 0.00349 -0.00105 -0.00838
O20 0.00173 -0.00423 -0.00727
O21 0.00513 0.00636 -0.00351
O22 -0.00185 0.00106 -0.00358
O23 -0.00202 0.00502 -0.00600
O24 -0.00021 0.00201 -0.00672
O25 -0.00242 0.00748 -0.00827
O26 -0.00325 -0.00041 -0.00546
O27 0.00044 -0.00167 -0.00784
O28 0.00102 -0.01131 -0.00865
O29 -0.00695 -0.00376 -0.00471
O30 0.00450 0.00156 -0.01243
O31 0.00253 0.00117 -0.00852
O32 0.02393 -0.00459 -0.00514
P1 0.00489 -0.02086 -0.00920
P2 -0.00399 0.01108 -0.00582
P3 0.13326 -0.21140 -0.43948
P4 -0.00134 0.00058 -0.01318
P5 -0.00021 -0.00268 0.01506
P6 0.00074 0.00482 0.01474
P7 -0.00231 -0.00029 0.01077
P8 0.00289 -0.00027 0.01338
Ca1 -0.00629 0.00578 -0.02129
Ca2 0.00792 0.00312 -0.02685
Ca3 -0.00011 0.00677 0.00461
Ca4 0.00001 -0.00076 0.00483
Ca5 -0.00049 -0.00159 0.01104
Ca6 -0.00115 0.00268 0.00745
Sc1 0.00424 0.01285 -0.02134
Sc2 0.01076 -0.01483 0.02321
Sc3 -0.00367 -0.00020 0.01306
Sc4 0.00143 -0.00034 0.00804

O4 moved by 0.01500 0.00001 -0.00002
O1 -0.00592 -0.01206 0.01350
O2 -0.00655 0.00410 0.00726
O3 0.00120 -0.00156 -0.00465
O4 -0.29591 -0.24143 0.05371
O5 0.00029 -0.00143 0.00078
O6 0.00407 0.00202 -0.00112
O7 -0.01442 0.00957 -0.00733
O8 0.00669 0.01184 0.00223
O9 0.00095 0.00061 0.00153
O10 -0.00470 0.01300 -0.00147
O11 0.00061 0.00096 -0.00312
O12 -0.00385 0.02106 0.00494
O13 -0.00009 0.00611 0.00541
O14 0.10039 0.02289 -0.01969
O15 0.00528 -0.00277 0.00127
O16 0.00439 -0.00155 0.00142
O17 0.00172 0.00056 0.00169
O18 -0.00047 -0.00013 0.00056
O19 0.00197 -0.00040 -0.00108
O20 0.00285 -0.00328 0.00436
O21 -0.00054 -0.00617 0.00146
O22 0.00068 0.00070 0.00296
O23 -0.00167 0.00605 -0.00035
O24 -0.00054 0.00013 -0.00078
O25 -0.00227 0.00165 -0.00530
O26 -0.00568 0.00182 -0.00341
O27 -0.00122 -0.00232 -0.00193
O28 0.00192 -0.00632 -0.00458
O29 -0.00426 -0.00296 0.00245
O30 0.00164 0.00204 -0.00463
O31 0.00198 0.00064 -0.00004
O32 0.02016 0.01017 0.00412
P1 0.00162 -0.00167 -0.00495
P2 -0.00676 -0.00620 -0.00611
P3 -0.00394 -0.00812 0.00048
P4 0.16949 0.15380 -0.02695
P5 -0.00039 0.00004 -0.00035
P6 0.00525 0.00140 0.00053
P7 -0.00150 0.00066 -0.00131
P8 -0.00012 -0.00007 -0.00190
Ca1 -0.00130 -0.00015 -0.00060
Ca2 0.00358 -0.00281 0.00263
Ca3 0.02347 0.01827 -0.01708
Ca4 0.00006 0.00144 -0.00437
Ca5 -0.00098 -0.00131 0.00316
Ca6 -0.00097 0.00089 -0.00129
Sc1 0.00629 0.02072 0.01119
Sc2 -0.00125 -0.00985 0.00139
Sc3 -0.00116 -0.00167 -0.00140
Sc4 -0.00010 0.00110 -0.00317

O4 moved by -0.01500 -0.00001 0.00002
O1 -0.00965 0.00237 0.00611
O2 -0.00101 0.00255 0.00459
O3 0.00200 -0.00559 -0.00483
O4 0.29265 0.24541 -0.05192
O5 0.00051 -0.00007 -0.00046
O6 -0.00133 -0.00179 -0.00276
O7 0.01311 -0.00916 0.00484
O8 -0.01033 -0.00321 -0.00468
O9 -0.00061 -0.00109 -0.00127
O10 -0.00515 0.01486 -0.00277
O11 -0.00342 -0.00499 -0.00032
O12 0.00280 -0.01776 -0.00321
O13 0.00250 -0.00303 0.00567
O14 -0.09526 -0.02785 0.02040
O15 0.00567 -0.00303 0.00011
O16 -0.00105 0.00458 -0.00288
O17 0.00351 0.00046 0.00192
O18 0.00027 -0.00087 -0.00135
O19 0.00220 0.00008 -0.00263
O20 0.00277 -0.00335 0.00388
O21 -0.00058 -0.00775 0.00151
O22 0.00032 0.00086 0.00203
O23 -0.00168 0.00572 -0.00085
O24 -0.00051 0.00039 -0.00159
O25 -0.00271 0.00141 -0.00624
O26 -0.00125 0.00089 0.00267
O27 -0.00083 -0.00207 -0.00271
O28 0.00224 -0.00613 -0.00529
O29 -0.00462 -0.00326 0.00176
O30 0.00194 0.00160 -0.00498
O31 0.00190 -0.00095 -0.00215
O32 0.02161 0.01061 0.00502
P1 0.00110 0.00084 -0.00197
P2 -0.01118 -0.00866 -0.00167
P3 -0.00116 0.00882 -0.00014
P4 -0.17445 -0.16212 0.02804
P5 0.00011 0.00008 0.00455
P6 -0.00418 -0.00138 0.00125
P7 -0.00183 0.00035 0.00050
P8 0.00011 0.00039 -0.00100
Ca1 -0.00150 0.00068 -0.00035
Ca2 0.00543 0.00220 -0.00384
Ca3 -0.01979 -0.02395 0.01732
Ca4 0.00025 -0.00011 0.00337
Ca5 0.00001 -0.00246 0.00282
Ca6 -0.00078 0.00091 -0.00062
Sc1 -0.00641 -0.01609 -0.00691
Sc2 -0.00038 0.00969 0.00218
Sc3 -0.00150 0.00019 0.00018
Sc4 0.00011 0.00079 -0.00129

O4 moved by 0.00083 0.01498 0.00001
O1 -0.00655 -0.00925 0.00991
O2 -0.00393 0.00124 0.01000
O3 0.00034 0.00231 -0.00208
O4 -0.25031 -0.47926 0.11374
O5 -0.00002 -0.00176 0.00186
O6 0.00283 0.01131 -0.00733
O7 0.01507 0.04555 -0.05077
O8 0.00420 0.01335 0.00685
O9 0.00247 0.00298 0.00354
O10 -0.00485 0.01411 -0.00308
O11 0.00204 0.00521 -0.00244
O12 0.02112 0.05364 0.01846
O13 0.00020 0.01125 0.00569
O14 0.02542 -0.01073 -0.00426
O15 0.00520 -0.00292 0.00123
O16 0.00269 -0.00335 -0.00466
O17 0.00169 0.00209 -0.00192
O18 -0.00094 0.00057 0.00126
O19 0.00233 -0.00137 -0.00170
O20 0.00258 -0.00275 0.00324
O21 -0.00055 -0.00479 0.00155
O22 0.00037 0.00048 0.00208
O23 -0.00173 0.00587 -0.00115
O24 -0.00042 0.00036 -0.00137
O25 -0.00221 0.00193 -0.00510
O26 -0.00453 0.00144 -0.00670
O27 -0.00120 -0.00261 -0.00272
O28 0.00188 -0.00757 -0.00659
O29 -0.00432 -0.00266 0.00158
O30 0.00198 0.00242 -0.00581
O31 0.00257 0.00203 0.00087
O32 0.01973 0.01110 0.00187
P1 0.00220 -0.00259 -0.00616
P2 -0.00686 -0.00694 -0.00049
P3 -0.00480 -0.01869 -0.00327
P4 0.16503 0.34617 -0.06108
P5 -0.00051 -0.00109 -0.00288
P6 0.00469 0.00042 0.01103
P7 -0.00151 0.00098 0.00007
P8 -0.00013 -0.00044 0.00007
Ca1 -0.00138 -0.00155 -0.00090
Ca2 0.00158 -0.01008 0.00432
Ca3 0.01801 0.01139 -0.00489
Ca4 -0.00116 0.00535 -0.00795
Ca5 -0.00073 -0.00005 0.00555
Ca6 -0.00099 0.00074 0.00054
Sc1 -0.00201 0.04752 -0.00818
Sc2 -0.00317 -0.02963 0.00000
Sc3 -0.00152 -0.00410 0.00006
Sc4 0.00008 0.00237 -0.00183

O4 moved by -0.00083 -0.01498 -0.00001
O1 -0.00908 -0.00022 0.00953
O2 -0.00347 0.00530 0.00173
O3 0.00286 -0.00952 -0.00738
O4 0.26752 0.50274 -0.11680
O5 0.00083 0.00031 -0.00156
O6 -0.00024 -0.01117 0.00336
O7 -0.01717 -0.04681 0.05056
O8 -0.00784 -0.00496 -0.00928
O9 -0.00221 -0.00345 -0.00335
O10 -0.00501 0.01380 -0.00118
O11 -0.00492 -0.00929 -0.00094
O12 -0.02329 -0.05231 -0.01747
O13 0.00230 -0.00825 0.00544
O14 -0.01899 0.00763 0.00443
O15 0.00576 -0.00291 0.00012
O16 0.00062 0.00637 0.00331
O17 0.00354 -0.00111 0.00553
O18 0.00076 -0.00158 -0.00210
O19 0.00183 0.00106 -0.00204
O20 0.00304 -0.00387 0.00499
O21 -0.00056 -0.00919 0.00144
O22 0.00061 0.00108 0.00289
O23 -0.00162 0.00588 -0.00006
O24 -0.00063 0.00016 -0.00103
O25 -0.00278 0.00111 -0.00647
O26 -0.00235 0.00126 0.00595
O27 -0.00085 -0.00177 -0.00194
O28 0.00229 -0.00488 -0.00331
O29 -0.00456 -0.00356 0.00261
O30 0.00161 0.00121 -0.00382
O31 0.00131 -0.00236 -0.00312
O32 0.02208 0.00970 0.00731
P1 0.00050 0.00186 -0.00067
P2 -0.01118 -0.00802 -0.00719
P3 -0.00029 0.01961 0.00353
P4 -0.18776 -0.37135 0.06610
P5 0.00023 0.00118 0.00719
P6 -0.00359 -0.00029 -0.00920
P7 -0.00183 0.00002 -0.00085
P8 0.00011 0.00078 -0.00295
Ca1 -0.00142 0.00211 -0.00006
Ca2 0.00749 0.00952 -0.00562
Ca3 -0.01553 -0.01812 0.00583
Ca4 0.00151 -0.00411 0.00706
Ca5 -0.00024 -0.00373 0.00043
Ca6 -0.00076 0.00106 -0.00243
Sc1 0.00089 -0.04286 0.01173
Sc2 0.00162 0.02981 0.00359
Sc3 -0.00114 0.00265 -0.00123
Sc4 -0.00005 -0.00048 -0.00258

O4 moved by 0.00008 0.00110 0.01496
O1 -0.00678 -0.01529 0.02129
O2 -0.00858 0.01039 0.01896
O3 0.00301 -0.00523 -0.00952
O4 0.02804 0.07139 -0.15555
O5 -0.00018 0.00151 0.00231
O6 0.00100 -0.00642 -0.00062
O7 -0.01667 -0.06189 0.01561
O8 0.00215 0.01502 -0.00885
O9 0.00077 0.00062 0.00037
O10 -0.00430 0.01169 0.00196
O11 0.00158 0.00000 -0.01048
O12 0.01349 0.04247 -0.00890
O13 -0.00314 0.00255 -0.00396
O14 0.00597 -0.00495 -0.02946
O15 0.00315 -0.00247 0.00510
O16 0.00426 -0.00026 0.00715
O17 0.00338 -0.00319 0.00760
O18 -0.00173 0.00074 0.00224
O19 0.00072 0.00114 0.00364
O20 0.00387 -0.00401 0.00887
O21 -0.00096 -0.00545 0.00294
O22 0.00250 0.00048 0.00760
O23 -0.00154 0.00763 0.00351
O24 -0.00078 -0.00110 0.00258
O25 -0.00021 0.00209 0.00008
O26 -0.00330 -0.00283 0.00713
O27 -0.00220 -0.00229 0.00251
O28 0.00198 -0.00433 0.00044
O29 -0.00331 -0.00293 0.00623
O30 -0.00001 0.00180 0.00007
O31 0.00201 0.00056 0.00024
O32 0.02030 0.00891 0.00824
P1 0.00513 -0.00789 -0.01512
P2 -0.00650 -0.00405 -0.01676
P3 -0.00182 -0.00692 0.01581
P4 -0.02287 -0.03539 0.11630
P5 0.00119 -0.00287 -0.00081
P6 -0.00311 0.00961 -0.00903
P7 -0.00099 0.00064 -0.00962
P8 -0.00033 -0.00073 -0.00990
Ca1 -0.00136 -0.00008 -0.00277
Ca2 0.00640 0.00593 0.00020
Ca3 -0.01475 -0.00771 0.02149
Ca4 -0.00129 -0.00360 -0.00697
Ca5 -0.00043 -0.00283 -0.00483
Ca6 -0.00094 0.00124 -0.00704
Sc1 -0.00081 0.00085 0.02925
Sc2 -0.00066 -0.00427 0.01156
Sc3 0.00015 0.00115 -0.00853
Sc4 -0.00148 0.00059 -0.01251

O4 moved by -0.00008 -0.00110 -0.01496
O1 -0.00881 0.00547 -0.00160
O2 0.00104 -0.00368 -0.00690
O3 0.00021 -0.00198 -0.00002
O4 -0.03800 -0.08042 0.15777
O5 0.00099 -0.00303 -0.00197
O6 0.00161 0.00665 -0.00322
O7 0.01490 0.06050 -0.01749
O8 -0.00584 -0.00653 0.00621
O9 -0.00042 -0.00109 -0.00007
O10 -0.00554 0.01616 -0.00619
O11 -0.00440 -0.00403 0.00701
O12 -0.01486 -0.03954 0.01072
O13 0.00556 0.00049 0.01501
O14 0.00119 0.00169 0.02921
O15 0.00779 -0.00333 -0.00369
O16 -0.00107 0.00332 -0.00861
O17 0.00184 0.00420 -0.00397
O18 0.00153 -0.00174 -0.00301
O19 0.00344 -0.00146 -0.00733
O20 0.00176 -0.00261 -0.00062
O21 -0.00016 -0.00844 0.00003
O22 -0.00150 0.00108 -0.00260
O23 -0.00180 0.00414 -0.00469
O24 -0.00026 0.00160 -0.00494
O25 -0.00475 0.00098 -0.01157
O26 -0.00358 0.00565 -0.00798
O27 0.00014 -0.00210 -0.00713
O28 0.00218 -0.00813 -0.01029
O29 -0.00556 -0.00328 -0.00201
O30 0.00359 0.00185 -0.00967
O31 0.00187 -0.00087 -0.00241
O32 0.02146 0.01187 0.00091
P1 -0.00234 0.00696 0.00812
P2 -0.01143 -0.01080 0.00893
P3 -0.00329 0.00774 -0.01540
P4 0.02423 0.04175 -0.11847
P5 -0.00148 0.00300 0.00495
P6 0.00430 -0.00964 0.01078
P7 -0.00234 0.00038 0.00877
P8 0.00032 0.00104 0.00697
Ca1 -0.00145 0.00061 0.00183
Ca2 0.00264 -0.00652 -0.00137
Ca3 0.01680 0.00109 -0.02005
Ca4 0.00164 0.00497 0.00595
Ca5 -0.00054 -0.00094 0.01079
Ca6 -0.00081 0.00057 0.00511
Sc1 0.00148 0.00367 -0.02309
Sc2 -0.00098 0.00409 -0.00798
Sc3 -0.00280 -0.00263 0.00727
Sc4 0.00149 0.00130 0.00801

O5 moved by 0.01500 0.00001 -0.00002
O1 -0.00783 -0.00466 0.00963
O2 -0.00366 0.00314 0.00576
O3 0.00153 -0.00358 -0.00451
O4 -0.00311 -0.00425 0.00136
O5 -0.16266 0.09333 -0.00173
O6 0.00330 -0.00083 -0.00294
O7 -0.00111 -0.00035 -0.00184
O8 -0.00192 0.00358 -0.00113
O9 0.01145 -0.03472 0.02697
O10 -0.00493 0.01409 -0.00218
O11 -0.00114 -0.00225 -0.00109
O12 0.00220 0.00303 -0.00405
O13 0.00132 0.00060 0.00618
O14 0.00421 -0.00220 -0.00008
O15 0.00548 -0.00303 0.00072
O16 0.00714 0.00304 -0.00004
O17 0.00416 -0.00153 0.00322
O18 0.01414 -0.04746 -0.01877
O19 0.01271 -0.00154 0.00099
O20 0.00261 -0.00328 0.00369
O21 -0.00055 -0.00710 0.00153
O22 0.00070 0.00082 0.00353
O23 -0.00163 0.00497 -0.00094
O24 0.00135 0.00299 0.00106
O25 -0.00247 0.00138 -0.00574
O26 -0.00195 -0.00091 -0.00069
O27 -0.00133 -0.00246 -0.00204
O28 0.00208 -0.00612 -0.00489
O29 -0.00417 -0.00365 0.00081
O30 0.00210 0.00082 -0.00535
O31 0.01164 0.04625 -0.00756
O32 0.02091 0.01051 0.00455
P1 0.00132 -0.00014 -0.00340
P2 -0.00899 -0.00773 -0.00377
P3 -0.00229 0.00118 -0.00108
P4 -0.00088 0.00426 0.00178
P5 0.10303 -0.06396 0.00821
P6 -0.00368 0.00118 0.00079
P7 -0.00169 0.00077 -0.00566
P8 0.00058 0.00140 0.00025
Ca1 -0.00140 0.00035 -0.00038
Ca2 0.00443 -0.00061 -0.00066
Ca3 0.00166 -0.00353 0.00100
Ca4 0.02212 0.00421 -0.00518
Ca5 0.00293 -0.00332 0.00340
Ca6 -0.00108 0.00032 -0.00095
Sc1 -0.00029 0.00263 0.00207
Sc2 -0.01193 0.00132 0.00339
Sc3 -0.01438 0.00164 -0.00166
Sc4 -0.00002 0.00143 -0.00250

O5 moved by -0.01500 -0.00001 0.00002
O1 -0.00779 -0.00495 0.00994
O2 -0.00382 0.00349 0.00609
O3 0.00169 -0.00364 -0.00501
O4 -0.00288 -0.00340 0.00247
O5 0.16864 -0.09561 0.00142
O6 -0.00066 0.00110 -0.00090
O7 -0.00058 0.00009 -0.00006
O8 -0.00184 0.00484 -0.00146
O9 -0.01165 0.03401 -0.02654
O10 -0.00493 0.01379 -0.00206
O11 -0.00170 -0.00181 -0.00237
O12 -0.00362 -0.00011 0.00580
O13 0.00110 0.00242 0.00487
O14 0.00254 -0.00133 0.00017
O15 0.00547 -0.00278 0.00065
O16 -0.00381 0.00031 -0.00129
O17 0.00108 0.00263 0.00037
O18 -0.01479 0.04611 0.01770
O19 -0.00853 0.00130 -0.00502
O20 0.00302 -0.00335 0.00456
O21 -0.00057 -0.00684 0.00145
O22 0.00029 0.00071 0.00142
O23 -0.00173 0.00683 -0.00026
O24 -0.00237 -0.00256 -0.00343
O25 -0.00251 0.00168 -0.00580
O26 -0.00492 0.00373 -0.00005
O27 -0.00068 -0.00195 -0.00260
O28 0.00209 -0.00633 -0.00498
O29 -0.00468 -0.00255 0.00343
O30 0.00146 0.00285 -0.00424
O31 -0.00756 -0.04681 0.00535
O32 0.02088 0.01027 0.00462
P1 0.00142 -0.00069 -0.00351
P2 -0.00899 -0.00716 -0.00401
P3 -0.00280 -0.00032 0.00147
P4 0.00089 0.00002 -0.00285
P5 -0.10450 0.06546 -0.00396
P6 0.00474 -0.00138 0.00104
P7 -0.00178 0.00040 0.00498
P8 -0.00060 -0.00112 -0.00319
Ca1 -0.00141 0.00020 -0.00058
Ca2 0.00463 0.00008 -0.00059
Ca3 0.00000 -0.00353 0.00046
Ca4 -0.02507 -0.00302 0.00497
Ca5 -0.00387 -0.00045 0.00259
Ca6 -0.00067 0.00149 -0.00098
Sc1 -0.00082 0.00194 0.00125
Sc2 0.01035 -0.00129 0.00034
Sc3 0.01177 -0.00318 0.00031
Sc4 0.00005 0.00045 -0.00195

O5 moved by 0.00083 0.01498 0.00001
O1 -0.00776 -0.00523 0.00958
O2 -0.00361 0.00339 0.00540
O3 0.00213 -0.00369 -0.00688
O4 -0.00368 -0.00487 0.00423
O5 0.08085 -0.58902 0.06670
O6 0.00072 0.01476 0.00276
O7 -0.00064 -0.00139 -0.00074
O8 -0.00175 0.00755 -0.00194
O9 -0.03004 0.02160 -0.02661
O10 -0.00474 0.01339 -0.00232
O11 0.00037 -0.00034 -0.00622
O12 -0.00256 -0.00735 0.00068
O13 -0.00164 0.00513 0.00151
O14 0.00421 -0.00307 0.00126
O15 0.00600 -0.00226 -0.00054
O16 0.01071 0.01645 0.00272
O17 0.00289 0.01332 -0.00231
O18 -0.03726 0.04024 0.01997
O19 0.00299 -0.00519 -0.01332
O20 0.00320 -0.00246 0.00499
O21 -0.00058 -0.00602 0.00066
O22 0.00010 -0.00245 -0.00057
O23 -0.00195 0.01070 -0.00149
O24 -0.00088 -0.01060 0.00335
O25 -0.00311 0.00234 -0.00709
O26 -0.00906 0.02020 0.00276
O27 -0.00129 -0.00449 -0.01099
O28 0.00193 -0.00761 -0.00613
O29 -0.00170 -0.00019 0.00701
O30 -0.00195 0.00932 -0.00285
O31 0.02723 0.04910 -0.00948
O32 0.02059 0.00981 0.00417
P1 0.00135 -0.00151 -0.00172
P2 -0.00897 -0.00593 -0.00276
P3 -0.00326 -0.00331 0.00543
P4 -0.00023 0.00721 -0.00107
P5 -0.05329 0.45297 -0.04769
P6 0.00914 -0.02589 0.00092
P7 -0.00190 0.01980 0.01132
P8 -0.00154 -0.00696 -0.00478
Ca1 -0.00140 -0.00043 0.00026
Ca2 0.00473 0.00076 0.00081
Ca3 -0.00025 -0.01201 -0.00755
Ca4 0.00093 0.03174 -0.00707
Ca5 -0.00347 -0.01814 0.01364
Ca6 -0.00071 0.00254 -0.00190
Sc1 -0.00095 0.00164 0.00081
Sc2 0.00398 -0.00721 0.02042
Sc3 0.00688 -0.01595 -0.02028
Sc4 -0.00078 -0.00035 0.00294

O5 moved by -0.00083 -0.01498 -0.00001
O1 -0.00786 -0.00437 0.00997
O2 -0.00387 0.00323 0.00643
O3 0.00108 -0.00352 -0.00262
O4 -0.00233 -0.00283 -0.00041
O5 -0.09124 0.63973 -0.07358
O6 0.00185 -0.01459 -0.00658
O7 -0.00107 0.00111 -0.00123
O8 -0.00202 0.00084 -0.00064
O9 0.03075 -0.02211 0.02730
O10 -0.00511 0.01450 -0.00193
O11 -0.00323 -0.00373 0.00282
O12 0.00119 0.01037 0.00077
O13 0.00411 -0.00213 0.00959
O14 0.00256 -0.00051 -0.00122
O15 0.00496 -0.00356 0.00192
O16 -0.00730 -0.01341 -0.00401
O17 0.00232 -0.01235 0.00596
O18 0.03800 -0.04208 -0.02130
O19 0.00116 0.00477 0.00969
O20 0.00242 -0.00415 0.00322
O21 -0.00054 -0.00792 0.00231
O22 0.00089 0.00402 0.00559
O23 -0.00139 0.00104 0.00025
O24 -0.00012 0.01123 -0.00569
O25 -0.00187 0.00071 -0.00445
O26 0.00214 -0.01727 -0.00344
O27 -0.00079 0.00006 0.00638
O28 0.00224 -0.00483 -0.00374
O29 -0.00718 -0.00602 -0.00286
O30 0.00556 -0.00568 -0.00681
O31 -0.02437 -0.05116 0.00766
O32 0.02121 0.01098 0.00500
P1 0.00139 0.00070 -0.00518
P2 -0.00901 -0.00898 -0.00501
P3 -0.00183 0.00420 -0.00509
P4 0.00024 -0.00279 0.00015
P5 0.06327 -0.50322 0.05913
P6 -0.00790 0.02604 0.00081
P7 -0.00144 -0.01882 -0.01231
P8 0.00152 0.00730 0.00194
Ca1 -0.00141 0.00098 -0.00121
Ca2 0.00432 -0.00132 -0.00206
Ca3 0.00188 0.00501 0.00898
Ca4 -0.00032 -0.03039 0.00608
Ca5 0.00260 0.01492 -0.00796
Ca6 -0.00105 -0.00076 -0.00002
Sc1 -0.00015 0.00297 0.00255
Sc2 -0.00553 0.00712 -0.01696
Sc3 -0.00955 0.01445 0.01923
Sc4 0.00080 0.00228 -0.00741

O5 moved by 0.00008 0.00110 0.01496
O1 -0.00796 -0.00634 0.01406
O2 -0.00544 0.00517 0.01021
O3 0.00107 -0.00312 -0.00131
O4 -0.00243 -0.00223 0.00409
O5 0.00462 0.02277 -0.11408
O6 0.00231 -0.00442 -0.00637
O7 0.00019 0.00009 0.00277
O8 -0.00204 0.00339 0.00062
O9 0.03055 -0.04672 0.01241
O10 -0.00468 0.01401 0.00049
O11 -0.00242 -0.00303 0.00150
O12 -0.00439 0.00252 0.00802
O13 0.00306 -0.00050 0.00836
O14 0.00240 0.00009 0.00312
O15 0.00411 -0.00369 0.00394
O16 0.00394 0.00554 -0.00607
O17 0.00119 0.00465 -0.00565
O18 -0.02713 0.04196 -0.00427
O19 0.00279 -0.00256 -0.00019
O20 0.00325 -0.00340 0.00642
O21 -0.00061 -0.00790 0.00377
O22 0.00245 0.00050 0.00635
O23 -0.00162 0.00549 0.00095
O24 0.00211 0.00364 0.00270
O25 -0.00084 0.00065 -0.00202
O26 -0.00339 0.00302 -0.00599
O27 -0.00104 -0.00464 0.00562
O28 0.00210 -0.00433 -0.00103
O29 -0.00388 -0.00225 0.00332
O30 0.00123 0.00260 -0.00447
O31 -0.00041 -0.00631 -0.02494
O32 0.02112 0.01073 0.00734
P1 0.00210 -0.00070 -0.01007
P2 -0.00847 -0.00768 -0.01076
P3 -0.00174 0.00133 -0.00572
P4 -0.00024 -0.00326 -0.00896
P5 0.00268 -0.01593 0.10035
P6 0.00113 -0.00162 0.01381
P7 -0.00643 0.00078 -0.01014
P8 -0.00102 0.00012 -0.00419
Ca1 -0.00133 0.00051 -0.00411
Ca2 0.00457 -0.00002 -0.00505
Ca3 0.00027 -0.00673 0.00114
Ca4 -0.00625 -0.00196 0.02236
Ca5 -0.00010 0.00616 0.01045
Ca6 -0.00098 -0.00007 -0.00548
Sc1 -0.00003 0.00156 -0.00544
Sc2 -0.00836 0.00920 -0.00087
Sc3 0.00397 -0.00955 0.00386
Sc4 0.00002 0.00248 -0.01081

O5 moved by -0.00008 -0.00110 -0.01496
O1 -0.00766 -0.00327 0.00550
O2 -0.00203 0.00145 0.00163
O3 0.00215 -0.00409 -0.00821
O4 -0.00357 -0.00542 -0.00027
O5 -0.00409 -0.02741 0.11534
O6 0.00032 0.00460 0.00249
O7 -0.00188 -0.00036 -0.00469
O8 -0.00172 0.00503 -0.00322
O9 -0.02975 0.04552 -0.01203
O10 -0.00517 0.01387 -0.00474
O11 -0.00043 -0.00104 -0.00495
O12 0.00285 0.00040 -0.00632
O13 -0.00062 0.00350 0.00268
O14 0.00435 -0.00362 -0.00304
O15 0.00684 -0.00212 -0.00257
O16 -0.00064 -0.00247 0.00469
O17 0.00404 -0.00360 0.00928
O18 0.02718 -0.04325 0.00362
O19 0.00136 0.00228 -0.00356
O20 0.00238 -0.00323 0.00183
O21 -0.00051 -0.00603 -0.00080
O22 -0.00147 0.00105 -0.00138
O23 -0.00172 0.00631 -0.00214
O24 -0.00322 -0.00324 -0.00513
O25 -0.00414 0.00241 -0.00952
O26 -0.00350 -0.00022 0.00526
O27 -0.00104 0.00031 -0.01040
O28 0.00206 -0.00813 -0.00885
O29 -0.00498 -0.00395 0.00092
O30 0.00233 0.00108 -0.00511
O31 0.00438 0.00631 0.02259
O32 0.02066 0.01005 0.00183
P1 0.00064 -0.00013 0.00317
P2 -0.00951 -0.00721 0.00299
P3 -0.00336 -0.00048 0.00611
P4 0.00024 0.00754 0.00794
P5 -0.00365 0.01968 -0.09689
P6 0.00002 0.00157 -0.01203
P7 0.00317 0.00030 0.00937
P8 0.00100 0.00016 0.00124
Ca1 -0.00148 0.00004 0.00316
Ca2 0.00448 -0.00052 0.00380
Ca3 0.00137 -0.00036 0.00035
Ca4 0.00683 0.00342 -0.02346
Ca5 -0.00086 -0.00990 -0.00454
Ca6 -0.00077 0.00189 0.00356
Sc1 -0.00107 0.00301 0.00877
Sc2 0.00674 -0.00915 0.00462
Sc3 -0.00655 0.00802 -0.00528
Sc4 -0.00002 -0.00061 0.00639

O6 moved by 0.01500 0.00001 -0.00002
O1 -0.00781 -0.00445 0.00916
O2 -0.00342 0.00303 0.00524
O3 0.00158 -0.00413 -0.00396
O4 -0.00035 -0.00245 0.00149
O5 0.00239 -0.00139 0.00119
O6 -0.13721 0.02725 0.07308
O7 -0.00114 0.00050 -0.00088
O8 -0.00103 0.00212 -0.00264
O9 0.00102 -0.00932 0.00141
O10 -0.00495 0.01404 -0.00235
O11 -0.00268 -0.00471 -0.00082
O12 -0.00017 0.00717 0.00190
O13 0.01526 0.00039 0.01139
O14 0.00234 0.00020 -0.00093
O15 0.00563 -0.00291 0.00029
O16 -0.00768 0.03317 0.01407
O17 -0.01144 0.00031 0.01317
O18 0.00078 -0.00089 0.00001
O19 0.00218 -0.00056 -0.00134
O20 0.00275 -0.00318 0.00371
O21 -0.00057 -0.00706 0.00132
O22 0.00032 0.00075 0.00227
O23 -0.00158 0.00602 -0.00114
O24 -0.00070 0.00003 -0.00128
O25 -0.00267 0.00153 -0.00618
O26 0.02774 -0.03735 -0.03625
O27 -0.00132 -0.00255 -0.00292
O28 0.00209 -0.00637 -0.00531
O29 -0.00434 -0.00307 0.00209
O30 0.00146 0.00236 -0.00545
O31 0.00729 0.00562 -0.00437
O32 0.02091 0.01047 0.00436
P1 0.00125 -0.00005 -0.00259
P2 -0.00912 -0.00768 -0.00314
P3 -0.00461 0.00573 -0.00033
P4 0.00263 -0.00209 -0.00257
P5 -0.00834 0.00135 -0.00251
P6 0.10399 -0.05430 -0.07421
P7 -0.00122 0.00090 0.00005
P8 -0.00044 -0.00023 -0.00093
Ca1 -0.00142 0.00037 -0.00020
Ca2 0.00456 -0.00055 -0.00057
Ca3 -0.00521 0.00263 -0.00153
Ca4 0.00269 -0.00083 -0.00134
Ca5 -0.00442 -0.00073 0.00571
Ca6 -0.00084 0.00089 -0.00065
Sc1 -0.00122 0.00175 0.00338
Sc2 0.01616 0.02693 0.01241
Sc3 0.00082 0.00032 0.00006
Sc4 0.00003 0.00104 -0.00133

O6 moved by -0.01500 -0.00001 0.00002
O1 -0.00782 -0.00517 0.01044
O2 -0.00407 0.00361 0.00665
O3 0.00164 -0.00307 -0.00548
O4 -0.00575 -0.00527 0.00235
O5 -0.00157 -0.00006 -0.00089
O6 0.14210 -0.02632 -0.07772
O7 -0.00056 -0.00077 -0.00105
O8 -0.00273 0.00626 0.00012
O9 -0.00069 0.00891 -0.00124
O10 -0.00491 0.01384 -0.00187
O11 -0.00012 0.00065 -0.00259
O12 -0.00126 -0.00424 -0.00033
O13 -0.01273 0.00275 -0.00003
O14 0.00444 -0.00378 0.00100
O15 0.00531 -0.00290 0.00112
O16 0.01118 -0.02989 -0.01526
O17 0.01664 0.00081 -0.00915
O18 -0.00092 -0.00014 -0.00086
O19 0.00196 0.00028 -0.00235
O20 0.00288 -0.00345 0.00457
O21 -0.00054 -0.00688 0.00168
O22 0.00068 0.00081 0.00275
O23 -0.00176 0.00576 -0.00002
O24 -0.00035 0.00046 -0.00108
O25 -0.00229 0.00152 -0.00532
O26 -0.03401 0.03911 0.03459
O27 -0.00075 -0.00183 -0.00169
O28 0.00207 -0.00606 -0.00453
O29 -0.00452 -0.00316 0.00215
O30 0.00211 0.00127 -0.00413
O31 -0.00340 -0.00584 0.00206
O32 0.02088 0.01032 0.00483
P1 0.00150 -0.00076 -0.00438
P2 -0.00885 -0.00722 -0.00470
P3 -0.00054 -0.00486 0.00056
P4 -0.00265 0.00645 0.00163
P5 0.00801 -0.00130 0.00683
P6 -0.10459 0.05449 0.07632
P7 -0.00210 0.00011 -0.00092
P8 0.00041 0.00056 -0.00205
Ca1 -0.00138 0.00018 -0.00081
Ca2 0.00449 0.00000 -0.00072
Ca3 0.00588 -0.01032 0.00348
Ca4 -0.00231 0.00204 0.00042
Ca5 0.00338 -0.00308 0.00023
Ca6 -0.00091 0.00092 -0.00132
Sc1 0.00013 0.00287 -0.00010
Sc2 -0.01822 -0.02678 -0.00863
Sc3 -0.00342 -0.00161 -0.00132
Sc4 -0.00003 0.00084 -0.00320

O6 moved by 0.00083 0.01498 0.00001
O1 -0.00801 -0.00432 0.01097
O2 -0.00400 0.00316 0.00717
O3 -0.00064 -0.00387 0.00206
O4 -0.00093 0.00747 -0.00549
O5 -0.00048 0.01403 -0.00544
O6 0.01753 -0.42312 -0.28591
O7 -0.00041 0.00479 -0.00113
O8 -0.00254 -0.00633 -0.00066
O9 -0.01718 0.02788 -0.01674
O10 -0.00494 0.01457 -0.00009
O11 -0.01004 -0.00214 0.01737
O12 0.00000 0.03044 0.00406
O13 0.01210 -0.00748 0.01607
O14 0.00123 0.00375 -0.00189
O15 0.00462 -0.00381 0.00287
O16 0.01656 0.08415 0.04637
O17 -0.00097 -0.01887 0.01572
O18 0.00408 -0.00165 -0.00903
O19 -0.00028 0.00459 0.00279
O20 0.00331 -0.00400 0.00709
O21 -0.00052 -0.00883 0.00397
O22 0.00135 0.00151 0.00533
O23 -0.00146 0.00582 0.00234
O24 -0.00101 0.00158 -0.00115
O25 -0.00131 0.00063 -0.00327
O26 -0.02723 0.00531 0.02352
O27 -0.00126 -0.00072 0.00083
O28 0.00224 -0.00467 -0.00257
O29 -0.00492 -0.00461 0.00319
O30 0.00143 -0.00106 -0.00172
O31 0.00867 0.00800 -0.01461
O32 0.02154 0.01137 0.00678
P1 0.00135 0.00175 -0.00750
P2 -0.00914 -0.00901 -0.00744
P3 0.00393 0.01422 -0.01546
P4 0.00097 -0.01889 -0.00732
P5 0.00493 -0.01416 0.02796
P6 -0.03799 0.22668 0.15632
P7 -0.00046 -0.00401 -0.00529
P8 0.00035 0.00199 -0.00666
Ca1 -0.00135 0.00084 -0.00465
Ca2 0.00376 -0.00355 -0.00652
Ca3 0.00079 0.01311 0.02223
Ca4 0.00349 -0.02250 0.00427
Ca5 -0.00255 -0.00568 -0.01037
Ca6 -0.00091 0.00082 -0.00365
Sc1 0.00069 0.00347 0.00412
Sc2 0.02700 0.06805 0.03487
Sc3 -0.00080 0.01283 0.00419
Sc4 -0.00059 0.00052 -0.00782

O6 moved by -0.00083 -0.01498 -0.00001
O1 -0.00761 -0.00529 0.00864
O2 -0.00349 0.00348 0.00472
O3 0.00380 -0.00336 -0.01148
O4 -0.00499 -0.01496 0.00929
O5 0.00126 -0.01537 0.00564
O6 -0.02086 0.42738 0.29483
O7 -0.00127 -0.00499 -0.00076
O8 -0.00123 0.01458 -0.00194
O9 0.01700 -0.02779 0.01663
O10 -0.00491 0.01331 -0.00411
O11 0.00694 -0.00204 -0.02037
O12 -0.00140 -0.02690 -0.00237
O13 -0.00945 0.01015 -0.00496
O14 0.00546 -0.00719 0.00197
O15 0.00631 -0.00201 -0.00145
O16 -0.01403 -0.08350 -0.04933
O17 0.00619 0.02014 -0.01120
O18 -0.00416 0.00053 0.00806
O19 0.00443 -0.00482 -0.00653
O20 0.00233 -0.00264 0.00123
O21 -0.00059 -0.00513 -0.00095
O22 -0.00035 0.00006 -0.00031
O23 -0.00188 0.00597 -0.00346
O24 -0.00004 -0.00111 -0.00121
O25 -0.00365 0.00241 -0.00822
O26 0.02041 -0.00203 -0.02430
O27 -0.00079 -0.00364 -0.00544
O28 0.00193 -0.00774 -0.00725
O29 -0.00395 -0.00164 0.00107
O30 0.00213 0.00465 -0.00780
O31 -0.00468 -0.00831 0.01213
O32 0.02026 0.00943 0.00244
P1 0.00140 -0.00255 0.00050
P2 -0.00884 -0.00590 -0.00042
P3 -0.00882 -0.01310 0.01571
P4 -0.00097 0.02285 0.00609
P5 -0.00515 0.01433 -0.02328
P6 0.04386 -0.23577 -0.17028
P7 -0.00288 0.00501 0.00444
P8 -0.00037 -0.00165 0.00359
Ca1 -0.00145 -0.00028 0.00361
Ca2 0.00528 0.00296 0.00515
Ca3 0.00020 -0.02068 -0.02020
Ca4 -0.00319 0.02369 -0.00506
Ca5 0.00160 0.00170 0.01625
Ca6 -0.00084 0.00100 0.00167
Sc1 -0.00178 0.00109 -0.00080
Sc2 -0.02599 -0.06181 -0.02795
Sc3 -0.00178 -0.01386 -0.00546
Sc4 0.00059 0.00134 0.00327

O6 moved by 0.00008 0.00110 0.01496
O1 -0.00801 -0.00667 0.01541
O2 -0.00594 0.00504 0.01203
O3 -0.00063 -0.00235 0.00428
O4 -0.00200 -0.00838 0.00304
O5 -0.00068 0.00505 -0.00500
O6 0.07329 -0.31408 -0.42220
O7 -0.00104 -0.00011 0.00117
O8 -0.00403 -0.00232 0.00351
O9 -0.01088 0.00816 -0.01958
O10 -0.00463 0.01414 0.00253
O11 -0.00556 0.00687 0.01487
O12 -0.00067 0.01688 -0.00192
O13 0.00913 0.00347 0.01539
O14 0.00214 -0.00180 -0.00067
O15 0.00341 -0.00407 0.00589
O16 0.00644 0.04049 -0.00428
O17 -0.00261 0.01406 0.06342
O18 0.00439 -0.00530 -0.00812
O19 0.00048 0.00421 0.00108
O20 0.00430 -0.00438 0.01112
O21 -0.00056 -0.00898 0.00603
O22 0.00253 0.00061 0.00740
O23 -0.00094 0.00852 0.00571
O24 -0.00138 -0.00275 0.00183
O25 0.00020 0.00044 0.00019
O26 -0.02676 0.02152 -0.00081
O27 -0.00174 -0.00137 0.00241
O28 0.00221 -0.00352 0.00061
O29 -0.00342 -0.00505 0.00772
O30 -0.00071 -0.00016 0.00216
O31 -0.00108 -0.00304 -0.01108
O32 0.02153 0.01127 0.00932
P1 0.00221 0.00030 -0.01438
P2 -0.00847 -0.00798 -0.01385
P3 0.00404 0.00514 -0.01926
P4 0.00359 0.00158 -0.00226
P5 0.00432 -0.00243 0.02462
P6 -0.06333 0.18778 0.30691
P7 -0.00148 -0.00016 -0.00809
P8 -0.00129 0.00042 -0.01482
Ca1 -0.00126 0.00044 -0.00861
Ca2 0.00389 -0.00305 -0.00918
Ca3 -0.00384 0.00434 0.02756
Ca4 0.00135 -0.00943 0.00806
Ca5 -0.00326 -0.01062 -0.00516
Ca6 -0.00083 0.00165 -0.00805
Sc1 0.00003 0.00604 -0.00593
Sc2 0.01469 0.01641 0.04130
Sc3 0.00445 0.02366 -0.00838
Sc4 -0.00156 -0.00046 -0.01393

O6 moved by -0.00008 -0.00110 -0.01496
O1 -0.00761 -0.00293 0.00413
O2 -0.00152 0.00158 -0.00020
O3 0.00384 -0.00487 -0.01380
O4 -0.00395 0.00074 0.00074
O5 0.00149 -0.00655 0.00536
O6 -0.07950 0.33642 0.44189
O7 -0.00066 -0.00014 -0.00313
O8 0.00025 0.01070 -0.00609
O9 0.01126 -0.00884 0.01983
O10 -0.00522 0.01374 -0.00678
O11 0.00268 -0.01074 -0.01805
O12 -0.00077 -0.01382 0.00355
O13 -0.00659 -0.00044 -0.00430
O14 0.00461 -0.00173 0.00072
O15 0.00755 -0.00174 -0.00452
O16 -0.00316 -0.03774 0.00333
O17 0.00784 -0.01368 -0.06234
O18 -0.00465 0.00435 0.00741
O19 0.00367 -0.00452 -0.00475
O20 0.00132 -0.00224 -0.00290
O21 -0.00055 -0.00496 -0.00306
O22 -0.00153 0.00096 -0.00241
O23 -0.00242 0.00321 -0.00693
O24 0.00035 0.00331 -0.00421
O25 -0.00518 0.00261 -0.01174
O26 0.02018 -0.01901 0.00046
O27 -0.00032 -0.00301 -0.00703
O28 0.00196 -0.00892 -0.01050
O29 -0.00545 -0.00114 -0.00355
O30 0.00431 0.00381 -0.01179
O31 0.00493 0.00268 0.00896
O32 0.02026 0.00952 -0.00016
P1 0.00052 -0.00111 0.00749
P2 -0.00951 -0.00693 0.00610
P3 -0.00907 -0.00422 0.01962
P4 -0.00359 0.00270 0.00129
P5 -0.00459 0.00259 -0.02057
P6 0.07250 -0.21002 -0.32726
P7 -0.00184 0.00115 0.00724
P8 0.00130 -0.00009 0.01197
Ca1 -0.00154 0.00011 0.00767
Ca2 0.00516 0.00249 0.00794
Ca3 0.00536 -0.01151 -0.02599
Ca4 -0.00100 0.01072 -0.00904
Ca5 0.00234 0.00693 0.01103
Ca6 -0.00092 0.00014 0.00614
Sc1 -0.00113 -0.00145 0.00932
Sc2 -0.01582 -0.01497 -0.03770
Sc3 -0.00719 -0.02545 0.00713
Sc4 0.00159 0.00236 0.00948

O7 moved by 0.01500 0.00001 -0.00002
O1 0.00661 -0.00825 0.01948
O2 -0.00951 0.00810 0.01203
O3 0.00268 -0.00608 -0.00517
O4 -0.01692 0.01293 -0.01495
O5 0.00014 -0.00052 0.00118
O6 0.00102 0.00052 -0.00215
O7 -0.19339 0.02029 -0.15557
O8 0.00133 0.01289 -0.00744
O9 0.00032 0.00045 0.00067
O10 -0.00388 0.01202 -0.00191
O11 0.00204 0.00180 -0.00303
O12 -0.01152 0.00074 0.01367
O13 -0.00008 0.00288 0.00284
O14 0.05524 -0.03508 0.03183
O15 0.00478 -0.00199 0.00226
O16 0.00101 0.00034 0.00021
O17 0.00262 -0.00008 0.00271
O18 -0.00070 0.00004 0.00066
O19 0.00176 -0.00011 -0.00025
O20 0.00306 -0.00341 0.00516
O21 -0.00109 -0.00253 0.00045
O22 0.00102 0.00064 0.00384
O23 -0.00165 0.00641 0.00039
O24 -0.00057 -0.00013 -0.00018
O25 -0.00206 0.00218 -0.00430
O26 -0.00324 0.00119 0.00004
O27 -0.00140 -0.00230 -0.00108
O28 0.00168 -0.00633 -0.00354
O29 -0.00411 -0.00297 0.00309
O30 0.00134 0.00198 -0.00374
O31 0.00193 0.00052 -0.00016
O32 0.01951 0.00891 0.00593
P1 0.00305 -0.00572 -0.00817
P2 -0.00707 -0.00353 -0.01072
P3 -0.00504 -0.00424 0.00493
P4 0.13227 -0.03387 0.11623
P5 0.00030 -0.00094 0.00031
P6 0.00107 0.00131 0.00048
P7 -0.00143 0.00066 -0.00288
P8 -0.00012 -0.00027 -0.00332
Ca1 -0.00148 -0.00039 -0.00097
Ca2 0.01583 0.01387 -0.00542
Ca3 -0.00195 0.00094 0.00085
Ca4 -0.00011 0.00093 -0.00344
Ca5 -0.00056 -0.00172 0.00155
Ca6 -0.00080 0.00116 -0.00223
Sc1 0.00987 0.01260 0.01539
Sc2 -0.00055 -0.00585 0.00221
Sc3 -0.00096 -0.00095 -0.00266
Sc4 -0.00032 0.00095 -0.00509

O7 moved by -0.01500 -0.00001 0.00002
O1 -0.02211 -0.00141 0.00050
O2 0.00189 -0.00146 -0.00011
O3 0.00052 -0.00115 -0.00436
O4 0.01065 -0.02109 0.01921
O5 0.00067 -0.00097 -0.00085
O6 0.00161 -0.00037 -0.00171
O7 0.19027 -0.02429 0.15736
O8 -0.00505 -0.00426 0.00473
O9 0.00002 -0.00092 -0.00041
O10 -0.00596 0.01581 -0.00231
O11 -0.00485 -0.00585 -0.00046
O12 0.01044 0.00230 -0.01162
O13 0.00248 0.00015 0.00817
O14 -0.04941 0.03244 -0.03291
O15 0.00616 -0.00381 -0.00085
O16 0.00228 0.00270 -0.00156
O17 0.00261 0.00107 0.00094
O18 0.00050 -0.00103 -0.00144
O19 0.00240 -0.00020 -0.00342
O20 0.00257 -0.00322 0.00312
O21 -0.00003 -0.01138 0.00252
O22 -0.00001 0.00091 0.00119
O23 -0.00170 0.00537 -0.00156
O24 -0.00047 0.00063 -0.00217
O25 -0.00291 0.00088 -0.00721
O26 -0.00366 0.00153 -0.00076
O27 -0.00066 -0.00208 -0.00353
O28 0.00247 -0.00611 -0.00627
O29 -0.00475 -0.00325 0.00115
O30 0.00222 0.00166 -0.00584
O31 0.00194 -0.00083 -0.00202
O32 0.02224 0.01184 0.00326
P1 -0.00032 0.00483 0.00120
P2 -0.01083 -0.01124 0.00278
P3 -0.00002 0.00501 -0.00447
P4 -0.13187 0.04007 -0.12184
P5 -0.00057 0.00105 0.00387
P6 0.00005 -0.00125 0.00126
P7 -0.00190 0.00035 0.00199
P8 0.00010 0.00059 0.00036
Ca1 -0.00133 0.00093 0.00000
Ca2 -0.00670 -0.01482 0.00449
Ca3 0.00366 -0.00794 0.00069
Ca4 0.00044 0.00039 0.00241
Ca5 -0.00041 -0.00205 0.00437
Ca6 -0.00095 0.00065 0.00027
Sc1 -0.00929 -0.00627 -0.01151
Sc2 -0.00111 0.00573 0.00143
Sc3 -0.00169 -0.00051 0.00138
Sc4 0.00033 0.00092 0.00056

O7 moved by 0.00083 0.01498 0.00001
O1 -0.00464 -0.01752 0.01727
O2 -0.00910 0.01792 0.02326
O3 -0.00321 0.00895 -0.00372
O4 0.00565 0.04334 -0.06467
O5 0.00017 -0.00197 0.00055
O6 0.00192 0.00496 -0.00230
O7 0.01099 -0.25716 0.19335
O8 0.00089 0.02296 -0.00268
O9 0.00121 -0.00005 0.00172
O10 -0.00329 0.01085 -0.00498
O11 0.00260 0.00577 0.00226
O12 0.00405 -0.01443 0.03689
O13 0.00070 0.00823 0.00757
O14 -0.00329 -0.01758 -0.01079
O15 0.00406 -0.00074 0.00281
O16 0.00188 0.00098 -0.00356
O17 0.00223 0.00191 0.00005
O18 -0.00028 -0.00026 0.00015
O19 0.00221 -0.00089 -0.00189
O20 0.00252 -0.00251 0.00271
O21 -0.00204 0.00402 -0.00125
O22 0.00050 0.00022 0.00224
O23 -0.00176 0.00643 -0.00077
O24 -0.00048 0.00003 -0.00150
O25 -0.00198 0.00377 -0.00292
O26 -0.00408 0.00248 -0.00337
O27 -0.00123 -0.00255 -0.00244
O28 0.00138 -0.00953 -0.00621
O29 -0.00444 -0.00271 0.00138
O30 0.00194 0.00229 -0.00567
O31 0.00188 0.00037 0.00002
O32 0.01654 0.00818 -0.00131
P1 0.00697 -0.01431 -0.01331
P2 -0.00422 0.00216 -0.00565
P3 -0.00289 -0.02279 -0.00647
P4 -0.04339 0.16624 -0.13409
P5 -0.00033 0.00070 0.00012
P6 0.00262 -0.00331 0.00477
P7 -0.00149 0.00115 0.00002
P8 0.00026 -0.00106 0.00015
Ca1 -0.00165 -0.00413 0.00201
Ca2 0.01931 0.02471 -0.00871
Ca3 -0.00493 -0.01070 0.00696
Ca4 -0.00029 0.00383 -0.00175
Ca5 -0.00057 -0.00122 0.00464
Ca6 -0.00097 0.00147 0.00143
Sc1 0.01226 0.04084 -0.01221
Sc2 -0.00257 -0.00987 -0.00690
Sc3 -0.00148 -0.00225 0.00014
Sc4 -0.00020 0.00280 -0.00332

O7 moved by -0.00083 -0.01498 -0.00001
O1 -0.01094 0.00792 0.00221
O2 0.00162 -0.01119 -0.01128
O3 0.00651 -0.01632 -0.00580
O4 -0.01131 -0.04989 0.06655
O5 0.00063 0.00048 -0.00020
O6 0.00070 -0.00480 -0.00158
O7 -0.01302 0.25652 -0.19288
O8 -0.00464 -0.01459 0.00001
O9 -0.00087 -0.00039 -0.00145
O10 -0.00660 0.01708 0.00080
O11 -0.00547 -0.00988 -0.00582
O12 -0.00523 0.01777 -0.03478
O13 0.00170 -0.00523 0.00340
O14 0.01028 0.01355 0.01099
O15 0.00687 -0.00510 -0.00141
O16 0.00138 0.00203 0.00221
O17 0.00300 -0.00093 0.00361
O18 0.00007 -0.00072 -0.00092
O19 0.00193 0.00058 -0.00177
O20 0.00311 -0.00413 0.00558
O21 0.00094 -0.01805 0.00428
O22 0.00051 0.00134 0.00279
O23 -0.00158 0.00534 -0.00040
O24 -0.00057 0.00048 -0.00084
O25 -0.00298 -0.00073 -0.00856
O26 -0.00280 0.00026 0.00263
O27 -0.00084 -0.00184 -0.00216
O28 0.00279 -0.00287 -0.00364
O29 -0.00442 -0.00349 0.00287
O30 0.00163 0.00136 -0.00390
O31 0.00200 -0.00067 -0.00219
O32 0.02530 0.01264 0.01055
P1 -0.00422 0.01356 0.00635
P2 -0.01378 -0.01719 -0.00209
P3 -0.00220 0.02374 0.00700
P4 0.04164 -0.16308 0.12950
P5 0.00005 -0.00061 0.00403
P6 -0.00146 0.00339 -0.00299
P7 -0.00183 -0.00014 -0.00092
P8 -0.00029 0.00138 -0.00314
Ca1 -0.00115 0.00470 -0.00302
Ca2 -0.01150 -0.02708 0.00890
Ca3 0.00652 0.00378 -0.00547
Ca4 0.00063 -0.00250 0.00067
Ca5 -0.00040 -0.00255 0.00127
Ca6 -0.00078 0.00032 -0.00341
Sc1 -0.01092 -0.03373 0.01637
Sc2 0.00093 0.00963 0.01070
Sc3 -0.00117 0.00077 -0.00144
Sc4 0.00020 -0.00091 -0.00122

O7 moved by 0.00008 0.00110 0.01496
O1 -0.00512 -0.00112 0.01818
O2 -0.00324 0.01625 0.01241
O3 0.00452 -0.00937 -0.01389
O4 -0.00839 -0.05020 0.01735
O5 -0.00049 -0.00054 0.00389
O6 0.00144 0.00022 0.00020
O7 -0.14900 0.17535 -0.50637
O8 -0.00020 0.00906 -0.01102
O9 0.00314 0.00214 0.00427
O10 -0.00416 0.01217 0.00204
O11 0.00232 -0.00049 -0.01261
O12 0.01917 0.01350 0.06625
O13 -0.00349 0.00330 -0.00304
O14 0.02407 -0.01525 -0.00813
O15 0.00372 -0.00267 0.00401
O16 0.00163 -0.00082 0.00274
O17 0.00286 -0.00150 0.00649
O18 -0.00272 0.00159 0.00455
O19 0.00068 0.00021 0.00513
O20 0.00424 -0.00465 0.00964
O21 -0.00116 -0.00835 0.00315
O22 0.00268 0.00077 0.00834
O23 -0.00146 0.00750 0.00352
O24 -0.00077 -0.00119 0.00346
O25 -0.00071 0.00122 -0.00101
O26 -0.00355 0.00052 0.00281
O27 -0.00244 -0.00246 0.00283
O28 0.00270 -0.00246 0.00191
O29 -0.00300 -0.00279 0.00702
O30 -0.00024 0.00225 0.00035
O31 0.00209 0.00194 0.00319
O32 0.02423 0.00568 0.01553
P1 0.00471 -0.00382 -0.01168
P2 -0.01301 -0.00639 -0.01858
P3 -0.00348 0.00103 0.01886
P4 0.11366 -0.10908 0.36868
P5 0.00084 -0.00212 -0.00696
P6 0.00070 0.00328 -0.00643
P7 -0.00077 0.00075 -0.01115
P8 -0.00077 -0.00054 -0.01066
Ca1 -0.00155 0.00228 -0.00179
Ca2 -0.00287 -0.00757 0.01660
Ca3 0.00391 0.00306 -0.00007
Ca4 -0.00101 0.00260 -0.01189
Ca5 -0.00065 -0.00155 -0.00341
Ca6 -0.00053 0.00123 -0.00936
Sc1 -0.00347 -0.01097 0.04994
Sc2 -0.00393 -0.01983 0.00766
Sc3 0.00038 -0.00136 -0.01040
Sc4 -0.00150 -0.00077 -0.01250

O7 moved by -0.00008 -0.00110 -0.01496
O1 -0.01038 -0.00843 0.00144
O2 -0.00419 -0.00948 -0.00055
O3 -0.00133 0.00219 0.00438
O4 0.00240 0.04347 -0.01352
O5 0.00131 -0.00094 -0.00360
O6 0.00117 -0.00011 -0.00407
O7 0.16368 -0.19109 0.53608
O8 -0.00357 -0.00072 0.00848
O9 -0.00287 -0.00266 -0.00405
O10 -0.00569 0.01571 -0.00631
O11 -0.00520 -0.00359 0.00926
O12 -0.02126 -0.01107 -0.06734
O13 0.00599 -0.00034 0.01418
O14 -0.01752 0.01187 0.00855
O15 0.00724 -0.00314 -0.00266
O16 0.00164 0.00389 -0.00408
O17 0.00237 0.00249 -0.00286
O18 0.00255 -0.00261 -0.00539
O19 0.00349 -0.00051 -0.00889
O20 0.00138 -0.00198 -0.00141
O21 0.00004 -0.00556 -0.00018
O22 -0.00170 0.00080 -0.00337
O23 -0.00188 0.00425 -0.00473
O24 -0.00027 0.00171 -0.00586
O25 -0.00428 0.00184 -0.01054
O26 -0.00332 0.00222 -0.00353
O27 0.00040 -0.00192 -0.00749
O28 0.00147 -0.00999 -0.01181
O29 -0.00588 -0.00343 -0.00283
O30 0.00383 0.00138 -0.00997
O31 0.00178 -0.00229 -0.00543
O32 0.01761 0.01501 -0.00621
P1 -0.00197 0.00302 0.00481
P2 -0.00497 -0.00852 0.01088
P3 -0.00160 -0.00013 -0.01860
P4 -0.12923 0.12845 -0.39932
P5 -0.00114 0.00225 0.01125
P6 0.00041 -0.00322 0.00822
P7 -0.00257 0.00026 0.01038
P8 0.00076 0.00087 0.00778
Ca1 -0.00126 -0.00173 0.00086
Ca2 0.01168 0.00649 -0.01783
Ca3 -0.00226 -0.01003 0.00149
Ca4 0.00137 -0.00136 0.01101
Ca5 -0.00032 -0.00225 0.00938
Ca6 -0.00122 0.00057 0.00746
Sc1 0.00245 0.01566 -0.04656
Sc2 0.00235 0.02016 -0.00420
Sc3 -0.00304 -0.00007 0.00922
Sc4 0.00152 0.00265 0.00809

O8 moved by 0.01500 0.00001 -0.00002
O1 -0.00944 -0.00250 0.00614
O2 0.00545 0.00341 -0.00131
O3 -0.01228 -0.01806 -0.00820
O4 0.00546 0.00162 0.00541
O5 0.00037 -0.00061 -0.00001
O6 0.00216 -0.00062 -0.00404
O7 0.00232 0.00242 0.00053
O8 -0.11244 0.02798 -0.01433
O9 -0.00098 -0.00034 -0.00038
O10 -0.00532 0.01475 -0.00266
O11 0.01211 0.04296 -0.01787
O12 0.00071 0.00410 0.00118
O13 0.00391 -0.02984 0.03137
O14 0.00297 -0.00612 -0.00040
O15 0.00631 -0.00394 0.00074
O16 0.00118 0.00111 -0.00065
O17 0.00253 0.00045 0.00099
O18 0.00009 -0.00054 -0.00079
O19 0.00216 -0.00023 -0.00221
O20 0.00275 -0.00321 0.00378
O21 0.00138 -0.00805 0.00353
O22 0.00036 0.00075 0.00211
O23 -0.00171 0.00574 -0.00088
O24 -0.00049 0.00041 -0.00151
O25 -0.00244 0.00073 -0.00621
O26 -0.00329 0.00116 -0.00084
O27 -0.00097 -0.00220 -0.00265
O28 0.00216 -0.00641 -0.00572
O29 -0.00452 -0.00309 0.00175
O30 0.00193 0.00180 -0.00516
O31 0.00237 -0.00012 -0.00148
O32 0.02172 0.01085 0.00421
P1 -0.00254 0.00561 -0.00204
P2 -0.01000 -0.00874 -0.00113
P3 0.08060 -0.04242 0.00519
P4 -0.00509 0.00079 -0.00101
P5 0.00010 0.00003 0.00236
P6 0.00019 0.00173 0.00243
P7 -0.00168 0.00045 0.00028
P8 0.00004 0.00020 -0.00082
Ca1 -0.00070 -0.00036 -0.00010
Ca2 0.00285 -0.00310 -0.00463
Ca3 0.00868 -0.00239 0.00397
Ca4 0.00010 0.00057 -0.00025
Ca5 -0.00046 -0.00179 0.00339
Ca6 -0.00086 0.00072 -0.00038
Sc1 0.01644 0.01351 -0.00035
Sc2 -0.01298 0.00048 0.01011
Sc3 -0.00153 -0.00092 0.00012
Sc4 0.00031 0.00130 -0.00155

O8 moved by -0.01500 -0.00001 0.00002
O1 -0.00616 -0.00718 0.01348
O2 -0.01303 0.00317 0.01341
O3 0.01569 0.01071 -0.00129
O4 -0.01156 -0.00950 -0.00173
O5 0.00045 -0.00089 0.00033
O6 0.00047 0.00080 0.00017
O7 -0.00408 -0.00279 -0.00247
O8 0.10723 -0.01591 0.01120
O9 0.00131 -0.00017 0.00065
O10 -0.00454 0.01311 -0.00158
O11 -0.01486 -0.04649 0.01424
O12 -0.00216 -0.00120 0.00040
O13 -0.00115 0.03298 -0.02053
O14 0.00375 0.00261 0.00047
O15 0.00461 -0.00185 0.00067
O16 0.00209 0.00195 -0.00072
O17 0.00270 0.00055 0.00265
O18 -0.00028 -0.00046 0.00000
O19 0.00199 -0.00008 -0.00150
O20 0.00288 -0.00341 0.00447
O21 -0.00248 -0.00582 -0.00054
O22 0.00064 0.00081 0.00290
O23 -0.00163 0.00604 -0.00031
O24 -0.00055 0.00010 -0.00086
O25 -0.00252 0.00235 -0.00529
O26 -0.00358 0.00158 0.00011
O27 -0.00109 -0.00218 -0.00198
O28 0.00200 -0.00605 -0.00415
O29 -0.00435 -0.00312 0.00246
O30 0.00164 0.00184 -0.00444
O31 0.00150 -0.00021 -0.00071
O32 0.02006 0.00990 0.00494
P1 0.00533 -0.00656 -0.00502
P2 -0.00795 -0.00608 -0.00667
P3 -0.08469 0.04002 -0.00420
P4 0.00519 0.00364 0.00002
P5 -0.00039 0.00011 0.00184
P6 0.00093 -0.00171 -0.00064
P7 -0.00165 0.00057 -0.00112
P8 -0.00006 0.00011 -0.00211
Ca1 -0.00210 0.00088 -0.00079
Ca2 0.00618 0.00260 0.00344
Ca3 -0.00699 -0.00470 -0.00240
Ca4 0.00025 0.00074 -0.00070
Ca5 -0.00051 -0.00200 0.00255
Ca6 -0.00089 0.00109 -0.00155
Sc1 -0.01755 -0.00952 0.00386
Sc2 0.01130 -0.00039 -0.00661
Sc3 -0.00112 -0.00054 -0.00136
Sc4 -0.00030 0.00060 -0.00295

O8 moved by 0.00083 0.01498 0.00001
O1 -0.01186 0.01197 -0.00731
O2 0.00777 -0.00658 -0.01300
O3 -0.01510 0.04898 0.01876
O4 0.00496 0.00531 0.01211
O5 -0.00023 0.00266 -0.00092
O6 -0.00073 -0.01033 -0.00777
O7 0.00778 0.01823 0.00254
O8 0.01818 -0.66332 0.09985
O9 -0.00359 0.00506 -0.00687
O10 -0.00548 0.02026 -0.00192
O11 0.02891 0.04784 -0.02398
O12 -0.00333 0.02184 0.01088
O13 -0.03043 0.03368 -0.03717
O14 -0.01083 0.02694 0.01449
O15 0.00686 -0.00736 -0.00445
O16 -0.00039 -0.00083 0.00193
O17 0.00289 -0.00131 0.00080
O18 0.00117 -0.00080 -0.00343
O19 0.00227 0.00009 -0.00299
O20 0.00259 -0.00324 0.00426
O21 0.00027 -0.01768 0.00607
O22 -0.00037 0.00148 0.00069
O23 -0.00159 0.00422 -0.00203
O24 -0.00048 0.00166 -0.00274
O25 -0.00385 -0.00227 -0.00945
O26 -0.00066 -0.00141 0.00126
O27 -0.00046 -0.00180 -0.00400
O28 0.00310 -0.00418 -0.00745
O29 -0.00489 -0.00357 0.00094
O30 0.00249 0.00105 -0.00586
O31 0.00271 0.00173 -0.00583
O32 0.02376 0.01748 0.00675
P1 -0.00254 0.02287 0.00973
P2 -0.01568 -0.02313 0.00751
P3 -0.02778 0.46722 -0.06826
P4 0.01437 -0.02175 -0.01478
P5 0.00067 -0.00450 0.00927
P6 -0.00098 0.00981 0.00512
P7 -0.00169 -0.00108 0.00254
P8 -0.00040 0.00212 0.00004
Ca1 -0.00156 0.00603 -0.01148
Ca2 0.00542 -0.01672 -0.01226
Ca3 0.00209 0.01757 -0.00715
Ca4 0.00000 -0.00294 -0.00163
Ca5 -0.00052 -0.00183 0.00351
Ca6 -0.00075 -0.00037 -0.00004
Sc1 0.00459 0.01454 0.00674
Sc2 0.00485 -0.01484 0.03067
Sc3 -0.00186 0.00053 0.00308
Sc4 0.00031 0.00070 0.00326

O8 moved by -0.00083 -0.01498 -0.00001
O1 -0.00367 -0.02173 0.02713
O2 -0.01538 0.01350 0.02495
O3 0.01774 -0.05495 -0.02767
O4 -0.01101 -0.01277 -0.00848
O5 0.00104 -0.00414 0.00123
O6 0.00331 0.01042 0.00395
O7 -0.00967 -0.01866 -0.00462
O8 -0.01505 0.62336 -0.09308
O9 0.00388 -0.00557 0.00710
O10 -0.00436 0.00755 -0.00225
O11 -0.03100 -0.05087 0.01997
O12 0.00197 -0.01892 -0.00939
O13 0.03254 -0.03075 0.04771
O14 0.01785 -0.03099 -0.01484
O15 0.00407 0.00159 0.00578
O16 0.00363 0.00392 -0.00325
O17 0.00235 0.00229 0.00288
O18 -0.00136 -0.00021 0.00262
O19 0.00189 -0.00039 -0.00071
O20 0.00305 -0.00340 0.00401
O21 -0.00143 0.00371 -0.00314
O22 0.00137 0.00010 0.00432
O23 -0.00175 0.00755 0.00084
O24 -0.00056 -0.00115 0.00038
O25 -0.00114 0.00534 -0.00209
O26 -0.00619 0.00415 -0.00194
O27 -0.00160 -0.00258 -0.00062
O28 0.00106 -0.00822 -0.00234
O29 -0.00398 -0.00265 0.00329
O30 0.00108 0.00258 -0.00373
O31 0.00116 -0.00207 0.00361
O32 0.01801 0.00328 0.00248
P1 0.00536 -0.02377 -0.01656
P2 -0.00225 0.00830 -0.01553
P3 0.01820 -0.41559 0.05904
P4 -0.01452 0.02586 0.01401
P5 -0.00095 0.00463 -0.00503
P6 0.00208 -0.00978 -0.00340
P7 -0.00164 0.00209 -0.00339
P8 0.00038 -0.00178 -0.00299
Ca1 -0.00126 -0.00534 0.01057
Ca2 0.00363 0.01629 0.01096
Ca3 -0.00050 -0.02478 0.00828
Ca4 0.00035 0.00421 0.00070
Ca5 -0.00045 -0.00197 0.00241
Ca6 -0.00100 0.00218 -0.00194
Sc1 -0.00763 -0.01407 -0.00214
Sc2 -0.00655 0.01507 -0.02699
Sc3 -0.00079 -0.00196 -0.00434
Sc4 -0.00031 0.00114 -0.00773

O8 moved by 0.00008 0.00110 0.01496
O1 -0.00764 -0.00602 0.00971
O2 -0.00880 -0.00187 0.01074
O3 -0.00824 0.03922 -0.01400
O4 0.00100 0.00468 -0.00543
O5 0.00053 -0.00117 0.00205
O6 -0.00019 0.00007 0.00240
O7 -0.00628 0.00020 -0.01034
O8 -0.01344 0.05525 -0.14131
O9 0.00190 -0.00248 0.00382
O10 -0.00439 0.01501 -0.00052
O11 -0.00317 -0.01498 -0.01973
O12 -0.00060 -0.00163 -0.00262
O13 0.02959 -0.04929 0.02222
O14 0.00304 0.00581 -0.00739
O15 0.00526 -0.00393 0.00802
O16 -0.00041 0.00353 0.00353
O17 0.00352 -0.00156 0.00730
O18 -0.00172 0.00030 0.00291
O19 0.00101 0.00074 0.00260
O20 0.00369 -0.00329 0.00855
O21 0.00084 -0.00502 0.00380
O22 0.00239 -0.00003 0.00698
O23 -0.00167 0.00781 0.00333
O24 -0.00073 -0.00139 0.00221
O25 0.00002 0.00076 -0.00108
O26 -0.00085 0.00142 0.00540
O27 -0.00223 -0.00260 0.00196
O28 0.00210 -0.00585 -0.00259
O29 -0.00319 -0.00263 0.00581
O30 0.00009 0.00213 -0.00043
O31 0.00181 -0.00079 0.00188
O32 0.02028 0.01136 0.00611
P1 -0.00072 -0.00266 -0.01402
P2 -0.00904 -0.00787 -0.00704
P3 -0.00144 -0.03513 0.11216
P4 0.00256 -0.00211 0.01375
P5 0.00013 0.00085 -0.00383
P6 -0.00096 -0.00023 -0.00757
P7 -0.00114 0.00140 -0.00827
P8 -0.00047 -0.00137 -0.00914
Ca1 -0.00082 -0.00466 -0.00984
Ca2 0.00630 -0.00297 0.00553
Ca3 0.00308 -0.00598 0.01618
Ca4 0.00041 -0.00008 -0.00310
Ca5 -0.00043 -0.00278 -0.00312
Ca6 -0.00086 0.00100 -0.00525
Sc1 -0.00110 0.00693 0.03019
Sc2 -0.00877 0.00882 -0.00142
Sc3 0.00015 0.00033 -0.00842
Sc4 -0.00040 0.00276 -0.01263

O8 moved by -0.00008 -0.00110 -0.01496
O1 -0.00798 -0.00362 0.00984
O2 0.00119 0.00846 0.00118
O3 0.01131 -0.04617 0.00433
O4 -0.00704 -0.01240 0.00930
O5 0.00028 -0.00035 -0.00173
O6 0.00285 0.00018 -0.00625
O7 0.00458 -0.00052 0.00842
O8 0.01034 -0.04423 0.14026
O9 -0.00157 0.00197 -0.00353
O10 -0.00546 0.01285 -0.00375
O11 0.00021 0.01066 0.01660
O12 -0.00084 0.00457 0.00425
O13 -0.02768 0.05308 -0.01123
O14 0.00372 -0.00944 0.00749
O15 0.00571 -0.00187 -0.00657
O16 0.00375 -0.00049 -0.00494
O17 0.00170 0.00260 -0.00370
O18 0.00152 -0.00130 -0.00370
O19 0.00315 -0.00106 -0.00633
O20 0.00194 -0.00333 -0.00033
O21 -0.00192 -0.00884 -0.00084
O22 -0.00139 0.00159 -0.00199
O23 -0.00168 0.00396 -0.00453
O24 -0.00031 0.00189 -0.00459
O25 -0.00499 0.00231 -0.01046
O26 -0.00611 0.00135 -0.00623
O27 0.00017 -0.00179 -0.00660
O28 0.00206 -0.00663 -0.00730
O29 -0.00568 -0.00358 -0.00161
O30 0.00350 0.00151 -0.00919
O31 0.00206 0.00046 -0.00405
O32 0.02150 0.00939 0.00302
P1 0.00344 0.00175 0.00708
P2 -0.00893 -0.00697 -0.00070
P3 -0.00324 0.03337 -0.11087
P4 -0.00257 0.00651 -0.01478
P5 -0.00042 -0.00070 0.00801
P6 0.00213 0.00019 0.00936
P7 -0.00219 -0.00038 0.00746
P8 0.00046 0.00168 0.00625
Ca1 -0.00197 0.00510 0.00891
Ca2 0.00275 0.00249 -0.00669
Ca3 -0.00177 -0.00175 -0.01698
Ca4 -0.00007 0.00143 0.00214
Ca5 -0.00054 -0.00099 0.00912
Ca6 -0.00089 0.00081 0.00335
Sc1 0.00015 -0.00225 -0.02698
Sc2 0.00715 -0.00880 0.00476
Sc3 -0.00280 -0.00182 0.00721
Sc4 0.00043 -0.00086 0.00816

O9 moved by 0.01500 0.00001 -0.00002
O1 -0.00794 -0.00576 0.01285
O2 -0.00488 0.00437 0.00902
O3 -0.00005 -0.00324 -0.00057
O4 -0.00222 -0.00150 0.00233
O5 0.01223 -0.03166 0.03245
O6 0.00209 -0.01712 -0.01185
O7 -0.00069 0.00090 0.00199
O8 -0.00302 0.00048 0.00074
O9 -0.30478 0.06687 -0.26835
O10 -0.00474 0.01408 0.00032
O11 -0.00586 -0.00569 0.00797
O12 0.02031 0.02076 0.01188
O13 0.01750 -0.00180 0.00778
O14 0.00199 -0.00104 0.00018
O15 0.00441 -0.00358 0.00332
O16 0.00062 -0.00120 -0.00526
O17 0.00283 0.00356 -0.00389
O18 -0.01274 0.00037 -0.00273
O19 0.00251 -0.00099 -0.00188
O20 0.00360 -0.00341 0.00723
O21 -0.00057 -0.00804 0.00379
O22 0.00195 0.00001 0.00529
O23 -0.00172 0.00716 0.00147
O24 -0.00034 -0.00150 0.00247
O25 -0.00113 0.00086 -0.00275
O26 -0.00138 -0.00047 -0.00514
O27 -0.00156 -0.00325 0.00097
O28 0.00212 -0.00482 -0.00189
O29 -0.00239 -0.00199 0.00548
O30 0.00030 0.00323 -0.00239
O31 0.07234 0.01266 0.03040
O32 0.02123 0.01083 0.00710
P1 0.00182 -0.00001 -0.00889
P2 -0.00873 -0.00778 -0.00929
P3 0.00401 0.00428 -0.00741
P4 0.00397 -0.00561 -0.00732
P5 0.16350 -0.03068 0.15932
P6 -0.00389 0.00514 0.01741
P7 -0.00355 0.00363 -0.00583
P8 -0.00097 -0.00143 -0.00604
Ca1 -0.00133 0.00038 -0.00438
Ca2 0.00425 -0.00141 -0.00538
Ca3 0.00159 -0.00127 0.00596
Ca4 0.00098 0.00366 0.01008
Ca5 0.00104 0.00270 0.00256
Ca6 -0.00089 0.00085 -0.00512
Sc1 -0.00039 0.00304 -0.00210
Sc2 0.03283 -0.01703 0.03602
Sc3 -0.00366 -0.00875 -0.00952
Sc4 -0.00058 0.00126 -0.00839

O9 moved by -0.01500 -0.00001 0.00002
O1 -0.00768 -0.00386 0.00676
O2 -0.00261 0.00227 0.00289
O3 0.00324 -0.00396 -0.00883
O4 -0.00377 -0.00611 0.00149
O5 -0.01087 0.03043 -0.03234
O6 0.00039 0.01710 0.00779
O7 -0.00100 -0.00115 -0.00387
O8 -0.00075 0.00782 -0.00327
O9 0.30602 -0.06764 0.27944
O10 -0.00511 0.01381 -0.00451
O11 0.00284 0.00157 -0.01122
O12 -0.02139 -0.01714 -0.00990
O13 -0.01469 0.00458 0.00351
O14 0.00471 -0.00250 -0.00012
O15 0.00653 -0.00224 -0.00189
O16 0.00265 0.00420 0.00384
O17 0.00238 -0.00251 0.00742
O18 0.01251 -0.00114 0.00307
O19 0.00165 0.00065 -0.00183
O20 0.00204 -0.00322 0.00108
O21 -0.00055 -0.00592 -0.00076
O22 -0.00094 0.00154 -0.00025
O23 -0.00162 0.00464 -0.00263
O24 -0.00070 0.00198 -0.00480
O25 -0.00383 0.00218 -0.00873
O26 -0.00550 0.00317 0.00433
O27 -0.00051 -0.00115 -0.00556
O28 0.00205 -0.00760 -0.00793
O29 -0.00648 -0.00417 -0.00120
O30 0.00327 0.00045 -0.00719
O31 -0.06946 -0.01346 -0.03407
O32 0.02057 0.00996 0.00212
P1 0.00093 -0.00080 0.00187
P2 -0.00925 -0.00713 0.00142
P3 -0.00905 -0.00333 0.00761
P4 -0.00384 0.00978 0.00620
P5 -0.16913 0.03253 -0.16839
P6 0.00501 -0.00502 -0.01540
P7 0.00021 -0.00255 0.00492
P8 0.00091 0.00170 0.00303
Ca1 -0.00147 0.00018 0.00334
Ca2 0.00480 0.00084 0.00404
Ca3 0.00004 -0.00569 -0.00437
Ca4 -0.00005 -0.00187 -0.01118
Ca5 -0.00199 -0.00643 0.00342
Ca6 -0.00085 0.00096 0.00312
Sc1 -0.00072 0.00158 0.00538
Sc2 -0.03083 0.01501 -0.02988
Sc3 0.00133 0.00705 0.00829
Sc4 0.00058 0.00063 0.00382

O9 moved by 0.00083 0.01498 0.00001
O1 -0.00779 -0.00502 0.00957
O2 -0.00371 0.00383 0.00548
O3 0.00210 -0.00448 -0.00879
O4 -0.00211 -0.00055 0.00255
O5 -0.03368 0.02156 -0.04627
O6 -0.00762 0.02715 0.00396
O7 -0.00016 0.00005 0.00160
O8 -0.00204 0.00930 -0.00378
O9 0.04935 -0.13020 0.06550
O10 -0.00492 0.01339 -0.00288
O11 -0.00055 -0.00157 -0.00841
O12 0.00847 0.00127 0.01319
O13 -0.00135 0.00805 -0.00579
O14 0.00328 0.00084 0.00276
O15 0.00589 -0.00228 -0.00044
O16 0.00370 0.01239 0.00218
O17 0.00304 0.00274 0.00507
O18 0.00000 -0.02186 0.01343
O19 0.00150 0.00044 -0.00770
O20 0.00278 -0.00322 0.00364
O21 -0.00061 -0.00606 0.00030
O22 -0.00008 0.00012 0.00028
O23 -0.00175 0.00694 -0.00104
O24 -0.00133 -0.00314 -0.00152
O25 -0.00308 0.00216 -0.00700
O26 -0.00602 0.00717 0.00376
O27 -0.00031 -0.00201 -0.00553
O28 0.00201 -0.00702 -0.00602
O29 -0.00414 -0.00296 0.00251
O30 0.00132 0.00245 -0.00443
O31 0.01541 -0.01699 0.01420
O32 0.02064 0.00972 0.00379
P1 0.00146 -0.00168 -0.00152
P2 -0.00896 -0.00625 -0.00262
P3 -0.00088 -0.00286 0.01166
P4 -0.00081 -0.00441 -0.00791
P5 -0.01332 0.09558 -0.02892
P6 0.00195 -0.01775 -0.01381
P7 -0.00205 0.00476 0.00653
P8 0.00010 -0.00099 -0.00147
Ca1 -0.00143 0.00005 0.00136
Ca2 0.00486 0.00212 0.00125
Ca3 0.00003 -0.01261 -0.00024
Ca4 0.00189 0.00832 -0.00205
Ca5 -0.00159 -0.00973 0.00451
Ca6 -0.00081 0.00163 0.00010
Sc1 -0.00078 -0.00119 0.00069
Sc2 -0.01775 0.02286 -0.00665
Sc3 -0.00020 -0.00004 -0.00605
Sc4 0.00003 0.00000 0.00100

O9 moved by -0.00083 -0.01498 -0.00001
O1 -0.00784 -0.00460 0.01002
O2 -0.00378 0.00281 0.00640
O3 0.00111 -0.00273 -0.00067
O4 -0.00389 -0.00714 0.00127
O5 0.03380 -0.02255 0.04563
O6 0.01052 -0.02761 -0.00788
O7 -0.00154 -0.00033 -0.00352
O8 -0.00173 -0.00092 0.00122
O9 -0.05129 0.12986 -0.06792
O10 -0.00493 0.01449 -0.00133
O11 -0.00231 -0.00251 0.00504
O12 -0.00981 0.00162 -0.01156
O13 0.00379 -0.00513 0.01701
O14 0.00349 -0.00439 -0.00267
O15 0.00506 -0.00353 0.00185
O16 -0.00043 -0.00935 -0.00360
O17 0.00219 -0.00165 -0.00154
O18 -0.00013 0.02100 -0.01375
O19 0.00265 -0.00077 0.00392
O20 0.00286 -0.00341 0.00464
O21 -0.00050 -0.00789 0.00270
O22 0.00108 0.00142 0.00472
O23 -0.00160 0.00486 -0.00013
O24 0.00028 0.00359 -0.00082
O25 -0.00189 0.00089 -0.00451
O26 -0.00083 -0.00445 -0.00458
O27 -0.00175 -0.00239 0.00089
O28 0.00216 -0.00541 -0.00382
O29 -0.00471 -0.00322 0.00176
O30 0.00224 0.00124 -0.00515
O31 -0.01151 0.01680 -0.01633
O32 0.02115 0.01107 0.00540
P1 0.00129 0.00086 -0.00544
P2 -0.00902 -0.00864 -0.00520
P3 -0.00421 0.00375 -0.01137
P4 0.00078 0.00877 0.00691
P5 0.01458 -0.09640 0.03597
P6 -0.00084 0.01781 0.01589
P7 -0.00129 -0.00364 -0.00734
P8 -0.00014 0.00126 -0.00150
Ca1 -0.00137 0.00050 -0.00235
Ca2 0.00419 -0.00267 -0.00254
Ca3 0.00162 0.00560 0.00172
Ca4 -0.00108 -0.00639 0.00076
Ca5 0.00062 0.00594 0.00150
Ca6 -0.00094 0.00019 -0.00206
Sc1 -0.00031 0.00578 0.00260
Sc2 0.01654 -0.02263 0.01065
Sc3 -0.00233 -0.00161 0.00471
Sc4 -0.00003 0.00188 -0.00551

O9 moved by 0.00008 0.00110 0.01496
O1 -0.00813 -0.00699 0.01655
O2 -0.00623 0.00570 0.01251
O3 -0.00008 -0.00273 0.00374
O4 -0.00154 -0.00022 0.00191
O5 0.02451 -0.02735 0.01106
O6 0.00190 -0.01456 -0.02002
O7 -0.00026 0.00144 0.00325
O8 -0.00240 -0.00240 0.00272
O9 -0.25943 0.06974 -0.51749
O10 -0.00446 0.01405 0.00301
O11 -0.00281 -0.00878 0.01180
O12 0.01411 0.02142 0.00643
O13 0.00787 -0.01119 0.01865
O14 0.00226 0.00188 0.00240
O15 0.00332 -0.00417 0.00602
O16 0.00191 -0.00321 -0.00908
O17 0.00182 0.00750 -0.00842
O18 -0.00265 0.01123 0.08220
O19 0.00214 -0.00289 0.00013
O20 0.00440 -0.00339 0.01061
O21 -0.00058 -0.00893 0.00608
O22 0.00307 -0.00093 0.00827
O23 -0.00152 0.00942 0.00354
O24 -0.00105 -0.00430 0.00487
O25 0.00025 0.00031 0.00037
O26 -0.00245 -0.00110 -0.00870
O27 -0.00263 -0.00439 0.00251
O28 0.00213 -0.00353 0.00139
O29 -0.00185 0.00096 0.01035
O30 -0.00094 0.00618 -0.00021
O31 0.02405 0.00343 -0.00953
O32 0.02142 0.01116 0.00979
P1 0.00236 0.00002 -0.01467
P2 -0.00834 -0.00770 -0.01540
P3 0.00152 0.00824 -0.01791
P4 0.00045 -0.00992 -0.01061
P5 0.16703 -0.04066 0.37638
P6 -0.00092 0.00468 0.02531
P7 -0.00235 0.00787 -0.01029
P8 -0.00339 -0.00505 -0.01202
Ca1 -0.00126 0.00036 -0.00853
Ca2 0.00411 -0.00192 -0.01005
Ca3 0.00056 -0.00028 0.01116
Ca4 -0.00242 0.00368 0.02472
Ca5 0.00039 0.00238 0.00449
Ca6 -0.00066 0.00115 -0.00992
Sc1 0.00083 0.00276 -0.00736
Sc2 0.01199 0.00087 0.03421
Sc3 0.01548 -0.02128 -0.01187
Sc4 -0.00159 0.00142 -0.01430

O9 moved by -0.00008 -0.00110 -0.01496
O1 -0.00750 -0.00261 0.00300
O2 -0.00123 0.00091 -0.00068
O3 0.00329 -0.00449 -0.01325
O4 -0.00446 -0.00743 0.00188
O5 -0.02401 0.02629 -0.01060
O6 0.00061 0.01491 0.01610
O7 -0.00144 -0.00170 -0.00522
O8 -0.00137 0.01076 -0.00531
O9 0.28188 -0.07557 0.54993
O10 -0.00540 0.01383 -0.00725
O11 -0.00002 0.00458 -0.01502
O12 -0.01534 -0.01826 -0.00489
O13 -0.00539 0.01408 -0.00750
O14 0.00451 -0.00542 -0.00235
O15 0.00763 -0.00164 -0.00465
O16 0.00137 0.00622 0.00774
O17 0.00341 -0.00657 0.01214
O18 0.00260 -0.01271 -0.08649
O19 0.00201 0.00260 -0.00376
O20 0.00122 -0.00324 -0.00237
O21 -0.00053 -0.00502 -0.00311
O22 -0.00208 0.00251 -0.00326
O23 -0.00183 0.00231 -0.00473
O24 0.00003 0.00487 -0.00725
O25 -0.00523 0.00274 -0.01190
O26 -0.00444 0.00384 0.00799
O27 0.00057 0.00002 -0.00712
O28 0.00203 -0.00891 -0.01126
O29 -0.00703 -0.00722 -0.00620
O30 0.00454 -0.00260 -0.00940
O31 -0.02049 -0.00374 0.00765
O32 0.02037 0.00963 -0.00063
P1 0.00037 -0.00082 0.00777
P2 -0.00965 -0.00721 0.00764
P3 -0.00651 -0.00732 0.01830
P4 -0.00043 0.01424 0.00965
P5 -0.19023 0.04635 -0.40156
P6 0.00207 -0.00467 -0.02370
P7 -0.00097 -0.00695 0.00941
P8 0.00341 0.00543 0.00914
Ca1 -0.00155 0.00019 0.00757
Ca2 0.00494 0.00136 0.00880
Ca3 0.00106 -0.00675 -0.00961
Ca4 0.00289 -0.00213 -0.02586
Ca5 -0.00136 -0.00612 0.00140
Ca6 -0.00109 0.00064 0.00802
Sc1 -0.00193 0.00183 0.01073
Sc2 -0.01246 -0.00149 -0.03031
Sc3 -0.01843 0.02000 0.01058
Sc4 0.00161 0.00047 0.00983

O10 moved by 0.01500 0.00001 -0.00002
O1 -0.01508 -0.01441 0.01333
O2 -0.00258 -0.00019 0.00532
O3 0.00245 -0.00260 -0.00139
O4 -0.00277 -0.00376 0.00253
O5 0.00041 -0.00056 0.00039
O6 0.00129 0.00006 -0.00164
O7 0.00020 0.00148 -0.00033
O8 -0.00227 0.00366 -0.00071
O9 0.00035 -0.00025 0.00059
O10 -0.40802 0.23732 -0.06160
O11 -0.00291 -0.00289 -0.00208
O12 -0.00073 0.00210 0.00148
O13 0.00130 0.00135 0.00632
O14 0.00309 -0.00173 0.00082
O15 0.00371 -0.00413 0.00117
O16 0.00157 0.00146 -0.00034
O17 0.00259 0.00006 0.00237
O18 -0.00044 -0.00027 0.00020
O19 0.00201 0.00046 -0.00169
O20 0.00775 -0.00117 -0.00459
O21 0.00469 -0.02143 -0.00092
O22 -0.00095 0.00360 0.00201
O23 -0.00249 0.00370 -0.00171
O24 -0.00021 0.00227 0.00149
O25 -0.00040 0.00045 -0.00525
O26 -0.00334 0.00132 -0.00009
O27 -0.00010 -0.00177 -0.00365
O28 0.00160 -0.03213 -0.01424
O29 -0.00642 -0.00496 0.00485
O30 0.00147 0.00128 -0.00589
O31 0.00198 -0.00012 -0.00060
O32 0.13641 -0.00906 0.01619
P1 0.00104 0.00736 -0.00686
P2 0.23736 -0.19260 0.04366
P3 -0.00063 0.00090 -0.00154
P4 0.00044 0.00139 -0.00124
P5 -0.00009 -0.00019 0.00121
P6 0.00045 0.00026 0.00015
P7 -0.00277 -0.00280 0.00017
P8 0.00555 0.00252 0.00044
Ca1 0.01679 0.01624 0.00353
Ca2 0.00795 -0.00516 -0.01346
Ca3 0.00089 -0.00327 0.00011
Ca4 0.00020 0.00045 -0.00104
Ca5 -0.00037 -0.00183 0.00301
Ca6 0.01181 0.00651 0.01970
Sc1 -0.00280 0.00478 -0.00184
Sc2 -0.00120 -0.00006 0.00158
Sc3 -0.00178 0.00015 -0.00255
Sc4 0.00303 0.00626 0.00265

O10 moved by -0.01500 -0.00001 0.00002
O1 -0.00008 0.00437 0.00660
O2 -0.00486 0.00679 0.00650
O3 0.00080 -0.00461 -0.00808
O4 -0.00321 -0.00389 0.00131
O5 0.00041 -0.00093 -0.00007
O6 0.00133 0.00009 -0.00223
O7 -0.00188 -0.00171 -0.00161
O8 -0.00150 0.00472 -0.00186
O9 -0.00003 -0.00024 -0.00034
O10 0.41001 -0.22752 0.06140
O11 0.00003 -0.00121 -0.00135
O12 -0.00070 0.00090 0.00015
O13 0.00115 0.00164 0.00477
O14 0.00365 -0.00180 -0.00073
O15 0.00724 -0.00168 0.00020
O16 0.00171 0.00159 -0.00101
O17 0.00264 0.00093 0.00128
O18 0.00025 -0.00073 -0.00100
O19 0.00214 -0.00075 -0.00201
O20 -0.00205 -0.00554 0.01289
O21 -0.00582 0.00735 0.00381
O22 0.00193 -0.00199 0.00298
O23 -0.00086 0.00805 0.00051
O24 -0.00082 -0.00173 -0.00380
O25 -0.00458 0.00260 -0.00630
O26 -0.00354 0.00142 -0.00064
O27 -0.00194 -0.00260 -0.00101
O28 0.00293 0.01981 0.00440
O29 -0.00248 -0.00127 -0.00064
O30 0.00211 0.00236 -0.00372
O31 0.00190 -0.00020 -0.00160
O32 -0.09669 0.03088 -0.00792
P1 0.00169 -0.00818 -0.00003
P2 -0.26673 0.19575 -0.05555
P3 -0.00443 -0.00001 0.00185
P4 -0.00042 0.00288 0.00022
P5 -0.00019 0.00031 0.00300
P6 0.00068 -0.00022 0.00162
P7 -0.00058 0.00375 -0.00100
P8 -0.00556 -0.00219 -0.00331
Ca1 -0.02006 -0.01671 -0.00456
Ca2 0.00146 0.00458 0.01164
Ca3 0.00076 -0.00375 0.00136
Ca4 0.00015 0.00085 0.00007
Ca5 -0.00060 -0.00195 0.00295
Ca6 -0.01272 -0.00422 -0.02043
Sc1 0.00163 -0.00015 0.00510
Sc2 -0.00042 0.00009 0.00200
Sc3 -0.00086 -0.00158 0.00129
Sc4 -0.00296 -0.00432 -0.00704

O10 moved by 0.00083 0.01498 0.00001
O1 -0.03818 0.04184 -0.04158
O2 -0.00891 0.01502 0.01206
O3 0.00294 -0.00188 0.00541
O4 -0.00392 -0.00363 -0.00031
O5 0.00056 -0.00130 0.00028
O6 0.00141 0.00071 -0.00176
O7 -0.00269 -0.00309 -0.00245
O8 -0.00108 0.01050 -0.00066
O9 0.00031 -0.00080 0.00030
O10 0.21596 -0.41342 0.05585
O11 -0.00246 -0.00165 0.00130
O12 -0.00057 -0.00065 -0.00074
O13 0.00173 0.00258 0.00827
O14 0.00438 -0.00135 -0.00258
O15 0.00727 0.00721 -0.00211
O16 0.00176 0.00217 -0.00101
O17 0.00261 0.00105 0.00117
O18 0.00025 -0.00123 -0.00076
O19 0.00166 0.00029 -0.00021
O20 0.00935 -0.00370 -0.00892
O21 -0.01034 0.02039 0.00651
O22 0.00159 0.00224 0.00615
O23 -0.00171 0.01157 -0.00106
O24 -0.00080 -0.00217 0.00076
O25 -0.00341 0.01336 -0.01159
O26 -0.00356 0.00179 -0.00067
O27 -0.00090 -0.00046 0.00002
O28 -0.03383 0.04123 0.01889
O29 -0.00635 -0.00447 -0.00156
O30 0.00208 0.00253 -0.00822
O31 0.00175 -0.00071 -0.00111
O32 0.02409 -0.01258 0.00178
P1 0.00152 -0.02661 -0.00154
P2 -0.19485 0.29368 -0.05025
P3 0.00040 -0.00689 -0.00823
P4 -0.00127 0.00382 0.00256
P5 -0.00032 0.00113 0.00212
P6 0.00057 -0.00129 0.00146
P7 -0.00177 0.00143 -0.00588
P8 0.00425 -0.00493 0.00920
Ca1 0.01130 0.02331 0.00458
Ca2 0.00644 0.01541 -0.00375
Ca3 0.00069 -0.00530 0.00140
Ca4 0.00024 0.00103 -0.00046
Ca5 -0.00051 -0.00357 0.00309
Ca6 0.01018 0.02014 0.00766
Sc1 0.00808 -0.01211 0.01177
Sc2 -0.00094 0.00189 -0.00022
Sc3 -0.00107 0.00199 0.00133
Sc4 -0.00391 -0.02452 -0.00621

O10 moved by -0.00083 -0.01498 -0.00001
O1 0.02188 -0.05071 0.05982
O2 0.00145 -0.00848 -0.00026
O3 0.00024 -0.00525 -0.01496
O4 -0.00209 -0.00405 0.00412
O5 0.00025 -0.00019 0.00003
O6 0.00122 -0.00055 -0.00211
O7 0.00097 0.00276 0.00056
O8 -0.00267 -0.00206 -0.00195
O9 0.00001 0.00031 -0.00006
O10 -0.20397 0.42729 -0.05478
O11 -0.00037 -0.00239 -0.00470
O12 -0.00086 0.00362 0.00236
O13 0.00072 0.00043 0.00280
O14 0.00240 -0.00221 0.00264
O15 0.00370 -0.01307 0.00349
O16 0.00152 0.00088 -0.00035
O17 0.00262 -0.00005 0.00246
O18 -0.00043 0.00022 -0.00005
O19 0.00249 -0.00061 -0.00350
O20 -0.00377 -0.00277 0.01718
O21 0.00946 -0.03468 -0.00377
O22 -0.00058 -0.00074 -0.00115
O23 -0.00164 0.00026 -0.00010
O24 -0.00025 0.00264 -0.00317
O25 -0.00161 -0.01037 0.00011
O26 -0.00333 0.00095 -0.00008
O27 -0.00118 -0.00394 -0.00461
O28 0.03681 -0.05271 -0.02802
O29 -0.00250 -0.00169 0.00574
O30 0.00150 0.00112 -0.00139
O31 0.00212 0.00039 -0.00109
O32 0.01822 0.03286 0.00750
P1 0.00125 0.02586 -0.00531
P2 0.15804 -0.29254 0.03798
P3 -0.00551 0.00771 0.00860
P4 0.00126 0.00052 -0.00360
P5 0.00004 -0.00100 0.00212
P6 0.00056 0.00133 0.00034
P7 -0.00153 -0.00035 0.00503
P8 -0.00425 0.00515 -0.01210
Ca1 -0.01598 -0.02536 -0.00588
Ca2 0.00255 -0.01612 0.00244
Ca3 0.00095 -0.00173 0.00011
Ca4 0.00011 0.00027 -0.00049
Ca5 -0.00046 -0.00021 0.00286
Ca6 -0.01181 -0.01851 -0.00926
Sc1 -0.00917 0.01674 -0.00840
Sc2 -0.00068 -0.00186 0.00380
Sc3 -0.00158 -0.00346 -0.00253
Sc4 0.00387 0.02639 0.00164

O10 moved by 0.00008 0.00110 0.01496
O1 0.01348 -0.05863 0.02730
O2 -0.00030 0.00008 -0.00122
O3 0.00268 0.00282 0.00136
O4 -0.00241 -0.00480 0.00589
O5 0.00036 -0.00097 0.00280
O6 0.00108 0.00214 0.00259
O7 -0.00076 -0.00322 0.00332
O8 -0.00236 0.00483 0.00036
O9 0.00259 -0.00119 0.00532
O10 -0.05394 0.04234 -0.18068
O11 -0.00203 -0.00089 0.00409
O12 -0.00068 0.00348 0.00566
O13 0.00321 0.00158 0.01061
O14 0.00285 -0.00209 0.00326
O15 0.00868 -0.00039 -0.00687
O16 0.00126 0.00147 0.00283
O17 0.00290 -0.00165 0.00711
O18 -0.00254 0.00116 0.00443
O19 0.00115 0.00110 0.00232
O20 -0.00350 -0.01427 0.01194
O21 -0.00365 0.00318 -0.00565
O22 0.00030 0.00488 0.00510
O23 -0.00116 0.00288 -0.00023
O24 -0.00077 0.00185 0.00424
O25 -0.00640 0.00597 -0.01476
O26 -0.00329 0.00143 0.00321
O27 -0.00058 -0.00088 -0.00084
O28 -0.02326 0.03930 -0.00912
O29 -0.00428 -0.00562 0.00991
O30 0.00036 0.00080 0.00009
O31 0.00183 0.00005 0.00327
O32 0.03406 -0.00075 -0.02390
P1 0.00028 -0.00324 0.01234
P2 0.02925 -0.03425 0.11309
P3 -0.00127 -0.00376 -0.00912
P4 -0.00024 0.00170 -0.00880
P5 -0.00008 -0.00027 -0.00628
P6 0.00047 0.00016 -0.00778
P7 -0.00177 -0.00348 -0.00659
P8 -0.00086 0.00871 -0.01172
Ca1 0.00139 0.00402 0.01691
Ca2 -0.00277 -0.00098 0.02552
Ca3 0.00124 -0.00319 -0.00476
Ca4 0.00015 0.00064 -0.00584
Ca5 -0.00051 -0.00167 -0.00173
Ca6 0.01955 0.01070 0.03108
Sc1 -0.00596 0.01005 -0.00365
Sc2 -0.00234 0.00012 -0.00788
Sc3 -0.00042 -0.00044 -0.01131
Sc4 -0.00099 -0.01078 0.00281

O10 moved by -0.00008 -0.00110 -0.01496
O1 -0.02920 0.04991 -0.00779
O2 -0.00719 0.00653 0.01309
O3 0.00049 -0.01015 -0.01095
O4 -0.00359 -0.00286 -0.00207
O5 0.00045 -0.00051 -0.00248
O6 0.00154 -0.00199 -0.00646
O7 -0.00091 0.00300 -0.00523
O8 -0.00140 0.00352 -0.00294
O9 -0.00227 0.00071 -0.00508
O10 0.03914 -0.01376 0.17558
O11 -0.00084 -0.00320 -0.00755
O12 -0.00075 -0.00047 -0.00403
O13 -0.00076 0.00141 0.00044
O14 0.00389 -0.00145 -0.00317
O15 0.00226 -0.00543 0.00825
O16 0.00201 0.00158 -0.00419
O17 0.00233 0.00264 -0.00347
O18 0.00235 -0.00216 -0.00523
O19 0.00302 -0.00140 -0.00605
O20 0.00898 0.00748 -0.00364
O21 0.00257 -0.01718 0.00866
O22 0.00067 -0.00328 -0.00016
O23 -0.00219 0.00882 -0.00100
O24 -0.00027 -0.00129 -0.00659
O25 0.00143 -0.00293 0.00322
O26 -0.00359 0.00130 -0.00395
O27 -0.00146 -0.00350 -0.00383
O28 0.02727 -0.05145 -0.00100
O29 -0.00461 -0.00064 -0.00562
O30 0.00322 0.00282 -0.00970
O31 0.00204 -0.00037 -0.00547
O32 0.00812 0.02134 0.03351
P1 0.00247 0.00246 -0.01927
P2 -0.04530 0.01751 -0.11966
P3 -0.00384 0.00472 0.00952
P4 0.00026 0.00259 0.00777
P5 -0.00020 0.00039 0.01051
P6 0.00065 -0.00011 0.00956
P7 -0.00157 0.00443 0.00582
P8 0.00087 -0.00831 0.00882
Ca1 -0.00408 -0.00346 -0.01779
Ca2 0.01312 0.00007 -0.02902
Ca3 0.00040 -0.00382 0.00624
Ca4 0.00020 0.00065 0.00489
Ca5 -0.00046 -0.00210 0.00770
Ca6 -0.01965 -0.00831 -0.03142
Sc1 0.00483 -0.00539 0.00687
Sc2 0.00072 -0.00011 0.01150
Sc3 -0.00225 -0.00102 0.01005
Sc4 0.00106 0.01280 -0.00715

O11 moved by 0.01500 0.00001 -0.00002
O1 -0.00848 -0.00423 0.00899
O2 -0.00306 0.00417 0.00511
O3 0.05412 -0.00003 -0.04728
O4 -0.00098 -0.00045 0.00466
O5 0.00069 0.00105 -0.00098
O6 -0.00001 -0.00839 -0.00542
O7 0.00259 0.00373 0.00253
O8 0.01172 0.03341 -0.00517
O9 -0.00423 0.00089 -0.00132
O10 -0.00640 0.01298 -0.00264
O11 -0.47030 -0.15901 0.12752
O12 0.00120 0.01305 0.00216
O13 0.10169 0.00864 0.03669
O14 0.00040 0.00209 0.00304
O15 0.00573 -0.00183 -0.00129
O16 0.00084 0.00089 -0.00063
O17 0.00268 0.00000 0.00021
O18 0.00182 -0.00095 -0.00270
O19 0.00244 -0.00008 -0.00374
O20 0.00243 -0.00353 0.00154
O21 0.00101 -0.00666 0.00120
O22 -0.00034 0.00115 0.00053
O23 -0.00171 0.00515 -0.00225
O24 -0.00047 0.00118 -0.00304
O25 -0.00305 0.00223 -0.00752
O26 -0.00207 0.00090 0.00003
O27 -0.00046 -0.00184 -0.00409
O28 0.00205 -0.00661 -0.00621
O29 -0.00524 -0.00349 0.00015
O30 0.00266 0.00137 -0.00682
O31 0.00660 0.00123 -0.00780
O32 0.02293 0.00910 0.00389
P1 0.00176 -0.00139 -0.00070
P2 -0.00863 -0.00634 -0.00119
P3 0.28802 0.10142 -0.08066
P4 0.00174 -0.00935 -0.00872
P5 -0.00283 -0.00222 0.00500
P6 -0.00156 0.00360 0.00411
P7 -0.00183 -0.00039 0.00308
P8 0.00059 0.00079 0.00233
Ca1 -0.00059 -0.00018 0.00800
Ca2 0.00523 0.00707 -0.00106
Ca3 0.00236 -0.00683 -0.00657
Ca4 0.00059 -0.00158 0.00151
Ca5 -0.00037 -0.00212 0.00459
Ca6 -0.00096 0.00103 0.00114
Sc1 -0.00489 -0.00867 0.00056
Sc2 0.00593 0.01835 -0.02654
Sc3 -0.00176 0.00050 0.00394
Sc4 0.00038 0.00023 0.00187

O11 moved by -0.01500 -0.00001 0.00002
O1 -0.00714 -0.00538 0.01055
O2 -0.00442 0.00246 0.00673
O3 -0.05192 -0.00719 0.03927
O4 -0.00502 -0.00720 -0.00083
O5 0.00013 -0.00253 0.00129
O6 0.00255 0.00851 0.00161
O7 -0.00430 -0.00398 -0.00443
O8 -0.01530 -0.02522 0.00266
O9 0.00450 -0.00137 0.00163
O10 -0.00346 0.01491 -0.00160
O11 0.50135 0.17187 -0.13950
O12 -0.00266 -0.00995 -0.00053
O13 -0.10084 -0.00637 -0.02670
O14 0.00634 -0.00566 -0.00295
O15 0.00523 -0.00399 0.00266
O16 0.00244 0.00215 -0.00073
O17 0.00255 0.00100 0.00342
O18 -0.00200 -0.00005 0.00190
O19 0.00172 -0.00023 0.00002
O20 0.00319 -0.00309 0.00671
O21 -0.00215 -0.00727 0.00175
O22 0.00133 0.00041 0.00445
O23 -0.00163 0.00661 0.00105
O24 -0.00058 -0.00066 0.00066
O25 -0.00194 0.00083 -0.00403
O26 -0.00482 0.00184 -0.00077
O27 -0.00160 -0.00254 -0.00055
O28 0.00212 -0.00584 -0.00368
O29 -0.00363 -0.00273 0.00405
O30 0.00092 0.00226 -0.00280
O31 -0.00268 -0.00154 0.00555
O32 0.01882 0.01169 0.00525
P1 0.00098 0.00056 -0.00618
P2 -0.00935 -0.00857 -0.00657
P3 -0.32518 -0.11707 0.09044
P4 -0.00166 0.01362 0.00764
P5 0.00248 0.00232 -0.00077
P6 0.00268 -0.00356 -0.00230
P7 -0.00150 0.00140 -0.00388
P8 -0.00061 -0.00046 -0.00524
Ca1 -0.00222 0.00074 -0.00900
Ca2 0.00394 -0.00749 0.00007
Ca3 -0.00076 -0.00016 0.00804
Ca4 -0.00024 0.00287 -0.00245
Ca5 -0.00060 -0.00165 0.00138
Ca6 -0.00079 0.00077 -0.00305
Sc1 0.00378 0.01324 0.00278
Sc2 -0.00680 -0.01800 0.02847
Sc3 -0.00089 -0.00196 -0.00515
Sc4 -0.00036 0.00166 -0.00632

O11 moved by 0.00083 0.01498 0.00001
O1 -0.00923 -0.00080 0.00783
O2 -0.00215 0.00401 0.00219
O3 0.00033 -0.02384 -0.00089
O4 0.00008 0.00345 0.00351
O5 0.00020 0.00106 -0.00103
O6 -0.00140 -0.00026 0.00668
O7 0.00316 0.00770 0.00019
O8 0.04281 0.05200 -0.01774
O9 -0.00372 0.00047 -0.00669
O10 -0.00585 0.01429 -0.00101
O11 -0.18914 -0.17581 0.03846
O12 0.00208 0.01102 -0.00049
O13 0.02942 -0.01702 0.01695
O14 0.00091 0.00580 0.00177
O15 0.00605 -0.00288 -0.00146
O16 0.00129 0.00337 0.00036
O17 0.00289 -0.00004 0.00398
O18 0.00121 -0.00137 -0.00328
O19 0.00213 0.00035 -0.00264
O20 0.00272 -0.00375 0.00371
O21 -0.00117 -0.00978 -0.00013
O22 0.00010 0.00127 0.00171
O23 -0.00161 0.00529 -0.00120
O24 -0.00055 0.00078 -0.00195
O25 -0.00342 0.00154 -0.00759
O26 -0.00337 0.00209 0.00128
O27 -0.00065 -0.00179 -0.00308
O28 0.00241 -0.00484 -0.00458
O29 -0.00483 -0.00361 0.00153
O30 0.00212 0.00126 -0.00523
O31 0.00348 0.00011 -0.00508
O32 0.02408 0.01177 0.00657
P1 0.00107 0.00151 0.00206
P2 -0.01024 -0.01044 -0.00306
P3 0.11345 0.13703 -0.02922
P4 -0.00114 -0.01513 -0.00383
P5 0.00120 -0.00123 0.00676
P6 -0.00003 -0.00267 -0.00209
P7 -0.00177 -0.00038 0.00101
P8 0.00012 0.00115 -0.00064
Ca1 -0.00152 0.00294 0.00139
Ca2 0.00631 0.01146 0.00461
Ca3 -0.00069 -0.00932 -0.00802
Ca4 0.00029 -0.00205 0.00151
Ca5 -0.00050 -0.00271 0.00282
Ca6 -0.00087 0.00082 -0.00107
Sc1 -0.00519 -0.01974 0.00462
Sc2 0.00057 0.02572 -0.01068
Sc3 -0.00158 0.00173 0.00105
Sc4 0.00012 -0.00046 0.00018

O11 moved by -0.00083 -0.01498 -0.00001
O1 -0.00639 -0.00885 0.01180
O2 -0.00537 0.00267 0.00973
O3 0.00335 0.01670 -0.00899
O4 -0.00608 -0.01109 0.00026
O5 0.00061 -0.00256 0.00134
O6 0.00407 0.00046 -0.01059
O7 -0.00485 -0.00795 -0.00212
O8 -0.04786 -0.04503 0.01576
O9 0.00402 -0.00099 0.00690
O10 -0.00402 0.01356 -0.00322
O11 0.19366 0.17342 -0.04466
O12 -0.00345 -0.00804 0.00199
O13 -0.02685 0.02037 -0.00582
O14 0.00586 -0.00931 -0.00174
O15 0.00490 -0.00290 0.00285
O16 0.00199 -0.00029 -0.00172
O17 0.00234 0.00105 -0.00034
O18 -0.00140 0.00036 0.00247
O19 0.00203 -0.00066 -0.00108
O20 0.00291 -0.00288 0.00454
O21 0.00007 -0.00411 0.00307
O22 0.00090 0.00029 0.00329
O23 -0.00174 0.00648 0.00002
O24 -0.00050 -0.00027 -0.00042
O25 -0.00156 0.00154 -0.00394
O26 -0.00352 0.00067 -0.00202
O27 -0.00140 -0.00259 -0.00155
O28 0.00176 -0.00760 -0.00527
O29 -0.00404 -0.00260 0.00269
O30 0.00146 0.00238 -0.00437
O31 0.00038 -0.00043 0.00290
O32 0.01773 0.00899 0.00261
P1 0.00169 -0.00244 -0.00902
P2 -0.00772 -0.00440 -0.00478
P3 -0.12541 -0.13700 0.03143
P4 0.00109 0.01938 0.00288
P5 -0.00146 0.00139 -0.00253
P6 0.00116 0.00266 0.00383
P7 -0.00156 0.00140 -0.00184
P8 -0.00014 -0.00083 -0.00228
Ca1 -0.00128 -0.00241 -0.00227
Ca2 0.00293 -0.01173 -0.00529
Ca3 0.00237 0.00223 0.00960
Ca4 0.00005 0.00336 -0.00243
Ca5 -0.00047 -0.00107 0.00313
Ca6 -0.00088 0.00099 -0.00087
Sc1 0.00414 0.02437 -0.00134
Sc2 -0.00236 -0.02580 0.01442
Sc3 -0.00108 -0.00319 -0.00229
Sc4 -0.00011 0.00233 -0.00466

O11 moved by 0.00008 0.00110 0.01496
O1 -0.00871 -0.00071 0.00866
O2 -0.00211 -0.00016 0.00400
O3 -0.06214 -0.00918 0.01732
O4 -0.00415 -0.00392 -0.00662
O5 0.00103 -0.00513 0.00361
O6 0.00199 0.01863 0.01364
O7 -0.00183 0.00458 -0.01207
O8 -0.01433 -0.01302 -0.01919
O9 0.00936 -0.00737 0.01340
O10 -0.00536 0.01697 0.00355
O11 0.11462 0.01779 -0.24537
O12 -0.00204 -0.01547 -0.00942
O13 0.01771 0.01277 -0.01603
O14 0.00629 -0.00377 -0.00784
O15 0.00350 -0.00650 0.00478
O16 0.00292 0.00485 0.00056
O17 0.00289 0.00073 0.00857
O18 -0.00397 0.00109 0.00724
O19 0.00086 0.00033 0.00391
O20 0.00431 -0.00400 0.01140
O21 -0.00047 -0.01607 0.01093
O22 0.00299 0.00018 0.00858
O23 -0.00150 0.00793 0.00436
O24 -0.00077 -0.00226 0.00433
O25 0.00038 -0.00193 -0.00047
O26 -0.00612 0.00410 0.00188
O27 -0.00254 -0.00284 0.00315
O28 0.00276 -0.00197 0.00048
O29 -0.00236 -0.00239 0.00828
O30 -0.00079 0.00270 0.00152
O31 -0.00183 -0.00245 0.01043
O32 0.02555 0.01546 0.01165
P1 -0.00001 0.01235 -0.00973
P2 -0.01101 -0.01559 -0.00911
P3 -0.03363 -0.00200 0.13045
P4 -0.00071 0.00974 0.02329
P5 -0.00021 0.00548 -0.01120
P6 0.00279 -0.01119 -0.01186
P7 -0.00122 0.00239 -0.01126
P8 -0.00135 -0.00105 -0.01312
Ca1 -0.00174 0.00295 -0.01233
Ca2 0.00882 0.00099 0.02010
Ca3 -0.00124 -0.01021 0.01014
Ca4 0.00049 0.00453 -0.00362
Ca5 -0.00058 -0.00213 -0.00330
Ca6 -0.00086 0.00035 -0.00952
Sc1 0.00000 0.00520 0.01195
Sc2 -0.03490 -0.00954 0.07756
Sc3 0.00078 -0.00219 -0.01390
Sc4 -0.00157 0.00096 -0.01372

O11 moved by -0.00008 -0.00110 -0.01496
O1 -0.00692 -0.00885 0.01083
O2 -0.00533 0.00678 0.00777
O3 0.06422 0.00211 -0.02660
O4 -0.00181 -0.00366 0.01052
O5 -0.00023 0.00371 -0.00333
O6 0.00063 -0.01888 -0.01777
O7 0.00017 -0.00481 0.01021
O8 0.01100 0.02189 0.01634
O9 -0.00925 0.00703 -0.01339
O10 -0.00450 0.01090 -0.00782
O11 -0.12158 -0.02484 0.24633
O12 0.00062 0.01872 0.01120
O13 -0.01444 -0.00985 0.02781
O14 0.00040 0.00029 0.00798
O15 0.00747 0.00070 -0.00346
O16 0.00033 -0.00184 -0.00191
O17 0.00234 0.00024 -0.00499
O18 0.00383 -0.00212 -0.00813
O19 0.00330 -0.00064 -0.00767
O20 0.00131 -0.00263 -0.00321
O21 -0.00062 0.00211 -0.00794
O22 -0.00202 0.00140 -0.00364
O23 -0.00185 0.00381 -0.00560
O24 -0.00027 0.00280 -0.00675
O25 -0.00538 0.00498 -0.01112
O26 -0.00072 -0.00139 -0.00261
O27 0.00050 -0.00153 -0.00784
O28 0.00142 -0.01048 -0.01039
O29 -0.00653 -0.00383 -0.00413
O30 0.00439 0.00093 -0.01118
O31 0.00576 0.00215 -0.01282
O32 0.01630 0.00533 -0.00246
P1 0.00274 -0.01314 0.00295
P2 -0.00700 0.00066 0.00144
P3 0.02829 0.00259 -0.13098
P4 0.00077 -0.00562 -0.02454
P5 -0.00007 -0.00543 0.01558
P6 -0.00170 0.01137 0.01373
P7 -0.00211 -0.00140 0.01053
P8 0.00135 0.00140 0.01030
Ca1 -0.00107 -0.00238 0.01149
Ca2 0.00101 -0.00030 -0.01969
Ca3 0.00292 0.00313 -0.00890
Ca4 -0.00014 -0.00331 0.00269
Ca5 -0.00039 -0.00165 0.00930
Ca6 -0.00089 0.00145 0.00766
Sc1 -0.00119 -0.00087 -0.00857
Sc2 0.03678 0.01131 -0.07934
Sc3 -0.00345 0.00077 0.01280
Sc4 0.00160 0.00091 0.00937

O12 moved by 0.01500 0.00001 -0.00002
O1 -0.00776 -0.00422 0.00882
O2 -0.00283 0.00297 0.00535
O3 0.00243 -0.00446 -0.00469
O4 -0.00639 0.01864 0.01450
O5 0.00333 -0.00278 -0.00339
O6 0.00186 0.00077 -0.00191
O7 -0.01190 0.00496 0.01884
O8 -0.00045 0.00145 -0.00097
O9 0.02090 0.00756 0.01402
O10 -0.00494 0.01409 -0.00211
O11 0.00050 0.00061 -0.00322
O12 -0.12158 0.03156 0.03302
O13 0.00259 -0.00231 0.00644
O14 0.02988 -0.03911 -0.03443
O15 0.00552 -0.00298 0.00056
O16 0.00089 0.00022 0.00014
O17 0.00235 0.00013 0.00213
O18 0.00018 -0.00140 0.00109
O19 0.00214 -0.00044 -0.00109
O20 0.00283 -0.00334 0.00417
O21 -0.00059 -0.00721 0.00153
O22 0.00047 0.00085 0.00258
O23 -0.00164 0.00586 -0.00061
O24 -0.00066 0.00026 -0.00123
O25 -0.00251 0.00149 -0.00576
O26 -0.00373 0.00182 -0.00051
O27 -0.00111 -0.00216 -0.00243
O28 0.00218 -0.00611 -0.00503
O29 -0.00444 -0.00310 0.00215
O30 0.00179 0.00182 -0.00484
O31 0.00427 -0.00190 -0.00229
O32 0.02122 0.01038 0.00490
P1 0.00158 -0.00022 -0.00337
P2 -0.00958 -0.00807 -0.00368
P3 -0.00721 0.00214 -0.00199
P4 0.08287 -0.04042 -0.04734
P5 -0.00712 0.00720 -0.00155
P6 0.00254 0.00015 0.00098
P7 -0.00126 0.00029 -0.00054
P8 -0.00009 0.00018 -0.00150
Ca1 -0.00143 0.00043 -0.00052
Ca2 0.00591 0.00067 -0.00058
Ca3 -0.00339 -0.00221 -0.00065
Ca4 0.00685 0.00001 0.00767
Ca5 -0.00082 -0.00227 0.00314
Ca6 -0.00084 0.00088 -0.00107
Sc1 -0.01221 0.00368 0.00511
Sc2 0.01017 0.01349 0.00289
Sc3 -0.00072 -0.00075 -0.00056
Sc4 -0.00004 0.00093 -0.00215

O12 moved by -0.01500 -0.00001 0.00002
O1 -0.00786 -0.00537 0.01071
O2 -0.00464 0.00362 0.00646
O3 0.00077 -0.00275 -0.00479
O4 0.00025 -0.02623 -0.01075
O5 -0.00250 0.00131 0.00362
O6 0.00077 -0.00062 -0.00194
O7 0.01006 -0.00542 -0.02092
O8 -0.00333 0.00690 -0.00159
O9 -0.02083 -0.00841 -0.01415
O10 -0.00491 0.01380 -0.00215
O11 -0.00338 -0.00474 -0.00014
O12 0.11917 -0.02729 -0.02962
O13 -0.00013 0.00525 0.00467
O14 -0.02367 0.03643 0.03523
O15 0.00544 -0.00283 0.00080
O16 0.00239 0.00285 -0.00149
O17 0.00288 0.00086 0.00150
O18 -0.00033 0.00038 -0.00196
O19 0.00202 0.00013 -0.00263
O20 0.00279 -0.00329 0.00406
O21 -0.00052 -0.00673 0.00144
O22 0.00052 0.00072 0.00239
O23 -0.00170 0.00590 -0.00060
O24 -0.00039 0.00027 -0.00116
O25 -0.00248 0.00156 -0.00580
O26 -0.00315 0.00091 -0.00022
O27 -0.00094 -0.00221 -0.00223
O28 0.00199 -0.00634 -0.00486
O29 -0.00444 -0.00312 0.00204
O30 0.00180 0.00181 -0.00479
O31 -0.00043 0.00154 0.00003
O32 0.02057 0.01041 0.00424
P1 0.00115 -0.00057 -0.00350
P2 -0.00840 -0.00684 -0.00404
P3 0.00214 -0.00120 0.00228
P4 -0.08138 0.04299 0.04443
P5 0.00685 -0.00709 0.00587
P6 -0.00140 -0.00010 0.00078
P7 -0.00207 0.00071 -0.00024
P8 0.00008 0.00016 -0.00138
Ca1 -0.00137 0.00012 -0.00042
Ca2 0.00312 -0.00128 -0.00067
Ca3 0.00506 -0.00481 0.00208
Ca4 -0.00634 0.00124 -0.00858
Ca5 -0.00016 -0.00151 0.00284
Ca6 -0.00091 0.00092 -0.00082
Sc1 0.01125 0.00096 -0.00175
Sc2 -0.01151 -0.01326 0.00065
Sc3 -0.00195 -0.00069 -0.00061
Sc4 0.00007 0.00096 -0.00227

O12 moved by 0.00083 0.01498 0.00001
O1 -0.00757 -0.01056 0.01834
O2 -0.00808 0.00953 0.01500
O3 0.00378 -0.00312 -0.01190
O4 0.01648 0.05004 0.04030
O5 0.00210 -0.00973 0.00171
O6 0.00694 0.02815 0.01114
O7 -0.00230 -0.01619 0.01323
O8 0.00082 0.02415 -0.00582
O9 0.02005 -0.00087 0.02061
O10 -0.00433 0.01179 0.00001
O11 0.01002 0.00698 -0.01943
O12 0.02481 -0.39642 -0.27457
O13 -0.01043 0.01803 -0.00698
O14 -0.02645 0.01268 0.03038
O15 0.00401 -0.00204 0.00349
O16 0.00275 0.01124 -0.00628
O17 0.00266 0.00464 0.00245
O18 -0.00332 -0.00057 0.00669
O19 0.00182 -0.00065 0.00003
O20 0.00352 -0.00361 0.00682
O21 -0.00087 -0.00463 0.00153
O22 0.00177 0.00014 0.00534
O23 -0.00165 0.00755 0.00160
O24 -0.00060 -0.00196 0.00197
O25 -0.00121 0.00230 -0.00236
O26 -0.00585 0.00578 -0.00228
O27 -0.00181 -0.00287 0.00002
O28 0.00189 -0.00541 -0.00128
O29 -0.00314 -0.00234 0.00530
O30 0.00034 0.00316 -0.00203
O31 0.00063 0.00182 0.01321
O32 0.02012 0.00834 0.00674
P1 0.00369 -0.00706 -0.01096
P2 -0.00737 -0.00303 -0.01296
P3 -0.00674 -0.01998 0.02248
P4 -0.03112 0.26992 0.18570
P5 0.00003 0.01317 -0.01767
P6 0.00358 -0.01875 -0.00513
P7 -0.00180 0.00316 -0.00507
P8 -0.00054 -0.00153 -0.00638
Ca1 -0.00137 -0.00041 -0.00065
Ca2 0.00575 0.00796 0.00437
Ca3 -0.00517 -0.02213 0.01392
Ca4 0.00020 0.01575 -0.00265
Ca5 -0.00026 -0.00162 0.00273
Ca6 -0.00086 0.00139 -0.00485
Sc1 -0.00376 -0.00420 -0.02363
Sc2 0.00053 0.02608 0.00529
Sc3 -0.00077 -0.00459 -0.00929
Sc4 -0.00090 0.00056 -0.00816

O12 moved by -0.00083 -0.01498 -0.00001
O1 -0.00805 0.00097 0.00115
O2 0.00063 -0.00301 -0.00322
O3 -0.00062 -0.00405 0.00255
O4 -0.02192 -0.05622 -0.03536
O5 -0.00137 0.00839 -0.00134
O6 -0.00449 -0.02862 -0.01537
O7 0.00039 0.01533 -0.01600
O8 -0.00459 -0.01604 0.00337
O9 -0.02014 0.00070 -0.02066
O10 -0.00553 0.01612 -0.00427
O11 -0.01310 -0.01113 0.01641
O12 -0.02093 0.39137 0.25761
O13 0.01317 -0.01529 0.01832
O14 0.03306 -0.01670 -0.03011
O15 0.00695 -0.00378 -0.00212
O16 0.00047 -0.00840 0.00486
O17 0.00256 -0.00367 0.00109
O18 0.00316 -0.00038 -0.00755
O19 0.00234 0.00030 -0.00366
O20 0.00209 -0.00301 0.00140
O21 -0.00023 -0.00933 0.00146
O22 -0.00079 0.00144 -0.00036
O23 -0.00169 0.00419 -0.00282
O24 -0.00044 0.00252 -0.00437
O25 -0.00378 0.00074 -0.00920
O26 -0.00098 -0.00314 0.00149
O27 -0.00025 -0.00151 -0.00467
O28 0.00228 -0.00705 -0.00863
O29 -0.00574 -0.00388 -0.00113
O30 0.00326 0.00047 -0.00762
O31 0.00334 -0.00211 -0.01572
O32 0.02167 0.01248 0.00240
P1 -0.00098 0.00633 0.00410
P2 -0.01060 -0.01193 0.00529
P3 0.00172 0.02103 -0.02255
P4 0.02719 -0.25163 -0.16765
P5 -0.00035 -0.01339 0.02204
P6 -0.00250 0.01911 0.00722
P7 -0.00149 -0.00221 0.00424
P8 0.00053 0.00188 0.00353
Ca1 -0.00143 0.00095 -0.00033
Ca2 0.00324 -0.00873 -0.00564
Ca3 0.00679 0.01536 -0.01248
Ca4 0.00016 -0.01461 0.00162
Ca5 -0.00072 -0.00210 0.00326
Ca6 -0.00089 0.00040 0.00297
Sc1 0.00270 0.00923 0.02700
Sc2 -0.00316 -0.03183 -0.00243
Sc3 -0.00188 0.00311 0.00819
Sc4 0.00092 0.00134 0.00374

O12 moved by 0.00008 0.00110 0.01496
O1 -0.00759 -0.00866 0.02027
O2 -0.00803 0.01151 0.01639
O3 0.00314 -0.00539 -0.00814
O4 0.00242 0.01781 -0.00662
O5 -0.00432 -0.00121 0.00741
O6 0.00286 0.00541 -0.00387
O7 0.01198 0.03427 0.06559
O8 -0.00130 0.01581 -0.00584
O9 0.01246 0.01139 0.00650
O10 -0.00421 0.01219 0.00299
O11 0.00078 -0.00265 -0.01329
O12 0.03462 -0.30716 -0.44583
O13 -0.00645 0.00682 -0.00727
O14 -0.01993 0.02480 0.00314
O15 0.00293 -0.00299 0.00625
O16 0.00348 -0.00652 -0.00427
O17 0.00193 0.00095 0.00239
O18 -0.00412 0.00392 0.00608
O19 0.00003 -0.00244 0.01090
O20 0.00426 -0.00415 0.01029
O21 -0.00097 -0.00683 0.00417
O22 0.00328 0.00058 0.01018
O23 -0.00146 0.00783 0.00414
O24 -0.00077 -0.00089 0.00471
O25 0.00024 0.00121 0.00090
O26 -0.00512 0.00073 -0.00383
O27 -0.00359 -0.00309 0.00425
O28 0.00216 -0.00304 0.00270
O29 -0.00238 -0.00212 0.00775
O30 -0.00060 0.00316 0.00057
O31 0.00167 0.00892 0.00904
O32 0.02133 0.00864 0.01081
P1 0.00415 -0.00536 -0.01624
P2 -0.00862 -0.00449 -0.02004
P3 -0.00121 -0.00768 0.01537
P4 -0.04289 0.22446 0.32246
P5 0.00478 -0.00494 -0.00982
P6 0.00420 0.00213 0.00408
P7 0.00085 0.00012 -0.01538
P8 -0.00115 -0.00136 -0.01150
Ca1 -0.00134 0.00062 -0.00495
Ca2 0.00803 0.01149 -0.00688
Ca3 -0.00192 -0.01019 0.01941
Ca4 0.00660 0.00621 0.02240
Ca5 -0.00103 0.00156 -0.00122
Ca6 -0.00082 0.00090 -0.00977
Sc1 -0.00841 -0.01753 -0.00995
Sc2 0.00194 -0.00908 0.03168
Sc3 -0.00003 -0.00638 -0.01226
Sc4 -0.00184 0.00074 -0.01576

O12 moved by -0.00008 -0.00110 -0.01496
O1 -0.00802 -0.00092 -0.00073
O2 0.00056 -0.00486 -0.00457
O3 0.00010 -0.00184 -0.00145
O4 -0.00846 -0.02548 0.01006
O5 0.00523 -0.00032 -0.00716
O6 -0.00019 -0.00507 0.00014
O7 -0.01311 -0.03356 -0.06490
O8 -0.00245 -0.00735 0.00319
O9 -0.01224 -0.01203 -0.00604
O10 -0.00564 0.01568 -0.00724
O11 -0.00358 -0.00137 0.00979
O12 -0.03064 0.28525 0.42953
O13 0.00886 -0.00373 0.01832
O14 0.02645 -0.02809 -0.00338
O15 0.00803 -0.00281 -0.00489
O16 -0.00022 0.00968 0.00299
O17 0.00330 0.00004 0.00129
O18 0.00393 -0.00497 -0.00685
O19 0.00414 0.00219 -0.01476
O20 0.00136 -0.00248 -0.00206
O21 -0.00014 -0.00710 -0.00121
O22 -0.00230 0.00098 -0.00522
O23 -0.00188 0.00393 -0.00534
O24 -0.00027 0.00139 -0.00710
O25 -0.00523 0.00186 -0.01246
O26 -0.00177 0.00203 0.00315
O27 0.00156 -0.00128 -0.00891
O28 0.00200 -0.00941 -0.01258
O29 -0.00650 -0.00409 -0.00355
O30 0.00418 0.00047 -0.01018
O31 0.00224 -0.00944 -0.01136
O32 0.02047 0.01212 -0.00164
P1 -0.00141 0.00452 0.00937
P2 -0.00938 -0.01039 0.01227
P3 -0.00392 0.00851 -0.01486
P4 0.03813 -0.19696 -0.30434
P5 -0.00516 0.00519 0.01388
P6 -0.00306 -0.00217 -0.00245
P7 -0.00421 0.00094 0.01465
P8 0.00114 0.00168 0.00861
Ca1 -0.00146 -0.00007 0.00404
Ca2 0.00106 -0.01193 0.00570
Ca3 0.00359 0.00317 -0.01801
Ca4 -0.00706 -0.00441 -0.02634
Ca5 0.00007 -0.00539 0.00716
Ca6 -0.00093 0.00091 0.00787
Sc1 0.00716 0.02191 0.01351
Sc2 -0.00360 0.00902 -0.02827
Sc3 -0.00261 0.00497 0.01103
Sc4 0.00187 0.00113 0.01135

O13 moved by 0.01500 0.00001 -0.00002
O1 -0.00784 -0.00538 0.01121
O2 -0.00448 0.00281 0.00764
O3 -0.00360 -0.00207 -0.00166
O4 -0.00427 -0.00476 -0.00233
O5 0.00051 -0.00358 0.00218
O6 0.01520 0.00987 0.00496
O7 -0.00212 -0.00055 -0.00563
O8 0.00039 -0.02746 0.02977
O9 0.01602 -0.00358 0.00677
O10 -0.00485 0.01442 -0.00020
O11 0.10046 0.02084 0.01301
O12 0.00067 -0.01023 -0.00590
O13 -0.33479 0.06102 -0.26827
O14 0.00638 -0.00485 -0.00409
O15 0.00484 -0.00366 0.00345
O16 0.00291 0.00320 -0.00097
O17 0.00231 0.00101 0.00434
O18 -0.00187 -0.00001 0.00261
O19 0.00161 -0.00008 0.00057
O20 0.00340 -0.00347 0.00701
O21 -0.00040 -0.00788 0.00354
O22 0.00162 0.00037 0.00516
O23 -0.00163 0.00695 0.00157
O24 -0.00061 -0.00096 0.00125
O25 -0.00126 0.00083 -0.00320
O26 -0.00464 0.00254 -0.00040
O27 -0.00173 -0.00256 0.00010
O28 0.00215 -0.00514 -0.00270
O29 -0.00351 -0.00272 0.00467
O30 0.00065 0.00232 -0.00217
O31 0.00173 -0.00178 0.00443
O32 0.02129 0.01132 0.00652
P1 0.00092 0.00038 -0.00818
P2 -0.00887 -0.00838 -0.00730
P3 0.16859 -0.03214 0.17049
P4 -0.00357 0.00883 0.01214
P5 0.00216 0.00264 -0.00548
P6 0.00286 -0.00629 -0.00609
P7 -0.00151 0.00157 -0.00511
P8 -0.00051 -0.00068 -0.00624
Ca1 -0.00132 -0.00015 -0.00481
Ca2 0.00288 -0.00310 -0.00216
Ca3 0.00622 -0.00216 0.01187
Ca4 0.00002 0.00316 -0.00176
Ca5 -0.00050 -0.00184 0.00059
Ca6 -0.00088 0.00087 -0.00426
Sc1 0.00489 0.01292 0.00367
Sc2 0.02524 -0.02192 0.04371
Sc3 -0.00064 -0.00176 -0.00657
Sc4 -0.00054 0.00127 -0.00772

O13 moved by -0.01500 -0.00001 0.00002
O1 -0.00778 -0.00423 0.00834
O2 -0.00299 0.00384 0.00419
O3 0.00638 -0.00527 -0.00843
O4 -0.00168 -0.00282 0.00621
O5 0.00029 0.00217 -0.00192
O6 -0.01278 -0.01013 -0.00916
O7 0.00045 0.00030 0.00378
O8 -0.00468 0.03578 -0.03215
O9 -0.01617 0.00331 -0.00682
O10 -0.00501 0.01343 -0.00409
O11 -0.10202 -0.02429 -0.01495
O12 -0.00205 0.01349 0.00768
O13 0.33425 -0.05911 0.26726
O14 0.00032 0.00139 0.00422
O15 0.00612 -0.00212 -0.00212
O16 0.00033 -0.00020 -0.00037
O17 0.00293 -0.00004 -0.00077
O18 0.00173 -0.00102 -0.00351
O19 0.00256 -0.00022 -0.00434
O20 0.00221 -0.00316 0.00116
O21 -0.00072 -0.00603 -0.00060
O22 -0.00065 0.00119 -0.00023
O23 -0.00172 0.00479 -0.00282
O24 -0.00043 0.00150 -0.00369
O25 -0.00375 0.00224 -0.00839
O26 -0.00218 0.00016 -0.00033
O27 -0.00030 -0.00182 -0.00479
O28 0.00201 -0.00733 -0.00722
O29 -0.00539 -0.00351 -0.00052
O30 0.00296 0.00130 -0.00750
O31 0.00218 0.00148 -0.00677
O32 0.02051 0.00943 0.00260
P1 0.00183 -0.00125 0.00135
P2 -0.00911 -0.00646 -0.00040
P3 -0.16685 0.03152 -0.15600
P4 0.00361 -0.00473 -0.01340
P5 -0.00243 -0.00257 0.00989
P6 -0.00183 0.00654 0.00805
P7 -0.00182 -0.00059 0.00440
P8 0.00051 0.00102 0.00344
Ca1 -0.00150 0.00068 0.00400
Ca2 0.00614 0.00262 0.00085
Ca3 -0.00447 -0.00504 -0.01061
Ca4 0.00032 -0.00194 0.00085
Ca5 -0.00047 -0.00194 0.00541
Ca6 -0.00087 0.00094 0.00241
Sc1 -0.00604 -0.00849 -0.00035
Sc2 -0.03048 0.02429 -0.04267
Sc3 -0.00204 0.00033 0.00548
Sc4 0.00057 0.00061 0.00338

O13 moved by 0.00083 0.01498 0.00001
O1 -0.00826 -0.00149 0.00713
O2 -0.00226 0.00256 0.00201
O3 0.00703 -0.01694 0.01829
O4 0.00147 0.00559 0.00201
O5 -0.00050 0.00278 -0.00200
O6 0.00093 -0.00808 0.00109
O7 0.00044 0.00648 0.00014
O8 -0.03284 0.03618 -0.05265
O9 -0.00214 0.00636 -0.01268
O10 -0.00507 0.01504 -0.00202
O11 0.01159 -0.02007 0.01173
O12 -0.00447 0.01776 0.00449
O13 0.04339 -0.12576 0.05405
O14 -0.00021 0.00572 0.00171
O15 0.00579 -0.00360 -0.00139
O16 -0.00057 0.00320 0.00265
O17 0.00316 -0.00147 0.00413
O18 0.00130 -0.00173 -0.00441
O19 0.00202 0.00069 -0.00255
O20 0.00266 -0.00339 0.00402
O21 -0.00085 -0.00980 0.00176
O22 0.00009 0.00119 0.00166
O23 -0.00162 0.00523 -0.00105
O24 -0.00058 0.00093 -0.00218
O25 -0.00319 0.00081 -0.00716
O26 -0.00123 0.00154 0.00351
O27 -0.00065 -0.00173 -0.00302
O28 0.00226 -0.00563 -0.00544
O29 -0.00487 -0.00364 0.00138
O30 0.00215 0.00102 -0.00506
O31 0.00139 -0.00053 -0.00546
O32 0.02155 0.01162 0.00491
P1 0.00122 0.00421 0.00131
P2 -0.01006 -0.01048 -0.00195
P3 -0.00761 0.09926 -0.01152
P4 0.00224 -0.01695 -0.00940
P5 0.00319 -0.00193 0.01331
P6 -0.00197 0.00180 -0.00288
P7 -0.00167 -0.00067 0.00111
P8 0.00012 0.00122 -0.00090
Ca1 -0.00151 0.00258 -0.00144
Ca2 0.00548 -0.00305 -0.00596
Ca3 0.00122 -0.00267 -0.00903
Ca4 0.00012 -0.00424 0.00142
Ca5 -0.00041 -0.00318 0.00180
Ca6 -0.00086 0.00067 -0.00040
Sc1 -0.00648 -0.01492 0.00698
Sc2 -0.01933 0.02446 -0.00357
Sc3 -0.00169 0.00271 0.00162
Sc4 0.00007 0.00036 -0.00004

O13 moved by -0.00083 -0.01498 -0.00001
O1 -0.00736 -0.00816 0.01246
O2 -0.00523 0.00410 0.00987
O3 -0.00398 0.00961 -0.02795
O4 -0.00749 -0.01331 0.00188
O5 0.00132 -0.00426 0.00230
O6 0.00172 0.00830 -0.00491
O7 -0.00213 -0.00679 -0.00198
O8 0.02974 -0.02825 0.05108
O9 0.00249 -0.00679 0.01281
O10 -0.00478 0.01281 -0.00225
O11 -0.01464 0.01566 -0.01516
O12 0.00295 -0.01465 -0.00287
O13 -0.03968 0.13034 -0.04016
O14 0.00694 -0.00927 -0.00156
O15 0.00517 -0.00218 0.00276
O16 0.00389 -0.00013 -0.00408
O17 0.00206 0.00249 -0.00053
O18 -0.00147 0.00071 0.00357
O19 0.00215 -0.00101 -0.00121
O20 0.00296 -0.00323 0.00418
O21 -0.00027 -0.00408 0.00118
O22 0.00089 0.00037 0.00330
O23 -0.00173 0.00653 -0.00018
O24 -0.00047 -0.00041 -0.00022
O25 -0.00180 0.00227 -0.00440
O26 -0.00568 0.00121 -0.00428
O27 -0.00140 -0.00265 -0.00165
O28 0.00191 -0.00684 -0.00446
O29 -0.00402 -0.00258 0.00279
O30 0.00145 0.00262 -0.00458
O31 0.00247 0.00020 0.00323
O32 0.02023 0.00912 0.00422
P1 0.00153 -0.00512 -0.00821
P2 -0.00791 -0.00434 -0.00581
P3 0.00096 -0.09790 0.00926
P4 -0.00222 0.02125 0.00824
P5 -0.00348 0.00206 -0.00904
P6 0.00312 -0.00186 0.00467
P7 -0.00166 0.00169 -0.00186
P8 -0.00013 -0.00090 -0.00194
Ca1 -0.00130 -0.00206 0.00059
Ca2 0.00359 0.00262 0.00474
Ca3 0.00080 -0.00557 0.01012
Ca4 0.00022 0.00554 -0.00233
Ca5 -0.00056 -0.00059 0.00420
Ca6 -0.00089 0.00114 -0.00148
Sc1 0.00536 0.01946 -0.00376
Sc2 0.01734 -0.02450 0.00659
Sc3 -0.00098 -0.00417 -0.00278
Sc4 -0.00004 0.00153 -0.00436

O13 moved by 0.00008 0.00110 0.01496
O1 -0.00795 -0.00352 0.01076
O2 -0.00362 0.00122 0.00723
O3 0.02666 0.00330 0.04775
O4 -0.00281 -0.00297 -0.00759
O5 0.00100 -0.00456 0.00314
O6 0.00694 0.00963 0.00734
O7 -0.00343 0.00259 -0.00968
O8 0.02201 -0.03764 0.01472
O9 0.00218 -0.01125 0.01310
O10 -0.00415 0.01672 0.00278
O11 0.03134 0.00628 -0.02377
O12 -0.00008 -0.01003 -0.01078
O13 -0.27473 0.05594 -0.44852
O14 0.00592 -0.00389 -0.00895
O15 0.00408 -0.00551 0.00565
O16 0.00235 0.00505 0.00064
O17 0.00302 -0.00010 0.00803
O18 -0.00307 0.00073 0.00582
O19 0.00086 0.00058 0.00376
O20 0.00415 -0.00363 0.01146
O21 -0.00048 -0.01101 0.00623
O22 0.00297 0.00008 0.00850
O23 -0.00153 0.00797 0.00445
O24 -0.00077 -0.00219 0.00415
O25 -0.00015 -0.00086 -0.00041
O26 -0.00370 0.00519 0.00368
O27 -0.00251 -0.00278 0.00316
O28 0.00234 -0.00314 0.00004
O29 -0.00244 -0.00245 0.00799
O30 -0.00074 0.00251 0.00160
O31 0.00266 -0.00427 0.00752
O32 0.02104 0.01387 0.00923
P1 0.00058 0.00532 -0.01168
P2 -0.00949 -0.01308 -0.01082
P3 0.16682 -0.01816 0.34958
P4 -0.00160 0.00653 0.01936
P5 0.00108 0.00629 -0.01171
P6 -0.00097 -0.00931 -0.01273
P7 -0.00122 0.00226 -0.01105
P8 -0.00123 -0.00109 -0.01308
Ca1 -0.00096 0.00213 -0.01415
Ca2 0.00574 -0.00895 -0.00330
Ca3 0.00201 -0.01011 0.02087
Ca4 0.00056 0.00337 -0.00182
Ca5 -0.00026 -0.00268 -0.00399
Ca6 -0.00090 0.00055 -0.00867
Sc1 0.00494 0.01541 0.00886
Sc2 0.00851 -0.00044 0.04299
Sc3 0.00042 -0.00137 -0.01352
Sc4 -0.00138 0.00149 -0.01413

O13 moved by -0.00008 -0.00110 -0.01496
O1 -0.00767 -0.00605 0.00876
O2 -0.00384 0.00539 0.00458
O3 -0.02269 -0.01003 -0.05526
O4 -0.00318 -0.00464 0.01139
O5 -0.00018 0.00308 -0.00281
O6 -0.00443 -0.00955 -0.01124
O7 0.00172 -0.00285 0.00770
O8 -0.02528 0.04536 -0.01735
O9 -0.00182 0.01081 -0.01286
O10 -0.00569 0.01118 -0.00701
O11 -0.03393 -0.01043 0.01980
O12 -0.00130 0.01297 0.01243
O13 0.25538 -0.04961 0.43309
O14 0.00085 0.00034 0.00899
O15 0.00688 -0.00032 -0.00428
O16 0.00091 -0.00202 -0.00198
O17 0.00221 0.00109 -0.00438
O18 0.00288 -0.00173 -0.00661
O19 0.00330 -0.00089 -0.00746
O20 0.00148 -0.00299 -0.00320
O21 -0.00064 -0.00295 -0.00326
O22 -0.00197 0.00148 -0.00350
O23 -0.00181 0.00379 -0.00564
O24 -0.00027 0.00270 -0.00652
O25 -0.00484 0.00390 -0.01112
O26 -0.00319 -0.00247 -0.00442
O27 0.00046 -0.00160 -0.00779
O28 0.00183 -0.00930 -0.00990
O29 -0.00642 -0.00376 -0.00377
O30 0.00432 0.00113 -0.01120
O31 0.00120 0.00402 -0.00982
O32 0.02074 0.00694 -0.00005
P1 0.00215 -0.00609 0.00481
P2 -0.00850 -0.00188 0.00304
P3 -0.15073 0.01571 -0.32377
P4 0.00159 -0.00221 -0.02031
P5 -0.00143 -0.00620 0.01585
P6 0.00211 0.00938 0.01451
P7 -0.00210 -0.00125 0.01021
P8 0.00121 0.00142 0.01015
Ca1 -0.00184 -0.00154 0.01312
Ca2 0.00333 0.00839 0.00218
Ca3 -0.00025 0.00276 -0.01955
Ca4 -0.00021 -0.00208 0.00083
Ca5 -0.00071 -0.00110 0.00993
Ca6 -0.00085 0.00125 0.00674
Sc1 -0.00603 -0.01086 -0.00544
Sc2 -0.01107 0.00104 -0.03950
Sc3 -0.00306 -0.00009 0.01229
Sc4 0.00140 0.00040 0.00966

O14 moved by 0.01500 0.00001 -0.00002
O1 -0.00721 -0.00020 0.00353
O2 0.00550 -0.00406 -0.00487
O3 0.00242 -0.00675 -0.00398
O4 0.09546 0.01347 0.00237
O5 0.00124 0.00004 -0.00088
O6 0.00026 -0.00199 -0.00303
O7 0.05172 -0.01014 0.02062
O8 -0.00217 -0.01017 -0.00061
O9 -0.00121 -0.00026 -0.00099
O10 -0.00521 0.01494 -0.00271
O11 -0.00439 -0.00433 0.00142
O12 0.02617 -0.03012 -0.02050
O13 0.00427 -0.00225 0.00834
O14 -0.65060 0.14547 0.06258
O15 0.00688 -0.00349 -0.00148
O16 0.00023 0.00249 -0.00096
O17 0.00285 0.00038 0.00123
O18 0.00068 -0.00109 -0.00171
O19 0.00241 0.00005 -0.00368
O20 0.00261 -0.00337 0.00316
O21 -0.00034 -0.00945 0.00144
O22 -0.00009 0.00104 0.00108
O23 -0.00168 0.00522 -0.00166
O24 -0.00047 0.00076 -0.00231
O25 -0.00329 0.00109 -0.00763
O26 -0.00182 0.00162 0.00032
O27 -0.00055 -0.00198 -0.00364
O28 0.00245 -0.00596 -0.00653
O29 -0.00486 -0.00336 0.00106
O30 0.00229 0.00150 -0.00587
O31 0.00226 -0.00123 -0.00339
O32 0.02223 0.01098 0.00525
P1 0.00081 0.00381 0.00130
P2 -0.01167 -0.01113 -0.00093
P3 -0.00261 0.00876 -0.00526
P4 0.47302 -0.11090 -0.03978
P5 -0.00167 -0.00005 0.00506
P6 -0.00063 0.00012 0.00285
P7 -0.00200 0.00015 0.00222
P8 0.00009 0.00083 0.00044
Ca1 -0.00146 0.00142 -0.00010
Ca2 0.00789 0.00303 -0.00473
Ca3 -0.00016 -0.00361 -0.00240
Ca4 0.00216 -0.00148 0.00496
Ca5 -0.00034 -0.00222 0.00393
Ca6 -0.00078 0.00073 0.00011
Sc1 -0.01283 -0.00331 -0.00742
Sc2 0.00329 0.01436 0.00099
Sc3 -0.00158 0.00008 0.00183
Sc4 0.00038 0.00060 0.00096

O14 moved by -0.01500 -0.00001 0.00002
O1 -0.00829 -0.00948 0.01603
O2 -0.01324 0.01087 0.01697
O3 0.00081 -0.00050 -0.00557
O4 -0.10023 -0.02023 0.00102
O5 -0.00043 -0.00151 0.00120
O6 0.00235 0.00211 -0.00086
O7 -0.05285 0.00926 -0.02197
O8 -0.00141 0.01850 -0.00207
O9 0.00152 -0.00020 0.00125
O10 -0.00465 0.01292 -0.00151
O11 0.00154 0.00029 -0.00487
O12 -0.02739 0.03246 0.02164
O13 -0.00181 0.00524 0.00272
O14 0.60519 -0.13514 -0.05921
O15 0.00403 -0.00231 0.00290
O16 0.00300 0.00049 -0.00032
O17 0.00237 0.00058 0.00243
O18 -0.00087 0.00009 0.00092
O19 0.00174 -0.00035 -0.00001
O20 0.00302 -0.00326 0.00511
O21 -0.00078 -0.00444 0.00154
O22 0.00110 0.00052 0.00394
O23 -0.00167 0.00655 0.00049
O24 -0.00058 -0.00026 -0.00005
O25 -0.00167 0.00197 -0.00386
O26 -0.00506 0.00111 -0.00104
O27 -0.00151 -0.00240 -0.00097
O28 0.00171 -0.00648 -0.00334
O29 -0.00401 -0.00285 0.00317
O30 0.00128 0.00214 -0.00372
O31 0.00162 0.00091 0.00118
O32 0.01957 0.00980 0.00393
P1 0.00197 -0.00474 -0.00833
P2 -0.00630 -0.00375 -0.00690
P3 -0.00248 -0.00787 0.00566
P4 -0.42157 0.10081 0.03434
P5 0.00136 0.00015 -0.00086
P6 0.00180 0.00001 -0.00107
P7 -0.00132 0.00087 -0.00309
P8 -0.00011 -0.00052 -0.00339
Ca1 -0.00135 -0.00089 -0.00086
Ca2 0.00123 -0.00358 0.00354
Ca3 0.00157 -0.00313 0.00379
Ca4 -0.00177 0.00274 -0.00596
Ca5 -0.00063 -0.00157 0.00199
Ca6 -0.00097 0.00108 -0.00206
Sc1 0.01046 0.00853 0.01211
Sc2 -0.00484 -0.01430 0.00262
Sc3 -0.00107 -0.00153 -0.00309
Sc4 -0.00038 0.00130 -0.00549

O14 moved by 0.00083 0.01498 0.00001
O1 -0.00644 -0.00792 0.00646
O2 -0.00630 0.00488 0.01056
O3 0.00091 0.00335 -0.00338
O4 0.02774 -0.01357 -0.00078
O5 0.00002 -0.00195 0.00205
O6 0.00325 0.00532 -0.00244
O7 -0.03162 -0.01423 -0.01212
O8 -0.00637 0.03289 0.00436
O9 0.00081 0.00233 0.00351
O10 -0.00491 0.01443 -0.00250
O11 0.00228 0.00517 -0.00414
O12 -0.03666 0.01653 0.02484
O13 -0.00175 0.00898 0.00302
O14 0.10963 -0.15093 -0.01306
O15 0.00489 -0.00295 0.00199
O16 0.00323 -0.00029 -0.00446
O17 0.00203 0.00228 -0.00009
O18 -0.00105 0.00045 0.00173
O19 0.00213 -0.00101 -0.00118
O20 0.00282 -0.00297 0.00419
O21 -0.00060 -0.00525 0.00185
O22 0.00068 0.00046 0.00284
O23 -0.00171 0.00615 -0.00044
O24 -0.00046 0.00006 -0.00076
O25 -0.00195 0.00168 -0.00450
O26 -0.00591 0.00135 -0.00449
O27 -0.00132 -0.00259 -0.00201
O28 0.00215 -0.00689 -0.00606
O29 -0.00415 -0.00269 0.00234
O30 0.00165 0.00236 -0.00486
O31 0.00243 0.00155 0.00103
O32 0.02053 0.01088 0.00364
P1 0.00199 -0.00244 -0.00716
P2 -0.00870 -0.00835 -0.00175
P3 -0.00617 -0.01978 0.00536
P4 -0.05817 0.11455 0.00210
P5 -0.00075 -0.00063 -0.00358
P6 0.00252 -0.00296 0.00391
P7 -0.00154 0.00108 -0.00120
P8 -0.00019 -0.00050 -0.00153
Ca1 -0.00141 -0.00120 -0.00141
Ca2 0.00534 -0.00672 0.00495
Ca3 -0.00277 0.00789 0.00271
Ca4 -0.00079 0.00493 -0.00638
Ca5 -0.00053 -0.00061 0.00428
Ca6 -0.00090 0.00079 -0.00076
Sc1 -0.00132 0.02733 -0.00310
Sc2 -0.00136 -0.02013 0.00135
Sc3 -0.00121 -0.00328 -0.00151
Sc4 -0.00004 0.00221 -0.00336

O14 moved by -0.00083 -0.01498 -0.00001
O1 -0.00918 -0.00166 0.01306
O2 -0.00119 0.00173 0.00128
O3 0.00229 -0.01048 -0.00609
O4 -0.03367 0.00574 0.00453
O5 0.00079 0.00047 -0.00174
O6 -0.00061 -0.00517 -0.00144
O7 0.02998 0.01426 0.01033
O8 0.00243 -0.02395 -0.00673
O9 -0.00050 -0.00281 -0.00329
O10 -0.00495 0.01346 -0.00175
O11 -0.00512 -0.00926 0.00071
O12 0.03583 -0.01357 -0.02372
O13 0.00417 -0.00595 0.00805
O14 -0.10120 0.14432 0.01403
O15 0.00606 -0.00287 -0.00061
O16 0.00005 0.00330 0.00311
O17 0.00319 -0.00128 0.00372
O18 0.00086 -0.00145 -0.00255
O19 0.00203 0.00070 -0.00254
O20 0.00281 -0.00365 0.00405
O21 -0.00051 -0.00868 0.00113
O22 0.00031 0.00110 0.00214
O23 -0.00164 0.00561 -0.00076
O24 -0.00058 0.00046 -0.00162
O25 -0.00303 0.00138 -0.00704
O26 -0.00101 0.00137 0.00370
O27 -0.00074 -0.00179 -0.00264
O28 0.00201 -0.00556 -0.00383
O29 -0.00472 -0.00352 0.00186
O30 0.00194 0.00128 -0.00476
O31 0.00144 -0.00186 -0.00325
O32 0.02126 0.00992 0.00551
P1 0.00073 0.00164 0.00026
P2 -0.00929 -0.00657 -0.00597
P3 0.00108 0.02060 -0.00500
P4 0.05656 -0.10872 -0.00312
P5 0.00047 0.00074 0.00783
P6 -0.00136 0.00303 -0.00210
P7 -0.00179 -0.00007 0.00040
P8 0.00018 0.00083 -0.00137
Ca1 -0.00139 0.00174 0.00044
Ca2 0.00367 0.00613 -0.00624
Ca3 0.00396 -0.01392 -0.00198
Ca4 0.00113 -0.00363 0.00541
Ca5 -0.00044 -0.00316 0.00169
Ca6 -0.00085 0.00102 -0.00114
Sc1 0.00018 -0.02282 0.00660
Sc2 -0.00028 0.02011 0.00226
Sc3 -0.00145 0.00182 0.00030
Sc4 0.00006 -0.00032 -0.00108

O14 moved by 0.00008 0.00110 0.01496
O1 -0.01033 -0.01171 0.02647
O2 -0.01086 0.01227 0.01732
O3 0.00257 -0.00433 -0.00932
O4 -0.02098 -0.00780 -0.02723
O5 0.00025 0.00041 0.00329
O6 0.00049 -0.00141 -0.00251
O7 0.02920 -0.01398 -0.00946
O8 -0.00266 0.02101 -0.00944
O9 0.00037 0.00264 0.00256
O10 -0.00414 0.01131 0.00127
O11 0.00183 0.00011 -0.00995
O12 -0.03790 0.03445 0.00371
O13 -0.00315 0.00392 -0.00374
O14 0.07340 -0.02996 -0.13605
O15 0.00354 -0.00212 0.00472
O16 -0.00149 -0.00402 0.00607
O17 0.00251 -0.00278 0.00627
O18 -0.00207 0.00109 0.00332
O19 0.00091 0.00055 0.00351
O20 0.00378 -0.00398 0.00830
O21 -0.00091 -0.00520 0.00226
O22 0.00238 0.00052 0.00730
O23 -0.00155 0.00753 0.00301
O24 -0.00075 -0.00108 0.00252
O25 -0.00066 0.00196 -0.00122
O26 -0.00329 0.00025 0.00203
O27 -0.00222 -0.00241 0.00212
O28 0.00168 -0.00451 0.00148
O29 -0.00328 -0.00279 0.00597
O30 0.00013 0.00214 -0.00063
O31 0.00243 0.00151 0.00142
O32 0.01941 0.00808 0.00767
P1 0.00319 -0.00669 -0.01228
P2 -0.00645 -0.00069 -0.01728
P3 -0.00277 -0.00690 0.01570
P4 -0.02507 0.01256 0.10945
P5 0.00023 -0.00300 -0.00456
P6 0.00297 0.00750 -0.00284
P7 -0.00096 0.00091 -0.00918
P8 -0.00045 -0.00082 -0.00888
Ca1 -0.00131 0.00010 -0.00220
Ca2 0.00442 0.00689 0.00077
Ca3 0.00022 -0.00282 0.01427
Ca4 0.00124 -0.00086 -0.01011
Ca5 -0.00090 -0.00180 -0.00307
Ca6 -0.00092 0.00137 -0.00665
Sc1 -0.00896 -0.00392 0.03408
Sc2 -0.00206 -0.01299 0.00966
Sc3 0.00019 -0.00054 -0.00824
Sc4 -0.00125 0.00003 -0.01162

O14 moved by -0.00008 -0.00110 -0.01496
O1 -0.00537 0.00190 -0.00654
O2 0.00326 -0.00554 -0.00532
O3 0.00065 -0.00286 -0.00023
O4 0.01432 0.00002 0.03115
O5 0.00055 -0.00191 -0.00296
O6 0.00214 0.00158 -0.00133
O7 -0.03093 0.01344 0.00730
O8 -0.00110 -0.01248 0.00677
O9 -0.00003 -0.00313 -0.00229
O10 -0.00570 0.01653 -0.00550
O11 -0.00465 -0.00414 0.00649
O12 0.03689 -0.03194 -0.00197
O13 0.00558 -0.00090 0.01479
O14 -0.06171 0.02502 0.13399
O15 0.00740 -0.00367 -0.00332
O16 0.00482 0.00715 -0.00753
O17 0.00273 0.00380 -0.00263
O18 0.00187 -0.00209 -0.00410
O19 0.00325 -0.00086 -0.00720
O20 0.00185 -0.00265 -0.00004
O21 -0.00021 -0.00869 0.00070
O22 -0.00137 0.00104 -0.00228
O23 -0.00179 0.00424 -0.00418
O24 -0.00030 0.00159 -0.00487
O25 -0.00431 0.00111 -0.01028
O26 -0.00359 0.00249 -0.00275
O27 0.00016 -0.00197 -0.00673
O28 0.00248 -0.00794 -0.01129
O29 -0.00559 -0.00342 -0.00174
O30 0.00344 0.00150 -0.00896
O31 0.00144 -0.00183 -0.00359
O32 0.02234 0.01267 0.00149
P1 -0.00042 0.00578 0.00531
P2 -0.01149 -0.01410 0.00943
P3 -0.00235 0.00772 -0.01528
P4 0.02223 -0.00740 -0.10986
P5 -0.00051 0.00313 0.00873
P6 -0.00189 -0.00751 0.00457
P7 -0.00236 0.00011 0.00831
P8 0.00043 0.00113 0.00594
Ca1 -0.00150 0.00044 0.00126
Ca2 0.00460 -0.00747 -0.00190
Ca3 0.00130 -0.00373 -0.01300
Ca4 -0.00095 0.00221 0.00912
Ca5 -0.00006 -0.00198 0.00901
Ca6 -0.00083 0.00044 0.00470
Sc1 0.00643 0.00938 -0.02934
Sc2 0.00042 0.01289 -0.00609
Sc3 -0.00284 -0.00093 0.00697
Sc4 0.00126 0.00185 0.00711

O15 moved by 0.01500 0.00001 -0.00002
O1 -0.00648 -0.00431 0.01618
O2 0.04383 -0.00453 -0.02768
O3 0.00278 -0.00312 -0.00439
O4 -0.00320 -0.00410 -0.00041
O5 0.00041 -0.00022 -0.00126
O6 0.00147 -0.00078 -0.00396
O7 -0.00155 -0.00151 -0.00263
O8 -0.00102 0.00557 -0.00163
O9 -0.00091 0.00023 -0.00208
O10 -0.00669 0.01583 0.00098
O11 -0.00118 -0.00147 -0.00375
O12 -0.00068 0.00001 -0.00165
O13 0.00058 0.00185 0.00411
O14 0.00481 -0.00244 -0.00187
O15 -0.59956 -0.16769 0.19705
O16 0.00176 0.00144 -0.00246
O17 0.00236 0.00102 -0.00034
O18 0.00072 -0.00087 -0.00215
O19 0.00404 0.00004 -0.00440
O20 0.00435 -0.00385 0.00519
O21 0.02080 0.02668 -0.01307
O22 -0.00110 0.00136 0.00416
O23 -0.00096 -0.00083 -0.00663
O24 0.00027 0.00247 -0.00227
O25 0.10965 0.00526 0.01428
O26 -0.00340 0.00123 -0.00215
O27 0.00813 0.00040 -0.01152
O28 0.00656 0.00561 -0.00129
O29 -0.00503 -0.00439 0.00176
O30 0.00307 0.00051 -0.00614
O31 0.00207 -0.00008 -0.00279
O32 0.02322 0.01128 0.00814
P1 0.42592 0.11509 -0.13948
P2 -0.00926 -0.01282 -0.01489
P3 -0.00182 -0.00069 0.00245
P4 0.00025 0.00400 0.00298
P5 -0.00004 -0.00041 0.00558
P6 0.00052 0.00016 0.00475
P7 -0.00722 -0.00321 0.00081
P8 -0.00256 0.00651 -0.00105
Ca1 -0.00144 0.00009 -0.00514
Ca2 0.00497 -0.00548 -0.00020
Ca3 0.00052 -0.00398 0.00367
Ca4 0.00020 0.00039 0.00235
Ca5 -0.00033 -0.00106 0.00646
Ca6 -0.00114 -0.00070 -0.00350
Sc1 -0.01308 0.00840 0.00526
Sc2 -0.00019 0.00015 0.00562
Sc3 -0.00215 -0.00107 0.00222
Sc4 -0.00226 0.01411 -0.02314

O15 moved by -0.01500 -0.00001 0.00002
O1 -0.00907 -0.00529 0.00343
O2 -0.05047 0.01100 0.03846
O3 0.00043 -0.00409 -0.00509
O4 -0.00280 -0.00356 0.00421
O5 0.00041 -0.00127 0.00157
O6 0.00116 0.00093 0.00008
O7 -0.00016 0.00122 0.00070
O8 -0.00271 0.00286 -0.00095
O9 0.00122 -0.00072 0.00231
O10 -0.00315 0.01204 -0.00522
O11 -0.00168 -0.00260 0.00033
O12 -0.00075 0.00296 0.00325
O13 0.00187 0.00115 0.00697
O14 0.00196 -0.00111 0.00192
O15 0.56692 0.14715 -0.18121
O16 0.00152 0.00161 0.00109
O17 0.00287 -0.00001 0.00396
O18 -0.00091 -0.00014 0.00133
O19 0.00010 -0.00036 0.00067
O20 0.00129 -0.00277 0.00307
O21 -0.02216 -0.04017 0.01586
O22 0.00209 0.00023 0.00071
O23 -0.00228 0.01259 0.00535
O24 -0.00133 -0.00195 -0.00012
O25 -0.11331 -0.00160 -0.02492
O26 -0.00348 0.00151 0.00140
O27 -0.01031 -0.00479 0.00692
O28 -0.00235 -0.01819 -0.00859
O29 -0.00384 -0.00182 0.00244
O30 0.00053 0.00311 -0.00349
O31 0.00180 -0.00024 0.00057
O32 0.01857 0.00950 0.00102
P1 -0.38052 -0.10213 0.11710
P2 -0.00876 -0.00207 0.00716
P3 -0.00327 0.00155 -0.00211
P4 -0.00023 0.00033 -0.00397
P5 -0.00024 0.00053 -0.00133
P6 0.00061 -0.00012 -0.00294
P7 0.00398 0.00426 -0.00159
P8 0.00252 -0.00612 -0.00186
Ca1 -0.00172 0.00098 0.00416
Ca2 0.00409 0.00496 -0.00107
Ca3 0.00112 -0.00306 -0.00216
Ca4 0.00014 0.00091 -0.00329
Ca5 -0.00065 -0.00273 -0.00049
Ca6 -0.00060 0.00248 0.00159
Sc1 0.01182 -0.00374 -0.00185
Sc2 -0.00142 -0.00011 -0.00202
Sc3 -0.00051 -0.00039 -0.00342
Sc4 0.00168 -0.01267 0.02012

O15 moved by 0.00083 0.01498 0.00001
O1 -0.00499 0.00416 0.01263
O2 -0.01989 -0.01103 0.02058
O3 0.00379 -0.00282 -0.01172
O4 -0.00287 -0.00385 0.00222
O5 0.00028 -0.00006 -0.00075
O6 0.00131 -0.00087 -0.00314
O7 0.00002 0.00194 -0.00098
O8 -0.00288 -0.00018 -0.00199
O9 -0.00057 0.00044 -0.00131
O10 -0.00625 0.02426 -0.00018
O11 -0.00034 -0.00207 -0.00544
O12 -0.00079 0.00230 0.00053
O13 0.00042 0.00084 0.00292
O14 0.00286 -0.00181 0.00072
O15 -0.18423 -0.18132 0.08571
O16 0.00165 0.00097 -0.00144
O17 0.00254 0.00046 0.00116
O18 0.00012 -0.00018 -0.00116
O19 0.00323 -0.00088 -0.00546
O20 0.00308 -0.00156 0.00905
O21 0.05482 0.03468 -0.02955
O22 -0.00382 0.00387 -0.00672
O23 -0.00325 0.00154 0.00415
O24 -0.00073 0.00455 -0.00339
O25 0.01250 -0.02235 0.00256
O26 -0.00337 0.00098 -0.00108
O27 0.00291 -0.00097 -0.00937
O28 0.00891 0.00790 -0.00343
O29 -0.00334 -0.00233 0.00329
O30 0.00122 0.00193 -0.00318
O31 0.00214 0.00029 -0.00209
O32 0.02352 0.01946 0.00700
P1 0.13123 0.13569 -0.05234
P2 -0.01134 -0.02711 -0.00907
P3 -0.00341 0.00566 0.00822
P4 0.00054 0.00135 -0.00065
P5 0.00005 -0.00100 0.00413
P6 0.00056 0.00111 0.00254
P7 -0.00114 -0.00224 0.00641
P8 -0.00170 0.00013 -0.00638
Ca1 -0.00438 0.00854 -0.00641
Ca2 0.00530 -0.01264 0.00337
Ca3 0.00080 -0.00249 0.00179
Ca4 0.00014 0.00019 0.00121
Ca5 -0.00029 0.00027 0.00417
Ca6 -0.00065 -0.00720 -0.00261
Sc1 -0.00142 0.00305 -0.00626
Sc2 -0.00047 -0.00125 0.00551
Sc3 -0.00180 -0.00312 -0.00015
Sc4 -0.00003 0.02282 -0.01355

O15 moved by -0.00083 -0.01498 -0.00001
O1 -0.01071 -0.01381 0.00680
O2 0.01199 0.01779 -0.00848
O3 -0.00055 -0.00442 0.00215
O4 -0.00312 -0.00380 0.00162
O5 0.00053 -0.00143 0.00107
O6 0.00131 0.00102 -0.00073
O7 -0.00171 -0.00217 -0.00095
O8 -0.00089 0.00852 -0.00056
O9 0.00089 -0.00093 0.00155
O10 -0.00359 0.00364 -0.00407
O11 -0.00251 -0.00203 0.00199
O12 -0.00065 0.00071 0.00110
O13 0.00203 0.00214 0.00815
O14 0.00388 -0.00172 -0.00064
O15 0.19305 0.17491 -0.08270
O16 0.00163 0.00209 0.00008
O17 0.00269 0.00053 0.00248
O18 -0.00031 -0.00083 0.00036
O19 0.00092 0.00059 0.00177
O20 0.00255 -0.00510 -0.00077
O21 -0.05451 -0.04739 0.03144
O22 0.00487 -0.00232 0.01185
O23 -0.00008 0.01017 -0.00539
O24 -0.00031 -0.00405 0.00104
O25 -0.01790 0.02518 -0.01418
O26 -0.00351 0.00175 0.00034
O27 -0.00499 -0.00342 0.00477
O28 -0.00491 -0.02048 -0.00637
O29 -0.00554 -0.00390 0.00093
O30 0.00237 0.00169 -0.00643
O31 0.00173 -0.00061 -0.00011
O32 0.01826 0.00137 0.00215
P1 -0.12610 -0.13817 0.04458
P2 -0.00666 0.01216 0.00139
P3 -0.00169 -0.00467 -0.00782
P4 -0.00053 0.00292 -0.00038
P5 -0.00033 0.00112 0.00009
P6 0.00057 -0.00107 -0.00076
P7 -0.00221 0.00324 -0.00726
P8 0.00167 0.00029 0.00345
Ca1 0.00084 -0.00655 0.00525
Ca2 0.00376 0.01205 -0.00456
Ca3 0.00084 -0.00453 -0.00032
Ca4 0.00021 0.00110 -0.00218
Ca5 -0.00068 -0.00406 0.00179
Ca6 -0.00110 0.00904 0.00065
Sc1 0.00043 0.00138 0.00949
Sc2 -0.00115 0.00128 -0.00191
Sc3 -0.00085 0.00167 -0.00109
Sc4 0.00004 -0.02089 0.00935

O15 moved by 0.00008 0.00110 0.01496
O1 -0.00604 0.00547 0.00104
O2 -0.05503 0.01053 0.02501
O3 0.00117 -0.00565 -0.00393
O4 -0.00241 -0.00331 0.00630
O5 0.00044 -0.00193 0.00345
O6 0.00090 0.00219 0.00304
O7 0.00077 0.00203 0.00223
O8 -0.00191 -0.00122 0.00632
O9 0.00272 -0.00149 0.00545
O10 -0.00454 0.01183 -0.00935
O11 -0.00332 -0.00409 0.00233
O12 -0.00084 0.00436 0.00617
O13 0.00396 -0.00078 0.01049
O14 0.00116 -0.00036 0.00402
O15 0.17979 0.05852 -0.21104
O16 0.00125 0.00183 0.00360
O17 0.00323 -0.00078 0.00715
O18 -0.00209 0.00044 0.00384
O19 -0.00049 -0.00005 0.00501
O20 0.00066 0.00013 -0.00141
O21 -0.03005 -0.03664 -0.00854
O22 0.00656 -0.00771 0.01098
O23 -0.00564 0.02075 0.01361
O24 -0.00066 -0.00593 0.00235
O25 0.00438 0.01164 -0.03064
O26 -0.00342 0.00174 0.00395
O27 -0.01016 -0.00632 0.01215
O28 -0.00041 -0.02057 -0.01911
O29 -0.00320 0.00029 0.00266
O30 -0.00134 0.00559 -0.00167
O31 0.00163 -0.00037 0.00302
O32 0.01970 0.00809 -0.00271
P1 -0.07259 -0.02267 0.13149
P2 -0.01149 -0.00544 0.02163
P3 -0.00311 0.00926 -0.00734
P4 0.00048 -0.00143 -0.00810
P5 -0.00036 0.00111 -0.00628
P6 0.00058 -0.00041 -0.00852
P7 0.00227 0.00757 -0.01056
P8 0.00579 -0.01761 -0.00154
Ca1 -0.00242 -0.00037 0.01775
Ca2 0.00440 0.00323 -0.00002
Ca3 0.00126 -0.00328 -0.00687
Ca4 0.00012 0.00126 -0.00709
Ca5 -0.00060 -0.00345 -0.00533
Ca6 -0.00081 0.00451 0.00715
Sc1 0.00359 -0.01071 -0.01425
Sc2 -0.00277 0.00030 -0.00746
Sc3 0.00084 0.00009 -0.00753
Sc4 -0.02198 -0.01018 0.05711

O15 moved by -0.00008 -0.00110 -0.01496
O1 -0.00959 -0.01513 0.01848
O2 0.04836 -0.00411 -0.01332
O3 0.00202 -0.00157 -0.00549
O4 -0.00359 -0.00435 -0.00245
O5 0.00038 0.00043 -0.00310
O6 0.00172 -0.00202 -0.00687
O7 -0.00246 -0.00231 -0.00412
O8 -0.00187 0.00965 -0.00891
O9 -0.00238 0.00099 -0.00517
O10 -0.00530 0.01595 0.00505
O11 0.00045 0.00001 -0.00569
O12 -0.00059 -0.00136 -0.00451
O13 -0.00149 0.00378 0.00064
O14 0.00559 -0.00318 -0.00393
O15 -0.16729 -0.06267 0.20685
O16 0.00202 0.00123 -0.00493
O17 0.00201 0.00177 -0.00347
O18 0.00189 -0.00144 -0.00462
O19 0.00462 -0.00026 -0.00865
O20 0.00492 -0.00674 0.00953
O21 0.02877 0.02274 0.01200
O22 -0.00544 0.00908 -0.00584
O23 0.00219 -0.00866 -0.01451
O24 -0.00038 0.00636 -0.00469
O25 -0.01016 -0.00849 0.01856
O26 -0.00347 0.00100 -0.00465
O27 0.00796 0.00190 -0.01651
O28 0.00456 0.00798 0.00905
O29 -0.00566 -0.00646 0.00152
O30 0.00488 -0.00189 -0.00792
O31 0.00223 0.00004 -0.00519
O32 0.02206 0.01263 0.01182
P1 0.07649 0.02220 -0.13692
P2 -0.00650 -0.00936 -0.02926
P3 -0.00197 -0.00844 0.00757
P4 -0.00048 0.00573 0.00701
P5 0.00008 -0.00097 0.01043
P6 0.00055 0.00044 0.01022
P7 -0.00554 -0.00647 0.00964
P8 -0.00569 0.01768 -0.00128
Ca1 -0.00040 0.00101 -0.01860
Ca2 0.00465 -0.00366 -0.00129
Ca3 0.00038 -0.00375 0.00830
Ca4 0.00022 0.00005 0.00607
Ca5 -0.00038 -0.00035 0.01121
Ca6 -0.00094 -0.00265 -0.00895
Sc1 -0.00462 0.01526 0.01751
Sc2 0.00113 -0.00026 0.01095
Sc3 -0.00348 -0.00153 0.00626
Sc4 0.01950 0.01022 -0.05780

O16 moved by 0.01500 0.00001 -0.00002
O1 -0.00777 -0.00445 0.00902
O2 -0.00342 0.00300 0.00524
O3 0.00158 -0.00407 -0.00482
O4 -0.00031 -0.00297 0.00450
O5 0.00583 0.00790 0.00177
O6 -0.00833 0.01572 0.00173
O7 -0.00148 0.00015 -0.00100
O8 -0.00233 0.00223 -0.00321
O9 -0.00085 0.00188 0.00024
O10 -0.00499 0.01407 -0.00251
O11 -0.00221 -0.00234 -0.00040
O12 -0.00148 0.00268 0.00255
O13 0.00250 -0.00078 0.00642
O14 0.00201 -0.00011 -0.00326
O15 0.00560 -0.00290 0.00030
O16 -0.29323 -0.21765 0.07791
O17 -0.00685 0.00813 -0.00073
O18 -0.00149 0.00135 0.00015
O19 0.00059 -0.00105 -0.00381
O20 0.00271 -0.00332 0.00325
O21 -0.00057 -0.00705 0.00125
O22 0.00051 0.00100 0.00190
O23 -0.00177 0.00486 -0.00081
O24 -0.00014 0.00159 -0.00176
O25 -0.00267 0.00150 -0.00619
O26 0.07875 0.03165 -0.00679
O27 -0.00027 -0.00126 -0.00171
O28 0.00210 -0.00628 -0.00535
O29 -0.00471 -0.00305 0.00107
O30 0.00248 0.00108 -0.00635
O31 0.00338 0.00323 -0.00129
O32 0.02095 0.01048 0.00422
P1 0.00129 -0.00009 -0.00253
P2 -0.00911 -0.00781 -0.00293
P3 -0.00181 0.00338 -0.00064
P4 0.00502 0.00063 -0.00206
P5 0.00146 -0.00753 0.00224
P6 0.21132 0.19307 -0.04363
P7 -0.00341 -0.00039 0.00078
P8 -0.00005 0.00123 0.00047
Ca1 -0.00143 0.00043 0.00010
Ca2 0.00449 -0.00056 -0.00038
Ca3 0.01140 -0.00908 -0.01842
Ca4 0.00803 -0.02511 -0.00654
Ca5 -0.00349 0.00224 0.00038
Ca6 -0.00090 0.00066 -0.00025
Sc1 -0.00195 0.00218 0.00346
Sc2 -0.00283 -0.00458 -0.00225
Sc3 -0.00250 -0.00490 0.00244
Sc4 0.00034 0.00107 -0.00176

O16 moved by -0.01500 -0.00001 0.00002
O1 -0.00786 -0.00516 0.01056
O2 -0.00406 0.00363 0.00663
O3 0.00164 -0.00313 -0.00469
O4 -0.00574 -0.00473 -0.00066
O5 -0.00511 -0.00955 -0.00150
O6 0.01052 -0.01598 -0.00574
O7 -0.00022 -0.00043 -0.00093
O8 -0.00142 0.00621 0.00068
O9 0.00118 -0.00239 -0.00001
O10 -0.00486 0.01381 -0.00173
O11 -0.00062 -0.00173 -0.00306
O12 0.00003 0.00028 -0.00098
O13 -0.00008 0.00383 0.00465
O14 0.00478 -0.00345 0.00332
O15 0.00535 -0.00291 0.00109
O16 0.29159 0.20541 -0.07696
O17 0.01167 -0.00755 0.00463
O18 0.00133 -0.00238 -0.00098
O19 0.00352 0.00078 0.00020
O20 0.00292 -0.00330 0.00500
O21 -0.00055 -0.00689 0.00173
O22 0.00048 0.00056 0.00312
O23 -0.00157 0.00692 -0.00039
O24 -0.00092 -0.00110 -0.00060
O25 -0.00231 0.00155 -0.00533
O26 -0.08419 -0.02745 0.00563
O27 -0.00182 -0.00316 -0.00294
O28 0.00207 -0.00617 -0.00451
O29 -0.00414 -0.00316 0.00316
O30 0.00108 0.00259 -0.00327
O31 0.00044 -0.00354 -0.00091
O32 0.02084 0.01030 0.00495
P1 0.00145 -0.00073 -0.00440
P2 -0.00887 -0.00709 -0.00487
P3 -0.00331 -0.00257 0.00100
P4 -0.00500 0.00372 0.00114
P5 -0.00176 0.00772 0.00200
P6 -0.20436 -0.17897 0.04244
P7 0.00013 0.00143 -0.00163
P8 0.00001 -0.00093 -0.00340
Ca1 -0.00137 0.00012 -0.00107
Ca2 0.00457 0.00001 -0.00087
Ca3 -0.01046 0.00259 0.02090
Ca4 -0.00804 0.02638 0.00562
Ca5 0.00219 -0.00595 0.00536
Ca6 -0.00084 0.00115 -0.00169
Sc1 0.00085 0.00242 -0.00016
Sc2 0.00125 0.00466 0.00591
Sc3 -0.00011 0.00350 -0.00370
Sc4 -0.00033 0.00083 -0.00271

O16 moved by 0.00083 0.01498 0.00001
O1 -0.00777 -0.00417 0.00893
O2 -0.00338 0.00244 0.00535
O3 0.00117 -0.00302 -0.00281
O4 -0.00590 -0.00842 0.00057
O5 0.00202 0.01456 0.00311
O6 0.03275 0.08420 0.03183
O7 -0.00206 -0.00055 -0.00328
O8 -0.00233 0.00170 0.00077
O9 -0.00263 0.01088 -0.00538
O10 -0.00500 0.01460 -0.00225
O11 -0.00212 -0.00021 0.00162
O12 -0.00207 0.01150 -0.00784
O13 0.00303 0.00289 0.00902
O14 0.00428 -0.00348 -0.00561
O15 0.00540 -0.00346 0.00101
O16 -0.23866 -0.59037 0.04627
O17 0.02492 0.04553 -0.04315
O18 -0.00393 0.00959 0.00380
O19 -0.00149 0.00104 0.01361
O20 0.00245 -0.00305 0.00255
O21 -0.00051 -0.00755 0.00186
O22 0.00081 0.00190 0.00587
O23 -0.00176 0.00323 -0.00194
O24 -0.00004 0.00780 -0.00111
O25 -0.00234 0.00092 -0.00552
O26 0.01175 -0.00699 -0.00471
O27 -0.00314 -0.00252 0.00026
O28 0.00217 -0.00576 -0.00465
O29 -0.00476 -0.00171 -0.00029
O30 0.00343 0.00218 -0.00818
O31 0.00204 0.01389 -0.00238
O32 0.02109 0.01101 0.00455
P1 0.00120 0.00079 -0.00361
P2 -0.00913 -0.00887 -0.00351
P3 -0.00202 0.00129 -0.00542
P4 0.00455 0.00555 0.00987
P5 0.00444 -0.02215 0.00343
P6 0.20414 0.37651 -0.06144
P7 0.00328 -0.00559 -0.00927
P8 0.00009 0.00158 0.00373
Ca1 -0.00141 0.00049 -0.00061
Ca2 0.00427 -0.00206 -0.00098
Ca3 -0.00574 0.01972 0.00577
Ca4 -0.01585 0.06518 0.01552
Ca5 -0.00273 0.01687 0.00152
Ca6 -0.00096 -0.00077 -0.00084
Sc1 -0.00105 0.00555 0.00378
Sc2 -0.00502 -0.03194 -0.00090
Sc3 -0.00545 -0.02392 0.00496
Sc4 -0.00006 0.00320 -0.00388

O16 moved by -0.00083 -0.01498 -0.00001
O1 -0.00785 -0.00541 0.01061
O2 -0.00409 0.00418 0.00648
O3 0.00204 -0.00421 -0.00668
O4 -0.00009 0.00087 0.00313
O5 -0.00128 -0.01611 -0.00289
O6 -0.02913 -0.08173 -0.03452
O7 0.00037 0.00035 0.00136
O8 -0.00144 0.00662 -0.00340
O9 0.00291 -0.01141 0.00565
O10 -0.00486 0.01329 -0.00200
O11 -0.00078 -0.00390 -0.00496
O12 0.00068 -0.00842 0.00963
O13 -0.00052 0.00001 0.00210
O14 0.00245 0.00003 0.00567
O15 0.00555 -0.00235 0.00036
O16 0.21523 0.56816 -0.03892
O17 -0.01923 -0.04402 0.04573
O18 0.00375 -0.01069 -0.00469
O19 0.00562 -0.00120 -0.01737
O20 0.00318 -0.00359 0.00569
O21 -0.00060 -0.00639 0.00112
O22 0.00018 -0.00033 -0.00089
O23 -0.00159 0.00851 0.00076
O24 -0.00100 -0.00724 -0.00132
O25 -0.00264 0.00213 -0.00602
O26 -0.01869 0.00917 0.00399
O27 0.00112 -0.00181 -0.00488
O28 0.00199 -0.00668 -0.00523
O29 -0.00414 -0.00453 0.00446
O30 0.00018 0.00140 -0.00141
O31 0.00190 -0.01441 0.00016
O32 0.02070 0.00977 0.00462
P1 0.00154 -0.00159 -0.00329
P2 -0.00886 -0.00604 -0.00425
P3 -0.00303 -0.00029 0.00571
P4 -0.00454 -0.00155 -0.01098
P5 -0.00474 0.02238 0.00084
P6 -0.17920 -0.34768 0.05578
P7 -0.00662 0.00653 0.00849
P8 -0.00008 -0.00121 -0.00664
Ca1 -0.00140 0.00006 -0.00035
Ca2 0.00478 0.00150 -0.00029
Ca3 0.00723 -0.02682 -0.00387
Ca4 0.01793 -0.06936 -0.01786
Ca5 0.00171 -0.02081 0.00415
Ca6 -0.00079 0.00257 -0.00107
Sc1 -0.00005 -0.00099 -0.00037
Sc2 0.00334 0.03200 0.00435
Sc3 0.00275 0.02259 -0.00610
Sc4 0.00008 -0.00132 -0.00058

O16 moved by 0.00008 0.00110 0.01496
O1 -0.00796 -0.00757 0.01600
O2 -0.00635 0.00606 0.01225
O3 0.00108 -0.00229 -0.00090
O4 -0.00102 -0.00831 0.01005
O5 0.00114 0.00373 -0.00525
O6 0.01813 0.05330 -0.00699
O7 -0.00005 -0.00312 0.00249
O8 -0.00187 0.00663 0.00291
O9 -0.00460 0.00371 -0.00891
O10 -0.00459 0.01363 0.00141
O11 -0.00142 -0.00087 -0.00034
O12 0.00000 -0.00343 -0.00308
O13 0.00104 0.00501 0.00684
O14 0.00313 -0.00570 0.00674
O15 0.00371 -0.00361 0.00504
O16 0.06354 -0.00268 -0.16267
O17 -0.01725 -0.05551 0.02040
O18 0.00344 -0.00310 -0.00590
O19 -0.00379 0.01015 0.01305
O20 0.00380 -0.00404 0.00852
O21 -0.00063 -0.00774 0.00442
O22 0.00234 0.00129 0.00867
O23 -0.00132 0.00641 0.00354
O24 -0.00171 0.00059 0.00114
O25 -0.00034 0.00080 -0.00084
O26 -0.00847 -0.00512 -0.02812
O27 -0.00250 -0.00115 0.00290
O28 0.00213 -0.00397 -0.00004
O29 -0.00367 -0.00382 0.00516
O30 0.00074 0.00026 -0.00150
O31 0.00207 0.00187 -0.00750
O32 0.02102 0.01053 0.00816
P1 0.00252 -0.00159 -0.01270
P2 -0.00810 -0.00687 -0.01311
P3 -0.00243 -0.00410 -0.00479
P4 -0.00332 0.01428 -0.00564
P5 0.00102 -0.00301 0.01582
P6 -0.02639 -0.03044 0.11307
P7 0.00168 -0.00311 -0.00965
P8 -0.00095 0.00114 -0.00888
Ca1 -0.00130 0.00031 -0.00565
Ca2 0.00463 0.00040 -0.00545
Ca3 -0.01440 0.00942 0.03204
Ca4 -0.00493 0.01939 0.01670
Ca5 -0.00665 -0.00329 0.00389
Ca6 -0.00089 0.00067 -0.00639
Sc1 0.00039 0.00288 -0.01061
Sc2 -0.00042 -0.00872 0.00778
Sc3 0.00109 0.00976 -0.00159
Sc4 -0.00134 0.00097 -0.01245

O16 moved by -0.00008 -0.00110 -0.01496
O1 -0.00767 -0.00205 0.00358
O2 -0.00113 0.00058 -0.00038
O3 0.00214 -0.00492 -0.00862
O4 -0.00492 0.00059 -0.00612
O5 -0.00035 -0.00521 0.00557
O6 -0.01555 -0.05288 0.00279
O7 -0.00164 0.00282 -0.00441
O8 -0.00188 0.00183 -0.00548
O9 0.00491 -0.00422 0.00913
O10 -0.00526 0.01424 -0.00564
O11 -0.00142 -0.00321 -0.00314
O12 -0.00142 0.00632 0.00464
O13 0.00138 -0.00196 0.00419
O14 0.00362 0.00209 -0.00659
O15 0.00724 -0.00220 -0.00366
O16 -0.05647 0.00630 0.15948
O17 0.02261 0.05748 -0.01703
O18 -0.00363 0.00209 0.00511
O19 0.00804 -0.01070 -0.01713
O20 0.00183 -0.00258 -0.00025
O21 -0.00049 -0.00619 -0.00144
O22 -0.00135 0.00026 -0.00371
O23 -0.00202 0.00539 -0.00472
O24 0.00067 -0.00014 -0.00350
O25 -0.00464 0.00226 -0.01069
O26 0.00129 0.00755 0.02755
O27 0.00045 -0.00326 -0.00755
O28 0.00203 -0.00847 -0.00982
O29 -0.00519 -0.00240 -0.00093
O30 0.00282 0.00339 -0.00807
O31 0.00179 -0.00222 0.00531
O32 0.02077 0.01025 0.00101
P1 0.00022 0.00075 0.00577
P2 -0.00988 -0.00801 0.00531
P3 -0.00268 0.00490 0.00520
P4 0.00328 -0.00984 0.00467
P5 -0.00127 0.00316 -0.01159
P6 0.02577 0.02823 -0.10999
P7 -0.00503 0.00415 0.00882
P8 0.00094 -0.00085 0.00591
Ca1 -0.00151 0.00023 0.00468
Ca2 0.00443 -0.00093 0.00420
Ca3 0.01447 -0.01556 -0.02885
Ca4 0.00525 -0.01812 -0.01732
Ca5 0.00525 -0.00049 0.00121
Ca6 -0.00086 0.00115 0.00445
Sc1 -0.00149 0.00171 0.01388
Sc2 -0.00114 0.00891 -0.00406
Sc3 -0.00371 -0.01112 0.00027
Sc4 0.00136 0.00091 0.00798

O17 moved by 0.01500 0.00001 -0.00002
O1 -0.00781 -0.00498 0.01027
O2 -0.00401 0.00356 0.00660
O3 0.00156 -0.00338 -0.00425
O4 -0.00390 -0.00470 0.00272
O5 0.00194 -0.00053 -0.00127
O6 -0.01280 -0.00278 -0.00717
O7 -0.00084 -0.00051 -0.00071
O8 -0.00196 0.00448 -0.00042
O9 0.00041 0.00015 -0.00067
O10 -0.00495 0.01394 -0.00186
O11 -0.00135 -0.00178 -0.00148
O12 -0.00099 0.00156 0.00011
O13 0.00090 0.00206 0.00589
O14 0.00362 -0.00235 -0.00005
O15 0.00523 -0.00297 0.00129
O16 -0.00758 0.02434 -0.02249
O17 -0.16570 0.02333 -0.12494
O18 -0.00050 -0.00771 -0.00018
O19 -0.00015 0.00205 -0.00088
O20 0.00276 -0.00408 0.00417
O21 -0.00056 -0.00715 0.00184
O22 0.00048 0.00175 0.00273
O23 -0.00056 0.00467 0.00143
O24 0.00131 0.00737 -0.00358
O25 -0.00218 0.00141 -0.00513
O26 0.03695 -0.02773 0.04555
O27 0.00044 0.00037 -0.00016
O28 0.00214 -0.00577 -0.00443
O29 -0.00507 -0.00492 0.00146
O30 0.02183 -0.00096 -0.00779
O31 0.00489 0.00322 -0.00016
O32 0.02096 0.01046 0.00486
P1 0.00151 -0.00042 -0.00457
P2 -0.00895 -0.00758 -0.00470
P3 -0.00268 -0.00027 -0.00051
P4 0.00050 0.00334 0.00031
P5 -0.00564 0.00069 0.00558
P6 0.12122 -0.04393 0.12243
P7 -0.00110 -0.00507 -0.00115
P8 -0.00112 0.00472 -0.00267
Ca1 -0.00144 0.00046 -0.00108
Ca2 0.00454 -0.00028 -0.00106
Ca3 -0.00345 -0.00313 -0.00218
Ca4 0.00219 -0.00102 0.00006
Ca5 -0.00542 -0.00017 0.00413
Ca6 -0.00075 0.00088 -0.00078
Sc1 -0.00055 0.00263 0.00055
Sc2 0.00013 -0.00092 0.00149
Sc3 0.01655 0.02748 -0.01317
Sc4 -0.00008 0.00018 -0.00395

O17 moved by -0.01500 -0.00001 0.00002
O1 -0.00781 -0.00461 0.00925
O2 -0.00345 0.00306 0.00521
O3 0.00167 -0.00384 -0.00529
O4 -0.00211 -0.00295 0.00107
O5 -0.00112 -0.00097 0.00162
O6 0.01531 0.00290 0.00286
O7 -0.00086 0.00025 -0.00124
O8 -0.00180 0.00393 -0.00219
O9 -0.00005 -0.00067 0.00096
O10 -0.00490 0.01394 -0.00241
O11 -0.00149 -0.00232 -0.00199
O12 -0.00045 0.00142 0.00150
O13 0.00153 0.00093 0.00516
O14 0.00314 -0.00118 0.00009
O15 0.00573 -0.00284 0.00006
O16 0.01100 -0.02110 0.02087
O17 0.17275 -0.02100 0.12729
O18 0.00033 0.00675 -0.00057
O19 0.00432 -0.00234 -0.00278
O20 0.00285 -0.00254 0.00400
O21 -0.00055 -0.00678 0.00112
O22 0.00050 -0.00019 0.00226
O23 -0.00278 0.00706 -0.00269
O24 -0.00236 -0.00690 0.00124
O25 -0.00282 0.00165 -0.00644
O26 -0.04293 0.02961 -0.04502
O27 -0.00254 -0.00480 -0.00453
O28 0.00203 -0.00669 -0.00548
O29 -0.00377 -0.00125 0.00269
O30 -0.01820 0.00475 -0.00222
O31 -0.00101 -0.00350 -0.00198
O32 0.02083 0.01032 0.00428
P1 0.00122 -0.00040 -0.00228
P2 -0.00904 -0.00733 -0.00302
P3 -0.00243 0.00115 0.00094
P4 -0.00048 0.00095 -0.00127
P5 0.00531 -0.00059 -0.00143
P6 -0.12188 0.04319 -0.11895
P7 -0.00218 0.00610 0.00030
P8 0.00110 -0.00439 -0.00013
Ca1 -0.00137 0.00009 0.00017
Ca2 0.00451 -0.00026 -0.00015
Ca3 0.00501 -0.00389 0.00366
Ca4 -0.00181 0.00224 -0.00108
Ca5 0.00376 -0.00416 0.00161
Ca6 -0.00100 0.00090 -0.00111
Sc1 -0.00056 0.00195 0.00285
Sc2 -0.00170 0.00112 0.00211
Sc3 -0.01957 -0.02849 0.01155
Sc4 0.00010 0.00173 -0.00045

O17 moved by 0.00083 0.01498 0.00001
O1 -0.00775 -0.00311 0.00665
O2 -0.00260 0.00202 0.00321
O3 0.00170 -0.00427 -0.00644
O4 -0.00300 -0.00225 -0.00190
O5 -0.00162 0.01230 0.00331
O6 0.00025 -0.01971 0.01276
O7 -0.00143 0.00131 -0.00306
O8 -0.00193 0.00243 -0.00322
O9 0.00326 0.00177 0.00705
O10 -0.00537 0.01451 -0.00432
O11 -0.00191 -0.00256 -0.00145
O12 -0.00110 0.00566 0.00094
O13 0.00172 -0.00050 0.00507
O14 0.00329 0.00000 -0.00341
O15 0.00598 -0.00296 -0.00057
O16 0.00865 0.04674 -0.06095
O17 0.01451 -0.26616 0.22988
O18 -0.01538 0.02656 0.00949
O19 -0.00228 0.01537 0.00840
O20 0.00157 -0.00460 0.00021
O21 -0.00052 -0.00719 0.00030
O22 -0.00092 0.00498 0.00314
O23 -0.00068 -0.00117 -0.00046
O24 0.00242 0.02931 -0.00990
O25 -0.00313 0.00127 -0.00728
O26 -0.02337 -0.00943 -0.02139
O27 0.00049 0.00415 0.00182
O28 0.00225 -0.00601 -0.00663
O29 -0.01136 -0.00466 -0.00931
O30 0.00939 -0.00853 -0.01012
O31 0.00524 0.00679 0.00745
O32 0.02105 0.01070 0.00262
P1 0.00091 0.00080 0.00001
P2 -0.00936 -0.00909 0.00037
P3 -0.00201 0.00308 0.00187
P4 0.00179 -0.00299 0.00358
P5 0.00655 -0.01743 -0.01687
P6 -0.02952 0.14835 -0.11738
P7 0.00545 -0.02262 -0.00890
P8 0.00413 0.01183 0.00664
Ca1 -0.00150 0.00108 0.00235
Ca2 0.00440 -0.00078 0.00174
Ca3 -0.00180 0.00192 0.01201
Ca4 0.00272 -0.01874 -0.00535
Ca5 0.00030 0.00301 -0.01249
Ca6 -0.00118 -0.00112 0.00429
Sc1 -0.00087 0.00221 0.00760
Sc2 -0.00222 0.00144 -0.00483
Sc3 0.02389 0.05495 -0.02486
Sc4 0.00087 0.00134 -0.00159

O17 moved by -0.00083 -0.01498 -0.00001
O1 -0.00787 -0.00647 0.01283
O2 -0.00485 0.00458 0.00856
O3 0.00153 -0.00296 -0.00315
O4 -0.00298 -0.00535 0.00564
O5 0.00239 -0.01362 -0.00289
O6 0.00222 0.01959 -0.01740
O7 -0.00028 -0.00155 0.00109
O8 -0.00182 0.00599 0.00057
O9 -0.00284 -0.00233 -0.00661
O10 -0.00449 0.01337 0.00002
O11 -0.00092 -0.00156 -0.00205
O12 -0.00033 -0.00269 0.00071
O13 0.00070 0.00345 0.00593
O14 0.00346 -0.00351 0.00345
O15 0.00499 -0.00284 0.00190
O16 -0.00577 -0.04448 0.06114
O17 -0.01187 0.26246 -0.22776
O18 0.01473 -0.02689 -0.01007
O19 0.00640 -0.01568 -0.01207
O20 0.00402 -0.00206 0.00798
O21 -0.00060 -0.00674 0.00263
O22 0.00186 -0.00335 0.00179
O23 -0.00266 0.01286 -0.00073
O24 -0.00336 -0.02829 0.00732
O25 -0.00187 0.00179 -0.00431
O26 0.01631 0.01273 0.02043
O27 -0.00250 -0.00844 -0.00647
O28 0.00192 -0.00645 -0.00331
O29 0.00229 -0.00161 0.01326
O30 -0.00566 0.01191 0.00060
O31 -0.00131 -0.00706 -0.00942
O32 0.02074 0.01008 0.00649
P1 0.00182 -0.00162 -0.00681
P2 -0.00863 -0.00582 -0.00802
P3 -0.00309 -0.00218 -0.00136
P4 -0.00181 0.00721 -0.00456
P5 -0.00673 0.01745 0.02064
P6 0.03220 -0.14768 0.12363
P7 -0.00873 0.02331 0.00810
P8 -0.00398 -0.01132 -0.00953
Ca1 -0.00131 -0.00052 -0.00322
Ca2 0.00466 0.00024 -0.00290
Ca3 0.00345 -0.00904 -0.01032
Ca4 -0.00239 0.01989 0.00427
Ca5 -0.00195 -0.00751 0.01799
Ca6 -0.00058 0.00291 -0.00607
Sc1 -0.00024 0.00234 -0.00413
Sc2 0.00066 -0.00098 0.00839
Sc3 -0.02410 -0.05206 0.02061
Sc4 -0.00084 0.00052 -0.00277

O17 moved by 0.00008 0.00110 0.01496
O1 -0.00799 -0.00796 0.01714
O2 -0.00673 0.00634 0.01356
O3 0.00046 -0.00199 0.00262
O4 -0.00311 -0.00744 0.00768
O5 0.00168 -0.00400 -0.00680
O6 0.01255 0.01158 0.06230
O7 0.00000 -0.00186 0.00369
O8 -0.00271 0.00306 0.00415
O9 -0.00530 0.00355 -0.00995
O10 -0.00441 0.01331 0.00307
O11 -0.00307 0.00018 0.00496
O12 -0.00043 0.00249 0.00131
O13 0.00383 0.00354 0.01155
O14 0.00278 -0.00351 0.00436
O15 0.00337 -0.00346 0.00597
O16 -0.00048 -0.03974 0.01682
O17 -0.13042 0.22605 -0.55876
O18 0.01091 -0.01067 -0.01744
O19 0.00327 0.00358 -0.00862
O20 0.00499 -0.00441 0.01243
O21 -0.00061 -0.00814 0.00581
O22 0.00230 -0.00081 0.00472
O23 0.00067 0.01228 0.00745
O24 -0.00326 -0.01463 0.00389
O25 0.00023 0.00115 0.00041
O26 0.02073 -0.01506 0.00138
O27 -0.00155 -0.00282 -0.00164
O28 0.00210 -0.00403 0.00068
O29 -0.00217 -0.00986 0.01394
O30 -0.00404 -0.00091 0.00579
O31 0.00391 0.00012 -0.01211
O32 0.02117 0.01052 0.00965
P1 0.00256 -0.00151 -0.01530
P2 -0.00818 -0.00606 -0.01525
P3 -0.00095 -0.00071 -0.01263
P4 -0.00027 0.00675 -0.00772
P5 -0.00419 0.00395 0.02431
P6 0.11492 -0.14399 0.43114
P7 -0.00435 0.00774 0.00054
P8 -0.00520 -0.00238 -0.02036
Ca1 -0.00126 0.00004 -0.00898
Ca2 0.00447 -0.00072 -0.00844
Ca3 0.00520 -0.00016 -0.01015
Ca4 -0.00137 0.00995 0.01187
Ca5 -0.00030 -0.00782 0.02736
Ca6 -0.00045 0.00368 -0.00909
Sc1 0.00026 0.00386 -0.01111
Sc2 -0.00525 -0.02462 -0.00072
Sc3 -0.01223 -0.00136 0.02703
Sc4 -0.00206 -0.00307 -0.01250

O17 moved by -0.00008 -0.00110 -0.01496
O1 -0.00763 -0.00165 0.00244
O2 -0.00075 0.00029 -0.00169
O3 0.00275 -0.00522 -0.01209
O4 -0.00289 -0.00023 -0.00388
O5 -0.00086 0.00250 0.00707
O6 -0.00964 -0.01110 -0.06366
O7 -0.00170 0.00159 -0.00561
O8 -0.00106 0.00531 -0.00672
O9 0.00555 -0.00400 0.01008
O10 -0.00544 0.01457 -0.00729
O11 0.00020 -0.00423 -0.00833
O12 -0.00100 0.00054 0.00029
O13 -0.00135 -0.00054 -0.00045
O14 0.00397 -0.00002 -0.00430
O15 0.00758 -0.00236 -0.00457
O16 0.00370 0.04201 -0.01813
O17 0.12161 -0.20736 0.52605
O18 -0.01102 0.00946 0.01660
O19 0.00088 -0.00388 0.00494
O20 0.00063 -0.00222 -0.00415
O21 -0.00050 -0.00580 -0.00281
O22 -0.00129 0.00237 0.00031
O23 -0.00405 -0.00053 -0.00869
O24 0.00221 0.01508 -0.00628
O25 -0.00520 0.00190 -0.01192
O26 -0.02735 0.01754 -0.00252
O27 -0.00051 -0.00157 -0.00295
O28 0.00206 -0.00841 -0.01053
O29 -0.00673 0.00380 -0.00990
O30 0.00765 0.00460 -0.01537
O31 -0.00004 -0.00048 0.00983
O32 0.02062 0.01026 -0.00047
P1 0.00019 0.00070 0.00836
P2 -0.00980 -0.00885 0.00744
P3 -0.00411 0.00161 0.01291
P4 0.00029 -0.00246 0.00670
P5 0.00387 -0.00376 -0.01987
P6 -0.10040 0.12665 -0.39518
P7 0.00101 -0.00672 -0.00143
P8 0.00525 0.00271 0.01739
Ca1 -0.00155 0.00051 0.00800
Ca2 0.00458 0.00017 0.00716
Ca3 -0.00351 -0.00679 0.01172
Ca4 0.00171 -0.00866 -0.01277
Ca5 -0.00077 0.00386 -0.02148
Ca6 -0.00131 -0.00189 0.00714
Sc1 -0.00136 0.00074 0.01443
Sc2 0.00357 0.02431 0.00434
Sc3 0.00984 0.00066 -0.02808
Sc4 0.00208 0.00498 0.00799

O18 moved by 0.01500 0.00001 -0.00002
O1 -0.00771 -0.00340 0.00649
O2 -0.00251 0.00200 0.00281
O3 0.00225 -0.00412 -0.00812
O4 -0.00338 -0.00467 0.00032
O5 0.01513 -0.03900 -0.02416
O6 0.00215 0.00420 0.00233
O7 -0.00146 -0.00028 -0.00362
O8 -0.00170 0.00548 -0.00303
O9 -0.01242 0.00045 -0.00319
O10 -0.00528 0.01430 -0.00462
O11 0.00048 -0.00082 -0.00576
O12 -0.00047 -0.00180 -0.00302
O13 -0.00059 0.00301 0.00242
O14 0.00416 -0.00278 -0.00190
O15 0.00630 -0.00274 -0.00134
O16 0.00023 -0.00227 0.00318
O17 0.00214 -0.01459 0.01403
O18 -0.33637 0.16532 0.28184
O19 0.00217 0.00293 0.00222
O20 0.00109 -0.00371 0.00015
O21 -0.00052 -0.00656 -0.00038
O22 -0.00024 0.00213 0.00216
O23 -0.00202 0.00039 -0.00325
O24 0.01517 0.01128 -0.00815
O25 -0.00352 0.00156 -0.00812
O26 -0.00116 -0.00080 0.00363
O27 -0.00014 -0.00062 -0.00061
O28 0.00215 -0.00680 -0.00730
O29 -0.01103 -0.00800 -0.00877
O30 0.01883 -0.00495 -0.00692
O31 0.07326 0.00261 -0.02804
O32 0.02081 0.01040 0.00220
P1 0.00085 0.00013 0.00130
P2 -0.00929 -0.00838 0.00118
P3 -0.00346 -0.00081 0.00561
P4 -0.00008 0.00543 0.00493
P5 0.19466 -0.08090 -0.17332
P6 -0.00439 0.00419 -0.01684
P7 -0.00212 -0.01013 -0.00222
P8 0.00573 0.00609 0.00566
Ca1 -0.00146 0.00063 0.00340
Ca2 0.00454 -0.00010 0.00319
Ca3 0.00125 -0.00303 0.00102
Ca4 -0.00422 -0.00122 -0.00945
Ca5 0.00146 0.00505 -0.00433
Ca6 -0.00116 -0.00098 0.00389
Sc1 -0.00091 0.00229 0.00679
Sc2 -0.00133 -0.00683 0.01216
Sc3 0.04294 -0.03199 -0.03731
Sc4 0.00117 0.00242 0.00091

O18 moved by -0.01500 -0.00001 0.00002
O1 -0.00791 -0.00618 0.01300
O2 -0.00495 0.00460 0.00898
O3 0.00097 -0.00310 -0.00145
O4 -0.00263 -0.00301 0.00347
O5 -0.01378 0.03790 0.02470
O6 0.00045 -0.00398 -0.00612
O7 -0.00025 0.00000 0.00164
O8 -0.00206 0.00295 0.00041
O9 0.01283 -0.00101 0.00220
O10 -0.00458 0.01358 0.00033
O11 -0.00333 -0.00323 0.00227
O12 -0.00098 0.00472 0.00458
O13 0.00303 0.00003 0.00860
O14 0.00261 -0.00079 0.00193
O15 0.00467 -0.00307 0.00268
O16 0.00303 0.00527 -0.00448
O17 0.00293 0.01550 -0.01020
O18 0.33989 -0.17004 -0.29596
O19 0.00192 -0.00322 -0.00582
O20 0.00450 -0.00292 0.00800
O21 -0.00060 -0.00737 0.00332
O22 0.00120 -0.00051 0.00282
O23 -0.00131 0.01126 0.00199
O24 -0.01603 -0.01038 0.00541
O25 -0.00148 0.00149 -0.00347
O26 -0.00573 0.00351 -0.00432
O27 -0.00190 -0.00372 -0.00399
O28 0.00202 -0.00565 -0.00261
O29 0.00193 0.00177 0.01285
O30 -0.01488 0.00831 -0.00284
O31 -0.07019 -0.00302 0.02728
O32 0.02098 0.01038 0.00693
P1 0.00188 -0.00094 -0.00812
P2 -0.00870 -0.00654 -0.00886
P3 -0.00166 0.00165 -0.00513
P4 0.00009 -0.00105 -0.00584
P5 -0.20315 0.08744 0.19329
P6 0.00551 -0.00410 0.01842
P7 -0.00112 0.01081 0.00131
P8 -0.00572 -0.00566 -0.00843
Ca1 -0.00135 -0.00007 -0.00428
Ca2 0.00451 -0.00044 -0.00436
Ca3 0.00039 -0.00399 0.00046
Ca4 0.00489 0.00275 0.00854
Ca5 -0.00243 -0.00871 0.01019
Ca6 -0.00058 0.00275 -0.00571
Sc1 -0.00021 0.00229 -0.00336
Sc2 0.00002 0.00666 -0.00854
Sc3 -0.04165 0.02758 0.03361
Sc4 -0.00113 -0.00050 -0.00532

O18 moved by 0.00083 0.01498 0.00001
O1 -0.00784 -0.00580 0.01161
O2 -0.00445 0.00420 0.00768
O3 0.00139 -0.00341 -0.00316
O4 -0.00265 -0.00283 0.00298
O5 -0.04614 0.04147 0.03897
O6 0.00098 -0.00071 -0.00641
O7 -0.00035 0.00005 0.00097
O8 -0.00191 0.00399 -0.00057
O9 0.00026 -0.02181 0.01331
O10 -0.00472 0.01322 -0.00055
O11 -0.00176 -0.00280 -0.00029
O12 -0.00159 0.00123 0.00505
O13 0.00162 0.00035 0.00667
O14 0.00283 -0.00085 0.00145
O15 0.00516 -0.00255 0.00149
O16 0.00340 0.01135 -0.00379
O17 -0.00455 0.02651 -0.00948
O18 0.14903 -0.18314 -0.16234
O19 0.00545 0.00429 -0.00978
O20 0.00412 -0.00365 0.00883
O21 -0.00058 -0.00687 0.00248
O22 0.00028 -0.00045 0.00013
O23 -0.00228 0.01252 0.00243
O24 -0.00149 -0.01146 -0.00263
O25 -0.00208 0.00209 -0.00478
O26 -0.00654 0.00684 -0.00466
O27 0.00000 -0.00167 -0.00592
O28 0.00203 -0.00645 -0.00434
O29 -0.00328 0.00030 0.01465
O30 -0.00315 0.01248 0.00403
O31 0.00898 -0.01989 -0.01267
O32 0.02086 0.00999 0.00593
P1 0.00164 -0.00126 -0.00587
P2 -0.00888 -0.00581 -0.00631
P3 -0.00210 0.00083 -0.00231
P4 0.00008 -0.00077 -0.00496
P5 -0.06547 0.12905 0.09929
P6 0.00447 -0.01322 0.02162
P7 -0.00469 0.00734 0.01021
P8 -0.00093 -0.00643 -0.01435
Ca1 -0.00135 -0.00023 -0.00325
Ca2 0.00457 -0.00005 -0.00277
Ca3 0.00047 -0.00611 0.00099
Ca4 -0.00304 -0.00303 -0.00593
Ca5 -0.00161 -0.01634 0.00775
Ca6 -0.00043 0.00444 -0.00321
Sc1 -0.00041 0.00185 -0.00141
Sc2 -0.00405 0.00668 0.00235
Sc3 -0.02856 0.02925 0.01276
Sc4 -0.00078 -0.00270 -0.00185

O18 moved by -0.00083 -0.01498 -0.00001
O1 -0.00778 -0.00380 0.00792
O2 -0.00302 0.00242 0.00414
O3 0.00184 -0.00381 -0.00639
O4 -0.00335 -0.00485 0.00084
O5 0.04572 -0.04174 -0.03770
O6 0.00165 0.00098 0.00263
O7 -0.00136 -0.00033 -0.00292
O8 -0.00185 0.00444 -0.00203
O9 0.00008 0.02106 -0.01362
O10 -0.00514 0.01466 -0.00371
O11 -0.00107 -0.00125 -0.00320
O12 0.00014 0.00167 -0.00345
O13 0.00080 0.00268 0.00436
O14 0.00393 -0.00271 -0.00139
O15 0.00580 -0.00326 -0.00013
O16 -0.00014 -0.00832 0.00250
O17 0.01000 -0.02610 0.01327
O18 -0.14872 0.18357 0.16101
O19 -0.00123 -0.00454 0.00602
O20 0.00150 -0.00296 -0.00063
O21 -0.00054 -0.00706 0.00048
O22 0.00071 0.00200 0.00485
O23 -0.00107 -0.00079 -0.00366
O24 0.00044 0.01197 0.00033
O25 -0.00291 0.00096 -0.00678
O26 -0.00030 -0.00408 0.00400
O27 -0.00205 -0.00273 0.00126
O28 0.00213 -0.00600 -0.00556
O29 -0.00561 -0.00651 -0.01059
O30 0.00676 -0.00898 -0.01377
O31 -0.00495 0.01961 0.01029
O32 0.02093 0.01080 0.00321
P1 0.00109 0.00044 -0.00099
P2 -0.00910 -0.00909 -0.00142
P3 -0.00301 0.00001 0.00275
P4 -0.00007 0.00514 0.00399
P5 0.06419 -0.13087 -0.09408
P6 -0.00337 0.01322 -0.02016
P7 0.00134 -0.00622 -0.01098
P8 0.00091 0.00676 0.01151
Ca1 -0.00145 0.00078 0.00234
Ca2 0.00448 -0.00049 0.00157
Ca3 0.00117 -0.00094 0.00045
Ca4 0.00347 0.00468 0.00503
Ca5 0.00065 0.01259 -0.00179
Ca6 -0.00132 -0.00266 0.00132
Sc1 -0.00070 0.00273 0.00479
Sc2 0.00254 -0.00682 0.00141
Sc3 0.02703 -0.03085 -0.01466
Sc4 0.00080 0.00461 -0.00256

O18 moved by 0.00008 0.00110 0.01496
O1 -0.00805 -0.00747 0.01649
O2 -0.00621 0.00590 0.01225
O3 0.00043 -0.00263 0.00216
O4 -0.00202 -0.00212 0.00447
O5 -0.02121 0.02395 -0.00268
O6 0.00173 -0.00857 -0.00945
O7 0.00024 0.00036 0.00411
O8 -0.00227 0.00117 0.00228
O9 -0.00270 0.01212 0.08624
O10 -0.00431 0.01350 0.00285
O11 -0.00374 -0.00486 0.00631
O12 0.00076 0.00852 0.00704
O13 0.00432 -0.00277 0.01213
O14 0.00203 0.00051 0.00369
O15 0.00372 -0.00355 0.00504
O16 0.00232 0.00644 -0.00675
O17 0.00220 0.01228 -0.01674
O18 0.30950 -0.19693 -0.50425
O19 0.00247 -0.00507 -0.01118
O20 0.00492 -0.00266 0.01096
O21 -0.00063 -0.00804 0.00535
O22 0.00218 -0.00285 0.00468
O23 -0.00140 0.01397 0.00309
O24 -0.00613 -0.01369 0.00586
O25 -0.00027 0.00106 -0.00071
O26 -0.00449 0.00275 -0.00736
O27 -0.00156 -0.00560 -0.00350
O28 0.00202 -0.00468 0.00039
O29 -0.00291 0.00953 0.02123
O30 -0.00567 0.01489 0.00129
O31 -0.01764 -0.00271 -0.00932
O32 0.02116 0.01062 0.00942
P1 0.00239 -0.00115 -0.01333
P2 -0.00836 -0.00632 -0.01453
P3 -0.00063 0.00388 -0.01225
P4 -0.00027 -0.00504 -0.01098
P5 -0.21573 0.13207 0.37699
P6 0.00207 -0.00127 0.02545
P7 -0.00351 0.02022 0.00263
P8 -0.00814 -0.01182 -0.01426
Ca1 -0.00130 -0.00022 -0.00799
Ca2 0.00443 -0.00079 -0.00854
Ca3 0.00088 -0.00289 0.00190
Ca4 -0.00247 -0.00974 0.01471
Ca5 -0.00143 -0.00828 0.01461
Ca6 -0.00008 0.00318 -0.01052
Sc1 0.00032 0.00232 -0.00847
Sc2 -0.01704 0.01669 -0.01292
Sc3 -0.01805 0.00578 0.03241
Sc4 -0.00192 0.00002 -0.01023

O18 moved by -0.00008 -0.00110 -0.01496
O1 -0.00758 -0.00214 0.00308
O2 -0.00126 0.00073 -0.00039
O3 0.00278 -0.00459 -0.01164
O4 -0.00397 -0.00552 -0.00068
O5 0.02192 -0.02530 0.00262
O6 0.00090 0.00865 0.00548
O7 -0.00194 -0.00062 -0.00604
O8 -0.00149 0.00720 -0.00487
O9 0.00294 -0.01211 -0.08244
O10 -0.00555 0.01439 -0.00709
O11 0.00088 0.00075 -0.00969
O12 -0.00215 -0.00548 -0.00545
O13 -0.00186 0.00572 -0.00104
O14 0.00472 -0.00404 -0.00363
O15 0.00722 -0.00227 -0.00365
O16 0.00096 -0.00342 0.00534
O17 0.00293 -0.01109 0.02038
O18 -0.28744 0.18410 0.47793
O19 0.00165 0.00475 0.00755
O20 0.00070 -0.00397 -0.00270
O21 -0.00049 -0.00590 -0.00236
O22 -0.00118 0.00442 0.00035
O23 -0.00195 -0.00225 -0.00427
O24 0.00519 0.01432 -0.00828
O25 -0.00470 0.00199 -0.01081
O26 -0.00240 -0.00002 0.00657
O27 -0.00052 0.00124 -0.00110
O28 0.00215 -0.00776 -0.01025
O29 -0.00591 -0.01601 -0.01742
O30 0.00931 -0.01135 -0.01092
O31 0.02123 0.00235 0.00679
O32 0.02063 0.01017 -0.00025
P1 0.00035 0.00034 0.00640
P2 -0.00962 -0.00859 0.00674
P3 -0.00444 -0.00296 0.01256
P4 0.00027 0.00930 0.00997
P5 0.19250 -0.12015 -0.34989
P6 -0.00092 0.00129 -0.02346
P7 0.00023 -0.01929 -0.00358
P8 0.00822 0.01219 0.01127
Ca1 -0.00151 0.00078 0.00702
Ca2 0.00462 0.00024 0.00727
Ca3 0.00076 -0.00412 -0.00034
Ca4 0.00282 0.01117 -0.01542
Ca5 0.00044 0.00452 -0.00870
Ca6 -0.00168 -0.00140 0.00859
Sc1 -0.00142 0.00226 0.01180
Sc2 0.01514 -0.01646 0.01658
Sc3 0.01655 -0.00791 -0.03364
Sc4 0.00193 0.00187 0.00573

O19 moved by 0.01500 0.00001 -0.00002
O1 -0.00772 -0.00433 0.00793
O2 -0.00287 0.00247 0.00393
O3 0.00182 -0.00389 -0.00615
O4 -0.00312 -0.00358 0.00053
O5 0.01100 -0.00049 0.00089
O6 0.00141 -0.00227 -0.00335
O7 -0.00117 0.00002 -0.00239
O8 -0.00180 0.00439 -0.00238
O9 0.00060 -0.00084 0.00023
O10 -0.00499 0.01353 -0.00302
O11 -0.00107 -0.00200 -0.00294
O12 -0.00066 0.00123 -0.00126
O13 0.00075 0.00146 0.00432
O14 0.00371 -0.00174 -0.00115
O15 0.00746 -0.00185 -0.00198
O16 0.00020 -0.00197 -0.00632
O17 0.00041 -0.00370 0.00333
O18 0.00004 0.00283 -0.00024
O19 -0.26231 0.15181 0.23282
O20 0.00365 -0.00477 0.00504
O21 -0.00047 -0.00613 0.00047
O22 -0.00870 0.00424 0.01760
O23 0.00051 0.00601 0.00375
O24 -0.00577 -0.02672 -0.01314
O25 -0.00378 0.00247 -0.00788
O26 -0.00163 0.00077 -0.00261
O27 0.06402 -0.00238 -0.05620
O28 0.00202 -0.00808 -0.00748
O29 -0.00568 -0.00439 0.00313
O30 0.00217 -0.00162 -0.00137
O31 0.00241 0.00065 0.00015
O32 0.02065 0.00998 0.00356
P1 0.00079 -0.00046 -0.00061
P2 -0.00922 -0.00644 -0.00077
P3 -0.00267 0.00049 0.00256
P4 0.00002 0.00240 0.00205
P5 -0.00148 -0.00079 0.00278
P6 0.00188 0.00451 0.00063
P7 0.18462 -0.10470 -0.17812
P8 0.00056 0.00223 -0.00480
Ca1 -0.00148 -0.00015 0.00016
Ca2 0.00450 -0.00035 0.00100
Ca3 0.00033 -0.00323 0.00323
Ca4 0.00477 -0.00331 0.00336
Ca5 0.01259 -0.01976 -0.00567
Ca6 0.00012 0.00178 0.00159
Sc1 -0.00074 0.00233 0.00480
Sc2 -0.00047 0.00048 0.00336
Sc3 0.00383 0.00735 -0.00921
Sc4 -0.00904 -0.00344 0.00587

O19 moved by -0.01500 -0.00001 0.00002
O1 -0.00790 -0.00528 0.01165
O2 -0.00461 0.00416 0.00793
O3 0.00140 -0.00332 -0.00334
O4 -0.00288 -0.00409 0.00330
O5 -0.01023 -0.00117 -0.00038
O6 0.00120 0.00246 -0.00050
O7 -0.00053 -0.00030 0.00047
O8 -0.00197 0.00401 -0.00019
O9 -0.00026 0.00035 0.00002
O10 -0.00486 0.01436 -0.00120
O11 -0.00179 -0.00207 -0.00047
O12 -0.00078 0.00176 0.00285
O13 0.00171 0.00154 0.00677
O14 0.00304 -0.00181 0.00122
O15 0.00352 -0.00396 0.00334
O16 0.00313 0.00502 0.00503
O17 0.00486 0.00474 0.00027
O18 -0.00020 -0.00387 -0.00058
O19 0.26553 -0.14843 -0.22619
O20 0.00196 -0.00182 0.00318
O21 -0.00065 -0.00780 0.00251
O22 0.00968 -0.00254 -0.01206
O23 -0.00383 0.00580 -0.00500
O24 0.00438 0.02724 0.01075
O25 -0.00121 0.00058 -0.00365
O26 -0.00532 0.00199 0.00196
O27 -0.06477 -0.00199 0.04975
O28 0.00215 -0.00438 -0.00237
O29 -0.00317 -0.00179 0.00106
O30 0.00140 0.00536 -0.00830
O31 0.00144 -0.00099 -0.00237
O32 0.02114 0.01081 0.00562
P1 0.00196 -0.00035 -0.00632
P2 -0.00875 -0.00847 -0.00705
P3 -0.00242 0.00039 -0.00222
P4 -0.00002 0.00193 -0.00307
P5 0.00117 0.00103 0.00147
P6 -0.00069 -0.00451 0.00116
P7 -0.18593 0.10036 0.16774
P8 -0.00059 -0.00198 0.00196
Ca1 -0.00133 0.00069 -0.00112
Ca2 0.00456 -0.00020 -0.00227
Ca3 0.00131 -0.00379 -0.00178
Ca4 -0.00453 0.00480 -0.00456
Ca5 -0.01529 0.01740 0.01199
Ca6 -0.00187 -0.00006 -0.00356
Sc1 -0.00036 0.00226 -0.00149
Sc2 -0.00116 -0.00048 0.00021
Sc3 -0.00653 -0.00899 0.00809
Sc4 0.00886 0.00544 -0.01019

O19 moved by 0.00083 0.01498 0.00001
O1 -0.00787 -0.00552 0.01116
O2 -0.00396 0.00338 0.00641
O3 0.00152 -0.00322 -0.00394
O4 -0.00325 -0.00502 0.00324
O5 -0.00043 -0.00558 -0.00189
O6 0.00089 0.00469 0.00204
O7 -0.00081 -0.00087 -0.00061
O8 -0.00195 0.00445 -0.00046
O9 -0.00064 0.00039 -0.00266
O10 -0.00433 0.01434 -0.00095
O11 -0.00134 -0.00154 -0.00132
O12 -0.00099 0.00102 -0.00158
O13 0.00128 0.00234 0.00616
O14 0.00359 -0.00264 0.00075
O15 0.00577 -0.00361 0.00073
O16 0.00064 0.00250 0.00943
O17 0.00467 0.01578 0.00455
O18 0.00294 0.00392 -0.00561
O19 0.13585 -0.22290 -0.16671
O20 0.00099 0.00125 0.00356
O21 -0.00062 -0.00679 0.00170
O22 -0.00020 -0.01266 0.01480
O23 -0.00518 0.01226 -0.00651
O24 -0.02390 0.04866 0.02972
O25 -0.00266 0.00101 -0.00591
O26 -0.00438 0.00409 0.00528
O27 0.01022 -0.02305 -0.01388
O28 0.00169 -0.00711 -0.00397
O29 -0.00081 0.00248 0.00267
O30 0.00024 0.01072 -0.00719
O31 0.00228 0.00098 -0.00432
O32 0.02066 0.01063 0.00567
P1 0.00172 -0.00032 -0.00394
P2 -0.00875 -0.00734 -0.00615
P3 -0.00264 -0.00034 -0.00113
P4 -0.00032 0.00508 -0.00067
P5 -0.00208 0.00200 0.01037
P6 0.00202 -0.00737 -0.00818
P7 -0.08759 0.17682 0.14281
P8 -0.00011 -0.01280 0.00045
Ca1 -0.00134 -0.00052 -0.00047
Ca2 0.00451 -0.00056 -0.00165
Ca3 0.00119 -0.00355 -0.00328
Ca4 -0.00128 0.01980 -0.02070
Ca5 -0.02045 0.01010 0.00415
Ca6 -0.00226 -0.00234 -0.00815
Sc1 -0.00060 0.00299 -0.00023
Sc2 -0.00096 -0.00441 0.00273
Sc3 -0.00796 -0.02902 0.01085
Sc4 -0.00302 0.00740 0.00288

O19 moved by -0.00083 -0.01498 -0.00001
O1 -0.00775 -0.00409 0.00843
O2 -0.00353 0.00326 0.00548
O3 0.00169 -0.00399 -0.00554
O4 -0.00275 -0.00265 0.00060
O5 0.00122 0.00419 0.00215
O6 0.00172 -0.00451 -0.00586
O7 -0.00088 0.00059 -0.00130
O8 -0.00181 0.00394 -0.00211
O9 0.00095 -0.00085 0.00291
O10 -0.00553 0.01355 -0.00329
O11 -0.00152 -0.00254 -0.00209
O12 -0.00043 0.00197 0.00320
O13 0.00118 0.00065 0.00494
O14 0.00316 -0.00091 -0.00067
O15 0.00515 -0.00223 0.00070
O16 0.00261 0.00054 -0.01067
O17 0.00056 -0.01458 -0.00079
O18 -0.00320 -0.00494 0.00487
O19 -0.13513 0.22275 0.16858
O20 0.00462 -0.00787 0.00462
O21 -0.00050 -0.00717 0.00129
O22 0.00114 0.01455 -0.00962
O23 0.00177 -0.00056 0.00519
O24 0.02378 -0.04956 -0.03304
O25 -0.00230 0.00201 -0.00558
O26 -0.00250 -0.00134 -0.00594
O27 -0.01270 0.01864 0.00969
O28 0.00249 -0.00528 -0.00584
O29 -0.00808 -0.00870 0.00148
O30 0.00337 -0.00709 -0.00248
O31 0.00159 -0.00127 0.00214
O32 0.02114 0.01017 0.00351
P1 0.00103 -0.00048 -0.00303
P2 -0.00923 -0.00761 -0.00170
P3 -0.00245 0.00122 0.00144
P4 0.00033 -0.00077 -0.00037
P5 0.00182 -0.00203 -0.00620
P6 -0.00086 0.00744 0.00984
P7 0.08824 -0.17581 -0.14968
P8 0.00007 0.01318 -0.00324
Ca1 -0.00146 0.00109 -0.00048
Ca2 0.00454 0.00002 0.00038
Ca3 0.00045 -0.00347 0.00472
Ca4 0.00162 -0.01831 0.02031
Ca5 0.01854 -0.01338 0.00207
Ca6 0.00054 0.00405 0.00629
Sc1 -0.00050 0.00159 0.00351
Sc2 -0.00067 0.00441 0.00082
Sc3 0.00536 0.02755 -0.01210
Sc4 0.00304 -0.00533 -0.00752

O19 moved by 0.00008 0.00110 0.01496
O1 -0.00806 -0.00729 0.01805
O2 -0.00712 0.00652 0.01427
O3 0.00063 -0.00233 0.00175
O4 -0.00223 -0.00379 0.00748
O5 0.00337 -0.01278 0.00249
O6 0.00179 0.00504 0.00090
O7 0.00074 -0.00034 0.00609
O8 -0.00224 0.00310 0.00332
O9 0.00005 -0.00603 0.00226
O10 -0.00472 0.01559 0.00203
O11 -0.00329 -0.00268 0.00417
O12 0.00005 0.00325 0.01339
O13 0.00368 0.00075 0.01124
O14 0.00156 -0.00105 0.00540
O15 0.00297 -0.00642 0.00779
O16 -0.00048 0.01731 0.01416
O17 0.00369 0.01179 -0.00559
O18 0.00417 -0.00827 -0.00965
O19 0.22998 -0.18618 -0.50945
O20 0.00165 -0.00265 0.00145
O21 -0.00076 -0.00959 0.00579
O22 -0.00497 0.02521 0.06018
O23 -0.00017 -0.00393 -0.00546
O24 -0.00835 0.02942 -0.01294
O25 0.00069 -0.00228 0.00174
O26 -0.00223 0.00579 0.00048
O27 -0.03796 -0.00146 0.00647
O28 0.00312 -0.00064 0.00392
O29 -0.00505 -0.00276 -0.00457
O30 0.00504 0.00338 -0.01447
O31 0.00136 -0.00630 -0.00511
O32 0.02151 0.01236 0.00963
P1 0.00355 0.00097 -0.01704
P2 -0.00774 -0.01146 -0.01843
P3 -0.00182 0.00072 -0.01077
P4 0.00023 -0.00219 -0.01383
P5 -0.00195 0.01784 0.00905
P6 -0.00272 -0.01825 0.00323
P7 -0.16405 0.14994 0.36849
P8 -0.00276 0.00591 0.01125
Ca1 -0.00134 0.00160 -0.00477
Ca2 0.00461 -0.00018 -0.00848
Ca3 0.00233 -0.00496 -0.00727
Ca4 0.00135 -0.01240 0.04286
Ca5 -0.00556 -0.00089 0.02743
Ca6 0.00006 -0.01059 -0.00498
Sc1 0.00020 0.00207 -0.01226
Sc2 -0.00290 0.00313 -0.00674
Sc3 -0.01023 -0.01067 0.02394
Sc4 -0.00970 0.01672 -0.01884

O19 moved by -0.00008 -0.00110 -0.01496
O1 -0.00756 -0.00233 0.00153
O2 -0.00036 0.00012 -0.00240
O3 0.00259 -0.00488 -0.01124
O4 -0.00376 -0.00386 -0.00366
O5 -0.00254 0.01125 -0.00226
O6 0.00085 -0.00488 -0.00482
O7 -0.00243 0.00008 -0.00799
O8 -0.00152 0.00531 -0.00590
O9 0.00020 0.00549 -0.00207
O10 -0.00513 0.01228 -0.00626
O11 0.00044 -0.00140 -0.00759
O12 -0.00147 -0.00027 -0.01165
O13 -0.00123 0.00224 -0.00016
O14 0.00518 -0.00248 -0.00532
O15 0.00795 0.00063 -0.00640
O16 0.00367 -0.01398 -0.01521
O17 0.00153 -0.01078 0.00909
O18 -0.00429 0.00728 0.00870
O19 -0.24677 0.20617 0.52890
O20 0.00400 -0.00399 0.00686
O21 -0.00035 -0.00435 -0.00280
O22 0.00602 -0.02448 -0.05750
O23 -0.00315 0.01568 0.00436
O24 0.00735 -0.02877 0.01096
O25 -0.00565 0.00536 -0.01326
O26 -0.00463 -0.00303 -0.00130
O27 0.03644 -0.00292 -0.01071
O28 0.00102 -0.01181 -0.01377
O29 -0.00382 -0.00346 0.00880
O30 -0.00146 0.00024 0.00487
O31 0.00254 0.00593 0.00283
O32 0.02028 0.00841 -0.00045
P1 -0.00082 -0.00182 0.01010
P2 -0.01024 -0.00341 0.01065
P3 -0.00327 0.00015 0.01111
P4 -0.00021 0.00644 0.01276
P5 0.00164 -0.01765 -0.00460
P6 0.00380 0.01817 -0.00125
P7 0.18077 -0.16686 -0.39492
P8 0.00273 -0.00552 -0.01421
Ca1 -0.00146 -0.00105 0.00377
Ca2 0.00444 -0.00035 0.00721
Ca3 -0.00068 -0.00208 0.00878
Ca4 -0.00080 0.01187 -0.04022
Ca5 0.00460 -0.00278 -0.02134
Ca6 -0.00184 0.01249 0.00297
Sc1 -0.00130 0.00250 0.01557
Sc2 0.00129 -0.00302 0.01034
Sc3 0.00753 0.00915 -0.02504
Sc4 0.00990 -0.01499 0.01419

O20 moved by 0.01500 0.00001 -0.00002
O1 -0.00936 -0.00538 0.01076
O2 -0.00389 0.00393 0.00708
O3 0.00135 -0.00297 -0.00373
O4 -0.00296 -0.00406 0.00297
O5 0.00020 -0.00034 0.00056
O6 0.00125 0.00056 -0.00050
O7 -0.00060 -0.00044 0.00047
O8 -0.00194 0.00398 -0.00041
O9 0.00094 -0.00033 0.00171
O10 -0.00005 0.02027 -0.00896
O11 -0.00181 -0.00212 -0.00021
O12 -0.00069 0.00220 0.00220
O13 0.00182 0.00132 0.00688
O14 0.00317 -0.00175 0.00100
O15 0.00700 -0.00272 -0.00145
O16 0.00154 0.00117 0.00033
O17 0.00257 -0.00073 0.00407
O18 -0.00180 0.00089 0.00162
O19 0.00292 -0.00200 -0.00288
O20 -0.29550 0.13800 -0.24621
O21 0.00043 -0.00497 0.00288
O22 0.00068 -0.00436 -0.00203
O23 0.00244 -0.02744 0.01837
O24 0.00090 -0.00014 -0.00567
O25 -0.00334 0.00685 -0.00510
O26 -0.00325 0.00138 0.00059
O27 -0.00306 -0.00408 -0.00338
O28 0.00031 -0.00942 -0.00655
O29 0.05878 0.00578 0.04787
O30 -0.00815 0.00628 -0.02015
O31 0.00258 0.00065 0.00075
O32 0.01803 0.00561 0.01147
P1 -0.00170 -0.00325 -0.00422
P2 0.00000 -0.00551 -0.00457
P3 -0.00251 0.00055 -0.00222
P4 -0.00009 0.00187 -0.00285
P5 0.00009 -0.00088 0.00006
P6 0.00018 0.00068 -0.00203
P7 -0.00007 0.00306 0.00401
P8 0.21562 -0.10410 0.20124
Ca1 0.00706 -0.00586 -0.00819
Ca2 0.00341 -0.00047 -0.00316
Ca3 0.00096 -0.00337 -0.00088
Ca4 0.00007 0.00043 -0.00117
Ca5 0.00083 -0.00102 -0.00045
Ca6 0.01309 -0.01815 0.00782
Sc1 -0.00032 0.00284 -0.00069
Sc2 -0.00126 0.00000 -0.00091
Sc3 -0.01039 -0.00375 -0.00443
Sc4 0.00455 0.01131 0.00834

O20 moved by -0.01500 -0.00001 0.00002
O1 -0.00626 -0.00419 0.00877
O2 -0.00358 0.00270 0.00478
O3 0.00187 -0.00426 -0.00576
O4 -0.00304 -0.00360 0.00083
O5 0.00061 -0.00114 -0.00025
O6 0.00138 -0.00042 -0.00339
O7 -0.00110 0.00018 -0.00242
O8 -0.00182 0.00443 -0.00218
O9 -0.00062 -0.00016 -0.00147
O10 -0.00984 0.00764 0.00457
O11 -0.00105 -0.00196 -0.00322
O12 -0.00074 0.00078 -0.00059
O13 0.00063 0.00168 0.00420
O14 0.00358 -0.00179 -0.00094
O15 0.00394 -0.00307 0.00284
O16 0.00174 0.00189 -0.00170
O17 0.00265 0.00171 -0.00045
O18 0.00160 -0.00190 -0.00241
O19 0.00123 0.00172 -0.00080
O20 0.29693 -0.14030 0.24059
O21 -0.00154 -0.00900 0.00008
O22 0.00031 0.00601 0.00708
O23 -0.00602 0.03877 -0.01931
O24 -0.00190 0.00067 0.00333
O25 -0.00160 -0.00378 -0.00642
O26 -0.00362 0.00137 -0.00135
O27 0.00102 -0.00028 -0.00124
O28 0.00385 -0.00301 -0.00330
O29 -0.06656 -0.01169 -0.04207
O30 0.01172 -0.00255 0.00991
O31 0.00130 -0.00097 -0.00294
O32 0.02382 0.01521 -0.00239
P1 0.00442 0.00246 -0.00272
P2 -0.01801 -0.00940 -0.00325
P3 -0.00258 0.00032 0.00258
P4 0.00010 0.00243 0.00186
P5 -0.00036 0.00101 0.00417
P6 0.00093 -0.00064 0.00385
P7 -0.00329 -0.00209 -0.00490
P8 -0.21086 0.09847 -0.19088
Ca1 -0.01004 0.00648 0.00718
Ca2 0.00564 -0.00006 0.00195
Ca3 0.00069 -0.00366 0.00239
Ca4 0.00028 0.00086 0.00022
Ca5 -0.00178 -0.00285 0.00643
Ca6 -0.01593 0.02142 -0.01000
Sc1 -0.00078 0.00172 0.00405
Sc2 -0.00035 0.00004 0.00451
Sc3 0.00753 0.00241 0.00305
Sc4 -0.00452 -0.00954 -0.01281

O20 moved by 0.00083 0.01498 0.00001
O1 -0.00725 -0.00065 0.00514
O2 -0.00498 0.00570 0.01018
O3 0.00187 -0.00532 -0.00364
O4 -0.00296 -0.00328 0.00121
O5 0.00043 0.00011 0.00003
O6 0.00145 -0.00058 -0.00290
O7 -0.00093 0.00067 -0.00229
O8 -0.00178 0.00427 -0.00124
O9 0.00010 -0.00015 0.00012
O10 -0.00248 0.01365 -0.01338
O11 -0.00167 -0.00246 -0.00229
O12 -0.00074 0.00122 0.00006
O13 0.00110 0.00142 0.00529
O14 0.00331 -0.00143 -0.00062
O15 0.00502 -0.00108 0.00387
O16 0.00162 0.00179 -0.00138
O17 0.00184 -0.00078 0.00092
O18 -0.00057 -0.00077 0.00037
O19 0.00065 0.00440 -0.00155
O20 0.12504 -0.20292 0.14743
O21 -0.00005 -0.01006 0.00357
O22 -0.00119 0.01009 0.00490
O23 -0.03400 0.04650 -0.03253
O24 -0.00268 0.00775 0.00429
O25 0.00156 0.00930 0.00191
O26 -0.00301 0.00132 -0.00158
O27 0.00260 0.00354 -0.00311
O28 0.00475 0.00695 -0.00645
O29 0.01212 -0.02095 0.01866
O30 0.00269 -0.01554 -0.01866
O31 0.00221 -0.00035 -0.00072
O32 0.02127 0.01404 -0.00552
P1 -0.00113 -0.00020 -0.01348
P2 -0.01202 -0.01624 0.00486
P3 -0.00213 0.00068 0.00025
P4 0.00010 0.00166 0.00118
P5 0.00021 -0.00047 0.00163
P6 -0.00006 0.00003 0.00277
P7 -0.00295 -0.01275 -0.00180
P8 -0.07839 0.14827 -0.10914
Ca1 -0.00464 0.01741 0.00867
Ca2 0.00479 0.00289 0.00312
Ca3 0.00080 -0.00374 0.00174
Ca4 0.00029 -0.00024 -0.00027
Ca5 -0.00159 -0.00466 0.00987
Ca6 -0.02126 0.02221 -0.00409
Sc1 0.00098 -0.00133 0.00255
Sc2 -0.00071 0.00072 0.00252
Sc3 -0.00455 0.00583 -0.00800
Sc4 -0.00310 -0.02645 -0.01242

O20 moved by -0.00083 -0.01498 -0.00001
O1 -0.00836 -0.00895 0.01438
O2 -0.00249 0.00093 0.00163
O3 0.00135 -0.00191 -0.00590
O4 -0.00304 -0.00437 0.00258
O5 0.00039 -0.00162 0.00028
O6 0.00118 0.00072 -0.00101
O7 -0.00077 -0.00093 0.00033
O8 -0.00198 0.00414 -0.00137
O9 0.00020 -0.00034 0.00009
O10 -0.00735 0.01412 0.00906
O11 -0.00118 -0.00161 -0.00117
O12 -0.00069 0.00174 0.00153
O13 0.00134 0.00158 0.00576
O14 0.00345 -0.00211 0.00066
O15 0.00593 -0.00470 -0.00250
O16 0.00166 0.00128 0.00000
O17 0.00339 0.00182 0.00266
O18 0.00041 -0.00029 -0.00122
O19 0.00350 -0.00468 -0.00211
O20 -0.12049 0.19412 -0.14083
O21 -0.00106 -0.00386 -0.00059
O22 0.00220 -0.00850 0.00017
O23 0.03172 -0.03569 0.03214
O24 0.00158 -0.00728 -0.00652
O25 -0.00662 -0.00637 -0.01356
O26 -0.00387 0.00143 0.00080
O27 -0.00466 -0.00791 -0.00148
O28 -0.00053 -0.01922 -0.00353
O29 -0.02132 0.01455 -0.01477
O30 0.00083 0.01943 0.00879
O31 0.00166 0.00000 -0.00152
O32 0.02051 0.00677 0.01453
P1 0.00389 -0.00067 0.00662
P2 -0.00601 0.00140 -0.01251
P3 -0.00296 0.00019 0.00016
P4 -0.00009 0.00264 -0.00214
P5 -0.00050 0.00064 0.00265
P6 0.00118 -0.00002 -0.00090
P7 -0.00040 0.01377 0.00085
P8 0.08018 -0.14614 0.10853
Ca1 0.00189 -0.01678 -0.01004
Ca2 0.00427 -0.00342 -0.00433
Ca3 0.00084 -0.00329 -0.00020
Ca4 0.00005 0.00155 -0.00068
Ca5 0.00065 0.00078 -0.00394
Ca6 0.01811 -0.01929 0.00187
Sc1 -0.00209 0.00590 0.00085
Sc2 -0.00090 -0.00069 0.00113
Sc3 0.00188 -0.00709 0.00690
Sc4 0.00313 0.02824 0.00793

O20 moved by 0.00008 0.00110 0.01496
O1 -0.00810 -0.01044 0.01480
O2 -0.00530 0.00615 0.00938
O3 0.00071 -0.00290 0.00665
O4 -0.00275 -0.00468 0.00666
O5 -0.00003 0.00023 0.00237
O6 0.00090 0.00298 0.00479
O7 0.00017 -0.00156 0.00457
O8 -0.00222 0.00433 0.00314
O9 0.00322 -0.00091 0.00663
O10 -0.01333 0.00146 0.00580
O11 -0.00400 -0.00234 0.00557
O12 -0.00066 0.00417 0.00673
O13 0.00414 0.00124 0.01284
O14 0.00240 -0.00163 0.00415
O15 0.00649 0.00204 -0.00487
O16 0.00077 0.00002 0.00377
O17 0.00265 -0.00348 0.01032
O18 -0.00403 0.00442 0.00612
O19 0.00291 -0.00041 -0.00453
O20 -0.24284 0.14778 -0.49726
O21 0.00011 -0.00096 0.00364
O22 -0.00324 0.00033 -0.00752
O23 0.00594 -0.01339 -0.01794
O24 -0.00140 0.01173 -0.00592
O25 -0.00268 0.01226 -0.01002
O26 -0.00351 0.00010 0.00571
O27 0.00004 -0.00209 -0.00926
O28 0.00088 -0.01530 -0.01300
O29 0.03127 -0.00203 0.00944
O30 0.00858 -0.02190 0.05851
O31 0.00212 0.00204 0.00497
O32 0.02119 -0.00304 0.01421
P1 -0.00005 -0.01058 -0.00289
P2 -0.00563 0.01170 -0.00304
P3 -0.00053 -0.00203 -0.01420
P4 -0.00023 0.00106 -0.01030
P5 -0.00020 -0.00356 -0.00836
P6 0.00167 0.00218 -0.01327
P7 0.00059 -0.00712 0.01279
P8 0.19733 -0.11456 0.38297
Ca1 -0.00698 0.00859 0.02525
Ca2 0.00394 0.00052 -0.00951
Ca3 0.00121 -0.00313 -0.00748
Ca4 0.00002 0.00011 -0.00460
Ca5 -0.00256 0.00861 0.00062
Ca6 -0.00209 0.00222 0.02336
Sc1 -0.00022 0.00306 -0.00785
Sc2 -0.00297 -0.00013 -0.01090
Sc3 0.01029 -0.01716 -0.01497
Sc4 0.00602 0.00604 0.02198

O20 moved by -0.00008 -0.00110 -0.01496
O1 -0.00752 0.00083 0.00480
O2 -0.00217 0.00046 0.00249
O3 0.00250 -0.00429 -0.01625
O4 -0.00325 -0.00298 -0.00285
O5 0.00083 -0.00171 -0.00208
O6 0.00173 -0.00283 -0.00867
O7 -0.00187 0.00130 -0.00650
O8 -0.00155 0.00405 -0.00574
O9 -0.00292 0.00043 -0.00642
O10 0.00369 0.02661 -0.01006
O11 0.00117 -0.00173 -0.00902
O12 -0.00077 -0.00119 -0.00513
O13 -0.00170 0.00175 -0.00180
O14 0.00435 -0.00191 -0.00409
O15 0.00446 -0.00793 0.00633
O16 0.00251 0.00302 -0.00514
O17 0.00257 0.00449 -0.00671
O18 0.00386 -0.00542 -0.00697
O19 0.00127 0.00009 0.00076
O20 0.22686 -0.13904 0.48495
O21 -0.00122 -0.01305 -0.00066
O22 0.00424 0.00122 0.01251
O23 -0.00940 0.02546 0.01633
O24 0.00036 -0.01121 0.00347
O25 -0.00227 -0.00928 -0.00138
O26 -0.00338 0.00262 -0.00645
O27 -0.00209 -0.00229 0.00460
O28 0.00327 0.00284 0.00326
O29 -0.03964 -0.00420 -0.00557
O30 -0.00492 0.02469 -0.06576
O31 0.00175 -0.00235 -0.00720
O32 0.02053 0.02408 -0.00521
P1 0.00276 0.00990 -0.00416
P2 -0.01236 -0.02667 -0.00493
P3 -0.00459 0.00294 0.01465
P4 0.00024 0.00325 0.00931
P5 -0.00008 0.00366 0.01264
P6 -0.00052 -0.00212 0.01507
P7 -0.00392 0.00817 -0.01355
P8 -0.17733 0.10142 -0.36374
Ca1 0.00499 -0.00944 -0.02910
Ca2 0.00511 -0.00111 0.00826
Ca3 0.00043 -0.00389 0.00898
Ca4 0.00032 0.00119 0.00369
Ca5 0.00154 -0.01231 0.00545
Ca6 0.00046 -0.00052 -0.02540
Sc1 -0.00089 0.00155 0.01117
Sc2 0.00136 0.00014 0.01454
Sc3 -0.01276 0.01556 0.01394
Sc4 -0.00605 -0.00422 -0.02664

O21 moved by 0.01500 0.00001 -0.00002
O1 -0.00631 -0.00563 0.01165
O2 -0.01250 -0.02115 -0.00044
O3 0.01624 -0.00103 -0.01094
O4 -0.00298 -0.00382 0.00152
O5 0.00042 -0.00076 0.00011
O6 0.00130 0.00010 -0.00195
O7 -0.00137 -0.00156 -0.00145
O8 0.00004 0.00488 0.00002
O9 0.00014 -0.00029 0.00009
O10 0.00035 0.00386 -0.00449
O11 0.00017 -0.00276 -0.00162
O12 -0.00075 0.00119 0.00042
O13 0.00138 0.00118 0.00561
O14 0.00359 -0.00182 -0.00030
O15 0.02693 0.05039 -0.03271
O16 0.00163 0.00157 -0.00076
O17 0.00261 0.00054 0.00176
O18 -0.00005 -0.00052 -0.00047
O19 0.00217 -0.00022 -0.00207
O20 0.00380 -0.00286 0.00482
O21 -0.11381 0.01717 -0.00511
O22 0.00009 0.00026 0.00199
O23 -0.00092 0.00531 -0.00137
O24 -0.00057 0.00034 -0.00131
O25 0.00868 -0.03381 0.02873
O26 -0.00343 0.00138 -0.00041
O27 -0.00009 -0.00230 -0.00285
O28 0.00501 -0.00693 -0.00562
O29 -0.00420 -0.00310 0.00199
O30 0.00198 0.00167 -0.00476
O31 0.00194 -0.00018 -0.00115
O32 0.02370 0.01371 0.00525
P1 0.09324 -0.01905 0.00403
P2 -0.01531 -0.00596 -0.00665
P3 -0.00606 0.00379 -0.00002
P4 0.00016 0.00231 0.00020
P5 -0.00017 0.00010 0.00223
P6 0.00057 -0.00005 0.00099
P7 -0.00138 0.00081 -0.00067
P8 -0.00133 0.00080 -0.00176
Ca1 -0.01211 -0.00044 0.00479
Ca2 0.00907 0.00076 -0.00135
Ca3 0.00074 -0.00377 0.00071
Ca4 0.00018 0.00065 -0.00030
Ca5 -0.00054 -0.00188 0.00306
Ca6 0.00030 0.00025 -0.00067
Sc1 -0.00617 0.00405 0.00498
Sc2 -0.00057 0.00022 0.00163
Sc3 -0.00128 -0.00083 -0.00049
Sc4 -0.01453 0.00344 0.00515

O21 moved by -0.01500 -0.00001 0.00002
O1 -0.00933 -0.00387 0.00785
O2 0.00460 0.02811 0.01234
O3 -0.01294 -0.00605 0.00109
O4 -0.00302 -0.00383 0.00232
O5 0.00039 -0.00072 0.00021
O6 0.00133 0.00004 -0.00192
O7 -0.00031 0.00134 -0.00046
O8 -0.00382 0.00343 -0.00262
O9 0.00017 -0.00019 0.00015
O10 -0.01015 0.02423 0.00027
O11 -0.00298 -0.00134 -0.00183
O12 -0.00068 0.00182 0.00121
O13 0.00107 0.00179 0.00543
O14 0.00315 -0.00171 0.00039
O15 -0.01597 -0.05690 0.03442
O16 0.00165 0.00148 -0.00060
O17 0.00262 0.00046 0.00188
O18 -0.00014 -0.00048 -0.00033
O19 0.00199 -0.00009 -0.00166
O20 0.00183 -0.00375 0.00356
O21 0.11320 -0.03414 0.00780
O22 0.00089 0.00133 0.00299
O23 -0.00242 0.00640 0.00017
O24 -0.00048 0.00020 -0.00107
O25 -0.01403 0.03668 -0.03998
O26 -0.00345 0.00135 -0.00032
O27 -0.00196 -0.00208 -0.00181
O28 -0.00085 -0.00545 -0.00424
O29 -0.00466 -0.00311 0.00224
O30 0.00160 0.00195 -0.00482
O31 0.00193 -0.00014 -0.00105
O32 0.01809 0.00718 0.00391
P1 -0.09098 0.02135 -0.01185
P2 -0.00266 -0.00914 -0.00108
P3 0.00090 -0.00278 0.00054
P4 -0.00016 0.00196 -0.00124
P5 -0.00011 0.00002 0.00200
P6 0.00056 0.00010 0.00079
P7 -0.00195 0.00017 -0.00012
P8 0.00125 -0.00040 -0.00124
Ca1 0.00981 0.00122 -0.00511
Ca2 -0.00001 -0.00145 0.00020
Ca3 0.00091 -0.00324 0.00076
Ca4 0.00016 0.00064 -0.00065
Ca5 -0.00043 -0.00189 0.00290
Ca6 -0.00204 0.00151 -0.00127
Sc1 0.00522 0.00045 -0.00182
Sc2 -0.00104 -0.00021 0.00197
Sc3 -0.00138 -0.00064 -0.00075
Sc4 0.01460 -0.00158 -0.00949

O21 moved by 0.00083 0.01498 0.00001
O1 -0.00979 0.00984 0.00457
O2 -0.03239 0.06374 0.02939
O3 0.00780 -0.00771 -0.01810
O4 -0.00221 -0.00166 0.00320
O5 0.00028 0.00021 -0.00085
O6 0.00122 -0.00176 -0.00381
O7 0.00355 0.01061 -0.00325
O8 -0.00285 -0.00634 0.00150
O9 -0.00091 0.00072 -0.00191
O10 -0.01915 0.04184 0.00605
O11 -0.00106 -0.00495 -0.01057
O12 -0.00096 0.00382 0.00073
O13 0.00031 -0.00132 0.00174
O14 0.00090 0.00008 0.00161
O15 0.03948 0.03884 -0.03350
O16 0.00156 0.00096 -0.00142
O17 0.00243 0.00029 0.00065
O18 0.00031 -0.00043 -0.00149
O19 0.00292 -0.00001 -0.00451
O20 0.00489 -0.00651 0.01040
O21 0.01799 -0.63380 0.18442
O22 -0.00249 0.00568 -0.00125
O23 -0.00131 -0.00167 -0.00424
O24 -0.00049 0.00409 -0.00233
O25 -0.02654 0.01964 -0.03604
O26 -0.00319 0.00084 -0.00126
O27 0.00148 -0.00006 -0.00765
O28 0.00282 0.01129 0.00326
O29 -0.00430 -0.00471 0.00409
O30 0.00246 -0.00008 -0.00429
O31 0.00220 0.00027 -0.00250
O32 0.02962 0.02728 0.00900
P1 -0.01004 0.43626 -0.12376
P2 -0.01054 -0.03592 -0.00524
P3 -0.00260 0.01955 0.01260
P4 0.00159 -0.00285 0.00089
P5 0.00015 -0.00118 0.00473
P6 0.00038 0.00155 0.00335
P7 -0.00294 -0.00408 0.00532
P8 -0.00280 0.01035 -0.00533
Ca1 0.00043 0.02926 -0.01043
Ca2 0.00105 0.01592 -0.00993
Ca3 0.00091 -0.00183 0.00080
Ca4 0.00015 -0.00012 0.00114
Ca5 -0.00041 -0.00073 0.00557
Ca6 -0.00169 -0.00745 -0.01016
Sc1 0.01378 -0.01229 -0.01920
Sc2 -0.00095 -0.00163 0.00848
Sc3 -0.00212 -0.00149 0.00012
Sc4 0.00107 -0.01229 0.01948

O21 moved by -0.00083 -0.01498 -0.00001
O1 -0.00581 -0.01948 0.01505
O2 0.02567 -0.05894 -0.01807
O3 -0.00458 0.00035 0.00871
O4 -0.00379 -0.00597 0.00056
O5 0.00054 -0.00170 0.00116
O6 0.00140 0.00192 -0.00007
O7 -0.00521 -0.01082 0.00123
O8 -0.00087 0.01485 -0.00405
O9 0.00122 -0.00122 0.00214
O10 0.00904 -0.01369 -0.01004
O11 -0.00182 0.00082 0.00719
O12 -0.00047 -0.00087 0.00084
O13 0.00215 0.00432 0.00937
O14 0.00588 -0.00362 -0.00159
O15 -0.02949 -0.04545 0.03578
O16 0.00172 0.00210 0.00005
O17 0.00280 0.00071 0.00297
O18 -0.00049 -0.00058 0.00067
O19 0.00124 -0.00030 0.00078
O20 0.00073 -0.00014 -0.00223
O21 -0.02248 0.66660 -0.19799
O22 0.00349 -0.00411 0.00625
O23 -0.00203 0.01348 0.00304
O24 -0.00056 -0.00359 -0.00004
O25 0.02171 -0.01640 0.02491
O26 -0.00369 0.00191 0.00051
O27 -0.00354 -0.00432 0.00303
O28 0.00134 -0.02366 -0.01305
O29 -0.00458 -0.00152 0.00010
O30 0.00112 0.00372 -0.00535
O31 0.00167 -0.00060 0.00028
O32 0.01229 -0.00636 0.00025
P1 0.01662 -0.48433 0.13384
P2 -0.00752 0.02115 -0.00266
P3 -0.00247 -0.01871 -0.01245
P4 -0.00157 0.00715 -0.00177
P5 -0.00043 0.00131 -0.00048
P6 0.00074 -0.00152 -0.00154
P7 -0.00038 0.00510 -0.00614
P8 0.00281 -0.01005 0.00251
Ca1 -0.00333 -0.02857 0.00955
Ca2 0.00785 -0.01406 0.00705
Ca3 0.00072 -0.00523 0.00070
Ca4 0.00020 0.00142 -0.00207
Ca5 -0.00056 -0.00306 0.00041
Ca6 -0.00006 0.00931 0.00819
Sc1 -0.01504 0.01684 0.02271
Sc2 -0.00067 0.00170 -0.00490
Sc3 -0.00054 0.00004 -0.00131
Sc4 -0.00099 0.01410 -0.02398

O21 moved by 0.00008 0.00110 0.01496
O1 -0.00818 -0.00194 0.00120
O2 -0.01350 0.03713 -0.00693
O3 -0.00519 -0.00810 -0.00047
O4 -0.00296 -0.00362 0.00347
O5 0.00044 -0.00150 0.00242
O6 0.00113 0.00239 0.00228
O7 -0.00154 -0.00203 0.00075
O8 0.00005 0.00786 0.00090
O9 0.00235 -0.00150 0.00464
O10 -0.00835 0.02127 -0.00906
O11 -0.00168 -0.00383 0.00712
O12 -0.00069 0.00171 0.00350
O13 0.00323 0.00146 0.00997
O14 0.00314 -0.00127 0.00092
O15 -0.00639 -0.02940 -0.01013
O16 0.00140 0.00186 0.00217
O17 0.00297 -0.00070 0.00612
O18 -0.00190 0.00060 0.00330
O19 0.00113 0.00011 0.00222
O20 0.00437 -0.00155 0.00659
O21 -0.00634 0.13647 -0.15596
O22 0.00283 -0.00193 0.00605
O23 -0.00185 0.00829 0.00345
O24 -0.00067 -0.00165 0.00151
O25 0.02914 -0.04779 0.01760
O26 -0.00347 0.00170 0.00270
O27 -0.00244 -0.00352 0.00183
O28 0.00150 -0.01228 -0.01018
O29 -0.00285 -0.00155 0.00535
O30 0.00011 0.00270 -0.00105
O31 0.00170 -0.00025 0.00246
O32 0.01936 0.01093 -0.00233
P1 0.00598 -0.09018 0.12478
P2 -0.00820 -0.00693 0.01039
P3 -0.00560 -0.00279 -0.01105
P4 -0.00060 0.00181 -0.00377
P5 -0.00027 0.00059 -0.00468
P6 0.00062 -0.00076 -0.00653
P7 -0.00058 0.00256 -0.00755
P8 0.00031 -0.00353 -0.00859
Ca1 -0.00019 -0.00571 0.02401
Ca2 0.00611 -0.00595 0.01656
Ca3 0.00104 -0.00456 -0.00397
Ca4 0.00016 0.00109 -0.00474
Ca5 -0.00055 -0.00212 -0.00227
Ca6 -0.00098 -0.00178 -0.00011
Sc1 0.00387 -0.00345 0.00347
Sc2 -0.00144 0.00166 -0.00814
Sc3 0.00000 -0.00113 -0.00772
Sc4 -0.00652 0.01113 -0.01243

O21 moved by -0.00008 -0.00110 -0.01496
O1 -0.00746 -0.00761 0.01835
O2 0.00597 -0.03038 0.01904
O3 0.00850 0.00096 -0.00905
O4 -0.00303 -0.00404 0.00037
O5 0.00037 0.00002 -0.00212
O6 0.00150 -0.00226 -0.00617
O7 -0.00013 0.00182 -0.00266
O8 -0.00387 0.00045 -0.00348
O9 -0.00204 0.00102 -0.00442
O10 -0.00154 0.00667 0.00482
O11 -0.00122 -0.00022 -0.01068
O12 -0.00074 0.00130 -0.00187
O13 -0.00078 0.00153 0.00109
O14 0.00360 -0.00227 -0.00083
O15 0.01731 0.02358 0.01106
O16 0.00188 0.00119 -0.00354
O17 0.00226 0.00170 -0.00250
O18 0.00172 -0.00161 -0.00411
O19 0.00303 -0.00042 -0.00595
O20 0.00127 -0.00508 0.00167
O21 0.00454 -0.15035 0.16080
O22 -0.00185 0.00351 -0.00109
O23 -0.00150 0.00344 -0.00467
O24 -0.00037 0.00218 -0.00389
O25 -0.03340 0.04989 -0.02874
O26 -0.00341 0.00103 -0.00345
O27 0.00040 -0.00085 -0.00650
O28 0.00268 -0.00012 0.00032
O29 -0.00602 -0.00466 -0.00113
O30 0.00348 0.00093 -0.00857
O31 0.00217 -0.00007 -0.00468
O32 0.02244 0.00988 0.01151
P1 -0.00334 0.08943 -0.13354
P2 -0.00978 -0.00805 -0.01817
P3 0.00057 0.00374 0.01146
P4 0.00061 0.00246 0.00274
P5 0.00000 -0.00048 0.00894
P6 0.00051 0.00082 0.00834
P7 -0.00275 -0.00157 0.00677
P8 -0.00032 0.00390 0.00566
Ca1 -0.00253 0.00642 -0.02502
Ca2 0.00288 0.00586 -0.01788
Ca3 0.00060 -0.00245 0.00547
Ca4 0.00018 0.00020 0.00380
Ca5 -0.00042 -0.00165 0.00825
Ca6 -0.00077 0.00354 -0.00181
Sc1 -0.00484 0.00797 -0.00033
Sc2 -0.00019 -0.00165 0.01180
Sc3 -0.00266 -0.00034 0.00651
Sc4 0.00649 -0.00927 0.00812

O22 moved by 0.01500 0.00001 -0.00002
O1 -0.00819 -0.00453 0.01214
O2 -0.00563 0.00475 0.00980
O3 0.00120 -0.00331 -0.00245
O4 -0.00282 -0.00396 0.00390
O5 0.00060 -0.00114 0.00213
O6 0.00114 0.00092 0.00001
O7 -0.00034 -0.00017 0.00120
O8 -0.00201 0.00335 0.00064
O9 0.00159 -0.00089 0.00271
O10 -0.00634 0.01509 -0.00237
O11 -0.00224 -0.00239 0.00080
O12 -0.00074 0.00275 0.00347
O13 0.00235 0.00103 0.00801
O14 0.00279 -0.00156 0.00187
O15 0.00395 -0.00712 0.00693
O16 0.00166 0.00182 0.00111
O17 0.00261 -0.00090 0.00371
O18 -0.00081 -0.00066 0.00128
O19 -0.00724 -0.00043 -0.00770
O20 0.00298 -0.00498 0.00053
O21 -0.00095 -0.00989 0.00401
O22 -0.31078 0.05856 -0.27019
O23 0.00012 -0.00414 -0.00885
O24 0.00143 -0.03179 0.03486
O25 0.01099 -0.00158 0.00104
O26 -0.00359 0.00168 0.00126
O27 0.07538 0.02136 0.02740
O28 0.02175 0.00342 0.00678
O29 -0.00766 -0.00543 -0.00204
O30 0.00475 -0.00050 -0.00905
O31 0.00192 -0.00085 0.00184
O32 0.02260 0.01315 0.00580
P1 0.00534 0.00036 -0.01041
P2 -0.00648 -0.01431 -0.01125
P3 -0.00236 0.00115 -0.00421
P4 0.00002 0.00115 -0.00464
P5 -0.00155 0.00077 -0.00261
P6 0.00044 -0.00046 -0.00250
P7 0.17132 -0.01998 0.17182
P8 -0.00175 0.00729 0.00654
Ca1 -0.00157 0.00281 -0.00034
Ca2 0.00450 0.00000 -0.00294
Ca3 0.00104 -0.00339 -0.00231
Ca4 0.00043 0.00005 -0.00395
Ca5 -0.00277 -0.00588 0.00153
Ca6 0.00584 -0.00199 0.00733
Sc1 -0.00002 0.00182 -0.00369
Sc2 -0.00153 0.00035 -0.00304
Sc3 0.00388 0.01044 -0.00252
Sc4 0.02473 -0.02179 0.02666

O22 moved by -0.01500 -0.00001 0.00002
O1 -0.00743 -0.00509 0.00736
O2 -0.00180 0.00183 0.00193
O3 0.00203 -0.00391 -0.00710
O4 -0.00318 -0.00370 -0.00013
O5 0.00019 -0.00033 -0.00185
O6 0.00149 -0.00079 -0.00392
O7 -0.00137 -0.00010 -0.00318
O8 -0.00175 0.00507 -0.00327
O9 -0.00130 0.00043 -0.00252
O10 -0.00346 0.01276 -0.00185
O11 -0.00059 -0.00168 -0.00428
O12 -0.00069 0.00020 -0.00192
O13 0.00008 0.00197 0.00301
O14 0.00398 -0.00199 -0.00185
O15 0.00712 0.00139 -0.00571
O16 0.00163 0.00119 -0.00253
O17 0.00262 0.00189 -0.00009
O18 0.00063 -0.00032 -0.00211
O19 0.01117 -0.00006 0.00328
O20 0.00261 -0.00158 0.00776
O21 -0.00016 -0.00396 -0.00111
O22 0.31091 -0.05945 0.26425
O23 -0.00340 0.01613 0.00781
O24 -0.00296 0.03218 -0.03702
O25 -0.01632 0.00483 -0.01285
O26 -0.00331 0.00105 -0.00203
O27 -0.07633 -0.02505 -0.03053
O28 -0.01789 -0.01628 -0.01712
O29 -0.00115 -0.00070 0.00629
O30 -0.00121 0.00420 -0.00050
O31 0.00196 0.00055 -0.00408
O32 0.01912 0.00757 0.00336
P1 -0.00264 -0.00118 0.00368
P2 -0.01153 -0.00039 0.00364
P3 -0.00273 -0.00029 0.00467
P4 -0.00002 0.00318 0.00372
P5 0.00128 -0.00069 0.00693
P6 0.00071 0.00056 0.00434
P7 -0.17006 0.02057 -0.16028
P8 0.00175 -0.00717 -0.00957
Ca1 -0.00124 -0.00235 -0.00061
Ca2 0.00455 -0.00056 0.00173
Ca3 0.00060 -0.00363 0.00387
Ca4 -0.00008 0.00121 0.00314
Ca5 0.00173 0.00216 0.00435
Ca6 -0.00762 0.00377 -0.00941
Sc1 -0.00110 0.00279 0.00716
Sc2 -0.00007 -0.00034 0.00673
Sc3 -0.00658 -0.01207 0.00132
Sc4 -0.02819 0.02620 -0.03288

O22 moved by 0.00083 0.01498 0.00001
O1 -0.00828 -0.00752 0.01270
O2 -0.00201 0.00083 0.00125
O3 0.00165 -0.00279 -0.00499
O4 -0.00307 -0.00413 0.00173
O5 0.00047 -0.00398 0.00021
O6 0.00128 0.00084 -0.00207
O7 -0.00096 -0.00069 -0.00083
O8 -0.00192 0.00485 -0.00206
O9 -0.00053 -0.00087 -0.00142
O10 -0.00224 0.01535 0.00182
O11 -0.00110 -0.00158 -0.00224
O12 -0.00065 0.00090 0.00078
O13 0.00087 0.00191 0.00493
O14 0.00361 -0.00209 -0.00012
O15 0.00593 -0.00007 -0.00762
O16 0.00186 0.00262 -0.00017
O17 0.00357 0.00451 0.00003
O18 0.00118 -0.00179 -0.00385
O19 0.00493 -0.01406 0.02361
O20 -0.00233 0.00615 0.00283
O21 -0.00112 -0.00221 -0.00146
O22 0.04314 -0.15490 0.01960
O23 -0.00741 0.02841 0.00459
O24 -0.02979 0.02805 -0.05483
O25 -0.00638 0.00877 -0.01805
O26 -0.00403 0.00218 0.00003
O27 0.01977 -0.01585 0.01413
O28 0.00460 -0.01454 0.00010
O29 0.00086 0.00580 0.00156
O30 -0.00084 0.00889 -0.00274
O31 0.00159 -0.00067 -0.00448
O32 0.01911 0.01093 0.00855
P1 0.00179 -0.00195 0.00963
P2 -0.00749 -0.00496 -0.00877
P3 -0.00252 -0.00076 0.00119
P4 -0.00002 0.00281 -0.00033
P5 0.00024 0.00437 0.00719
P6 0.00116 -0.00240 0.00194
P7 -0.00271 0.09886 -0.00338
P8 -0.00014 -0.02241 -0.00415
Ca1 -0.00175 -0.00653 -0.00021
Ca2 0.00438 -0.00216 -0.00209
Ca3 0.00083 -0.00372 0.00092
Ca4 -0.00035 0.00412 -0.00145
Ca5 0.00055 -0.00641 -0.00308
Ca6 -0.00400 0.02315 -0.00140
Sc1 -0.00201 0.00512 0.00310
Sc2 -0.00077 -0.00047 0.00360
Sc3 -0.00660 -0.01673 0.00811
Sc4 -0.02238 0.02681 -0.00231

O22 moved by -0.00083 -0.01498 -0.00001
O1 -0.00734 -0.00205 0.00683
O2 -0.00544 0.00577 0.01056
O3 0.00158 -0.00444 -0.00457
O4 -0.00293 -0.00353 0.00205
O5 0.00033 0.00255 0.00006
O6 0.00135 -0.00071 -0.00184
O7 -0.00075 0.00042 -0.00114
O8 -0.00184 0.00356 -0.00056
O9 0.00083 0.00041 0.00163
O10 -0.00766 0.01255 -0.00611
O11 -0.00174 -0.00249 -0.00123
O12 -0.00078 0.00207 0.00078
O13 0.00156 0.00109 0.00610
O14 0.00316 -0.00145 0.00015
O15 0.00500 -0.00573 0.00894
O16 0.00142 0.00039 -0.00124
O17 0.00165 -0.00356 0.00362
O18 -0.00137 0.00082 0.00305
O19 -0.00092 0.01356 -0.02759
O20 0.00802 -0.01282 0.00549
O21 0.00001 -0.01173 0.00441
O22 -0.04043 0.15950 -0.01046
O23 0.00392 -0.01640 -0.00565
O24 0.02935 -0.02782 0.05335
O25 0.00141 -0.00564 0.00643
O26 -0.00285 0.00053 -0.00080
O27 -0.02196 0.01113 -0.01880
O28 -0.00047 0.00218 -0.00991
O29 -0.00973 -0.01203 0.00276
O30 0.00436 -0.00525 -0.00676
O31 0.00229 0.00037 0.00228
O32 0.02272 0.00988 0.00056
P1 0.00095 0.00116 -0.01649
P2 -0.01051 -0.01006 0.00099
P3 -0.00258 0.00164 -0.00075
P4 0.00003 0.00151 -0.00061
P5 -0.00052 -0.00433 -0.00293
P6 -0.00003 0.00252 -0.00012
P7 -0.00226 -0.09783 -0.00048
P8 0.00014 0.02274 0.00106
Ca1 -0.00106 0.00710 -0.00072
Ca2 0.00467 0.00162 0.00091
Ca3 0.00081 -0.00331 0.00063
Ca4 0.00070 -0.00289 0.00063
Ca5 -0.00154 0.00279 0.00906
Ca6 0.00279 -0.02398 -0.00161
Sc1 0.00090 -0.00054 0.00032
Sc2 -0.00083 0.00049 0.00006
Sc3 0.00393 0.01518 -0.00943
Sc4 0.02166 -0.02493 -0.00287

O22 moved by 0.00008 0.00110 0.01496
O1 -0.00800 -0.00650 0.01742
O2 -0.00693 0.00542 0.01317
O3 0.00062 -0.00231 0.00123
O4 -0.00253 -0.00429 0.00704
O5 0.00147 -0.00413 0.00425
O6 0.00107 0.00297 0.00276
O7 0.00047 -0.00053 0.00493
O8 -0.00227 0.00245 0.00328
O9 0.00288 -0.00267 0.00594
O10 -0.00521 0.01771 0.00054
O11 -0.00335 -0.00269 0.00443
O12 -0.00061 0.00429 0.00832
O13 0.00390 0.00056 0.01156
O14 0.00197 -0.00136 0.00480
O15 0.00722 -0.01201 0.00912
O16 0.00105 0.00504 0.00533
O17 0.00292 0.00147 0.00383
O18 -0.00032 -0.00295 0.00166
O19 0.01733 0.01048 0.05913
O20 -0.00211 -0.00001 -0.00616
O21 -0.00108 -0.01035 0.00514
O22 -0.27581 0.02059 -0.51308
O23 -0.00248 0.00240 -0.01278
O24 0.02263 -0.03993 0.01943
O25 -0.00126 -0.00633 0.00170
O26 -0.00326 0.00310 0.00332
O27 0.03077 0.00628 -0.01527
O28 0.01178 0.00279 0.00790
O29 -0.00740 -0.00418 -0.00809
O30 0.00621 -0.00017 -0.01322
O31 0.00130 -0.00247 0.00281
O32 0.02172 0.01475 0.00930
P1 0.00629 0.00462 -0.01619
P2 -0.00680 -0.01711 -0.02071
P3 -0.00196 0.00148 -0.01067
P4 0.00001 -0.00030 -0.01151
P5 -0.00152 0.00528 -0.00632
P6 -0.00008 -0.00542 -0.00634
P7 0.17886 -0.00532 0.39666
P8 0.00004 0.00251 0.01607
Ca1 -0.00162 0.00234 -0.00008
Ca2 0.00444 -0.00093 -0.00784
Ca3 0.00156 -0.00353 -0.00705
Ca4 0.00017 0.00487 -0.01419
Ca5 0.00308 -0.01280 0.00215
Ca6 0.00055 0.00363 0.02039
Sc1 0.00016 0.00267 -0.01152
Sc2 -0.00287 0.00098 -0.00931
Sc3 0.00397 0.01430 0.00151
Sc4 0.00300 0.00536 0.03527

O22 moved by -0.00008 -0.00110 -0.01496
O1 -0.00763 -0.00311 0.00217
O2 -0.00056 0.00123 -0.00128
O3 0.00260 -0.00490 -0.01071
O4 -0.00347 -0.00337 -0.00320
O5 -0.00065 0.00261 -0.00394
O6 0.00155 -0.00280 -0.00662
O7 -0.00217 0.00026 -0.00684
O8 -0.00149 0.00595 -0.00585
O9 -0.00257 0.00217 -0.00569
O10 -0.00464 0.01016 -0.00476
O11 0.00050 -0.00139 -0.00784
O12 -0.00082 -0.00130 -0.00667
O13 -0.00144 0.00244 -0.00047
O14 0.00478 -0.00217 -0.00472
O15 0.00367 0.00634 -0.00785
O16 0.00222 -0.00194 -0.00664
O17 0.00230 -0.00043 -0.00022
O18 0.00014 0.00192 -0.00250
O19 -0.01278 -0.01019 -0.06047
O20 0.00776 -0.00664 0.01441
O21 -0.00002 -0.00360 -0.00213
O22 0.25332 -0.01659 0.48543
O23 -0.00081 0.00923 0.01154
O24 -0.02312 0.03974 -0.02174
O25 -0.00363 0.00936 -0.01315
O26 -0.00362 -0.00035 -0.00406
O27 -0.03243 -0.01068 0.01018
O28 -0.00783 -0.01531 -0.01778
O29 -0.00148 -0.00202 0.01225
O30 -0.00259 0.00378 0.00355
O31 0.00257 0.00213 -0.00503
O32 0.02007 0.00602 -0.00011
P1 -0.00362 -0.00548 0.00914
P2 -0.01119 0.00222 0.01291
P3 -0.00313 -0.00060 0.01099
P4 0.00000 0.00459 0.01046
P5 0.00124 -0.00511 0.01057
P6 0.00120 0.00539 0.00812
P7 -0.15972 0.00434 -0.36678
P8 -0.00010 -0.00209 -0.01891
Ca1 -0.00117 -0.00178 -0.00091
Ca2 0.00461 0.00039 0.00657
Ca3 0.00008 -0.00350 0.00852
Ca4 0.00016 -0.00350 0.01314
Ca5 -0.00398 0.00898 0.00392
Ca6 -0.00217 -0.00237 -0.02238
Sc1 -0.00126 0.00191 0.01482
Sc2 0.00125 -0.00094 0.01288
Sc3 -0.00663 -0.01575 -0.00265
Sc4 -0.00333 -0.00320 -0.03963

O23 moved by 0.01500 0.00001 -0.00002
O1 -0.00803 -0.00528 0.01028
O2 -0.00318 0.00330 0.00640
O3 0.00159 -0.00347 -0.00442
O4 -0.00299 -0.00389 0.00204
O5 0.00046 -0.00103 0.00022
O6 0.00140 0.00028 -0.00121
O7 -0.00082 -0.00023 -0.00075
O8 -0.00192 0.00429 -0.00129
O9 0.00011 -0.00032 0.00028
O10 -0.00574 0.01395 -0.00160
O11 -0.00146 -0.00197 -0.00155
O12 -0.00069 0.00151 0.00101
O13 0.00127 0.00155 0.00567
O14 0.00337 -0.00180 0.00015
O15 0.00612 -0.00453 -0.00311
O16 0.00154 0.00145 -0.00033
O17 0.00372 0.00143 0.00411
O18 -0.00044 -0.00109 -0.00009
O19 0.00425 -0.00376 -0.00010
O20 0.00708 -0.03612 0.01408
O21 0.00019 -0.00664 0.00127
O22 0.00226 -0.00500 0.00208
O23 -0.15807 0.12604 0.01620
O24 0.00264 0.00061 -0.00108
O25 0.00447 0.00176 -0.00164
O26 -0.00287 0.00153 -0.00046
O27 0.00853 0.00992 -0.00662
O28 0.00245 -0.00588 -0.00406
O29 -0.00198 0.03881 0.01249
O30 0.01417 -0.03100 -0.03238
O31 0.00208 -0.00065 -0.00142
O32 0.02109 0.00987 0.00572
P1 -0.00350 0.00023 -0.00187
P2 -0.00757 -0.00643 -0.00564
P3 -0.00245 0.00019 -0.00013
P4 -0.00003 0.00216 -0.00082
P5 0.00051 0.00082 0.00236
P6 -0.00050 0.00057 -0.00039
P7 -0.01193 0.00369 -0.00088
P8 0.11743 -0.12615 -0.02028
Ca1 0.00136 -0.00144 -0.00244
Ca2 0.00439 -0.00057 -0.00105
Ca3 0.00093 -0.00352 0.00061
Ca4 0.00007 0.00111 -0.00124
Ca5 0.00712 -0.00341 0.00133
Ca6 -0.00580 0.00206 0.00177
Sc1 -0.00047 0.00262 0.00154
Sc2 -0.00098 -0.00016 0.00170
Sc3 -0.01433 0.00140 -0.00552
Sc4 0.01518 0.02320 0.01108

O23 moved by -0.01500 -0.00001 0.00002
O1 -0.00760 -0.00434 0.00929
O2 -0.00430 0.00331 0.00541
O3 0.00163 -0.00375 -0.00509
O4 -0.00300 -0.00378 0.00178
O5 0.00036 -0.00047 0.00009
O6 0.00123 -0.00012 -0.00266
O7 -0.00088 -0.00004 -0.00118
O8 -0.00184 0.00412 -0.00130
O9 0.00020 -0.00017 -0.00005
O10 -0.00411 0.01392 -0.00263
O11 -0.00139 -0.00210 -0.00189
O12 -0.00075 0.00147 0.00060
O13 0.00118 0.00145 0.00540
O14 0.00338 -0.00174 -0.00009
O15 0.00480 -0.00127 0.00451
O16 0.00174 0.00161 -0.00103
O17 0.00151 -0.00041 -0.00047
O18 0.00027 0.00007 -0.00074
O19 -0.00009 0.00342 -0.00359
O20 -0.00138 0.03003 -0.00613
O21 -0.00131 -0.00728 0.00169
O22 -0.00127 0.00651 0.00290
O23 0.15269 -0.11666 -0.01796
O24 -0.00370 -0.00018 -0.00130
O25 -0.00951 0.00126 -0.01006
O26 -0.00401 0.00121 -0.00029
O27 -0.01066 -0.01456 0.00207
O28 0.00173 -0.00658 -0.00580
O29 -0.00704 -0.04497 -0.00829
O30 -0.01053 0.03516 0.02338
O31 0.00179 0.00032 -0.00080
O32 0.02070 0.01092 0.00346
P1 0.00631 -0.00104 -0.00497
P2 -0.01041 -0.00845 -0.00215
P3 -0.00264 0.00069 0.00049
P4 0.00004 0.00214 -0.00018
P5 -0.00080 -0.00069 0.00189
P6 0.00162 -0.00053 0.00218
P7 0.00864 -0.00257 0.00004
P8 -0.11571 0.12818 0.01763
Ca1 -0.00417 0.00197 0.00145
Ca2 0.00466 0.00002 -0.00020
Ca3 0.00071 -0.00351 0.00089
Ca4 0.00027 0.00019 0.00028
Ca5 -0.00808 -0.00043 0.00468
Ca6 0.00407 -0.00022 -0.00374
Sc1 -0.00064 0.00197 0.00180
Sc2 -0.00063 0.00018 0.00190
Sc3 0.01173 -0.00287 0.00440
Sc4 -0.01484 -0.02138 -0.01558

O23 moved by 0.00083 0.01498 0.00001
O1 -0.00785 -0.00168 0.01136
O2 -0.00682 0.00536 0.01269
O3 0.00128 -0.00377 -0.00388
O4 -0.00283 -0.00384 0.00365
O5 -0.00052 0.00413 -0.00061
O6 0.00145 -0.00001 0.00075
O7 -0.00033 0.00038 0.00062
O8 -0.00203 0.00255 0.00075
O9 0.00141 0.00072 0.00361
O10 -0.00715 0.01968 -0.00550
O11 -0.00215 -0.00259 0.00039
O12 -0.00073 0.00317 0.00264
O13 0.00231 0.00079 0.00768
O14 0.00272 -0.00146 0.00166
O15 -0.00114 -0.00686 0.01551
O16 0.00061 -0.00105 0.00004
O17 0.00148 -0.00643 0.00883
O18 -0.00555 0.00641 0.00726
O19 0.00226 0.00610 -0.01199
O20 -0.03042 0.03799 -0.01793
O21 -0.00105 -0.01449 0.00446
O22 -0.00944 0.02328 -0.00255
O23 0.12077 -0.66454 -0.12901
O24 0.00337 0.02748 -0.00731
O25 0.00572 -0.00694 0.00540
O26 -0.00161 -0.00122 0.00085
O27 0.02414 0.02141 -0.01959
O28 0.00650 0.02275 0.00885
O29 0.02287 0.07057 0.02449
O30 -0.02911 0.02051 0.02596
O31 0.00276 0.00324 0.00341
O32 0.02385 0.01612 0.00338
P1 0.00647 0.00711 -0.01795
P2 -0.00824 -0.02393 -0.01302
P3 -0.00268 0.00256 -0.00323
P4 0.00013 0.00099 -0.00380
P5 0.00170 -0.00817 -0.00466
P6 -0.00043 0.00558 -0.00697
P7 -0.00693 -0.02927 0.01819
P8 -0.11201 0.44774 0.06085
Ca1 -0.00213 0.01125 0.00962
Ca2 0.00461 0.00029 -0.00098
Ca3 0.00096 -0.00277 -0.00180
Ca4 0.00003 -0.00267 0.00163
Ca5 -0.00203 0.01567 0.01519
Ca6 -0.00006 -0.02045 0.01033
Sc1 0.00069 0.00052 -0.00432
Sc2 -0.00156 -0.00013 -0.00319
Sc3 -0.00347 -0.01652 -0.02553
Sc4 0.01017 0.03446 0.01378

O23 moved by -0.00083 -0.01498 -0.00001
O1 -0.00777 -0.00791 0.00813
O2 -0.00066 0.00128 -0.00083
O3 0.00194 -0.00346 -0.00564
O4 -0.00317 -0.00381 0.00014
O5 0.00134 -0.00560 0.00092
O6 0.00118 0.00013 -0.00467
O7 -0.00137 -0.00064 -0.00258
O8 -0.00173 0.00586 -0.00335
O9 -0.00110 -0.00121 -0.00337
O10 -0.00269 0.00812 0.00122
O11 -0.00070 -0.00149 -0.00384
O12 -0.00070 -0.00019 -0.00104
O13 0.00013 0.00221 0.00338
O14 0.00404 -0.00207 -0.00161
O15 0.01216 0.00123 -0.01418
O16 0.00267 0.00412 -0.00142
O17 0.00370 0.00737 -0.00528
O18 0.00535 -0.00743 -0.00805
O19 0.00184 -0.00632 0.00840
O20 0.03533 -0.04418 0.02586
O21 -0.00006 0.00058 -0.00149
O22 0.01066 -0.02202 0.00763
O23 -0.10591 0.63519 0.12206
O24 -0.00439 -0.02706 0.00504
O25 -0.01075 0.01019 -0.01690
O26 -0.00526 0.00396 -0.00164
O27 -0.02664 -0.02602 0.01532
O28 -0.00241 -0.03562 -0.01890
O29 -0.03086 -0.07460 -0.01960
O30 0.03252 -0.01727 -0.03545
O31 0.00112 -0.00357 -0.00561
O32 0.01792 0.00461 0.00572
P1 -0.00375 -0.00795 0.01099
P2 -0.00977 0.00913 0.00545
P3 -0.00241 -0.00168 0.00362
P4 -0.00012 0.00331 0.00283
P5 -0.00197 0.00829 0.00889
P6 0.00155 -0.00556 0.00885
P7 0.00358 0.03018 -0.01930
P8 0.09601 -0.40347 -0.05546
Ca1 -0.00072 -0.01059 -0.01076
Ca2 0.00445 -0.00081 -0.00024
Ca3 0.00068 -0.00426 0.00333
Ca4 0.00031 0.00395 -0.00259
Ca5 0.00099 -0.01971 -0.00886
Ca6 -0.00173 0.02235 -0.01223
Sc1 -0.00178 0.00403 0.00771
Sc2 -0.00006 0.00018 0.00681
Sc3 0.00064 0.01529 0.02415
Sc4 -0.01161 -0.03705 -0.02151

O23 moved by 0.00008 0.00110 0.01496
O1 -0.00772 -0.00481 0.01338
O2 -0.00840 0.00692 0.01491
O3 0.00077 -0.00309 0.00069
O4 -0.00273 -0.00440 0.00617
O5 0.00000 -0.00126 0.00170
O6 0.00076 0.00300 0.00437
O7 0.00017 -0.00034 0.00329
O8 -0.00217 0.00267 0.00288
O9 0.00229 -0.00075 0.00452
O10 -0.00619 0.01393 -0.00191
O11 -0.00312 -0.00260 0.00346
O12 -0.00071 0.00381 0.00551
O13 0.00350 0.00089 0.01077
O14 0.00227 -0.00154 0.00373
O15 -0.00091 0.00182 0.01531
O16 0.00137 0.00000 0.00360
O17 0.00462 0.00005 0.01040
O18 -0.00309 0.00317 0.00358
O19 0.00648 -0.00581 -0.00710
O20 0.01925 -0.03380 -0.01211
O21 -0.00135 -0.01107 0.00602
O22 -0.00851 0.00796 -0.01037
O23 0.02417 -0.16655 -0.14889
O24 -0.00004 0.00794 -0.00873
O25 0.00492 0.00160 0.00253
O26 -0.00412 0.00135 0.00538
O27 -0.00115 -0.00671 -0.01661
O28 0.00413 0.00642 0.00110
O29 0.00096 0.02220 -0.01719
O30 -0.04139 0.05448 0.01746
O31 0.00185 0.00114 0.00250
O32 0.02240 0.01128 0.00607
P1 0.00947 0.00241 -0.01867
P2 -0.00804 -0.01052 -0.01050
P3 -0.00200 0.00146 -0.00935
P4 0.00000 0.00088 -0.00850
P5 -0.00047 -0.00157 -0.00448
P6 0.00141 0.00195 -0.01161
P7 -0.00058 -0.00308 0.02089
P8 -0.01989 0.07932 0.11555
Ca1 -0.00395 0.00900 -0.01131
Ca2 0.00455 0.00078 -0.00545
Ca3 0.00120 -0.00301 -0.00658
Ca4 -0.00009 0.00125 -0.00322
Ca5 0.00035 0.00991 -0.00107
Ca6 -0.00355 -0.00077 0.00921
Sc1 0.00089 0.00068 -0.00920
Sc2 -0.00254 -0.00105 -0.00751
Sc3 0.00585 -0.01585 -0.00374
Sc4 0.00908 0.02035 0.03914

O23 moved by -0.00008 -0.00110 -0.01496
O1 -0.00790 -0.00485 0.00621
O2 0.00098 -0.00032 -0.00314
O3 0.00245 -0.00412 -0.01020
O4 -0.00327 -0.00327 -0.00237
O5 0.00081 -0.00027 -0.00140
O6 0.00186 -0.00284 -0.00824
O7 -0.00187 0.00006 -0.00522
O8 -0.00159 0.00575 -0.00548
O9 -0.00199 0.00025 -0.00432
O10 -0.00365 0.01392 -0.00227
O11 0.00027 -0.00147 -0.00690
O12 -0.00072 -0.00084 -0.00391
O13 -0.00105 0.00211 0.00029
O14 0.00450 -0.00201 -0.00368
O15 0.01200 -0.00775 -0.01429
O16 0.00192 0.00306 -0.00496
O17 0.00065 0.00103 -0.00676
O18 0.00293 -0.00421 -0.00446
O19 -0.00228 0.00546 0.00337
O20 -0.01353 0.02686 0.02065
O21 0.00025 -0.00278 -0.00307
O22 0.00960 -0.00652 0.01544
O23 -0.02609 0.18068 0.14889
O24 -0.00100 -0.00753 0.00635
O25 -0.01010 0.00148 -0.01422
O26 -0.00278 0.00141 -0.00611
O27 -0.00083 0.00242 0.01195
O28 0.00000 -0.01906 -0.01104
O29 -0.00995 -0.02873 0.02093
O30 0.04406 -0.04995 -0.02675
O31 0.00201 -0.00148 -0.00474
O32 0.01937 0.00946 0.00315
P1 -0.00687 -0.00335 0.01189
P2 -0.00992 -0.00424 0.00270
P3 -0.00310 -0.00060 0.00973
P4 0.00001 0.00344 0.00751
P5 0.00017 0.00174 0.00878
P6 -0.00026 -0.00193 0.01343
P7 -0.00283 0.00421 -0.02179
P8 0.02007 -0.07908 -0.11969
Ca1 0.00120 -0.00864 0.01032
Ca2 0.00450 -0.00134 0.00418
Ca3 0.00044 -0.00402 0.00808
Ca4 0.00043 0.00008 0.00229
Ca5 -0.00154 -0.01394 0.00787
Ca6 0.00176 0.00277 -0.01124
Sc1 -0.00201 0.00394 0.01258
Sc2 0.00092 0.00106 0.01114
Sc3 -0.00844 0.01441 0.00279
Sc4 -0.00961 -0.02044 -0.04423

O24 moved by 0.01500 0.00001 -0.00002
O1 -0.00774 -0.00478 0.00891
O2 -0.00369 0.00317 0.00560
O3 0.00165 -0.00367 -0.00507
O4 -0.00302 -0.00372 0.00164
O5 0.00226 -0.00121 0.00287
O6 0.00113 -0.00041 -0.00277
O7 -0.00090 -0.00008 -0.00122
O8 -0.00185 0.00424 -0.00151
O9 0.00034 -0.00105 -0.00035
O10 -0.00462 0.01365 -0.00235
O11 -0.00137 -0.00207 -0.00197
O12 -0.00085 0.00142 0.00056
O13 0.00113 0.00145 0.00529
O14 0.00343 -0.00171 -0.00020
O15 0.00627 -0.00316 0.00056
O16 0.00203 0.00198 -0.00192
O17 0.00445 0.00330 -0.00115
O18 0.01546 -0.00238 -0.00589
O19 -0.00289 -0.02364 -0.00787
O20 0.00421 -0.00554 0.00339
O21 -0.00060 -0.00693 0.00133
O22 0.00281 -0.02875 0.02736
O23 0.00149 0.00957 -0.00039
O24 -0.13225 0.04271 -0.00873
O25 -0.00319 0.00124 -0.00627
O26 -0.00417 0.00160 -0.00067
O27 0.00719 0.04500 -0.01474
O28 0.00315 -0.00621 -0.00727
O29 0.00712 0.00666 0.00718
O30 0.00147 -0.00082 -0.00350
O31 0.00220 -0.00141 0.00000
O32 0.02027 0.01016 0.00455
P1 0.00185 0.00001 -0.00343
P2 -0.00895 -0.00616 -0.00200
P3 -0.00259 0.00049 0.00070
P4 0.00000 0.00209 -0.00005
P5 -0.00491 0.00543 0.00042
P6 0.00215 -0.00024 0.00408
P7 0.08847 -0.07423 0.01079
P8 -0.00811 0.00011 -0.00276
Ca1 -0.00154 0.00037 0.00005
Ca2 0.00449 -0.00025 -0.00033
Ca3 0.00065 -0.00362 0.00128
Ca4 0.00146 -0.00006 0.00162
Ca5 -0.00451 -0.00356 -0.00080
Ca6 0.00745 0.00065 0.00139
Sc1 -0.00052 0.00212 0.00228
Sc2 -0.00041 0.00037 0.00210
Sc3 0.01568 0.02668 -0.01563
Sc4 -0.01160 0.00122 0.00494

O24 moved by -0.01500 -0.00001 0.00002
O1 -0.00788 -0.00482 0.01065
O2 -0.00379 0.00346 0.00626
O3 0.00157 -0.00354 -0.00443
O4 -0.00298 -0.00394 0.00218
O5 -0.00146 -0.00022 -0.00253
O6 0.00149 0.00055 -0.00110
O7 -0.00080 -0.00018 -0.00070
O8 -0.00191 0.00416 -0.00107
O9 -0.00001 0.00058 0.00063
O10 -0.00523 0.01424 -0.00188
O11 -0.00149 -0.00201 -0.00145
O12 -0.00058 0.00157 0.00107
O13 0.00132 0.00154 0.00579
O14 0.00332 -0.00183 0.00027
O15 0.00467 -0.00266 0.00083
O16 0.00124 0.00105 0.00054
O17 0.00077 -0.00237 0.00481
O18 -0.01576 0.00129 0.00539
O19 0.00725 0.02351 0.00428
O20 0.00140 -0.00112 0.00481
O21 -0.00051 -0.00701 0.00165
O22 -0.00156 0.03058 -0.02274
O23 -0.00485 0.00208 -0.00081
O24 0.12920 -0.04005 0.00592
O25 -0.00178 0.00180 -0.00525
O26 -0.00270 0.00113 -0.00008
O27 -0.00925 -0.04898 0.01002
O28 0.00103 -0.00620 -0.00260
O29 -0.01614 -0.01314 -0.00308
O30 0.00213 0.00442 -0.00612
O31 0.00163 0.00110 -0.00220
O32 0.02153 0.01063 0.00461
P1 0.00090 -0.00082 -0.00351
P2 -0.00903 -0.00875 -0.00579
P3 -0.00250 0.00039 -0.00036
P4 0.00001 0.00220 -0.00097
P5 0.00471 -0.00540 0.00368
P6 -0.00103 0.00032 -0.00230
P7 -0.09033 0.07318 -0.01122
P8 0.00815 0.00037 -0.00011
Ca1 -0.00127 0.00019 -0.00100
Ca2 0.00456 -0.00030 -0.00093
Ca3 0.00099 -0.00341 0.00021
Ca4 -0.00112 0.00132 -0.00251
Ca5 0.00353 -0.00015 0.00682
Ca6 -0.00918 0.00105 -0.00337
Sc1 -0.00058 0.00245 0.00104
Sc2 -0.00122 -0.00033 0.00147
Sc3 -0.01807 -0.02863 0.01468
Sc4 0.01160 0.00071 -0.00950

O24 moved by 0.00083 0.01498 0.00001
O1 -0.00775 -0.00608 0.00773
O2 -0.00207 0.00194 0.00169
O3 0.00199 -0.00372 -0.00650
O4 -0.00313 -0.00372 0.00054
O5 0.00327 -0.01186 0.00452
O6 0.00108 0.00144 -0.00508
O7 -0.00123 -0.00034 -0.00241
O8 -0.00173 0.00561 -0.00304
O9 -0.00158 -0.00355 -0.00426
O10 -0.00289 0.01142 -0.00036
O11 -0.00051 -0.00156 -0.00429
O12 -0.00073 -0.00075 -0.00018
O13 -0.00001 0.00224 0.00304
O14 0.00389 -0.00200 -0.00129
O15 0.00773 0.00126 -0.00580
O16 0.00299 0.00896 -0.00089
O17 0.00972 0.02886 -0.01522
O18 0.01152 -0.01276 -0.01393
O19 -0.02553 0.04961 0.02359
O20 0.00246 0.00414 0.01494
O21 -0.00049 -0.00312 -0.00072
O22 -0.03157 0.02878 -0.03825
O23 -0.00110 0.03330 0.00510
O24 0.04021 -0.67284 0.13204
O25 -0.00567 0.00686 -0.01266
O26 -0.00653 0.00550 -0.00079
O27 0.02861 0.06037 -0.02246
O28 0.00073 -0.01493 -0.01184
O29 0.01817 0.01488 0.01907
O30 -0.00936 0.02643 0.00101
O31 -0.00070 -0.00561 -0.01267
O32 0.01920 0.00761 0.00485
P1 0.00004 -0.00398 0.00550
P2 -0.00934 0.00206 0.00223
P3 -0.00267 -0.00103 0.00418
P4 -0.00002 0.00301 0.00227
P5 -0.00135 0.02142 0.01430
P6 0.00524 -0.01234 0.01448
P7 -0.05451 0.43772 -0.06521
P8 -0.00009 -0.03260 -0.02082
Ca1 -0.00127 -0.00417 -0.00276
Ca2 0.00454 -0.00040 0.00076
Ca3 0.00066 -0.00482 0.00249
Ca4 0.00056 0.01044 -0.01245
Ca5 0.00112 -0.02362 -0.01019
Ca6 -0.00114 0.02189 -0.01040
Sc1 -0.00134 0.00286 0.00628
Sc2 -0.00057 0.00027 0.00866
Sc3 0.00939 0.04226 -0.01823
Sc4 0.00174 -0.01531 0.02348

O24 moved by -0.00083 -0.01498 -0.00001
O1 -0.00788 -0.00355 0.01188
O2 -0.00541 0.00468 0.01015
O3 0.00123 -0.00349 -0.00299
O4 -0.00287 -0.00395 0.00329
O5 -0.00251 0.01033 -0.00427
O6 0.00154 -0.00123 0.00128
O7 -0.00047 0.00006 0.00049
O8 -0.00204 0.00280 0.00047
O9 0.00188 0.00307 0.00446
O10 -0.00692 0.01648 -0.00383
O11 -0.00234 -0.00251 0.00087
O12 -0.00070 0.00373 0.00180
O13 0.00246 0.00077 0.00805
O14 0.00287 -0.00155 0.00137
O15 0.00324 -0.00707 0.00715
O16 0.00027 -0.00599 -0.00038
O17 -0.00463 -0.02827 0.01910
O18 -0.01181 0.01204 0.01302
O19 0.02897 -0.04899 -0.02682
O20 0.00310 -0.01068 -0.00684
O21 -0.00062 -0.01080 0.00369
O22 0.03216 -0.02733 0.04276
O23 -0.00220 -0.02159 -0.00640
O24 -0.02976 0.62933 -0.12774
O25 0.00067 -0.00381 0.00111
O26 -0.00033 -0.00278 0.00012
O27 -0.02973 -0.06310 0.01720
O28 0.00340 0.00242 0.00202
O29 -0.02736 -0.02113 -0.01519
O30 0.01317 -0.02314 -0.01071
O31 0.00461 0.00542 0.01038
O32 0.02258 0.01318 0.00436
P1 0.00269 0.00316 -0.01240
P2 -0.00864 -0.01696 -0.01007
P3 -0.00242 0.00190 -0.00385
P4 0.00003 0.00131 -0.00330
P5 0.00112 -0.02131 -0.00987
P6 -0.00415 0.01243 -0.01296
P7 0.04269 -0.38960 0.05531
P8 0.00004 0.03284 0.01820
Ca1 -0.00154 0.00468 0.00182
Ca2 0.00451 -0.00015 -0.00204
Ca3 0.00099 -0.00220 -0.00105
Ca4 -0.00027 -0.00898 0.01161
Ca5 -0.00210 0.01994 0.01611
Ca6 -0.00071 -0.02029 0.00813
Sc1 0.00023 0.00174 -0.00298
Sc2 -0.00106 -0.00029 -0.00506
Sc3 -0.01419 -0.04887 0.02035
Sc4 -0.00183 0.01735 -0.02777

O24 moved by 0.00008 0.00110 0.01496
O1 -0.00814 -0.00754 0.01649
O2 -0.00567 0.00499 0.01077
O3 0.00077 -0.00233 0.00056
O4 -0.00260 -0.00402 0.00557
O5 0.00289 0.00289 0.00408
O6 0.00120 0.00019 0.00084
O7 0.00012 -0.00053 0.00361
O8 -0.00219 0.00276 0.00209
O9 0.00367 -0.00103 0.00588
O10 -0.00217 0.01557 0.00324
O11 -0.00320 -0.00267 0.00370
O12 -0.00075 0.00450 0.00640
O13 0.00361 0.00043 0.01076
O14 0.00229 -0.00130 0.00360
O15 0.00457 -0.00477 0.00392
O16 0.00116 0.00220 0.00159
O17 0.00075 -0.00591 0.00627
O18 -0.00604 -0.00253 0.00582
O19 -0.01195 0.03550 -0.01436
O20 -0.00168 0.00283 -0.00015
O21 -0.00067 -0.00784 0.00412
O22 0.03377 -0.05278 0.02397
O23 -0.00152 0.00168 -0.00725
O24 -0.00522 0.08421 -0.14487
O25 -0.00059 -0.00066 -0.00198
O26 -0.00246 0.00122 0.00065
O27 -0.00374 -0.01663 -0.02351
O28 0.00108 -0.00587 0.00114
O29 -0.00300 0.00265 -0.01016
O30 0.00926 -0.00240 -0.01640
O31 0.00345 -0.00377 0.01189
O32 0.02038 0.01146 0.00970
P1 0.00259 -0.00001 -0.01084
P2 -0.00797 -0.00765 -0.01461
P3 -0.00193 0.00112 -0.00893
P4 -0.00001 -0.00019 -0.00904
P5 -0.00577 -0.00300 -0.00952
P6 -0.00131 0.00075 -0.00397
P7 0.00099 -0.01948 0.10951
P8 -0.00066 -0.00005 0.01698
Ca1 -0.00142 -0.00056 -0.00315
Ca2 0.00451 -0.00108 -0.00718
Ca3 0.00128 -0.00310 -0.00414
Ca4 0.00246 -0.00567 -0.01035
Ca5 0.00237 -0.00284 0.01121
Ca6 -0.00086 -0.00860 0.00066
Sc1 -0.00028 0.00326 -0.00783
Sc2 -0.00162 0.00183 -0.00953
Sc3 -0.01172 -0.01805 0.03661
Sc4 -0.00802 0.01280 -0.00382

O24 moved by -0.00008 -0.00110 -0.01496
O1 -0.00748 -0.00204 0.00305
O2 -0.00181 0.00165 0.00110
O3 0.00244 -0.00489 -0.01006
O4 -0.00340 -0.00364 -0.00176
O5 -0.00202 -0.00427 -0.00373
O6 0.00143 -0.00007 -0.00473
O7 -0.00182 0.00027 -0.00555
O8 -0.00157 0.00564 -0.00468
O9 -0.00334 0.00056 -0.00564
O10 -0.00776 0.01230 -0.00755
O11 0.00035 -0.00141 -0.00712
O12 -0.00068 -0.00150 -0.00479
O13 -0.00115 0.00256 0.00032
O14 0.00446 -0.00224 -0.00353
O15 0.00637 -0.00107 -0.00249
O16 0.00211 0.00083 -0.00300
O17 0.00447 0.00683 -0.00264
O18 0.00571 0.00152 -0.00656
O19 0.01597 -0.03570 0.01043
O20 0.00736 -0.00955 0.00842
O21 -0.00045 -0.00613 -0.00113
O22 -0.03339 0.05520 -0.01917
O23 -0.00182 0.00998 0.00608
O24 0.00514 -0.08033 0.14300
O25 -0.00437 0.00370 -0.00950
O26 -0.00441 0.00149 -0.00142
O27 0.00155 0.01185 0.01917
O28 0.00312 -0.00649 -0.01100
O29 -0.00583 -0.00885 0.01442
O30 -0.00564 0.00596 0.00677
O31 0.00048 0.00336 -0.01381
O32 0.02144 0.00934 -0.00058
P1 0.00015 -0.00079 0.00386
P2 -0.01002 -0.00734 0.00683
P3 -0.00317 -0.00023 0.00929
P4 0.00002 0.00448 0.00804
P5 0.00542 0.00300 0.01374
P6 0.00244 -0.00064 0.00581
P7 -0.00376 0.01794 -0.10941
P8 0.00056 0.00050 -0.01990
Ca1 -0.00138 0.00116 0.00218
Ca2 0.00454 0.00055 0.00595
Ca3 0.00036 -0.00392 0.00565
Ca4 -0.00207 0.00682 0.00943
Ca5 -0.00335 -0.00082 -0.00514
Ca6 -0.00130 0.01002 -0.00405
Sc1 -0.00081 0.00130 0.01117
Sc2 0.00002 -0.00178 0.01309
Sc3 0.00882 0.01582 -0.03789
Sc4 0.00807 -0.01091 -0.00091

O25 moved by 0.01500 0.00001 -0.00002
O1 -0.00746 -0.00137 0.00485
O2 -0.01215 0.00883 0.02082
O3 0.00106 -0.00459 -0.00479
O4 -0.00278 -0.00355 0.00418
O5 0.00043 -0.00138 0.00187
O6 0.00112 0.00126 0.00069
O7 -0.00042 0.00036 0.00080
O8 -0.00184 0.00282 0.00133
O9 0.00152 -0.00092 0.00293
O10 -0.00284 0.01292 -0.00600
O11 -0.00198 -0.00294 0.00125
O12 -0.00073 0.00279 0.00348
O13 0.00248 0.00073 0.00795
O14 0.00257 -0.00118 0.00184
O15 0.11631 0.00588 0.00617
O16 0.00146 0.00169 0.00148
O17 0.00294 -0.00016 0.00460
O18 -0.00112 -0.00003 0.00180
O19 0.00079 -0.00026 0.00136
O20 0.00189 0.00083 0.00358
O21 0.01103 -0.03164 0.03441
O22 0.01430 -0.00394 0.00398
O23 0.00537 0.01386 0.00644
O24 -0.00122 -0.00291 0.00096
O25 -0.36808 0.04726 -0.28099
O26 -0.00346 0.00157 0.00183
O27 -0.00430 -0.00458 0.00389
O28 0.00245 -0.01770 -0.01405
O29 -0.00338 -0.00139 0.00228
O30 0.00063 0.00292 -0.00323
O31 0.00177 -0.00028 0.00107
O32 0.01926 0.00864 0.00031
P1 0.19785 -0.01320 0.16754
P2 -0.01019 -0.00508 0.01038
P3 -0.00359 0.00296 -0.00423
P4 -0.00012 0.00052 -0.00434
P5 -0.00028 0.00063 -0.00226
P6 0.00059 -0.00025 -0.00398
P7 0.00262 0.00370 -0.00642
P8 0.00065 -0.00788 -0.00372
Ca1 0.00293 0.00712 0.00475
Ca2 0.00492 0.00537 -0.00105
Ca3 0.00108 -0.00344 -0.00295
Ca4 0.00015 0.00096 -0.00382
Ca5 -0.00057 -0.00281 -0.00145
Ca6 -0.00033 0.00273 0.00343
Sc1 0.00376 -0.00360 -0.00448
Sc2 -0.00163 0.00026 -0.00338
Sc3 -0.00015 -0.00023 -0.00423
Sc4 0.02672 -0.02125 0.04317

O25 moved by -0.01500 -0.00001 0.00002
O1 -0.00817 -0.00819 0.01462
O2 0.00501 -0.00188 -0.00825
O3 0.00215 -0.00264 -0.00472
O4 -0.00322 -0.00410 -0.00031
O5 0.00039 -0.00012 -0.00152
O6 0.00150 -0.00109 -0.00452
O7 -0.00127 -0.00059 -0.00270
O8 -0.00193 0.00555 -0.00388
O9 -0.00118 0.00042 -0.00264
O10 -0.00700 0.01492 0.00171
O11 -0.00088 -0.00115 -0.00464
O12 -0.00070 0.00023 -0.00180
O13 -0.00001 0.00225 0.00316
O14 0.00417 -0.00234 -0.00173
O15 -0.10661 -0.01221 -0.00603
O16 0.00181 0.00137 -0.00280
O17 0.00230 0.00114 -0.00092
O18 0.00092 -0.00097 -0.00257
O19 0.00334 -0.00005 -0.00500
O20 0.00363 -0.00746 0.00456
O21 -0.01164 0.01788 -0.03168
O22 -0.01300 0.00533 0.00109
O23 -0.00861 -0.00182 -0.00738
O24 0.00018 0.00334 -0.00329
O25 0.37043 -0.04291 0.28547
O26 -0.00343 0.00117 -0.00253
O27 0.00211 0.00017 -0.00839
O28 0.00160 0.00510 0.00401
O29 -0.00549 -0.00478 0.00191
O30 0.00292 0.00076 -0.00637
O31 0.00209 -0.00004 -0.00324
O32 0.02251 0.01212 0.00880
P1 -0.20563 0.01280 -0.19199
P2 -0.00780 -0.00978 -0.01797
P3 -0.00151 -0.00203 0.00453
P4 0.00012 0.00373 0.00325
P5 0.00000 -0.00050 0.00642
P6 0.00054 0.00029 0.00569
P7 -0.00591 -0.00262 0.00549
P8 -0.00053 0.00794 0.00087
Ca1 -0.00527 -0.00598 -0.00592
Ca2 0.00414 -0.00587 -0.00020
Ca3 0.00057 -0.00358 0.00438
Ca4 0.00019 0.00035 0.00281
Ca5 -0.00040 -0.00099 0.00732
Ca6 -0.00142 -0.00085 -0.00528
Sc1 -0.00467 0.00804 0.00768
Sc2 -0.00001 -0.00023 0.00689
Sc3 -0.00248 -0.00121 0.00295
Sc4 -0.02389 0.02110 -0.04527

O25 moved by 0.00083 0.01498 0.00001
O1 -0.00873 -0.00094 0.01072
O2 0.00021 -0.00431 0.03943
O3 0.00187 -0.00347 -0.01077
O4 -0.00286 -0.00341 0.00257
O5 0.00026 0.00005 -0.00068
O6 0.00131 -0.00074 -0.00280
O7 -0.00017 0.00213 -0.00133
O8 -0.00269 0.00033 -0.00163
O9 -0.00042 0.00039 -0.00098
O10 -0.00587 0.02581 0.00121
O11 -0.00077 -0.00213 -0.00500
O12 -0.00075 0.00236 0.00059
O13 0.00060 0.00076 0.00335
O14 0.00288 -0.00156 0.00056
O15 0.01515 -0.02625 0.01288
O16 0.00160 0.00093 -0.00124
O17 0.00252 0.00020 0.00163
O18 -0.00012 0.00009 -0.00077
O19 0.00294 -0.00070 -0.00545
O20 0.00813 0.00453 0.01436
O21 -0.03541 0.01173 -0.04727
O22 -0.00197 0.00787 -0.00576
O23 -0.00103 -0.00226 0.00047
O24 -0.00084 0.00542 -0.00363
O25 0.02038 -0.13312 0.01911
O26 -0.00332 0.00093 -0.00083
O27 -0.00019 -0.00157 -0.00862
O28 -0.00379 0.01370 0.00171
O29 -0.00218 -0.00252 0.00470
O30 0.00159 0.00096 -0.00213
O31 0.00216 0.00038 -0.00176
O32 0.02310 0.01762 0.00690
P1 0.01795 0.09343 0.00043
P2 -0.00717 -0.02590 -0.01502
P3 -0.00307 0.00569 0.00690
P4 0.00022 0.00075 -0.00045
P5 0.00010 -0.00121 0.00359
P6 0.00052 0.00120 0.00184
P7 -0.00086 -0.00353 0.01061
P8 -0.00612 0.00556 -0.01166
Ca1 -0.00068 0.00817 -0.00655
Ca2 0.00382 -0.00964 0.00282
Ca3 0.00086 -0.00260 0.00136
Ca4 0.00013 0.00014 0.00104
Ca5 -0.00035 0.00065 0.00429
Ca6 -0.00020 -0.00880 -0.00289
Sc1 0.00366 -0.00002 -0.00433
Sc2 -0.00061 -0.00105 0.00482
Sc3 -0.00170 -0.00377 -0.00148
Sc4 -0.02010 0.02774 -0.01484

O25 moved by -0.00083 -0.01498 -0.00001
O1 -0.00689 -0.00857 0.00874
O2 -0.00763 0.01121 -0.02756
O3 0.00134 -0.00376 0.00121
O4 -0.00313 -0.00425 0.00128
O5 0.00055 -0.00154 0.00101
O6 0.00132 0.00090 -0.00105
O7 -0.00151 -0.00236 -0.00057
O8 -0.00108 0.00801 -0.00092
O9 0.00075 -0.00088 0.00124
O10 -0.00395 0.00208 -0.00551
O11 -0.00209 -0.00196 0.00158
O12 -0.00068 0.00065 0.00106
O13 0.00187 0.00222 0.00774
O14 0.00386 -0.00197 -0.00047
O15 -0.00406 0.02067 -0.01140
O16 0.00167 0.00212 -0.00010
O17 0.00271 0.00078 0.00203
O18 -0.00008 -0.00109 -0.00001
O19 0.00121 0.00040 0.00177
O20 -0.00240 -0.01100 -0.00598
O21 0.03382 -0.02550 0.04943
O22 0.00295 -0.00637 0.01084
O23 -0.00231 0.01402 -0.00169
O24 -0.00020 -0.00492 0.00128
O25 -0.02891 0.13457 -0.03284
O26 -0.00356 0.00181 0.00011
O27 -0.00187 -0.00282 0.00403
O28 0.00813 -0.02649 -0.01166
O29 -0.00667 -0.00371 -0.00046
O30 0.00199 0.00267 -0.00746
O31 0.00171 -0.00071 -0.00042
O32 0.01867 0.00317 0.00221
P1 -0.01312 -0.09414 -0.00474
P2 -0.01082 0.01098 0.00751
P3 -0.00204 -0.00472 -0.00654
P4 -0.00021 0.00352 -0.00061
P5 -0.00038 0.00134 0.00059
P6 0.00060 -0.00116 -0.00010
P7 -0.00246 0.00455 -0.01148
P8 0.00606 -0.00514 0.00868
Ca1 -0.00140 -0.00657 0.00503
Ca2 0.00523 0.00911 -0.00404
Ca3 0.00078 -0.00442 0.00009
Ca4 0.00021 0.00116 -0.00203
Ca5 -0.00062 -0.00444 0.00164
Ca6 -0.00154 0.01061 0.00098
Sc1 -0.00464 0.00447 0.00751
Sc2 -0.00102 0.00107 -0.00127
Sc3 -0.00095 0.00232 0.00021
Sc4 0.02079 -0.02590 0.01114

O25 moved by 0.00008 0.00110 0.01496
O1 -0.00809 0.00132 0.00031
O2 0.01026 0.03029 0.07139
O3 0.00114 -0.00523 -0.00256
O4 -0.00252 -0.00315 0.00772
O5 0.00043 -0.00201 0.00394
O6 0.00089 0.00251 0.00379
O7 0.00065 0.00274 0.00356
O8 -0.00238 0.00029 0.00365
O9 0.00311 -0.00161 0.00626
O10 -0.00449 0.00892 -0.01043
O11 -0.00312 -0.00377 0.00352
O12 -0.00069 0.00496 0.00722
O13 0.00378 -0.00007 0.01084
O14 0.00147 -0.00039 0.00450
O15 0.02579 0.00270 -0.02340
O16 0.00121 0.00175 0.00418
O17 0.00327 -0.00104 0.00807
O18 -0.00241 0.00066 0.00454
O19 0.00003 -0.00025 0.00539
O20 0.00383 0.00497 -0.00008
O21 0.03089 -0.03760 0.02325
O22 0.00732 -0.01135 0.01021
O23 0.00264 0.01625 0.00709
O24 -0.00105 -0.00624 0.00289
O25 -0.27308 0.03332 -0.43620
O26 -0.00341 0.00172 0.00454
O27 -0.00268 -0.00891 0.00922
O28 0.00223 -0.01882 -0.02188
O29 -0.00281 0.00037 0.00307
O30 -0.00034 0.00474 -0.00143
O31 0.00161 -0.00033 0.00367
O32 0.01945 0.00783 -0.00311
P1 0.17311 -0.01063 0.30864
P2 -0.01148 -0.00449 0.01941
P3 -0.00310 0.00568 -0.00885
P4 -0.00050 -0.00213 -0.01019
P5 -0.00036 0.00112 -0.00758
P6 0.00056 -0.00029 -0.01003
P7 0.00373 0.00942 -0.01538
P8 0.00157 -0.01548 -0.00482
Ca1 -0.00388 0.00018 0.02331
Ca2 0.00516 0.00594 -0.00074
Ca3 0.00149 -0.00288 -0.00751
Ca4 0.00011 0.00127 -0.00799
Ca5 -0.00093 -0.00366 -0.00654
Ca6 -0.00013 0.00356 0.00940
Sc1 0.01477 -0.01135 -0.01470
Sc2 -0.00287 0.00008 -0.00895
Sc3 0.00114 -0.00031 -0.00901
Sc4 0.00864 -0.00054 0.03779

O25 moved by -0.00008 -0.00110 -0.01496
O1 -0.00751 -0.01098 0.01935
O2 -0.01842 -0.02473 -0.06183
O3 0.00207 -0.00198 -0.00687
O4 -0.00348 -0.00452 -0.00393
O5 0.00038 0.00052 -0.00363
O6 0.00174 -0.00235 -0.00766
O7 -0.00236 -0.00306 -0.00550
O8 -0.00137 0.00817 -0.00623
O9 -0.00279 0.00112 -0.00603
O10 -0.00539 0.01892 0.00621
O11 0.00026 -0.00030 -0.00692
O12 -0.00074 -0.00199 -0.00562
O13 -0.00132 0.00308 0.00025
O14 0.00530 -0.00316 -0.00445
O15 -0.01487 -0.00847 0.02528
O16 0.00206 0.00130 -0.00555
O17 0.00196 0.00205 -0.00445
O18 0.00223 -0.00167 -0.00536
O19 0.00411 -0.00007 -0.00911
O20 0.00177 -0.01156 0.00821
O21 -0.03269 0.02441 -0.02045
O22 -0.00624 0.01283 -0.00521
O23 -0.00586 -0.00437 -0.00818
O24 -0.00001 0.00671 -0.00528
O25 0.29027 -0.03073 0.44753
O26 -0.00347 0.00102 -0.00529
O27 0.00062 0.00441 -0.01369
O28 0.00187 0.00648 0.01198
O29 -0.00608 -0.00657 0.00110
O30 0.00392 -0.00108 -0.00822
O31 0.00226 0.00000 -0.00588
O32 0.02234 0.01293 0.01230
P1 -0.19247 0.01102 -0.33727
P2 -0.00650 -0.01041 -0.02733
P3 -0.00197 -0.00486 0.00914
P4 0.00051 0.00647 0.00921
P5 0.00008 -0.00098 0.01182
P6 0.00057 0.00033 0.01183
P7 -0.00696 -0.00835 0.01460
P8 -0.00151 0.01570 0.00202
Ca1 0.00120 0.00069 -0.02430
Ca2 0.00389 -0.00645 -0.00057
Ca3 0.00015 -0.00416 0.00901
Ca4 0.00024 0.00003 0.00704
Ca5 -0.00005 -0.00014 0.01249
Ca6 -0.00163 -0.00174 -0.01127
Sc1 -0.01608 0.01604 0.01810
Sc2 0.00125 -0.00004 0.01254
Sc3 -0.00380 -0.00115 0.00782
Sc4 -0.00747 0.00168 -0.04173

O26 moved by 0.01500 0.00001 -0.00002
O1 -0.00779 -0.00510 0.01010
O2 -0.00389 0.00344 0.00620
O3 0.00191 -0.00298 -0.00500
O4 -0.00520 -0.00478 0.00207
O5 0.00185 -0.00638 0.00062
O6 0.03203 -0.02516 -0.02349
O7 -0.00064 -0.00078 -0.00104
O8 -0.00174 0.00697 0.00116
O9 0.00221 -0.00294 0.00130
O10 -0.00482 0.01382 -0.00197
O11 -0.00005 -0.00203 -0.00442
O12 -0.00099 -0.00091 -0.00069
O13 -0.00001 0.00379 0.00511
O14 0.00501 -0.00431 0.00037
O15 0.00552 -0.00284 0.00070
O16 0.08258 0.01185 -0.00661
O17 0.04221 -0.02124 0.02693
O18 0.00217 -0.00372 -0.00120
O19 0.00394 -0.00119 -0.00057
O20 0.00300 -0.00289 0.00402
O21 -0.00055 -0.00672 0.00144
O22 0.00035 0.00020 0.00272
O23 -0.00111 0.00769 -0.00142
O24 -0.00125 -0.00279 0.00002
O25 -0.00251 0.00165 -0.00575
O26 -0.68842 0.13684 -0.00001
O27 -0.00282 -0.00403 -0.00383
O28 0.00205 -0.00645 -0.00492
O29 -0.00309 -0.00307 0.00426
O30 0.00178 0.00445 -0.00642
O31 0.00006 0.00075 -0.00100
O32 0.02078 0.01028 0.00466
P1 0.00138 -0.00079 -0.00367
P2 -0.00893 -0.00706 -0.00417
P3 -0.00475 -0.00320 0.00224
P4 -0.00113 0.00462 0.00206
P5 -0.00395 0.00257 0.00152
P6 0.51213 -0.09804 -0.00259
P7 -0.00005 0.00342 -0.00076
P8 -0.00275 -0.00212 -0.00288
Ca1 -0.00139 0.00003 -0.00059
Ca2 0.00467 0.00006 -0.00025
Ca3 0.00731 -0.00472 0.01995
Ca4 0.00272 -0.00371 -0.00191
Ca5 0.00121 -0.00751 -0.00957
Ca6 -0.00069 0.00123 -0.00158
Sc1 -0.00006 0.00301 0.00037
Sc2 0.00562 0.01023 0.00647
Sc3 0.00638 0.00956 -0.00646
Sc4 -0.00030 0.00103 -0.00151

O26 moved by -0.01500 -0.00001 0.00002
O1 -0.00784 -0.00451 0.00946
O2 -0.00358 0.00319 0.00564
O3 0.00130 -0.00423 -0.00451
O4 -0.00078 -0.00285 0.00165
O5 -0.00112 0.00497 -0.00032
O6 -0.02972 0.02598 0.02011
O7 -0.00106 0.00053 -0.00090
O8 -0.00202 0.00146 -0.00370
O9 -0.00193 0.00249 -0.00109
O10 -0.00503 0.01406 -0.00227
O11 -0.00280 -0.00204 0.00101
O12 -0.00042 0.00392 0.00231
O13 0.00245 -0.00079 0.00595
O14 0.00177 0.00076 -0.00029
O15 0.00543 -0.00297 0.00068
O16 -0.08038 -0.00966 0.00555
O17 -0.03760 0.02292 -0.02409
O18 -0.00239 0.00276 0.00042
O19 0.00025 0.00091 -0.00312
O20 0.00263 -0.00373 0.00423
O21 -0.00057 -0.00722 0.00154
O22 0.00064 0.00136 0.00228
O23 -0.00224 0.00409 0.00021
O24 0.00021 0.00333 -0.00239
O25 -0.00247 0.00141 -0.00579
O26 0.74171 -0.14855 -0.00204
O27 0.00074 -0.00036 -0.00080
O28 0.00211 -0.00600 -0.00495
O29 -0.00580 -0.00314 -0.00007
O30 0.00176 -0.00083 -0.00314
O31 0.00381 -0.00113 -0.00121
O32 0.02101 0.01050 0.00451
P1 0.00136 -0.00003 -0.00324
P2 -0.00905 -0.00784 -0.00360
P3 -0.00032 0.00404 -0.00189
P4 0.00107 -0.00036 -0.00307
P5 0.00375 -0.00250 0.00272
P6 -0.56970 0.11247 0.00540
P7 -0.00326 -0.00243 -0.00011
P8 0.00279 0.00243 -0.00005
Ca1 -0.00142 0.00051 -0.00038
Ca2 0.00438 -0.00061 -0.00100
Ca3 -0.00517 -0.00236 -0.01746
Ca4 -0.00252 0.00500 0.00098
Ca5 -0.00177 0.00342 0.01481
Ca6 -0.00106 0.00058 -0.00034
Sc1 -0.00102 0.00159 0.00298
Sc2 -0.00730 -0.01027 -0.00286
Sc3 -0.00915 -0.01108 0.00522
Sc4 0.00032 0.00086 -0.00295

O26 moved by 0.00083 0.01498 0.00001
O1 -0.00784 -0.00434 0.00947
O2 -0.00358 0.00291 0.00570
O3 0.00148 -0.00346 -0.00300
O4 -0.00266 -0.00381 -0.00232
O5 -0.00179 0.01768 0.00040
O6 -0.03540 0.00438 0.01711
O7 -0.00101 0.00095 -0.00190
O8 -0.00208 0.00158 -0.00092
O9 -0.00154 0.00550 -0.00270
O10 -0.00497 0.01436 -0.00208
O11 -0.00181 -0.00131 0.00084
O12 -0.00029 0.00580 -0.00025
O13 0.00235 0.00172 0.00935
O14 0.00372 -0.00192 -0.00107
O15 0.00533 -0.00328 0.00109
O16 0.03545 -0.00753 -0.00675
O17 -0.02382 -0.01040 -0.01231
O18 -0.00209 0.00486 0.00051
O19 0.00156 0.00254 0.00241
O20 0.00283 -0.00334 0.00286
O21 -0.00054 -0.00749 0.00186
O22 0.00080 0.00156 0.00417
O23 -0.00148 0.00339 -0.00048
O24 -0.00034 0.00420 -0.00156
O25 -0.00229 0.00109 -0.00539
O26 0.09840 -0.10957 -0.00937
O27 -0.00120 -0.00136 0.00005
O28 0.00215 -0.00571 -0.00451
O29 -0.00456 -0.00276 0.00059
O30 0.00303 0.00120 -0.00924
O31 0.00462 0.01058 -0.00258
O32 0.02106 0.01082 0.00471
P1 0.00128 0.00046 -0.00385
P2 -0.00909 -0.00842 -0.00402
P3 -0.00305 0.00274 -0.00481
P4 -0.00081 -0.00101 0.00202
P5 -0.00222 -0.01719 0.00587
P6 -0.06313 0.11202 0.00341
P7 -0.00031 -0.00443 -0.00520
P8 -0.00127 0.00241 0.00216
Ca1 -0.00143 0.00058 -0.00080
Ca2 0.00437 -0.00130 -0.00130
Ca3 0.00212 0.00891 0.00504
Ca4 -0.00294 -0.01372 -0.00079
Ca5 -0.00370 0.01043 0.00631
Ca6 -0.00089 -0.00011 -0.00093
Sc1 0.00006 0.00326 0.00333
Sc2 -0.00191 -0.01501 -0.00326
Sc3 -0.00070 -0.01034 0.00621
Sc4 0.00013 0.00192 -0.00404

O26 moved by -0.00083 -0.01498 -0.00001
O1 -0.00778 -0.00526 0.01009
O2 -0.00389 0.00372 0.00615
O3 0.00174 -0.00376 -0.00651
O4 -0.00334 -0.00383 0.00615
O5 0.00271 -0.01942 -0.00013
O6 0.03755 -0.00436 -0.02061
O7 -0.00069 -0.00121 -0.00003
O8 -0.00168 0.00681 -0.00168
O9 0.00189 -0.00603 0.00297
O10 -0.00488 0.01352 -0.00216
O11 -0.00104 -0.00278 -0.00426
O12 -0.00115 -0.00281 0.00188
O13 0.00010 0.00127 0.00175
O14 0.00304 -0.00160 0.00113
O15 0.00562 -0.00253 0.00029
O16 -0.03252 0.01071 0.00552
O17 0.02898 0.01104 0.01582
O18 0.00196 -0.00593 -0.00136
O19 0.00258 -0.00285 -0.00616
O20 0.00280 -0.00328 0.00539
O21 -0.00057 -0.00644 0.00111
O22 0.00019 0.00000 0.00081
O23 -0.00187 0.00839 -0.00072
O24 -0.00071 -0.00372 -0.00082
O25 -0.00269 0.00197 -0.00615
O26 -0.10747 0.11457 0.00880
O27 -0.00086 -0.00302 -0.00470
O28 0.00202 -0.00674 -0.00537
O29 -0.00431 -0.00346 0.00362
O30 0.00056 0.00244 -0.00039
O31 -0.00076 -0.01080 0.00037
O32 0.02073 0.00997 0.00446
P1 0.00146 -0.00128 -0.00305
P2 -0.00890 -0.00648 -0.00375
P3 -0.00205 -0.00185 0.00516
P4 0.00083 0.00528 -0.00305
P5 0.00185 0.01735 -0.00164
P6 0.06720 -0.11396 -0.00169
P7 -0.00302 0.00546 0.00442
P8 0.00125 -0.00209 -0.00510
Ca1 -0.00138 -0.00003 -0.00015
Ca2 0.00468 0.00076 0.00005
Ca3 -0.00069 -0.01591 -0.00383
Ca4 0.00340 0.01507 -0.00017
Ca5 0.00276 -0.01413 -0.00046
Ca6 -0.00086 0.00192 -0.00099
Sc1 -0.00117 0.00131 0.00002
Sc2 0.00034 0.01510 0.00682
Sc3 -0.00187 0.00899 -0.00742
Sc4 -0.00011 -0.00004 -0.00041

O26 moved by 0.00008 0.00110 0.01496
O1 -0.00791 -0.00727 0.01549
O2 -0.00617 0.00572 0.01203
O3 0.00112 -0.00193 0.00035
O4 -0.00602 -0.01002 0.00967
O5 -0.00009 0.00373 -0.00566
O6 -0.03686 0.02638 -0.00304
O7 -0.00046 -0.00309 0.00236
O8 -0.00236 0.00566 0.00445
O9 -0.00470 0.00461 -0.00874
O10 -0.00465 0.01366 0.00148
O11 -0.00104 -0.00036 0.00057
O12 -0.00083 -0.00009 -0.00265
O13 0.00126 0.00543 0.00956
O14 0.00410 -0.00595 0.00265
O15 0.00370 -0.00355 0.00508
O16 -0.00167 -0.00308 -0.02873
O17 0.04568 -0.02350 0.00430
O18 0.00372 -0.00465 -0.00698
O19 -0.00022 0.00573 -0.00105
O20 0.00379 -0.00456 0.01020
O21 -0.00060 -0.00789 0.00465
O22 0.00217 0.00115 0.00628
O23 -0.00173 0.00696 0.00506
O24 -0.00080 0.00008 -0.00014
O25 -0.00029 0.00090 -0.00079
O26 0.00042 -0.01505 -0.17464
O27 -0.00038 0.00006 0.00264
O28 0.00214 -0.00402 -0.00027
O29 -0.00513 -0.00482 0.00498
O30 0.00065 -0.00283 0.00383
O31 0.00272 0.00046 -0.00856
O32 0.02111 0.01058 0.00824
P1 0.00240 -0.00131 -0.01280
P2 -0.00824 -0.00695 -0.01272
P3 -0.00359 -0.00367 -0.00783
P4 0.00099 0.01163 -0.00121
P5 -0.00007 -0.00203 0.01686
P6 -0.01117 0.01077 0.11550
P7 -0.00235 -0.00321 -0.00673
P8 0.00205 0.00177 -0.01237
Ca1 -0.00127 0.00027 -0.00641
Ca2 0.00463 -0.00027 -0.00579
Ca3 0.02348 -0.00126 0.04201
Ca4 -0.00096 -0.00072 0.00964
Ca5 -0.01205 0.00076 0.03275
Ca6 -0.00100 0.00150 -0.00614
Sc1 -0.00027 0.00425 -0.00946
Sc2 -0.00124 -0.01500 0.00503
Sc3 -0.00103 0.01546 -0.00050
Sc4 -0.00102 -0.00040 -0.01241

O26 moved by -0.00008 -0.00110 -0.01496
O1 -0.00771 -0.00234 0.00408
O2 -0.00131 0.00091 -0.00017
O3 0.00210 -0.00528 -0.00986
O4 -0.00002 0.00229 -0.00576
O5 0.00090 -0.00522 0.00601
O6 0.03913 -0.02587 -0.00106
O7 -0.00124 0.00279 -0.00428
O8 -0.00140 0.00279 -0.00701
O9 0.00501 -0.00510 0.00896
O10 -0.00520 0.01422 -0.00572
O11 -0.00179 -0.00371 -0.00404
O12 -0.00060 0.00303 0.00421
O13 0.00116 -0.00239 0.00148
O14 0.00268 0.00234 -0.00258
O15 0.00725 -0.00226 -0.00370
O16 0.00559 0.00621 0.02720
O17 -0.04088 0.02488 -0.00057
O18 -0.00391 0.00364 0.00619
O19 0.00441 -0.00612 -0.00265
O20 0.00184 -0.00206 -0.00195
O21 -0.00052 -0.00605 -0.00168
O22 -0.00117 0.00040 -0.00129
O23 -0.00161 0.00484 -0.00627
O24 -0.00025 0.00038 -0.00221
O25 -0.00469 0.00216 -0.01074
O26 -0.01475 0.01916 0.17367
O27 -0.00170 -0.00448 -0.00730
O28 0.00203 -0.00842 -0.00960
O29 -0.00372 -0.00139 -0.00073
O30 0.00294 0.00654 -0.01349
O31 0.00113 -0.00084 0.00636
O32 0.02068 0.01020 0.00093
P1 0.00034 0.00048 0.00588
P2 -0.00975 -0.00794 0.00493
P3 -0.00153 0.00448 0.00823
P4 -0.00098 -0.00722 0.00028
P5 -0.00017 0.00217 -0.01263
P6 0.01657 -0.01175 -0.11396
P7 -0.00097 0.00430 0.00592
P8 -0.00210 -0.00149 0.00942
Ca1 -0.00153 0.00028 0.00545
Ca2 0.00442 -0.00027 0.00455
Ca3 -0.01997 -0.00599 -0.03786
Ca4 0.00132 0.00193 -0.01064
Ca5 0.01241 -0.00543 -0.02872
Ca6 -0.00075 0.00032 0.00420
Sc1 -0.00083 0.00035 0.01276
Sc2 -0.00033 0.01512 -0.00131
Sc3 -0.00157 -0.01682 -0.00087
Sc4 0.00103 0.00229 0.00796

O27 moved by 0.01500 0.00001 -0.00002
O1 -0.00781 -0.00526 0.00870
O2 -0.00167 0.00178 0.00281
O3 0.00186 -0.00360 -0.00624
O4 -0.00320 -0.00399 0.00074
O5 0.00007 -0.00096 0.00014
O6 0.00103 -0.00014 -0.00264
O7 -0.00122 -0.00030 -0.00238
O8 -0.00182 0.00477 -0.00255
O9 -0.00039 0.00051 -0.00155
O10 -0.00401 0.01403 -0.00169
O11 -0.00085 -0.00169 -0.00328
O12 -0.00080 0.00071 -0.00172
O13 0.00050 0.00191 0.00401
O14 0.00386 -0.00209 -0.00115
O15 0.01474 0.00058 -0.00875
O16 0.00242 -0.00064 -0.00200
O17 0.00410 0.00192 0.00117
O18 0.00079 0.00048 -0.00101
O19 0.06582 0.00769 -0.03938
O20 0.00076 0.00045 0.00494
O21 0.00039 -0.00450 -0.00013
O22 0.07573 0.01707 0.03209
O23 0.00794 0.03104 -0.00266
O24 0.00788 0.02908 -0.00600
O25 -0.00572 0.00256 -0.00745
O26 -0.00523 0.00130 0.00030
O27 -0.53229 -0.23332 0.09195
O28 0.00283 -0.01228 -0.00722
O29 -0.00017 0.00284 0.00568
O30 -0.00178 0.00662 -0.00170
O31 0.00183 0.00081 -0.00264
O32 0.02002 0.01025 0.00472
P1 -0.00329 -0.00079 0.00019
P2 -0.00890 -0.00558 -0.00246
P3 -0.00271 -0.00018 0.00296
P4 -0.00005 0.00343 0.00237
P5 0.00022 -0.00069 0.00464
P6 0.00230 0.00173 0.00244
P7 0.36233 0.14994 -0.05633
P8 0.00393 -0.01628 -0.00774
Ca1 -0.00108 -0.00224 0.00067
Ca2 0.00447 -0.00090 0.00059
Ca3 0.00050 -0.00341 0.00217
Ca4 0.00086 -0.00122 0.00778
Ca5 0.00129 0.00849 0.00510
Ca6 0.00005 -0.00452 -0.00696
Sc1 -0.00110 0.00323 0.00509
Sc2 -0.00033 -0.00104 0.00484
Sc3 -0.00425 -0.01196 0.00081
Sc4 0.00016 0.01440 -0.02124

O27 moved by -0.01500 -0.00001 0.00002
O1 -0.00781 -0.00435 0.01086
O2 -0.00579 0.00485 0.00904
O3 0.00136 -0.00361 -0.00327
O4 -0.00280 -0.00367 0.00307
O5 0.00073 -0.00051 0.00013
O6 0.00160 0.00030 -0.00124
O7 -0.00048 0.00004 0.00045
O8 -0.00194 0.00363 -0.00004
O9 0.00068 -0.00099 0.00177
O10 -0.00585 0.01385 -0.00255
O11 -0.00200 -0.00238 -0.00016
O12 -0.00063 0.00227 0.00334
O13 0.00194 0.00108 0.00706
O14 0.00289 -0.00145 0.00121
O15 -0.00370 -0.00634 0.01007
O16 0.00086 0.00372 0.00065
O17 0.00113 -0.00091 0.00244
O18 -0.00097 -0.00149 0.00019
O19 -0.06297 -0.00819 0.03708
O20 0.00485 -0.00706 0.00332
O21 -0.00148 -0.00943 0.00311
O22 -0.07598 -0.01627 -0.02811
O23 -0.01123 -0.01884 0.00141
O24 -0.00860 -0.02857 0.00362
O25 0.00071 0.00050 -0.00399
O26 -0.00166 0.00144 -0.00105
O27 0.56763 0.25098 -0.10224
O28 0.00126 -0.00020 -0.00264
O29 -0.00868 -0.00902 -0.00143
O30 0.00532 -0.00300 -0.00789
O31 0.00205 -0.00113 0.00042
O32 0.02177 0.01052 0.00444
P1 0.00595 -0.00005 -0.00712
P2 -0.00909 -0.00931 -0.00530
P3 -0.00239 0.00105 -0.00259
P4 0.00006 0.00087 -0.00338
P5 -0.00048 0.00079 -0.00038
P6 -0.00118 -0.00172 -0.00061
P7 -0.40163 -0.17095 0.06194
P8 -0.00386 0.01656 0.00473
Ca1 -0.00172 0.00279 -0.00163
Ca2 0.00458 0.00036 -0.00183
Ca3 0.00115 -0.00362 -0.00067
Ca4 -0.00054 0.00255 -0.00878
Ca5 -0.00203 -0.01197 0.00129
Ca6 -0.00184 0.00637 0.00501
Sc1 0.00000 0.00135 -0.00174
Sc2 -0.00128 0.00107 -0.00124
Sc3 0.00157 0.01047 -0.00200
Sc4 0.00049 -0.01233 0.01526

O27 moved by 0.00083 0.01498 0.00001
O1 -0.00806 -0.00554 0.01188
O2 -0.00278 0.00156 0.00291
O3 0.00172 -0.00328 -0.00537
O4 -0.00313 -0.00426 0.00179
O5 0.00013 -0.00299 -0.00216
O6 0.00094 0.00155 -0.00125
O7 -0.00098 -0.00049 -0.00127
O8 -0.00189 0.00462 -0.00179
O9 -0.00092 0.00005 -0.00219
O10 -0.00446 0.01567 -0.00091
O11 -0.00105 -0.00163 -0.00247
O12 -0.00070 0.00078 -0.00018
O13 0.00082 0.00200 0.00484
O14 0.00361 -0.00220 -0.00021
O15 0.00854 -0.00165 -0.00398
O16 0.00264 0.00098 0.00034
O17 0.00527 0.00670 0.00071
O18 0.00147 0.00002 -0.00388
O19 0.00563 -0.02047 -0.00186
O20 0.00079 0.00273 0.00382
O21 -0.00062 -0.00471 -0.00008
O22 0.02788 -0.01286 0.01359
O23 0.01122 0.03043 -0.00716
O24 0.04606 0.06002 -0.02002
O25 -0.00505 0.00233 -0.01258
O26 -0.00538 0.00229 0.00190
O27 -0.26682 -0.23945 0.03147
O28 0.00084 -0.00657 0.00196
O29 0.00178 0.00639 0.00579
O30 -0.00119 0.01173 -0.00280
O31 0.00204 0.00041 -0.00407
O32 0.02091 0.01148 0.00576
P1 0.00227 -0.00002 0.00204
P2 -0.00892 -0.00994 -0.00755
P3 -0.00267 -0.00026 0.00139
P4 0.00002 0.00334 0.00039
P5 -0.00016 0.00095 0.00829
P6 0.00265 -0.00185 0.00025
P7 0.16988 0.17097 -0.02166
P8 0.00083 -0.02393 -0.00475
Ca1 -0.00158 -0.00277 0.00110
Ca2 0.00452 -0.00128 -0.00065
Ca3 0.00072 -0.00353 0.00020
Ca4 -0.00041 0.00370 0.00220
Ca5 0.00508 0.01327 0.01151
Ca6 -0.00172 -0.00511 -0.00897
Sc1 -0.00151 0.00396 0.00270
Sc2 -0.00058 -0.00164 0.00404
Sc3 -0.00631 -0.02442 0.00638
Sc4 -0.00135 0.02298 -0.00939

O27 moved by -0.00083 -0.01498 -0.00001
O1 -0.00756 -0.00407 0.00770
O2 -0.00471 0.00507 0.00895
O3 0.00149 -0.00394 -0.00412
O4 -0.00286 -0.00341 0.00204
O5 0.00068 0.00157 0.00244
O6 0.00168 -0.00139 -0.00260
O7 -0.00072 0.00022 -0.00064
O8 -0.00187 0.00378 -0.00078
O9 0.00124 -0.00052 0.00244
O10 -0.00540 0.01223 -0.00333
O11 -0.00180 -0.00244 -0.00094
O12 -0.00074 0.00222 0.00180
O13 0.00164 0.00099 0.00625
O14 0.00314 -0.00134 0.00029
O15 0.00236 -0.00418 0.00545
O16 0.00065 0.00203 -0.00168
O17 -0.00005 -0.00576 0.00297
O18 -0.00171 -0.00097 0.00312
O19 -0.00104 0.02033 -0.00219
O20 0.00481 -0.00934 0.00437
O21 -0.00050 -0.00924 0.00307
O22 -0.02687 0.01483 -0.00862
O23 -0.01421 -0.01839 0.00575
O24 -0.04854 -0.06146 0.01824
O25 0.00006 0.00070 0.00101
O26 -0.00152 0.00044 -0.00261
O27 0.27608 0.23802 -0.03909
O28 0.00336 -0.00582 -0.01181
O29 -0.01067 -0.01260 -0.00163
O30 0.00481 -0.00807 -0.00683
O31 0.00185 -0.00071 0.00191
O32 0.02089 0.00932 0.00341
P1 0.00053 -0.00076 -0.00897
P2 -0.00905 -0.00503 -0.00030
P3 -0.00242 0.00115 -0.00105
P4 -0.00001 0.00096 -0.00142
P5 -0.00012 -0.00094 -0.00411
P6 -0.00152 0.00193 0.00147
P7 -0.18434 -0.17222 0.02270
P8 -0.00085 0.02424 0.00192
Ca1 -0.00123 0.00333 -0.00203
Ca2 0.00453 0.00073 -0.00061
Ca3 0.00092 -0.00349 0.00126
Ca4 0.00077 -0.00244 -0.00307
Ca5 -0.00559 -0.01649 -0.00463
Ca6 0.00000 0.00683 0.00712
Sc1 0.00041 0.00063 0.00061
Sc2 -0.00104 0.00165 -0.00048
Sc3 0.00376 0.02304 -0.00770
Sc4 0.00125 -0.02121 0.00503

O27 moved by 0.00008 0.00110 0.01496
O1 -0.00805 -0.00533 0.01647
O2 -0.00761 0.00686 0.01464
O3 0.00073 -0.00278 0.00065
O4 -0.00261 -0.00427 0.00673
O5 0.00069 -0.00964 0.00867
O6 0.00067 0.00334 0.00259
O7 0.00036 -0.00038 0.00416
O8 -0.00221 0.00257 0.00306
O9 0.00334 -0.00361 0.00497
O10 -0.00619 0.01644 -0.00069
O11 -0.00315 -0.00267 0.00376
O12 -0.00081 0.00377 0.00711
O13 0.00363 0.00072 0.01098
O14 0.00208 -0.00142 0.00440
O15 -0.00339 -0.00933 0.01505
O16 0.00234 0.00400 0.00442
O17 0.00502 0.00502 0.00206
O18 0.00173 -0.00415 -0.00164
O19 -0.05075 -0.01050 0.00758
O20 0.00159 -0.00360 -0.00273
O21 -0.00107 -0.01207 0.00591
O22 0.03152 0.01461 -0.01040
O23 -0.00506 -0.00938 -0.01398
O24 -0.00914 -0.01404 -0.02261
O25 0.00341 -0.00501 0.00555
O26 -0.00511 0.00389 0.00459
O27 0.07184 0.00794 -0.20872
O28 0.00234 0.00693 0.00832
O29 -0.00744 -0.00574 -0.00551
O30 0.00578 0.00310 -0.01439
O31 0.00050 -0.00325 0.00019
O32 0.02268 0.01300 0.00723
P1 0.00505 0.00201 -0.01724
P2 -0.00858 -0.01603 -0.01611
P3 -0.00207 0.00154 -0.00974
P4 0.00002 0.00020 -0.01023
P5 -0.00248 0.01235 -0.00223
P6 0.00210 -0.00569 -0.00521
P7 -0.02112 0.00406 0.12207
P8 -0.00333 0.00867 0.01542
Ca1 -0.00129 0.00443 -0.00138
Ca2 0.00461 0.00013 -0.00638
Ca3 0.00131 -0.00371 -0.00704
Ca4 0.00000 0.00517 -0.01058
Ca5 0.00967 0.00258 0.02832
Ca6 -0.00045 -0.00590 0.00587
Sc1 0.00059 0.00160 -0.01062
Sc2 -0.00290 0.00036 -0.00765
Sc3 -0.00142 0.00163 0.00739
Sc4 -0.02741 0.00160 0.05701

O27 moved by -0.00008 -0.00110 -0.01496
O1 -0.00757 -0.00429 0.00305
O2 0.00018 -0.00028 -0.00288
O3 0.00249 -0.00444 -0.01019
O4 -0.00339 -0.00339 -0.00294
O5 0.00013 0.00808 -0.00828
O6 0.00195 -0.00319 -0.00649
O7 -0.00207 0.00010 -0.00612
O8 -0.00155 0.00585 -0.00568
O9 -0.00304 0.00312 -0.00478
O10 -0.00363 0.01141 -0.00353
O11 0.00031 -0.00140 -0.00723
O12 -0.00063 -0.00081 -0.00555
O13 -0.00120 0.00229 0.00005
O14 0.00469 -0.00213 -0.00437
O15 0.01449 0.00361 -0.01395
O16 0.00095 -0.00097 -0.00581
O17 0.00026 -0.00394 0.00152
O18 -0.00188 0.00314 0.00075
O19 0.05422 0.01021 -0.01138
O20 0.00403 -0.00299 0.01105
O21 -0.00004 -0.00179 -0.00298
O22 -0.03036 -0.01312 0.01584
O23 0.00171 0.02135 0.01295
O24 0.00859 0.01519 0.01994
O25 -0.00850 0.00820 -0.01727
O26 -0.00180 -0.00115 -0.00534
O27 -0.08001 -0.01649 0.20799
O28 0.00187 -0.01965 -0.01838
O29 -0.00136 -0.00038 0.00978
O30 -0.00226 0.00061 0.00482
O31 0.00336 0.00292 -0.00246
O32 0.01908 0.00776 0.00194
P1 -0.00237 -0.00286 0.01047
P2 -0.00938 0.00124 0.00840
P3 -0.00303 -0.00068 0.01018
P4 -0.00002 0.00413 0.00929
P5 0.00218 -0.01217 0.00660
P6 -0.00095 0.00573 0.00707
P7 0.01992 -0.00199 -0.12379
P8 0.00331 -0.00849 -0.01845
Ca1 -0.00152 -0.00396 0.00041
Ca2 0.00444 -0.00069 0.00516
Ca3 0.00033 -0.00332 0.00857
Ca4 0.00035 -0.00385 0.00975
Ca5 -0.00969 -0.00504 -0.02109
Ca6 -0.00129 0.00765 -0.00799
Sc1 -0.00171 0.00300 0.01405
Sc2 0.00129 -0.00035 0.01134
Sc3 -0.00133 -0.00338 -0.00848
Sc4 0.03038 0.00161 -0.06551

O28 moved by 0.01500 0.00001 -0.00002
O1 -0.01927 -0.00619 -0.00759
O2 -0.00322 0.00215 0.00696
O3 0.00058 -0.00256 -0.00375
O4 -0.00316 -0.00403 0.00184
O5 0.00040 -0.00090 0.00019
O6 0.00132 0.00023 -0.00181
O7 -0.00124 -0.00083 -0.00028
O8 -0.00180 0.00522 -0.00135
O9 0.00020 -0.00033 0.00019
O10 -0.00569 -0.02159 -0.02489
O11 -0.00146 -0.00171 -0.00106
O12 -0.00062 0.00130 0.00092
O13 0.00130 0.00167 0.00579
O14 0.00374 -0.00172 -0.00036
O15 0.00995 0.00384 -0.00236
O16 0.00166 0.00162 -0.00063
O17 0.00267 0.00066 0.00184
O18 -0.00003 -0.00056 -0.00045
O19 0.00202 -0.00055 -0.00074
O20 0.00105 -0.00057 0.00271
O21 0.00237 -0.00636 0.00083
O22 0.02040 0.00233 0.01232
O23 -0.00132 0.01032 0.00114
O24 0.00054 -0.00115 -0.00209
O25 -0.00205 -0.00445 -0.00516
O26 -0.00347 0.00144 -0.00031
O27 -0.00023 -0.00349 -0.00199
O28 -0.09710 -0.02283 0.00000
O29 -0.00385 -0.00206 0.00158
O30 0.00153 0.00245 -0.00504
O31 0.00190 -0.00021 -0.00112
O32 0.03469 0.05613 0.04510
P1 -0.00697 0.00105 -0.00392
P2 0.07893 -0.02360 -0.02858
P3 -0.00256 -0.00045 -0.00024
P4 -0.00065 0.00266 -0.00074
P5 -0.00013 0.00027 0.00213
P6 0.00057 -0.00018 0.00078
P7 -0.00412 0.00492 -0.00123
P8 0.00249 -0.00326 -0.00041
Ca1 0.00383 -0.00163 -0.00017
Ca2 -0.00173 -0.00184 -0.00244
Ca3 0.00084 -0.00369 0.00076
Ca4 0.00014 0.00085 -0.00060
Ca5 -0.00031 -0.00204 0.00255
Ca6 -0.02385 0.00027 0.00292
Sc1 0.00214 -0.00015 0.00271
Sc2 -0.00082 0.00012 0.00143
Sc3 -0.00164 -0.00118 -0.00026
Sc4 0.01201 0.02064 0.00496

O28 moved by -0.01500 -0.00001 0.00002
O1 0.00351 -0.00333 0.02728
O2 -0.00422 0.00446 0.00483
O3 0.00263 -0.00464 -0.00575
O4 -0.00284 -0.00364 0.00201
O5 0.00041 -0.00059 0.00014
O6 0.00130 -0.00007 -0.00204
O7 -0.00045 0.00055 -0.00161
O8 -0.00197 0.00317 -0.00123
O9 0.00013 -0.00017 0.00008
O10 -0.00434 0.04901 0.02048
O11 -0.00139 -0.00237 -0.00235
O12 -0.00081 0.00171 0.00074
O13 0.00116 0.00132 0.00531
O14 0.00300 -0.00182 0.00047
O15 0.00104 -0.00954 0.00365
O16 0.00162 0.00144 -0.00071
O17 0.00256 0.00033 0.00183
O18 -0.00017 -0.00045 -0.00032
O19 0.00214 0.00026 -0.00290
O20 0.00461 -0.00608 0.00550
O21 -0.00348 -0.00753 0.00213
O22 -0.01925 -0.00053 -0.00692
O23 -0.00203 0.00141 -0.00234
O24 -0.00158 0.00164 -0.00023
O25 -0.00291 0.00751 -0.00641
O26 -0.00341 0.00130 -0.00041
O27 -0.00180 -0.00087 -0.00264
O28 0.10274 0.00905 -0.01278
O29 -0.00506 -0.00420 0.00266
O30 0.00204 0.00118 -0.00456
O31 0.00197 -0.00012 -0.00105
O32 0.00707 -0.03596 -0.03643
P1 0.00964 -0.00192 -0.00290
P2 -0.09759 0.01075 0.02387
P3 -0.00253 0.00133 0.00056
P4 0.00067 0.00163 -0.00034
P5 -0.00015 -0.00015 0.00205
P6 0.00055 0.00023 0.00096
P7 0.00072 -0.00392 0.00031
P8 -0.00247 0.00363 -0.00249
Ca1 -0.00664 0.00212 -0.00074
Ca2 0.01080 0.00124 0.00115
Ca3 0.00081 -0.00333 0.00070
Ca4 0.00021 0.00045 -0.00039
Ca5 -0.00066 -0.00176 0.00338
Ca6 0.02185 0.00158 -0.00480
Sc1 -0.00332 0.00486 0.00055
Sc2 -0.00081 -0.00010 0.00211
Sc3 -0.00101 -0.00025 -0.00102
Sc4 -0.01231 -0.01884 -0.00933

O28 moved by 0.00083 0.01498 0.00001
O1 -0.00691 -0.02472 0.01317
O2 -0.00014 0.00056 -0.00438
O3 0.00069 0.00117 0.00006
O4 -0.00310 -0.00520 0.00394
O5 0.00051 -0.00216 0.00218
O6 0.00116 0.00164 0.00069
O7 -0.00096 -0.00350 0.00313
O8 -0.00207 0.00626 -0.00105
O9 0.00156 -0.00114 0.00290
O10 -0.03045 0.06002 0.03818
O11 -0.00181 -0.00062 0.00250
O12 -0.00059 0.00232 0.00399
O13 0.00234 0.00205 0.00861
O14 0.00365 -0.00246 0.00182
O15 0.01773 0.01111 -0.01504
O16 0.00158 0.00199 0.00157
O17 0.00309 0.00070 0.00402
O18 -0.00067 -0.00070 0.00117
O19 0.00021 -0.00100 0.00390
O20 -0.00055 0.01016 -0.00604
O21 -0.00115 0.01068 -0.00600
O22 0.01153 -0.00820 0.01268
O23 -0.00128 0.03559 0.01024
O24 -0.00046 -0.00856 -0.00030
O25 -0.01406 0.02214 -0.02004
O26 -0.00367 0.00190 0.00182
O27 -0.00710 -0.00234 0.01120
O28 -0.02091 -0.40216 -0.32067
O29 -0.00334 0.00365 -0.00254
O30 -0.00009 0.00609 -0.00571
O31 0.00162 -0.00065 0.00075
O32 0.05091 0.04082 0.05191
P1 -0.00130 -0.01340 0.02398
P2 -0.01456 0.21692 0.17485
P3 -0.00195 -0.00440 -0.00558
P4 -0.00062 0.00322 -0.00627
P5 -0.00051 0.00180 -0.00194
P6 0.00074 -0.00105 -0.00362
P7 0.00318 0.01287 -0.01316
P8 0.00908 -0.02404 0.00833
Ca1 -0.00465 -0.02345 0.00436
Ca2 0.00370 -0.00603 -0.01457
Ca3 0.00106 -0.00351 -0.00231
Ca4 0.00013 0.00163 -0.00447
Ca5 -0.00073 -0.00453 -0.00306
Ca6 -0.00218 0.00905 0.02210
Sc1 -0.00410 0.01088 0.00269
Sc2 -0.00165 0.00001 -0.00393
Sc3 0.00015 0.00045 -0.00100
Sc4 0.01692 0.06817 0.02495

O28 moved by -0.00083 -0.01498 -0.00001
O1 -0.00881 0.01523 0.00739
O2 -0.00721 0.00588 0.01601
O3 0.00252 -0.00833 -0.00955
O4 -0.00290 -0.00249 -0.00006
O5 0.00030 0.00065 -0.00183
O6 0.00146 -0.00146 -0.00451
O7 -0.00072 0.00323 -0.00498
O8 -0.00171 0.00209 -0.00153
O9 -0.00122 0.00064 -0.00261
O10 0.02151 -0.03288 -0.04333
O11 -0.00105 -0.00345 -0.00590
O12 -0.00084 0.00071 -0.00229
O13 0.00013 0.00094 0.00250
O14 0.00308 -0.00110 -0.00167
O15 -0.00647 -0.01671 0.01602
O16 0.00169 0.00106 -0.00288
O17 0.00215 0.00029 -0.00034
O18 0.00047 -0.00030 -0.00194
O19 0.00390 0.00066 -0.00755
O20 0.00610 -0.01668 0.01420
O21 0.00005 -0.02444 0.00882
O22 -0.01038 0.00945 -0.00772
O23 -0.00200 -0.02324 -0.01117
O24 -0.00058 0.00895 -0.00210
O25 0.00875 -0.01867 0.00818
O26 -0.00322 0.00084 -0.00252
O27 0.00485 -0.00209 -0.01554
O28 0.02188 0.39073 0.32370
O29 -0.00548 -0.00971 0.00671
O30 0.00362 -0.00237 -0.00385
O31 0.00225 0.00032 -0.00292
O32 -0.00980 -0.02004 -0.04368
P1 0.00395 0.01265 -0.03034
P2 -0.00208 -0.23869 -0.19816
P3 -0.00314 0.00528 0.00589
P4 0.00066 0.00107 0.00512
P5 0.00022 -0.00166 0.00609
P6 0.00039 0.00110 0.00531
P7 -0.00632 -0.01163 0.01228
P8 -0.00900 0.02397 -0.01123
Ca1 0.00185 0.02378 -0.00520
Ca2 0.00536 0.00531 0.01326
Ca3 0.00059 -0.00349 0.00373
Ca4 0.00021 -0.00032 0.00344
Ca5 -0.00025 0.00073 0.00888
Ca6 0.00035 -0.00756 -0.02373
Sc1 0.00280 -0.00594 0.00047
Sc2 0.00001 0.00000 0.00743
Sc3 -0.00278 -0.00194 -0.00027
Sc4 -0.01517 -0.06034 -0.02600

O28 moved by 0.00008 0.00110 0.01496
O1 -0.01497 0.00053 0.06518
O2 0.00151 -0.00395 -0.00421
O3 0.00060 0.00047 -0.00095
O4 -0.00265 -0.00559 0.00753
O5 0.00046 -0.00204 0.00429
O6 0.00092 0.00255 0.00363
O7 0.00051 -0.00176 0.00628
O8 -0.00267 0.00187 0.00127
O9 0.00327 -0.00158 0.00671
O10 -0.01612 0.04119 -0.00469
O11 -0.00271 -0.00152 0.00401
O12 -0.00079 0.00521 0.00839
O13 0.00357 0.00092 0.01077
O14 0.00183 -0.00284 0.00660
O15 0.00996 -0.00065 -0.01461
O16 0.00122 0.00187 0.00434
O17 0.00318 -0.00117 0.00769
O18 -0.00246 0.00022 0.00498
O19 -0.00060 0.00085 0.00732
O20 0.00093 -0.00366 -0.00466
O21 -0.00131 0.00250 -0.00487
O22 0.01333 0.00448 0.01568
O23 -0.00079 0.02186 0.00526
O24 -0.00285 -0.00719 0.00546
O25 -0.01234 0.01013 -0.02420
O26 -0.00344 0.00183 0.00441
O27 -0.00377 0.00485 0.01160
O28 0.00483 -0.34450 -0.49190
O29 -0.00402 -0.00275 0.00184
O30 0.00003 0.00360 -0.00377
O31 0.00153 -0.00053 0.00397
O32 0.04413 0.05065 0.02192
P1 0.00103 -0.00240 0.02300
P2 -0.02794 0.20098 0.36508
P3 -0.00252 -0.00007 -0.00806
P4 0.00129 0.00087 -0.01366
P5 -0.00030 0.00127 -0.00856
P6 0.00057 -0.00052 -0.00964
P7 0.00410 0.00556 -0.02135
P8 0.00588 -0.00854 0.00244
Ca1 -0.00281 -0.01291 0.00973
Ca2 0.00483 -0.00989 -0.00917
Ca3 0.00136 -0.00226 -0.00701
Ca4 0.00013 0.00124 -0.00899
Ca5 -0.00097 -0.00532 -0.00549
Ca6 -0.00096 0.01611 0.02599
Sc1 -0.01060 0.02156 -0.01193
Sc2 -0.00285 -0.00069 -0.00940
Sc3 0.00102 0.00354 -0.00888
Sc4 0.00840 0.01566 0.03066

O28 moved by -0.00008 -0.00110 -0.01496
O1 -0.00015 -0.01044 -0.04770
O2 -0.00907 0.01065 0.01620
O3 0.00262 -0.00768 -0.00851
O4 -0.00336 -0.00206 -0.00374
O5 0.00035 0.00055 -0.00399
O6 0.00171 -0.00240 -0.00752
O7 -0.00222 0.00147 -0.00823
O8 -0.00109 0.00658 -0.00385
O9 -0.00297 0.00109 -0.00649
O10 0.00633 -0.01343 0.00092
O11 -0.00014 -0.00255 -0.00743
O12 -0.00064 -0.00225 -0.00681
O13 -0.00112 0.00208 0.00031
O14 0.00495 -0.00068 -0.00659
O15 0.00092 -0.00527 0.01605
O16 0.00206 0.00118 -0.00572
O17 0.00205 0.00218 -0.00408
O18 0.00229 -0.00123 -0.00581
O19 0.00475 -0.00117 -0.01108
O20 0.00467 -0.00291 0.01286
O21 0.00017 -0.01645 0.00791
O22 -0.01218 -0.00289 -0.01076
O23 -0.00255 -0.01007 -0.00641
O24 0.00178 0.00770 -0.00784
O25 0.00739 -0.00723 0.01268
O26 -0.00344 0.00091 -0.00517
O27 0.00166 -0.00911 -0.01606
O28 -0.00421 0.35798 0.51485
O29 -0.00486 -0.00346 0.00232
O30 0.00355 0.00005 -0.00588
O31 0.00234 0.00020 -0.00619
O32 -0.00290 -0.03073 -0.01281
P1 0.00174 0.00159 -0.03016
P2 0.01290 -0.24191 -0.40448
P3 -0.00256 0.00091 0.00839
P4 -0.00131 0.00344 0.01271
P5 0.00002 -0.00114 0.01283
P6 0.00056 0.00055 0.01147
P7 -0.00733 -0.00452 0.02060
P8 -0.00587 0.00882 -0.00526
Ca1 -0.00001 0.01350 -0.01072
Ca2 0.00420 0.00943 0.00785
Ca3 0.00028 -0.00478 0.00853
Ca4 0.00021 0.00006 0.00807
Ca5 -0.00001 0.00153 0.01147
Ca6 -0.00078 -0.01453 -0.02777
Sc1 0.00967 -0.01724 0.01533
Sc2 0.00123 0.00073 0.01301
Sc3 -0.00368 -0.00499 0.00771
Sc4 -0.00798 -0.01205 -0.03501

O29 moved by 0.01500 0.00001 -0.00002
O1 -0.00777 -0.00517 0.01091
O2 -0.00474 0.00466 0.00838
O3 0.00132 -0.00355 -0.00223
O4 -0.00282 -0.00372 0.00303
O5 0.00067 0.00199 0.00050
O6 0.00141 -0.00041 -0.00089
O7 -0.00052 -0.00016 0.00048
O8 -0.00196 0.00375 -0.00001
O9 0.00221 -0.00008 0.00268
O10 -0.00689 0.01211 -0.00180
O11 -0.00223 -0.00239 0.00041
O12 -0.00072 0.00279 0.00278
O13 0.00217 0.00102 0.00756
O14 0.00295 -0.00146 0.00117
O15 0.00487 -0.00177 0.00185
O16 0.00136 0.00123 0.00010
O17 0.00193 -0.00632 0.00458
O18 -0.00658 0.00099 0.00092
O19 0.00081 0.00357 -0.00275
O20 0.06485 0.00969 0.03770
O21 -0.00033 -0.00685 0.00307
O22 -0.00279 0.00629 -0.00087
O23 0.00110 0.03283 0.00297
O24 0.01117 0.02264 -0.00143
O25 -0.00143 0.00371 -0.00428
O26 -0.00209 0.00116 -0.00107
O27 0.00325 0.00385 -0.00585
O28 0.00270 -0.00517 -0.00457
O29 -0.44140 -0.23394 -0.07776
O30 0.06947 0.01843 -0.03466
O31 0.00659 0.00345 0.00586
O32 0.02251 0.00846 0.00423
P1 0.00141 -0.00202 -0.00704
P2 -0.00896 -0.00588 -0.00621
P3 -0.00212 0.00063 -0.00355
P4 -0.00002 0.00104 -0.00334
P5 -0.00270 -0.00351 -0.00082
P6 -0.00184 0.00191 -0.00135
P7 -0.00075 -0.01692 0.00568
P8 0.27672 0.14276 0.04137
Ca1 0.00069 -0.00059 -0.00848
Ca2 0.00454 0.00035 -0.00250
Ca3 0.00109 -0.00335 -0.00055
Ca4 0.00051 -0.00168 -0.00149
Ca5 0.00147 -0.00687 0.00883
Ca6 0.00215 0.01433 -0.00045
Sc1 -0.00008 0.00178 -0.00138
Sc2 -0.00114 0.00116 -0.00292
Sc3 0.01069 0.01563 0.02635
Sc4 -0.00072 -0.01036 -0.00313

O29 moved by -0.01500 -0.00001 0.00002
O1 -0.00784 -0.00445 0.00868
O2 -0.00274 0.00197 0.00349
O3 0.00189 -0.00366 -0.00727
O4 -0.00318 -0.00394 0.00080
O5 0.00016 -0.00347 -0.00019
O6 0.00122 0.00057 -0.00298
O7 -0.00117 -0.00011 -0.00240
O8 -0.00180 0.00465 -0.00256
O9 -0.00188 -0.00041 -0.00247
O10 -0.00294 0.01575 -0.00239
O11 -0.00063 -0.00169 -0.00382
O12 -0.00071 0.00020 -0.00115
O13 0.00029 0.00198 0.00352
O14 0.00380 -0.00208 -0.00110
O15 0.00607 -0.00404 -0.00045
O16 0.00192 0.00182 -0.00146
O17 0.00322 0.00726 -0.00096
O18 0.00637 -0.00204 -0.00192
O19 0.00334 -0.00385 -0.00099
O20 -0.06046 -0.01680 -0.03081
O21 -0.00079 -0.00710 -0.00009
O22 0.00373 -0.00470 0.00582
O23 -0.00397 -0.02075 -0.00410
O24 -0.01205 -0.02167 -0.00093
O25 -0.00354 -0.00067 -0.00723
O26 -0.00480 0.00157 0.00034
O27 -0.00524 -0.00816 0.00116
O28 0.00149 -0.00726 -0.00526
O29 0.45845 0.24851 0.08524
O30 -0.06684 -0.01565 0.02588
O31 -0.00264 -0.00371 -0.00800
O32 0.01931 0.01234 0.00493
P1 0.00134 0.00121 0.00010
P2 -0.00907 -0.00903 -0.00162
P3 -0.00297 0.00026 0.00389
P4 0.00003 0.00326 0.00231
P5 0.00230 0.00362 0.00508
P6 0.00297 -0.00184 0.00309
P7 -0.00254 0.01777 -0.00638
P8 -0.30260 -0.16325 -0.04857
Ca1 -0.00354 0.00115 0.00753
Ca2 0.00452 -0.00090 0.00123
Ca3 0.00055 -0.00367 0.00202
Ca4 -0.00016 0.00297 0.00053
Ca5 -0.00247 0.00313 -0.00282
Ca6 -0.00347 -0.01203 -0.00201
Sc1 -0.00102 0.00280 0.00469
Sc2 -0.00047 -0.00113 0.00648
Sc3 -0.01215 -0.01685 -0.02550
Sc4 0.00072 0.01216 -0.00138

O29 moved by 0.00083 0.01498 0.00001
O1 -0.00758 -0.00352 0.00874
O2 -0.00490 0.00482 0.00868
O3 0.00149 -0.00406 -0.00393
O4 -0.00284 -0.00338 0.00211
O5 -0.00013 0.00234 0.00081
O6 0.00136 -0.00144 -0.00374
O7 -0.00069 0.00025 -0.00060
O8 -0.00187 0.00372 -0.00072
O9 0.00136 -0.00017 0.00435
O10 -0.00688 0.01252 -0.00448
O11 -0.00185 -0.00254 -0.00085
O12 -0.00070 0.00233 0.00184
O13 0.00167 0.00092 0.00634
O14 0.00310 -0.00133 0.00038
O15 0.00418 -0.00197 0.00405
O16 0.00168 0.00292 -0.00145
O17 0.00075 -0.00129 -0.00476
O18 -0.00533 0.00323 0.01226
O19 0.00070 0.00573 -0.00194
O20 0.01515 -0.02067 0.00852
O21 -0.00053 -0.00854 0.00325
O22 -0.00204 0.01013 0.00059
O23 0.03963 0.07639 0.01938
O24 0.01011 0.01900 0.00330
O25 -0.00076 0.00218 -0.00227
O26 -0.00334 0.00172 -0.00216
O27 0.00510 0.00731 -0.00588
O28 0.00317 0.00042 -0.00509
O29 -0.26201 -0.28179 -0.03606
O30 0.03168 -0.00790 -0.01816
O31 0.00262 0.00093 0.00245
O32 0.02278 0.00948 0.00209
P1 0.00216 -0.00069 -0.00925
P2 -0.00932 -0.00925 -0.00235
P3 -0.00238 0.00119 -0.00126
P4 0.00002 0.00089 -0.00156
P5 0.00371 -0.00353 -0.00420
P6 0.00006 -0.00095 0.00472
P7 -0.00312 -0.02217 0.00274
P8 0.16542 0.19544 0.01995
Ca1 -0.00135 0.00357 -0.00524
Ca2 0.00457 0.00087 -0.00043
Ca3 0.00086 -0.00357 0.00110
Ca4 0.00011 -0.00238 -0.00157
Ca5 -0.00091 -0.00810 0.01113
Ca6 0.00344 0.01580 -0.00304
Sc1 0.00024 0.00077 0.00036
Sc2 -0.00136 0.00224 -0.00074
Sc3 -0.00395 0.02640 0.00399
Sc4 -0.00328 -0.02422 -0.01137

O29 moved by -0.00083 -0.01498 -0.00001
O1 -0.00804 -0.00609 0.01079
O2 -0.00257 0.00181 0.00315
O3 0.00173 -0.00316 -0.00559
O4 -0.00316 -0.00428 0.00170
O5 0.00095 -0.00385 -0.00049
O6 0.00126 0.00159 -0.00016
O7 -0.00101 -0.00051 -0.00134
O8 -0.00189 0.00469 -0.00188
O9 -0.00106 -0.00033 -0.00412
O10 -0.00297 0.01530 0.00024
O11 -0.00100 -0.00153 -0.00260
O12 -0.00073 0.00065 -0.00024
O13 0.00077 0.00208 0.00472
O14 0.00366 -0.00221 -0.00032
O15 0.00680 -0.00381 -0.00273
O16 0.00161 0.00015 0.00008
O17 0.00449 0.00232 0.00837
O18 0.00514 -0.00429 -0.01300
O19 0.00344 -0.00602 -0.00172
O20 -0.00927 0.01431 -0.00003
O21 -0.00058 -0.00536 -0.00028
O22 0.00307 -0.00857 0.00444
O23 -0.04426 -0.06712 -0.02122
O24 -0.01093 -0.01837 -0.00550
O25 -0.00426 0.00093 -0.00930
O26 -0.00355 0.00104 0.00140
O27 -0.00718 -0.01170 0.00130
O28 0.00098 -0.01293 -0.00485
O29 0.26856 0.28327 0.04359
O30 -0.02832 0.01187 0.00864
O31 0.00122 -0.00128 -0.00472
O32 0.01902 0.01126 0.00704
P1 0.00055 -0.00018 0.00240
P2 -0.00869 -0.00557 -0.00535
P3 -0.00271 -0.00032 0.00164
P4 -0.00001 0.00341 0.00058
P5 -0.00397 0.00371 0.00845
P6 0.00108 0.00096 -0.00285
P7 -0.00021 0.02317 -0.00366
P8 -0.18027 -0.20147 -0.02507
Ca1 -0.00143 -0.00307 0.00423
Ca2 0.00448 -0.00141 -0.00080
Ca3 0.00078 -0.00346 0.00041
Ca4 0.00023 0.00370 0.00060
Ca5 -0.00003 0.00424 -0.00525
Ca6 -0.00467 -0.01345 0.00043
Sc1 -0.00135 0.00381 0.00301
Sc2 -0.00025 -0.00221 0.00437
Sc3 0.00116 -0.02789 -0.00550
Sc4 0.00338 0.02620 0.00703

O29 moved by 0.00008 0.00110 0.01496
O1 -0.00771 -0.00962 0.01655
O2 -0.00569 0.00564 0.01067
O3 0.00063 -0.00211 0.00205
O4 -0.00264 -0.00433 0.00609
O5 -0.00096 0.00454 0.00104
O6 0.00129 0.00101 0.00351
O7 0.00014 -0.00091 0.00406
O8 -0.00223 0.00300 0.00257
O9 0.00361 -0.00005 0.00873
O10 -0.00234 0.01004 0.00571
O11 -0.00340 -0.00256 0.00463
O12 -0.00066 0.00478 0.00632
O13 0.00387 0.00060 0.01155
O14 0.00230 -0.00144 0.00391
O15 0.00503 -0.00164 0.00145
O16 0.00060 -0.00070 0.00249
O17 0.00188 -0.01102 0.01417
O18 -0.01139 0.01315 0.01917
O19 0.00300 0.00085 -0.00864
O20 0.04829 0.00963 0.01072
O21 -0.00068 -0.00510 0.00473
O22 -0.00389 0.00114 -0.00780
O23 0.01190 0.03289 -0.01959
O24 0.00540 0.01865 -0.01450
O25 -0.00215 0.00415 -0.00468
O26 -0.00125 -0.00025 0.00246
O27 0.00301 0.00208 -0.01055
O28 0.00164 -0.01028 -0.00482
O29 -0.10830 -0.06077 -0.20569
O30 -0.01571 -0.01596 -0.02179
O31 0.00468 0.00462 0.00883
O32 0.02036 0.00876 0.00993
P1 0.00190 -0.00467 -0.00886
P2 -0.00999 0.00210 -0.01173
P3 -0.00160 0.00047 -0.01079
P4 -0.00011 0.00028 -0.00966
P5 0.00355 -0.00895 -0.01001
P6 -0.00159 0.00529 -0.01133
P7 0.00040 -0.01207 0.01735
P8 0.03249 0.02164 0.12102
Ca1 -0.00142 -0.00447 -0.01087
Ca2 0.00471 -0.00072 -0.00880
Ca3 0.00135 -0.00274 -0.00541
Ca4 -0.00027 -0.00303 -0.00166
Ca5 -0.00073 0.00262 0.01129
Ca6 -0.00794 0.00342 0.01849
Sc1 -0.00028 0.00346 -0.00837
Sc2 -0.00291 0.00085 -0.01054
Sc3 0.03434 0.00215 0.07360
Sc4 -0.00051 -0.00440 0.00302

O29 moved by -0.00008 -0.00110 -0.01496
O1 -0.00792 0.00001 0.00305
O2 -0.00181 0.00102 0.00125
O3 0.00258 -0.00510 -0.01150
O4 -0.00336 -0.00332 -0.00225
O5 0.00175 -0.00593 -0.00073
O6 0.00134 -0.00087 -0.00735
O7 -0.00183 0.00064 -0.00595
O8 -0.00153 0.00539 -0.00512
O9 -0.00325 -0.00044 -0.00839
O10 -0.00756 0.01786 -0.01000
O11 0.00053 -0.00153 -0.00800
O12 -0.00077 -0.00176 -0.00466
O13 -0.00139 0.00239 -0.00043
O14 0.00444 -0.00210 -0.00382
O15 0.00590 -0.00417 -0.00002
O16 0.00267 0.00373 -0.00384
O17 0.00334 0.01175 -0.01036
O18 0.01095 -0.01380 -0.01951
O19 0.00115 -0.00111 0.00484
O20 -0.04331 -0.01626 -0.00243
O21 -0.00043 -0.00886 -0.00172
O22 0.00482 0.00049 0.01273
O23 -0.01491 -0.02063 0.01880
O24 -0.00634 -0.01782 0.01195
O25 -0.00279 -0.00108 -0.00678
O26 -0.00560 0.00297 -0.00321
O27 -0.00498 -0.00636 0.00583
O28 0.00254 -0.00209 -0.00500
O29 0.09445 0.05158 0.20446
O30 0.01971 0.01949 0.01172
O31 -0.00075 -0.00488 -0.01087
O32 0.02143 0.01201 -0.00073
P1 0.00084 0.00385 0.00183
P2 -0.00795 -0.01702 0.00387
P3 -0.00349 0.00041 0.01106
P4 0.00012 0.00400 0.00858
P5 -0.00378 0.00896 0.01412
P6 0.00268 -0.00518 0.01305
P7 -0.00373 0.01287 -0.01801
P8 -0.03180 -0.02073 -0.12291
Ca1 -0.00135 0.00505 0.00981
Ca2 0.00434 0.00018 0.00750
Ca3 0.00030 -0.00428 0.00687
Ca4 0.00061 0.00426 0.00072
Ca5 -0.00021 -0.00646 -0.00514
Ca6 0.00680 -0.00087 -0.02090
Sc1 -0.00081 0.00111 0.01162
Sc2 0.00127 -0.00080 0.01402
Sc3 -0.03342 -0.00258 -0.07039
Sc4 0.00048 0.00603 -0.00759

O30 moved by 0.01500 0.00001 -0.00002
O1 -0.00777 -0.00385 0.00744
O2 -0.00236 0.00204 0.00292
O3 0.00202 -0.00406 -0.00742
O4 -0.00315 -0.00364 0.00010
O5 0.00072 -0.00446 -0.00012
O6 0.00100 -0.00026 -0.00440
O7 -0.00129 0.00005 -0.00301
O8 -0.00174 0.00489 -0.00304
O9 -0.00131 -0.00061 -0.00255
O10 -0.00526 0.01423 -0.00356
O11 -0.00057 -0.00176 -0.00432
O12 -0.00072 0.00005 -0.00146
O13 0.00008 0.00191 0.00300
O14 0.00388 -0.00194 -0.00160
O15 0.00674 -0.00354 -0.00238
O16 0.00233 0.00310 -0.00184
O17 0.02252 0.00677 -0.00440
O18 0.01654 -0.00627 -0.00745
O19 0.00246 -0.00171 0.00151
O20 -0.00721 -0.00194 0.01115
O21 -0.00037 -0.00630 -0.00024
O22 0.00347 -0.00196 0.00708
O23 0.01053 -0.02588 -0.04143
O24 -0.00079 -0.01089 0.00704
O25 -0.00363 0.00140 -0.00787
O26 -0.00339 0.00260 -0.00162
O27 -0.00454 -0.00495 0.00193
O28 0.00183 -0.00807 -0.00657
O29 0.06409 0.02355 -0.01858
O30 -0.30150 0.05233 0.24611
O31 0.00159 -0.00304 -0.00540
O32 0.02087 0.01040 0.00285
P1 -0.00032 -0.00013 0.00141
P2 -0.00933 -0.00816 -0.00046
P3 -0.00286 0.00008 0.00471
P4 0.00000 0.00298 0.00327
P5 0.00130 0.00456 0.00772
P6 0.00262 -0.00329 0.00837
P7 -0.00246 0.00850 -0.00898
P8 0.16740 -0.01631 -0.16423
Ca1 -0.00099 -0.00069 0.00335
Ca2 0.00453 -0.00034 0.00222
Ca3 0.00068 -0.00395 0.00342
Ca4 0.00000 0.00251 -0.00042
Ca5 0.00628 -0.00334 -0.00515
Ca6 -0.00333 -0.00181 -0.00125
Sc1 -0.00093 0.00235 0.00624
Sc2 -0.00020 -0.00011 0.00717
Sc3 0.01820 -0.02447 -0.02994
Sc4 0.00431 0.01351 0.00073

O30 moved by -0.01500 -0.00001 0.00002
O1 -0.00785 -0.00578 0.01216
O2 -0.00514 0.00462 0.00898
O3 0.00119 -0.00314 -0.00203
O4 -0.00285 -0.00402 0.00375
O5 0.00008 0.00308 0.00044
O6 0.00164 0.00041 0.00059
O7 -0.00040 -0.00032 0.00112
O8 -0.00203 0.00350 0.00049
O9 0.00166 0.00013 0.00287
O10 -0.00462 0.01361 -0.00064
O11 -0.00230 -0.00232 0.00095
O12 -0.00071 0.00297 0.00313
O13 0.00240 0.00108 0.00813
O14 0.00286 -0.00159 0.00170
O15 0.00420 -0.00225 0.00378
O16 0.00094 -0.00009 0.00050
O17 -0.01748 -0.00610 0.00850
O18 -0.01716 0.00550 0.00686
O19 0.00168 0.00145 -0.00526
O20 0.01261 -0.00489 -0.00210
O21 -0.00075 -0.00762 0.00325
O22 -0.00251 0.00357 -0.00215
O23 -0.01413 0.03719 0.03968
O24 -0.00015 0.01161 -0.00957
O25 -0.00134 0.00169 -0.00364
O26 -0.00342 0.00011 0.00088
O27 0.00254 0.00066 -0.00660
O28 0.00233 -0.00440 -0.00331
O29 -0.07224 -0.02907 0.02153
O30 0.30291 -0.05155 -0.24424
O31 0.00232 0.00277 0.00330
O32 0.02092 0.01034 0.00636
P1 0.00306 -0.00072 -0.00838
P2 -0.00864 -0.00666 -0.00737
P3 -0.00222 0.00080 -0.00445
P4 0.00000 0.00130 -0.00436
P5 -0.00155 -0.00455 -0.00362
P6 -0.00160 0.00346 -0.00676
P7 -0.00088 -0.00770 0.00827
P8 -0.16195 0.01681 0.14863
Ca1 -0.00180 0.00120 -0.00443
Ca2 0.00452 -0.00020 -0.00353
Ca3 0.00097 -0.00307 -0.00197
Ca4 0.00034 -0.00127 -0.00054
Ca5 -0.00719 -0.00064 0.01129
Ca6 0.00148 0.00371 -0.00057
Sc1 -0.00017 0.00224 -0.00299
Sc2 -0.00144 0.00016 -0.00370
Sc3 -0.02385 0.02579 0.03030
Sc4 -0.00430 -0.01174 -0.00519

O30 moved by 0.00083 0.01498 0.00001
O1 -0.00775 -0.00385 0.00951
O2 -0.00453 0.00400 0.00775
O3 0.00149 -0.00376 -0.00460
O4 -0.00279 -0.00323 0.00176
O5 -0.00060 0.00659 0.00037
O6 0.00184 -0.00282 -0.00383
O7 -0.00071 0.00033 -0.00065
O8 -0.00189 0.00347 -0.00100
O9 0.00148 0.00025 0.00435
O10 -0.00549 0.01467 -0.00323
O11 -0.00183 -0.00256 -0.00091
O12 -0.00071 0.00276 0.00195
O13 0.00168 0.00069 0.00617
O14 0.00309 -0.00122 0.00024
O15 0.00425 -0.00274 0.00426
O16 0.00093 0.00206 -0.00231
O17 0.00084 -0.00919 -0.00057
O18 -0.00577 0.01032 0.01160
O19 -0.00137 0.00885 -0.00078
O20 0.00657 -0.02107 -0.01732
O21 -0.00068 -0.00882 0.00243
O22 -0.00173 0.00783 0.00019
O23 -0.03372 0.02481 0.04779
O24 -0.00324 0.02474 -0.00682
O25 -0.00146 0.00062 -0.00291
O26 -0.00083 0.00068 -0.00507
O27 0.00359 0.00728 -0.00164
O28 0.00270 -0.00215 -0.00357
O29 0.01628 -0.01262 -0.01611
O30 0.03825 -0.14098 -0.00521
O31 0.00183 0.00247 0.00472
O32 0.02149 0.01126 0.00389
P1 0.00259 0.00106 -0.00784
P2 -0.00911 -0.01038 -0.00419
P3 -0.00247 0.00155 -0.00066
P4 0.00004 0.00046 -0.00148
P5 0.00330 -0.00868 -0.00959
P6 -0.00307 0.00283 0.00423
P7 -0.00443 -0.02398 0.00293
P8 0.01072 0.10126 -0.01747
Ca1 -0.00227 0.00369 -0.00051
Ca2 0.00454 0.00001 -0.00059
Ca3 0.00102 -0.00328 0.00231
Ca4 0.00023 -0.00497 -0.00062
Ca5 -0.00121 0.00400 0.00700
Ca6 -0.00025 -0.00354 0.00550
Sc1 -0.00009 0.00147 0.00073
Sc2 -0.00102 0.00279 -0.00157
Sc3 -0.02661 0.03125 0.00249
Sc4 -0.00311 -0.01420 -0.01106

O30 moved by -0.00083 -0.01498 -0.00001
O1 -0.00787 -0.00579 0.01010
O2 -0.00296 0.00265 0.00413
O3 0.00173 -0.00344 -0.00485
O4 -0.00321 -0.00444 0.00209
O5 0.00140 -0.00811 -0.00002
O6 0.00078 0.00299 -0.00002
O7 -0.00098 -0.00060 -0.00124
O8 -0.00187 0.00493 -0.00155
O9 -0.00114 -0.00076 -0.00406
O10 -0.00437 0.01317 -0.00096
O11 -0.00104 -0.00152 -0.00248
O12 -0.00072 0.00024 -0.00029
O13 0.00079 0.00230 0.00495
O14 0.00366 -0.00232 -0.00015
O15 0.00670 -0.00305 -0.00289
O16 0.00237 0.00102 0.00099
O17 0.00433 0.01022 0.00413
O18 0.00560 -0.01122 -0.01232
O19 0.00557 -0.00916 -0.00299
O20 -0.00112 0.01422 0.02593
O21 -0.00043 -0.00510 0.00056
O22 0.00266 -0.00626 0.00469
O23 0.03094 -0.01313 -0.04961
O24 0.00208 -0.02390 0.00430
O25 -0.00351 0.00247 -0.00863
O26 -0.00609 0.00208 0.00436
O27 -0.00562 -0.01168 -0.00312
O28 0.00147 -0.01034 -0.00632
O29 -0.02519 0.00611 0.02020
O30 -0.03272 0.14653 -0.00827
O31 0.00203 -0.00280 -0.00688
O32 0.02030 0.00948 0.00533
P1 0.00015 -0.00192 0.00090
P2 -0.00886 -0.00442 -0.00363
P3 -0.00261 -0.00068 0.00093
P4 -0.00004 0.00383 0.00040
P5 -0.00358 0.00884 0.01376
P6 0.00422 -0.00285 -0.00243
P7 0.00113 0.02496 -0.00357
P8 -0.01220 -0.10138 0.01733
Ca1 -0.00052 -0.00320 -0.00057
Ca2 0.00451 -0.00056 -0.00072
Ca3 0.00062 -0.00375 -0.00088
Ca4 0.00011 0.00628 -0.00037
Ca5 0.00077 -0.00936 -0.00029
Ca6 -0.00152 0.00551 -0.00739
Sc1 -0.00101 0.00312 0.00254
Sc2 -0.00061 -0.00275 0.00508
Sc3 0.02277 -0.03242 -0.00285
Sc4 0.00310 0.01598 0.00669

O30 moved by 0.00008 0.00110 0.01496
O1 -0.00796 -0.00829 0.01591
O2 -0.00644 0.00637 0.01245
O3 0.00062 -0.00238 0.00278
O4 -0.00280 -0.00479 0.00683
O5 -0.00022 0.00180 0.00033
O6 0.00070 0.00292 0.00466
O7 0.00021 -0.00104 0.00427
O8 -0.00224 0.00310 0.00318
O9 0.00265 0.00002 0.00497
O10 -0.00603 0.01065 0.00293
O11 -0.00345 -0.00240 0.00471
O12 -0.00073 0.00437 0.00605
O13 0.00391 0.00105 0.01199
O14 0.00229 -0.00172 0.00420
O15 0.00406 -0.00121 0.00396
O16 0.00006 -0.00174 0.00272
O17 -0.00030 -0.00545 0.01261
O18 -0.00249 0.00928 0.00590
O19 0.00528 -0.00203 -0.01127
O20 -0.01169 -0.01718 0.06449
O21 -0.00054 -0.00659 0.00527
O22 -0.00392 0.00353 -0.00616
O23 -0.03144 0.03907 0.02269
O24 0.00059 0.00776 -0.01359
O25 -0.00085 0.00402 -0.00235
O26 -0.00489 -0.00305 0.00830
O27 0.00238 0.00036 -0.01199
O28 0.00189 -0.00682 -0.00370
O29 -0.03293 -0.01548 -0.01479
O30 0.23705 -0.02063 -0.46253
O31 0.00126 0.00573 0.00520
O32 0.02109 0.00768 0.00972
P1 0.00263 -0.00360 -0.01260
P2 -0.00754 -0.00052 -0.01187
P3 -0.00166 0.00020 -0.01166
P4 -0.00005 0.00122 -0.00982
P5 -0.00241 -0.00807 -0.00572
P6 0.00501 0.00445 -0.01535
P7 -0.00193 -0.00499 0.01699
P8 -0.14690 0.01004 0.34329
Ca1 -0.00014 -0.00285 -0.01361
Ca2 0.00442 -0.00014 -0.00837
Ca3 0.00083 -0.00249 -0.00790
Ca4 0.00004 -0.00058 -0.00034
Ca5 -0.00282 0.00339 0.02250
Ca6 -0.00524 0.01187 0.00110
Sc1 0.00016 0.00272 -0.00955
Sc2 -0.00233 -0.00132 -0.01009
Sc3 -0.00330 -0.00120 0.03526
Sc4 -0.00392 -0.01504 -0.00197

O30 moved by -0.00008 -0.00110 -0.01496
O1 -0.00766 -0.00130 0.00364
O2 -0.00104 0.00025 -0.00061
O3 0.00260 -0.00484 -0.01232
O4 -0.00319 -0.00286 -0.00302
O5 0.00104 -0.00328 -0.00005
O6 0.00193 -0.00278 -0.00856
O7 -0.00191 0.00078 -0.00622
O8 -0.00152 0.00530 -0.00577
O9 -0.00234 -0.00050 -0.00477
O10 -0.00380 0.01725 -0.00719
O11 0.00061 -0.00168 -0.00816
O12 -0.00070 -0.00139 -0.00445
O13 -0.00147 0.00195 -0.00093
O14 0.00447 -0.00182 -0.00415
O15 0.00689 -0.00461 -0.00257
O16 0.00321 0.00478 -0.00411
O17 0.00544 0.00638 -0.00899
O18 0.00238 -0.01029 -0.00675
O19 -0.00111 0.00172 0.00756
O20 0.01759 0.01127 -0.05866
O21 -0.00058 -0.00736 -0.00230
O22 0.00495 -0.00199 0.01121
O23 0.02891 -0.02804 -0.02413
O24 -0.00159 -0.00736 0.01124
O25 -0.00413 -0.00099 -0.00916
O26 -0.00203 0.00572 -0.00898
O27 -0.00444 -0.00472 0.00741
O28 0.00228 -0.00559 -0.00615
O29 0.02425 0.00925 0.01939
O30 -0.25594 0.02362 0.48301
O31 0.00260 -0.00597 -0.00734
O32 0.02070 0.01314 -0.00058
P1 0.00011 0.00281 0.00569
P2 -0.01046 -0.01445 0.00411
P3 -0.00344 0.00068 0.01206
P4 0.00006 0.00308 0.00884
P5 0.00206 0.00816 0.01007
P6 -0.00387 -0.00440 0.01719
P7 -0.00144 0.00605 -0.01789
P8 0.16838 -0.00903 -0.37410
Ca1 -0.00269 0.00345 0.01272
Ca2 0.00463 -0.00041 0.00714
Ca3 0.00081 -0.00454 0.00941
Ca4 0.00031 0.00187 -0.00058
Ca5 0.00193 -0.00740 -0.01645
Ca6 0.00358 -0.01011 -0.00315
Sc1 -0.00127 0.00186 0.01291
Sc2 0.00073 0.00135 0.01371
Sc3 0.00023 0.00003 -0.03662
Sc4 0.00394 0.01697 -0.00256

O31 moved by 0.01500 0.00001 -0.00002
O1 -0.00781 -0.00488 0.00972
O2 -0.00371 0.00339 0.00579
O3 0.00246 -0.00371 -0.00536
O4 -0.00296 -0.00320 0.00193
O5 0.00983 0.02469 -0.00415
O6 0.00665 0.00640 -0.00541
O7 -0.00085 -0.00019 -0.00081
O8 -0.00145 0.00496 -0.00148
O9 0.07165 0.00961 0.02191
O10 -0.00489 0.01375 -0.00222
O11 0.00320 -0.00074 -0.00564
O12 0.00167 -0.00002 0.00059
O13 0.00100 0.00097 0.00627
O14 0.00371 -0.00129 0.00049
O15 0.00561 -0.00271 0.00037
O16 0.00310 0.00152 -0.00054
O17 0.00556 0.00356 0.00356
O18 0.07217 0.00272 -0.02098
O19 0.00256 0.00017 -0.00248
O20 0.00345 -0.00307 0.00429
O21 -0.00056 -0.00670 0.00123
O22 0.00048 0.00043 0.00188
O23 -0.00153 0.00669 -0.00074
O24 -0.00021 -0.00241 0.00051
O25 -0.00265 0.00176 -0.00612
O26 -0.00529 0.00420 0.00024
O27 -0.00114 -0.00208 -0.00376
O28 0.00205 -0.00653 -0.00532
O29 0.00016 -0.00267 0.00476
O30 0.00143 0.00173 -0.00544
O31 -0.45182 -0.18914 0.01991
O32 0.02080 0.01019 0.00442
P1 0.00137 -0.00076 -0.00298
P2 -0.00899 -0.00698 -0.00353
P3 -0.00506 -0.00038 -0.00048
P4 -0.00028 0.00111 -0.00178
P5 0.30747 0.14340 -0.01450
P6 0.00188 -0.00883 -0.00089
P7 -0.00165 0.00231 0.00193
P8 -0.00152 -0.00136 -0.00032
Ca1 -0.00139 0.00013 -0.00024
Ca2 0.00464 0.00022 -0.00026
Ca3 0.00005 -0.00509 0.00052
Ca4 0.00245 -0.00016 -0.00111
Ca5 -0.00157 -0.00661 0.00442
Ca6 -0.00086 0.00144 -0.00076
Sc1 -0.00051 0.00171 0.00151
Sc2 -0.01444 0.00669 0.01382
Sc3 -0.01415 0.00540 -0.01173
Sc4 -0.00011 0.00038 -0.00102

O31 moved by -0.01500 -0.00001 0.00002
O1 -0.00782 -0.00472 0.00984
O2 -0.00376 0.00324 0.00605
O3 0.00075 -0.00351 -0.00416
O4 -0.00304 -0.00446 0.00189
O5 -0.00940 -0.02601 0.00444
O6 -0.00404 -0.00643 0.00160
O7 -0.00085 -0.00008 -0.00113
O8 -0.00232 0.00344 -0.00111
O9 -0.07013 -0.00945 -0.02067
O10 -0.00497 0.01413 -0.00203
O11 -0.00609 -0.00335 0.00223
O12 -0.00303 0.00298 0.00097
O13 0.00146 0.00202 0.00475
O14 0.00306 -0.00225 -0.00043
O15 0.00534 -0.00310 0.00101
O16 0.00016 0.00151 -0.00082
O17 -0.00034 -0.00267 0.00007
O18 -0.07129 -0.00334 0.01918
O19 0.00160 -0.00048 -0.00124
O20 0.00217 -0.00356 0.00396
O21 -0.00056 -0.00724 0.00175
O22 0.00052 0.00112 0.00312
O23 -0.00182 0.00507 -0.00045
O24 -0.00078 0.00293 -0.00283
O25 -0.00233 0.00129 -0.00542
O26 -0.00154 -0.00141 -0.00098
O27 -0.00092 -0.00230 -0.00087
O28 0.00211 -0.00591 -0.00455
O29 -0.00906 -0.00355 -0.00056
O30 0.00216 0.00190 -0.00412
O31 0.42472 0.16927 -0.01974
O32 0.02099 0.01059 0.00474
P1 0.00137 -0.00006 -0.00393
P2 -0.00899 -0.00792 -0.00424
P3 0.00001 0.00126 0.00084
P4 0.00030 0.00320 0.00078
P5 -0.27737 -0.12514 0.01625
P6 -0.00089 0.00896 0.00267
P7 -0.00170 -0.00128 -0.00275
P8 0.00154 0.00171 -0.00259
Ca1 -0.00142 0.00042 -0.00072
Ca2 0.00441 -0.00076 -0.00099
Ca3 0.00162 -0.00195 0.00099
Ca4 -0.00242 0.00192 0.00020
Ca5 0.00061 0.00285 0.00152
Ca6 -0.00089 0.00036 -0.00116
Sc1 -0.00060 0.00287 0.00183
Sc2 0.01230 -0.00664 -0.00992
Sc3 0.01098 -0.00695 0.01019
Sc4 0.00013 0.00150 -0.00344

O31 moved by 0.00083 0.01498 0.00001
O1 -0.00780 -0.00525 0.01031
O2 -0.00397 0.00386 0.00634
O3 0.00178 -0.00400 -0.00608
O4 -0.00221 -0.00166 0.00247
O5 0.04808 0.04922 -0.01035
O6 0.00726 0.00825 -0.00554
O7 -0.00017 0.00034 0.00112
O8 -0.00182 0.00615 -0.00206
O9 0.01700 -0.01748 0.00607
O10 -0.00488 0.01338 -0.00187
O11 0.00021 -0.00177 -0.00427
O12 -0.00231 0.00343 0.00985
O13 -0.00042 0.00121 0.00147
O14 0.00233 0.00001 0.00161
O15 0.00556 -0.00245 0.00043
O16 0.00509 0.01552 0.00034
O17 0.00610 0.00741 0.00166
O18 0.00648 -0.02032 -0.00253
O19 0.00293 0.00092 -0.00813
O20 0.00366 -0.00352 0.00633
O21 -0.00058 -0.00651 0.00135
O22 -0.00020 0.00026 0.00020
O23 -0.00215 0.00936 0.00045
O24 -0.00176 -0.00538 -0.00422
O25 -0.00262 0.00209 -0.00599
O26 -0.00263 0.01211 -0.00047
O27 -0.00007 -0.00169 -0.00555
O28 0.00203 -0.00673 -0.00529
O29 -0.00060 -0.00217 0.00692
O30 -0.00112 0.00462 0.00079
O31 -0.20561 -0.24287 0.01034
O32 0.02079 0.00990 0.00474
P1 0.00148 -0.00130 -0.00345
P2 -0.00895 -0.00622 -0.00415
P3 -0.00161 -0.00062 0.00276
P4 -0.00035 -0.00288 -0.00562
P5 0.14721 0.18172 -0.00533
P6 -0.00623 -0.01919 0.00313
P7 -0.00240 0.00393 0.00723
P8 0.00057 -0.00295 -0.00588
Ca1 -0.00137 -0.00007 -0.00081
Ca2 0.00469 0.00082 -0.00073
Ca3 0.00123 -0.00984 0.00181
Ca4 0.00014 0.01130 -0.00191
Ca5 -0.00069 -0.01478 0.00638
Ca6 -0.00067 0.00286 -0.00108
Sc1 -0.00070 0.00060 0.00037
Sc2 -0.00970 0.01847 0.01017
Sc3 -0.01078 0.01305 -0.01288
Sc4 -0.00028 -0.00114 -0.00044

O31 moved by -0.00083 -0.01498 -0.00001
O1 -0.00782 -0.00436 0.00925
O2 -0.00351 0.00277 0.00551
O3 0.00145 -0.00321 -0.00343
O4 -0.00380 -0.00603 0.00136
O5 -0.04580 -0.04872 0.01027
O6 -0.00475 -0.00812 0.00180
O7 -0.00153 -0.00062 -0.00306
O8 -0.00195 0.00227 -0.00052
O9 -0.01696 0.01669 -0.00590
O10 -0.00497 0.01450 -0.00237
O11 -0.00305 -0.00229 0.00080
O12 0.00085 -0.00052 -0.00824
O13 0.00286 0.00182 0.00962
O14 0.00444 -0.00357 -0.00154
O15 0.00539 -0.00336 0.00094
O16 -0.00181 -0.01240 -0.00167
O17 -0.00093 -0.00643 0.00191
O18 -0.00703 0.01916 0.00186
O19 0.00125 -0.00128 0.00435
O20 0.00197 -0.00310 0.00190
O21 -0.00054 -0.00742 0.00162
O22 0.00120 0.00127 0.00479
O23 -0.00119 0.00241 -0.00166
O24 0.00071 0.00582 0.00191
O25 -0.00236 0.00096 -0.00555
O26 -0.00428 -0.00947 -0.00025
O27 -0.00199 -0.00272 0.00088
O28 0.00213 -0.00572 -0.00459
O29 -0.00827 -0.00403 -0.00272
O30 0.00472 -0.00096 -0.01048
O31 0.19953 0.23750 -0.01137
O32 0.02100 0.01089 0.00442
P1 0.00126 0.00047 -0.00345
P2 -0.00904 -0.00868 -0.00362
P3 -0.00350 0.00147 -0.00238
P4 0.00036 0.00725 0.00464
P5 -0.13755 -0.17880 0.00876
P6 0.00743 0.01920 -0.00137
P7 -0.00093 -0.00277 -0.00801
P8 -0.00062 0.00323 0.00300
Ca1 -0.00143 0.00062 -0.00014
Ca2 0.00436 -0.00136 -0.00051
Ca3 0.00041 0.00282 -0.00040
Ca4 -0.00049 -0.00854 0.00095
Ca5 -0.00029 0.01097 -0.00034
Ca6 -0.00108 -0.00106 -0.00085
Sc1 -0.00041 0.00398 0.00297
Sc2 0.00811 -0.01868 -0.00649
Sc3 0.00811 -0.01485 0.01143
Sc4 0.00029 0.00304 -0.00400

O31 moved by 0.00008 0.00110 0.01496
O1 -0.00802 -0.00686 0.01545
O2 -0.00584 0.00538 0.01141
O3 -0.00014 -0.00257 0.00251
O4 -0.00189 -0.00173 0.00311
O5 -0.00283 -0.00555 -0.02366
O6 -0.00147 -0.01255 -0.01127
O7 0.00013 0.00095 0.00341
O8 -0.00226 -0.00038 0.00197
O9 0.03365 0.01205 -0.00927
O10 -0.00442 0.01386 0.00227
O11 -0.00798 -0.00566 0.01010
O12 -0.00203 0.01625 0.01066
O13 0.00673 -0.00321 0.01427
O14 0.00101 0.00063 0.00249
O15 0.00381 -0.00377 0.00486
O16 0.00169 0.00123 -0.00693
O17 0.00375 0.00935 -0.00976
O18 -0.02705 -0.01182 -0.00767
O19 0.00338 -0.00335 -0.00599
O20 0.00472 -0.00303 0.01033
O21 -0.00061 -0.00833 0.00515
O22 0.00340 -0.00277 0.00650
O23 -0.00202 0.01064 0.00277
O24 0.00049 -0.01163 0.01217
O25 -0.00034 0.00078 -0.00095
O26 -0.00327 0.00067 -0.00774
O27 -0.00248 -0.00505 -0.00098
O28 0.00205 -0.00442 -0.00001
O29 0.00272 0.00015 0.01198
O30 -0.00274 0.00801 0.00143
O31 0.00808 -0.00688 -0.13514
O32 0.02123 0.01085 0.00897
P1 0.00221 -0.00042 -0.01251
P2 -0.00846 -0.00710 -0.01329
P3 -0.00020 0.00512 -0.01127
P4 0.00025 -0.00628 -0.00899
P5 -0.00760 0.00649 0.12510
P6 -0.00017 0.00235 0.02494
P7 -0.00423 0.01700 -0.00279
P8 -0.00243 -0.00633 -0.01059
Ca1 -0.00126 0.00009 -0.00732
Ca2 0.00435 -0.00145 -0.00796
Ca3 0.00073 -0.00034 0.00544
Ca4 0.00074 -0.00130 0.01900
Ca5 -0.00045 -0.00399 0.00817
Ca6 -0.00095 0.00158 -0.00905
Sc1 0.00023 0.00294 -0.00622
Sc2 0.00615 0.01308 -0.00377
Sc3 -0.00869 -0.01339 -0.00065
Sc4 -0.00168 0.00074 -0.01064

O31 moved by -0.00008 -0.00110 -0.01496
O1 -0.00761 -0.00274 0.00411
O2 -0.00163 0.00124 0.00044
O3 0.00334 -0.00463 -0.01199
O4 -0.00410 -0.00592 0.00068
O5 0.00316 0.00357 0.02411
O6 0.00405 0.01258 0.00734
O7 -0.00183 -0.00121 -0.00535
O8 -0.00151 0.00873 -0.00455
O9 -0.03323 -0.01242 0.00930
O10 -0.00544 0.01402 -0.00651
O11 0.00505 0.00155 -0.01337
O12 0.00051 -0.01306 -0.00895
O13 -0.00422 0.00615 -0.00310
O14 0.00573 -0.00416 -0.00244
O15 0.00714 -0.00204 -0.00347
O16 0.00157 0.00168 0.00554
O17 0.00145 -0.00844 0.01344
O18 0.02694 0.01095 0.00705
O19 0.00075 0.00306 0.00240
O20 0.00090 -0.00360 -0.00210
O21 -0.00051 -0.00562 -0.00217
O22 -0.00242 0.00438 -0.00149
O23 -0.00132 0.00108 -0.00396
O24 -0.00158 0.01236 -0.01478
O25 -0.00463 0.00227 -0.01057
O26 -0.00358 0.00202 0.00698
O27 0.00042 0.00068 -0.00360
O28 0.00212 -0.00801 -0.00985
O29 -0.01169 -0.00638 -0.00790
O30 0.00637 -0.00446 -0.01109
O31 -0.00034 0.00915 0.13257
O32 0.02056 0.00994 0.00021
P1 0.00052 -0.00039 0.00558
P2 -0.00952 -0.00781 0.00551
P3 -0.00487 -0.00420 0.01159
P4 -0.00024 0.01057 0.00802
P5 0.00511 -0.00789 -0.12058
P6 0.00125 -0.00215 -0.02315
P7 0.00094 -0.01618 0.00183
P8 0.00243 0.00671 0.00768
Ca1 -0.00155 0.00047 0.00635
Ca2 0.00470 0.00089 0.00670
Ca3 0.00091 -0.00664 -0.00386
Ca4 -0.00044 0.00257 -0.01989
Ca5 -0.00050 0.00035 -0.00233
Ca6 -0.00080 0.00021 0.00714
Sc1 -0.00134 0.00166 0.00958
Sc2 -0.00823 -0.01330 0.00872
Sc3 0.00551 0.01124 -0.00194
Sc4 0.00171 0.00116 0.00614

O32 moved by 0.01500 0.00001 -0.00002
O1 0.01705 0.02233 -0.00842
O2 -0.00542 0.00474 0.00680
O3 0.00089 -0.00469 -0.00769
O4 -0.00373 -0.00497 0.00140
O5 0.00042 -0.00106 0.00041
O6 0.00133 0.00071 -0.00136
O7 -0.00218 -0.00445 0.00269
O8 -0.00106 0.00706 -0.00211
O9 0.00048 -0.00052 0.00065
O10 0.11258 0.01007 0.01101
O11 0.00060 0.00100 0.00265
O12 -0.00039 0.00069 0.00129
O13 0.00161 0.00214 0.00565
O14 0.00471 -0.00221 -0.00142
O15 0.00778 -0.00038 -0.00068
O16 0.00170 0.00172 -0.00058
O17 0.00268 0.00065 0.00207
O18 -0.00017 -0.00054 -0.00014
O19 0.00184 -0.00038 -0.00123
O20 -0.00013 -0.00271 0.00431
O21 0.00225 0.00151 -0.00069
O22 0.00223 -0.00113 0.00345
O23 -0.00149 0.00886 0.00069
O24 -0.00115 -0.00140 -0.00159
O25 -0.00411 0.00385 -0.00736
O26 -0.00356 0.00154 -0.00018
O27 -0.00190 -0.00213 -0.00052
O28 0.01572 0.02351 0.01651
O29 -0.00286 -0.00131 0.00142
O30 0.00177 0.00242 -0.00468
O31 0.00184 -0.00026 -0.00076
O32 -0.63056 -0.24440 -0.09377
P1 0.00148 -0.00637 -0.00032
P2 0.45219 0.18877 0.05290
P3 -0.00550 -0.00363 0.00047
P4 -0.00247 0.00487 -0.00169
P5 -0.00020 0.00044 0.00149
P6 0.00065 -0.00054 0.00029
P7 -0.00029 0.00264 -0.00214
P8 -0.00019 -0.00218 -0.00234
Ca1 0.00819 0.00257 0.00091
Ca2 0.02110 0.01135 0.02755
Ca3 0.00081 -0.00416 0.00093
Ca4 0.00015 0.00094 -0.00083
Ca5 -0.00055 -0.00223 0.00224
Ca6 0.00233 0.00076 -0.01034
Sc1 0.00751 -0.00430 0.01057
Sc2 -0.00033 0.00038 -0.00043
Sc3 -0.00115 -0.00085 -0.00045
Sc4 -0.00255 -0.00867 -0.00656

O32 moved by -0.01500 -0.00001 0.00002
O1 -0.03232 -0.03116 0.02757
O2 -0.00207 0.00188 0.00508
O3 0.00225 -0.00242 -0.00165
O4 -0.00227 -0.00270 0.00240
O5 0.00039 -0.00043 -0.00010
O6 0.00129 -0.00056 -0.00253
O7 0.00053 0.00417 -0.00456
O8 -0.00271 0.00139 -0.00046
O9 -0.00017 0.00003 -0.00043
O10 -0.12047 0.01710 -0.01438
O11 -0.00352 -0.00513 -0.00614
O12 -0.00104 0.00229 0.00033
O13 0.00083 0.00086 0.00545
O14 0.00206 -0.00133 0.00147
O15 0.00314 -0.00541 0.00208
O16 0.00158 0.00133 -0.00079
O17 0.00255 0.00035 0.00155
O18 -0.00001 -0.00047 -0.00067
O19 0.00232 0.00008 -0.00249
O20 0.00567 -0.00382 0.00375
O21 -0.00335 -0.01556 0.00367
O22 -0.00126 0.00270 0.00153
O23 -0.00188 0.00293 -0.00190
O24 0.00011 0.00192 -0.00077
O25 -0.00085 -0.00079 -0.00415
O26 -0.00332 0.00120 -0.00057
O27 -0.00015 -0.00225 -0.00413
O28 -0.01188 -0.03569 -0.02618
O29 -0.00604 -0.00491 0.00278
O30 0.00182 0.00122 -0.00497
O31 0.00203 -0.00006 -0.00145
O32 0.63021 0.24229 0.09689
P1 0.00125 0.00557 -0.00665
P2 -0.42888 -0.18021 -0.05442
P3 0.00049 0.00449 -0.00019
P4 0.00246 -0.00056 0.00069
P5 -0.00008 -0.00031 0.00276
P6 0.00047 0.00058 0.00152
P7 -0.00304 -0.00165 0.00134
P8 0.00025 0.00250 -0.00051
Ca1 -0.01078 -0.00229 -0.00185
Ca2 -0.01307 -0.01260 -0.03035
Ca3 0.00083 -0.00287 0.00057
Ca4 0.00019 0.00036 -0.00011
Ca5 -0.00042 -0.00156 0.00373
Ca6 -0.00438 0.00106 0.00904
Sc1 -0.00852 0.00882 -0.00718
Sc2 -0.00131 -0.00035 0.00405
Sc3 -0.00152 -0.00059 -0.00076
Sc4 0.00257 0.01058 0.00211

O32 moved by 0.00083 0.01498 0.00001
O1 0.02469 0.00380 -0.00814
O2 -0.00616 0.01201 0.00790
O3 -0.00325 0.00443 0.00954
O4 -0.00326 -0.00319 0.00035
O5 0.00053 -0.00136 0.00056
O6 0.00139 0.00107 -0.00110
O7 -0.00238 -0.00253 -0.00525
O8 -0.00136 0.01142 -0.00088
O9 0.00061 -0.00096 0.00096
O10 -0.01873 -0.00776 -0.01083
O11 -0.00259 -0.00041 0.00349
O12 -0.00071 -0.00062 -0.00074
O13 0.00219 0.00273 0.00891
O14 0.00404 -0.00135 -0.00237
O15 0.00649 0.00619 -0.00232
O16 0.00173 0.00215 -0.00058
O17 0.00269 0.00081 0.00194
O18 -0.00009 -0.00091 -0.00013
O19 0.00165 0.00008 0.00014
O20 -0.00215 0.00064 -0.00963
O21 0.00280 0.01009 0.00063
O22 0.00340 0.00103 0.00688
O23 -0.00219 0.01184 -0.00003
O24 -0.00079 -0.00262 0.00005
O25 -0.00433 0.00897 -0.00894
O26 -0.00356 0.00181 -0.00020
O27 -0.00122 -0.00111 0.00034
O28 0.04932 0.02345 0.03524
O29 -0.00627 -0.00377 0.00050
O30 0.00182 0.00274 -0.00759
O31 0.00173 -0.00065 -0.00059
O32 -0.26233 -0.21909 -0.06155
P1 0.00421 -0.02087 -0.00163
P2 0.19286 0.18591 0.02572
P3 -0.00098 -0.00757 -0.00741
P4 -0.00064 0.00310 0.00287
P5 -0.00027 0.00108 0.00116
P6 0.00057 -0.00130 0.00026
P7 -0.00173 0.00258 -0.00618
P8 0.00530 -0.00444 0.00469
Ca1 0.00517 -0.01502 0.00280
Ca2 0.01506 0.01555 0.01035
Ca3 0.00073 -0.00532 0.00078
Ca4 0.00021 0.00107 -0.00095
Ca5 -0.00048 -0.00333 0.00224
Ca6 -0.00283 0.01635 0.00460
Sc1 0.00402 -0.00974 0.01330
Sc2 -0.00094 0.00212 -0.00176
Sc3 -0.00139 0.00112 -0.00010
Sc4 -0.00262 -0.02022 -0.00725

O32 moved by -0.00083 -0.01498 -0.00001
O1 -0.03963 -0.01349 0.02736
O2 -0.00130 -0.00540 0.00391
O3 0.00653 -0.01170 -0.01923
O4 -0.00274 -0.00449 0.00347
O5 0.00028 -0.00013 -0.00025
O6 0.00124 -0.00093 -0.00278
O7 0.00069 0.00224 0.00335
O8 -0.00240 -0.00304 -0.00171
O9 -0.00030 0.00047 -0.00073
O10 0.00827 0.03587 0.00654
O11 -0.00024 -0.00367 -0.00694
O12 -0.00072 0.00361 0.00237
O13 0.00025 0.00027 0.00214
O14 0.00273 -0.00220 0.00244
O15 0.00448 -0.01208 0.00371
O16 0.00155 0.00090 -0.00078
O17 0.00254 0.00019 0.00169
O18 -0.00010 -0.00010 -0.00068
O19 0.00250 -0.00040 -0.00386
O20 0.00779 -0.00723 0.01799
O21 -0.00401 -0.02415 0.00231
O22 -0.00238 0.00050 -0.00189
O23 -0.00116 -0.00005 -0.00115
O24 -0.00026 0.00311 -0.00244
O25 -0.00065 -0.00594 -0.00258
O26 -0.00333 0.00093 -0.00055
O27 -0.00085 -0.00329 -0.00496
O28 -0.04423 -0.03560 -0.04403
O29 -0.00257 -0.00241 0.00368
O30 0.00177 0.00090 -0.00201
O31 0.00214 0.00033 -0.00162
O32 0.29216 0.23894 0.06925
P1 -0.00149 0.02010 -0.00528
P2 -0.19998 -0.19940 -0.03214
P3 -0.00411 0.00846 0.00778
P4 0.00064 0.00121 -0.00391
P5 -0.00001 -0.00096 0.00309
P6 0.00055 0.00134 0.00155
P7 -0.00159 -0.00153 0.00537
P8 -0.00532 0.00472 -0.00758
Ca1 -0.00774 0.01484 -0.00373
Ca2 -0.00628 -0.01599 -0.01204
Ca3 0.00091 -0.00170 0.00071
Ca4 0.00013 0.00023 0.00001
Ca5 -0.00049 -0.00045 0.00372
Ca6 0.00115 -0.01460 -0.00656
Sc1 -0.00513 0.01439 -0.00996
Sc2 -0.00068 -0.00210 0.00538
Sc3 -0.00126 -0.00259 -0.00110
Sc4 0.00261 0.02211 0.00273

O32 moved by 0.00008 0.00110 0.01496
O1 -0.03328 -0.02778 0.00357
O2 -0.00052 -0.00100 -0.00243
O3 -0.00377 0.00864 0.00516
O4 -0.00345 -0.00647 0.00566
O5 0.00038 -0.00120 0.00297
O6 0.00109 0.00232 0.00270
O7 0.00037 -0.00625 0.00993
O8 -0.00221 0.00684 0.00013
O9 0.00268 -0.00124 0.00545
O10 0.00589 0.00884 -0.03145
O11 -0.00219 0.00008 0.00556
O12 -0.00038 0.00349 0.00676
O13 0.00325 0.00181 0.01040
O14 0.00408 -0.00271 0.00303
O15 0.00909 -0.00001 -0.00699
O16 0.00129 0.00156 0.00291
O17 0.00292 -0.00143 0.00703
O18 -0.00245 0.00096 0.00435
O19 0.00103 0.00100 0.00325
O20 0.00942 -0.01352 0.01362
O21 0.00034 -0.00138 -0.00580
O22 0.00192 0.00474 0.00721
O23 -0.00058 0.00508 0.00098
O24 -0.00056 0.00030 0.00403
O25 -0.00687 0.00465 -0.01389
O26 -0.00337 0.00152 0.00329
O27 -0.00090 -0.00095 0.00042
O28 0.04653 0.04195 0.01191
O29 -0.00493 -0.00564 0.00751
O30 0.00004 0.00126 0.00020
O31 0.00177 -0.00003 0.00330
O32 -0.09248 -0.06593 -0.19942
P1 0.00023 -0.00217 0.01269
P2 0.05945 0.03135 0.11052
P3 -0.00257 -0.00393 -0.00760
P4 -0.00176 0.00383 -0.01096
P5 -0.00016 0.00004 -0.00646
P6 0.00053 -0.00009 -0.00786
P7 -0.00204 -0.00189 -0.00910
P8 -0.00141 0.00354 -0.00830
Ca1 -0.00060 0.00042 0.01557
Ca2 0.03041 0.00986 0.04084
Ca3 0.00124 -0.00321 -0.00465
Ca4 0.00013 0.00087 -0.00623
Ca5 -0.00053 -0.00209 -0.00228
Ca6 -0.01144 0.00666 0.03066
Sc1 -0.00315 0.01206 0.00070
Sc2 -0.00224 -0.00021 -0.00823
Sc3 0.00027 0.00001 -0.01050
Sc4 -0.00052 -0.01450 -0.00014

O32 moved by -0.00008 -0.00110 -0.01496
O1 0.01765 0.01821 0.01624
O2 -0.00694 0.00758 0.01428
O3 0.00709 -0.01612 -0.01485
O4 -0.00253 -0.00117 -0.00184
O5 0.00043 -0.00028 -0.00266
O6 0.00154 -0.00218 -0.00658
O7 -0.00210 0.00613 -0.01205
O8 -0.00156 0.00147 -0.00271
O9 -0.00237 0.00076 -0.00521
O10 -0.01636 0.01905 0.02682
O11 -0.00068 -0.00419 -0.00904
O12 -0.00105 -0.00049 -0.00514
O13 -0.00081 0.00117 0.00067
O14 0.00265 -0.00083 -0.00293
O15 0.00185 -0.00581 0.00835
O16 0.00199 0.00149 -0.00427
O17 0.00231 0.00242 -0.00340
O18 0.00226 -0.00196 -0.00516
O19 0.00313 -0.00130 -0.00697
O20 -0.00371 0.00671 -0.00523
O21 -0.00147 -0.01259 0.00882
O22 -0.00094 -0.00314 -0.00225
O23 -0.00276 0.00666 -0.00219
O24 -0.00047 0.00024 -0.00640
O25 0.00189 -0.00160 0.00233
O26 -0.00351 0.00122 -0.00403
O27 -0.00115 -0.00344 -0.00508
O28 -0.04163 -0.05343 -0.02158
O29 -0.00398 -0.00063 -0.00328
O30 0.00353 0.00237 -0.00981
O31 0.00210 -0.00029 -0.00551
O32 0.13981 0.08815 0.20946
P1 0.00251 0.00141 -0.01958
P2 -0.07975 -0.04734 -0.11984
P3 -0.00250 0.00487 0.00796
P4 0.00180 0.00043 0.00993
P5 -0.00012 0.00008 0.01069
P6 0.00059 0.00015 0.00965
P7 -0.00130 0.00286 0.00830
P8 0.00141 -0.00320 0.00543
Ca1 -0.00226 -0.00004 -0.01655
Ca2 -0.02329 -0.01149 -0.04381
Ca3 0.00040 -0.00380 0.00613
Ca4 0.00021 0.00042 0.00528
Ca5 -0.00044 -0.00168 0.00824
Ca6 0.00831 -0.00469 -0.02991
Sc1 0.00195 -0.00736 0.00242
Sc2 0.00062 0.00023 0.01185
Sc3 -0.00293 -0.00147 0.00925
Sc4 0.00057 0.01644 -0.00423

P1 moved by 0.01500 0.00001 -0.00002
O1 -0.01308 -0.00345 0.00271
O2 0.10895 -0.08312 -0.09997
O3 0.00263 -0.00398 -0.00821
O4 -0.00274 -0.00299 0.00558
O5 0.00036 -0.00077 0.00091
O6 0.00119 0.00007 -0.00106
O7 0.00083 0.00535 0.00197
O8 -0.00580 0.00048 -0.00302
O9 0.00062 -0.00019 0.00113
O10 -0.00526 0.01403 -0.00327
O11 -0.00106 -0.00238 -0.00304
O12 -0.00050 0.00381 0.00343
O13 0.00079 0.00136 0.00480
O14 0.00281 -0.00111 0.00179
O15 0.38674 0.09710 -0.07654
O16 0.00156 0.00136 0.00050
O17 0.00276 0.00003 0.00306
O18 -0.00062 -0.00020 0.00062
O19 0.00148 0.00022 0.00034
O20 -0.00025 -0.00565 0.00284
O21 0.09171 -0.02704 0.00759
O22 0.00454 0.00094 0.00743
O23 -0.00655 0.01135 0.00724
O24 -0.00005 -0.00114 0.00015
O25 0.20431 0.00564 0.18428
O26 -0.00343 0.00128 0.00069
O27 -0.00571 -0.00110 0.00144
O28 -0.00622 -0.00850 -0.00519
O29 -0.00441 -0.00229 0.00257
O30 0.00010 0.00315 -0.00363
O31 0.00193 -0.00005 -0.00025
O32 0.02101 0.01320 0.00320
P1 -0.95305 0.01419 0.02068
P2 -0.00634 -0.00830 0.00038
P3 -0.00150 0.00274 0.00339
P4 -0.00169 -0.00089 -0.00518
P5 -0.00012 -0.00010 0.00025
P6 0.00051 0.00049 -0.00123
P7 -0.00387 -0.00049 -0.00186
P8 0.00524 -0.00571 -0.00077
Ca1 0.05960 0.00625 -0.00076
Ca2 0.00495 -0.00517 0.00357
Ca3 0.00134 -0.00207 -0.00107
Ca4 0.00011 0.00063 -0.00238
Ca5 -0.00012 -0.00194 0.00118
Ca6 -0.00179 0.00287 -0.00202
Sc1 0.03082 -0.01283 -0.01567
Sc2 -0.00126 -0.00117 0.00120
Sc3 -0.00089 -0.00018 -0.00234
Sc4 0.08942 -0.00369 -0.03743

P1 moved by -0.01500 -0.00001 0.00002
O1 -0.00248 -0.00611 0.01688
O2 -0.11767 0.08735 0.10914
O3 0.00060 -0.00327 -0.00119
O4 -0.00326 -0.00467 -0.00179
O5 0.00045 -0.00073 -0.00058
O6 0.00144 0.00010 -0.00279
O7 -0.00253 -0.00566 -0.00391
O8 0.00206 0.00793 0.00054
O9 -0.00029 -0.00031 -0.00087
O10 -0.00463 0.01377 -0.00101
O11 -0.00184 -0.00171 -0.00036
O12 -0.00093 -0.00084 -0.00181
O13 0.00169 0.00162 0.00633
O14 0.00396 -0.00244 -0.00174
O15 -0.41983 -0.11720 0.09378
O16 0.00172 0.00170 -0.00185
O17 0.00247 0.00097 0.00059
O18 0.00043 -0.00081 -0.00141
O19 0.00265 -0.00053 -0.00402
O20 0.00587 -0.00099 0.00530
O21 -0.09250 0.00856 -0.00298
O22 -0.00346 0.00057 -0.00247
O23 0.00327 0.00055 -0.00843
O24 -0.00101 0.00159 -0.00251
O25 -0.19914 -0.00317 -0.17860
O26 -0.00346 0.00146 -0.00141
O27 0.00353 -0.00334 -0.00591
O28 0.01038 -0.00408 -0.00483
O29 -0.00448 -0.00391 0.00162
O30 0.00348 0.00050 -0.00600
O31 0.00193 -0.00028 -0.00194
O32 0.02080 0.00754 0.00594
P1 0.99080 0.00558 -0.06021
P2 -0.01171 -0.00657 -0.00803
P3 -0.00355 -0.00180 -0.00317
P4 0.00171 0.00520 0.00417
P5 -0.00016 0.00024 0.00395
P6 0.00062 -0.00046 0.00299
P7 0.00066 0.00159 0.00101
P8 -0.00520 0.00596 -0.00207
Ca1 -0.06226 -0.00410 0.00008
Ca2 0.00410 0.00467 -0.00486
Ca3 0.00030 -0.00498 0.00253
Ca4 0.00024 0.00068 0.00140
Ca5 -0.00086 -0.00188 0.00474
Ca6 0.00005 -0.00104 0.00015
Sc1 -0.03211 0.01729 0.01882
Sc2 -0.00037 0.00122 0.00234
Sc3 -0.00176 -0.00126 0.00111
Sc4 -0.08973 0.00552 0.03339

P1 moved by 0.00083 0.01498 0.00001
O1 -0.00591 -0.02927 0.02219
O2 -0.06661 0.22491 0.16753
O3 -0.00377 -0.00370 0.01562
O4 -0.00425 -0.00595 -0.00518
O5 0.00068 -0.00187 -0.00002
O6 0.00166 0.00220 -0.00135
O7 -0.00602 -0.01349 -0.00316
O8 0.00395 0.02702 -0.00533
O9 0.00057 -0.00153 0.00067
O10 0.00286 -0.01277 -0.00309
O11 -0.00237 -0.00002 0.01083
O12 -0.00053 -0.00510 -0.00351
O13 0.00201 0.00612 0.01086
O14 0.00765 -0.00403 -0.00599
O15 0.13473 0.13497 -0.03638
O16 0.00195 0.00269 -0.00189
O17 0.00261 0.00169 0.00067
O18 0.00042 -0.00137 -0.00104
O19 0.00199 -0.00006 -0.00036
O20 -0.00024 -0.00302 -0.00626
O21 -0.01810 0.47765 -0.13089
O22 0.00151 -0.00085 0.00790
O23 -0.00132 0.01371 0.00218
O24 -0.00008 -0.00342 -0.00047
O25 -0.00584 0.09649 -0.01501
O26 -0.00383 0.00225 -0.00128
O27 -0.00167 -0.00176 0.00031
O28 0.00310 -0.01948 -0.00603
O29 -0.00605 -0.00322 -0.00214
O30 0.00199 0.00338 -0.00807
O31 0.00159 -0.00102 -0.00102
O32 0.01492 -0.00960 0.00424
P1 -0.04582 -0.98232 -0.00404
P2 -0.00963 0.03506 -0.01609
P3 -0.00211 -0.02807 -0.02402
P4 -0.00083 0.01173 0.00695
P5 -0.00057 0.00196 0.00239
P6 0.00083 -0.00292 0.00206
P7 -0.00414 0.00350 -0.00542
P8 0.00378 -0.00875 0.00877
Ca1 0.01295 0.00908 0.01874
Ca2 0.00555 0.04682 -0.02090
Ca3 0.00013 -0.00798 0.00404
Ca4 0.00030 0.00169 0.00070
Ca5 -0.00035 -0.00336 0.00347
Ca6 -0.00006 0.01643 0.00367
Sc1 -0.03097 0.02844 0.04731
Sc2 0.00019 0.00440 -0.00490
Sc3 -0.00116 0.00110 0.00249
Sc4 0.01426 0.00163 -0.02974

P1 moved by -0.00083 -0.01498 -0.00001
O1 -0.00966 0.01960 -0.00244
O2 0.06561 -0.22434 -0.16902
O3 0.00692 -0.00347 -0.02500
O4 -0.00176 -0.00174 0.00896
O5 0.00013 0.00038 0.00033
O6 0.00097 -0.00205 -0.00253
O7 0.00431 0.01319 0.00132
O8 -0.00772 -0.01857 0.00274
O9 -0.00026 0.00104 -0.00045
O10 -0.01266 0.04054 -0.00112
O11 -0.00049 -0.00403 -0.01424
O12 -0.00090 0.00806 0.00513
O13 0.00044 -0.00310 0.00023
O14 -0.00082 0.00045 0.00602
O15 -0.12550 -0.13872 0.03812
O16 0.00133 0.00037 0.00051
O17 0.00262 -0.00068 0.00295
O18 -0.00060 0.00036 0.00022
O19 0.00216 -0.00027 -0.00337
O20 0.00581 -0.00355 0.01440
O21 0.01333 -0.44325 0.11644
O22 -0.00047 0.00231 -0.00296
O23 -0.00204 -0.00185 -0.00332
O24 -0.00097 0.00390 -0.00192
O25 -0.00212 -0.09302 0.00001
O26 -0.00306 0.00049 0.00053
O27 -0.00044 -0.00267 -0.00489
O28 0.00103 0.00695 -0.00395
O29 -0.00282 -0.00297 0.00630
O30 0.00159 0.00029 -0.00156
O31 0.00228 0.00070 -0.00120
O32 0.02680 0.03040 0.00494
P1 0.05002 0.93641 0.03117
P2 -0.00828 -0.04997 0.00830
P3 -0.00294 0.02882 0.02430
P4 0.00080 -0.00734 -0.00802
P5 0.00028 -0.00183 0.00186
P6 0.00030 0.00296 -0.00025
P7 0.00088 -0.00242 0.00465
P8 -0.00375 0.00892 -0.01160
Ca1 -0.01544 -0.00851 -0.01962
Ca2 0.00345 -0.04725 0.01944
Ca3 0.00150 0.00093 -0.00252
Ca4 0.00004 -0.00039 -0.00164
Ca5 -0.00063 -0.00043 0.00248
Ca6 -0.00169 -0.01464 -0.00544
Sc1 0.02996 -0.02371 -0.04432
Sc2 -0.00181 -0.00436 0.00849
Sc3 -0.00150 -0.00256 -0.00367
Sc4 -0.01429 0.00065 0.02528

P1 moved by 0.00008 0.00110 0.01496
O1 -0.00281 -0.02400 0.03739
O2 -0.09469 0.19290 0.32164
O3 0.00192 0.00227 0.00209
O4 -0.00460 -0.00660 -0.01003
O5 0.00047 0.00090 -0.00660
O6 0.00222 -0.00380 -0.01253
O7 -0.00592 -0.01067 -0.00867
O8 0.00004 0.01894 -0.01310
O9 -0.00519 0.00192 -0.01120
O10 -0.00774 0.01407 0.01350
O11 0.00123 0.00347 -0.00754
O12 -0.00063 -0.00652 -0.01178
O13 -0.00348 0.00684 -0.00266
O14 0.00853 -0.00590 -0.00897
O15 -0.11202 -0.03434 0.13468
O16 0.00258 0.00141 -0.01000
O17 0.00146 0.00406 -0.01035
O18 0.00463 -0.00326 -0.01014
O19 0.00490 -0.00074 -0.01528
O20 0.00184 -0.01332 0.00476
O21 0.00669 -0.10245 0.13197
O22 -0.00640 0.01412 -0.01072
O23 -0.00006 -0.00805 -0.01458
O24 -0.00047 0.00893 -0.00914
O25 0.18866 0.00039 0.32770
O26 -0.00369 0.00105 -0.00975
O27 0.00253 0.00317 -0.01637
O28 0.00162 0.01996 0.01962
O29 -0.00812 -0.00874 -0.00311
O30 0.00668 -0.00270 -0.01387
O31 0.00238 -0.00025 -0.01014
O32 0.02362 0.01057 0.02056
P1 0.01753 -0.07820 -0.93813
P2 -0.00711 -0.00659 -0.05885
P3 0.00005 -0.02419 0.00940
P4 0.00056 0.01332 0.01741
P5 0.00002 -0.00074 0.02035
P6 0.00071 -0.00029 0.02169
P7 -0.00366 -0.00966 0.02550
P8 -0.00235 0.02235 0.01176
Ca1 0.00397 0.02688 -0.04663
Ca2 0.00543 -0.00380 -0.00853
Ca3 -0.00053 -0.00544 0.01764
Ca4 0.00033 -0.00001 0.01344
Ca5 -0.00027 -0.00028 0.01957
Ca6 -0.00166 -0.00287 -0.01321
Sc1 -0.04499 0.04491 0.04531
Sc2 0.00325 0.00044 0.02010
Sc3 -0.00570 -0.00080 0.01736
Sc4 0.02825 -0.04861 0.03850

P1 moved by -0.00008 -0.00110 -0.01496
O1 -0.01279 0.01436 -0.01786
O2 0.10087 -0.20806 -0.33197
O3 0.00129 -0.00953 -0.01169
O4 -0.00142 -0.00099 0.01382
O5 0.00034 -0.00239 0.00691
O6 0.00040 0.00396 0.00866
O7 0.00418 0.01039 0.00670
O8 -0.00374 -0.01051 0.01053
O9 0.00551 -0.00242 0.01144
O10 -0.00210 0.01386 -0.01770
O11 -0.00407 -0.00759 0.00412
O12 -0.00078 0.00948 0.01336
O13 0.00593 -0.00388 0.01374
O14 -0.00168 0.00235 0.00897
O15 0.12288 0.02821 -0.13549
O16 0.00070 0.00165 0.00863
O17 0.00377 -0.00306 0.01397
O18 -0.00482 0.00225 0.00933
O19 -0.00075 0.00044 0.01157
O20 0.00377 0.00665 0.00354
O21 -0.00758 0.08770 -0.12710
O22 0.00754 -0.01253 0.01571
O23 -0.00319 0.01985 0.01343
O24 -0.00058 -0.00841 0.00677
O25 -0.17104 0.00150 -0.31674
O26 -0.00319 0.00169 0.00900
O27 -0.00463 -0.00752 0.01176
O28 0.00251 -0.03237 -0.02940
O29 -0.00075 0.00251 0.00733
O30 -0.00310 0.00632 0.00426
O31 0.00149 -0.00008 0.00794
O32 0.01816 0.01023 -0.01138
P1 -0.05149 0.10211 0.93139
P2 -0.01088 -0.00829 0.05103
P3 -0.00516 0.02524 -0.00904
P4 -0.00059 -0.00905 -0.01837
P5 -0.00030 0.00087 -0.01612
P6 0.00042 0.00032 -0.01989
P7 0.00036 0.01063 -0.02629
P8 0.00234 -0.02194 -0.01468
Ca1 -0.00686 -0.02662 0.04552
Ca2 0.00361 0.00334 0.00737
Ca3 0.00217 -0.00162 -0.01615
Ca4 0.00001 0.00131 -0.01438
Ca5 -0.00070 -0.00350 -0.01360
Ca6 -0.00009 0.00469 0.01119
Sc1 0.04417 -0.04073 -0.04204
Sc2 -0.00487 -0.00037 -0.01652
Sc3 0.00304 -0.00065 -0.01858
Sc4 -0.02830 0.05027 -0.04297

P2 moved by 0.01500 0.00001 -0.00002
O1 0.12001 0.05318 -0.09455
O2 0.00040 0.00355 0.00029
O3 0.00681 -0.00798 -0.00944
O4 -0.00080 -0.00181 0.00423
O5 0.00040 -0.00072 0.00068
O6 0.00118 -0.00007 -0.00140
O7 0.00102 0.00453 -0.00527
O8 -0.00290 -0.00248 -0.00085
O9 0.00042 -0.00022 0.00078
O10 0.25292 -0.18536 0.04991
O11 -0.00107 -0.00332 -0.00364
O12 -0.00131 0.00315 0.00110
O13 0.00134 0.00041 0.00512
O14 0.00071 -0.00134 0.00255
O15 0.00526 -0.00526 -0.00167
O16 0.00152 0.00140 0.00023
O17 0.00266 0.00013 0.00266
O18 -0.00039 -0.00037 0.00023
O19 0.00184 0.00010 -0.00062
O20 0.01179 -0.00679 0.00767
O21 -0.00687 -0.00820 0.00236
O22 0.00304 0.00213 0.00456
O23 -0.00026 0.00660 0.00031
O24 -0.00049 -0.00010 -0.00013
O25 -0.00372 0.00342 -0.00843
O26 -0.00338 0.00127 0.00040
O27 -0.00095 -0.00213 -0.00190
O28 0.09057 -0.01876 -0.02707
O29 -0.00437 -0.00341 0.00112
O30 0.00144 0.00172 -0.00332
O31 0.00194 -0.00012 -0.00057
O32 0.44018 0.17130 0.05623
P1 0.00405 -0.00111 -0.00143
P2 -0.97761 -0.02341 0.04311
P3 -0.00320 0.00546 0.00158
P4 0.00348 -0.00236 -0.00002
P5 -0.00018 -0.00006 0.00086
P6 0.00054 0.00050 -0.00057
P7 -0.00215 0.00033 -0.00282
P8 -0.00327 -0.00134 -0.00091
Ca1 -0.02788 0.00942 -0.00253
Ca2 0.05377 -0.00018 0.00062
Ca3 0.00096 -0.00242 -0.00106
Ca4 0.00018 0.00048 -0.00172
Ca5 -0.00050 -0.00206 0.00184
Ca6 0.05222 0.00463 -0.01229
Sc1 -0.01643 0.01196 -0.00615
Sc2 -0.00104 -0.00048 0.00159
Sc3 -0.00037 -0.00019 -0.00175
Sc4 -0.00155 -0.00357 0.00010

P2 moved by -0.01500 -0.00001 0.00002
O1 -0.13700 -0.06174 0.11179
O2 -0.00795 0.00299 0.01160
O3 -0.00364 0.00083 0.00002
O4 -0.00522 -0.00588 -0.00043
O5 0.00041 -0.00076 -0.00037
O6 0.00145 0.00022 -0.00248
O7 -0.00275 -0.00486 0.00347
O8 -0.00085 0.01091 -0.00174
O9 -0.00011 -0.00026 -0.00055
O10 -0.25117 0.19527 -0.05004
O11 -0.00178 -0.00076 0.00020
O12 -0.00012 -0.00017 0.00054
O13 0.00110 0.00259 0.00595
O14 0.00608 -0.00221 -0.00250
O15 0.00574 -0.00058 0.00303
O16 0.00176 0.00166 -0.00159
O17 0.00257 0.00087 0.00097
O18 0.00020 -0.00063 -0.00104
O19 0.00231 -0.00042 -0.00311
O20 -0.00623 0.00026 0.00046
O21 0.00577 -0.00583 0.00056
O22 -0.00202 -0.00062 0.00037
O23 -0.00310 0.00523 -0.00147
O24 -0.00057 0.00061 -0.00226
O25 -0.00129 -0.00036 -0.00312
O26 -0.00350 0.00147 -0.00115
O27 -0.00114 -0.00225 -0.00271
O28 -0.08595 0.00339 0.01347
O29 -0.00448 -0.00278 0.00308
O30 0.00214 0.00193 -0.00630
O31 0.00194 -0.00021 -0.00164
O32 -0.44094 -0.17452 -0.05353
P1 -0.00132 0.00045 -0.00542
P2 0.99157 0.05325 -0.04296
P3 -0.00188 -0.00460 -0.00124
P4 -0.00353 0.00673 -0.00108
P5 -0.00010 0.00018 0.00338
P6 0.00058 -0.00045 0.00237
P7 -0.00111 0.00069 0.00205
P8 0.00331 0.00162 -0.00198
Ca1 0.02517 -0.00891 0.00157
Ca2 -0.04475 -0.00086 -0.00230
Ca3 0.00068 -0.00461 0.00256
Ca4 0.00016 0.00082 0.00077
Ca5 -0.00048 -0.00172 0.00411
Ca6 -0.05406 -0.00321 0.01135
Sc1 0.01546 -0.00737 0.00948
Sc2 -0.00058 0.00050 0.00201
Sc3 -0.00229 -0.00128 0.00054
Sc4 0.00149 0.00543 -0.00463

P2 moved by 0.00083 0.01498 0.00001
O1 0.07095 0.18642 -0.16373
O2 0.00443 -0.01392 0.00242
O3 0.00363 -0.01423 -0.02272
O4 -0.00164 -0.00323 0.00536
O5 0.00012 0.00079 -0.00017
O6 0.00108 -0.00147 -0.00232
O7 0.00310 0.00958 -0.00087
O8 -0.00324 -0.01177 -0.00054
O9 -0.00015 0.00096 -0.00018
O10 -0.17597 0.29908 -0.04424
O11 -0.00032 -0.00520 -0.00972
O12 -0.00137 0.00605 0.00343
O13 0.00028 -0.00157 0.00016
O14 -0.00044 -0.00241 0.00691
O15 0.00007 -0.02239 0.00394
O16 0.00127 0.00013 0.00004
O17 0.00249 -0.00115 0.00337
O18 -0.00103 0.00119 0.00064
O19 0.00308 -0.00006 -0.00583
O20 0.00528 -0.01244 0.02405
O21 0.00070 -0.03564 0.00421
O22 -0.00633 0.00383 -0.00725
O23 -0.00058 -0.01067 -0.00251
O24 0.00076 0.00967 -0.00197
O25 -0.00020 -0.01693 -0.00163
O26 -0.00304 0.00038 0.00023
O27 0.00083 -0.00471 -0.01075
O28 -0.01087 0.22514 0.20643
O29 -0.00288 -0.00509 0.01174
O30 0.00104 -0.00114 0.00244
O31 0.00240 0.00104 -0.00081
O32 0.22363 0.20174 0.03203
P1 0.00066 0.04211 -0.00566
P2 -0.10560 -0.97049 -0.02483
P3 -0.00794 0.01993 0.01575
P4 0.00528 -0.00302 -0.00568
P5 0.00024 -0.00260 0.00177
P6 0.00044 0.00304 -0.00039
P7 -0.00369 -0.00768 0.01334
P8 -0.00921 0.01836 -0.02157
Ca1 0.00857 0.07268 -0.00178
Ca2 0.00523 -0.00292 0.04304
Ca3 0.00093 0.00014 -0.00122
Ca4 0.00012 -0.00054 -0.00045
Ca5 -0.00032 0.00201 0.00391
Ca6 -0.00388 -0.03621 -0.03828
Sc1 -0.01618 0.03341 -0.03836
Sc2 -0.00075 -0.00347 0.00629
Sc3 -0.00184 -0.00526 -0.00652
Sc4 0.01087 0.05852 0.02848

P2 moved by -0.00083 -0.01498 -0.00001
O1 -0.08255 -0.19359 0.17315
O2 -0.01194 0.02058 0.00962
O3 -0.00042 0.00707 0.01346
O4 -0.00435 -0.00440 -0.00156
O5 0.00069 -0.00229 0.00048
O6 0.00155 0.00163 -0.00155
O7 -0.00478 -0.00986 -0.00108
O8 -0.00051 0.02024 -0.00199
O9 0.00047 -0.00146 0.00042
O10 0.18467 -0.28758 0.04476
O11 -0.00258 0.00110 0.00632
O12 -0.00006 -0.00309 -0.00183
O13 0.00219 0.00457 0.01098
O14 0.00721 -0.00109 -0.00692
O15 0.01081 0.01656 -0.00266
O16 0.00201 0.00293 -0.00140
O17 0.00274 0.00215 0.00026
O18 0.00084 -0.00220 -0.00145
O19 0.00108 -0.00024 0.00213
O20 0.00034 0.00582 -0.01606
O21 -0.00184 0.02175 -0.00122
O22 0.00733 -0.00220 0.01225
O23 -0.00278 0.02244 0.00126
O24 -0.00182 -0.00918 -0.00036
O25 -0.00481 0.02002 -0.01000
O26 -0.00384 0.00237 -0.00097
O27 -0.00289 0.00040 0.00615
O28 0.01375 -0.23113 -0.20119
O29 -0.00605 -0.00119 -0.00755
O30 0.00255 0.00477 -0.01211
O31 0.00146 -0.00137 -0.00139
O32 -0.19236 -0.18230 -0.02421
P1 0.00216 -0.04293 -0.00126
P2 0.07686 0.96539 0.00877
P3 0.00295 -0.01912 -0.01559
P4 -0.00531 0.00731 0.00472
P5 -0.00052 0.00274 0.00245
P6 0.00069 -0.00302 0.00218
P7 0.00039 0.00866 -0.01422
P8 0.00935 -0.01804 0.01885
Ca1 -0.01145 -0.07333 0.00089
Ca2 0.00381 0.00265 -0.04446
Ca3 0.00071 -0.00720 0.00271
Ca4 0.00022 0.00184 -0.00050
Ca5 -0.00065 -0.00582 0.00205
Ca6 0.00207 0.03829 0.03623
Sc1 0.01519 -0.02913 0.04132
Sc2 -0.00088 0.00354 -0.00273
Sc3 -0.00082 0.00385 0.00529
Sc4 -0.01087 -0.05687 -0.03242

P2 moved by 0.00008 0.00110 0.01496
O1 -0.11839 -0.13587 0.34040
O2 -0.02052 0.02643 0.03718
O3 0.00186 -0.01068 -0.00359
O4 -0.00515 -0.00033 -0.01096
O5 0.00050 0.00049 -0.00682
O6 0.00207 -0.00358 -0.01168
O7 -0.00729 -0.00087 -0.01553
O8 0.00077 0.01443 -0.00527
O9 -0.00522 0.00143 -0.01151
O10 0.03057 -0.01013 0.11361
O11 0.00133 -0.00154 -0.00764
O12 -0.00059 -0.00730 -0.01448
O13 -0.00230 0.00340 -0.00192
O14 0.00607 0.00010 -0.01298
O15 -0.00590 -0.00900 0.02677
O16 0.00257 0.00174 -0.00987
O17 0.00175 0.00463 -0.00973
O18 0.00483 -0.00309 -0.01079
O19 0.00526 -0.00254 -0.01652
O20 0.00233 0.00481 0.00591
O21 -0.00323 -0.01024 0.01604
O22 -0.00745 -0.00350 -0.01467
O23 -0.00333 -0.00436 -0.00661
O24 0.00146 0.00698 -0.01243
O25 0.01184 -0.01189 0.01873
O26 -0.00370 0.00118 -0.00914
O27 0.00049 -0.00609 -0.01489
O28 -0.02618 0.21171 0.39746
O29 -0.00663 -0.00159 -0.00511
O30 0.00516 0.00115 -0.01224
O31 0.00231 -0.00035 -0.01047
O32 0.09163 0.05144 0.12057
P1 0.00547 -0.00966 -0.05767
P2 0.02033 -0.12235 -1.01545
P3 -0.00306 -0.00399 0.01034
P4 -0.00238 0.00559 0.02657
P5 -0.00013 -0.00020 0.02137
P6 0.00070 -0.00080 0.02054
P7 -0.00370 -0.00079 0.02889
P8 -0.00132 0.00015 0.01020
Ca1 -0.00395 0.00586 -0.02467
Ca2 -0.00543 0.03268 -0.00366
Ca3 -0.00040 -0.00747 0.01518
Ca4 0.00031 0.00026 0.01438
Ca5 -0.00019 0.00091 0.01679
Ca6 -0.00285 -0.02767 0.00138
Sc1 0.02781 -0.05706 0.04432
Sc2 0.00309 0.00318 0.01952
Sc3 -0.00511 -0.00460 0.01867
Sc4 0.01386 0.07902 0.01153

P2 moved by -0.00008 -0.00110 -0.01496
O1 0.11505 0.14467 -0.34606
O2 0.01310 -0.01985 -0.02538
O3 0.00135 0.00361 -0.00589
O4 -0.00089 -0.00737 0.01471
O5 0.00032 -0.00198 0.00713
O6 0.00056 0.00374 0.00781
O7 0.00562 0.00048 0.01366
O8 -0.00452 -0.00591 0.00267
O9 0.00553 -0.00193 0.01175
O10 -0.04268 0.04078 -0.11909
O11 -0.00420 -0.00251 0.00422
O12 -0.00084 0.01026 0.01610
O13 0.00474 -0.00038 0.01301
O14 0.00071 -0.00370 0.01303
O15 0.01681 0.00314 -0.02538
O16 0.00071 0.00131 0.00851
O17 0.00348 -0.00362 0.01335
O18 -0.00502 0.00208 0.00997
O19 -0.00112 0.00222 0.01282
O20 0.00328 -0.01127 0.00234
O21 0.00212 -0.00373 -0.01312
O22 0.00843 0.00495 0.01964
O23 -0.00002 0.01632 0.00551
O24 -0.00248 -0.00650 0.01004
O25 -0.01684 0.01492 -0.03025
O26 -0.00318 0.00156 0.00840
O27 -0.00260 0.00167 0.01033
O28 0.02740 -0.19739 -0.37468
O29 -0.00226 -0.00456 0.00929
O30 -0.00160 0.00252 0.00263
O31 0.00155 0.00002 0.00826
O32 -0.04685 -0.02887 -0.10968
P1 -0.00272 0.00884 0.05075
P2 -0.04869 0.05728 0.99979
P3 -0.00197 0.00472 -0.01010
P4 0.00238 -0.00117 -0.02767
P5 -0.00016 0.00033 -0.01713
P6 0.00043 0.00083 -0.01874
P7 0.00041 0.00188 -0.02970
P8 0.00139 -0.00002 -0.01301
Ca1 0.00114 -0.00508 0.02372
Ca2 0.01474 -0.03347 0.00252
Ca3 0.00203 0.00043 -0.01366
Ca4 0.00003 0.00105 -0.01533
Ca5 -0.00078 -0.00470 -0.01084
Ca6 0.00102 0.02926 -0.00334
Sc1 -0.02882 0.06210 -0.04103
Sc2 -0.00471 -0.00316 -0.01594
Sc3 0.00245 0.00312 -0.01986
Sc4 -0.01387 -0.07687 -0.01604

P3 moved by 0.01500 0.00001 -0.00002
O1 -0.00773 -0.00187 0.00665
O2 -0.00293 0.00183 0.00378
O3 0.14102 -0.08428 -0.12667
O4 -0.00440 -0.00598 0.00281
O5 0.00067 -0.00147 0.00102
O6 -0.00076 0.00654 0.00423
O7 -0.00338 -0.00036 -0.00187
O8 0.08042 -0.02082 0.00063
O9 0.00666 0.00106 0.00403
O10 -0.00301 0.01679 -0.00105
O11 0.32187 0.10947 -0.04707
O12 -0.00538 -0.00244 0.00250
O13 0.16573 -0.01119 0.15741
O14 0.00333 -0.00542 0.00008
O15 0.00622 -0.00379 0.00018
O16 0.00239 0.00200 -0.00060
O17 0.00249 0.00104 0.00337
O18 -0.00098 0.00000 0.00146
O19 0.00196 -0.00024 -0.00113
O20 0.00285 -0.00290 0.00613
O21 -0.00404 -0.00678 -0.00169
O22 0.00068 0.00080 0.00307
O23 -0.00158 0.00574 -0.00004
O24 -0.00056 0.00013 -0.00057
O25 -0.00355 0.00109 -0.00632
O26 -0.00567 0.00099 -0.00136
O27 -0.00119 -0.00231 -0.00183
O28 0.00206 -0.00563 -0.00496
O29 -0.00401 -0.00297 0.00303
O30 0.00147 0.00190 -0.00392
O31 -0.00058 0.00094 0.00111
O32 0.01787 0.01212 0.00444
P1 0.00239 -0.00016 -0.00083
P2 -0.00964 -0.01286 -0.00406
P3 -0.80094 -0.00663 0.03487
P4 0.00324 0.00848 0.00128
P5 -0.00216 -0.00088 0.00113
P6 0.00393 -0.00330 -0.00131
P7 -0.00160 0.00060 -0.00155
P8 -0.00081 0.00046 -0.00350
Ca1 -0.00233 0.00313 -0.01040
Ca2 0.02686 0.00789 0.02004
Ca3 -0.01165 0.00720 0.00086
Ca4 0.00025 0.00165 -0.00231
Ca5 -0.00073 -0.00149 0.00264
Ca6 -0.00086 0.00050 -0.00178
Sc1 -0.00161 0.00320 0.00500
Sc2 0.08841 -0.01181 -0.04168
Sc3 -0.00064 -0.00129 -0.00227
Sc4 -0.00009 0.00132 -0.00295

P3 moved by -0.01500 -0.00001 0.00002
O1 -0.00788 -0.00774 0.01294
O2 -0.00461 0.00488 0.00807
O3 -0.13584 0.07877 0.11935
O4 -0.00160 -0.00159 0.00105
O5 0.00015 0.00002 -0.00073
O6 0.00330 -0.00649 -0.00802
O7 0.00166 0.00007 0.00000
O8 -0.08483 0.03320 -0.00400
O9 -0.00643 -0.00151 -0.00382
O10 -0.00682 0.01108 -0.00321
O11 -0.29146 -0.09685 0.03398
O12 0.00396 0.00560 -0.00081
O13 -0.16966 0.01591 -0.16013
O14 0.00343 0.00188 0.00001
O15 0.00478 -0.00198 0.00117
O16 0.00089 0.00106 -0.00077
O17 0.00274 -0.00005 0.00026
O18 0.00083 -0.00102 -0.00232
O19 0.00221 -0.00006 -0.00263
O20 0.00277 -0.00372 0.00209
O21 0.00293 -0.00705 0.00447
O22 0.00030 0.00077 0.00188
O23 -0.00177 0.00601 -0.00118
O24 -0.00048 0.00040 -0.00185
O25 -0.00148 0.00201 -0.00529
O26 -0.00122 0.00174 0.00062
O27 -0.00086 -0.00207 -0.00284
O28 0.00210 -0.00683 -0.00493
O29 -0.00487 -0.00326 0.00114
O30 0.00212 0.00172 -0.00572
O31 0.00449 -0.00122 -0.00346
O32 0.02386 0.00865 0.00472
P1 0.00034 -0.00088 -0.00594
P2 -0.00833 -0.00203 -0.00374
P3 0.76705 -0.01751 -0.01219
P4 -0.00328 -0.00433 -0.00244
P5 0.00180 0.00094 0.00318
P6 -0.00280 0.00333 0.00310
P7 -0.00173 0.00039 0.00080
P8 0.00079 -0.00011 0.00064
Ca1 -0.00044 -0.00258 0.00945
Ca2 -0.01773 -0.00785 -0.02085
Ca3 0.01334 -0.01417 0.00065
Ca4 0.00010 -0.00040 0.00139
Ca5 -0.00024 -0.00230 0.00336
Ca6 -0.00089 0.00131 -0.00010
Sc1 0.00064 0.00133 -0.00172
Sc2 -0.08944 0.01214 0.04469
Sc3 -0.00202 -0.00014 0.00114
Sc4 0.00012 0.00056 -0.00143

P3 moved by 0.00083 0.01498 0.00001
O1 -0.00428 -0.02354 0.02296
O2 -0.01415 0.00758 0.02785
O3 -0.07795 0.20541 0.17863
O4 -0.01151 -0.02258 -0.00396
O5 0.00117 -0.00456 0.00138
O6 0.00646 0.01373 0.00205
O7 -0.00559 -0.02324 0.00129
O8 -0.03687 0.42056 -0.06300
O9 0.00428 -0.00364 0.00833
O10 -0.00436 0.00678 -0.00578
O11 0.12743 0.13501 -0.01717
O12 0.00071 -0.01925 -0.00564
O13 -0.02007 0.10054 -0.00789
O14 0.01168 -0.02263 -0.00581
O15 0.00440 0.00226 0.00913
O16 0.00463 0.00217 -0.00523
O17 0.00189 0.00319 0.00054
O18 -0.00136 0.00000 0.00308
O19 0.00213 -0.00095 -0.00148
O20 0.00293 -0.00304 0.00172
O21 0.00250 0.01199 -0.00336
O22 0.00122 -0.00046 0.00364
O23 -0.00192 0.00800 0.00030
O24 -0.00047 -0.00121 -0.00038
O25 -0.00006 0.00656 -0.00092
O26 -0.00717 0.00383 -0.00466
O27 -0.00165 -0.00287 -0.00114
O28 0.00120 -0.01099 -0.00509
O29 -0.00423 -0.00236 0.00212
O30 0.00142 0.00296 -0.00509
O31 0.00100 -0.00109 0.00373
O32 0.01668 0.00271 0.00074
P1 0.00369 -0.02891 -0.02592
P2 -0.00402 0.01150 -0.00964
P3 -0.04395 -0.92847 -0.10891
P4 -0.00762 0.03971 0.00444
P5 -0.00283 0.00437 -0.00576
P6 0.00310 -0.00875 0.00089
P7 -0.00166 0.00261 -0.00203
P8 0.00095 -0.00296 -0.00030
Ca1 -0.00079 -0.01389 0.01036
Ca2 0.01206 0.02315 0.02598
Ca3 0.00551 0.00978 0.05345
Ca4 0.00035 0.00564 -0.00024
Ca5 -0.00049 -0.00138 0.00420
Ca6 -0.00087 0.00260 0.00052
Sc1 0.02384 0.08840 -0.02320
Sc2 0.01325 0.00577 -0.04414
Sc3 -0.00095 -0.00320 -0.00238
Sc4 0.00033 0.00321 -0.00817

P3 moved by -0.00083 -0.01498 -0.00001
O1 -0.01130 0.01388 -0.00344
O2 0.00667 -0.00093 -0.01606
O3 0.07697 -0.21064 -0.17798
O4 0.00553 0.01502 0.00777
O5 -0.00036 0.00311 -0.00107
O6 -0.00387 -0.01370 -0.00595
O7 0.00387 0.02281 -0.00322
O8 0.03748 -0.46388 0.07032
O9 -0.00405 0.00324 -0.00814
O10 -0.00548 0.02112 0.00152
O11 -0.12358 -0.13834 0.01214
O12 -0.00213 0.02234 0.00736
O13 0.02500 -0.09865 0.02241
O14 -0.00494 0.01906 0.00585
O15 0.00654 -0.00810 -0.00777
O16 -0.00138 0.00086 0.00390
O17 0.00334 -0.00222 0.00309
O18 0.00119 -0.00100 -0.00390
O19 0.00203 0.00064 -0.00224
O20 0.00269 -0.00357 0.00654
O21 -0.00363 -0.02595 0.00635
O22 -0.00024 0.00202 0.00134
O23 -0.00143 0.00375 -0.00150
O24 -0.00057 0.00173 -0.00200
O25 -0.00493 -0.00353 -0.01063
O26 0.00032 -0.00112 0.00395
O27 -0.00041 -0.00151 -0.00351
O28 0.00297 -0.00147 -0.00481
O29 -0.00464 -0.00385 0.00208
O30 0.00216 0.00068 -0.00453
O31 0.00290 0.00080 -0.00600
O32 0.02511 0.01810 0.00838
P1 -0.00096 0.02820 0.01908
P2 -0.01395 -0.02642 0.00197
P3 0.02921 0.98039 0.08773
P4 0.00766 -0.03548 -0.00557
P5 0.00252 -0.00431 0.01002
P6 -0.00199 0.00888 0.00093
P7 -0.00166 -0.00161 0.00123
P8 -0.00097 0.00330 -0.00262
Ca1 -0.00201 0.01442 -0.01131
Ca2 -0.00286 -0.02380 -0.02697
Ca3 -0.00389 -0.01706 -0.05271
Ca4 -0.00001 -0.00438 -0.00073
Ca5 -0.00048 -0.00240 0.00175
Ca6 -0.00088 -0.00080 -0.00241
Sc1 -0.02482 -0.08403 0.02670
Sc2 -0.01477 -0.00602 0.04779
Sc3 -0.00170 0.00175 0.00118
Sc4 -0.00031 -0.00130 0.00373

P3 moved by 0.00008 0.00110 0.01496
O1 -0.00719 -0.01413 0.01468
O2 -0.00784 0.01288 0.01337
O3 -0.14185 0.21664 0.43471
O4 -0.00328 -0.00862 0.01730
O5 -0.00082 0.00430 -0.00606
O6 0.00118 -0.01448 -0.01993
O7 0.00351 -0.00881 0.01843
O8 0.00017 -0.02532 0.10948
O9 -0.00714 0.01142 -0.01824
O10 -0.00658 0.00506 -0.01107
O11 -0.07758 -0.01775 0.13107
O12 -0.00274 0.02257 0.01376
O13 0.15226 -0.00912 0.32872
O14 -0.00145 0.00217 0.01470
O15 0.00765 0.00539 -0.00674
O16 0.00104 -0.00392 -0.00561
O17 0.00182 0.00236 -0.01117
O18 0.00516 -0.00329 -0.01238
O19 0.00446 -0.00162 -0.01268
O20 0.00041 -0.00311 -0.01050
O21 -0.00067 0.00700 -0.01108
O22 -0.00389 0.00192 -0.00832
O23 -0.00200 0.00264 -0.00982
O24 0.00000 0.00414 -0.01054
O25 -0.00670 0.00889 -0.01490
O26 -0.00166 -0.00352 -0.00835
O27 0.00169 -0.00116 -0.01229
O28 0.00162 -0.01227 -0.01273
O29 -0.00815 -0.00429 -0.00872
O30 0.00632 0.00086 -0.01664
O31 0.00120 0.00237 -0.01238
O32 0.02091 0.00223 -0.00287
P1 0.00487 -0.02697 0.00587
P2 -0.00724 0.00953 0.00468
P3 0.03624 -0.18408 -1.04760
P4 0.00217 -0.00615 -0.03655
P5 0.00224 -0.00641 0.02733
P6 0.00046 0.01421 0.02643
P7 -0.00272 -0.00185 0.01904
P8 0.00282 0.00174 0.02046
Ca1 -0.00335 -0.00254 0.04257
Ca2 0.00502 0.02571 -0.01004
Ca3 0.00031 0.04421 0.00759
Ca4 -0.00059 -0.00271 0.00598
Ca5 -0.00055 -0.00086 0.01611
Ca6 -0.00078 0.00238 0.01278
Sc1 -0.00091 -0.00368 -0.02300
Sc2 0.03496 -0.04275 0.03457
Sc3 -0.00539 -0.00030 0.02193
Sc4 0.00258 -0.00090 0.01868

P3 moved by -0.00008 -0.00110 -0.01496
O1 -0.00842 0.00449 0.00499
O2 0.00029 -0.00614 -0.00138
O3 0.12889 -0.19998 -0.41211
O4 -0.00268 0.00099 -0.01355
O5 0.00163 -0.00578 0.00635
O6 0.00132 0.01455 0.01605
O7 -0.00522 0.00856 -0.02033
O8 -0.00430 0.03729 -0.11310
O9 0.00727 -0.01193 0.01842
O10 -0.00328 0.02272 0.00686
O11 0.07324 0.01326 -0.13277
O12 0.00133 -0.01956 -0.01221
O13 -0.17158 0.01555 -0.34394
O14 0.00819 -0.00569 -0.01468
O15 0.00329 -0.01114 0.00811
O16 0.00224 0.00700 0.00423
O17 0.00341 -0.00136 0.01479
O18 -0.00533 0.00227 0.01155
O19 -0.00030 0.00132 0.00896
O20 0.00521 -0.00353 0.01870
O21 -0.00050 -0.02085 0.01399
O22 0.00488 -0.00035 0.01330
O23 -0.00134 0.00912 0.00862
O24 -0.00104 -0.00362 0.00815
O25 0.00171 -0.00577 0.00335
O26 -0.00521 0.00629 0.00762
O27 -0.00373 -0.00321 0.00764
O28 0.00256 -0.00016 0.00290
O29 -0.00073 -0.00193 0.01291
O30 -0.00274 0.00277 0.00702
O31 0.00269 -0.00271 0.01013
O32 0.02088 0.01855 0.01214
P1 -0.00208 0.02587 -0.01282
P2 -0.01077 -0.02437 -0.01260
P3 -0.00128 0.15464 1.04156
P4 -0.00216 0.01039 0.03559
P5 -0.00255 0.00657 -0.02309
P6 0.00063 -0.01423 -0.02465
P7 -0.00062 0.00286 -0.01984
P8 -0.00282 -0.00141 -0.02334
Ca1 0.00048 0.00318 -0.04307
Ca2 0.00420 -0.02595 0.00862
Ca3 0.00125 -0.05201 -0.00637
Ca4 0.00094 0.00399 -0.00688
Ca5 -0.00042 -0.00293 -0.01014
Ca6 -0.00097 -0.00056 -0.01471
Sc1 -0.00018 0.00824 0.02616
Sc2 -0.03647 0.04312 -0.03086
Sc3 0.00273 -0.00114 -0.02313
Sc4 -0.00257 0.00274 -0.02311

P4 moved by 0.01500 0.00001 -0.00002
O1 -0.01002 -0.00656 0.01745
O2 -0.00674 0.00388 0.00682
O3 -0.00070 0.00093 -0.00375
O4 0.17107 0.16955 -0.03611
O5 -0.00048 -0.00091 -0.00004
O6 0.00394 0.00087 0.00157
O7 0.13073 -0.05050 0.12497
O8 -0.00699 0.01893 0.00018
O9 0.00404 -0.00123 0.00064
O10 -0.00449 0.01265 -0.00227
O11 0.00026 -0.00324 -0.00239
O12 0.08062 -0.03094 -0.03665
O13 -0.00236 0.00393 0.00376
O14 0.42409 -0.07662 -0.01765
O15 0.00570 -0.00238 0.00115
O16 0.00661 0.00577 -0.00429
O17 0.00310 0.00226 0.00142
O18 -0.00019 -0.00042 -0.00066
O19 0.00209 -0.00047 -0.00160
O20 0.00272 -0.00321 0.00389
O21 -0.00040 -0.00538 0.00077
O22 0.00053 0.00076 0.00252
O23 -0.00171 0.00601 -0.00059
O24 -0.00052 0.00023 -0.00119
O25 -0.00260 0.00175 -0.00626
O26 -0.00453 0.00059 0.00069
O27 -0.00109 -0.00218 -0.00228
O28 0.00143 -0.00683 -0.00357
O29 -0.00446 -0.00309 0.00200
O30 0.00178 0.00186 -0.00485
O31 0.00166 -0.00050 -0.00084
O32 0.01844 0.00988 0.00287
P1 -0.00031 -0.00117 -0.00288
P2 -0.00551 -0.00235 -0.00668
P3 0.00073 -0.00739 0.00294
P4 -0.92427 -0.01340 -0.05699
P5 0.00091 0.00079 0.00261
P6 -0.00404 -0.00436 -0.00404
P7 -0.00156 0.00050 -0.00051
P8 0.00013 0.00001 -0.00126
Ca1 -0.00122 -0.00040 -0.00051
Ca2 -0.00352 -0.00225 -0.00143
Ca3 0.03197 -0.01861 0.00988
Ca4 -0.00431 0.00332 0.00142
Ca5 0.00001 -0.00197 0.00344
Ca6 -0.00101 0.00110 -0.00049
Sc1 0.10802 0.00391 0.00996
Sc2 -0.00619 -0.00275 0.00208
Sc3 -0.00148 -0.00095 -0.00070
Sc4 0.00012 0.00060 -0.00252

P4 moved by -0.01500 -0.00001 0.00002
O1 -0.00556 -0.00312 0.00204
O2 -0.00084 0.00287 0.00519
O3 0.00392 -0.00812 -0.00578
O4 -0.17282 -0.16509 0.03786
O5 0.00130 -0.00056 0.00039
O6 -0.00134 -0.00076 -0.00549
O7 -0.13344 0.04881 -0.12300
O8 0.00331 -0.01055 -0.00281
O9 -0.00378 0.00079 -0.00036
O10 -0.00536 0.01524 -0.00197
O11 -0.00314 -0.00080 -0.00103
O12 -0.08363 0.03626 0.04063
O13 0.00484 -0.00092 0.00732
O14 -0.47053 0.08793 0.02276
O15 0.00522 -0.00342 0.00026
O16 -0.00339 -0.00277 0.00297
O17 0.00213 -0.00128 0.00222
O18 -0.00001 -0.00058 -0.00012
O19 0.00206 0.00017 -0.00211
O20 0.00291 -0.00341 0.00437
O21 -0.00072 -0.00852 0.00221
O22 0.00048 0.00080 0.00248
O23 -0.00164 0.00576 -0.00058
O24 -0.00052 0.00028 -0.00117
O25 -0.00236 0.00131 -0.00523
O26 -0.00234 0.00212 -0.00143
O27 -0.00097 -0.00221 -0.00234
O28 0.00275 -0.00562 -0.00631
O29 -0.00441 -0.00312 0.00222
O30 0.00179 0.00178 -0.00474
O31 0.00224 0.00018 -0.00138
O32 0.02336 0.01090 0.00632
P1 0.00309 0.00027 -0.00413
P2 -0.01250 -0.01258 -0.00106
P3 -0.00583 0.00822 -0.00258
P4 0.97560 -0.01147 0.04581
P5 -0.00124 -0.00071 0.00154
P6 0.00518 0.00447 0.00587
P7 -0.00177 0.00052 -0.00033
P8 -0.00015 0.00030 -0.00169
Ca1 -0.00159 0.00092 -0.00045
Ca2 0.01262 0.00168 0.00021
Ca3 -0.03047 0.01206 -0.00852
Ca4 0.00470 -0.00202 -0.00237
Ca5 -0.00098 -0.00180 0.00249
Ca6 -0.00074 0.00071 -0.00145
Sc1 -0.10887 0.00150 -0.00573
Sc2 0.00467 0.00281 0.00157
Sc3 -0.00116 -0.00051 -0.00056
Sc4 -0.00011 0.00130 -0.00199

P4 moved by 0.00083 0.01498 0.00001
O1 -0.00885 0.00807 0.00141
O2 0.00150 0.00052 -0.00724
O3 0.00183 -0.01163 -0.00255
O4 0.17570 0.37076 -0.06851
O5 0.00247 0.00413 -0.00565
O6 -0.00279 -0.02051 -0.00070
O7 -0.02995 0.16445 -0.12340
O8 -0.00351 -0.01865 -0.00381
O9 -0.00731 -0.00648 -0.01144
O10 -0.00564 0.01554 -0.00270
O11 -0.01273 -0.01869 0.00724
O12 -0.03594 0.25584 0.18123
O13 0.00783 -0.01784 0.01124
O14 -0.07646 0.11020 0.00071
O15 0.00731 -0.00375 -0.00281
O16 0.00039 0.00542 0.01096
O17 0.00384 -0.00458 0.00680
O18 0.00314 -0.00363 -0.00738
O19 0.00231 0.00275 -0.00639
O20 0.00252 -0.00378 0.00305
O21 -0.00037 -0.01187 0.00147
O22 -0.00052 0.00149 0.00000
O23 -0.00166 0.00473 -0.00180
O24 -0.00058 0.00111 -0.00359
O25 -0.00410 0.00025 -0.01000
O26 -0.00100 -0.00196 0.00937
O27 0.00025 -0.00107 -0.00437
O28 0.00255 -0.00521 -0.00622
O29 -0.00555 -0.00431 0.00033
O30 0.00263 0.00008 -0.00562
O31 0.00088 -0.00521 -0.00918
O32 0.02346 0.01113 0.00612
P1 -0.00176 0.00921 0.00708
P2 -0.01332 -0.01204 -0.00031
P3 0.00394 0.03723 -0.01070
P4 -0.06863 -0.93525 -0.03616
P5 0.00023 0.00056 0.02020
P6 -0.00558 0.01259 -0.01135
P7 -0.00262 -0.00093 0.00477
P8 0.00060 0.00215 0.00051
Ca1 -0.00144 0.00327 0.00001
Ca2 0.00779 0.01243 -0.02183
Ca3 0.01156 0.02483 -0.02602
Ca4 0.00365 -0.01634 0.01825
Ca5 -0.00035 -0.00571 -0.00008
Ca6 -0.00074 0.00086 0.00047
Sc1 0.01798 -0.03510 0.07835
Sc2 0.00816 0.07868 0.01291
Sc3 -0.00193 0.00715 0.00432
Sc4 0.00077 -0.00089 0.00305

P4 moved by -0.00083 -0.01498 -0.00001
O1 -0.00674 -0.01778 0.01829
O2 -0.00909 0.00624 0.01917
O3 0.00139 0.00442 -0.00704
O4 -0.15843 -0.34782 0.06594
O5 -0.00164 -0.00562 0.00594
O6 0.00542 0.02067 -0.00305
O7 0.02973 -0.16347 0.12388
O8 -0.00013 0.02720 0.00113
O9 0.00765 0.00596 0.01173
O10 -0.00420 0.01230 -0.00154
O11 0.00998 0.01471 -0.01066
O12 0.03854 -0.26661 -0.19838
O13 -0.00538 0.02086 -0.00014
O14 0.08540 -0.11566 -0.00102
O15 0.00363 -0.00204 0.00420
O16 0.00291 -0.00232 -0.01226
O17 0.00139 0.00556 -0.00311
O18 -0.00332 0.00262 0.00658
O19 0.00185 -0.00304 0.00267
O20 0.00310 -0.00285 0.00521
O21 -0.00075 -0.00202 0.00147
O22 0.00152 0.00007 0.00500
O23 -0.00168 0.00704 0.00061
O24 -0.00046 -0.00060 0.00122
O25 -0.00087 0.00282 -0.00153
O26 -0.00589 0.00470 -0.01008
O27 -0.00230 -0.00331 -0.00025
O28 0.00161 -0.00724 -0.00362
O29 -0.00333 -0.00191 0.00389
O30 0.00095 0.00355 -0.00398
O31 0.00300 0.00483 0.00692
O32 0.01831 0.00960 0.00306
P1 0.00451 -0.01011 -0.01401
P2 -0.00464 -0.00276 -0.00758
P3 -0.00913 -0.03641 0.01115
P4 0.03739 0.92375 0.05825
P5 -0.00058 -0.00041 -0.01598
P6 0.00672 -0.01257 0.01299
P7 -0.00071 0.00194 -0.00561
P8 -0.00062 -0.00182 -0.00344
Ca1 -0.00137 -0.00272 -0.00093
Ca2 0.00120 -0.01300 0.02093
Ca3 -0.00998 -0.03173 0.02729
Ca4 -0.00331 0.01763 -0.01916
Ca5 -0.00063 0.00191 0.00601
Ca6 -0.00101 0.00096 -0.00241
Sc1 -0.01884 0.03914 -0.07483
Sc2 -0.00972 -0.07878 -0.00983
Sc3 -0.00072 -0.00858 -0.00555
Sc4 -0.00075 0.00275 -0.00754

P4 moved by 0.00008 0.00110 0.01496
O1 -0.00521 -0.00343 -0.00615
O2 -0.00117 -0.01013 -0.00642
O3 -0.00403 0.00570 0.00734
O4 -0.01874 -0.04079 0.11964
O5 0.00284 -0.00107 -0.00867
O6 -0.00109 -0.00811 -0.00322
O7 0.12449 -0.13459 0.39888
O8 -0.00249 -0.01181 0.01388
O9 -0.00716 -0.00766 -0.01036
O10 -0.00572 0.01718 -0.01066
O11 -0.01039 -0.00619 0.02314
O12 -0.04662 0.18770 0.30534
O13 0.01449 -0.00946 0.02642
O14 -0.03685 0.01035 0.10914
O15 0.00907 -0.00330 -0.00711
O16 -0.00005 0.01218 -0.00573
O17 0.00347 0.00412 -0.00533
O18 0.00551 -0.00548 -0.01108
O19 0.00463 -0.00022 -0.01545
O20 0.00043 -0.00155 -0.00588
O21 0.00017 -0.00605 -0.00185
O22 -0.00376 0.00121 -0.00867
O23 -0.00199 0.00251 -0.00845
O24 -0.00008 0.00309 -0.01011
O25 -0.00640 0.00172 -0.01577
O26 -0.00072 0.00348 -0.00062
O27 0.00192 -0.00135 -0.01229
O28 0.00191 -0.01181 -0.01779
O29 -0.00734 -0.00410 -0.00707
O30 0.00564 0.00055 -0.01413
O31 0.00059 -0.00556 -0.00987
O32 0.01987 0.01392 -0.00599
P1 -0.00353 0.00805 0.01466
P2 -0.00873 -0.01304 0.02387
P3 -0.00025 0.00806 -0.03710
P4 -0.06914 -0.08787 -0.95078
P5 -0.00154 0.00624 0.02298
P6 -0.00648 -0.00983 0.00894
P7 -0.00355 -0.00045 0.02031
P8 0.00148 0.00221 0.01549
Ca1 -0.00148 -0.00135 0.00459
Ca2 -0.00396 -0.03480 0.01066
Ca3 0.00336 -0.00757 -0.01677
Ca4 0.00473 -0.00068 0.03780
Ca5 0.00037 -0.00385 0.01410
Ca6 -0.00097 0.00036 0.01338
Sc1 0.04842 0.07393 0.00045
Sc2 0.00791 0.06421 -0.01376
Sc3 -0.00472 0.00253 0.01781
Sc4 0.00286 0.00282 0.01829

P4 moved by -0.00008 -0.00110 -0.01496
O1 -0.01029 -0.00624 0.02581
O2 -0.00642 0.01669 0.01830
O3 0.00723 -0.01290 -0.01676
O4 0.01081 0.03004 -0.11457
O5 -0.00207 -0.00032 0.00900
O6 0.00368 0.00807 -0.00084
O7 -0.11041 0.11883 -0.37035
O8 -0.00127 0.02024 -0.01641
O9 0.00743 0.00730 0.01050
O10 -0.00413 0.01070 0.00644
O11 0.00753 0.00210 -0.02651
O12 0.05002 -0.20843 -0.32342
O13 -0.01200 0.01243 -0.01534
O14 0.04755 -0.01521 -0.10996
O15 0.00188 -0.00253 0.00851
O16 0.00334 -0.00940 0.00441
O17 0.00174 -0.00319 0.00896
O18 -0.00569 0.00450 0.01025
O19 -0.00048 -0.00009 0.01180
O20 0.00520 -0.00507 0.01413
O21 -0.00128 -0.00790 0.00485
O22 0.00475 0.00035 0.01368
O23 -0.00135 0.00925 0.00726
O24 -0.00097 -0.00256 0.00773
O25 0.00143 0.00132 0.00425
O26 -0.00618 -0.00081 -0.00018
O27 -0.00398 -0.00303 0.00767
O28 0.00225 -0.00062 0.00794
O29 -0.00152 -0.00211 0.01128
O30 -0.00206 0.00309 0.00452
O31 0.00331 0.00527 0.00757
O32 0.02190 0.00689 0.01518
P1 0.00623 -0.00882 -0.02158
P2 -0.00922 -0.00189 -0.03166
P3 -0.00484 -0.00718 0.03738
P4 0.04571 0.13601 0.93886
P5 0.00125 -0.00629 -0.01865
P6 0.00772 0.01021 -0.00702
P7 0.00024 0.00143 -0.02118
P8 -0.00150 -0.00187 -0.01842
Ca1 -0.00132 0.00190 -0.00560
Ca2 0.01299 0.03401 -0.01194
Ca3 -0.00168 0.00062 0.01850
Ca4 -0.00445 0.00179 -0.03924
Ca5 -0.00136 0.00010 -0.00817
Ca6 -0.00078 0.00144 -0.01531
Sc1 -0.04879 -0.06894 0.00260
Sc2 -0.00938 -0.06420 0.01759
Sc3 0.00207 -0.00399 -0.01902
Sc4 -0.00285 -0.00093 -0.02278

P5 moved by 0.01500 0.00001 -0.00002
O1 -0.00775 -0.00505 0.00991
O2 -0.00380 0.00344 0.00602
O3 0.00162 -0.00332 -0.00468
O4 -0.00325 -0.00420 0.00327
O5 0.10487 -0.06550 0.00751
O6 -0.00688 0.00547 0.00214
O7 -0.00042 -0.00035 0.00003
O8 -0.00164 0.00497 -0.00107
O9 0.16884 -0.02435 0.18556
O10 -0.00488 0.01376 -0.00204
O11 -0.00412 -0.00059 -0.00181
O12 -0.00767 0.00208 0.00568
O13 0.00355 0.00468 0.00657
O14 0.00188 -0.00230 0.00044
O15 0.00557 -0.00273 0.00047
O16 0.00325 0.00592 0.00010
O17 -0.00289 0.00741 -0.00271
O18 0.20261 -0.07955 -0.20817
O19 0.00075 -0.00207 -0.00344
O20 0.00303 -0.00297 0.00404
O21 -0.00059 -0.00669 0.00134
O22 -0.00090 0.00123 0.00112
O23 -0.00102 0.00766 -0.00106
O24 -0.00531 -0.00068 -0.00664
O25 -0.00263 0.00177 -0.00600
O26 -0.00728 -0.00047 -0.00019
O27 -0.00070 -0.00224 -0.00464
O28 0.00209 -0.00658 -0.00506
O29 -0.00697 0.00086 0.00544
O30 0.00324 0.00517 -0.00730
O31 0.27862 0.11753 -0.01722
O32 0.02084 0.01027 0.00458
P1 0.00139 -0.00083 -0.00329
P2 -0.00903 -0.00708 -0.00392
P3 -0.00449 -0.00210 0.00273
P4 0.00107 0.00254 -0.00190
P5 -0.96751 0.05160 0.02943
P6 0.01097 -0.00166 0.00291
P7 0.00251 -0.00071 0.00319
P8 -0.00455 -0.00469 -0.00330
Ca1 -0.00144 0.00006 -0.00055
Ca2 0.00476 0.00003 -0.00014
Ca3 -0.00046 -0.00386 -0.00351
Ca4 0.09833 0.01159 -0.00111
Ca5 -0.00218 -0.00636 0.00861
Ca6 -0.00010 0.00197 -0.00135
Sc1 -0.00096 0.00253 0.00115
Sc2 0.06582 -0.01209 -0.01574
Sc3 0.07397 -0.01421 0.01582
Sc4 -0.00017 0.00071 -0.00120

P5 moved by -0.01500 -0.00001 0.00002
O1 -0.00787 -0.00455 0.00965
O2 -0.00368 0.00318 0.00583
O3 0.00158 -0.00389 -0.00481
O4 -0.00276 -0.00349 0.00054
O5 -0.10267 0.06127 -0.00685
O6 0.00946 -0.00544 -0.00603
O7 -0.00129 0.00007 -0.00201
O8 -0.00213 0.00339 -0.00151
O9 -0.16380 0.02195 -0.17293
O10 -0.00497 0.01413 -0.00220
O11 0.00121 -0.00353 -0.00152
O12 0.00626 0.00087 -0.00428
O13 -0.00106 -0.00171 0.00451
O14 0.00491 -0.00126 -0.00040
O15 0.00538 -0.00309 0.00092
O16 0.00005 -0.00305 -0.00148
O17 0.00808 -0.00650 0.00639
O18 -0.19515 0.07213 0.19227
O19 0.00340 0.00171 -0.00016
O20 0.00258 -0.00365 0.00419
O21 -0.00053 -0.00726 0.00164
O22 0.00192 0.00031 0.00392
O23 -0.00233 0.00406 -0.00015
O24 0.00432 0.00125 0.00437
O25 -0.00235 0.00128 -0.00554
O26 0.00041 0.00321 -0.00055
O27 -0.00139 -0.00215 0.00001
O28 0.00207 -0.00586 -0.00481
O29 -0.00197 -0.00712 -0.00135
O30 0.00040 -0.00157 -0.00231
O31 -0.30624 -0.13630 0.01752
O32 0.02095 0.01052 0.00458
P1 0.00135 0.00002 -0.00363
P2 -0.00895 -0.00783 -0.00386
P3 -0.00054 0.00302 -0.00240
P4 -0.00107 0.00188 0.00099
P5 0.98508 -0.02339 -0.02559
P6 -0.00982 0.00185 -0.00115
P7 -0.00576 0.00178 -0.00413
P8 0.00459 0.00507 0.00042
Ca1 -0.00137 0.00049 -0.00041
Ca2 0.00429 -0.00060 -0.00112
Ca3 0.00210 -0.00314 0.00502
Ca4 -0.09774 -0.00811 0.00042
Ca5 0.00119 0.00262 -0.00267
Ca6 -0.00166 -0.00021 -0.00058
Sc1 -0.00013 0.00208 0.00221
Sc2 -0.06766 0.01192 0.01967
Sc3 -0.07688 0.01246 -0.01731
Sc4 0.00018 0.00120 -0.00328

P5 moved by 0.00083 0.01498 0.00001
O1 -0.00785 -0.00380 0.00899
O2 -0.00348 0.00257 0.00558
O3 0.00113 -0.00325 -0.00204
O4 -0.00303 -0.00497 -0.00089
O5 -0.06436 0.50325 -0.05618
O6 0.00217 -0.01398 -0.00321
O7 -0.00183 0.00057 -0.00315
O8 -0.00190 -0.00033 -0.00017
O9 -0.02339 0.09699 -0.04189
O10 -0.00518 0.01501 -0.00253
O11 -0.00386 -0.00317 0.00386
O12 0.00604 0.01445 -0.00500
O13 0.00398 -0.00050 0.01198
O14 0.00319 -0.00247 -0.00297
O15 0.00502 -0.00393 0.00179
O16 -0.00589 -0.02009 -0.00207
O17 0.00295 -0.01663 0.00676
O18 -0.07297 0.13113 0.10501
O19 0.00108 0.00184 0.01571
O20 0.00187 -0.00380 0.00055
O21 -0.00052 -0.00820 0.00210
O22 0.00115 0.00512 0.00729
O23 -0.00088 -0.00230 -0.00167
O24 0.00460 0.02131 -0.00610
O25 -0.00193 0.00024 -0.00464
O26 -0.00107 -0.01610 -0.00118
O27 -0.00173 -0.00119 0.00976
O28 0.00229 -0.00452 -0.00387
O29 -0.00817 -0.00634 -0.00643
O30 0.00644 -0.00703 -0.01239
O31 0.14670 0.17839 -0.00783
O32 0.02127 0.01139 0.00448
P1 0.00120 0.00148 -0.00438
P2 -0.00911 -0.01010 -0.00394
P3 -0.00355 0.00471 -0.00648
P4 0.00082 0.00260 0.00567
P5 -0.00445 -0.94051 -0.00229
P6 -0.00206 0.03742 -0.00401
P7 -0.00354 -0.02417 -0.02338
P8 -0.00011 0.01001 0.00871
Ca1 -0.00144 0.00128 -0.00027
Ca2 0.00422 -0.00215 -0.00128
Ca3 0.00151 0.01110 0.00534
Ca4 0.01056 -0.00948 0.01075
Ca5 0.00334 0.03309 -0.00995
Ca6 -0.00115 -0.00246 0.00088
Sc1 -0.00020 0.00447 0.00445
Sc2 0.00662 -0.00093 -0.03236
Sc3 -0.00599 0.01951 0.04144
Sc4 0.00148 0.00450 -0.00849

P5 moved by -0.00083 -0.01498 -0.00001
O1 -0.00778 -0.00580 0.01056
O2 -0.00400 0.00405 0.00626
O3 0.00207 -0.00397 -0.00746
O4 -0.00296 -0.00266 0.00468
O5 0.05486 -0.45313 0.04895
O6 0.00040 0.01402 -0.00076
O7 0.00013 -0.00083 0.00122
O8 -0.00187 0.00870 -0.00242
O9 0.02143 -0.09594 0.03883
O10 -0.00468 0.01287 -0.00171
O11 0.00096 -0.00096 -0.00722
O12 -0.00743 -0.01137 0.00657
O13 -0.00148 0.00342 -0.00091
O14 0.00356 -0.00105 0.00302
O15 0.00593 -0.00188 -0.00041
O16 0.00912 0.02310 0.00071
O17 0.00222 0.01758 -0.00305
O18 0.07328 -0.12969 -0.10664
O19 0.00302 -0.00208 -0.01936
O20 0.00374 -0.00284 0.00771
O21 -0.00060 -0.00574 0.00088
O22 -0.00016 -0.00354 -0.00230
O23 -0.00247 0.01406 0.00049
O24 -0.00563 -0.02074 0.00368
O25 -0.00304 0.00282 -0.00689
O26 -0.00575 0.01892 0.00044
O27 -0.00031 -0.00316 -0.01438
O28 0.00188 -0.00792 -0.00600
O29 -0.00076 0.00007 0.01059
O30 -0.00282 0.01063 0.00286
O31 -0.15277 -0.18132 0.00636
O32 0.02053 0.00940 0.00469
P1 0.00154 -0.00229 -0.00253
P2 -0.00887 -0.00481 -0.00383
P3 -0.00148 -0.00378 0.00683
P4 -0.00081 0.00166 -0.00666
P5 0.02578 0.88740 0.01756
P6 0.00314 -0.03739 0.00582
P7 0.00023 0.02503 0.02255
P8 0.00018 -0.00964 -0.01170
Ca1 -0.00137 -0.00073 -0.00069
Ca2 0.00483 0.00160 0.00002
Ca3 0.00013 -0.01815 -0.00372
Ca4 -0.00963 0.01045 -0.01165
Ca5 -0.00434 -0.03683 0.01580
Ca6 -0.00060 0.00427 -0.00278
Sc1 -0.00090 0.00012 -0.00109
Sc2 -0.00826 0.00130 0.03584
Sc3 0.00324 -0.02058 -0.04273
Sc4 -0.00146 -0.00262 0.00402

P5 moved by 0.00008 0.00110 0.01496
O1 -0.00735 -0.00054 -0.00203
O2 0.00068 -0.00125 -0.00542
O3 0.00332 -0.00519 -0.01737
O4 -0.00545 -0.00883 -0.00079
O5 0.00292 -0.02136 0.09929
O6 -0.00332 0.02488 0.01872
O7 -0.00271 -0.00194 -0.01009
O8 -0.00164 0.01099 -0.00764
O9 0.17460 -0.03780 0.40374
O10 -0.00585 0.01408 -0.01054
O11 0.00121 0.00237 -0.01499
O12 -0.00389 -0.01716 -0.00999
O13 -0.00617 0.01295 -0.00856
O14 0.00631 -0.00771 -0.00643
O15 0.00887 -0.00116 -0.00773
O16 0.00121 0.00124 0.01284
O17 0.00615 -0.01969 0.02561
O18 -0.17616 0.10960 0.35190
O19 0.00267 0.00819 0.00559
O20 0.00067 -0.00373 -0.00662
O21 -0.00045 -0.00446 -0.00547
O22 -0.00422 0.00640 -0.00596
O23 -0.00138 -0.00150 -0.00683
O24 -0.00171 0.01399 -0.01408
O25 -0.00679 0.00317 -0.01549
O26 -0.00385 0.00386 0.01405
O27 0.00141 0.00391 -0.00631
O28 0.00213 -0.01010 -0.01525
O29 -0.00771 -0.00946 -0.01015
O30 0.00788 -0.01080 -0.01245
O31 -0.00044 0.00758 0.12162
O32 0.02028 0.00955 -0.00392
P1 -0.00047 0.00009 0.01469
P2 -0.01024 -0.00793 0.01538
P3 -0.00358 -0.00710 0.02547
P4 0.00063 0.02027 0.01946
P5 -0.00168 -0.06753 -0.94223
P6 0.00103 -0.00363 -0.04722
P7 0.00214 -0.02740 0.00947
P8 0.00379 0.01140 0.01850
Ca1 -0.00165 0.00046 0.01208
Ca2 0.00466 0.00073 0.01353
Ca3 0.00063 -0.00718 -0.00884
Ca4 0.00518 0.00927 -0.05759
Ca5 0.00029 -0.00110 -0.00794
Ca6 -0.00098 0.00053 0.01495
Sc1 -0.00243 0.00267 0.01901
Sc2 0.03904 -0.04225 0.02462
Sc3 -0.04055 0.04866 0.01154
Sc4 0.00295 -0.00003 0.01588

P5 moved by -0.00008 -0.00110 -0.01496
O1 -0.00828 -0.00907 0.02159
O2 -0.00816 0.00787 0.01727
O3 -0.00012 -0.00201 0.00790
O4 -0.00056 0.00113 0.00463
O5 -0.00103 0.01582 -0.09808
O6 0.00589 -0.02473 -0.02254
O7 0.00100 0.00166 0.00815
O8 -0.00213 -0.00262 0.00509
O9 -0.15074 0.03161 -0.37310
O10 -0.00400 0.01381 0.00631
O11 -0.00415 -0.00645 0.01166
O12 0.00253 0.02019 0.01162
O13 0.00880 -0.00996 0.01968
O14 0.00044 0.00411 0.00647
O15 0.00207 -0.00466 0.00912
O16 0.00205 0.00185 -0.01417
O17 -0.00097 0.02069 -0.02203
O18 0.19957 -0.12259 -0.37630
O19 0.00150 -0.00857 -0.00942
O20 0.00493 -0.00288 0.01484
O21 -0.00067 -0.00948 0.00845
O22 0.00523 -0.00489 0.01097
O23 -0.00197 0.01324 0.00560
O24 0.00086 -0.01344 0.01168
O25 0.00181 -0.00012 0.00396
O26 -0.00302 -0.00112 -0.01478
O27 -0.00346 -0.00835 0.00167
O28 0.00204 -0.00234 0.00540
O29 -0.00126 0.00330 0.01429
O30 -0.00411 0.01442 0.00277
O31 0.00723 -0.00660 -0.12404
O32 0.02151 0.01124 0.01310
P1 0.00321 -0.00090 -0.02161
P2 -0.00774 -0.00698 -0.02317
P3 -0.00145 0.00797 -0.02514
P4 -0.00057 -0.01585 -0.02041
P5 -0.04994 0.08869 0.93893
P6 0.00010 0.00370 0.04901
P7 -0.00553 0.02865 -0.01027
P8 -0.00382 -0.01112 -0.02137
Ca1 -0.00116 0.00009 -0.01305
Ca2 0.00439 -0.00129 -0.01479
Ca3 0.00102 0.00019 0.01024
Ca4 -0.00495 -0.00836 0.05649
Ca5 -0.00126 -0.00263 0.01401
Ca6 -0.00077 0.00125 -0.01691
Sc1 0.00132 0.00195 -0.01567
Sc2 -0.04069 0.04207 -0.02107
Sc3 0.03789 -0.05043 -0.01256
Sc4 -0.00294 0.00197 -0.02037

P6 moved by 0.01500 0.00001 -0.00002
O1 -0.00788 -0.00457 0.00967
O2 -0.00367 0.00328 0.00573
O3 0.00104 -0.00408 -0.00488
O4 0.00174 0.00006 -0.00211
O5 -0.00382 0.00803 0.00007
O6 0.10659 -0.04700 -0.06765
O7 -0.00034 0.00188 -0.00096
O8 -0.00226 0.00269 -0.00272
O9 -0.00434 0.00140 -0.00152
O10 -0.00504 0.01394 -0.00220
O11 -0.00356 -0.00252 0.00061
O12 0.00126 0.00444 0.00423
O13 0.00358 -0.00119 0.00416
O14 0.00215 0.00024 0.00235
O15 0.00543 -0.00291 0.00072
O16 0.20675 0.17531 -0.03988
O17 0.12517 -0.03680 0.11063
O18 -0.00505 0.00367 0.00079
O19 0.00336 0.00122 -0.00525
O20 0.00244 -0.00392 0.00530
O21 -0.00055 -0.00715 0.00157
O22 0.00036 0.00138 0.00181
O23 -0.00274 0.00497 0.00033
O24 0.00106 0.00486 -0.00342
O25 -0.00246 0.00149 -0.00575
O26 0.56782 -0.10129 -0.01071
O27 0.00072 -0.00019 -0.00094
O28 0.00209 -0.00604 -0.00493
O29 -0.00686 -0.00348 0.00001
O30 0.00391 -0.00197 -0.00001
O31 0.00333 -0.00715 -0.00134
O32 0.02098 0.01040 0.00456
P1 0.00132 -0.00015 -0.00335
P2 -0.00901 -0.00757 -0.00376
P3 0.00085 0.00279 -0.00010
P4 -0.00462 -0.00375 -0.00722
P5 0.01031 -0.00307 0.00282
P6 -1.08358 0.01667 0.01328
P7 -0.00337 -0.00361 -0.00079
P8 0.00527 0.00206 -0.00270
Ca1 -0.00139 0.00042 -0.00055
Ca2 0.00434 -0.00044 -0.00115
Ca3 0.05946 -0.00505 0.00483
Ca4 -0.01307 0.00830 0.00343
Ca5 0.04504 -0.00707 -0.00508
Ca6 -0.00110 0.00092 -0.00023
Sc1 0.00058 0.00124 0.00296
Sc2 -0.00773 -0.00412 0.00216
Sc3 -0.01494 -0.00710 0.00008
Sc4 0.00041 0.00053 -0.00285

P6 moved by -0.01500 -0.00001 0.00002
O1 -0.00775 -0.00504 0.00989
O2 -0.00380 0.00335 0.00612
O3 0.00217 -0.00314 -0.00463
O4 -0.00768 -0.00769 0.00589
O5 0.00461 -0.00946 0.00023
O6 -0.10200 0.04620 0.06281
O7 -0.00136 -0.00214 -0.00097
O8 -0.00152 0.00571 0.00013
O9 0.00459 -0.00188 0.00172
O10 -0.00481 0.01393 -0.00204
O11 0.00067 -0.00155 -0.00399
O12 -0.00268 -0.00141 -0.00259
O13 -0.00110 0.00415 0.00687
O14 0.00459 -0.00377 -0.00227
O15 0.00552 -0.00290 0.00066
O16 -0.20894 -0.18601 0.04151
O17 -0.11789 0.03801 -0.10794
O18 0.00480 -0.00466 -0.00159
O19 0.00079 -0.00153 0.00154
O20 0.00318 -0.00272 0.00298
O21 -0.00056 -0.00679 0.00141
O22 0.00063 0.00018 0.00317
O23 -0.00063 0.00681 -0.00152
O24 -0.00209 -0.00431 0.00102
O25 -0.00252 0.00157 -0.00578
O26 -0.51403 0.08923 0.00897
O27 -0.00276 -0.00417 -0.00369
O28 0.00207 -0.00640 -0.00494
O29 -0.00205 -0.00272 0.00417
O30 -0.00030 0.00556 -0.00949
O31 0.00057 0.00673 -0.00088
O32 0.02081 0.01039 0.00461
P1 0.00142 -0.00067 -0.00357
P2 -0.00897 -0.00733 -0.00402
P3 -0.00587 -0.00191 0.00048
P4 0.00461 0.00801 0.00614
P5 -0.01048 0.00322 0.00144
P6 1.02562 0.01349 -0.01199
P7 0.00002 0.00461 -0.00002
P8 -0.00518 -0.00173 -0.00030
Ca1 -0.00142 0.00013 -0.00041
Ca2 0.00471 -0.00011 -0.00011
Ca3 -0.05791 -0.00228 -0.00236
Ca4 0.01339 -0.00701 -0.00437
Ca5 -0.04600 0.00288 0.01044
Ca6 -0.00065 0.00089 -0.00169
Sc1 -0.00168 0.00334 0.00038
Sc2 0.00606 0.00408 0.00142
Sc3 0.01217 0.00556 -0.00121
Sc4 -0.00039 0.00135 -0.00162

P6 moved by 0.00083 0.01498 0.00001
O1 -0.00776 -0.00667 0.01187
O2 -0.00472 0.00517 0.00761
O3 0.00274 -0.00378 -0.00953
O4 -0.00136 -0.00337 0.01127
O5 0.00143 -0.02630 0.00047
O6 -0.04981 0.23609 0.18434
O7 0.00046 -0.00345 0.00252
O8 -0.00020 0.01381 -0.00229
O9 0.00499 -0.01823 0.00597
O10 -0.00469 0.01262 -0.00189
O11 0.00202 -0.00488 -0.01266
O12 -0.00046 -0.01729 0.00449
O13 -0.00508 0.00357 -0.00403
O14 0.00338 -0.00468 0.00789
O15 0.00561 -0.00183 0.00018
O16 0.18660 0.34858 -0.05538
O17 -0.03521 0.14833 -0.13974
O18 0.00375 -0.01370 -0.00060
O19 0.00662 -0.00770 -0.01962
O20 0.00346 -0.00335 0.00632
O21 -0.00063 -0.00544 0.00059
O22 -0.00002 -0.00161 -0.00274
O23 -0.00119 0.01135 0.00096
O24 -0.00070 -0.01183 0.00032
O25 -0.00276 0.00272 -0.00616
O26 -0.08019 0.11589 0.00232
O27 0.00076 -0.00408 -0.00781
O28 0.00188 -0.00727 -0.00539
O29 -0.00268 -0.00415 0.00728
O30 -0.00146 0.00467 -0.00035
O31 -0.00695 -0.01930 0.00258
O32 0.02034 0.00911 0.00456
P1 0.00185 -0.00336 -0.00354
P2 -0.00852 -0.00446 -0.00492
P3 -0.00562 -0.00809 0.01504
P4 -0.00471 0.01469 -0.01177
P5 -0.00128 0.03742 -0.00429
P6 -0.03845 -0.89772 0.00714
P7 -0.00890 0.01474 0.01291
P8 -0.00157 -0.00394 -0.00950
Ca1 -0.00138 -0.00042 0.00012
Ca2 0.00519 0.00355 0.00129
Ca3 0.00752 -0.04231 -0.02952
Ca4 -0.00507 0.06360 0.00533
Ca5 0.00557 -0.01624 0.03785
Ca6 -0.00067 0.00361 -0.00170
Sc1 -0.00090 -0.00158 -0.00581
Sc2 0.01183 0.06521 0.03076
Sc3 0.00709 0.03466 -0.03376
Sc4 -0.00019 -0.00234 0.00105

P6 moved by -0.00083 -0.01498 -0.00001
O1 -0.00786 -0.00294 0.00770
O2 -0.00276 0.00145 0.00425
O3 0.00047 -0.00343 0.00005
O4 -0.00467 -0.00435 -0.00749
O5 -0.00071 0.02480 -0.00017
O6 0.04759 -0.22722 -0.17289
O7 -0.00217 0.00317 -0.00447
O8 -0.00358 -0.00543 -0.00026
O9 -0.00473 0.01774 -0.00585
O10 -0.00516 0.01527 -0.00234
O11 -0.00488 0.00088 0.00930
O12 -0.00096 0.02028 -0.00298
O13 0.00750 -0.00052 0.01511
O14 0.00339 0.00110 -0.00782
O15 0.00533 -0.00399 0.00121
O16 -0.20747 -0.37505 0.06161
O17 0.03883 -0.14841 0.13973
O18 -0.00398 0.01271 -0.00013
O19 -0.00250 0.00745 0.01613
O20 0.00217 -0.00327 0.00192
O21 -0.00048 -0.00850 0.00240
O22 0.00102 0.00317 0.00780
O23 -0.00217 0.00039 -0.00218
O24 -0.00035 0.01238 -0.00265
O25 -0.00221 0.00033 -0.00536
O26 0.07012 -0.11119 -0.00290
O27 -0.00286 -0.00033 0.00320
O28 0.00229 -0.00516 -0.00446
O29 -0.00617 -0.00200 -0.00309
O30 0.00504 -0.00097 -0.00930
O31 0.01064 0.01888 -0.00478
O32 0.02145 0.01169 0.00462
P1 0.00090 0.00255 -0.00340
P2 -0.00946 -0.01045 -0.00288
P3 0.00058 0.00894 -0.01474
P4 0.00467 -0.01031 0.01086
P5 0.00116 -0.03724 0.00854
P6 0.07376 0.91778 -0.02467
P7 0.00569 -0.01377 -0.01392
P8 0.00156 0.00424 0.00665
Ca1 -0.00143 0.00098 -0.00109
Ca2 0.00385 -0.00411 -0.00256
Ca3 -0.00578 0.03547 0.03089
Ca4 0.00522 -0.06279 -0.00622
Ca5 -0.00666 0.01274 -0.03201
Ca6 -0.00108 -0.00183 -0.00025
Sc1 -0.00019 0.00620 0.00913
Sc2 -0.01345 -0.06528 -0.02666
Sc3 -0.00970 -0.03629 0.03203
Sc4 0.00020 0.00427 -0.00555

P6 moved by 0.00008 0.00110 0.01496
O1 -0.00753 0.00023 -0.00250
O2 0.00126 -0.00150 -0.00706
O3 0.00370 -0.00638 -0.01874
O4 -0.00326 0.00645 -0.00810
O5 0.00037 -0.00257 0.01307
O6 -0.08130 0.19578 0.32770
O7 -0.00114 0.00356 -0.00832
O8 -0.00023 0.00905 -0.01015
O9 0.01691 -0.01732 0.02614
O10 -0.00565 0.01445 -0.01082
O11 0.00198 -0.00541 -0.01505
O12 -0.00058 -0.00597 0.00485
O13 -0.00628 -0.00178 -0.00848
O14 0.00533 0.00094 -0.00330
O15 0.00931 -0.00139 -0.00885
O16 -0.02542 -0.02628 0.11018
O17 0.11443 -0.10720 0.39595
O18 -0.01738 0.02034 0.02250
O19 0.00215 -0.00961 -0.00026
O20 -0.00009 -0.00132 -0.01003
O21 -0.00047 -0.00442 -0.00619
O22 -0.00297 0.00184 -0.00519
O23 -0.00291 -0.00156 -0.01241
O24 0.00263 0.01298 -0.00701
O25 -0.00735 0.00285 -0.01679
O26 -0.01485 0.01301 0.11445
O27 0.00062 -0.00300 -0.00881
O28 0.00197 -0.01075 -0.01520
O29 -0.00658 0.00071 -0.01003
O30 0.00906 0.00489 -0.02100
O31 -0.00048 0.00074 0.02305
O32 0.02023 0.00970 -0.00413
P1 -0.00068 0.00064 0.01725
P2 -0.01040 -0.00845 0.01578
P3 -0.00493 -0.00005 0.02679
P4 -0.00532 -0.00899 0.00748
P5 0.00175 -0.00218 -0.04610
P6 0.01957 -0.07375 -0.98278
P7 -0.00163 -0.00169 0.01008
P8 0.00181 0.00185 0.02791
Ca1 -0.00170 0.00036 0.01392
Ca2 0.00470 0.00147 0.01310
Ca3 -0.01783 -0.02701 0.01123
Ca4 0.00215 0.00361 -0.02284
Ca5 0.01158 0.02884 0.00390
Ca6 -0.00097 -0.00165 0.01241
Sc1 -0.00058 -0.00177 0.02260
Sc2 0.01151 0.07238 0.01148
Sc3 -0.01763 -0.07941 0.02011
Sc4 0.00311 0.00475 0.01824

P6 moved by -0.00008 -0.00110 -0.01496
O1 -0.00810 -0.00982 0.02204
O2 -0.00873 0.00812 0.01889
O3 -0.00049 -0.00084 0.00926
O4 -0.00275 -0.01389 0.01183
O5 0.00044 0.00106 -0.01280
O6 0.07567 -0.17264 -0.30875
O7 -0.00054 -0.00375 0.00638
O8 -0.00352 -0.00071 0.00756
O9 -0.01660 0.01682 -0.02589
O10 -0.00420 0.01343 0.00657
O11 -0.00489 0.00127 0.01172
O12 -0.00084 0.00913 -0.00314
O13 0.00876 0.00467 0.01961
O14 0.00143 -0.00443 0.00339
O15 0.00164 -0.00443 0.01022
O16 0.03063 0.03243 -0.11291
O17 -0.12273 0.12625 -0.42754
O18 0.01722 -0.02137 -0.02335
O19 0.00198 0.00948 -0.00342
O20 0.00571 -0.00532 0.01825
O21 -0.00064 -0.00952 0.00917
O22 0.00395 -0.00025 0.01019
O23 -0.00041 0.01328 0.01123
O24 -0.00367 -0.01232 0.00458
O25 0.00237 0.00020 0.00526
O26 0.00269 -0.00885 -0.11501
O27 -0.00268 -0.00134 0.00418
O28 0.00219 -0.00169 0.00533
O29 -0.00236 -0.00695 0.01414
O30 -0.00551 -0.00136 0.01138
O31 0.00432 -0.00109 -0.02525
O32 0.02156 0.01109 0.01329
P1 0.00341 -0.00144 -0.02415
P2 -0.00758 -0.00646 -0.02354
P3 -0.00014 0.00102 -0.02648
P4 0.00522 0.01298 -0.00860
P5 -0.00205 0.00232 0.05035
P6 0.00735 0.02797 0.99817
P7 -0.00160 0.00253 -0.01100
P8 -0.00177 -0.00143 -0.03081
Ca1 -0.00111 0.00020 -0.01488
Ca2 0.00435 -0.00202 -0.01436
Ca3 0.01917 0.01981 -0.00972
Ca4 -0.00178 -0.00223 0.02196
Ca5 -0.01271 -0.03284 0.00207
Ca6 -0.00078 0.00344 -0.01431
Sc1 -0.00048 0.00634 -0.01920
Sc2 -0.01319 -0.07210 -0.00800
Sc3 0.01487 0.07816 -0.02119
Sc4 -0.00309 -0.00287 -0.02270

P7 moved by 0.01500 0.00001 -0.00002
O1 -0.00802 -0.00450 0.01126
O2 -0.00437 0.00477 0.00819
O3 0.00153 -0.00368 -0.00410
O4 -0.00283 -0.00368 0.00258
O5 0.00047 -0.00092 -0.00471
O6 0.00175 0.00127 -0.00184
O7 -0.00061 0.00003 -0.00007
O8 -0.00190 0.00418 -0.00076
O9 -0.00174 -0.00051 -0.00056
O10 -0.00603 0.01390 -0.00220
O11 -0.00159 -0.00214 -0.00126
O12 -0.00030 0.00131 0.00336
O13 0.00138 0.00149 0.00598
O14 0.00304 -0.00163 0.00073
O15 -0.00011 -0.00203 0.00453
O16 -0.00015 0.00659 0.00236
O17 0.00313 0.00756 -0.00137
O18 -0.00063 -0.00345 -0.00207
O19 0.18647 -0.09563 -0.16401
O20 0.00443 -0.00469 0.00646
O21 -0.00026 -0.00826 0.00267
O22 0.16913 -0.00846 0.16546
O23 -0.01193 0.00120 0.00093
O24 0.08829 -0.05129 0.00421
O25 0.00177 0.00209 -0.00045
O26 -0.00182 0.00264 -0.00116
O27 0.39959 0.16567 -0.03999
O28 -0.00036 -0.00133 0.00053
O29 -0.00357 -0.00462 0.00425
O30 0.00103 -0.00095 -0.00485
O31 0.00198 -0.00088 -0.00361
O32 0.02228 0.01026 0.00423
P1 -0.00093 -0.00280 -0.00529
P2 -0.00951 -0.00951 -0.00585
P3 -0.00248 0.00043 -0.00088
P4 0.00011 0.00119 -0.00234
P5 0.00397 -0.00214 0.00613
P6 -0.00114 -0.00721 0.00138
P7 -0.92454 -0.02763 0.04958
P8 0.00067 0.00610 -0.00375
Ca1 -0.00103 0.00153 -0.00213
Ca2 0.00467 0.00037 -0.00103
Ca3 0.00130 -0.00392 -0.00013
Ca4 -0.00295 0.00853 -0.01544
Ca5 0.03021 0.00239 0.02053
Ca6 -0.01124 0.01642 0.00038
Sc1 -0.00027 0.00174 -0.00005
Sc2 -0.00106 0.00076 0.00170
Sc3 -0.00899 -0.00462 0.00647
Sc4 0.08315 -0.00589 -0.04395

P7 moved by -0.01500 -0.00001 0.00002
O1 -0.00761 -0.00511 0.00832
O2 -0.00308 0.00184 0.00362
O3 0.00169 -0.00354 -0.00543
O4 -0.00317 -0.00398 0.00123
O5 0.00038 -0.00048 0.00487
O6 0.00088 -0.00110 -0.00203
O7 -0.00109 -0.00030 -0.00187
O8 -0.00186 0.00423 -0.00184
O9 0.00201 0.00005 0.00073
O10 -0.00383 0.01400 -0.00203
O11 -0.00125 -0.00193 -0.00219
O12 -0.00112 0.00166 -0.00176
O13 0.00106 0.00152 0.00507
O14 0.00372 -0.00192 -0.00067
O15 0.01109 -0.00370 -0.00327
O16 0.00340 -0.00353 -0.00365
O17 0.00208 -0.00656 0.00503
O18 0.00038 0.00255 0.00121
O19 -0.18409 0.10077 0.16927
O20 0.00121 -0.00193 0.00180
O21 -0.00084 -0.00564 0.00028
O22 -0.17223 0.01085 -0.17233
O23 0.00863 0.01068 -0.00208
O24 -0.09047 0.05467 -0.00715
O25 -0.00678 0.00099 -0.01110
O26 -0.00504 0.00010 0.00042
O27 -0.36445 -0.14799 0.02864
O28 0.00447 -0.01115 -0.01028
O29 -0.00533 -0.00155 -0.00004
O30 0.00257 0.00458 -0.00474
O31 0.00194 0.00059 0.00142
O32 0.01952 0.01053 0.00494
P1 0.00359 0.00195 -0.00156
P2 -0.00847 -0.00544 -0.00198
P3 -0.00261 0.00043 0.00127
P4 -0.00010 0.00313 0.00136
P5 -0.00431 0.00209 -0.00176
P6 0.00224 0.00721 0.00036
P7 0.89044 -0.00356 -0.03996
P8 -0.00069 -0.00583 0.00080
Ca1 -0.00177 -0.00102 0.00118
Ca2 0.00438 -0.00093 -0.00020
Ca3 0.00035 -0.00310 0.00163
Ca4 0.00335 -0.00720 0.01448
Ca5 -0.03105 -0.00570 -0.01429
Ca6 0.00959 -0.01457 -0.00225
Sc1 -0.00085 0.00286 0.00343
Sc2 -0.00054 -0.00075 0.00194
Sc3 0.00646 0.00314 -0.00774
Sc4 -0.08281 0.00810 0.03896

P7 moved by 0.00083 0.01498 0.00001
O1 -0.00769 -0.00233 0.00892
O2 -0.00533 0.00530 0.01068
O3 0.00135 -0.00407 -0.00389
O4 -0.00284 -0.00334 0.00203
O5 0.00058 0.01853 -0.00129
O6 0.00174 -0.00440 -0.00228
O7 -0.00068 0.00051 -0.00072
O8 -0.00194 0.00262 -0.00026
O9 0.00313 0.00375 0.00718
O10 -0.00824 0.01499 -0.00613
O11 -0.00232 -0.00288 0.00027
O12 -0.00091 0.00417 0.00035
O13 0.00231 0.00026 0.00740
O14 0.00300 -0.00116 0.00042
O15 0.00147 -0.00536 0.00810
O16 0.00064 -0.00418 -0.00370
O17 -0.00292 -0.02183 0.01054
O18 -0.01055 0.00668 0.01875
O19 -0.09199 0.17629 0.13767
O20 0.00547 -0.01678 -0.00240
O21 -0.00021 -0.01163 0.00396
O22 -0.00910 0.09940 0.00196
O23 0.00095 -0.02426 -0.00192
O24 -0.06549 0.39105 -0.04543
O25 0.00088 -0.00262 0.00370
O26 -0.00043 -0.00366 -0.00384
O27 0.18526 0.17030 -0.01474
O28 0.00635 0.00599 -0.00053
O29 -0.02167 -0.02486 -0.00860
O30 0.00987 -0.02331 -0.00856
O31 0.00374 0.00303 0.01510
O32 0.02310 0.01231 0.00204
P1 0.00017 0.00246 -0.01392
P2 -0.00919 -0.01566 -0.00470
P3 -0.00244 0.00254 -0.00238
P4 0.00000 0.00066 -0.00143
P5 -0.00117 -0.02451 -0.02386
P6 -0.00366 0.01409 -0.00218
P7 -0.07179 -0.91070 -0.08048
P8 0.00243 0.04781 0.01058
Ca1 -0.00121 0.00660 0.00071
Ca2 0.00451 0.00060 -0.00029
Ca3 0.00078 -0.00216 0.00190
Ca4 0.00336 -0.02064 0.00532
Ca5 0.00322 0.03015 0.02884
Ca6 0.00852 0.01336 0.04790
Sc1 0.00078 0.00052 -0.00070
Sc2 -0.00064 0.00205 -0.00571
Sc3 0.02806 0.08983 -0.04337
Sc4 0.02072 0.00452 -0.05095

P7 moved by -0.00083 -0.01498 -0.00001
O1 -0.00793 -0.00730 0.01064
O2 -0.00213 0.00133 0.00117
O3 0.00187 -0.00314 -0.00561
O4 -0.00316 -0.00431 0.00178
O5 0.00024 -0.02006 0.00161
O6 0.00089 0.00455 -0.00163
O7 -0.00102 -0.00078 -0.00120
O8 -0.00182 0.00579 -0.00232
O9 -0.00282 -0.00427 -0.00696
O10 -0.00158 0.01286 0.00193
O11 -0.00053 -0.00119 -0.00370
O12 -0.00052 -0.00119 0.00130
O13 0.00014 0.00274 0.00368
O14 0.00375 -0.00237 -0.00035
O15 0.00953 -0.00038 -0.00679
O16 0.00265 0.00729 0.00235
O17 0.00812 0.02273 -0.00698
O18 0.01038 -0.00769 -0.01966
O19 0.09253 -0.17683 -0.13545
O20 0.00014 0.01017 0.01069
O21 -0.00090 -0.00227 -0.00098
O22 0.01257 -0.09846 0.00690
O23 -0.00422 0.03603 0.00083
O24 0.07308 -0.43859 0.05223
O25 -0.00592 0.00575 -0.01525
O26 -0.00645 0.00641 0.00306
O27 -0.17618 -0.17248 0.00846
O28 -0.00220 -0.01854 -0.00938
O29 0.01285 0.01872 0.01274
O30 -0.00624 0.02682 -0.00110
O31 0.00012 -0.00338 -0.01734
O32 0.01867 0.00845 0.00715
P1 0.00252 -0.00332 0.00701
P2 -0.00879 0.00086 -0.00305
P3 -0.00265 -0.00167 0.00274
P4 0.00001 0.00362 0.00041
P5 0.00087 0.02478 0.02818
P6 0.00477 -0.01411 0.00407
P7 0.04966 0.95953 0.06253
P8 -0.00249 -0.04739 -0.01346
Ca1 -0.00160 -0.00608 -0.00173
Ca2 0.00454 -0.00114 -0.00098
Ca3 0.00086 -0.00488 -0.00039
Ca4 -0.00302 0.02199 -0.00631
Ca5 -0.00409 -0.03401 -0.02265
Ca6 -0.01038 -0.01180 -0.05055
Sc1 -0.00189 0.00406 0.00404
Sc2 -0.00098 -0.00199 0.00932
Sc3 -0.03061 -0.09170 0.04245
Sc4 -0.02066 -0.00309 0.04659

P7 moved by 0.00008 0.00110 0.01496
O1 -0.00724 -0.00132 -0.00494
O2 0.00147 -0.00143 -0.00799
O3 0.00335 -0.00589 -0.01572
O4 -0.00390 -0.00328 -0.00732
O5 -0.00500 0.01285 -0.01062
O6 0.00182 -0.00512 -0.00925
O7 -0.00328 0.00052 -0.01174
O8 -0.00119 0.00702 -0.00930
O9 -0.00501 0.00732 -0.00972
O10 -0.00459 0.00856 -0.00822
O11 0.00197 -0.00086 -0.01257
O12 -0.00089 -0.00294 -0.01393
O13 -0.00346 0.00316 -0.00506
O14 0.00599 -0.00267 -0.00863
O15 0.00638 0.00368 -0.00940
O16 0.00277 -0.00786 -0.00946
O17 0.00149 -0.00961 0.00412
O18 -0.00267 0.01077 0.00340
O19 -0.18725 0.17743 0.39224
O20 0.00745 -0.00586 0.01686
O21 -0.00082 -0.00156 -0.00592
O22 0.15464 -0.00180 0.36829
O23 -0.00193 0.02241 0.01924
O24 0.00531 -0.02837 0.10850
O25 -0.00827 0.01258 -0.02089
O26 -0.00355 -0.00380 -0.00657
O27 -0.04784 -0.00924 0.12209
O28 0.00154 -0.01800 -0.02465
O29 0.00033 -0.00185 0.01874
O30 -0.00619 0.00368 0.01213
O31 0.00440 0.00760 -0.00276
O32 0.01931 0.00487 -0.00388
P1 -0.00014 -0.00514 0.02204
P2 -0.01142 0.00579 0.02431
P3 -0.00369 -0.00099 0.01956
P4 -0.00007 0.00724 0.01981
P5 0.00351 -0.02508 0.01173
P6 -0.00013 0.01450 0.01014
P7 0.06057 -0.15263 -1.03342
P8 0.00339 -0.00949 -0.03054
Ca1 -0.00165 -0.00289 0.00272
Ca2 0.00449 0.00035 0.01240
Ca3 -0.00037 -0.00283 0.01448
Ca4 -0.00395 -0.01096 0.04607
Ca5 -0.00974 0.02532 -0.00875
Ca6 -0.00206 0.04981 0.00687
Sc1 -0.00188 0.00176 0.02509
Sc2 0.00329 -0.00289 0.02057
Sc3 0.00077 -0.01415 -0.02146
Sc4 0.03391 -0.04866 0.01134

P7 moved by -0.00008 -0.00110 -0.01496
O1 -0.00838 -0.00828 0.02450
O2 -0.00893 0.00803 0.01981
O3 -0.00014 -0.00131 0.00620
O4 -0.00210 -0.00439 0.01113
O5 0.00563 -0.01419 0.01085
O6 0.00080 0.00530 0.00542
O7 0.00158 -0.00080 0.00981
O8 -0.00257 0.00139 0.00671
O9 0.00530 -0.00773 0.00995
O10 -0.00526 0.01936 0.00398
O11 -0.00481 -0.00321 0.00913
O12 -0.00054 0.00592 0.01549
O13 0.00590 -0.00016 0.01613
O14 0.00077 -0.00088 0.00869
O15 0.00463 -0.00949 0.01071
O16 0.00052 0.01082 0.00815
O17 0.00374 0.01055 -0.00038
O18 0.00240 -0.01164 -0.00407
O19 0.17080 -0.15949 -0.36978
O20 -0.00187 -0.00072 -0.00870
O21 -0.00029 -0.01236 0.00888
O22 -0.17674 0.00542 -0.39503
O23 -0.00138 -0.01062 -0.02049
O24 -0.00704 0.03227 -0.11209
O25 0.00316 -0.00954 0.00929
O26 -0.00334 0.00651 0.00589
O27 0.04217 0.00316 -0.12539
O28 0.00248 0.00549 0.01477
O29 -0.00919 -0.00435 -0.01458
O30 0.00980 -0.00005 -0.02174
O31 -0.00051 -0.00784 0.00060
O32 0.02247 0.01593 0.01304
P1 0.00284 0.00437 -0.02895
P2 -0.00657 -0.02075 -0.03213
P3 -0.00141 0.00186 -0.01919
P4 0.00007 -0.00290 -0.02078
P5 -0.00372 0.02485 -0.00756
P6 0.00127 -0.01439 -0.00850
P7 -0.01539 0.13197 1.03798
P8 -0.00341 0.00979 0.02775
Ca1 -0.00115 0.00342 -0.00364
Ca2 0.00456 -0.00091 -0.01364
Ca3 0.00201 -0.00419 -0.01300
Ca4 0.00410 0.01223 -0.04648
Ca5 0.00882 -0.02890 0.01455
Ca6 0.00018 -0.04870 -0.00900
Sc1 0.00077 0.00284 -0.02174
Sc2 -0.00490 0.00286 -0.01696
Sc3 -0.00335 0.01270 0.02001
Sc4 -0.03378 0.05077 -0.01553

P8 moved by 0.01500 0.00001 -0.00002
O1 -0.00752 -0.00362 0.00982
O2 -0.00445 0.00297 0.00612
O3 0.00172 -0.00351 -0.00766
O4 -0.00311 -0.00394 0.00160
O5 0.00100 -0.00230 -0.00075
O6 0.00088 0.00046 -0.00326
O7 -0.00096 0.00015 -0.00174
O8 -0.00183 0.00380 -0.00172
O9 -0.00078 -0.00007 -0.00328
O10 0.00065 0.01785 -0.00327
O11 -0.00083 -0.00194 -0.00306
O12 -0.00080 0.00097 -0.00029
O13 0.00073 0.00165 0.00432
O14 0.00347 -0.00196 -0.00038
O15 0.00297 -0.00445 0.00655
O16 0.00160 0.00162 -0.00163
O17 0.00145 0.00460 -0.00377
O18 0.00559 -0.00172 -0.00856
O19 0.00266 -0.00028 -0.00462
O20 0.21365 -0.09136 0.19048
O21 -0.00184 -0.00969 0.00203
O22 -0.00125 0.00073 0.00256
O23 0.11416 -0.10451 -0.01324
O24 -0.00861 0.00069 -0.00183
O25 -0.00192 -0.00456 -0.00376
O26 -0.00622 0.00025 0.00182
O27 0.00284 -0.00155 -0.00572
O28 0.00456 0.00264 0.00027
O29 0.29855 0.16476 0.02353
O30 0.16386 0.00457 -0.15793
O31 0.00041 0.00056 -0.00354
O32 0.02066 0.01573 0.00276
P1 0.00654 0.00304 -0.00613
P2 -0.01232 -0.01651 -0.00456
P3 -0.00334 0.00145 0.00291
P4 0.00014 0.00275 0.00092
P5 -0.00474 0.00014 0.00593
P6 0.00581 -0.00184 0.00281
P7 -0.00097 0.00289 0.00285
P8 -0.88948 0.03258 -0.05659
Ca1 -0.00972 0.00761 0.01019
Ca2 0.00499 -0.00052 0.00088
Ca3 0.00036 -0.00331 0.00071
Ca4 0.00053 0.00178 0.00131
Ca5 -0.01307 0.01109 0.00692
Ca6 0.03333 -0.00383 -0.01534
Sc1 -0.00063 0.00215 0.00195
Sc2 0.00013 -0.00105 0.00414
Sc3 0.09091 -0.01495 0.03634
Sc4 -0.00978 -0.01196 -0.01705

P8 moved by -0.01500 -0.00001 0.00002
O1 -0.00810 -0.00600 0.00975
O2 -0.00303 0.00368 0.00576
O3 0.00149 -0.00370 -0.00184
O4 -0.00288 -0.00371 0.00222
O5 -0.00018 0.00084 0.00106
O6 0.00174 -0.00032 -0.00064
O7 -0.00074 -0.00041 -0.00018
O8 -0.00193 0.00459 -0.00086
O9 0.00111 -0.00042 0.00354
O10 -0.01045 0.00999 -0.00094
O11 -0.00202 -0.00214 -0.00035
O12 -0.00063 0.00203 0.00192
O13 0.00173 0.00134 0.00677
O14 0.00328 -0.00158 0.00046
O15 0.00802 -0.00136 -0.00519
O16 0.00168 0.00145 0.00026
O17 0.00368 -0.00366 0.00727
O18 -0.00584 0.00073 0.00772
O19 0.00151 0.00000 0.00089
O20 -0.21280 0.09082 -0.19506
O21 0.00073 -0.00424 0.00098
O22 0.00225 0.00084 0.00242
O23 -0.11897 0.11541 0.01197
O24 0.00765 -0.00006 -0.00059
O25 -0.00310 0.00767 -0.00772
O26 -0.00069 0.00247 -0.00256
O27 -0.00492 -0.00278 0.00109
O28 -0.00039 -0.01512 -0.01016
O29 -0.28072 -0.15020 -0.01479
O30 -0.16545 -0.00063 0.16056
O31 0.00349 -0.00082 0.00142
O32 0.02112 0.00509 0.00635
P1 -0.00387 -0.00390 -0.00087
P2 -0.00574 0.00163 -0.00319
P3 -0.00175 -0.00056 -0.00257
P4 -0.00013 0.00154 -0.00195
P5 0.00439 -0.00007 -0.00172
P6 -0.00464 0.00186 -0.00095
P7 -0.00235 -0.00200 -0.00365
P8 0.87372 -0.05941 0.04956
Ca1 0.00694 -0.00706 -0.01114
Ca2 0.00407 -0.00002 -0.00214
Ca3 0.00128 -0.00372 0.00077
Ca4 -0.00018 -0.00052 -0.00226
Ca5 0.01214 -0.01486 -0.00098
Ca6 -0.03493 0.00605 0.01321
Sc1 -0.00046 0.00243 0.00136
Sc2 -0.00174 0.00109 -0.00059
Sc3 -0.09320 0.01390 -0.03696
Sc4 0.00983 0.01384 0.01258

P8 moved by 0.00083 0.01498 0.00001
O1 -0.00785 -0.01057 0.01237
O2 0.00031 -0.00024 -0.00370
O3 0.00192 -0.00270 -0.00456
O4 -0.00324 -0.00443 0.00104
O5 0.00170 -0.00801 0.00059
O6 0.00089 0.00194 -0.00189
O7 -0.00129 -0.00131 -0.00162
O8 -0.00184 0.00612 -0.00299
O9 -0.00146 -0.00127 -0.00524
O10 -0.00225 0.00902 0.00671
O11 -0.00077 -0.00107 -0.00310
O12 -0.00071 -0.00024 -0.00065
O13 0.00035 0.00261 0.00413
O14 0.00406 -0.00248 -0.00092
O15 0.01162 -0.00341 -0.01664
O16 0.00271 0.00285 0.00015
O17 0.00707 0.01202 -0.00189
O18 0.00604 -0.00745 -0.01242
O19 0.00423 -0.01326 0.00464
O20 -0.08730 0.14339 -0.10469
O21 -0.00004 0.00304 -0.00296
O22 0.00768 -0.02225 0.00650
O23 -0.11485 0.41010 0.04291
O24 -0.00100 -0.03242 0.00087
O25 -0.01037 0.00697 -0.02162
O26 -0.00586 0.00367 0.00121
O27 -0.01712 -0.02528 0.00790
O28 -0.00121 -0.02957 -0.01152
O29 0.17145 0.19890 0.01075
O30 -0.00467 0.10406 -0.01293
O31 0.00034 -0.00310 -0.00752
O32 0.01856 0.00626 0.00821
P1 -0.00414 -0.00869 0.01920
P2 -0.01066 0.01028 -0.00524
P3 -0.00230 -0.00265 0.00216
P4 -0.00013 0.00418 0.00148
P5 -0.00529 0.01013 0.01292
P6 0.00275 -0.00425 0.00293
P7 0.00422 0.04795 -0.01342
P8 -0.01759 -0.91273 0.05074
Ca1 0.00285 -0.02067 0.00100
Ca2 0.00466 -0.00224 -0.00262
Ca3 0.00070 -0.00404 0.00126
Ca4 0.00032 0.00632 -0.00192
Ca5 0.00531 0.00976 -0.04155
Ca6 0.00181 0.03205 -0.02456
Sc1 -0.00293 0.00644 0.00647
Sc2 -0.00006 -0.00174 0.00627
Sc3 0.02643 0.00013 0.05171
Sc4 0.01696 0.08792 0.04208

P8 moved by -0.00083 -0.01498 -0.00001
O1 -0.00778 0.00096 0.00722
O2 -0.00778 0.00686 0.01556
O3 0.00130 -0.00450 -0.00497
O4 -0.00276 -0.00323 0.00278
O5 -0.00089 0.00656 -0.00031
O6 0.00174 -0.00179 -0.00197
O7 -0.00041 0.00105 -0.00030
O8 -0.00193 0.00227 0.00040
O9 0.00178 0.00079 0.00547
O10 -0.00759 0.01892 -0.01091
O11 -0.00208 -0.00300 -0.00033
O12 -0.00072 0.00323 0.00227
O13 0.00211 0.00038 0.00694
O14 0.00270 -0.00106 0.00099
O15 -0.00068 -0.00241 0.01804
O16 0.00055 0.00017 -0.00152
O17 -0.00188 -0.01111 0.00555
O18 -0.00632 0.00653 0.01158
O19 -0.00007 0.01296 -0.00841
O20 0.09163 -0.15214 0.11088
O21 -0.00107 -0.01701 0.00593
O22 -0.00663 0.02371 -0.00145
O23 0.12758 -0.44306 -0.05253
O24 0.00009 0.03300 -0.00336
O25 0.00541 -0.00394 0.01015
O26 -0.00100 -0.00097 -0.00195
O27 0.01518 0.02103 -0.01251
O28 0.00537 0.01706 0.00175
O29 -0.16534 -0.19852 -0.00446
O30 0.01064 -0.10067 -0.00014
O31 0.00358 0.00284 0.00536
O32 0.02324 0.01457 0.00098
P1 0.00686 0.00796 -0.02618
P2 -0.00732 -0.02525 -0.00267
P3 -0.00280 0.00354 -0.00178
P4 0.00014 0.00013 -0.00249
P5 0.00496 -0.01007 -0.00864
P6 -0.00163 0.00435 -0.00119
P7 -0.00766 -0.04689 0.01257
P8 -0.01495 0.95436 -0.04199
Ca1 -0.00565 0.02126 -0.00191
Ca2 0.00439 0.00167 0.00136
Ca3 0.00094 -0.00297 0.00023
Ca4 0.00002 -0.00504 0.00102
Ca5 -0.00630 -0.01372 0.04815
Ca6 -0.00354 -0.03030 0.02247
Sc1 0.00183 -0.00185 -0.00315
Sc2 -0.00155 0.00176 -0.00269
Sc3 -0.02894 -0.00206 -0.05299
Sc4 -0.01677 -0.08634 -0.04681

P8 moved by 0.00008 0.00110 0.01496
O1 -0.00811 0.00251 -0.00092
O2 0.00071 -0.00255 -0.00534
O3 0.00343 -0.00572 -0.01943
O4 -0.00347 -0.00233 -0.00670
O5 0.00222 -0.00474 -0.00227
O6 0.00183 -0.00493 -0.01495
O7 -0.00273 0.00153 -0.01035
O8 -0.00124 0.00583 -0.00922
O9 -0.00449 -0.00005 -0.01085
O10 -0.00289 0.02405 -0.01253
O11 0.00239 -0.00135 -0.01358
O12 -0.00078 -0.00357 -0.00899
O13 -0.00368 0.00237 -0.00621
O14 0.00532 -0.00200 -0.00744
O15 0.00634 -0.00784 -0.00037
O16 0.00364 0.00672 -0.00839
O17 0.00155 0.00948 -0.01793
O18 0.00731 -0.01432 -0.01310
O19 -0.00114 0.00091 0.01126
O20 0.18249 -0.10573 0.36627
O21 -0.00079 -0.01012 -0.00567
O22 0.00908 -0.00396 0.02046
O23 -0.02945 0.09648 0.11704
O24 -0.00184 -0.02156 0.01888
O25 -0.00535 -0.00806 -0.00963
O26 -0.00505 0.00526 -0.01142
O27 -0.00840 -0.00689 0.01563
O28 0.00288 0.00176 -0.00234
O29 0.05209 0.03089 0.12224
O30 -0.16549 0.00002 0.36912
O31 0.00295 -0.00488 -0.01037
O32 0.01981 0.01625 -0.00250
P1 0.00162 0.00908 0.01069
P2 -0.00859 -0.02631 0.00916
P3 -0.00457 0.00146 0.02213
P4 0.00022 0.00425 0.01645
P5 -0.00239 0.01112 0.02211
P6 -0.00045 -0.00834 0.03103
P7 -0.00354 0.01613 -0.03143
P8 -0.03237 -0.02416 -1.00871
Ca1 -0.00145 0.00877 0.04441
Ca2 0.00435 -0.00113 0.01370
Ca3 0.00011 -0.00488 0.01535
Ca4 0.00085 0.00257 0.00263
Ca5 0.00579 -0.04368 0.00218
Ca6 0.01437 -0.02309 -0.01995
Sc1 -0.00186 0.00168 0.02116
Sc2 0.00292 0.00169 0.02308
Sc3 -0.03421 0.05447 0.01067
Sc4 0.00000 0.02696 -0.01500

P8 moved by -0.00008 -0.00110 -0.01496
O1 -0.00750 -0.01213 0.02046
O2 -0.00820 0.00919 0.01719
O3 -0.00021 -0.00149 0.00997
O4 -0.00252 -0.00532 0.01051
O5 -0.00140 0.00324 0.00260
O6 0.00080 0.00508 0.01107
O7 0.00103 -0.00180 0.00843
O8 -0.00252 0.00258 0.00664
O9 0.00482 -0.00045 0.01110
O10 -0.00700 0.00369 0.00828
O11 -0.00524 -0.00273 0.01017
O12 -0.00065 0.00656 0.01061
O13 0.00613 0.00062 0.01730
O14 0.00142 -0.00153 0.00751
O15 0.00462 0.00210 0.00170
O16 -0.00035 -0.00364 0.00704
O17 0.00349 -0.00854 0.02156
O18 -0.00765 0.01329 0.01233
O19 0.00527 -0.00120 -0.01489
O20 -0.19726 0.11262 -0.38061
O21 -0.00033 -0.00378 0.00865
O22 -0.00808 0.00553 -0.01547
O23 0.02572 -0.08365 -0.11668
O24 0.00083 0.02209 -0.02118
O25 0.00037 0.01122 -0.00196
O26 -0.00183 -0.00249 0.01065
O27 0.00636 0.00250 -0.02024
O28 0.00129 -0.01425 -0.00763
O29 -0.06302 -0.03845 -0.11945
O30 0.14699 0.00305 -0.34991
O31 0.00095 0.00454 0.00820
O32 0.02200 0.00449 0.01159
P1 0.00112 -0.00996 -0.01759
P2 -0.00947 0.01155 -0.01683
P3 -0.00052 -0.00061 -0.02180
P4 -0.00022 0.00004 -0.01746
P5 0.00206 -0.01093 -0.01786
P6 0.00153 0.00833 -0.02918
P7 0.00021 -0.01513 0.03053
P8 0.07757 0.01222 0.99980
Ca1 -0.00147 -0.00829 -0.04605
Ca2 0.00471 0.00061 -0.01495
Ca3 0.00153 -0.00215 -0.01386
Ca4 -0.00050 -0.00127 -0.00362
Ca5 -0.00680 0.03941 0.00385
Ca6 -0.01614 0.02498 0.01820
Sc1 0.00076 0.00288 -0.01782
Sc2 -0.00454 -0.00164 -0.01951
Sc3 0.03177 -0.05576 -0.01219
Sc4 0.00005 -0.02520 0.01081

Ca1 moved by 0.01500 0.00001 -0.00002
O1 -0.00385 -0.00825 0.01286
O2 -0.00655 0.00171 0.00383
O3 0.00636 -0.00480 0.00042
O4 -0.00290 -0.00382 0.00196
O5 0.00041 -0.00074 0.00024
O6 0.00129 0.00013 -0.00179
O7 -0.00093 -0.00039 -0.00107
O8 -0.00117 0.00400 -0.00071
O9 0.00023 -0.00028 0.00028
O10 0.01380 0.02709 -0.00039
O11 -0.00059 -0.00220 -0.00202
O12 -0.00075 0.00153 0.00088
O13 0.00132 0.00138 0.00598
O14 0.00332 -0.00178 0.00014
O15 0.00584 -0.00557 -0.00020
O16 0.00161 0.00152 -0.00057
O17 0.00258 0.00040 0.00198
O18 -0.00015 -0.00044 -0.00029
O19 0.00201 -0.00009 -0.00180
O20 0.01140 -0.00703 -0.00160
O21 -0.01179 -0.00457 0.00224
O22 0.00032 0.00045 0.00229
O23 0.00111 0.00499 -0.00309
O24 -0.00066 0.00041 -0.00122
O25 0.00135 0.00155 -0.00840
O26 -0.00343 0.00134 -0.00023
O27 -0.00071 -0.00239 -0.00220
O28 0.00732 -0.00979 -0.00613
O29 -0.00229 -0.00318 0.00207
O30 0.00219 0.00091 -0.00342
O31 0.00195 -0.00013 -0.00095
O32 0.03029 0.01642 0.00490
P1 0.06218 0.00957 0.00097
P2 -0.03556 0.00397 -0.00711
P3 -0.00354 0.00112 -0.00177
P4 0.00018 0.00211 -0.00061
P5 -0.00017 0.00002 0.00185
P6 0.00058 0.00005 0.00058
P7 -0.00129 0.00067 -0.00066
P8 -0.00844 0.00490 -0.00191
Ca1 -0.08605 -0.02847 0.00195
Ca2 0.02110 -0.00038 -0.00145
Ca3 0.00081 -0.00356 0.00049
Ca4 0.00018 0.00063 -0.00061
Ca5 -0.00066 -0.00186 0.00308
Ca6 0.00633 -0.00179 -0.00109
Sc1 -0.00286 0.00347 0.00203
Sc2 -0.00087 0.00006 0.00150
Sc3 -0.00069 -0.00100 -0.00096
Sc4 -0.01018 0.00213 -0.00021

Ca1 moved by -0.01500 -0.00001 0.00002
O1 -0.01177 -0.00135 0.00669
O2 -0.00103 0.00515 0.00810
O3 -0.00309 -0.00250 -0.00982
O4 -0.00310 -0.00384 0.00187
O5 0.00040 -0.00075 0.00008
O6 0.00133 0.00002 -0.00208
O7 -0.00078 0.00012 -0.00083
O8 -0.00257 0.00434 -0.00190
O9 0.00008 -0.00021 -0.00004
O10 -0.02306 0.00180 -0.00380
O11 -0.00220 -0.00187 -0.00139
O12 -0.00069 0.00147 0.00075
O13 0.00113 0.00160 0.00505
O14 0.00343 -0.00177 -0.00005
O15 0.00554 -0.00037 0.00149
O16 0.00167 0.00153 -0.00079
O17 0.00265 0.00059 0.00166
O18 -0.00004 -0.00056 -0.00051
O19 0.00216 -0.00022 -0.00192
O20 -0.00569 0.00043 0.00996
O21 0.01014 -0.00963 0.00021
O22 0.00066 0.00113 0.00269
O23 -0.00441 0.00671 0.00193
O24 -0.00039 0.00013 -0.00116
O25 -0.00685 0.00127 -0.00319
O26 -0.00346 0.00139 -0.00050
O27 -0.00134 -0.00199 -0.00246
O28 -0.00315 -0.00265 -0.00375
O29 -0.00653 -0.00303 0.00214
O30 0.00139 0.00270 -0.00612
O31 0.00192 -0.00019 -0.00125
O32 0.01132 0.00456 0.00424
P1 -0.05968 -0.01211 -0.00781
P2 0.01749 -0.01915 -0.00064
P3 -0.00167 -0.00017 0.00226
P4 -0.00018 0.00219 -0.00044
P5 -0.00011 0.00009 0.00237
P6 0.00055 0.00000 0.00120
P7 -0.00204 0.00031 -0.00012
P8 0.00824 -0.00450 -0.00124
Ca1 0.08370 0.02972 -0.00232
Ca2 -0.01202 0.00019 -0.00013
Ca3 0.00083 -0.00346 0.00099
Ca4 0.00017 0.00066 -0.00034
Ca5 -0.00031 -0.00190 0.00288
Ca6 -0.00803 0.00370 -0.00073
Sc1 0.00182 0.00111 0.00124
Sc2 -0.00074 -0.00004 0.00208
Sc3 -0.00195 -0.00049 -0.00029
Sc4 0.01024 -0.00016 -0.00421

Ca1 moved by 0.00083 0.01498 0.00001
O1 -0.00847 -0.02366 0.02207
O2 0.00075 -0.00757 -0.01016
O3 0.00060 0.00967 -0.01157
O4 -0.00341 -0.00565 0.00172
O5 0.00048 -0.00145 0.00044
O6 0.00141 0.00062 -0.00181
O7 -0.00150 -0.00452 0.00139
O8 -0.00248 0.00984 -0.00656
O9 0.00026 -0.00047 0.00022
O10 0.01333 0.03936 0.00006
O11 -0.00181 0.00065 0.00070
O12 -0.00056 0.00082 0.00122
O13 0.00081 0.00381 0.00718
O14 0.00453 -0.00331 -0.00001
O15 0.00536 0.00376 -0.00047
O16 0.00179 0.00173 -0.00066
O17 0.00279 0.00129 0.00153
O18 0.00025 -0.00103 -0.00087
O19 0.00166 -0.00094 -0.00048
O20 -0.00293 0.01394 0.01179
O21 -0.00206 0.02200 -0.00659
O22 0.00306 -0.00620 0.00502
O23 -0.00322 0.01679 0.00728
O24 -0.00043 -0.00415 -0.00174
O25 0.00393 0.00796 -0.00643
O26 -0.00368 0.00169 -0.00039
O27 -0.00351 -0.00512 0.00210
O28 0.00050 -0.02996 -0.01650
O29 -0.00518 0.00027 -0.00291
O30 0.00087 0.00525 -0.00812
O31 0.00179 -0.00049 -0.00127
O32 0.02387 -0.00402 0.00594
P1 0.00970 0.00892 0.02281
P2 -0.00127 0.06629 -0.00399
P3 0.00021 -0.01371 -0.00160
P4 -0.00065 0.00517 -0.00238
P5 -0.00036 0.00107 0.00223
P6 0.00071 -0.00068 0.00103
P7 -0.00038 0.00678 -0.00402
P8 0.00684 -0.02092 0.00852
Ca1 -0.03560 -0.14896 0.00571
Ca2 0.00470 -0.00507 -0.01856
Ca3 0.00089 -0.00355 0.00189
Ca4 0.00016 0.00126 -0.00098
Ca5 -0.00037 -0.00286 0.00096
Ca6 -0.00154 0.01040 0.01512
Sc1 -0.00684 0.01969 0.00939
Sc2 -0.00087 -0.00017 0.00073
Sc3 -0.00100 -0.00021 0.00210
Sc4 -0.00317 0.03564 -0.03101

Ca1 moved by -0.00083 -0.01498 -0.00001
O1 -0.00716 0.01398 -0.00244
O2 -0.00814 0.01416 0.02208
O3 0.00260 -0.01695 0.00178
O4 -0.00259 -0.00203 0.00213
O5 0.00033 -0.00003 -0.00013
O6 0.00121 -0.00048 -0.00207
O7 -0.00019 0.00427 -0.00327
O8 -0.00129 -0.00157 0.00400
O9 0.00005 -0.00001 0.00001
O10 -0.02159 -0.00889 -0.00404
O11 -0.00099 -0.00473 -0.00419
O12 -0.00087 0.00219 0.00042
O13 0.00163 -0.00086 0.00382
O14 0.00222 -0.00024 0.00011
O15 0.00627 -0.01108 0.00209
O16 0.00148 0.00132 -0.00071
O17 0.00244 -0.00029 0.00210
O18 -0.00044 0.00003 0.00006
O19 0.00250 0.00062 -0.00326
O20 0.00848 -0.02051 -0.00313
O21 0.00087 -0.03620 0.00967
O22 -0.00209 0.00776 -0.00008
O23 -0.00012 -0.00514 -0.00849
O24 -0.00061 0.00469 -0.00067
O25 -0.00960 -0.00606 -0.00455
O26 -0.00320 0.00104 -0.00035
O27 0.00146 0.00073 -0.00677
O28 0.00365 0.01744 0.00658
O29 -0.00365 -0.00646 0.00713
O30 0.00272 -0.00164 -0.00144
O31 0.00208 0.00018 -0.00094
O32 0.01795 0.02545 0.00323
P1 -0.00739 -0.00928 -0.02987
P2 -0.01652 -0.07999 -0.00380
P3 -0.00540 0.01482 0.00222
P4 0.00066 -0.00089 0.00131
P5 0.00008 -0.00096 0.00202
P6 0.00042 0.00074 0.00077
P7 -0.00295 -0.00578 0.00327
P8 -0.00696 0.02131 -0.01164
Ca1 0.03158 0.14820 -0.00810
Ca2 0.00438 0.00425 0.01715
Ca3 0.00075 -0.00345 -0.00040
Ca4 0.00019 0.00003 0.00003
Ca5 -0.00060 -0.00090 0.00501
Ca6 -0.00022 -0.00863 -0.01686
Sc1 0.00574 -0.01509 -0.00624
Sc2 -0.00074 0.00016 0.00291
Sc3 -0.00165 -0.00128 -0.00333
Sc4 0.00323 -0.03393 0.02691

Ca1 moved by 0.00008 0.00110 0.01496
O1 -0.00794 -0.00903 0.02040
O2 -0.00834 0.00034 0.01660
O3 0.00486 -0.01221 0.01627
O4 -0.00316 -0.00437 -0.00040
O5 0.00050 -0.00007 -0.00351
O6 0.00162 -0.00402 -0.00976
O7 -0.00139 0.00208 -0.00233
O8 -0.00158 -0.00632 -0.01019
O9 -0.00369 0.00180 -0.00805
O10 0.00038 0.02070 0.01496
O11 0.00698 -0.00049 -0.01356
O12 -0.00076 0.00127 -0.00366
O13 -0.00321 0.00089 -0.00788
O14 0.00385 -0.00282 -0.00165
O15 0.00084 -0.00799 0.01922
O16 0.00223 0.00139 -0.00584
O17 0.00199 0.00338 -0.00691
O18 0.00376 -0.00355 -0.00774
O19 0.00267 -0.00023 -0.00601
O20 -0.00561 0.00838 0.03267
O21 0.00432 -0.01509 0.02604
O22 0.00084 0.00050 0.00313
O23 -0.00377 0.01709 -0.01165
O24 0.00001 -0.00241 -0.00370
O25 0.00330 -0.00421 0.01848
O26 -0.00357 0.00108 -0.00628
O27 -0.00007 -0.00090 -0.00297
O28 0.00225 -0.00319 0.00413
O29 -0.01251 -0.00717 -0.00829
O30 0.00560 0.00188 -0.01824
O31 0.00216 -0.00054 -0.00792
O32 0.02249 0.01251 0.02049
P1 0.00156 0.01971 -0.04884
P2 -0.01051 -0.00343 -0.02798
P3 -0.01219 0.01076 0.04180
P4 -0.00006 0.00284 0.00446
P5 -0.00022 0.00035 0.01467
P6 0.00052 0.00056 0.01526
P7 -0.00322 0.00229 0.00235
P8 0.01118 -0.00046 0.04476
Ca1 -0.00132 -0.00503 -0.12891
Ca2 0.00545 -0.01843 -0.00512
Ca3 0.00052 -0.00115 0.00980
Ca4 0.00022 0.00029 0.00629
Ca5 -0.00068 -0.00465 0.01211
Ca6 -0.00500 0.01509 -0.00743
Sc1 0.00050 0.01187 -0.00190
Sc2 0.00249 -0.00320 0.01878
Sc3 -0.00401 0.00381 0.01552
Sc4 -0.00029 -0.01991 -0.01147

Ca1 moved by -0.00008 -0.00110 -0.01496
O1 -0.00769 -0.00051 -0.00097
O2 0.00099 0.00618 -0.00498
O3 -0.00192 0.00591 -0.02883
O4 -0.00284 -0.00328 0.00418
O5 0.00031 -0.00143 0.00382
O6 0.00100 0.00418 0.00589
O7 -0.00031 -0.00236 0.00035
O8 -0.00218 0.01490 0.00772
O9 0.00401 -0.00230 0.00830
O10 -0.01031 0.00715 -0.01926
O11 -0.00989 -0.00362 0.01019
O12 -0.00067 0.00168 0.00525
O13 0.00567 0.00207 0.01897
O14 0.00292 -0.00071 0.00168
O15 0.01012 0.00208 -0.01781
O16 0.00105 0.00168 0.00448
O17 0.00323 -0.00238 0.01053
O18 -0.00394 0.00253 0.00693
O19 0.00147 -0.00006 0.00233
O20 0.01052 -0.01367 -0.02141
O21 -0.00538 0.00116 -0.02326
O22 0.00019 0.00103 0.00196
O23 0.00038 -0.00510 0.01032
O24 -0.00105 0.00287 0.00137
O25 -0.00841 0.00694 -0.02984
O26 -0.00331 0.00166 0.00553
O27 -0.00199 -0.00347 -0.00159
O28 0.00189 -0.00921 -0.01391
O29 0.00357 0.00090 0.01242
O30 -0.00200 0.00172 0.00860
O31 0.00171 0.00020 0.00572
O32 0.01926 0.00831 -0.01134
P1 0.00115 -0.02008 0.04226
P2 -0.00743 -0.01179 0.02023
P3 0.00714 -0.00982 -0.04200
P4 0.00008 0.00147 -0.00539
P5 -0.00007 -0.00021 -0.01044
P6 0.00061 -0.00054 -0.01346
P7 -0.00011 -0.00125 -0.00330
P8 -0.01118 0.00095 -0.04695
Ca1 -0.00019 0.00317 0.12789
Ca2 0.00359 0.01799 0.00414
Ca3 0.00112 -0.00591 -0.00832
Ca4 0.00013 0.00101 -0.00725
Ca5 -0.00029 0.00083 -0.00614
Ca6 0.00320 -0.01315 0.00533
Sc1 -0.00167 -0.00738 0.00545
Sc2 -0.00411 0.00326 -0.01522
Sc3 0.00137 -0.00522 -0.01671
Sc4 0.00026 0.02165 0.00659

Ca2 moved by 0.01500 0.00001 -0.00002
O1 -0.01806 0.00241 0.01172
O2 -0.00406 0.00219 0.00486
O3 -0.00254 -0.01162 -0.00763
O4 -0.00392 -0.00673 0.00400
O5 0.00030 -0.00054 0.00019
O6 0.00135 -0.00069 -0.00251
O7 0.01043 0.01497 -0.00961
O8 -0.00358 0.00526 0.00045
O9 -0.00012 0.00010 -0.00031
O10 -0.00188 0.01579 -0.00997
O11 -0.00091 -0.00045 0.00201
O12 0.00069 0.00267 0.00421
O13 -0.00041 0.00255 0.00675
O14 0.00670 -0.00113 -0.00011
O15 0.00588 -0.00219 0.00052
O16 0.00160 0.00128 -0.00056
O17 0.00263 0.00037 0.00178
O18 -0.00008 -0.00046 -0.00049
O19 0.00205 -0.00017 -0.00176
O20 0.00170 -0.00300 0.00352
O21 0.00398 -0.01055 0.00330
O22 0.00048 0.00063 0.00243
O23 -0.00181 0.00598 -0.00056
O24 -0.00056 0.00027 -0.00120
O25 -0.00207 0.00077 -0.00505
O26 -0.00330 0.00120 -0.00025
O27 -0.00109 -0.00219 -0.00222
O28 -0.00417 -0.00667 -0.00455
O29 -0.00443 -0.00306 0.00229
O30 0.00179 0.00184 -0.00490
O31 0.00205 -0.00001 -0.00128
O32 0.03845 0.02045 0.03141
P1 0.00177 0.00079 -0.00265
P2 0.04030 -0.00934 -0.01374
P3 0.01995 0.00644 -0.00027
P4 -0.00806 0.00589 -0.00922
P5 0.00010 -0.00025 0.00225
P6 0.00038 0.00070 0.00100
P7 -0.00152 0.00049 -0.00046
P8 0.00046 0.00026 -0.00166
Ca1 0.01516 -0.00060 0.00059
Ca2 -0.09191 -0.03063 -0.01250
Ca3 0.00145 -0.00309 0.00041
Ca4 0.00006 0.00056 -0.00091
Ca5 -0.00048 -0.00187 0.00287
Ca6 -0.00499 0.00047 0.00100
Sc1 0.00730 0.00263 0.00622
Sc2 -0.00543 -0.00197 0.00386
Sc3 -0.00143 -0.00073 -0.00064
Sc4 -0.00023 0.00098 -0.00261

Ca2 moved by -0.01500 -0.00001 0.00002
O1 0.00219 -0.01201 0.00789
O2 -0.00338 0.00438 0.00696
O3 0.00718 0.00378 -0.00201
O4 -0.00207 -0.00088 -0.00022
O5 0.00051 -0.00095 0.00012
O6 0.00128 0.00084 -0.00136
O7 -0.01209 -0.01470 0.00734
O8 -0.00026 0.00329 -0.00297
O9 0.00043 -0.00059 0.00055
O10 -0.00836 0.01220 0.00629
O11 -0.00222 -0.00377 -0.00551
O12 -0.00212 0.00031 -0.00262
O13 0.00285 0.00048 0.00448
O14 0.00003 -0.00241 0.00019
O15 0.00501 -0.00367 0.00088
O16 0.00168 0.00178 -0.00080
O17 0.00260 0.00063 0.00185
O18 -0.00011 -0.00055 -0.00031
O19 0.00211 -0.00014 -0.00195
O20 0.00392 -0.00363 0.00471
O21 -0.00511 -0.00328 -0.00039
O22 0.00052 0.00092 0.00257
O23 -0.00154 0.00580 -0.00062
O24 -0.00049 0.00023 -0.00118
O25 -0.00286 0.00225 -0.00644
O26 -0.00358 0.00154 -0.00049
O27 -0.00097 -0.00219 -0.00241
O28 0.00835 -0.00572 -0.00532
O29 -0.00444 -0.00315 0.00192
O30 0.00179 0.00180 -0.00471
O31 0.00182 -0.00032 -0.00092
O32 0.00429 0.00098 -0.02074
P1 0.00094 -0.00140 -0.00432
P2 -0.05821 -0.00524 0.00662
P3 -0.02460 -0.00602 -0.00001
P4 0.00811 -0.00168 0.00833
P5 -0.00037 0.00038 0.00197
P6 0.00075 -0.00066 0.00078
P7 -0.00181 0.00053 -0.00037
P8 -0.00046 0.00005 -0.00125
Ca1 -0.01797 0.00087 -0.00118
Ca2 0.09918 0.02952 0.00910
Ca3 0.00019 -0.00396 0.00107
Ca4 0.00029 0.00074 -0.00004
Ca5 -0.00049 -0.00191 0.00308
Ca6 0.00322 0.00133 -0.00294
Sc1 -0.00850 0.00199 -0.00290
Sc2 0.00374 0.00205 -0.00021
Sc3 -0.00123 -0.00073 -0.00059
Sc4 0.00024 0.00092 -0.00187

Ca2 moved by 0.00083 0.01498 0.00001
O1 0.00020 -0.00971 0.00308
O2 0.00390 -0.01685 -0.00459
O3 -0.00693 0.00360 -0.00879
O4 -0.00554 -0.01364 0.00898
O5 0.00005 0.00033 0.00033
O6 0.00104 -0.00322 -0.00451
O7 0.01471 0.02683 -0.01113
O8 -0.00480 -0.01217 -0.00269
O9 -0.00099 0.00224 -0.00173
O10 -0.00962 0.03011 -0.00427
O11 0.00574 0.00910 -0.00202
O12 0.00034 0.00988 0.01215
O13 -0.00174 -0.00115 -0.00288
O14 0.00689 -0.00836 0.00772
O15 0.00032 -0.01490 0.00500
O16 0.00135 -0.00026 0.00013
O17 0.00261 -0.00002 0.00140
O18 0.00008 -0.00029 -0.00094
O19 0.00201 -0.00044 -0.00175
O20 0.00254 -0.00015 0.00468
O21 0.00082 0.00659 -0.00470
O22 0.00077 -0.00112 0.00196
O23 -0.00197 0.00644 0.00041
O24 -0.00050 0.00014 -0.00199
O25 0.00314 -0.00818 0.00112
O26 -0.00309 0.00031 -0.00029
O27 -0.00166 -0.00316 -0.00184
O28 0.00020 -0.01175 -0.01414
O29 -0.00382 -0.00200 0.00158
O30 0.00172 0.00211 -0.00470
O31 0.00243 0.00092 -0.00237
O32 0.03394 0.02603 0.01571
P1 -0.00356 0.04675 -0.01026
P2 -0.00590 -0.01063 0.02896
P3 0.00649 0.02398 0.02425
P4 -0.00241 0.01524 -0.03652
P5 0.00019 -0.00186 0.00328
P6 0.00039 0.00391 0.00237
P7 -0.00101 0.00133 0.00016
P8 -0.00024 -0.00175 -0.00220
Ca1 -0.00080 -0.00428 -0.01829
Ca2 -0.03140 -0.12536 0.00227
Ca3 0.00147 0.00392 0.00000
Ca4 -0.00010 0.00004 -0.00259
Ca5 -0.00054 -0.00153 0.00254
Ca6 -0.00160 -0.00204 0.00639
Sc1 -0.00085 0.03708 0.00028
Sc2 -0.00258 -0.01120 0.01552
Sc3 -0.00132 -0.00120 0.00023
Sc4 -0.00042 0.01038 -0.00530

Ca2 moved by -0.00083 -0.01498 -0.00001
O1 -0.01598 0.00060 0.01642
O2 -0.01142 0.02351 0.01641
O3 0.01037 -0.01112 -0.00081
O4 -0.00047 0.00602 -0.00517
O5 0.00076 -0.00181 -0.00002
O6 0.00158 0.00335 0.00063
O7 -0.01513 -0.02502 0.00773
O8 0.00105 0.02043 0.00015
O9 0.00130 -0.00272 0.00196
O10 -0.00021 -0.00215 -0.00004
O11 -0.00885 -0.01347 -0.00202
O12 -0.00177 -0.00682 -0.01045
O13 0.00417 0.00408 0.01393
O14 -0.00010 0.00478 -0.00758
O15 0.01068 0.00913 -0.00371
O16 0.00192 0.00330 -0.00148
O17 0.00262 0.00101 0.00223
O18 -0.00027 -0.00071 0.00014
O19 0.00215 0.00013 -0.00197
O20 0.00308 -0.00652 0.00359
O21 -0.00185 -0.02287 0.00914
O22 0.00022 0.00270 0.00303
O23 -0.00137 0.00530 -0.00162
O24 -0.00054 0.00039 -0.00038
O25 -0.00816 0.01127 -0.01273
O26 -0.00378 0.00242 -0.00045
O27 -0.00039 -0.00122 -0.00281
O28 0.00398 -0.00052 0.00433
O29 -0.00506 -0.00423 0.00264
O30 0.00186 0.00152 -0.00490
O31 0.00144 -0.00124 0.00016
O32 0.00812 -0.00526 -0.00622
P1 0.00631 -0.04798 0.00372
P2 -0.01208 -0.00481 -0.03655
P3 -0.01171 -0.02279 -0.02397
P4 0.00250 -0.01085 0.03519
P5 -0.00047 0.00196 0.00095
P6 0.00074 -0.00385 -0.00059
P7 -0.00232 -0.00034 -0.00098
P8 0.00021 0.00212 -0.00073
Ca1 -0.00202 0.00509 0.01739
Ca2 0.03900 0.12535 -0.00326
Ca3 0.00017 -0.01091 0.00146
Ca4 0.00045 0.00125 0.00163
Ca5 -0.00043 -0.00225 0.00342
Ca6 -0.00016 0.00380 -0.00840
Sc1 -0.00019 -0.03244 0.00299
Sc2 0.00095 0.01124 -0.01182
Sc3 -0.00134 -0.00025 -0.00147
Sc4 0.00043 -0.00858 0.00091

Ca2 moved by 0.00008 0.00110 0.01496
O1 -0.00756 -0.02443 0.03805
O2 -0.01060 0.01191 0.02055
O3 -0.00404 -0.00442 0.02133
O4 0.00003 0.00024 0.00279
O5 0.00034 0.00077 -0.00436
O6 0.00137 -0.00598 -0.01026
O7 -0.00452 -0.00644 0.01613
O8 -0.00608 -0.00838 0.00553
O9 -0.00463 0.00210 -0.00957
O10 -0.01844 0.01287 0.02638
O11 -0.00178 0.00320 0.01691
O12 -0.00062 0.00704 -0.00502
O13 -0.00054 -0.00392 0.00253
O14 -0.00048 0.00354 0.00149
O15 0.00551 0.00013 0.00138
O16 0.00186 0.00104 -0.00543
O17 0.00215 0.00281 -0.00619
O18 0.00368 -0.00286 -0.00820
O19 0.00370 -0.00128 -0.00962
O20 0.00022 0.00080 -0.00500
O21 -0.00119 -0.01461 0.01895
O22 -0.00182 -0.00073 -0.00463
O23 -0.00212 0.00559 -0.00530
O24 -0.00023 0.00162 -0.00792
O25 -0.00248 0.00425 -0.00556
O26 -0.00305 0.00060 -0.00549
O27 0.00012 -0.00235 -0.00805
O28 0.00016 -0.02043 -0.01308
O29 -0.00626 -0.00272 -0.00610
O30 0.00465 0.00176 -0.01256
O31 0.00233 -0.00021 -0.00852
O32 0.05186 0.02165 0.04793
P1 0.00522 -0.01729 -0.01048
P2 -0.00732 0.03614 -0.00783
P3 0.01841 0.02745 -0.00910
P4 -0.00092 -0.01806 0.00984
P5 0.00039 -0.00077 0.01640
P6 0.00005 0.00224 0.01460
P7 -0.00201 0.00094 0.01262
P8 0.00150 -0.00208 0.01297
Ca1 -0.00198 -0.01794 -0.00520
Ca2 -0.00920 -0.00623 -0.18141
Ca3 0.00090 -0.00122 0.00548
Ca4 0.00029 -0.00070 0.00816
Ca5 -0.00039 -0.00178 0.01153
Ca6 0.00032 0.00437 0.01998
Sc1 -0.00311 0.00285 -0.02964
Sc2 -0.00127 0.00260 0.03313
Sc3 -0.00377 -0.00040 0.01436
Sc4 0.00139 0.00675 0.00555

Ca2 moved by -0.00008 -0.00110 -0.01496
O1 -0.00816 0.01477 -0.01828
O2 0.00312 -0.00529 -0.00868
O3 0.00733 -0.00292 -0.03100
O4 -0.00604 -0.00787 0.00092
O5 0.00047 -0.00226 0.00468
O6 0.00126 0.00616 0.00638
O7 0.00309 0.00676 -0.01820
O8 0.00236 0.01678 -0.00820
O9 0.00496 -0.00259 0.00983
O10 0.00724 0.01532 -0.02831
O11 -0.00178 -0.00841 -0.02217
O12 -0.00084 -0.00419 0.00663
O13 0.00289 0.00699 0.00846
O14 0.00725 -0.00713 -0.00149
O15 0.00540 -0.00598 0.00005
O16 0.00142 0.00201 0.00406
O17 0.00308 -0.00181 0.00982
O18 -0.00386 0.00185 0.00739
O19 0.00046 0.00097 0.00591
O20 0.00539 -0.00740 0.01323
O21 0.00010 0.00011 -0.01573
O22 0.00282 0.00227 0.00963
O23 -0.00123 0.00620 0.00412
O24 -0.00082 -0.00113 0.00554
O25 -0.00246 -0.00122 -0.00591
O26 -0.00384 0.00214 0.00474
O27 -0.00218 -0.00204 0.00342
O28 0.00403 0.00799 0.00325
O29 -0.00261 -0.00348 0.01030
O30 -0.00107 0.00189 0.00295
O31 0.00154 -0.00012 0.00632
O32 -0.00791 0.00018 -0.03669
P1 -0.00249 0.01650 0.00349
P2 -0.01072 -0.05069 -0.00001
P3 -0.02369 -0.02665 0.00995
P4 0.00104 0.02265 -0.01062
P5 -0.00067 0.00089 -0.01218
P6 0.00109 -0.00221 -0.01280
P7 -0.00131 0.00010 -0.01346
P8 -0.00151 0.00236 -0.01587
Ca1 -0.00082 0.01835 0.00405
Ca2 0.01813 0.00542 0.17731
Ca3 0.00074 -0.00582 -0.00395
Ca4 0.00005 0.00201 -0.00912
Ca5 -0.00058 -0.00199 -0.00557
Ca6 -0.00204 -0.00249 -0.02170
Sc1 0.00197 0.00165 0.03304
Sc2 -0.00035 -0.00272 -0.02983
Sc3 0.00112 -0.00106 -0.01558
Sc4 -0.00139 -0.00483 -0.01008

Ca3 moved by 0.01500 0.00001 -0.00002
O1 -0.00754 -0.00566 0.01061
O2 -0.00420 0.00411 0.00737
O3 0.00266 -0.00453 -0.00375
O4 0.01751 0.01118 -0.01460
O5 0.00123 -0.00186 -0.00032
O6 -0.00368 0.00091 -0.00679
O7 -0.00360 -0.00569 0.00252
O8 0.00595 0.00512 0.00109
O9 0.00094 -0.00110 -0.00008
O10 -0.00486 0.01381 -0.00168
O11 0.00017 -0.00365 -0.00374
O12 -0.00490 -0.00425 -0.00154
O13 0.00648 0.00155 0.00664
O14 0.00260 -0.00519 -0.00022
O15 0.00518 -0.00291 0.00115
O16 0.01296 -0.00573 -0.01521
O17 -0.00163 -0.00189 0.00644
O18 0.00034 -0.00088 -0.00032
O19 0.00159 0.00025 -0.00037
O20 0.00295 -0.00335 0.00453
O21 -0.00064 -0.00687 0.00171
O22 0.00072 0.00078 0.00325
O23 -0.00157 0.00602 -0.00022
O24 -0.00069 0.00010 -0.00071
O25 -0.00223 0.00155 -0.00509
O26 0.00258 0.00245 0.02072
O27 -0.00135 -0.00228 -0.00181
O28 0.00210 -0.00599 -0.00440
O29 -0.00416 -0.00308 0.00264
O30 0.00164 0.00203 -0.00480
O31 0.00114 0.00028 -0.00123
O32 0.02088 0.01031 0.00502
P1 0.00188 -0.00112 -0.00478
P2 -0.00885 -0.00734 -0.00513
P3 -0.01511 0.00559 -0.00067
P4 0.03093 0.01099 0.00138
P5 -0.00142 0.00083 0.00187
P6 0.05937 0.00347 -0.01883
P7 -0.00119 0.00044 -0.00162
P8 -0.00047 0.00007 -0.00218
Ca1 -0.00141 0.00034 -0.00081
Ca2 0.00515 0.00034 -0.00060
Ca3 -0.11424 -0.01718 0.03199
Ca4 0.00396 -0.00320 -0.00098
Ca5 -0.00442 -0.00093 0.00268
Ca6 -0.00086 0.00087 -0.00167
Sc1 -0.01042 0.00563 -0.00868
Sc2 0.00897 0.00483 0.00625
Sc3 -0.00024 -0.00014 -0.00163
Sc4 -0.00021 0.00101 -0.00336

Ca3 moved by -0.01500 -0.00001 0.00002
O1 -0.00808 -0.00393 0.00894
O2 -0.00328 0.00250 0.00446
O3 0.00056 -0.00261 -0.00571
O4 -0.02576 -0.02011 0.01964
O5 -0.00043 0.00036 0.00063
O6 0.00741 -0.00029 0.00252
O7 0.00198 0.00550 -0.00453
O8 -0.00972 0.00334 -0.00351
O9 -0.00060 0.00059 0.00031
O10 -0.00499 0.01408 -0.00256
O11 -0.00295 -0.00042 0.00024
O12 0.00353 0.00734 0.00315
O13 -0.00419 0.00169 0.00446
O14 0.00432 0.00143 0.00039
O15 0.00578 -0.00290 0.00025
O16 -0.00892 0.00843 0.01284
O17 0.00680 0.00292 -0.00272
O18 -0.00053 -0.00013 -0.00049
O19 0.00257 -0.00056 -0.00334
O20 0.00268 -0.00328 0.00373
O21 -0.00047 -0.00707 0.00128
O22 0.00027 0.00078 0.00175
O23 -0.00178 0.00575 -0.00097
O24 -0.00036 0.00041 -0.00166
O25 -0.00274 0.00150 -0.00645
O26 -0.00991 0.00034 -0.02251
O27 -0.00070 -0.00211 -0.00282
O28 0.00207 -0.00646 -0.00547
O29 -0.00471 -0.00314 0.00158
O30 0.00193 0.00161 -0.00481
O31 0.00272 -0.00060 -0.00098
O32 0.02091 0.01048 0.00415
P1 0.00084 0.00032 -0.00214
P2 -0.00913 -0.00756 -0.00264
P3 0.00987 -0.00511 0.00086
P4 -0.03145 -0.00725 -0.00204
P5 0.00113 -0.00070 0.00236
P6 -0.05795 -0.00341 0.01944
P7 -0.00214 0.00057 0.00079
P8 0.00045 0.00025 -0.00075
Ca1 -0.00139 0.00020 -0.00018
Ca2 0.00390 -0.00091 -0.00065
Ca3 0.11659 0.01160 -0.02852
Ca4 -0.00363 0.00446 -0.00001
Ca5 0.00343 -0.00284 0.00330
Ca6 -0.00089 0.00093 -0.00026
Sc1 0.00959 -0.00092 0.01198
Sc2 -0.01045 -0.00462 -0.00254
Sc3 -0.00240 -0.00131 0.00039
Sc4 0.00023 0.00088 -0.00112

Ca3 moved by 0.00083 0.01498 0.00001
O1 -0.00792 -0.00806 0.01502
O2 -0.00611 0.00787 0.01026
O3 0.00143 -0.00653 -0.01476
O4 0.01882 0.01046 -0.00427
O5 0.00046 -0.00932 -0.00238
O6 0.00779 0.01699 0.00444
O7 0.00345 -0.00796 0.00631
O8 -0.00033 0.02543 -0.00487
O9 0.00242 -0.00953 0.00406
O10 -0.00468 0.01213 -0.00166
O11 -0.00469 -0.00774 -0.00812
O12 0.00036 -0.01765 -0.00465
O13 0.00279 0.00350 -0.00071
O14 0.00331 0.00838 0.00008
O15 0.00501 -0.00186 0.00087
O16 -0.00347 0.02473 0.00918
O17 0.00273 0.00590 0.00494
O18 0.00039 -0.00311 0.00044
O19 0.00234 -0.00021 -0.00323
O20 0.00297 -0.00354 0.00453
O21 -0.00083 -0.00524 0.00031
O22 0.00063 0.00057 0.00253
O23 -0.00167 0.00663 -0.00014
O24 -0.00063 -0.00106 -0.00066
O25 -0.00241 0.00244 -0.00517
O26 -0.00424 0.01391 0.00239
O27 -0.00094 -0.00223 -0.00249
O28 0.00190 -0.00622 -0.00365
O29 -0.00426 -0.00317 0.00290
O30 0.00135 0.00210 -0.00382
O31 0.00035 -0.00638 0.00255
O32 0.02025 0.00861 0.00502
P1 0.00286 -0.00499 -0.00509
P2 -0.00790 -0.00382 -0.00816
P3 0.00749 0.01363 0.04769
P4 -0.01358 0.03185 -0.00646
P5 -0.00060 0.01475 -0.00275
P6 0.00249 -0.03887 -0.02067
P7 -0.00205 0.00190 0.00012
P8 0.00017 -0.00039 -0.00280
Ca1 -0.00145 0.00023 0.00191
Ca2 0.00499 0.00716 0.00116
Ca3 -0.01996 -0.10089 0.00599
Ca4 -0.00116 0.00846 0.00713
Ca5 0.00022 -0.00500 0.00529
Ca6 -0.00087 0.00144 -0.00169
Sc1 0.00123 -0.01064 -0.02677
Sc2 -0.00701 0.03449 -0.00324
Sc3 -0.00116 0.00082 -0.00409
Sc4 -0.00027 0.00005 -0.00279

Ca3 moved by -0.00083 -0.01498 -0.00001
O1 -0.00770 -0.00156 0.00454
O2 -0.00137 -0.00124 0.00159
O3 0.00178 -0.00068 0.00520
O4 -0.02564 -0.01845 0.00863
O5 0.00036 0.00783 0.00279
O6 -0.00451 -0.01617 -0.00845
O7 -0.00514 0.00762 -0.00823
O8 -0.00346 -0.01690 0.00224
O9 -0.00211 0.00903 -0.00373
O10 -0.00517 0.01574 -0.00259
O11 0.00181 0.00363 0.00459
O12 -0.00179 0.02059 0.00621
O13 -0.00065 0.00077 0.01222
O14 0.00392 -0.01309 0.00080
O15 0.00595 -0.00395 0.00050
O16 0.00701 -0.02167 -0.01089
O17 0.00244 -0.00476 -0.00139
O18 -0.00062 0.00214 -0.00118
O19 0.00183 -0.00014 -0.00051
O20 0.00266 -0.00308 0.00370
O21 -0.00029 -0.00868 0.00265
O22 0.00036 0.00099 0.00245
O23 -0.00167 0.00513 -0.00107
O24 -0.00041 0.00156 -0.00171
O25 -0.00257 0.00062 -0.00638
O26 -0.00258 -0.01114 -0.00296
O27 -0.00112 -0.00216 -0.00216
O28 0.00226 -0.00624 -0.00623
O29 -0.00461 -0.00304 0.00130
O30 0.00223 0.00156 -0.00582
O31 0.00355 0.00606 -0.00468
O32 0.02153 0.01217 0.00413
P1 -0.00011 0.00415 -0.00180
P2 -0.01008 -0.01106 0.00040
P3 -0.01255 -0.01263 -0.04657
P4 0.01366 -0.02738 0.00570
P5 0.00030 -0.01464 0.00682
P6 -0.00123 0.03840 0.02257
P7 -0.00128 -0.00086 -0.00092
P8 -0.00019 0.00071 -0.00008
Ca1 -0.00136 0.00031 -0.00284
Ca2 0.00407 -0.00768 -0.00236
Ca3 0.02122 0.09318 -0.00682
Ca4 0.00152 -0.00705 -0.00819
Ca5 -0.00119 0.00129 0.00078
Ca6 -0.00088 0.00036 -0.00022
Sc1 -0.00238 0.01538 0.03008
Sc2 0.00536 -0.03440 0.00674
Sc3 -0.00149 -0.00239 0.00285
Sc4 0.00029 0.00184 -0.00164

Ca3 moved by 0.00008 0.00110 0.01496
O1 -0.00807 0.00037 0.00007
O2 0.00089 -0.00020 -0.00528
O3 0.00289 -0.01150 -0.00882
O4 -0.01866 -0.00733 0.02266
O5 0.00069 -0.00960 0.00096
O6 -0.00067 0.02256 0.02364
O7 -0.00043 0.00548 -0.00161
O8 0.00160 -0.00177 0.01680
O9 0.00547 -0.00218 0.01082
O10 -0.00554 0.01449 -0.00763
O11 -0.00896 -0.01090 0.00803
O12 -0.00200 0.01331 0.01813
O13 0.01262 -0.00854 0.02612
O14 0.00035 0.00129 0.01368
O15 0.00834 -0.00193 -0.00696
O16 -0.01750 0.00868 0.02927
O17 -0.00035 0.01220 -0.00972
O18 0.00023 -0.00044 0.00074
O19 0.00459 -0.00428 -0.00969
O20 0.00119 -0.00227 -0.00414
O21 -0.00061 -0.00679 -0.00332
O22 -0.00258 0.00109 -0.00529
O23 -0.00182 0.00339 -0.00770
O24 0.00000 0.00191 -0.00618
O25 -0.00615 0.00244 -0.01403
O26 0.01424 0.00573 0.03799
O27 0.00039 -0.00279 -0.01009
O28 0.00210 -0.00923 -0.01238
O29 -0.00571 -0.00269 -0.00400
O30 0.00444 0.00328 -0.01349
O31 0.00159 0.00049 0.00370
O32 0.02102 0.01029 -0.00077
P1 -0.00030 0.00263 0.01308
P2 -0.01070 -0.00906 0.01035
P3 -0.00178 0.05480 0.00675
P4 0.00817 -0.02271 -0.01669
P5 -0.00443 0.00588 -0.00805
P6 0.00451 -0.03307 0.01202
P7 -0.00256 0.00178 0.01328
P8 0.00000 0.00064 0.01300
Ca1 -0.00165 0.00143 0.00867
Ca2 0.00424 -0.00043 0.00425
Ca3 0.02922 -0.00560 -0.19769
Ca4 -0.00202 0.01512 -0.00472
Ca5 -0.00136 0.00361 0.02417
Ca6 -0.00079 0.00059 0.00806
Sc1 -0.01112 -0.02149 0.04026
Sc2 -0.01170 -0.00950 -0.03198
Sc3 -0.00320 -0.01022 0.00958
Sc4 0.00187 0.00109 0.01418

Ca3 moved by -0.00008 -0.00110 -0.01496
O1 -0.00757 -0.00996 0.01950
O2 -0.00837 0.00684 0.01711
O3 0.00033 0.00425 -0.00065
O4 0.01225 -0.00065 -0.01872
O5 0.00013 0.00820 -0.00067
O6 0.00340 -0.02250 -0.02775
O7 -0.00120 -0.00577 -0.00022
O8 -0.00506 0.01087 -0.01698
O9 -0.00520 0.00173 -0.01065
O10 -0.00431 0.01339 0.00340
O11 0.00606 0.00674 -0.01137
O12 0.00056 -0.01035 -0.01655
O13 -0.01012 0.01167 -0.01474
O14 0.00654 -0.00529 -0.01320
O15 0.00261 -0.00388 0.00834
O16 0.02243 -0.00648 -0.03240
O17 0.00551 -0.01122 0.01331
O18 -0.00041 -0.00057 -0.00158
O19 -0.00044 0.00399 0.00597
O20 0.00444 -0.00436 0.01240
O21 -0.00051 -0.00716 0.00630
O22 0.00358 0.00048 0.01029
O23 -0.00153 0.00838 0.00651
O24 -0.00104 -0.00139 0.00380
O25 0.00117 0.00062 0.00250
O26 -0.02308 -0.00286 -0.04164
O27 -0.00244 -0.00158 0.00547
O28 0.00207 -0.00321 0.00252
O29 -0.00316 -0.00353 0.00821
O30 -0.00086 0.00034 0.00391
O31 0.00229 -0.00081 -0.00596
O32 0.02077 0.01049 0.00995
P1 0.00304 -0.00343 -0.01999
P2 -0.00729 -0.00585 -0.01815
P3 -0.00335 -0.05317 -0.00633
P4 -0.00826 0.02716 0.01557
P5 0.00418 -0.00581 0.01240
P6 -0.00315 0.03336 -0.01013
P7 -0.00078 -0.00079 -0.01411
P8 0.00000 -0.00030 -0.01593
Ca1 -0.00116 -0.00087 -0.00964
Ca2 0.00481 -0.00009 -0.00554
Ca3 -0.02734 -0.00101 0.20040
Ca4 0.00237 -0.01388 0.00385
Ca5 0.00039 -0.00744 -0.01841
Ca6 -0.00096 0.00122 -0.00999
Sc1 0.00983 0.02554 -0.03647
Sc2 0.01013 0.00938 0.03557
Sc3 0.00053 0.00880 -0.01079
Sc4 -0.00185 0.00079 -0.01865

Ca4 moved by 0.01500 0.00001 -0.00002
O1 -0.00786 -0.00474 0.00971
O2 -0.00368 0.00318 0.00577
O3 0.00157 -0.00351 -0.00460
O4 -0.00307 -0.00514 0.00054
O5 0.02568 -0.00142 -0.00685
O6 0.00384 0.00331 -0.00102
O7 -0.00111 -0.00057 -0.00209
O8 -0.00196 0.00404 -0.00104
O9 0.00028 0.00111 -0.00268
O10 -0.00490 0.01400 -0.00214
O11 -0.00101 -0.00194 -0.00141
O12 0.00584 0.00113 0.00761
O13 0.00108 0.00145 0.00593
O14 0.00532 -0.00283 0.00121
O15 0.00550 -0.00294 0.00065
O16 0.00977 -0.01568 -0.00456
O17 0.00463 0.00298 0.00005
O18 -0.00485 -0.00345 -0.00279
O19 0.00676 -0.00192 -0.00062
O20 0.00271 -0.00319 0.00398
O21 -0.00055 -0.00700 0.00149
O22 0.00076 0.00023 0.00253
O23 -0.00177 0.00575 -0.00084
O24 0.00079 0.00059 0.00106
O25 -0.00250 0.00149 -0.00582
O26 -0.00078 -0.00200 -0.00131
O27 -0.00030 -0.00282 -0.00243
O28 0.00205 -0.00626 -0.00496
O29 -0.00410 -0.00318 0.00168
O30 0.00162 0.00188 -0.00494
O31 0.00453 0.00008 -0.00059
O32 0.02088 0.01043 0.00455
P1 0.00131 -0.00028 -0.00332
P2 -0.00898 -0.00750 -0.00376
P3 -0.00247 0.00062 -0.00060
P4 -0.00451 0.00581 0.00373
P5 0.09791 0.00344 0.00636
P6 -0.01282 -0.00453 0.00331
P7 -0.00493 0.00390 -0.00465
P8 0.00035 0.00029 -0.00081
Ca1 -0.00140 0.00026 -0.00044
Ca2 0.00441 -0.00054 -0.00050
Ca3 0.00465 -0.00504 -0.00133
Ca4 -0.12684 0.02687 -0.00060
Ca5 0.00857 -0.00596 0.00723
Ca6 -0.00104 0.00068 -0.00114
Sc1 0.00029 0.00244 0.00187
Sc2 -0.01129 -0.00272 0.00246
Sc3 -0.00852 -0.00192 -0.00170
Sc4 0.00015 0.00113 -0.00212

Ca4 moved by -0.01500 -0.00001 0.00002
O1 -0.00777 -0.00487 0.00986
O2 -0.00380 0.00345 0.00609
O3 0.00165 -0.00370 -0.00492
O4 -0.00289 -0.00251 0.00328
O5 -0.02152 -0.00015 0.00649
O6 -0.00116 -0.00305 -0.00284
O7 -0.00057 0.00032 0.00019
O8 -0.00180 0.00438 -0.00155
O9 -0.00073 -0.00183 0.00291
O10 -0.00495 0.01387 -0.00209
O11 -0.00184 -0.00213 -0.00204
O12 -0.00736 0.00179 -0.00600
O13 0.00137 0.00155 0.00513
O14 0.00140 -0.00071 -0.00114
O15 0.00545 -0.00287 0.00073
O16 -0.00630 0.01890 0.00319
O17 0.00064 -0.00189 0.00353
O18 0.00424 0.00256 0.00208
O19 -0.00253 0.00142 -0.00286
O20 0.00292 -0.00344 0.00428
O21 -0.00057 -0.00694 0.00149
O22 0.00024 0.00130 0.00240
O23 -0.00158 0.00603 -0.00035
O24 -0.00178 -0.00014 -0.00343
O25 -0.00247 0.00157 -0.00571
O26 -0.00602 0.00466 0.00054
O27 -0.00169 -0.00156 -0.00219
O28 0.00212 -0.00619 -0.00491
O29 -0.00476 -0.00302 0.00255
O30 0.00195 0.00176 -0.00465
O31 -0.00034 -0.00032 -0.00168
O32 0.02092 0.01035 0.00462
P1 0.00143 -0.00054 -0.00360
P2 -0.00900 -0.00739 -0.00402
P3 -0.00262 0.00025 0.00098
P4 0.00450 -0.00159 -0.00490
P5 -0.09819 -0.00591 -0.00224
P6 0.01362 0.00423 -0.00148
P7 0.00135 -0.00279 0.00400
P8 -0.00036 0.00002 -0.00213
Ca1 -0.00141 0.00029 -0.00052
Ca2 0.00464 0.00000 -0.00075
Ca3 -0.00294 -0.00194 0.00285
Ca4 0.12455 -0.02300 0.00038
Ca5 -0.00940 0.00241 -0.00144
Ca6 -0.00071 0.00114 -0.00078
Sc1 -0.00140 0.00213 0.00147
Sc2 0.00970 0.00289 0.00114
Sc3 0.00588 0.00048 0.00043
Sc4 -0.00011 0.00074 -0.00234

Ca4 moved by 0.00083 0.01498 0.00001
O1 -0.00784 -0.00409 0.00943
O2 -0.00362 0.00315 0.00581
O3 0.00116 -0.00397 -0.00332
O4 -0.00223 0.00083 -0.00283
O5 0.00524 0.02994 -0.00514
O6 0.00006 -0.02280 -0.01030
O7 -0.00059 0.00301 0.00074
O8 -0.00197 0.00062 -0.00179
O9 0.00271 0.00666 0.00254
O10 -0.00513 0.01433 -0.00216
O11 -0.00361 -0.00463 0.00241
O12 -0.00101 0.01666 0.00537
O13 0.00376 -0.00355 0.00863
O14 0.00136 0.00260 -0.00174
O15 0.00522 -0.00334 0.00132
O16 -0.02468 0.07216 0.01365
O17 0.00113 -0.01866 0.01252
O18 -0.00234 -0.00462 -0.01074
O19 -0.00178 0.01902 -0.01555
O20 0.00260 -0.00419 0.00364
O21 -0.00055 -0.00773 0.00199
O22 -0.00007 0.00427 0.00639
O23 -0.00122 0.00256 0.00023
O24 -0.00116 0.00997 -0.00803
O25 -0.00219 0.00100 -0.00512
O26 -0.00770 -0.01307 -0.00069
O27 -0.00285 0.00096 0.00194
O28 0.00228 -0.00527 -0.00443
O29 -0.00674 -0.00603 -0.00133
O30 0.00366 -0.00391 -0.00560
O31 0.00137 0.00903 -0.00374
O32 0.02118 0.01080 0.00477
P1 0.00134 0.00063 -0.00417
P2 -0.00916 -0.00862 -0.00418
P3 -0.00152 0.00541 -0.00357
P4 0.00243 -0.01490 -0.00033
P5 0.01489 -0.00984 0.01184
P6 0.00736 0.06299 -0.00068
P7 0.00597 -0.02101 -0.01054
P8 0.00116 0.00578 0.00006
Ca1 -0.00142 0.00089 -0.00088
Ca2 0.00443 -0.00088 -0.00192
Ca3 -0.00280 0.00436 0.01466
Ca4 0.01975 -0.19342 0.02522
Ca5 -0.00705 0.00511 -0.01310
Ca6 -0.00079 -0.00001 0.00046
Sc1 -0.00040 0.00158 0.00407
Sc2 -0.00409 0.03150 -0.02896
Sc3 -0.00446 0.02733 0.01830
Sc4 -0.00011 0.00141 -0.00511

Ca4 moved by -0.00083 -0.01498 -0.00001
O1 -0.00778 -0.00551 0.01013
O2 -0.00385 0.00349 0.00603
O3 0.00206 -0.00326 -0.00620
O4 -0.00375 -0.00840 0.00660
O5 -0.00450 -0.03173 0.00552
O6 0.00262 0.02287 0.00637
O7 -0.00109 -0.00324 -0.00262
O8 -0.00179 0.00779 -0.00082
O9 -0.00287 -0.00791 -0.00191
O10 -0.00473 0.01354 -0.00208
O11 0.00077 0.00053 -0.00586
O12 -0.00050 -0.01372 -0.00383
O13 -0.00133 0.00651 0.00242
O14 0.00536 -0.00607 0.00183
O15 0.00573 -0.00246 0.00005
O16 0.02600 -0.06332 -0.01372
O17 0.00411 0.01953 -0.00879
O18 0.00214 0.00320 0.00987
O19 0.00587 -0.01933 0.01133
O20 0.00303 -0.00244 0.00462
O21 -0.00056 -0.00620 0.00099
O22 0.00106 -0.00274 -0.00146
O23 -0.00213 0.00924 -0.00140
O24 0.00010 -0.00956 0.00567
O25 -0.00279 0.00206 -0.00642
O26 0.00069 0.01561 -0.00007
O27 0.00083 -0.00532 -0.00661
O28 0.00189 -0.00718 -0.00545
O29 -0.00213 -0.00020 0.00557
O30 -0.00010 0.00753 -0.00396
O31 0.00321 -0.01095 0.00150
O32 0.02061 0.00998 0.00440
P1 0.00140 -0.00146 -0.00273
P2 -0.00883 -0.00626 -0.00359
P3 -0.00356 -0.00452 0.00396
P4 -0.00244 0.01893 -0.00087
P5 -0.01562 0.01067 -0.00765
P6 -0.00635 -0.06209 0.00255
P7 -0.00938 0.02210 0.00996
P8 -0.00117 -0.00547 -0.00303
Ca1 -0.00139 -0.00034 -0.00008
Ca2 0.00462 0.00035 0.00067
Ca3 0.00441 -0.01139 -0.01300
Ca4 -0.01668 0.19125 -0.02746
Ca5 0.00601 -0.00902 0.01883
Ca6 -0.00096 0.00184 -0.00238
Sc1 -0.00070 0.00296 -0.00072
Sc2 0.00250 -0.03150 0.03302
Sc3 0.00182 -0.02882 -0.01979
Sc4 0.00013 0.00044 0.00068

Ca4 moved by 0.00008 0.00110 0.01496
O1 -0.00751 -0.00113 0.00017
O2 0.00017 -0.00125 -0.00356
O3 0.00234 -0.00421 -0.00991
O4 -0.00683 -0.01083 -0.00436
O5 -0.00431 -0.00478 0.02318
O6 0.00035 0.00314 0.00571
O7 -0.00376 -0.00093 -0.01219
O8 -0.00166 0.00274 -0.00384
O9 0.01096 -0.00184 0.02582
O10 -0.00550 0.01402 -0.00749
O11 0.00038 -0.00037 -0.00468
O12 0.00778 -0.00025 0.02724
O13 0.00012 0.00307 0.00434
O14 0.00870 -0.00767 -0.00934
O15 0.00826 -0.00140 -0.00597
O16 -0.00628 0.02351 0.01596
O17 0.00310 -0.00572 0.01522
O18 -0.00920 -0.00591 0.01416
O19 0.00575 -0.01861 0.03832
O20 0.00210 -0.00312 -0.00009
O21 -0.00039 -0.00544 -0.00286
O22 -0.00309 0.00018 -0.01079
O23 -0.00240 0.00777 -0.00346
O24 0.00147 -0.01105 -0.01063
O25 -0.00578 0.00320 -0.01334
O26 -0.00516 0.00011 0.00977
O27 0.00706 0.00020 -0.01236
O28 0.00199 -0.01009 -0.01313
O29 -0.00562 -0.00435 0.00071
O30 0.00200 0.00126 -0.00477
O31 0.00121 -0.00087 0.01823
O32 0.02055 0.00997 -0.00112
P1 -0.00050 0.00094 0.01032
P2 -0.01023 -0.00746 0.01095
P3 -0.00432 0.00116 0.00626
P4 0.00215 0.01949 0.03694
P5 0.00026 0.01089 -0.05493
P6 0.00489 0.01005 -0.02205
P7 -0.01592 0.00563 0.04438
P8 0.00186 -0.00098 0.00194
Ca1 -0.00153 -0.00018 0.00630
Ca2 0.00409 -0.00242 0.00807
Ca3 0.00007 0.00478 -0.00317
Ca4 0.00053 0.01241 -0.13994
Ca5 0.00478 -0.01899 -0.00595
Ca6 -0.00050 0.00381 0.00835
Sc1 -0.00129 0.00595 0.01821
Sc2 -0.00309 -0.03194 0.00063
Sc3 -0.00035 0.02017 -0.00585
Sc4 0.00229 -0.00267 0.01465

Ca4 moved by -0.00008 -0.00110 -0.01496
O1 -0.00811 -0.00846 0.01938
O2 -0.00763 0.00786 0.01539
O3 0.00087 -0.00299 0.00044
O4 0.00077 0.00307 0.00814
O5 0.00497 0.00329 -0.02282
O6 0.00228 -0.00292 -0.00949
O7 0.00206 0.00070 0.01028
O8 -0.00210 0.00561 0.00129
O9 -0.01071 0.00108 -0.02526
O10 -0.00435 0.01387 0.00325
O11 -0.00324 -0.00371 0.00131
O12 -0.00848 0.00273 -0.02249
O13 0.00236 -0.00009 0.00681
O14 -0.00190 0.00406 0.00930
O15 0.00269 -0.00442 0.00735
O16 0.00954 -0.02036 -0.01762
O17 0.00214 0.00677 -0.01170
O18 0.00904 0.00466 -0.01528
O19 -0.00173 0.02007 -0.04580
O20 0.00352 -0.00349 0.00830
O21 -0.00073 -0.00851 0.00584
O22 0.00410 0.00134 0.01580
O23 -0.00094 0.00396 0.00223
O24 -0.00256 0.01177 0.00839
O25 0.00080 -0.00016 0.00181
O26 -0.00169 0.00269 -0.01051
O27 -0.00916 -0.00462 0.00776
O28 0.00217 -0.00235 0.00327
O29 -0.00326 -0.00186 0.00344
O30 0.00160 0.00236 -0.00491
O31 0.00261 0.00047 -0.02047
O32 0.02124 0.01082 0.01029
P1 0.00324 -0.00174 -0.01723
P2 -0.00775 -0.00746 -0.01872
P3 -0.00079 -0.00025 -0.00600
P4 -0.00202 -0.01514 -0.03741
P5 -0.00052 -0.01014 0.05936
P6 -0.00382 -0.01027 0.02384
P7 0.01272 -0.00441 -0.04584
P8 -0.00188 0.00133 -0.00476
Ca1 -0.00128 0.00073 -0.00726
Ca2 0.00496 0.00185 -0.00933
Ca3 0.00158 -0.01173 0.00449
Ca4 -0.00048 -0.01234 0.13968
Ca5 -0.00579 0.01529 0.01215
Ca6 -0.00126 -0.00204 -0.01029
Sc1 0.00017 -0.00133 -0.01481
Sc2 0.00139 0.03167 0.00270
Sc3 -0.00239 -0.02183 0.00490
Sc4 -0.00227 0.00460 -0.01913

Ca5 moved by 0.01500 0.00001 -0.00002
O1 -0.00779 -0.00478 0.00958
O2 -0.00372 0.00320 0.00574
O3 0.00164 -0.00358 -0.00474
O4 -0.00349 -0.00405 0.00199
O5 0.00378 -0.00406 0.00078
O6 -0.00263 -0.00177 -0.00462
O7 -0.00092 -0.00022 -0.00112
O8 -0.00186 0.00416 -0.00123
O9 0.00169 -0.00145 0.00108
O10 -0.00481 0.01391 -0.00214
O11 -0.00132 -0.00206 -0.00181
O12 -0.00105 0.00174 0.00024
O13 0.00122 0.00158 0.00576
O14 0.00352 -0.00182 -0.00038
O15 0.00564 -0.00272 0.00057
O16 -0.00106 -0.00051 -0.00644
O17 -0.00160 0.00211 0.00202
O18 0.00189 -0.00177 -0.00129
O19 0.01702 -0.02113 -0.00572
O20 0.00411 -0.00450 0.00213
O21 -0.00061 -0.00689 0.00142
O22 -0.00177 0.00196 0.00603
O23 0.00597 0.00397 0.00039
O24 -0.00458 0.00212 0.00158
O25 -0.00258 0.00167 -0.00621
O26 -0.00216 -0.00179 -0.01205
O27 0.00049 0.00287 0.00678
O28 0.00226 -0.00647 -0.00540
O29 -0.00244 -0.00366 0.00188
O30 0.00849 0.00060 -0.00718
O31 0.00083 -0.00033 -0.00107
O32 0.02083 0.01040 0.00454
P1 0.00174 -0.00029 -0.00326
P2 -0.00900 -0.00728 -0.00361
P3 -0.00279 0.00044 0.00011
P4 0.00050 0.00227 0.00034
P5 -0.00187 0.00409 0.00263
P6 0.04623 0.00370 0.01301
P7 0.02922 0.00225 -0.01028
P8 -0.01266 0.00662 0.00450
Ca1 -0.00158 0.00040 -0.00068
Ca2 0.00453 -0.00033 -0.00053
Ca3 -0.00312 -0.00260 -0.00021
Ca4 0.00915 -0.00647 0.00539
Ca5 -0.09369 0.01912 0.00332
Ca6 -0.00053 0.00044 -0.00120
Sc1 -0.00066 0.00242 0.00189
Sc2 -0.00057 0.00019 0.00167
Sc3 0.00623 -0.00021 -0.00345
Sc4 -0.00614 -0.00148 -0.00071

Ca5 moved by -0.01500 -0.00001 0.00002
O1 -0.00784 -0.00483 0.00998
O2 -0.00375 0.00343 0.00610
O3 0.00158 -0.00363 -0.00477
O4 -0.00251 -0.00361 0.00182
O5 -0.00302 0.00245 -0.00042
O6 0.00518 0.00193 0.00068
O7 -0.00078 -0.00005 -0.00082
O8 -0.00190 0.00424 -0.00136
O9 -0.00135 0.00095 -0.00084
O10 -0.00504 0.01397 -0.00210
O11 -0.00153 -0.00202 -0.00163
O12 -0.00039 0.00124 0.00136
O13 0.00123 0.00142 0.00531
O14 0.00324 -0.00172 0.00044
O15 0.00532 -0.00310 0.00080
O16 0.00462 0.00358 0.00518
O17 0.00758 -0.00069 0.00177
O18 -0.00204 0.00074 0.00047
O19 -0.01089 0.01946 0.00169
O20 0.00150 -0.00209 0.00606
O21 -0.00050 -0.00705 0.00155
O22 0.00273 -0.00038 -0.00088
O23 -0.00923 0.00783 -0.00175
O24 0.00345 -0.00154 -0.00391
O25 -0.00241 0.00138 -0.00533
O26 -0.00514 0.00482 0.01204
O27 -0.00285 -0.00761 -0.01178
O28 0.00191 -0.00598 -0.00448
O29 -0.00637 -0.00253 0.00235
O30 -0.00499 0.00330 -0.00252
O31 0.00302 -0.00002 -0.00114
O32 0.02096 0.01039 0.00462
P1 0.00100 -0.00052 -0.00364
P2 -0.00898 -0.00762 -0.00416
P3 -0.00231 0.00043 0.00026
P4 -0.00049 0.00204 -0.00134
P5 0.00153 -0.00387 0.00162
P6 -0.04484 -0.00341 -0.01041
P7 -0.03199 -0.00170 0.00886
P8 0.01253 -0.00651 -0.00722
Ca1 -0.00122 0.00014 -0.00025
Ca2 0.00452 -0.00021 -0.00071
Ca3 0.00473 -0.00443 0.00167
Ca4 -0.00883 0.00756 -0.00613
Ca5 0.08986 -0.02180 0.00186
Ca6 -0.00121 0.00133 -0.00073
Sc1 -0.00045 0.00216 0.00146
Sc2 -0.00105 -0.00015 0.00193
Sc3 -0.00876 -0.00116 0.00214
Sc4 0.00612 0.00346 -0.00367

Ca5 moved by 0.00083 0.01498 0.00001
O1 -0.00773 -0.00514 0.00890
O2 -0.00347 0.00329 0.00514
O3 0.00164 -0.00389 -0.00503
O4 -0.00245 -0.00204 0.00084
O5 -0.00083 -0.01760 0.00951
O6 0.00224 -0.00372 -0.01058
O7 -0.00069 0.00051 -0.00067
O8 -0.00178 0.00427 -0.00219
O9 0.00479 -0.00838 0.00496
O10 -0.00486 0.01225 -0.00178
O11 -0.00165 -0.00284 -0.00191
O12 -0.00111 0.00175 0.00422
O13 0.00127 0.00021 0.00485
O14 0.00306 -0.00049 0.00001
O15 0.00632 -0.00078 -0.00104
O16 0.00559 0.02005 -0.00376
O17 0.00466 0.00611 -0.00434
O18 0.00688 -0.01540 -0.00582
O19 -0.01523 0.01121 -0.00206
O20 0.00380 -0.00614 0.01471
O21 -0.00056 -0.00579 0.00116
O22 -0.00366 -0.00355 -0.00787
O23 -0.00277 0.02367 0.01007
O24 -0.00242 -0.02139 -0.00041
O25 -0.00341 0.00413 -0.00775
O26 -0.00891 0.01379 0.00124
O27 0.00901 0.01213 0.00046
O28 0.00195 -0.00887 -0.00820
O29 -0.00931 -0.00903 0.00714
O30 0.00058 0.00931 -0.00033
O31 -0.00282 -0.01278 -0.00235
O32 0.02055 0.00897 0.00448
P1 0.00136 -0.00187 -0.00171
P2 -0.00916 -0.00350 -0.00135
P3 -0.00216 0.00091 0.00119
P4 -0.00005 -0.00162 -0.00215
P5 -0.00476 0.03539 0.00044
P6 -0.00179 -0.01422 0.03355
P7 0.00404 0.03254 0.02377
P8 0.01225 0.01154 -0.04391
Ca1 -0.00139 -0.00071 -0.00316
Ca2 0.00454 0.00008 -0.00054
Ca3 0.00157 -0.00668 0.00643
Ca4 -0.00350 0.00762 -0.01777
Ca5 0.01467 -0.10587 -0.02210
Ca6 -0.00119 0.00872 -0.00094
Sc1 -0.00060 0.00153 0.00293
Sc2 -0.00153 0.00857 0.00115
Sc3 -0.00716 0.03791 -0.00055
Sc4 -0.00385 -0.01416 0.01316

Ca5 moved by -0.00083 -0.01498 -0.00001
O1 -0.00789 -0.00448 0.01067
O2 -0.00400 0.00334 0.00671
O3 0.00158 -0.00333 -0.00447
O4 -0.00355 -0.00564 0.00300
O5 0.00161 0.01566 -0.00907
O6 0.00033 0.00401 0.00674
O7 -0.00101 -0.00079 -0.00125
O8 -0.00199 0.00414 -0.00039
O9 -0.00452 0.00793 -0.00480
O10 -0.00499 0.01562 -0.00245
O11 -0.00120 -0.00122 -0.00153
O12 -0.00032 0.00121 -0.00264
O13 0.00117 0.00280 0.00622
O14 0.00370 -0.00307 0.00007
O15 0.00464 -0.00503 0.00241
O16 -0.00223 -0.01696 0.00247
O17 0.00121 -0.00433 0.00808
O18 -0.00709 0.01442 0.00496
O19 0.02035 -0.01209 -0.00189
O20 0.00180 -0.00046 -0.00641
O21 -0.00055 -0.00814 0.00181
O22 0.00463 0.00507 0.01287
O23 -0.00062 -0.01166 -0.01134
O24 0.00139 0.02180 -0.00192
O25 -0.00157 -0.00107 -0.00379
O26 0.00187 -0.01101 -0.00185
O27 -0.01159 -0.01709 -0.00601
O28 0.00221 -0.00359 -0.00167
O29 0.00042 0.00283 -0.00285
O30 0.00256 -0.00405 -0.00990
O31 0.00672 0.01246 0.00009
O32 0.02123 0.01181 0.00470
P1 0.00138 0.00105 -0.00520
P2 -0.00882 -0.01138 -0.00644
P3 -0.00294 -0.00006 -0.00083
P4 0.00006 0.00599 0.00114
P5 0.00445 -0.03546 0.00401
P6 0.00305 0.01382 -0.03164
P7 -0.00742 -0.03139 -0.02472
P8 -0.01217 -0.01122 0.04038
Ca1 -0.00141 0.00124 0.00219
Ca2 0.00451 -0.00063 -0.00072
Ca3 0.00008 -0.00038 -0.00503
Ca4 0.00391 -0.00620 0.01696
Ca5 -0.01618 0.10122 0.02974
Ca6 -0.00056 -0.00690 -0.00103
Sc1 -0.00051 0.00306 0.00038
Sc2 -0.00008 -0.00862 0.00250
Sc3 0.00448 -0.03931 -0.00067
Sc4 0.00386 0.01612 -0.01756

Ca5 moved by 0.00008 0.00110 0.01496
O1 -0.00760 -0.00179 0.00107
O2 0.00037 -0.00099 -0.00445
O3 0.00269 -0.00525 -0.01272
O4 -0.00280 -0.00113 -0.00618
O5 0.00071 0.00873 0.00763
O6 0.00410 -0.01367 -0.00967
O7 -0.00225 0.00168 -0.00746
O8 -0.00146 0.00473 -0.00752
O9 0.00009 0.00067 0.00194
O10 -0.00490 0.01393 -0.00683
O11 0.00015 -0.00234 -0.00801
O12 -0.00060 0.00126 -0.00309
O13 -0.00117 0.00033 -0.00138
O14 0.00431 -0.00042 -0.00611
O15 0.00899 -0.00174 -0.00779
O16 -0.00035 0.00171 0.00094
O17 0.00412 -0.01441 0.02704
O18 -0.00683 0.00357 0.01052
O19 -0.00793 0.00214 0.02242
O20 -0.00055 0.00355 0.00195
O21 -0.00048 -0.00431 -0.00398
O22 -0.00125 -0.00550 0.00125
O23 -0.00336 0.01932 -0.00559
O24 -0.00442 -0.01427 0.00797
O25 -0.00694 0.00329 -0.01551
O26 -0.01667 0.00673 0.03129
O27 0.00126 0.00623 0.02127
O28 0.00166 -0.01234 -0.01322
O29 0.00101 0.00428 0.01004
O30 -0.00643 0.00645 0.01467
O31 0.00303 0.00217 0.00383
O32 0.02012 0.00960 -0.00063
P1 -0.00039 0.00007 0.01321
P2 -0.01012 -0.00618 0.01005
P3 -0.00286 0.00172 0.01328
P4 0.00049 -0.00123 0.01072
P5 0.00514 -0.01047 -0.00809
P6 -0.00733 0.03450 0.00157
P7 0.01603 0.02760 -0.01198
P8 0.00481 -0.04374 -0.00201
Ca1 -0.00129 -0.00182 0.00860
Ca2 0.00443 -0.00069 0.00797
Ca3 0.00059 -0.00146 0.02240
Ca4 0.00425 -0.01507 -0.00972
Ca5 0.00194 -0.03542 -0.12773
Ca6 -0.00054 0.00233 0.00254
Sc1 -0.00172 0.00202 0.01814
Sc2 0.00074 0.00701 0.00865
Sc3 0.00867 0.00795 -0.03144
Sc4 0.00053 0.01070 0.03020

Ca5 moved by -0.00008 -0.00110 -0.01496
O1 -0.00803 -0.00781 0.01848
O2 -0.00784 0.00762 0.01630
O3 0.00053 -0.00197 0.00321
O4 -0.00319 -0.00651 0.00998
O5 0.00008 -0.01035 -0.00714
O6 -0.00151 0.01378 0.00584
O7 0.00055 -0.00194 0.00553
O8 -0.00230 0.00366 0.00493
O9 0.00026 -0.00119 -0.00164
O10 -0.00496 0.01395 0.00258
O11 -0.00301 -0.00174 0.00460
O12 -0.00083 0.00175 0.00474
O13 0.00363 0.00264 0.01246
O14 0.00244 -0.00310 0.00617
O15 0.00196 -0.00407 0.00918
O16 0.00404 0.00135 -0.00147
O17 0.00128 0.01544 -0.02314
O18 0.00661 -0.00456 -0.01130
O19 0.01221 -0.00254 -0.02619
O20 0.00619 -0.01022 0.00624
O21 -0.00063 -0.00964 0.00696
O22 0.00216 0.00711 0.00364
O23 0.00016 -0.00747 0.00353
O24 0.00342 0.01477 -0.01043
O25 0.00197 -0.00024 0.00400
O26 0.00839 -0.00317 -0.02992
O27 -0.00410 -0.01182 -0.02745
O28 0.00251 -0.00008 0.00335
O29 -0.00990 -0.01055 -0.00592
O30 0.01007 -0.00271 -0.02446
O31 0.00083 -0.00252 -0.00600
O32 0.02167 0.01119 0.00979
P1 0.00312 -0.00088 -0.02014
P2 -0.00786 -0.00873 -0.01782
P3 -0.00223 -0.00082 -0.01293
P4 -0.00047 0.00548 -0.01175
P5 -0.00542 0.01064 0.01225
P6 0.00848 -0.03408 0.00004
P7 -0.01953 -0.02663 0.01160
P8 -0.00492 0.04460 -0.00074
Ca1 -0.00152 0.00239 -0.00955
Ca2 0.00462 0.00014 -0.00922
Ca3 0.00106 -0.00551 -0.02070
Ca4 -0.00388 0.01629 0.00858
Ca5 -0.00135 0.03149 0.13305
Ca6 -0.00120 -0.00053 -0.00442
Sc1 0.00062 0.00256 -0.01479
Sc2 -0.00238 -0.00694 -0.00511
Sc3 -0.01129 -0.00952 0.03025
Sc4 -0.00052 -0.00900 -0.03502

Ca6 moved by 0.01500 0.00001 -0.00002
O1 -0.01195 -0.00172 0.00857
O2 -0.00377 0.00301 0.00631
O3 0.00117 -0.00358 -0.00446
O4 -0.00309 -0.00394 0.00186
O5 0.00021 -0.00056 0.00005
O6 0.00135 0.00004 -0.00187
O7 -0.00077 -0.00024 -0.00060
O8 -0.00187 0.00433 -0.00128
O9 0.00014 -0.00018 0.00035
O10 0.00689 0.02408 0.01604
O11 -0.00152 -0.00203 -0.00168
O12 -0.00068 0.00151 0.00088
O13 0.00122 0.00151 0.00553
O14 0.00347 -0.00180 0.00000
O15 0.00520 -0.00267 0.00073
O16 0.00161 0.00144 -0.00067
O17 0.00274 0.00018 0.00229
O18 -0.00040 -0.00004 0.00038
O19 0.00307 -0.00158 -0.00077
O20 0.01797 -0.02457 0.00435
O21 0.00061 -0.00785 0.00144
O22 0.00720 -0.00291 0.00408
O23 -0.00663 0.00696 -0.00334
O24 0.00784 -0.00035 -0.00084
O25 -0.00194 0.00216 -0.00508
O26 -0.00326 0.00134 -0.00048
O27 -0.00004 -0.00309 -0.00187
O28 -0.02061 -0.00635 -0.00491
O29 -0.00184 0.00057 -0.00536
O30 -0.00063 0.00258 -0.00931
O31 0.00195 0.00004 -0.00117
O32 0.02443 0.00826 -0.00540
P1 0.00044 0.00046 -0.00429
P2 0.04413 -0.01335 -0.00628
P3 -0.00253 0.00044 0.00024
P4 -0.00013 0.00229 -0.00064
P5 0.00063 -0.00026 0.00199
P6 0.00033 0.00024 0.00076
P7 -0.01220 0.01036 -0.00229
P8 0.03427 0.00082 0.01379
Ca1 0.00576 -0.00084 -0.00458
Ca2 0.00043 -0.00078 0.00060
Ca3 0.00084 -0.00351 0.00081
Ca4 0.00001 0.00074 -0.00013
Ca5 -0.00014 -0.00223 0.00333
Ca6 -0.09401 0.01454 -0.00600
Sc1 0.00001 0.00222 0.00179
Sc2 -0.00089 0.00001 0.00182
Sc3 -0.01038 -0.00331 -0.00319
Sc4 0.00533 -0.00235 -0.00146

Ca6 moved by -0.01500 -0.00001 0.00002
O1 -0.00366 -0.00788 0.01111
O2 -0.00370 0.00362 0.00555
O3 0.00204 -0.00363 -0.00503
O4 -0.00291 -0.00372 0.00197
O5 0.00061 -0.00093 0.00028
O6 0.00128 0.00011 -0.00199
O7 -0.00092 -0.00003 -0.00132
O8 -0.00189 0.00407 -0.00130
O9 0.00018 -0.00031 -0.00009
O10 -0.01763 0.00341 -0.02156
O11 -0.00134 -0.00204 -0.00173
O12 -0.00075 0.00148 0.00076
O13 0.00124 0.00148 0.00556
O14 0.00328 -0.00174 0.00008
O15 0.00573 -0.00314 0.00064
O16 0.00167 0.00162 -0.00067
O17 0.00248 0.00081 0.00136
O18 0.00020 -0.00097 -0.00119
O19 0.00108 0.00133 -0.00287
O20 -0.01103 0.01643 0.00408
O21 -0.00173 -0.00609 0.00153
O22 -0.00626 0.00457 0.00091
O23 0.00325 0.00479 0.00212
O24 -0.00878 0.00093 -0.00126
O25 -0.00302 0.00090 -0.00647
O26 -0.00363 0.00140 -0.00025
O27 -0.00193 -0.00127 -0.00282
O28 0.02511 -0.00631 -0.00493
O29 -0.00746 -0.00728 0.01007
O30 0.00420 0.00106 -0.00040
O31 0.00192 -0.00037 -0.00101
O32 0.01771 0.01258 0.01415
P1 0.00228 -0.00129 -0.00261
P2 -0.06219 -0.00155 -0.00266
P3 -0.00256 0.00044 0.00009
P4 0.00014 0.00201 -0.00040
P5 -0.00093 0.00039 0.00221
P6 0.00079 -0.00020 0.00101
P7 0.00864 -0.00963 0.00125
P8 -0.03403 -0.00086 -0.01632
Ca1 -0.00859 0.00129 0.00353
Ca2 0.00864 0.00024 -0.00185
Ca3 0.00080 -0.00352 0.00066
Ca4 0.00034 0.00055 -0.00086
Ca5 -0.00082 -0.00158 0.00263
Ca6 0.09138 -0.00996 0.00581
Sc1 -0.00113 0.00238 0.00150
Sc2 -0.00073 0.00002 0.00174
Sc3 0.00776 0.00199 0.00184
Sc4 -0.00513 0.00442 -0.00282

Ca6 moved by 0.00083 0.01498 0.00001
O1 -0.00775 0.00089 0.01301
O2 -0.00382 0.00013 0.00705
O3 0.00165 -0.00356 -0.00656
O4 -0.00301 -0.00399 0.00224
O5 -0.00019 0.00096 -0.00096
O6 0.00130 -0.00002 -0.00118
O7 -0.00059 0.00043 -0.00068
O8 -0.00207 0.00294 -0.00110
O9 0.00009 0.00049 0.00032
O10 0.00102 0.03360 0.00692
O11 -0.00130 -0.00214 -0.00227
O12 -0.00073 0.00198 0.00075
O13 0.00118 0.00126 0.00519
O14 0.00321 -0.00187 0.00049
O15 0.00389 -0.01095 0.00491
O16 0.00140 -0.00014 -0.00081
O17 0.00261 -0.00154 0.00476
O18 -0.00197 0.00317 0.00167
O19 0.00304 -0.00348 -0.01316
O20 -0.01533 0.01671 0.00416
O21 -0.00111 -0.01538 -0.00051
O22 -0.00226 0.02562 0.00442
O23 -0.00077 -0.01557 -0.00095
O24 -0.00032 0.02144 -0.01212
O25 -0.00066 -0.00825 -0.00231
O26 -0.00311 0.00033 0.00028
O27 -0.00644 -0.00792 -0.00866
O28 0.00024 0.00236 0.00987
O29 0.00854 0.01072 0.00315
O30 -0.00111 -0.00253 0.00628
O31 0.00248 0.00178 -0.00058
O32 0.02093 0.02581 0.00864
P1 0.00326 0.01507 -0.00853
P2 -0.00221 -0.04554 -0.02972
P3 -0.00295 0.00218 0.00156
P4 0.00019 0.00209 -0.00101
P5 0.00100 -0.00339 0.00202
P6 0.00056 0.00276 -0.00183
P7 0.01334 0.01285 0.04824
P8 -0.00309 0.03171 -0.02693
Ca1 -0.00372 0.00995 0.01267
Ca2 0.00389 -0.00314 0.00316
Ca3 0.00079 -0.00297 0.00041
Ca4 -0.00006 -0.00027 0.00257
Ca5 -0.00091 0.00594 0.00389
Ca6 0.00611 -0.12162 -0.01740
Sc1 -0.00068 0.00346 -0.00107
Sc2 -0.00087 -0.00083 0.00194
Sc3 -0.00571 -0.01725 -0.01809
Sc4 -0.00800 0.03573 -0.00407

Ca6 moved by -0.00083 -0.01498 -0.00001
O1 -0.00783 -0.01033 0.00646
O2 -0.00370 0.00655 0.00489
O3 0.00157 -0.00370 -0.00298
O4 -0.00298 -0.00366 0.00156
O5 0.00100 -0.00243 0.00126
O6 0.00132 0.00016 -0.00271
O7 -0.00111 -0.00068 -0.00129
O8 -0.00169 0.00545 -0.00148
O9 0.00021 -0.00097 -0.00010
O10 -0.01105 -0.00560 -0.01136
O11 -0.00155 -0.00195 -0.00118
O12 -0.00070 0.00100 0.00084
O13 0.00126 0.00173 0.00587
O14 0.00355 -0.00166 -0.00044
O15 0.00708 0.00510 -0.00347
O16 0.00188 0.00318 -0.00057
O17 0.00261 0.00252 -0.00114
O18 0.00178 -0.00417 -0.00248
O19 0.00111 0.00317 0.00937
O20 0.02261 -0.02470 0.00439
O21 0.00001 0.00142 0.00359
O22 0.00279 -0.02142 0.00164
O23 -0.00254 0.02722 -0.00026
O24 -0.00078 -0.02071 0.00962
O25 -0.00432 0.01130 -0.00913
O26 -0.00378 0.00240 -0.00104
O27 0.00435 0.00352 0.00395
O28 0.00405 -0.01434 -0.01961
O29 -0.01807 -0.01751 0.00186
O30 0.00464 0.00614 -0.01591
O31 0.00139 -0.00210 -0.00164
O32 0.02089 -0.00491 0.00060
P1 -0.00051 -0.01590 0.00144
P2 -0.01588 0.03005 0.02200
P3 -0.00215 -0.00127 -0.00116
P4 -0.00018 0.00220 0.00005
P5 -0.00127 0.00349 0.00224
P6 0.00056 -0.00270 0.00366
P7 -0.01654 -0.01170 -0.04832
P8 0.00315 -0.03129 0.02414
Ca1 0.00096 -0.00926 -0.01375
Ca2 0.00518 0.00270 -0.00430
Ca3 0.00085 -0.00405 0.00110
Ca4 0.00040 0.00155 -0.00348
Ca5 -0.00005 -0.00970 0.00213
Ca6 -0.00834 0.12187 0.01276
Sc1 -0.00038 0.00103 0.00441
Sc2 -0.00074 0.00086 0.00169
Sc3 0.00303 0.01585 0.01682
Sc4 0.00791 -0.03376 -0.00047

Ca6 moved by 0.00008 0.00110 0.01496
O1 -0.00688 0.00918 -0.00141
O2 -0.00370 0.00475 0.00732
O3 0.00328 -0.00810 -0.01296
O4 -0.00334 -0.00234 -0.00425
O5 0.00037 -0.00156 -0.00437
O6 0.00164 -0.00260 -0.00877
O7 -0.00209 0.00239 -0.00952
O8 -0.00132 0.00503 -0.00565
O9 -0.00396 0.00112 -0.00891
O10 0.01474 0.02240 0.02832
O11 0.00067 -0.00225 -0.01033
O12 -0.00084 -0.00236 -0.00772
O13 -0.00211 0.00221 -0.00223
O14 0.00444 -0.00165 -0.00562
O15 0.00284 -0.00498 0.00914
O16 0.00233 0.00148 -0.00611
O17 0.00277 0.00553 -0.00646
O18 0.00455 -0.00275 -0.00966
O19 0.00472 -0.00778 -0.00611
O20 0.01031 -0.00524 0.02867
O21 -0.00028 -0.01672 0.00284
O22 0.00871 0.00228 0.02409
O23 0.00115 0.01539 0.00880
O24 0.00207 -0.00739 0.00180
O25 0.00198 -0.00136 0.00492
O26 -0.00404 0.00136 -0.00549
O27 -0.00739 -0.01036 0.00478
O28 0.00578 0.01703 0.02120
O29 -0.00290 -0.00417 0.02239
O30 0.00119 0.00798 -0.00228
O31 0.00217 -0.00014 -0.00915
O32 0.01195 0.01750 0.03339
P1 0.00040 0.00532 -0.01628
P2 -0.02013 -0.04666 -0.00056
P3 -0.00340 0.00206 0.01391
P4 0.00051 0.00356 0.01368
P5 -0.00043 0.00166 0.01791
P6 0.00131 -0.00055 0.01410
P7 0.00070 0.05088 0.00745
P8 -0.01447 -0.02018 -0.02085
Ca1 -0.00175 0.01692 -0.00700
Ca2 0.00644 0.00674 0.01984
Ca3 0.00013 -0.00417 0.00979
Ca4 -0.00001 0.00201 0.00896
Ca5 -0.00075 -0.00125 0.00650
Ca6 -0.00626 -0.02252 -0.16646
Sc1 0.00120 -0.00496 0.01423
Sc2 0.00176 -0.00049 0.01714
Sc3 -0.00504 -0.01798 0.03258
Sc4 -0.00901 -0.00424 -0.03558

Ca6 moved by -0.00008 -0.00110 -0.01496
O1 -0.00871 -0.01882 0.02095
O2 -0.00377 0.00186 0.00448
O3 -0.00008 0.00090 0.00346
O4 -0.00265 -0.00533 0.00807
O5 0.00044 0.00006 0.00469
O6 0.00098 0.00276 0.00491
O7 0.00039 -0.00267 0.00762
O8 -0.00245 0.00338 0.00306
O9 0.00428 -0.00161 0.00915
O10 -0.02626 0.00483 -0.03429
O11 -0.00351 -0.00182 0.00692
O12 -0.00059 0.00535 0.00935
O13 0.00456 0.00079 0.01330
O14 0.00232 -0.00190 0.00569
O15 0.00814 -0.00081 -0.00782
O16 0.00094 0.00157 0.00476
O17 0.00247 -0.00451 0.01010
O18 -0.00473 0.00175 0.00883
O19 -0.00056 0.00742 0.00244
O20 -0.00475 -0.00128 -0.02050
O21 -0.00083 0.00288 0.00010
O22 -0.00767 -0.00040 -0.01886
O23 -0.00447 -0.00368 -0.00993
O24 -0.00277 0.00828 -0.00267
O25 -0.00700 0.00444 -0.01653
O26 -0.00284 0.00138 0.00476
O27 0.00531 0.00590 -0.00934
O28 -0.00160 -0.02952 -0.03137
O29 -0.00646 -0.00268 -0.01733
O30 0.00230 -0.00429 -0.00721
O31 0.00170 -0.00019 0.00695
O32 0.03125 0.00306 -0.02696
P1 0.00234 -0.00619 0.00952
P2 0.00225 0.03204 -0.00699
P3 -0.00170 -0.00120 -0.01356
P4 -0.00050 0.00076 -0.01472
P5 0.00014 -0.00152 -0.01367
P6 -0.00017 0.00059 -0.01233
P7 -0.00402 -0.04913 -0.00828
P8 0.01438 0.02056 0.01754
Ca1 -0.00103 -0.01646 0.00618
Ca2 0.00258 -0.00736 -0.02130
Ca3 0.00152 -0.00285 -0.00831
Ca4 0.00036 -0.00070 -0.00992
Ca5 -0.00022 -0.00251 -0.00059
Ca6 0.00497 0.02462 0.16639
Sc1 -0.00230 0.00959 -0.01090
Sc2 -0.00338 0.00051 -0.01356
Sc3 0.00233 0.01618 -0.03339
Sc4 0.00907 0.00601 0.03112

Sc1 moved by 0.01500 0.00001 -0.00002
O1 0.02186 -0.02558 0.02991
O2 0.03856 -0.01693 -0.02858
O3 0.00493 -0.01033 -0.00912
O4 0.00290 -0.00562 0.00034
O5 0.00067 -0.00116 0.00072
O6 0.00063 0.00134 -0.00144
O7 0.00777 0.01012 -0.00508
O8 0.01529 0.00988 -0.00256
O9 0.00033 -0.00049 0.00154
O10 -0.00714 0.02263 -0.00812
O11 -0.00572 -0.00644 -0.00081
O12 -0.01243 -0.00106 -0.00672
O13 0.00669 -0.00474 0.01145
O14 -0.00779 -0.00213 -0.00832
O15 -0.00699 -0.00314 0.00488
O16 0.00024 0.00109 0.00032
O17 0.00263 0.00017 0.00267
O18 -0.00045 -0.00033 0.00047
O19 0.00188 -0.00019 -0.00108
O20 0.00304 -0.00180 0.00436
O21 -0.00626 0.00779 0.00479
O22 0.00105 -0.00071 0.00333
O23 -0.00159 0.00712 0.00078
O24 -0.00049 -0.00054 -0.00084
O25 0.00175 0.00545 0.00939
O26 -0.00296 0.00195 -0.00012
O27 -0.00158 -0.00312 -0.00108
O28 0.00479 -0.00980 -0.01478
O29 -0.00396 -0.00234 0.00233
O30 0.00141 0.00230 -0.00410
O31 0.00198 -0.00031 -0.00029
O32 0.02886 0.01450 0.00169
P1 0.03278 -0.03256 -0.04581
P2 -0.02480 -0.02214 0.02548
P3 -0.00365 0.02489 -0.00193
P4 0.10853 0.01409 0.04611
P5 -0.00056 0.00043 0.00018
P6 0.00169 -0.00038 0.00083
P7 -0.00138 0.00183 -0.00187
P8 -0.00009 -0.00221 -0.00263
Ca1 -0.00373 -0.00588 0.00108
Ca2 0.01239 -0.00106 -0.00308
Ca3 -0.00923 -0.00111 -0.00987
Ca4 0.00102 0.00075 -0.00125
Ca5 -0.00059 -0.00193 0.00179
Ca6 -0.00031 0.00072 0.00077
Sc1 -0.19705 0.02720 0.01290
Sc2 -0.00107 0.00211 -0.00029
Sc3 -0.00093 -0.00102 -0.00184
Sc4 -0.00292 0.00870 -0.00645

Sc1 moved by -0.01500 -0.00001 0.00002
O1 -0.03740 0.01507 -0.00923
O2 -0.04859 0.02548 0.04365
O3 -0.00175 0.00317 -0.00039
O4 -0.00982 -0.00211 0.00254
O5 0.00014 -0.00032 -0.00040
O6 0.00199 -0.00120 -0.00244
O7 -0.01135 -0.01214 0.00271
O8 -0.01871 -0.00046 -0.00031
O9 -0.00001 0.00001 -0.00129
O10 -0.00270 0.00515 0.00394
O11 0.00295 0.00248 -0.00268
O12 0.01105 0.00406 0.00840
O13 -0.00428 0.00777 -0.00042
O14 0.01551 -0.00197 0.00706
O15 0.01790 -0.00268 -0.00352
O16 0.00303 0.00195 -0.00167
O17 0.00260 0.00082 0.00097
O18 0.00026 -0.00067 -0.00127
O19 0.00227 -0.00011 -0.00262
O20 0.00259 -0.00483 0.00390
O21 0.00515 -0.02172 -0.00182
O22 -0.00005 0.00227 0.00167
O23 -0.00176 0.00465 -0.00196
O24 -0.00055 0.00105 -0.00152
O25 -0.00671 -0.00239 -0.02094
O26 -0.00392 0.00078 -0.00061
O27 -0.00048 -0.00126 -0.00355
O28 -0.00065 -0.00262 0.00498
O29 -0.00491 -0.00388 0.00189
O30 0.00217 0.00134 -0.00549
O31 0.00189 -0.00001 -0.00191
O32 0.01287 0.00626 0.00747
P1 -0.03012 0.03193 0.03919
P2 0.00696 0.00741 -0.03344
P3 -0.00134 -0.02418 0.00235
P4 -0.10842 -0.01053 -0.04857
P5 0.00028 -0.00032 0.00403
P6 -0.00057 0.00044 0.00094
P7 -0.00195 -0.00082 0.00103
P8 0.00008 0.00254 -0.00031
Ca1 0.00093 0.00644 -0.00205
Ca2 -0.00339 0.00040 0.00191
Ca3 0.01078 -0.00588 0.01150
Ca4 -0.00067 0.00055 0.00027
Ca5 -0.00038 -0.00185 0.00415
Ca6 -0.00145 0.00109 -0.00271
Sc1 0.19989 -0.02168 -0.00989
Sc2 -0.00055 -0.00214 0.00392
Sc3 -0.00172 -0.00045 0.00059
Sc4 0.00292 -0.00685 0.00197

Sc1 moved by 0.00083 0.01498 0.00001
O1 -0.03659 0.04052 -0.01594
O2 -0.02841 0.03172 0.02413
O3 0.00611 -0.03042 -0.01366
O4 0.01566 0.04030 -0.00296
O5 0.00076 -0.00146 -0.00049
O6 0.00072 0.00140 0.00177
O7 0.00780 0.03576 -0.01744
O8 0.01158 0.02023 0.00157
O9 0.00091 -0.00380 0.00093
O10 -0.00258 -0.00020 0.00632
O11 -0.01260 -0.02374 0.00307
O12 0.00002 -0.00557 -0.01889
O13 0.01230 -0.01670 0.02039
O14 -0.00318 0.02360 -0.00890
O15 0.01077 -0.00236 -0.01213
O16 0.00144 0.00479 -0.00030
O17 0.00296 0.00041 0.00342
O18 -0.00011 -0.00094 -0.00029
O19 0.00210 0.00054 -0.00209
O20 0.00338 -0.00687 0.00514
O21 0.00092 -0.02073 -0.00301
O22 0.00004 0.00355 0.00271
O23 -0.00134 0.00419 -0.00203
O24 -0.00068 0.00078 -0.00023
O25 -0.00807 -0.00014 -0.01843
O26 -0.00271 0.00235 0.00151
O27 -0.00013 -0.00063 -0.00308
O28 -0.00027 0.00210 0.01331
O29 -0.00492 -0.00456 0.00340
O30 0.00183 0.00102 -0.00429
O31 0.00136 -0.00184 -0.00029
O32 0.01480 -0.00110 0.01500
P1 -0.01186 0.02446 0.03513
P2 -0.00021 0.02254 -0.06400
P3 -0.00163 0.08846 -0.01249
P4 0.00719 -0.03392 0.07623
P5 0.00006 0.00226 0.00220
P6 -0.00042 -0.00388 -0.00287
P7 -0.00221 -0.00115 -0.00089
P8 -0.00015 0.00417 -0.00241
Ca1 -0.00036 0.01725 0.00805
Ca2 0.00523 0.03442 -0.00270
Ca3 0.00350 -0.01674 -0.02244
Ca4 0.00038 -0.00003 0.00320
Ca5 -0.00036 -0.00266 0.00271
Ca6 -0.00094 0.00213 -0.00821
Sc1 0.01278 -0.23503 0.01355
Sc2 -0.00341 0.01869 -0.00612
Sc3 -0.00135 0.00064 -0.00218
Sc4 -0.00014 -0.01377 0.00504

Sc1 moved by -0.00083 -0.01498 -0.00001
O1 0.02285 -0.05198 0.03844
O2 0.02002 -0.02503 -0.01141
O3 -0.00290 0.02310 0.00412
O4 -0.02172 -0.04786 0.00664
O5 0.00005 -0.00005 0.00080
O6 0.00191 -0.00118 -0.00560
O7 -0.01204 -0.03900 0.01508
O8 -0.01332 -0.00769 -0.00537
O9 -0.00057 0.00328 -0.00065
O10 -0.00730 0.02795 -0.01058
O11 0.00971 0.01965 -0.00640
O12 -0.00137 0.00830 0.02045
O13 -0.00975 0.01956 -0.00909
O14 0.01000 -0.02720 0.00892
O15 0.00005 -0.00334 0.01356
O16 0.00183 -0.00171 -0.00109
O17 0.00228 0.00061 0.00021
O18 -0.00008 -0.00007 -0.00050
O19 0.00206 -0.00085 -0.00163
O20 0.00224 0.00026 0.00309
O21 -0.00207 0.00699 0.00592
O22 0.00096 -0.00200 0.00229
O23 -0.00201 0.00760 0.00085
O24 -0.00036 -0.00028 -0.00214
O25 0.00312 0.00327 0.00700
O26 -0.00418 0.00041 -0.00226
O27 -0.00194 -0.00376 -0.00155
O28 0.00441 -0.01458 -0.02319
O29 -0.00395 -0.00165 0.00080
O30 0.00175 0.00262 -0.00533
O31 0.00250 0.00150 -0.00190
O32 0.02697 0.02184 -0.00592
P1 0.01474 -0.02580 -0.04218
P2 -0.01756 -0.03733 0.05662
P3 -0.00319 -0.08657 0.01240
P4 -0.00740 0.03909 -0.07748
P5 -0.00035 -0.00210 0.00199
P6 0.00155 0.00383 0.00465
P7 -0.00112 0.00218 0.00006
P8 0.00015 -0.00388 -0.00049
Ca1 -0.00244 -0.01672 -0.00883
Ca2 0.00379 -0.03498 0.00154
Ca3 -0.00190 0.00938 0.02385
Ca4 -0.00003 0.00136 -0.00413
Ca5 -0.00061 -0.00112 0.00325
Ca6 -0.00082 -0.00030 0.00632
Sc1 -0.01453 0.23922 -0.01198
Sc2 0.00174 -0.01852 0.00953
Sc3 -0.00130 -0.00211 0.00094
Sc4 0.00013 0.01568 -0.00956

Sc1 moved by 0.00008 0.00110 0.01496
O1 0.02310 -0.03855 0.07175
O2 -0.05556 0.02974 0.07287
O3 -0.00260 0.00414 0.01697
O4 0.00653 -0.01087 0.02697
O5 0.00083 -0.00167 -0.00693
O6 0.00299 0.00250 -0.00949
O7 0.01325 -0.01238 0.04706
O8 -0.00303 0.00981 0.02720
O9 -0.00354 -0.00123 -0.00881
O10 -0.00823 0.02314 -0.00743
O11 -0.00330 -0.00054 0.00862
O12 0.00277 -0.02445 -0.01058
O13 0.00402 0.00542 0.01330
O14 -0.00599 -0.00457 0.03054
O15 0.00929 -0.01097 -0.01554
O16 0.00340 0.00373 -0.01304
O17 0.00147 0.00641 -0.01126
O18 0.00496 -0.00390 -0.01032
O19 0.00520 -0.00213 -0.01564
O20 0.00048 -0.00259 -0.00536
O21 0.00296 -0.02910 0.00464
O22 -0.00497 0.00268 -0.01076
O23 -0.00178 -0.00024 -0.01115
O24 0.00007 0.00490 -0.01096
O25 -0.00897 -0.00419 -0.02263
O26 -0.00469 0.00316 -0.01145
O27 0.00244 -0.00121 -0.01479
O28 0.00297 -0.00451 -0.01730
O29 -0.00750 -0.00436 -0.00768
O30 0.00639 0.00061 -0.01593
O31 0.00173 -0.00157 -0.00885
O32 0.02929 0.02070 0.00365
P1 -0.01686 0.04825 0.03963
P2 -0.01599 -0.04487 0.03730
P3 0.00090 -0.01835 -0.02339
P4 0.00820 0.07517 -0.00134
P5 -0.00064 0.00299 0.01927
P6 0.00180 -0.00777 0.02207
P7 -0.00341 -0.00191 0.02314
P8 0.00028 0.00525 0.01760
Ca1 -0.00094 0.00934 -0.00415
Ca2 0.00910 0.00072 -0.03207
Ca3 -0.00912 -0.03207 0.03923
Ca4 0.00040 0.00296 0.01612
Ca5 -0.00024 -0.00069 0.01932
Ca6 -0.00072 -0.00178 0.01126
Sc1 0.01285 -0.00226 -0.31387
Sc2 0.00216 0.00925 0.00311
Sc3 -0.00542 -0.00228 0.02014
Sc4 0.00366 0.00019 0.02901

Sc1 moved by -0.00008 -0.00110 -0.01496
O1 -0.03686 0.02586 -0.04982
O2 0.04379 -0.02052 -0.05758
O3 0.00579 -0.01127 -0.02641
O4 -0.01439 0.00358 -0.02611
O5 -0.00002 0.00021 0.00725
O6 -0.00038 -0.00242 0.00559
O7 -0.01517 0.01222 -0.04911
O8 -0.00076 -0.00135 -0.02982
O9 0.00383 0.00077 0.00902
O10 -0.00162 0.00466 0.00333
O11 0.00054 -0.00340 -0.01217
O12 -0.00416 0.02751 0.01207
O13 -0.00164 -0.00239 -0.00238
O14 0.01441 0.00034 -0.03229
O15 0.00145 0.00506 0.01695
O16 -0.00015 -0.00070 0.01170
O17 0.00376 -0.00543 0.01490
O18 -0.00514 0.00290 0.00950
O19 -0.00105 0.00183 0.01194
O20 0.00515 -0.00404 0.01363
O21 -0.00407 0.01513 -0.00159
O22 0.00596 -0.00111 0.01574
O23 -0.00156 0.01199 0.00995
O24 -0.00111 -0.00437 0.00859
O25 0.00400 0.00719 0.01112
O26 -0.00217 -0.00045 0.01073
O27 -0.00448 -0.00317 0.01015
O28 0.00118 -0.00785 0.00747
O29 -0.00136 -0.00185 0.01190
O30 -0.00281 0.00302 0.00633
O31 0.00214 0.00125 0.00663
O32 0.01249 0.00013 0.00557
P1 0.01942 -0.04874 -0.04662
P2 -0.00181 0.02955 -0.04513
P3 -0.00592 0.01891 0.02395
P4 -0.00860 -0.07165 0.00068
P5 0.00036 -0.00290 -0.01501
P6 -0.00070 0.00789 -0.02027
P7 0.00008 0.00291 -0.02396
P8 -0.00031 -0.00489 -0.02054
Ca1 -0.00186 -0.00871 0.00311
Ca2 -0.00006 -0.00120 0.03073
Ca3 0.01098 0.02555 -0.03827
Ca4 -0.00006 -0.00169 -0.01708
Ca5 -0.00073 -0.00308 -0.01338
Ca6 -0.00104 0.00356 -0.01321
Sc1 -0.01073 0.00794 0.31635
Sc2 -0.00376 -0.00925 0.00065
Sc3 0.00277 0.00083 -0.02137
Sc4 -0.00364 0.00170 -0.03338

Sc2 moved by 0.01500 0.00001 -0.00002
O1 -0.00798 -0.00367 0.00756
O2 -0.00270 0.00226 0.00326
O3 -0.00936 -0.00634 -0.01604
O4 -0.00341 -0.00619 0.00226
O5 -0.01071 0.00460 -0.00773
O6 0.01866 0.02538 0.01124
O7 -0.00056 -0.00189 -0.00396
O8 -0.01412 0.01057 -0.00969
O9 0.02971 -0.01804 0.01234
O10 -0.00532 0.01383 -0.00363
O11 0.00454 -0.00113 -0.03675
O12 0.01009 0.00271 0.00342
O13 0.03115 -0.01960 0.01777
O14 0.00740 -0.00253 -0.00116
O15 0.00608 -0.00260 -0.00128
O16 -0.00043 -0.00264 -0.00005
O17 0.00352 -0.00098 -0.00259
O18 -0.00079 -0.00373 -0.01615
O19 0.00242 -0.00033 -0.00394
O20 0.00236 -0.00319 0.00196
O21 -0.00032 -0.00713 0.00088
O22 -0.00023 0.00085 0.00044
O23 -0.00185 0.00515 -0.00227
O24 -0.00012 0.00047 -0.00201
O25 -0.00329 0.00178 -0.00783
O26 0.00308 -0.00014 -0.00079
O27 -0.00056 -0.00199 -0.00442
O28 0.00208 -0.00705 -0.00691
O29 -0.00477 -0.00363 0.00007
O30 0.00240 0.00160 -0.00632
O31 -0.01125 -0.00833 0.00670
O32 0.02139 0.01024 0.00317
P1 0.00093 0.00062 0.00051
P2 -0.00921 -0.00738 -0.00001
P3 0.08712 0.00945 0.03543
P4 -0.00540 0.01131 0.00744
P5 0.06634 0.00403 0.04091
P6 -0.00637 0.01321 0.01259
P7 -0.00192 0.00071 0.00366
P8 0.00093 0.00084 0.00220
Ca1 -0.00146 0.00021 0.00282
Ca2 -0.00007 -0.00180 -0.00103
Ca3 0.01056 -0.01032 -0.00977
Ca4 -0.01029 -0.00203 -0.00240
Ca5 -0.00024 -0.00261 0.00461
Ca6 -0.00095 0.00084 0.00160
Sc1 -0.00082 -0.00029 0.00481
Sc2 -0.18713 0.00469 -0.04397
Sc3 -0.00961 -0.00056 0.00096
Sc4 0.00046 0.00079 0.00213

Sc2 moved by -0.01500 -0.00001 0.00002
O1 -0.00764 -0.00595 0.01203
O2 -0.00479 0.00439 0.00861
O3 0.01235 -0.00090 0.00636
O4 -0.00254 -0.00139 0.00161
O5 0.01160 -0.00612 0.00806
O6 -0.01573 -0.02576 -0.01535
O7 -0.00110 0.00164 0.00213
O8 0.01019 -0.00211 0.00705
O9 -0.03393 0.01981 -0.01463
O10 -0.00454 0.01404 -0.00060
O11 -0.00821 -0.00348 0.03549
O12 -0.01162 0.00019 -0.00176
O13 -0.02451 0.02022 -0.00448
O14 -0.00075 -0.00096 0.00129
O15 0.00487 -0.00321 0.00266
O16 0.00365 0.00557 -0.00138
O17 0.00170 0.00199 0.00609
O18 0.00061 0.00276 0.01557
O19 0.00174 0.00001 0.00021
O20 0.00327 -0.00343 0.00629
O21 -0.00079 -0.00681 0.00210
O22 0.00123 0.00071 0.00455
O23 -0.00150 0.00662 0.00107
O24 -0.00093 0.00004 -0.00036
O25 -0.00168 0.00128 -0.00370
O26 -0.00986 0.00285 0.00001
O27 -0.00150 -0.00240 -0.00021
O28 0.00209 -0.00540 -0.00296
O29 -0.00410 -0.00257 0.00415
O30 0.00118 0.00206 -0.00330
O31 0.01547 0.00803 -0.00910
O32 0.02041 0.01054 0.00600
P1 0.00181 -0.00145 -0.00744
P2 -0.00877 -0.00751 -0.00779
P3 -0.09085 -0.00886 -0.03378
P4 0.00546 -0.00730 -0.00873
P5 -0.06723 -0.00353 -0.03766
P6 0.00743 -0.01291 -0.01043
P7 -0.00141 0.00033 -0.00448
P8 -0.00095 -0.00053 -0.00512
Ca1 -0.00134 0.00034 -0.00376
Ca2 0.00910 0.00127 -0.00031
Ca3 -0.00884 0.00306 0.01118
Ca4 0.01071 0.00328 0.00164
Ca5 -0.00072 -0.00114 0.00138
Ca6 -0.00080 0.00097 -0.00353
Sc1 -0.00032 0.00480 -0.00152
Sc2 0.18552 -0.00312 0.04565
Sc3 0.00698 -0.00101 -0.00218
Sc4 -0.00045 0.00109 -0.00659

Sc2 moved by 0.00083 0.01498 0.00001
O1 -0.00774 -0.00297 0.00569
O2 -0.00188 -0.00137 0.00284
O3 -0.00011 0.00051 0.00922
O4 -0.01277 -0.03313 -0.00010
O5 0.00109 -0.00756 0.00943
O6 0.02765 0.06132 0.00803
O7 -0.00667 -0.00968 -0.02060
O8 -0.00211 -0.01065 0.00820
O9 -0.01422 0.02237 0.00029
O10 -0.00502 0.01583 -0.00222
O11 0.01699 0.02293 -0.01588
O12 0.01388 0.03299 -0.00991
O13 -0.01996 0.02602 0.00382
O14 0.01799 -0.02281 -0.01162
O15 0.00564 -0.00418 0.00096
O16 -0.00306 -0.03048 -0.00709
O17 0.00163 0.00168 -0.02291
O18 -0.00682 0.00643 0.01475
O19 0.00258 -0.00459 0.00147
O20 0.00277 -0.00260 0.00382
O21 -0.00032 -0.00868 0.00325
O22 0.00080 0.00029 0.00339
O23 -0.00185 0.00569 -0.00173
O24 -0.00015 0.00055 0.00054
O25 -0.00228 0.00045 -0.00574
O26 0.00711 -0.01429 -0.01431
O27 -0.00205 -0.00376 -0.00195
O28 0.00220 -0.00626 -0.00576
O29 -0.00332 -0.00099 0.00264
O30 0.00169 0.00456 -0.00642
O31 0.00783 0.01765 0.01113
O32 0.02129 0.01250 0.00413
P1 0.00013 0.00415 -0.00314
P2 -0.00949 -0.01096 -0.00021
P3 -0.00953 0.00784 -0.04152
P4 -0.00308 0.08209 0.05884
P5 -0.00851 -0.00038 -0.03772
P6 -0.00395 0.06586 0.06870
P7 -0.00092 0.00246 -0.00323
P8 -0.00102 -0.00147 0.00053
Ca1 -0.00136 0.00011 -0.00355
Ca2 0.00225 -0.01158 0.00279
Ca3 0.00603 0.03033 -0.01177
Ca4 -0.00331 0.03221 -0.03503
Ca5 -0.00030 0.00663 0.00937
Ca6 -0.00089 0.00005 -0.00126
Sc1 0.00158 0.02075 0.00985
Sc2 -0.00638 -0.27837 0.02386
Sc3 -0.00214 -0.02036 -0.00131
Sc4 0.00008 0.00288 -0.00253

Sc2 moved by -0.00083 -0.01498 -0.00001
O1 -0.00789 -0.00658 0.01381
O2 -0.00557 0.00791 0.00895
O3 0.00320 -0.00772 -0.01846
O4 0.00675 0.02550 0.00382
O5 -0.00032 0.00630 -0.00912
O6 -0.02787 -0.06844 -0.01539
O7 0.00489 0.00937 0.01832
O8 -0.00170 0.01858 -0.01071
O9 0.01422 -0.02279 -0.00029
O10 -0.00484 0.01208 -0.00200
O11 -0.01989 -0.02671 0.01265
O12 -0.01400 -0.02363 0.01215
O13 0.02306 -0.02329 0.00758
O14 -0.01109 0.01908 0.01148
O15 0.00530 -0.00167 0.00044
O16 0.00635 0.03339 0.00577
O17 0.00361 -0.00072 0.02674
O18 0.00669 -0.00744 -0.01569
O19 0.00156 0.00431 -0.00510
O20 0.00286 -0.00403 0.00445
O21 -0.00079 -0.00532 -0.00022
O22 0.00020 0.00128 0.00163
O23 -0.00149 0.00606 0.00056
O24 -0.00089 0.00000 -0.00293
O25 -0.00268 0.00257 -0.00578
O26 -0.01407 0.01711 0.01370
O27 -0.00001 -0.00061 -0.00266
O28 0.00198 -0.00616 -0.00410
O29 -0.00556 -0.00524 0.00157
O30 0.00189 -0.00096 -0.00316
O31 -0.00401 -0.01786 -0.01340
O32 0.02052 0.00834 0.00505
P1 0.00258 -0.00485 -0.00378
P2 -0.00850 -0.00402 -0.00753
P3 0.00474 -0.00629 0.04142
P4 0.00308 -0.07666 -0.05903
P5 0.00821 0.00010 0.04214
P6 0.00496 -0.06647 -0.06765
P7 -0.00239 -0.00152 0.00235
P8 0.00101 0.00183 -0.00349
Ca1 -0.00145 0.00045 0.00251
Ca2 0.00675 0.01079 -0.00419
Ca3 -0.00440 -0.03731 0.01341
Ca4 0.00358 -0.03081 0.03351
Ca5 -0.00067 -0.01045 -0.00351
Ca6 -0.00086 0.00174 -0.00068
Sc1 -0.00262 -0.01593 -0.00628
Sc2 0.00609 0.27859 -0.01698
Sc3 -0.00050 0.01907 0.00015
Sc4 -0.00006 -0.00099 -0.00198

Sc2 moved by 0.00008 0.00110 0.01496
O1 -0.00699 -0.00421 0.00168
O2 -0.00134 0.00253 -0.00204
O3 0.01042 -0.00194 -0.02529
O4 -0.00408 -0.00772 0.01173
O5 0.00192 0.01730 -0.00333
O6 0.01357 0.03491 0.03623
O7 -0.00087 -0.00972 0.00427
O8 0.00645 0.03150 -0.00579
O9 0.03141 -0.00877 0.03293
O10 -0.00515 0.01208 -0.01168
O11 -0.02935 -0.01211 0.07975
O12 0.00143 0.00733 0.02974
O13 0.04334 -0.00447 0.04705
O14 0.00360 -0.00369 0.00716
O15 0.00928 0.00051 -0.00877
O16 -0.00278 -0.00326 0.00490
O17 0.00223 -0.00595 -0.00210
O18 0.00975 -0.00013 -0.01415
O19 0.00368 0.00038 -0.01025
O20 0.00009 -0.00241 -0.00868
O21 -0.00073 -0.00037 -0.00886
O22 -0.00437 0.00279 -0.00867
O23 -0.00179 0.00089 -0.00964
O24 -0.00020 0.00711 -0.01287
O25 -0.00761 0.00479 -0.01673
O26 0.00202 -0.00507 0.00209
O27 0.00192 -0.00021 -0.01196
O28 0.00174 -0.01188 -0.01578
O29 -0.00905 -0.00524 -0.00994
O30 0.00720 -0.00159 -0.01658
O31 0.01441 0.00886 -0.00786
O32 0.01867 0.00710 -0.00523
P1 0.00074 -0.00678 0.01537
P2 -0.00921 -0.00317 0.01377
P3 -0.04635 -0.04284 0.03328
P4 0.00001 0.01927 -0.01296
P5 -0.01815 -0.03291 0.02473
P6 0.00056 0.03344 0.01370
P7 -0.00171 -0.00684 0.01872
P8 0.00230 0.00436 0.01966
Ca1 -0.00167 -0.00082 0.01639
Ca2 0.00640 0.01249 0.03026
Ca3 0.00557 -0.00620 -0.03360
Ca4 0.00058 -0.02790 -0.00166
Ca5 -0.00059 -0.00194 0.01041
Ca6 -0.00082 0.00096 0.01437
Sc1 -0.00247 -0.00407 0.00399
Sc2 -0.04404 0.00413 -0.26146
Sc3 -0.00295 0.00874 0.03375
Sc4 0.00297 0.00078 0.02003

Sc2 moved by -0.00008 -0.00110 -0.01496
O1 -0.00862 -0.00545 0.01793
O2 -0.00616 0.00414 0.01394
O3 -0.00724 -0.00516 0.01587
O4 -0.00188 0.00014 -0.00779
O5 -0.00117 -0.01886 0.00357
O6 -0.01156 -0.03612 -0.03988
O7 -0.00082 0.00931 -0.00602
O8 -0.01011 -0.02305 0.00329
O9 -0.03233 0.00890 -0.03286
O10 -0.00469 0.01578 0.00743
O11 0.02267 0.00643 -0.07689
O12 -0.00294 -0.00435 -0.02802
O13 -0.03975 0.00691 -0.03584
O14 0.00306 0.00022 -0.00695
O15 0.00167 -0.00631 0.01016
O16 0.00604 0.00625 -0.00638
O17 0.00299 0.00703 0.00565
O18 -0.00986 -0.00097 0.01325
O19 0.00048 -0.00070 0.00650
O20 0.00553 -0.00421 0.01691
O21 -0.00039 -0.01352 0.01181
O22 0.00536 -0.00123 0.01365
O23 -0.00155 0.01088 0.00845
O24 -0.00084 -0.00662 0.01050
O25 0.00263 -0.00172 0.00520
O26 -0.00888 0.00782 -0.00292
O27 -0.00397 -0.00417 0.00731
O28 0.00242 -0.00058 0.00592
O29 0.00019 -0.00097 0.01415
O30 -0.00362 0.00524 0.00698
O31 -0.01005 -0.00906 0.00405
O32 0.02310 0.01366 0.01439
P1 0.00201 0.00589 -0.02230
P2 -0.00876 -0.01167 -0.02158
P3 0.04051 0.04323 -0.03299
P4 0.00002 -0.01511 0.01138
P5 0.01814 0.03332 -0.02024
P6 0.00054 -0.03362 -0.01161
P7 -0.00163 0.00789 -0.01952
P8 -0.00231 -0.00406 -0.02257
Ca1 -0.00113 0.00136 -0.01733
Ca2 0.00264 -0.01290 -0.03119
Ca3 -0.00393 -0.00075 0.03509
Ca4 -0.00027 0.02945 0.00089
Ca5 -0.00038 -0.00185 -0.00440
Ca6 -0.00093 0.00085 -0.01628
Sc1 0.00140 0.00865 -0.00081
Sc2 0.04703 -0.00120 0.25983
Sc3 0.00029 -0.01024 -0.03517
Sc4 -0.00295 0.00111 -0.02449

Sc3 moved by 0.01500 0.00001 -0.00002
O1 -0.00796 -0.00541 0.01203
O2 -0.00479 0.00439 0.00863
O3 0.00125 -0.00328 -0.00242
O4 -0.00283 -0.00404 0.00341
O5 -0.01263 0.00821 0.00482
O6 0.00344 0.00047 0.00394
O7 -0.00048 -0.00032 0.00077
O8 -0.00209 0.00368 0.00024
O9 -0.00229 0.00095 0.01693
O10 -0.00539 0.01421 -0.00121
O11 -0.00186 -0.00226 0.00044
O12 -0.00010 0.00201 0.00206
O13 0.00194 0.00111 0.00732
O14 0.00312 -0.00164 0.00155
O15 0.00465 -0.00334 0.00290
O16 0.00043 -0.00259 0.00208
O17 0.02074 0.02321 -0.01084
O18 0.03977 -0.02907 -0.01461
O19 0.00725 -0.00711 -0.01028
O20 -0.00620 -0.00606 0.01603
O21 -0.00050 -0.00776 0.00289
O22 0.00572 -0.00477 0.00817
O23 -0.01473 0.00456 0.00674
O24 0.01633 0.01140 -0.01257
O25 -0.00132 0.00109 -0.00326
O26 0.00439 0.00151 -0.00013
O27 -0.00392 -0.00706 -0.00200
O28 0.00177 -0.00474 -0.00268
O29 0.00629 -0.00652 0.03490
O30 0.02464 -0.02542 -0.00548
O31 -0.01041 -0.00884 -0.00741
O32 0.02108 0.01031 0.00620
P1 0.00180 -0.00027 -0.00787
P2 -0.00803 -0.00800 -0.00766
P3 -0.00186 0.00077 -0.00395
P4 -0.00016 0.00157 -0.00388
P5 0.07485 -0.00843 -0.03647
P6 -0.01307 0.00936 -0.01629
P7 -0.00945 0.03028 -0.00047
P8 0.09237 0.02264 -0.03725
Ca1 -0.00077 0.00057 -0.00323
Ca2 0.00442 -0.00026 -0.00309
Ca3 0.00190 -0.00340 -0.00116
Ca4 -0.00699 -0.00208 0.00079
Ca5 0.00707 -0.00818 0.01348
Ca6 -0.00996 -0.00296 -0.00429
Sc1 -0.00016 0.00225 -0.00246
Sc2 -0.00909 -0.00041 0.00022
Sc3 -0.20720 0.00919 0.05138
Sc4 -0.00101 0.00052 -0.00691

Sc3 moved by -0.01500 -0.00001 0.00002
O1 -0.00766 -0.00419 0.00752
O2 -0.00268 0.00223 0.00322
O3 0.00197 -0.00393 -0.00709
O4 -0.00317 -0.00363 0.00041
O5 0.01352 -0.00969 -0.00451
O6 -0.00081 -0.00028 -0.00771
O7 -0.00122 0.00004 -0.00270
O8 -0.00168 0.00473 -0.00282
O9 0.00266 -0.00145 -0.01691
O10 -0.00448 0.01366 -0.00304
O11 -0.00099 -0.00180 -0.00387
O12 -0.00133 0.00096 -0.00046
O13 0.00051 0.00190 0.00376
O14 0.00363 -0.00191 -0.00148
O15 0.00630 -0.00246 -0.00152
O16 0.00282 0.00555 -0.00336
O17 -0.01540 -0.02296 0.01493
O18 -0.04486 0.03131 0.01620
O19 -0.00314 0.00686 0.00662
O20 0.01169 -0.00062 -0.00757
O21 -0.00061 -0.00617 0.00009
O22 -0.00479 0.00642 -0.00326
O23 0.01129 0.00722 -0.00790
O24 -0.01746 -0.01044 0.00992
O25 -0.00366 0.00198 -0.00828
O26 -0.01117 0.00123 -0.00060
O27 0.00192 0.00276 -0.00265
O28 0.00240 -0.00771 -0.00720
O29 -0.01662 -0.00015 -0.03320
O30 -0.01749 0.02636 -0.00541
O31 0.01468 0.00864 0.00545
O32 0.02071 0.01046 0.00296
P1 0.00094 -0.00056 0.00096
P2 -0.00995 -0.00688 -0.00010
P3 -0.00323 0.00010 0.00431
P4 0.00016 0.00275 0.00288
P5 -0.07586 0.00914 0.04161
P6 0.01410 -0.00910 0.01770
P7 0.00607 -0.02958 -0.00030
P8 -0.09152 -0.02260 0.03312
Ca1 -0.00203 -0.00002 0.00224
Ca2 0.00463 -0.00028 0.00184
Ca3 -0.00025 -0.00363 0.00264
Ca4 0.00740 0.00340 -0.00179
Ca5 -0.00796 0.00426 -0.00745
Ca6 0.00818 0.00478 0.00254
Sc1 -0.00094 0.00233 0.00580
Sc2 0.00751 0.00035 0.00338
Sc3 0.20684 -0.01061 -0.05132
Sc4 0.00104 0.00131 0.00246

Sc3 moved by 0.00083 0.01498 0.00001
O1 -0.00800 -0.00480 0.01131
O2 -0.00386 0.00294 0.00614
O3 0.00174 -0.00310 -0.00521
O4 -0.00391 -0.00715 0.00411
O5 0.00207 -0.01548 -0.00728
O6 0.00241 0.01332 0.02188
O7 -0.00105 -0.00163 -0.00142
O8 -0.00208 0.00543 -0.00024
O9 -0.00786 0.00107 -0.01961
O10 -0.00410 0.01665 -0.00201
O11 -0.00023 0.00033 -0.00326
O12 -0.00071 -0.00231 -0.00453
O13 0.00022 0.00496 0.00473
O14 0.00417 -0.00435 0.00049
O15 0.00509 -0.00532 0.00180
O16 -0.00258 -0.02175 0.01163
O17 0.03022 0.05118 -0.00240
O18 -0.02821 0.02979 0.00378
O19 0.01054 -0.02927 -0.01013
O20 -0.00083 0.00314 -0.01214
O21 -0.00065 -0.00778 0.00122
O22 0.01206 -0.01612 0.01909
O23 -0.00026 -0.01038 -0.01417
O24 0.02925 0.04766 -0.02391
O25 -0.00194 -0.00158 -0.00498
O26 0.00727 -0.00883 0.01641
O27 -0.01237 -0.02555 0.00203
O28 0.00160 -0.00490 -0.00062
O29 0.01241 0.02307 0.00438
O30 -0.02148 0.03327 -0.00793
O31 0.00739 0.01307 -0.01470
O32 0.02078 0.01226 0.00526
P1 0.00193 0.00142 -0.00390
P2 -0.00839 -0.01210 -0.00760
P3 -0.00308 -0.00197 0.00058
P4 -0.00023 0.00998 0.00201
P5 -0.00926 0.02015 0.04810
P6 -0.00665 0.03621 -0.08107
P7 -0.00597 0.09344 -0.02083
P8 -0.00907 0.00365 0.05173
Ca1 -0.00162 0.00085 0.00389
Ca2 0.00452 -0.00075 -0.00037
Ca3 0.00145 -0.00193 -0.00895
Ca4 -0.00145 0.02866 0.01870
Ca5 0.00036 0.03631 0.00941
Ca6 -0.00404 -0.01583 -0.01697
Sc1 -0.00082 0.00367 -0.00019
Sc2 -0.00101 -0.01969 0.01263
Sc3 -0.00277 -0.29001 0.02117
Sc4 -0.00103 0.02012 -0.00801

Sc3 moved by -0.00083 -0.01498 -0.00001
O1 -0.00763 -0.00478 0.00823
O2 -0.00361 0.00368 0.00570
O3 0.00147 -0.00412 -0.00432
O4 -0.00208 -0.00048 -0.00033
O5 -0.00131 0.01422 0.00756
O6 0.00022 -0.01328 -0.02596
O7 -0.00065 0.00138 -0.00053
O8 -0.00168 0.00296 -0.00236
O9 0.00825 -0.00152 0.01996
O10 -0.00576 0.01126 -0.00227
O11 -0.00263 -0.00443 -0.00016
O12 -0.00072 0.00533 0.00614
O13 0.00224 -0.00200 0.00634
O14 0.00258 0.00083 -0.00044
O15 0.00586 -0.00051 -0.00041
O16 0.00587 0.02475 -0.01300
O17 -0.02760 -0.05529 0.00901
O18 0.02664 -0.03028 -0.00392
O19 -0.00638 0.02894 0.00648
O20 0.00635 -0.00983 0.02027
O21 -0.00046 -0.00617 0.00175
O22 -0.01105 0.01766 -0.01395
O23 -0.00307 0.02183 0.01298
O24 -0.02775 -0.04165 0.01803
O25 -0.00304 0.00461 -0.00654
O26 -0.01425 0.01163 -0.01733
O27 0.01030 0.02122 -0.00654
O28 0.00256 -0.00750 -0.00923
O29 -0.02127 -0.02908 -0.00014
O30 0.02645 -0.03034 -0.00212
O31 -0.00350 -0.01319 0.01275
O32 0.02102 0.00854 0.00389
P1 0.00080 -0.00220 -0.00301
P2 -0.00959 -0.00287 -0.00016
P3 -0.00201 0.00288 -0.00019
P4 0.00024 -0.00572 -0.00301
P5 0.00898 -0.02044 -0.04389
P6 0.00772 -0.03652 0.08375
P7 0.00283 -0.09179 0.01942
P8 0.00944 -0.00262 -0.05464
Ca1 -0.00119 -0.00027 -0.00479
Ca2 0.00453 0.00020 -0.00085
Ca3 0.00019 -0.00510 0.01054
Ca4 0.00175 -0.02732 -0.01935
Ca5 -0.00135 -0.04017 -0.00351
Ca6 0.00225 0.01740 0.01512
Sc1 -0.00028 0.00090 0.00356
Sc2 -0.00060 0.01983 -0.00914
Sc3 -0.00013 0.28762 -0.02279
Sc4 0.00104 -0.01816 0.00345

Sc3 moved by 0.00008 0.00110 0.01496
O1 -0.00748 0.00150 -0.00335
O2 0.00099 -0.00174 -0.00610
O3 0.00365 -0.00614 -0.01828
O4 -0.00386 -0.00338 -0.00587
O5 -0.00048 -0.02152 0.00569
O6 0.00208 0.00591 -0.00825
O7 -0.00289 0.00066 -0.01085
O8 -0.00117 0.00797 -0.00930
O9 -0.00930 -0.00506 -0.01208
O10 -0.00679 0.01616 -0.01292
O11 0.00319 -0.00043 -0.01531
O12 -0.00069 -0.00752 -0.01058
O13 -0.00488 0.00429 -0.00759
O14 0.00588 -0.00300 -0.00747
O15 0.00826 -0.00275 -0.00617
O16 0.00438 0.00516 -0.00106
O17 -0.00768 -0.01788 0.03050
O18 -0.03795 0.01761 0.03182
O19 -0.00592 0.00965 0.02120
O20 -0.00131 -0.01000 -0.01101
O21 -0.00044 -0.00630 -0.00570
O22 -0.00060 0.00841 0.00509
O23 -0.00645 -0.01980 -0.00307
O24 -0.01333 -0.01446 0.03588
O25 -0.00604 0.00067 -0.01407
O26 -0.00846 0.00777 0.00061
O27 -0.00043 0.00307 0.00536
O28 0.00241 -0.00653 -0.01290
O29 0.02075 0.00162 0.07126
O30 -0.02960 0.00828 0.03076
O31 -0.00829 -0.01045 0.00027
O32 0.02103 0.01102 -0.00527
P1 -0.00030 0.00287 0.01427
P2 -0.01007 -0.01360 0.01555
P3 -0.00426 -0.00145 0.02287
P4 -0.00007 0.00765 0.01772
P5 0.01593 0.04278 0.01420
P6 0.00068 -0.03036 0.01772
P7 0.00513 -0.03600 -0.01936
P8 0.03565 0.05048 0.01017
Ca1 -0.00174 0.00302 0.01574
Ca2 0.00452 0.00054 0.01430
Ca3 -0.00013 -0.00683 0.01046
Ca4 -0.00105 0.02186 -0.00590
Ca5 -0.00324 0.00121 -0.02739
Ca6 -0.00355 -0.01748 0.03191
Sc1 -0.00176 0.00089 0.02240
Sc2 0.00076 -0.00225 0.03720
Sc3 0.05139 -0.00299 -0.24830
Sc4 0.00355 0.00689 0.00527

Sc3 moved by -0.00008 -0.00110 -0.01496
O1 -0.00815 -0.01112 0.02291
O2 -0.00846 0.00837 0.01793
O3 -0.00043 -0.00107 0.00878
O4 -0.00214 -0.00428 0.00969
O5 0.00122 0.02000 -0.00528
O6 0.00057 -0.00562 0.00444
O7 0.00119 -0.00093 0.00893
O8 -0.00259 0.00045 0.00672
O9 0.00967 0.00450 0.01244
O10 -0.00305 0.01169 0.00870
O11 -0.00603 -0.00364 0.01187
O12 -0.00074 0.01048 0.01220
O13 0.00732 -0.00129 0.01865
O14 0.00087 -0.00054 0.00754
O15 0.00270 -0.00304 0.00752
O16 -0.00110 -0.00212 -0.00020
O17 0.01259 0.01828 -0.02712
O18 0.03662 -0.01797 -0.03283
O19 0.01005 -0.00990 -0.02487
O20 0.00671 0.00350 0.01916
O21 -0.00067 -0.00761 0.00867
O22 0.00153 -0.00682 -0.00023
O23 0.00322 0.03165 0.00177
O24 0.01256 0.01580 -0.03838
O25 0.00105 0.00241 0.00251
O26 0.00160 -0.00499 -0.00124
O27 -0.00157 -0.00738 -0.01009
O28 0.00175 -0.00596 0.00300
O29 -0.03367 -0.00877 -0.07240
O30 0.03386 -0.00493 -0.04037
O31 0.01276 0.01070 -0.00080
O32 0.02075 0.00975 0.01445
P1 0.00303 -0.00372 -0.02115
P2 -0.00792 -0.00123 -0.02330
P3 -0.00083 0.00231 -0.02250
P4 0.00007 -0.00334 -0.01874
P5 -0.01590 -0.04243 -0.01036
P6 0.00038 0.03008 -0.01626
P7 -0.00842 0.03680 0.01878
P8 -0.03623 -0.05058 -0.01264
Ca1 -0.00107 -0.00250 -0.01672
Ca2 0.00453 -0.00108 -0.01555
Ca3 0.00176 -0.00023 -0.00899
Ca4 0.00137 -0.02041 0.00484
Ca5 0.00226 -0.00487 0.03332
Ca6 0.00184 0.01961 -0.03427
Sc1 0.00065 0.00369 -0.01906
Sc2 -0.00240 0.00233 -0.03341
Sc3 -0.04963 0.00103 0.25160
Sc4 -0.00352 -0.00504 -0.00960

Sc4 moved by 0.01500 0.00001 -0.00002
O1 -0.00630 -0.00431 0.00561
O2 -0.01170 -0.00107 -0.00516
O3 0.00173 -0.00398 -0.00614
O4 -0.00310 -0.00375 0.00042
O5 0.00037 -0.00153 0.00024
O6 0.00134 -0.00051 -0.00346
O7 -0.00117 -0.00031 -0.00247
O8 -0.00158 0.00449 -0.00172
O9 -0.00042 -0.00018 -0.00148
O10 -0.00190 0.00980 -0.00291
O11 -0.00106 -0.00195 -0.00331
O12 -0.00077 0.00059 -0.00098
O13 0.00067 0.00158 0.00415
O14 0.00375 -0.00184 -0.00122
O15 0.00370 -0.00259 -0.02079
O16 0.00197 0.00143 -0.00203
O17 0.00253 0.00136 -0.00031
O18 0.00105 -0.00135 -0.00227
O19 -0.00694 -0.00272 -0.01155
O20 0.00731 -0.00667 0.01037
O21 -0.01510 -0.00515 -0.00508
O22 0.02899 -0.02396 0.00798
O23 0.01325 0.01597 0.00794
O24 -0.01220 0.00270 -0.00939
O25 0.02107 -0.01917 0.00258
O26 -0.00376 0.00151 -0.00140
O27 -0.00155 -0.00363 -0.03042
O28 0.01440 0.00921 0.00205
O29 -0.00513 -0.00636 0.00186
O30 0.00606 -0.00149 -0.00849
O31 0.00181 -0.00044 -0.00277
O32 0.01829 0.00787 0.00420
P1 0.09070 0.00913 0.02322
P2 -0.01049 0.00367 0.00943
P3 -0.00265 0.00078 0.00272
P4 0.00012 0.00290 0.00229
P5 -0.00032 0.00154 0.00495
P6 0.00097 -0.00019 0.00400
P7 0.08185 0.01650 0.03250
P8 -0.00979 0.01744 -0.00273
Ca1 -0.01157 -0.00231 -0.00048
Ca2 0.00429 -0.00066 0.00081
Ca3 0.00060 -0.00379 0.00262
Ca4 0.00031 0.00052 0.00182
Ca5 -0.00662 -0.00542 0.00372
Ca6 0.00437 -0.00744 -0.00947
Sc1 -0.00343 0.00226 0.00532
Sc2 -0.00036 0.00006 0.00475
Sc3 -0.00235 -0.00174 0.00300
Sc4 -0.19127 0.00327 -0.01246

Sc4 moved by -0.01500 -0.00001 0.00002
O1 -0.00932 -0.00528 0.01383
O2 0.00428 0.00774 0.01714
O3 0.00149 -0.00325 -0.00338
O4 -0.00289 -0.00390 0.00339
O5 0.00044 0.00005 0.00007
O6 0.00129 0.00066 -0.00042
O7 -0.00053 0.00005 0.00052
O8 -0.00219 0.00391 -0.00087
O9 0.00073 -0.00030 0.00171
O10 -0.00789 0.01796 -0.00139
O11 -0.00179 -0.00213 -0.00013
O12 -0.00066 0.00239 0.00258
O13 0.00178 0.00141 0.00692
O14 0.00300 -0.00170 0.00127
O15 0.00760 -0.00283 0.02090
O16 0.00131 0.00160 0.00065
O17 0.00271 -0.00037 0.00395
O18 -0.00124 0.00036 0.00146
O19 0.01100 0.00235 0.00757
O20 -0.00178 0.00011 -0.00215
O21 0.01405 -0.00876 0.00804
O22 -0.02389 0.02309 -0.00153
O23 -0.01678 -0.00418 -0.00911
O24 0.01103 -0.00209 0.00695
O25 -0.02947 0.02456 -0.01649
O26 -0.00313 0.00123 0.00065
O27 -0.00123 -0.00113 0.02743
O28 -0.00993 -0.02159 -0.01193
O29 -0.00368 0.00025 0.00238
O30 -0.00256 0.00521 -0.00103
O31 0.00206 0.00012 0.00056
O32 0.02342 0.01284 0.00493
P1 -0.08856 -0.00961 -0.03100
P2 -0.00745 -0.01830 -0.01687
P3 -0.00244 0.00011 -0.00234
P4 -0.00012 0.00141 -0.00328
P5 0.00004 -0.00144 -0.00070
P6 0.00016 0.00026 -0.00220
P7 -0.08422 -0.01585 -0.03202
P8 0.00983 -0.01748 -0.00029
Ca1 0.00884 0.00285 -0.00039
Ca2 0.00475 0.00014 -0.00203
Ca3 0.00103 -0.00324 -0.00112
Ca4 0.00004 0.00077 -0.00272
Ca5 0.00564 0.00168 0.00214
Ca6 -0.00608 0.00899 0.00743
Sc1 0.00238 0.00226 -0.00197
Sc2 -0.00126 -0.00003 -0.00113
Sc3 -0.00032 0.00018 -0.00423
Sc4 0.19049 -0.00108 0.00831

Sc4 moved by 0.00083 0.01498 0.00001
O1 -0.00502 0.00021 -0.01612
O2 -0.01261 0.01609 0.02680
O3 0.00164 -0.00712 -0.00325
O4 -0.00285 -0.00242 0.00136
O5 0.00090 -0.00215 0.00181
O6 0.00141 -0.00037 -0.00341
O7 -0.00086 0.00170 -0.00288
O8 -0.00151 0.00399 0.00050
O9 0.00044 -0.00120 0.00057
O10 0.00053 -0.01197 -0.01203
O11 -0.00212 -0.00338 -0.00167
O12 -0.00073 0.00105 0.00054
O13 0.00152 0.00091 0.00605
O14 0.00305 -0.00050 -0.00104
O15 0.01874 0.01816 -0.01244
O16 0.00178 0.00378 -0.00089
O17 0.00183 0.00102 -0.00238
O18 0.00144 -0.00430 -0.00119
O19 -0.00287 0.00630 0.01308
O20 0.01352 -0.03145 0.01158
O21 0.00118 -0.02007 0.01225
O22 -0.02157 0.02648 0.00532
O23 0.02227 0.04345 0.01942
O24 -0.00088 -0.01610 0.01144
O25 -0.02264 0.02846 -0.00861
O26 -0.00338 0.00236 -0.00185
O27 0.01234 0.01922 -0.00556
O28 0.02150 0.05441 0.00300
O29 -0.01571 -0.02785 -0.00134
O30 0.01464 -0.01416 -0.02001
O31 0.00137 -0.00224 -0.00126
O32 0.01115 -0.01034 -0.00931
P1 0.00152 0.00071 -0.05130
P2 -0.01358 0.05066 0.07010
P3 -0.00217 0.00266 -0.00167
P4 -0.00033 0.00040 0.00165
P5 -0.00041 0.00374 0.00103
P6 0.00019 -0.00329 0.00514
P7 -0.00403 0.00585 -0.04874
P8 -0.01346 0.08929 0.01851
Ca1 -0.00090 0.03487 -0.02406
Ca2 0.00455 0.00914 0.00451
Ca3 0.00087 -0.00443 0.00107
Ca4 0.00037 0.00113 -0.00404
Ca5 -0.00328 -0.01718 0.01399
Ca6 -0.00399 0.03534 -0.00907
Sc1 0.00703 -0.01277 0.00221
Sc2 -0.00093 0.00196 0.00166
Sc3 -0.00179 0.01842 0.00421
Sc4 -0.00818 -0.28847 0.00632

Sc4 moved by -0.00083 -0.01498 -0.00001
O1 -0.01063 -0.00989 0.03599
O2 0.00527 -0.00957 -0.01517
O3 0.00158 -0.00006 -0.00621
O4 -0.00315 -0.00526 0.00246
O5 -0.00008 0.00062 -0.00147
O6 0.00121 0.00053 -0.00046
O7 -0.00084 -0.00200 0.00099
O8 -0.00225 0.00444 -0.00310
O9 -0.00012 0.00070 -0.00033
O10 -0.01040 0.03997 0.00792
O11 -0.00074 -0.00068 -0.00174
O12 -0.00070 0.00194 0.00109
O13 0.00093 0.00210 0.00504
O14 0.00371 -0.00306 0.00112
O15 -0.00768 -0.02409 0.01340
O16 0.00151 -0.00071 -0.00046
O17 0.00340 0.00001 0.00599
O18 -0.00161 0.00326 0.00035
O19 0.00695 -0.00663 -0.01666
O20 -0.00788 0.02478 -0.00342
O21 -0.00228 0.00639 -0.00937
O22 0.02339 -0.02530 -0.00006
O23 -0.02393 -0.02672 -0.01718
O24 -0.00018 0.01631 -0.01379
O25 0.01682 -0.02508 -0.00359
O26 -0.00351 0.00039 0.00112
O27 -0.01427 -0.02336 0.00082
O28 -0.01924 -0.07367 -0.01614
O29 0.00682 0.02170 0.00539
O30 -0.01103 0.01777 0.01026
O31 0.00250 0.00190 -0.00095
O32 0.03066 0.03120 0.01856
P1 0.00100 -0.00184 0.04472
P2 -0.00449 -0.06639 -0.07897
P3 -0.00291 -0.00185 0.00200
P4 0.00034 0.00392 -0.00271
P5 0.00011 -0.00356 0.00321
P6 0.00094 0.00330 -0.00334
P7 0.00095 -0.00432 0.04778
P8 0.01352 -0.08836 -0.02078
Ca1 -0.00196 -0.03428 0.02269
Ca2 0.00451 -0.00977 -0.00585
Ca3 0.00077 -0.00260 0.00041
Ca4 -0.00003 0.00020 0.00304
Ca5 0.00228 0.01322 -0.00809
Ca6 0.00228 -0.03362 0.00727
Sc1 -0.00821 0.01753 0.00114
Sc2 -0.00069 -0.00193 0.00192
Sc3 -0.00086 -0.01979 -0.00533
Sc4 0.00820 0.29221 -0.00947

Sc4 moved by 0.00008 0.00110 0.01496
O1 -0.00870 -0.01109 0.00307
O2 0.00947 -0.00367 -0.01720
O3 0.00345 -0.00391 -0.01493
O4 -0.00394 -0.00329 -0.00843
O5 0.00015 0.00436 -0.00871
O6 0.00225 -0.00555 -0.01335
O7 -0.00368 -0.00088 -0.01133
O8 -0.00117 0.00963 -0.01196
O9 -0.00593 0.00329 -0.01215
O10 0.00034 0.00781 0.00236
O11 0.00260 0.00006 -0.01345
O12 -0.00067 -0.00448 -0.01235
O13 -0.00430 0.00392 -0.00649
O14 0.00656 -0.00299 -0.00933
O15 -0.01368 -0.01079 0.05579
O16 0.00211 0.00002 -0.01080
O17 0.00079 0.00121 -0.00878
O18 0.00311 -0.00058 -0.00846
O19 0.00963 0.00515 -0.01763
O20 0.01420 -0.01617 0.02974
O21 0.00680 0.01337 -0.00963
O22 0.02883 0.00119 0.04013
O23 0.01367 0.02629 0.04157
O24 0.00667 0.02428 -0.00355
O25 0.03947 -0.01147 0.03456
O26 -0.00272 -0.00041 -0.01055
O27 -0.01970 -0.00746 0.06163
O28 0.01052 0.02269 0.02662
O29 -0.00611 -0.01406 0.00788
O30 0.00570 -0.00842 -0.00495
O31 0.00309 0.00141 -0.00963
O32 0.01583 0.00409 0.00591
P1 -0.03351 -0.02566 0.03587
P2 -0.00702 0.02706 0.01333
P3 -0.00325 -0.00529 0.02140
P4 -0.00027 0.00731 0.01981
P5 0.00091 -0.00601 0.02062
P6 -0.00007 0.00311 0.02145
P7 -0.04335 -0.04578 0.01294
P8 -0.01584 0.05208 -0.01625
Ca1 0.00062 -0.02616 -0.00903
Ca2 0.00417 -0.00266 0.00783
Ca3 -0.00028 -0.00410 0.01724
Ca4 0.00032 -0.00224 0.01639
Ca5 0.00080 0.01232 0.03548
Ca6 -0.00047 0.00169 -0.03479
Sc1 -0.00418 0.00866 0.03234
Sc2 0.00356 -0.00037 0.02408
Sc3 -0.00602 -0.00478 0.00756
Sc4 -0.01074 -0.01274 -0.31183

Sc4 moved by -0.00008 -0.00110 -0.01496
O1 -0.00689 0.00160 0.01637
O2 -0.01692 0.01020 0.02898
O3 -0.00023 -0.00333 0.00539
O4 -0.00206 -0.00436 0.01223
O5 0.00066 -0.00580 0.00900
O6 0.00038 0.00568 0.00947
O7 0.00198 0.00063 0.00939
O8 -0.00259 -0.00125 0.00938
O9 0.00624 -0.00377 0.01238
O10 -0.01016 0.02001 -0.00669
O11 -0.00544 -0.00414 0.01000
O12 -0.00076 0.00746 0.01394
O13 0.00675 -0.00094 0.01754
O14 0.00019 -0.00055 0.00939
O15 0.02743 0.00672 -0.05893
O16 0.00116 0.00302 0.00942
O17 0.00442 -0.00025 0.01241
O18 -0.00331 -0.00040 0.00767
O19 -0.00560 -0.00532 0.01402
O20 -0.00855 0.00949 -0.02147
O21 -0.00796 -0.02730 0.01255
O22 -0.02735 0.00020 -0.03508
O23 -0.01641 -0.01256 -0.04189
O24 -0.00760 -0.02373 0.00130
O25 -0.04596 0.01551 -0.04642
O26 -0.00414 0.00313 0.00978
O27 0.01466 0.00192 -0.06147
O28 -0.00677 -0.03674 -0.03671
O29 -0.00274 0.00787 -0.00359
O30 -0.00212 0.01199 -0.00460
O31 0.00079 -0.00173 0.00744
O32 0.02591 0.01664 0.00314
P1 0.03674 0.02525 -0.04272
P2 -0.01104 -0.04212 -0.02074
P3 -0.00185 0.00621 -0.02101
P4 0.00028 -0.00302 -0.02080
P5 -0.00118 0.00608 -0.01639
P6 0.00118 -0.00304 -0.01964
P7 0.03941 0.04634 -0.01417
P8 0.01583 -0.05143 0.01318
Ca1 -0.00346 0.02683 0.00822
Ca2 0.00489 0.00212 -0.00902
Ca3 0.00192 -0.00292 -0.01573
Ca4 0.00003 0.00351 -0.01731
Ca5 -0.00178 -0.01592 -0.02910
Ca6 -0.00130 0.00027 0.03285
Sc1 0.00306 -0.00412 -0.02906
Sc2 -0.00517 0.00040 -0.02046
Sc3 0.00337 0.00335 -0.00887
Sc4 0.01205 0.01235 0.30647
```

### The stretched cell

Its vectors, as rows in Å, are:

```
 4.9486  -0.0025   0.0073
 0.4646   8.6164  -0.0044
 0.1144   1.0863  15.0141
```

It returned this stress in GPa, positive in tension:

```
 0.9574  -0.0012   0.0006
-0.0012   0.9493  -0.0024
 0.0006  -0.0024   0.9541
```

So its pressure is -0.9540 GPa from the relaxed cell's 0.0004, at a volume +1.20% from it. The largest force left on an atom is 23.6 meV/Å. Its displaced cells returned these forces in eV/Å, with the shifts in Å:

```
at rest
O1 -0.00630 -0.00572 0.00960
O2 -0.00352 0.00257 0.00622
O3 0.00145 -0.00291 -0.00499
O4 -0.00338 -0.00373 0.00197
O5 0.00042 -0.00079 0.00008
O6 0.00119 0.00001 -0.00204
O7 -0.00052 -0.00023 -0.00118
O8 -0.00177 0.00424 -0.00097
O9 0.00004 -0.00017 0.00015
O10 -0.00623 0.01255 -0.00216
O11 -0.00154 -0.00192 -0.00173
O12 -0.00059 0.00183 0.00084
O13 0.00156 0.00106 0.00542
O14 0.00354 -0.00186 0.00000
O15 0.00541 -0.00247 0.00029
O16 0.00173 0.00174 -0.00060
O17 0.00244 0.00027 0.00192
O18 -0.00019 -0.00037 -0.00023
O19 0.00193 0.00000 -0.00205
O20 0.00236 -0.00318 0.00426
O21 -0.00018 -0.00684 0.00112
O22 0.00081 0.00099 0.00244
O23 -0.00116 0.00567 -0.00081
O24 -0.00040 0.00035 -0.00117
O25 -0.00321 0.00146 -0.00517
O26 -0.00351 0.00136 -0.00040
O27 -0.00111 -0.00213 -0.00212
O28 0.00256 -0.00672 -0.00481
O29 -0.00462 -0.00259 0.00199
O30 0.00204 0.00155 -0.00491
O31 0.00198 -0.00040 -0.00102
O32 0.01986 0.01200 0.00421
P1 0.00114 -0.00017 -0.00350
P2 -0.00784 -0.00756 -0.00366
P3 -0.00247 -0.00001 0.00026
P4 0.00002 0.00214 -0.00045
P5 -0.00006 0.00031 0.00198
P6 0.00052 -0.00007 0.00085
P7 -0.00153 0.00049 -0.00042
P8 -0.00001 0.00003 -0.00121
Ca1 -0.00130 -0.00010 -0.00040
Ca2 0.00366 0.00045 -0.00030
Ca3 0.00076 -0.00325 0.00077
Ca4 0.00005 0.00044 -0.00047
Ca5 -0.00047 -0.00175 0.00289
Ca6 -0.00119 0.00106 -0.00102
Sc1 -0.00044 0.00219 0.00160
Sc2 -0.00077 0.00002 0.00170
Sc3 -0.00130 -0.00074 -0.00056
Sc4 0.00013 0.00092 -0.00224

O1 moved by 0.01500 -0.00001 0.00002
O1 -0.16646 -0.04709 0.09302
O2 0.00575 -0.00639 0.00291
O3 0.00152 -0.00397 -0.00531
O4 -0.00151 -0.00257 0.00302
O5 0.00040 -0.00074 -0.00002
O6 0.00119 -0.00015 -0.00213
O7 0.01392 0.00211 0.00124
O8 -0.00333 0.00032 -0.00047
O9 -0.00004 -0.00015 -0.00005
O10 -0.01245 -0.01914 0.02400
O11 -0.00213 -0.00322 -0.00235
O12 -0.00053 0.00214 0.00115
O13 0.00157 0.00062 0.00535
O14 0.00407 -0.00065 -0.00247
O15 0.00692 0.00022 0.00161
O16 0.00176 0.00177 -0.00067
O17 0.00245 0.00029 0.00186
O18 -0.00014 -0.00037 -0.00036
O19 0.00200 -0.00003 -0.00219
O20 0.00084 -0.00273 0.00402
O21 0.00152 -0.00878 0.00061
O22 0.00046 0.00066 0.00239
O23 -0.00136 0.00558 -0.00073
O24 -0.00032 0.00042 -0.00140
O25 -0.00297 0.00056 -0.00559
O26 -0.00348 0.00133 -0.00042
O27 -0.00109 -0.00235 -0.00231
O28 -0.00923 -0.00525 -0.01282
O29 -0.00460 -0.00245 0.00222
O30 0.00204 0.00158 -0.00496
O31 0.00198 -0.00039 -0.00113
O32 0.04004 0.04289 -0.02312
P1 -0.00423 0.00207 0.00197
P2 0.11316 0.05680 -0.11458
P3 -0.00251 0.00336 0.00067
P4 -0.00217 0.00121 0.00203
P5 0.00000 0.00027 0.00226
P6 0.00045 -0.00001 0.00094
P7 -0.00178 0.00054 -0.00004
P8 0.00026 0.00016 -0.00168
Ca1 0.00293 -0.00063 -0.00028
Ca2 -0.00782 0.00999 -0.00008
Ca3 0.00105 -0.00335 0.00043
Ca4 0.00000 0.00041 -0.00029
Ca5 -0.00045 -0.00167 0.00299
Ca6 -0.00559 0.00124 -0.00030
Sc1 0.02854 -0.02703 0.03247
Sc2 -0.00095 0.00009 0.00229
Sc3 -0.00143 -0.00091 -0.00044
Sc4 0.00175 0.00339 -0.00330

O1 moved by -0.01500 0.00001 -0.00002
O1 0.15235 0.03633 -0.07444
O2 -0.01287 0.01177 0.00963
O3 0.00139 -0.00184 -0.00464
O4 -0.00523 -0.00486 0.00089
O5 0.00044 -0.00083 0.00015
O6 0.00119 0.00015 -0.00197
O7 -0.01506 -0.00256 -0.00393
O8 -0.00021 0.00821 -0.00148
O9 0.00010 -0.00019 0.00033
O10 -0.00020 0.04431 -0.02850
O11 -0.00096 -0.00062 -0.00113
O12 -0.00065 0.00150 0.00046
O13 0.00153 0.00150 0.00547
O14 0.00300 -0.00306 0.00245
O15 0.00386 -0.00515 -0.00098
O16 0.00170 0.00171 -0.00055
O17 0.00243 0.00027 0.00197
O18 -0.00022 -0.00038 -0.00013
O19 0.00186 0.00003 -0.00194
O20 0.00388 -0.00361 0.00449
O21 -0.00190 -0.00487 0.00168
O22 0.00116 0.00131 0.00247
O23 -0.00097 0.00576 -0.00090
O24 -0.00046 0.00027 -0.00097
O25 -0.00343 0.00234 -0.00469
O26 -0.00354 0.00140 -0.00040
O27 -0.00113 -0.00193 -0.00195
O28 0.01455 -0.00817 0.00309
O29 -0.00463 -0.00272 0.00173
O30 0.00204 0.00151 -0.00488
O31 0.00198 -0.00042 -0.00093
O32 -0.00078 -0.01980 0.03218
P1 0.00655 -0.00249 -0.00914
P2 -0.12709 -0.07276 0.10883
P3 -0.00240 -0.00341 -0.00016
P4 0.00223 0.00302 -0.00283
P5 -0.00012 0.00036 0.00175
P6 0.00059 -0.00013 0.00080
P7 -0.00130 0.00044 -0.00074
P8 -0.00027 -0.00011 -0.00070
Ca1 -0.00558 0.00036 -0.00058
Ca2 0.01526 -0.00906 -0.00060
Ca3 0.00047 -0.00316 0.00115
Ca4 0.00009 0.00047 -0.00060
Ca5 -0.00049 -0.00183 0.00281
Ca6 0.00323 0.00090 -0.00174
Sc1 -0.02920 0.03209 -0.03018
Sc2 -0.00059 -0.00003 0.00115
Sc3 -0.00118 -0.00058 -0.00063
Sc4 -0.00145 -0.00142 -0.00118

O1 moved by 0.00081 0.01498 -0.00001
O1 -0.05467 -0.28614 0.29276
O2 -0.02051 0.02249 0.02143
O3 0.00027 0.00639 0.00401
O4 -0.01063 -0.00804 -0.00817
O5 0.00056 -0.00122 -0.00149
O6 0.00155 0.00038 -0.00407
O7 -0.00307 -0.01274 0.00398
O8 0.00038 0.02048 -0.00343
O9 -0.00101 -0.00027 -0.00217
O10 -0.01812 0.05394 -0.05598
O11 -0.00099 0.00188 0.00176
O12 -0.00004 -0.00413 -0.00261
O13 0.00093 0.00433 0.00636
O14 0.00836 -0.00525 -0.00670
O15 0.00552 0.00536 0.00960
O16 0.00211 0.00233 -0.00345
O17 0.00226 0.00203 -0.00147
O18 0.00127 -0.00147 -0.00292
O19 0.00244 -0.00079 -0.00466
O20 0.00147 0.00120 -0.00178
O21 -0.00128 0.00777 0.00324
O22 0.00100 -0.00178 0.00079
O23 -0.00164 0.00865 -0.00112
O24 -0.00034 -0.00086 -0.00401
O25 0.00025 0.00491 0.00086
O26 -0.00380 0.00183 -0.00297
O27 -0.00154 -0.00291 -0.00273
O28 0.00057 -0.02676 0.00090
O29 -0.00499 -0.00127 -0.00282
O30 0.00305 0.00241 -0.00852
O31 0.00190 -0.00084 -0.00312
O32 0.04861 0.02491 -0.02274
P1 0.00304 -0.02426 -0.02182
P2 0.04921 0.18550 -0.16431
P3 0.00043 -0.01839 -0.00775
P4 -0.00172 0.01547 -0.00026
P5 -0.00030 0.00131 0.00634
P6 0.00075 -0.00193 0.00617
P7 -0.00127 0.00297 0.00318
P8 0.00119 -0.00568 0.00645
Ca1 -0.00392 -0.01880 -0.00325
Ca2 0.01056 -0.00688 -0.01950
Ca3 -0.00012 -0.00640 0.00633
Ca4 0.00011 0.00114 0.00332
Ca5 -0.00046 -0.00203 0.00606
Ca6 0.00152 0.00584 0.01300
Sc1 -0.01823 0.04755 -0.03247
Sc2 0.00039 0.00176 0.00252
Sc3 -0.00200 -0.00079 0.00590
Sc4 0.00090 0.00674 -0.00868

O1 moved by -0.00081 -0.01498 0.00001
O1 0.04706 0.27701 -0.28346
O2 0.01310 -0.01708 -0.00872
O3 0.00260 -0.01219 -0.01394
O4 0.00374 0.00051 0.01195
O5 0.00027 -0.00035 0.00162
O6 0.00084 -0.00037 -0.00005
O7 0.00204 0.01213 -0.00615
O8 -0.00389 -0.01186 0.00145
O9 0.00106 -0.00006 0.00243
O10 0.00622 -0.02965 0.05310
O11 -0.00207 -0.00568 -0.00522
O12 -0.00113 0.00773 0.00426
O13 0.00217 -0.00218 0.00445
O14 -0.00120 0.00143 0.00665
O15 0.00529 -0.01026 -0.00885
O16 0.00135 0.00114 0.00221
O17 0.00262 -0.00146 0.00527
O18 -0.00162 0.00071 0.00242
O19 0.00143 0.00078 0.00050
O20 0.00322 -0.00752 0.01028
O21 0.00092 -0.02137 -0.00095
O22 0.00060 0.00374 0.00404
O23 -0.00069 0.00266 -0.00052
O24 -0.00044 0.00158 0.00162
O25 -0.00661 -0.00202 -0.01108
O26 -0.00322 0.00090 0.00214
O27 -0.00068 -0.00139 -0.00156
O28 0.00469 0.01332 -0.01120
O29 -0.00425 -0.00390 0.00678
O30 0.00103 0.00068 -0.00133
O31 0.00205 0.00003 0.00104
O32 -0.00945 -0.00080 0.03161
P1 -0.00069 0.02379 0.01451
P2 -0.06854 -0.20365 0.16809
P3 -0.00536 0.01820 0.00827
P4 0.00175 -0.01099 -0.00072
P5 0.00018 -0.00069 -0.00231
P6 0.00028 0.00178 -0.00439
P7 -0.00182 -0.00200 -0.00390
P8 -0.00120 0.00574 -0.00883
Ca1 0.00134 0.01852 0.00238
Ca2 -0.00318 0.00754 0.01879
Ca3 0.00163 -0.00013 -0.00469
Ca4 -0.00002 -0.00026 -0.00419
Ca5 -0.00049 -0.00146 -0.00024
Ca6 -0.00395 -0.00380 -0.01499
Sc1 0.01610 -0.04181 0.03316
Sc2 -0.00191 -0.00172 0.00094
Sc3 -0.00062 -0.00071 -0.00694
Sc4 -0.00057 -0.00456 0.00423

O1 moved by 0.00011 0.00108 0.01496
O1 0.08062 0.26538 -0.49933
O2 0.00840 -0.01065 -0.02106
O3 0.00309 -0.00453 -0.01446
O4 0.00003 -0.00373 0.01299
O5 0.00026 -0.00096 0.00423
O6 0.00059 0.00127 0.00339
O7 0.00880 0.00622 0.00660
O8 -0.00506 -0.01174 0.00020
O9 0.00309 -0.00062 0.00681
O10 -0.00134 -0.03393 0.01474
O11 -0.00232 -0.00365 -0.00254
O12 -0.00146 0.01033 0.01043
O13 0.00296 -0.00144 0.00656
O14 -0.00252 -0.00477 0.01594
O15 0.01200 0.00062 -0.00809
O16 0.00097 0.00098 0.00543
O17 0.00291 -0.00279 0.00926
O18 -0.00339 0.00157 0.00614
O19 0.00011 0.00143 0.00602
O20 0.00337 -0.00752 0.00921
O21 0.00179 -0.01165 -0.00684
O22 0.00326 0.00346 0.00979
O23 -0.00071 0.00758 0.00273
O24 -0.00126 -0.00184 0.00555
O25 -0.00789 0.00311 -0.01440
O26 -0.00322 0.00106 0.00513
O27 -0.00226 -0.00006 0.00445
O28 -0.01451 -0.00474 0.05438
O29 -0.00353 -0.00345 0.00830
O30 -0.00027 0.00153 0.00092
O31 0.00192 0.00010 0.00435
O32 0.00426 -0.00517 -0.00224
P1 -0.00582 0.01089 0.02278
P2 -0.10147 -0.17118 0.35810
P3 -0.00557 0.01246 0.00423
P4 0.00736 -0.00643 -0.01537
P5 0.00003 -0.00041 -0.00936
P6 0.00042 0.00192 -0.01113
P7 -0.00004 -0.00017 -0.01488
P8 0.00003 0.00195 -0.01136
Ca1 0.00125 0.01074 0.00880
Ca2 0.00635 -0.00704 0.02621
Ca3 0.00157 0.00168 -0.00907
Ca4 -0.00003 0.00012 -0.00983
Ca5 -0.00065 -0.00265 -0.00557
Ca6 -0.00176 0.00506 -0.01150
Sc1 0.01621 -0.02039 0.06052
Sc2 -0.00293 -0.00387 -0.00604
Sc3 0.00097 0.00072 -0.01326
Sc4 -0.00463 -0.02480 -0.00787

O1 moved by -0.00011 -0.00108 -0.01496
O1 -0.08003 -0.25993 0.49409
O2 -0.01539 0.01566 0.03360
O3 -0.00022 -0.00123 0.00457
O4 -0.00680 -0.00377 -0.00912
O5 0.00058 -0.00062 -0.00408
O6 0.00179 -0.00125 -0.00747
O7 -0.01001 -0.00679 -0.00892
O8 0.00157 0.02036 -0.00213
O9 -0.00302 0.00027 -0.00650
O10 -0.01101 0.05822 -0.01916
O11 -0.00076 -0.00017 -0.00088
O12 0.00030 -0.00672 -0.00877
O13 0.00016 0.00357 0.00431
O14 0.00972 0.00109 -0.01621
O15 -0.00117 -0.00557 0.00857
O16 0.00248 0.00250 -0.00664
O17 0.00197 0.00335 -0.00542
O18 0.00302 -0.00232 -0.00661
O19 0.00374 -0.00142 -0.01013
O20 0.00133 0.00119 -0.00076
O21 -0.00215 -0.00201 0.00906
O22 -0.00163 -0.00147 -0.00491
O23 -0.00161 0.00380 -0.00436
O24 0.00046 0.00251 -0.00790
O25 0.00142 -0.00015 0.00400
O26 -0.00380 0.00167 -0.00594
O27 0.00004 -0.00418 -0.00866
O28 0.01895 -0.00875 -0.06193
O29 -0.00571 -0.00172 -0.00435
O30 0.00435 0.00156 -0.01076
O31 0.00203 -0.00091 -0.00640
O32 0.03558 0.02923 0.01013
P1 0.00814 -0.01117 -0.02964
P2 0.07474 0.13743 -0.34003
P3 0.00067 -0.01261 -0.00382
P4 -0.00741 0.01082 0.01441
P5 -0.00015 0.00104 0.01333
P6 0.00062 -0.00208 0.01286
P7 -0.00301 0.00115 0.01403
P8 -0.00002 -0.00192 0.00902
Ca1 -0.00384 -0.01100 -0.00960
Ca2 0.00108 0.00774 -0.02700
Ca3 -0.00005 -0.00821 0.01064
Ca4 0.00012 0.00076 0.00891
Ca5 -0.00030 -0.00086 0.01135
Ca6 -0.00061 -0.00285 0.00959
Sc1 -0.01881 0.02761 -0.05946
Sc2 0.00139 0.00394 0.00942
Sc3 -0.00357 -0.00219 0.01218
Sc4 0.00481 0.02638 0.00345

O2 moved by 0.01500 -0.00001 0.00002
O1 0.00302 -0.02322 0.02279
O2 -0.19234 0.14436 0.19087
O3 0.00046 -0.00133 0.00015
O4 -0.00631 -0.00398 -0.00279
O5 0.00050 -0.00068 -0.00158
O6 0.00151 -0.00030 -0.00423
O7 -0.00584 -0.00490 0.00010
O8 0.00691 0.01521 -0.00745
O9 -0.00112 -0.00003 -0.00233
O10 -0.00484 0.00743 0.00181
O11 -0.00076 -0.00030 -0.00031
O12 0.00022 -0.00246 -0.00288
O13 0.00070 0.00267 0.00529
O14 0.01228 -0.00476 -0.00620
O15 0.04920 -0.01858 -0.05027
O16 0.00205 0.00204 -0.00316
O17 0.00219 0.00142 -0.00110
O18 0.00103 -0.00114 -0.00261
O19 0.00276 -0.00026 -0.00537
O20 0.00223 -0.00434 0.00284
O21 -0.00797 -0.03558 -0.00746
O22 -0.00107 0.00282 -0.00085
O23 -0.00049 0.00264 -0.00521
O24 -0.00037 0.00198 -0.00317
O25 -0.01157 0.00627 0.01094
O26 -0.00366 0.00151 -0.00279
O27 0.00091 -0.00129 -0.00589
O28 0.00301 -0.00323 0.00034
O29 -0.00560 -0.00367 0.00014
O30 0.00341 0.00067 -0.00747
O31 0.00200 -0.00062 -0.00305
O32 0.01805 0.00941 0.00762
P1 0.11279 -0.06463 -0.09151
P2 -0.00381 0.00043 -0.02152
P3 -0.00171 -0.01075 -0.00296
P4 -0.00260 0.00783 0.00136
P5 -0.00011 0.00056 0.00627
P6 0.00059 -0.00101 0.00581
P7 -0.00207 -0.00103 0.00479
P8 -0.00071 0.00402 0.00282
Ca1 -0.00449 0.00410 -0.00539
Ca2 0.00346 0.00801 -0.00776
Ca3 0.00031 -0.00538 0.00558
Ca4 0.00010 0.00056 0.00333
Ca5 -0.00047 -0.00152 0.00690
Ca6 -0.00118 0.00116 -0.00096
Sc1 0.04030 -0.02358 -0.04273
Sc2 0.00028 0.00166 0.00404
Sc3 -0.00233 -0.00081 0.00410
Sc4 -0.00885 -0.00740 0.01111

O2 moved by -0.01500 0.00001 -0.00002
O1 -0.01554 0.01140 -0.00336
O2 0.18319 -0.13966 -0.17944
O3 0.00241 -0.00447 -0.01005
O4 -0.00051 -0.00347 0.00670
O5 0.00034 -0.00089 0.00171
O6 0.00088 0.00031 0.00011
O7 0.00474 0.00443 -0.00236
O8 -0.01037 -0.00649 0.00531
O9 0.00117 -0.00031 0.00260
O10 -0.00760 0.01757 -0.00606
O11 -0.00230 -0.00351 -0.00312
O12 -0.00137 0.00606 0.00452
O13 0.00238 -0.00052 0.00553
O14 -0.00505 0.00097 0.00607
O15 -0.03919 0.01397 0.05215
O16 0.00141 0.00144 0.00192
O17 0.00270 -0.00086 0.00490
O18 -0.00139 0.00039 0.00212
O19 0.00110 0.00026 0.00122
O20 0.00247 -0.00205 0.00565
O21 0.00802 0.02176 0.00961
O22 0.00268 -0.00081 0.00570
O23 -0.00184 0.00868 0.00356
O24 -0.00042 -0.00127 0.00080
O25 0.00493 -0.00352 -0.02178
O26 -0.00336 0.00121 0.00197
O27 -0.00313 -0.00295 0.00163
O28 0.00208 -0.01017 -0.00990
O29 -0.00366 -0.00151 0.00381
O30 0.00068 0.00242 -0.00238
O31 0.00195 -0.00019 0.00097
O32 0.02164 0.01455 0.00085
P1 -0.10971 0.06666 0.08767
P2 -0.01176 -0.01545 0.01392
P3 -0.00318 0.01051 0.00342
P4 0.00257 -0.00346 -0.00225
P5 -0.00001 0.00007 -0.00224
P6 0.00044 0.00085 -0.00404
P7 -0.00101 0.00199 -0.00554
P8 0.00071 -0.00393 -0.00516
Ca1 0.00193 -0.00425 0.00452
Ca2 0.00385 -0.00699 0.00705
Ca3 0.00122 -0.00115 -0.00395
Ca4 -0.00001 0.00032 -0.00421
Ca5 -0.00047 -0.00198 -0.00107
Ca6 -0.00121 0.00099 -0.00109
Sc1 -0.03964 0.02625 0.04330
Sc2 -0.00181 -0.00160 -0.00060
Sc3 -0.00028 -0.00067 -0.00514
Sc4 0.00933 0.00909 -0.01554

O2 moved by 0.00081 0.01498 -0.00001
O1 -0.01474 0.01353 -0.00424
O2 0.13108 -0.28735 -0.26707
O3 0.00289 -0.00137 -0.01237
O4 -0.00259 -0.00546 0.00907
O5 0.00024 -0.00065 0.00183
O6 0.00092 -0.00015 -0.00039
O7 0.00403 0.01325 0.00954
O8 -0.00117 -0.00539 -0.00537
O9 0.00107 0.00026 0.00240
O10 -0.00969 0.02395 -0.00629
O11 -0.00066 -0.00139 -0.00518
O12 -0.00082 0.00805 0.00820
O13 0.00104 0.00034 0.00338
O14 -0.00338 -0.00009 0.00805
O15 0.00086 -0.01794 0.00512
O16 0.00142 0.00091 0.00206
O17 0.00267 -0.00101 0.00491
O18 -0.00146 0.00056 0.00219
O19 0.00114 0.00011 0.00096
O20 0.00299 -0.00105 0.00700
O21 -0.02631 0.05371 0.03184
O22 0.00219 -0.00128 0.00450
O23 -0.00107 0.00738 0.00239
O24 -0.00053 -0.00086 0.00049
O25 0.00216 -0.00738 0.02369
O26 -0.00338 0.00095 0.00192
O27 -0.00252 -0.00375 0.00125
O28 0.00154 -0.00907 -0.01170
O29 -0.00334 -0.00127 0.00422
O30 0.00081 0.00222 -0.00202
O31 0.00205 0.00012 0.00089
O32 0.02163 0.02023 -0.00039
P1 -0.07231 0.21327 0.17321
P2 -0.00800 -0.02462 0.02010
P3 -0.00426 0.00452 0.00962
P4 0.00027 -0.00121 -0.01308
P5 0.00007 -0.00044 -0.00227
P6 0.00048 0.00176 -0.00384
P7 -0.00013 0.00220 -0.00493
P8 -0.00043 -0.00299 -0.00670
Ca1 -0.00263 -0.01022 -0.00272
Ca2 0.00263 -0.01894 0.00981
Ca3 0.00157 0.00107 -0.00299
Ca4 -0.00008 0.00025 -0.00483
Ca5 -0.00057 -0.00172 -0.00121
Ca6 -0.00149 -0.00229 0.00027
Sc1 -0.01774 0.03148 0.02185
Sc2 -0.00176 -0.00441 0.00130
Sc3 -0.00029 -0.00118 -0.00541
Sc4 -0.00441 0.01332 -0.00910

O2 moved by -0.00081 -0.01498 0.00001
O1 0.00233 -0.02511 0.02345
O2 -0.13271 0.28679 0.26779
O3 0.00001 -0.00450 0.00234
O4 -0.00417 -0.00195 -0.00514
O5 0.00059 -0.00092 -0.00168
O6 0.00146 0.00015 -0.00370
O7 -0.00510 -0.01387 -0.01210
O8 -0.00241 0.01379 0.00352
O9 -0.00101 -0.00060 -0.00211
O10 -0.00280 0.00117 0.00202
O11 -0.00243 -0.00249 0.00170
O12 -0.00035 -0.00441 -0.00658
O13 0.00208 0.00174 0.00746
O14 0.01052 -0.00364 -0.00812
O15 0.01015 0.01272 -0.00483
O16 0.00204 0.00257 -0.00327
O17 0.00222 0.00156 -0.00107
O18 0.00109 -0.00131 -0.00266
O19 0.00271 -0.00010 -0.00509
O20 0.00173 -0.00535 0.00154
O21 0.02502 -0.06534 -0.02863
O22 -0.00058 0.00329 0.00037
O23 -0.00125 0.00392 -0.00404
O24 -0.00026 0.00157 -0.00284
O25 -0.00859 0.00991 -0.03395
O26 -0.00363 0.00178 -0.00272
O27 0.00032 -0.00050 -0.00551
O28 0.00360 -0.00430 0.00215
O29 -0.00590 -0.00392 -0.00024
O30 0.00327 0.00085 -0.00780
O31 0.00190 -0.00093 -0.00294
O32 0.01812 0.00376 0.00883
P1 0.06891 -0.20878 -0.16818
P2 -0.00768 0.00946 -0.02755
P3 -0.00067 -0.00437 -0.00906
P4 -0.00022 0.00542 0.01227
P5 -0.00019 0.00107 0.00625
P6 0.00056 -0.00190 0.00556
P7 -0.00295 -0.00125 0.00412
P8 0.00041 0.00312 0.00429
Ca1 0.00003 0.01011 0.00183
Ca2 0.00468 0.01982 -0.01035
Ca3 -0.00005 -0.00760 0.00453
Ca4 0.00018 0.00062 0.00392
Ca5 -0.00037 -0.00179 0.00700
Ca6 -0.00090 0.00440 -0.00238
Sc1 0.01772 -0.02726 -0.01960
Sc2 0.00022 0.00448 0.00212
Sc3 -0.00232 -0.00029 0.00431
Sc4 0.00467 -0.01162 0.00475

O2 moved by 0.00011 0.00108 0.01496
O1 -0.01023 0.01089 -0.01965
O2 0.19581 -0.30524 -0.48626
O3 0.00299 -0.00656 -0.01715
O4 -0.00177 0.00030 0.01465
O5 0.00024 -0.00124 0.00448
O6 0.00048 0.00137 0.00419
O7 0.00577 0.01694 0.00392
O8 -0.00927 -0.01469 0.00556
O9 0.00328 -0.00086 0.00701
O10 -0.00734 0.01948 -0.01021
O11 -0.00234 -0.00572 -0.00345
O12 -0.00108 0.01138 0.01094
O13 0.00335 -0.00306 0.00691
O14 -0.00762 0.00337 0.01088
O15 -0.02858 0.01157 0.02096
O16 0.00099 0.00118 0.00588
O17 0.00312 -0.00261 0.00998
O18 -0.00342 0.00165 0.00616
O19 -0.00012 0.00058 0.00645
O20 0.00353 0.00116 0.00767
O21 -0.00917 0.02291 -0.01039
O22 0.00495 -0.00397 0.01001
O23 -0.00057 0.01248 0.00816
O24 -0.00072 -0.00393 0.00403
O25 0.01310 0.03239 0.06241
O26 -0.00323 0.00111 0.00586
O27 -0.00447 -0.00521 0.00700
O28 0.00346 -0.01733 -0.01520
O29 -0.00205 0.00018 0.00671
O30 -0.00111 0.00364 0.00165
O31 0.00186 0.00005 0.00450
O32 0.02089 0.01507 -0.00465
P1 -0.11143 0.19287 0.34036
P2 -0.01321 -0.01262 0.03025
P3 -0.00484 0.02278 0.00691
P4 0.00066 -0.01165 -0.01221
P5 0.00002 -0.00008 -0.00958
P6 0.00033 0.00170 -0.01256
P7 0.00091 0.00522 -0.01472
P8 0.00006 -0.00984 -0.01215
Ca1 -0.00317 -0.01685 0.01150
Ca2 0.00247 -0.01133 0.01606
Ca3 0.00226 0.00106 -0.01113
Ca4 -0.00012 0.00031 -0.01022
Ca5 -0.00062 -0.00243 -0.00776
Ca6 -0.00085 0.00156 0.00046
Sc1 -0.03084 0.02159 0.06263
Sc2 -0.00352 -0.00308 -0.00631
Sc3 0.00148 -0.00072 -0.01296
Sc4 -0.01032 0.02423 -0.02761

O2 moved by -0.00011 -0.00108 -0.01496
O1 -0.00247 -0.02221 0.03907
O2 -0.19269 0.29033 0.47656
O3 -0.00013 0.00074 0.00728
O4 -0.00501 -0.00782 -0.01089
O5 0.00060 -0.00034 -0.00434
O6 0.00190 -0.00134 -0.00828
O7 -0.00691 -0.01767 -0.00626
O8 0.00584 0.02333 -0.00744
O9 -0.00321 0.00051 -0.00672
O10 -0.00511 0.00557 0.00587
O11 -0.00075 0.00189 0.00005
O12 -0.00008 -0.00781 -0.00932
O13 -0.00022 0.00517 0.00397
O14 0.01490 -0.00717 -0.01103
O15 0.03870 -0.01624 -0.02032
O16 0.00246 0.00230 -0.00711
O17 0.00177 0.00317 -0.00615
O18 0.00306 -0.00241 -0.00664
O19 0.00397 -0.00058 -0.01057
O20 0.00117 -0.00749 0.00080
O21 0.00893 -0.03686 0.01214
O22 -0.00333 0.00593 -0.00516
O23 -0.00172 -0.00112 -0.00978
O24 -0.00007 0.00462 -0.00639
O25 -0.01889 -0.02835 -0.07058
O26 -0.00379 0.00162 -0.00667
O27 0.00225 0.00093 -0.01124
O28 0.00165 0.00384 0.00551
O29 -0.00719 -0.00534 -0.00276
O30 0.00519 -0.00054 -0.01150
O31 0.00209 -0.00086 -0.00655
O32 0.01883 0.00894 0.01305
P1 0.10009 -0.17180 -0.32395
P2 -0.00243 -0.00258 -0.03745
P3 -0.00005 -0.02287 -0.00655
P4 -0.00063 0.01605 0.01130
P5 -0.00014 0.00072 0.01357
P6 0.00071 -0.00187 0.01429
P7 -0.00397 -0.00423 0.01393
P8 -0.00007 0.00985 0.00979
Ca1 0.00057 0.01668 -0.01218
Ca2 0.00487 0.01232 -0.01681
Ca3 -0.00075 -0.00763 0.01272
Ca4 0.00021 0.00057 0.00933
Ca5 -0.00032 -0.00108 0.01355
Ca6 -0.00154 0.00058 -0.00242
Sc1 0.03335 -0.01968 -0.06250
Sc2 0.00198 0.00317 0.00969
Sc3 -0.00409 -0.00076 0.01189
Sc4 0.01043 -0.02222 0.02319

O3 moved by 0.01500 -0.00001 0.00002
O1 -0.00625 -0.00685 0.01131
O2 -0.00447 0.00403 0.00764
O3 -0.17723 0.10246 0.17635
O4 -0.00380 -0.00496 0.00348
O5 0.00033 -0.00026 -0.00049
O6 0.00125 -0.00222 -0.00410
O7 0.00040 -0.00481 0.00219
O8 -0.01602 -0.01130 -0.01008
O9 -0.00166 0.00043 -0.00160
O10 -0.00525 0.01370 -0.00165
O11 0.05057 -0.00528 -0.06608
O12 0.00027 0.00402 0.00220
O13 -0.00334 0.00666 0.03053
O14 0.00434 -0.00261 0.00105
O15 0.00658 -0.00049 -0.00031
O16 0.00170 0.00130 -0.00111
O17 0.00239 0.00038 0.00078
O18 0.00045 -0.00064 -0.00139
O19 0.00214 -0.00010 -0.00303
O20 0.00209 -0.00283 0.00346
O21 0.01344 -0.00181 -0.00607
O22 0.00040 0.00104 0.00145
O23 -0.00118 0.00533 -0.00162
O24 -0.00036 0.00072 -0.00204
O25 -0.00378 0.00171 -0.00567
O26 -0.00321 0.00121 -0.00089
O27 -0.00086 -0.00204 -0.00299
O28 0.00158 -0.00780 -0.00580
O29 -0.00488 -0.00269 0.00103
O30 0.00245 0.00139 -0.00586
O31 0.00281 -0.00030 -0.00267
O32 0.01877 0.00722 -0.00096
P1 0.00200 -0.00554 -0.00254
P2 -0.00287 -0.00547 -0.00385
P3 0.13180 -0.07962 -0.12656
P4 -0.00225 0.00245 -0.00610
P5 0.00002 -0.00013 0.00374
P6 -0.00002 0.00106 0.00287
P7 -0.00161 0.00025 0.00134
P8 0.00006 0.00034 0.00052
Ca1 0.00366 -0.00151 0.00276
Ca2 0.00022 -0.00832 -0.00495
Ca3 0.00180 -0.00349 0.00209
Ca4 0.00000 0.00000 0.00029
Ca5 -0.00044 -0.00172 0.00396
Ca6 -0.00160 0.00114 0.00074
Sc1 0.00283 0.00641 -0.00306
Sc2 -0.01188 -0.00093 0.01067
Sc3 -0.00166 -0.00060 0.00145
Sc4 0.00026 0.00103 -0.00043

O3 moved by -0.01500 0.00001 -0.00002
O1 -0.00638 -0.00452 0.00784
O2 -0.00253 0.00107 0.00474
O3 0.18303 -0.10801 -0.18307
O4 -0.00294 -0.00245 0.00043
O5 0.00050 -0.00131 0.00066
O6 0.00113 0.00222 0.00004
O7 -0.00141 0.00446 -0.00462
O8 0.01219 0.02011 0.00836
O9 0.00172 -0.00079 0.00192
O10 -0.00726 0.01142 -0.00260
O11 -0.05268 0.00136 0.06091
O12 -0.00145 -0.00034 -0.00054
O13 0.00659 -0.00447 -0.01941
O14 0.00271 -0.00105 -0.00106
O15 0.00422 -0.00449 0.00089
O16 0.00174 0.00218 -0.00007
O17 0.00251 0.00015 0.00310
O18 -0.00083 -0.00010 0.00095
O19 0.00171 0.00011 -0.00105
O20 0.00263 -0.00355 0.00508
O21 -0.01390 -0.01208 0.00859
O22 0.00123 0.00094 0.00345
O23 -0.00115 0.00601 0.00001
O24 -0.00043 -0.00004 -0.00028
O25 -0.00262 0.00118 -0.00464
O26 -0.00380 0.00152 0.00012
O27 -0.00137 -0.00223 -0.00122
O28 0.00355 -0.00561 -0.00379
O29 -0.00435 -0.00249 0.00298
O30 0.00161 0.00170 -0.00394
O31 0.00116 -0.00051 0.00063
O32 0.02102 0.01685 0.00945
P1 0.00025 0.00538 -0.00445
P2 -0.01282 -0.00974 -0.00345
P3 -0.13854 0.07820 0.12442
P4 0.00235 0.00173 0.00529
P5 -0.00014 0.00076 0.00019
P6 0.00104 -0.00121 -0.00122
P7 -0.00146 0.00073 -0.00222
P8 -0.00006 -0.00028 -0.00298
Ca1 -0.00634 0.00140 -0.00364
Ca2 0.00559 0.00999 0.00459
Ca3 -0.00027 -0.00307 -0.00063
Ca4 0.00009 0.00086 -0.00124
Ca5 -0.00050 -0.00179 0.00177
Ca6 -0.00080 0.00098 -0.00284
Sc1 -0.00381 -0.00223 0.00640
Sc2 0.01017 0.00109 -0.00723
Sc3 -0.00093 -0.00087 -0.00260
Sc4 0.00000 0.00080 -0.00410

O3 moved by 0.00081 0.01498 -0.00001
O1 -0.00735 0.00358 0.00742
O2 -0.00202 0.00416 0.00256
O3 0.09508 -0.23442 -0.21778
O4 -0.00134 0.00180 0.00006
O5 0.00044 -0.00081 0.00053
O6 0.00065 -0.00042 -0.00090
O7 -0.00260 0.01128 -0.00745
O8 -0.01626 0.05399 0.03873
O9 0.00029 -0.00098 0.00098
O10 -0.00542 0.01446 0.00379
O11 0.00506 -0.02236 -0.00974
O12 -0.00138 0.00262 -0.00074
O13 0.00295 -0.01253 0.01320
O14 0.00043 0.00510 -0.00118
O15 0.00600 -0.00178 -0.00175
O16 0.00123 0.00228 0.00066
O17 0.00266 -0.00043 0.00353
O18 -0.00066 -0.00016 0.00066
O19 0.00165 0.00040 -0.00085
O20 0.00298 -0.00480 0.00512
O21 0.00289 -0.01116 -0.00298
O22 0.00109 0.00176 0.00361
O23 -0.00103 0.00550 -0.00030
O24 -0.00046 0.00026 0.00006
O25 -0.00415 0.00157 -0.00682
O26 -0.00286 0.00144 0.00123
O27 -0.00111 -0.00181 -0.00136
O28 0.00352 -0.00200 -0.00126
O29 -0.00456 -0.00301 0.00342
O30 0.00160 0.00142 -0.00373
O31 0.00193 -0.00074 -0.00011
O32 0.01873 0.01996 0.01601
P1 0.00048 0.00019 0.00265
P2 -0.01195 -0.01836 -0.00926
P3 -0.06849 0.19629 0.17320
P4 0.00431 -0.00598 0.00871
P5 0.00022 0.00056 0.00050
P6 0.00004 -0.00004 -0.00176
P7 -0.00160 0.00002 -0.00255
P8 0.00005 0.00090 -0.00330
Ca1 -0.00239 0.01252 -0.00852
Ca2 -0.00528 0.00846 -0.00154
Ca3 -0.00021 -0.00597 -0.00691
Ca4 0.00013 0.00002 -0.00103
Ca5 -0.00044 -0.00202 0.00131
Ca6 -0.00115 0.00119 -0.00543
Sc1 -0.00653 -0.02306 0.01106
Sc2 -0.00391 0.00384 0.00347
Sc3 -0.00098 -0.00024 -0.00299
Sc4 -0.00028 -0.00251 -0.00225

O3 moved by -0.00081 -0.01498 0.00001
O1 -0.00525 -0.01498 0.01186
O2 -0.00505 0.00103 0.00994
O3 -0.09595 0.23067 0.21732
O4 -0.00542 -0.00926 0.00383
O5 0.00040 -0.00078 -0.00037
O6 0.00174 0.00050 -0.00314
O7 0.00149 -0.01165 0.00503
O8 0.01339 -0.04724 -0.04187
O9 -0.00019 0.00060 -0.00063
O10 -0.00703 0.01062 -0.00805
O11 -0.00855 0.01860 0.00678
O12 0.00021 0.00095 0.00235
O13 0.00013 0.01490 -0.00223
O14 0.00668 -0.00887 0.00113
O15 0.00482 -0.00313 0.00234
O16 0.00223 0.00121 -0.00187
O17 0.00223 0.00098 0.00034
O18 0.00028 -0.00059 -0.00110
O19 0.00220 -0.00039 -0.00325
O20 0.00174 -0.00157 0.00341
O21 -0.00326 -0.00242 0.00516
O22 0.00054 0.00022 0.00129
O23 -0.00129 0.00585 -0.00131
O24 -0.00033 0.00042 -0.00239
O25 -0.00227 0.00138 -0.00351
O26 -0.00417 0.00130 -0.00203
O27 -0.00112 -0.00245 -0.00286
O28 0.00161 -0.01143 -0.00833
O29 -0.00467 -0.00217 0.00057
O30 0.00247 0.00168 -0.00607
O31 0.00201 -0.00008 -0.00190
O32 0.02093 0.00410 -0.00744
P1 0.00184 -0.00068 -0.00971
P2 -0.00370 0.00326 0.00184
P3 0.06736 -0.19774 -0.18184
P4 -0.00429 0.01031 -0.00946
P5 -0.00034 0.00009 0.00342
P6 0.00100 -0.00016 0.00342
P7 -0.00147 0.00096 0.00170
P8 -0.00006 -0.00084 0.00087
Ca1 -0.00022 -0.01256 0.00780
Ca2 0.01237 -0.00731 0.00106
Ca3 0.00175 -0.00061 0.00854
Ca4 -0.00004 0.00087 0.00011
Ca5 -0.00050 -0.00149 0.00445
Ca6 -0.00124 0.00095 0.00335
Sc1 0.00572 0.02750 -0.00792
Sc2 0.00235 -0.00366 -0.00025
Sc3 -0.00162 -0.00125 0.00184
Sc4 0.00054 0.00433 -0.00226

O3 moved by 0.00011 0.00108 0.01496
O1 -0.00669 0.00392 -0.00077
O2 0.00171 -0.00495 -0.00579
O3 0.17941 -0.23472 -0.53842
O4 -0.00314 -0.00075 -0.00317
O5 0.00067 -0.00293 0.00367
O6 0.00198 0.00678 0.00664
O7 -0.00122 0.00193 -0.01085
O8 -0.00675 0.03257 -0.00716
O9 0.00425 -0.00456 0.00911
O10 -0.00333 0.02213 0.00280
O11 -0.04310 0.00209 0.01944
O12 -0.00063 -0.00540 -0.00211
O13 0.00577 0.02102 0.05569
O14 0.00402 0.00010 -0.00465
O15 0.00567 -0.00924 0.00162
O16 0.00164 0.00370 0.00321
O17 0.00295 -0.00152 0.00951
O18 -0.00360 0.00147 0.00664
O19 0.00052 0.00091 0.00450
O20 0.00338 -0.00232 0.01594
O21 -0.00594 -0.01977 0.00638
O22 0.00319 0.00068 0.00846
O23 -0.00081 0.00649 0.00460
O24 -0.00072 -0.00139 0.00434
O25 -0.00327 -0.00462 -0.00268
O26 -0.00374 0.00310 0.00463
O27 -0.00262 -0.00269 0.00332
O28 0.00372 -0.00158 -0.00121
O29 -0.00207 -0.00189 0.00878
O30 -0.00071 0.00186 0.00268
O31 0.00141 -0.00171 0.00627
O32 0.01682 0.02788 0.01459
P1 -0.00232 0.02058 0.00245
P2 -0.01319 -0.02636 -0.00102
P3 -0.11824 0.18018 0.41198
P4 0.00157 0.00380 0.01227
P5 -0.00001 0.00301 -0.01096
P6 0.00040 -0.00479 -0.01300
P7 -0.00088 0.00127 -0.01151
P8 -0.00295 0.00061 -0.01607
Ca1 0.00422 -0.00514 0.01928
Ca2 0.00000 -0.00286 0.02576
Ca3 0.00152 -0.01323 -0.00342
Ca4 0.00021 0.00183 -0.00575
Ca5 -0.00044 -0.00200 -0.00517
Ca6 -0.00081 -0.00068 -0.00951
Sc1 -0.00538 -0.00827 0.02501
Sc2 -0.01233 0.01445 -0.01961
Sc3 0.00109 -0.00130 -0.01419
Sc4 -0.00122 0.00228 -0.01257

O3 moved by -0.00011 -0.00108 -0.01496
O1 -0.00590 -0.01536 0.01987
O2 -0.00871 0.01007 0.01814
O3 -0.19336 0.25324 0.55948
O4 -0.00362 -0.00673 0.00717
O5 0.00017 0.00137 -0.00351
O6 0.00037 -0.00680 -0.01072
O7 0.00021 -0.00252 0.00857
O8 0.00329 -0.02407 0.00564
O9 -0.00418 0.00425 -0.00881
O10 -0.00907 0.00307 -0.00711
O11 0.04089 -0.00600 -0.02285
O12 -0.00055 0.00912 0.00386
O13 -0.00293 -0.01957 -0.04678
O14 0.00307 -0.00383 0.00470
O15 0.00519 0.00426 -0.00109
O16 0.00181 -0.00024 -0.00440
O17 0.00194 0.00206 -0.00566
O18 0.00323 -0.00221 -0.00710
O19 0.00334 -0.00090 -0.00860
O20 0.00131 -0.00399 -0.00735
O21 0.00550 0.00608 -0.00426
O22 -0.00157 0.00131 -0.00359
O23 -0.00151 0.00483 -0.00621
O24 -0.00008 0.00209 -0.00669
O25 -0.00321 0.00750 -0.00769
O26 -0.00328 -0.00039 -0.00542
O27 0.00040 -0.00157 -0.00756
O28 0.00141 -0.01187 -0.00845
O29 -0.00715 -0.00328 -0.00480
O30 0.00478 0.00123 -0.01248
O31 0.00254 0.00091 -0.00832
O32 0.02277 -0.00364 -0.00603
P1 0.00459 -0.02093 -0.00926
P2 -0.00248 0.01117 -0.00614
P3 0.12903 -0.20322 -0.44424
P4 -0.00153 0.00048 -0.01333
P5 -0.00012 -0.00242 0.01492
P6 0.00064 0.00469 0.01470
P7 -0.00219 -0.00031 0.01068
P8 0.00291 -0.00053 0.01360
Ca1 -0.00639 0.00408 -0.01725
Ca2 0.00738 0.00390 -0.02613
Ca3 -0.00003 0.00682 0.00488
Ca4 -0.00012 -0.00097 0.00479
Ca5 -0.00050 -0.00150 0.01093
Ca6 -0.00158 0.00279 0.00749
Sc1 0.00449 0.01264 -0.02176
Sc2 0.01100 -0.01455 0.02296
Sc3 -0.00369 -0.00019 0.01307
Sc4 0.00149 -0.00039 0.00811

O4 moved by 0.01500 -0.00001 0.00002
O1 -0.00443 -0.01307 0.01358
O2 -0.00647 0.00355 0.00782
O3 0.00101 -0.00083 -0.00490
O4 -0.29857 -0.23870 0.05503
O5 0.00031 -0.00153 0.00068
O6 0.00368 0.00199 -0.00112
O7 -0.01388 0.01062 -0.00884
O8 0.00667 0.01237 0.00261
O9 0.00098 0.00063 0.00165
O10 -0.00594 0.01160 -0.00151
O11 0.00061 0.00118 -0.00321
O12 -0.00310 0.02282 0.00520
O13 0.00013 0.00551 0.00515
O14 0.10075 0.02119 -0.01965
O15 0.00517 -0.00233 0.00089
O16 0.00438 -0.00122 0.00111
O17 0.00158 0.00042 0.00177
O18 -0.00058 -0.00001 0.00075
O19 0.00183 -0.00025 -0.00128
O20 0.00240 -0.00314 0.00450
O21 -0.00019 -0.00594 0.00107
O22 0.00100 0.00090 0.00290
O23 -0.00116 0.00585 -0.00056
O24 -0.00041 0.00021 -0.00077
O25 -0.00299 0.00160 -0.00466
O26 -0.00577 0.00184 -0.00333
O27 -0.00131 -0.00226 -0.00173
O28 0.00240 -0.00685 -0.00445
O29 -0.00444 -0.00243 0.00233
O30 0.00189 0.00178 -0.00473
O31 0.00199 0.00035 0.00007
O32 0.01907 0.01176 0.00375
P1 0.00150 -0.00158 -0.00519
P2 -0.00567 -0.00619 -0.00595
P3 -0.00370 -0.00893 0.00081
P4 0.17339 0.15181 -0.02870
P5 -0.00033 0.00041 -0.00052
P6 0.00502 0.00096 0.00039
P7 -0.00137 0.00065 -0.00131
P8 -0.00012 -0.00021 -0.00165
Ca1 -0.00121 -0.00054 -0.00051
Ca2 0.00276 -0.00220 0.00291
Ca3 0.02079 0.01708 -0.01532
Ca4 -0.00004 0.00133 -0.00451
Ca5 -0.00094 -0.00119 0.00308
Ca6 -0.00128 0.00106 -0.00134
Sc1 0.00702 0.02066 0.01105
Sc2 -0.00131 -0.01011 0.00117
Sc3 -0.00113 -0.00170 -0.00136
Sc4 0.00003 0.00109 -0.00319

O4 moved by -0.01500 0.00001 -0.00002
O1 -0.00813 0.00154 0.00567
O2 -0.00065 0.00162 0.00463
O3 0.00186 -0.00494 -0.00507
O4 0.29556 0.24348 -0.05355
O5 0.00052 -0.00005 -0.00052
O6 -0.00120 -0.00191 -0.00296
O7 0.01325 -0.01043 0.00592
O8 -0.01009 -0.00365 -0.00443
O9 -0.00088 -0.00096 -0.00132
O10 -0.00652 0.01348 -0.00281
O11 -0.00365 -0.00498 -0.00026
O12 0.00231 -0.01889 -0.00342
O13 0.00295 -0.00333 0.00569
O14 -0.09534 -0.02624 0.02031
O15 0.00566 -0.00260 -0.00030
O16 -0.00087 0.00467 -0.00240
O17 0.00331 0.00015 0.00206
O18 0.00020 -0.00073 -0.00120
O19 0.00203 0.00025 -0.00282
O20 0.00231 -0.00321 0.00402
O21 -0.00016 -0.00771 0.00116
O22 0.00063 0.00108 0.00198
O23 -0.00117 0.00550 -0.00106
O24 -0.00038 0.00049 -0.00158
O25 -0.00343 0.00131 -0.00567
O26 -0.00129 0.00086 0.00255
O27 -0.00091 -0.00200 -0.00250
O28 0.00272 -0.00661 -0.00517
O29 -0.00480 -0.00274 0.00165
O30 0.00219 0.00132 -0.00509
O31 0.00197 -0.00114 -0.00210
O32 0.02064 0.01224 0.00464
P1 0.00078 0.00123 -0.00183
P2 -0.00997 -0.00889 -0.00138
P3 -0.00123 0.00874 -0.00030
P4 -0.17912 -0.16073 0.03022
P5 0.00020 0.00021 0.00445
P6 -0.00403 -0.00112 0.00131
P7 -0.00170 0.00032 0.00048
P8 0.00011 0.00027 -0.00076
Ca1 -0.00139 0.00032 -0.00030
Ca2 0.00453 0.00304 -0.00347
Ca3 -0.01739 -0.02231 0.01571
Ca4 0.00010 -0.00042 0.00353
Ca5 0.00000 -0.00231 0.00270
Ca6 -0.00111 0.00107 -0.00070
Sc1 -0.00694 -0.01623 -0.00689
Sc2 -0.00024 0.00998 0.00221
Sc3 -0.00147 0.00020 0.00025
Sc4 0.00024 0.00075 -0.00130

O4 moved by 0.00081 0.01498 -0.00001
O1 -0.00506 -0.01037 0.01007
O2 -0.00390 0.00084 0.01044
O3 0.00017 0.00280 -0.00236
O4 -0.24937 -0.46002 0.11489
O5 0.00003 -0.00180 0.00174
O6 0.00256 0.01081 -0.00699
O7 0.01641 0.04407 -0.05192
O8 0.00471 0.01397 0.00688
O9 0.00250 0.00294 0.00365
O10 -0.00611 0.01262 -0.00306
O11 0.00200 0.00527 -0.00264
O12 0.02225 0.05414 0.01811
O13 0.00034 0.01038 0.00538
O14 0.02489 -0.01210 -0.00402
O15 0.00509 -0.00244 0.00082
O16 0.00284 -0.00283 -0.00446
O17 0.00156 0.00195 -0.00173
O18 -0.00106 0.00068 0.00146
O19 0.00218 -0.00117 -0.00189
O20 0.00214 -0.00264 0.00341
O21 -0.00022 -0.00459 0.00107
O22 0.00070 0.00071 0.00205
O23 -0.00121 0.00568 -0.00135
O24 -0.00030 0.00043 -0.00134
O25 -0.00294 0.00188 -0.00444
O26 -0.00464 0.00143 -0.00653
O27 -0.00128 -0.00253 -0.00249
O28 0.00239 -0.00804 -0.00640
O29 -0.00451 -0.00215 0.00150
O30 0.00222 0.00213 -0.00585
O31 0.00257 0.00165 0.00091
O32 0.01868 0.01270 0.00170
P1 0.00212 -0.00252 -0.00627
P2 -0.00585 -0.00696 -0.00050
P3 -0.00458 -0.01906 -0.00266
P4 0.16362 0.33077 -0.06148
P5 -0.00051 -0.00066 -0.00291
P6 0.00453 0.00001 0.01052
P7 -0.00137 0.00096 0.00003
P8 -0.00012 -0.00055 0.00023
Ca1 -0.00128 -0.00187 -0.00079
Ca2 0.00111 -0.00938 0.00460
Ca3 0.01587 0.01130 -0.00418
Ca4 -0.00118 0.00512 -0.00791
Ca5 -0.00073 0.00001 0.00539
Ca6 -0.00130 0.00089 0.00042
Sc1 -0.00174 0.04653 -0.00909
Sc2 -0.00294 -0.02924 -0.00020
Sc3 -0.00148 -0.00405 0.00004
Sc4 0.00021 0.00232 -0.00186

O4 moved by -0.00081 -0.01498 0.00001
O1 -0.00754 -0.00093 0.00901
O2 -0.00307 0.00421 0.00190
O3 0.00272 -0.00862 -0.00757
O4 0.26545 0.48137 -0.11784
O5 0.00081 0.00026 -0.00160
O6 -0.00021 -0.01080 0.00281
O7 -0.01788 -0.04544 0.05127
O8 -0.00813 -0.00550 -0.00867
O9 -0.00249 -0.00327 -0.00340
O10 -0.00637 0.01251 -0.00128
O11 -0.00510 -0.00912 -0.00076
O12 -0.02421 -0.05213 -0.01705
O13 0.00283 -0.00826 0.00551
O14 -0.01807 0.00881 0.00412
O15 0.00575 -0.00251 -0.00027
O16 0.00064 0.00626 0.00326
O17 0.00333 -0.00141 0.00556
O18 0.00070 -0.00143 -0.00195
O19 0.00168 0.00118 -0.00224
O20 0.00257 -0.00372 0.00509
O21 -0.00013 -0.00912 0.00117
O22 0.00092 0.00128 0.00281
O23 -0.00111 0.00565 -0.00028
O24 -0.00049 0.00027 -0.00102
O25 -0.00350 0.00102 -0.00592
O26 -0.00237 0.00126 0.00573
O27 -0.00094 -0.00173 -0.00177
O28 0.00274 -0.00540 -0.00326
O29 -0.00474 -0.00303 0.00246
O30 0.00187 0.00095 -0.00399
O31 0.00139 -0.00246 -0.00299
O32 0.02108 0.01131 0.00672
P1 0.00013 0.00227 -0.00065
P2 -0.00987 -0.00823 -0.00672
P3 -0.00035 0.01906 0.00308
P4 -0.18591 -0.35378 0.06668
P5 0.00039 0.00125 0.00694
P6 -0.00352 -0.00007 -0.00878
P7 -0.00170 0.00000 -0.00082
P8 0.00011 0.00063 -0.00261
Ca1 -0.00132 0.00168 -0.00003
Ca2 0.00622 0.01027 -0.00525
Ca3 -0.01352 -0.01748 0.00519
Ca4 0.00127 -0.00431 0.00703
Ca5 -0.00021 -0.00352 0.00039
Ca6 -0.00108 0.00123 -0.00245
Sc1 0.00084 -0.04204 0.01249
Sc2 0.00146 0.02942 0.00361
Sc3 -0.00113 0.00258 -0.00110
Sc4 0.00007 -0.00047 -0.00258

O4 moved by 0.00011 0.00108 0.01496
O1 -0.00515 -0.01629 0.02150
O2 -0.00835 0.00986 0.01890
O3 0.00288 -0.00446 -0.00986
O4 0.02937 0.07392 -0.15820
O5 -0.00021 0.00154 0.00226
O6 0.00093 -0.00626 -0.00091
O7 -0.01772 -0.06247 0.01711
O8 0.00227 0.01481 -0.00875
O9 0.00065 0.00072 0.00048
O10 -0.00552 0.01031 0.00191
O11 0.00149 0.00015 -0.01032
O12 0.01408 0.04250 -0.00932
O13 -0.00283 0.00224 -0.00380
O14 0.00636 -0.00504 -0.02930
O15 0.00301 -0.00216 0.00471
O16 0.00401 -0.00007 0.00665
O17 0.00322 -0.00344 0.00763
O18 -0.00187 0.00089 0.00242
O19 0.00059 0.00129 0.00344
O20 0.00340 -0.00391 0.00902
O21 -0.00062 -0.00545 0.00266
O22 0.00282 0.00068 0.00749
O23 -0.00103 0.00738 0.00330
O24 -0.00065 -0.00099 0.00258
O25 -0.00095 0.00194 0.00056
O26 -0.00325 -0.00283 0.00708
O27 -0.00231 -0.00226 0.00260
O28 0.00239 -0.00481 0.00061
O29 -0.00348 -0.00237 0.00607
O30 0.00023 0.00158 -0.00014
O31 0.00208 0.00035 0.00030
O32 0.01923 0.01039 0.00785
P1 0.00476 -0.00724 -0.01516
P2 -0.00541 -0.00403 -0.01670
P3 -0.00178 -0.00719 0.01536
P4 -0.02606 -0.03800 0.11814
P5 0.00123 -0.00271 -0.00094
P6 -0.00332 0.00940 -0.00878
P7 -0.00086 0.00062 -0.00952
P8 -0.00036 -0.00085 -0.00953
Ca1 -0.00123 -0.00038 -0.00263
Ca2 0.00534 0.00687 0.00047
Ca3 -0.01263 -0.00681 0.02087
Ca4 -0.00151 -0.00390 -0.00712
Ca5 -0.00035 -0.00264 -0.00485
Ca6 -0.00122 0.00140 -0.00711
Sc1 -0.00003 0.00039 0.03068
Sc2 -0.00061 -0.00435 0.01115
Sc3 0.00020 0.00109 -0.00841
Sc4 -0.00125 0.00058 -0.01248

O4 moved by -0.00011 -0.00108 -0.01496
O1 -0.00742 0.00464 -0.00216
O2 0.00124 -0.00463 -0.00627
O3 0.00002 -0.00136 -0.00016
O4 -0.04006 -0.08250 0.16045
O5 0.00105 -0.00314 -0.00208
O6 0.00144 0.00635 -0.00314
O7 0.01657 0.06084 -0.01937
O8 -0.00574 -0.00624 0.00674
O9 -0.00054 -0.00105 -0.00011
O10 -0.00694 0.01476 -0.00621
O11 -0.00454 -0.00395 0.00682
O12 -0.01518 -0.03885 0.01121
O13 0.00592 -0.00009 0.01460
O14 0.00115 0.00158 0.02898
O15 0.00780 -0.00277 -0.00410
O16 -0.00063 0.00355 -0.00794
O17 0.00166 0.00401 -0.00377
O18 0.00149 -0.00163 -0.00285
O19 0.00326 -0.00129 -0.00752
O20 0.00131 -0.00245 -0.00049
O21 0.00026 -0.00818 -0.00043
O22 -0.00119 0.00130 -0.00259
O23 -0.00129 0.00397 -0.00491
O24 -0.00014 0.00168 -0.00490
O25 -0.00546 0.00099 -0.01086
O26 -0.00377 0.00564 -0.00797
O27 0.00008 -0.00201 -0.00682
O28 0.00273 -0.00864 -0.01022
O29 -0.00574 -0.00279 -0.00207
O30 0.00384 0.00152 -0.00967
O31 0.00188 -0.00114 -0.00231
O32 0.02047 0.01359 0.00055
P1 -0.00242 0.00679 0.00806
P2 -0.01022 -0.01105 0.00933
P3 -0.00317 0.00710 -0.01477
P4 0.02737 0.04407 -0.12023
P5 -0.00136 0.00335 0.00480
P6 0.00441 -0.00962 0.01045
P7 -0.00221 0.00036 0.00866
P8 0.00034 0.00090 0.00710
Ca1 -0.00137 0.00015 0.00183
Ca2 0.00197 -0.00601 -0.00099
Ca3 0.01455 0.00070 -0.01939
Ca4 0.00161 0.00486 0.00612
Ca5 -0.00059 -0.00086 0.01063
Ca6 -0.00117 0.00073 0.00505
Sc1 0.00098 0.00396 -0.02453
Sc2 -0.00096 0.00418 -0.00776
Sc3 -0.00280 -0.00260 0.00725
Sc4 0.00151 0.00128 0.00795

O5 moved by 0.01500 -0.00001 0.00002
O1 -0.00632 -0.00558 0.00944
O2 -0.00344 0.00240 0.00606
O3 0.00136 -0.00289 -0.00474
O4 -0.00348 -0.00411 0.00138
O5 -0.15622 0.09222 -0.00147
O6 0.00323 -0.00104 -0.00310
O7 -0.00077 -0.00041 -0.00201
O8 -0.00181 0.00359 -0.00082
O9 0.01171 -0.03518 0.02695
O10 -0.00624 0.01269 -0.00222
O11 -0.00130 -0.00215 -0.00105
O12 0.00221 0.00337 -0.00365
O13 0.00171 0.00018 0.00605
O14 0.00433 -0.00228 -0.00012
O15 0.00541 -0.00259 0.00032
O16 0.00703 0.00316 0.00000
O17 0.00401 -0.00175 0.00337
O18 0.01369 -0.04640 -0.01855
O19 0.01207 -0.00112 0.00014
O20 0.00216 -0.00316 0.00385
O21 -0.00017 -0.00697 0.00115
O22 0.00104 0.00104 0.00340
O23 -0.00114 0.00477 -0.00112
O24 0.00143 0.00288 0.00081
O25 -0.00319 0.00131 -0.00513
O26 -0.00189 -0.00124 -0.00076
O27 -0.00125 -0.00238 -0.00173
O28 0.00256 -0.00662 -0.00477
O29 -0.00438 -0.00316 0.00072
O30 0.00233 0.00051 -0.00537
O31 0.01195 0.04710 -0.00732
O32 0.01989 0.01212 0.00417
P1 0.00110 0.00010 -0.00345
P2 -0.00784 -0.00785 -0.00354
P3 -0.00217 0.00077 -0.00099
P4 -0.00083 0.00409 0.00175
P5 0.10337 -0.06371 0.00782
P6 -0.00393 0.00128 0.00082
P7 -0.00193 0.00073 -0.00522
P8 0.00064 0.00130 0.00042
Ca1 -0.00130 -0.00003 -0.00031
Ca2 0.00357 0.00011 -0.00035
Ca3 0.00165 -0.00322 0.00113
Ca4 0.01607 0.00365 -0.00492
Ca5 0.00303 -0.00318 0.00326
Ca6 -0.00138 0.00051 -0.00099
Sc1 -0.00018 0.00252 0.00202
Sc2 -0.01209 0.00146 0.00289
Sc3 -0.01444 0.00173 -0.00172
Sc4 0.00015 0.00140 -0.00254

O5 moved by -0.01500 0.00001 -0.00002
O1 -0.00628 -0.00587 0.00977
O2 -0.00360 0.00275 0.00639
O3 0.00154 -0.00293 -0.00525
O4 -0.00327 -0.00334 0.00258
O5 0.16206 -0.09453 0.00104
O6 -0.00084 0.00117 -0.00095
O7 -0.00026 -0.00005 -0.00032
O8 -0.00173 0.00491 -0.00113
O9 -0.01213 0.03460 -0.02645
O10 -0.00623 0.01240 -0.00210
O11 -0.00177 -0.00168 -0.00243
O12 -0.00337 0.00023 0.00544
O13 0.00138 0.00195 0.00476
O14 0.00274 -0.00145 0.00014
O15 0.00541 -0.00235 0.00025
O16 -0.00353 0.00061 -0.00118
O17 0.00089 0.00240 0.00044
O18 -0.01452 0.04532 0.01782
O19 -0.00820 0.00118 -0.00455
O20 0.00256 -0.00320 0.00468
O21 -0.00019 -0.00671 0.00108
O22 0.00058 0.00091 0.00145
O23 -0.00119 0.00660 -0.00050
O24 -0.00220 -0.00228 -0.00315
O25 -0.00323 0.00161 -0.00520
O26 -0.00512 0.00405 -0.00003
O27 -0.00093 -0.00190 -0.00251
O28 0.00257 -0.00683 -0.00486
O29 -0.00484 -0.00199 0.00329
O30 0.00172 0.00262 -0.00443
O31 -0.00778 -0.04815 0.00527
O32 0.01984 0.01187 0.00424
P1 0.00119 -0.00045 -0.00356
P2 -0.00783 -0.00727 -0.00378
P3 -0.00276 -0.00082 0.00154
P4 0.00088 0.00015 -0.00270
P5 -0.10466 0.06561 -0.00384
P6 0.00490 -0.00165 0.00091
P7 -0.00127 0.00040 0.00453
P8 -0.00066 -0.00128 -0.00287
Ca1 -0.00130 -0.00018 -0.00050
Ca2 0.00376 0.00081 -0.00026
Ca3 -0.00011 -0.00332 0.00038
Ca4 -0.01917 -0.00282 0.00467
Ca5 -0.00394 -0.00032 0.00254
Ca6 -0.00101 0.00163 -0.00107
Sc1 -0.00071 0.00185 0.00116
Sc2 0.01058 -0.00141 0.00066
Sc3 0.01188 -0.00329 0.00048
Sc4 0.00012 0.00044 -0.00194

O5 moved by 0.00081 0.01498 -0.00001
O1 -0.00625 -0.00615 0.00944
O2 -0.00340 0.00269 0.00574
O3 0.00197 -0.00296 -0.00713
O4 -0.00413 -0.00476 0.00436
O5 0.07934 -0.58484 0.06189
O6 0.00060 0.01470 0.00273
O7 -0.00032 -0.00152 -0.00090
O8 -0.00164 0.00765 -0.00153
O9 -0.03014 0.02180 -0.02634
O10 -0.00604 0.01198 -0.00234
O11 0.00026 -0.00023 -0.00617
O12 -0.00243 -0.00683 0.00065
O13 -0.00129 0.00453 0.00134
O14 0.00437 -0.00311 0.00128
O15 0.00595 -0.00182 -0.00089
O16 0.01069 0.01669 0.00262
O17 0.00263 0.01307 -0.00235
O18 -0.03640 0.03891 0.01981
O19 0.00344 -0.00504 -0.01326
O20 0.00276 -0.00234 0.00521
O21 -0.00020 -0.00591 0.00035
O22 0.00043 -0.00216 -0.00056
O23 -0.00141 0.01061 -0.00178
O24 -0.00081 -0.01041 0.00314
O25 -0.00379 0.00227 -0.00641
O26 -0.00928 0.02000 0.00261
O27 -0.00132 -0.00437 -0.01033
O28 0.00241 -0.00806 -0.00598
O29 -0.00192 0.00034 0.00686
O30 -0.00159 0.00867 -0.00275
O31 0.02829 0.05009 -0.00899
O32 0.01956 0.01140 0.00381
P1 0.00112 -0.00129 -0.00187
P2 -0.00784 -0.00603 -0.00260
P3 -0.00313 -0.00391 0.00544
P4 -0.00017 0.00718 -0.00102
P5 -0.05286 0.45063 -0.04454
P6 0.00897 -0.02581 0.00101
P7 -0.00188 0.01918 0.01101
P8 -0.00148 -0.00714 -0.00472
Ca1 -0.00129 -0.00078 0.00028
Ca2 0.00385 0.00148 0.00110
Ca3 -0.00031 -0.01186 -0.00753
Ca4 0.00033 0.03099 -0.00677
Ca5 -0.00383 -0.01864 0.01441
Ca6 -0.00103 0.00269 -0.00195
Sc1 -0.00083 0.00150 0.00064
Sc2 0.00404 -0.00712 0.02036
Sc3 0.00670 -0.01559 -0.02012
Sc4 -0.00068 -0.00039 0.00271

O5 moved by -0.00081 -0.01498 0.00001
O1 -0.00635 -0.00529 0.00975
O2 -0.00363 0.00244 0.00669
O3 0.00092 -0.00286 -0.00285
O4 -0.00264 -0.00274 -0.00042
O5 -0.08963 0.63537 -0.06847
O6 0.00173 -0.01468 -0.00676
O7 -0.00073 0.00104 -0.00148
O8 -0.00191 0.00082 -0.00041
O9 0.03061 -0.02219 0.02710
O10 -0.00643 0.01312 -0.00198
O11 -0.00334 -0.00361 0.00274
O12 0.00132 0.01053 0.00087
O13 0.00442 -0.00242 0.00951
O14 0.00273 -0.00065 -0.00129
O15 0.00487 -0.00313 0.00146
O16 -0.00712 -0.01324 -0.00376
O17 0.00224 -0.01255 0.00622
O18 0.03691 -0.04046 -0.02078
O19 0.00041 0.00495 0.00925
O20 0.00194 -0.00401 0.00328
O21 -0.00015 -0.00777 0.00189
O22 0.00120 0.00415 0.00547
O23 -0.00090 0.00070 0.00012
O24 0.00006 0.01122 -0.00545
O25 -0.00263 0.00064 -0.00392
O26 0.00223 -0.01709 -0.00335
O27 -0.00093 0.00007 0.00613
O28 0.00271 -0.00538 -0.00364
O29 -0.00732 -0.00552 -0.00293
O30 0.00569 -0.00558 -0.00712
O31 -0.02539 -0.05264 0.00733
O32 0.02017 0.01261 0.00459
P1 0.00116 0.00097 -0.00512
P2 -0.00784 -0.00911 -0.00471
P3 -0.00180 0.00389 -0.00493
P4 0.00022 -0.00280 0.00022
P5 0.06307 -0.50019 0.05519
P6 -0.00783 0.02578 0.00063
P7 -0.00120 -0.01824 -0.01201
P8 0.00147 0.00721 0.00238
Ca1 -0.00131 0.00058 -0.00108
Ca2 0.00347 -0.00058 -0.00170
Ca3 0.00182 0.00539 0.00902
Ca4 0.00000 -0.03007 0.00581
Ca5 0.00297 0.01564 -0.00887
Ca6 -0.00136 -0.00059 -0.00009
Sc1 -0.00005 0.00291 0.00258
Sc2 -0.00552 0.00705 -0.01708
Sc3 -0.00932 0.01407 0.01917
Sc4 0.00096 0.00228 -0.00721

O5 moved by 0.00011 0.00108 0.01496
O1 -0.00639 -0.00730 0.01386
O2 -0.00516 0.00442 0.01047
O3 0.00091 -0.00243 -0.00159
O4 -0.00283 -0.00217 0.00419
O5 0.00471 0.01889 -0.11063
O6 0.00222 -0.00440 -0.00638
O7 0.00047 -0.00007 0.00244
O8 -0.00194 0.00346 0.00085
O9 0.02987 -0.04582 0.01159
O10 -0.00599 0.01261 0.00038
O11 -0.00252 -0.00291 0.00136
O12 -0.00380 0.00297 0.00739
O13 0.00335 -0.00085 0.00813
O14 0.00265 -0.00010 0.00297
O15 0.00400 -0.00328 0.00345
O16 0.00396 0.00565 -0.00590
O17 0.00110 0.00448 -0.00541
O18 -0.02697 0.04142 -0.00386
O19 0.00193 -0.00223 -0.00044
O20 0.00279 -0.00328 0.00654
O21 -0.00025 -0.00773 0.00334
O22 0.00271 0.00070 0.00619
O23 -0.00111 0.00529 0.00072
O24 0.00197 0.00341 0.00241
O25 -0.00163 0.00060 -0.00157
O26 -0.00346 0.00295 -0.00591
O27 -0.00118 -0.00434 0.00520
O28 0.00254 -0.00487 -0.00098
O29 -0.00407 -0.00174 0.00320
O30 0.00145 0.00238 -0.00459
O31 -0.00023 -0.00624 -0.02533
O32 0.02006 0.01232 0.00689
P1 0.00188 -0.00042 -0.00998
P2 -0.00731 -0.00776 -0.01039
P3 -0.00164 0.00088 -0.00546
P4 -0.00024 -0.00293 -0.00859
P5 0.00259 -0.01326 0.10002
P6 0.00099 -0.00167 0.01340
P7 -0.00600 0.00066 -0.00980
P8 -0.00103 0.00001 -0.00391
Ca1 -0.00123 0.00012 -0.00395
Ca2 0.00371 0.00073 -0.00462
Ca3 0.00021 -0.00655 0.00118
Ca4 -0.00601 -0.00184 0.02214
Ca5 0.00011 0.00671 0.00974
Ca6 -0.00125 0.00013 -0.00546
Sc1 0.00005 0.00147 -0.00540
Sc2 -0.00833 0.00892 -0.00107
Sc3 0.00416 -0.00946 0.00370
Sc4 0.00020 0.00245 -0.01057

O5 moved by -0.00011 -0.00108 -0.01496
O1 -0.00621 -0.00415 0.00534
O2 -0.00188 0.00072 0.00196
O3 0.00199 -0.00339 -0.00841
O4 -0.00392 -0.00529 -0.00025
O5 -0.00418 -0.02367 0.11165
O6 0.00016 0.00445 0.00230
O7 -0.00151 -0.00039 -0.00479
O8 -0.00160 0.00504 -0.00281
O9 -0.02933 0.04480 -0.01116
O10 -0.00647 0.01248 -0.00470
O11 -0.00055 -0.00093 -0.00485
O12 0.00253 0.00064 -0.00565
O13 -0.00024 0.00297 0.00267
O14 0.00444 -0.00362 -0.00295
O15 0.00683 -0.00166 -0.00288
O16 -0.00049 -0.00215 0.00469
O17 0.00380 -0.00388 0.00925
O18 0.02684 -0.04244 0.00355
O19 0.00193 0.00226 -0.00370
O20 0.00193 -0.00308 0.00200
O21 -0.00011 -0.00594 -0.00110
O22 -0.00110 0.00127 -0.00132
O23 -0.00121 0.00609 -0.00233
O24 -0.00282 -0.00283 -0.00479
O25 -0.00480 0.00232 -0.00878
O26 -0.00357 -0.00016 0.00513
O27 -0.00107 0.00011 -0.00956
O28 0.00259 -0.00858 -0.00865
O29 -0.00515 -0.00342 0.00082
O30 0.00260 0.00074 -0.00520
O31 0.00429 0.00577 0.02315
O32 0.01966 0.01167 0.00152
P1 0.00041 0.00008 0.00298
P2 -0.00836 -0.00736 0.00308
P3 -0.00329 -0.00093 0.00603
P4 0.00028 0.00719 0.00768
P5 -0.00341 0.01754 -0.09675
P6 0.00007 0.00144 -0.01170
P7 0.00299 0.00037 0.00902
P8 0.00102 0.00001 0.00145
Ca1 -0.00137 -0.00032 0.00314
Ca2 0.00361 0.00019 0.00402
Ca3 0.00130 -0.00001 0.00037
Ca4 0.00632 0.00287 -0.02320
Ca5 -0.00104 -0.01019 -0.00402
Ca6 -0.00113 0.00202 0.00341
Sc1 -0.00093 0.00289 0.00859
Sc2 0.00679 -0.00886 0.00463
Sc3 -0.00669 0.00792 -0.00500
Sc4 0.00006 -0.00063 0.00612

O6 moved by 0.01500 -0.00001 0.00002
O1 -0.00630 -0.00538 0.00900
O2 -0.00321 0.00229 0.00555
O3 0.00150 -0.00345 -0.00410
O4 -0.00098 -0.00252 0.00162
O5 0.00246 -0.00144 0.00113
O6 -0.12917 0.02761 0.06640
O7 -0.00081 0.00037 -0.00112
O8 -0.00080 0.00212 -0.00237
O9 0.00094 -0.00895 0.00155
O10 -0.00625 0.01265 -0.00237
O11 -0.00267 -0.00456 -0.00107
O12 -0.00017 0.00693 0.00184
O13 0.01483 0.00043 0.01177
O14 0.00258 -0.00004 -0.00095
O15 0.00557 -0.00248 -0.00008
O16 -0.00735 0.03367 0.01472
O17 -0.01182 0.00000 0.01323
O18 0.00067 -0.00074 0.00018
O19 0.00199 -0.00038 -0.00149
O20 0.00230 -0.00304 0.00388
O21 -0.00019 -0.00693 0.00096
O22 0.00065 0.00096 0.00225
O23 -0.00107 0.00583 -0.00136
O24 -0.00058 0.00012 -0.00124
O25 -0.00339 0.00146 -0.00555
O26 0.02594 -0.03712 -0.03603
O27 -0.00140 -0.00247 -0.00267
O28 0.00258 -0.00686 -0.00517
O29 -0.00450 -0.00255 0.00200
O30 0.00171 0.00207 -0.00551
O31 0.00705 0.00507 -0.00410
O32 0.01988 0.01208 0.00400
P1 0.00102 0.00018 -0.00268
P2 -0.00796 -0.00780 -0.00294
P3 -0.00508 0.00540 -0.00045
P4 0.00253 -0.00175 -0.00226
P5 -0.00810 0.00152 -0.00261
P6 0.10246 -0.04941 -0.06849
P7 -0.00110 0.00088 0.00000
P8 -0.00044 -0.00038 -0.00074
Ca1 -0.00132 -0.00001 -0.00016
Ca2 0.00372 0.00019 -0.00024
Ca3 -0.00799 0.00073 -0.00040
Ca4 0.00271 -0.00104 -0.00134
Ca5 -0.00452 -0.00061 0.00556
Ca6 -0.00116 0.00105 -0.00073
Sc1 -0.00111 0.00168 0.00319
Sc2 0.01544 0.02322 0.01070
Sc3 0.00079 0.00037 0.00004
Sc4 0.00015 0.00102 -0.00139

O6 moved by -0.01500 0.00001 -0.00002
O1 -0.00630 -0.00608 0.01024
O2 -0.00384 0.00286 0.00693
O3 0.00139 -0.00236 -0.00582
O4 -0.00587 -0.00500 0.00234
O5 -0.00161 -0.00009 -0.00100
O6 0.13366 -0.02701 -0.07134
O7 -0.00023 -0.00084 -0.00123
O8 -0.00274 0.00634 0.00049
O9 -0.00084 0.00867 -0.00131
O10 -0.00621 0.01245 -0.00193
O11 -0.00037 0.00073 -0.00238
O12 -0.00101 -0.00331 -0.00022
O13 -0.01164 0.00182 -0.00068
O14 0.00453 -0.00373 0.00096
O15 0.00524 -0.00247 0.00069
O16 0.01103 -0.03001 -0.01576
O17 0.01669 0.00067 -0.00900
O18 -0.00100 -0.00003 -0.00069
O19 0.00185 0.00042 -0.00259
O20 0.00242 -0.00332 0.00468
O21 -0.00017 -0.00676 0.00130
O22 0.00098 0.00102 0.00266
O23 -0.00124 0.00552 -0.00023
O24 -0.00022 0.00056 -0.00108
O25 -0.00302 0.00145 -0.00475
O26 -0.03239 0.03890 0.03435
O27 -0.00083 -0.00179 -0.00154
O28 0.00255 -0.00657 -0.00442
O29 -0.00472 -0.00264 0.00201
O30 0.00235 0.00102 -0.00428
O31 -0.00308 -0.00577 0.00196
O32 0.01985 0.01192 0.00444
P1 0.00127 -0.00051 -0.00439
P2 -0.00771 -0.00733 -0.00443
P3 0.00009 -0.00544 0.00085
P4 -0.00251 0.00608 0.00143
P5 0.00794 -0.00096 0.00665
P6 -0.10306 0.04958 0.07074
P7 -0.00196 0.00009 -0.00088
P8 0.00041 0.00045 -0.00175
Ca1 -0.00128 -0.00019 -0.00069
Ca2 0.00360 0.00071 -0.00040
Ca3 0.00863 -0.00778 0.00233
Ca4 -0.00258 0.00183 0.00044
Ca5 0.00352 -0.00293 0.00019
Ca6 -0.00123 0.00108 -0.00135
Sc1 0.00024 0.00273 -0.00005
Sc2 -0.01738 -0.02314 -0.00715
Sc3 -0.00333 -0.00168 -0.00119
Sc4 0.00011 0.00082 -0.00316

O6 moved by 0.00081 0.01498 -0.00001
O1 -0.00646 -0.00532 0.01082
O2 -0.00382 0.00243 0.00757
O3 -0.00080 -0.00329 0.00194
O4 -0.00125 0.00712 -0.00516
O5 -0.00057 0.01400 -0.00541
O6 0.01885 -0.40867 -0.27966
O7 -0.00006 0.00460 -0.00136
O8 -0.00241 -0.00644 -0.00055
O9 -0.01724 0.02712 -0.01706
O10 -0.00626 0.01319 -0.00015
O11 -0.01020 -0.00217 0.01695
O12 0.00022 0.03004 0.00424
O13 0.01267 -0.00737 0.01600
O14 0.00140 0.00350 -0.00194
O15 0.00448 -0.00339 0.00249
O16 0.01728 0.08173 0.04637
O17 -0.00109 -0.01955 0.01520
O18 0.00399 -0.00160 -0.00886
O19 -0.00042 0.00477 0.00268
O20 0.00285 -0.00388 0.00727
O21 -0.00016 -0.00866 0.00358
O22 0.00169 0.00170 0.00529
O23 -0.00096 0.00552 0.00219
O24 -0.00088 0.00170 -0.00108
O25 -0.00203 0.00056 -0.00268
O26 -0.02778 0.00623 0.02410
O27 -0.00138 -0.00074 0.00101
O28 0.00268 -0.00515 -0.00242
O29 -0.00507 -0.00408 0.00309
O30 0.00166 -0.00125 -0.00194
O31 0.00831 0.00742 -0.01401
O32 0.02049 0.01299 0.00642
P1 0.00115 0.00194 -0.00757
P2 -0.00795 -0.00916 -0.00720
P3 0.00391 0.01410 -0.01531
P4 0.00075 -0.01839 -0.00709
P5 0.00521 -0.01388 0.02757
P6 -0.03429 0.22194 0.15168
P7 -0.00034 -0.00398 -0.00539
P8 0.00032 0.00189 -0.00631
Ca1 -0.00125 0.00043 -0.00461
Ca2 0.00291 -0.00271 -0.00620
Ca3 -0.00114 0.01149 0.02307
Ca4 0.00340 -0.02257 0.00437
Ca5 -0.00236 -0.00541 -0.01058
Ca6 -0.00121 0.00098 -0.00377
Sc1 0.00075 0.00345 0.00389
Sc2 0.02361 0.06369 0.03228
Sc3 -0.00083 0.01260 0.00412
Sc4 -0.00042 0.00052 -0.00790

O6 moved by -0.00081 -0.01498 0.00001
O1 -0.00615 -0.00613 0.00842
O2 -0.00324 0.00272 0.00491
O3 0.00364 -0.00255 -0.01183
O4 -0.00543 -0.01441 0.00907
O5 0.00137 -0.01543 0.00544
O6 -0.02194 0.41260 0.28822
O7 -0.00097 -0.00499 -0.00096
O8 -0.00113 0.01476 -0.00141
O9 0.01683 -0.02692 0.01700
O10 -0.00621 0.01191 -0.00413
O11 0.00687 -0.00177 -0.01999
O12 -0.00136 -0.02583 -0.00250
O13 -0.00935 0.00917 -0.00512
O14 0.00563 -0.00712 0.00196
O15 0.00632 -0.00156 -0.00187
O16 -0.01460 -0.08053 -0.04914
O17 0.00597 0.02035 -0.01045
O18 -0.00426 0.00075 0.00822
O19 0.00427 -0.00470 -0.00680
O20 0.00188 -0.00250 0.00133
O21 -0.00020 -0.00505 -0.00129
O22 -0.00005 0.00028 -0.00038
O23 -0.00136 0.00585 -0.00374
O24 0.00007 -0.00105 -0.00126
O25 -0.00437 0.00234 -0.00760
O26 0.02084 -0.00298 -0.02496
O27 -0.00084 -0.00351 -0.00521
O28 0.00244 -0.00827 -0.00716
O29 -0.00417 -0.00114 0.00094
O30 0.00239 0.00430 -0.00779
O31 -0.00425 -0.00822 0.01170
O32 0.01925 0.01101 0.00204
P1 0.00114 -0.00225 0.00048
P2 -0.00772 -0.00598 -0.00020
P3 -0.00864 -0.01388 0.01571
P4 -0.00071 0.02233 0.00599
P5 -0.00526 0.01455 -0.02316
P6 0.03974 -0.23098 -0.16543
P7 -0.00274 0.00494 0.00452
P8 -0.00034 -0.00182 0.00374
Ca1 -0.00135 -0.00062 0.00373
Ca2 0.00440 0.00358 0.00548
Ca3 0.00210 -0.01848 -0.02104
Ca4 -0.00336 0.02332 -0.00515
Ca5 0.00143 0.00171 0.01627
Ca6 -0.00118 0.00117 0.00166
Sc1 -0.00162 0.00091 -0.00070
Sc2 -0.02276 -0.05760 -0.02565
Sc3 -0.00169 -0.01364 -0.00528
Sc4 0.00068 0.00129 0.00331

O6 moved by 0.00011 0.00108 0.01496
O1 -0.00640 -0.00769 0.01525
O2 -0.00571 0.00432 0.01243
O3 -0.00080 -0.00171 0.00411
O4 -0.00229 -0.00788 0.00290
O5 -0.00071 0.00507 -0.00497
O6 0.06727 -0.30629 -0.41762
O7 -0.00070 -0.00013 0.00091
O8 -0.00406 -0.00231 0.00374
O9 -0.01101 0.00813 -0.01956
O10 -0.00593 0.01275 0.00239
O11 -0.00575 0.00650 0.01429
O12 -0.00051 0.01690 -0.00168
O13 0.00998 0.00310 0.01505
O14 0.00229 -0.00186 -0.00068
O15 0.00321 -0.00368 0.00543
O16 0.00700 0.04030 -0.00368
O17 -0.00243 0.01305 0.06345
O18 0.00436 -0.00515 -0.00799
O19 0.00034 0.00424 0.00091
O20 0.00382 -0.00426 0.01128
O21 -0.00023 -0.00879 0.00560
O22 0.00285 0.00080 0.00727
O23 -0.00042 0.00824 0.00544
O24 -0.00120 -0.00262 0.00185
O25 -0.00056 0.00037 0.00067
O26 -0.02647 0.02153 -0.00045
O27 -0.00185 -0.00138 0.00249
O28 0.00262 -0.00402 0.00070
O29 -0.00355 -0.00450 0.00762
O30 -0.00048 -0.00036 0.00186
O31 -0.00080 -0.00293 -0.01073
O32 0.02046 0.01288 0.00890
P1 0.00203 0.00052 -0.01436
P2 -0.00730 -0.00810 -0.01348
P3 0.00404 0.00480 -0.01889
P4 0.00335 0.00136 -0.00240
P5 0.00448 -0.00240 0.02413
P6 -0.05861 0.18261 0.30332
P7 -0.00141 -0.00014 -0.00798
P8 -0.00136 0.00023 -0.01432
Ca1 -0.00115 0.00005 -0.00849
Ca2 0.00305 -0.00224 -0.00881
Ca3 -0.00256 0.00572 0.02734
Ca4 0.00122 -0.00977 0.00804
Ca5 -0.00312 -0.01020 -0.00528
Ca6 -0.00110 0.00181 -0.00810
Sc1 0.00017 0.00597 -0.00597
Sc2 0.01293 0.01394 0.04018
Sc3 0.00432 0.02361 -0.00832
Sc4 -0.00132 -0.00042 -0.01388

O6 moved by -0.00011 -0.00108 -0.01496
O1 -0.00620 -0.00375 0.00393
O2 -0.00132 0.00080 -0.00001
O3 0.00368 -0.00412 -0.01410
O4 -0.00443 0.00044 0.00100
O5 0.00154 -0.00665 0.00517
O6 -0.07323 0.32823 0.43720
O7 -0.00035 -0.00031 -0.00330
O8 0.00050 0.01077 -0.00569
O9 0.01115 -0.00867 0.01989
O10 -0.00654 0.01235 -0.00672
O11 0.00264 -0.01015 -0.01752
O12 -0.00067 -0.01315 0.00336
O13 -0.00677 -0.00096 -0.00421
O14 0.00480 -0.00185 0.00066
O15 0.00761 -0.00126 -0.00487
O16 -0.00356 -0.03714 0.00288
O17 0.00730 -0.01308 -0.06215
O18 -0.00480 0.00446 0.00762
O19 0.00350 -0.00424 -0.00496
O20 0.00088 -0.00209 -0.00278
O21 -0.00013 -0.00489 -0.00337
O22 -0.00122 0.00119 -0.00238
O23 -0.00191 0.00307 -0.00708
O24 0.00042 0.00336 -0.00420
O25 -0.00587 0.00254 -0.01102
O26 0.01975 -0.01905 0.00004
O27 -0.00038 -0.00289 -0.00671
O28 0.00251 -0.00943 -0.01033
O29 -0.00570 -0.00064 -0.00368
O30 0.00457 0.00346 -0.01170
O31 0.00473 0.00208 0.00877
O32 0.01927 0.01112 -0.00050
P1 0.00025 -0.00085 0.00738
P2 -0.00838 -0.00704 0.00620
P3 -0.00891 -0.00479 0.01942
P4 -0.00332 0.00289 0.00155
P5 -0.00459 0.00307 -0.02036
P6 0.06726 -0.20478 -0.32388
P7 -0.00165 0.00110 0.00711
P8 0.00137 -0.00017 0.01196
Ca1 -0.00145 -0.00025 0.00770
Ca2 0.00427 0.00313 0.00821
Ca3 0.00398 -0.01236 -0.02570
Ca4 -0.00111 0.01063 -0.00899
Ca5 0.00223 0.00677 0.01096
Ca6 -0.00129 0.00030 0.00607
Sc1 -0.00105 -0.00158 0.00922
Sc2 -0.01402 -0.01249 -0.03671
Sc3 -0.00699 -0.02542 0.00718
Sc4 0.00160 0.00229 0.00940

O7 moved by 0.01500 -0.00001 0.00002
O1 0.00824 -0.00907 0.01938
O2 -0.00888 0.00745 0.01230
O3 0.00235 -0.00503 -0.00559
O4 -0.01707 0.01381 -0.01612
O5 0.00016 -0.00056 0.00107
O6 0.00090 0.00047 -0.00223
O7 -0.18559 0.02158 -0.15176
O8 0.00131 0.01217 -0.00689
O9 0.00027 0.00049 0.00072
O10 -0.00522 0.01067 -0.00183
O11 0.00178 0.00171 -0.00304
O12 -0.01122 0.00146 0.01416
O13 0.00024 0.00242 0.00284
O14 0.05331 -0.03499 0.03242
O15 0.00467 -0.00163 0.00184
O16 0.00111 0.00057 0.00032
O17 0.00244 -0.00031 0.00282
O18 -0.00082 0.00017 0.00084
O19 0.00161 0.00006 -0.00043
O20 0.00261 -0.00329 0.00532
O21 -0.00069 -0.00268 0.00015
O22 0.00134 0.00086 0.00378
O23 -0.00113 0.00618 0.00019
O24 -0.00045 -0.00003 -0.00016
O25 -0.00278 0.00206 -0.00369
O26 -0.00331 0.00120 0.00000
O27 -0.00150 -0.00225 -0.00089
O28 0.00217 -0.00677 -0.00336
O29 -0.00429 -0.00244 0.00298
O30 0.00158 0.00171 -0.00385
O31 0.00196 0.00027 -0.00006
O32 0.01860 0.01057 0.00551
P1 0.00289 -0.00525 -0.00830
P2 -0.00621 -0.00373 -0.01042
P3 -0.00490 -0.00440 0.00470
P4 0.13010 -0.03152 0.11209
P5 0.00036 -0.00064 0.00018
P6 0.00107 0.00121 0.00042
P7 -0.00129 0.00064 -0.00288
P8 -0.00013 -0.00039 -0.00308
Ca1 -0.00139 -0.00067 -0.00085
Ca2 0.01349 0.01252 -0.00358
Ca3 -0.00223 0.00111 0.00067
Ca4 -0.00019 0.00076 -0.00347
Ca5 -0.00055 -0.00159 0.00145
Ca6 -0.00110 0.00129 -0.00232
Sc1 0.00801 0.00974 0.01419
Sc2 -0.00053 -0.00588 0.00214
Sc3 -0.00092 -0.00097 -0.00262
Sc4 -0.00019 0.00091 -0.00509

O7 moved by -0.01500 0.00001 -0.00002
O1 -0.02071 -0.00243 0.00024
O2 0.00170 -0.00229 0.00022
O3 0.00053 -0.00080 -0.00442
O4 0.01002 -0.02176 0.02050
O5 0.00067 -0.00101 -0.00090
O6 0.00149 -0.00046 -0.00183
O7 0.18309 -0.02570 0.15310
O8 -0.00481 -0.00348 0.00482
O9 -0.00017 -0.00082 -0.00040
O10 -0.00724 0.01438 -0.00247
O11 -0.00481 -0.00553 -0.00048
O12 0.01039 0.00225 -0.01208
O13 0.00282 -0.00027 0.00793
O14 -0.04713 0.03215 -0.03353
O15 0.00614 -0.00330 -0.00123
O16 0.00235 0.00289 -0.00151
O17 0.00245 0.00085 0.00105
O18 0.00043 -0.00090 -0.00128
O19 0.00224 -0.00005 -0.00364
O20 0.00211 -0.00307 0.00323
O21 0.00033 -0.01096 0.00209
O22 0.00030 0.00112 0.00114
O23 -0.00119 0.00517 -0.00178
O24 -0.00034 0.00072 -0.00216
O25 -0.00363 0.00086 -0.00662
O26 -0.00372 0.00151 -0.00077
O27 -0.00074 -0.00202 -0.00331
O28 0.00294 -0.00667 -0.00620
O29 -0.00494 -0.00273 0.00103
O30 0.00248 0.00138 -0.00594
O31 0.00199 -0.00106 -0.00195
O32 0.02109 0.01340 0.00294
P1 -0.00060 0.00485 0.00123
P2 -0.00940 -0.01128 0.00295
P3 -0.00001 0.00426 -0.00408
P4 -0.12964 0.03757 -0.11739
P5 -0.00048 0.00125 0.00373
P6 -0.00004 -0.00133 0.00123
P7 -0.00178 0.00034 0.00198
P8 0.00011 0.00044 0.00062
Ca1 -0.00121 0.00046 0.00004
Ca2 -0.00603 -0.01189 0.00321
Ca3 0.00383 -0.00759 0.00092
Ca4 0.00027 0.00013 0.00246
Ca5 -0.00039 -0.00192 0.00428
Ca6 -0.00129 0.00084 0.00024
Sc1 -0.00724 -0.00371 -0.01049
Sc2 -0.00104 0.00577 0.00131
Sc3 -0.00167 -0.00052 0.00145
Sc4 0.00045 0.00092 0.00053

O7 moved by 0.00081 0.01498 -0.00001
O1 -0.00319 -0.01846 0.01748
O2 -0.00848 0.01669 0.02296
O3 -0.00309 0.00862 -0.00362
O4 0.00672 0.04191 -0.06500
O5 0.00022 -0.00204 0.00040
O6 0.00177 0.00480 -0.00231
O7 0.01259 -0.24825 0.19003
O8 0.00091 0.02236 -0.00226
O9 0.00116 0.00001 0.00180
O10 -0.00454 0.00934 -0.00481
O11 0.00242 0.00563 0.00220
O12 0.00423 -0.01381 0.03670
O13 0.00096 0.00764 0.00740
O14 -0.00433 -0.01676 -0.01148
O15 0.00403 -0.00034 0.00237
O16 0.00204 0.00130 -0.00339
O17 0.00207 0.00173 0.00017
O18 -0.00037 -0.00016 0.00032
O19 0.00208 -0.00072 -0.00212
O20 0.00206 -0.00239 0.00285
O21 -0.00171 0.00427 -0.00178
O22 0.00080 0.00046 0.00217
O23 -0.00124 0.00620 -0.00101
O24 -0.00035 0.00013 -0.00150
O25 -0.00275 0.00365 -0.00241
O26 -0.00419 0.00248 -0.00337
O27 -0.00130 -0.00247 -0.00227
O28 0.00194 -0.01002 -0.00599
O29 -0.00463 -0.00221 0.00127
O30 0.00220 0.00199 -0.00576
O31 0.00190 0.00007 0.00007
O32 0.01544 0.00970 -0.00125
P1 0.00665 -0.01389 -0.01362
P2 -0.00342 0.00233 -0.00579
P3 -0.00286 -0.02262 -0.00611
P4 -0.04030 0.16352 -0.12960
P5 -0.00029 0.00109 0.00001
P6 0.00253 -0.00346 0.00452
P7 -0.00136 0.00111 0.00006
P8 0.00025 -0.00115 0.00040
Ca1 -0.00153 -0.00433 0.00206
Ca2 0.01677 0.02451 -0.00739
Ca3 -0.00501 -0.01048 0.00693
Ca4 -0.00035 0.00367 -0.00172
Ca5 -0.00057 -0.00111 0.00456
Ca6 -0.00128 0.00158 0.00139
Sc1 0.00927 0.03699 -0.01389
Sc2 -0.00243 -0.00960 -0.00670
Sc3 -0.00146 -0.00224 0.00020
Sc4 0.00000 0.00273 -0.00321

O7 moved by -0.00081 -0.01498 0.00001
O1 -0.00938 0.00702 0.00164
O2 0.00144 -0.01146 -0.01041
O3 0.00606 -0.01458 -0.00640
O4 -0.01310 -0.04836 0.06703
O5 0.00061 0.00047 -0.00021
O6 0.00060 -0.00477 -0.00177
O7 -0.01405 0.24775 -0.19003
O8 -0.00443 -0.01391 0.00023
O9 -0.00106 -0.00031 -0.00145
O10 -0.00796 0.01581 0.00056
O11 -0.00552 -0.00951 -0.00580
O12 -0.00516 0.01781 -0.03456
O13 0.00210 -0.00552 0.00333
O14 0.01164 0.01255 0.01161
O15 0.00678 -0.00463 -0.00176
O16 0.00141 0.00214 0.00221
O17 0.00282 -0.00119 0.00371
O18 -0.00003 -0.00057 -0.00074
O19 0.00176 0.00073 -0.00193
O20 0.00266 -0.00397 0.00572
O21 0.00136 -0.01805 0.00408
O22 0.00084 0.00152 0.00276
O23 -0.00108 0.00515 -0.00058
O24 -0.00044 0.00056 -0.00080
O25 -0.00365 -0.00076 -0.00788
O26 -0.00283 0.00025 0.00257
O27 -0.00094 -0.00180 -0.00193
O28 0.00319 -0.00338 -0.00362
O29 -0.00459 -0.00296 0.00275
O30 0.00186 0.00110 -0.00402
O31 0.00206 -0.00085 -0.00208
O32 0.02434 0.01434 0.00974
P1 -0.00435 0.01363 0.00657
P2 -0.01227 -0.01761 -0.00148
P3 -0.00206 0.02268 0.00681
P4 0.03872 -0.16039 0.12533
P5 0.00018 -0.00049 0.00386
P6 -0.00147 0.00335 -0.00283
P7 -0.00170 -0.00014 -0.00097
P8 -0.00027 0.00121 -0.00289
Ca1 -0.00107 0.00415 -0.00292
Ca2 -0.01058 -0.02550 0.00822
Ca3 0.00649 0.00408 -0.00539
Ca4 0.00043 -0.00276 0.00066
Ca5 -0.00037 -0.00239 0.00117
Ca6 -0.00111 0.00054 -0.00350
Sc1 -0.00789 -0.03024 0.01783
Sc2 0.00087 0.00938 0.01030
Sc3 -0.00113 0.00074 -0.00139
Sc4 0.00025 -0.00088 -0.00135

O7 moved by 0.00011 0.00108 0.01496
O1 -0.00339 -0.00170 0.01762
O2 -0.00265 0.01441 0.01175
O3 0.00451 -0.00849 -0.01417
O4 -0.01011 -0.05102 0.01911
O5 -0.00044 -0.00053 0.00369
O6 0.00127 0.00013 0.00006
O7 -0.14360 0.17223 -0.50143
O8 -0.00023 0.00844 -0.01051
O9 0.00315 0.00218 0.00437
O10 -0.00555 0.01088 0.00199
O11 0.00209 -0.00039 -0.01229
O12 0.01860 0.01393 0.06421
O13 -0.00311 0.00293 -0.00292
O14 0.02452 -0.01531 -0.00742
O15 0.00365 -0.00237 0.00361
O16 0.00168 -0.00053 0.00282
O17 0.00267 -0.00176 0.00656
O18 -0.00284 0.00167 0.00467
O19 0.00058 0.00042 0.00486
O20 0.00374 -0.00451 0.00975
O21 -0.00072 -0.00857 0.00298
O22 0.00299 0.00095 0.00818
O23 -0.00096 0.00727 0.00330
O24 -0.00065 -0.00109 0.00342
O25 -0.00144 0.00108 -0.00064
O26 -0.00359 0.00049 0.00280
O27 -0.00254 -0.00241 0.00289
O28 0.00303 -0.00298 0.00199
O29 -0.00319 -0.00223 0.00680
O30 0.00000 0.00203 0.00012
O31 0.00212 0.00159 0.00314
O32 0.02307 0.00762 0.01386
P1 0.00401 -0.00309 -0.01146
P2 -0.01129 -0.00647 -0.01839
P3 -0.00347 0.00072 0.01851
P4 0.10960 -0.10497 0.36587
P5 0.00082 -0.00173 -0.00688
P6 0.00060 0.00319 -0.00635
P7 -0.00065 0.00073 -0.01094
P8 -0.00076 -0.00066 -0.01025
Ca1 -0.00139 0.00195 -0.00172
Ca2 -0.00251 -0.00601 0.01596
Ca3 0.00398 0.00333 -0.00028
Ca4 -0.00103 0.00232 -0.01183
Ca5 -0.00060 -0.00143 -0.00346
Ca6 -0.00086 0.00144 -0.00935
Sc1 -0.00455 -0.01214 0.05069
Sc2 -0.00373 -0.01943 0.00732
Sc3 0.00042 -0.00133 -0.01019
Sc4 -0.00127 -0.00077 -0.01246

O7 moved by -0.00011 -0.00108 -0.01496
O1 -0.00908 -0.00969 0.00163
O2 -0.00434 -0.00916 0.00069
O3 -0.00164 0.00270 0.00418
O4 0.00340 0.04455 -0.01521
O5 0.00129 -0.00103 -0.00356
O6 0.00109 -0.00016 -0.00414
O7 0.15861 -0.18795 0.53112
O8 -0.00332 -0.00003 0.00861
O9 -0.00312 -0.00255 -0.00409
O10 -0.00691 0.01422 -0.00634
O11 -0.00520 -0.00346 0.00890
O12 -0.02040 -0.01083 -0.06515
O13 0.00627 -0.00085 0.01382
O14 -0.01765 0.01175 0.00777
O15 0.00719 -0.00257 -0.00306
O16 0.00177 0.00402 -0.00400
O17 0.00222 0.00231 -0.00271
O18 0.00248 -0.00243 -0.00517
O19 0.00328 -0.00040 -0.00900
O20 0.00097 -0.00185 -0.00125
O21 0.00036 -0.00509 -0.00075
O22 -0.00137 0.00104 -0.00333
O23 -0.00136 0.00407 -0.00493
O24 -0.00014 0.00179 -0.00578
O25 -0.00500 0.00184 -0.00971
O26 -0.00342 0.00223 -0.00358
O27 0.00033 -0.00185 -0.00715
O28 0.00210 -0.01047 -0.01164
O29 -0.00605 -0.00295 -0.00285
O30 0.00408 0.00106 -0.00996
O31 0.00183 -0.00242 -0.00522
O32 0.01670 0.01629 -0.00534
P1 -0.00172 0.00277 0.00449
P2 -0.00440 -0.00868 0.01115
P3 -0.00145 -0.00072 -0.01807
P4 -0.12490 0.12401 -0.39675
P5 -0.00096 0.00236 0.01090
P6 0.00041 -0.00332 0.00805
P7 -0.00243 0.00024 0.01016
P8 0.00076 0.00073 0.00787
Ca1 -0.00121 -0.00215 0.00094
Ca2 0.00962 0.00638 -0.01653
Ca3 -0.00245 -0.00979 0.00176
Ca4 0.00113 -0.00150 0.01098
Ca5 -0.00034 -0.00209 0.00924
Ca6 -0.00153 0.00069 0.00733
Sc1 0.00376 0.01665 -0.04743
Sc2 0.00222 0.01977 -0.00403
Sc3 -0.00303 -0.00012 0.00912
Sc4 0.00155 0.00261 0.00802

O8 moved by 0.01500 -0.00001 0.00002
O1 -0.00784 -0.00355 0.00617
O2 0.00507 0.00271 -0.00129
O3 -0.01256 -0.01703 -0.00892
O4 0.00495 0.00214 0.00541
O5 0.00038 -0.00066 -0.00009
O6 0.00216 -0.00066 -0.00427
O7 0.00249 0.00222 0.00015
O8 -0.11084 0.03052 -0.01288
O9 -0.00108 -0.00022 -0.00038
O10 -0.00661 0.01329 -0.00266
O11 0.01205 0.04271 -0.01724
O12 0.00102 0.00445 0.00110
O13 0.00475 -0.03118 0.03074
O14 0.00326 -0.00677 -0.00059
O15 0.00637 -0.00340 0.00017
O16 0.00122 0.00131 -0.00058
O17 0.00236 0.00023 0.00106
O18 -0.00001 -0.00041 -0.00063
O19 0.00202 -0.00007 -0.00242
O20 0.00229 -0.00309 0.00390
O21 0.00148 -0.00799 0.00275
O22 0.00067 0.00098 0.00205
O23 -0.00120 0.00551 -0.00112
O24 -0.00037 0.00051 -0.00150
O25 -0.00322 0.00074 -0.00570
O26 -0.00333 0.00111 -0.00086
O27 -0.00104 -0.00214 -0.00247
O28 0.00263 -0.00688 -0.00555
O29 -0.00471 -0.00259 0.00163
O30 0.00219 0.00152 -0.00528
O31 0.00239 -0.00037 -0.00135
O32 0.02067 0.01240 0.00385
P1 -0.00254 0.00541 -0.00162
P2 -0.00874 -0.00881 -0.00114
P3 0.08081 -0.04132 0.00449
P4 -0.00559 0.00071 -0.00072
P5 0.00022 0.00029 0.00226
P6 0.00015 0.00171 0.00249
P7 -0.00156 0.00042 0.00029
P8 0.00005 0.00010 -0.00055
Ca1 -0.00061 -0.00078 -0.00019
Ca2 0.00175 -0.00205 -0.00417
Ca3 0.00873 -0.00197 0.00428
Ca4 -0.00004 0.00036 -0.00023
Ca5 -0.00045 -0.00165 0.00332
Ca6 -0.00119 0.00089 -0.00046
Sc1 0.01569 0.01068 0.00013
Sc2 -0.01321 0.00037 0.00989
Sc3 -0.00152 -0.00094 0.00019
Sc4 0.00044 0.00120 -0.00150

O8 moved by -0.01500 0.00001 -0.00002
O1 -0.00474 -0.00797 0.01310
O2 -0.01221 0.00240 0.01398
O3 0.01566 0.01106 -0.00105
O4 -0.01181 -0.00983 -0.00159
O5 0.00046 -0.00093 0.00025
O6 0.00022 0.00071 0.00019
O7 -0.00359 -0.00278 -0.00251
O8 0.10589 -0.01848 0.01048
O9 0.00116 -0.00015 0.00071
O10 -0.00585 0.01178 -0.00167
O11 -0.01503 -0.04600 0.01359
O12 -0.00221 -0.00087 0.00053
O13 -0.00133 0.03346 -0.02015
O14 0.00379 0.00307 0.00059
O15 0.00442 -0.00152 0.00044
O16 0.00223 0.00217 -0.00062
O17 0.00253 0.00031 0.00280
O18 -0.00037 -0.00033 0.00018
O19 0.00183 0.00008 -0.00167
O20 0.00242 -0.00327 0.00462
O21 -0.00183 -0.00562 -0.00050
O22 0.00096 0.00100 0.00285
O23 -0.00112 0.00584 -0.00049
O24 -0.00043 0.00018 -0.00084
O25 -0.00318 0.00220 -0.00460
O26 -0.00367 0.00161 0.00008
O27 -0.00119 -0.00213 -0.00176
O28 0.00249 -0.00658 -0.00407
O29 -0.00453 -0.00259 0.00235
O30 0.00188 0.00157 -0.00453
O31 0.00157 -0.00044 -0.00068
O32 0.01905 0.01156 0.00454
P1 0.00487 -0.00587 -0.00553
P2 -0.00691 -0.00624 -0.00621
P3 -0.08475 0.03803 -0.00341
P4 0.00572 0.00368 -0.00015
P5 -0.00035 0.00035 0.00167
P6 0.00087 -0.00187 -0.00079
P7 -0.00151 0.00056 -0.00114
P8 -0.00006 -0.00005 -0.00188
Ca1 -0.00199 0.00054 -0.00056
Ca2 0.00555 0.00300 0.00362
Ca3 -0.00716 -0.00460 -0.00264
Ca4 0.00013 0.00052 -0.00070
Ca5 -0.00049 -0.00186 0.00244
Ca6 -0.00120 0.00124 -0.00159
Sc1 -0.01658 -0.00683 0.00322
Sc2 0.01161 -0.00027 -0.00659
Sc3 -0.00108 -0.00054 -0.00132
Sc4 -0.00017 0.00065 -0.00302

O8 moved by 0.00081 0.01498 -0.00001
O1 -0.01025 0.01070 -0.00769
O2 0.00775 -0.00746 -0.01254
O3 -0.01528 0.04838 0.01988
O4 0.00503 0.00598 0.01187
O5 -0.00024 0.00268 -0.00097
O6 -0.00089 -0.01055 -0.00791
O7 0.00737 0.01755 0.00173
O8 0.01978 -0.65902 0.08710
O9 -0.00374 0.00513 -0.00695
O10 -0.00698 0.01876 -0.00213
O11 0.02893 0.04761 -0.02296
O12 -0.00320 0.02275 0.01085
O13 -0.03102 0.03498 -0.03638
O14 -0.01132 0.02760 0.01391
O15 0.00699 -0.00654 -0.00446
O16 -0.00042 -0.00060 0.00204
O17 0.00274 -0.00161 0.00098
O18 0.00109 -0.00069 -0.00328
O19 0.00211 0.00028 -0.00313
O20 0.00213 -0.00312 0.00442
O21 0.00056 -0.01707 0.00525
O22 -0.00003 0.00167 0.00071
O23 -0.00109 0.00405 -0.00218
O24 -0.00036 0.00172 -0.00268
O25 -0.00455 -0.00214 -0.00882
O26 -0.00063 -0.00140 0.00136
O27 -0.00055 -0.00174 -0.00371
O28 0.00358 -0.00467 -0.00738
O29 -0.00506 -0.00306 0.00086
O30 0.00272 0.00077 -0.00591
O31 0.00270 0.00145 -0.00561
O32 0.02274 0.01919 0.00645
P1 -0.00288 0.02179 0.00975
P2 -0.01422 -0.02335 0.00809
P3 -0.02572 0.46730 -0.06058
P4 0.01428 -0.02233 -0.01408
P5 0.00084 -0.00425 0.00920
P6 -0.00106 0.00981 0.00509
P7 -0.00155 -0.00109 0.00240
P8 -0.00036 0.00197 0.00021
Ca1 -0.00162 0.00527 -0.01106
Ca2 0.00501 -0.01533 -0.01173
Ca3 0.00219 0.01730 -0.00680
Ca4 -0.00012 -0.00322 -0.00167
Ca5 -0.00050 -0.00173 0.00332
Ca6 -0.00108 -0.00013 -0.00018
Sc1 0.00255 0.00961 0.00841
Sc2 0.00506 -0.01444 0.03081
Sc3 -0.00183 0.00057 0.00305
Sc4 0.00040 0.00068 0.00301

O8 moved by -0.00081 -0.01498 0.00001
O1 -0.00226 -0.02229 0.02714
O2 -0.01490 0.01288 0.02506
O3 0.01762 -0.05300 -0.02923
O4 -0.01184 -0.01327 -0.00812
O5 0.00108 -0.00424 0.00112
O6 0.00322 0.01049 0.00388
O7 -0.00860 -0.01815 -0.00422
O8 -0.01676 0.61841 -0.08084
O9 0.00379 -0.00549 0.00724
O10 -0.00547 0.00628 -0.00212
O11 -0.03123 -0.05040 0.01896
O12 0.00209 -0.01914 -0.00930
O13 0.03374 -0.03285 0.04663
O14 0.01868 -0.03186 -0.01431
O15 0.00381 0.00162 0.00500
O16 0.00384 0.00411 -0.00319
O17 0.00217 0.00213 0.00292
O18 -0.00146 -0.00006 0.00281
O19 0.00174 -0.00026 -0.00096
O20 0.00259 -0.00326 0.00413
O21 -0.00096 0.00337 -0.00305
O22 0.00166 0.00032 0.00419
O23 -0.00123 0.00729 0.00058
O24 -0.00043 -0.00104 0.00035
O25 -0.00189 0.00506 -0.00152
O26 -0.00635 0.00413 -0.00209
O27 -0.00167 -0.00252 -0.00051
O28 0.00154 -0.00873 -0.00217
O29 -0.00417 -0.00212 0.00314
O30 0.00135 0.00232 -0.00389
O31 0.00126 -0.00227 0.00355
O32 0.01696 0.00479 0.00202
P1 0.00523 -0.02217 -0.01668
P2 -0.00141 0.00828 -0.01563
P3 0.01643 -0.41622 0.05271
P4 -0.01438 0.02641 0.01341
P5 -0.00096 0.00487 -0.00523
P6 0.00207 -0.00996 -0.00346
P7 -0.00152 0.00205 -0.00326
P8 0.00034 -0.00189 -0.00267
Ca1 -0.00099 -0.00534 0.01029
Ca2 0.00232 0.01635 0.01108
Ca3 -0.00072 -0.02397 0.00797
Ca4 0.00021 0.00406 0.00076
Ca5 -0.00044 -0.00179 0.00242
Ca6 -0.00131 0.00226 -0.00191
Sc1 -0.00520 -0.00899 -0.00399
Sc2 -0.00667 0.01468 -0.02731
Sc3 -0.00076 -0.00202 -0.00419
Sc4 -0.00015 0.00112 -0.00751

O8 moved by 0.00011 0.00108 0.01496
O1 -0.00609 -0.00700 0.00967
O2 -0.00912 -0.00228 0.01172
O3 -0.00904 0.04159 -0.01259
O4 0.00077 0.00453 -0.00559
O5 0.00052 -0.00112 0.00188
O6 -0.00037 -0.00019 0.00223
O7 -0.00576 0.00011 -0.01040
O8 -0.01192 0.04393 -0.13972
O9 0.00168 -0.00231 0.00366
O10 -0.00574 0.01352 -0.00051
O11 -0.00290 -0.01373 -0.02027
O12 -0.00041 -0.00128 -0.00257
O13 0.02932 -0.04905 0.01974
O14 0.00315 0.00566 -0.00752
O15 0.00463 -0.00339 0.00686
O16 -0.00041 0.00368 0.00361
O17 0.00331 -0.00189 0.00736
O18 -0.00178 0.00042 0.00296
O19 0.00088 0.00091 0.00234
O20 0.00321 -0.00322 0.00870
O21 0.00079 -0.00514 0.00336
O22 0.00266 0.00022 0.00680
O23 -0.00114 0.00749 0.00304
O24 -0.00060 -0.00123 0.00215
O25 -0.00086 0.00071 -0.00056
O26 -0.00089 0.00140 0.00532
O27 -0.00230 -0.00254 0.00199
O28 0.00258 -0.00622 -0.00242
O29 -0.00340 -0.00212 0.00563
O30 0.00035 0.00187 -0.00066
O31 0.00187 -0.00098 0.00178
O32 0.01926 0.01310 0.00593
P1 -0.00013 -0.00269 -0.01423
P2 -0.00793 -0.00812 -0.00690
P3 -0.00167 -0.02945 0.11059
P4 0.00247 -0.00176 0.01361
P5 0.00023 0.00099 -0.00368
P6 -0.00101 -0.00008 -0.00744
P7 -0.00103 0.00131 -0.00806
P8 -0.00050 -0.00137 -0.00874
Ca1 -0.00086 -0.00450 -0.00944
Ca2 0.00571 -0.00240 0.00553
Ca3 0.00307 -0.00485 0.01809
Ca4 0.00028 -0.00040 -0.00295
Ca5 -0.00039 -0.00261 -0.00316
Ca6 -0.00115 0.00113 -0.00535
Sc1 -0.00058 0.00776 0.02981
Sc2 -0.00871 0.00857 -0.00119
Sc3 0.00017 0.00036 -0.00819
Sc4 -0.00024 0.00264 -0.01229

O8 moved by -0.00011 -0.00108 -0.01496
O1 -0.00651 -0.00448 0.00953
O2 0.00193 0.00738 0.00081
O3 0.01177 -0.04711 0.00245
O4 -0.00756 -0.01205 0.00958
O5 0.00031 -0.00048 -0.00172
O6 0.00279 0.00031 -0.00628
O7 0.00472 -0.00063 0.00806
O8 0.00906 -0.03249 0.13951
O9 -0.00159 0.00194 -0.00330
O10 -0.00673 0.01156 -0.00384
O11 -0.00030 0.00963 0.01710
O12 -0.00076 0.00489 0.00425
O13 -0.02671 0.05190 -0.00892
O14 0.00395 -0.00948 0.00755
O15 0.00621 -0.00154 -0.00624
O16 0.00393 -0.00022 -0.00487
O17 0.00156 0.00248 -0.00354
O18 0.00141 -0.00116 -0.00341
O19 0.00298 -0.00091 -0.00646
O20 0.00150 -0.00313 -0.00020
O21 -0.00112 -0.00847 -0.00114
O22 -0.00104 0.00175 -0.00192
O23 -0.00119 0.00386 -0.00466
O24 -0.00019 0.00191 -0.00450
O25 -0.00556 0.00222 -0.00977
O26 -0.00620 0.00136 -0.00619
O27 0.00007 -0.00173 -0.00623
O28 0.00254 -0.00725 -0.00722
O29 -0.00584 -0.00305 -0.00166
O30 0.00372 0.00123 -0.00918
O31 0.00208 0.00017 -0.00379
O32 0.02046 0.01086 0.00244
P1 0.00241 0.00225 0.00719
P2 -0.00773 -0.00694 -0.00039
P3 -0.00283 0.02660 -0.10932
P4 -0.00244 0.00613 -0.01452
P5 -0.00036 -0.00033 0.00759
P6 0.00208 -0.00016 0.00915
P7 -0.00204 -0.00033 0.00725
P8 0.00049 0.00142 0.00635
Ca1 -0.00172 0.00420 0.00867
Ca2 0.00161 0.00338 -0.00605
Ca3 -0.00189 -0.00243 -0.01894
Ca4 -0.00020 0.00132 0.00200
Ca5 -0.00055 -0.00089 0.00896
Ca6 -0.00124 0.00101 0.00333
Sc1 -0.00017 -0.00334 -0.02674
Sc2 0.00717 -0.00853 0.00433
Sc3 -0.00277 -0.00187 0.00708
Sc4 0.00052 -0.00078 0.00780

O9 moved by 0.01500 -0.00001 0.00002
O1 -0.00638 -0.00677 0.01278
O2 -0.00468 0.00368 0.00944
O3 -0.00027 -0.00257 -0.00071
O4 -0.00244 -0.00126 0.00239
O5 0.01260 -0.03174 0.03185
O6 0.00202 -0.01723 -0.01204
O7 -0.00030 0.00088 0.00192
O8 -0.00290 0.00047 0.00098
O9 -0.29826 0.06794 -0.26401
O10 -0.00604 0.01268 0.00029
O11 -0.00623 -0.00556 0.00790
O12 0.01888 0.02159 0.01259
O13 0.01741 -0.00225 0.00788
O14 0.00198 -0.00102 0.00024
O15 0.00425 -0.00319 0.00295
O16 0.00067 -0.00108 -0.00525
O17 0.00267 0.00344 -0.00388
O18 -0.01338 0.00074 -0.00174
O19 0.00221 -0.00088 -0.00194
O20 0.00315 -0.00330 0.00745
O21 -0.00022 -0.00790 0.00343
O22 0.00230 0.00020 0.00528
O23 -0.00120 0.00698 0.00129
O24 -0.00023 -0.00145 0.00255
O25 -0.00184 0.00078 -0.00214
O26 -0.00140 -0.00061 -0.00520
O27 -0.00168 -0.00319 0.00112
O28 0.00256 -0.00529 -0.00171
O29 -0.00257 -0.00138 0.00540
O30 0.00051 0.00302 -0.00246
O31 0.07198 0.01156 0.02994
O32 0.02018 0.01244 0.00676
P1 0.00163 0.00022 -0.00903
P2 -0.00756 -0.00789 -0.00914
P3 0.00415 0.00401 -0.00727
P4 0.00388 -0.00606 -0.00745
P5 0.16267 -0.03164 0.15438
P6 -0.00382 0.00522 0.01759
P7 -0.00332 0.00363 -0.00580
P8 -0.00102 -0.00157 -0.00585
Ca1 -0.00123 -0.00001 -0.00437
Ca2 0.00338 -0.00061 -0.00512
Ca3 0.00149 -0.00102 0.00616
Ca4 -0.00024 0.00258 0.01085
Ca5 0.00101 0.00284 0.00243
Ca6 -0.00119 0.00101 -0.00528
Sc1 -0.00029 0.00291 -0.00229
Sc2 0.03098 -0.01560 0.03473
Sc3 -0.00349 -0.00905 -0.00937
Sc4 -0.00042 0.00126 -0.00850

O9 moved by -0.01500 0.00001 -0.00002
O1 -0.00622 -0.00469 0.00648
O2 -0.00237 0.00147 0.00306
O3 0.00313 -0.00324 -0.00917
O4 -0.00430 -0.00616 0.00156
O5 -0.01123 0.03044 -0.03191
O6 0.00022 0.01706 0.00778
O7 -0.00074 -0.00132 -0.00422
O8 -0.00065 0.00791 -0.00288
O9 0.29978 -0.06881 0.27524
O10 -0.00643 0.01242 -0.00457
O11 0.00298 0.00168 -0.01119
O12 -0.01973 -0.01733 -0.01056
O13 -0.01395 0.00417 0.00316
O14 0.00506 -0.00271 -0.00024
O15 0.00655 -0.00177 -0.00233
O16 0.00276 0.00450 0.00398
O17 0.00220 -0.00284 0.00763
O18 0.01298 -0.00126 0.00242
O19 0.00164 0.00085 -0.00215
O20 0.00157 -0.00306 0.00112
O21 -0.00014 -0.00580 -0.00115
O22 -0.00065 0.00177 -0.00035
O23 -0.00112 0.00439 -0.00287
O24 -0.00057 0.00212 -0.00484
O25 -0.00456 0.00212 -0.00814
O26 -0.00562 0.00330 0.00435
O27 -0.00056 -0.00109 -0.00531
O28 0.00257 -0.00813 -0.00786
O29 -0.00666 -0.00374 -0.00135
O30 0.00354 0.00012 -0.00732
O31 -0.06904 -0.01281 -0.03341
O32 0.01955 0.01157 0.00170
P1 0.00067 -0.00055 0.00193
P2 -0.00812 -0.00725 0.00173
P3 -0.00903 -0.00397 0.00765
P4 -0.00372 0.01020 0.00646
P5 -0.16839 0.03416 -0.16381
P6 0.00484 -0.00528 -0.01567
P7 0.00025 -0.00259 0.00488
P8 0.00096 0.00158 0.00334
Ca1 -0.00137 -0.00020 0.00348
Ca2 0.00394 0.00149 0.00443
Ca3 0.00003 -0.00541 -0.00451
Ca4 0.00088 -0.00125 -0.01191
Ca5 -0.00194 -0.00630 0.00336
Ca6 -0.00120 0.00112 0.00315
Sc1 -0.00060 0.00150 0.00543
Sc2 -0.02907 0.01367 -0.02879
Sc3 0.00121 0.00735 0.00827
Sc4 0.00068 0.00059 0.00390

O9 moved by 0.00081 0.01498 -0.00001
O1 -0.00629 -0.00589 0.00934
O2 -0.00344 0.00305 0.00569
O3 0.00197 -0.00371 -0.00910
O4 -0.00253 -0.00055 0.00266
O5 -0.03407 0.02165 -0.04552
O6 -0.00743 0.02630 0.00390
O7 0.00014 -0.00005 0.00134
O8 -0.00186 0.00934 -0.00337
O9 0.05112 -0.12755 0.06698
O10 -0.00622 0.01201 -0.00294
O11 -0.00055 -0.00137 -0.00847
O12 0.00853 0.00154 0.01325
O13 -0.00123 0.00697 -0.00546
O14 0.00339 0.00057 0.00249
O15 0.00588 -0.00184 -0.00086
O16 0.00376 0.01240 0.00223
O17 0.00281 0.00238 0.00526
O18 -0.00002 -0.02206 0.01288
O19 0.00147 0.00053 -0.00774
O20 0.00231 -0.00308 0.00372
O21 -0.00023 -0.00594 -0.00007
O22 0.00022 0.00037 0.00023
O23 -0.00123 0.00669 -0.00130
O24 -0.00116 -0.00289 -0.00154
O25 -0.00381 0.00209 -0.00641
O26 -0.00610 0.00723 0.00376
O27 -0.00040 -0.00195 -0.00524
O28 0.00250 -0.00754 -0.00594
O29 -0.00437 -0.00249 0.00229
O30 0.00162 0.00206 -0.00457
O31 0.01443 -0.01744 0.01357
O32 0.01961 0.01131 0.00336
P1 0.00120 -0.00140 -0.00152
P2 -0.00782 -0.00636 -0.00234
P3 -0.00105 -0.00363 0.01155
P4 -0.00062 -0.00425 -0.00753
P5 -0.01474 0.09669 -0.03139
P6 0.00191 -0.01770 -0.01392
P7 -0.00194 0.00455 0.00634
P8 0.00014 -0.00108 -0.00113
Ca1 -0.00133 -0.00031 0.00148
Ca2 0.00397 0.00281 0.00167
Ca3 -0.00003 -0.01222 -0.00031
Ca4 0.00090 0.00685 -0.00141
Ca5 -0.00158 -0.00945 0.00446
Ca6 -0.00115 0.00177 0.00011
Sc1 -0.00073 -0.00123 0.00076
Sc2 -0.01578 0.02255 -0.00652
Sc3 -0.00033 0.00025 -0.00574
Sc4 0.00014 -0.00002 0.00101

O9 moved by -0.00081 -0.01498 0.00001
O1 -0.00632 -0.00557 0.00989
O2 -0.00361 0.00210 0.00678
O3 0.00092 -0.00210 -0.00084
O4 -0.00423 -0.00694 0.00130
O5 0.03420 -0.02273 0.04473
O6 0.01007 -0.02686 -0.00803
O7 -0.00118 -0.00042 -0.00369
O8 -0.00168 -0.00089 0.00145
O9 -0.05311 0.12742 -0.06917
O10 -0.00625 0.01309 -0.00135
O11 -0.00254 -0.00247 0.00507
O12 -0.00961 0.00203 -0.01156
O13 0.00434 -0.00492 0.01642
O14 0.00371 -0.00430 -0.00246
O15 0.00494 -0.00310 0.00146
O16 -0.00032 -0.00894 -0.00349
O17 0.00208 -0.00174 -0.00152
O18 -0.00030 0.02146 -0.01282
O19 0.00238 -0.00055 0.00358
O20 0.00242 -0.00328 0.00484
O21 -0.00013 -0.00774 0.00233
O22 0.00142 0.00159 0.00466
O23 -0.00109 0.00469 -0.00030
O24 0.00037 0.00351 -0.00077
O25 -0.00261 0.00082 -0.00390
O26 -0.00088 -0.00452 -0.00463
O27 -0.00183 -0.00234 0.00101
O28 0.00263 -0.00590 -0.00366
O29 -0.00484 -0.00265 0.00175
O30 0.00243 0.00108 -0.00522
O31 -0.01043 0.01676 -0.01553
O32 0.02012 0.01269 0.00508
P1 0.00110 0.00106 -0.00554
P2 -0.00786 -0.00876 -0.00502
P3 -0.00388 0.00361 -0.01110
P4 0.00064 0.00857 0.00665
P5 0.01604 -0.09705 0.03792
P6 -0.00090 0.01758 0.01591
P7 -0.00114 -0.00347 -0.00716
P8 -0.00019 0.00108 -0.00135
Ca1 -0.00127 0.00010 -0.00233
Ca2 0.00336 -0.00192 -0.00231
Ca3 0.00157 0.00575 0.00184
Ca4 -0.00039 -0.00537 0.00019
Ca5 0.00064 0.00594 0.00136
Ca6 -0.00124 0.00037 -0.00220
Sc1 -0.00015 0.00562 0.00239
Sc2 0.01464 -0.02234 0.01033
Sc3 -0.00214 -0.00193 0.00451
Sc4 0.00012 0.00187 -0.00554

O9 moved by 0.00011 0.00108 0.01496
O1 -0.00650 -0.00802 0.01641
O2 -0.00598 0.00499 0.01290
O3 -0.00030 -0.00207 0.00364
O4 -0.00183 -0.00004 0.00205
O5 0.02445 -0.02722 0.01022
O6 0.00195 -0.01515 -0.02018
O7 0.00008 0.00138 0.00311
O8 -0.00234 -0.00248 0.00285
O9 -0.25489 0.07042 -0.50588
O10 -0.00577 0.01266 0.00289
O11 -0.00321 -0.00859 0.01177
O12 0.01457 0.02206 0.00721
O13 0.00857 -0.01094 0.01829
O14 0.00228 0.00156 0.00215
O15 0.00312 -0.00380 0.00559
O16 0.00195 -0.00295 -0.00890
O17 0.00169 0.00744 -0.00847
O18 -0.00269 0.01132 0.08423
O19 0.00186 -0.00280 -0.00014
O20 0.00394 -0.00329 0.01082
O21 -0.00025 -0.00876 0.00568
O22 0.00339 -0.00076 0.00813
O23 -0.00099 0.00923 0.00329
O24 -0.00102 -0.00427 0.00490
O25 -0.00050 0.00024 0.00086
O26 -0.00244 -0.00121 -0.00871
O27 -0.00273 -0.00432 0.00259
O28 0.00253 -0.00401 0.00149
O29 -0.00202 0.00154 0.01012
O30 -0.00068 0.00594 -0.00034
O31 0.02430 0.00298 -0.00924
O32 0.02036 0.01276 0.00940
P1 0.00218 0.00027 -0.01469
P2 -0.00718 -0.00781 -0.01508
P3 0.00175 0.00815 -0.01776
P4 0.00070 -0.01008 -0.01058
P5 0.16193 -0.04167 0.36282
P6 -0.00097 0.00472 0.02563
P7 -0.00219 0.00789 -0.01004
P8 -0.00342 -0.00517 -0.01177
Ca1 -0.00115 -0.00002 -0.00846
Ca2 0.00328 -0.00114 -0.00971
Ca3 0.00056 0.00007 0.01116
Ca4 -0.00236 0.00393 0.02398
Ca5 0.00035 0.00241 0.00440
Ca6 -0.00093 0.00131 -0.01000
Sc1 0.00085 0.00271 -0.00737
Sc2 0.01131 0.00047 0.03467
Sc3 0.01577 -0.02139 -0.01168
Sc4 -0.00137 0.00143 -0.01427

O9 moved by -0.00011 -0.00108 -0.01496
O1 -0.00610 -0.00342 0.00278
O2 -0.00105 0.00013 -0.00047
O3 0.00318 -0.00376 -0.01361
O4 -0.00493 -0.00741 0.00187
O5 -0.02390 0.02605 -0.00990
O6 0.00032 0.01534 0.01603
O7 -0.00113 -0.00184 -0.00549
O8 -0.00121 0.01092 -0.00481
O9 0.27644 -0.07619 0.53714
O10 -0.00670 0.01244 -0.00722
O11 0.00015 0.00463 -0.01503
O12 -0.01553 -0.01821 -0.00560
O13 -0.00540 0.01295 -0.00738
O14 0.00482 -0.00529 -0.00217
O15 0.00770 -0.00115 -0.00501
O16 0.00151 0.00637 0.00772
O17 0.00320 -0.00695 0.01241
O18 0.00245 -0.01253 -0.08822
O19 0.00199 0.00283 -0.00387
O20 0.00076 -0.00307 -0.00231
O21 -0.00011 -0.00493 -0.00344
O22 -0.00177 0.00276 -0.00323
O23 -0.00133 0.00208 -0.00491
O24 0.00026 0.00502 -0.00724
O25 -0.00592 0.00267 -0.01119
O26 -0.00459 0.00393 0.00795
O27 0.00051 0.00007 -0.00679
O28 0.00260 -0.00943 -0.01112
O29 -0.00723 -0.00676 -0.00620
O30 0.00477 -0.00289 -0.00948
O31 -0.02065 -0.00378 0.00751
O32 0.01937 0.01124 -0.00099
P1 0.00011 -0.00060 0.00769
P2 -0.00850 -0.00733 0.00777
P3 -0.00658 -0.00813 0.01831
P4 -0.00063 0.01436 0.00974
P5 -0.18446 0.04804 -0.38710
P6 0.00202 -0.00489 -0.02410
P7 -0.00087 -0.00701 0.00914
P8 0.00344 0.00529 0.00938
Ca1 -0.00145 -0.00018 0.00766
Ca2 0.00404 0.00203 0.00910
Ca3 0.00095 -0.00657 -0.00955
Ca4 0.00258 -0.00282 -0.02509
Ca5 -0.00129 -0.00588 0.00130
Ca6 -0.00146 0.00081 0.00798
Sc1 -0.00173 0.00168 0.01060
Sc2 -0.01160 -0.00114 -0.03084
Sc3 -0.01867 0.02009 0.01049
Sc4 0.00164 0.00042 0.00977

O10 moved by 0.01500 -0.00001 0.00002
O1 -0.01214 -0.01786 0.01558
O2 -0.00211 -0.00098 0.00532
O3 0.00246 -0.00215 -0.00216
O4 -0.00308 -0.00362 0.00269
O5 0.00041 -0.00059 0.00031
O6 0.00117 -0.00001 -0.00173
O7 0.00050 0.00144 -0.00062
O8 -0.00216 0.00349 -0.00041
O9 0.00024 -0.00017 0.00063
O10 -0.42087 0.24225 -0.06521
O11 -0.00289 -0.00269 -0.00211
O12 -0.00061 0.00252 0.00153
O13 0.00165 0.00085 0.00610
O14 0.00319 -0.00183 0.00086
O15 0.00374 -0.00388 0.00083
O16 0.00165 0.00165 -0.00024
O17 0.00242 -0.00018 0.00251
O18 -0.00055 -0.00013 0.00039
O19 0.00187 0.00064 -0.00188
O20 0.00645 -0.00154 -0.00320
O21 0.00469 -0.02087 -0.00079
O22 -0.00059 0.00371 0.00195
O23 -0.00191 0.00343 -0.00191
O24 -0.00013 0.00247 0.00147
O25 -0.00110 0.00001 -0.00450
O26 -0.00341 0.00130 -0.00010
O27 -0.00016 -0.00173 -0.00351
O28 0.00414 -0.03352 -0.01483
O29 -0.00655 -0.00441 0.00460
O30 0.00175 0.00098 -0.00579
O31 0.00202 -0.00035 -0.00052
O32 0.13880 -0.00513 0.01649
P1 0.00041 0.00763 -0.00668
P2 0.24972 -0.19139 0.04479
P3 -0.00084 0.00074 -0.00115
P4 0.00052 0.00126 -0.00120
P5 -0.00001 0.00004 0.00106
P6 0.00041 0.00021 0.00006
P7 -0.00268 -0.00287 0.00026
P8 0.00496 0.00250 0.00031
Ca1 0.01434 0.01074 0.00283
Ca2 0.00611 -0.00452 -0.01181
Ca3 0.00083 -0.00296 0.00009
Ca4 0.00007 0.00023 -0.00105
Ca5 -0.00035 -0.00166 0.00290
Ca6 0.00990 0.00503 0.01830
Sc1 -0.00306 0.00509 -0.00228
Sc2 -0.00114 -0.00010 0.00150
Sc3 -0.00169 0.00005 -0.00255
Sc4 0.00362 0.00685 0.00283

O10 moved by -0.01500 0.00001 -0.00002
O1 0.00002 0.00604 0.00396
O2 -0.00489 0.00609 0.00709
O3 0.00046 -0.00366 -0.00778
O4 -0.00366 -0.00384 0.00127
O5 0.00042 -0.00098 -0.00015
O6 0.00121 0.00002 -0.00235
O7 -0.00152 -0.00187 -0.00174
O8 -0.00139 0.00497 -0.00152
O9 -0.00016 -0.00018 -0.00032
O10 0.42245 -0.23622 0.06527
O11 -0.00022 -0.00118 -0.00136
O12 -0.00056 0.00116 0.00015
O13 0.00146 0.00126 0.00475
O14 0.00388 -0.00189 -0.00084
O15 0.00708 -0.00106 -0.00026
O16 0.00180 0.00182 -0.00095
O17 0.00247 0.00073 0.00135
O18 0.00017 -0.00062 -0.00084
O19 0.00198 -0.00061 -0.00222
O20 -0.00165 -0.00488 0.01173
O21 -0.00506 0.00706 0.00296
O22 0.00220 -0.00168 0.00293
O23 -0.00042 0.00790 0.00029
O24 -0.00065 -0.00174 -0.00374
O25 -0.00532 0.00291 -0.00585
O26 -0.00361 0.00143 -0.00069
O27 -0.00205 -0.00252 -0.00074
O28 0.00131 0.02029 0.00526
O29 -0.00272 -0.00079 -0.00062
O30 0.00232 0.00210 -0.00403
O31 0.00193 -0.00045 -0.00151
O32 -0.10132 0.02996 -0.00897
P1 0.00186 -0.00796 -0.00031
P2 -0.27891 0.19526 -0.05657
P3 -0.00406 -0.00076 0.00163
P4 -0.00046 0.00298 0.00031
P5 -0.00011 0.00058 0.00288
P6 0.00063 -0.00034 0.00162
P7 -0.00040 0.00378 -0.00111
P8 -0.00496 -0.00244 -0.00268
Ca1 -0.01734 -0.01177 -0.00368
Ca2 0.00157 0.00537 0.01066
Ca3 0.00069 -0.00353 0.00144
Ca4 0.00003 0.00064 0.00010
Ca5 -0.00059 -0.00185 0.00287
Ca6 -0.01145 -0.00251 -0.01919
Sc1 0.00212 -0.00066 0.00540
Sc2 -0.00041 0.00015 0.00190
Sc3 -0.00090 -0.00151 0.00141
Sc4 -0.00330 -0.00498 -0.00725

O10 moved by 0.00081 0.01498 -0.00001
O1 -0.03858 0.03746 -0.03976
O2 -0.00850 0.01401 0.01231
O3 0.00261 -0.00098 0.00453
O4 -0.00431 -0.00363 -0.00022
O5 0.00056 -0.00135 0.00019
O6 0.00129 0.00064 -0.00187
O7 -0.00233 -0.00330 -0.00256
O8 -0.00103 0.01042 -0.00043
O9 0.00017 -0.00072 0.00033
O10 0.21992 -0.37673 0.05516
O11 -0.00244 -0.00144 0.00129
O12 -0.00045 -0.00034 -0.00068
O13 0.00206 0.00208 0.00805
O14 0.00457 -0.00149 -0.00254
O15 0.00750 0.00712 -0.00247
O16 0.00186 0.00237 -0.00093
O17 0.00245 0.00084 0.00128
O18 0.00015 -0.00109 -0.00059
O19 0.00155 0.00037 -0.00041
O20 0.00836 -0.00298 -0.00823
O21 -0.00996 0.01997 0.00504
O22 0.00185 0.00214 0.00609
O23 -0.00128 0.01123 -0.00112
O24 -0.00063 -0.00219 0.00050
O25 -0.00404 0.01319 -0.01077
O26 -0.00363 0.00179 -0.00069
O27 -0.00104 -0.00054 0.00025
O28 -0.03384 0.03633 0.01744
O29 -0.00637 -0.00362 -0.00155
O30 0.00234 0.00228 -0.00820
O31 0.00180 -0.00094 -0.00106
O32 0.02501 -0.01303 0.00224
P1 0.00141 -0.02553 -0.00181
P2 -0.19043 0.27497 -0.04677
P3 0.00030 -0.00726 -0.00798
P4 -0.00121 0.00392 0.00250
P5 -0.00024 0.00137 0.00201
P6 0.00053 -0.00138 0.00140
P7 -0.00174 0.00172 -0.00585
P8 0.00409 -0.00540 0.00895
Ca1 0.00580 0.01533 0.00367
Ca2 0.00560 0.01496 -0.00348
Ca3 0.00063 -0.00497 0.00146
Ca4 0.00010 0.00083 -0.00043
Ca5 -0.00049 -0.00338 0.00294
Ca6 0.00823 0.01866 0.00630
Sc1 0.00788 -0.01188 0.01199
Sc2 -0.00087 0.00184 -0.00027
Sc3 -0.00108 0.00185 0.00137
Sc4 -0.00414 -0.02353 -0.00666

O10 moved by -0.00081 -0.01498 0.00001
O1 0.02528 -0.04826 0.05772
O2 0.00149 -0.00894 0.00008
O3 0.00024 -0.00478 -0.01456
O4 -0.00246 -0.00385 0.00416
O5 0.00027 -0.00022 -0.00003
O6 0.00109 -0.00062 -0.00221
O7 0.00126 0.00279 0.00024
O8 -0.00250 -0.00190 -0.00154
O9 -0.00010 0.00037 -0.00002
O10 -0.21193 0.38996 -0.05464
O11 -0.00062 -0.00237 -0.00473
O12 -0.00072 0.00399 0.00236
O13 0.00105 0.00005 0.00277
O14 0.00253 -0.00225 0.00254
O15 0.00334 -0.01211 0.00304
O16 0.00160 0.00111 -0.00028
O17 0.00244 -0.00028 0.00256
O18 -0.00052 0.00034 0.00012
O19 0.00230 -0.00037 -0.00369
O20 -0.00371 -0.00324 0.01678
O21 0.00982 -0.03398 -0.00301
O22 -0.00022 -0.00022 -0.00119
O23 -0.00105 0.00016 -0.00047
O24 -0.00016 0.00284 -0.00288
O25 -0.00242 -0.01035 0.00049
O26 -0.00339 0.00094 -0.00010
O27 -0.00121 -0.00374 -0.00445
O28 0.03782 -0.04895 -0.02639
O29 -0.00284 -0.00152 0.00551
O30 0.00173 0.00082 -0.00162
O31 0.00216 0.00013 -0.00099
O32 0.01528 0.03661 0.00631
P1 0.00091 0.02526 -0.00514
P2 0.15699 -0.27635 0.03539
P3 -0.00525 0.00718 0.00852
P4 0.00124 0.00039 -0.00342
P5 0.00012 -0.00074 0.00195
P6 0.00051 0.00123 0.00030
P7 -0.00131 -0.00069 0.00499
P8 -0.00409 0.00537 -0.01137
Ca1 -0.00995 -0.01782 -0.00474
Ca2 0.00168 -0.01422 0.00279
Ca3 0.00090 -0.00153 0.00010
Ca4 -0.00001 0.00005 -0.00050
Ca5 -0.00045 -0.00013 0.00282
Ca6 -0.01057 -0.01671 -0.00812
Sc1 -0.00876 0.01630 -0.00877
Sc2 -0.00066 -0.00180 0.00367
Sc3 -0.00152 -0.00333 -0.00246
Sc4 0.00435 0.02537 0.00207

O10 moved by 0.00011 0.00108 0.01496
O1 0.01742 -0.05811 0.02688
O2 0.00006 -0.00099 -0.00108
O3 0.00199 0.00307 0.00021
O4 -0.00280 -0.00464 0.00594
O5 0.00036 -0.00100 0.00264
O6 0.00097 0.00205 0.00239
O7 -0.00032 -0.00312 0.00309
O8 -0.00222 0.00468 0.00074
O9 0.00246 -0.00113 0.00527
O10 -0.05931 0.04431 -0.17330
O11 -0.00215 -0.00094 0.00380
O12 -0.00055 0.00386 0.00560
O13 0.00350 0.00104 0.01021
O14 0.00301 -0.00217 0.00319
O15 0.00873 0.00010 -0.00706
O16 0.00135 0.00168 0.00281
O17 0.00270 -0.00186 0.00709
O18 -0.00261 0.00124 0.00448
O19 0.00101 0.00127 0.00213
O20 -0.00292 -0.01381 0.01135
O21 -0.00274 0.00238 -0.00629
O22 0.00062 0.00490 0.00507
O23 -0.00068 0.00275 -0.00036
O24 -0.00069 0.00188 0.00418
O25 -0.00706 0.00590 -0.01382
O26 -0.00338 0.00142 0.00308
O27 -0.00066 -0.00083 -0.00064
O28 -0.02330 0.03572 -0.00989
O29 -0.00453 -0.00502 0.00915
O30 0.00061 0.00064 -0.00020
O31 0.00188 -0.00020 0.00316
O32 0.03411 0.00180 -0.02487
P1 0.00010 -0.00284 0.01202
P2 0.03234 -0.03305 0.11408
P3 -0.00144 -0.00369 -0.00869
P4 -0.00023 0.00159 -0.00857
P5 -0.00002 -0.00001 -0.00618
P6 0.00043 0.00009 -0.00759
P7 -0.00170 -0.00339 -0.00660
P8 -0.00084 0.00810 -0.01120
Ca1 0.00038 0.00199 0.01711
Ca2 -0.00258 0.00025 0.02369
Ca3 0.00118 -0.00290 -0.00466
Ca4 0.00003 0.00043 -0.00575
Ca5 -0.00047 -0.00158 -0.00175
Ca6 0.01758 0.00910 0.02935
Sc1 -0.00585 0.01019 -0.00408
Sc2 -0.00226 0.00002 -0.00770
Sc3 -0.00030 -0.00040 -0.01089
Sc4 -0.00121 -0.01080 0.00242

O10 moved by -0.00011 -0.00108 -0.01496
O1 -0.03017 0.04753 -0.00772
O2 -0.00710 0.00611 0.01354
O3 0.00087 -0.00899 -0.01025
O4 -0.00395 -0.00282 -0.00199
O5 0.00047 -0.00057 -0.00249
O6 0.00141 -0.00204 -0.00647
O7 -0.00070 0.00270 -0.00542
O8 -0.00133 0.00375 -0.00268
O9 -0.00239 0.00079 -0.00497
O10 0.04204 -0.01840 0.16800
O11 -0.00095 -0.00292 -0.00729
O12 -0.00062 -0.00018 -0.00392
O13 -0.00039 0.00107 0.00061
O14 0.00407 -0.00156 -0.00316
O15 0.00208 -0.00506 0.00764
O16 0.00210 0.00179 -0.00401
O17 0.00219 0.00240 -0.00323
O18 0.00223 -0.00198 -0.00494
O19 0.00284 -0.00126 -0.00625
O20 0.00752 0.00729 -0.00279
O21 0.00241 -0.01611 0.00856
O22 0.00097 -0.00289 -0.00023
O23 -0.00164 0.00853 -0.00129
O24 -0.00010 -0.00114 -0.00650
O25 0.00065 -0.00300 0.00348
O26 -0.00364 0.00130 -0.00387
O27 -0.00155 -0.00343 -0.00363
O28 0.02827 -0.04892 0.00002
O29 -0.00472 -0.00020 -0.00511
O30 0.00347 0.00243 -0.00962
O31 0.00207 -0.00060 -0.00520
O32 0.00605 0.02204 0.03374
P1 0.00220 0.00255 -0.01905
P2 -0.04610 0.01623 -0.12019
P3 -0.00350 0.00373 0.00926
P4 0.00029 0.00266 0.00765
P5 -0.00010 0.00062 0.01014
P6 0.00060 -0.00022 0.00928
P7 -0.00138 0.00429 0.00581
P8 0.00085 -0.00796 0.00878
Ca1 -0.00289 -0.00222 -0.01787
Ca2 0.01110 0.00021 -0.02635
Ca3 0.00034 -0.00359 0.00620
Ca4 0.00007 0.00044 0.00481
Ca5 -0.00047 -0.00192 0.00753
Ca6 -0.01838 -0.00653 -0.02984
Sc1 0.00495 -0.00573 0.00717
Sc2 0.00072 0.00002 0.01113
Sc3 -0.00231 -0.00108 0.00974
Sc4 0.00154 0.01279 -0.00679

O11 moved by 0.01500 -0.00001 0.00002
O1 -0.00688 -0.00515 0.00877
O2 -0.00274 0.00341 0.00535
O3 0.05256 0.00107 -0.04702
O4 -0.00125 -0.00029 0.00473
O5 0.00066 0.00100 -0.00104
O6 0.00000 -0.00847 -0.00558
O7 0.00276 0.00358 0.00217
O8 0.01183 0.03347 -0.00449
O9 -0.00458 0.00106 -0.00153
O10 -0.00757 0.01172 -0.00268
O11 -0.46019 -0.15477 0.12373
O12 0.00144 0.01361 0.00212
O13 0.10155 0.00735 0.03654
O14 0.00049 0.00201 0.00294
O15 0.00577 -0.00142 -0.00163
O16 0.00090 0.00107 -0.00059
O17 0.00250 -0.00021 0.00030
O18 0.00170 -0.00085 -0.00255
O19 0.00229 0.00007 -0.00393
O20 0.00199 -0.00337 0.00166
O21 0.00145 -0.00656 0.00062
O22 -0.00002 0.00136 0.00051
O23 -0.00120 0.00496 -0.00245
O24 -0.00034 0.00124 -0.00299
O25 -0.00376 0.00219 -0.00692
O26 -0.00213 0.00088 -0.00003
O27 -0.00054 -0.00179 -0.00384
O28 0.00252 -0.00711 -0.00608
O29 -0.00541 -0.00298 0.00006
O30 0.00290 0.00110 -0.00689
O31 0.00638 0.00090 -0.00714
O32 0.02194 0.01071 0.00356
P1 0.00133 -0.00122 -0.00075
P2 -0.00751 -0.00658 -0.00100
P3 0.28056 0.09862 -0.07734
P4 0.00171 -0.00940 -0.00862
P5 -0.00245 -0.00187 0.00498
P6 -0.00152 0.00352 0.00413
P7 -0.00170 -0.00037 0.00300
P8 0.00060 0.00061 0.00254
Ca1 -0.00035 -0.00040 0.00796
Ca2 0.00331 0.00669 -0.00246
Ca3 0.00221 -0.00650 -0.00658
Ca4 0.00042 -0.00176 0.00150
Ca5 -0.00036 -0.00199 0.00449
Ca6 -0.00129 0.00120 0.00107
Sc1 -0.00472 -0.00869 0.00070
Sc2 0.00604 0.01766 -0.02504
Sc3 -0.00178 0.00045 0.00391
Sc4 0.00048 0.00021 0.00180

O11 moved by -0.01500 0.00001 -0.00002
O1 -0.00571 -0.00630 0.01041
O2 -0.00429 0.00173 0.00707
O3 -0.05063 -0.00694 0.03850
O4 -0.00550 -0.00716 -0.00076
O5 0.00018 -0.00257 0.00119
O6 0.00229 0.00845 0.00156
O7 -0.00381 -0.00402 -0.00450
O8 -0.01519 -0.02519 0.00262
O9 0.00460 -0.00140 0.00190
O10 -0.00490 0.01339 -0.00164
O11 0.49027 0.16758 -0.13542
O12 -0.00265 -0.00983 -0.00043
O13 -0.10008 -0.00592 -0.02677
O14 0.00657 -0.00576 -0.00292
O15 0.00506 -0.00352 0.00220
O16 0.00255 0.00240 -0.00061
O17 0.00239 0.00076 0.00355
O18 -0.00207 0.00011 0.00210
O19 0.00157 -0.00006 -0.00018
O20 0.00272 -0.00299 0.00686
O21 -0.00183 -0.00711 0.00160
O22 0.00164 0.00062 0.00436
O23 -0.00112 0.00638 0.00082
O24 -0.00045 -0.00055 0.00064
O25 -0.00267 0.00073 -0.00343
O26 -0.00489 0.00184 -0.00076
O27 -0.00168 -0.00248 -0.00040
O28 0.00261 -0.00634 -0.00355
O29 -0.00382 -0.00220 0.00391
O30 0.00117 0.00199 -0.00293
O31 -0.00237 -0.00169 0.00506
O32 0.01775 0.01329 0.00483
P1 0.00096 0.00088 -0.00623
P2 -0.00817 -0.00857 -0.00630
P3 -0.31696 -0.11492 0.08692
P4 -0.00160 0.01363 0.00766
P5 0.00226 0.00248 -0.00102
P6 0.00254 -0.00366 -0.00241
P7 -0.00137 0.00134 -0.00382
P8 -0.00061 -0.00055 -0.00495
Ca1 -0.00227 0.00021 -0.00880
Ca2 0.00418 -0.00564 0.00216
Ca3 -0.00072 0.00003 0.00811
Ca4 -0.00032 0.00262 -0.00242
Ca5 -0.00058 -0.00152 0.00129
Ca6 -0.00109 0.00093 -0.00311
Sc1 0.00382 0.01305 0.00251
Sc2 -0.00678 -0.01729 0.02679
Sc3 -0.00082 -0.00193 -0.00501
Sc4 -0.00020 0.00164 -0.00628

O11 moved by 0.00081 0.01498 -0.00001
O1 -0.00762 -0.00186 0.00759
O2 -0.00189 0.00310 0.00236
O3 0.00115 -0.02295 -0.00194
O4 -0.00019 0.00349 0.00363
O5 0.00020 0.00101 -0.00110
O6 -0.00151 -0.00049 0.00610
O7 0.00328 0.00735 -0.00001
O8 0.04267 0.05172 -0.01628
O9 -0.00383 0.00063 -0.00661
O10 -0.00706 0.01299 -0.00123
O11 -0.18436 -0.17271 0.04103
O12 0.00241 0.01178 -0.00047
O13 0.02843 -0.01781 0.01611
O14 0.00096 0.00551 0.00175
O15 0.00605 -0.00247 -0.00173
O16 0.00136 0.00348 0.00041
O17 0.00272 -0.00031 0.00399
O18 0.00112 -0.00125 -0.00313
O19 0.00199 0.00049 -0.00286
O20 0.00226 -0.00357 0.00378
O21 -0.00066 -0.00955 -0.00019
O22 0.00040 0.00145 0.00164
O23 -0.00111 0.00510 -0.00142
O24 -0.00042 0.00086 -0.00195
O25 -0.00408 0.00143 -0.00694
O26 -0.00342 0.00207 0.00121
O27 -0.00074 -0.00174 -0.00287
O28 0.00282 -0.00546 -0.00457
O29 -0.00501 -0.00308 0.00137
O30 0.00237 0.00099 -0.00538
O31 0.00342 -0.00017 -0.00475
O32 0.02278 0.01323 0.00597
P1 0.00070 0.00194 0.00191
P2 -0.00893 -0.01050 -0.00269
P3 0.11060 0.13576 -0.02850
P4 -0.00100 -0.01512 -0.00405
P5 0.00138 -0.00102 0.00673
P6 -0.00015 -0.00256 -0.00200
P7 -0.00165 -0.00037 0.00103
P8 0.00014 0.00096 -0.00031
Ca1 -0.00140 0.00234 0.00142
Ca2 0.00412 0.01027 0.00110
Ca3 -0.00071 -0.00878 -0.00804
Ca4 0.00015 -0.00226 0.00153
Ca5 -0.00048 -0.00255 0.00277
Ca6 -0.00120 0.00102 -0.00102
Sc1 -0.00502 -0.01934 0.00489
Sc2 0.00030 0.02561 -0.00957
Sc3 -0.00159 0.00168 0.00116
Sc4 0.00021 -0.00040 0.00012

O11 moved by -0.00081 -0.01498 0.00001
O1 -0.00497 -0.00963 0.01169
O2 -0.00519 0.00209 0.01016
O3 0.00219 0.01721 -0.00840
O4 -0.00657 -0.01093 0.00028
O5 0.00064 -0.00260 0.00125
O6 0.00392 0.00055 -0.01021
O7 -0.00431 -0.00780 -0.00234
O8 -0.04750 -0.04468 0.01490
O9 0.00389 -0.00099 0.00688
O10 -0.00541 0.01207 -0.00308
O11 0.18860 0.17064 -0.04705
O12 -0.00352 -0.00812 0.00203
O13 -0.02517 0.02025 -0.00522
O14 0.00614 -0.00922 -0.00178
O15 0.00476 -0.00245 0.00232
O16 0.00210 0.00002 -0.00162
O17 0.00217 0.00086 -0.00013
O18 -0.00149 0.00049 0.00267
O19 0.00186 -0.00048 -0.00124
O20 0.00246 -0.00280 0.00474
O21 0.00031 -0.00408 0.00240
O22 0.00122 0.00053 0.00325
O23 -0.00122 0.00625 -0.00019
O24 -0.00037 -0.00018 -0.00039
O25 -0.00234 0.00150 -0.00338
O26 -0.00361 0.00067 -0.00200
O27 -0.00149 -0.00252 -0.00136
O28 0.00230 -0.00798 -0.00503
O29 -0.00423 -0.00209 0.00261
O30 0.00170 0.00210 -0.00444
O31 0.00053 -0.00064 0.00273
O32 0.01696 0.01074 0.00245
P1 0.00161 -0.00239 -0.00896
P2 -0.00672 -0.00457 -0.00468
P3 -0.12235 -0.13668 0.03082
P4 0.00099 0.01934 0.00321
P5 -0.00148 0.00167 -0.00277
P6 0.00119 0.00236 0.00365
P7 -0.00142 0.00135 -0.00187
P8 -0.00015 -0.00091 -0.00211
Ca1 -0.00119 -0.00256 -0.00215
Ca2 0.00335 -0.00912 -0.00129
Ca3 0.00227 0.00222 0.00967
Ca4 -0.00005 0.00315 -0.00244
Ca5 -0.00047 -0.00096 0.00300
Ca6 -0.00119 0.00112 -0.00104
Sc1 0.00418 0.02377 -0.00176
Sc2 -0.00201 -0.02565 0.01312
Sc3 -0.00101 -0.00315 -0.00229
Sc4 0.00005 0.00223 -0.00463

O11 moved by 0.00011 0.00108 0.01496
O1 -0.00701 -0.00190 0.00833
O2 -0.00198 -0.00090 0.00439
O3 -0.06233 -0.00911 0.01719
O4 -0.00458 -0.00402 -0.00635
O5 0.00108 -0.00510 0.00340
O6 0.00163 0.01816 0.01298
O7 -0.00148 0.00440 -0.01193
O8 -0.01361 -0.01204 -0.01935
O9 0.00913 -0.00730 0.01340
O10 -0.00669 0.01561 0.00322
O11 0.11068 0.02060 -0.23290
O12 -0.00199 -0.01494 -0.00922
O13 0.01789 0.01166 -0.01643
O14 0.00642 -0.00390 -0.00753
O15 0.00341 -0.00600 0.00432
O16 0.00304 0.00499 0.00065
O17 0.00270 0.00045 0.00848
O18 -0.00401 0.00124 0.00731
O19 0.00074 0.00048 0.00358
O20 0.00380 -0.00388 0.01145
O21 -0.00015 -0.01537 0.00997
O22 0.00326 0.00038 0.00832
O23 -0.00099 0.00764 0.00403
O24 -0.00064 -0.00207 0.00418
O25 -0.00046 -0.00186 -0.00015
O26 -0.00617 0.00405 0.00179
O27 -0.00262 -0.00279 0.00312
O28 0.00311 -0.00254 0.00037
O29 -0.00259 -0.00184 0.00798
O30 -0.00050 0.00245 0.00120
O31 -0.00151 -0.00257 0.00964
O32 0.02423 0.01702 0.01107
P1 -0.00028 0.01210 -0.00951
P2 -0.00969 -0.01581 -0.00836
P3 -0.03007 -0.00198 0.12981
P4 -0.00058 0.00979 0.02269
P5 -0.00046 0.00555 -0.01120
P6 0.00255 -0.01096 -0.01172
P7 -0.00110 0.00229 -0.01087
P8 -0.00134 -0.00112 -0.01252
Ca1 -0.00157 0.00236 -0.01223
Ca2 0.00672 -0.00184 0.01456
Ca3 -0.00128 -0.00958 0.01004
Ca4 0.00038 0.00421 -0.00344
Ca5 -0.00054 -0.00195 -0.00324
Ca6 -0.00113 0.00054 -0.00941
Sc1 -0.00004 0.00511 0.01149
Sc2 -0.03296 -0.00857 0.07428
Sc3 0.00084 -0.00218 -0.01342
Sc4 -0.00130 0.00101 -0.01346

O11 moved by -0.00011 -0.00108 -0.01496
O1 -0.00560 -0.00951 0.01080
O2 -0.00502 0.00604 0.00797
O3 0.06409 0.00340 -0.02692
O4 -0.00214 -0.00336 0.01038
O5 -0.00025 0.00359 -0.00328
O6 0.00075 -0.01855 -0.01731
O7 0.00047 -0.00483 0.00964
O8 0.01050 0.02100 0.01716
O9 -0.00926 0.00711 -0.01332
O10 -0.00579 0.00948 -0.00757
O11 -0.11777 -0.02714 0.23385
O12 0.00082 0.01886 0.01106
O13 -0.01397 -0.00962 0.02796
O14 0.00060 0.00024 0.00762
O15 0.00743 0.00107 -0.00380
O16 0.00038 -0.00156 -0.00184
O17 0.00218 0.00007 -0.00468
O18 0.00368 -0.00200 -0.00786
O19 0.00312 -0.00047 -0.00773
O20 0.00090 -0.00248 -0.00298
O21 -0.00019 0.00168 -0.00774
O22 -0.00166 0.00161 -0.00348
O23 -0.00134 0.00367 -0.00569
O24 -0.00015 0.00279 -0.00657
O25 -0.00599 0.00478 -0.01024
O26 -0.00080 -0.00136 -0.00258
O27 0.00041 -0.00147 -0.00740
O28 0.00202 -0.01091 -0.01003
O29 -0.00666 -0.00334 -0.00405
O30 0.00460 0.00063 -0.01106
O31 0.00552 0.00178 -0.01185
O32 0.01556 0.00698 -0.00264
P1 0.00256 -0.01240 0.00263
P2 -0.00601 0.00066 0.00114
P3 0.02497 0.00173 -0.13013
P4 0.00068 -0.00570 -0.02381
P5 0.00035 -0.00499 0.01531
P6 -0.00155 0.01095 0.01350
P7 -0.00197 -0.00135 0.01013
P8 0.00134 0.00120 0.01020
Ca1 -0.00102 -0.00254 0.01154
Ca2 0.00129 0.00373 -0.01380
Ca3 0.00284 0.00303 -0.00874
Ca4 -0.00029 -0.00341 0.00252
Ca5 -0.00040 -0.00157 0.00905
Ca6 -0.00125 0.00159 0.00741
Sc1 -0.00093 -0.00099 -0.00825
Sc2 0.03481 0.01027 -0.07604
Sc3 -0.00345 0.00073 0.01243
Sc4 0.00158 0.00082 0.00908

O12 moved by 0.01500 -0.00001 0.00002
O1 -0.00624 -0.00518 0.00867
O2 -0.00272 0.00228 0.00572
O3 0.00230 -0.00375 -0.00496
O4 -0.00616 0.01972 0.01490
O5 0.00322 -0.00281 -0.00300
O6 0.00161 0.00076 -0.00202
O7 -0.01141 0.00503 0.01809
O8 -0.00017 0.00148 -0.00061
O9 0.01921 0.00774 0.01434
O10 -0.00626 0.01269 -0.00214
O11 0.00049 0.00090 -0.00333
O12 -0.11811 0.02860 0.02836
O13 0.00309 -0.00292 0.00644
O14 0.02897 -0.03935 -0.03356
O15 0.00543 -0.00253 0.00019
O16 0.00101 0.00059 0.00017
O17 0.00218 -0.00005 0.00221
O18 0.00003 -0.00122 0.00144
O19 0.00203 -0.00022 -0.00144
O20 0.00238 -0.00320 0.00432
O21 -0.00021 -0.00708 0.00116
O22 0.00079 0.00104 0.00253
O23 -0.00114 0.00567 -0.00080
O24 -0.00052 0.00032 -0.00119
O25 -0.00322 0.00143 -0.00514
O26 -0.00380 0.00183 -0.00056
O27 -0.00118 -0.00212 -0.00220
O28 0.00265 -0.00661 -0.00490
O29 -0.00461 -0.00257 0.00206
O30 0.00203 0.00156 -0.00492
O31 0.00430 -0.00204 -0.00220
O32 0.02018 0.01200 0.00450
P1 0.00133 -0.00005 -0.00346
P2 -0.00834 -0.00818 -0.00347
P3 -0.00735 0.00156 -0.00192
P4 0.08204 -0.03663 -0.04190
P5 -0.00724 0.00724 -0.00190
P6 0.00244 0.00000 0.00094
P7 -0.00120 0.00035 -0.00054
P8 -0.00009 0.00002 -0.00128
Ca1 -0.00133 0.00004 -0.00045
Ca2 0.00502 0.00149 -0.00037
Ca3 -0.00356 -0.00199 -0.00055
Ca4 0.00639 -0.00014 0.00613
Ca5 -0.00078 -0.00210 0.00302
Ca6 -0.00116 0.00105 -0.00115
Sc1 -0.01227 0.00356 0.00469
Sc2 0.01052 0.01165 0.00282
Sc3 -0.00066 -0.00080 -0.00057
Sc4 0.00008 0.00091 -0.00221

O12 moved by -0.01500 0.00001 -0.00002
O1 -0.00636 -0.00626 0.01049
O2 -0.00431 0.00283 0.00668
O3 0.00058 -0.00207 -0.00499
O4 -0.00074 -0.02710 -0.01102
O5 -0.00236 0.00125 0.00308
O6 0.00077 -0.00075 -0.00204
O7 0.01021 -0.00568 -0.02057
O8 -0.00339 0.00695 -0.00132
O9 -0.01937 -0.00841 -0.01437
O10 -0.00621 0.01242 -0.00220
O11 -0.00360 -0.00480 -0.00006
O12 0.11608 -0.02356 -0.02489
O13 0.00004 0.00498 0.00443
O14 -0.02238 0.03647 0.03425
O15 0.00540 -0.00241 0.00037
O16 0.00245 0.00290 -0.00136
O17 0.00271 0.00059 0.00164
O18 -0.00038 0.00046 -0.00196
O19 0.00183 0.00022 -0.00267
O20 0.00233 -0.00315 0.00418
O21 -0.00015 -0.00660 0.00107
O22 0.00082 0.00095 0.00234
O23 -0.00119 0.00567 -0.00083
O24 -0.00027 0.00038 -0.00118
O25 -0.00321 0.00149 -0.00522
O26 -0.00322 0.00090 -0.00022
O27 -0.00104 -0.00214 -0.00206
O28 0.00248 -0.00684 -0.00475
O29 -0.00463 -0.00261 0.00190
O30 0.00205 0.00153 -0.00492
O31 -0.00037 0.00120 0.00011
O32 0.01955 0.01201 0.00390
P1 0.00094 -0.00026 -0.00351
P2 -0.00733 -0.00696 -0.00379
P3 0.00245 -0.00152 0.00237
P4 -0.08064 0.03906 0.03905
P5 0.00713 -0.00663 0.00595
P6 -0.00140 -0.00013 0.00074
P7 -0.00187 0.00061 -0.00025
P8 0.00008 0.00005 -0.00110
Ca1 -0.00127 -0.00024 -0.00035
Ca2 0.00228 -0.00064 -0.00023
Ca3 0.00512 -0.00450 0.00203
Ca4 -0.00616 0.00097 -0.00700
Ca5 -0.00017 -0.00141 0.00277
Ca6 -0.00122 0.00107 -0.00086
Sc1 0.01151 0.00088 -0.00146
Sc2 -0.01182 -0.01141 0.00054
Sc3 -0.00196 -0.00066 -0.00050
Sc4 0.00019 0.00094 -0.00224

O12 moved by 0.00081 0.01498 -0.00001
O1 -0.00599 -0.01163 0.01847
O2 -0.00773 0.00896 0.01533
O3 0.00365 -0.00222 -0.01225
O4 0.01758 0.05028 0.04003
O5 0.00210 -0.00959 0.00172
O6 0.00623 0.02741 0.01079
O7 -0.00164 -0.01603 0.01295
O8 0.00099 0.02474 -0.00550
O9 0.02026 -0.00087 0.02088
O10 -0.00557 0.01037 0.00000
O11 0.01019 0.00751 -0.01929
O12 0.02182 -0.39431 -0.27099
O13 -0.01023 0.01752 -0.00708
O14 -0.02702 0.01417 0.03083
O15 0.00390 -0.00169 0.00312
O16 0.00308 0.01091 -0.00575
O17 0.00248 0.00430 0.00264
O18 -0.00348 -0.00035 0.00690
O19 0.00165 -0.00047 -0.00020
O20 0.00306 -0.00350 0.00698
O21 -0.00054 -0.00454 0.00122
O22 0.00210 0.00034 0.00527
O23 -0.00114 0.00735 0.00140
O24 -0.00047 -0.00185 0.00197
O25 -0.00192 0.00220 -0.00177
O26 -0.00594 0.00567 -0.00228
O27 -0.00190 -0.00280 0.00021
O28 0.00232 -0.00591 -0.00108
O29 -0.00334 -0.00179 0.00515
O30 0.00058 0.00288 -0.00213
O31 0.00074 0.00117 0.01251
O32 0.01902 0.00984 0.00628
P1 0.00344 -0.00665 -0.01114
P2 -0.00621 -0.00292 -0.01297
P3 -0.00671 -0.02095 0.02239
P4 -0.02803 0.27167 0.18233
P5 -0.00025 0.01323 -0.01739
P6 0.00345 -0.01817 -0.00532
P7 -0.00169 0.00311 -0.00504
P8 -0.00055 -0.00167 -0.00613
Ca1 -0.00125 -0.00073 -0.00052
Ca2 0.00484 0.00856 0.00490
Ca3 -0.00516 -0.02154 0.01408
Ca4 0.00010 0.01549 -0.00228
Ca5 -0.00027 -0.00147 0.00253
Ca6 -0.00116 0.00155 -0.00491
Sc1 -0.00335 -0.00462 -0.02408
Sc2 -0.00069 0.02100 0.00451
Sc3 -0.00065 -0.00455 -0.00911
Sc4 -0.00072 0.00055 -0.00822

O12 moved by -0.00081 -0.01498 0.00001
O1 -0.00661 0.00020 0.00066
O2 0.00071 -0.00392 -0.00296
O3 -0.00082 -0.00356 0.00243
O4 -0.02373 -0.05628 -0.03500
O5 -0.00134 0.00817 -0.00152
O6 -0.00402 -0.02801 -0.01522
O7 0.00038 0.01499 -0.01612
O8 -0.00453 -0.01655 0.00368
O9 -0.02060 0.00084 -0.02087
O10 -0.00691 0.01475 -0.00434
O11 -0.01350 -0.01142 0.01623
O12 -0.01807 0.38901 0.25397
O13 0.01364 -0.01567 0.01817
O14 0.03391 -0.01832 -0.03057
O15 0.00693 -0.00327 -0.00256
O16 0.00033 -0.00764 0.00450
O17 0.00240 -0.00378 0.00113
O18 0.00313 -0.00035 -0.00741
O19 0.00220 0.00044 -0.00383
O20 0.00164 -0.00286 0.00151
O21 0.00019 -0.00916 0.00103
O22 -0.00048 0.00166 -0.00040
O23 -0.00118 0.00397 -0.00304
O24 -0.00032 0.00259 -0.00434
O25 -0.00451 0.00070 -0.00858
O26 -0.00103 -0.00303 0.00144
O27 -0.00032 -0.00146 -0.00446
O28 0.00280 -0.00754 -0.00858
O29 -0.00591 -0.00338 -0.00121
O30 0.00351 0.00020 -0.00772
O31 0.00330 -0.00194 -0.01483
O32 0.02071 0.01419 0.00210
P1 -0.00118 0.00639 0.00419
P2 -0.00946 -0.01227 0.00577
P3 0.00185 0.02111 -0.02229
P4 0.02440 -0.25288 -0.16405
P5 0.00010 -0.01294 0.02149
P6 -0.00246 0.01834 0.00731
P7 -0.00135 -0.00220 0.00420
P8 0.00053 0.00175 0.00377
Ca1 -0.00135 0.00052 -0.00031
Ca2 0.00244 -0.00788 -0.00553
Ca3 0.00667 0.01529 -0.01258
Ca4 -0.00001 -0.01476 0.00123
Ca5 -0.00068 -0.00198 0.00327
Ca6 -0.00123 0.00056 0.00291
Sc1 0.00250 0.00943 0.02730
Sc2 -0.00174 -0.02640 -0.00185
Sc3 -0.00195 0.00304 0.00811
Sc4 0.00099 0.00132 0.00377

O12 moved by 0.00011 0.00108 0.01496
O1 -0.00594 -0.00959 0.02008
O2 -0.00752 0.01063 0.01647
O3 0.00299 -0.00450 -0.00844
O4 0.00240 0.01751 -0.00701
O5 -0.00394 -0.00131 0.00671
O6 0.00261 0.00541 -0.00381
O7 0.01267 0.03409 0.06326
O8 -0.00126 0.01580 -0.00547
O9 0.01307 0.01149 0.00728
O10 -0.00550 0.01083 0.00286
O11 0.00063 -0.00252 -0.01311
O12 0.02985 -0.30242 -0.42890
O13 -0.00604 0.00622 -0.00725
O14 -0.01928 0.02477 0.00254
O15 0.00280 -0.00267 0.00577
O16 0.00354 -0.00585 -0.00398
O17 0.00178 0.00075 0.00253
O18 -0.00431 0.00385 0.00630
O19 0.00010 -0.00209 0.01046
O20 0.00376 -0.00403 0.01038
O21 -0.00063 -0.00677 0.00382
O22 0.00357 0.00076 0.00995
O23 -0.00096 0.00759 0.00386
O24 -0.00066 -0.00081 0.00460
O25 -0.00054 0.00111 0.00129
O26 -0.00518 0.00069 -0.00372
O27 -0.00366 -0.00304 0.00423
O28 0.00254 -0.00359 0.00274
O29 -0.00259 -0.00157 0.00749
O30 -0.00034 0.00292 0.00033
O31 0.00168 0.00797 0.00867
O32 0.02024 0.01022 0.01016
P1 0.00380 -0.00482 -0.01612
P2 -0.00734 -0.00452 -0.01963
P3 -0.00108 -0.00843 0.01497
P4 -0.03786 0.21966 0.31310
P5 0.00446 -0.00393 -0.01006
P6 0.00406 0.00187 0.00381
P7 0.00095 0.00014 -0.01498
P8 -0.00114 -0.00145 -0.01104
Ca1 -0.00122 0.00027 -0.00474
Ca2 0.00681 0.01224 -0.00654
Ca3 -0.00192 -0.00963 0.01918
Ca4 0.00463 0.00628 0.01842
Ca5 -0.00100 0.00153 -0.00128
Ca6 -0.00109 0.00108 -0.00970
Sc1 -0.00815 -0.01730 -0.00953
Sc2 0.00172 -0.00933 0.03157
Sc3 0.00005 -0.00627 -0.01198
Sc4 -0.00158 0.00075 -0.01555

O12 moved by -0.00011 -0.00108 -0.01496
O1 -0.00664 -0.00184 -0.00090
O2 0.00049 -0.00547 -0.00406
O3 -0.00008 -0.00135 -0.00162
O4 -0.00921 -0.02499 0.01057
O5 0.00487 -0.00030 -0.00660
O6 -0.00020 -0.00522 -0.00014
O7 -0.01315 -0.03356 -0.06309
O8 -0.00227 -0.00726 0.00347
O9 -0.01312 -0.01199 -0.00678
O10 -0.00696 0.01425 -0.00719
O11 -0.00366 -0.00126 0.00958
O12 -0.02627 0.28177 0.41339
O13 0.00912 -0.00401 0.01806
O14 0.02615 -0.02825 -0.00284
O15 0.00803 -0.00226 -0.00522
O16 -0.00009 0.00943 0.00285
O17 0.00311 -0.00021 0.00137
O18 0.00393 -0.00464 -0.00673
O19 0.00376 0.00215 -0.01471
O20 0.00095 -0.00233 -0.00188
O21 0.00026 -0.00689 -0.00160
O22 -0.00195 0.00122 -0.00510
O23 -0.00137 0.00375 -0.00549
O24 -0.00013 0.00148 -0.00696
O25 -0.00590 0.00181 -0.01164
O26 -0.00184 0.00206 0.00297
O27 0.00147 -0.00122 -0.00849
O28 0.00259 -0.00986 -0.01237
O29 -0.00664 -0.00361 -0.00352
O30 0.00441 0.00016 -0.01016
O31 0.00231 -0.00895 -0.01082
O32 0.01949 0.01375 -0.00175
P1 -0.00151 0.00447 0.00916
P2 -0.00836 -0.01060 0.01233
P3 -0.00388 0.00834 -0.01430
P4 0.03369 -0.19269 -0.29570
P5 -0.00468 0.00468 0.01387
P6 -0.00302 -0.00209 -0.00226
P7 -0.00406 0.00087 0.01423
P8 0.00113 0.00151 0.00864
Ca1 -0.00138 -0.00047 0.00398
Ca2 0.00054 -0.01123 0.00601
Ca3 0.00347 0.00314 -0.01773
Ca4 -0.00520 -0.00492 -0.02213
Ca5 0.00007 -0.00508 0.00703
Ca6 -0.00129 0.00106 0.00767
Sc1 0.00712 0.02148 0.01295
Sc2 -0.00331 0.00923 -0.02836
Sc3 -0.00264 0.00484 0.01087
Sc4 0.00185 0.00107 0.01111

O13 moved by 0.01500 -0.00001 0.00002
O1 -0.00628 -0.00635 0.01104
O2 -0.00436 0.00210 0.00804
O3 -0.00371 -0.00127 -0.00095
O4 -0.00476 -0.00487 -0.00230
O5 0.00057 -0.00362 0.00206
O6 0.01433 0.01014 0.00537
O7 -0.00179 -0.00072 -0.00581
O8 0.00100 -0.02846 0.02960
O9 0.01547 -0.00371 0.00718
O10 -0.00615 0.01304 -0.00026
O11 0.09997 0.01980 0.01262
O12 0.00097 -0.01009 -0.00585
O13 -0.33058 0.06235 -0.26572
O14 0.00660 -0.00505 -0.00414
O15 0.00466 -0.00326 0.00296
O16 0.00298 0.00350 -0.00081
O17 0.00214 0.00077 0.00455
O18 -0.00199 0.00015 0.00279
O19 0.00145 0.00009 0.00039
O20 0.00294 -0.00336 0.00721
O21 -0.00008 -0.00777 0.00317
O22 0.00194 0.00058 0.00509
O23 -0.00111 0.00673 0.00137
O24 -0.00048 -0.00086 0.00126
O25 -0.00200 0.00075 -0.00262
O26 -0.00482 0.00253 -0.00038
O27 -0.00183 -0.00250 0.00026
O28 0.00261 -0.00560 -0.00256
O29 -0.00369 -0.00218 0.00455
O30 0.00088 0.00206 -0.00229
O31 0.00179 -0.00197 0.00434
O32 0.02025 0.01299 0.00620
P1 0.00084 0.00065 -0.00820
P2 -0.00774 -0.00857 -0.00704
P3 0.17079 -0.03696 0.16886
P4 -0.00343 0.00909 0.01212
P5 0.00209 0.00276 -0.00549
P6 0.00286 -0.00653 -0.00630
P7 -0.00138 0.00153 -0.00508
P8 -0.00052 -0.00078 -0.00600
Ca1 -0.00125 -0.00048 -0.00484
Ca2 0.00193 -0.00227 -0.00149
Ca3 0.00574 -0.00059 0.01231
Ca4 -0.00009 0.00287 -0.00170
Ca5 -0.00048 -0.00170 0.00047
Ca6 -0.00118 0.00103 -0.00436
Sc1 0.00504 0.01284 0.00346
Sc2 0.02082 -0.01837 0.04109
Sc3 -0.00057 -0.00172 -0.00648
Sc4 -0.00038 0.00125 -0.00772

O13 moved by -0.01500 0.00001 -0.00002
O1 -0.00632 -0.00511 0.00814
O2 -0.00267 0.00306 0.00438
O3 0.00616 -0.00467 -0.00963
O4 -0.00195 -0.00251 0.00631
O5 0.00025 0.00213 -0.00196
O6 -0.01215 -0.01054 -0.00976
O7 0.00078 0.00028 0.00353
O8 -0.00507 0.03685 -0.03135
O9 -0.01587 0.00359 -0.00717
O10 -0.00633 0.01202 -0.00410
O11 -0.10174 -0.02308 -0.01463
O12 -0.00209 0.01403 0.00768
O13 0.33005 -0.06065 0.26408
O14 0.00043 0.00140 0.00420
O15 0.00618 -0.00166 -0.00243
O16 0.00043 -0.00008 -0.00037
O17 0.00276 -0.00024 -0.00077
O18 0.00166 -0.00092 -0.00335
O19 0.00242 -0.00008 -0.00455
O20 0.00176 -0.00300 0.00124
O21 -0.00029 -0.00588 -0.00097
O22 -0.00035 0.00141 -0.00026
O23 -0.00121 0.00459 -0.00304
O24 -0.00030 0.00158 -0.00366
O25 -0.00444 0.00219 -0.00776
O26 -0.00213 0.00016 -0.00040
O27 -0.00038 -0.00175 -0.00455
O28 0.00251 -0.00787 -0.00710
O29 -0.00557 -0.00300 -0.00063
O30 0.00321 0.00101 -0.00759
O31 0.00221 0.00118 -0.00651
O32 0.01949 0.01098 0.00217
P1 0.00145 -0.00103 0.00128
P2 -0.00793 -0.00651 -0.00021
P3 -0.16836 0.03501 -0.15388
P4 0.00351 -0.00502 -0.01325
P5 -0.00220 -0.00219 0.00963
P6 -0.00192 0.00658 0.00818
P7 -0.00169 -0.00058 0.00436
P8 0.00053 0.00086 0.00369
Ca1 -0.00136 0.00026 0.00418
Ca2 0.00535 0.00323 0.00083
Ca3 -0.00410 -0.00609 -0.01099
Ca4 0.00018 -0.00208 0.00080
Ca5 -0.00046 -0.00181 0.00534
Ca6 -0.00121 0.00111 0.00238
Sc1 -0.00597 -0.00862 -0.00027
Sc2 -0.02589 0.02057 -0.04014
Sc3 -0.00206 0.00027 0.00551
Sc4 0.00066 0.00058 0.00335

O13 moved by 0.00081 0.01498 -0.00001
O1 -0.00673 -0.00250 0.00695
O2 -0.00197 0.00178 0.00226
O3 0.00660 -0.01688 0.01641
O4 0.00095 0.00527 0.00225
O5 -0.00045 0.00258 -0.00198
O6 0.00121 -0.00764 0.00102
O7 0.00076 0.00623 0.00003
O8 -0.03345 0.03786 -0.05169
O9 -0.00229 0.00577 -0.01189
O10 -0.00644 0.01358 -0.00216
O11 0.01036 -0.02031 0.01101
O12 -0.00449 0.01806 0.00441
O13 0.04572 -0.12156 0.06220
O14 -0.00006 0.00551 0.00192
O15 0.00582 -0.00310 -0.00165
O16 -0.00026 0.00335 0.00238
O17 0.00292 -0.00161 0.00414
O18 0.00120 -0.00157 -0.00413
O19 0.00189 0.00080 -0.00278
O20 0.00219 -0.00325 0.00409
O21 -0.00039 -0.00945 0.00134
O22 0.00039 0.00139 0.00158
O23 -0.00112 0.00502 -0.00128
O24 -0.00044 0.00101 -0.00217
O25 -0.00389 0.00079 -0.00657
O26 -0.00146 0.00159 0.00321
O27 -0.00073 -0.00169 -0.00283
O28 0.00273 -0.00618 -0.00536
O29 -0.00504 -0.00311 0.00125
O30 0.00240 0.00077 -0.00523
O31 0.00146 -0.00073 -0.00525
O32 0.02053 0.01315 0.00446
P1 0.00083 0.00427 0.00123
P2 -0.00883 -0.01047 -0.00162
P3 -0.01253 0.10012 -0.01830
P4 0.00213 -0.01664 -0.00934
P5 0.00301 -0.00167 0.01269
P6 -0.00179 0.00142 -0.00282
P7 -0.00155 -0.00064 0.00112
P8 0.00013 0.00106 -0.00056
Ca1 -0.00144 0.00194 -0.00123
Ca2 0.00481 -0.00195 -0.00575
Ca3 0.00248 -0.00715 -0.01034
Ca4 0.00001 -0.00424 0.00145
Ca5 -0.00039 -0.00298 0.00186
Ca6 -0.00118 0.00086 -0.00041
Sc1 -0.00649 -0.01491 0.00672
Sc2 -0.01561 0.02312 -0.00226
Sc3 -0.00166 0.00257 0.00169
Sc4 0.00019 0.00035 -0.00005

O13 moved by -0.00081 -0.01498 0.00001
O1 -0.00587 -0.00899 0.01228
O2 -0.00508 0.00340 0.01021
O3 -0.00389 0.01095 -0.02658
O4 -0.00773 -0.01277 0.00176
O5 0.00129 -0.00415 0.00212
O6 0.00120 0.00772 -0.00504
O7 -0.00180 -0.00673 -0.00230
O8 0.03062 -0.02993 0.05080
O9 0.00238 -0.00606 0.01210
O10 -0.00603 0.01148 -0.00219
O11 -0.01365 0.01615 -0.01449
O12 0.00323 -0.01427 -0.00274
O13 -0.04145 0.12477 -0.04894
O14 0.00713 -0.00924 -0.00184
O15 0.00501 -0.00182 0.00221
O16 0.00376 0.00014 -0.00364
O17 0.00196 0.00218 -0.00031
O18 -0.00156 0.00081 0.00363
O19 0.00198 -0.00080 -0.00136
O20 0.00251 -0.00311 0.00439
O21 0.00003 -0.00417 0.00086
O22 0.00122 0.00059 0.00327
O23 -0.00121 0.00632 -0.00036
O24 -0.00035 -0.00031 -0.00020
O25 -0.00254 0.00215 -0.00378
O26 -0.00559 0.00115 -0.00403
O27 -0.00148 -0.00257 -0.00143
O28 0.00239 -0.00729 -0.00428
O29 -0.00420 -0.00206 0.00270
O30 0.00168 0.00232 -0.00462
O31 0.00250 -0.00007 0.00318
O32 0.01919 0.01080 0.00392
P1 0.00147 -0.00469 -0.00822
P2 -0.00683 -0.00459 -0.00569
P3 0.00615 -0.09947 0.01641
P4 -0.00206 0.02090 0.00831
P5 -0.00313 0.00230 -0.00869
P6 0.00284 -0.00165 0.00452
P7 -0.00152 0.00162 -0.00190
P8 -0.00013 -0.00099 -0.00179
Ca1 -0.00116 -0.00218 0.00054
Ca2 0.00253 0.00297 0.00517
Ca3 -0.00070 -0.00025 0.01161
Ca4 0.00008 0.00512 -0.00234
Ca5 -0.00055 -0.00053 0.00396
Ca6 -0.00120 0.00128 -0.00160
Sc1 0.00560 0.01926 -0.00364
Sc2 0.01380 -0.02313 0.00517
Sc3 -0.00095 -0.00405 -0.00275
Sc4 0.00009 0.00150 -0.00439

O13 moved by 0.00011 0.00108 0.01496
O1 -0.00639 -0.00452 0.01045
O2 -0.00353 0.00047 0.00754
O3 0.02703 0.00270 0.04818
O4 -0.00332 -0.00312 -0.00722
O5 0.00100 -0.00466 0.00297
O6 0.00738 0.00967 0.00704
O7 -0.00296 0.00240 -0.00964
O8 0.02148 -0.03655 0.01260
O9 0.00227 -0.01078 0.01292
O10 -0.00558 0.01524 0.00246
O11 0.03143 0.00574 -0.02411
O12 0.00018 -0.00973 -0.01065
O13 -0.27085 0.06393 -0.43425
O14 0.00619 -0.00429 -0.00858
O15 0.00387 -0.00506 0.00506
O16 0.00251 0.00519 0.00065
O17 0.00276 -0.00028 0.00797
O18 -0.00319 0.00088 0.00596
O19 0.00073 0.00070 0.00345
O20 0.00365 -0.00352 0.01160
O21 -0.00014 -0.01082 0.00580
O22 0.00325 0.00029 0.00827
O23 -0.00102 0.00769 0.00415
O24 -0.00063 -0.00204 0.00406
O25 -0.00095 -0.00093 0.00000
O26 -0.00389 0.00498 0.00334
O27 -0.00260 -0.00275 0.00314
O28 0.00278 -0.00364 0.00003
O29 -0.00264 -0.00189 0.00774
O30 -0.00047 0.00229 0.00132
O31 0.00264 -0.00441 0.00756
O32 0.02002 0.01559 0.00887
P1 0.00054 0.00556 -0.01139
P2 -0.00840 -0.01322 -0.01014
P3 0.16367 -0.02470 0.33942
P4 -0.00164 0.00688 0.01887
P5 0.00121 0.00649 -0.01168
P6 -0.00070 -0.00931 -0.01251
P7 -0.00111 0.00222 -0.01073
P8 -0.00126 -0.00115 -0.01258
Ca1 -0.00103 0.00157 -0.01401
Ca2 0.00552 -0.00823 -0.00320
Ca3 0.00262 -0.01187 0.01973
Ca4 0.00039 0.00321 -0.00169
Ca5 -0.00025 -0.00245 -0.00387
Ca6 -0.00115 0.00071 -0.00864
Sc1 0.00478 0.01473 0.00844
Sc2 0.00648 0.00073 0.04236
Sc3 0.00044 -0.00147 -0.01321
Sc4 -0.00114 0.00150 -0.01388

O13 moved by -0.00011 -0.00108 -0.01496
O1 -0.00621 -0.00689 0.00871
O2 -0.00350 0.00465 0.00486
O3 -0.02337 -0.00810 -0.05613
O4 -0.00343 -0.00430 0.01115
O5 -0.00015 0.00310 -0.00280
O6 -0.00512 -0.00973 -0.01115
O7 0.00191 -0.00286 0.00724
O8 -0.02458 0.04442 -0.01468
O9 -0.00216 0.01048 -0.01263
O10 -0.00688 0.00988 -0.00677
O11 -0.03426 -0.00966 0.02012
O12 -0.00130 0.01335 0.01237
O13 0.25270 -0.05786 0.41984
O14 0.00090 0.00055 0.00856
O15 0.00696 0.00010 -0.00449
O16 0.00094 -0.00173 -0.00183
O17 0.00213 0.00082 -0.00411
O18 0.00282 -0.00162 -0.00640
O19 0.00312 -0.00069 -0.00754
O20 0.00106 -0.00284 -0.00306
O21 -0.00022 -0.00288 -0.00357
O22 -0.00163 0.00170 -0.00338
O23 -0.00131 0.00365 -0.00576
O24 -0.00016 0.00273 -0.00640
O25 -0.00548 0.00383 -0.01033
O26 -0.00314 -0.00228 -0.00412
O27 0.00038 -0.00152 -0.00737
O28 0.00235 -0.00979 -0.00965
O29 -0.00659 -0.00329 -0.00376
O30 0.00454 0.00080 -0.01113
O31 0.00132 0.00366 -0.00970
O32 0.01969 0.00844 -0.00044
P1 0.00174 -0.00584 0.00442
P2 -0.00729 -0.00197 0.00283
P3 -0.14784 0.02069 -0.31459
P4 0.00166 -0.00258 -0.01970
P5 -0.00140 -0.00590 0.01555
P6 0.00174 0.00920 0.01420
P7 -0.00195 -0.00125 0.00988
P8 0.00124 0.00122 0.01014
Ca1 -0.00157 -0.00173 0.01313
Ca2 0.00182 0.00912 0.00272
Ca3 -0.00099 0.00508 -0.01838
Ca4 -0.00029 -0.00235 0.00072
Ca5 -0.00070 -0.00106 0.00963
Ca6 -0.00123 0.00141 0.00659
Sc1 -0.00566 -0.01039 -0.00516
Sc2 -0.00900 -0.00012 -0.03914
Sc3 -0.00303 -0.00001 0.01209
Sc4 0.00141 0.00034 0.00938

O14 moved by 0.01500 -0.00001 0.00002
O1 -0.00570 -0.00102 0.00315
O2 0.00502 -0.00475 -0.00445
O3 0.00227 -0.00611 -0.00432
O4 0.09526 0.01292 0.00240
O5 0.00122 0.00000 -0.00087
O6 0.00021 -0.00208 -0.00315
O7 0.04999 -0.01124 0.02064
O8 -0.00195 -0.01079 -0.00034
O9 -0.00151 -0.00024 -0.00109
O10 -0.00658 0.01358 -0.00275
O11 -0.00458 -0.00433 0.00137
O12 0.02514 -0.03034 -0.02006
O13 0.00463 -0.00271 0.00830
O14 -0.63750 0.15391 0.05739
O15 0.00675 -0.00295 -0.00180
O16 0.00031 0.00261 -0.00081
O17 0.00267 0.00013 0.00137
O18 0.00060 -0.00094 -0.00154
O19 0.00223 0.00020 -0.00384
O20 0.00216 -0.00323 0.00331
O21 0.00010 -0.00936 0.00105
O22 0.00023 0.00124 0.00107
O23 -0.00117 0.00503 -0.00184
O24 -0.00034 0.00084 -0.00226
O25 -0.00399 0.00105 -0.00699
O26 -0.00191 0.00162 0.00027
O27 -0.00064 -0.00192 -0.00338
O28 0.00292 -0.00645 -0.00643
O29 -0.00503 -0.00285 0.00097
O30 0.00253 0.00122 -0.00594
O31 0.00232 -0.00141 -0.00325
O32 0.02124 0.01262 0.00482
P1 0.00048 0.00373 0.00129
P2 -0.01032 -0.01139 -0.00055
P3 -0.00245 0.00844 -0.00511
P4 0.46548 -0.11844 -0.03711
P5 -0.00145 0.00007 0.00484
P6 -0.00061 0.00014 0.00278
P7 -0.00187 0.00014 0.00213
P8 0.00010 0.00068 0.00062
Ca1 -0.00136 0.00099 -0.00003
Ca2 0.00674 0.00413 -0.00453
Ca3 -0.00064 -0.00292 -0.00271
Ca4 0.00192 -0.00170 0.00497
Ca5 -0.00034 -0.00207 0.00380
Ca6 -0.00112 0.00091 0.00001
Sc1 -0.01364 -0.00198 -0.00512
Sc2 0.00323 0.01431 0.00108
Sc3 -0.00155 0.00007 0.00182
Sc4 0.00047 0.00058 0.00085

O14 moved by -0.01500 0.00001 -0.00002
O1 -0.00678 -0.01051 0.01606
O2 -0.01231 0.01009 0.01716
O3 0.00064 0.00025 -0.00571
O4 -0.10074 -0.01955 0.00111
O5 -0.00038 -0.00156 0.00104
O6 0.00216 0.00206 -0.00095
O7 -0.05049 0.01017 -0.02243
O8 -0.00140 0.01921 -0.00169
O9 0.00157 -0.00009 0.00141
O10 -0.00589 0.01151 -0.00155
O11 0.00151 0.00052 -0.00485
O12 -0.02616 0.03339 0.02129
O13 -0.00152 0.00482 0.00252
O14 0.59352 -0.14274 -0.05429
O15 0.00403 -0.00198 0.00242
O16 0.00310 0.00079 -0.00030
O17 0.00221 0.00039 0.00251
O18 -0.00098 0.00020 0.00110
O19 0.00161 -0.00018 -0.00024
O20 0.00256 -0.00314 0.00523
O21 -0.00047 -0.00427 0.00120
O22 0.00140 0.00073 0.00384
O23 -0.00116 0.00632 0.00025
O24 -0.00045 -0.00016 -0.00006
O25 -0.00241 0.00188 -0.00329
O26 -0.00511 0.00110 -0.00105
O27 -0.00160 -0.00235 -0.00083
O28 0.00220 -0.00699 -0.00319
O29 -0.00420 -0.00232 0.00303
O30 0.00153 0.00187 -0.00386
O31 0.00164 0.00060 0.00121
O32 0.01849 0.01137 0.00361
P1 0.00184 -0.00416 -0.00842
P2 -0.00533 -0.00373 -0.00681
P3 -0.00247 -0.00846 0.00568
P4 -0.41500 0.10734 0.03210
P5 0.00131 0.00053 -0.00091
P6 0.00170 -0.00019 -0.00109
P7 -0.00119 0.00084 -0.00301
P8 -0.00011 -0.00063 -0.00308
Ca1 -0.00124 -0.00121 -0.00078
Ca2 0.00064 -0.00323 0.00399
Ca3 0.00191 -0.00328 0.00415
Ca4 -0.00179 0.00253 -0.00595
Ca5 -0.00061 -0.00144 0.00193
Ca6 -0.00127 0.00122 -0.00208
Sc1 0.01144 0.00694 0.00958
Sc2 -0.00471 -0.01424 0.00235
Sc3 -0.00104 -0.00154 -0.00298
Sc4 -0.00021 0.00128 -0.00540

O14 moved by 0.00081 0.01498 -0.00001
O1 -0.00506 -0.00886 0.00652
O2 -0.00592 0.00409 0.01079
O3 0.00070 0.00398 -0.00346
O4 0.02558 -0.01468 -0.00066
O5 0.00004 -0.00195 0.00188
O6 0.00299 0.00510 -0.00250
O7 -0.03130 -0.01350 -0.01230
O8 -0.00679 0.03370 0.00462
O9 0.00080 0.00222 0.00333
O10 -0.00622 0.01299 -0.00254
O11 0.00219 0.00510 -0.00417
O12 -0.03675 0.01836 0.02497
O13 -0.00150 0.00841 0.00263
O14 0.11870 -0.15327 -0.01317
O15 0.00481 -0.00253 0.00153
O16 0.00329 0.00005 -0.00426
O17 0.00191 0.00205 0.00007
O18 -0.00114 0.00055 0.00182
O19 0.00198 -0.00082 -0.00137
O20 0.00236 -0.00286 0.00433
O21 -0.00027 -0.00517 0.00148
O22 0.00099 0.00069 0.00278
O23 -0.00119 0.00594 -0.00066
O24 -0.00034 0.00015 -0.00076
O25 -0.00269 0.00159 -0.00392
O26 -0.00586 0.00134 -0.00433
O27 -0.00140 -0.00252 -0.00182
O28 0.00263 -0.00737 -0.00591
O29 -0.00434 -0.00219 0.00222
O30 0.00189 0.00207 -0.00494
O31 0.00239 0.00123 0.00108
O32 0.01949 0.01252 0.00334
P1 0.00184 -0.00211 -0.00720
P2 -0.00753 -0.00844 -0.00155
P3 -0.00594 -0.02007 0.00533
P4 -0.06660 0.11767 0.00236
P5 -0.00055 -0.00029 -0.00340
P6 0.00232 -0.00305 0.00376
P7 -0.00140 0.00104 -0.00118
P8 -0.00018 -0.00060 -0.00130
Ca1 -0.00130 -0.00152 -0.00130
Ca2 0.00433 -0.00575 0.00477
Ca3 -0.00175 0.00615 0.00398
Ca4 -0.00088 0.00470 -0.00634
Ca5 -0.00052 -0.00054 0.00415
Ca6 -0.00122 0.00093 -0.00084
Sc1 0.00001 0.02646 -0.00438
Sc2 -0.00152 -0.01995 0.00129
Sc3 -0.00119 -0.00323 -0.00145
Sc4 0.00012 0.00217 -0.00333

O14 moved by -0.00081 -0.01498 0.00001
O1 -0.00754 -0.00257 0.01263
O2 -0.00113 0.00104 0.00164
O3 0.00217 -0.00973 -0.00647
O4 -0.03235 0.00703 0.00454
O5 0.00079 0.00038 -0.00173
O6 -0.00060 -0.00509 -0.00159
O7 0.03034 0.01335 0.01009
O8 0.00305 -0.02466 -0.00635
O9 -0.00072 -0.00256 -0.00304
O10 -0.00625 0.01212 -0.00179
O11 -0.00525 -0.00895 0.00072
O12 0.03621 -0.01477 -0.02383
O13 0.00459 -0.00627 0.00819
O14 -0.11056 0.14660 0.01407
O15 0.00602 -0.00242 -0.00096
O16 0.00016 0.00339 0.00306
O17 0.00297 -0.00150 0.00377
O18 0.00077 -0.00129 -0.00229
O19 0.00187 0.00083 -0.00274
O20 0.00235 -0.00350 0.00418
O21 -0.00009 -0.00850 0.00076
O22 0.00063 0.00130 0.00209
O23 -0.00113 0.00540 -0.00096
O24 -0.00045 0.00054 -0.00159
O25 -0.00374 0.00132 -0.00642
O26 -0.00119 0.00137 0.00349
O27 -0.00082 -0.00175 -0.00242
O28 0.00249 -0.00608 -0.00373
O29 -0.00490 -0.00299 0.00174
O30 0.00218 0.00102 -0.00489
O31 0.00157 -0.00203 -0.00313
O32 0.02024 0.01149 0.00506
P1 0.00044 0.00180 0.00020
P2 -0.00815 -0.00672 -0.00572
P3 0.00102 0.01999 -0.00481
P4 0.06562 -0.11184 -0.00331
P5 0.00043 0.00090 0.00738
P6 -0.00126 0.00293 -0.00204
P7 -0.00167 -0.00006 0.00037
P8 0.00017 0.00067 -0.00110
Ca1 -0.00129 0.00131 0.00048
Ca2 0.00295 0.00661 -0.00540
Ca3 0.00288 -0.01177 -0.00312
Ca4 0.00098 -0.00383 0.00539
Ca5 -0.00042 -0.00297 0.00164
Ca6 -0.00117 0.00119 -0.00119
Sc1 -0.00094 -0.02214 0.00773
Sc2 -0.00003 0.01996 0.00213
Sc3 -0.00141 0.00174 0.00035
Sc4 0.00016 -0.00032 -0.00114

O14 moved by 0.00011 0.00108 0.01496
O1 -0.00873 -0.01255 0.02610
O2 -0.00985 0.01111 0.01697
O3 0.00246 -0.00364 -0.00950
O4 -0.02112 -0.00752 -0.02693
O5 0.00026 0.00042 0.00308
O6 0.00037 -0.00152 -0.00259
O7 0.03032 -0.01468 -0.00889
O8 -0.00269 0.02047 -0.00917
O9 0.00033 0.00246 0.00237
O10 -0.00539 0.00998 0.00117
O11 0.00167 0.00020 -0.00962
O12 -0.03674 0.03517 0.00320
O13 -0.00281 0.00369 -0.00348
O14 0.06771 -0.02951 -0.13127
O15 0.00353 -0.00185 0.00419
O16 -0.00127 -0.00353 0.00598
O17 0.00231 -0.00299 0.00626
O18 -0.00215 0.00117 0.00333
O19 0.00079 0.00072 0.00319
O20 0.00330 -0.00386 0.00837
O21 -0.00056 -0.00520 0.00194
O22 0.00265 0.00072 0.00709
O23 -0.00104 0.00725 0.00272
O24 -0.00062 -0.00095 0.00242
O25 -0.00145 0.00183 -0.00083
O26 -0.00334 0.00028 0.00199
O27 -0.00230 -0.00236 0.00213
O28 0.00214 -0.00502 0.00155
O29 -0.00349 -0.00225 0.00572
O30 0.00041 0.00190 -0.00090
O31 0.00241 0.00119 0.00139
O32 0.01839 0.00958 0.00725
P1 0.00290 -0.00586 -0.01212
P2 -0.00560 -0.00074 -0.01705
P3 -0.00279 -0.00705 0.01492
P4 -0.02380 0.01250 0.10911
P5 0.00039 -0.00268 -0.00426
P6 0.00292 0.00728 -0.00281
P7 -0.00085 0.00086 -0.00889
P8 -0.00046 -0.00090 -0.00839
Ca1 -0.00119 -0.00019 -0.00206
Ca2 0.00371 0.00730 0.00114
Ca3 -0.00030 -0.00153 0.01327
Ca4 0.00117 -0.00109 -0.00977
Ca5 -0.00086 -0.00167 -0.00304
Ca6 -0.00119 0.00152 -0.00658
Sc1 -0.00669 -0.00548 0.03143
Sc2 -0.00204 -0.01249 0.00914
Sc3 0.00019 -0.00051 -0.00795
Sc4 -0.00103 0.00001 -0.01139

O14 moved by -0.00011 -0.00108 -0.01496
O1 -0.00395 0.00092 -0.00655
O2 0.00270 -0.00588 -0.00440
O3 0.00044 -0.00217 -0.00052
O4 0.01373 -0.00005 0.03099
O5 0.00057 -0.00200 -0.00291
O6 0.00202 0.00155 -0.00146
O7 -0.03136 0.01395 0.00633
O8 -0.00084 -0.01188 0.00714
O9 -0.00024 -0.00281 -0.00203
O10 -0.00707 0.01508 -0.00548
O11 -0.00472 -0.00400 0.00613
O12 0.03594 -0.03197 -0.00137
O13 0.00590 -0.00154 0.01429
O14 -0.05586 0.02444 0.12938
O15 0.00728 -0.00308 -0.00359
O16 0.00477 0.00707 -0.00727
O17 0.00259 0.00356 -0.00240
O18 0.00176 -0.00190 -0.00377
O19 0.00306 -0.00072 -0.00727
O20 0.00142 -0.00250 0.00017
O21 0.00020 -0.00843 0.00028
O22 -0.00102 0.00126 -0.00218
O23 -0.00128 0.00410 -0.00433
O24 -0.00017 0.00163 -0.00475
O25 -0.00496 0.00110 -0.00948
O26 -0.00368 0.00245 -0.00277
O27 0.00007 -0.00191 -0.00635
O28 0.00298 -0.00842 -0.01112
O29 -0.00574 -0.00292 -0.00172
O30 0.00366 0.00120 -0.00890
O31 0.00154 -0.00199 -0.00340
O32 0.02130 0.01438 0.00116
P1 -0.00059 0.00545 0.00506
P2 -0.01004 -0.01428 0.00965
P3 -0.00217 0.00696 -0.01435
P4 0.02096 -0.00729 -0.10944
P5 -0.00051 0.00331 0.00816
P6 -0.00192 -0.00748 0.00445
P7 -0.00222 0.00012 0.00801
P8 0.00044 0.00096 0.00594
Ca1 -0.00140 -0.00003 0.00126
Ca2 0.00359 -0.00644 -0.00163
Ca3 0.00171 -0.00451 -0.01196
Ca4 -0.00112 0.00201 0.00880
Ca5 -0.00008 -0.00183 0.00880
Ca6 -0.00120 0.00062 0.00451
Sc1 0.00453 0.01065 -0.02701
Sc2 0.00048 0.01241 -0.00576
Sc3 -0.00278 -0.00098 0.00680
Sc4 0.00129 0.00182 0.00685

O15 moved by 0.01500 -0.00001 0.00002
O1 -0.00475 -0.00567 0.01619
O2 0.04102 -0.00452 -0.02783
O3 0.00262 -0.00239 -0.00478
O4 -0.00362 -0.00405 -0.00041
O5 0.00042 -0.00025 -0.00138
O6 0.00135 -0.00092 -0.00417
O7 -0.00126 -0.00158 -0.00285
O8 -0.00079 0.00578 -0.00187
O9 -0.00111 0.00036 -0.00216
O10 -0.00790 0.01471 0.00102
O11 -0.00119 -0.00130 -0.00379
O12 -0.00056 0.00031 -0.00167
O13 0.00080 0.00150 0.00385
O14 0.00492 -0.00254 -0.00183
O15 -0.58197 -0.17516 0.20242
O16 0.00186 0.00163 -0.00244
O17 0.00219 0.00083 -0.00032
O18 0.00068 -0.00075 -0.00205
O19 0.00394 0.00021 -0.00480
O20 0.00393 -0.00380 0.00567
O21 0.01859 0.02673 -0.01350
O22 -0.00115 0.00170 0.00385
O23 -0.00028 -0.00143 -0.00714
O24 0.00037 0.00277 -0.00235
O25 0.10941 0.00540 0.01481
O26 -0.00346 0.00120 -0.00224
O27 0.00816 0.00057 -0.01134
O28 0.00740 0.00528 -0.00051
O29 -0.00525 -0.00395 0.00171
O30 0.00337 0.00010 -0.00624
O31 0.00211 -0.00031 -0.00275
O32 0.02225 0.01322 0.00788
P1 0.41242 0.11798 -0.14482
P2 -0.00769 -0.01339 -0.01502
P3 -0.00187 -0.00154 0.00265
P4 0.00034 0.00407 0.00307
P5 0.00005 -0.00018 0.00557
P6 0.00047 0.00010 0.00485
P7 -0.00707 -0.00347 0.00116
P8 -0.00259 0.00696 -0.00103
Ca1 -0.00262 0.00259 -0.00526
Ca2 0.00392 -0.00472 0.00026
Ca3 0.00045 -0.00366 0.00387
Ca4 0.00008 0.00017 0.00249
Ca5 -0.00032 -0.00091 0.00653
Ca6 -0.00155 -0.00082 -0.00379
Sc1 -0.01261 0.00945 0.00603
Sc2 -0.00010 0.00014 0.00571
Sc3 -0.00219 -0.00115 0.00236
Sc4 -0.00126 0.01468 -0.02364

O15 moved by -0.01500 0.00001 -0.00002
O1 -0.00779 -0.00577 0.00305
O2 -0.04731 0.00956 0.03924
O3 0.00027 -0.00344 -0.00518
O4 -0.00314 -0.00342 0.00433
O5 0.00042 -0.00133 0.00153
O6 0.00102 0.00093 0.00009
O7 0.00020 0.00109 0.00049
O8 -0.00273 0.00272 -0.00007
O9 0.00118 -0.00070 0.00246
O10 -0.00455 0.01038 -0.00534
O11 -0.00189 -0.00254 0.00033
O12 -0.00061 0.00334 0.00333
O13 0.00231 0.00062 0.00699
O14 0.00219 -0.00119 0.00183
O15 0.55139 0.15529 -0.18701
O16 0.00159 0.00184 0.00123
O17 0.00270 -0.00028 0.00416
O18 -0.00105 0.00000 0.00158
O19 -0.00011 -0.00021 0.00068
O20 0.00079 -0.00256 0.00286
O21 -0.01928 -0.04003 0.01558
O22 0.00277 0.00031 0.00089
O23 -0.00194 0.01278 0.00545
O24 -0.00118 -0.00208 -0.00001
O25 -0.11446 -0.00186 -0.02432
O26 -0.00356 0.00152 0.00144
O27 -0.01053 -0.00486 0.00717
O28 -0.00224 -0.01889 -0.00914
O29 -0.00399 -0.00123 0.00226
O30 0.00071 0.00298 -0.00360
O31 0.00184 -0.00049 0.00070
O32 0.01746 0.01076 0.00052
P1 -0.36936 -0.10418 0.12180
P2 -0.00803 -0.00172 0.00776
P3 -0.00306 0.00149 -0.00215
P4 -0.00029 0.00022 -0.00395
P5 -0.00017 0.00081 -0.00159
P6 0.00056 -0.00025 -0.00314
P7 0.00411 0.00449 -0.00194
P8 0.00256 -0.00685 -0.00138
Ca1 -0.00033 -0.00233 0.00443
Ca2 0.00340 0.00566 -0.00090
Ca3 0.00107 -0.00285 -0.00232
Ca4 0.00002 0.00071 -0.00341
Ca5 -0.00063 -0.00261 -0.00076
Ca6 -0.00082 0.00293 0.00175
Sc1 0.01159 -0.00500 -0.00277
Sc2 -0.00144 -0.00009 -0.00230
Sc3 -0.00042 -0.00033 -0.00346
Sc4 0.00076 -0.01336 0.02074

O15 moved by 0.00081 0.01498 -0.00001
O1 -0.00357 0.00194 0.01242
O2 -0.01761 -0.01220 0.01963
O3 0.00353 -0.00233 -0.01183
O4 -0.00325 -0.00372 0.00215
O5 0.00030 -0.00009 -0.00086
O6 0.00119 -0.00096 -0.00330
O7 0.00028 0.00182 -0.00132
O8 -0.00266 0.00027 -0.00164
O9 -0.00073 0.00053 -0.00134
O10 -0.00773 0.02236 -0.00010
O11 -0.00047 -0.00196 -0.00540
O12 -0.00064 0.00255 0.00044
O13 0.00072 0.00048 0.00279
O14 0.00313 -0.00192 0.00054
O15 -0.19154 -0.18004 0.09005
O16 0.00174 0.00118 -0.00141
O17 0.00237 0.00027 0.00121
O18 0.00006 -0.00005 -0.00104
O19 0.00306 -0.00074 -0.00586
O20 0.00262 -0.00159 0.00918
O21 0.05482 0.03786 -0.03146
O22 -0.00363 0.00458 -0.00752
O23 -0.00273 0.00106 0.00364
O24 -0.00072 0.00480 -0.00347
O25 0.01234 -0.02238 0.00337
O26 -0.00344 0.00097 -0.00115
O27 0.00277 -0.00097 -0.00901
O28 0.00923 0.00687 -0.00263
O29 -0.00356 -0.00189 0.00327
O30 0.00151 0.00162 -0.00336
O31 0.00218 0.00004 -0.00203
O32 0.02254 0.02131 0.00669
P1 0.13308 0.13879 -0.05625
P2 -0.00992 -0.02688 -0.00942
P3 -0.00332 0.00498 0.00810
P4 0.00053 0.00140 -0.00038
P5 0.00014 -0.00075 0.00407
P6 0.00051 0.00101 0.00259
P7 -0.00056 -0.00235 0.00683
P8 -0.00168 0.00039 -0.00622
Ca1 -0.00095 0.00266 -0.00565
Ca2 0.00421 -0.01176 0.00405
Ca3 0.00073 -0.00230 0.00191
Ca4 0.00002 -0.00002 0.00133
Ca5 -0.00030 0.00041 0.00417
Ca6 -0.00100 -0.00717 -0.00293
Sc1 -0.00132 0.00310 -0.00529
Sc2 -0.00041 -0.00117 0.00544
Sc3 -0.00183 -0.00320 -0.00002
Sc4 -0.00006 0.02315 -0.01301

O15 moved by -0.00081 -0.01498 0.00001
O1 -0.00910 -0.01339 0.00665
O2 0.01014 0.01745 -0.00691
O3 -0.00061 -0.00352 0.00178
O4 -0.00350 -0.00374 0.00181
O5 0.00054 -0.00148 0.00102
O6 0.00118 0.00097 -0.00078
O7 -0.00131 -0.00224 -0.00103
O8 -0.00089 0.00815 -0.00028
O9 0.00081 -0.00087 0.00165
O10 -0.00474 0.00275 -0.00423
O11 -0.00261 -0.00190 0.00192
O12 -0.00053 0.00113 0.00124
O13 0.00239 0.00162 0.00804
O14 0.00394 -0.00179 -0.00051
O15 0.19950 0.17459 -0.08763
O16 0.00171 0.00230 0.00022
O17 0.00252 0.00027 0.00264
O18 -0.00044 -0.00070 0.00059
O19 0.00079 0.00076 0.00179
O20 0.00210 -0.00480 -0.00063
O21 -0.05376 -0.05021 0.03258
O22 0.00532 -0.00261 0.01255
O23 0.00042 0.01023 -0.00531
O24 -0.00007 -0.00414 0.00115
O25 -0.01917 0.02506 -0.01378
O26 -0.00358 0.00175 0.00036
O27 -0.00502 -0.00330 0.00483
O28 -0.00426 -0.02044 -0.00693
O29 -0.00569 -0.00331 0.00072
O30 0.00258 0.00145 -0.00646
O31 0.00178 -0.00085 -0.00001
O32 0.01719 0.00272 0.00170
P1 -0.12785 -0.14067 0.04814
P2 -0.00577 0.01172 0.00221
P3 -0.00162 -0.00491 -0.00753
P4 -0.00048 0.00283 -0.00052
P5 -0.00026 0.00137 -0.00013
P6 0.00052 -0.00115 -0.00090
P7 -0.00254 0.00331 -0.00770
P8 0.00166 -0.00024 0.00378
Ca1 -0.00219 -0.00171 0.00466
Ca2 0.00312 0.01262 -0.00459
Ca3 0.00080 -0.00419 -0.00038
Ca4 0.00007 0.00089 -0.00228
Ca5 -0.00064 -0.00393 0.00160
Ca6 -0.00140 0.00934 0.00084
Sc1 0.00056 0.00112 0.00837
Sc2 -0.00114 0.00121 -0.00204
Sc3 -0.00077 0.00174 -0.00111
Sc4 0.00028 -0.02131 0.00882

O15 moved by 0.00011 0.00108 0.01496
O1 -0.00479 0.00395 0.00081
O2 -0.05503 0.00912 0.02741
O3 0.00098 -0.00488 -0.00393
O4 -0.00278 -0.00322 0.00635
O5 0.00044 -0.00192 0.00327
O6 0.00080 0.00214 0.00287
O7 0.00106 0.00189 0.00201
O8 -0.00199 -0.00074 0.00587
O9 0.00261 -0.00142 0.00544
O10 -0.00579 0.01044 -0.00918
O11 -0.00338 -0.00384 0.00224
O12 -0.00068 0.00473 0.00611
O13 0.00418 -0.00106 0.01015
O14 0.00141 -0.00051 0.00385
O15 0.18393 0.06291 -0.20917
O16 0.00134 0.00204 0.00358
O17 0.00301 -0.00104 0.00715
O18 -0.00219 0.00056 0.00396
O19 -0.00051 0.00012 0.00480
O20 0.00027 0.00024 -0.00135
O21 -0.02879 -0.03704 -0.00851
O22 0.00677 -0.00803 0.01154
O23 -0.00544 0.02025 0.01317
O24 -0.00037 -0.00583 0.00234
O25 0.00222 0.01180 -0.03131
O26 -0.00351 0.00173 0.00382
O27 -0.00979 -0.00614 0.01131
O28 0.00014 -0.02068 -0.01911
O29 -0.00338 0.00073 0.00249
O30 -0.00102 0.00535 -0.00189
O31 0.00169 -0.00060 0.00296
O32 0.01865 0.00947 -0.00292
P1 -0.07730 -0.02586 0.13377
P2 -0.01043 -0.00548 0.02123
P3 -0.00293 0.00806 -0.00702
P4 0.00039 -0.00147 -0.00790
P5 -0.00029 0.00131 -0.00622
P6 0.00055 -0.00050 -0.00836
P7 0.00163 0.00735 -0.01077
P8 0.00538 -0.01768 -0.00102
Ca1 -0.00247 -0.00026 0.01753
Ca2 0.00356 0.00407 0.00006
Ca3 0.00122 -0.00299 -0.00668
Ca4 0.00000 0.00102 -0.00699
Ca5 -0.00054 -0.00319 -0.00529
Ca6 -0.00116 0.00471 0.00715
Sc1 0.00438 -0.01066 -0.01389
Sc2 -0.00268 0.00020 -0.00741
Sc3 0.00087 0.00012 -0.00735
Sc4 -0.02022 -0.00931 0.05297

O15 moved by -0.00011 -0.00108 -0.01496
O1 -0.00782 -0.01544 0.01836
O2 0.04885 -0.00417 -0.01520
O3 0.00188 -0.00095 -0.00596
O4 -0.00397 -0.00424 -0.00238
O5 0.00040 0.00033 -0.00308
O6 0.00158 -0.00211 -0.00691
O7 -0.00210 -0.00236 -0.00432
O8 -0.00157 0.00924 -0.00781
O9 -0.00252 0.00107 -0.00508
O10 -0.00667 0.01457 0.00480
O11 0.00029 0.00000 -0.00564
O12 -0.00049 -0.00105 -0.00439
O13 -0.00105 0.00317 0.00073
O14 0.00568 -0.00321 -0.00382
O15 -0.17219 -0.06655 0.20477
O16 0.00211 0.00144 -0.00475
O17 0.00188 0.00158 -0.00326
O18 0.00181 -0.00131 -0.00439
O19 0.00433 -0.00011 -0.00884
O20 0.00440 -0.00658 0.00974
O21 0.02827 0.02338 0.01124
O22 -0.00503 0.00981 -0.00650
O23 0.00302 -0.00860 -0.01450
O24 -0.00042 0.00643 -0.00465
O25 -0.00947 -0.00880 0.02044
O26 -0.00351 0.00100 -0.00457
O27 0.00743 0.00183 -0.01530
O28 0.00498 0.00710 0.00929
O29 -0.00585 -0.00587 0.00146
O30 0.00505 -0.00220 -0.00791
O31 0.00226 -0.00021 -0.00497
O32 0.02105 0.01446 0.01128
P1 0.08131 0.02609 -0.13943
P2 -0.00526 -0.00955 -0.02840
P3 -0.00199 -0.00814 0.00742
P4 -0.00034 0.00574 0.00694
P5 0.00017 -0.00067 0.01011
P6 0.00049 0.00035 0.00998
P7 -0.00465 -0.00630 0.00983
P8 -0.00529 0.01749 -0.00130
Ca1 -0.00016 0.00018 -0.01824
Ca2 0.00377 -0.00305 -0.00072
Ca3 0.00031 -0.00351 0.00817
Ca4 0.00009 -0.00014 0.00600
Ca5 -0.00041 -0.00034 0.01098
Ca6 -0.00123 -0.00253 -0.00908
Sc1 -0.00519 0.01500 0.01702
Sc2 0.00112 -0.00015 0.01072
Sc3 -0.00345 -0.00158 0.00619
Sc4 0.01809 0.00943 -0.05410

O16 moved by 0.01500 -0.00001 0.00002
O1 -0.00627 -0.00536 0.00883
O2 -0.00321 0.00225 0.00552
O3 0.00143 -0.00340 -0.00503
O4 -0.00078 -0.00280 0.00423
O5 0.00566 0.00776 0.00161
O6 -0.00821 0.01630 0.00204
O7 -0.00114 0.00011 -0.00124
O8 -0.00226 0.00216 -0.00296
O9 -0.00101 0.00192 0.00022
O10 -0.00631 0.01268 -0.00254
O11 -0.00236 -0.00224 -0.00038
O12 -0.00131 0.00322 0.00254
O13 0.00281 -0.00100 0.00634
O14 0.00217 -0.00024 -0.00312
O15 0.00554 -0.00247 -0.00009
O16 -0.29487 -0.21671 0.07368
O17 -0.00704 0.00816 -0.00084
O18 -0.00157 0.00152 0.00033
O19 0.00037 -0.00078 -0.00390
O20 0.00226 -0.00321 0.00338
O21 -0.00018 -0.00693 0.00089
O22 0.00082 0.00123 0.00186
O23 -0.00128 0.00458 -0.00094
O24 -0.00003 0.00169 -0.00176
O25 -0.00339 0.00143 -0.00558
O26 0.07915 0.03181 -0.00675
O27 -0.00035 -0.00124 -0.00154
O28 0.00259 -0.00678 -0.00522
O29 -0.00491 -0.00255 0.00094
O30 0.00273 0.00089 -0.00644
O31 0.00353 0.00287 -0.00122
O32 0.01993 0.01209 0.00385
P1 0.00106 0.00016 -0.00259
P2 -0.00795 -0.00794 -0.00270
P3 -0.00177 0.00305 -0.00065
P4 0.00477 0.00046 -0.00201
P5 0.00153 -0.00726 0.00214
P6 0.21307 0.18895 -0.04118
P7 -0.00319 -0.00045 0.00077
P8 -0.00007 0.00120 0.00075
Ca1 -0.00133 0.00005 0.00016
Ca2 0.00361 0.00017 -0.00008
Ca3 0.01047 -0.00813 -0.01665
Ca4 0.00875 -0.02388 -0.00594
Ca5 -0.00374 0.00233 -0.00019
Ca6 -0.00123 0.00082 -0.00031
Sc1 -0.00177 0.00206 0.00337
Sc2 -0.00271 -0.00469 -0.00233
Sc3 -0.00246 -0.00490 0.00248
Sc4 0.00045 0.00102 -0.00179

O16 moved by -0.01500 0.00001 -0.00002
O1 -0.00633 -0.00610 0.01038
O2 -0.00384 0.00290 0.00693
O3 0.00147 -0.00241 -0.00494
O4 -0.00603 -0.00471 -0.00027
O5 -0.00491 -0.00949 -0.00150
O6 0.01015 -0.01667 -0.00625
O7 0.00010 -0.00058 -0.00112
O8 -0.00126 0.00636 0.00107
O9 0.00109 -0.00228 0.00009
O10 -0.00616 0.01242 -0.00178
O11 -0.00070 -0.00159 -0.00311
O12 0.00013 0.00042 -0.00091
O13 0.00027 0.00316 0.00449
O14 0.00495 -0.00351 0.00312
O15 0.00528 -0.00248 0.00067
O16 0.29288 0.20485 -0.07260
O17 0.01151 -0.00803 0.00496
O18 0.00123 -0.00229 -0.00081
O19 0.00344 0.00082 -0.00010
O20 0.00246 -0.00315 0.00515
O21 -0.00018 -0.00675 0.00135
O22 0.00081 0.00075 0.00304
O23 -0.00103 0.00677 -0.00069
O24 -0.00077 -0.00103 -0.00056
O25 -0.00304 0.00149 -0.00475
O26 -0.08462 -0.02768 0.00555
O27 -0.00191 -0.00305 -0.00270
O28 0.00254 -0.00667 -0.00439
O29 -0.00431 -0.00262 0.00306
O30 0.00132 0.00223 -0.00338
O31 0.00037 -0.00366 -0.00082
O32 0.01980 0.01190 0.00457
P1 0.00124 -0.00050 -0.00443
P2 -0.00772 -0.00719 -0.00463
P3 -0.00318 -0.00314 0.00118
P4 -0.00471 0.00385 0.00120
P5 -0.00167 0.00795 0.00183
P6 -0.20581 -0.17488 0.03997
P7 0.00016 0.00145 -0.00163
P8 0.00003 -0.00116 -0.00318
Ca1 -0.00127 -0.00026 -0.00097
Ca2 0.00372 0.00073 -0.00052
Ca3 -0.00965 0.00215 0.01914
Ca4 -0.00897 0.02464 0.00502
Ca5 0.00247 -0.00577 0.00576
Ca6 -0.00116 0.00131 -0.00175
Sc1 0.00089 0.00234 -0.00020
Sc2 0.00121 0.00479 0.00580
Sc3 -0.00009 0.00349 -0.00364
Sc4 -0.00018 0.00083 -0.00271

O16 moved by 0.00081 0.01498 -0.00001
O1 -0.00627 -0.00510 0.00874
O2 -0.00319 0.00170 0.00567
O3 0.00100 -0.00238 -0.00305
O4 -0.00617 -0.00801 0.00056
O5 0.00195 0.01454 0.00294
O6 0.03298 0.08139 0.03157
O7 -0.00170 -0.00054 -0.00342
O8 -0.00224 0.00175 0.00102
O9 -0.00281 0.01074 -0.00525
O10 -0.00632 0.01319 -0.00229
O11 -0.00227 -0.00019 0.00154
O12 -0.00175 0.01129 -0.00731
O13 0.00343 0.00241 0.00883
O14 0.00437 -0.00345 -0.00536
O15 0.00531 -0.00302 0.00060
O16 -0.23832 -0.56677 0.04475
O17 0.02557 0.04548 -0.04235
O18 -0.00420 0.00942 0.00384
O19 -0.00161 0.00156 0.01344
O20 0.00198 -0.00294 0.00268
O21 -0.00013 -0.00741 0.00146
O22 0.00112 0.00212 0.00581
O23 -0.00127 0.00296 -0.00208
O24 -0.00001 0.00789 -0.00117
O25 -0.00308 0.00087 -0.00494
O26 0.01143 -0.00805 -0.00437
O27 -0.00323 -0.00242 0.00047
O28 0.00265 -0.00627 -0.00453
O29 -0.00501 -0.00127 -0.00047
O30 0.00372 0.00190 -0.00822
O31 0.00221 0.01320 -0.00214
O32 0.02006 0.01263 0.00417
P1 0.00100 0.00099 -0.00362
P2 -0.00796 -0.00899 -0.00327
P3 -0.00193 0.00097 -0.00514
P4 0.00442 0.00515 0.00932
P5 0.00468 -0.02153 0.00309
P6 0.20066 0.36603 -0.05712
P7 0.00347 -0.00569 -0.00922
P8 0.00014 0.00163 0.00391
Ca1 -0.00132 0.00011 -0.00052
Ca2 0.00343 -0.00129 -0.00068
Ca3 -0.00548 0.01927 0.00546
Ca4 -0.01450 0.05670 0.01255
Ca5 -0.00289 0.01639 0.00104
Ca6 -0.00127 -0.00059 -0.00086
Sc1 -0.00090 0.00536 0.00370
Sc2 -0.00449 -0.03127 -0.00121
Sc3 -0.00536 -0.02365 0.00524
Sc4 0.00009 0.00317 -0.00385

O16 moved by -0.00081 -0.01498 0.00001
O1 -0.00634 -0.00633 0.01044
O2 -0.00384 0.00343 0.00675
O3 0.00188 -0.00346 -0.00692
O4 -0.00057 0.00066 0.00328
O5 -0.00118 -0.01618 -0.00287
O6 -0.02960 -0.07919 -0.03447
O7 0.00067 0.00014 0.00107
O8 -0.00131 0.00665 -0.00301
O9 0.00284 -0.01112 0.00558
O10 -0.00615 0.01191 -0.00204
O11 -0.00085 -0.00369 -0.00492
O12 0.00061 -0.00753 0.00914
O13 -0.00026 -0.00039 0.00205
O14 0.00269 -0.00018 0.00536
O15 0.00551 -0.00192 -0.00003
O16 0.21547 0.54572 -0.03798
O17 -0.02020 -0.04439 0.04514
O18 0.00385 -0.01025 -0.00438
O19 0.00544 -0.00141 -0.01759
O20 0.00273 -0.00343 0.00585
O21 -0.00023 -0.00628 0.00078
O22 0.00049 -0.00013 -0.00093
O23 -0.00106 0.00835 0.00048
O24 -0.00078 -0.00715 -0.00122
O25 -0.00335 0.00205 -0.00540
O26 -0.01853 0.01023 0.00361
O27 0.00104 -0.00180 -0.00469
O28 0.00247 -0.00717 -0.00510
O29 -0.00425 -0.00392 0.00442
O30 0.00038 0.00113 -0.00158
O31 0.00182 -0.01419 0.00008
O32 0.01967 0.01137 0.00424
P1 0.00128 -0.00131 -0.00337
P2 -0.00772 -0.00615 -0.00403
P3 -0.00296 -0.00088 0.00560
P4 -0.00437 -0.00116 -0.01031
P5 -0.00482 0.02224 0.00091
P6 -0.17616 -0.33852 0.05192
P7 -0.00654 0.00659 0.00842
P8 -0.00013 -0.00152 -0.00633
Ca1 -0.00128 -0.00030 -0.00029
Ca2 0.00389 0.00218 0.00005
Ca3 0.00686 -0.02585 -0.00352
Ca4 0.01627 -0.06085 -0.01466
Ca5 0.00190 -0.02006 0.00445
Ca6 -0.00112 0.00272 -0.00117
Sc1 0.00002 -0.00100 -0.00043
Sc2 0.00290 0.03133 0.00448
Sc3 0.00272 0.02230 -0.00627
Sc4 0.00019 -0.00133 -0.00064

O16 moved by 0.00011 0.00108 0.01496
O1 -0.00637 -0.00851 0.01579
O2 -0.00604 0.00531 0.01250
O3 0.00089 -0.00157 -0.00114
O4 -0.00181 -0.00802 0.00950
O5 0.00114 0.00351 -0.00523
O6 0.01864 0.05287 -0.00658
O7 0.00029 -0.00311 0.00227
O8 -0.00178 0.00670 0.00323
O9 -0.00476 0.00371 -0.00874
O10 -0.00589 0.01225 0.00127
O11 -0.00157 -0.00078 -0.00034
O12 0.00009 -0.00269 -0.00283
O13 0.00146 0.00419 0.00666
O14 0.00332 -0.00565 0.00653
O15 0.00356 -0.00323 0.00454
O16 0.05931 -0.00173 -0.15716
O17 -0.01784 -0.05521 0.01953
O18 0.00339 -0.00303 -0.00570
O19 -0.00381 0.01018 0.01239
O20 0.00333 -0.00394 0.00861
O21 -0.00029 -0.00760 0.00400
O22 0.00266 0.00146 0.00844
O23 -0.00083 0.00608 0.00332
O24 -0.00155 0.00074 0.00114
O25 -0.00112 0.00073 -0.00040
O26 -0.00843 -0.00495 -0.02813
O27 -0.00255 -0.00118 0.00294
O28 0.00256 -0.00450 0.00001
O29 -0.00385 -0.00327 0.00496
O30 0.00099 0.00010 -0.00177
O31 0.00216 0.00145 -0.00720
O32 0.01996 0.01212 0.00771
P1 0.00231 -0.00125 -0.01259
P2 -0.00697 -0.00697 -0.01271
P3 -0.00222 -0.00453 -0.00459
P4 -0.00324 0.01365 -0.00555
P5 0.00107 -0.00257 0.01535
P6 -0.02411 -0.02668 0.11228
P7 0.00168 -0.00296 -0.00950
P8 -0.00098 0.00110 -0.00834
Ca1 -0.00120 -0.00005 -0.00547
Ca2 0.00377 0.00110 -0.00505
Ca3 -0.01293 0.00861 0.03001
Ca4 -0.00450 0.01573 0.01608
Ca5 -0.00687 -0.00305 0.00325
Ca6 -0.00117 0.00084 -0.00636
Sc1 0.00054 0.00269 -0.01039
Sc2 -0.00032 -0.00877 0.00734
Sc3 0.00100 0.00970 -0.00161
Sc4 -0.00110 0.00096 -0.01227

O16 moved by -0.00011 -0.00108 -0.01496
O1 -0.00623 -0.00296 0.00344
O2 -0.00101 -0.00016 -0.00004
O3 0.00201 -0.00424 -0.00885
O4 -0.00490 0.00049 -0.00545
O5 -0.00032 -0.00508 0.00539
O6 -0.01629 -0.05257 0.00220
O7 -0.00134 0.00262 -0.00462
O8 -0.00175 0.00184 -0.00516
O9 0.00483 -0.00408 0.00904
O10 -0.00658 0.01284 -0.00558
O11 -0.00148 -0.00306 -0.00317
O12 -0.00126 0.00627 0.00444
O13 0.00162 -0.00203 0.00413
O14 0.00375 0.00186 -0.00645
O15 0.00726 -0.00171 -0.00396
O16 -0.05210 0.00582 0.15429
O17 0.02286 0.05669 -0.01590
O18 -0.00377 0.00228 0.00526
O19 0.00775 -0.01040 -0.01684
O20 0.00139 -0.00242 -0.00006
O21 -0.00007 -0.00607 -0.00176
O22 -0.00103 0.00051 -0.00358
O23 -0.00150 0.00529 -0.00493
O24 0.00077 -0.00011 -0.00347
O25 -0.00530 0.00219 -0.00992
O26 0.00110 0.00737 0.02751
O27 0.00033 -0.00311 -0.00719
O28 0.00256 -0.00894 -0.00962
O29 -0.00538 -0.00191 -0.00096
O30 0.00307 0.00300 -0.00800
O31 0.00178 -0.00228 0.00517
O32 0.01976 0.01187 0.00071
P1 -0.00001 0.00090 0.00556
P2 -0.00870 -0.00815 0.00538
P3 -0.00272 0.00443 0.00516
P4 0.00325 -0.00924 0.00469
P5 -0.00117 0.00322 -0.01139
P6 0.02337 0.02428 -0.10939
P7 -0.00477 0.00397 0.00865
P8 0.00097 -0.00107 0.00586
Ca1 -0.00140 -0.00016 0.00465
Ca2 0.00355 -0.00018 0.00445
Ca3 0.01298 -0.01430 -0.02686
Ca4 0.00457 -0.01485 -0.01673
Ca5 0.00552 -0.00046 0.00170
Ca6 -0.00122 0.00130 0.00430
Sc1 -0.00142 0.00169 0.01353
Sc2 -0.00117 0.00898 -0.00381
Sc3 -0.00357 -0.01108 0.00041
Sc4 0.00137 0.00087 0.00778

O17 moved by 0.01500 -0.00001 0.00002
O1 -0.00629 -0.00590 0.01008
O2 -0.00378 0.00281 0.00688
O3 0.00139 -0.00269 -0.00451
O4 -0.00425 -0.00457 0.00282
O5 0.00199 -0.00070 -0.00129
O6 -0.01310 -0.00275 -0.00674
O7 -0.00053 -0.00060 -0.00092
O8 -0.00186 0.00454 -0.00012
O9 0.00029 0.00018 -0.00062
O10 -0.00626 0.01255 -0.00191
O11 -0.00148 -0.00165 -0.00150
O12 -0.00086 0.00188 0.00017
O13 0.00124 0.00156 0.00570
O14 0.00377 -0.00241 -0.00010
O15 0.00516 -0.00254 0.00085
O16 -0.00744 0.02514 -0.02269
O17 -0.15889 0.02913 -0.12129
O18 -0.00047 -0.00745 -0.00002
O19 -0.00020 0.00218 -0.00107
O20 0.00233 -0.00392 0.00424
O21 -0.00019 -0.00701 0.00145
O22 0.00077 0.00191 0.00268
O23 -0.00003 0.00445 0.00121
O24 0.00119 0.00696 -0.00342
O25 -0.00292 0.00134 -0.00456
O26 0.03517 -0.02845 0.04457
O27 0.00023 0.00015 -0.00027
O28 0.00262 -0.00629 -0.00432
O29 -0.00523 -0.00446 0.00153
O30 0.02078 -0.00107 -0.00817
O31 0.00497 0.00293 -0.00009
O32 0.01992 0.01207 0.00447
P1 0.00128 -0.00017 -0.00457
P2 -0.00779 -0.00769 -0.00444
P3 -0.00255 -0.00073 -0.00037
P4 0.00056 0.00328 0.00031
P5 -0.00559 0.00113 0.00542
P6 0.12015 -0.04479 0.11931
P7 -0.00079 -0.00474 -0.00120
P8 -0.00139 0.00456 -0.00239
Ca1 -0.00134 0.00007 -0.00097
Ca2 0.00368 0.00045 -0.00072
Ca3 -0.00360 -0.00295 -0.00204
Ca4 0.00220 -0.00113 0.00004
Ca5 -0.00774 -0.00250 0.00338
Ca6 -0.00106 0.00106 -0.00087
Sc1 -0.00045 0.00251 0.00052
Sc2 0.00012 -0.00092 0.00143
Sc3 0.01619 0.02504 -0.01204
Sc4 0.00002 0.00016 -0.00386

O17 moved by -0.01500 0.00001 -0.00002
O1 -0.00631 -0.00553 0.00909
O2 -0.00325 0.00232 0.00552
O3 0.00151 -0.00314 -0.00551
O4 -0.00252 -0.00288 0.00110
O5 -0.00114 -0.00089 0.00148
O6 0.01537 0.00273 0.00223
O7 -0.00052 0.00015 -0.00145
O8 -0.00168 0.00396 -0.00185
O9 -0.00017 -0.00055 0.00098
O10 -0.00621 0.01255 -0.00244
O11 -0.00159 -0.00221 -0.00200
O12 -0.00032 0.00177 0.00150
O13 0.00186 0.00055 0.00511
O14 0.00332 -0.00132 0.00008
O15 0.00567 -0.00240 -0.00031
O16 0.01104 -0.02148 0.02124
O17 0.16549 -0.02731 0.12390
O18 0.00012 0.00675 -0.00040
O19 0.00406 -0.00216 -0.00299
O20 0.00237 -0.00243 0.00422
O21 -0.00017 -0.00666 0.00076
O22 0.00084 0.00007 0.00221
O23 -0.00229 0.00686 -0.00289
O24 -0.00199 -0.00631 0.00110
O25 -0.00352 0.00158 -0.00581
O26 -0.04133 0.03030 -0.04414
O27 -0.00249 -0.00446 -0.00401
O28 0.00251 -0.00717 -0.00533
O29 -0.00398 -0.00068 0.00240
O30 -0.01665 0.00430 -0.00201
O31 -0.00101 -0.00369 -0.00189
O32 0.01980 0.01193 0.00391
P1 0.00100 -0.00016 -0.00238
P2 -0.00789 -0.00745 -0.00282
P3 -0.00240 0.00070 0.00096
P4 -0.00050 0.00097 -0.00116
P5 0.00543 -0.00053 -0.00154
P6 -0.12090 0.04390 -0.11605
P7 -0.00223 0.00573 0.00034
P8 0.00136 -0.00450 0.00008
Ca1 -0.00127 -0.00028 0.00020
Ca2 0.00365 0.00046 0.00016
Ca3 0.00504 -0.00355 0.00358
Ca4 -0.00207 0.00193 -0.00103
Ca5 0.00623 -0.00142 0.00222
Ca6 -0.00133 0.00105 -0.00114
Sc1 -0.00044 0.00186 0.00274
Sc2 -0.00162 0.00113 0.00199
Sc3 -0.01914 -0.02614 0.01057
Sc4 0.00025 0.00171 -0.00056

O17 moved by 0.00081 0.01498 -0.00001
O1 -0.00628 -0.00397 0.00638
O2 -0.00237 0.00122 0.00341
O3 0.00157 -0.00362 -0.00675
O4 -0.00327 -0.00207 -0.00187
O5 -0.00159 0.01223 0.00332
O6 -0.00002 -0.02021 0.01181
O7 -0.00110 0.00125 -0.00333
O8 -0.00181 0.00239 -0.00302
O9 0.00323 0.00171 0.00726
O10 -0.00669 0.01313 -0.00435
O11 -0.00201 -0.00249 -0.00152
O12 -0.00092 0.00588 0.00100
O13 0.00203 -0.00086 0.00497
O14 0.00343 -0.00010 -0.00342
O15 0.00597 -0.00250 -0.00102
O16 0.00922 0.04708 -0.06033
O17 0.02006 -0.26423 0.23340
O18 -0.01560 0.02609 0.00953
O19 -0.00228 0.01460 0.00788
O20 0.00106 -0.00445 0.00028
O21 -0.00011 -0.00705 -0.00012
O22 -0.00065 0.00515 0.00299
O23 -0.00023 -0.00152 -0.00056
O24 0.00223 0.02856 -0.00983
O25 -0.00389 0.00122 -0.00672
O26 -0.02451 -0.00799 -0.02223
O27 0.00035 0.00395 0.00169
O28 0.00277 -0.00658 -0.00654
O29 -0.01159 -0.00422 -0.00956
O30 0.00968 -0.00840 -0.01011
O31 0.00540 0.00659 0.00742
O32 0.02002 0.01232 0.00221
P1 0.00066 0.00105 0.00009
P2 -0.00818 -0.00923 0.00066
P3 -0.00201 0.00274 0.00203
P4 0.00172 -0.00300 0.00352
P5 0.00654 -0.01709 -0.01701
P6 -0.03004 0.15224 -0.12076
P7 0.00547 -0.02215 -0.00868
P8 0.00436 0.01177 0.00688
Ca1 -0.00140 0.00068 0.00249
Ca2 0.00353 -0.00004 0.00211
Ca3 -0.00189 0.00208 0.01236
Ca4 0.00273 -0.01877 -0.00530
Ca5 -0.00210 0.00092 -0.01328
Ca6 -0.00153 -0.00091 0.00427
Sc1 -0.00077 0.00211 0.00764
Sc2 -0.00212 0.00181 -0.00495
Sc3 0.02196 0.05136 -0.02295
Sc4 0.00099 0.00128 -0.00139

O17 moved by -0.00081 -0.01498 0.00001
O1 -0.00632 -0.00744 0.01274
O2 -0.00464 0.00390 0.00896
O3 0.00134 -0.00222 -0.00331
O4 -0.00347 -0.00533 0.00574
O5 0.00238 -0.01364 -0.00307
O6 0.00225 0.01995 -0.01667
O7 0.00005 -0.00169 0.00093
O8 -0.00172 0.00610 0.00100
O9 -0.00305 -0.00212 -0.00675
O10 -0.00579 0.01197 -0.00003
O11 -0.00105 -0.00140 -0.00201
O12 -0.00025 -0.00224 0.00070
O13 0.00106 0.00293 0.00579
O14 0.00365 -0.00360 0.00341
O15 0.00488 -0.00243 0.00155
O16 -0.00618 -0.04441 0.06067
O17 -0.01796 0.26044 -0.23179
O18 0.01477 -0.02619 -0.00977
O19 0.00609 -0.01457 -0.01193
O20 0.00362 -0.00194 0.00819
O21 -0.00025 -0.00661 0.00231
O22 0.00223 -0.00310 0.00184
O23 -0.00208 0.01278 -0.00105
O24 -0.00292 -0.02737 0.00728
O25 -0.00256 0.00171 -0.00367
O26 0.01736 0.01128 0.02126
O27 -0.00253 -0.00813 -0.00593
O28 0.00236 -0.00688 -0.00314
O29 0.00215 -0.00101 0.01329
O30 -0.00546 0.01125 0.00037
O31 -0.00138 -0.00734 -0.00923
O32 0.01971 0.01167 0.00615
P1 0.00162 -0.00138 -0.00698
P2 -0.00750 -0.00591 -0.00786
P3 -0.00293 -0.00275 -0.00136
P4 -0.00170 0.00719 -0.00438
P5 -0.00656 0.01761 0.02052
P6 0.03281 -0.15202 0.12750
P7 -0.00849 0.02281 0.00787
P8 -0.00421 -0.01153 -0.00927
Ca1 -0.00121 -0.00088 -0.00322
Ca2 0.00379 0.00096 -0.00263
Ca3 0.00342 -0.00868 -0.01063
Ca4 -0.00265 0.01950 0.00425
Ca5 0.00060 -0.00506 0.01863
Ca6 -0.00087 0.00302 -0.00618
Sc1 -0.00012 0.00223 -0.00431
Sc2 0.00064 -0.00133 0.00832
Sc3 -0.02225 -0.04864 0.01891
Sc4 -0.00070 0.00054 -0.00300

O17 moved by 0.00011 0.00108 0.01496
O1 -0.00637 -0.00896 0.01696
O2 -0.00644 0.00563 0.01389
O3 0.00028 -0.00130 0.00238
O4 -0.00353 -0.00725 0.00766
O5 0.00175 -0.00422 -0.00674
O6 0.01220 0.01095 0.06206
O7 0.00031 -0.00194 0.00343
O8 -0.00266 0.00318 0.00441
O9 -0.00550 0.00367 -0.01006
O10 -0.00570 0.01192 0.00289
O11 -0.00321 0.00021 0.00476
O12 -0.00032 0.00289 0.00136
O13 0.00425 0.00300 0.01127
O14 0.00296 -0.00356 0.00422
O15 0.00321 -0.00307 0.00547
O16 -0.00073 -0.03877 0.01584
O17 -0.12511 0.22924 -0.54943
O18 0.01102 -0.01078 -0.01713
O19 0.00313 0.00307 -0.00892
O20 0.00455 -0.00423 0.01258
O21 -0.00029 -0.00796 0.00538
O22 0.00264 -0.00064 0.00457
O23 0.00113 0.01209 0.00687
O24 -0.00288 -0.01446 0.00393
O25 -0.00054 0.00107 0.00086
O26 0.02027 -0.01540 0.00108
O27 -0.00158 -0.00277 -0.00148
O28 0.00251 -0.00452 0.00073
O29 -0.00212 -0.00927 0.01410
O30 -0.00407 -0.00094 0.00512
O31 0.00390 -0.00022 -0.01177
O32 0.02010 0.01211 0.00921
P1 0.00234 -0.00125 -0.01523
P2 -0.00705 -0.00615 -0.01483
P3 -0.00083 -0.00115 -0.01226
P4 -0.00022 0.00653 -0.00747
P5 -0.00418 0.00445 0.02416
P6 0.11096 -0.14673 0.42440
P7 -0.00449 0.00789 0.00077
P8 -0.00544 -0.00284 -0.01975
Ca1 -0.00115 -0.00034 -0.00880
Ca2 0.00363 0.00004 -0.00803
Ca3 0.00499 0.00007 -0.00985
Ca4 -0.00151 0.00966 0.01146
Ca5 -0.00175 -0.00866 0.02663
Ca6 -0.00071 0.00382 -0.00914
Sc1 0.00036 0.00373 -0.01104
Sc2 -0.00485 -0.02467 -0.00085
Sc3 -0.01148 -0.00025 0.02675
Sc4 -0.00181 -0.00296 -0.01242

O17 moved by -0.00011 -0.00108 -0.01496
O1 -0.00623 -0.00249 0.00225
O2 -0.00060 -0.00049 -0.00143
O3 0.00260 -0.00452 -0.01232
O4 -0.00323 -0.00023 -0.00372
O5 -0.00091 0.00264 0.00686
O6 -0.00953 -0.01064 -0.06363
O7 -0.00136 0.00148 -0.00578
O8 -0.00089 0.00527 -0.00634
O9 0.00550 -0.00398 0.01025
O10 -0.00677 0.01317 -0.00720
O11 0.00011 -0.00402 -0.00816
O12 -0.00085 0.00082 0.00030
O13 -0.00111 -0.00089 -0.00041
O14 0.00412 -0.00017 -0.00422
O15 0.00761 -0.00188 -0.00487
O16 0.00412 0.04149 -0.01702
O17 0.11646 -0.21074 0.51777
O18 -0.01131 0.00983 0.01665
O19 0.00071 -0.00306 0.00486
O20 0.00016 -0.00214 -0.00403
O21 -0.00007 -0.00572 -0.00313
O22 -0.00100 0.00262 0.00035
O23 -0.00349 -0.00076 -0.00852
O24 0.00209 0.01510 -0.00629
O25 -0.00588 0.00184 -0.01117
O26 -0.02705 0.01787 -0.00227
O27 -0.00065 -0.00150 -0.00270
O28 0.00262 -0.00891 -0.01033
O29 -0.00714 0.00424 -0.01030
O30 0.00817 0.00408 -0.01490
O31 0.00005 -0.00062 0.00965
O32 0.01963 0.01189 -0.00078
P1 -0.00005 0.00092 0.00818
P2 -0.00863 -0.00899 0.00749
P3 -0.00407 0.00114 0.01271
P4 0.00028 -0.00227 0.00658
P5 0.00403 -0.00376 -0.02000
P6 -0.09703 0.12891 -0.38923
P7 0.00141 -0.00690 -0.00167
P8 0.00549 0.00291 0.01728
Ca1 -0.00145 0.00013 0.00796
Ca2 0.00369 0.00086 0.00739
Ca3 -0.00342 -0.00649 0.01148
Ca4 0.00160 -0.00879 -0.01235
Ca5 0.00070 0.00497 -0.02095
Ca6 -0.00168 -0.00171 0.00707
Sc1 -0.00124 0.00067 0.01422
Sc2 0.00325 0.02438 0.00429
Sc3 0.00917 -0.00043 -0.02775
Sc4 0.00208 0.00483 0.00788

O18 moved by 0.01500 -0.00001 0.00002
O1 -0.00626 -0.00427 0.00626
O2 -0.00230 0.00122 0.00304
O3 0.00210 -0.00342 -0.00841
O4 -0.00377 -0.00460 0.00034
O5 0.01480 -0.03807 -0.02421
O6 0.00201 0.00412 0.00228
O7 -0.00114 -0.00037 -0.00385
O8 -0.00158 0.00551 -0.00268
O9 -0.01310 0.00068 -0.00289
O10 -0.00660 0.01291 -0.00463
O11 0.00035 -0.00071 -0.00571
O12 -0.00039 -0.00151 -0.00308
O13 -0.00027 0.00255 0.00229
O14 0.00434 -0.00288 -0.00190
O15 0.00628 -0.00227 -0.00175
O16 0.00031 -0.00224 0.00330
O17 0.00205 -0.01496 0.01430
O18 -0.32562 0.15932 0.27322
O19 0.00187 0.00335 0.00203
O20 0.00060 -0.00357 0.00028
O21 -0.00011 -0.00645 -0.00076
O22 -0.00003 0.00246 0.00201
O23 -0.00161 0.00019 -0.00332
O24 0.01443 0.01171 -0.00868
O25 -0.00425 0.00150 -0.00750
O26 -0.00118 -0.00090 0.00362
O27 -0.00016 -0.00049 -0.00049
O28 0.00267 -0.00734 -0.00719
O29 -0.01125 -0.00762 -0.00878
O30 0.01879 -0.00470 -0.00683
O31 0.07130 0.00220 -0.02807
O32 0.01980 0.01202 0.00181
P1 0.00060 0.00038 0.00129
P2 -0.00813 -0.00850 0.00140
P3 -0.00337 -0.00131 0.00568
P4 -0.00003 0.00547 0.00500
P5 0.19122 -0.07810 -0.16674
P6 -0.00434 0.00429 -0.01697
P7 -0.00179 -0.01057 -0.00207
P8 0.00604 0.00593 0.00571
Ca1 -0.00136 0.00024 0.00348
Ca2 0.00367 0.00059 0.00351
Ca3 0.00119 -0.00273 0.00103
Ca4 -0.00504 -0.00161 -0.00983
Ca5 0.00147 0.00506 -0.00442
Ca6 -0.00149 -0.00074 0.00391
Sc1 -0.00079 0.00220 0.00676
Sc2 -0.00139 -0.00686 0.01209
Sc3 0.04017 -0.02951 -0.03489
Sc4 0.00127 0.00234 0.00098

O18 moved by -0.01500 0.00001 -0.00002
O1 -0.00634 -0.00715 0.01288
O2 -0.00472 0.00390 0.00935
O3 0.00080 -0.00241 -0.00164
O4 -0.00300 -0.00289 0.00358
O5 -0.01343 0.03687 0.02458
O6 0.00035 -0.00404 -0.00628
O7 0.00009 -0.00010 0.00145
O8 -0.00195 0.00299 0.00070
O9 0.01325 -0.00108 0.00194
O10 -0.00588 0.01220 0.00026
O11 -0.00342 -0.00311 0.00218
O12 -0.00081 0.00511 0.00469
O13 0.00336 -0.00040 0.00848
O14 0.00276 -0.00088 0.00187
O15 0.00455 -0.00267 0.00229
O16 0.00313 0.00566 -0.00445
O17 0.00269 0.01541 -0.01025
O18 0.32894 -0.16369 -0.28666
O19 0.00192 -0.00333 -0.00601
O20 0.00408 -0.00280 0.00815
O21 -0.00025 -0.00722 0.00296
O22 0.00161 -0.00042 0.00286
O23 -0.00070 0.01103 0.00164
O24 -0.01504 -0.01064 0.00599
O25 -0.00219 0.00141 -0.00288
O26 -0.00583 0.00359 -0.00436
O27 -0.00205 -0.00373 -0.00371
O28 0.00246 -0.00612 -0.00248
O29 0.00178 0.00243 0.01263
O30 -0.01435 0.00752 -0.00313
O31 -0.06816 -0.00308 0.02743
O32 0.01993 0.01198 0.00656
P1 0.00168 -0.00070 -0.00821
P2 -0.00755 -0.00665 -0.00862
P3 -0.00158 0.00125 -0.00503
P4 0.00008 -0.00113 -0.00579
P5 -0.19942 0.08497 0.18607
P6 0.00537 -0.00438 0.01846
P7 -0.00118 0.01121 0.00115
P8 -0.00603 -0.00578 -0.00799
Ca1 -0.00124 -0.00044 -0.00421
Ca2 0.00366 0.00032 -0.00404
Ca3 0.00033 -0.00377 0.00050
Ca4 0.00543 0.00269 0.00893
Ca5 -0.00241 -0.00844 0.01009
Ca6 -0.00089 0.00283 -0.00585
Sc1 -0.00011 0.00218 -0.00347
Sc2 0.00016 0.00671 -0.00864
Sc3 -0.03890 0.02519 0.03141
Sc4 -0.00098 -0.00046 -0.00541

O18 moved by 0.00081 0.01498 -0.00001
O1 -0.00630 -0.00673 0.01143
O2 -0.00421 0.00347 0.00800
O3 0.00122 -0.00271 -0.00337
O4 -0.00304 -0.00276 0.00307
O5 -0.04525 0.03995 0.03852
O6 0.00089 -0.00087 -0.00648
O7 -0.00003 -0.00007 0.00071
O8 -0.00180 0.00401 -0.00026
O9 0.00031 -0.02207 0.01319
O10 -0.00601 0.01184 -0.00065
O11 -0.00191 -0.00268 -0.00029
O12 -0.00143 0.00166 0.00487
O13 0.00197 -0.00006 0.00656
O14 0.00302 -0.00098 0.00137
O15 0.00509 -0.00211 0.00108
O16 0.00355 0.01124 -0.00373
O17 -0.00453 0.02568 -0.00951
O18 0.14363 -0.17881 -0.15658
O19 0.00550 0.00454 -0.01009
O20 0.00367 -0.00352 0.00902
O21 -0.00022 -0.00673 0.00212
O22 0.00064 -0.00024 0.00009
O23 -0.00172 0.01240 0.00214
O24 -0.00118 -0.01120 -0.00247
O25 -0.00279 0.00202 -0.00418
O26 -0.00666 0.00687 -0.00465
O27 0.00000 -0.00168 -0.00565
O28 0.00249 -0.00691 -0.00422
O29 -0.00341 0.00095 0.01424
O30 -0.00273 0.01182 0.00387
O31 0.00843 -0.01987 -0.01200
O32 0.01982 0.01158 0.00555
P1 0.00141 -0.00102 -0.00594
P2 -0.00775 -0.00594 -0.00603
P3 -0.00200 0.00040 -0.00224
P4 0.00007 -0.00068 -0.00475
P5 -0.06331 0.12821 0.09597
P6 0.00435 -0.01308 0.02138
P7 -0.00486 0.00745 0.01014
P8 -0.00104 -0.00669 -0.01404
Ca1 -0.00124 -0.00059 -0.00319
Ca2 0.00370 0.00068 -0.00243
Ca3 0.00040 -0.00582 0.00103
Ca4 -0.00330 -0.00382 -0.00632
Ca5 -0.00151 -0.01585 0.00762
Ca6 -0.00077 0.00455 -0.00330
Sc1 -0.00030 0.00176 -0.00146
Sc2 -0.00404 0.00651 0.00200
Sc3 -0.02621 0.02858 0.01180
Sc4 -0.00065 -0.00272 -0.00195

O18 moved by -0.00081 -0.01498 0.00001
O1 -0.00630 -0.00471 0.00774
O2 -0.00281 0.00166 0.00441
O3 0.00169 -0.00312 -0.00665
O4 -0.00372 -0.00473 0.00088
O5 0.04488 -0.04035 -0.03742
O6 0.00150 0.00100 0.00250
O7 -0.00102 -0.00040 -0.00308
O8 -0.00174 0.00450 -0.00170
O9 -0.00021 0.02147 -0.01346
O10 -0.00646 0.01325 -0.00370
O11 -0.00115 -0.00113 -0.00323
O12 0.00024 0.00192 -0.00322
O13 0.00111 0.00221 0.00423
O14 0.00407 -0.00277 -0.00137
O15 0.00575 -0.00282 -0.00053
O16 -0.00012 -0.00778 0.00260
O17 0.00962 -0.02570 0.01352
O18 -0.14349 0.17949 0.15563
O19 -0.00158 -0.00446 0.00593
O20 0.00103 -0.00283 -0.00054
O21 -0.00014 -0.00694 0.00009
O22 0.00099 0.00221 0.00479
O23 -0.00060 -0.00109 -0.00379
O24 0.00038 0.01189 0.00019
O25 -0.00365 0.00090 -0.00618
O26 -0.00032 -0.00414 0.00394
O27 -0.00222 -0.00260 0.00140
O28 0.00263 -0.00654 -0.00542
O29 -0.00585 -0.00613 -0.01042
O30 0.00683 -0.00886 -0.01381
O31 -0.00431 0.01910 0.00978
O32 0.01990 0.01241 0.00284
P1 0.00088 0.00069 -0.00102
P2 -0.00793 -0.00919 -0.00124
P3 -0.00295 -0.00047 0.00284
P4 -0.00002 0.00501 0.00390
P5 0.06219 -0.12944 -0.09103
P6 -0.00335 0.01290 -0.02000
P7 0.00177 -0.00636 -0.01093
P8 0.00103 0.00676 0.01171
Ca1 -0.00136 0.00039 0.00243
Ca2 0.00362 0.00023 0.00187
Ca3 0.00112 -0.00071 0.00046
Ca4 0.00345 0.00500 0.00540
Ca5 0.00058 0.01237 -0.00185
Ca6 -0.00163 -0.00244 0.00128
Sc1 -0.00059 0.00262 0.00470
Sc2 0.00262 -0.00664 0.00157
Sc3 0.02470 -0.03022 -0.01357
Sc4 0.00092 0.00459 -0.00249

O18 moved by 0.00011 0.00108 0.01496
O1 -0.00642 -0.00845 0.01630
O2 -0.00593 0.00518 0.01258
O3 0.00025 -0.00196 0.00194
O4 -0.00238 -0.00200 0.00454
O5 -0.02095 0.02329 -0.00255
O6 0.00161 -0.00864 -0.00959
O7 0.00056 0.00026 0.00383
O8 -0.00218 0.00120 0.00248
O9 -0.00221 0.01149 0.08821
O10 -0.00561 0.01211 0.00268
O11 -0.00389 -0.00476 0.00619
O12 0.00106 0.00890 0.00709
O13 0.00463 -0.00308 0.01195
O14 0.00219 0.00033 0.00350
O15 0.00357 -0.00316 0.00458
O16 0.00244 0.00646 -0.00662
O17 0.00210 0.01179 -0.01645
O18 0.29984 -0.18992 -0.49539
O19 0.00232 -0.00501 -0.01121
O20 0.00445 -0.00257 0.01109
O21 -0.00030 -0.00787 0.00494
O22 0.00249 -0.00262 0.00458
O23 -0.00084 0.01366 0.00272
O24 -0.00631 -0.01329 0.00581
O25 -0.00102 0.00099 -0.00023
O26 -0.00454 0.00281 -0.00726
O27 -0.00167 -0.00548 -0.00319
O28 0.00242 -0.00514 0.00045
O29 -0.00309 0.00973 0.02013
O30 -0.00505 0.01415 0.00106
O31 -0.01741 -0.00284 -0.00929
O32 0.02010 0.01222 0.00898
P1 0.00219 -0.00089 -0.01329
P2 -0.00722 -0.00644 -0.01412
P3 -0.00051 0.00355 -0.01199
P4 -0.00024 -0.00504 -0.01074
P5 -0.20970 0.12881 0.36921
P6 0.00199 -0.00137 0.02498
P7 -0.00342 0.01988 0.00248
P8 -0.00807 -0.01178 -0.01393
Ca1 -0.00119 -0.00058 -0.00784
Ca2 0.00358 -0.00002 -0.00812
Ca3 0.00082 -0.00263 0.00198
Ca4 -0.00258 -0.01012 0.01395
Ca5 -0.00144 -0.00792 0.01436
Ca6 -0.00039 0.00324 -0.01050
Sc1 0.00039 0.00222 -0.00842
Sc2 -0.01724 0.01660 -0.01328
Sc3 -0.01547 0.00459 0.03165
Sc4 -0.00171 0.00007 -0.01023

O18 moved by -0.00011 -0.00108 -0.01496
O1 -0.00618 -0.00300 0.00291
O2 -0.00111 -0.00004 -0.00012
O3 0.00264 -0.00387 -0.01190
O4 -0.00437 -0.00544 -0.00062
O5 0.02169 -0.02472 0.00235
O6 0.00077 0.00858 0.00541
O7 -0.00161 -0.00071 -0.00618
O8 -0.00136 0.00726 -0.00443
O9 0.00223 -0.01137 -0.08430
O10 -0.00685 0.01298 -0.00699
O11 0.00081 0.00088 -0.00960
O12 -0.00219 -0.00517 -0.00545
O13 -0.00151 0.00515 -0.00110
O14 0.00490 -0.00404 -0.00350
O15 0.00724 -0.00179 -0.00399
O16 0.00102 -0.00302 0.00537
O17 0.00269 -0.01104 0.02030
O18 -0.27842 0.17761 0.46982
O19 0.00149 0.00501 0.00720
O20 0.00025 -0.00380 -0.00255
O21 -0.00006 -0.00582 -0.00269
O22 -0.00086 0.00461 0.00033
O23 -0.00149 -0.00236 -0.00432
O24 0.00563 0.01409 -0.00819
O25 -0.00539 0.00192 -0.01009
O26 -0.00248 -0.00010 0.00642
O27 -0.00057 0.00123 -0.00100
O28 0.00271 -0.00829 -0.01005
O29 -0.00610 -0.01515 -0.01653
O30 0.00918 -0.01115 -0.01089
O31 0.02109 0.00200 0.00694
O32 0.01963 0.01179 -0.00056
P1 0.00010 0.00056 0.00627
P2 -0.00846 -0.00870 0.00678
P3 -0.00440 -0.00353 0.01247
P4 0.00028 0.00927 0.00984
P5 0.18712 -0.11667 -0.34286
P6 -0.00094 0.00121 -0.02308
P7 0.00041 -0.01899 -0.00344
P8 0.00815 0.01188 0.01143
Ca1 -0.00141 0.00038 0.00702
Ca2 0.00374 0.00092 0.00749
Ca3 0.00071 -0.00386 -0.00036
Ca4 0.00268 0.01112 -0.01465
Ca5 0.00048 0.00443 -0.00863
Ca6 -0.00200 -0.00113 0.00845
Sc1 -0.00127 0.00215 0.01161
Sc2 0.01541 -0.01636 0.01674
Sc3 0.01396 -0.00671 -0.03279
Sc4 0.00198 0.00178 0.00570

O19 moved by 0.01500 -0.00001 0.00002
O1 -0.00623 -0.00523 0.00777
O2 -0.00269 0.00174 0.00424
O3 0.00166 -0.00319 -0.00637
O4 -0.00348 -0.00348 0.00063
O5 0.01053 0.00009 0.00003
O6 0.00125 -0.00232 -0.00344
O7 -0.00083 -0.00006 -0.00253
O8 -0.00168 0.00441 -0.00203
O9 0.00033 -0.00065 0.00013
O10 -0.00628 0.01218 -0.00304
O11 -0.00118 -0.00188 -0.00292
O12 -0.00049 0.00155 -0.00097
O13 0.00108 0.00104 0.00424
O14 0.00385 -0.00183 -0.00113
O15 0.00745 -0.00145 -0.00223
O16 0.00022 -0.00169 -0.00609
O17 0.00033 -0.00378 0.00342
O18 -0.00019 0.00314 -0.00009
O19 -0.25325 0.14331 0.22564
O20 0.00317 -0.00465 0.00519
O21 -0.00012 -0.00602 0.00014
O22 -0.00854 0.00490 0.01855
O23 0.00100 0.00566 0.00357
O24 -0.00542 -0.02693 -0.01370
O25 -0.00440 0.00243 -0.00726
O26 -0.00169 0.00085 -0.00247
O27 0.06139 -0.00145 -0.05631
O28 0.00255 -0.00854 -0.00733
O29 -0.00591 -0.00386 0.00297
O30 0.00242 -0.00175 -0.00166
O31 0.00258 0.00047 0.00019
O32 0.01964 0.01159 0.00321
P1 0.00069 -0.00024 -0.00071
P2 -0.00812 -0.00659 -0.00063
P3 -0.00261 0.00003 0.00257
P4 0.00007 0.00233 0.00196
P5 -0.00139 -0.00107 0.00279
P6 0.00189 0.00432 0.00054
P7 0.18069 -0.09970 -0.17213
P8 0.00059 0.00218 -0.00443
Ca1 -0.00137 -0.00050 0.00021
Ca2 0.00363 0.00038 0.00128
Ca3 0.00027 -0.00298 0.00322
Ca4 0.00500 -0.00370 0.00385
Ca5 0.01038 -0.01768 -0.00477
Ca6 -0.00014 0.00183 0.00160
Sc1 -0.00064 0.00221 0.00464
Sc2 -0.00040 0.00054 0.00326
Sc3 0.00387 0.00732 -0.00918
Sc4 -0.00951 -0.00331 0.00554

O19 moved by -0.01500 0.00001 -0.00002
O1 -0.00637 -0.00622 0.01146
O2 -0.00435 0.00340 0.00821
O3 0.00123 -0.00263 -0.00360
O4 -0.00328 -0.00399 0.00333
O5 -0.00974 -0.00182 0.00031
O6 0.00111 0.00238 -0.00061
O7 -0.00021 -0.00041 0.00018
O8 -0.00186 0.00407 0.00009
O9 -0.00023 0.00030 0.00018
O10 -0.00618 0.01292 -0.00127
O11 -0.00190 -0.00196 -0.00053
O12 -0.00069 0.00212 0.00262
O13 0.00204 0.00108 0.00660
O14 0.00323 -0.00191 0.00115
O15 0.00339 -0.00350 0.00279
O16 0.00328 0.00517 0.00496
O17 0.00459 0.00437 0.00039
O18 -0.00015 -0.00392 -0.00039
O19 0.25633 -0.13990 -0.21980
O20 0.00152 -0.00168 0.00330
O21 -0.00024 -0.00766 0.00210
O22 0.01017 -0.00278 -0.01313
O23 -0.00330 0.00572 -0.00524
O24 0.00428 0.02761 0.01133
O25 -0.00203 0.00048 -0.00308
O26 -0.00540 0.00191 0.00176
O27 -0.06236 -0.00278 0.05031
O28 0.00258 -0.00492 -0.00227
O29 -0.00330 -0.00128 0.00099
O30 0.00164 0.00494 -0.00822
O31 0.00135 -0.00129 -0.00225
O32 0.02008 0.01241 0.00522
P1 0.00161 -0.00009 -0.00631
P2 -0.00755 -0.00855 -0.00673
P3 -0.00232 -0.00007 -0.00207
P4 -0.00003 0.00197 -0.00287
P5 0.00124 0.00181 0.00119
P6 -0.00080 -0.00451 0.00117
P7 -0.18195 0.09569 0.16214
P8 -0.00062 -0.00219 0.00209
Ca1 -0.00123 0.00029 -0.00102
Ca2 0.00369 0.00052 -0.00190
Ca3 0.00125 -0.00352 -0.00172
Ca4 -0.00502 0.00474 -0.00499
Ca5 -0.01294 0.01551 0.01087
Ca6 -0.00224 0.00021 -0.00370
Sc1 -0.00025 0.00217 -0.00148
Sc2 -0.00114 -0.00053 0.00013
Sc3 -0.00651 -0.00897 0.00817
Sc4 0.00958 0.00527 -0.00989

O19 moved by 0.00081 0.01498 -0.00001
O1 -0.00633 -0.00648 0.01100
O2 -0.00374 0.00265 0.00670
O3 0.00135 -0.00253 -0.00418
O4 -0.00364 -0.00488 0.00329
O5 -0.00020 -0.00562 -0.00184
O6 0.00079 0.00465 0.00181
O7 -0.00048 -0.00095 -0.00079
O8 -0.00184 0.00452 -0.00013
O9 -0.00081 0.00041 -0.00270
O10 -0.00562 0.01288 -0.00097
O11 -0.00146 -0.00144 -0.00135
O12 -0.00080 0.00137 -0.00135
O13 0.00161 0.00185 0.00600
O14 0.00375 -0.00270 0.00073
O15 0.00572 -0.00319 0.00034
O16 0.00083 0.00307 0.00935
O17 0.00450 0.01461 0.00407
O18 0.00312 0.00412 -0.00554
O19 0.12804 -0.21554 -0.16359
O20 0.00060 0.00132 0.00368
O21 -0.00026 -0.00663 0.00132
O22 0.00035 -0.01270 0.01472
O23 -0.00448 0.01215 -0.00655
O24 -0.02382 0.04810 0.03024
O25 -0.00335 0.00105 -0.00537
O26 -0.00450 0.00411 0.00510
O27 0.01027 -0.02259 -0.01398
O28 0.00212 -0.00765 -0.00392
O29 -0.00097 0.00293 0.00258
O30 0.00046 0.01015 -0.00710
O31 0.00230 0.00061 -0.00421
O32 0.01962 0.01221 0.00529
P1 0.00156 -0.00013 -0.00394
P2 -0.00764 -0.00733 -0.00587
P3 -0.00254 -0.00081 -0.00101
P4 -0.00026 0.00494 -0.00066
P5 -0.00215 0.00260 0.01032
P6 0.00192 -0.00778 -0.00760
P7 -0.08292 0.17221 0.13726
P8 -0.00025 -0.01279 0.00055
Ca1 -0.00126 -0.00091 -0.00045
Ca2 0.00366 0.00017 -0.00133
Ca3 0.00115 -0.00331 -0.00323
Ca4 -0.00179 0.01831 -0.01822
Ca5 -0.01819 0.00965 0.00375
Ca6 -0.00248 -0.00206 -0.00824
Sc1 -0.00050 0.00287 -0.00030
Sc2 -0.00088 -0.00429 0.00264
Sc3 -0.00757 -0.02840 0.01079
Sc4 -0.00297 0.00719 0.00284

O19 moved by -0.00081 -0.01498 0.00001
O1 -0.00627 -0.00497 0.00824
O2 -0.00331 0.00250 0.00578
O3 0.00154 -0.00330 -0.00578
O4 -0.00312 -0.00259 0.00068
O5 0.00102 0.00413 0.00194
O6 0.00158 -0.00461 -0.00584
O7 -0.00055 0.00048 -0.00155
O8 -0.00170 0.00395 -0.00180
O9 0.00088 -0.00072 0.00301
O10 -0.00686 0.01224 -0.00335
O11 -0.00163 -0.00241 -0.00209
O12 -0.00037 0.00229 0.00303
O13 0.00151 0.00026 0.00486
O14 0.00334 -0.00103 -0.00070
O15 0.00508 -0.00179 0.00028
O16 0.00261 0.00039 -0.01043
O17 0.00039 -0.01388 -0.00011
O18 -0.00357 -0.00490 0.00514
O19 -0.12733 0.21559 0.16481
O20 0.00410 -0.00767 0.00478
O21 -0.00010 -0.00707 0.00093
O22 0.00122 0.01500 -0.00965
O23 0.00210 -0.00088 0.00480
O24 0.02395 -0.04878 -0.03352
O25 -0.00305 0.00183 -0.00492
O26 -0.00251 -0.00137 -0.00582
O27 -0.01292 0.01829 0.01018
O28 0.00301 -0.00575 -0.00565
O29 -0.00828 -0.00811 0.00134
O30 0.00364 -0.00707 -0.00277
O31 0.00167 -0.00138 0.00219
O32 0.02012 0.01181 0.00314
P1 0.00074 -0.00018 -0.00312
P2 -0.00803 -0.00785 -0.00152
P3 -0.00239 0.00079 0.00149
P4 0.00030 -0.00066 -0.00026
P5 0.00205 -0.00212 -0.00642
P6 -0.00086 0.00765 0.00916
P7 0.08352 -0.17108 -0.14378
P8 0.00022 0.01290 -0.00285
Ca1 -0.00134 0.00073 -0.00035
Ca2 0.00367 0.00074 0.00070
Ca3 0.00038 -0.00318 0.00473
Ca4 0.00189 -0.01725 0.01778
Ca5 0.01635 -0.01265 0.00227
Ca6 0.00012 0.00409 0.00625
Sc1 -0.00038 0.00151 0.00344
Sc2 -0.00067 0.00430 0.00073
Sc3 0.00502 0.02690 -0.01193
Sc4 0.00325 -0.00516 -0.00750

O19 moved by 0.00011 0.00108 0.01496
O1 -0.00644 -0.00835 0.01796
O2 -0.00683 0.00578 0.01456
O3 0.00044 -0.00163 0.00153
O4 -0.00263 -0.00367 0.00752
O5 0.00275 -0.01252 0.00233
O6 0.00171 0.00504 0.00080
O7 0.00107 -0.00045 0.00580
O8 -0.00216 0.00321 0.00356
O9 0.00004 -0.00581 0.00220
O10 -0.00602 0.01420 0.00200
O11 -0.00341 -0.00259 0.00402
O12 0.00000 0.00359 0.01318
O13 0.00401 0.00027 0.01099
O14 0.00175 -0.00114 0.00525
O15 0.00268 -0.00618 0.00739
O16 -0.00029 0.01756 0.01374
O17 0.00356 0.01113 -0.00560
O18 0.00411 -0.00825 -0.00932
O19 0.22286 -0.18164 -0.50284
O20 0.00117 -0.00248 0.00159
O21 -0.00043 -0.00944 0.00532
O22 -0.00419 0.02481 0.05968
O23 0.00019 -0.00392 -0.00594
O24 -0.00850 0.02946 -0.01259
O25 -0.00008 -0.00223 0.00206
O26 -0.00229 0.00587 0.00047
O27 -0.03838 -0.00175 0.00721
O28 0.00348 -0.00131 0.00405
O29 -0.00524 -0.00231 -0.00458
O30 0.00527 0.00288 -0.01430
O31 0.00137 -0.00655 -0.00493
O32 0.02043 0.01394 0.00914
P1 0.00351 0.00130 -0.01684
P2 -0.00660 -0.01147 -0.01819
P3 -0.00167 0.00028 -0.01050
P4 0.00015 -0.00229 -0.01351
P5 -0.00202 0.01792 0.00868
P6 -0.00283 -0.01834 0.00332
P7 -0.15818 0.14450 0.36624
P8 -0.00257 0.00573 0.01115
Ca1 -0.00128 0.00115 -0.00458
Ca2 0.00378 0.00057 -0.00811
Ca3 0.00227 -0.00468 -0.00720
Ca4 0.00186 -0.01008 0.03874
Ca5 -0.00440 -0.00143 0.02735
Ca6 -0.00006 -0.01020 -0.00503
Sc1 0.00027 0.00198 -0.01223
Sc2 -0.00283 0.00297 -0.00673
Sc3 -0.01013 -0.01041 0.02391
Sc4 -0.00926 0.01697 -0.01876

O19 moved by -0.00011 -0.00108 -0.01496
O1 -0.00616 -0.00311 0.00125
O2 -0.00021 -0.00063 -0.00210
O3 0.00245 -0.00419 -0.01150
O4 -0.00412 -0.00378 -0.00357
O5 -0.00190 0.01091 -0.00226
O6 0.00068 -0.00503 -0.00493
O7 -0.00211 0.00000 -0.00812
O8 -0.00138 0.00528 -0.00551
O9 -0.00003 0.00542 -0.00194
O10 -0.00644 0.01088 -0.00631
O11 0.00033 -0.00126 -0.00747
O12 -0.00116 0.00007 -0.01139
O13 -0.00090 0.00184 -0.00016
O14 0.00533 -0.00258 -0.00523
O15 0.00812 0.00126 -0.00680
O16 0.00366 -0.01382 -0.01465
O17 0.00132 -0.01057 0.00931
O18 -0.00441 0.00752 0.00873
O19 -0.23972 0.20146 0.52237
O20 0.00357 -0.00390 0.00699
O21 0.00007 -0.00423 -0.00307
O22 0.00584 -0.02363 -0.05709
O23 -0.00249 0.01524 0.00441
O24 0.00776 -0.02865 0.01064
O25 -0.00633 0.00517 -0.01237
O26 -0.00470 -0.00312 -0.00134
O27 0.03671 -0.00251 -0.01107
O28 0.00162 -0.01214 -0.01366
O29 -0.00399 -0.00288 0.00858
O30 -0.00120 0.00019 0.00450
O31 0.00261 0.00569 0.00282
O32 0.01929 0.01004 -0.00072
P1 -0.00122 -0.00166 0.00981
P2 -0.00907 -0.00362 0.01087
P3 -0.00326 -0.00031 0.01101
P4 -0.00010 0.00650 0.01256
P5 0.00186 -0.01723 -0.00451
P6 0.00381 0.01808 -0.00144
P7 0.17488 -0.16111 -0.39302
P8 0.00255 -0.00560 -0.01362
Ca1 -0.00132 -0.00136 0.00373
Ca2 0.00355 0.00034 0.00749
Ca3 -0.00074 -0.00184 0.00876
Ca4 -0.00151 0.00929 -0.03622
Ca5 0.00346 -0.00197 -0.02144
Ca6 -0.00237 0.01242 0.00290
Sc1 -0.00115 0.00238 0.01540
Sc2 0.00129 -0.00285 0.01014
Sc3 0.00750 0.00887 -0.02491
Sc4 0.00972 -0.01528 0.01410

O20 moved by 0.01500 -0.00001 0.00002
O1 -0.00782 -0.00651 0.01069
O2 -0.00364 0.00321 0.00737
O3 0.00117 -0.00228 -0.00397
O4 -0.00334 -0.00395 0.00303
O5 0.00021 -0.00036 0.00048
O6 0.00113 0.00050 -0.00060
O7 -0.00028 -0.00054 0.00024
O8 -0.00184 0.00402 -0.00009
O9 0.00083 -0.00027 0.00176
O10 -0.00221 0.01837 -0.00790
O11 -0.00191 -0.00200 -0.00026
O12 -0.00056 0.00255 0.00220
O13 0.00215 0.00087 0.00673
O14 0.00334 -0.00184 0.00095
O15 0.00698 -0.00228 -0.00181
O16 0.00163 0.00137 0.00040
O17 0.00242 -0.00102 0.00423
O18 -0.00194 0.00105 0.00180
O19 0.00275 -0.00178 -0.00313
O20 -0.27897 0.13203 -0.23770
O21 0.00089 -0.00484 0.00248
O22 0.00100 -0.00378 -0.00186
O23 0.00106 -0.02606 0.01761
O24 0.00112 -0.00001 -0.00571
O25 -0.00397 0.00667 -0.00443
O26 -0.00331 0.00137 0.00054
O27 -0.00307 -0.00396 -0.00320
O28 0.00051 -0.00995 -0.00636
O29 0.05831 0.00567 0.04966
O30 -0.00775 0.00601 -0.02107
O31 0.00265 0.00037 0.00078
O32 0.01712 0.00722 0.01113
P1 -0.00195 -0.00304 -0.00434
P2 0.00075 -0.00511 -0.00428
P3 -0.00242 0.00012 -0.00210
P4 -0.00007 0.00183 -0.00275
P5 0.00018 -0.00062 -0.00007
P6 0.00011 0.00062 -0.00205
P7 0.00000 0.00300 0.00381
P8 0.20453 -0.10108 0.19223
Ca1 0.00710 -0.00602 -0.00776
Ca2 0.00261 0.00025 -0.00283
Ca3 0.00090 -0.00311 -0.00084
Ca4 -0.00005 0.00021 -0.00114
Ca5 0.00082 -0.00091 -0.00048
Ca6 0.01061 -0.01531 0.00713
Sc1 -0.00026 0.00273 -0.00076
Sc2 -0.00123 -0.00001 -0.00098
Sc3 -0.01073 -0.00403 -0.00485
Sc4 0.00443 0.01063 0.00808

O20 moved by -0.01500 0.00001 -0.00002
O1 -0.00477 -0.00490 0.00848
O2 -0.00339 0.00193 0.00509
O3 0.00173 -0.00356 -0.00600
O4 -0.00342 -0.00351 0.00090
O5 0.00062 -0.00120 -0.00033
O6 0.00125 -0.00050 -0.00350
O7 -0.00077 0.00009 -0.00260
O8 -0.00170 0.00447 -0.00186
O9 -0.00076 -0.00007 -0.00145
O10 -0.01031 0.00676 0.00344
O11 -0.00116 -0.00184 -0.00321
O12 -0.00061 0.00111 -0.00054
O13 0.00096 0.00125 0.00410
O14 0.00375 -0.00188 -0.00095
O15 0.00383 -0.00265 0.00240
O16 0.00183 0.00211 -0.00161
O17 0.00247 0.00155 -0.00039
O18 0.00155 -0.00180 -0.00225
O19 0.00109 0.00182 -0.00095
O20 0.28032 -0.13437 0.23338
O21 -0.00126 -0.00887 -0.00026
O22 0.00062 0.00586 0.00680
O23 -0.00365 0.03705 -0.01902
O24 -0.00187 0.00073 0.00340
O25 -0.00240 -0.00375 -0.00589
O26 -0.00370 0.00136 -0.00136
O27 0.00087 -0.00027 -0.00102
O28 0.00462 -0.00348 -0.00324
O29 -0.06642 -0.01058 -0.04407
O30 0.01183 -0.00283 0.01065
O31 0.00132 -0.00118 -0.00281
O32 0.02266 0.01681 -0.00281
P1 0.00422 0.00275 -0.00270
P2 -0.01646 -0.01005 -0.00306
P3 -0.00251 -0.00015 0.00264
P4 0.00012 0.00244 0.00188
P5 -0.00030 0.00125 0.00404
P6 0.00091 -0.00076 0.00379
P7 -0.00310 -0.00208 -0.00472
P8 -0.20062 0.09555 -0.18242
Ca1 -0.00987 0.00589 0.00692
Ca2 0.00472 0.00067 0.00227
Ca3 0.00063 -0.00340 0.00240
Ca4 0.00014 0.00065 0.00020
Ca5 -0.00174 -0.00269 0.00628
Ca6 -0.01409 0.01881 -0.00944
Sc1 -0.00062 0.00163 0.00398
Sc2 -0.00031 0.00006 0.00440
Sc3 0.00793 0.00267 0.00358
Sc4 -0.00415 -0.00891 -0.01261

O20 moved by 0.00081 0.01498 -0.00001
O1 -0.00593 -0.00142 0.00495
O2 -0.00467 0.00482 0.01044
O3 0.00179 -0.00452 -0.00401
O4 -0.00334 -0.00321 0.00124
O5 0.00043 0.00006 -0.00007
O6 0.00133 -0.00067 -0.00302
O7 -0.00062 0.00055 -0.00250
O8 -0.00168 0.00430 -0.00099
O9 -0.00005 -0.00007 0.00010
O10 -0.00432 0.01285 -0.01309
O11 -0.00174 -0.00230 -0.00234
O12 -0.00061 0.00154 0.00006
O13 0.00140 0.00099 0.00513
O14 0.00349 -0.00154 -0.00066
O15 0.00487 -0.00081 0.00347
O16 0.00170 0.00197 -0.00133
O17 0.00170 -0.00099 0.00106
O18 -0.00064 -0.00065 0.00049
O19 0.00048 0.00449 -0.00169
O20 0.11938 -0.20094 0.15049
O21 0.00023 -0.01005 0.00313
O22 -0.00082 0.00996 0.00479
O23 -0.03181 0.04689 -0.03361
O24 -0.00267 0.00766 0.00421
O25 0.00090 0.00877 0.00235
O26 -0.00306 0.00129 -0.00160
O27 0.00254 0.00358 -0.00281
O28 0.00521 0.00597 -0.00597
O29 0.01077 -0.02070 0.01753
O30 0.00304 -0.01569 -0.01765
O31 0.00223 -0.00061 -0.00073
O32 0.02011 0.01548 -0.00566
P1 -0.00143 0.00039 -0.01326
P2 -0.01015 -0.01694 0.00461
P3 -0.00207 0.00022 0.00048
P4 0.00011 0.00169 0.00128
P5 0.00032 -0.00022 0.00156
P6 -0.00010 -0.00001 0.00273
P7 -0.00277 -0.01254 -0.00183
P8 -0.07663 0.15010 -0.11190
Ca1 -0.00442 0.01674 0.00858
Ca2 0.00388 0.00357 0.00336
Ca3 0.00073 -0.00347 0.00182
Ca4 0.00016 -0.00042 -0.00021
Ca5 -0.00166 -0.00448 0.00994
Ca6 -0.01869 0.01926 -0.00369
Sc1 0.00110 -0.00137 0.00256
Sc2 -0.00066 0.00072 0.00252
Sc3 -0.00431 0.00553 -0.00762
Sc4 -0.00306 -0.02575 -0.01269

O20 moved by -0.00081 -0.01498 0.00001
O1 -0.00666 -0.01001 0.01420
O2 -0.00236 0.00032 0.00197
O3 0.00110 -0.00132 -0.00601
O4 -0.00342 -0.00425 0.00268
O5 0.00041 -0.00165 0.00022
O6 0.00105 0.00067 -0.00109
O7 -0.00043 -0.00101 0.00012
O8 -0.00185 0.00419 -0.00098
O9 0.00011 -0.00028 0.00017
O10 -0.00813 0.01214 0.00868
O11 -0.00133 -0.00154 -0.00115
O12 -0.00057 0.00211 0.00158
O13 0.00169 0.00113 0.00567
O14 0.00360 -0.00219 0.00065
O15 0.00595 -0.00410 -0.00291
O16 0.00176 0.00152 0.00011
O17 0.00319 0.00158 0.00273
O18 0.00030 -0.00014 -0.00100
O19 0.00336 -0.00447 -0.00235
O20 -0.11604 0.19277 -0.14414
O21 -0.00059 -0.00361 -0.00089
O22 0.00247 -0.00795 0.00016
O23 0.03052 -0.03656 0.03283
O24 0.00182 -0.00701 -0.00642
O25 -0.00741 -0.00597 -0.01279
O26 -0.00396 0.00145 0.00078
O27 -0.00477 -0.00783 -0.00137
O28 -0.00004 -0.01925 -0.00375
O29 -0.02036 0.01536 -0.01390
O30 0.00097 0.01903 0.00757
O31 0.00172 -0.00022 -0.00135
O32 0.01961 0.00854 0.01392
P1 0.00373 -0.00079 0.00630
P2 -0.00557 0.00186 -0.01180
P3 -0.00286 -0.00025 0.00009
P4 -0.00006 0.00258 -0.00212
P5 -0.00045 0.00089 0.00245
P6 0.00112 -0.00016 -0.00095
P7 -0.00032 0.01353 0.00087
P8 0.07864 -0.14842 0.11222
Ca1 0.00187 -0.01685 -0.00977
Ca2 0.00345 -0.00265 -0.00392
Ca3 0.00079 -0.00304 -0.00023
Ca4 -0.00006 0.00131 -0.00072
Ca5 0.00074 0.00087 -0.00421
Ca6 0.01505 -0.01614 0.00136
Sc1 -0.00198 0.00573 0.00070
Sc2 -0.00087 -0.00066 0.00095
Sc3 0.00170 -0.00680 0.00663
Sc4 0.00335 0.02752 0.00818

O20 moved by 0.00011 0.00108 0.01496
O1 -0.00653 -0.01142 0.01471
O2 -0.00501 0.00553 0.00978
O3 0.00064 -0.00211 0.00662
O4 -0.00314 -0.00454 0.00674
O5 0.00000 0.00027 0.00226
O6 0.00079 0.00295 0.00471
O7 0.00051 -0.00166 0.00433
O8 -0.00213 0.00440 0.00346
O9 0.00317 -0.00089 0.00674
O10 -0.01345 0.00060 0.00503
O11 -0.00415 -0.00228 0.00548
O12 -0.00052 0.00455 0.00671
O13 0.00451 0.00075 0.01271
O14 0.00257 -0.00171 0.00406
O15 0.00679 0.00243 -0.00535
O16 0.00083 0.00021 0.00379
O17 0.00238 -0.00376 0.01045
O18 -0.00415 0.00461 0.00630
O19 0.00278 -0.00028 -0.00472
O20 -0.23494 0.15067 -0.49709
O21 0.00003 -0.00073 0.00326
O22 -0.00293 0.00056 -0.00746
O23 0.00656 -0.01464 -0.01729
O24 -0.00130 0.01154 -0.00617
O25 -0.00322 0.01232 -0.00932
O26 -0.00359 0.00007 0.00558
O27 -0.00008 -0.00205 -0.00893
O28 0.00141 -0.01574 -0.01273
O29 0.03207 -0.00188 0.01013
O30 0.00762 -0.02168 0.05761
O31 0.00218 0.00183 0.00497
O32 0.02037 -0.00138 0.01399
P1 -0.00051 -0.01056 -0.00321
P2 -0.00482 0.01161 -0.00304
P3 -0.00037 -0.00242 -0.01412
P4 -0.00023 0.00095 -0.01013
P5 -0.00016 -0.00336 -0.00850
P6 0.00160 0.00217 -0.01329
P7 0.00077 -0.00691 0.01254
P8 0.18762 -0.11677 0.38292
Ca1 -0.00640 0.00787 0.02484
Ca2 0.00309 0.00125 -0.00914
Ca3 0.00116 -0.00288 -0.00745
Ca4 -0.00007 -0.00012 -0.00455
Ca5 -0.00244 0.00858 0.00044
Ca6 -0.00251 0.00255 0.02357
Sc1 -0.00013 0.00293 -0.00797
Sc2 -0.00294 -0.00018 -0.01099
Sc3 0.01024 -0.01731 -0.01467
Sc4 0.00606 0.00604 0.02234

O20 moved by -0.00011 -0.00108 -0.01496
O1 -0.00607 -0.00003 0.00453
O2 -0.00203 -0.00041 0.00268
O3 0.00224 -0.00369 -0.01671
O4 -0.00361 -0.00292 -0.00280
O5 0.00084 -0.00183 -0.00213
O6 0.00159 -0.00294 -0.00880
O7 -0.00155 0.00120 -0.00669
O8 -0.00141 0.00406 -0.00542
O9 -0.00311 0.00055 -0.00646
O10 0.00117 0.02467 -0.00935
O11 0.00109 -0.00156 -0.00897
O12 -0.00065 -0.00088 -0.00505
O13 -0.00141 0.00136 -0.00192
O14 0.00451 -0.00202 -0.00405
O15 0.00403 -0.00745 0.00601
O16 0.00262 0.00325 -0.00501
O17 0.00249 0.00432 -0.00663
O18 0.00379 -0.00535 -0.00680
O19 0.00109 0.00028 0.00056
O20 0.21864 -0.14126 0.48438
O21 -0.00038 -0.01302 -0.00100
O22 0.00455 0.00141 0.01233
O23 -0.00898 0.02626 0.01525
O24 0.00052 -0.01085 0.00376
O25 -0.00318 -0.00949 -0.00088
O26 -0.00343 0.00263 -0.00637
O27 -0.00213 -0.00221 0.00468
O28 0.00370 0.00228 0.00324
O29 -0.04079 -0.00332 -0.00648
O30 -0.00352 0.02395 -0.06510
O31 0.00177 -0.00262 -0.00704
O32 0.01930 0.02562 -0.00575
P1 0.00277 0.01036 -0.00393
P2 -0.01086 -0.02680 -0.00446
P3 -0.00459 0.00242 0.01473
P4 0.00028 0.00332 0.00926
P5 0.00004 0.00396 0.01251
P6 -0.00054 -0.00229 0.01501
P7 -0.00385 0.00792 -0.01332
P8 -0.16814 0.10289 -0.36250
Ca1 0.00460 -0.00943 -0.02856
Ca2 0.00424 -0.00039 0.00853
Ca3 0.00036 -0.00361 0.00902
Ca4 0.00016 0.00099 0.00367
Ca5 0.00145 -0.01201 0.00543
Ca6 0.00021 -0.00048 -0.02575
Sc1 -0.00076 0.00147 0.01115
Sc2 0.00141 0.00021 0.01444
Sc3 -0.01266 0.01569 0.01376
Sc4 -0.00583 -0.00425 -0.02703

O21 moved by 0.01500 -0.00001 0.00002
O1 -0.00460 -0.00687 0.01162
O2 -0.01173 -0.02253 -0.00097
O3 0.01515 -0.00052 -0.01115
O4 -0.00339 -0.00377 0.00155
O5 0.00043 -0.00081 0.00001
O6 0.00118 0.00003 -0.00208
O7 -0.00103 -0.00173 -0.00159
O8 -0.00012 0.00488 -0.00008
O9 0.00000 -0.00022 0.00009
O10 -0.00133 0.00246 -0.00406
O11 0.00012 -0.00250 -0.00168
O12 -0.00061 0.00148 0.00043
O13 0.00166 0.00083 0.00546
O14 0.00382 -0.00197 -0.00036
O15 0.02443 0.05048 -0.03218
O16 0.00173 0.00178 -0.00071
O17 0.00244 0.00034 0.00182
O18 -0.00012 -0.00042 -0.00034
O19 0.00199 -0.00008 -0.00229
O20 0.00343 -0.00281 0.00450
O21 -0.11168 0.02854 -0.00559
O22 0.00061 0.00052 0.00178
O23 -0.00035 0.00535 -0.00151
O24 -0.00047 0.00036 -0.00131
O25 0.01094 -0.03621 0.03031
O26 -0.00351 0.00138 -0.00047
O27 -0.00030 -0.00231 -0.00247
O28 0.00552 -0.00773 -0.00544
O29 -0.00442 -0.00257 0.00177
O30 0.00223 0.00145 -0.00499
O31 0.00198 -0.00043 -0.00111
O32 0.02294 0.01554 0.00486
P1 0.09451 -0.02670 0.00587
P2 -0.01450 -0.00550 -0.00637
P3 -0.00560 0.00279 0.00022
P4 0.00015 0.00240 0.00023
P5 -0.00009 0.00037 0.00215
P6 0.00052 -0.00016 0.00102
P7 -0.00106 0.00088 -0.00060
P8 -0.00113 0.00041 -0.00117
Ca1 -0.01556 -0.00153 0.00263
Ca2 0.00850 0.00196 -0.00138
Ca3 0.00068 -0.00351 0.00084
Ca4 0.00006 0.00045 -0.00026
Ca5 -0.00053 -0.00178 0.00299
Ca6 0.00005 0.00049 -0.00069
Sc1 -0.00597 0.00439 0.00515
Sc2 -0.00052 0.00023 0.00156
Sc3 -0.00126 -0.00081 -0.00032
Sc4 -0.01516 0.00362 0.00428

O21 moved by -0.01500 0.00001 -0.00002
O1 -0.00802 -0.00448 0.00753
O2 0.00426 0.02797 0.01347
O3 -0.01218 -0.00519 0.00084
O4 -0.00336 -0.00369 0.00242
O5 0.00040 -0.00076 0.00014
O6 0.00120 -0.00002 -0.00200
O7 0.00000 0.00131 -0.00074
O8 -0.00344 0.00351 -0.00187
O9 0.00007 -0.00012 0.00022
O10 -0.01109 0.02281 -0.00026
O11 -0.00316 -0.00136 -0.00181
O12 -0.00056 0.00221 0.00126
O13 0.00144 0.00127 0.00533
O14 0.00325 -0.00175 0.00039
O15 -0.01353 -0.05602 0.03303
O16 0.00173 0.00169 -0.00049
O17 0.00245 0.00020 0.00204
O18 -0.00026 -0.00032 -0.00012
O19 0.00187 0.00009 -0.00182
O20 0.00128 -0.00353 0.00416
O21 0.11251 -0.04488 0.00744
O22 0.00100 0.00149 0.00309
O23 -0.00196 0.00594 -0.00012
O24 -0.00032 0.00035 -0.00104
O25 -0.01768 0.03885 -0.04028
O26 -0.00351 0.00134 -0.00031
O27 -0.00191 -0.00195 -0.00178
O28 -0.00039 -0.00565 -0.00417
O29 -0.00479 -0.00260 0.00223
O30 0.00184 0.00163 -0.00480
O31 0.00198 -0.00037 -0.00093
O32 0.01679 0.00858 0.00354
P1 -0.09288 0.02918 -0.01364
P2 -0.00118 -0.00983 -0.00091
P3 0.00061 -0.00269 0.00046
P4 -0.00010 0.00184 -0.00115
P5 -0.00003 0.00025 0.00180
P6 0.00051 0.00003 0.00067
P7 -0.00201 0.00007 -0.00021
P8 0.00106 -0.00027 -0.00134
Ca1 0.01290 0.00152 -0.00290
Ca2 -0.00118 -0.00118 0.00088
Ca3 0.00085 -0.00298 0.00069
Ca4 0.00003 0.00042 -0.00068
Ca5 -0.00041 -0.00172 0.00278
Ca6 -0.00243 0.00160 -0.00137
Sc1 0.00522 -0.00010 -0.00212
Sc2 -0.00102 -0.00020 0.00185
Sc3 -0.00133 -0.00068 -0.00081
Sc4 0.01546 -0.00181 -0.00864

O21 moved by 0.00081 0.01498 -0.00001
O1 -0.00814 0.00886 0.00387
O2 -0.03221 0.06140 0.03129
O3 0.00732 -0.00751 -0.01789
O4 -0.00250 -0.00150 0.00312
O5 0.00029 0.00015 -0.00090
O6 0.00111 -0.00179 -0.00386
O7 0.00362 0.01065 -0.00381
O8 -0.00286 -0.00583 0.00150
O9 -0.00101 0.00078 -0.00183
O10 -0.02003 0.03987 0.00521
O11 -0.00118 -0.00473 -0.01004
O12 -0.00082 0.00411 0.00068
O13 0.00062 -0.00154 0.00166
O14 0.00103 -0.00006 0.00147
O15 0.03935 0.04216 -0.03456
O16 0.00164 0.00118 -0.00134
O17 0.00227 0.00007 0.00080
O18 0.00021 -0.00029 -0.00128
O19 0.00275 0.00017 -0.00470
O20 0.00441 -0.00650 0.01060
O21 0.02761 -0.62299 0.17300
O22 -0.00232 0.00591 -0.00137
O23 -0.00082 -0.00193 -0.00455
O24 -0.00040 0.00424 -0.00227
O25 -0.02824 0.01958 -0.03410
O26 -0.00326 0.00084 -0.00127
O27 0.00147 0.00005 -0.00735
O28 0.00330 0.01096 0.00352
O29 -0.00454 -0.00422 0.00408
O30 0.00268 -0.00038 -0.00437
O31 0.00223 0.00002 -0.00234
O32 0.02944 0.02940 0.00860
P1 -0.01734 0.42770 -0.11459
P2 -0.00884 -0.03636 -0.00486
P3 -0.00263 0.01793 0.01236
P4 0.00165 -0.00285 0.00125
P5 0.00024 -0.00091 0.00451
P6 0.00034 0.00141 0.00324
P7 -0.00274 -0.00414 0.00523
P8 -0.00258 0.01045 -0.00521
Ca1 -0.00037 0.02874 -0.01035
Ca2 0.00066 0.01547 -0.00919
Ca3 0.00085 -0.00166 0.00087
Ca4 0.00002 -0.00031 0.00113
Ca5 -0.00040 -0.00063 0.00547
Ca6 -0.00211 -0.00756 -0.01072
Sc1 0.01326 -0.01261 -0.01868
Sc2 -0.00085 -0.00150 0.00811
Sc3 -0.00210 -0.00153 0.00010
Sc4 -0.00008 -0.01280 0.01972

O21 moved by -0.00081 -0.01498 0.00001
O1 -0.00444 -0.02035 0.01539
O2 0.02593 -0.05801 -0.01942
O3 -0.00444 0.00155 0.00804
O4 -0.00426 -0.00593 0.00077
O5 0.00055 -0.00173 0.00105
O6 0.00127 0.00181 -0.00022
O7 -0.00462 -0.01105 0.00137
O8 -0.00064 0.01441 -0.00342
O9 0.00108 -0.00113 0.00213
O10 0.00732 -0.01449 -0.00931
O11 -0.00193 0.00084 0.00664
O12 -0.00035 -0.00049 0.00094
O13 0.00250 0.00366 0.00921
O14 0.00608 -0.00366 -0.00151
O15 -0.02953 -0.04804 0.03608
O16 0.00182 0.00230 0.00013
O17 0.00262 0.00048 0.00303
O18 -0.00058 -0.00046 0.00081
O19 0.00110 -0.00016 0.00059
O20 0.00030 0.00011 -0.00217
O21 -0.03269 0.65574 -0.18599
O22 0.00396 -0.00393 0.00626
O23 -0.00150 0.01332 0.00293
O24 -0.00039 -0.00357 -0.00008
O25 0.02201 -0.01651 0.02418
O26 -0.00376 0.00189 0.00046
O27 -0.00371 -0.00431 0.00314
O28 0.00181 -0.02434 -0.01307
O29 -0.00471 -0.00096 -0.00013
O30 0.00140 0.00347 -0.00547
O31 0.00173 -0.00083 0.00029
O32 0.01042 -0.00527 -0.00011
P1 0.02467 -0.47480 0.12327
P2 -0.00690 0.02136 -0.00256
P3 -0.00227 -0.01802 -0.01204
P4 -0.00159 0.00712 -0.00202
P5 -0.00036 0.00154 -0.00054
P6 0.00069 -0.00157 -0.00152
P7 -0.00033 0.00512 -0.00607
P8 0.00260 -0.01042 0.00289
Ca1 -0.00227 -0.02880 0.00963
Ca2 0.00657 -0.01228 0.00694
Ca3 0.00067 -0.00488 0.00069
Ca4 0.00007 0.00119 -0.00204
Ca5 -0.00054 -0.00289 0.00031
Ca6 -0.00028 0.00975 0.00863
Sc1 -0.01430 0.01696 0.02204
Sc2 -0.00069 0.00159 -0.00472
Sc3 -0.00050 0.00007 -0.00118
Sc4 0.00042 0.01457 -0.02426

O21 moved by 0.00011 0.00108 0.01496
O1 -0.00695 -0.00252 0.00109
O2 -0.01415 0.03747 -0.00526
O3 -0.00535 -0.00687 -0.00032
O4 -0.00336 -0.00362 0.00361
O5 0.00044 -0.00149 0.00228
O6 0.00101 0.00231 0.00213
O7 -0.00118 -0.00229 0.00072
O8 -0.00025 0.00753 0.00116
O9 0.00223 -0.00142 0.00464
O10 -0.00908 0.01862 -0.00935
O11 -0.00203 -0.00338 0.00656
O12 -0.00056 0.00210 0.00353
O13 0.00354 0.00099 0.00980
O14 0.00328 -0.00137 0.00092
O15 -0.00656 -0.03021 -0.01011
O16 0.00149 0.00204 0.00220
O17 0.00277 -0.00097 0.00618
O18 -0.00201 0.00075 0.00344
O19 0.00101 0.00027 0.00193
O20 0.00388 -0.00149 0.00671
O21 -0.00492 0.12612 -0.14976
O22 0.00316 -0.00153 0.00581
O23 -0.00134 0.00788 0.00319
O24 -0.00054 -0.00144 0.00143
O25 0.02844 -0.04609 0.01536
O26 -0.00355 0.00168 0.00261
O27 -0.00257 -0.00347 0.00184
O28 0.00199 -0.01295 -0.01014
O29 -0.00308 -0.00105 0.00535
O30 0.00035 0.00242 -0.00122
O31 0.00177 -0.00047 0.00242
O32 0.01855 0.01263 -0.00281
P1 0.00727 -0.08043 0.12055
P2 -0.00730 -0.00674 0.01030
P3 -0.00508 -0.00337 -0.01085
P4 -0.00064 0.00181 -0.00382
P5 -0.00020 0.00079 -0.00470
P6 0.00057 -0.00079 -0.00646
P7 -0.00046 0.00241 -0.00721
P8 0.00039 -0.00341 -0.00834
Ca1 -0.00248 -0.00579 0.02367
Ca2 0.00515 -0.00515 0.01726
Ca3 0.00099 -0.00422 -0.00388
Ca4 0.00004 0.00085 -0.00467
Ca5 -0.00052 -0.00191 -0.00228
Ca6 -0.00134 -0.00213 -0.00027
Sc1 0.00418 -0.00357 0.00284
Sc2 -0.00146 0.00152 -0.00800
Sc3 -0.00001 -0.00119 -0.00763
Sc4 -0.00552 0.01111 -0.01245

O21 moved by -0.00011 -0.00108 -0.01496
O1 -0.00566 -0.00886 0.01811
O2 0.00707 -0.03225 0.01796
O3 0.00834 0.00111 -0.00968
O4 -0.00339 -0.00384 0.00035
O5 0.00039 -0.00008 -0.00213
O6 0.00137 -0.00232 -0.00622
O7 0.00017 0.00189 -0.00307
O8 -0.00334 0.00087 -0.00309
O9 -0.00217 0.00108 -0.00435
O10 -0.00342 0.00654 0.00503
O11 -0.00109 -0.00044 -0.01014
O12 -0.00061 0.00159 -0.00185
O13 -0.00044 0.00111 0.00102
O14 0.00379 -0.00235 -0.00090
O15 0.01734 0.02527 0.01024
O16 0.00197 0.00142 -0.00340
O17 0.00212 0.00152 -0.00234
O18 0.00165 -0.00149 -0.00391
O19 0.00285 -0.00026 -0.00606
O20 0.00085 -0.00488 0.00183
O21 0.00391 -0.14027 0.15393
O22 -0.00155 0.00353 -0.00096
O23 -0.00098 0.00342 -0.00483
O24 -0.00025 0.00215 -0.00379
O25 -0.03418 0.04815 -0.02541
O26 -0.00347 0.00104 -0.00341
O27 0.00036 -0.00078 -0.00611
O28 0.00314 -0.00045 0.00053
O29 -0.00615 -0.00413 -0.00136
O30 0.00373 0.00066 -0.00860
O31 0.00219 -0.00033 -0.00448
O32 0.02120 0.01139 0.01124
P1 -0.00511 0.08061 -0.12933
P2 -0.00837 -0.00849 -0.01762
P3 0.00021 0.00342 0.01144
P4 0.00070 0.00243 0.00291
P5 0.00008 -0.00017 0.00869
P6 0.00046 0.00066 0.00819
P7 -0.00262 -0.00146 0.00642
P8 -0.00040 0.00352 0.00591
Ca1 -0.00005 0.00576 -0.02452
Ca2 0.00212 0.00657 -0.01798
Ca3 0.00054 -0.00226 0.00543
Ca4 0.00005 0.00002 0.00375
Ca5 -0.00043 -0.00159 0.00807
Ca6 -0.00105 0.00420 -0.00178
Sc1 -0.00494 0.00788 0.00016
Sc2 -0.00009 -0.00150 0.01147
Sc3 -0.00260 -0.00030 0.00653
Sc4 0.00574 -0.00930 0.00812

O22 moved by 0.01500 -0.00001 0.00002
O1 -0.00665 -0.00551 0.01202
O2 -0.00538 0.00405 0.01023
O3 0.00103 -0.00262 -0.00264
O4 -0.00320 -0.00385 0.00398
O5 0.00064 -0.00118 0.00200
O6 0.00102 0.00088 -0.00007
O7 -0.00001 -0.00028 0.00099
O8 -0.00192 0.00341 0.00093
O9 0.00150 -0.00084 0.00276
O10 -0.00761 0.01365 -0.00239
O11 -0.00236 -0.00228 0.00075
O12 -0.00060 0.00312 0.00349
O13 0.00269 0.00058 0.00787
O14 0.00296 -0.00165 0.00182
O15 0.00350 -0.00682 0.00648
O16 0.00173 0.00204 0.00121
O17 0.00241 -0.00117 0.00385
O18 -0.00101 -0.00049 0.00145
O19 -0.00752 0.00000 -0.00729
O20 0.00253 -0.00481 0.00064
O21 -0.00038 -0.00993 0.00368
O22 -0.30683 0.05599 -0.26689
O23 0.00057 -0.00400 -0.00900
O24 0.00294 -0.03232 0.03540
O25 0.00921 -0.00243 0.00215
O26 -0.00363 0.00167 0.00122
O27 0.07453 0.02139 0.02634
O28 0.02094 0.00210 0.00609
O29 -0.00792 -0.00487 -0.00214
O30 0.00503 -0.00092 -0.00907
O31 0.00199 -0.00107 0.00187
O32 0.02141 0.01464 0.00521
P1 0.00462 0.00059 -0.01047
P2 -0.00543 -0.01433 -0.01110
P3 -0.00226 0.00070 -0.00410
P4 0.00002 0.00109 -0.00455
P5 -0.00147 0.00100 -0.00265
P6 0.00036 -0.00057 -0.00256
P7 0.17513 -0.01942 0.17110
P8 -0.00148 0.00702 0.00663
Ca1 -0.00146 0.00244 -0.00019
Ca2 0.00367 0.00077 -0.00264
Ca3 0.00099 -0.00313 -0.00229
Ca4 0.00030 -0.00013 -0.00400
Ca5 -0.00285 -0.00553 0.00165
Ca6 0.00567 -0.00127 0.00750
Sc1 0.00011 0.00171 -0.00379
Sc2 -0.00150 0.00033 -0.00313
Sc3 0.00397 0.01065 -0.00270
Sc4 0.01997 -0.01840 0.02432

O22 moved by -0.01500 0.00001 -0.00002
O1 -0.00594 -0.00596 0.00712
O2 -0.00161 0.00105 0.00209
O3 0.00187 -0.00321 -0.00739
O4 -0.00356 -0.00361 -0.00008
O5 0.00018 -0.00037 -0.00188
O6 0.00135 -0.00089 -0.00404
O7 -0.00104 -0.00019 -0.00339
O8 -0.00162 0.00509 -0.00292
O9 -0.00145 0.00052 -0.00251
O10 -0.00481 0.01142 -0.00191
O11 -0.00069 -0.00155 -0.00426
O12 -0.00057 0.00052 -0.00188
O13 0.00040 0.00154 0.00291
O14 0.00414 -0.00208 -0.00185
O15 0.00744 0.00195 -0.00605
O16 0.00173 0.00140 -0.00246
O17 0.00249 0.00171 -0.00001
O18 0.00064 -0.00023 -0.00194
O19 0.01113 -0.00017 0.00249
O20 0.00215 -0.00149 0.00793
O21 0.00002 -0.00365 -0.00151
O22 0.30658 -0.05625 0.26018
O23 -0.00282 0.01556 0.00754
O24 -0.00419 0.03284 -0.03749
O25 -0.01596 0.00553 -0.01275
O26 -0.00340 0.00104 -0.00203
O27 -0.07567 -0.02496 -0.02913
O28 -0.01609 -0.01592 -0.01615
O29 -0.00125 -0.00022 0.00616
O30 -0.00100 0.00407 -0.00069
O31 0.00197 0.00028 -0.00395
O32 0.01826 0.00930 0.00320
P1 -0.00236 -0.00094 0.00364
P2 -0.01028 -0.00061 0.00394
P3 -0.00268 -0.00075 0.00472
P4 0.00002 0.00321 0.00375
P5 0.00136 -0.00041 0.00668
P6 0.00069 0.00049 0.00432
P7 -0.17301 0.02000 -0.15906
P8 0.00148 -0.00715 -0.00916
Ca1 -0.00115 -0.00273 -0.00061
Ca2 0.00366 0.00012 0.00208
Ca3 0.00053 -0.00337 0.00390
Ca4 -0.00021 0.00096 0.00321
Ca5 0.00183 0.00209 0.00404
Ca6 -0.00807 0.00332 -0.00972
Sc1 -0.00102 0.00269 0.00710
Sc2 -0.00002 -0.00029 0.00663
Sc3 -0.00662 -0.01229 0.00160
Sc4 -0.02284 0.02259 -0.03045

O22 moved by 0.00081 0.01498 -0.00001
O1 -0.00664 -0.00843 0.01238
O2 -0.00179 0.00025 0.00161
O3 0.00148 -0.00214 -0.00526
O4 -0.00346 -0.00402 0.00177
O5 0.00049 -0.00394 0.00010
O6 0.00115 0.00075 -0.00220
O7 -0.00063 -0.00075 -0.00109
O8 -0.00179 0.00488 -0.00170
O9 -0.00068 -0.00076 -0.00144
O10 -0.00364 0.01366 0.00161
O11 -0.00121 -0.00149 -0.00227
O12 -0.00054 0.00123 0.00077
O13 0.00120 0.00145 0.00479
O14 0.00377 -0.00217 -0.00016
O15 0.00601 0.00086 -0.00861
O16 0.00196 0.00284 -0.00014
O17 0.00336 0.00425 0.00010
O18 0.00121 -0.00166 -0.00367
O19 0.00513 -0.01414 0.02275
O20 -0.00241 0.00592 0.00305
O21 -0.00067 -0.00206 -0.00164
O22 0.04123 -0.14681 0.02044
O23 -0.00642 0.02760 0.00428
O24 -0.03058 0.02774 -0.05426
O25 -0.00751 0.00791 -0.01602
O26 -0.00410 0.00218 -0.00002
O27 0.01934 -0.01557 0.01397
O28 0.00400 -0.01538 -0.00087
O29 0.00061 0.00616 0.00155
O30 -0.00060 0.00854 -0.00283
O31 0.00161 -0.00093 -0.00430
O32 0.01807 0.01238 0.00793
P1 0.00082 -0.00220 0.00896
P2 -0.00678 -0.00465 -0.00809
P3 -0.00245 -0.00116 0.00128
P4 0.00001 0.00278 -0.00021
P5 0.00026 0.00454 0.00698
P6 0.00112 -0.00248 0.00197
P7 -0.00139 0.09974 -0.00133
P8 -0.00054 -0.02227 -0.00381
Ca1 -0.00151 -0.00669 -0.00024
Ca2 0.00353 -0.00138 -0.00163
Ca3 0.00076 -0.00345 0.00097
Ca4 -0.00049 0.00380 -0.00144
Ca5 0.00059 -0.00613 -0.00321
Ca6 -0.00337 0.01696 -0.00383
Sc1 -0.00186 0.00492 0.00304
Sc2 -0.00071 -0.00046 0.00353
Sc3 -0.00647 -0.01662 0.00821
Sc4 -0.01948 0.02633 -0.00177

O22 moved by -0.00081 -0.01498 0.00001
O1 -0.00595 -0.00298 0.00679
O2 -0.00523 0.00486 0.01078
O3 0.00142 -0.00370 -0.00477
O4 -0.00330 -0.00344 0.00214
O5 0.00034 0.00242 0.00002
O6 0.00123 -0.00077 -0.00192
O7 -0.00042 0.00030 -0.00131
O8 -0.00175 0.00361 -0.00028
O9 0.00073 0.00044 0.00171
O10 -0.00887 0.01146 -0.00597
O11 -0.00186 -0.00234 -0.00123
O12 -0.00063 0.00242 0.00085
O13 0.00190 0.00066 0.00600
O14 0.00332 -0.00156 0.00014
O15 0.00480 -0.00579 0.00912
O16 0.00149 0.00059 -0.00111
O17 0.00152 -0.00374 0.00377
O18 -0.00159 0.00096 0.00322
O19 -0.00143 0.01395 -0.02712
O20 0.00718 -0.01232 0.00554
O21 0.00031 -0.01162 0.00386
O22 -0.03787 0.15142 -0.01170
O23 0.00396 -0.01603 -0.00576
O24 0.03040 -0.02732 0.05278
O25 0.00108 -0.00494 0.00562
O26 -0.00291 0.00052 -0.00080
O27 -0.02170 0.01097 -0.01823
O28 0.00110 0.00200 -0.00869
O29 -0.00983 -0.01135 0.00254
O30 0.00462 -0.00544 -0.00688
O31 0.00235 0.00015 0.00226
O32 0.02169 0.01165 0.00042
P1 0.00146 0.00189 -0.01592
P2 -0.00891 -0.01060 0.00078
P3 -0.00248 0.00113 -0.00067
P4 0.00004 0.00150 -0.00061
P5 -0.00038 -0.00400 -0.00299
P6 -0.00009 0.00241 -0.00024
P7 -0.00329 -0.09879 -0.00241
P8 0.00055 0.02233 0.00122
Ca1 -0.00109 0.00650 -0.00053
Ca2 0.00380 0.00228 0.00108
Ca3 0.00076 -0.00304 0.00063
Ca4 0.00058 -0.00299 0.00064
Ca5 -0.00154 0.00278 0.00900
Ca6 0.00151 -0.01707 0.00086
Sc1 0.00097 -0.00054 0.00024
Sc2 -0.00082 0.00050 -0.00005
Sc3 0.00386 0.01506 -0.00942
Sc4 0.01899 -0.02442 -0.00344

O22 moved by 0.00011 0.00108 0.01496
O1 -0.00638 -0.00754 0.01730
O2 -0.00668 0.00466 0.01337
O3 0.00044 -0.00164 0.00095
O4 -0.00293 -0.00415 0.00704
O5 0.00139 -0.00410 0.00406
O6 0.00097 0.00292 0.00258
O7 0.00078 -0.00063 0.00462
O8 -0.00218 0.00257 0.00347
O9 0.00278 -0.00259 0.00588
O10 -0.00654 0.01629 0.00051
O11 -0.00345 -0.00259 0.00422
O12 -0.00050 0.00463 0.00818
O13 0.00420 0.00010 0.01126
O14 0.00217 -0.00146 0.00462
O15 0.00688 -0.01227 0.00936
O16 0.00114 0.00524 0.00523
O17 0.00274 0.00114 0.00386
O18 -0.00051 -0.00280 0.00180
O19 0.01806 0.01065 0.05836
O20 -0.00229 0.00000 -0.00589
O21 -0.00087 -0.01028 0.00460
O22 -0.27140 0.02143 -0.49555
O23 -0.00186 0.00231 -0.01280
O24 0.02328 -0.03912 0.01851
O25 -0.00133 -0.00536 0.00132
O26 -0.00333 0.00311 0.00321
O27 0.03037 0.00627 -0.01548
O28 0.01111 0.00132 0.00757
O29 -0.00763 -0.00374 -0.00785
O30 0.00641 -0.00060 -0.01299
O31 0.00137 -0.00266 0.00271
O32 0.02060 0.01619 0.00858
P1 0.00691 0.00498 -0.01569
P2 -0.00592 -0.01697 -0.02035
P3 -0.00184 0.00104 -0.01030
P4 -0.00001 -0.00036 -0.01116
P5 -0.00141 0.00546 -0.00616
P6 -0.00013 -0.00545 -0.00614
P7 0.17640 -0.00323 0.38250
P8 0.00007 0.00231 0.01577
Ca1 -0.00167 0.00187 0.00008
Ca2 0.00364 -0.00016 -0.00741
Ca3 0.00150 -0.00328 -0.00690
Ca4 -0.00007 0.00453 -0.01404
Ca5 0.00317 -0.01247 0.00222
Ca6 0.00049 0.00093 0.01947
Sc1 0.00021 0.00259 -0.01139
Sc2 -0.00281 0.00089 -0.00917
Sc3 0.00378 0.01410 0.00134
Sc4 0.00087 0.00593 0.03469

O22 moved by -0.00011 -0.00108 -0.01496
O1 -0.00622 -0.00392 0.00193
O2 -0.00037 0.00050 -0.00089
O3 0.00245 -0.00419 -0.01091
O4 -0.00383 -0.00331 -0.00308
O5 -0.00055 0.00249 -0.00391
O6 0.00140 -0.00289 -0.00665
O7 -0.00182 0.00017 -0.00695
O8 -0.00136 0.00591 -0.00541
O9 -0.00271 0.00223 -0.00557
O10 -0.00592 0.00880 -0.00481
O11 0.00037 -0.00125 -0.00766
O12 -0.00067 -0.00096 -0.00648
O13 -0.00108 0.00201 -0.00041
O14 0.00491 -0.00226 -0.00460
O15 0.00389 0.00747 -0.00889
O16 0.00230 -0.00173 -0.00639
O17 0.00215 -0.00055 -0.00003
O18 0.00015 0.00203 -0.00230
O19 -0.01379 -0.01004 -0.06010
O20 0.00702 -0.00639 0.01441
O21 0.00052 -0.00341 -0.00234
O22 0.24987 -0.01739 0.46931
O23 -0.00041 0.00889 0.01113
O24 -0.02351 0.03912 -0.02081
O25 -0.00501 0.00825 -0.01158
O26 -0.00368 -0.00036 -0.00400
O27 -0.03222 -0.01056 0.01079
O28 -0.00618 -0.01482 -0.01721
O29 -0.00161 -0.00143 0.01178
O30 -0.00230 0.00367 0.00311
O31 0.00258 0.00184 -0.00476
O32 0.01912 0.00780 -0.00015
P1 -0.00468 -0.00535 0.00856
P2 -0.00976 0.00186 0.01301
P3 -0.00309 -0.00107 0.01079
P4 0.00006 0.00462 0.01023
P5 0.00129 -0.00479 0.01015
P6 0.00116 0.00524 0.00783
P7 -0.15728 0.00250 -0.35402
P8 -0.00013 -0.00216 -0.01811
Ca1 -0.00092 -0.00206 -0.00092
Ca2 0.00369 0.00107 0.00678
Ca3 0.00003 -0.00323 0.00842
Ca4 0.00015 -0.00359 0.01302
Ca5 -0.00404 0.00892 0.00367
Ca6 -0.00275 0.00070 -0.02162
Sc1 -0.00109 0.00179 0.01455
Sc2 0.00126 -0.00084 0.01255
Sc3 -0.00638 -0.01557 -0.00237
Sc4 -0.00102 -0.00378 -0.03913

O23 moved by 0.01500 -0.00001 0.00002
O1 -0.00650 -0.00620 0.01009
O2 -0.00285 0.00262 0.00678
O3 0.00143 -0.00278 -0.00464
O4 -0.00337 -0.00378 0.00211
O5 0.00045 -0.00105 0.00015
O6 0.00127 0.00021 -0.00130
O7 -0.00049 -0.00031 -0.00097
O8 -0.00181 0.00431 -0.00095
O9 0.00000 -0.00024 0.00033
O10 -0.00698 0.01247 -0.00166
O11 -0.00158 -0.00187 -0.00155
O12 -0.00056 0.00185 0.00104
O13 0.00161 0.00110 0.00556
O14 0.00354 -0.00189 0.00013
O15 0.00622 -0.00408 -0.00382
O16 0.00160 0.00164 -0.00025
O17 0.00358 0.00116 0.00419
O18 -0.00063 -0.00091 0.00012
O19 0.00408 -0.00344 -0.00046
O20 0.00478 -0.03435 0.01416
O21 0.00062 -0.00653 0.00091
O22 0.00250 -0.00432 0.00206
O23 -0.14916 0.11561 0.01396
O24 0.00282 0.00100 -0.00109
O25 0.00332 0.00178 -0.00065
O26 -0.00295 0.00151 -0.00045
O27 0.00864 0.01000 -0.00628
O28 0.00291 -0.00652 -0.00404
O29 -0.00099 0.03987 0.01232
O30 0.01367 -0.03188 -0.03205
O31 0.00214 -0.00089 -0.00133
O32 0.02008 0.01151 0.00527
P1 -0.00428 0.00026 -0.00210
P2 -0.00658 -0.00657 -0.00526
P3 -0.00237 -0.00024 -0.00007
P4 -0.00001 0.00214 -0.00077
P5 0.00062 0.00105 0.00220
P6 -0.00051 0.00053 -0.00049
P7 -0.01169 0.00338 -0.00066
P8 0.11105 -0.11507 -0.01659
Ca1 0.00134 -0.00173 -0.00226
Ca2 0.00354 0.00018 -0.00071
Ca3 0.00087 -0.00325 0.00062
Ca4 -0.00006 0.00088 -0.00121
Ca5 0.00744 -0.00299 0.00072
Ca6 -0.00605 0.00206 0.00167
Sc1 -0.00036 0.00247 0.00143
Sc2 -0.00095 -0.00016 0.00158
Sc3 -0.01446 0.00123 -0.00574
Sc4 0.01508 0.02023 0.00996

O23 moved by -0.01500 0.00001 -0.00002
O1 -0.00610 -0.00526 0.00912
O2 -0.00419 0.00250 0.00563
O3 0.00146 -0.00304 -0.00534
O4 -0.00338 -0.00368 0.00183
O5 0.00039 -0.00053 0.00001
O6 0.00111 -0.00020 -0.00278
O7 -0.00055 -0.00015 -0.00139
O8 -0.00173 0.00417 -0.00100
O9 0.00007 -0.00010 -0.00003
O10 -0.00548 0.01262 -0.00265
O11 -0.00149 -0.00198 -0.00191
O12 -0.00061 0.00181 0.00063
O13 0.00150 0.00102 0.00527
O14 0.00355 -0.00184 -0.00012
O15 0.00457 -0.00085 0.00441
O16 0.00185 0.00184 -0.00095
O17 0.00131 -0.00058 -0.00033
O18 0.00028 0.00015 -0.00061
O19 -0.00023 0.00341 -0.00361
O20 0.00004 0.02845 -0.00591
O21 -0.00099 -0.00713 0.00132
O22 -0.00087 0.00626 0.00281
O23 0.14475 -0.10586 -0.01602
O24 -0.00363 -0.00039 -0.00125
O25 -0.00981 0.00110 -0.00984
O26 -0.00407 0.00122 -0.00035
O27 -0.01094 -0.01453 0.00212
O28 0.00223 -0.00694 -0.00557
O29 -0.00837 -0.04493 -0.00834
O30 -0.00952 0.03547 0.02281
O31 0.00181 0.00008 -0.00072
O32 0.01965 0.01248 0.00316
P1 0.00664 -0.00059 -0.00484
P2 -0.00909 -0.00854 -0.00206
P3 -0.00256 0.00021 0.00060
P4 0.00006 0.00214 -0.00012
P5 -0.00074 -0.00041 0.00178
P6 0.00154 -0.00068 0.00220
P7 0.00866 -0.00230 -0.00019
P8 -0.10930 0.11604 0.01428
Ca1 -0.00394 0.00151 0.00142
Ca2 0.00379 0.00072 0.00010
Ca3 0.00066 -0.00325 0.00093
Ca4 0.00015 0.00000 0.00028
Ca5 -0.00837 -0.00057 0.00510
Ca6 0.00367 0.00011 -0.00376
Sc1 -0.00053 0.00191 0.00178
Sc2 -0.00059 0.00020 0.00184
Sc3 0.01190 -0.00271 0.00473
Sc4 -0.01452 -0.01842 -0.01447

O23 moved by 0.00081 0.01498 -0.00001
O1 -0.00640 -0.00274 0.01126
O2 -0.00651 0.00447 0.01294
O3 0.00110 -0.00307 -0.00414
O4 -0.00321 -0.00373 0.00367
O5 -0.00049 0.00422 -0.00067
O6 0.00135 -0.00017 0.00057
O7 -0.00002 0.00027 0.00038
O8 -0.00194 0.00264 0.00095
O9 0.00132 0.00076 0.00367
O10 -0.00849 0.01816 -0.00544
O11 -0.00225 -0.00246 0.00030
O12 -0.00059 0.00352 0.00264
O13 0.00262 0.00035 0.00748
O14 0.00290 -0.00156 0.00156
O15 -0.00162 -0.00667 0.01484
O16 0.00062 -0.00090 0.00000
O17 0.00127 -0.00679 0.00895
O18 -0.00564 0.00663 0.00735
O19 0.00200 0.00638 -0.01197
O20 -0.02934 0.03881 -0.01875
O21 -0.00043 -0.01442 0.00389
O22 -0.00874 0.02290 -0.00236
O23 0.10999 -0.65620 -0.12015
O24 0.00322 0.02774 -0.00735
O25 0.00469 -0.00711 0.00572
O26 -0.00158 -0.00134 0.00068
O27 0.02413 0.02154 -0.01847
O28 0.00737 0.02118 0.00905
O29 0.02396 0.06870 0.02325
O30 -0.02971 0.02269 0.02668
O31 0.00283 0.00306 0.00347
O32 0.02269 0.01795 0.00300
P1 0.00606 0.00772 -0.01753
P2 -0.00645 -0.02400 -0.01286
P3 -0.00258 0.00206 -0.00298
P4 0.00013 0.00094 -0.00364
P5 0.00171 -0.00802 -0.00487
P6 -0.00053 0.00573 -0.00699
P7 -0.00641 -0.02951 0.01780
P8 -0.10109 0.44524 0.05658
Ca1 -0.00212 0.01041 0.00987
Ca2 0.00375 0.00101 -0.00071
Ca3 0.00090 -0.00250 -0.00165
Ca4 -0.00004 -0.00291 0.00170
Ca5 -0.00190 0.01588 0.01477
Ca6 -0.00023 -0.01978 0.01020
Sc1 0.00077 0.00050 -0.00422
Sc2 -0.00149 -0.00011 -0.00321
Sc3 -0.00262 -0.01698 -0.02524
Sc4 0.00705 0.02947 0.00994

O23 moved by -0.00081 -0.01498 0.00001
O1 -0.00619 -0.00869 0.00787
O2 -0.00053 0.00068 -0.00049
O3 0.00179 -0.00277 -0.00586
O4 -0.00355 -0.00373 0.00025
O5 0.00133 -0.00576 0.00083
O6 0.00104 0.00016 -0.00470
O7 -0.00103 -0.00072 -0.00276
O8 -0.00160 0.00584 -0.00292
O9 -0.00125 -0.00110 -0.00336
O10 -0.00396 0.00686 0.00108
O11 -0.00082 -0.00139 -0.00378
O12 -0.00059 0.00014 -0.00098
O13 0.00049 0.00176 0.00334
O14 0.00419 -0.00216 -0.00157
O15 0.01251 0.00191 -0.01430
O16 0.00283 0.00439 -0.00123
O17 0.00357 0.00728 -0.00518
O18 0.00525 -0.00739 -0.00780
O19 0.00180 -0.00628 0.00799
O20 0.03334 -0.04465 0.02691
O21 0.00008 0.00076 -0.00165
O22 0.01057 -0.02119 0.00733
O23 -0.09555 0.62525 0.11312
O24 -0.00398 -0.02713 0.00511
O25 -0.01115 0.01021 -0.01601
O26 -0.00543 0.00406 -0.00151
O27 -0.02679 -0.02603 0.01458
O28 -0.00232 -0.03502 -0.01884
O29 -0.03228 -0.07180 -0.01864
O30 0.03356 -0.01993 -0.03630
O31 0.00113 -0.00387 -0.00550
O32 0.01702 0.00600 0.00535
P1 -0.00379 -0.00806 0.01048
P2 -0.00926 0.00897 0.00575
P3 -0.00235 -0.00208 0.00354
P4 -0.00008 0.00332 0.00278
P5 -0.00182 0.00863 0.00882
P6 0.00155 -0.00589 0.00878
P7 0.00332 0.03037 -0.01891
P8 0.08634 -0.40046 -0.05123
Ca1 -0.00052 -0.01050 -0.01084
Ca2 0.00358 -0.00008 0.00014
Ca3 0.00062 -0.00400 0.00324
Ca4 0.00013 0.00376 -0.00264
Ca5 0.00088 -0.01964 -0.00862
Ca6 -0.00219 0.02200 -0.01222
Sc1 -0.00165 0.00384 0.00747
Sc2 -0.00004 0.00018 0.00664
Sc3 -0.00014 0.01572 0.02397
Sc4 -0.00804 -0.03178 -0.01753

O23 moved by 0.00011 0.00108 0.01496
O1 -0.00623 -0.00584 0.01330
O2 -0.00809 0.00615 0.01542
O3 0.00060 -0.00237 0.00044
O4 -0.00312 -0.00428 0.00623
O5 0.00004 -0.00139 0.00162
O6 0.00063 0.00300 0.00420
O7 0.00049 -0.00046 0.00306
O8 -0.00210 0.00277 0.00311
O9 0.00219 -0.00072 0.00452
O10 -0.00749 0.01267 -0.00187
O11 -0.00322 -0.00248 0.00333
O12 -0.00058 0.00417 0.00547
O13 0.00382 0.00043 0.01054
O14 0.00245 -0.00164 0.00363
O15 -0.00131 0.00198 0.01469
O16 0.00152 0.00028 0.00366
O17 0.00442 -0.00005 0.01011
O18 -0.00304 0.00321 0.00360
O19 0.00635 -0.00548 -0.00755
O20 0.01841 -0.03459 -0.01114
O21 -0.00089 -0.01104 0.00559
O22 -0.00806 0.00795 -0.01017
O23 0.02149 -0.15608 -0.14858
O24 0.00007 0.00804 -0.00873
O25 0.00449 0.00123 0.00335
O26 -0.00434 0.00139 0.00530
O27 -0.00070 -0.00597 -0.01638
O28 0.00479 0.00549 0.00135
O29 0.00098 0.02149 -0.01753
O30 -0.04012 0.05488 0.01606
O31 0.00188 0.00085 0.00245
O32 0.02130 0.01296 0.00582
P1 0.00886 0.00313 -0.01865
P2 -0.00651 -0.01074 -0.01047
P3 -0.00188 0.00100 -0.00908
P4 -0.00002 0.00082 -0.00832
P5 -0.00048 -0.00118 -0.00445
P6 0.00146 0.00166 -0.01134
P7 -0.00052 -0.00310 0.02051
P8 -0.01624 0.07409 0.11486
Ca1 -0.00346 0.00825 -0.01061
Ca2 0.00369 0.00149 -0.00516
Ca3 0.00114 -0.00277 -0.00654
Ca4 -0.00018 0.00108 -0.00314
Ca5 -0.00020 0.00936 0.00120
Ca6 -0.00406 -0.00047 0.00895
Sc1 0.00103 0.00061 -0.00919
Sc2 -0.00247 -0.00111 -0.00749
Sc3 0.00608 -0.01560 -0.00333
Sc4 0.00713 0.01692 0.03736

O23 moved by -0.00011 -0.00108 -0.01496
O1 -0.00638 -0.00566 0.00592
O2 0.00111 -0.00103 -0.00306
O3 0.00229 -0.00345 -0.01043
O4 -0.00363 -0.00319 -0.00230
O5 0.00080 -0.00024 -0.00147
O6 0.00174 -0.00297 -0.00828
O7 -0.00154 -0.00001 -0.00542
O8 -0.00144 0.00573 -0.00507
O9 -0.00213 0.00037 -0.00425
O10 -0.00496 0.01239 -0.00239
O11 0.00015 -0.00135 -0.00680
O12 -0.00059 -0.00052 -0.00382
O13 -0.00072 0.00169 0.00028
O14 0.00464 -0.00210 -0.00363
O15 0.01229 -0.00703 -0.01446
O16 0.00194 0.00320 -0.00486
O17 0.00051 0.00068 -0.00627
O18 0.00270 -0.00399 -0.00413
O19 -0.00247 0.00545 0.00344
O20 -0.01362 0.02794 0.01996
O21 0.00054 -0.00255 -0.00338
O22 0.00978 -0.00610 0.01513
O23 -0.02243 0.17002 0.14802
O24 -0.00085 -0.00746 0.00638
O25 -0.01112 0.00172 -0.01384
O26 -0.00270 0.00136 -0.00608
O27 -0.00144 0.00180 0.01214
O28 0.00029 -0.01915 -0.01104
O29 -0.01035 -0.02701 0.02105
O30 0.04333 -0.05091 -0.02562
O31 0.00207 -0.00168 -0.00454
O32 0.01840 0.01099 0.00264
P1 -0.00671 -0.00360 0.01178
P2 -0.00916 -0.00424 0.00314
P3 -0.00305 -0.00105 0.00962
P4 0.00006 0.00347 0.00745
P5 0.00034 0.00186 0.00849
P6 -0.00041 -0.00183 0.01308
P7 -0.00263 0.00420 -0.02142
P8 0.01647 -0.07433 -0.11841
Ca1 0.00092 -0.00864 0.00977
Ca2 0.00363 -0.00060 0.00454
Ca3 0.00038 -0.00374 0.00809
Ca4 0.00027 -0.00017 0.00223
Ca5 -0.00100 -0.01318 0.00555
Ca6 0.00163 0.00278 -0.01111
Sc1 -0.00193 0.00381 0.01243
Sc2 0.00094 0.00114 0.01094
Sc3 -0.00862 0.01415 0.00250
Sc4 -0.00735 -0.01701 -0.04254

O24 moved by 0.01500 -0.00001 0.00002
O1 -0.00623 -0.00568 0.00875
O2 -0.00350 0.00244 0.00592
O3 0.00148 -0.00298 -0.00530
O4 -0.00339 -0.00363 0.00171
O5 0.00223 -0.00128 0.00252
O6 0.00101 -0.00047 -0.00282
O7 -0.00057 -0.00018 -0.00142
O8 -0.00174 0.00427 -0.00117
O9 0.00022 -0.00094 -0.00040
O10 -0.00597 0.01230 -0.00243
O11 -0.00148 -0.00195 -0.00196
O12 -0.00071 0.00177 0.00059
O13 0.00147 0.00101 0.00520
O14 0.00360 -0.00181 -0.00022
O15 0.00618 -0.00285 0.00035
O16 0.00209 0.00209 -0.00180
O17 0.00403 0.00271 -0.00074
O18 0.01448 -0.00198 -0.00605
O19 -0.00283 -0.02353 -0.00842
O20 0.00384 -0.00552 0.00348
O21 -0.00025 -0.00685 0.00099
O22 0.00451 -0.02966 0.02795
O23 0.00206 0.00902 -0.00063
O24 -0.13192 0.04964 -0.01009
O25 -0.00376 0.00122 -0.00568
O26 -0.00419 0.00155 -0.00066
O27 0.00622 0.04357 -0.01429
O28 0.00361 -0.00662 -0.00704
O29 0.00627 0.00703 0.00671
O30 0.00194 -0.00139 -0.00371
O31 0.00237 -0.00158 0.00026
O32 0.01926 0.01177 0.00417
P1 0.00179 0.00028 -0.00349
P2 -0.00787 -0.00638 -0.00186
P3 -0.00251 0.00005 0.00074
P4 0.00002 0.00209 -0.00002
P5 -0.00505 0.00542 0.00055
P6 0.00202 -0.00022 0.00373
P7 0.08996 -0.07519 0.01102
P8 -0.00837 0.00023 -0.00242
Ca1 -0.00145 0.00004 0.00016
Ca2 0.00363 0.00048 -0.00002
Ca3 0.00060 -0.00334 0.00128
Ca4 0.00140 -0.00039 0.00148
Ca5 -0.00454 -0.00311 -0.00069
Ca6 0.00730 0.00084 0.00159
Sc1 -0.00041 0.00202 0.00217
Sc2 -0.00034 0.00034 0.00195
Sc3 0.01530 0.02389 -0.01435
Sc4 -0.01180 0.00146 0.00437

O24 moved by -0.01500 0.00001 -0.00002
O1 -0.00637 -0.00577 0.01046
O2 -0.00354 0.00270 0.00653
O3 0.00141 -0.00285 -0.00468
O4 -0.00336 -0.00383 0.00223
O5 -0.00140 -0.00023 -0.00234
O6 0.00137 0.00047 -0.00127
O7 -0.00047 -0.00028 -0.00093
O8 -0.00180 0.00421 -0.00077
O9 -0.00014 0.00061 0.00075
O10 -0.00649 0.01280 -0.00189
O11 -0.00160 -0.00190 -0.00149
O12 -0.00046 0.00190 0.00109
O13 0.00164 0.00110 0.00564
O14 0.00349 -0.00192 0.00023
O15 0.00464 -0.00210 0.00024
O16 0.00136 0.00137 0.00059
O17 0.00085 -0.00222 0.00460
O18 -0.01497 0.00117 0.00588
O19 0.00688 0.02373 0.00445
O20 0.00086 -0.00087 0.00501
O21 -0.00011 -0.00684 0.00126
O22 -0.00265 0.03195 -0.02347
O23 -0.00440 0.00220 -0.00099
O24 0.12915 -0.04716 0.00742
O25 -0.00266 0.00168 -0.00463
O26 -0.00282 0.00117 -0.00014
O27 -0.00846 -0.04746 0.00998
O28 0.00153 -0.00679 -0.00258
O29 -0.01564 -0.01246 -0.00283
O30 0.00214 0.00444 -0.00612
O31 0.00155 0.00079 -0.00229
O32 0.02047 0.01223 0.00424
P1 0.00050 -0.00060 -0.00354
P2 -0.00781 -0.00875 -0.00546
P3 -0.00241 -0.00007 -0.00023
P4 0.00002 0.00217 -0.00089
P5 0.00501 -0.00488 0.00328
P6 -0.00099 0.00011 -0.00204
P7 -0.09155 0.07435 -0.01151
P8 0.00842 -0.00002 0.00003
Ca1 -0.00115 -0.00023 -0.00096
Ca2 0.00369 0.00043 -0.00059
Ca3 0.00093 -0.00316 0.00026
Ca4 -0.00131 0.00122 -0.00236
Ca5 0.00358 -0.00033 0.00652
Ca6 -0.00967 0.00119 -0.00369
Sc1 -0.00048 0.00236 0.00101
Sc2 -0.00121 -0.00029 0.00143
Sc3 -0.01765 -0.02578 0.01347
Sc4 0.01206 0.00042 -0.00897

O24 moved by 0.00081 0.01498 -0.00001
O1 -0.00622 -0.00696 0.00749
O2 -0.00189 0.00125 0.00200
O3 0.00183 -0.00301 -0.00674
O4 -0.00352 -0.00364 0.00062
O5 0.00306 -0.01179 0.00407
O6 0.00096 0.00139 -0.00514
O7 -0.00090 -0.00043 -0.00261
O8 -0.00160 0.00561 -0.00265
O9 -0.00174 -0.00331 -0.00431
O10 -0.00410 0.00991 -0.00047
O11 -0.00064 -0.00145 -0.00422
O12 -0.00062 -0.00039 -0.00016
O13 0.00034 0.00178 0.00297
O14 0.00404 -0.00209 -0.00128
O15 0.00790 0.00185 -0.00619
O16 0.00310 0.00917 -0.00075
O17 0.00913 0.02781 -0.01495
O18 0.01173 -0.01247 -0.01352
O19 -0.02594 0.04908 0.02354
O20 0.00202 0.00409 0.01483
O21 -0.00017 -0.00293 -0.00097
O22 -0.03168 0.02856 -0.03745
O23 -0.00027 0.03323 0.00493
O24 0.04636 -0.65571 0.12609
O25 -0.00631 0.00674 -0.01188
O26 -0.00657 0.00552 -0.00078
O27 0.02791 0.05993 -0.02222
O28 0.00118 -0.01527 -0.01185
O29 0.01803 0.01564 0.01856
O30 -0.00905 0.02554 0.00070
O31 -0.00066 -0.00580 -0.01206
O32 0.01817 0.00917 0.00458
P1 -0.00024 -0.00390 0.00523
P2 -0.00834 0.00204 0.00263
P3 -0.00260 -0.00148 0.00415
P4 0.00001 0.00303 0.00228
P5 -0.00131 0.02103 0.01404
P6 0.00510 -0.01246 0.01430
P7 -0.05520 0.42755 -0.06262
P8 -0.00088 -0.03242 -0.02020
Ca1 -0.00113 -0.00445 -0.00278
Ca2 0.00366 0.00030 0.00108
Ca3 0.00060 -0.00453 0.00247
Ca4 0.00025 0.00992 -0.01223
Ca5 0.00117 -0.02295 -0.00995
Ca6 -0.00147 0.02173 -0.01055
Sc1 -0.00121 0.00274 0.00615
Sc2 -0.00049 0.00026 0.00840
Sc3 0.00688 0.03810 -0.01580
Sc4 0.00130 -0.01556 0.02319

O24 moved by -0.00081 -0.01498 0.00001
O1 -0.00638 -0.00451 0.01176
O2 -0.00515 0.00388 0.01043
O3 0.00106 -0.00280 -0.00323
O4 -0.00324 -0.00383 0.00334
O5 -0.00226 0.01018 -0.00398
O6 0.00141 -0.00132 0.00113
O7 -0.00015 -0.00004 0.00027
O8 -0.00194 0.00287 0.00072
O9 0.00180 0.00298 0.00458
O10 -0.00832 0.01520 -0.00380
O11 -0.00244 -0.00239 0.00077
O12 -0.00055 0.00405 0.00184
O13 0.00278 0.00034 0.00787
O14 0.00304 -0.00165 0.00130
O15 0.00294 -0.00679 0.00674
O16 0.00033 -0.00577 -0.00037
O17 -0.00437 -0.02766 0.01904
O18 -0.01220 0.01200 0.01296
O19 0.02907 -0.04818 -0.02716
O20 0.00263 -0.01037 -0.00645
O21 -0.00019 -0.01073 0.00321
O22 0.03290 -0.02670 0.04187
O23 -0.00201 -0.02195 -0.00665
O24 -0.03557 0.61315 -0.12200
O25 -0.00013 -0.00383 0.00153
O26 -0.00043 -0.00281 0.00006
O27 -0.02921 -0.06254 0.01736
O28 0.00391 0.00175 0.00228
O29 -0.02759 -0.02087 -0.01490
O30 0.01335 -0.02277 -0.01060
O31 0.00464 0.00511 0.00993
O32 0.02154 0.01483 0.00388
P1 0.00253 0.00357 -0.01222
P2 -0.00732 -0.01716 -0.01002
P3 -0.00233 0.00144 -0.00365
P4 0.00004 0.00126 -0.00320
P5 0.00124 -0.02041 -0.00990
P6 -0.00409 0.01236 -0.01286
P7 0.04338 -0.38041 0.05304
P8 0.00084 0.03239 0.01808
Ca1 -0.00147 0.00421 0.00199
Ca2 0.00367 0.00059 -0.00171
Ca3 0.00093 -0.00197 -0.00097
Ca4 -0.00020 -0.00889 0.01140
Ca5 -0.00212 0.01953 0.01569
Ca6 -0.00100 -0.01980 0.00814
Sc1 0.00031 0.00166 -0.00299
Sc2 -0.00105 -0.00027 -0.00499
Sc3 -0.01146 -0.04450 0.01792
Sc4 -0.00115 0.01756 -0.02751

O24 moved by 0.00011 0.00108 0.01496
O1 -0.00652 -0.00860 0.01636
O2 -0.00540 0.00426 0.01103
O3 0.00059 -0.00165 0.00031
O4 -0.00299 -0.00390 0.00562
O5 0.00261 0.00266 0.00367
O6 0.00109 0.00018 0.00074
O7 0.00044 -0.00064 0.00334
O8 -0.00209 0.00284 0.00234
O9 0.00359 -0.00097 0.00592
O10 -0.00352 0.01390 0.00313
O11 -0.00329 -0.00257 0.00353
O12 -0.00060 0.00483 0.00632
O13 0.00391 -0.00001 0.01053
O14 0.00248 -0.00140 0.00347
O15 0.00441 -0.00441 0.00351
O16 0.00123 0.00232 0.00167
O17 0.00067 -0.00617 0.00642
O18 -0.00667 -0.00219 0.00595
O19 -0.01259 0.03599 -0.01423
O20 -0.00217 0.00284 -0.00030
O21 -0.00032 -0.00766 0.00366
O22 0.03447 -0.05211 0.02298
O23 -0.00100 0.00139 -0.00749
O24 -0.00591 0.08048 -0.14355
O25 -0.00131 -0.00066 -0.00158
O26 -0.00253 0.00122 0.00065
O27 -0.00375 -0.01659 -0.02307
O28 0.00142 -0.00645 0.00115
O29 -0.00338 0.00277 -0.01031
O30 0.00952 -0.00286 -0.01629
O31 0.00359 -0.00368 0.01131
O32 0.01927 0.01304 0.00930
P1 0.00247 0.00023 -0.01067
P2 -0.00682 -0.00757 -0.01422
P3 -0.00183 0.00071 -0.00867
P4 -0.00003 -0.00022 -0.00879
P5 -0.00552 -0.00291 -0.00940
P6 -0.00138 0.00069 -0.00409
P7 0.00141 -0.01881 0.10970
P8 -0.00077 0.00018 0.01708
Ca1 -0.00133 -0.00099 -0.00296
Ca2 0.00366 -0.00034 -0.00679
Ca3 0.00123 -0.00285 -0.00407
Ca4 0.00218 -0.00567 -0.01012
Ca5 0.00245 -0.00273 0.01109
Ca6 -0.00093 -0.00780 0.00097
Sc1 -0.00021 0.00318 -0.00781
Sc2 -0.00162 0.00174 -0.00940
Sc3 -0.01045 -0.01593 0.03599
Sc4 -0.00775 0.01286 -0.00397

O24 moved by -0.00011 -0.00108 -0.01496
O1 -0.00608 -0.00282 0.00282
O2 -0.00165 0.00089 0.00144
O3 0.00230 -0.00418 -0.01029
O4 -0.00377 -0.00356 -0.00168
O5 -0.00173 -0.00413 -0.00349
O6 0.00129 -0.00021 -0.00484
O7 -0.00149 0.00019 -0.00570
O8 -0.00145 0.00563 -0.00429
O9 -0.00350 0.00064 -0.00560
O10 -0.00902 0.01119 -0.00752
O11 0.00021 -0.00128 -0.00698
O12 -0.00057 -0.00115 -0.00465
O13 -0.00080 0.00211 0.00031
O14 0.00461 -0.00232 -0.00347
O15 0.00639 -0.00055 -0.00288
O16 0.00222 0.00113 -0.00291
O17 0.00420 0.00664 -0.00257
O18 0.00614 0.00144 -0.00634
O19 0.01631 -0.03587 0.00990
O20 0.00694 -0.00929 0.00884
O21 -0.00004 -0.00605 -0.00141
O22 -0.03347 0.05493 -0.01826
O23 -0.00132 0.00984 0.00589
O24 0.00607 -0.07644 0.14174
O25 -0.00510 0.00355 -0.00870
O26 -0.00448 0.00148 -0.00147
O27 0.00140 0.01193 0.01913
O28 0.00375 -0.00691 -0.01075
O29 -0.00581 -0.00793 0.01433
O30 -0.00541 0.00587 0.00645
O31 0.00043 0.00280 -0.01309
O32 0.02049 0.01097 -0.00093
P1 -0.00017 -0.00054 0.00359
P2 -0.00886 -0.00765 0.00689
P3 -0.00310 -0.00073 0.00919
P4 0.00008 0.00448 0.00791
P5 0.00533 0.00341 0.01335
P6 0.00241 -0.00076 0.00584
P7 -0.00391 0.01734 -0.10969
P8 0.00067 0.00001 -0.01951
Ca1 -0.00127 0.00084 0.00214
Ca2 0.00366 0.00126 0.00620
Ca3 0.00030 -0.00365 0.00564
Ca4 -0.00205 0.00640 0.00921
Ca5 -0.00341 -0.00066 -0.00521
Ca6 -0.00186 0.00950 -0.00449
Sc1 -0.00067 0.00118 0.01101
Sc2 0.00010 -0.00167 0.01277
Sc3 0.00760 0.01366 -0.03711
Sc4 0.00805 -0.01100 -0.00079

O25 moved by 0.01500 -0.00001 0.00002
O1 -0.00607 -0.00228 0.00462
O2 -0.01158 0.00860 0.02231
O3 0.00087 -0.00383 -0.00495
O4 -0.00316 -0.00345 0.00425
O5 0.00043 -0.00137 0.00173
O6 0.00100 0.00120 0.00056
O7 -0.00009 0.00022 0.00060
O8 -0.00180 0.00289 0.00151
O9 0.00141 -0.00085 0.00294
O10 -0.00411 0.01159 -0.00601
O11 -0.00210 -0.00277 0.00113
O12 -0.00059 0.00315 0.00346
O13 0.00279 0.00031 0.00775
O14 0.00274 -0.00129 0.00175
O15 0.11673 0.00704 0.00400
O16 0.00155 0.00189 0.00151
O17 0.00275 -0.00041 0.00468
O18 -0.00123 0.00012 0.00195
O19 0.00072 -0.00008 0.00114
O20 0.00152 0.00103 0.00387
O21 0.01436 -0.03269 0.03417
O22 0.01354 -0.00408 0.00460
O23 0.00545 0.01340 0.00655
O24 -0.00095 -0.00277 0.00098
O25 -0.37329 0.04773 -0.27947
O26 -0.00354 0.00156 0.00176
O27 -0.00440 -0.00435 0.00349
O28 0.00263 -0.01812 -0.01378
O29 -0.00346 -0.00089 0.00215
O30 0.00082 0.00271 -0.00326
O31 0.00183 -0.00051 0.00109
O32 0.01821 0.01020 -0.00002
P1 0.20626 -0.01480 0.16879
P2 -0.00931 -0.00519 0.01032
P3 -0.00342 0.00238 -0.00396
P4 -0.00016 0.00048 -0.00421
P5 -0.00021 0.00083 -0.00232
P6 0.00055 -0.00032 -0.00396
P7 0.00211 0.00334 -0.00634
P8 0.00038 -0.00816 -0.00352
Ca1 0.00248 0.00642 0.00502
Ca2 0.00422 0.00620 -0.00096
Ca3 0.00102 -0.00317 -0.00288
Ca4 0.00003 0.00073 -0.00376
Ca5 -0.00050 -0.00253 -0.00150
Ca6 -0.00058 0.00295 0.00338
Sc1 0.00415 -0.00378 -0.00438
Sc2 -0.00158 0.00021 -0.00340
Sc3 -0.00010 -0.00026 -0.00415
Sc4 0.02167 -0.01923 0.04069

O25 moved by -0.01500 0.00001 -0.00002
O1 -0.00655 -0.00913 0.01449
O2 0.00491 -0.00316 -0.00919
O3 0.00203 -0.00201 -0.00504
O4 -0.00359 -0.00400 -0.00025
O5 0.00040 -0.00021 -0.00155
O6 0.00137 -0.00117 -0.00460
O7 -0.00094 -0.00064 -0.00292
O8 -0.00175 0.00555 -0.00342
O9 -0.00131 0.00050 -0.00259
O10 -0.00834 0.01347 0.00164
O11 -0.00099 -0.00109 -0.00456
O12 -0.00058 0.00054 -0.00174
O13 0.00034 0.00179 0.00311
O14 0.00433 -0.00243 -0.00171
O15 -0.10720 -0.01252 -0.00453
O16 0.00190 0.00159 -0.00268
O17 0.00215 0.00095 -0.00079
O18 0.00084 -0.00086 -0.00238
O19 0.00311 0.00009 -0.00517
O20 0.00309 -0.00740 0.00454
O21 -0.01427 0.01925 -0.03226
O22 -0.01164 0.00591 0.00036
O23 -0.00768 -0.00180 -0.00792
O24 0.00016 0.00338 -0.00328
O25 0.37621 -0.04384 0.28624
O26 -0.00349 0.00117 -0.00252
O27 0.00204 0.00007 -0.00761
O28 0.00237 0.00455 0.00400
O29 -0.00578 -0.00425 0.00181
O30 0.00322 0.00042 -0.00654
O31 0.00212 -0.00030 -0.00310
O32 0.02150 0.01377 0.00838
P1 -0.21603 0.01499 -0.19422
P2 -0.00639 -0.00990 -0.01746
P3 -0.00152 -0.00235 0.00443
P4 0.00020 0.00374 0.00325
P5 0.00008 -0.00019 0.00621
P6 0.00049 0.00018 0.00558
P7 -0.00515 -0.00230 0.00540
P8 -0.00026 0.00796 0.00117
Ca1 -0.00463 -0.00603 -0.00605
Ca2 0.00311 -0.00524 0.00036
Ca3 0.00051 -0.00332 0.00437
Ca4 0.00006 0.00015 0.00277
Ca5 -0.00043 -0.00100 0.00718
Ca6 -0.00182 -0.00075 -0.00536
Sc1 -0.00486 0.00802 0.00744
Sc2 0.00002 -0.00017 0.00673
Sc3 -0.00249 -0.00120 0.00299
Sc4 -0.01891 0.01917 -0.04299

O25 moved by 0.00081 0.01498 -0.00001
O1 -0.00718 -0.00198 0.01067
O2 0.00089 -0.00588 0.03807
O3 0.00168 -0.00290 -0.01109
O4 -0.00322 -0.00329 0.00255
O5 0.00027 0.00000 -0.00075
O6 0.00118 -0.00082 -0.00291
O7 0.00011 0.00198 -0.00162
O8 -0.00250 0.00058 -0.00132
O9 -0.00055 0.00046 -0.00095
O10 -0.00754 0.02435 0.00121
O11 -0.00083 -0.00205 -0.00491
O12 -0.00061 0.00266 0.00059
O13 0.00091 0.00037 0.00321
O14 0.00308 -0.00167 0.00046
O15 0.01511 -0.02573 0.01258
O16 0.00169 0.00115 -0.00117
O17 0.00235 -0.00001 0.00172
O18 -0.00020 0.00021 -0.00061
O19 0.00284 -0.00044 -0.00555
O20 0.00756 0.00421 0.01468
O21 -0.03708 0.01191 -0.04584
O22 -0.00247 0.00734 -0.00468
O23 -0.00048 -0.00260 -0.00006
O24 -0.00065 0.00547 -0.00354
O25 0.02052 -0.13341 0.02035
O26 -0.00339 0.00093 -0.00087
O27 -0.00009 -0.00124 -0.00862
O28 -0.00312 0.01430 0.00214
O29 -0.00245 -0.00216 0.00466
O30 0.00185 0.00060 -0.00231
O31 0.00220 0.00013 -0.00166
O32 0.02215 0.01960 0.00652
P1 0.01693 0.09434 -0.00192
P2 -0.00578 -0.02628 -0.01531
P3 -0.00312 0.00512 0.00695
P4 0.00023 0.00078 -0.00029
P5 0.00018 -0.00095 0.00344
P6 0.00047 0.00109 0.00182
P7 -0.00134 -0.00380 0.01007
P8 -0.00594 0.00609 -0.01142
Ca1 0.00003 0.00805 -0.00644
Ca2 0.00285 -0.00875 0.00339
Ca3 0.00080 -0.00238 0.00141
Ca4 0.00001 -0.00006 0.00106
Ca5 -0.00032 0.00072 0.00429
Ca6 -0.00066 -0.00845 -0.00305
Sc1 0.00335 -0.00012 -0.00413
Sc2 -0.00054 -0.00098 0.00467
Sc3 -0.00169 -0.00372 -0.00138
Sc4 -0.01751 0.02720 -0.01418

O25 moved by -0.00081 -0.01498 0.00001
O1 -0.00543 -0.00937 0.00842
O2 -0.00787 0.01130 -0.02555
O3 0.00120 -0.00295 0.00106
O4 -0.00353 -0.00417 0.00142
O5 0.00056 -0.00158 0.00092
O6 0.00119 0.00084 -0.00115
O7 -0.00114 -0.00241 -0.00071
O8 -0.00104 0.00784 -0.00059
O9 0.00064 -0.00081 0.00128
O10 -0.00488 0.00075 -0.00560
O11 -0.00225 -0.00181 0.00145
O12 -0.00056 0.00103 0.00112
O13 0.00221 0.00173 0.00763
O14 0.00399 -0.00204 -0.00043
O15 -0.00411 0.02104 -0.01193
O16 0.00177 0.00232 -0.00001
O17 0.00255 0.00054 0.00216
O18 -0.00019 -0.00095 0.00017
O19 0.00100 0.00046 0.00148
O20 -0.00275 -0.01043 -0.00602
O21 0.03621 -0.02541 0.04729
O22 0.00410 -0.00540 0.00963
O23 -0.00184 0.01394 -0.00159
O24 -0.00014 -0.00480 0.00122
O25 -0.03060 0.13479 -0.03284
O26 -0.00363 0.00180 0.00010
O27 -0.00214 -0.00303 0.00444
O28 0.00841 -0.02814 -0.01185
O29 -0.00676 -0.00302 -0.00066
O30 0.00221 0.00248 -0.00748
O31 0.00176 -0.00094 -0.00036
O32 0.01755 0.00441 0.00183
P1 -0.01253 -0.09458 -0.00262
P2 -0.00991 0.01114 0.00828
P3 -0.00182 -0.00507 -0.00642
P4 -0.00019 0.00346 -0.00065
P5 -0.00030 0.00157 0.00047
P6 0.00056 -0.00123 -0.00017
P7 -0.00172 0.00478 -0.01096
P8 0.00589 -0.00594 0.00894
Ca1 -0.00189 -0.00718 0.00508
Ca2 0.00448 0.00967 -0.00397
Ca3 0.00073 -0.00411 0.00009
Ca4 0.00008 0.00094 -0.00202
Ca5 -0.00063 -0.00424 0.00145
Ca6 -0.00172 0.01059 0.00101
Sc1 -0.00410 0.00436 0.00717
Sc2 -0.00101 0.00103 -0.00131
Sc3 -0.00090 0.00225 0.00022
Sc4 0.01848 -0.02547 0.01051

O25 moved by 0.00011 0.00108 0.01496
O1 -0.00679 0.00051 0.00009
O2 0.01264 0.02941 0.07178
O3 0.00094 -0.00454 -0.00277
O4 -0.00287 -0.00299 0.00766
O5 0.00043 -0.00198 0.00372
O6 0.00078 0.00244 0.00358
O7 0.00098 0.00256 0.00313
O8 -0.00237 0.00039 0.00389
O9 0.00298 -0.00154 0.00619
O10 -0.00565 0.00771 -0.01016
O11 -0.00324 -0.00361 0.00325
O12 -0.00055 0.00529 0.00704
O13 0.00407 -0.00052 0.01053
O14 0.00166 -0.00050 0.00427
O15 0.02609 0.00340 -0.02514
O16 0.00130 0.00195 0.00411
O17 0.00305 -0.00130 0.00804
O18 -0.00250 0.00079 0.00461
O19 -0.00011 -0.00014 0.00494
O20 0.00345 0.00490 0.00018
O21 0.03205 -0.03624 0.02020
O22 0.00808 -0.00981 0.00914
O23 0.00356 0.01577 0.00712
O24 -0.00096 -0.00598 0.00270
O25 -0.27352 0.03322 -0.41661
O26 -0.00350 0.00170 0.00437
O27 -0.00309 -0.00894 0.00924
O28 0.00271 -0.01919 -0.02164
O29 -0.00298 0.00085 0.00297
O30 -0.00007 0.00443 -0.00163
O31 0.00167 -0.00055 0.00355
O32 0.01850 0.00926 -0.00325
P1 0.17222 -0.01173 0.29534
P2 -0.01062 -0.00456 0.01919
P3 -0.00285 0.00523 -0.00832
P4 -0.00052 -0.00221 -0.00969
P5 -0.00029 0.00130 -0.00741
P6 0.00053 -0.00036 -0.00978
P7 0.00423 0.00922 -0.01442
P8 0.00135 -0.01540 -0.00447
Ca1 -0.00440 -0.00058 0.02260
Ca2 0.00438 0.00645 -0.00054
Ca3 0.00143 -0.00265 -0.00733
Ca4 -0.00001 0.00102 -0.00779
Ca5 -0.00088 -0.00335 -0.00644
Ca6 -0.00046 0.00355 0.00908
Sc1 0.01462 -0.01193 -0.01461
Sc2 -0.00280 0.00002 -0.00877
Sc3 0.00111 -0.00036 -0.00879
Sc4 0.00621 -0.00042 0.03700

O25 moved by -0.00011 -0.00108 -0.01496
O1 -0.00580 -0.01201 0.01922
O2 -0.02041 -0.02531 -0.06164
O3 0.00194 -0.00128 -0.00714
O4 -0.00389 -0.00448 -0.00375
O5 0.00040 0.00040 -0.00356
O6 0.00160 -0.00242 -0.00766
O7 -0.00203 -0.00308 -0.00549
O8 -0.00115 0.00815 -0.00582
O9 -0.00291 0.00119 -0.00588
O10 -0.00684 0.01734 0.00586
O11 0.00016 -0.00023 -0.00668
O12 -0.00062 -0.00165 -0.00538
O13 -0.00096 0.00264 0.00032
O14 0.00544 -0.00324 -0.00429
O15 -0.01523 -0.00828 0.02618
O16 0.00215 0.00153 -0.00532
O17 0.00184 0.00186 -0.00420
O18 0.00213 -0.00154 -0.00508
O19 0.00395 0.00014 -0.00905
O20 0.00124 -0.01122 0.00822
O21 -0.03306 0.02324 -0.01804
O22 -0.00636 0.01171 -0.00425
O23 -0.00575 -0.00431 -0.00863
O24 0.00016 0.00663 -0.00505
O25 0.28868 -0.03078 0.42707
O26 -0.00352 0.00103 -0.00517
O27 0.00086 0.00456 -0.01331
O28 0.00235 0.00585 0.01197
O29 -0.00627 -0.00601 0.00097
O30 0.00414 -0.00132 -0.00822
O31 0.00228 -0.00026 -0.00560
O32 0.02123 0.01471 0.01169
P1 -0.19150 0.01267 -0.32214
P2 -0.00506 -0.01056 -0.02665
P3 -0.00206 -0.00532 0.00877
P4 0.00058 0.00652 0.00882
P5 0.00017 -0.00067 0.01138
P6 0.00050 0.00021 0.01149
P7 -0.00720 -0.00818 0.01361
P8 -0.00129 0.01534 0.00217
Ca1 0.00192 0.00069 -0.02342
Ca2 0.00294 -0.00550 -0.00013
Ca3 0.00009 -0.00386 0.00889
Ca4 0.00010 -0.00014 0.00686
Ca5 -0.00007 -0.00017 0.01220
Ca6 -0.00194 -0.00140 -0.01107
Sc1 -0.01569 0.01641 0.01786
Sc2 0.00126 0.00004 0.01216
Sc3 -0.00371 -0.00111 0.00770
Sc4 -0.00480 0.00148 -0.04088

O26 moved by 0.01500 -0.00001 0.00002
O1 -0.00627 -0.00602 0.00992
O2 -0.00367 0.00271 0.00650
O3 0.00174 -0.00227 -0.00526
O4 -0.00562 -0.00474 0.00229
O5 0.00199 -0.00660 0.00053
O6 0.03020 -0.02557 -0.02334
O7 -0.00031 -0.00091 -0.00122
O8 -0.00160 0.00711 0.00151
O9 0.00212 -0.00288 0.00139
O10 -0.00613 0.01242 -0.00202
O11 -0.00015 -0.00190 -0.00442
O12 -0.00087 -0.00061 -0.00066
O13 0.00021 0.00321 0.00489
O14 0.00516 -0.00430 0.00035
O15 0.00545 -0.00240 0.00029
O16 0.08300 0.01190 -0.00666
O17 0.04043 -0.02242 0.02666
O18 0.00213 -0.00366 -0.00104
O19 0.00379 -0.00107 -0.00076
O20 0.00255 -0.00274 0.00416
O21 -0.00018 -0.00659 0.00106
O22 0.00070 0.00040 0.00267
O23 -0.00061 0.00758 -0.00177
O24 -0.00108 -0.00268 0.00003
O25 -0.00323 0.00158 -0.00516
O26 -0.66958 0.14202 0.00015
O27 -0.00282 -0.00386 -0.00353
O28 0.00253 -0.00695 -0.00481
O29 -0.00323 -0.00253 0.00420
O30 0.00190 0.00414 -0.00643
O31 0.00014 0.00032 -0.00093
O32 0.01975 0.01188 0.00428
P1 0.00117 -0.00056 -0.00370
P2 -0.00779 -0.00716 -0.00393
P3 -0.00462 -0.00372 0.00235
P4 -0.00098 0.00468 0.00205
P5 -0.00385 0.00305 0.00143
P6 0.49792 -0.10312 -0.00282
P7 -0.00003 0.00340 -0.00071
P8 -0.00278 -0.00234 -0.00260
Ca1 -0.00129 -0.00034 -0.00049
Ca2 0.00382 0.00078 0.00008
Ca3 0.00644 -0.00413 0.01781
Ca4 0.00278 -0.00400 -0.00181
Ca5 0.00038 -0.00640 -0.00754
Ca6 -0.00100 0.00138 -0.00164
Sc1 0.00000 0.00286 0.00030
Sc2 0.00532 0.01037 0.00642
Sc3 0.00628 0.00960 -0.00656
Sc4 -0.00016 0.00105 -0.00153

O26 moved by -0.01500 0.00001 -0.00002
O1 -0.00633 -0.00543 0.00928
O2 -0.00336 0.00243 0.00594
O3 0.00115 -0.00355 -0.00472
O4 -0.00112 -0.00269 0.00156
O5 -0.00123 0.00510 -0.00038
O6 -0.02809 0.02622 0.01972
O7 -0.00072 0.00047 -0.00115
O8 -0.00194 0.00139 -0.00341
O9 -0.00208 0.00256 -0.00111
O10 -0.00634 0.01268 -0.00230
O11 -0.00292 -0.00194 0.00097
O12 -0.00029 0.00429 0.00233
O13 0.00289 -0.00109 0.00593
O14 0.00195 0.00056 -0.00033
O15 0.00537 -0.00254 0.00029
O16 -0.08074 -0.00927 0.00576
O17 -0.03612 0.02367 -0.02356
O18 -0.00253 0.00295 0.00060
O19 0.00009 0.00111 -0.00331
O20 0.00215 -0.00362 0.00437
O21 -0.00018 -0.00709 0.00118
O22 0.00092 0.00158 0.00222
O23 -0.00172 0.00378 0.00014
O24 0.00030 0.00340 -0.00237
O25 -0.00319 0.00134 -0.00517
O26 0.72092 -0.15461 -0.00232
O27 0.00057 -0.00042 -0.00070
O28 0.00260 -0.00650 -0.00481
O29 -0.00601 -0.00264 -0.00023
O30 0.00214 -0.00106 -0.00334
O31 0.00381 -0.00118 -0.00111
O32 0.01998 0.01211 0.00413
P1 0.00112 0.00023 -0.00331
P2 -0.00789 -0.00797 -0.00338
P3 -0.00029 0.00366 -0.00182
P4 0.00096 -0.00045 -0.00294
P5 0.00380 -0.00248 0.00254
P6 -0.55376 0.11819 0.00560
P7 -0.00302 -0.00245 -0.00018
P8 0.00282 0.00238 0.00017
Ca1 -0.00131 0.00013 -0.00033
Ca2 0.00351 0.00012 -0.00069
Ca3 -0.00441 -0.00242 -0.01529
Ca4 -0.00284 0.00484 0.00090
Ca5 -0.00089 0.00260 0.01262
Ca6 -0.00139 0.00075 -0.00041
Sc1 -0.00086 0.00153 0.00290
Sc2 -0.00692 -0.01038 -0.00299
Sc3 -0.00898 -0.01114 0.00544
Sc4 0.00043 0.00080 -0.00296

O26 moved by 0.00081 0.01498 -0.00001
O1 -0.00633 -0.00527 0.00928
O2 -0.00338 0.00215 0.00601
O3 0.00131 -0.00280 -0.00327
O4 -0.00300 -0.00372 -0.00225
O5 -0.00207 0.01746 0.00031
O6 -0.03545 0.00520 0.01712
O7 -0.00066 0.00086 -0.00213
O8 -0.00201 0.00163 -0.00063
O9 -0.00177 0.00564 -0.00275
O10 -0.00629 0.01297 -0.00213
O11 -0.00195 -0.00119 0.00079
O12 -0.00014 0.00603 -0.00023
O13 0.00266 0.00132 0.00901
O14 0.00389 -0.00202 -0.00107
O15 0.00525 -0.00285 0.00068
O16 0.03569 -0.00837 -0.00648
O17 -0.02489 -0.00919 -0.01265
O18 -0.00228 0.00504 0.00078
O19 0.00148 0.00271 0.00231
O20 0.00237 -0.00324 0.00298
O21 -0.00016 -0.00735 0.00147
O22 0.00111 0.00177 0.00412
O23 -0.00099 0.00307 -0.00065
O24 -0.00024 0.00432 -0.00154
O25 -0.00303 0.00102 -0.00480
O26 0.10605 -0.11327 -0.00803
O27 -0.00131 -0.00135 0.00022
O28 0.00263 -0.00622 -0.00439
O29 -0.00476 -0.00224 0.00041
O30 0.00323 0.00102 -0.00921
O31 0.00466 0.00970 -0.00242
O32 0.02002 0.01243 0.00433
P1 0.00107 0.00068 -0.00388
P2 -0.00792 -0.00855 -0.00377
P3 -0.00288 0.00231 -0.00457
P4 -0.00089 -0.00092 0.00200
P5 -0.00175 -0.01672 0.00552
P6 -0.07067 0.11542 0.00341
P7 -0.00012 -0.00445 -0.00527
P8 -0.00121 0.00243 0.00251
Ca1 -0.00133 0.00019 -0.00071
Ca2 0.00352 -0.00056 -0.00098
Ca3 0.00240 0.00929 0.00544
Ca4 -0.00361 -0.01418 -0.00065
Ca5 -0.00263 0.01022 0.00457
Ca6 -0.00121 0.00005 -0.00098
Sc1 0.00017 0.00319 0.00326
Sc2 -0.00193 -0.01500 -0.00317
Sc3 -0.00096 -0.01062 0.00609
Sc4 0.00027 0.00192 -0.00402

O26 moved by -0.00081 -0.01498 0.00001
O1 -0.00627 -0.00618 0.00992
O2 -0.00366 0.00299 0.00643
O3 0.00159 -0.00303 -0.00671
O4 -0.00375 -0.00372 0.00621
O5 0.00302 -0.01928 -0.00019
O6 0.03733 -0.00530 -0.02081
O7 -0.00038 -0.00131 -0.00023
O8 -0.00153 0.00683 -0.00133
O9 0.00188 -0.00602 0.00309
O10 -0.00618 0.01213 -0.00220
O11 -0.00113 -0.00265 -0.00424
O12 -0.00104 -0.00236 0.00193
O13 0.00045 0.00078 0.00184
O14 0.00319 -0.00170 0.00107
O15 0.00557 -0.00209 -0.00011
O16 -0.03252 0.01198 0.00539
O17 0.02966 0.00938 0.01635
O18 0.00196 -0.00586 -0.00127
O19 0.00235 -0.00271 -0.00644
O20 0.00234 -0.00312 0.00555
O21 -0.00020 -0.00633 0.00076
O22 0.00051 0.00021 0.00075
O23 -0.00133 0.00829 -0.00097
O24 -0.00055 -0.00366 -0.00081
O25 -0.00340 0.00190 -0.00554
O26 -0.11465 0.11829 0.00739
O27 -0.00091 -0.00292 -0.00447
O28 0.00250 -0.00723 -0.00524
O29 -0.00448 -0.00295 0.00357
O30 0.00085 0.00207 -0.00063
O31 -0.00072 -0.01043 0.00037
O32 0.01970 0.01156 0.00409
P1 0.00122 -0.00102 -0.00312
P2 -0.00776 -0.00658 -0.00354
P3 -0.00206 -0.00232 0.00509
P4 0.00095 0.00516 -0.00291
P5 0.00155 0.01739 -0.00156
P6 0.07404 -0.11759 -0.00176
P7 -0.00295 0.00545 0.00447
P8 0.00119 -0.00238 -0.00495
Ca1 -0.00127 -0.00040 -0.00010
Ca2 0.00381 0.00147 0.00037
Ca3 -0.00107 -0.01577 -0.00414
Ca4 0.00382 0.01511 -0.00029
Ca5 0.00172 -0.01366 0.00110
Ca6 -0.00117 0.00209 -0.00107
Sc1 -0.00106 0.00118 -0.00006
Sc2 0.00042 0.01510 0.00655
Sc3 -0.00157 0.00925 -0.00719
Sc4 -0.00001 -0.00009 -0.00046

O26 moved by 0.00011 0.00108 0.01496
O1 -0.00632 -0.00824 0.01530
O2 -0.00589 0.00500 0.01232
O3 0.00093 -0.00124 0.00004
O4 -0.00633 -0.00973 0.00969
O5 -0.00012 0.00351 -0.00563
O6 -0.03659 0.02686 -0.00274
O7 -0.00015 -0.00315 0.00216
O8 -0.00227 0.00584 0.00471
O9 -0.00484 0.00467 -0.00868
O10 -0.00595 0.01227 0.00134
O11 -0.00119 -0.00028 0.00049
O12 -0.00072 0.00025 -0.00249
O13 0.00163 0.00472 0.00913
O14 0.00424 -0.00585 0.00259
O15 0.00356 -0.00315 0.00457
O16 -0.00127 -0.00259 -0.02865
O17 0.04463 -0.02440 0.00411
O18 0.00365 -0.00451 -0.00669
O19 -0.00019 0.00573 -0.00120
O20 0.00329 -0.00442 0.01023
O21 -0.00026 -0.00773 0.00422
O22 0.00245 0.00134 0.00613
O23 -0.00120 0.00660 0.00481
O24 -0.00065 0.00019 -0.00009
O25 -0.00107 0.00083 -0.00034
O26 -0.00023 -0.01370 -0.16722
O27 -0.00056 -0.00003 0.00262
O28 0.00257 -0.00454 -0.00021
O29 -0.00527 -0.00422 0.00479
O30 0.00088 -0.00291 0.00316
O31 0.00273 0.00020 -0.00816
O32 0.02005 0.01218 0.00779
P1 0.00219 -0.00102 -0.01270
P2 -0.00709 -0.00705 -0.01233
P3 -0.00332 -0.00415 -0.00743
P4 0.00114 0.01133 -0.00130
P5 0.00000 -0.00168 0.01639
P6 -0.01076 0.01063 0.11541
P7 -0.00218 -0.00313 -0.00667
P8 0.00194 0.00160 -0.01173
Ca1 -0.00117 -0.00010 -0.00619
Ca2 0.00379 0.00048 -0.00538
Ca3 0.02124 -0.00055 0.03868
Ca4 -0.00114 -0.00099 0.00961
Ca5 -0.00981 -0.00044 0.02894
Ca6 -0.00128 0.00163 -0.00614
Sc1 -0.00019 0.00404 -0.00938
Sc2 -0.00119 -0.01473 0.00484
Sc3 -0.00089 0.01496 -0.00050
Sc4 -0.00079 -0.00037 -0.01224

O26 moved by -0.00011 -0.00108 -0.01496
O1 -0.00628 -0.00321 0.00391
O2 -0.00115 0.00015 0.00013
O3 0.00197 -0.00457 -0.01003
O4 -0.00047 0.00220 -0.00566
O5 0.00095 -0.00509 0.00581
O6 0.03861 -0.02648 -0.00155
O7 -0.00089 0.00266 -0.00451
O8 -0.00127 0.00269 -0.00662
O9 0.00491 -0.00503 0.00897
O10 -0.00652 0.01282 -0.00565
O11 -0.00186 -0.00356 -0.00399
O12 -0.00045 0.00336 0.00410
O13 0.00146 -0.00257 0.00168
O14 0.00287 0.00206 -0.00258
O15 0.00727 -0.00179 -0.00400
O16 0.00538 0.00614 0.02728
O17 -0.04014 0.02532 -0.00015
O18 -0.00403 0.00375 0.00625
O19 0.00408 -0.00579 -0.00289
O20 0.00142 -0.00194 -0.00171
O21 -0.00010 -0.00594 -0.00198
O22 -0.00083 0.00063 -0.00125
O23 -0.00112 0.00477 -0.00644
O24 -0.00014 0.00044 -0.00223
O25 -0.00535 0.00209 -0.00999
O26 -0.01390 0.01769 0.16614
O27 -0.00169 -0.00426 -0.00687
O28 0.00256 -0.00891 -0.00941
O29 -0.00394 -0.00095 -0.00078
O30 0.00319 0.00607 -0.01302
O31 0.00120 -0.00106 0.00612
O32 0.01968 0.01182 0.00063
P1 0.00010 0.00067 0.00568
P2 -0.00858 -0.00807 0.00501
P3 -0.00163 0.00404 0.00799
P4 -0.00108 -0.00696 0.00048
P5 -0.00009 0.00232 -0.01243
P6 0.01595 -0.01186 -0.11394
P7 -0.00088 0.00418 0.00585
P8 -0.00198 -0.00158 0.00927
Ca1 -0.00143 -0.00011 0.00538
Ca2 0.00354 0.00043 0.00478
Ca3 -0.01796 -0.00613 -0.03462
Ca4 0.00125 0.00177 -0.01059
Ca5 0.01008 -0.00386 -0.02490
Ca6 -0.00110 0.00050 0.00408
Sc1 -0.00070 0.00036 0.01254
Sc2 -0.00030 0.01488 -0.00132
Sc3 -0.00165 -0.01634 -0.00076
Sc4 0.00106 0.00222 0.00776

O27 moved by 0.01500 -0.00001 0.00002
O1 -0.00628 -0.00616 0.00849
O2 -0.00149 0.00105 0.00296
O3 0.00170 -0.00292 -0.00651
O4 -0.00358 -0.00389 0.00079
O5 0.00025 -0.00097 0.00003
O6 0.00091 -0.00024 -0.00276
O7 -0.00090 -0.00039 -0.00260
O8 -0.00169 0.00480 -0.00220
O9 -0.00052 0.00057 -0.00152
O10 -0.00530 0.01258 -0.00172
O11 -0.00096 -0.00158 -0.00327
O12 -0.00065 0.00104 -0.00167
O13 0.00083 0.00147 0.00390
O14 0.00402 -0.00218 -0.00116
O15 0.01481 0.00094 -0.00867
O16 0.00251 -0.00042 -0.00189
O17 0.00381 0.00165 0.00134
O18 0.00076 0.00068 -0.00087
O19 0.06316 0.00815 -0.04006
O20 0.00038 0.00059 0.00503
O21 0.00064 -0.00430 -0.00054
O22 0.07528 0.01716 0.03155
O23 0.00867 0.03082 -0.00235
O24 0.00709 0.02850 -0.00587
O25 -0.00644 0.00265 -0.00714
O26 -0.00521 0.00125 0.00019
O27 -0.51456 -0.22689 0.09324
O28 0.00307 -0.01287 -0.00728
O29 -0.00024 0.00344 0.00553
O30 -0.00148 0.00633 -0.00181
O31 0.00187 0.00056 -0.00249
O32 0.01899 0.01177 0.00427
P1 -0.00305 -0.00067 0.00038
P2 -0.00802 -0.00556 -0.00213
P3 -0.00264 -0.00061 0.00302
P4 -0.00001 0.00343 0.00240
P5 0.00022 -0.00042 0.00447
P6 0.00221 0.00162 0.00234
P7 0.34971 0.14613 -0.05734
P8 0.00356 -0.01642 -0.00734
Ca1 -0.00102 -0.00259 0.00071
Ca2 0.00361 -0.00019 0.00094
Ca3 0.00044 -0.00315 0.00222
Ca4 0.00090 -0.00141 0.00783
Ca5 0.00035 0.00685 0.00238
Ca6 0.00003 -0.00426 -0.00703
Sc1 -0.00102 0.00312 0.00503
Sc2 -0.00029 -0.00098 0.00473
Sc3 -0.00403 -0.01190 0.00084
Sc4 -0.00040 0.01380 -0.01841

O27 moved by -0.01500 0.00001 -0.00002
O1 -0.00632 -0.00529 0.01071
O2 -0.00553 0.00410 0.00948
O3 0.00119 -0.00291 -0.00349
O4 -0.00318 -0.00357 0.00315
O5 0.00057 -0.00058 0.00009
O6 0.00147 0.00026 -0.00133
O7 -0.00015 -0.00007 0.00024
O8 -0.00185 0.00369 0.00025
O9 0.00058 -0.00091 0.00181
O10 -0.00718 0.01251 -0.00260
O11 -0.00211 -0.00226 -0.00019
O12 -0.00052 0.00261 0.00334
O13 0.00227 0.00064 0.00692
O14 0.00306 -0.00155 0.00116
O15 -0.00389 -0.00583 0.00918
O16 0.00094 0.00392 0.00069
O17 0.00109 -0.00109 0.00248
O18 -0.00113 -0.00143 0.00039
O19 -0.06055 -0.00835 0.03736
O20 0.00432 -0.00694 0.00351
O21 -0.00098 -0.00937 0.00277
O22 -0.07490 -0.01595 -0.02763
O23 -0.01092 -0.01904 0.00070
O24 -0.00754 -0.02776 0.00352
O25 -0.00002 0.00027 -0.00310
O26 -0.00182 0.00147 -0.00099
O27 0.54806 0.24427 -0.10328
O28 0.00198 -0.00061 -0.00233
O29 -0.00896 -0.00858 -0.00151
O30 0.00551 -0.00326 -0.00798
O31 0.00209 -0.00137 0.00043
O32 0.02074 0.01222 0.00414
P1 0.00525 0.00032 -0.00740
P2 -0.00767 -0.00957 -0.00516
P3 -0.00229 0.00058 -0.00248
P4 0.00006 0.00084 -0.00329
P5 -0.00033 0.00102 -0.00048
P6 -0.00119 -0.00180 -0.00060
P7 -0.38731 -0.16681 0.06308
P8 -0.00349 0.01642 0.00483
Ca1 -0.00157 0.00238 -0.00152
Ca2 0.00371 0.00110 -0.00153
Ca3 0.00109 -0.00336 -0.00066
Ca4 -0.00083 0.00231 -0.00880
Ca5 -0.00101 -0.01006 0.00382
Ca6 -0.00245 0.00643 0.00495
Sc1 0.00013 0.00126 -0.00182
Sc2 -0.00125 0.00103 -0.00131
Sc3 0.00139 0.01038 -0.00192
Sc4 0.00141 -0.01176 0.01240

O27 moved by 0.00081 0.01498 -0.00001
O1 -0.00652 -0.00649 0.01166
O2 -0.00259 0.00081 0.00309
O3 0.00156 -0.00260 -0.00566
O4 -0.00352 -0.00414 0.00181
O5 0.00017 -0.00297 -0.00202
O6 0.00083 0.00140 -0.00141
O7 -0.00066 -0.00057 -0.00151
O8 -0.00177 0.00466 -0.00147
O9 -0.00104 0.00013 -0.00214
O10 -0.00579 0.01414 -0.00095
O11 -0.00116 -0.00153 -0.00250
O12 -0.00058 0.00112 -0.00016
O13 0.00114 0.00154 0.00469
O14 0.00378 -0.00228 -0.00026
O15 0.00861 -0.00128 -0.00424
O16 0.00267 0.00124 0.00032
O17 0.00482 0.00623 0.00084
O18 0.00146 0.00008 -0.00364
O19 0.00614 -0.01993 -0.00244
O20 0.00040 0.00283 0.00395
O21 -0.00031 -0.00452 -0.00047
O22 0.02794 -0.01244 0.01333
O23 0.01181 0.03027 -0.00664
O24 0.04482 0.05967 -0.01999
O25 -0.00559 0.00253 -0.01212
O26 -0.00532 0.00223 0.00171
O27 -0.25913 -0.23712 0.03600
O28 0.00119 -0.00726 0.00183
O29 0.00168 0.00691 0.00571
O30 -0.00096 0.01110 -0.00280
O31 0.00204 0.00013 -0.00388
O32 0.01984 0.01307 0.00532
P1 0.00229 0.00010 0.00220
P2 -0.00775 -0.00987 -0.00712
P3 -0.00260 -0.00070 0.00151
P4 0.00005 0.00330 0.00049
P5 -0.00009 0.00126 0.00794
P6 0.00256 -0.00189 0.00030
P7 0.16606 0.17132 -0.02333
P8 0.00068 -0.02392 -0.00462
Ca1 -0.00149 -0.00317 0.00112
Ca2 0.00365 -0.00056 -0.00027
Ca3 0.00066 -0.00327 0.00032
Ca4 -0.00047 0.00331 0.00219
Ca5 0.00282 0.01077 0.00695
Ca6 -0.00202 -0.00490 -0.00906
Sc1 -0.00142 0.00386 0.00269
Sc2 -0.00052 -0.00156 0.00395
Sc3 -0.00620 -0.02411 0.00649
Sc4 -0.00220 0.02305 -0.00773

O27 moved by -0.00081 -0.01498 0.00001
O1 -0.00609 -0.00495 0.00756
O2 -0.00447 0.00433 0.00937
O3 0.00133 -0.00323 -0.00432
O4 -0.00324 -0.00333 0.00214
O5 0.00066 0.00146 0.00214
O6 0.00154 -0.00138 -0.00265
O7 -0.00038 0.00011 -0.00083
O8 -0.00177 0.00382 -0.00047
O9 0.00112 -0.00045 0.00246
O10 -0.00668 0.01098 -0.00337
O11 -0.00192 -0.00231 -0.00095
O12 -0.00059 0.00255 0.00184
O13 0.00197 0.00057 0.00615
O14 0.00330 -0.00145 0.00027
O15 0.00216 -0.00368 0.00490
O16 0.00079 0.00219 -0.00150
O17 0.00006 -0.00574 0.00307
O18 -0.00188 -0.00077 0.00323
O19 -0.00187 0.02012 -0.00199
O20 0.00429 -0.00918 0.00451
O21 -0.00005 -0.00917 0.00271
O22 -0.02633 0.01482 -0.00847
O23 -0.01378 -0.01867 0.00482
O24 -0.04702 -0.06093 0.01825
O25 -0.00085 0.00036 0.00175
O26 -0.00170 0.00048 -0.00248
O27 0.26842 0.23611 -0.04313
O28 0.00396 -0.00614 -0.01142
O29 -0.01094 -0.01207 -0.00178
O30 0.00507 -0.00799 -0.00705
O31 0.00193 -0.00091 0.00188
O32 0.01990 0.01095 0.00310
P1 0.00006 -0.00040 -0.00923
P2 -0.00792 -0.00532 -0.00026
P3 -0.00233 0.00068 -0.00101
P4 0.00000 0.00098 -0.00139
P5 -0.00003 -0.00075 -0.00402
P6 -0.00153 0.00179 0.00133
P7 -0.18041 -0.17289 0.02447
P8 -0.00070 0.02397 0.00228
Ca1 -0.00111 0.00298 -0.00190
Ca2 0.00367 0.00146 -0.00035
Ca3 0.00087 -0.00323 0.00121
Ca4 0.00057 -0.00248 -0.00305
Ca5 -0.00337 -0.01379 -0.00043
Ca6 -0.00034 0.00694 0.00709
Sc1 0.00053 0.00052 0.00048
Sc2 -0.00102 0.00159 -0.00057
Sc3 0.00371 0.02272 -0.00771
Sc4 0.00240 -0.02128 0.00329

O27 moved by 0.00011 0.00108 0.01496
O1 -0.00650 -0.00636 0.01632
O2 -0.00718 0.00600 0.01483
O3 0.00057 -0.00209 0.00033
O4 -0.00301 -0.00414 0.00668
O5 0.00078 -0.00922 0.00792
O6 0.00059 0.00324 0.00236
O7 0.00066 -0.00049 0.00380
O8 -0.00213 0.00271 0.00319
O9 0.00315 -0.00344 0.00486
O10 -0.00757 0.01507 -0.00074
O11 -0.00323 -0.00255 0.00351
O12 -0.00066 0.00410 0.00692
O13 0.00390 0.00027 0.01064
O14 0.00229 -0.00152 0.00419
O15 -0.00351 -0.00874 0.01364
O16 0.00238 0.00423 0.00432
O17 0.00451 0.00446 0.00214
O18 0.00156 -0.00395 -0.00137
O19 -0.05109 -0.01060 0.00797
O20 0.00113 -0.00338 -0.00247
O21 -0.00053 -0.01184 0.00533
O22 0.03083 0.01462 -0.01085
O23 -0.00438 -0.00866 -0.01420
O24 -0.00890 -0.01400 -0.02234
O25 0.00207 -0.00521 0.00596
O26 -0.00507 0.00385 0.00433
O27 0.07326 0.01212 -0.19581
O28 0.00270 0.00616 0.00851
O29 -0.00763 -0.00521 -0.00530
O30 0.00594 0.00247 -0.01395
O31 0.00059 -0.00341 0.00021
O32 0.02157 0.01465 0.00676
P1 0.00425 0.00241 -0.01698
P2 -0.00716 -0.01613 -0.01578
P3 -0.00194 0.00105 -0.00927
P4 0.00000 0.00016 -0.00980
P5 -0.00231 0.01211 -0.00222
P6 0.00200 -0.00574 -0.00497
P7 -0.02237 0.00264 0.12248
P8 -0.00285 0.00806 0.01481
Ca1 -0.00120 0.00384 -0.00118
Ca2 0.00377 0.00086 -0.00593
Ca3 0.00125 -0.00345 -0.00679
Ca4 -0.00011 0.00477 -0.01054
Ca5 0.00726 -0.00116 0.02349
Ca6 -0.00097 -0.00550 0.00581
Sc1 0.00065 0.00156 -0.01036
Sc2 -0.00280 0.00029 -0.00747
Sc3 -0.00144 0.00181 0.00701
Sc4 -0.02311 0.00323 0.05000

O27 moved by -0.00011 -0.00108 -0.01496
O1 -0.00610 -0.00510 0.00284
O2 0.00019 -0.00090 -0.00248
O3 0.00233 -0.00374 -0.01034
O4 -0.00375 -0.00332 -0.00277
O5 0.00007 0.00758 -0.00771
O6 0.00178 -0.00323 -0.00647
O7 -0.00171 0.00002 -0.00619
O8 -0.00141 0.00579 -0.00517
O9 -0.00309 0.00309 -0.00461
O10 -0.00487 0.01000 -0.00357
O11 0.00017 -0.00128 -0.00701
O12 -0.00051 -0.00046 -0.00530
O13 -0.00081 0.00185 0.00015
O14 0.00481 -0.00221 -0.00421
O15 0.01447 0.00388 -0.01332
O16 0.00109 -0.00077 -0.00555
O17 0.00043 -0.00383 0.00165
O18 -0.00189 0.00320 0.00083
O19 0.05423 0.01062 -0.01213
O20 0.00358 -0.00294 0.01106
O21 0.00018 -0.00176 -0.00313
O22 -0.02902 -0.01270 0.01616
O23 0.00206 0.02019 0.01274
O24 0.00858 0.01531 0.01970
O25 -0.00860 0.00825 -0.01648
O26 -0.00197 -0.00112 -0.00514
O27 -0.08109 -0.02014 0.19524
O28 0.00247 -0.01989 -0.01834
O29 -0.00153 0.00012 0.00934
O30 -0.00192 0.00069 0.00417
O31 0.00336 0.00261 -0.00232
O32 0.01813 0.00932 0.00166
P1 -0.00200 -0.00278 0.01012
P2 -0.00851 0.00110 0.00852
P3 -0.00299 -0.00110 0.00987
P4 0.00004 0.00413 0.00898
P5 0.00217 -0.01143 0.00631
P6 -0.00094 0.00559 0.00674
P7 0.02131 -0.00064 -0.12423
P8 0.00283 -0.00814 -0.01734
Ca1 -0.00140 -0.00412 0.00036
Ca2 0.00356 0.00003 0.00536
Ca3 0.00027 -0.00306 0.00838
Ca4 0.00021 -0.00389 0.00972
Ca5 -0.00738 -0.00125 -0.01665
Ca6 -0.00141 0.00757 -0.00805
Sc1 -0.00155 0.00283 0.01365
Sc2 0.00127 -0.00026 0.01097
Sc3 -0.00125 -0.00357 -0.00800
Sc4 0.02608 -0.00019 -0.05803

O28 moved by 0.01500 -0.00001 0.00002
O1 -0.01826 -0.00709 -0.00681
O2 -0.00303 0.00149 0.00716
O3 0.00046 -0.00189 -0.00389
O4 -0.00354 -0.00390 0.00184
O5 0.00041 -0.00094 0.00008
O6 0.00120 0.00013 -0.00197
O7 -0.00090 -0.00084 -0.00064
O8 -0.00170 0.00524 -0.00102
O9 0.00004 -0.00024 0.00015
O10 -0.00487 -0.02368 -0.02557
O11 -0.00159 -0.00165 -0.00119
O12 -0.00050 0.00160 0.00086
O13 0.00161 0.00122 0.00564
O14 0.00390 -0.00182 -0.00040
O15 0.01026 0.00408 -0.00270
O16 0.00175 0.00183 -0.00059
O17 0.00250 0.00047 0.00188
O18 -0.00009 -0.00044 -0.00035
O19 0.00190 -0.00043 -0.00104
O20 0.00032 -0.00046 0.00291
O21 0.00278 -0.00623 0.00046
O22 0.01940 0.00156 0.01114
O23 -0.00083 0.01050 0.00110
O24 0.00064 -0.00110 -0.00221
O25 -0.00309 -0.00432 -0.00461
O26 -0.00355 0.00143 -0.00038
O27 -0.00055 -0.00353 -0.00189
O28 -0.09833 -0.01458 0.01104
O29 -0.00388 -0.00131 0.00128
O30 0.00179 0.00224 -0.00513
O31 0.00195 -0.00045 -0.00110
O32 0.03033 0.05732 0.04238
P1 -0.00704 0.00138 -0.00381
P2 0.08227 -0.02958 -0.03710
P3 -0.00241 -0.00084 -0.00014
P4 -0.00056 0.00263 -0.00054
P5 -0.00006 0.00052 0.00210
P6 0.00053 -0.00027 0.00084
P7 -0.00396 0.00491 -0.00092
P8 0.00218 -0.00373 -0.00013
Ca1 0.00401 -0.00188 -0.00017
Ca2 -0.00255 -0.00093 -0.00192
Ca3 0.00077 -0.00343 0.00085
Ca4 0.00001 0.00063 -0.00051
Ca5 -0.00029 -0.00186 0.00248
Ca6 -0.02248 -0.00090 0.00324
Sc1 0.00208 -0.00028 0.00269
Sc2 -0.00077 0.00014 0.00148
Sc3 -0.00158 -0.00125 -0.00003
Sc4 0.01331 0.02052 0.00515

O28 moved by -0.01500 0.00001 -0.00002
O1 0.00551 -0.00427 0.02617
O2 -0.00397 0.00363 0.00521
O3 0.00243 -0.00392 -0.00608
O4 -0.00322 -0.00357 0.00213
O5 0.00042 -0.00064 0.00010
O6 0.00118 -0.00011 -0.00208
O7 -0.00013 0.00037 -0.00168
O8 -0.00184 0.00322 -0.00092
O9 0.00005 -0.00011 0.00019
O10 -0.00772 0.04824 0.02102
O11 -0.00150 -0.00219 -0.00225
O12 -0.00067 0.00208 0.00085
O13 0.00151 0.00089 0.00522
O14 0.00318 -0.00192 0.00044
O15 0.00060 -0.00890 0.00319
O16 0.00170 0.00165 -0.00059
O17 0.00239 0.00007 0.00200
O18 -0.00030 -0.00030 -0.00009
O19 0.00195 0.00046 -0.00299
O20 0.00442 -0.00591 0.00558
O21 -0.00313 -0.00740 0.00175
O22 -0.01763 0.00062 -0.00588
O23 -0.00150 0.00082 -0.00272
O24 -0.00143 0.00176 -0.00008
O25 -0.00332 0.00724 -0.00576
O26 -0.00347 0.00130 -0.00039
O27 -0.00164 -0.00072 -0.00234
O28 0.10514 -0.00009 -0.02335
O29 -0.00538 -0.00390 0.00273
O30 0.00228 0.00084 -0.00469
O31 0.00201 -0.00036 -0.00092
O32 0.00943 -0.03385 -0.03436
P1 0.00925 -0.00177 -0.00310
P2 -0.09888 0.01632 0.03253
P3 -0.00252 0.00081 0.00063
P4 0.00062 0.00163 -0.00042
P5 -0.00006 0.00010 0.00180
P6 0.00050 0.00013 0.00081
P7 0.00083 -0.00394 -0.00002
P8 -0.00216 0.00381 -0.00226
Ca1 -0.00661 0.00162 -0.00060
Ca2 0.00989 0.00178 0.00128
Ca3 0.00076 -0.00306 0.00066
Ca4 0.00008 0.00024 -0.00046
Ca5 -0.00065 -0.00166 0.00327
Ca6 0.01979 0.00308 -0.00523
Sc1 -0.00304 0.00479 0.00043
Sc2 -0.00078 -0.00010 0.00188
Sc3 -0.00101 -0.00021 -0.00113
Sc4 -0.01334 -0.01867 -0.00951

O28 moved by 0.00081 0.01498 -0.00001
O1 -0.00554 -0.02587 0.01263
O2 0.00005 -0.00015 -0.00427
O3 0.00030 0.00194 -0.00012
O4 -0.00351 -0.00506 0.00400
O5 0.00052 -0.00215 0.00205
O6 0.00104 0.00159 0.00058
O7 -0.00059 -0.00358 0.00288
O8 -0.00192 0.00631 -0.00060
O9 0.00147 -0.00107 0.00294
O10 -0.03262 0.05441 0.03558
O11 -0.00193 -0.00062 0.00241
O12 -0.00047 0.00265 0.00395
O13 0.00269 0.00155 0.00848
O14 0.00382 -0.00253 0.00177
O15 0.01792 0.01097 -0.01499
O16 0.00167 0.00220 0.00161
O17 0.00289 0.00041 0.00413
O18 -0.00080 -0.00052 0.00137
O19 0.00009 -0.00088 0.00353
O20 -0.00100 0.00980 -0.00577
O21 -0.00104 0.01098 -0.00652
O22 0.01085 -0.00831 0.01155
O23 -0.00090 0.03429 0.00972
O24 -0.00025 -0.00830 -0.00039
O25 -0.01465 0.02318 -0.01931
O26 -0.00374 0.00189 0.00177
O27 -0.00732 -0.00246 0.01113
O28 -0.01169 -0.39407 -0.31274
O29 -0.00339 0.00379 -0.00237
O30 0.00017 0.00577 -0.00570
O31 0.00168 -0.00087 0.00080
O32 0.04897 0.04689 0.05267
P1 -0.00041 -0.01368 0.02400
P2 -0.01856 0.21742 0.17114
P3 -0.00188 -0.00464 -0.00556
P4 -0.00059 0.00317 -0.00613
P5 -0.00043 0.00199 -0.00203
P6 0.00070 -0.00113 -0.00363
P7 0.00332 0.01263 -0.01260
P8 0.00833 -0.02351 0.00839
Ca1 -0.00393 -0.02376 0.00470
Ca2 0.00246 -0.00560 -0.01412
Ca3 0.00099 -0.00326 -0.00229
Ca4 0.00001 0.00138 -0.00440
Ca5 -0.00072 -0.00421 -0.00310
Ca6 -0.00368 0.00803 0.02206
Sc1 -0.00404 0.01071 0.00254
Sc2 -0.00161 -0.00001 -0.00399
Sc3 0.00012 0.00036 -0.00111
Sc4 0.01720 0.06191 0.02335

O28 moved by -0.00081 -0.01498 0.00001
O1 -0.00716 0.01452 0.00757
O2 -0.00696 0.00511 0.01649
O3 0.00259 -0.00772 -0.00986
O4 -0.00324 -0.00242 0.00000
O5 0.00031 0.00056 -0.00186
O6 0.00134 -0.00156 -0.00461
O7 -0.00043 0.00311 -0.00515
O8 -0.00163 0.00212 -0.00133
O9 -0.00137 0.00072 -0.00259
O10 0.02102 -0.02990 -0.04071
O11 -0.00116 -0.00322 -0.00585
O12 -0.00070 0.00106 -0.00220
O13 0.00043 0.00055 0.00239
O14 0.00324 -0.00122 -0.00168
O15 -0.00679 -0.01572 0.01519
O16 0.00178 0.00128 -0.00277
O17 0.00201 0.00013 -0.00022
O18 0.00041 -0.00021 -0.00180
O19 0.00372 0.00086 -0.00757
O20 0.00565 -0.01605 0.01421
O21 0.00068 -0.02448 0.00860
O22 -0.00909 0.01000 -0.00670
O23 -0.00136 -0.02241 -0.01108
O24 -0.00053 0.00888 -0.00197
O25 0.00790 -0.01983 0.00866
O26 -0.00328 0.00084 -0.00252
O27 0.00490 -0.00186 -0.01508
O28 0.01320 0.38239 0.31608
O29 -0.00579 -0.00883 0.00632
O30 0.00386 -0.00260 -0.00407
O31 0.00227 0.00006 -0.00281
O32 -0.00998 -0.02308 -0.04532
P1 0.00263 0.01341 -0.03046
P2 0.00474 -0.23964 -0.19392
P3 -0.00305 0.00463 0.00605
P4 0.00067 0.00108 0.00510
P5 0.00030 -0.00135 0.00591
P6 0.00034 0.00098 0.00523
P7 -0.00621 -0.01144 0.01171
P8 -0.00826 0.02320 -0.01079
Ca1 0.00133 0.02334 -0.00540
Ca2 0.00488 0.00634 0.01347
Ca3 0.00053 -0.00322 0.00376
Ca4 0.00009 -0.00049 0.00339
Ca5 -0.00023 0.00068 0.00874
Ca6 0.00117 -0.00621 -0.02383
Sc1 0.00296 -0.00598 0.00048
Sc2 0.00005 0.00004 0.00731
Sc3 -0.00270 -0.00187 -0.00005
Sc4 -0.01512 -0.05460 -0.02454

O28 moved by 0.00011 0.00108 0.01496
O1 -0.01405 -0.00082 0.06642
O2 0.00182 -0.00479 -0.00433
O3 0.00035 0.00103 -0.00124
O4 -0.00304 -0.00541 0.00763
O5 0.00046 -0.00206 0.00413
O6 0.00080 0.00251 0.00349
O7 0.00087 -0.00174 0.00600
O8 -0.00252 0.00186 0.00165
O9 0.00320 -0.00154 0.00672
O10 -0.01814 0.03784 -0.00575
O11 -0.00284 -0.00152 0.00376
O12 -0.00066 0.00563 0.00833
O13 0.00389 0.00044 0.01051
O14 0.00195 -0.00290 0.00652
O15 0.01061 0.00037 -0.01516
O16 0.00130 0.00208 0.00435
O17 0.00297 -0.00143 0.00772
O18 -0.00258 0.00034 0.00509
O19 -0.00074 0.00094 0.00714
O20 0.00055 -0.00324 -0.00439
O21 -0.00086 0.00275 -0.00533
O22 0.01274 0.00365 0.01517
O23 -0.00038 0.02164 0.00515
O24 -0.00263 -0.00722 0.00535
O25 -0.01284 0.01036 -0.02345
O26 -0.00353 0.00183 0.00432
O27 -0.00406 0.00466 0.01188
O28 0.01665 -0.33761 -0.48011
O29 -0.00421 -0.00187 0.00161
O30 0.00027 0.00344 -0.00383
O31 0.00159 -0.00076 0.00389
O32 0.04129 0.05367 0.02083
P1 0.00073 -0.00250 0.02290
P2 -0.03471 0.19680 0.35511
P3 -0.00245 -0.00022 -0.00772
P4 0.00133 0.00067 -0.01341
P5 -0.00025 0.00152 -0.00849
P6 0.00054 -0.00060 -0.00954
P7 0.00428 0.00584 -0.02103
P8 0.00538 -0.00923 0.00261
Ca1 -0.00236 -0.01329 0.00980
Ca2 0.00362 -0.00888 -0.00846
Ca3 0.00131 -0.00200 -0.00697
Ca4 0.00001 0.00102 -0.00893
Ca5 -0.00095 -0.00511 -0.00559
Ca6 -0.00083 0.01566 0.02500
Sc1 -0.01078 0.02179 -0.01241
Sc2 -0.00280 -0.00078 -0.00933
Sc3 0.00112 0.00349 -0.00866
Sc4 0.00856 0.01368 0.03103

O28 moved by -0.00011 -0.00108 -0.01496
O1 0.00197 -0.01091 -0.04932
O2 -0.00893 0.01000 0.01692
O3 0.00254 -0.00685 -0.00869
O4 -0.00373 -0.00205 -0.00372
O5 0.00037 0.00048 -0.00399
O6 0.00158 -0.00250 -0.00758
O7 -0.00193 0.00126 -0.00837
O8 -0.00101 0.00667 -0.00359
O9 -0.00313 0.00119 -0.00643
O10 0.00572 -0.01282 0.00191
O11 -0.00024 -0.00232 -0.00721
O12 -0.00051 -0.00199 -0.00669
O13 -0.00078 0.00168 0.00033
O14 0.00516 -0.00081 -0.00656
O15 0.00014 -0.00542 0.01578
O16 0.00215 0.00139 -0.00556
O17 0.00192 0.00199 -0.00390
O18 0.00222 -0.00110 -0.00557
O19 0.00459 -0.00094 -0.01128
O20 0.00413 -0.00307 0.01286
O21 0.00048 -0.01645 0.00763
O22 -0.01098 -0.00166 -0.01034
O23 -0.00194 -0.01027 -0.00673
O24 0.00181 0.00790 -0.00770
O25 0.00645 -0.00761 0.01313
O26 -0.00349 0.00090 -0.00513
O27 0.00178 -0.00880 -0.01593
O28 -0.01631 0.34950 0.50195
O29 -0.00503 -0.00330 0.00232
O30 0.00381 -0.00033 -0.00602
O31 0.00237 -0.00005 -0.00594
O32 -0.00207 -0.03054 -0.01245
P1 0.00158 0.00218 -0.03014
P2 0.02316 -0.23745 -0.39277
P3 -0.00247 0.00015 0.00821
P4 -0.00131 0.00362 0.01257
P5 0.00013 -0.00088 0.01248
P6 0.00049 0.00045 0.01127
P7 -0.00725 -0.00483 0.02025
P8 -0.00537 0.00925 -0.00493
Ca1 -0.00026 0.01311 -0.01064
Ca2 0.00369 0.00986 0.00778
Ca3 0.00022 -0.00452 0.00854
Ca4 0.00008 -0.00014 0.00802
Ca5 0.00000 0.00159 0.01138
Ca6 -0.00158 -0.01374 -0.02689
Sc1 0.01007 -0.01766 0.01567
Sc2 0.00127 0.00085 0.01275
Sc3 -0.00372 -0.00496 0.00760
Sc4 -0.00783 -0.01008 -0.03532

O29 moved by 0.01500 -0.00001 0.00002
O1 -0.00628 -0.00611 0.01074
O2 -0.00450 0.00391 0.00872
O3 0.00117 -0.00284 -0.00243
O4 -0.00320 -0.00363 0.00311
O5 0.00065 0.00191 0.00042
O6 0.00129 -0.00045 -0.00092
O7 -0.00019 -0.00027 0.00027
O8 -0.00186 0.00379 0.00029
O9 0.00209 -0.00004 0.00273
O10 -0.00814 0.01087 -0.00189
O11 -0.00234 -0.00227 0.00036
O12 -0.00058 0.00312 0.00279
O13 0.00250 0.00058 0.00744
O14 0.00313 -0.00156 0.00113
O15 0.00477 -0.00137 0.00146
O16 0.00143 0.00137 0.00020
O17 0.00177 -0.00662 0.00496
O18 -0.00673 0.00119 0.00114
O19 0.00062 0.00375 -0.00296
O20 0.06411 0.00887 0.03876
O21 0.00000 -0.00676 0.00266
O22 -0.00255 0.00640 -0.00097
O23 0.00276 0.03373 0.00281
O24 0.01065 0.02283 -0.00166
O25 -0.00205 0.00355 -0.00367
O26 -0.00212 0.00114 -0.00105
O27 0.00329 0.00398 -0.00569
O28 0.00332 -0.00557 -0.00447
O29 -0.43984 -0.22233 -0.07871
O30 0.07068 0.01645 -0.03417
O31 0.00661 0.00300 0.00559
O32 0.02135 0.01009 0.00405
P1 0.00114 -0.00164 -0.00709
P2 -0.00767 -0.00607 -0.00590
P3 -0.00203 0.00018 -0.00345
P4 -0.00002 0.00103 -0.00325
P5 -0.00251 -0.00318 -0.00098
P6 -0.00195 0.00191 -0.00157
P7 -0.00037 -0.01694 0.00579
P8 0.27649 0.13528 0.04123
Ca1 0.00082 -0.00095 -0.00848
Ca2 0.00366 0.00106 -0.00219
Ca3 0.00104 -0.00309 -0.00053
Ca4 0.00037 -0.00183 -0.00148
Ca5 0.00140 -0.00664 0.00887
Ca6 0.00013 0.01217 0.00185
Sc1 0.00003 0.00169 -0.00146
Sc2 -0.00114 0.00110 -0.00295
Sc3 0.00952 0.01566 0.02400
Sc4 -0.00073 -0.01050 -0.00348

O29 moved by -0.01500 0.00001 -0.00002
O1 -0.00631 -0.00535 0.00848
O2 -0.00255 0.00123 0.00373
O3 0.00172 -0.00298 -0.00755
O4 -0.00356 -0.00384 0.00085
O5 0.00020 -0.00348 -0.00027
O6 0.00108 0.00046 -0.00315
O7 -0.00085 -0.00019 -0.00261
O8 -0.00168 0.00468 -0.00223
O9 -0.00200 -0.00030 -0.00246
O10 -0.00431 0.01421 -0.00238
O11 -0.00074 -0.00157 -0.00381
O12 -0.00059 0.00055 -0.00110
O13 0.00061 0.00153 0.00341
O14 0.00396 -0.00216 -0.00111
O15 0.00604 -0.00358 -0.00087
O16 0.00203 0.00210 -0.00140
O17 0.00303 0.00711 -0.00112
O18 0.00633 -0.00199 -0.00178
O19 0.00322 -0.00371 -0.00116
O20 -0.06065 -0.01568 -0.03160
O21 -0.00036 -0.00692 -0.00041
O22 0.00412 -0.00440 0.00582
O23 -0.00463 -0.02215 -0.00437
O24 -0.01129 -0.02170 -0.00067
O25 -0.00436 -0.00065 -0.00664
O26 -0.00491 0.00158 0.00026
O27 -0.00545 -0.00818 0.00139
O28 0.00183 -0.00787 -0.00512
O29 0.45758 0.23748 0.08599
O30 -0.06761 -0.01416 0.02518
O31 -0.00257 -0.00375 -0.00757
O32 0.01841 0.01393 0.00436
P1 0.00116 0.00132 0.00006
P2 -0.00806 -0.00907 -0.00147
P3 -0.00290 -0.00021 0.00396
P4 0.00007 0.00324 0.00234
P5 0.00226 0.00379 0.00497
P6 0.00298 -0.00204 0.00322
P7 -0.00265 0.01776 -0.00651
P8 -0.30328 -0.15558 -0.04791
Ca1 -0.00346 0.00076 0.00768
Ca2 0.00367 -0.00015 0.00157
Ca3 0.00049 -0.00340 0.00206
Ca4 -0.00027 0.00270 0.00054
Ca5 -0.00237 0.00317 -0.00305
Ca6 -0.00210 -0.00961 -0.00437
Sc1 -0.00091 0.00269 0.00463
Sc2 -0.00039 -0.00106 0.00633
Sc3 -0.01093 -0.01685 -0.02310
Sc4 0.00098 0.01227 -0.00106

O29 moved by 0.00081 0.01498 -0.00001
O1 -0.00616 -0.00443 0.00868
O2 -0.00465 0.00402 0.00901
O3 0.00133 -0.00333 -0.00414
O4 -0.00321 -0.00330 0.00220
O5 -0.00015 0.00231 0.00073
O6 0.00124 -0.00150 -0.00382
O7 -0.00036 0.00013 -0.00078
O8 -0.00177 0.00375 -0.00041
O9 0.00131 -0.00015 0.00443
O10 -0.00814 0.01148 -0.00448
O11 -0.00197 -0.00241 -0.00084
O12 -0.00056 0.00269 0.00190
O13 0.00201 0.00049 0.00625
O14 0.00326 -0.00143 0.00036
O15 0.00403 -0.00162 0.00358
O16 0.00175 0.00305 -0.00134
O17 0.00054 -0.00158 -0.00456
O18 -0.00557 0.00350 0.01209
O19 0.00056 0.00580 -0.00217
O20 0.01392 -0.02087 0.00827
O21 -0.00016 -0.00845 0.00286
O22 -0.00166 0.01017 0.00050
O23 0.04073 0.07394 0.01814
O24 0.01004 0.01933 0.00290
O25 -0.00149 0.00194 -0.00171
O26 -0.00338 0.00171 -0.00211
O27 0.00512 0.00736 -0.00566
O28 0.00389 -0.00045 -0.00458
O29 -0.25105 -0.26545 -0.03695
O30 0.03081 -0.00943 -0.01745
O31 0.00277 0.00071 0.00255
O32 0.02160 0.01125 0.00199
P1 0.00186 -0.00027 -0.00921
P2 -0.00785 -0.00976 -0.00249
P3 -0.00229 0.00073 -0.00120
P4 0.00003 0.00088 -0.00155
P5 0.00370 -0.00332 -0.00433
P6 -0.00002 -0.00103 0.00446
P7 -0.00290 -0.02191 0.00286
P8 0.15680 0.18452 0.01852
Ca1 -0.00126 0.00315 -0.00488
Ca2 0.00369 0.00156 -0.00020
Ca3 0.00081 -0.00330 0.00110
Ca4 0.00000 -0.00256 -0.00151
Ca5 -0.00099 -0.00779 0.01119
Ca6 0.00106 0.01390 -0.00077
Sc1 0.00034 0.00073 0.00024
Sc2 -0.00135 0.00223 -0.00089
Sc3 -0.00322 0.02639 0.00479
Sc4 -0.00305 -0.02342 -0.01159

O29 moved by -0.00081 -0.01498 0.00001
O1 -0.00643 -0.00702 0.01050
O2 -0.00238 0.00112 0.00340
O3 0.00156 -0.00251 -0.00586
O4 -0.00354 -0.00416 0.00173
O5 0.00099 -0.00390 -0.00057
O6 0.00114 0.00150 -0.00028
O7 -0.00069 -0.00059 -0.00159
O8 -0.00176 0.00474 -0.00155
O9 -0.00125 -0.00020 -0.00413
O10 -0.00433 0.01356 0.00016
O11 -0.00111 -0.00143 -0.00264
O12 -0.00061 0.00096 -0.00024
O13 0.00109 0.00163 0.00457
O14 0.00383 -0.00229 -0.00037
O15 0.00682 -0.00330 -0.00306
O16 0.00171 0.00044 0.00013
O17 0.00436 0.00216 0.00839
O18 0.00518 -0.00430 -0.01248
O19 0.00328 -0.00578 -0.00187
O20 -0.00893 0.01476 0.00050
O21 -0.00020 -0.00519 -0.00063
O22 0.00332 -0.00818 0.00441
O23 -0.04437 -0.06500 -0.02036
O24 -0.01061 -0.01852 -0.00507
O25 -0.00496 0.00103 -0.00866
O26 -0.00365 0.00103 0.00130
O27 -0.00737 -0.01163 0.00147
O28 0.00122 -0.01306 -0.00512
O29 0.25605 0.26690 0.04386
O30 -0.02690 0.01285 0.00770
O31 0.00115 -0.00154 -0.00466
O32 0.01814 0.01270 0.00639
P1 0.00040 -0.00012 0.00226
P2 -0.00785 -0.00530 -0.00475
P3 -0.00264 -0.00077 0.00175
P4 0.00002 0.00339 0.00068
P5 -0.00381 0.00399 0.00831
P6 0.00106 0.00085 -0.00268
P7 -0.00017 0.02286 -0.00378
P8 -0.17048 -0.18982 -0.02293
Ca1 -0.00132 -0.00340 0.00401
Ca2 0.00363 -0.00065 -0.00039
Ca3 0.00072 -0.00320 0.00047
Ca4 0.00009 0.00345 0.00056
Ca5 0.00008 0.00421 -0.00549
Ca6 -0.00300 -0.01125 -0.00187
Sc1 -0.00123 0.00365 0.00300
Sc2 -0.00019 -0.00218 0.00434
Sc3 0.00053 -0.02789 -0.00611
Sc4 0.00339 0.02535 0.00722

O29 moved by 0.00011 0.00108 0.01496
O1 -0.00606 -0.01044 0.01623
O2 -0.00545 0.00502 0.01105
O3 0.00045 -0.00146 0.00180
O4 -0.00303 -0.00420 0.00611
O5 -0.00092 0.00446 0.00097
O6 0.00118 0.00097 0.00342
O7 0.00046 -0.00099 0.00375
O8 -0.00214 0.00308 0.00282
O9 0.00351 -0.00007 0.00865
O10 -0.00381 0.00882 0.00503
O11 -0.00351 -0.00247 0.00443
O12 -0.00051 0.00509 0.00622
O13 0.00418 0.00015 0.01130
O14 0.00249 -0.00153 0.00376
O15 0.00502 -0.00112 0.00098
O16 0.00066 -0.00057 0.00250
O17 0.00184 -0.01140 0.01459
O18 -0.01143 0.01299 0.01836
O19 0.00282 0.00102 -0.00873
O20 0.04981 0.00876 0.01169
O21 -0.00041 -0.00485 0.00447
O22 -0.00354 0.00143 -0.00751
O23 0.01244 0.03140 -0.02005
O24 0.00522 0.01840 -0.01452
O25 -0.00289 0.00415 -0.00407
O26 -0.00127 -0.00032 0.00236
O27 0.00292 0.00217 -0.01003
O28 0.00195 -0.01053 -0.00480
O29 -0.10877 -0.06017 -0.20009
O30 -0.01503 -0.01507 -0.02204
O31 0.00477 0.00422 0.00848
O32 0.01929 0.01027 0.00945
P1 0.00168 -0.00467 -0.00901
P2 -0.00887 0.00169 -0.01113
P3 -0.00149 0.00010 -0.01050
P4 -0.00012 0.00022 -0.00936
P5 0.00345 -0.00848 -0.00996
P6 -0.00166 0.00539 -0.01136
P7 0.00057 -0.01181 0.01682
P8 0.03081 0.01968 0.12137
Ca1 -0.00132 -0.00467 -0.01103
Ca2 0.00383 0.00011 -0.00829
Ca3 0.00129 -0.00250 -0.00530
Ca4 -0.00033 -0.00313 -0.00161
Ca5 -0.00063 0.00253 0.01131
Ca6 -0.00623 0.00569 0.01582
Sc1 -0.00015 0.00326 -0.00831
Sc2 -0.00285 0.00074 -0.01041
Sc3 0.03213 0.00312 0.07146
Sc4 -0.00035 -0.00451 0.00286

O29 moved by -0.00011 -0.00108 -0.01496
O1 -0.00654 -0.00101 0.00301
O2 -0.00161 0.00015 0.00146
O3 0.00243 -0.00436 -0.01173
O4 -0.00372 -0.00327 -0.00214
O5 0.00173 -0.00594 -0.00082
O6 0.00120 -0.00097 -0.00747
O7 -0.00150 0.00053 -0.00607
O8 -0.00141 0.00538 -0.00474
O9 -0.00340 -0.00027 -0.00824
O10 -0.00870 0.01630 -0.00938
O11 0.00041 -0.00138 -0.00784
O12 -0.00066 -0.00140 -0.00450
O13 -0.00104 0.00195 -0.00042
O14 0.00459 -0.00219 -0.00372
O15 0.00578 -0.00382 -0.00035
O16 0.00278 0.00402 -0.00368
O17 0.00304 0.01168 -0.01055
O18 0.01080 -0.01339 -0.01839
O19 0.00103 -0.00097 0.00455
O20 -0.04577 -0.01511 -0.00313
O21 0.00005 -0.00885 -0.00220
O22 0.00510 0.00062 0.01232
O23 -0.01443 -0.01955 0.01882
O24 -0.00592 -0.01739 0.01200
O25 -0.00349 -0.00122 -0.00619
O26 -0.00571 0.00303 -0.00317
O27 -0.00506 -0.00634 0.00572
O28 0.00319 -0.00285 -0.00477
O29 0.09479 0.05207 0.19875
O30 0.01955 0.01805 0.01176
O31 -0.00075 -0.00496 -0.01037
O32 0.02044 0.01372 -0.00101
P1 0.00061 0.00434 0.00189
P2 -0.00677 -0.01685 0.00374
P3 -0.00343 -0.00012 0.01094
P4 0.00017 0.00402 0.00839
P5 -0.00352 0.00899 0.01379
P6 0.00265 -0.00546 0.01299
P7 -0.00364 0.01257 -0.01749
P8 -0.03015 -0.01910 -0.12282
Ca1 -0.00125 0.00450 0.01013
Ca2 0.00349 0.00081 0.00764
Ca3 0.00024 -0.00400 0.00681
Ca4 0.00042 0.00393 0.00069
Ca5 -0.00029 -0.00610 -0.00534
Ca6 0.00437 -0.00291 -0.01831
Sc1 -0.00072 0.00111 0.01142
Sc2 0.00129 -0.00067 0.01369
Sc3 -0.03127 -0.00347 -0.06822
Sc4 0.00058 0.00610 -0.00747

O30 moved by 0.01500 -0.00001 0.00002
O1 -0.00629 -0.00473 0.00725
O2 -0.00217 0.00128 0.00318
O3 0.00186 -0.00337 -0.00767
O4 -0.00352 -0.00355 0.00017
O5 0.00071 -0.00440 -0.00023
O6 0.00088 -0.00034 -0.00450
O7 -0.00096 -0.00004 -0.00320
O8 -0.00162 0.00491 -0.00269
O9 -0.00145 -0.00049 -0.00250
O10 -0.00653 0.01284 -0.00359
O11 -0.00068 -0.00163 -0.00427
O12 -0.00059 0.00039 -0.00141
O13 0.00041 0.00147 0.00292
O14 0.00404 -0.00203 -0.00160
O15 0.00674 -0.00307 -0.00271
O16 0.00243 0.00334 -0.00175
O17 0.02107 0.00668 -0.00459
O18 0.01618 -0.00593 -0.00698
O19 0.00231 -0.00159 0.00127
O20 -0.00759 -0.00171 0.01031
O21 0.00002 -0.00620 -0.00060
O22 0.00380 -0.00176 0.00695
O23 0.01030 -0.02683 -0.04064
O24 -0.00046 -0.01075 0.00703
O25 -0.00440 0.00136 -0.00724
O26 -0.00360 0.00254 -0.00163
O27 -0.00458 -0.00492 0.00203
O28 0.00232 -0.00857 -0.00645
O29 0.06490 0.02289 -0.01835
O30 -0.29847 0.05239 0.24464
O31 0.00163 -0.00330 -0.00527
O32 0.01984 0.01204 0.00246
P1 -0.00049 0.00008 0.00130
P2 -0.00822 -0.00831 -0.00024
P3 -0.00279 -0.00038 0.00473
P4 0.00004 0.00299 0.00326
P5 0.00150 0.00466 0.00752
P6 0.00249 -0.00344 0.00836
P7 -0.00239 0.00850 -0.00880
P8 0.16978 -0.01987 -0.16381
Ca1 -0.00096 -0.00097 0.00337
Ca2 0.00366 0.00037 0.00253
Ca3 0.00062 -0.00367 0.00343
Ca4 -0.00015 0.00222 -0.00042
Ca5 0.00600 -0.00156 -0.00593
Ca6 -0.00361 -0.00176 -0.00137
Sc1 -0.00082 0.00225 0.00614
Sc2 -0.00017 -0.00007 0.00701
Sc3 0.01464 -0.02119 -0.02833
Sc4 0.00436 0.01325 0.00090

O30 moved by -0.01500 0.00001 -0.00002
O1 -0.00631 -0.00674 0.01200
O2 -0.00489 0.00389 0.00931
O3 0.00102 -0.00245 -0.00225
O4 -0.00323 -0.00391 0.00380
O5 0.00010 0.00293 0.00040
O6 0.00151 0.00035 0.00048
O7 -0.00007 -0.00042 0.00089
O8 -0.00193 0.00356 0.00078
O9 0.00156 0.00016 0.00289
O10 -0.00596 0.01221 -0.00069
O11 -0.00241 -0.00221 0.00087
O12 -0.00058 0.00331 0.00313
O13 0.00273 0.00063 0.00797
O14 0.00304 -0.00169 0.00163
O15 0.00408 -0.00185 0.00330
O16 0.00101 0.00009 0.00057
O17 -0.01638 -0.00645 0.00888
O18 -0.01698 0.00542 0.00673
O19 0.00152 0.00165 -0.00542
O20 0.01206 -0.00484 -0.00099
O21 -0.00037 -0.00747 0.00287
O22 -0.00221 0.00379 -0.00212
O23 -0.01292 0.03776 0.03851
O24 -0.00023 0.01166 -0.00953
O25 -0.00201 0.00159 -0.00307
O26 -0.00335 0.00015 0.00083
O27 0.00242 0.00075 -0.00629
O28 0.00281 -0.00489 -0.00318
O29 -0.07338 -0.02742 0.02107
O30 0.30001 -0.05169 -0.24268
O31 0.00237 0.00254 0.00333
O32 0.01990 0.01192 0.00599
P1 0.00278 -0.00044 -0.00837
P2 -0.00744 -0.00674 -0.00712
P3 -0.00212 0.00035 -0.00430
P4 0.00000 0.00126 -0.00423
P5 -0.00159 -0.00415 -0.00370
P6 -0.00156 0.00342 -0.00684
P7 -0.00068 -0.00774 0.00808
P8 -0.16405 0.01982 0.14849
Ca1 -0.00161 0.00073 -0.00431
Ca2 0.00366 0.00054 -0.00320
Ca3 0.00091 -0.00282 -0.00192
Ca4 0.00024 -0.00141 -0.00052
Ca5 -0.00687 -0.00216 0.01188
Ca6 0.00113 0.00398 -0.00058
Sc1 -0.00006 0.00213 -0.00303
Sc2 -0.00139 0.00013 -0.00373
Sc3 -0.02017 0.02230 0.02873
Sc4 -0.00410 -0.01153 -0.00539

O30 moved by 0.00081 0.01498 -0.00001
O1 -0.00627 -0.00482 0.00941
O2 -0.00433 0.00324 0.00811
O3 0.00131 -0.00306 -0.00479
O4 -0.00316 -0.00314 0.00187
O5 -0.00062 0.00619 0.00038
O6 0.00169 -0.00281 -0.00388
O7 -0.00038 0.00021 -0.00082
O8 -0.00179 0.00350 -0.00068
O9 0.00141 0.00022 0.00441
O10 -0.00681 0.01330 -0.00316
O11 -0.00195 -0.00244 -0.00090
O12 -0.00057 0.00310 0.00202
O13 0.00202 0.00027 0.00610
O14 0.00325 -0.00133 0.00024
O15 0.00404 -0.00233 0.00390
O16 0.00111 0.00226 -0.00212
O17 0.00074 -0.00903 -0.00027
O18 -0.00539 0.01005 0.01138
O19 -0.00138 0.00871 -0.00115
O20 0.00619 -0.02080 -0.01688
O21 -0.00026 -0.00871 0.00206
O22 -0.00154 0.00797 0.00000
O23 -0.03391 0.02700 0.04825
O24 -0.00335 0.02420 -0.00690
O25 -0.00214 0.00047 -0.00234
O26 -0.00093 0.00077 -0.00492
O27 0.00350 0.00699 -0.00176
O28 0.00324 -0.00269 -0.00333
O29 0.01438 -0.01335 -0.01494
O30 0.03868 -0.13420 -0.01468
O31 0.00184 0.00219 0.00471
O32 0.02043 0.01290 0.00359
P1 0.00241 0.00144 -0.00786
P2 -0.00783 -0.01047 -0.00414
P3 -0.00239 0.00109 -0.00064
P4 0.00004 0.00046 -0.00149
P5 0.00316 -0.00810 -0.00956
P6 -0.00311 0.00265 0.00407
P7 -0.00397 -0.02330 0.00312
P8 0.00700 0.10090 -0.01132
Ca1 -0.00211 0.00318 -0.00039
Ca2 0.00368 0.00073 -0.00036
Ca3 0.00097 -0.00303 0.00226
Ca4 0.00009 -0.00496 -0.00065
Ca5 0.00052 -0.00107 0.00925
Ca6 -0.00051 -0.00313 0.00534
Sc1 0.00002 0.00140 0.00057
Sc2 -0.00101 0.00275 -0.00167
Sc3 -0.02294 0.02888 0.00168
Sc4 -0.00313 -0.01427 -0.01115

O30 moved by -0.00081 -0.01498 0.00001
O1 -0.00633 -0.00666 0.00983
O2 -0.00272 0.00192 0.00436
O3 0.00157 -0.00276 -0.00514
O4 -0.00360 -0.00432 0.00210
O5 0.00144 -0.00778 -0.00020
O6 0.00068 0.00284 -0.00018
O7 -0.00066 -0.00068 -0.00150
O8 -0.00175 0.00497 -0.00124
O9 -0.00131 -0.00058 -0.00405
O10 -0.00567 0.01175 -0.00111
O11 -0.00115 -0.00141 -0.00252
O12 -0.00060 0.00058 -0.00030
O13 0.00111 0.00183 0.00477
O14 0.00383 -0.00239 -0.00020
O15 0.00678 -0.00259 -0.00333
O16 0.00236 0.00124 0.00096
O17 0.00409 0.00961 0.00405
O18 0.00504 -0.01068 -0.01176
O19 0.00526 -0.00870 -0.00300
O20 -0.00165 0.01424 0.02577
O21 -0.00010 -0.00494 0.00020
O22 0.00310 -0.00598 0.00477
O23 0.03219 -0.01581 -0.05055
O24 0.00244 -0.02320 0.00441
O25 -0.00428 0.00249 -0.00799
O26 -0.00612 0.00198 0.00416
O27 -0.00570 -0.01127 -0.00259
O28 0.00188 -0.01079 -0.00631
O29 -0.02369 0.00788 0.01883
O30 -0.03264 0.13884 0.00122
O31 0.00210 -0.00299 -0.00671
O32 0.01930 0.01106 0.00488
P1 -0.00012 -0.00182 0.00083
P2 -0.00784 -0.00456 -0.00322
P3 -0.00253 -0.00113 0.00109
P4 0.00000 0.00380 0.00053
P5 -0.00328 0.00876 0.01346
P6 0.00416 -0.00286 -0.00237
P7 0.00093 0.02423 -0.00378
P8 -0.00851 -0.10110 0.01169
Ca1 -0.00047 -0.00345 -0.00054
Ca2 0.00364 0.00017 -0.00031
Ca3 0.00056 -0.00348 -0.00076
Ca4 0.00000 0.00584 -0.00032
Ca5 -0.00105 -0.00374 -0.00289
Ca6 -0.00190 0.00541 -0.00736
Sc1 -0.00090 0.00298 0.00255
Sc2 -0.00054 -0.00269 0.00500
Sc3 0.01928 -0.03010 -0.00199
Sc4 0.00338 0.01601 0.00675

O30 moved by 0.00011 0.00108 0.01496
O1 -0.00634 -0.00923 0.01567
O2 -0.00612 0.00563 0.01272
O3 0.00047 -0.00170 0.00249
O4 -0.00319 -0.00462 0.00678
O5 -0.00012 0.00192 0.00023
O6 0.00061 0.00275 0.00437
O7 0.00052 -0.00112 0.00393
O8 -0.00215 0.00320 0.00337
O9 0.00254 0.00006 0.00497
O10 -0.00715 0.00938 0.00270
O11 -0.00355 -0.00232 0.00448
O12 -0.00059 0.00471 0.00595
O13 0.00422 0.00056 0.01168
O14 0.00248 -0.00180 0.00402
O15 0.00399 -0.00085 0.00345
O16 0.00015 -0.00145 0.00263
O17 -0.00074 -0.00547 0.01214
O18 -0.00231 0.00928 0.00590
O19 0.00498 -0.00172 -0.01123
O20 -0.01315 -0.01581 0.06387
O21 -0.00028 -0.00642 0.00483
O22 -0.00350 0.00372 -0.00586
O23 -0.03049 0.03968 0.02118
O24 0.00064 0.00753 -0.01331
O25 -0.00151 0.00387 -0.00186
O26 -0.00490 -0.00290 0.00770
O27 0.00230 0.00048 -0.01127
O28 0.00239 -0.00722 -0.00354
O29 -0.03246 -0.01424 -0.01499
O30 0.23617 -0.02937 -0.45477
O31 0.00133 0.00560 0.00533
O32 0.02009 0.00933 0.00926
P1 0.00234 -0.00329 -0.01249
P2 -0.00658 -0.00080 -0.01143
P3 -0.00154 -0.00019 -0.01126
P4 -0.00006 0.00110 -0.00947
P5 -0.00249 -0.00783 -0.00578
P6 0.00475 0.00441 -0.01493
P7 -0.00176 -0.00492 0.01633
P8 -0.14748 0.01444 0.33971
Ca1 -0.00003 -0.00313 -0.01334
Ca2 0.00359 0.00061 -0.00786
Ca3 0.00079 -0.00224 -0.00764
Ca4 0.00000 -0.00086 -0.00031
Ca5 -0.00350 0.00523 0.02157
Ca6 -0.00549 0.01166 0.00083
Sc1 0.00025 0.00258 -0.00938
Sc2 -0.00224 -0.00128 -0.00995
Sc3 -0.00119 -0.00243 0.03482
Sc4 -0.00370 -0.01453 -0.00227

O30 moved by -0.00011 -0.00108 -0.01496
O1 -0.00625 -0.00220 0.00352
O2 -0.00092 -0.00050 -0.00028
O3 0.00243 -0.00413 -0.01250
O4 -0.00356 -0.00284 -0.00285
O5 0.00096 -0.00348 -0.00011
O6 0.00177 -0.00275 -0.00848
O7 -0.00157 0.00067 -0.00630
O8 -0.00139 0.00528 -0.00533
O9 -0.00248 -0.00039 -0.00470
O10 -0.00529 0.01574 -0.00704
O11 0.00048 -0.00153 -0.00796
O12 -0.00058 -0.00105 -0.00429
O13 -0.00111 0.00156 -0.00087
O14 0.00461 -0.00193 -0.00402
O15 0.00683 -0.00411 -0.00286
O16 0.00330 0.00492 -0.00386
O17 0.00554 0.00596 -0.00830
O18 0.00201 -0.01003 -0.00641
O19 -0.00112 0.00173 0.00713
O20 0.01819 0.01013 -0.05774
O21 -0.00008 -0.00727 -0.00259
O22 0.00515 -0.00176 0.01080
O23 0.02894 -0.02907 -0.02299
O24 -0.00139 -0.00696 0.01100
O25 -0.00492 -0.00098 -0.00845
O26 -0.00215 0.00557 -0.00845
O27 -0.00453 -0.00472 0.00709
O28 0.00274 -0.00619 -0.00605
O29 0.02341 0.00905 0.01936
O30 -0.25458 0.03257 0.47431
O31 0.00262 -0.00632 -0.00731
O32 0.01963 0.01470 -0.00088
P1 -0.00005 0.00298 0.00548
P2 -0.00911 -0.01440 0.00413
P3 -0.00339 0.00016 0.01183
P4 0.00011 0.00317 0.00861
P5 0.00230 0.00843 0.00986
P6 -0.00370 -0.00456 0.01668
P7 -0.00135 0.00596 -0.01724
P8 0.16894 -0.01440 -0.36942
Ca1 -0.00260 0.00297 0.01260
Ca2 0.00374 0.00029 0.00728
Ca3 0.00073 -0.00426 0.00921
Ca4 0.00010 0.00173 -0.00059
Ca5 0.00264 -0.00896 -0.01569
Ca6 0.00319 -0.00958 -0.00300
Sc1 -0.00114 0.00180 0.01260
Sc2 0.00071 0.00132 0.01338
Sc3 -0.00180 0.00123 -0.03602
Sc4 0.00398 0.01641 -0.00229

O31 moved by 0.01500 -0.00001 0.00002
O1 -0.00630 -0.00580 0.00956
O2 -0.00350 0.00265 0.00611
O3 0.00226 -0.00300 -0.00555
O4 -0.00336 -0.00314 0.00203
O5 0.01007 0.02560 -0.00421
O6 0.00624 0.00592 -0.00528
O7 -0.00054 -0.00030 -0.00102
O8 -0.00137 0.00493 -0.00113
O9 0.07116 0.00882 0.02200
O10 -0.00619 0.01237 -0.00224
O11 0.00281 -0.00073 -0.00535
O12 0.00178 0.00044 0.00059
O13 0.00135 0.00054 0.00610
O14 0.00389 -0.00147 0.00041
O15 0.00554 -0.00228 -0.00001
O16 0.00330 0.00183 -0.00044
O17 0.00543 0.00346 0.00358
O18 0.07007 0.00242 -0.02075
O19 0.00255 0.00028 -0.00270
O20 0.00302 -0.00296 0.00445
O21 -0.00018 -0.00659 0.00089
O22 0.00084 0.00061 0.00187
O23 -0.00100 0.00651 -0.00096
O24 0.00004 -0.00234 0.00065
O25 -0.00336 0.00168 -0.00548
O26 -0.00532 0.00417 0.00017
O27 -0.00123 -0.00207 -0.00351
O28 0.00253 -0.00702 -0.00517
O29 -0.00004 -0.00202 0.00468
O30 0.00167 0.00144 -0.00552
O31 -0.44241 -0.18491 0.01898
O32 0.01978 0.01180 0.00407
P1 0.00114 -0.00050 -0.00308
P2 -0.00784 -0.00710 -0.00334
P3 -0.00486 -0.00077 -0.00047
P4 -0.00014 0.00126 -0.00162
P5 0.30344 0.13897 -0.01452
P6 0.00181 -0.00872 -0.00062
P7 -0.00163 0.00244 0.00182
P8 -0.00160 -0.00145 -0.00006
Ca1 -0.00129 -0.00024 -0.00020
Ca2 0.00377 0.00089 0.00002
Ca3 0.00003 -0.00479 0.00049
Ca4 0.00146 0.00110 -0.00118
Ca5 -0.00155 -0.00645 0.00443
Ca6 -0.00119 0.00159 -0.00087
Sc1 -0.00041 0.00166 0.00143
Sc2 -0.01562 0.00634 0.01529
Sc3 -0.01508 0.00454 -0.01330
Sc4 0.00000 0.00037 -0.00111

O31 moved by -0.01500 0.00001 -0.00002
O1 -0.00630 -0.00564 0.00964
O2 -0.00354 0.00249 0.00633
O3 0.00062 -0.00283 -0.00444
O4 -0.00339 -0.00432 0.00191
O5 -0.00963 -0.02700 0.00434
O6 -0.00388 -0.00607 0.00125
O7 -0.00051 -0.00016 -0.00134
O8 -0.00218 0.00355 -0.00082
O9 -0.06988 -0.00855 -0.02072
O10 -0.00628 0.01273 -0.00208
O11 -0.00593 -0.00314 0.00191
O12 -0.00288 0.00321 0.00103
O13 0.00176 0.00157 0.00467
O14 0.00321 -0.00226 -0.00041
O15 0.00528 -0.00266 0.00058
O16 0.00014 0.00162 -0.00076
O17 -0.00055 -0.00302 0.00026
O18 -0.06937 -0.00279 0.01933
O19 0.00131 -0.00027 -0.00140
O20 0.00169 -0.00340 0.00407
O21 -0.00018 -0.00709 0.00135
O22 0.00080 0.00136 0.00302
O23 -0.00133 0.00482 -0.00065
O24 -0.00077 0.00303 -0.00294
O25 -0.00307 0.00123 -0.00486
O26 -0.00165 -0.00140 -0.00097
O27 -0.00100 -0.00219 -0.00072
O28 0.00259 -0.00643 -0.00445
O29 -0.00923 -0.00316 -0.00072
O30 0.00242 0.00165 -0.00425
O31 0.41544 0.16503 -0.01861
O32 0.01995 0.01219 0.00434
P1 0.00115 0.00017 -0.00393
P2 -0.00783 -0.00803 -0.00397
P3 -0.00002 0.00075 0.00100
P4 0.00020 0.00302 0.00073
P5 -0.27318 -0.12064 0.01601
P6 -0.00091 0.00866 0.00231
P7 -0.00145 -0.00146 -0.00265
P8 0.00163 0.00154 -0.00236
Ca1 -0.00131 0.00004 -0.00060
Ca2 0.00356 0.00001 -0.00062
Ca3 0.00152 -0.00173 0.00107
Ca4 -0.00169 0.00021 0.00028
Ca5 0.00062 0.00296 0.00131
Ca6 -0.00120 0.00054 -0.00118
Sc1 -0.00048 0.00272 0.00177
Sc2 0.01354 -0.00627 -0.01162
Sc3 0.01194 -0.00610 0.01188
Sc4 0.00027 0.00148 -0.00338

O31 moved by 0.00081 0.01498 -0.00001
O1 -0.00629 -0.00616 0.01013
O2 -0.00373 0.00311 0.00663
O3 0.00160 -0.00326 -0.00632
O4 -0.00264 -0.00170 0.00258
O5 0.04931 0.05044 -0.01024
O6 0.00683 0.00786 -0.00524
O7 0.00014 0.00019 0.00080
O8 -0.00171 0.00614 -0.00169
O9 0.01581 -0.01761 0.00585
O10 -0.00618 0.01200 -0.00193
O11 0.00000 -0.00169 -0.00415
O12 -0.00211 0.00336 0.00917
O13 -0.00003 0.00080 0.00144
O14 0.00256 -0.00017 0.00151
O15 0.00551 -0.00202 0.00004
O16 0.00508 0.01530 0.00029
O17 0.00588 0.00722 0.00167
O18 0.00602 -0.01993 -0.00226
O19 0.00286 0.00094 -0.00831
O20 0.00316 -0.00340 0.00650
O21 -0.00021 -0.00640 0.00100
O22 0.00014 0.00046 0.00019
O23 -0.00163 0.00920 0.00019
O24 -0.00155 -0.00522 -0.00389
O25 -0.00332 0.00201 -0.00537
O26 -0.00286 0.01149 -0.00045
O27 -0.00015 -0.00167 -0.00526
O28 0.00251 -0.00720 -0.00516
O29 -0.00101 -0.00161 0.00663
O30 -0.00090 0.00430 0.00081
O31 -0.20051 -0.23690 0.01088
O32 0.01976 0.01150 0.00436
P1 0.00124 -0.00104 -0.00353
P2 -0.00780 -0.00635 -0.00391
P3 -0.00150 -0.00117 0.00274
P4 -0.00038 -0.00260 -0.00530
P5 0.14256 0.17882 -0.00543
P6 -0.00584 -0.01895 0.00315
P7 -0.00237 0.00402 0.00706
P8 0.00069 -0.00307 -0.00565
Ca1 -0.00126 -0.00043 -0.00075
Ca2 0.00380 0.00152 -0.00039
Ca3 0.00113 -0.00953 0.00169
Ca4 0.00121 0.00920 -0.00189
Ca5 -0.00072 -0.01436 0.00645
Ca6 -0.00102 0.00297 -0.00116
Sc1 -0.00059 0.00056 0.00031
Sc2 -0.00997 0.01774 0.01055
Sc3 -0.01137 0.01238 -0.01383
Sc4 -0.00017 -0.00115 -0.00052

O31 moved by -0.00081 -0.01498 0.00001
O1 -0.00631 -0.00529 0.00907
O2 -0.00331 0.00203 0.00581
O3 0.00130 -0.00257 -0.00367
O4 -0.00413 -0.00579 0.00138
O5 -0.04697 -0.04999 0.01001
O6 -0.00456 -0.00786 0.00129
O7 -0.00118 -0.00066 -0.00316
O8 -0.00183 0.00235 -0.00025
O9 -0.01603 0.01698 -0.00561
O10 -0.00629 0.01309 -0.00240
O11 -0.00306 -0.00214 0.00065
O12 0.00090 0.00023 -0.00751
O13 0.00313 0.00134 0.00940
O14 0.00453 -0.00358 -0.00150
O15 0.00531 -0.00292 0.00053
O16 -0.00162 -0.01176 -0.00146
O17 -0.00106 -0.00669 0.00211
O18 -0.00677 0.01904 0.00194
O19 0.00101 -0.00098 0.00415
O20 0.00155 -0.00295 0.00200
O21 -0.00015 -0.00728 0.00123
O22 0.00149 0.00150 0.00469
O23 -0.00069 0.00214 -0.00183
O24 0.00076 0.00584 0.00162
O25 -0.00310 0.00091 -0.00497
O26 -0.00418 -0.00885 -0.00032
O27 -0.00207 -0.00262 0.00100
O28 0.00261 -0.00625 -0.00447
O29 -0.00823 -0.00356 -0.00265
O30 0.00499 -0.00119 -0.01070
O31 0.19486 0.23130 -0.01181
O32 0.01997 0.01250 0.00405
P1 0.00105 0.00070 -0.00347
P2 -0.00787 -0.00878 -0.00340
P3 -0.00345 0.00111 -0.00220
P4 0.00043 0.00694 0.00444
P5 -0.13314 -0.17564 0.00864
P6 0.00694 0.01879 -0.00148
P7 -0.00070 -0.00290 -0.00786
P8 -0.00073 0.00309 0.00326
Ca1 -0.00134 0.00022 -0.00005
Ca2 0.00353 -0.00061 -0.00020
Ca3 0.00039 0.00303 -0.00023
Ca4 -0.00174 -0.00697 0.00096
Ca5 -0.00023 0.01082 -0.00059
Ca6 -0.00137 -0.00084 -0.00090
Sc1 -0.00030 0.00382 0.00288
Sc2 0.00846 -0.01795 -0.00703
Sc3 0.00876 -0.01420 0.01251
Sc4 0.00044 0.00301 -0.00395

O31 moved by 0.00011 0.00108 0.01496
O1 -0.00641 -0.00782 0.01516
O2 -0.00554 0.00463 0.01164
O3 -0.00020 -0.00195 0.00216
O4 -0.00224 -0.00169 0.00316
O5 -0.00256 -0.00513 -0.02423
O6 -0.00142 -0.01214 -0.01113
O7 0.00046 0.00083 0.00306
O8 -0.00210 -0.00020 0.00210
O9 0.03311 0.01149 -0.00900
O10 -0.00574 0.01245 0.00203
O11 -0.00756 -0.00531 0.00919
O12 -0.00188 0.01576 0.01024
O13 0.00687 -0.00349 0.01409
O14 0.00124 0.00049 0.00236
O15 0.00369 -0.00335 0.00432
O16 0.00177 0.00155 -0.00665
O17 0.00361 0.00901 -0.00938
O18 -0.02709 -0.01110 -0.00759
O19 0.00320 -0.00318 -0.00609
O20 0.00419 -0.00298 0.01039
O21 -0.00027 -0.00811 0.00466
O22 0.00365 -0.00246 0.00625
O23 -0.00150 0.01040 0.00244
O24 0.00075 -0.01100 0.01152
O25 -0.00114 0.00074 -0.00056
O26 -0.00335 0.00069 -0.00745
O27 -0.00251 -0.00488 -0.00084
O28 0.00246 -0.00494 -0.00005
O29 0.00217 0.00073 0.01142
O30 -0.00245 0.00764 0.00140
O31 0.00679 -0.00651 -0.12582
O32 0.02016 0.01243 0.00845
P1 0.00200 -0.00019 -0.01229
P2 -0.00732 -0.00720 -0.01273
P3 -0.00051 0.00464 -0.01088
P4 0.00008 -0.00618 -0.00870
P5 -0.00715 0.00664 0.12446
P6 -0.00007 0.00206 0.02424
P7 -0.00413 0.01637 -0.00265
P8 -0.00227 -0.00618 -0.01017
Ca1 -0.00116 -0.00029 -0.00706
Ca2 0.00353 -0.00060 -0.00740
Ca3 0.00066 -0.00016 0.00533
Ca4 0.00071 -0.00179 0.01861
Ca5 -0.00049 -0.00387 0.00802
Ca6 -0.00122 0.00173 -0.00889
Sc1 0.00031 0.00280 -0.00610
Sc2 0.00825 0.01308 -0.00774
Sc3 -0.00996 -0.01420 -0.00292
Sc4 -0.00143 0.00072 -0.01043

O31 moved by -0.00011 -0.00108 -0.01496
O1 -0.00619 -0.00362 0.00403
O2 -0.00149 0.00051 0.00080
O3 0.00308 -0.00388 -0.01212
O4 -0.00451 -0.00577 0.00076
O5 0.00291 0.00306 0.02451
O6 0.00376 0.01204 0.00699
O7 -0.00151 -0.00128 -0.00543
O8 -0.00144 0.00864 -0.00404
O9 -0.03292 -0.01172 0.00911
O10 -0.00673 0.01265 -0.00635
O11 0.00440 0.00144 -0.01252
O12 0.00063 -0.01191 -0.00849
O13 -0.00369 0.00555 -0.00317
O14 0.00583 -0.00421 -0.00237
O15 0.00713 -0.00160 -0.00373
O16 0.00166 0.00179 0.00543
O17 0.00125 -0.00854 0.01328
O18 0.02679 0.01048 0.00731
O19 0.00062 0.00320 0.00211
O20 0.00051 -0.00339 -0.00189
O21 -0.00009 -0.00557 -0.00241
O22 -0.00204 0.00448 -0.00135
O23 -0.00082 0.00089 -0.00405
O24 -0.00159 0.01190 -0.01408
O25 -0.00528 0.00217 -0.00976
O26 -0.00364 0.00200 0.00664
O27 0.00028 0.00064 -0.00333
O28 0.00267 -0.00849 -0.00957
O29 -0.01150 -0.00592 -0.00756
O30 0.00657 -0.00463 -0.01127
O31 0.00075 0.00815 0.12356
O32 0.01957 0.01157 -0.00003
P1 0.00029 -0.00013 0.00528
P2 -0.00836 -0.00795 0.00541
P3 -0.00441 -0.00463 0.01137
P4 -0.00004 0.01043 0.00784
P5 0.00484 -0.00751 -0.12021
P6 0.00106 -0.00206 -0.02255
P7 0.00110 -0.01558 0.00168
P8 0.00227 0.00630 0.00776
Ca1 -0.00144 0.00009 0.00624
Ca2 0.00379 0.00149 0.00678
Ca3 0.00086 -0.00629 -0.00369
Ca4 -0.00067 0.00265 -0.01948
Ca5 -0.00044 0.00049 -0.00237
Ca6 -0.00117 0.00039 0.00685
Sc1 -0.00119 0.00159 0.00932
Sc2 -0.01011 -0.01324 0.01222
Sc3 0.00693 0.01213 0.00061
Sc4 0.00171 0.00114 0.00590

O32 moved by 0.01500 -0.00001 0.00002
O1 0.01421 0.02255 -0.00846
O2 -0.00531 0.00441 0.00713
O3 0.00028 -0.00389 -0.00780
O4 -0.00416 -0.00490 0.00144
O5 0.00044 -0.00109 0.00030
O6 0.00121 0.00062 -0.00149
O7 -0.00175 -0.00463 0.00237
O8 -0.00097 0.00711 -0.00177
O9 0.00035 -0.00044 0.00067
O10 0.11492 0.01068 0.01151
O11 0.00052 0.00085 0.00238
O12 -0.00027 0.00098 0.00128
O13 0.00193 0.00170 0.00554
O14 0.00493 -0.00232 -0.00144
O15 0.00780 0.00008 -0.00112
O16 0.00179 0.00193 -0.00051
O17 0.00251 0.00043 0.00215
O18 -0.00026 -0.00041 0.00001
O19 0.00171 -0.00023 -0.00146
O20 -0.00044 -0.00276 0.00472
O21 0.00290 0.00245 -0.00091
O22 0.00237 -0.00089 0.00331
O23 -0.00095 0.00850 0.00043
O24 -0.00100 -0.00130 -0.00164
O25 -0.00485 0.00385 -0.00669
O26 -0.00363 0.00153 -0.00022
O27 -0.00198 -0.00211 -0.00039
O28 0.01284 0.02238 0.01480
O29 -0.00316 -0.00094 0.00129
O30 0.00201 0.00211 -0.00473
O31 0.00189 -0.00050 -0.00072
O32 -0.59321 -0.25026 -0.08439
P1 0.00169 -0.00693 -0.00048
P2 0.41993 0.19462 0.04519
P3 -0.00528 -0.00403 0.00046
P4 -0.00242 0.00492 -0.00168
P5 -0.00012 0.00068 0.00139
P6 0.00060 -0.00063 0.00029
P7 -0.00026 0.00261 -0.00207
P8 -0.00042 -0.00225 -0.00201
Ca1 0.00868 0.00165 0.00098
Ca2 0.01907 0.01088 0.02597
Ca3 0.00075 -0.00389 0.00098
Ca4 0.00003 0.00072 -0.00078
Ca5 -0.00054 -0.00206 0.00219
Ca6 0.00209 0.00104 -0.00937
Sc1 0.00752 -0.00434 0.01071
Sc2 -0.00031 0.00038 -0.00045
Sc3 -0.00111 -0.00088 -0.00036
Sc4 -0.00255 -0.00803 -0.00657

O32 moved by -0.01500 0.00001 -0.00002
O1 -0.02657 -0.03328 0.02730
O2 -0.00174 0.00072 0.00534
O3 0.00253 -0.00183 -0.00201
O4 -0.00260 -0.00257 0.00249
O5 0.00040 -0.00048 -0.00015
O6 0.00117 -0.00062 -0.00260
O7 0.00075 0.00416 -0.00469
O8 -0.00258 0.00141 -0.00016
O9 -0.00028 0.00010 -0.00037
O10 -0.12521 0.01386 -0.01496
O11 -0.00366 -0.00475 -0.00589
O12 -0.00090 0.00269 0.00039
O13 0.00117 0.00041 0.00531
O14 0.00217 -0.00141 0.00143
O15 0.00299 -0.00501 0.00172
O16 0.00167 0.00155 -0.00070
O17 0.00238 0.00012 0.00169
O18 -0.00011 -0.00034 -0.00048
O19 0.00215 0.00024 -0.00265
O20 0.00507 -0.00352 0.00362
O21 -0.00326 -0.01626 0.00316
O22 -0.00077 0.00289 0.00156
O23 -0.00139 0.00286 -0.00206
O24 0.00021 0.00200 -0.00068
O25 -0.00155 -0.00093 -0.00362
O26 -0.00339 0.00120 -0.00058
O27 -0.00024 -0.00215 -0.00385
O28 -0.00810 -0.03564 -0.02431
O29 -0.00611 -0.00425 0.00268
O30 0.00207 0.00098 -0.00513
O31 0.00207 -0.00031 -0.00133
O32 0.59526 0.25100 0.08774
P1 0.00059 0.00662 -0.00659
P2 -0.39880 -0.18600 -0.04721
P3 0.00043 0.00400 -0.00001
P4 0.00245 -0.00064 0.00080
P5 0.00000 -0.00005 0.00258
P6 0.00043 0.00048 0.00143
P7 -0.00281 -0.00166 0.00125
P8 0.00048 0.00231 -0.00035
Ca1 -0.01105 -0.00215 -0.00177
Ca2 -0.01274 -0.01063 -0.02807
Ca3 0.00077 -0.00261 0.00057
Ca4 0.00006 0.00015 -0.00014
Ca5 -0.00040 -0.00145 0.00360
Ca6 -0.00479 0.00110 0.00790
Sc1 -0.00834 0.00867 -0.00747
Sc2 -0.00124 -0.00033 0.00389
Sc3 -0.00150 -0.00058 -0.00074
Sc4 0.00282 0.00991 0.00210

O32 moved by 0.00081 0.01498 -0.00001
O1 0.02652 0.00695 -0.00983
O2 -0.00617 0.01103 0.00874
O3 -0.00341 0.00520 0.00998
O4 -0.00366 -0.00309 0.00029
O5 0.00054 -0.00141 0.00046
O6 0.00127 0.00102 -0.00121
O7 -0.00199 -0.00272 -0.00514
O8 -0.00130 0.01156 -0.00042
O9 0.00048 -0.00090 0.00098
O10 -0.01763 -0.01132 -0.00974
O11 -0.00271 -0.00046 0.00342
O12 -0.00057 -0.00039 -0.00075
O13 0.00257 0.00221 0.00890
O14 0.00425 -0.00141 -0.00252
O15 0.00678 0.00685 -0.00295
O16 0.00183 0.00237 -0.00052
O17 0.00252 0.00060 0.00201
O18 -0.00017 -0.00079 0.00002
O19 0.00150 0.00021 -0.00008
O20 -0.00255 0.00059 -0.00941
O21 0.00342 0.01074 0.00035
O22 0.00358 0.00109 0.00665
O23 -0.00163 0.01184 -0.00018
O24 -0.00066 -0.00257 0.00003
O25 -0.00508 0.00926 -0.00851
O26 -0.00363 0.00181 -0.00024
O27 -0.00140 -0.00107 0.00058
O28 0.04908 0.02759 0.03627
O29 -0.00644 -0.00310 0.00027
O30 0.00210 0.00249 -0.00766
O31 0.00178 -0.00090 -0.00055
O32 -0.26915 -0.23973 -0.06050
P1 0.00407 -0.02096 -0.00164
P2 0.19900 0.20040 0.02460
P3 -0.00069 -0.00790 -0.00776
P4 -0.00072 0.00324 0.00306
P5 -0.00020 0.00135 0.00107
P6 0.00053 -0.00142 0.00025
P7 -0.00152 0.00263 -0.00608
P8 0.00508 -0.00488 0.00505
Ca1 0.00484 -0.01288 0.00290
Ca2 0.01254 0.01574 0.00903
Ca3 0.00066 -0.00509 0.00085
Ca4 0.00008 0.00087 -0.00089
Ca5 -0.00047 -0.00317 0.00216
Ca6 -0.00296 0.01637 0.00433
Sc1 0.00493 -0.01058 0.01359
Sc2 -0.00093 0.00216 -0.00182
Sc3 -0.00135 0.00112 0.00001
Sc4 -0.00298 -0.02057 -0.00747

O32 moved by -0.00081 -0.01498 0.00001
O1 -0.03837 -0.01840 0.02864
O2 -0.00085 -0.00592 0.00367
O3 0.00636 -0.01107 -0.02014
O4 -0.00310 -0.00439 0.00366
O5 0.00029 -0.00016 -0.00030
O6 0.00111 -0.00101 -0.00288
O7 0.00096 0.00223 0.00282
O8 -0.00224 -0.00310 -0.00153
O9 -0.00042 0.00056 -0.00069
O10 0.00449 0.03662 0.00534
O11 -0.00035 -0.00339 -0.00690
O12 -0.00060 0.00406 0.00243
O13 0.00053 -0.00010 0.00191
O14 0.00285 -0.00233 0.00252
O15 0.00406 -0.01188 0.00354
O16 0.00163 0.00110 -0.00068
O17 0.00237 -0.00005 0.00183
O18 -0.00020 0.00004 -0.00049
O19 0.00235 -0.00021 -0.00402
O20 0.00728 -0.00690 0.01803
O21 -0.00388 -0.02455 0.00185
O22 -0.00192 0.00086 -0.00176
O23 -0.00069 -0.00047 -0.00142
O24 -0.00013 0.00324 -0.00240
O25 -0.00136 -0.00637 -0.00181
O26 -0.00339 0.00091 -0.00055
O27 -0.00084 -0.00321 -0.00479
O28 -0.04297 -0.04059 -0.04474
O29 -0.00277 -0.00204 0.00368
O30 0.00197 0.00061 -0.00216
O31 0.00218 0.00009 -0.00150
O32 0.29469 0.26105 0.06717
P1 -0.00180 0.02068 -0.00536
P2 -0.20174 -0.21239 -0.03036
P3 -0.00424 0.00788 0.00829
P4 0.00075 0.00104 -0.00399
P5 0.00008 -0.00073 0.00291
P6 0.00050 0.00128 0.00147
P7 -0.00154 -0.00162 0.00524
P8 -0.00509 0.00489 -0.00745
Ca1 -0.00711 0.01179 -0.00366
Ca2 -0.00546 -0.01475 -0.01003
Ca3 0.00086 -0.00140 0.00071
Ca4 0.00001 0.00001 -0.00003
Ca5 -0.00047 -0.00033 0.00361
Ca6 0.00063 -0.01430 -0.00637
Sc1 -0.00581 0.01502 -0.01038
Sc2 -0.00061 -0.00213 0.00525
Sc3 -0.00125 -0.00260 -0.00110
Sc4 0.00322 0.02242 0.00292

O32 moved by 0.00011 0.00108 0.01496
O1 -0.03145 -0.03034 0.00415
O2 -0.00032 -0.00163 -0.00212
O3 -0.00406 0.00953 0.00547
O4 -0.00385 -0.00616 0.00569
O5 0.00039 -0.00122 0.00282
O6 0.00097 0.00228 0.00256
O7 0.00062 -0.00591 0.00847
O8 -0.00208 0.00697 0.00065
O9 0.00259 -0.00121 0.00546
O10 0.00584 0.00807 -0.03207
O11 -0.00227 -0.00003 0.00536
O12 -0.00030 0.00376 0.00652
O13 0.00363 0.00130 0.01029
O14 0.00418 -0.00272 0.00294
O15 0.00920 0.00050 -0.00726
O16 0.00137 0.00177 0.00291
O17 0.00272 -0.00168 0.00707
O18 -0.00256 0.00108 0.00447
O19 0.00089 0.00115 0.00295
O20 0.00896 -0.01315 0.01390
O21 0.00076 -0.00124 -0.00626
O22 0.00200 0.00471 0.00683
O23 -0.00014 0.00488 0.00091
O24 -0.00046 0.00050 0.00401
O25 -0.00753 0.00459 -0.01305
O26 -0.00345 0.00151 0.00319
O27 -0.00107 -0.00095 0.00054
O28 0.04454 0.04321 0.01123
O29 -0.00493 -0.00483 0.00726
O30 0.00027 0.00107 0.00002
O31 0.00182 -0.00028 0.00324
O32 -0.08549 -0.06553 -0.19233
P1 0.00015 -0.00209 0.01237
P2 0.05444 0.03156 0.10977
P3 -0.00232 -0.00410 -0.00777
P4 -0.00154 0.00358 -0.01054
P5 -0.00010 0.00028 -0.00643
P6 0.00049 -0.00018 -0.00777
P7 -0.00177 -0.00196 -0.00873
P8 -0.00134 0.00327 -0.00809
Ca1 -0.00064 0.00035 0.01588
Ca2 0.02741 0.00944 0.03932
Ca3 0.00117 -0.00300 -0.00460
Ca4 0.00001 0.00064 -0.00612
Ca5 -0.00049 -0.00192 -0.00232
Ca6 -0.01025 0.00658 0.02767
Sc1 -0.00329 0.01165 0.00037
Sc2 -0.00221 -0.00017 -0.00822
Sc3 0.00033 -0.00004 -0.01028
Sc4 -0.00084 -0.01392 -0.00036

O32 moved by -0.00011 -0.00108 -0.01496
O1 0.01887 0.01893 0.01530
O2 -0.00670 0.00672 0.01457
O3 0.00706 -0.01563 -0.01565
O4 -0.00289 -0.00128 -0.00173
O5 0.00045 -0.00035 -0.00267
O6 0.00141 -0.00228 -0.00665
O7 -0.00169 0.00558 -0.01097
O8 -0.00146 0.00142 -0.00259
O9 -0.00252 0.00087 -0.00516
O10 -0.01892 0.01701 0.02733
O11 -0.00082 -0.00385 -0.00888
O12 -0.00088 -0.00007 -0.00485
O13 -0.00052 0.00080 0.00053
O14 0.00287 -0.00100 -0.00289
O15 0.00162 -0.00545 0.00781
O16 0.00208 0.00170 -0.00411
O17 0.00217 0.00222 -0.00322
O18 0.00219 -0.00183 -0.00493
O19 0.00296 -0.00114 -0.00706
O20 -0.00417 0.00661 -0.00523
O21 -0.00113 -0.01248 0.00854
O22 -0.00040 -0.00269 -0.00197
O23 -0.00217 0.00643 -0.00254
O24 -0.00033 0.00022 -0.00634
O25 0.00110 -0.00169 0.00270
O26 -0.00357 0.00121 -0.00398
O27 -0.00115 -0.00332 -0.00480
O28 -0.03875 -0.05569 -0.02069
O29 -0.00434 -0.00039 -0.00327
O30 0.00380 0.00202 -0.00983
O31 0.00213 -0.00053 -0.00529
O32 0.13058 0.09099 0.20161
P1 0.00214 0.00182 -0.01936
P2 -0.07236 -0.04785 -0.11850
P3 -0.00259 0.00413 0.00830
P4 0.00162 0.00065 0.00963
P5 -0.00002 0.00033 0.01039
P6 0.00054 0.00005 0.00947
P7 -0.00131 0.00289 0.00792
P8 0.00135 -0.00319 0.00571
Ca1 -0.00201 -0.00072 -0.01672
Ca2 -0.02195 -0.00955 -0.04163
Ca3 0.00035 -0.00348 0.00614
Ca4 0.00008 0.00023 0.00519
Ca5 -0.00045 -0.00158 0.00809
Ca6 0.00656 -0.00428 -0.02718
Sc1 0.00231 -0.00715 0.00261
Sc2 0.00066 0.00021 0.01166
Sc3 -0.00293 -0.00143 0.00915
Sc4 0.00114 0.01584 -0.00403

P1 moved by 0.01500 -0.00001 0.00002
O1 -0.01164 -0.00356 0.00253
O2 0.10709 -0.07500 -0.09568
O3 0.00234 -0.00365 -0.00836
O4 -0.00303 -0.00275 0.00548
O5 0.00037 -0.00081 0.00081
O6 0.00106 0.00002 -0.00115
O7 0.00121 0.00516 0.00128
O8 -0.00546 0.00039 -0.00191
O9 0.00051 -0.00015 0.00118
O10 -0.00698 0.01281 -0.00322
O11 -0.00136 -0.00239 -0.00312
O12 -0.00039 0.00412 0.00332
O13 0.00126 0.00074 0.00486
O14 0.00288 -0.00113 0.00168
O15 0.37522 0.09990 -0.08200
O16 0.00164 0.00161 0.00057
O17 0.00258 -0.00021 0.00315
O18 -0.00072 -0.00008 0.00079
O19 0.00145 0.00044 0.00029
O20 -0.00073 -0.00562 0.00276
O21 0.09380 -0.03534 0.00948
O22 0.00433 0.00048 0.00823
O23 -0.00659 0.01095 0.00664
O24 0.00024 -0.00109 0.00025
O25 0.21386 0.00450 0.18476
O26 -0.00349 0.00129 0.00066
O27 -0.00533 -0.00082 0.00102
O28 -0.00559 -0.00783 -0.00514
O29 -0.00463 -0.00186 0.00246
O30 0.00041 0.00290 -0.00382
O31 0.00197 -0.00031 -0.00017
O32 0.02043 0.01490 0.00300
P1 -0.94777 0.01474 0.01742
P2 -0.00572 -0.00898 0.00044
P3 -0.00129 0.00308 0.00321
P4 -0.00153 -0.00101 -0.00463
P5 -0.00004 0.00016 0.00013
P6 0.00046 0.00035 -0.00125
P7 -0.00464 -0.00056 -0.00253
P8 0.00516 -0.00574 -0.00030
Ca1 0.05733 0.00544 -0.00102
Ca2 0.00397 -0.00495 0.00444
Ca3 0.00126 -0.00194 -0.00114
Ca4 -0.00002 0.00041 -0.00237
Ca5 -0.00008 -0.00182 0.00112
Ca6 -0.00220 0.00303 -0.00227
Sc1 0.02839 -0.01400 -0.01599
Sc2 -0.00127 -0.00106 0.00108
Sc3 -0.00086 -0.00011 -0.00229
Sc4 0.09213 -0.00468 -0.03472

P1 moved by -0.01500 0.00001 -0.00002
O1 -0.00090 -0.00784 0.01670
O2 -0.11542 0.07815 0.10581
O3 0.00057 -0.00221 -0.00151
O4 -0.00373 -0.00471 -0.00155
O5 0.00047 -0.00078 -0.00064
O6 0.00131 0.00001 -0.00290
O7 -0.00226 -0.00566 -0.00364
O8 0.00195 0.00810 0.00006
O9 -0.00043 -0.00021 -0.00085
O10 -0.00551 0.01221 -0.00114
O11 -0.00175 -0.00147 -0.00031
O12 -0.00078 -0.00047 -0.00164
O13 0.00188 0.00135 0.00604
O14 0.00423 -0.00260 -0.00169
O15 -0.40647 -0.11948 0.09902
O16 0.00182 0.00188 -0.00175
O17 0.00231 0.00076 0.00072
O18 0.00034 -0.00067 -0.00124
O19 0.00237 -0.00043 -0.00435
O20 0.00543 -0.00075 0.00565
O21 -0.09361 0.01741 -0.00576
O22 -0.00261 0.00145 -0.00337
O23 0.00433 0.00054 -0.00825
O24 -0.00105 0.00172 -0.00258
O25 -0.20845 -0.00231 -0.17695
O26 -0.00353 0.00144 -0.00143
O27 0.00297 -0.00352 -0.00507
O28 0.01070 -0.00576 -0.00464
O29 -0.00461 -0.00330 0.00150
O30 0.00366 0.00020 -0.00602
O31 0.00198 -0.00051 -0.00185
O32 0.01931 0.00905 0.00538
P1 0.98123 0.00536 -0.05875
P2 -0.01002 -0.00612 -0.00761
P3 -0.00360 -0.00306 -0.00283
P4 0.00158 0.00530 0.00374
P5 -0.00009 0.00048 0.00380
P6 0.00058 -0.00051 0.00291
P7 0.00169 0.00163 0.00166
P8 -0.00511 0.00571 -0.00203
Ca1 -0.05982 -0.00410 0.00045
Ca2 0.00336 0.00591 -0.00509
Ca3 0.00026 -0.00458 0.00266
Ca4 0.00011 0.00047 0.00141
Ca5 -0.00087 -0.00173 0.00461
Ca6 -0.00019 -0.00087 0.00028
Sc1 -0.02944 0.01826 0.01899
Sc2 -0.00028 0.00112 0.00227
Sc3 -0.00174 -0.00135 0.00116
Sc4 -0.09216 0.00647 0.03065

P1 moved by 0.00081 0.01498 -0.00001
O1 -0.00432 -0.02977 0.02207
O2 -0.06039 0.21052 0.16179
O3 -0.00403 -0.00220 0.01565
O4 -0.00476 -0.00602 -0.00469
O5 0.00069 -0.00193 -0.00005
O6 0.00153 0.00209 -0.00146
O7 -0.00548 -0.01343 -0.00292
O8 0.00368 0.02573 -0.00511
O9 0.00044 -0.00142 0.00073
O10 0.00153 -0.01329 -0.00310
O11 -0.00260 0.00029 0.01032
O12 -0.00046 -0.00458 -0.00320
O13 0.00237 0.00548 0.01078
O14 0.00749 -0.00401 -0.00545
O15 0.13616 0.13816 -0.04088
O16 0.00205 0.00286 -0.00170
O17 0.00246 0.00147 0.00082
O18 0.00033 -0.00124 -0.00084
O19 0.00182 0.00005 -0.00045
O20 -0.00071 -0.00254 -0.00637
O21 -0.02520 0.46845 -0.12005
O22 0.00178 -0.00117 0.00805
O23 -0.00104 0.01387 0.00242
O24 0.00007 -0.00351 -0.00045
O25 -0.00827 0.09714 -0.01627
O26 -0.00390 0.00223 -0.00124
O27 -0.00186 -0.00181 0.00067
O28 0.00367 -0.02047 -0.00626
O29 -0.00609 -0.00253 -0.00251
O30 0.00221 0.00325 -0.00811
O31 0.00164 -0.00125 -0.00094
O32 0.01308 -0.00830 0.00371
P1 -0.04402 -0.96227 -0.00229
P2 -0.00825 0.03496 -0.01503
P3 -0.00154 -0.02816 -0.02342
P4 -0.00065 0.01156 0.00629
P5 -0.00050 0.00221 0.00218
P6 0.00078 -0.00293 0.00191
P7 -0.00398 0.00378 -0.00571
P8 0.00359 -0.00986 0.00914
Ca1 0.01061 0.00671 0.01831
Ca2 0.00514 0.04655 -0.02169
Ca3 0.00009 -0.00741 0.00399
Ca4 0.00016 0.00148 0.00059
Ca5 -0.00034 -0.00323 0.00318
Ca6 -0.00032 0.01689 0.00445
Sc1 -0.02911 0.02920 0.04551
Sc2 0.00014 0.00416 -0.00472
Sc3 -0.00106 0.00114 0.00255
Sc4 0.01536 0.00308 -0.03023

P1 moved by -0.00081 -0.01498 0.00001
O1 -0.00823 0.01826 -0.00269
O2 0.05900 -0.21034 -0.16163
O3 0.00684 -0.00359 -0.02550
O4 -0.00201 -0.00147 0.00860
O5 0.00015 0.00036 0.00020
O6 0.00085 -0.00207 -0.00263
O7 0.00443 0.01295 0.00065
O8 -0.00722 -0.01719 0.00315
O9 -0.00038 0.00108 -0.00044
O10 -0.01394 0.03830 -0.00119
O11 -0.00048 -0.00411 -0.01376
O12 -0.00070 0.00821 0.00488
O13 0.00074 -0.00335 0.00007
O14 -0.00033 0.00025 0.00542
O15 -0.12759 -0.14117 0.04206
O16 0.00140 0.00061 0.00049
O17 0.00244 -0.00091 0.00302
O18 -0.00069 0.00049 0.00037
O19 0.00202 -0.00006 -0.00367
O20 0.00537 -0.00377 0.01479
O21 0.01995 -0.43427 0.10616
O22 -0.00011 0.00306 -0.00322
O23 -0.00130 -0.00244 -0.00399
O24 -0.00087 0.00417 -0.00192
O25 -0.00120 -0.09375 0.00259
O26 -0.00312 0.00050 0.00044
O27 -0.00042 -0.00250 -0.00484
O28 0.00141 0.00694 -0.00347
O29 -0.00315 -0.00262 0.00644
O30 0.00186 -0.00013 -0.00173
O31 0.00231 0.00044 -0.00111
O32 0.02658 0.03230 0.00471
P1 0.05049 0.91626 0.02658
P2 -0.00736 -0.05011 0.00769
P3 -0.00334 0.02800 0.02387
P4 0.00067 -0.00720 -0.00724
P5 0.00037 -0.00158 0.00180
P6 0.00026 0.00278 -0.00019
P7 0.00098 -0.00274 0.00492
P8 -0.00356 0.00976 -0.01148
Ca1 -0.01290 -0.00688 -0.01904
Ca2 0.00212 -0.04550 0.02088
Ca3 0.00143 0.00089 -0.00242
Ca4 -0.00007 -0.00060 -0.00151
Ca5 -0.00061 -0.00028 0.00258
Ca6 -0.00207 -0.01477 -0.00635
Sc1 0.02831 -0.02468 -0.04266
Sc2 -0.00168 -0.00411 0.00812
Sc3 -0.00154 -0.00263 -0.00362
Sc4 -0.01514 -0.00085 0.02576

P1 moved by 0.00011 0.00108 0.01496
O1 -0.00068 -0.02589 0.03796
O2 -0.09052 0.18238 0.32575
O3 0.00200 0.00324 0.00185
O4 -0.00515 -0.00658 -0.00991
O5 0.00050 0.00075 -0.00653
O6 0.00208 -0.00392 -0.01257
O7 -0.00564 -0.01100 -0.00854
O8 0.00061 0.01888 -0.01294
O9 -0.00538 0.00203 -0.01112
O10 -0.00887 0.01255 0.01321
O11 0.00114 0.00349 -0.00733
O12 -0.00053 -0.00630 -0.01155
O13 -0.00310 0.00633 -0.00242
O14 0.00872 -0.00598 -0.00876
O15 -0.11681 -0.03712 0.13677
O16 0.00268 0.00164 -0.00975
O17 0.00137 0.00395 -0.01011
O18 0.00460 -0.00316 -0.00989
O19 0.00472 -0.00055 -0.01523
O20 0.00129 -0.01289 0.00459
O21 0.00815 -0.09393 0.12739
O22 -0.00605 0.01364 -0.01012
O23 0.00025 -0.00778 -0.01474
O24 -0.00032 0.00877 -0.00887
O25 0.18898 -0.00149 0.31309
O26 -0.00372 0.00105 -0.00962
O27 0.00270 0.00341 -0.01588
O28 0.00222 0.01953 0.01968
O29 -0.00828 -0.00813 -0.00335
O30 0.00687 -0.00294 -0.01382
O31 0.00239 -0.00052 -0.00980
O32 0.02240 0.01225 0.01989
P1 0.01548 -0.07287 -0.92804
P2 -0.00501 -0.00660 -0.05873
P3 -0.00017 -0.02424 0.00866
P4 0.00072 0.01349 0.01690
P5 0.00011 -0.00041 0.01991
P6 0.00063 -0.00043 0.02135
P7 -0.00388 -0.00950 0.02449
P8 -0.00199 0.02156 0.01193
Ca1 0.00420 0.02617 -0.04513
Ca2 0.00455 -0.00290 -0.00866
Ca3 -0.00061 -0.00514 0.01753
Ca4 0.00020 -0.00015 0.01330
Ca5 -0.00030 -0.00033 0.01931
Ca6 -0.00205 -0.00234 -0.01291
Sc1 -0.04436 0.04656 0.04629
Sc2 0.00325 0.00061 0.01978
Sc3 -0.00563 -0.00074 0.01729
Sc4 0.02621 -0.04849 0.03938

P1 moved by -0.00011 -0.00108 -0.01496
O1 -0.01191 0.01442 -0.01878
O2 0.09716 -0.19889 -0.33719
O3 0.00088 -0.00911 -0.01191
O4 -0.00163 -0.00082 0.01382
O5 0.00033 -0.00232 0.00668
O6 0.00030 0.00393 0.00849
O7 0.00455 0.01052 0.00616
O8 -0.00410 -0.01036 0.01101
O9 0.00545 -0.00238 0.01142
O10 -0.00358 0.01259 -0.01750
O11 -0.00421 -0.00738 0.00388
O12 -0.00063 0.00993 0.01318
O13 0.00622 -0.00424 0.01327
O14 -0.00154 0.00225 0.00869
O15 0.12701 0.03168 -0.13830
O16 0.00077 0.00184 0.00854
O17 0.00352 -0.00339 0.01395
O18 -0.00497 0.00241 0.00943
O19 -0.00088 0.00057 0.01113
O20 0.00340 0.00649 0.00399
O21 -0.00824 0.07898 -0.12332
O22 0.00781 -0.01164 0.01502
O23 -0.00249 0.01915 0.01316
O24 -0.00048 -0.00808 0.00654
O25 -0.17343 0.00316 -0.30297
O26 -0.00329 0.00167 0.00882
O27 -0.00497 -0.00764 0.01166
O28 0.00286 -0.03294 -0.02922
O29 -0.00095 0.00294 0.00733
O30 -0.00280 0.00601 0.00400
O31 0.00156 -0.00029 0.00775
O32 0.01732 0.01176 -0.01147
P1 -0.04881 0.09780 0.92497
P2 -0.01067 -0.00851 0.05138
P3 -0.00478 0.02436 -0.00814
P4 -0.00071 -0.00925 -0.01775
P5 -0.00023 0.00104 -0.01594
P6 0.00040 0.00028 -0.01964
P7 0.00082 0.01042 -0.02529
P8 0.00198 -0.02143 -0.01435
Ca1 -0.00687 -0.02664 0.04417
Ca2 0.00277 0.00390 0.00814
Ca3 0.00213 -0.00140 -0.01599
Ca4 -0.00011 0.00103 -0.01421
Ca5 -0.00064 -0.00318 -0.01353
Ca6 -0.00035 0.00448 0.01077
Sc1 0.04376 -0.04260 -0.04321
Sc2 -0.00479 -0.00053 -0.01639
Sc3 0.00303 -0.00072 -0.01839
Sc4 -0.02600 0.05012 -0.04390

P2 moved by 0.01500 -0.00001 0.00002
O1 0.11296 0.04648 -0.08317
O2 0.00040 0.00220 0.00088
O3 0.00640 -0.00728 -0.01002
O4 -0.00125 -0.00185 0.00420
O5 0.00041 -0.00079 0.00059
O6 0.00106 -0.00011 -0.00151
O7 0.00105 0.00407 -0.00492
O8 -0.00268 -0.00208 -0.00062
O9 0.00031 -0.00016 0.00080
O10 0.26500 -0.18536 0.05126
O11 -0.00120 -0.00304 -0.00350
O12 -0.00109 0.00347 0.00122
O13 0.00164 0.00006 0.00493
O14 0.00107 -0.00142 0.00219
O15 0.00559 -0.00458 -0.00213
O16 0.00161 0.00162 0.00026
O17 0.00249 -0.00006 0.00272
O18 -0.00047 -0.00027 0.00037
O19 0.00164 0.00021 -0.00085
O20 0.01092 -0.00588 0.00736
O21 -0.00684 -0.00749 0.00174
O22 0.00324 0.00190 0.00423
O23 0.00009 0.00704 0.00042
O24 -0.00044 -0.00016 -0.00013
O25 -0.00466 0.00360 -0.00807
O26 -0.00346 0.00128 0.00034
O27 -0.00131 -0.00204 -0.00144
O28 0.09351 -0.02448 -0.03450
O29 -0.00442 -0.00259 0.00092
O30 0.00165 0.00158 -0.00366
O31 0.00197 -0.00037 -0.00052
O32 0.41028 0.17875 0.04928
P1 0.00330 -0.00069 -0.00070
P2 -0.95019 -0.01776 0.04459
P3 -0.00327 0.00465 0.00184
P4 0.00296 -0.00205 -0.00007
P5 -0.00010 0.00023 0.00078
P6 0.00050 0.00035 -0.00054
P7 -0.00154 0.00049 -0.00275
P8 -0.00261 -0.00208 -0.00036
Ca1 -0.02829 0.00716 -0.00248
Ca2 0.05120 0.00074 0.00150
Ca3 0.00092 -0.00224 -0.00095
Ca4 0.00005 0.00030 -0.00169
Ca5 -0.00049 -0.00198 0.00170
Ca6 0.04977 0.00498 -0.01319
Sc1 -0.01432 0.01092 -0.00568
Sc2 -0.00097 -0.00050 0.00145
Sc3 -0.00036 -0.00014 -0.00154
Sc4 -0.00206 -0.00466 -0.00060

P2 moved by -0.01500 0.00001 -0.00002
O1 -0.12722 -0.05763 0.10133
O2 -0.00751 0.00286 0.01160
O3 -0.00355 0.00152 0.00012
O4 -0.00553 -0.00565 -0.00027
O5 0.00042 -0.00079 -0.00044
O6 0.00132 0.00012 -0.00258
O7 -0.00213 -0.00459 0.00269
O8 -0.00085 0.01059 -0.00133
O9 -0.00024 -0.00018 -0.00049
O10 -0.26364 0.19147 -0.05110
O11 -0.00187 -0.00080 0.00003
O12 -0.00008 0.00019 0.00047
O13 0.00147 0.00206 0.00590
O14 0.00605 -0.00232 -0.00219
O15 0.00527 -0.00041 0.00269
O16 0.00184 0.00185 -0.00146
O17 0.00240 0.00061 0.00113
O18 0.00010 -0.00048 -0.00083
O19 0.00221 -0.00021 -0.00327
O20 -0.00627 -0.00040 0.00105
O21 0.00650 -0.00629 0.00044
O22 -0.00159 0.00004 0.00059
O23 -0.00242 0.00436 -0.00201
O24 -0.00037 0.00085 -0.00223
O25 -0.00179 -0.00068 -0.00227
O26 -0.00356 0.00145 -0.00114
O27 -0.00095 -0.00222 -0.00276
O28 -0.08763 0.00828 0.02150
O29 -0.00480 -0.00257 0.00305
O30 0.00242 0.00152 -0.00617
O31 0.00198 -0.00044 -0.00153
O32 -0.40845 -0.17904 -0.04631
P1 -0.00101 0.00050 -0.00627
P2 0.95959 0.04924 -0.04695
P3 -0.00164 -0.00470 -0.00134
P4 -0.00296 0.00639 -0.00092
P5 -0.00002 0.00039 0.00319
P6 0.00053 -0.00049 0.00225
P7 -0.00146 0.00049 0.00196
P8 0.00265 0.00210 -0.00204
Ca1 0.02576 -0.00742 0.00167
Ca2 -0.04390 -0.00032 -0.00249
Ca3 0.00061 -0.00426 0.00250
Ca4 0.00004 0.00058 0.00076
Ca5 -0.00046 -0.00153 0.00407
Ca6 -0.05226 -0.00323 0.01205
Sc1 0.01357 -0.00652 0.00888
Sc2 -0.00057 0.00053 0.00197
Sc3 -0.00224 -0.00134 0.00043
Sc4 0.00226 0.00649 -0.00395

P2 moved by 0.00081 0.01498 -0.00001
O1 0.06719 0.18960 -0.16961
O2 0.00461 -0.01491 0.00218
O3 0.00386 -0.01406 -0.02316
O4 -0.00192 -0.00305 0.00555
O5 0.00013 0.00077 -0.00020
O6 0.00095 -0.00158 -0.00241
O7 0.00335 0.00977 -0.00101
O8 -0.00311 -0.01182 -0.00037
O9 -0.00026 0.00104 -0.00013
O10 -0.17615 0.28149 -0.04129
O11 -0.00054 -0.00501 -0.00984
O12 -0.00122 0.00662 0.00356
O13 0.00055 -0.00189 0.00001
O14 -0.00042 -0.00247 0.00695
O15 -0.00045 -0.02158 0.00355
O16 0.00134 0.00034 0.00015
O17 0.00232 -0.00139 0.00351
O18 -0.00113 0.00130 0.00083
O19 0.00289 0.00022 -0.00592
O20 0.00525 -0.01285 0.02421
O21 0.00159 -0.03582 0.00411
O22 -0.00589 0.00441 -0.00707
O23 -0.00012 -0.01079 -0.00283
O24 0.00078 0.00985 -0.00175
O25 -0.00097 -0.01724 -0.00103
O26 -0.00310 0.00036 0.00023
O27 0.00089 -0.00448 -0.01052
O28 -0.01657 0.22553 0.20165
O29 -0.00315 -0.00492 0.01137
O30 0.00122 -0.00137 0.00216
O31 0.00244 0.00079 -0.00070
O32 0.22537 0.21626 0.03007
P1 -0.00011 0.04241 -0.00545
P2 -0.09629 -0.97541 -0.01333
P3 -0.00772 0.01933 0.01636
P4 0.00534 -0.00338 -0.00562
P5 0.00033 -0.00236 0.00157
P6 0.00038 0.00299 -0.00047
P7 -0.00361 -0.00800 0.01300
P8 -0.00876 0.01837 -0.02072
Ca1 0.00660 0.07158 -0.00265
Ca2 0.00573 0.00004 0.04289
Ca3 0.00090 0.00042 -0.00128
Ca4 0.00000 -0.00076 -0.00054
Ca5 -0.00029 0.00203 0.00381
Ca6 -0.00472 -0.03304 -0.03973
Sc1 -0.01681 0.03404 -0.03871
Sc2 -0.00074 -0.00350 0.00620
Sc3 -0.00176 -0.00514 -0.00642
Sc4 0.01175 0.05722 0.02882

P2 moved by -0.00081 -0.01498 0.00001
O1 -0.07602 -0.19817 0.17797
O2 -0.01169 0.02009 0.01045
O3 -0.00098 0.00828 0.01341
O4 -0.00483 -0.00439 -0.00162
O5 0.00071 -0.00235 0.00036
O6 0.00143 0.00159 -0.00166
O7 -0.00438 -0.01024 -0.00136
O8 -0.00042 0.02036 -0.00153
O9 0.00034 -0.00139 0.00044
O10 0.18109 -0.27036 0.04126
O11 -0.00258 0.00115 0.00641
O12 0.00005 -0.00299 -0.00191
O13 0.00258 0.00400 0.01089
O14 0.00753 -0.00122 -0.00701
O15 0.01120 0.01661 -0.00307
O16 0.00211 0.00315 -0.00135
O17 0.00257 0.00195 0.00033
O18 0.00076 -0.00206 -0.00129
O19 0.00095 -0.00021 0.00183
O20 -0.00054 0.00650 -0.01593
O21 -0.00198 0.02220 -0.00185
O22 0.00751 -0.00237 0.01195
O23 -0.00221 0.02214 0.00117
O24 -0.00159 -0.00917 -0.00055
O25 -0.00548 0.02019 -0.00939
O26 -0.00392 0.00237 -0.00102
O27 -0.00311 0.00028 0.00633
O28 0.01988 -0.23227 -0.19624
O29 -0.00614 -0.00031 -0.00740
O30 0.00286 0.00445 -0.01204
O31 0.00152 -0.00160 -0.00134
O32 -0.19821 -0.19531 -0.02321
P1 0.00247 -0.04276 -0.00159
P2 0.07382 0.96864 -0.00084
P3 0.00289 -0.01942 -0.01603
P4 -0.00533 0.00765 0.00478
P5 -0.00045 0.00299 0.00238
P6 0.00065 -0.00315 0.00217
P7 0.00057 0.00894 -0.01389
P8 0.00889 -0.01831 0.01849
Ca1 -0.00927 -0.07296 0.00192
Ca2 0.00157 0.00112 -0.04366
Ca3 0.00062 -0.00695 0.00283
Ca4 0.00009 0.00163 -0.00039
Ca5 -0.00066 -0.00556 0.00196
Ca6 0.00228 0.03544 0.03759
Sc1 0.01602 -0.02995 0.04153
Sc2 -0.00081 0.00359 -0.00282
Sc3 -0.00085 0.00371 0.00531
Sc4 -0.01150 -0.05559 -0.03279

P2 moved by 0.00011 0.00108 0.01496
O1 -0.10727 -0.14191 0.34518
O2 -0.02060 0.02605 0.03808
O3 0.00144 -0.00920 -0.00336
O4 -0.00555 -0.00048 -0.01103
O5 0.00053 0.00037 -0.00675
O6 0.00193 -0.00365 -0.01166
O7 -0.00687 -0.00135 -0.01573
O8 0.00067 0.01482 -0.00506
O9 -0.00539 0.00154 -0.01136
O10 0.03098 -0.01053 0.11435
O11 0.00118 -0.00129 -0.00715
O12 -0.00045 -0.00721 -0.01427
O13 -0.00192 0.00306 -0.00160
O14 0.00640 -0.00003 -0.01300
O15 -0.00643 -0.00906 0.02580
O16 0.00267 0.00196 -0.00962
O17 0.00165 0.00445 -0.00943
O18 0.00476 -0.00292 -0.01046
O19 0.00505 -0.00233 -0.01671
O20 0.00198 0.00442 0.00584
O21 -0.00282 -0.00995 0.01536
O22 -0.00715 -0.00285 -0.01458
O23 -0.00268 -0.00463 -0.00703
O24 0.00152 0.00723 -0.01224
O25 0.01075 -0.01241 0.01885
O26 -0.00374 0.00118 -0.00901
O27 0.00054 -0.00584 -0.01459
O28 -0.03572 0.20757 0.38602
O29 -0.00671 -0.00149 -0.00486
O30 0.00541 0.00070 -0.01215
O31 0.00233 -0.00060 -0.01005
O32 0.08394 0.05349 0.11906
P1 0.00515 -0.00869 -0.05789
P2 0.02610 -0.11256 -1.00707
P3 -0.00258 -0.00538 0.00935
P4 -0.00248 0.00610 0.02620
P5 -0.00002 0.00007 0.02080
P6 0.00063 -0.00094 0.02010
P7 -0.00342 -0.00118 0.02862
P8 -0.00117 0.00092 0.01003
Ca1 -0.00409 0.00480 -0.02385
Ca2 -0.00372 0.03141 -0.00568
Ca3 -0.00047 -0.00723 0.01517
Ca4 0.00018 0.00008 0.01427
Ca5 -0.00023 0.00101 0.01661
Ca6 -0.00626 -0.02719 0.00117
Sc1 0.02857 -0.05722 0.04532
Sc2 0.00306 0.00342 0.01898
Sc3 -0.00516 -0.00461 0.01826
Sc4 0.01549 0.07807 0.01272

P2 moved by -0.00011 -0.00108 -0.01496
O1 0.10591 0.14969 -0.35202
O2 0.01361 -0.02096 -0.02568
O3 0.00146 0.00351 -0.00660
O4 -0.00126 -0.00703 0.01490
O5 0.00031 -0.00195 0.00690
O6 0.00045 0.00366 0.00757
O7 0.00585 0.00077 0.01345
O8 -0.00421 -0.00623 0.00310
O9 0.00546 -0.00188 0.01167
O10 -0.04576 0.03823 -0.11991
O11 -0.00427 -0.00253 0.00370
O12 -0.00071 0.01084 0.01594
O13 0.00502 -0.00093 0.01244
O14 0.00071 -0.00376 0.01299
O15 0.01722 0.00408 -0.02521
O16 0.00078 0.00151 0.00842
O17 0.00324 -0.00389 0.01327
O18 -0.00512 0.00217 0.00998
O19 -0.00121 0.00233 0.01262
O20 0.00271 -0.01063 0.00268
O21 0.00246 -0.00377 -0.01318
O22 0.00876 0.00472 0.01944
O23 0.00035 0.01615 0.00550
O24 -0.00228 -0.00657 0.00988
O25 -0.01719 0.01530 -0.02917
O26 -0.00328 0.00154 0.00821
O27 -0.00281 0.00153 0.01043
O28 0.03672 -0.19477 -0.36431
O29 -0.00254 -0.00364 0.00881
O30 -0.00135 0.00242 0.00233
O31 0.00162 -0.00021 0.00800
O32 -0.04133 -0.02760 -0.10910
P1 -0.00286 0.00835 0.05087
P2 -0.04965 0.04699 0.99423
P3 -0.00229 0.00521 -0.00893
P4 0.00253 -0.00172 -0.02718
P5 -0.00010 0.00057 -0.01683
P6 0.00040 0.00079 -0.01839
P7 0.00040 0.00223 -0.02944
P8 0.00124 -0.00105 -0.01233
Ca1 0.00149 -0.00479 0.02304
Ca2 0.01124 -0.03073 0.00518
Ca3 0.00199 0.00072 -0.01360
Ca4 -0.00008 0.00081 -0.01520
Ca5 -0.00071 -0.00452 -0.01086
Ca6 0.00374 0.02911 -0.00325
Sc1 -0.02937 0.06207 -0.04220
Sc2 -0.00460 -0.00338 -0.01559
Sc3 0.00256 0.00311 -0.01935
Sc4 -0.01526 -0.07594 -0.01726

P3 moved by 0.01500 -0.00001 0.00002
O1 -0.00635 -0.00283 0.00627
O2 -0.00281 0.00078 0.00394
O3 0.13760 -0.07739 -0.12281
O4 -0.00461 -0.00573 0.00287
O5 0.00071 -0.00144 0.00093
O6 -0.00145 0.00635 0.00402
O7 -0.00297 -0.00051 -0.00210
O8 0.08071 -0.01953 0.00066
O9 0.00656 0.00093 0.00415
O10 -0.00462 0.01522 -0.00135
O11 0.31348 0.10697 -0.04350
O12 -0.00549 -0.00205 0.00263
O13 0.16769 -0.01640 0.15489
O14 0.00354 -0.00533 -0.00002
O15 0.00604 -0.00333 -0.00016
O16 0.00243 0.00221 -0.00039
O17 0.00237 0.00074 0.00350
O18 -0.00105 0.00014 0.00165
O19 0.00179 -0.00006 -0.00129
O20 0.00239 -0.00278 0.00631
O21 -0.00328 -0.00679 -0.00161
O22 0.00101 0.00100 0.00303
O23 -0.00107 0.00554 -0.00024
O24 -0.00045 0.00023 -0.00056
O25 -0.00419 0.00089 -0.00556
O26 -0.00568 0.00106 -0.00121
O27 -0.00128 -0.00225 -0.00162
O28 0.00262 -0.00615 -0.00487
O29 -0.00419 -0.00244 0.00291
O30 0.00171 0.00162 -0.00402
O31 -0.00042 0.00073 0.00078
O32 0.01698 0.01392 0.00421
P1 0.00230 0.00055 -0.00117
P2 -0.00865 -0.01281 -0.00341
P3 -0.79230 -0.00458 0.03092
P4 0.00315 0.00820 0.00132
P5 -0.00234 -0.00068 0.00092
P6 0.00358 -0.00321 -0.00143
P7 -0.00145 0.00056 -0.00158
P8 -0.00080 0.00035 -0.00327
Ca1 -0.00244 0.00241 -0.00973
Ca2 0.02694 0.00626 0.01820
Ca3 -0.01113 0.00727 0.00067
Ca4 0.00016 0.00135 -0.00232
Ca5 -0.00070 -0.00137 0.00247
Ca6 -0.00115 0.00069 -0.00186
Sc1 -0.00157 0.00285 0.00545
Sc2 0.08923 -0.01125 -0.04146
Sc3 -0.00057 -0.00125 -0.00219
Sc4 0.00000 0.00133 -0.00302

P3 moved by -0.01500 0.00001 -0.00002
O1 -0.00624 -0.00863 0.01295
O2 -0.00429 0.00443 0.00849
O3 -0.13272 0.07299 0.11469
O4 -0.00215 -0.00165 0.00111
O5 0.00013 -0.00009 -0.00079
O6 0.00374 -0.00644 -0.00802
O7 0.00190 0.00003 -0.00021
O8 -0.08488 0.03200 -0.00332
O9 -0.00659 -0.00123 -0.00389
O10 -0.00783 0.00986 -0.00298
O11 -0.28392 -0.09439 0.03074
O12 0.00433 0.00590 -0.00088
O13 -0.17149 0.02064 -0.15816
O14 0.00355 0.00160 0.00006
O15 0.00483 -0.00158 0.00070
O16 0.00102 0.00127 -0.00081
O17 0.00252 -0.00019 0.00035
O18 0.00072 -0.00090 -0.00215
O19 0.00207 0.00007 -0.00285
O20 0.00231 -0.00357 0.00218
O21 0.00293 -0.00679 0.00367
O22 0.00060 0.00099 0.00181
O23 -0.00126 0.00579 -0.00141
O24 -0.00034 0.00048 -0.00182
O25 -0.00228 0.00207 -0.00484
O26 -0.00135 0.00167 0.00042
O27 -0.00093 -0.00201 -0.00265
O28 0.00250 -0.00731 -0.00477
O29 -0.00506 -0.00274 0.00103
O30 0.00237 0.00146 -0.00583
O31 0.00442 -0.00150 -0.00296
O32 0.02269 0.01007 0.00420
P1 -0.00002 -0.00109 -0.00571
P2 -0.00702 -0.00230 -0.00392
P3 0.75969 -0.02029 -0.00789
P4 -0.00314 -0.00408 -0.00236
P5 0.00214 0.00124 0.00312
P6 -0.00255 0.00306 0.00313
P7 -0.00162 0.00039 0.00081
P8 0.00079 -0.00027 0.00091
Ca1 -0.00013 -0.00262 0.00894
Ca2 -0.01953 -0.00479 -0.01836
Ca3 0.01270 -0.01373 0.00087
Ca4 -0.00006 -0.00053 0.00142
Ca5 -0.00024 -0.00214 0.00333
Ca6 -0.00124 0.00145 -0.00015
Sc1 0.00082 0.00147 -0.00230
Sc2 -0.09018 0.01161 0.04428
Sc3 -0.00203 -0.00020 0.00117
Sc4 0.00028 0.00050 -0.00139

P3 moved by 0.00081 0.01498 -0.00001
O1 -0.00293 -0.02405 0.02326
O2 -0.01413 0.00750 0.02864
O3 -0.07199 0.19491 0.17056
O4 -0.01226 -0.02238 -0.00373
O5 0.00122 -0.00474 0.00131
O6 0.00644 0.01400 0.00205
O7 -0.00501 -0.02273 0.00113
O8 -0.03463 0.42071 -0.05655
O9 0.00432 -0.00391 0.00876
O10 -0.00539 0.00545 -0.00532
O11 0.12436 0.13438 -0.01671
O12 0.00070 -0.01946 -0.00591
O13 -0.02404 0.10114 -0.01449
O14 0.01198 -0.02255 -0.00562
O15 0.00392 0.00249 0.00802
O16 0.00485 0.00250 -0.00513
O17 0.00173 0.00307 0.00068
O18 -0.00151 0.00016 0.00339
O19 0.00197 -0.00080 -0.00165
O20 0.00250 -0.00293 0.00195
O21 0.00240 0.01097 -0.00372
O22 0.00154 -0.00019 0.00361
O23 -0.00138 0.00774 0.00010
O24 -0.00034 -0.00112 -0.00031
O25 -0.00091 0.00638 -0.00028
O26 -0.00729 0.00385 -0.00468
O27 -0.00172 -0.00280 -0.00096
O28 0.00174 -0.01128 -0.00467
O29 -0.00440 -0.00184 0.00210
O30 0.00165 0.00268 -0.00511
O31 0.00110 -0.00143 0.00378
O32 0.01570 0.00444 0.00065
P1 0.00428 -0.02832 -0.02566
P2 -0.00319 0.01125 -0.01032
P3 -0.04130 -0.91539 -0.10029
P4 -0.00740 0.03956 0.00475
P5 -0.00283 0.00482 -0.00625
P6 0.00302 -0.00915 0.00060
P7 -0.00155 0.00257 -0.00208
P8 0.00088 -0.00305 -0.00021
Ca1 -0.00057 -0.01287 0.01055
Ca2 0.00905 0.02205 0.02481
Ca3 0.00548 0.00928 0.05270
Ca4 0.00024 0.00556 -0.00018
Ca5 -0.00049 -0.00123 0.00409
Ca6 -0.00119 0.00263 0.00031
Sc1 0.02343 0.08571 -0.02384
Sc2 0.01236 0.00659 -0.04367
Sc3 -0.00090 -0.00326 -0.00249
Sc4 0.00047 0.00307 -0.00797

P3 moved by -0.00081 -0.01498 0.00001
O1 -0.00963 0.01256 -0.00409
O2 0.00708 -0.00235 -0.01625
O3 0.07129 -0.19951 -0.17147
O4 0.00552 0.01501 0.00767
O5 -0.00039 0.00321 -0.00116
O6 -0.00410 -0.01411 -0.00616
O7 0.00394 0.02212 -0.00349
O8 0.03529 -0.46435 0.06335
O9 -0.00433 0.00365 -0.00850
O10 -0.00707 0.01967 0.00098
O11 -0.12077 -0.13743 0.01169
O12 -0.00185 0.02322 0.00768
O13 0.02952 -0.10033 0.02852
O14 -0.00490 0.01880 0.00559
O15 0.00690 -0.00747 -0.00746
O16 -0.00142 0.00094 0.00396
O17 0.00316 -0.00254 0.00317
O18 0.00115 -0.00091 -0.00386
O19 0.00189 0.00081 -0.00245
O20 0.00221 -0.00342 0.00659
O21 -0.00277 -0.02467 0.00597
O22 0.00008 0.00217 0.00126
O23 -0.00094 0.00359 -0.00172
O24 -0.00045 0.00182 -0.00204
O25 -0.00552 -0.00349 -0.01006
O26 0.00030 -0.00115 0.00391
O27 -0.00050 -0.00147 -0.00328
O28 0.00339 -0.00217 -0.00498
O29 -0.00484 -0.00333 0.00187
O30 0.00243 0.00041 -0.00471
O31 0.00289 0.00065 -0.00589
O32 0.02402 0.01958 0.00771
P1 -0.00200 0.02809 0.01872
P2 -0.01248 -0.02640 0.00310
P3 0.02650 0.96769 0.08174
P4 0.00747 -0.03535 -0.00575
P5 0.00268 -0.00425 0.01024
P6 -0.00200 0.00909 0.00113
P7 -0.00152 -0.00161 0.00126
P8 -0.00090 0.00312 -0.00221
Ca1 -0.00202 0.01264 -0.01135
Ca2 -0.00163 -0.02126 -0.02519
Ca3 -0.00397 -0.01602 -0.05185
Ca4 -0.00015 -0.00472 -0.00078
Ca5 -0.00046 -0.00227 0.00168
Ca6 -0.00119 -0.00051 -0.00233
Sc1 -0.02420 -0.08154 0.02718
Sc2 -0.01380 -0.00681 0.04712
Sc3 -0.00170 0.00179 0.00141
Sc4 -0.00020 -0.00121 0.00350

P3 moved by 0.00011 0.00108 0.01496
O1 -0.00565 -0.01507 0.01523
O2 -0.00749 0.01248 0.01397
O3 -0.13724 0.20735 0.43946
O4 -0.00348 -0.00796 0.01680
O5 -0.00077 0.00417 -0.00595
O6 0.00088 -0.01446 -0.01975
O7 0.00349 -0.00852 0.01774
O8 -0.00042 -0.01858 0.10831
O9 -0.00713 0.01125 -0.01806
O10 -0.00755 0.00383 -0.01074
O11 -0.07432 -0.01707 0.13038
O12 -0.00265 0.02272 0.01335
O13 0.15022 -0.01556 0.31957
O14 -0.00125 0.00200 0.01386
O15 0.00771 0.00559 -0.00696
O16 0.00105 -0.00351 -0.00542
O17 0.00175 0.00220 -0.01077
O18 0.00508 -0.00317 -0.01204
O19 0.00426 -0.00143 -0.01270
O20 0.00002 -0.00286 -0.01035
O21 -0.00012 0.00668 -0.01130
O22 -0.00352 0.00211 -0.00807
O23 -0.00150 0.00258 -0.00986
O24 0.00011 0.00410 -0.01033
O25 -0.00722 0.00873 -0.01383
O26 -0.00170 -0.00339 -0.00807
O27 0.00161 -0.00107 -0.01171
O28 0.00213 -0.01282 -0.01233
O29 -0.00829 -0.00381 -0.00861
O30 0.00653 0.00051 -0.01643
O31 0.00120 0.00201 -0.01198
O32 0.01980 0.00343 -0.00346
P1 0.00438 -0.02610 0.00498
P2 -0.00593 0.00990 0.00376
P3 0.03274 -0.17629 -1.03880
P4 0.00191 -0.00650 -0.03537
P5 0.00227 -0.00597 0.02672
P6 0.00038 0.01370 0.02591
P7 -0.00256 -0.00178 0.01848
P8 0.00283 0.00142 0.02025
Ca1 -0.00269 -0.00260 0.04179
Ca2 0.00131 0.02560 -0.01005
Ca3 0.00027 0.04216 0.00719
Ca4 -0.00067 -0.00288 0.00584
Ca5 -0.00057 -0.00085 0.01574
Ca6 -0.00121 0.00252 0.01265
Sc1 -0.00002 -0.00275 -0.02328
Sc2 0.03488 -0.04085 0.03451
Sc3 -0.00535 -0.00026 0.02150
Sc4 0.00247 -0.00093 0.01820

P3 moved by -0.00011 -0.00108 -0.01496
O1 -0.00694 0.00359 0.00408
O2 0.00040 -0.00723 -0.00139
O3 0.12402 -0.18984 -0.41590
O4 -0.00325 0.00053 -0.01292
O5 0.00161 -0.00573 0.00609
O6 0.00139 0.01439 0.01567
O7 -0.00454 0.00808 -0.02007
O8 -0.00349 0.03087 -0.11111
O9 0.00702 -0.01161 0.01831
O10 -0.00492 0.02119 0.00645
O11 0.06966 0.01278 -0.13213
O12 0.00150 -0.01903 -0.01174
O13 -0.16847 0.02180 -0.33382
O14 0.00832 -0.00571 -0.01390
O15 0.00310 -0.01047 0.00752
O16 0.00241 0.00700 0.00420
O17 0.00314 -0.00165 0.01461
O18 -0.00543 0.00241 0.01155
O19 -0.00040 0.00144 0.00859
O20 0.00469 -0.00352 0.01882
O21 -0.00028 -0.02028 0.01348
O22 0.00514 -0.00012 0.01294
O23 -0.00082 0.00876 0.00823
O24 -0.00090 -0.00341 0.00797
O25 0.00079 -0.00576 0.00348
O26 -0.00531 0.00614 0.00729
O27 -0.00382 -0.00318 0.00746
O28 0.00300 -0.00060 0.00274
O29 -0.00096 -0.00137 0.01257
O30 -0.00245 0.00257 0.00660
O31 0.00278 -0.00284 0.00990
O32 0.01993 0.02057 0.01197
P1 -0.00205 0.02552 -0.01202
P2 -0.00977 -0.02498 -0.01120
P3 0.00196 0.14561 1.03013
P4 -0.00187 0.01071 0.03452
P5 -0.00242 0.00662 -0.02275
P6 0.00061 -0.01390 -0.02423
P7 -0.00052 0.00275 -0.01930
P8 -0.00283 -0.00136 -0.02263
Ca1 0.00004 0.00249 -0.04215
Ca2 0.00616 -0.02440 0.00930
Ca3 0.00119 -0.04940 -0.00590
Ca4 0.00076 0.00373 -0.00672
Ca5 -0.00037 -0.00267 -0.00996
Ca6 -0.00118 -0.00038 -0.01470
Sc1 -0.00086 0.00711 0.02630
Sc2 -0.03631 0.04123 -0.03100
Sc3 0.00275 -0.00120 -0.02259
Sc4 -0.00221 0.00273 -0.02266

P4 moved by 0.01500 -0.00001 0.00002
O1 -0.00848 -0.00738 0.01709
O2 -0.00615 0.00300 0.00693
O3 -0.00086 0.00155 -0.00373
O4 0.17546 0.16761 -0.03912
O5 -0.00043 -0.00093 -0.00016
O6 0.00369 0.00058 0.00122
O7 0.12883 -0.04766 0.12101
O8 -0.00738 0.01888 0.00047
O9 0.00380 -0.00099 0.00087
O10 -0.00574 0.01130 -0.00234
O11 0.00009 -0.00299 -0.00226
O12 0.08003 -0.02740 -0.03181
O13 -0.00188 0.00335 0.00365
O14 0.41774 -0.08422 -0.01686
O15 0.00572 -0.00198 0.00062
O16 0.00645 0.00587 -0.00419
O17 0.00298 0.00195 0.00154
O18 -0.00024 -0.00032 -0.00049
O19 0.00198 -0.00028 -0.00192
O20 0.00226 -0.00308 0.00399
O21 -0.00005 -0.00520 0.00033
O22 0.00081 0.00097 0.00240
O23 -0.00119 0.00577 -0.00086
O24 -0.00040 0.00033 -0.00124
O25 -0.00338 0.00168 -0.00572
O26 -0.00448 0.00049 0.00078
O27 -0.00114 -0.00210 -0.00214
O28 0.00197 -0.00733 -0.00346
O29 -0.00466 -0.00258 0.00184
O30 0.00206 0.00157 -0.00500
O31 0.00182 -0.00080 -0.00094
O32 0.01743 0.01139 0.00267
P1 -0.00040 -0.00078 -0.00276
P2 -0.00488 -0.00240 -0.00651
P3 0.00067 -0.00766 0.00264
P4 -0.91981 -0.01035 -0.05803
P5 0.00072 0.00108 0.00251
P6 -0.00424 -0.00421 -0.00381
P7 -0.00145 0.00048 -0.00038
P8 0.00013 -0.00010 -0.00092
Ca1 -0.00115 -0.00072 -0.00044
Ca2 -0.00365 -0.00260 -0.00020
Ca3 0.03223 -0.01732 0.00986
Ca4 -0.00441 0.00275 0.00133
Ca5 0.00003 -0.00187 0.00336
Ca6 -0.00129 0.00124 -0.00047
Sc1 0.10754 0.00388 0.01160
Sc2 -0.00548 -0.00217 0.00190
Sc3 -0.00144 -0.00090 -0.00050
Sc4 0.00025 0.00057 -0.00238

P4 moved by -0.01500 0.00001 -0.00002
O1 -0.00407 -0.00414 0.00205
O2 -0.00098 0.00226 0.00568
O3 0.00376 -0.00735 -0.00627
O4 -0.17709 -0.16237 0.04066
O5 0.00128 -0.00062 0.00035
O6 -0.00134 -0.00061 -0.00534
O7 -0.13088 0.04590 -0.11966
O8 0.00392 -0.01041 -0.00246
O9 -0.00378 0.00070 -0.00052
O10 -0.00673 0.01380 -0.00198
O11 -0.00320 -0.00082 -0.00119
O12 -0.08265 0.03356 0.03593
O13 0.00502 -0.00121 0.00718
O14 -0.46276 0.09635 0.02159
O15 0.00508 -0.00296 -0.00001
O16 -0.00305 -0.00244 0.00303
O17 0.00191 -0.00143 0.00232
O18 -0.00014 -0.00041 0.00006
O19 0.00187 0.00029 -0.00218
O20 0.00246 -0.00328 0.00455
O21 -0.00031 -0.00844 0.00192
O22 0.00082 0.00100 0.00250
O23 -0.00113 0.00558 -0.00074
O24 -0.00040 0.00035 -0.00110
O25 -0.00302 0.00124 -0.00457
O26 -0.00254 0.00221 -0.00157
O27 -0.00108 -0.00216 -0.00207
O28 0.00316 -0.00612 -0.00617
O29 -0.00457 -0.00259 0.00216
O30 0.00201 0.00153 -0.00480
O31 0.00217 0.00000 -0.00112
O32 0.02231 0.01260 0.00575
P1 0.00273 0.00037 -0.00435
P2 -0.01082 -0.01276 -0.00077
P3 -0.00561 0.00758 -0.00211
P4 0.96906 -0.01641 0.04776
P5 -0.00088 -0.00051 0.00137
P6 0.00529 0.00413 0.00554
P7 -0.00162 0.00051 -0.00048
P8 -0.00014 0.00015 -0.00152
Ca1 -0.00145 0.00049 -0.00037
Ca2 0.01102 0.00348 -0.00037
Ca3 -0.03084 0.01128 -0.00844
Ca4 0.00454 -0.00188 -0.00227
Ca5 -0.00097 -0.00164 0.00238
Ca6 -0.00109 0.00089 -0.00159
Sc1 -0.10814 0.00134 -0.00755
Sc2 0.00403 0.00224 0.00157
Sc3 -0.00115 -0.00058 -0.00064
Sc4 0.00002 0.00130 -0.00216

P4 moved by 0.00081 0.01498 -0.00001
O1 -0.00728 0.00741 0.00050
O2 0.00194 -0.00096 -0.00735
O3 0.00167 -0.01084 -0.00272
O4 0.17410 0.35318 -0.07000
O5 0.00235 0.00409 -0.00538
O6 -0.00259 -0.02011 -0.00108
O7 -0.02714 0.16169 -0.11979
O8 -0.00350 -0.01919 -0.00313
O9 -0.00785 -0.00621 -0.01152
O10 -0.00706 0.01427 -0.00282
O11 -0.01292 -0.01854 0.00728
O12 -0.03229 0.25736 0.17691
O13 0.00839 -0.01795 0.01139
O14 -0.08433 0.11312 0.00077
O15 0.00735 -0.00326 -0.00325
O16 0.00029 0.00523 0.01047
O17 0.00362 -0.00480 0.00670
O18 0.00312 -0.00340 -0.00721
O19 0.00211 0.00279 -0.00664
O20 0.00205 -0.00361 0.00310
O21 0.00010 -0.01173 0.00111
O22 -0.00024 0.00169 -0.00009
O23 -0.00116 0.00449 -0.00205
O24 -0.00043 0.00123 -0.00359
O25 -0.00484 0.00022 -0.00946
O26 -0.00102 -0.00185 0.00905
O27 0.00018 -0.00104 -0.00419
O28 0.00303 -0.00574 -0.00627
O29 -0.00572 -0.00379 0.00018
O30 0.00290 -0.00017 -0.00583
O31 0.00111 -0.00517 -0.00900
O32 0.02249 0.01289 0.00551
P1 -0.00210 0.00931 0.00723
P2 -0.01189 -0.01252 0.00044
P3 0.00383 0.03667 -0.01089
P4 -0.06356 -0.91880 -0.03463
P5 0.00044 0.00022 0.01962
P6 -0.00541 0.01225 -0.01055
P7 -0.00252 -0.00092 0.00477
P8 0.00060 0.00199 0.00089
Ca1 -0.00135 0.00278 0.00000
Ca2 0.00623 0.01312 -0.02106
Ca3 0.01187 0.02453 -0.02562
Ca4 0.00324 -0.01658 0.01817
Ca5 -0.00029 -0.00541 0.00001
Ca6 -0.00110 0.00104 0.00049
Sc1 0.01671 -0.03256 0.07909
Sc2 0.00795 0.07742 0.01282
Sc3 -0.00193 0.00699 0.00446
Sc4 0.00084 -0.00089 0.00310

P4 moved by -0.00081 -0.01498 0.00001
O1 -0.00528 -0.01896 0.01884
O2 -0.00909 0.00623 0.01986
O3 0.00121 0.00502 -0.00734
O4 -0.15805 -0.33232 0.06747
O5 -0.00150 -0.00566 0.00551
O6 0.00497 0.02012 -0.00288
O7 0.02746 -0.16092 0.11965
O8 0.00009 0.02780 0.00109
O9 0.00794 0.00583 0.01187
O10 -0.00539 0.01078 -0.00149
O11 0.00994 0.01478 -0.01073
O12 0.03489 -0.26802 -0.19413
O13 -0.00528 0.02009 -0.00053
O14 0.09301 -0.11881 -0.00108
O15 0.00346 -0.00166 0.00384
O16 0.00319 -0.00171 -0.01162
O17 0.00127 0.00533 -0.00280
O18 -0.00348 0.00264 0.00675
O19 0.00174 -0.00276 0.00254
O20 0.00266 -0.00276 0.00542
O21 -0.00047 -0.00190 0.00110
O22 0.00186 0.00029 0.00498
O23 -0.00116 0.00686 0.00044
O24 -0.00036 -0.00054 0.00125
O25 -0.00158 0.00271 -0.00087
O26 -0.00601 0.00459 -0.00981
O27 -0.00240 -0.00322 -0.00004
O28 0.00209 -0.00771 -0.00332
O29 -0.00351 -0.00139 0.00380
O30 0.00117 0.00326 -0.00398
O31 0.00286 0.00431 0.00691
O32 0.01721 0.01106 0.00291
P1 0.00439 -0.00973 -0.01426
P2 -0.00376 -0.00251 -0.00787
P3 -0.00884 -0.03674 0.01151
P4 0.03378 0.91015 0.05719
P5 -0.00062 0.00043 -0.01567
P6 0.00646 -0.01243 0.01211
P7 -0.00055 0.00189 -0.00562
P8 -0.00061 -0.00193 -0.00333
Ca1 -0.00125 -0.00298 -0.00077
Ca2 0.00104 -0.01225 0.02080
Ca3 -0.01039 -0.03092 0.02695
Ca4 -0.00315 0.01745 -0.01907
Ca5 -0.00066 0.00188 0.00574
Ca6 -0.00129 0.00110 -0.00255
Sc1 -0.01736 0.03641 -0.07570
Sc2 -0.00944 -0.07749 -0.00991
Sc3 -0.00066 -0.00844 -0.00558
Sc4 -0.00057 0.00271 -0.00761

P4 moved by 0.00011 0.00108 0.01496
O1 -0.00387 -0.00472 -0.00590
O2 -0.00138 -0.01048 -0.00558
O3 -0.00424 0.00593 0.00739
O4 -0.02126 -0.04205 0.12143
O5 0.00277 -0.00113 -0.00840
O6 -0.00093 -0.00797 -0.00355
O7 0.11979 -0.12987 0.39616
O8 -0.00223 -0.01109 0.01396
O9 -0.00747 -0.00726 -0.01036
O10 -0.00703 0.01566 -0.01052
O11 -0.01052 -0.00631 0.02249
O12 -0.04135 0.18452 0.29674
O13 0.01467 -0.00981 0.02572
O14 -0.03383 0.01024 0.10878
O15 0.00906 -0.00266 -0.00739
O16 0.00006 0.01177 -0.00563
O17 0.00327 0.00378 -0.00505
O18 0.00545 -0.00519 -0.01075
O19 0.00436 -0.00013 -0.01538
O20 0.00004 -0.00140 -0.00563
O21 0.00054 -0.00560 -0.00236
O22 -0.00339 0.00146 -0.00843
O23 -0.00147 0.00239 -0.00855
O24 0.00005 0.00312 -0.00989
O25 -0.00703 0.00174 -0.01473
O26 -0.00086 0.00341 -0.00081
O27 0.00183 -0.00127 -0.01173
O28 0.00255 -0.01226 -0.01749
O29 -0.00747 -0.00365 -0.00692
O30 0.00585 0.00020 -0.01395
O31 0.00076 -0.00553 -0.00956
O32 0.01882 0.01566 -0.00604
P1 -0.00331 0.00753 0.01412
P2 -0.00773 -0.01312 0.02369
P3 -0.00011 0.00773 -0.03591
P4 -0.07003 -0.08597 -0.93970
P5 -0.00127 0.00602 0.02212
P6 -0.00615 -0.00926 0.00887
P7 -0.00339 -0.00045 0.01970
P8 0.00148 0.00202 0.01529
Ca1 -0.00143 -0.00181 0.00445
Ca2 -0.00389 -0.03399 0.01055
Ca3 0.00297 -0.00722 -0.01570
Ca4 0.00413 -0.00096 0.03715
Ca5 0.00030 -0.00364 0.01378
Ca6 -0.00137 0.00049 0.01309
Sc1 0.04857 0.07302 -0.00262
Sc2 0.00760 0.06289 -0.01236
Sc3 -0.00469 0.00244 0.01746
Sc4 0.00276 0.00276 0.01790

P4 moved by -0.00011 -0.00108 -0.01496
O1 -0.00860 -0.00679 0.02520
O2 -0.00578 0.01556 0.01807
O3 0.00712 -0.01173 -0.01728
O4 0.01262 0.03170 -0.11619
O5 -0.00197 -0.00035 0.00858
O6 0.00328 0.00779 -0.00072
O7 -0.10532 0.11420 -0.36765
O8 -0.00130 0.01960 -0.01586
O9 0.00749 0.00704 0.01057
O10 -0.00544 0.00944 0.00621
O11 0.00744 0.00246 -0.02590
O12 0.04446 -0.20407 -0.31391
O13 -0.01152 0.01190 -0.01488
O14 0.04489 -0.01536 -0.10961
O15 0.00176 -0.00230 0.00798
O16 0.00340 -0.00855 0.00446
O17 0.00160 -0.00330 0.00889
O18 -0.00581 0.00448 0.01026
O19 -0.00052 0.00014 0.01134
O20 0.00468 -0.00496 0.01416
O21 -0.00090 -0.00809 0.00462
O22 0.00501 0.00053 0.01333
O23 -0.00085 0.00895 0.00694
O24 -0.00084 -0.00242 0.00755
O25 0.00062 0.00117 0.00441
O26 -0.00618 -0.00075 -0.00003
O27 -0.00406 -0.00299 0.00751
O28 0.00257 -0.00118 0.00788
O29 -0.00176 -0.00153 0.01090
O30 -0.00178 0.00288 0.00414
O31 0.00322 0.00477 0.00742
O32 0.02090 0.00836 0.01447
P1 0.00557 -0.00782 -0.02114
P2 -0.00792 -0.00204 -0.03101
P3 -0.00482 -0.00777 0.03636
P4 0.04737 0.13312 0.92655
P5 0.00115 -0.00556 -0.01808
P6 0.00728 0.00943 -0.00705
P7 0.00033 0.00139 -0.02058
P8 -0.00150 -0.00195 -0.01772
Ca1 -0.00117 0.00161 -0.00530
Ca2 0.01121 0.03465 -0.01117
Ca3 -0.00141 0.00081 0.01747
Ca4 -0.00410 0.00166 -0.03857
Ca5 -0.00126 0.00015 -0.00804
Ca6 -0.00102 0.00163 -0.01515
Sc1 -0.04874 -0.06823 0.00553
Sc2 -0.00899 -0.06288 0.01599
Sc3 0.00209 -0.00391 -0.01855
Sc4 -0.00249 -0.00091 -0.02242

P5 moved by 0.01500 -0.00001 0.00002
O1 -0.00624 -0.00596 0.00969
O2 -0.00356 0.00269 0.00627
O3 0.00152 -0.00264 -0.00497
O4 -0.00365 -0.00419 0.00330
O5 0.10512 -0.06587 0.00722
O6 -0.00687 0.00567 0.00218
O7 -0.00011 -0.00050 -0.00030
O8 -0.00149 0.00512 -0.00075
O9 0.16805 -0.02558 0.18089
O10 -0.00619 0.01237 -0.00212
O11 -0.00392 -0.00038 -0.00220
O12 -0.00777 0.00200 0.00534
O13 0.00371 0.00402 0.00647
O14 0.00218 -0.00230 0.00048
O15 0.00553 -0.00228 0.00003
O16 0.00334 0.00634 0.00019
O17 -0.00307 0.00707 -0.00259
O18 0.19890 -0.07697 -0.20207
O19 0.00061 -0.00204 -0.00378
O20 0.00259 -0.00281 0.00411
O21 -0.00021 -0.00654 0.00095
O22 -0.00060 0.00139 0.00108
O23 -0.00048 0.00737 -0.00136
O24 -0.00540 -0.00063 -0.00646
O25 -0.00336 0.00170 -0.00543
O26 -0.00733 -0.00007 -0.00020
O27 -0.00085 -0.00217 -0.00437
O28 0.00257 -0.00709 -0.00498
O29 -0.00704 0.00127 0.00515
O30 0.00361 0.00466 -0.00756
O31 0.27456 0.11325 -0.01670
O32 0.01980 0.01187 0.00417
P1 0.00117 -0.00060 -0.00327
P2 -0.00788 -0.00718 -0.00362
P3 -0.00468 -0.00264 0.00285
P4 0.00082 0.00270 -0.00163
P5 -0.95175 0.05783 0.02666
P6 0.01045 -0.00215 0.00261
P7 0.00265 -0.00047 0.00301
P8 -0.00460 -0.00480 -0.00296
Ca1 -0.00134 -0.00031 -0.00042
Ca2 0.00390 0.00078 0.00024
Ca3 -0.00047 -0.00371 -0.00355
Ca4 0.09202 0.00940 -0.00100
Ca5 -0.00216 -0.00623 0.00852
Ca6 -0.00046 0.00208 -0.00136
Sc1 -0.00081 0.00238 0.00108
Sc2 0.06558 -0.01256 -0.01341
Sc3 0.07368 -0.01403 0.01567
Sc4 -0.00006 0.00071 -0.00114

P5 moved by -0.01500 0.00001 -0.00002
O1 -0.00636 -0.00548 0.00950
O2 -0.00347 0.00244 0.00616
O3 0.00135 -0.00319 -0.00499
O4 -0.00312 -0.00330 0.00064
O5 -0.10291 0.06161 -0.00674
O6 0.00920 -0.00578 -0.00628
O7 -0.00094 0.00003 -0.00209
O8 -0.00206 0.00332 -0.00119
O9 -0.16297 0.02317 -0.16808
O10 -0.00628 0.01273 -0.00220
O11 0.00078 -0.00351 -0.00115
O12 0.00663 0.00164 -0.00388
O13 -0.00055 -0.00193 0.00437
O14 0.00494 -0.00145 -0.00049
O15 0.00529 -0.00267 0.00055
O16 0.00013 -0.00303 -0.00140
O17 0.00792 -0.00661 0.00648
O18 -0.19179 0.06997 0.18687
O19 0.00324 0.00200 -0.00021
O20 0.00211 -0.00355 0.00440
O21 -0.00015 -0.00715 0.00129
O22 0.00224 0.00058 0.00385
O23 -0.00185 0.00392 -0.00027
O24 0.00466 0.00138 0.00422
O25 -0.00306 0.00120 -0.00490
O26 0.00032 0.00279 -0.00059
O27 -0.00141 -0.00210 0.00015
O28 0.00256 -0.00635 -0.00463
O29 -0.00226 -0.00649 -0.00129
O30 0.00051 -0.00160 -0.00226
O31 -0.30208 -0.13209 0.01715
O32 0.01993 0.01214 0.00425
P1 0.00112 0.00028 -0.00374
P2 -0.00780 -0.00797 -0.00370
P3 -0.00018 0.00266 -0.00235
P4 -0.00078 0.00168 0.00083
P5 0.96937 -0.02947 -0.02354
P6 -0.00940 0.00215 -0.00094
P7 -0.00565 0.00150 -0.00396
P8 0.00465 0.00491 0.00057
Ca1 -0.00126 0.00011 -0.00039
Ca2 0.00342 0.00010 -0.00086
Ca3 0.00199 -0.00277 0.00511
Ca4 -0.09172 -0.00649 0.00032
Ca5 0.00120 0.00276 -0.00277
Ca6 -0.00194 0.00001 -0.00070
Sc1 -0.00007 0.00202 0.00213
Sc2 -0.06732 0.01242 0.01714
Sc3 -0.07653 0.01226 -0.01706
Sc4 0.00033 0.00117 -0.00337

P5 moved by 0.00081 0.01498 -0.00001
O1 -0.00634 -0.00474 0.00881
O2 -0.00328 0.00181 0.00588
O3 0.00099 -0.00263 -0.00228
O4 -0.00328 -0.00470 -0.00093
O5 -0.06365 0.50041 -0.05277
O6 0.00196 -0.01404 -0.00359
O7 -0.00144 0.00060 -0.00323
O8 -0.00179 -0.00029 0.00003
O9 -0.02492 0.09794 -0.04390
O10 -0.00650 0.01361 -0.00254
O11 -0.00387 -0.00309 0.00367
O12 0.00599 0.01460 -0.00421
O13 0.00416 -0.00094 0.01181
O14 0.00323 -0.00246 -0.00293
O15 0.00492 -0.00349 0.00135
O16 -0.00582 -0.01951 -0.00186
O17 0.00293 -0.01676 0.00706
O18 -0.07076 0.13007 0.10238
O19 0.00036 0.00237 0.01531
O20 0.00144 -0.00367 0.00065
O21 -0.00012 -0.00805 0.00168
O22 0.00144 0.00526 0.00719
O23 -0.00040 -0.00260 -0.00175
O24 0.00450 0.02075 -0.00616
O25 -0.00271 0.00018 -0.00410
O26 -0.00093 -0.01588 -0.00117
O27 -0.00183 -0.00107 0.00949
O28 0.00277 -0.00508 -0.00374
O29 -0.00824 -0.00588 -0.00632
O30 0.00654 -0.00697 -0.01255
O31 0.14224 0.17527 -0.00789
O32 0.02023 0.01301 0.00411
P1 0.00099 0.00171 -0.00436
P2 -0.00792 -0.01022 -0.00372
P3 -0.00350 0.00446 -0.00624
P4 0.00085 0.00199 0.00529
P5 0.00232 -0.93306 -0.00171
P6 -0.00226 0.03650 -0.00415
P7 -0.00290 -0.02383 -0.02245
P8 -0.00021 0.00995 0.00894
Ca1 -0.00135 0.00086 -0.00017
Ca2 0.00340 -0.00138 -0.00099
Ca3 0.00148 0.01128 0.00553
Ca4 0.00822 -0.01043 0.01094
Ca5 0.00335 0.03240 -0.01024
Ca6 -0.00144 -0.00223 0.00080
Sc1 -0.00010 0.00431 0.00439
Sc2 0.00581 -0.00002 -0.03123
Sc3 -0.00617 0.01916 0.04010
Sc4 0.00164 0.00447 -0.00827

P5 moved by -0.00081 -0.01498 0.00001
O1 -0.00626 -0.00671 0.01038
O2 -0.00376 0.00333 0.00655
O3 0.00189 -0.00320 -0.00770
O4 -0.00346 -0.00274 0.00485
O5 0.05412 -0.45056 0.04591
O6 0.00036 0.01395 -0.00059
O7 0.00039 -0.00105 0.00087
O8 -0.00175 0.00873 -0.00198
O9 0.02284 -0.09671 0.04115
O10 -0.00597 0.01149 -0.00178
O11 0.00074 -0.00080 -0.00705
O12 -0.00712 -0.01085 0.00585
O13 -0.00100 0.00298 -0.00098
O14 0.00384 -0.00125 0.00292
O15 0.00591 -0.00145 -0.00077
O16 0.00922 0.02294 0.00065
O17 0.00190 0.01727 -0.00315
O18 0.07089 -0.12846 -0.10367
O19 0.00343 -0.00230 -0.01935
O20 0.00327 -0.00270 0.00789
O21 -0.00024 -0.00563 0.00056
O22 0.00018 -0.00325 -0.00231
O23 -0.00193 0.01393 0.00015
O24 -0.00528 -0.02000 0.00377
O25 -0.00371 0.00273 -0.00623
O26 -0.00603 0.01869 0.00038
O27 -0.00038 -0.00316 -0.01370
O28 0.00235 -0.00836 -0.00589
O29 -0.00105 0.00065 0.01026
O30 -0.00243 0.01002 0.00282
O31 -0.14774 -0.17842 0.00654
O32 0.01950 0.01099 0.00430
P1 0.00130 -0.00204 -0.00265
P2 -0.00776 -0.00492 -0.00359
P3 -0.00137 -0.00444 0.00676
P4 -0.00081 0.00224 -0.00616
P5 0.01869 0.88041 0.01596
P6 0.00325 -0.03666 0.00588
P7 -0.00015 0.02465 0.02159
P8 0.00028 -0.00985 -0.01144
Ca1 -0.00125 -0.00106 -0.00065
Ca2 0.00392 0.00227 0.00037
Ca3 0.00005 -0.01780 -0.00387
Ca4 -0.00761 0.01101 -0.01180
Ca5 -0.00431 -0.03587 0.01591
Ca6 -0.00095 0.00436 -0.00283
Sc1 -0.00078 0.00006 -0.00117
Sc2 -0.00737 0.00040 0.03454
Sc3 0.00350 -0.02026 -0.04129
Sc4 -0.00137 -0.00264 0.00377

P5 moved by 0.00011 0.00108 0.01496
O1 -0.00603 -0.00136 -0.00212
O2 0.00076 -0.00198 -0.00509
O3 0.00319 -0.00445 -0.01762
O4 -0.00585 -0.00861 -0.00073
O5 0.00275 -0.01867 0.09892
O6 -0.00345 0.02461 0.01832
O7 -0.00235 -0.00201 -0.01007
O8 -0.00147 0.01109 -0.00704
O9 0.16877 -0.03921 0.38921
O10 -0.00715 0.01270 -0.01034
O11 0.00125 0.00258 -0.01491
O12 -0.00402 -0.01643 -0.01005
O13 -0.00567 0.01200 -0.00846
O14 0.00638 -0.00748 -0.00605
O15 0.00896 -0.00065 -0.00796
O16 0.00132 0.00133 0.01261
O17 0.00587 -0.01985 0.02567
O18 -0.16965 0.10610 0.34489
O19 0.00261 0.00845 0.00513
O20 0.00025 -0.00354 -0.00648
O21 0.00001 -0.00442 -0.00572
O22 -0.00378 0.00650 -0.00571
O23 -0.00089 -0.00178 -0.00687
O24 -0.00131 0.01386 -0.01380
O25 -0.00741 0.00307 -0.01457
O26 -0.00390 0.00369 0.01371
O27 0.00132 0.00375 -0.00599
O28 0.00274 -0.01058 -0.01493
O29 -0.00789 -0.00894 -0.01004
O30 0.00806 -0.01087 -0.01251
O31 -0.00041 0.00733 0.12119
O32 0.01931 0.01118 -0.00414
P1 -0.00072 0.00027 0.01434
P2 -0.00907 -0.00809 0.01518
P3 -0.00366 -0.00787 0.02513
P4 0.00066 0.01979 0.01881
P5 -0.00306 -0.06546 -0.92189
P6 0.00096 -0.00361 -0.04670
P7 0.00200 -0.02638 0.00900
P8 0.00376 0.01123 0.01862
Ca1 -0.00155 0.00009 0.01200
Ca2 0.00376 0.00141 0.01363
Ca3 0.00053 -0.00699 -0.00866
Ca4 0.00532 0.00924 -0.05499
Ca5 0.00044 -0.00082 -0.00806
Ca6 -0.00140 0.00065 0.01464
Sc1 -0.00223 0.00248 0.01859
Sc2 0.04020 -0.04094 0.02527
Sc3 -0.04113 0.04760 0.01101
Sc4 0.00289 -0.00005 0.01556

P5 moved by -0.00011 -0.00108 -0.01496
O1 -0.00657 -0.01009 0.02132
O2 -0.00780 0.00711 0.01753
O3 -0.00032 -0.00136 0.00767
O4 -0.00091 0.00111 0.00469
O5 -0.00083 0.01304 -0.09795
O6 0.00577 -0.02460 -0.02236
O7 0.00130 0.00154 0.00771
O8 -0.00208 -0.00264 0.00512
O9 -0.14573 0.03301 -0.35971
O10 -0.00532 0.01240 0.00603
O11 -0.00442 -0.00642 0.01155
O12 0.00290 0.02015 0.01173
O13 0.00896 -0.00989 0.01933
O14 0.00070 0.00370 0.00603
O15 0.00186 -0.00430 0.00855
O16 0.00212 0.00218 -0.01379
O17 -0.00102 0.02039 -0.02187
O18 0.19234 -0.11854 -0.36844
O19 0.00125 -0.00851 -0.00933
O20 0.00445 -0.00280 0.01497
O21 -0.00037 -0.00926 0.00796
O22 0.00542 -0.00456 0.01061
O23 -0.00143 0.01310 0.00522
O24 0.00070 -0.01312 0.01143
O25 0.00099 -0.00016 0.00425
O26 -0.00310 -0.00096 -0.01449
O27 -0.00353 -0.00807 0.00176
O28 0.00239 -0.00286 0.00532
O29 -0.00145 0.00382 0.01395
O30 -0.00380 0.01394 0.00263
O31 0.00723 -0.00688 -0.12344
O32 0.02042 0.01282 0.01256
P1 0.00301 -0.00059 -0.02136
P2 -0.00660 -0.00705 -0.02251
P3 -0.00121 0.00783 -0.02462
P4 -0.00057 -0.01541 -0.01965
P5 -0.04727 0.08701 0.91912
P6 0.00007 0.00349 0.04840
P7 -0.00511 0.02756 -0.00982
P8 -0.00377 -0.01122 -0.02100
Ca1 -0.00105 -0.00029 -0.01281
Ca2 0.00356 -0.00053 -0.01425
Ca3 0.00100 0.00052 0.01012
Ca4 -0.00531 -0.00870 0.05391
Ca5 -0.00138 -0.00264 0.01394
Ca6 -0.00099 0.00145 -0.01672
Sc1 0.00134 0.00193 -0.01539
Sc2 -0.04173 0.04078 -0.02190
Sc3 0.03854 -0.04938 -0.01193
Sc4 -0.00262 0.00195 -0.02007

P6 moved by 0.01500 -0.00001 0.00002
O1 -0.00637 -0.00548 0.00947
O2 -0.00344 0.00252 0.00601
O3 0.00092 -0.00337 -0.00509
O4 0.00118 0.00008 -0.00225
O5 -0.00401 0.00790 -0.00005
O6 0.10487 -0.04301 -0.06294
O7 0.00003 0.00176 -0.00124
O8 -0.00214 0.00269 -0.00242
O9 -0.00430 0.00146 -0.00142
O10 -0.00635 0.01256 -0.00225
O11 -0.00359 -0.00248 0.00040
O12 0.00134 0.00471 0.00418
O13 0.00395 -0.00142 0.00432
O14 0.00238 0.00001 0.00230
O15 0.00537 -0.00247 0.00031
O16 0.20821 0.17166 -0.03719
O17 0.12400 -0.03780 0.10806
O18 -0.00510 0.00379 0.00101
O19 0.00327 0.00132 -0.00547
O20 0.00195 -0.00377 0.00537
O21 -0.00017 -0.00701 0.00118
O22 0.00065 0.00161 0.00174
O23 -0.00220 0.00468 0.00019
O24 0.00113 0.00491 -0.00343
O25 -0.00319 0.00142 -0.00517
O26 0.55175 -0.10762 -0.01089
O27 0.00060 -0.00017 -0.00080
O28 0.00258 -0.00655 -0.00481
O29 -0.00710 -0.00299 -0.00016
O30 0.00408 -0.00222 -0.00039
O31 0.00335 -0.00691 -0.00110
O32 0.01995 0.01201 0.00417
P1 0.00108 0.00010 -0.00338
P2 -0.00785 -0.00770 -0.00351
P3 0.00064 0.00235 -0.00001
P4 -0.00475 -0.00360 -0.00674
P5 0.00992 -0.00299 0.00253
P6 -1.06426 0.02459 0.00771
P7 -0.00319 -0.00366 -0.00077
P8 0.00522 0.00192 -0.00239
Ca1 -0.00129 0.00004 -0.00046
Ca2 0.00348 0.00031 -0.00077
Ca3 0.05859 -0.00486 0.00554
Ca4 -0.01404 0.00745 0.00322
Ca5 0.04409 -0.00684 -0.00502
Ca6 -0.00143 0.00108 -0.00028
Sc1 0.00072 0.00119 0.00293
Sc2 -0.00692 -0.00410 0.00174
Sc3 -0.01416 -0.00761 0.00080
Sc4 0.00054 0.00050 -0.00283

P6 moved by -0.01500 0.00001 -0.00002
O1 -0.00623 -0.00597 0.00974
O2 -0.00360 0.00262 0.00643
O3 0.00196 -0.00246 -0.00489
O4 -0.00788 -0.00751 0.00616
O5 0.00482 -0.00942 0.00018
O6 -0.10063 0.04190 0.05770
O7 -0.00107 -0.00220 -0.00111
O8 -0.00142 0.00578 0.00047
O9 0.00431 -0.00180 0.00169
O10 -0.00612 0.01253 -0.00206
O11 0.00047 -0.00135 -0.00381
O12 -0.00250 -0.00100 -0.00248
O13 -0.00081 0.00349 0.00647
O14 0.00469 -0.00372 -0.00228
O15 0.00545 -0.00247 0.00027
O16 -0.21066 -0.18210 0.03891
O17 -0.11709 0.03852 -0.10506
O18 0.00467 -0.00453 -0.00147
O19 0.00057 -0.00131 0.00137
O20 0.00276 -0.00260 0.00318
O21 -0.00019 -0.00667 0.00106
O22 0.00098 0.00038 0.00314
O23 -0.00014 0.00668 -0.00180
O24 -0.00191 -0.00418 0.00107
O25 -0.00323 0.00150 -0.00516
O26 -0.50000 0.09469 0.00903
O27 -0.00281 -0.00408 -0.00342
O28 0.00255 -0.00690 -0.00481
O29 -0.00217 -0.00219 0.00411
O30 0.00002 0.00527 -0.00932
O31 0.00064 0.00601 -0.00095
O32 0.01978 0.01199 0.00425
P1 0.00121 -0.00043 -0.00364
P2 -0.00782 -0.00743 -0.00381
P3 -0.00549 -0.00237 0.00055
P4 0.00478 0.00783 0.00578
P5 -0.00993 0.00365 0.00145
P6 1.00864 0.00659 -0.00627
P7 0.00011 0.00461 -0.00006
P8 -0.00513 -0.00186 -0.00011
Ca1 -0.00131 -0.00025 -0.00035
Ca2 0.00384 0.00060 0.00015
Ca3 -0.05716 -0.00194 -0.00304
Ca4 0.01411 -0.00659 -0.00414
Ca5 -0.04501 0.00293 0.01021
Ca6 -0.00096 0.00106 -0.00177
Sc1 -0.00160 0.00319 0.00027
Sc2 0.00533 0.00407 0.00165
Sc3 0.01146 0.00607 -0.00183
Sc4 -0.00027 0.00134 -0.00166

P6 moved by 0.00081 0.01498 -0.00001
O1 -0.00625 -0.00758 0.01174
O2 -0.00445 0.00445 0.00788
O3 0.00255 -0.00294 -0.00973
O4 -0.00213 -0.00357 0.01125
O5 0.00158 -0.02620 0.00036
O6 -0.04512 0.23109 0.17958
O7 0.00077 -0.00360 0.00232
O8 0.00000 0.01394 -0.00171
O9 0.00499 -0.01799 0.00606
O10 -0.00597 0.01123 -0.00191
O11 0.00194 -0.00458 -0.01238
O12 -0.00043 -0.01626 0.00426
O13 -0.00485 0.00283 -0.00399
O14 0.00364 -0.00478 0.00773
O15 0.00558 -0.00141 -0.00020
O16 0.18331 0.33957 -0.05098
O17 -0.03602 0.15232 -0.14323
O18 0.00386 -0.01337 -0.00051
O19 0.00641 -0.00786 -0.01981
O20 0.00302 -0.00317 0.00655
O21 -0.00027 -0.00536 0.00030
O22 0.00029 -0.00140 -0.00273
O23 -0.00061 0.01139 0.00057
O24 -0.00049 -0.01180 0.00036
O25 -0.00345 0.00262 -0.00552
O26 -0.08667 0.11938 0.00232
O27 0.00067 -0.00398 -0.00757
O28 0.00236 -0.00775 -0.00525
O29 -0.00278 -0.00362 0.00736
O30 -0.00129 0.00431 -0.00037
O31 -0.00673 -0.01920 0.00242
O32 0.01932 0.01068 0.00420
P1 0.00158 -0.00303 -0.00367
P2 -0.00741 -0.00453 -0.00477
P3 -0.00543 -0.00884 0.01469
P4 -0.00439 0.01443 -0.01097
P5 -0.00157 0.03686 -0.00415
P6 -0.03072 -0.89030 0.01162
P7 -0.00874 0.01465 0.01294
P8 -0.00169 -0.00444 -0.00941
Ca1 -0.00126 -0.00077 0.00015
Ca2 0.00430 0.00417 0.00159
Ca3 0.00717 -0.04094 -0.03013
Ca4 -0.00549 0.06228 0.00469
Ca5 0.00483 -0.01560 0.03764
Ca6 -0.00099 0.00377 -0.00183
Sc1 -0.00076 -0.00170 -0.00583
Sc2 0.01086 0.06401 0.03021
Sc3 0.00708 0.03491 -0.03309
Sc4 -0.00012 -0.00236 0.00095

P6 moved by -0.00081 -0.01498 0.00001
O1 -0.00635 -0.00387 0.00747
O2 -0.00259 0.00069 0.00457
O3 0.00033 -0.00288 -0.00023
O4 -0.00466 -0.00395 -0.00734
O5 -0.00084 0.02462 -0.00022
O6 0.04299 -0.22262 -0.16867
O7 -0.00181 0.00313 -0.00469
O8 -0.00355 -0.00547 -0.00020
O9 -0.00497 0.01765 -0.00587
O10 -0.00650 0.01387 -0.00240
O11 -0.00503 0.00081 0.00899
O12 -0.00074 0.01993 -0.00269
O13 0.00794 -0.00067 0.01482
O14 0.00346 0.00101 -0.00772
O15 0.00524 -0.00355 0.00079
O16 -0.20359 -0.36447 0.05681
O17 0.03912 -0.15259 0.14285
O18 -0.00428 0.01265 0.00012
O19 -0.00259 0.00792 0.01594
O20 0.00169 -0.00318 0.00196
O21 -0.00009 -0.00833 0.00195
O22 0.00135 0.00338 0.00768
O23 -0.00172 -0.00007 -0.00221
O24 -0.00030 0.01253 -0.00266
O25 -0.00296 0.00028 -0.00480
O26 0.07704 -0.11464 -0.00296
O27 -0.00294 -0.00032 0.00337
O28 0.00276 -0.00568 -0.00436
O29 -0.00644 -0.00149 -0.00341
O30 0.00536 -0.00116 -0.00948
O31 0.01051 0.01830 -0.00446
O32 0.02041 0.01332 0.00422
P1 0.00072 0.00271 -0.00336
P2 -0.00826 -0.01061 -0.00257
P3 0.00055 0.00879 -0.01422
P4 0.00440 -0.01008 0.01018
P5 0.00160 -0.03618 0.00812
P6 0.06478 0.90901 -0.02774
P7 0.00579 -0.01372 -0.01396
P8 0.00169 0.00448 0.00705
Ca1 -0.00134 0.00057 -0.00097
Ca2 0.00303 -0.00328 -0.00222
Ca3 -0.00557 0.03463 0.03157
Ca4 0.00540 -0.06190 -0.00557
Ca5 -0.00589 0.01235 -0.03199
Ca6 -0.00140 -0.00167 -0.00024
Sc1 -0.00011 0.00612 0.00902
Sc2 -0.01240 -0.06407 -0.02631
Sc3 -0.00963 -0.03655 0.03149
Sc4 0.00038 0.00425 -0.00548

P6 moved by 0.00011 0.00108 0.01496
O1 -0.00621 -0.00058 -0.00263
O2 0.00135 -0.00227 -0.00677
O3 0.00357 -0.00562 -0.01899
O4 -0.00371 0.00606 -0.00772
O5 0.00042 -0.00240 0.01261
O6 -0.07546 0.19009 0.32421
O7 -0.00081 0.00326 -0.00839
O8 0.00001 0.00908 -0.00964
O9 0.01692 -0.01723 0.02646
O10 -0.00698 0.01304 -0.01062
O11 0.00196 -0.00516 -0.01486
O12 -0.00047 -0.00568 0.00464
O13 -0.00608 -0.00216 -0.00831
O14 0.00548 0.00075 -0.00326
O15 0.00942 -0.00087 -0.00906
O16 -0.02318 -0.02273 0.10965
O17 0.11059 -0.11006 0.39010
O18 -0.01760 0.02033 0.02234
O19 0.00193 -0.00883 -0.00036
O20 -0.00049 -0.00120 -0.00985
O21 0.00000 -0.00437 -0.00644
O22 -0.00265 0.00212 -0.00499
O23 -0.00244 -0.00175 -0.01234
O24 0.00250 0.01296 -0.00705
O25 -0.00797 0.00279 -0.01588
O26 -0.01438 0.01306 0.11435
O27 0.00050 -0.00284 -0.00832
O28 0.00258 -0.01123 -0.01493
O29 -0.00689 0.00100 -0.01010
O30 0.00940 0.00447 -0.02063
O31 -0.00015 0.00061 0.02246
O32 0.01927 0.01132 -0.00437
P1 -0.00093 0.00081 0.01692
P2 -0.00923 -0.00858 0.01562
P3 -0.00497 -0.00073 0.02638
P4 -0.00505 -0.00821 0.00751
P5 0.00169 -0.00219 -0.04564
P6 0.01383 -0.06930 -0.97119
P7 -0.00114 -0.00202 0.00963
P8 0.00193 0.00199 0.02750
Ca1 -0.00160 -0.00001 0.01379
Ca2 0.00380 0.00214 0.01327
Ca3 -0.01677 -0.02650 0.00954
Ca4 0.00200 0.00328 -0.02225
Ca5 0.01149 0.02789 0.00326
Ca6 -0.00137 -0.00147 0.01226
Sc1 -0.00056 -0.00180 0.02218
Sc2 0.01047 0.07219 0.01148
Sc3 -0.01701 -0.07808 0.02048
Sc4 0.00300 0.00461 0.01792

P6 moved by -0.00011 -0.00108 -0.01496
O1 -0.00640 -0.01085 0.02182
O2 -0.00838 0.00739 0.01920
O3 -0.00069 -0.00021 0.00904
O4 -0.00305 -0.01331 0.01158
O5 0.00041 0.00081 -0.01250
O6 0.07001 -0.16735 -0.30533
O7 -0.00022 -0.00365 0.00602
O8 -0.00354 -0.00066 0.00769
O9 -0.01685 0.01688 -0.02615
O10 -0.00549 0.01206 0.00629
O11 -0.00509 0.00125 0.01150
O12 -0.00069 0.00952 -0.00287
O13 0.00923 0.00417 0.01919
O14 0.00161 -0.00443 0.00329
O15 0.00140 -0.00408 0.00963
O16 0.02861 0.02930 -0.11214
O17 -0.11873 0.12895 -0.42075
O18 0.01724 -0.02109 -0.02283
O19 0.00191 0.00901 -0.00372
O20 0.00520 -0.00517 0.01835
O21 -0.00036 -0.00931 0.00868
O22 0.00426 -0.00011 0.00988
O23 0.00014 0.01304 0.01073
O24 -0.00328 -0.01212 0.00465
O25 0.00154 0.00013 0.00555
O26 0.00223 -0.00886 -0.11497
O27 -0.00273 -0.00139 0.00410
O28 0.00255 -0.00221 0.00530
O29 -0.00240 -0.00622 0.01398
O30 -0.00534 -0.00149 0.01081
O31 0.00408 -0.00144 -0.02450
O32 0.02046 0.01268 0.01278
P1 0.00322 -0.00112 -0.02391
P2 -0.00645 -0.00656 -0.02292
P3 0.00007 0.00079 -0.02590
P4 0.00498 0.01219 -0.00851
P5 -0.00183 0.00282 0.04963
P6 0.01182 0.02323 0.98555
P7 -0.00184 0.00283 -0.01056
P8 -0.00189 -0.00183 -0.02991
Ca1 -0.00100 -0.00018 -0.01460
Ca2 0.00352 -0.00125 -0.01389
Ca3 0.01802 0.01984 -0.00799
Ca4 -0.00188 -0.00232 0.02140
Ca5 -0.01260 -0.03161 0.00252
Ca6 -0.00102 0.00358 -0.01428
Sc1 -0.00029 0.00617 -0.01893
Sc2 -0.01207 -0.07188 -0.00816
Sc3 0.01431 0.07682 -0.02146
Sc4 -0.00273 -0.00277 -0.02242

P7 moved by 0.01500 -0.00001 0.00002
O1 -0.00654 -0.00543 0.01106
O2 -0.00403 0.00400 0.00852
O3 0.00137 -0.00298 -0.00436
O4 -0.00321 -0.00357 0.00262
O5 0.00011 -0.00106 -0.00449
O6 0.00162 0.00119 -0.00202
O7 -0.00028 -0.00007 -0.00032
O8 -0.00180 0.00424 -0.00048
O9 -0.00178 -0.00045 -0.00052
O10 -0.00738 0.01239 -0.00231
O11 -0.00170 -0.00202 -0.00132
O12 -0.00025 0.00163 0.00333
O13 0.00170 0.00104 0.00581
O14 0.00321 -0.00171 0.00067
O15 -0.00016 -0.00112 0.00330
O16 0.00004 0.00683 0.00230
O17 0.00316 0.00723 -0.00153
O18 -0.00053 -0.00361 -0.00194
O19 0.18246 -0.09057 -0.15868
O20 0.00392 -0.00448 0.00669
O21 0.00030 -0.00804 0.00226
O22 0.17251 -0.00703 0.16309
O23 -0.01132 0.00145 0.00069
O24 0.08980 -0.05270 0.00464
O25 0.00039 0.00149 0.00050
O26 -0.00200 0.00269 -0.00116
O27 0.38522 0.16249 -0.04131
O28 0.00013 -0.00187 0.00066
O29 -0.00348 -0.00398 0.00422
O30 0.00117 -0.00084 -0.00490
O31 0.00192 -0.00121 -0.00359
O32 0.02114 0.01194 0.00396
P1 -0.00205 -0.00251 -0.00559
P2 -0.00788 -0.00966 -0.00540
P3 -0.00238 -0.00005 -0.00071
P4 0.00011 0.00116 -0.00220
P5 0.00406 -0.00139 0.00573
P6 -0.00115 -0.00727 0.00173
P7 -0.90913 -0.02572 0.04610
P8 0.00060 0.00563 -0.00357
Ca1 -0.00084 0.00112 -0.00210
Ca2 0.00378 0.00110 -0.00069
Ca3 0.00123 -0.00366 -0.00006
Ca4 -0.00338 0.00806 -0.01468
Ca5 0.03018 0.00136 0.01960
Ca6 -0.01234 0.01599 -0.00074
Sc1 -0.00015 0.00164 -0.00006
Sc2 -0.00102 0.00077 0.00169
Sc3 -0.00936 -0.00552 0.00717
Sc4 0.08403 -0.00692 -0.04164

P7 moved by -0.01500 0.00001 -0.00002
O1 -0.00606 -0.00602 0.00816
O2 -0.00298 0.00112 0.00388
O3 0.00152 -0.00285 -0.00565
O4 -0.00354 -0.00389 0.00131
O5 0.00077 -0.00043 0.00450
O6 0.00076 -0.00116 -0.00206
O7 -0.00076 -0.00039 -0.00205
O8 -0.00174 0.00425 -0.00148
O9 0.00181 0.00014 0.00076
O10 -0.00510 0.01272 -0.00201
O11 -0.00137 -0.00182 -0.00217
O12 -0.00092 0.00202 -0.00167
O13 0.00140 0.00108 0.00500
O14 0.00388 -0.00202 -0.00067
O15 0.01102 -0.00373 -0.00285
O16 0.00339 -0.00335 -0.00344
O17 0.00171 -0.00667 0.00541
O18 0.00008 0.00297 0.00143
O19 -0.18018 0.09564 0.16311
O20 0.00081 -0.00187 0.00185
O21 -0.00065 -0.00560 -0.00005
O22 -0.17565 0.00979 -0.17061
O23 0.00904 0.01001 -0.00226
O24 -0.09175 0.05599 -0.00751
O25 -0.00684 0.00146 -0.01085
O26 -0.00499 0.00003 0.00037
O27 -0.35175 -0.14508 0.03021
O28 0.00494 -0.01162 -0.01017
O29 -0.00579 -0.00115 -0.00024
O30 0.00292 0.00393 -0.00490
O31 0.00209 0.00044 0.00156
O32 0.01859 0.01207 0.00446
P1 0.00427 0.00214 -0.00135
P2 -0.00779 -0.00552 -0.00196
P3 -0.00255 0.00000 0.00127
P4 -0.00006 0.00313 0.00133
P5 -0.00424 0.00184 -0.00163
P6 0.00215 0.00709 -0.00007
P7 0.87732 -0.00440 -0.03545
P8 -0.00062 -0.00563 0.00112
Ca1 -0.00176 -0.00136 0.00129
Ca2 0.00355 -0.00021 0.00010
Ca3 0.00030 -0.00283 0.00161
Ca4 0.00352 -0.00716 0.01375
Ca5 -0.03099 -0.00440 -0.01355
Ca6 0.01004 -0.01383 -0.00127
Sc1 -0.00075 0.00276 0.00329
Sc2 -0.00050 -0.00074 0.00177
Sc3 0.00688 0.00401 -0.00832
Sc4 -0.08345 0.00908 0.03665

P7 moved by 0.00081 0.01498 -0.00001
O1 -0.00626 -0.00324 0.00885
O2 -0.00506 0.00446 0.01096
O3 0.00120 -0.00337 -0.00412
O4 -0.00320 -0.00325 0.00211
O5 0.00059 0.01787 -0.00136
O6 0.00161 -0.00441 -0.00235
O7 -0.00036 0.00040 -0.00093
O8 -0.00185 0.00268 -0.00001
O9 0.00304 0.00363 0.00728
O10 -0.00959 0.01391 -0.00607
O11 -0.00241 -0.00274 0.00019
O12 -0.00070 0.00448 0.00043
O13 0.00262 -0.00013 0.00726
O14 0.00317 -0.00128 0.00038
O15 0.00115 -0.00498 0.00747
O16 0.00069 -0.00405 -0.00346
O17 -0.00278 -0.02158 0.01075
O18 -0.01109 0.00694 0.01863
O19 -0.08752 0.17170 0.13254
O20 0.00497 -0.01642 -0.00208
O21 0.00025 -0.01154 0.00345
O22 -0.00829 0.10058 0.00312
O23 0.00115 -0.02466 -0.00219
O24 -0.06567 0.38190 -0.04366
O25 -0.00024 -0.00294 0.00415
O26 -0.00051 -0.00367 -0.00376
O27 0.18047 0.17109 -0.01642
O28 0.00684 0.00530 -0.00008
O29 -0.02186 -0.02409 -0.00846
O30 0.01012 -0.02285 -0.00870
O31 0.00389 0.00290 0.01456
O32 0.02206 0.01399 0.00162
P1 -0.00013 0.00301 -0.01384
P2 -0.00784 -0.01611 -0.00485
P3 -0.00237 0.00207 -0.00222
P4 0.00001 0.00067 -0.00138
P5 -0.00081 -0.02390 -0.02303
P6 -0.00369 0.01391 -0.00250
P7 -0.06994 -0.89697 -0.07722
P8 0.00295 0.04685 0.01060
Ca1 -0.00115 0.00611 0.00095
Ca2 0.00367 0.00133 0.00000
Ca3 0.00074 -0.00192 0.00192
Ca4 0.00318 -0.02005 0.00571
Ca5 0.00258 0.02910 0.02782
Ca6 0.00735 0.01342 0.04737
Sc1 0.00086 0.00047 -0.00075
Sc2 -0.00066 0.00203 -0.00561
Sc3 0.02717 0.08813 -0.04335
Sc4 0.02164 0.00517 -0.04976

P7 moved by -0.00081 -0.01498 0.00001
O1 -0.00634 -0.00823 0.01035
O2 -0.00197 0.00068 0.00147
O3 0.00169 -0.00245 -0.00586
O4 -0.00355 -0.00421 0.00184
O5 0.00026 -0.01949 0.00152
O6 0.00077 0.00442 -0.00176
O7 -0.00068 -0.00086 -0.00142
O8 -0.00169 0.00581 -0.00194
O9 -0.00297 -0.00401 -0.00698
O10 -0.00285 0.01115 0.00178
O11 -0.00067 -0.00111 -0.00365
O12 -0.00048 -0.00082 0.00127
O13 0.00049 0.00224 0.00357
O14 0.00391 -0.00244 -0.00037
O15 0.00972 0.00010 -0.00697
O16 0.00277 0.00757 0.00226
O17 0.00764 0.02204 -0.00697
O18 0.01074 -0.00770 -0.01919
O19 0.08807 -0.17207 -0.13109
O20 -0.00027 0.01007 0.01065
O21 -0.00060 -0.00210 -0.00122
O22 0.01239 -0.09917 0.00549
O23 -0.00340 0.03601 0.00068
O24 0.07375 -0.42831 0.05017
O25 -0.00624 0.00593 -0.01449
O26 -0.00651 0.00640 0.00294
O27 -0.17138 -0.17284 0.01040
O28 -0.00174 -0.01884 -0.00959
O29 0.01267 0.01899 0.01237
O30 -0.00599 0.02582 -0.00117
O31 0.00005 -0.00373 -0.01664
O32 0.01765 0.00997 0.00681
P1 0.00237 -0.00338 0.00683
P2 -0.00784 0.00107 -0.00244
P3 -0.00256 -0.00211 0.00275
P4 0.00003 0.00359 0.00047
P5 0.00067 0.02466 0.02708
P6 0.00472 -0.01411 0.00430
P7 0.04733 0.94457 0.06025
P8 -0.00300 -0.04671 -0.01299
Ca1 -0.00144 -0.00635 -0.00181
Ca2 0.00365 -0.00042 -0.00061
Ca3 0.00079 -0.00459 -0.00036
Ca4 -0.00309 0.02097 -0.00668
Ca5 -0.00343 -0.03269 -0.02183
Ca6 -0.00983 -0.01154 -0.05013
Sc1 -0.00175 0.00391 0.00395
Sc2 -0.00088 -0.00195 0.00903
Sc3 -0.02966 -0.09002 0.04253
Sc4 -0.02133 -0.00376 0.04536

P7 moved by 0.00011 0.00108 0.01496
O1 -0.00592 -0.00203 -0.00516
O2 0.00155 -0.00211 -0.00746
O3 0.00322 -0.00517 -0.01587
O4 -0.00425 -0.00323 -0.00714
O5 -0.00449 0.01239 -0.01031
O6 0.00167 -0.00528 -0.00923
O7 -0.00292 0.00045 -0.01174
O8 -0.00105 0.00691 -0.00877
O9 -0.00507 0.00716 -0.00940
O10 -0.00579 0.00721 -0.00826
O11 0.00182 -0.00072 -0.01221
O12 -0.00072 -0.00259 -0.01348
O13 -0.00306 0.00273 -0.00485
O14 0.00609 -0.00274 -0.00837
O15 0.00668 0.00451 -0.01004
O16 0.00285 -0.00758 -0.00921
O17 0.00129 -0.00952 0.00442
O18 -0.00262 0.01082 0.00340
O19 -0.18132 0.17083 0.39025
O20 0.00676 -0.00569 0.01678
O21 -0.00033 -0.00152 -0.00594
O22 0.15368 0.00092 0.35544
O23 -0.00127 0.02183 0.01870
O24 0.00561 -0.02710 0.10872
O25 -0.00887 0.01194 -0.01926
O26 -0.00355 -0.00386 -0.00652
O27 -0.04888 -0.01050 0.12278
O28 0.00236 -0.01800 -0.02421
O29 0.00025 -0.00115 0.01811
O30 -0.00582 0.00368 0.01138
O31 0.00436 0.00721 -0.00259
O32 0.01838 0.00658 -0.00389
P1 -0.00110 -0.00510 0.02103
P2 -0.01023 0.00535 0.02429
P3 -0.00368 -0.00146 0.01910
P4 0.00004 0.00724 0.01926
P5 0.00338 -0.02378 0.01115
P6 -0.00015 0.01440 0.00966
P7 0.05676 -0.14839 -1.01823
P8 0.00312 -0.00947 -0.02930
Ca1 -0.00139 -0.00308 0.00261
Ca2 0.00356 0.00102 0.01250
Ca3 -0.00043 -0.00256 0.01430
Ca4 -0.00339 -0.01074 0.04529
Ca5 -0.01082 0.02471 -0.00958
Ca6 -0.00334 0.04879 0.00625
Sc1 -0.00165 0.00163 0.02462
Sc2 0.00324 -0.00262 0.02006
Sc3 0.00108 -0.01412 -0.02093
Sc4 0.03434 -0.04820 0.01182

P7 moved by -0.00011 -0.00108 -0.01496
O1 -0.00668 -0.00941 0.02436
O2 -0.00857 0.00722 0.01987
O3 -0.00032 -0.00065 0.00589
O4 -0.00251 -0.00424 0.01107
O5 0.00517 -0.01382 0.01039
O6 0.00071 0.00531 0.00519
O7 0.00187 -0.00092 0.00938
O8 -0.00249 0.00157 0.00682
O9 0.00513 -0.00743 0.00969
O10 -0.00667 0.01792 0.00394
O11 -0.00489 -0.00312 0.00875
O12 -0.00045 0.00626 0.01510
O13 0.00617 -0.00061 0.01568
O14 0.00100 -0.00099 0.00837
O15 0.00421 -0.00946 0.01055
O16 0.00061 0.01097 0.00807
O17 0.00360 0.01002 -0.00047
O18 0.00217 -0.01144 -0.00373
O19 0.16486 -0.15294 -0.36782
O20 -0.00209 -0.00063 -0.00834
O21 -0.00003 -0.01214 0.00816
O22 -0.17487 0.00285 -0.38086
O23 -0.00102 -0.01047 -0.02038
O24 -0.00710 0.03110 -0.11221
O25 0.00232 -0.00904 0.00886
O26 -0.00348 0.00656 0.00579
O27 0.04322 0.00459 -0.12563
O28 0.00261 0.00448 0.01458
O29 -0.00948 -0.00402 -0.01419
O30 0.00991 -0.00060 -0.02121
O31 -0.00039 -0.00793 0.00059
O32 0.02134 0.01743 0.01231
P1 0.00336 0.00481 -0.02802
P2 -0.00546 -0.02054 -0.03166
P3 -0.00125 0.00142 -0.01856
P4 0.00000 -0.00294 -0.02013
P5 -0.00344 0.02409 -0.00724
P6 0.00119 -0.01448 -0.00810
P7 -0.01209 0.12837 1.02087
P8 -0.00313 0.00951 0.02699
Ca1 -0.00121 0.00286 -0.00338
Ca2 0.00376 -0.00012 -0.01310
Ca3 0.00195 -0.00393 -0.01277
Ca4 0.00331 0.01159 -0.04569
Ca5 0.00992 -0.02803 0.01521
Ca6 0.00084 -0.04735 -0.00850
Sc1 0.00076 0.00277 -0.02142
Sc2 -0.00478 0.00262 -0.01664
Sc3 -0.00361 0.01264 0.01960
Sc4 -0.03398 0.05026 -0.01605

P8 moved by 0.01500 -0.00001 0.00002
O1 -0.00603 -0.00454 0.00952
O2 -0.00422 0.00220 0.00633
O3 0.00151 -0.00286 -0.00796
O4 -0.00349 -0.00384 0.00162
O5 0.00107 -0.00228 -0.00085
O6 0.00076 0.00034 -0.00346
O7 -0.00064 0.00004 -0.00197
O8 -0.00171 0.00389 -0.00145
O9 -0.00094 0.00005 -0.00330
O10 -0.00124 0.01638 -0.00334
O11 -0.00093 -0.00181 -0.00310
O12 -0.00067 0.00130 -0.00027
O13 0.00103 0.00121 0.00415
O14 0.00365 -0.00205 -0.00044
O15 0.00284 -0.00400 0.00577
O16 0.00168 0.00189 -0.00161
O17 0.00103 0.00461 -0.00395
O18 0.00583 -0.00175 -0.00834
O19 0.00254 -0.00024 -0.00460
O20 0.20300 -0.08921 0.18206
O21 -0.00127 -0.00938 0.00172
O22 -0.00065 0.00054 0.00260
O23 0.10826 -0.09400 -0.01067
O24 -0.00875 -0.00001 -0.00180
O25 -0.00292 -0.00447 -0.00338
O26 -0.00633 0.00031 0.00165
O27 0.00240 -0.00160 -0.00501
O28 0.00474 0.00149 -0.00003
O29 0.29915 0.15598 0.02215
O30 0.16625 0.00043 -0.15772
O31 0.00038 0.00042 -0.00331
O32 0.01942 0.01714 0.00245
P1 0.00626 0.00313 -0.00580
P2 -0.01051 -0.01629 -0.00418
P3 -0.00327 0.00093 0.00306
P4 0.00016 0.00273 0.00101
P5 -0.00472 0.00030 0.00580
P6 0.00570 -0.00206 0.00295
P7 -0.00093 0.00337 0.00247
P8 -0.87473 0.03115 -0.05119
Ca1 -0.00922 0.00671 0.01029
Ca2 0.00407 0.00024 0.00118
Ca3 0.00030 -0.00304 0.00081
Ca4 0.00042 0.00153 0.00131
Ca5 -0.01284 0.01079 0.00667
Ca6 0.03210 -0.00286 -0.01508
Sc1 -0.00050 0.00207 0.00203
Sc2 0.00020 -0.00097 0.00410
Sc3 0.09074 -0.01346 0.03774
Sc4 -0.00897 -0.01042 -0.01667

P8 moved by -0.01500 0.00001 -0.00002
O1 -0.00656 -0.00692 0.00969
O2 -0.00282 0.00297 0.00615
O3 0.00138 -0.00296 -0.00202
O4 -0.00326 -0.00362 0.00233
O5 -0.00023 0.00074 0.00100
O6 0.00161 -0.00034 -0.00064
O7 -0.00040 -0.00050 -0.00038
O8 -0.00183 0.00459 -0.00049
O9 0.00104 -0.00039 0.00362
O10 -0.01117 0.00869 -0.00096
O11 -0.00215 -0.00204 -0.00035
O12 -0.00050 0.00238 0.00196
O13 0.00209 0.00089 0.00670
O14 0.00343 -0.00168 0.00046
O15 0.00802 -0.00093 -0.00521
O16 0.00178 0.00160 0.00040
O17 0.00377 -0.00412 0.00767
O18 -0.00627 0.00101 0.00784
O19 0.00132 0.00028 0.00048
O20 -0.20216 0.08853 -0.18526
O21 0.00092 -0.00429 0.00056
O22 0.00228 0.00146 0.00227
O23 -0.11210 0.10527 0.00912
O24 0.00803 0.00083 -0.00060
O25 -0.00355 0.00744 -0.00690
O26 -0.00072 0.00240 -0.00244
O27 -0.00466 -0.00262 0.00078
O28 0.00039 -0.01496 -0.00962
O29 -0.28072 -0.14084 -0.01365
O30 -0.16762 0.00321 0.16038
O31 0.00361 -0.00116 0.00135
O32 0.02030 0.00689 0.00591
P1 -0.00404 -0.00351 -0.00129
P2 -0.00524 0.00117 -0.00310
P3 -0.00166 -0.00095 -0.00255
P4 -0.00011 0.00152 -0.00193
P5 0.00453 0.00027 -0.00186
P6 -0.00463 0.00190 -0.00118
P7 -0.00213 -0.00251 -0.00328
P8 0.85739 -0.05843 0.04321
Ca1 0.00664 -0.00692 -0.01110
Ca2 0.00326 0.00068 -0.00180
Ca3 0.00123 -0.00346 0.00073
Ca4 -0.00032 -0.00069 -0.00224
Ca5 0.01194 -0.01430 -0.00092
Ca6 -0.03434 0.00540 0.01282
Sc1 -0.00037 0.00230 0.00114
Sc2 -0.00174 0.00104 -0.00074
Sc3 -0.09294 0.01239 -0.03825
Sc4 0.00928 0.01226 0.01218

P8 moved by 0.00081 0.01498 -0.00001
O1 -0.00616 -0.01138 0.01197
O2 0.00042 -0.00073 -0.00341
O3 0.00175 -0.00205 -0.00465
O4 -0.00362 -0.00432 0.00113
O5 0.00174 -0.00809 0.00052
O6 0.00075 0.00190 -0.00204
O7 -0.00094 -0.00137 -0.00183
O8 -0.00169 0.00614 -0.00253
O9 -0.00157 -0.00115 -0.00519
O10 -0.00351 0.00726 0.00622
O11 -0.00092 -0.00101 -0.00303
O12 -0.00060 0.00010 -0.00058
O13 0.00071 0.00213 0.00409
O14 0.00420 -0.00255 -0.00090
O15 0.01219 -0.00262 -0.01706
O16 0.00289 0.00324 0.00032
O17 0.00689 0.01186 -0.00210
O18 0.00595 -0.00744 -0.01205
O19 0.00412 -0.01296 0.00437
O20 -0.08549 0.14563 -0.10752
O21 0.00011 0.00343 -0.00308
O22 0.00782 -0.02176 0.00629
O23 -0.10335 0.40661 0.03897
O24 -0.00068 -0.03205 0.00116
O25 -0.01121 0.00757 -0.02083
O26 -0.00601 0.00382 0.00115
O27 -0.01729 -0.02510 0.00764
O28 -0.00109 -0.02947 -0.01206
O29 0.16295 0.18752 0.00917
O30 -0.00745 0.10333 -0.00821
O31 0.00043 -0.00333 -0.00714
O32 0.01756 0.00754 0.00772
P1 -0.00434 -0.00943 0.01859
P2 -0.01006 0.01040 -0.00409
P3 -0.00221 -0.00306 0.00202
P4 -0.00009 0.00413 0.00147
P5 -0.00519 0.01045 0.01274
P6 0.00268 -0.00471 0.00315
P7 0.00411 0.04713 -0.01317
P8 -0.01688 -0.89955 0.05617
Ca1 0.00278 -0.02055 -0.00048
Ca2 0.00377 -0.00143 -0.00216
Ca3 0.00065 -0.00381 0.00122
Ca4 0.00017 0.00602 -0.00206
Ca5 0.00554 0.00992 -0.04192
Ca6 0.00115 0.03132 -0.02371
Sc1 -0.00279 0.00619 0.00628
Sc2 -0.00002 -0.00164 0.00605
Sc3 0.02474 0.00223 0.05030
Sc4 0.01710 0.08569 0.04304

P8 moved by -0.00081 -0.01498 0.00001
O1 -0.00644 -0.00007 0.00726
O2 -0.00746 0.00585 0.01586
O3 0.00114 -0.00377 -0.00536
O4 -0.00313 -0.00315 0.00282
O5 -0.00091 0.00656 -0.00040
O6 0.00163 -0.00189 -0.00204
O7 -0.00010 0.00092 -0.00053
O8 -0.00185 0.00233 0.00058
O9 0.00165 0.00082 0.00548
O10 -0.00895 0.01789 -0.01051
O11 -0.00215 -0.00283 -0.00043
O12 -0.00057 0.00357 0.00225
O13 0.00240 -0.00002 0.00673
O14 0.00288 -0.00118 0.00091
O15 -0.00137 -0.00233 0.01766
O16 0.00055 0.00020 -0.00152
O17 -0.00204 -0.01140 0.00598
O18 -0.00642 0.00678 0.01156
O19 -0.00028 0.01298 -0.00853
O20 0.08865 -0.15390 0.11354
O21 -0.00047 -0.01714 0.00530
O22 -0.00613 0.02364 -0.00135
O23 0.11586 -0.44084 -0.04851
O24 0.00001 0.03280 -0.00361
O25 0.00480 -0.00468 0.01056
O26 -0.00099 -0.00113 -0.00194
O27 0.01517 0.02096 -0.01184
O28 0.00620 0.01596 0.00253
O29 -0.15842 -0.18713 -0.00334
O30 0.01395 -0.10067 -0.00509
O31 0.00357 0.00258 0.00514
O32 0.02218 0.01651 0.00071
P1 0.00662 0.00919 -0.02565
P2 -0.00562 -0.02559 -0.00335
P3 -0.00273 0.00304 -0.00148
P4 0.00014 0.00014 -0.00236
P5 0.00502 -0.00988 -0.00873
P6 -0.00165 0.00462 -0.00150
P7 -0.00729 -0.04611 0.01231
P8 -0.01296 0.94278 -0.04675
Ca1 -0.00537 0.02037 -0.00028
Ca2 0.00356 0.00231 0.00155
Ca3 0.00087 -0.00268 0.00032
Ca4 -0.00007 -0.00516 0.00118
Ca5 -0.00650 -0.01362 0.04833
Ca6 -0.00352 -0.02925 0.02148
Sc1 0.00190 -0.00180 -0.00310
Sc2 -0.00151 0.00168 -0.00265
Sc3 -0.02720 -0.00415 -0.05145
Sc4 -0.01667 -0.08414 -0.04779

P8 moved by 0.00011 0.00108 0.01496
O1 -0.00675 0.00152 -0.00098
O2 0.00075 -0.00337 -0.00506
O3 0.00323 -0.00504 -0.01964
O4 -0.00382 -0.00233 -0.00651
O5 0.00216 -0.00496 -0.00231
O6 0.00168 -0.00491 -0.01483
O7 -0.00238 0.00142 -0.01040
O8 -0.00109 0.00578 -0.00874
O9 -0.00465 0.00010 -0.01080
O10 -0.00452 0.02217 -0.01230
O11 0.00226 -0.00117 -0.01326
O12 -0.00067 -0.00324 -0.00875
O13 -0.00332 0.00200 -0.00607
O14 0.00545 -0.00212 -0.00723
O15 0.00607 -0.00746 -0.00047
O16 0.00379 0.00686 -0.00801
O17 0.00147 0.00922 -0.01748
O18 0.00704 -0.01414 -0.01287
O19 -0.00119 0.00096 0.01072
O20 0.17328 -0.10767 0.36542
O21 -0.00007 -0.01014 -0.00601
O22 0.00916 -0.00357 0.01981
O23 -0.02440 0.09112 0.11584
O24 -0.00170 -0.02103 0.01871
O25 -0.00613 -0.00811 -0.00889
O26 -0.00506 0.00535 -0.01106
O27 -0.00836 -0.00691 0.01493
O28 0.00337 0.00117 -0.00230
O29 0.05124 0.02921 0.12225
O30 -0.16567 0.00609 0.36447
O31 0.00303 -0.00514 -0.01010
O32 0.01889 0.01795 -0.00293
P1 0.00161 0.00940 0.01048
P2 -0.00724 -0.02586 0.00896
P3 -0.00456 0.00088 0.02176
P4 0.00029 0.00438 0.01605
P5 -0.00225 0.01136 0.02186
P6 -0.00051 -0.00858 0.03036
P7 -0.00341 0.01575 -0.03036
P8 -0.02644 -0.01950 -1.00043
Ca1 -0.00167 0.00788 0.04394
Ca2 0.00348 -0.00045 0.01375
Ca3 0.00006 -0.00459 0.01511
Ca4 0.00061 0.00240 0.00257
Ca5 0.00563 -0.04258 0.00156
Ca6 0.01425 -0.02214 -0.01938
Sc1 -0.00173 0.00165 0.02080
Sc2 0.00290 0.00173 0.02265
Sc3 -0.03396 0.05318 0.01031
Sc4 -0.00014 0.02545 -0.01519

P8 moved by -0.00011 -0.00108 -0.01496
O1 -0.00584 -0.01297 0.02016
O2 -0.00779 0.00853 0.01751
O3 -0.00034 -0.00079 0.00971
O4 -0.00293 -0.00512 0.01045
O5 -0.00132 0.00338 0.00249
O6 0.00070 0.00492 0.01074
O7 0.00134 -0.00188 0.00804
O8 -0.00245 0.00271 0.00679
O9 0.00473 -0.00045 0.01112
O10 -0.00798 0.00279 0.00796
O11 -0.00534 -0.00268 0.00981
O12 -0.00050 0.00691 0.01043
O13 0.00644 0.00011 0.01691
O14 0.00163 -0.00161 0.00723
O15 0.00477 0.00258 0.00100
O16 -0.00032 -0.00337 0.00682
O17 0.00323 -0.00873 0.02133
O18 -0.00758 0.01337 0.01245
O19 0.00502 -0.00093 -0.01474
O20 -0.18844 0.11531 -0.38021
O21 -0.00030 -0.00350 0.00826
O22 -0.00754 0.00557 -0.01493
O23 0.02164 -0.07844 -0.11600
O24 0.00094 0.02174 -0.02099
O25 -0.00030 0.01113 -0.00149
O26 -0.00195 -0.00259 0.01023
O27 0.00615 0.00263 -0.01914
O28 0.00176 -0.01465 -0.00742
O29 -0.06252 -0.03565 -0.11966
O30 0.14767 -0.00284 -0.34610
O31 0.00095 0.00432 0.00810
O32 0.02086 0.00600 0.01127
P1 0.00067 -0.00979 -0.01748
P2 -0.00852 0.01085 -0.01617
P3 -0.00036 -0.00093 -0.02126
P4 -0.00024 -0.00012 -0.01695
P5 0.00209 -0.01068 -0.01788
P6 0.00151 0.00839 -0.02860
P7 0.00034 -0.01479 0.02944
P8 0.07115 0.00569 0.99342
Ca1 -0.00102 -0.00812 -0.04541
Ca2 0.00385 0.00138 -0.01436
Ca3 0.00147 -0.00192 -0.01356
Ca4 -0.00052 -0.00153 -0.00354
Ca5 -0.00661 0.03858 0.00428
Ca6 -0.01667 0.02436 0.01749
Sc1 0.00085 0.00271 -0.01760
Sc2 -0.00444 -0.00166 -0.01926
Sc3 0.03158 -0.05449 -0.01170
Sc4 0.00045 -0.02373 0.01097

Ca1 moved by 0.01500 -0.00001 0.00002
O1 -0.00205 -0.00857 0.01233
O2 -0.00679 0.00153 0.00453
O3 0.00647 -0.00432 0.00045
O4 -0.00329 -0.00372 0.00205
O5 0.00042 -0.00077 0.00014
O6 0.00117 0.00005 -0.00191
O7 -0.00062 -0.00045 -0.00124
O8 -0.00107 0.00384 -0.00054
O9 0.00011 -0.00020 0.00029
O10 0.00987 0.01997 -0.00111
O11 -0.00054 -0.00208 -0.00201
O12 -0.00062 0.00189 0.00092
O13 0.00160 0.00090 0.00565
O14 0.00348 -0.00187 0.00011
O15 0.00446 -0.00181 -0.00094
O16 0.00170 0.00172 -0.00050
O17 0.00241 0.00018 0.00208
O18 -0.00024 -0.00031 -0.00013
O19 0.00186 0.00005 -0.00205
O20 0.01088 -0.00678 -0.00095
O21 -0.01438 -0.00526 -0.00030
O22 0.00065 0.00080 0.00207
O23 0.00150 0.00470 -0.00296
O24 -0.00055 0.00054 -0.00122
O25 0.00009 0.00208 -0.00840
O26 -0.00350 0.00133 -0.00027
O27 -0.00083 -0.00233 -0.00202
O28 0.00788 -0.00962 -0.00568
O29 -0.00246 -0.00268 0.00193
O30 0.00236 0.00070 -0.00354
O31 0.00199 -0.00036 -0.00089
O32 0.02963 0.01758 0.00442
P1 0.05964 0.00765 0.00094
P2 -0.03490 0.00165 -0.00695
P3 -0.00369 0.00083 -0.00103
P4 0.00017 0.00207 -0.00059
P5 -0.00010 0.00026 0.00175
P6 0.00053 -0.00003 0.00056
P7 -0.00108 0.00060 -0.00050
P8 -0.00801 0.00459 -0.00186
Ca1 -0.07749 -0.02338 0.00497
Ca2 0.02041 0.00089 -0.00132
Ca3 0.00076 -0.00326 0.00054
Ca4 0.00005 0.00042 -0.00058
Ca5 -0.00063 -0.00170 0.00298
Ca6 0.00633 -0.00178 -0.00139
Sc1 -0.00237 0.00325 0.00184
Sc2 -0.00077 0.00003 0.00143
Sc3 -0.00067 -0.00101 -0.00086
Sc4 -0.00978 0.00218 -0.00027

Ca1 moved by -0.01500 0.00001 -0.00002
O1 -0.01055 -0.00286 0.00686
O2 -0.00036 0.00384 0.00800
O3 -0.00352 -0.00157 -0.01037
O4 -0.00347 -0.00375 0.00191
O5 0.00042 -0.00080 0.00001
O6 0.00121 -0.00004 -0.00217
O7 -0.00043 -0.00001 -0.00108
O8 -0.00245 0.00459 -0.00143
O9 -0.00003 -0.00014 0.00002
O10 -0.02182 0.00593 -0.00319
O11 -0.00248 -0.00176 -0.00143
O12 -0.00056 0.00179 0.00077
O13 0.00150 0.00120 0.00513
O14 0.00360 -0.00186 -0.00009
O15 0.00676 -0.00317 0.00141
O16 0.00176 0.00175 -0.00069
O17 0.00248 0.00036 0.00178
O18 -0.00013 -0.00043 -0.00032
O19 0.00200 -0.00004 -0.00207
O20 -0.00608 0.00044 0.00959
O21 0.01405 -0.00864 0.00210
O22 0.00096 0.00120 0.00279
O23 -0.00378 0.00657 0.00137
O24 -0.00025 0.00018 -0.00113
O25 -0.00703 0.00058 -0.00197
O26 -0.00352 0.00139 -0.00052
O27 -0.00138 -0.00193 -0.00224
O28 -0.00274 -0.00382 -0.00396
O29 -0.00672 -0.00249 0.00204
O30 0.00171 0.00237 -0.00620
O31 0.00196 -0.00044 -0.00115
O32 0.00989 0.00666 0.00395
P1 -0.05751 -0.00962 -0.00786
P2 0.01914 -0.01707 -0.00034
P3 -0.00135 -0.00079 0.00169
P4 -0.00013 0.00219 -0.00034
P5 -0.00002 0.00036 0.00220
P6 0.00050 -0.00011 0.00113
P7 -0.00199 0.00035 -0.00030
P8 0.00782 -0.00445 -0.00079
Ca1 0.07482 0.02382 -0.00523
Ca2 -0.01305 0.00037 0.00039
Ca3 0.00077 -0.00323 0.00100
Ca4 0.00004 0.00046 -0.00035
Ca5 -0.00031 -0.00179 0.00279
Ca6 -0.00867 0.00403 -0.00055
Sc1 0.00154 0.00111 0.00129
Sc2 -0.00076 0.00000 0.00197
Sc3 -0.00191 -0.00049 -0.00027
Sc4 0.01008 -0.00025 -0.00416

Ca1 moved by 0.00081 0.01498 -0.00001
O1 -0.00660 -0.02454 0.02201
O2 0.00054 -0.00791 -0.00991
O3 0.00027 0.00961 -0.01033
O4 -0.00381 -0.00549 0.00186
O5 0.00049 -0.00146 0.00035
O6 0.00128 0.00052 -0.00192
O7 -0.00109 -0.00444 0.00120
O8 -0.00238 0.00950 -0.00567
O9 0.00013 -0.00038 0.00025
O10 0.00651 0.03002 -0.00116
O11 -0.00177 0.00054 0.00051
O12 -0.00045 0.00122 0.00127
O13 0.00118 0.00311 0.00690
O14 0.00464 -0.00334 0.00004
O15 0.00804 -0.00098 -0.00007
O16 0.00188 0.00193 -0.00056
O17 0.00262 0.00104 0.00164
O18 0.00015 -0.00087 -0.00067
O19 0.00153 -0.00080 -0.00075
O20 -0.00317 0.01376 0.01160
O21 -0.00247 0.02198 -0.00677
O22 0.00337 -0.00576 0.00483
O23 -0.00264 0.01611 0.00677
O24 -0.00027 -0.00396 -0.00179
O25 0.00285 0.00819 -0.00629
O26 -0.00374 0.00166 -0.00040
O27 -0.00358 -0.00509 0.00208
O28 0.00109 -0.03038 -0.01640
O29 -0.00532 0.00074 -0.00283
O30 0.00121 0.00485 -0.00809
O31 0.00184 -0.00071 -0.00118
O32 0.02225 0.00026 0.00562
P1 0.00884 0.00707 0.02261
P2 -0.00190 0.06540 -0.00429
P3 -0.00006 -0.01276 -0.00135
P4 -0.00057 0.00504 -0.00241
P5 -0.00027 0.00127 0.00209
P6 0.00066 -0.00074 0.00097
P7 -0.00026 0.00665 -0.00382
P8 0.00629 -0.02051 0.00810
Ca1 -0.02935 -0.13397 0.00490
Ca2 0.00407 -0.00504 -0.01776
Ca3 0.00082 -0.00324 0.00180
Ca4 0.00003 0.00102 -0.00096
Ca5 -0.00036 -0.00262 0.00088
Ca6 -0.00188 0.00984 0.01517
Sc1 -0.00669 0.01922 0.00880
Sc2 -0.00081 -0.00021 0.00073
Sc3 -0.00100 -0.00026 0.00201
Sc4 -0.00214 0.03486 -0.02967

Ca1 moved by -0.00081 -0.01498 0.00001
O1 -0.00601 0.01302 -0.00274
O2 -0.00750 0.01301 0.02243
O3 0.00261 -0.01549 0.00012
O4 -0.00295 -0.00199 0.00211
O5 0.00034 -0.00010 -0.00020
O6 0.00110 -0.00053 -0.00217
O7 0.00006 0.00400 -0.00351
O8 -0.00116 -0.00115 0.00375
O9 -0.00007 0.00005 0.00004
O10 -0.01771 -0.00267 -0.00298
O11 -0.00125 -0.00438 -0.00402
O12 -0.00073 0.00248 0.00042
O13 0.00192 -0.00103 0.00385
O14 0.00244 -0.00039 -0.00001
O15 0.00326 -0.00517 0.00086
O16 0.00157 0.00154 -0.00065
O17 0.00227 -0.00049 0.00220
O18 -0.00052 0.00013 0.00020
O19 0.00233 0.00080 -0.00338
O20 0.00781 -0.02009 -0.00271
O21 0.00205 -0.03592 0.00911
O22 -0.00177 0.00773 0.00000
O23 0.00032 -0.00487 -0.00841
O24 -0.00052 0.00468 -0.00059
O25 -0.00998 -0.00645 -0.00348
O26 -0.00328 0.00105 -0.00040
O27 0.00137 0.00082 -0.00635
O28 0.00402 0.01686 0.00673
O29 -0.00387 -0.00589 0.00682
O30 0.00287 -0.00178 -0.00167
O31 0.00212 -0.00009 -0.00087
O32 0.01742 0.02454 0.00277
P1 -0.00693 -0.00695 -0.02977
P2 -0.01364 -0.07936 -0.00306
P3 -0.00496 0.01295 0.00213
P4 0.00062 -0.00078 0.00145
P5 0.00015 -0.00067 0.00188
P6 0.00037 0.00061 0.00074
P7 -0.00280 -0.00569 0.00305
P8 -0.00640 0.02064 -0.01072
Ca1 0.02615 0.13237 -0.00699
Ca2 0.00328 0.00568 0.01700
Ca3 0.00070 -0.00324 -0.00026
Ca4 0.00006 -0.00015 0.00004
Ca5 -0.00058 -0.00086 0.00490
Ca6 -0.00051 -0.00776 -0.01705
Sc1 0.00581 -0.01482 -0.00578
Sc2 -0.00072 0.00022 0.00273
Sc3 -0.00160 -0.00125 -0.00313
Sc4 0.00244 -0.03319 0.02553

Ca1 moved by 0.00011 0.00108 0.01496
O1 -0.00617 -0.00987 0.01984
O2 -0.00814 -0.00024 0.01696
O3 0.00438 -0.00995 0.01206
O4 -0.00351 -0.00422 -0.00026
O5 0.00052 -0.00017 -0.00350
O6 0.00147 -0.00414 -0.00982
O7 -0.00101 0.00197 -0.00254
O8 -0.00162 -0.00598 -0.00954
O9 -0.00386 0.00192 -0.00802
O10 -0.00210 0.01779 0.01507
O11 0.00679 -0.00043 -0.01358
O12 -0.00062 0.00167 -0.00350
O13 -0.00294 0.00054 -0.00795
O14 0.00400 -0.00288 -0.00161
O15 0.00072 -0.00726 0.01855
O16 0.00231 0.00161 -0.00565
O17 0.00189 0.00321 -0.00669
O18 0.00369 -0.00343 -0.00751
O19 0.00251 -0.00013 -0.00609
O20 -0.00573 0.00827 0.03234
O21 0.00236 -0.01486 0.02525
O22 0.00123 0.00062 0.00315
O23 -0.00309 0.01697 -0.01127
O24 0.00017 -0.00241 -0.00358
O25 0.00269 -0.00419 0.01821
O26 -0.00360 0.00108 -0.00616
O27 -0.00018 -0.00089 -0.00266
O28 0.00267 -0.00338 0.00425
O29 -0.01274 -0.00639 -0.00862
O30 0.00584 0.00162 -0.01814
O31 0.00217 -0.00079 -0.00766
O32 0.02141 0.01436 0.02036
P1 0.00126 0.01925 -0.04743
P2 -0.00953 -0.00464 -0.02698
P3 -0.01165 0.01054 0.04108
P4 -0.00006 0.00274 0.00429
P5 -0.00011 0.00064 0.01438
P6 0.00045 0.00044 0.01502
P7 -0.00314 0.00242 0.00217
P8 0.01103 -0.00201 0.04447
Ca1 0.00233 -0.00535 -0.12481
Ca2 0.00450 -0.01734 -0.00435
Ca3 0.00047 -0.00092 0.00967
Ca4 0.00008 0.00010 0.00617
Ca5 -0.00067 -0.00452 0.01182
Ca6 -0.00528 0.01525 -0.00771
Sc1 0.00058 0.01124 -0.00183
Sc2 0.00248 -0.00308 0.01852
Sc3 -0.00396 0.00384 0.01538
Sc4 -0.00029 -0.01866 -0.01159

Ca1 moved by -0.00011 -0.00108 -0.01496
O1 -0.00644 -0.00151 -0.00077
O2 0.00122 0.00528 -0.00474
O3 -0.00181 0.00490 -0.02492
O4 -0.00324 -0.00322 0.00416
O5 0.00032 -0.00142 0.00366
O6 0.00091 0.00416 0.00574
O7 -0.00004 -0.00244 0.00013
O8 -0.00192 0.01462 0.00770
O9 0.00393 -0.00227 0.00833
O10 -0.01042 0.00732 -0.01942
O11 -0.00993 -0.00344 0.01018
O12 -0.00055 0.00197 0.00515
O13 0.00606 0.00154 0.01880
O14 0.00310 -0.00084 0.00158
O15 0.01011 0.00218 -0.01793
O16 0.00115 0.00188 0.00444
O17 0.00300 -0.00266 0.01052
O18 -0.00405 0.00267 0.00704
O19 0.00133 0.00015 0.00203
O20 0.00973 -0.01333 -0.02078
O21 -0.00264 0.00117 -0.02320
O22 0.00044 0.00133 0.00183
O23 0.00073 -0.00541 0.00951
O24 -0.00096 0.00304 0.00127
O25 -0.00923 0.00681 -0.02839
O26 -0.00342 0.00165 0.00536
O27 -0.00205 -0.00336 -0.00150
O28 0.00244 -0.01002 -0.01378
O29 0.00344 0.00116 0.01252
O30 -0.00175 0.00142 0.00829
O31 0.00178 -0.00003 0.00561
O32 0.01829 0.00966 -0.01197
P1 0.00100 -0.01915 0.04074
P2 -0.00610 -0.01081 0.01969
P3 0.00674 -0.01053 -0.04109
P4 0.00011 0.00154 -0.00511
P5 -0.00002 0.00001 -0.01042
P6 0.00058 -0.00060 -0.01331
P7 0.00006 -0.00141 -0.00313
P8 -0.01103 0.00223 -0.04618
Ca1 -0.00366 0.00292 0.12375
Ca2 0.00281 0.01836 0.00401
Ca3 0.00105 -0.00561 -0.00813
Ca4 0.00002 0.00078 -0.00711
Ca5 -0.00028 0.00097 -0.00603
Ca6 0.00284 -0.01300 0.00548
Sc1 -0.00152 -0.00695 0.00524
Sc2 -0.00402 0.00316 -0.01514
Sc3 0.00137 -0.00526 -0.01646
Sc4 0.00051 0.02038 0.00669

Ca2 moved by 0.01500 -0.00001 0.00002
O1 -0.01793 0.00172 0.01184
O2 -0.00370 0.00155 0.00510
O3 -0.00040 -0.01197 -0.00808
O4 -0.00425 -0.00620 0.00382
O5 0.00032 -0.00059 0.00011
O6 0.00125 -0.00075 -0.00261
O7 0.00923 0.01311 -0.00838
O8 -0.00372 0.00575 0.00104
O9 -0.00025 0.00015 -0.00026
O10 -0.00416 0.01444 -0.00885
O11 -0.00213 -0.00159 0.00093
O12 0.00078 0.00296 0.00385
O13 -0.00016 0.00230 0.00728
O14 0.00657 -0.00132 0.00000
O15 0.00565 -0.00195 0.00015
O16 0.00167 0.00151 -0.00048
O17 0.00246 0.00015 0.00190
O18 -0.00018 -0.00034 -0.00032
O19 0.00190 0.00000 -0.00195
O20 0.00130 -0.00291 0.00365
O21 0.00465 -0.01002 0.00282
O22 0.00082 0.00085 0.00242
O23 -0.00129 0.00576 -0.00079
O24 -0.00043 0.00034 -0.00118
O25 -0.00264 0.00061 -0.00437
O26 -0.00335 0.00121 -0.00027
O27 -0.00116 -0.00214 -0.00201
O28 -0.00366 -0.00759 -0.00475
O29 -0.00463 -0.00256 0.00215
O30 0.00204 0.00157 -0.00500
O31 0.00208 -0.00028 -0.00117
O32 0.03624 0.02048 0.02901
P1 0.00144 0.00138 -0.00276
P2 0.03977 -0.00785 -0.01120
P3 0.02102 0.00388 -0.00298
P4 -0.00727 0.00504 -0.00807
P5 0.00018 0.00004 0.00211
P6 0.00033 0.00057 0.00096
P7 -0.00142 0.00050 -0.00050
P8 0.00041 0.00011 -0.00138
Ca1 0.01543 -0.00077 0.00054
Ca2 -0.08769 -0.02491 -0.01211
Ca3 0.00136 -0.00294 0.00038
Ca4 -0.00005 0.00035 -0.00086
Ca5 -0.00047 -0.00175 0.00277
Ca6 -0.00532 0.00078 0.00088
Sc1 0.00641 0.00264 0.00579
Sc2 -0.00560 -0.00163 0.00403
Sc3 -0.00140 -0.00073 -0.00058
Sc4 -0.00009 0.00101 -0.00265

Ca2 moved by -0.01500 0.00001 -0.00002
O1 0.00516 -0.01324 0.00737
O2 -0.00329 0.00353 0.00730
O3 0.00497 0.00545 -0.00205
O4 -0.00249 -0.00121 0.00008
O5 0.00051 -0.00098 0.00005
O6 0.00113 0.00076 -0.00147
O7 -0.01031 -0.01315 0.00577
O8 0.00010 0.00287 -0.00292
O9 0.00032 -0.00050 0.00057
O10 -0.00870 0.01079 0.00508
O11 -0.00125 -0.00241 -0.00449
O12 -0.00195 0.00070 -0.00222
O13 0.00327 -0.00015 0.00372
O14 0.00048 -0.00240 0.00001
O15 0.00512 -0.00304 0.00045
O16 0.00178 0.00197 -0.00072
O17 0.00243 0.00040 0.00196
O18 -0.00020 -0.00041 -0.00014
O19 0.00195 0.00001 -0.00215
O20 0.00342 -0.00346 0.00486
O21 -0.00502 -0.00353 -0.00067
O22 0.00081 0.00112 0.00247
O23 -0.00104 0.00559 -0.00082
O24 -0.00036 0.00034 -0.00116
O25 -0.00374 0.00228 -0.00592
O26 -0.00366 0.00152 -0.00052
O27 -0.00106 -0.00213 -0.00221
O28 0.00879 -0.00580 -0.00489
O29 -0.00461 -0.00262 0.00183
O30 0.00203 0.00153 -0.00482
O31 0.00187 -0.00053 -0.00087
O32 0.00443 0.00411 -0.01915
P1 0.00081 -0.00150 -0.00430
P2 -0.05536 -0.00701 0.00451
P3 -0.02552 -0.00435 0.00288
P4 0.00737 -0.00087 0.00732
P5 -0.00030 0.00059 0.00184
P6 0.00070 -0.00072 0.00073
P7 -0.00165 0.00048 -0.00034
P8 -0.00041 -0.00006 -0.00104
Ca1 -0.01802 0.00029 -0.00098
Ca2 0.09297 0.02561 0.00949
Ca3 0.00016 -0.00358 0.00115
Ca4 0.00014 0.00053 -0.00007
Ca5 -0.00047 -0.00176 0.00299
Ca6 0.00292 0.00133 -0.00295
Sc1 -0.00740 0.00176 -0.00262
Sc2 0.00400 0.00173 -0.00057
Sc3 -0.00120 -0.00075 -0.00054
Sc4 0.00036 0.00085 -0.00186

Ca2 moved by 0.00081 0.01498 -0.00001
O1 0.00259 -0.01286 0.00273
O2 0.00395 -0.01727 -0.00433
O3 -0.00768 0.00485 -0.00914
O4 -0.00606 -0.01353 0.00924
O5 0.00006 0.00028 0.00028
O6 0.00093 -0.00317 -0.00453
O7 0.01281 0.02590 -0.01037
O8 -0.00439 -0.01146 -0.00259
O9 -0.00103 0.00227 -0.00162
O10 -0.01103 0.02754 -0.00359
O11 0.00450 0.00733 -0.00535
O12 0.00054 0.01009 0.01219
O13 -0.00128 -0.00122 -0.00300
O14 0.00739 -0.00823 0.00735
O15 0.00025 -0.01433 0.00471
O16 0.00144 0.00000 0.00018
O17 0.00244 -0.00024 0.00156
O18 -0.00005 -0.00015 -0.00072
O19 0.00185 -0.00027 -0.00190
O20 0.00209 -0.00006 0.00484
O21 0.00168 0.00568 -0.00496
O22 0.00113 -0.00085 0.00196
O23 -0.00144 0.00623 0.00020
O24 -0.00037 0.00020 -0.00196
O25 0.00250 -0.00809 0.00147
O26 -0.00317 0.00032 -0.00029
O27 -0.00175 -0.00310 -0.00162
O28 0.00089 -0.01258 -0.01373
O29 -0.00401 -0.00152 0.00158
O30 0.00195 0.00183 -0.00477
O31 0.00243 0.00065 -0.00215
O32 0.03156 0.02710 0.01398
P1 -0.00423 0.04606 -0.00998
P2 -0.00480 -0.00844 0.02717
P3 0.00423 0.02172 0.02353
P4 -0.00332 0.01518 -0.03630
P5 0.00029 -0.00155 0.00308
P6 0.00036 0.00371 0.00227
P7 -0.00088 0.00131 0.00008
P8 -0.00021 -0.00180 -0.00202
Ca1 -0.00012 -0.00537 -0.01782
Ca2 -0.02724 -0.11675 0.00820
Ca3 0.00145 0.00393 0.00003
Ca4 -0.00023 -0.00013 -0.00265
Ca5 -0.00053 -0.00139 0.00240
Ca6 -0.00181 -0.00195 0.00618
Sc1 -0.00005 0.03615 0.00054
Sc2 -0.00234 -0.01108 0.01477
Sc3 -0.00130 -0.00123 0.00017
Sc4 -0.00002 0.01031 -0.00535

Ca2 moved by -0.00081 -0.01498 0.00001
O1 -0.01521 0.00175 0.01635
O2 -0.01103 0.02244 0.01674
O3 0.01084 -0.01097 -0.00094
O4 -0.00070 0.00610 -0.00530
O5 0.00077 -0.00184 -0.00012
O6 0.00144 0.00316 0.00044
O7 -0.01270 -0.02421 0.00655
O8 0.00086 0.01979 0.00068
O9 0.00109 -0.00260 0.00192
O10 -0.00142 -0.00237 -0.00077
O11 -0.00780 -0.01143 0.00141
O12 -0.00171 -0.00635 -0.01044
O13 0.00437 0.00328 0.01380
O14 -0.00027 0.00447 -0.00727
O15 0.01061 0.00942 -0.00421
O16 0.00201 0.00346 -0.00137
O17 0.00245 0.00078 0.00230
O18 -0.00033 -0.00059 0.00026
O19 0.00200 0.00029 -0.00220
O20 0.00262 -0.00634 0.00370
O21 -0.00200 -0.02157 0.00866
O22 0.00049 0.00286 0.00292
O23 -0.00088 0.00509 -0.00183
O24 -0.00042 0.00050 -0.00038
O25 -0.00896 0.01103 -0.01188
O26 -0.00385 0.00240 -0.00050
O27 -0.00046 -0.00116 -0.00262
O28 0.00425 -0.00069 0.00415
O29 -0.00523 -0.00367 0.00242
O30 0.00212 0.00125 -0.00504
O31 0.00153 -0.00145 0.00011
O32 0.00841 -0.00311 -0.00527
P1 0.00653 -0.04676 0.00335
P2 -0.01088 -0.00724 -0.03427
P3 -0.00924 -0.02144 -0.02305
P4 0.00343 -0.01082 0.03509
P5 -0.00041 0.00216 0.00088
P6 0.00067 -0.00383 -0.00058
P7 -0.00219 -0.00036 -0.00091
P8 0.00019 0.00190 -0.00042
Ca1 -0.00249 0.00542 0.01706
Ca2 0.03310 0.11805 -0.00862
Ca3 0.00007 -0.01039 0.00148
Ca4 0.00032 0.00100 0.00171
Ca5 -0.00041 -0.00211 0.00336
Ca6 -0.00059 0.00405 -0.00831
Sc1 -0.00077 -0.03172 0.00259
Sc2 0.00078 0.01113 -0.01126
Sc3 -0.00130 -0.00024 -0.00130
Sc4 0.00028 -0.00855 0.00093

Ca2 moved by 0.00011 0.00108 0.01496
O1 -0.00554 -0.02537 0.03720
O2 -0.01039 0.01161 0.02120
O3 -0.00399 -0.00346 0.02069
O4 -0.00039 0.00031 0.00282
O5 0.00036 0.00069 -0.00433
O6 0.00126 -0.00606 -0.01031
O7 -0.00287 -0.00568 0.01493
O8 -0.00585 -0.00807 0.00550
O9 -0.00478 0.00224 -0.00950
O10 -0.01846 0.01131 0.02406
O11 -0.00372 -0.00034 0.01137
O12 -0.00057 0.00757 -0.00499
O13 0.00014 -0.00445 0.00222
O14 -0.00041 0.00297 0.00153
O15 0.00560 0.00093 0.00071
O16 0.00193 0.00123 -0.00527
O17 0.00202 0.00262 -0.00598
O18 0.00360 -0.00271 -0.00793
O19 0.00352 -0.00113 -0.00977
O20 -0.00020 0.00083 -0.00479
O21 -0.00118 -0.01415 0.01899
O22 -0.00151 -0.00038 -0.00458
O23 -0.00158 0.00532 -0.00555
O24 -0.00009 0.00170 -0.00783
O25 -0.00343 0.00446 -0.00512
O26 -0.00309 0.00059 -0.00543
O27 0.00008 -0.00224 -0.00773
O28 0.00083 -0.02085 -0.01255
O29 -0.00643 -0.00231 -0.00601
O30 0.00490 0.00139 -0.01248
O31 0.00234 -0.00044 -0.00819
O32 0.04871 0.02171 0.04569
P1 0.00550 -0.01832 -0.01090
P2 -0.00542 0.03566 -0.01006
P3 0.01630 0.02551 -0.00936
P4 -0.00014 -0.01768 0.00943
P5 0.00049 -0.00052 0.01604
P6 0.00003 0.00213 0.01440
P7 -0.00189 0.00089 0.01239
P8 0.00144 -0.00205 0.01292
Ca1 -0.00200 -0.01788 -0.00468
Ca2 -0.00951 0.00050 -0.16693
Ca3 0.00080 -0.00088 0.00554
Ca4 0.00014 -0.00089 0.00806
Ca5 -0.00042 -0.00166 0.01136
Ca6 -0.00004 0.00426 0.01970
Sc1 -0.00310 0.00259 -0.02893
Sc2 -0.00076 0.00244 0.03254
Sc3 -0.00377 -0.00042 0.01417
Sc4 0.00157 0.00645 0.00570

Ca2 moved by -0.00011 -0.00108 -0.01496
O1 -0.00715 0.01387 -0.01781
O2 0.00334 -0.00646 -0.00874
O3 0.00696 -0.00249 -0.03082
O4 -0.00637 -0.00775 0.00102
O5 0.00048 -0.00227 0.00448
O6 0.00112 0.00609 0.00623
O7 0.00205 0.00579 -0.01743
O8 0.00235 0.01654 -0.00754
O9 0.00487 -0.00259 0.00982
O10 0.00473 0.01416 -0.02626
O11 0.00003 -0.00437 -0.01637
O12 -0.00062 -0.00405 0.00666
O13 0.00287 0.00665 0.00854
O14 0.00751 -0.00674 -0.00159
O15 0.00519 -0.00592 -0.00008
O16 0.00152 0.00224 0.00406
O17 0.00287 -0.00207 0.00983
O18 -0.00397 0.00196 0.00747
O19 0.00033 0.00113 0.00567
O20 0.00490 -0.00716 0.01330
O21 0.00083 -0.00015 -0.01645
O22 0.00314 0.00234 0.00947
O23 -0.00075 0.00605 0.00394
O24 -0.00070 -0.00102 0.00548
O25 -0.00295 -0.00157 -0.00515
O26 -0.00393 0.00214 0.00462
O27 -0.00231 -0.00204 0.00351
O28 0.00431 0.00741 0.00297
O29 -0.00280 -0.00285 0.00997
O30 -0.00083 0.00171 0.00266
O31 0.00162 -0.00036 0.00615
O32 -0.00689 0.00326 -0.03526
P1 -0.00323 0.01800 0.00382
P2 -0.01027 -0.05048 0.00268
P3 -0.02138 -0.02560 0.01039
P4 0.00029 0.02222 -0.01010
P5 -0.00062 0.00115 -0.01210
P6 0.00101 -0.00229 -0.01269
P7 -0.00117 0.00010 -0.01324
P8 -0.00146 0.00207 -0.01533
Ca1 -0.00058 0.01754 0.00368
Ca2 0.01659 -0.00001 0.16335
Ca3 0.00072 -0.00564 -0.00395
Ca4 -0.00006 0.00178 -0.00900
Ca5 -0.00053 -0.00184 -0.00559
Ca6 -0.00233 -0.00206 -0.02155
Sc1 0.00218 0.00172 0.03218
Sc2 -0.00080 -0.00253 -0.02942
Sc3 0.00118 -0.00106 -0.01527
Sc4 -0.00131 -0.00458 -0.01026

Ca3 moved by 0.01500 -0.00001 0.00002
O1 -0.00602 -0.00660 0.01045
O2 -0.00397 0.00339 0.00764
O3 0.00248 -0.00392 -0.00412
O4 0.01467 0.00935 -0.01221
O5 0.00129 -0.00192 -0.00039
O6 -0.00663 -0.00097 -0.00530
O7 -0.00353 -0.00578 0.00243
O8 0.00617 0.00528 0.00147
O9 0.00079 -0.00102 0.00002
O10 -0.00617 0.01241 -0.00174
O11 -0.00005 -0.00349 -0.00371
O12 -0.00490 -0.00378 -0.00140
O13 0.00641 0.00249 0.00713
O14 0.00235 -0.00423 -0.00076
O15 0.00511 -0.00249 0.00074
O16 0.01216 -0.00517 -0.01363
O17 -0.00192 -0.00212 0.00638
O18 0.00024 -0.00076 -0.00015
O19 0.00144 0.00041 -0.00058
O20 0.00249 -0.00322 0.00465
O21 -0.00026 -0.00675 0.00134
O22 0.00104 0.00098 0.00317
O23 -0.00106 0.00580 -0.00044
O24 -0.00056 0.00019 -0.00070
O25 -0.00296 0.00148 -0.00451
O26 0.00168 0.00284 0.01864
O27 -0.00143 -0.00222 -0.00162
O28 0.00257 -0.00650 -0.00429
O29 -0.00434 -0.00256 0.00251
O30 0.00189 0.00176 -0.00490
O31 0.00123 0.00002 -0.00114
O32 0.01985 0.01190 0.00462
P1 0.00164 -0.00085 -0.00481
P2 -0.00768 -0.00744 -0.00488
P3 -0.01445 0.00524 -0.00059
P4 0.03133 0.01127 0.00098
P5 -0.00131 0.00110 0.00168
P6 0.05857 0.00315 -0.01781
P7 -0.00107 0.00043 -0.00160
P8 -0.00047 -0.00005 -0.00189
Ca1 -0.00131 -0.00005 -0.00070
Ca2 0.00426 0.00110 -0.00031
Ca3 -0.10581 -0.01678 0.02793
Ca4 0.00403 -0.00325 -0.00088
Ca5 -0.00442 -0.00083 0.00255
Ca6 -0.00117 0.00104 -0.00171
Sc1 -0.01040 0.00525 -0.00870
Sc2 0.00849 0.00495 0.00603
Sc3 -0.00027 -0.00014 -0.00157
Sc4 -0.00007 0.00099 -0.00334

Ca3 moved by -0.01500 0.00001 -0.00002
O1 -0.00659 -0.00484 0.00874
O2 -0.00307 0.00173 0.00479
O3 0.00041 -0.00183 -0.00581
O4 -0.02349 -0.01801 0.01728
O5 -0.00047 0.00033 0.00054
O6 0.01000 0.00132 0.00091
O7 0.00256 0.00538 -0.00486
O8 -0.00972 0.00326 -0.00327
O9 -0.00069 0.00066 0.00028
O10 -0.00630 0.01269 -0.00258
O11 -0.00296 -0.00034 0.00018
O12 0.00379 0.00754 0.00306
O13 -0.00346 -0.00015 0.00372
O14 0.00491 0.00027 0.00088
O15 0.00572 -0.00246 -0.00015
O16 -0.00794 0.00831 0.01145
O17 0.00675 0.00270 -0.00244
O18 -0.00061 0.00001 -0.00031
O19 0.00241 -0.00040 -0.00352
O20 0.00222 -0.00314 0.00388
O21 -0.00009 -0.00694 0.00091
O22 0.00059 0.00100 0.00172
O23 -0.00127 0.00554 -0.00117
O24 -0.00023 0.00049 -0.00164
O25 -0.00346 0.00143 -0.00582
O26 -0.00916 -0.00008 -0.02045
O27 -0.00079 -0.00204 -0.00260
O28 0.00256 -0.00695 -0.00533
O29 -0.00489 -0.00262 0.00148
O30 0.00218 0.00133 -0.00491
O31 0.00272 -0.00082 -0.00090
O32 0.01987 0.01210 0.00380
P1 0.00064 0.00054 -0.00221
P2 -0.00799 -0.00770 -0.00244
P3 0.00938 -0.00565 0.00097
P4 -0.03178 -0.00751 -0.00153
P5 0.00117 -0.00046 0.00227
P6 -0.05725 -0.00329 0.01837
P7 -0.00200 0.00054 0.00075
P8 0.00046 0.00011 -0.00054
Ca1 -0.00129 -0.00016 -0.00014
Ca2 0.00306 -0.00021 -0.00029
Ca3 0.10796 0.01174 -0.02451
Ca4 -0.00395 0.00408 -0.00009
Ca5 0.00346 -0.00267 0.00323
Ca6 -0.00121 0.00109 -0.00034
Sc1 0.00976 -0.00073 0.01186
Sc2 -0.00990 -0.00472 -0.00250
Sc3 -0.00232 -0.00133 0.00044
Sc4 0.00034 0.00085 -0.00117

Ca3 moved by 0.00081 0.01498 -0.00001
O1 -0.00639 -0.00891 0.01483
O2 -0.00566 0.00707 0.01035
O3 0.00130 -0.00563 -0.01481
O4 0.01692 0.01016 -0.00344
O5 0.00052 -0.00947 -0.00255
O6 0.00526 0.01500 0.00568
O7 0.00365 -0.00808 0.00610
O8 -0.00003 0.02492 -0.00359
O9 0.00225 -0.00932 0.00415
O10 -0.00594 0.01080 -0.00167
O11 -0.00473 -0.00734 -0.00779
O12 0.00044 -0.01699 -0.00440
O13 0.00447 -0.00199 -0.00259
O14 0.00387 0.00645 0.00115
O15 0.00499 -0.00151 0.00051
O16 -0.00274 0.02422 0.00840
O17 0.00248 0.00557 0.00503
O18 0.00033 -0.00296 0.00060
O19 0.00218 -0.00007 -0.00340
O20 0.00251 -0.00340 0.00466
O21 -0.00045 -0.00520 0.00003
O22 0.00094 0.00078 0.00247
O23 -0.00116 0.00643 -0.00036
O24 -0.00049 -0.00094 -0.00065
O25 -0.00312 0.00232 -0.00459
O26 -0.00405 0.01403 0.00260
O27 -0.00103 -0.00217 -0.00229
O28 0.00238 -0.00673 -0.00352
O29 -0.00445 -0.00264 0.00277
O30 0.00160 0.00182 -0.00392
O31 0.00042 -0.00658 0.00253
O32 0.01922 0.01018 0.00460
P1 0.00249 -0.00444 -0.00515
P2 -0.00681 -0.00392 -0.00798
P3 0.00734 0.01241 0.04546
P4 -0.01251 0.03123 -0.00622
P5 -0.00059 0.01491 -0.00292
P6 0.00225 -0.03785 -0.02053
P7 -0.00193 0.00186 0.00011
P8 0.00017 -0.00056 -0.00254
Ca1 -0.00132 -0.00010 0.00194
Ca2 0.00402 0.00765 0.00158
Ca3 -0.01943 -0.08921 0.00457
Ca4 -0.00122 0.00804 0.00704
Ca5 0.00018 -0.00480 0.00515
Ca6 -0.00119 0.00159 -0.00173
Sc1 0.00108 -0.01082 -0.02579
Sc2 -0.00676 0.03331 -0.00316
Sc3 -0.00115 0.00083 -0.00395
Sc4 -0.00014 0.00004 -0.00282

Ca3 moved by -0.00081 -0.01498 0.00001
O1 -0.00621 -0.00255 0.00437
O2 -0.00138 -0.00193 0.00210
O3 0.00158 -0.00018 0.00477
O4 -0.02449 -0.01797 0.00792
O5 0.00033 0.00791 0.00279
O6 -0.00233 -0.01438 -0.00986
O7 -0.00469 0.00755 -0.00845
O8 -0.00354 -0.01632 0.00161
O9 -0.00218 0.00897 -0.00376
O10 -0.00652 0.01429 -0.00266
O11 0.00162 0.00347 0.00424
O12 -0.00160 0.02061 0.00600
O13 -0.00156 0.00506 0.01373
O14 0.00365 -0.01121 -0.00042
O15 0.00583 -0.00343 0.00006
O16 0.00643 -0.02074 -0.00991
O17 0.00235 -0.00489 -0.00126
O18 -0.00075 0.00225 -0.00100
O19 0.00169 0.00004 -0.00073
O20 0.00220 -0.00295 0.00384
O21 0.00009 -0.00846 0.00219
O22 0.00068 0.00120 0.00240
O23 -0.00116 0.00491 -0.00127
O24 -0.00029 0.00162 -0.00169
O25 -0.00331 0.00060 -0.00575
O26 -0.00292 -0.01127 -0.00324
O27 -0.00120 -0.00211 -0.00196
O28 0.00275 -0.00673 -0.00611
O29 -0.00478 -0.00253 0.00120
O30 0.00247 0.00130 -0.00592
O31 0.00357 0.00577 -0.00451
O32 0.02050 0.01381 0.00380
P1 -0.00020 0.00408 -0.00184
P2 -0.00887 -0.01119 0.00068
P3 -0.01224 -0.01234 -0.04421
P4 0.01262 -0.02680 0.00557
P5 0.00046 -0.01430 0.00672
P6 -0.00109 0.03721 0.02234
P7 -0.00115 -0.00085 -0.00093
P8 -0.00019 0.00061 0.00015
Ca1 -0.00128 -0.00011 -0.00272
Ca2 0.00331 -0.00672 -0.00214
Ca3 0.02064 0.08231 -0.00515
Ca4 0.00132 -0.00706 -0.00808
Ca5 -0.00113 0.00136 0.00073
Ca6 -0.00120 0.00053 -0.00030
Sc1 -0.00200 0.01535 0.02896
Sc2 0.00518 -0.03322 0.00647
Sc3 -0.00145 -0.00241 0.00282
Sc4 0.00041 0.00181 -0.00165

Ca3 moved by 0.00011 0.00108 0.01496
O1 -0.00665 -0.00043 -0.00027
O2 0.00109 -0.00112 -0.00516
O3 0.00279 -0.01092 -0.00927
O4 -0.01751 -0.00665 0.02210
O5 0.00079 -0.00966 0.00087
O6 0.00010 0.02314 0.02333
O7 -0.00032 0.00533 -0.00206
O8 0.00197 -0.00143 0.01914
O9 0.00548 -0.00217 0.01082
O10 -0.00687 0.01313 -0.00759
O11 -0.00913 -0.01081 0.00792
O12 -0.00184 0.01383 0.01794
O13 0.01341 -0.01074 0.02479
O14 0.00018 0.00229 0.01263
O15 0.00848 -0.00143 -0.00722
O16 -0.01568 0.00841 0.02735
O17 -0.00038 0.01226 -0.00934
O18 0.00012 -0.00030 0.00096
O19 0.00441 -0.00410 -0.00985
O20 0.00076 -0.00209 -0.00401
O21 -0.00012 -0.00664 -0.00362
O22 -0.00226 0.00131 -0.00522
O23 -0.00131 0.00329 -0.00791
O24 0.00011 0.00194 -0.00611
O25 -0.00681 0.00237 -0.01327
O26 0.01202 0.00624 0.03477
O27 0.00034 -0.00266 -0.00968
O28 0.00265 -0.00975 -0.01225
O29 -0.00589 -0.00222 -0.00402
O30 0.00469 0.00292 -0.01337
O31 0.00157 0.00013 0.00365
O32 0.02003 0.01192 -0.00113
P1 -0.00068 0.00284 0.01291
P2 -0.00951 -0.00925 0.01056
P3 -0.00190 0.05348 0.00630
P4 0.00833 -0.02242 -0.01564
P5 -0.00439 0.00627 -0.00803
P6 0.00520 -0.03370 0.01027
P7 -0.00242 0.00176 0.01307
P8 0.00003 0.00045 0.01298
Ca1 -0.00154 0.00095 0.00858
Ca2 0.00330 0.00029 0.00461
Ca3 0.02543 -0.00599 -0.18876
Ca4 -0.00201 0.01479 -0.00501
Ca5 -0.00145 0.00362 0.02393
Ca6 -0.00117 0.00076 0.00797
Sc1 -0.01085 -0.02057 0.03961
Sc2 -0.01129 -0.00963 -0.03177
Sc3 -0.00318 -0.01013 0.00945
Sc4 0.00184 0.00105 0.01401

Ca3 moved by -0.00011 -0.00108 -0.01496
O1 -0.00596 -0.01100 0.01948
O2 -0.00813 0.00627 0.01758
O3 0.00010 0.00506 -0.00067
O4 0.01035 -0.00112 -0.01801
O5 0.00004 0.00817 -0.00074
O6 0.00237 -0.02321 -0.02765
O7 -0.00066 -0.00582 -0.00020
O8 -0.00519 0.01066 -0.01858
O9 -0.00545 0.00186 -0.01058
O10 -0.00559 0.01196 0.00328
O11 0.00601 0.00687 -0.01130
O12 0.00066 -0.01020 -0.01629
O13 -0.01024 0.01293 -0.01366
O14 0.00705 -0.00645 -0.01221
O15 0.00234 -0.00351 0.00779
O16 0.02070 -0.00573 -0.03023
O17 0.00520 -0.01173 0.01315
O18 -0.00048 -0.00045 -0.00145
O19 -0.00057 0.00413 0.00574
O20 0.00395 -0.00427 0.01254
O21 -0.00024 -0.00705 0.00586
O22 0.00388 0.00068 0.01010
O23 -0.00101 0.00805 0.00630
O24 -0.00090 -0.00125 0.00377
O25 0.00038 0.00054 0.00294
O26 -0.02088 -0.00342 -0.03830
O27 -0.00256 -0.00160 0.00545
O28 0.00247 -0.00369 0.00264
O29 -0.00335 -0.00297 0.00800
O30 -0.00061 0.00016 0.00357
O31 0.00240 -0.00093 -0.00574
O32 0.01970 0.01208 0.00956
P1 0.00296 -0.00316 -0.01991
P2 -0.00617 -0.00588 -0.01789
P3 -0.00307 -0.05279 -0.00571
P4 -0.00836 0.02683 0.01465
P5 0.00430 -0.00569 0.01210
P6 -0.00397 0.03379 -0.00845
P7 -0.00066 -0.00081 -0.01391
P8 -0.00004 -0.00038 -0.01542
Ca1 -0.00106 -0.00115 -0.00940
Ca2 0.00403 0.00064 -0.00525
Ca3 -0.02368 -0.00013 0.19112
Ca4 0.00211 -0.01396 0.00416
Ca5 0.00051 -0.00718 -0.01836
Ca6 -0.00122 0.00137 -0.01002
Sc1 0.00977 0.02444 -0.03597
Sc2 0.00978 0.00954 0.03516
Sc3 0.00056 0.00869 -0.01054
Sc4 -0.00157 0.00079 -0.01851

Ca4 moved by 0.01500 -0.00001 0.00002
O1 -0.00634 -0.00565 0.00951
O2 -0.00346 0.00243 0.00605
O3 0.00140 -0.00283 -0.00485
O4 -0.00344 -0.00496 0.00049
O5 0.01967 -0.00164 -0.00646
O6 0.00386 0.00332 -0.00110
O7 -0.00075 -0.00060 -0.00223
O8 -0.00185 0.00409 -0.00073
O9 -0.00087 0.00040 -0.00235
O10 -0.00621 0.01260 -0.00219
O11 -0.00117 -0.00183 -0.00142
O12 0.00566 0.00151 0.00574
O13 0.00141 0.00103 0.00575
O14 0.00539 -0.00290 0.00120
O15 0.00545 -0.00250 0.00023
O16 0.01067 -0.01401 -0.00405
O17 0.00460 0.00290 0.00015
O18 -0.00563 -0.00341 -0.00252
O19 0.00698 -0.00222 -0.00009
O20 0.00226 -0.00307 0.00414
O21 -0.00017 -0.00686 0.00111
O22 0.00107 0.00043 0.00231
O23 -0.00127 0.00560 -0.00103
O24 0.00099 0.00045 0.00092
O25 -0.00323 0.00143 -0.00523
O26 -0.00066 -0.00254 -0.00133
O27 -0.00020 -0.00270 -0.00225
O28 0.00253 -0.00677 -0.00485
O29 -0.00429 -0.00265 0.00163
O30 0.00184 0.00161 -0.00495
O31 0.00371 0.00105 -0.00045
O32 0.01984 0.01204 0.00417
P1 0.00108 -0.00005 -0.00334
P2 -0.00784 -0.00760 -0.00351
P3 -0.00235 0.00016 -0.00045
P4 -0.00446 0.00557 0.00344
P5 0.09182 0.00210 0.00625
P6 -0.01372 -0.00496 0.00323
P7 -0.00512 0.00388 -0.00383
P8 0.00036 0.00012 -0.00066
Ca1 -0.00129 -0.00012 -0.00036
Ca2 0.00357 0.00019 -0.00017
Ca3 0.00479 -0.00470 -0.00122
Ca4 -0.11320 0.02703 -0.00040
Ca5 0.00850 -0.00530 0.00675
Ca6 -0.00134 0.00089 -0.00119
Sc1 0.00041 0.00233 0.00186
Sc2 -0.01098 -0.00242 0.00214
Sc3 -0.00830 -0.00191 -0.00177
Sc4 0.00031 0.00107 -0.00211

Ca4 moved by -0.01500 0.00001 -0.00002
O1 -0.00626 -0.00580 0.00970
O2 -0.00358 0.00271 0.00640
O3 0.00149 -0.00300 -0.00514
O4 -0.00329 -0.00248 0.00345
O5 -0.01558 -0.00003 0.00600
O6 -0.00143 -0.00321 -0.00296
O7 -0.00028 0.00016 -0.00009
O8 -0.00168 0.00441 -0.00122
O9 0.00022 -0.00093 0.00262
O10 -0.00625 0.01249 -0.00213
O11 -0.00191 -0.00200 -0.00206
O12 -0.00690 0.00209 -0.00410
O13 0.00169 0.00108 0.00507
O14 0.00166 -0.00082 -0.00119
O15 0.00538 -0.00244 0.00034
O16 -0.00706 0.01773 0.00286
O17 0.00032 -0.00226 0.00365
O18 0.00486 0.00280 0.00216
O19 -0.00305 0.00207 -0.00381
O20 0.00246 -0.00330 0.00440
O21 -0.00019 -0.00682 0.00113
O22 0.00056 0.00153 0.00251
O23 -0.00106 0.00575 -0.00058
O24 -0.00172 0.00018 -0.00326
O25 -0.00319 0.00149 -0.00510
O26 -0.00627 0.00519 0.00052
O27 -0.00195 -0.00157 -0.00197
O28 0.00260 -0.00668 -0.00477
O29 -0.00493 -0.00252 0.00237
O30 0.00223 0.00149 -0.00485
O31 0.00056 -0.00174 -0.00166
O32 0.01988 0.01196 0.00425
P1 0.00121 -0.00029 -0.00367
P2 -0.00784 -0.00752 -0.00382
P3 -0.00258 -0.00021 0.00099
P4 0.00449 -0.00139 -0.00449
P5 -0.09191 -0.00390 -0.00240
P6 0.01444 0.00448 -0.00149
P7 0.00182 -0.00281 0.00316
P8 -0.00038 -0.00007 -0.00179
Ca1 -0.00131 -0.00008 -0.00045
Ca2 0.00376 0.00073 -0.00044
Ca3 -0.00320 -0.00174 0.00279
Ca4 0.11066 -0.02391 0.00018
Ca5 -0.00931 0.00202 -0.00114
Ca6 -0.00104 0.00125 -0.00087
Sc1 -0.00130 0.00204 0.00133
Sc2 0.00947 0.00261 0.00127
Sc3 0.00571 0.00045 0.00062
Sc4 -0.00003 0.00076 -0.00239

Ca4 moved by 0.00081 0.01498 -0.00001
O1 -0.00633 -0.00502 0.00923
O2 -0.00340 0.00238 0.00610
O3 0.00102 -0.00331 -0.00355
O4 -0.00249 0.00091 -0.00286
O5 0.00458 0.02939 -0.00482
O6 -0.00007 -0.02274 -0.01057
O7 -0.00021 0.00297 0.00047
O8 -0.00186 0.00060 -0.00157
O9 0.00170 0.00551 0.00311
O10 -0.00644 0.01295 -0.00219
O11 -0.00371 -0.00451 0.00230
O12 -0.00083 0.01695 0.00559
O13 0.00401 -0.00377 0.00853
O14 0.00152 0.00250 -0.00177
O15 0.00514 -0.00291 0.00090
O16 -0.02296 0.06361 0.01090
O17 0.00102 -0.01869 0.01250
O18 -0.00259 -0.00502 -0.01069
O19 -0.00203 0.01789 -0.01313
O20 0.00214 -0.00403 0.00377
O21 -0.00017 -0.00759 0.00159
O22 0.00028 0.00438 0.00623
O23 -0.00073 0.00232 0.00006
O24 -0.00112 0.00975 -0.00777
O25 -0.00293 0.00094 -0.00455
O26 -0.00785 -0.01335 -0.00076
O27 -0.00291 0.00085 0.00200
O28 0.00275 -0.00580 -0.00430
O29 -0.00686 -0.00548 -0.00133
O30 0.00383 -0.00396 -0.00580
O31 0.00282 0.00700 -0.00382
O32 0.02015 0.01241 0.00438
P1 0.00111 0.00087 -0.00416
P2 -0.00798 -0.00875 -0.00393
P3 -0.00151 0.00509 -0.00345
P4 0.00208 -0.01496 -0.00044
P5 0.01260 -0.01033 0.01195
P6 0.00674 0.06180 -0.00069
P7 0.00585 -0.02022 -0.01024
P8 0.00112 0.00556 0.00035
Ca1 -0.00132 0.00048 -0.00079
Ca2 0.00357 -0.00012 -0.00160
Ca3 -0.00271 0.00442 0.01461
Ca4 0.02065 -0.17606 0.02374
Ca5 -0.00631 0.00447 -0.01272
Ca6 -0.00111 0.00019 0.00036
Sc1 -0.00029 0.00151 0.00404
Sc2 -0.00381 0.03091 -0.02804
Sc3 -0.00423 0.02658 0.01782
Sc4 0.00006 0.00139 -0.00501

Ca4 moved by -0.00081 -0.01498 0.00001
O1 -0.00627 -0.00643 0.00997
O2 -0.00364 0.00277 0.00634
O3 0.00188 -0.00253 -0.00645
O4 -0.00425 -0.00829 0.00675
O5 -0.00382 -0.03125 0.00504
O6 0.00250 0.02267 0.00643
O7 -0.00081 -0.00339 -0.00278
O8 -0.00168 0.00789 -0.00040
O9 -0.00206 -0.00659 -0.00245
O10 -0.00603 0.01214 -0.00213
O11 0.00064 0.00065 -0.00578
O12 -0.00040 -0.01334 -0.00396
O13 -0.00091 0.00586 0.00227
O14 0.00554 -0.00615 0.00179
O15 0.00568 -0.00202 -0.00033
O16 0.02455 -0.05485 -0.01103
O17 0.00389 0.01912 -0.00856
O18 0.00223 0.00391 0.01019
O19 0.00581 -0.01789 0.00861
O20 0.00258 -0.00233 0.00477
O21 -0.00019 -0.00608 0.00064
O22 0.00134 -0.00242 -0.00141
O23 -0.00159 0.00905 -0.00165
O24 0.00032 -0.00917 0.00544
O25 -0.00350 0.00198 -0.00578
O26 0.00069 0.01588 -0.00005
O27 0.00073 -0.00509 -0.00626
O28 0.00237 -0.00765 -0.00533
O29 -0.00238 0.00030 0.00533
O30 0.00023 0.00704 -0.00397
O31 0.00176 -0.00927 0.00175
O32 0.01958 0.01158 0.00403
P1 0.00118 -0.00122 -0.00284
P2 -0.00770 -0.00637 -0.00338
P3 -0.00342 -0.00510 0.00400
P4 -0.00205 0.01897 -0.00064
P5 -0.01312 0.01164 -0.00803
P6 -0.00582 -0.06111 0.00246
P7 -0.00900 0.02127 0.00964
P8 -0.00113 -0.00551 -0.00283
Ca1 -0.00128 -0.00069 -0.00002
Ca2 0.00376 0.00104 0.00099
Ca3 0.00421 -0.01092 -0.01290
Ca4 -0.01799 0.17380 -0.02580
Ca5 0.00531 -0.00811 0.01828
Ca6 -0.00128 0.00196 -0.00240
Sc1 -0.00060 0.00283 -0.00083
Sc2 0.00228 -0.03090 0.03189
Sc3 0.00165 -0.02809 -0.01919
Sc4 0.00021 0.00042 0.00055

Ca4 moved by 0.00011 0.00108 0.01496
O1 -0.00613 -0.00193 -0.00008
O2 0.00026 -0.00203 -0.00327
O3 0.00218 -0.00355 -0.01010
O4 -0.00735 -0.01070 -0.00447
O5 -0.00409 -0.00461 0.02285
O6 0.00022 0.00322 0.00557
O7 -0.00345 -0.00102 -0.01237
O8 -0.00154 0.00273 -0.00339
O9 0.01147 -0.00125 0.02504
O10 -0.00682 0.01264 -0.00744
O11 0.00026 -0.00023 -0.00454
O12 0.00624 0.00058 0.02303
O13 0.00051 0.00266 0.00434
O14 0.00889 -0.00775 -0.00905
O15 0.00834 -0.00087 -0.00630
O16 -0.00543 0.01986 0.01549
O17 0.00287 -0.00584 0.01487
O18 -0.00974 -0.00615 0.01361
O19 0.00591 -0.01612 0.03413
O20 0.00167 -0.00294 0.00008
O21 0.00004 -0.00533 -0.00317
O22 -0.00279 0.00036 -0.01072
O23 -0.00187 0.00761 -0.00361
O24 0.00146 -0.01079 -0.01039
O25 -0.00644 0.00312 -0.01254
O26 -0.00515 0.00022 0.00970
O27 0.00705 0.00023 -0.01215
O28 0.00256 -0.01055 -0.01296
O29 -0.00579 -0.00378 0.00064
O30 0.00223 0.00098 -0.00486
O31 0.00124 -0.00122 0.01791
O32 0.01957 0.01162 -0.00140
P1 -0.00076 0.00107 0.01014
P2 -0.00910 -0.00766 0.01107
P3 -0.00428 0.00077 0.00621
P4 0.00196 0.01947 0.03635
P5 0.00063 0.01118 -0.05245
P6 0.00459 0.00914 -0.02146
P7 -0.01521 0.00607 0.04364
P8 0.00184 -0.00127 0.00212
Ca1 -0.00143 -0.00055 0.00624
Ca2 0.00325 -0.00175 0.00829
Ca3 0.00015 0.00491 -0.00346
Ca4 0.00085 0.01209 -0.13038
Ca5 0.00459 -0.01819 -0.00563
Ca6 -0.00092 0.00391 0.00817
Sc1 -0.00107 0.00586 0.01800
Sc2 -0.00334 -0.03103 -0.00007
Sc3 -0.00038 0.01953 -0.00571
Sc4 0.00220 -0.00276 0.01443

Ca4 moved by -0.00011 -0.00108 -0.01496
O1 -0.00647 -0.00950 0.01926
O2 -0.00729 0.00715 0.01570
O3 0.00071 -0.00227 0.00015
O4 0.00054 0.00314 0.00837
O5 0.00480 0.00304 -0.02268
O6 0.00217 -0.00314 -0.00956
O7 0.00240 0.00060 0.01002
O8 -0.00200 0.00570 0.00147
O9 -0.01143 0.00067 -0.02444
O10 -0.00565 0.01246 0.00312
O11 -0.00335 -0.00361 0.00114
O12 -0.00683 0.00260 -0.01845
O13 0.00264 -0.00056 0.00657
O14 -0.00175 0.00395 0.00896
O15 0.00248 -0.00409 0.00688
O16 0.00889 -0.01633 -0.01696
O17 0.00203 0.00645 -0.01114
O18 0.00942 0.00519 -0.01438
O19 -0.00226 0.01774 -0.04184
O20 0.00303 -0.00340 0.00841
O21 -0.00040 -0.00836 0.00541
O22 0.00443 0.00158 0.01562
O23 -0.00045 0.00369 0.00196
O24 -0.00230 0.01168 0.00819
O25 0.00001 -0.00022 0.00221
O26 -0.00183 0.00257 -0.01048
O27 -0.00932 -0.00453 0.00795
O28 0.00256 -0.00289 0.00335
O29 -0.00345 -0.00139 0.00327
O30 0.00187 0.00210 -0.00503
O31 0.00267 0.00033 -0.01999
O32 0.02016 0.01239 0.00982
P1 0.00305 -0.00139 -0.01714
P2 -0.00658 -0.00749 -0.01838
P3 -0.00066 -0.00077 -0.00578
P4 -0.00181 -0.01516 -0.03671
P5 -0.00076 -0.00997 0.05661
P6 -0.00362 -0.00954 0.02317
P7 0.01224 -0.00491 -0.04509
P8 -0.00185 0.00135 -0.00445
Ca1 -0.00117 0.00035 -0.00705
Ca2 0.00408 0.00263 -0.00890
Ca3 0.00139 -0.01132 0.00483
Ca4 -0.00089 -0.01228 0.13021
Ca5 -0.00558 0.01476 0.01163
Ca6 -0.00147 -0.00182 -0.01024
Sc1 0.00018 -0.00144 -0.01475
Sc2 0.00171 0.03079 0.00322
Sc3 -0.00230 -0.02119 0.00486
Sc4 -0.00193 0.00465 -0.01894

Ca5 moved by 0.01500 -0.00001 0.00002
O1 -0.00628 -0.00570 0.00941
O2 -0.00351 0.00246 0.00606
O3 0.00148 -0.00289 -0.00498
O4 -0.00385 -0.00396 0.00210
O5 0.00388 -0.00441 0.00091
O6 -0.00286 -0.00169 -0.00461
O7 -0.00060 -0.00032 -0.00132
O8 -0.00175 0.00421 -0.00090
O9 0.00152 -0.00136 0.00105
O10 -0.00612 0.01252 -0.00217
O11 -0.00143 -0.00193 -0.00181
O12 -0.00089 0.00205 0.00027
O13 0.00154 0.00114 0.00562
O14 0.00368 -0.00192 -0.00040
O15 0.00557 -0.00231 0.00019
O16 -0.00123 -0.00050 -0.00658
O17 -0.00422 -0.00058 0.00092
O18 0.00176 -0.00152 -0.00112
O19 0.01451 -0.01857 -0.00489
O20 0.00362 -0.00442 0.00235
O21 -0.00024 -0.00676 0.00106
O22 -0.00155 0.00219 0.00607
O23 0.00678 0.00388 -0.00043
O24 -0.00450 0.00224 0.00169
O25 -0.00326 0.00161 -0.00560
O26 -0.00309 -0.00073 -0.00982
O27 -0.00061 0.00076 0.00485
O28 0.00275 -0.00699 -0.00528
O29 -0.00269 -0.00320 0.00187
O30 0.00841 0.00213 -0.00809
O31 0.00088 -0.00059 -0.00102
O32 0.01979 0.01200 0.00418
P1 0.00153 -0.00005 -0.00332
P2 -0.00785 -0.00738 -0.00341
P3 -0.00270 -0.00002 0.00019
P4 0.00053 0.00230 0.00035
P5 -0.00175 0.00425 0.00262
P6 0.04517 0.00307 0.01274
P7 0.02935 0.00164 -0.01147
P8 -0.01245 0.00654 0.00465
Ca1 -0.00146 0.00001 -0.00058
Ca2 0.00367 0.00039 -0.00023
Ca3 -0.00318 -0.00238 -0.00023
Ca4 0.00894 -0.00598 0.00513
Ca5 -0.08520 0.01921 0.00596
Ca6 -0.00082 0.00062 -0.00129
Sc1 -0.00055 0.00232 0.00179
Sc2 -0.00057 0.00018 0.00161
Sc3 0.00598 -0.00019 -0.00335
Sc4 -0.00613 -0.00140 -0.00081

Ca5 moved by -0.01500 0.00001 -0.00002
O1 -0.00633 -0.00574 0.00979
O2 -0.00352 0.00267 0.00638
O3 0.00142 -0.00294 -0.00501
O4 -0.00291 -0.00350 0.00184
O5 -0.00309 0.00273 -0.00071
O6 0.00517 0.00171 0.00046
O7 -0.00044 -0.00014 -0.00105
O8 -0.00179 0.00427 -0.00105
O9 -0.00142 0.00101 -0.00074
O10 -0.00635 0.01258 -0.00215
O11 -0.00165 -0.00191 -0.00165
O12 -0.00029 0.00161 0.00139
O13 0.00157 0.00097 0.00520
O14 0.00341 -0.00181 0.00040
O15 0.00526 -0.00264 0.00037
O16 0.00497 0.00399 0.00548
O17 0.00975 0.00142 0.00304
O18 -0.00210 0.00076 0.00064
O19 -0.00880 0.01731 0.00052
O20 0.00107 -0.00190 0.00611
O21 -0.00012 -0.00691 0.00117
O22 0.00314 -0.00019 -0.00103
O23 -0.00902 0.00750 -0.00136
O24 0.00363 -0.00148 -0.00400
O25 -0.00317 0.00130 -0.00474
O26 -0.00435 0.00372 0.00972
O27 -0.00194 -0.00537 -0.00942
O28 0.00238 -0.00646 -0.00435
O29 -0.00648 -0.00195 0.00214
O30 -0.00444 0.00122 -0.00182
O31 0.00304 -0.00024 -0.00102
O32 0.01993 0.01200 0.00423
P1 0.00075 -0.00028 -0.00368
P2 -0.00782 -0.00775 -0.00390
P3 -0.00224 -0.00001 0.00035
P4 -0.00047 0.00198 -0.00123
P5 0.00158 -0.00353 0.00136
P6 -0.04389 -0.00299 -0.01027
P7 -0.03191 -0.00111 0.01006
P8 0.01234 -0.00671 -0.00689
Ca1 -0.00114 -0.00022 -0.00020
Ca2 0.00366 0.00051 -0.00037
Ca3 0.00469 -0.00412 0.00175
Ca4 -0.00886 0.00666 -0.00585
Ca5 0.08176 -0.02157 -0.00092
Ca6 -0.00156 0.00148 -0.00077
Sc1 -0.00034 0.00206 0.00142
Sc2 -0.00097 -0.00013 0.00180
Sc3 -0.00846 -0.00120 0.00215
Sc4 0.00637 0.00334 -0.00360

Ca5 moved by 0.00081 0.01498 -0.00001
O1 -0.00622 -0.00602 0.00873
O2 -0.00329 0.00259 0.00554
O3 0.00148 -0.00318 -0.00522
O4 -0.00285 -0.00202 0.00097
O5 -0.00085 -0.01824 0.00986
O6 0.00212 -0.00364 -0.01040
O7 -0.00036 0.00039 -0.00090
O8 -0.00166 0.00427 -0.00182
O9 0.00464 -0.00815 0.00485
O10 -0.00613 0.01091 -0.00187
O11 -0.00177 -0.00270 -0.00187
O12 -0.00095 0.00211 0.00408
O13 0.00161 -0.00016 0.00482
O14 0.00324 -0.00064 -0.00001
O15 0.00627 -0.00034 -0.00130
O16 0.00565 0.01964 -0.00352
O17 0.00179 0.00359 -0.00515
O18 0.00665 -0.01490 -0.00549
O19 -0.01353 0.01079 -0.00279
O20 0.00329 -0.00596 0.01469
O21 -0.00021 -0.00570 0.00088
O22 -0.00312 -0.00322 -0.00773
O23 -0.00197 0.02352 0.00918
O24 -0.00200 -0.02077 -0.00049
O25 -0.00397 0.00399 -0.00695
O26 -0.00803 0.01345 -0.00002
O27 0.00715 0.00960 -0.00299
O28 0.00247 -0.00918 -0.00800
O29 -0.00943 -0.00835 0.00679
O30 0.00251 0.00355 0.00168
O31 -0.00277 -0.01275 -0.00230
O32 0.01956 0.01059 0.00414
P1 0.00112 -0.00164 -0.00197
P2 -0.00806 -0.00374 -0.00116
P3 -0.00210 0.00047 0.00113
P4 -0.00006 -0.00147 -0.00204
P5 -0.00463 0.03481 0.00058
P6 -0.00195 -0.01384 0.03235
P7 0.00295 0.03137 0.02311
P8 0.01196 0.01148 -0.04274
Ca1 -0.00126 -0.00099 -0.00311
Ca2 0.00367 0.00081 -0.00024
Ca3 0.00146 -0.00634 0.00629
Ca4 -0.00308 0.00665 -0.01704
Ca5 0.01507 -0.09151 -0.01733
Ca6 -0.00153 0.00870 -0.00104
Sc1 -0.00047 0.00144 0.00276
Sc2 -0.00154 0.00827 0.00100
Sc3 -0.00710 0.03668 -0.00034
Sc4 -0.00375 -0.01423 0.01241

Ca5 moved by -0.00081 -0.01498 0.00001
O1 -0.00638 -0.00543 0.01049
O2 -0.00375 0.00255 0.00691
O3 0.00141 -0.00264 -0.00476
O4 -0.00391 -0.00546 0.00299
O5 0.00167 0.01628 -0.00963
O6 0.00022 0.00379 0.00635
O7 -0.00068 -0.00086 -0.00146
O8 -0.00188 0.00423 -0.00011
O9 -0.00462 0.00785 -0.00463
O10 -0.00633 0.01418 -0.00244
O11 -0.00130 -0.00113 -0.00160
O12 -0.00022 0.00153 -0.00245
O13 0.00150 0.00229 0.00601
O14 0.00385 -0.00310 0.00003
O15 0.00456 -0.00460 0.00187
O16 -0.00213 -0.01613 0.00239
O17 0.00360 -0.00236 0.00907
O18 -0.00705 0.01419 0.00499
O19 0.01832 -0.01136 -0.00152
O20 0.00140 -0.00038 -0.00610
O21 -0.00015 -0.00797 0.00136
O22 0.00471 0.00516 0.01262
O23 -0.00039 -0.01193 -0.01089
O24 0.00123 0.02135 -0.00181
O25 -0.00245 -0.00107 -0.00339
O26 0.00086 -0.01067 -0.00065
O27 -0.00983 -0.01437 -0.00199
O28 0.00265 -0.00428 -0.00162
O29 0.00018 0.00319 -0.00274
O30 0.00123 0.00087 -0.01196
O31 0.00675 0.01195 0.00021
O32 0.02017 0.01340 0.00428
P1 0.00117 0.00129 -0.00504
P2 -0.00761 -0.01137 -0.00616
P3 -0.00284 -0.00052 -0.00060
P4 0.00011 0.00580 0.00115
P5 0.00449 -0.03438 0.00359
P6 0.00311 0.01327 -0.03052
P7 -0.00604 -0.03026 -0.02406
P8 -0.01189 -0.01143 0.03970
Ca1 -0.00134 0.00077 0.00229
Ca2 0.00366 0.00010 -0.00037
Ca3 0.00006 -0.00019 -0.00483
Ca4 0.00322 -0.00565 0.01623
Ca5 -0.01661 0.08736 0.02455
Ca6 -0.00085 -0.00656 -0.00105
Sc1 -0.00042 0.00295 0.00042
Sc2 0.00001 -0.00830 0.00246
Sc3 0.00448 -0.03810 -0.00077
Sc4 0.00401 0.01616 -0.01684

Ca5 moved by 0.00011 0.00108 0.01496
O1 -0.00619 -0.00260 0.00084
O2 0.00049 -0.00175 -0.00420
O3 0.00255 -0.00456 -0.01295
O4 -0.00313 -0.00112 -0.00603
O5 0.00069 0.00951 0.00691
O6 0.00391 -0.01385 -0.00980
O7 -0.00191 0.00159 -0.00762
O8 -0.00131 0.00466 -0.00713
O9 -0.00007 0.00081 0.00197
O10 -0.00621 0.01249 -0.00679
O11 0.00005 -0.00219 -0.00787
O12 -0.00048 0.00149 -0.00305
O13 -0.00085 0.00004 -0.00129
O14 0.00446 -0.00057 -0.00601
O15 0.00912 -0.00123 -0.00807
O16 -0.00077 0.00148 0.00047
O17 0.00297 -0.01545 0.02648
O18 -0.00695 0.00370 0.01058
O19 -0.00696 0.00187 0.02224
O20 -0.00093 0.00384 0.00198
O21 -0.00007 -0.00419 -0.00426
O22 -0.00072 -0.00532 0.00139
O23 -0.00327 0.01882 -0.00361
O24 -0.00412 -0.01378 0.00794
O25 -0.00758 0.00328 -0.01470
O26 -0.01458 0.00489 0.02738
O27 -0.00156 0.00199 0.01701
O28 0.00217 -0.01279 -0.01310
O29 0.00097 0.00498 0.00999
O30 -0.00677 0.00824 0.01370
O31 0.00318 0.00213 0.00384
O32 0.01915 0.01121 -0.00095
P1 -0.00062 0.00013 0.01300
P2 -0.00905 -0.00630 0.01020
P3 -0.00289 0.00127 0.01309
P4 0.00049 -0.00103 0.01055
P5 0.00524 -0.01051 -0.00823
P6 -0.00706 0.03432 0.00096
P7 0.01539 0.02660 -0.01278
P8 0.00453 -0.04413 -0.00220
Ca1 -0.00122 -0.00217 0.00847
Ca2 0.00354 0.00001 0.00821
Ca3 0.00043 -0.00120 0.02226
Ca4 0.00381 -0.01488 -0.00927
Ca5 0.00461 -0.02949 -0.11747
Ca6 -0.00086 0.00247 0.00246
Sc1 -0.00159 0.00196 0.01792
Sc2 0.00075 0.00696 0.00850
Sc3 0.00852 0.00775 -0.03100
Sc4 0.00070 0.01063 0.03001

Ca5 moved by -0.00011 -0.00108 -0.01496
O1 -0.00641 -0.00884 0.01835
O2 -0.00752 0.00689 0.01665
O3 0.00034 -0.00127 0.00297
O4 -0.00361 -0.00633 0.00996
O5 0.00013 -0.01119 -0.00658
O6 -0.00156 0.01382 0.00576
O7 0.00087 -0.00204 0.00527
O8 -0.00223 0.00381 0.00518
O9 0.00018 -0.00118 -0.00160
O10 -0.00627 0.01261 0.00246
O11 -0.00313 -0.00166 0.00443
O12 -0.00069 0.00220 0.00475
O13 0.00397 0.00206 0.01212
O14 0.00262 -0.00314 0.00601
O15 0.00170 -0.00371 0.00865
O16 0.00462 0.00200 -0.00087
O17 0.00208 0.01603 -0.02237
O18 0.00655 -0.00444 -0.01102
O19 0.01093 -0.00195 -0.02640
O20 0.00565 -0.01024 0.00648
O21 -0.00029 -0.00949 0.00650
O22 0.00226 0.00735 0.00339
O23 0.00113 -0.00732 0.00097
O24 0.00337 0.01446 -0.01037
O25 0.00116 -0.00037 0.00439
O26 0.00627 -0.00144 -0.02626
O27 -0.00132 -0.00724 -0.02259
O28 0.00296 -0.00063 0.00348
O29 -0.01023 -0.01022 -0.00610
O30 0.01090 -0.00508 -0.02371
O31 0.00077 -0.00296 -0.00585
O32 0.02058 0.01279 0.00936
P1 0.00290 -0.00046 -0.02003
P2 -0.00662 -0.00884 -0.01751
P3 -0.00204 -0.00128 -0.01257
P4 -0.00044 0.00525 -0.01146
P5 -0.00537 0.01119 0.01213
P6 0.00813 -0.03411 0.00057
P7 -0.01862 -0.02565 0.01239
P8 -0.00462 0.04471 -0.00006
Ca1 -0.00138 0.00198 -0.00928
Ca2 0.00378 0.00090 -0.00882
Ca3 0.00110 -0.00525 -0.02051
Ca4 -0.00369 0.01568 0.00815
Ca5 -0.00425 0.02567 0.12279
Ca6 -0.00152 -0.00034 -0.00446
Sc1 0.00071 0.00241 -0.01472
Sc2 -0.00231 -0.00688 -0.00514
Sc3 -0.01109 -0.00933 0.02992
Sc4 -0.00045 -0.00896 -0.03486

Ca6 moved by 0.01500 -0.00001 0.00002
O1 -0.01070 -0.00272 0.00888
O2 -0.00350 0.00227 0.00659
O3 0.00105 -0.00286 -0.00461
O4 -0.00346 -0.00384 0.00195
O5 0.00023 -0.00061 0.00001
O6 0.00122 -0.00001 -0.00195
O7 -0.00043 -0.00032 -0.00084
O8 -0.00177 0.00435 -0.00094
O9 0.00004 -0.00013 0.00041
O10 0.00400 0.02123 0.01455
O11 -0.00164 -0.00192 -0.00167
O12 -0.00056 0.00186 0.00093
O13 0.00157 0.00107 0.00545
O14 0.00362 -0.00189 0.00001
O15 0.00504 -0.00224 0.00031
O16 0.00169 0.00167 -0.00057
O17 0.00258 -0.00006 0.00243
O18 -0.00048 0.00007 0.00054
O19 0.00297 -0.00134 -0.00077
O20 0.01538 -0.02146 0.00420
O21 0.00105 -0.00784 0.00103
O22 0.00766 -0.00175 0.00427
O23 -0.00603 0.00693 -0.00372
O24 0.00814 -0.00034 -0.00058
O25 -0.00258 0.00196 -0.00446
O26 -0.00332 0.00134 -0.00049
O27 0.00016 -0.00304 -0.00185
O28 -0.01837 -0.00807 -0.00413
O29 -0.00370 -0.00084 -0.00324
O30 -0.00033 0.00238 -0.00935
O31 0.00199 -0.00024 -0.00106
O32 0.02347 0.01004 -0.00426
P1 0.00013 0.00077 -0.00443
P2 0.04314 -0.01387 -0.00913
P3 -0.00242 -0.00002 0.00026
P4 -0.00007 0.00224 -0.00062
P5 0.00067 0.00004 0.00180
P6 0.00028 0.00014 0.00067
P7 -0.01283 0.00961 -0.00321
P8 0.03331 0.00036 0.01418
Ca1 0.00619 -0.00123 -0.00453
Ca2 -0.00045 0.00008 0.00094
Ca3 0.00078 -0.00324 0.00080
Ca4 -0.00010 0.00053 -0.00020
Ca5 -0.00009 -0.00213 0.00325
Ca6 -0.08856 0.01556 -0.00614
Sc1 -0.00001 0.00220 0.00162
Sc2 -0.00086 0.00002 0.00167
Sc3 -0.01011 -0.00321 -0.00318
Sc4 0.00601 -0.00152 -0.00082

Ca6 moved by -0.01500 0.00001 -0.00002
O1 -0.00188 -0.00871 0.01043
O2 -0.00353 0.00286 0.00585
O3 0.00184 -0.00297 -0.00536
O4 -0.00329 -0.00363 0.00201
O5 0.00061 -0.00096 0.00016
O6 0.00116 0.00003 -0.00212
O7 -0.00061 -0.00014 -0.00150
O8 -0.00177 0.00412 -0.00100
O9 0.00004 -0.00022 -0.00009
O10 -0.01736 0.00353 -0.02013
O11 -0.00144 -0.00192 -0.00177
O12 -0.00062 0.00181 0.00076
O13 0.00155 0.00105 0.00540
O14 0.00346 -0.00183 0.00001
O15 0.00577 -0.00269 0.00025
O16 0.00176 0.00181 -0.00062
O17 0.00231 0.00060 0.00143
O18 0.00010 -0.00082 -0.00099
O19 0.00087 0.00140 -0.00326
O20 -0.00935 0.01370 0.00450
O21 -0.00142 -0.00584 0.00120
O22 -0.00610 0.00389 0.00065
O23 0.00367 0.00440 0.00207
O24 -0.00884 0.00110 -0.00149
O25 -0.00383 0.00095 -0.00589
O26 -0.00370 0.00139 -0.00030
O27 -0.00230 -0.00120 -0.00244
O28 0.02390 -0.00557 -0.00545
O29 -0.00595 -0.00477 0.00765
O30 0.00439 0.00071 -0.00056
O31 0.00197 -0.00058 -0.00096
O32 0.01659 0.01401 0.01226
P1 0.00214 -0.00110 -0.00258
P2 -0.05887 -0.00127 0.00073
P3 -0.00251 -0.00001 0.00024
P4 0.00012 0.00203 -0.00030
P5 -0.00081 0.00060 0.00213
P6 0.00074 -0.00029 0.00101
P7 0.00955 -0.00893 0.00218
P8 -0.03305 -0.00065 -0.01621
Ca1 -0.00882 0.00092 0.00361
Ca2 0.00779 0.00083 -0.00153
Ca3 0.00074 -0.00325 0.00073
Ca4 0.00020 0.00034 -0.00077
Ca5 -0.00084 -0.00141 0.00253
Ca6 0.08519 -0.01095 0.00578
Sc1 -0.00088 0.00220 0.00154
Sc2 -0.00068 0.00002 0.00170
Sc3 0.00754 0.00187 0.00194
Sc4 -0.00556 0.00353 -0.00349

Ca6 moved by 0.00081 0.01498 -0.00001
O1 -0.00636 -0.00067 0.01313
O2 -0.00346 -0.00077 0.00702
O3 0.00151 -0.00281 -0.00672
O4 -0.00339 -0.00390 0.00232
O5 -0.00015 0.00090 -0.00099
O6 0.00118 -0.00009 -0.00128
O7 -0.00029 0.00028 -0.00084
O8 -0.00194 0.00306 -0.00082
O9 -0.00002 0.00054 0.00036
O10 -0.00196 0.03057 0.00523
O11 -0.00141 -0.00199 -0.00226
O12 -0.00060 0.00233 0.00081
O13 0.00152 0.00085 0.00508
O14 0.00339 -0.00198 0.00046
O15 0.00352 -0.01063 0.00454
O16 0.00148 0.00009 -0.00071
O17 0.00245 -0.00171 0.00486
O18 -0.00199 0.00325 0.00175
O19 0.00280 -0.00319 -0.01312
O20 -0.01327 0.01389 0.00468
O21 -0.00066 -0.01552 -0.00137
O22 -0.00133 0.01910 0.00188
O23 -0.00044 -0.01526 -0.00110
O24 -0.00011 0.02119 -0.01137
O25 -0.00135 -0.00814 -0.00193
O26 -0.00318 0.00032 0.00023
O27 -0.00639 -0.00782 -0.00824
O28 -0.00051 0.00066 0.00948
O29 0.00603 0.00924 0.00540
O30 -0.00100 -0.00254 0.00579
O31 0.00251 0.00149 -0.00049
O32 0.02004 0.02728 0.00810
P1 0.00306 0.01559 -0.00820
P2 -0.00101 -0.04266 -0.02964
P3 -0.00285 0.00159 0.00161
P4 0.00020 0.00210 -0.00101
P5 0.00102 -0.00306 0.00181
P6 0.00052 0.00267 -0.00188
P7 0.01274 0.01273 0.04696
P8 -0.00225 0.03061 -0.02578
Ca1 -0.00379 0.00887 0.01284
Ca2 0.00317 -0.00251 0.00319
Ca3 0.00074 -0.00272 0.00043
Ca4 -0.00015 -0.00044 0.00250
Ca5 -0.00088 0.00589 0.00378
Ca6 0.00708 -0.10699 -0.01571
Sc1 -0.00072 0.00354 -0.00103
Sc2 -0.00083 -0.00081 0.00181
Sc3 -0.00545 -0.01724 -0.01743
Sc4 -0.00720 0.03483 -0.00417

Ca6 moved by -0.00081 -0.01498 0.00001
O1 -0.00621 -0.01060 0.00598
O2 -0.00362 0.00597 0.00551
O3 0.00139 -0.00306 -0.00329
O4 -0.00337 -0.00355 0.00161
O5 0.00098 -0.00246 0.00113
O6 0.00120 0.00009 -0.00282
O7 -0.00075 -0.00072 -0.00155
O8 -0.00159 0.00541 -0.00113
O9 0.00009 -0.00087 -0.00008
O10 -0.01060 -0.00535 -0.00965
O11 -0.00167 -0.00187 -0.00123
O12 -0.00058 0.00133 0.00084
O13 0.00159 0.00126 0.00573
O14 0.00370 -0.00174 -0.00047
O15 0.00731 0.00565 -0.00391
O16 0.00197 0.00338 -0.00051
O17 0.00244 0.00225 -0.00102
O18 0.00162 -0.00399 -0.00222
O19 0.00104 0.00320 0.00895
O20 0.01947 -0.02145 0.00413
O21 0.00031 0.00183 0.00372
O22 0.00251 -0.01488 0.00390
O23 -0.00185 0.02649 -0.00054
O24 -0.00072 -0.02029 0.00893
O25 -0.00508 0.01105 -0.00832
O26 -0.00384 0.00240 -0.00104
O27 0.00413 0.00354 0.00393
O28 0.00578 -0.01366 -0.01899
O29 -0.01584 -0.01495 -0.00071
O30 0.00503 0.00559 -0.01563
O31 0.00145 -0.00229 -0.00156
O32 0.01971 -0.00317 0.00037
P1 -0.00076 -0.01595 0.00102
P2 -0.01476 0.02692 0.02235
P3 -0.00209 -0.00159 -0.00105
P4 -0.00015 0.00216 0.00016
P5 -0.00113 0.00367 0.00218
P6 0.00051 -0.00280 0.00361
P7 -0.01570 -0.01162 -0.04708
P8 0.00231 -0.03046 0.02348
Ca1 0.00124 -0.00893 -0.01377
Ca2 0.00417 0.00351 -0.00368
Ca3 0.00079 -0.00378 0.00113
Ca4 0.00024 0.00130 -0.00339
Ca5 -0.00006 -0.00937 0.00204
Ca6 -0.00999 0.10782 0.01118
Sc1 -0.00013 0.00075 0.00423
Sc2 -0.00071 0.00086 0.00163
Sc3 0.00282 0.01583 0.01627
Sc4 0.00738 -0.03291 -0.00039

Ca6 moved by 0.00011 0.00108 0.01496
O1 -0.00557 0.00857 -0.00172
O2 -0.00345 0.00363 0.00760
O3 0.00324 -0.00738 -0.01330
O4 -0.00369 -0.00230 -0.00418
O5 0.00042 -0.00160 -0.00436
O6 0.00150 -0.00273 -0.00887
O7 -0.00177 0.00230 -0.00965
O8 -0.00121 0.00499 -0.00536
O9 -0.00416 0.00125 -0.00889
O10 0.01197 0.01984 0.02660
O11 0.00057 -0.00203 -0.01018
O12 -0.00072 -0.00203 -0.00756
O13 -0.00180 0.00181 -0.00225
O14 0.00459 -0.00176 -0.00552
O15 0.00251 -0.00477 0.00882
O16 0.00244 0.00173 -0.00595
O17 0.00260 0.00535 -0.00634
O18 0.00457 -0.00266 -0.00942
O19 0.00464 -0.00764 -0.00627
O20 0.00943 -0.00489 0.02906
O21 0.00012 -0.01710 0.00237
O22 0.00927 -0.00046 0.02318
O23 0.00158 0.01520 0.00840
O24 0.00246 -0.00743 0.00226
O25 0.00125 -0.00148 0.00524
O26 -0.00409 0.00136 -0.00545
O27 -0.00749 -0.01033 0.00502
O28 0.00647 0.01647 0.02035
O29 -0.00095 -0.00158 0.01960
O30 0.00136 0.00764 -0.00263
O31 0.00218 -0.00041 -0.00885
O32 0.01189 0.01881 0.03023
P1 0.00003 0.00641 -0.01599
P2 -0.01970 -0.04790 -0.00041
P3 -0.00337 0.00146 0.01394
P4 0.00057 0.00363 0.01351
P5 -0.00034 0.00192 0.01753
P6 0.00124 -0.00070 0.01397
P7 -0.00028 0.05044 0.00682
P8 -0.01399 -0.01956 -0.01989
Ca1 -0.00184 0.01661 -0.00714
Ca2 0.00548 0.00734 0.01994
Ca3 0.00007 -0.00388 0.00979
Ca4 -0.00014 0.00177 0.00885
Ca5 -0.00076 -0.00118 0.00638
Ca6 -0.00644 -0.01979 -0.15711
Sc1 0.00132 -0.00486 0.01408
Sc2 0.00180 -0.00039 0.01693
Sc3 -0.00528 -0.01752 0.03235
Sc4 -0.00858 -0.00419 -0.03555

Ca6 moved by -0.00011 -0.00108 -0.01496
O1 -0.00701 -0.02004 0.02089
O2 -0.00358 0.00149 0.00479
O3 -0.00036 0.00157 0.00332
O4 -0.00307 -0.00517 0.00813
O5 0.00042 0.00002 0.00452
O6 0.00087 0.00275 0.00480
O7 0.00072 -0.00278 0.00732
O8 -0.00233 0.00350 0.00341
O9 0.00423 -0.00160 0.00919
O10 -0.02606 0.00474 -0.03262
O11 -0.00364 -0.00180 0.00673
O12 -0.00045 0.00570 0.00924
O13 0.00491 0.00030 0.01309
O14 0.00250 -0.00198 0.00553
O15 0.00834 -0.00014 -0.00831
O16 0.00102 0.00175 0.00475
O17 0.00230 -0.00478 0.01020
O18 -0.00493 0.00193 0.00894
O19 -0.00079 0.00760 0.00222
O20 -0.00474 -0.00141 -0.02060
O21 -0.00048 0.00353 -0.00017
O22 -0.00762 0.00272 -0.01805
O23 -0.00388 -0.00391 -0.00995
O24 -0.00291 0.00852 -0.00307
O25 -0.00771 0.00442 -0.01564
O26 -0.00293 0.00136 0.00467
O27 0.00524 0.00599 -0.00918
O28 -0.00132 -0.02997 -0.03026
O29 -0.00869 -0.00413 -0.01484
O30 0.00261 -0.00450 -0.00707
O31 0.00178 -0.00040 0.00680
O32 0.02917 0.00496 -0.02441
P1 0.00226 -0.00680 0.00913
P2 0.00416 0.03305 -0.00671
P3 -0.00157 -0.00151 -0.01342
P4 -0.00053 0.00065 -0.01443
P5 0.00020 -0.00128 -0.01355
P6 -0.00020 0.00055 -0.01228
P7 -0.00281 -0.04875 -0.00766
P8 0.01390 0.01968 0.01707
Ca1 -0.00073 -0.01689 0.00647
Ca2 0.00181 -0.00651 -0.02075
Ca3 0.00146 -0.00262 -0.00826
Ca4 0.00023 -0.00089 -0.00979
Ca5 -0.00018 -0.00232 -0.00066
Ca6 0.00440 0.02205 0.15678
Sc1 -0.00221 0.00928 -0.01088
Sc2 -0.00334 0.00043 -0.01353
Sc3 0.00262 0.01571 -0.03305
Sc4 0.00888 0.00593 0.03107

Sc1 moved by 0.01500 -0.00001 0.00002
O1 0.02263 -0.02496 0.02892
O2 0.03532 -0.01642 -0.02328
O3 0.00474 -0.00918 -0.00947
O4 0.00315 -0.00548 0.00108
O5 0.00068 -0.00119 0.00059
O6 0.00052 0.00122 -0.00152
O7 0.00621 0.00708 -0.00611
O8 0.01452 0.00770 -0.00162
O9 0.00018 -0.00046 0.00146
O10 -0.00881 0.02099 -0.00816
O11 -0.00577 -0.00623 -0.00095
O12 -0.01244 -0.00048 -0.00653
O13 0.00702 -0.00526 0.01105
O14 -0.00850 -0.00100 -0.00619
O15 -0.00672 -0.00278 0.00518
O16 0.00040 0.00134 0.00040
O17 0.00243 -0.00005 0.00274
O18 -0.00052 -0.00021 0.00058
O19 0.00174 -0.00005 -0.00135
O20 0.00254 -0.00165 0.00446
O21 -0.00577 0.00726 0.00472
O22 0.00137 -0.00046 0.00318
O23 -0.00108 0.00687 0.00058
O24 -0.00036 -0.00041 -0.00090
O25 0.00128 0.00495 0.00973
O26 -0.00308 0.00196 -0.00020
O27 -0.00169 -0.00308 -0.00095
O28 0.00513 -0.01037 -0.01501
O29 -0.00415 -0.00183 0.00221
O30 0.00166 0.00203 -0.00425
O31 0.00201 -0.00055 -0.00026
O32 0.02778 0.01696 0.00097
P1 0.03007 -0.03038 -0.04556
P2 -0.02179 -0.02323 0.02665
P3 -0.00359 0.02374 -0.00104
P4 0.10789 0.01316 0.04594
P5 -0.00043 0.00067 0.00018
P6 0.00168 -0.00046 0.00076
P7 -0.00123 0.00177 -0.00170
P8 -0.00007 -0.00231 -0.00232
Ca1 -0.00326 -0.00625 0.00110
Ca2 0.01056 0.00036 -0.00300
Ca3 -0.00937 -0.00118 -0.00950
Ca4 0.00090 0.00055 -0.00110
Ca5 -0.00057 -0.00177 0.00175
Ca6 -0.00076 0.00074 0.00078
Sc1 -0.18815 0.02825 0.00440
Sc2 -0.00110 0.00211 -0.00034
Sc3 -0.00094 -0.00103 -0.00170
Sc4 -0.00227 0.00893 -0.00638

Sc1 moved by -0.01500 0.00001 -0.00002
O1 -0.03515 0.01265 -0.00865
O2 -0.04459 0.02342 0.03864
O3 -0.00188 0.00340 -0.00052
O4 -0.01082 -0.00206 0.00191
O5 0.00016 -0.00038 -0.00042
O6 0.00186 -0.00122 -0.00256
O7 -0.00910 -0.00918 0.00334
O8 -0.01774 0.00171 -0.00061
O9 -0.00011 0.00013 -0.00114
O10 -0.00364 0.00401 0.00388
O11 0.00277 0.00249 -0.00256
O12 0.01131 0.00417 0.00827
O13 -0.00396 0.00740 -0.00025
O14 0.01659 -0.00324 0.00494
O15 0.01749 -0.00218 -0.00461
O16 0.00305 0.00212 -0.00159
O17 0.00246 0.00058 0.00113
O18 0.00014 -0.00053 -0.00103
O19 0.00211 0.00006 -0.00274
O20 0.00218 -0.00472 0.00408
O21 0.00541 -0.02090 -0.00248
O22 0.00026 0.00244 0.00172
O23 -0.00125 0.00447 -0.00219
O24 -0.00043 0.00110 -0.00143
O25 -0.00769 -0.00203 -0.02006
O26 -0.00394 0.00076 -0.00058
O27 -0.00054 -0.00118 -0.00327
O28 -0.00003 -0.00306 0.00546
O29 -0.00508 -0.00335 0.00178
O30 0.00241 0.00107 -0.00555
O31 0.00195 -0.00025 -0.00177
O32 0.01188 0.00702 0.00744
P1 -0.02782 0.03018 0.03877
P2 0.00623 0.00825 -0.03412
P3 -0.00124 -0.02393 0.00163
P4 -0.10770 -0.00965 -0.04826
P5 0.00031 -0.00006 0.00375
P6 -0.00064 0.00033 0.00092
P7 -0.00183 -0.00080 0.00084
P8 0.00006 0.00237 -0.00012
Ca1 0.00066 0.00605 -0.00192
Ca2 -0.00327 0.00043 0.00249
Ca3 0.01080 -0.00528 0.01118
Ca4 -0.00081 0.00032 0.00013
Ca5 -0.00037 -0.00174 0.00400
Ca6 -0.00163 0.00139 -0.00284
Sc1 0.19074 -0.02291 -0.00125
Sc2 -0.00044 -0.00212 0.00379
Sc3 -0.00166 -0.00045 0.00056
Sc4 0.00252 -0.00711 0.00186

Sc1 moved by 0.00081 0.01498 -0.00001
O1 -0.03333 0.03862 -0.01512
O2 -0.02673 0.03231 0.02364
O3 0.00594 -0.02883 -0.01392
O4 0.01541 0.03951 -0.00319
O5 0.00077 -0.00154 -0.00055
O6 0.00062 0.00141 0.00170
O7 0.00547 0.03207 -0.01849
O8 0.00876 0.01511 0.00325
O9 0.00076 -0.00367 0.00101
O10 -0.00353 -0.00131 0.00649
O11 -0.01266 -0.02314 0.00301
O12 0.00017 -0.00552 -0.01850
O13 0.01259 -0.01701 0.01959
O14 -0.00151 0.02269 -0.01016
O15 0.01193 -0.00184 -0.01236
O16 0.00151 0.00492 -0.00029
O17 0.00277 0.00019 0.00351
O18 -0.00019 -0.00080 -0.00011
O19 0.00194 0.00068 -0.00226
O20 0.00291 -0.00667 0.00525
O21 0.00175 -0.02089 -0.00339
O22 0.00036 0.00366 0.00270
O23 -0.00087 0.00406 -0.00221
O24 -0.00056 0.00084 -0.00019
O25 -0.00882 -0.00024 -0.01832
O26 -0.00283 0.00238 0.00138
O27 -0.00022 -0.00057 -0.00280
O28 0.00013 0.00156 0.01379
O29 -0.00509 -0.00397 0.00319
O30 0.00207 0.00078 -0.00442
O31 0.00144 -0.00202 -0.00024
O32 0.01376 -0.00021 0.01435
P1 -0.01340 0.02578 0.03690
P2 0.00033 0.02315 -0.06392
P3 -0.00165 0.08536 -0.01100
P4 0.00685 -0.03138 0.07517
P5 0.00010 0.00246 0.00198
P6 -0.00041 -0.00399 -0.00287
P7 -0.00208 -0.00112 -0.00094
P8 -0.00012 0.00389 -0.00209
Ca1 -0.00034 0.01652 0.00763
Ca2 0.00447 0.03436 -0.00241
Ca3 0.00322 -0.01655 -0.02144
Ca4 0.00023 -0.00021 0.00321
Ca5 -0.00035 -0.00252 0.00265
Ca6 -0.00117 0.00245 -0.00810
Sc1 0.01453 -0.22575 0.01254
Sc2 -0.00333 0.01829 -0.00629
Sc3 -0.00130 0.00062 -0.00206
Sc4 -0.00030 -0.01397 0.00466

Sc1 moved by -0.00081 -0.01498 0.00001
O1 0.02253 -0.05189 0.03723
O2 0.01867 -0.02695 -0.01018
O3 -0.00305 0.02290 0.00390
O4 -0.02222 -0.04689 0.00701
O5 0.00007 -0.00005 0.00070
O6 0.00175 -0.00133 -0.00574
O7 -0.00887 -0.03533 0.01580
O8 -0.01051 -0.00288 -0.00633
O9 -0.00067 0.00329 -0.00066
O10 -0.00896 0.02627 -0.01082
O11 0.00954 0.01927 -0.00637
O12 -0.00126 0.00892 0.02010
O13 -0.00938 0.01899 -0.00855
O14 0.00868 -0.02650 0.01012
O15 -0.00123 -0.00301 0.01299
O16 0.00194 -0.00141 -0.00095
O17 0.00212 0.00038 0.00034
O18 -0.00018 0.00005 -0.00034
O19 0.00192 -0.00068 -0.00185
O20 0.00180 0.00032 0.00325
O21 -0.00213 0.00738 0.00556
O22 0.00127 -0.00169 0.00219
O23 -0.00145 0.00730 0.00060
O24 -0.00023 -0.00017 -0.00215
O25 0.00243 0.00323 0.00807
O26 -0.00419 0.00038 -0.00218
O27 -0.00201 -0.00370 -0.00142
O28 0.00497 -0.01504 -0.02343
O29 -0.00415 -0.00120 0.00079
O30 0.00200 0.00232 -0.00540
O31 0.00251 0.00120 -0.00178
O32 0.02595 0.02416 -0.00603
P1 0.01578 -0.02657 -0.04399
P2 -0.01579 -0.03817 0.05699
P3 -0.00302 -0.08442 0.01110
P4 -0.00702 0.03651 -0.07632
P5 -0.00023 -0.00180 0.00195
P6 0.00145 0.00376 0.00457
P7 -0.00099 0.00211 0.00011
P8 0.00012 -0.00386 -0.00032
Ca1 -0.00225 -0.01674 -0.00827
Ca2 0.00281 -0.03346 0.00189
Ca3 -0.00173 0.00972 0.02291
Ca4 -0.00014 0.00111 -0.00411
Ca5 -0.00059 -0.00099 0.00313
Ca6 -0.00123 -0.00031 0.00608
Sc1 -0.01582 0.22982 -0.01148
Sc2 0.00174 -0.01810 0.00951
Sc3 -0.00130 -0.00211 0.00094
Sc4 0.00055 0.01584 -0.00920

Sc1 moved by 0.00011 0.00108 0.01496
O1 0.02388 -0.03853 0.07128
O2 -0.05002 0.02905 0.07026
O3 -0.00297 0.00497 0.01710
O4 0.00597 -0.01169 0.02841
O5 0.00088 -0.00182 -0.00689
O6 0.00277 0.00227 -0.00955
O7 0.01214 -0.01420 0.04766
O8 -0.00260 0.01125 0.02717
O9 -0.00376 -0.00102 -0.00871
O10 -0.00986 0.02212 -0.00785
O11 -0.00323 -0.00003 0.00819
O12 0.00252 -0.02449 -0.01004
O13 0.00419 0.00482 0.01280
O14 -0.00349 -0.00600 0.02812
O15 0.01016 -0.00954 -0.01557
O16 0.00350 0.00391 -0.01268
O17 0.00138 0.00628 -0.01102
O18 0.00493 -0.00376 -0.01004
O19 0.00500 -0.00198 -0.01575
O20 0.00005 -0.00238 -0.00527
O21 0.00355 -0.02835 0.00364
O22 -0.00463 0.00287 -0.01059
O23 -0.00130 -0.00028 -0.01129
O24 0.00019 0.00491 -0.01084
O25 -0.00947 -0.00402 -0.02186
O26 -0.00473 0.00315 -0.01133
O27 0.00239 -0.00111 -0.01426
O28 0.00353 -0.00513 -0.01760
O29 -0.00767 -0.00391 -0.00767
O30 0.00662 0.00025 -0.01580
O31 0.00178 -0.00179 -0.00859
O32 0.02852 0.02264 0.00294
P1 -0.01739 0.04679 0.04087
P2 -0.01456 -0.04527 0.03876
P3 0.00150 -0.01964 -0.02342
P4 0.01030 0.07613 -0.00431
P5 -0.00059 0.00327 0.01878
P6 0.00174 -0.00779 0.02167
P7 -0.00328 -0.00188 0.02274
P8 0.00040 0.00498 0.01757
Ca1 -0.00095 0.00837 -0.00392
Ca2 0.00798 0.00167 -0.03101
Ca3 -0.00931 -0.03072 0.03867
Ca4 0.00030 0.00280 0.01599
Ca5 -0.00030 -0.00064 0.01909
Ca6 -0.00118 -0.00147 0.01112
Sc1 0.00477 -0.00209 -0.30865
Sc2 0.00219 0.00908 0.00327
Sc3 -0.00542 -0.00229 0.01996
Sc4 0.00357 0.00023 0.02843

Sc1 moved by -0.00011 -0.00108 -0.01496
O1 -0.03459 0.02394 -0.04957
O2 0.03895 -0.02123 -0.05440
O3 0.00584 -0.01073 -0.02701
O4 -0.01464 0.00458 -0.02756
O5 -0.00005 0.00028 0.00705
O6 -0.00041 -0.00233 0.00544
O7 -0.01339 0.01384 -0.05016
O8 -0.00095 -0.00268 -0.02918
O9 0.00381 0.00070 0.00899
O10 -0.00260 0.00291 0.00366
O11 0.00024 -0.00369 -0.01176
O12 -0.00364 0.02823 0.01159
O13 -0.00115 -0.00268 -0.00211
O14 0.01209 0.00169 -0.02976
O15 0.00049 0.00451 0.01618
O16 -0.00007 -0.00046 0.01150
O17 0.00351 -0.00574 0.01487
O18 -0.00530 0.00302 0.00957
O19 -0.00115 0.00200 0.01166
O20 0.00466 -0.00399 0.01382
O21 -0.00391 0.01465 -0.00133
O22 0.00625 -0.00088 0.01547
O23 -0.00102 0.01161 0.00968
O24 -0.00098 -0.00421 0.00850
O25 0.00306 0.00688 0.01155
O26 -0.00227 -0.00044 0.01056
O27 -0.00460 -0.00315 0.01003
O28 0.00157 -0.00823 0.00802
O29 -0.00156 -0.00127 0.01166
O30 -0.00255 0.00284 0.00600
O31 0.00217 0.00100 0.00653
O32 0.01120 0.00140 0.00553
P1 0.01947 -0.04677 -0.04793
P2 -0.00093 0.02973 -0.04611
P3 -0.00636 0.01932 0.02412
P4 -0.01070 -0.07263 0.00380
P5 0.00048 -0.00268 -0.01480
P6 -0.00073 0.00772 -0.01996
P7 0.00021 0.00283 -0.02357
P8 -0.00042 -0.00490 -0.02001
Ca1 -0.00164 -0.00851 0.00304
Ca2 -0.00066 -0.00070 0.03032
Ca3 0.01106 0.02470 -0.03765
Ca4 -0.00021 -0.00195 -0.01693
Ca5 -0.00064 -0.00287 -0.01333
Ca6 -0.00122 0.00358 -0.01320
Sc1 -0.00257 0.00739 0.31082
Sc2 -0.00371 -0.00907 0.00030
Sc3 0.00282 0.00082 -0.02108
Sc4 -0.00330 0.00162 -0.03284

Sc2 moved by 0.01500 -0.00001 0.00002
O1 -0.00648 -0.00457 0.00735
O2 -0.00247 0.00153 0.00353
O3 -0.00966 -0.00547 -0.01655
O4 -0.00389 -0.00585 0.00235
O5 -0.01087 0.00462 -0.00781
O6 0.01773 0.02212 0.00969
O7 -0.00024 -0.00190 -0.00397
O8 -0.01424 0.01086 -0.00936
O9 0.02792 -0.01597 0.01142
O10 -0.00660 0.01245 -0.00366
O11 0.00443 -0.00142 -0.03458
O12 0.01053 0.00168 0.00334
O13 0.02700 -0.01605 0.01531
O14 0.00746 -0.00279 -0.00117
O15 0.00609 -0.00213 -0.00166
O16 -0.00026 -0.00191 0.00008
O17 0.00332 -0.00116 -0.00210
O18 -0.00091 -0.00366 -0.01629
O19 0.00230 -0.00013 -0.00413
O20 0.00190 -0.00305 0.00205
O21 0.00007 -0.00692 0.00042
O22 0.00007 0.00109 0.00039
O23 -0.00134 0.00495 -0.00248
O24 0.00004 0.00061 -0.00207
O25 -0.00402 0.00174 -0.00723
O26 0.00267 -0.00016 -0.00079
O27 -0.00062 -0.00191 -0.00419
O28 0.00257 -0.00757 -0.00680
O29 -0.00499 -0.00314 -0.00006
O30 0.00265 0.00128 -0.00639
O31 -0.01243 -0.00883 0.00882
O32 0.02033 0.01180 0.00277
P1 0.00065 0.00075 0.00049
P2 -0.00804 -0.00750 0.00020
P3 0.08783 0.00804 0.03540
P4 -0.00471 0.01094 0.00707
P5 0.06605 0.00349 0.04193
P6 -0.00565 0.01206 0.01149
P7 -0.00180 0.00061 0.00363
P8 0.00096 0.00072 0.00244
Ca1 -0.00131 -0.00014 0.00289
Ca2 -0.00115 -0.00082 -0.00015
Ca3 0.01002 -0.00987 -0.00948
Ca4 -0.01014 -0.00214 -0.00263
Ca5 -0.00027 -0.00254 0.00450
Ca6 -0.00129 0.00101 0.00158
Sc1 -0.00080 -0.00038 0.00472
Sc2 -0.17939 0.00520 -0.04359
Sc3 -0.00957 -0.00032 0.00114
Sc4 0.00056 0.00075 0.00213

Sc2 moved by -0.01500 0.00001 -0.00002
O1 -0.00613 -0.00689 0.01187
O2 -0.00457 0.00363 0.00893
O3 0.01233 -0.00038 0.00638
O4 -0.00282 -0.00153 0.00165
O5 0.01177 -0.00622 0.00798
O6 -0.01507 -0.02253 -0.01394
O7 -0.00076 0.00146 0.00172
O8 0.01053 -0.00231 0.00734
O9 -0.03220 0.01782 -0.01369
O10 -0.00588 0.01263 -0.00066
O11 -0.00840 -0.00295 0.03329
O12 -0.01179 0.00188 -0.00164
O13 -0.01982 0.01601 -0.00236
O14 -0.00047 -0.00089 0.00124
O15 0.00473 -0.00281 0.00224
O16 0.00367 0.00526 -0.00135
O17 0.00157 0.00173 0.00581
O18 0.00055 0.00295 0.01602
O19 0.00156 0.00012 0.00001
O20 0.00281 -0.00331 0.00647
O21 -0.00043 -0.00675 0.00182
O22 0.00156 0.00089 0.00450
O23 -0.00099 0.00640 0.00086
O24 -0.00083 0.00008 -0.00026
O25 -0.00240 0.00118 -0.00310
O26 -0.00958 0.00285 -0.00004
O27 -0.00160 -0.00236 -0.00005
O28 0.00256 -0.00588 -0.00281
O29 -0.00424 -0.00202 0.00404
O30 0.00142 0.00183 -0.00343
O31 0.01672 0.00804 -0.01100
O32 0.01940 0.01218 0.00565
P1 0.00165 -0.00110 -0.00750
P2 -0.00763 -0.00761 -0.00753
P3 -0.09137 -0.00838 -0.03357
P4 0.00480 -0.00694 -0.00823
P5 -0.06670 -0.00249 -0.03888
P6 0.00662 -0.01193 -0.00941
P7 -0.00127 0.00039 -0.00446
P8 -0.00098 -0.00068 -0.00485
Ca1 -0.00129 -0.00006 -0.00368
Ca2 0.00844 0.00174 -0.00053
Ca3 -0.00841 0.00314 0.01094
Ca4 0.01029 0.00297 0.00188
Ca5 -0.00066 -0.00095 0.00130
Ca6 -0.00110 0.00112 -0.00363
Sc1 -0.00012 0.00469 -0.00157
Sc2 0.17782 -0.00384 0.04510
Sc3 0.00699 -0.00127 -0.00225
Sc4 -0.00029 0.00110 -0.00662

Sc2 moved by 0.00081 0.01498 -0.00001
O1 -0.00624 -0.00390 0.00541
O2 -0.00182 -0.00206 0.00323
O3 -0.00024 0.00077 0.00879
O4 -0.01346 -0.03263 -0.00018
O5 0.00120 -0.00755 0.00906
O6 0.02399 0.05705 0.00569
O7 -0.00634 -0.00953 -0.02042
O8 -0.00216 -0.01023 0.00823
O9 -0.01310 0.02220 -0.00008
O10 -0.00638 0.01439 -0.00236
O11 0.01627 0.02294 -0.01482
O12 0.01216 0.02793 -0.00976
O13 -0.01634 0.02424 0.00483
O14 0.01810 -0.02274 -0.01124
O15 0.00555 -0.00366 0.00046
O16 -0.00311 -0.02957 -0.00715
O17 0.00151 0.00179 -0.02285
O18 -0.00700 0.00640 0.01489
O19 0.00246 -0.00431 0.00110
O20 0.00230 -0.00248 0.00392
O21 0.00005 -0.00844 0.00274
O22 0.00108 0.00051 0.00325
O23 -0.00134 0.00550 -0.00200
O24 -0.00006 0.00062 0.00047
O25 -0.00305 0.00044 -0.00520
O26 0.00715 -0.01429 -0.01413
O27 -0.00210 -0.00364 -0.00181
O28 0.00268 -0.00678 -0.00572
O29 -0.00357 -0.00048 0.00243
O30 0.00197 0.00424 -0.00647
O31 0.00745 0.01671 0.01134
O32 0.02026 0.01414 0.00380
P1 0.00002 0.00414 -0.00302
P2 -0.00838 -0.01112 0.00022
P3 -0.00882 0.00808 -0.03966
P4 -0.00248 0.08078 0.05775
P5 -0.00890 0.00074 -0.03661
P6 -0.00401 0.06453 0.06854
P7 -0.00078 0.00241 -0.00301
P8 -0.00096 -0.00152 0.00078
Ca1 -0.00128 -0.00031 -0.00339
Ca2 0.00169 -0.01075 0.00292
Ca3 0.00611 0.02942 -0.01170
Ca4 -0.00299 0.03139 -0.03404
Ca5 -0.00031 0.00647 0.00925
Ca6 -0.00120 0.00022 -0.00125
Sc1 0.00168 0.02026 0.00964
Sc2 -0.00548 -0.26492 0.02164
Sc3 -0.00202 -0.02025 -0.00117
Sc4 0.00022 0.00285 -0.00237

Sc2 moved by -0.00081 -0.01498 0.00001
O1 -0.00636 -0.00749 0.01372
O2 -0.00519 0.00712 0.00915
O3 0.00301 -0.00658 -0.01850
O4 0.00668 0.02519 0.00402
O5 -0.00040 0.00620 -0.00891
O6 -0.02417 -0.06414 -0.01314
O7 0.00522 0.00902 0.01773
O8 -0.00142 0.01824 -0.01010
O9 0.01285 -0.02246 0.00013
O10 -0.00610 0.01075 -0.00194
O11 -0.01940 -0.02652 0.01157
O12 -0.01216 -0.01823 0.01208
O13 0.02000 -0.02238 0.00627
O14 -0.01086 0.01882 0.01105
O15 0.00526 -0.00131 0.00013
O16 0.00657 0.03291 0.00599
O17 0.00339 -0.00128 0.02690
O18 0.00669 -0.00715 -0.01548
O19 0.00137 0.00435 -0.00513
O20 0.00242 -0.00388 0.00463
O21 -0.00041 -0.00530 -0.00045
O22 0.00054 0.00149 0.00166
O23 -0.00098 0.00584 0.00041
O24 -0.00073 0.00010 -0.00282
O25 -0.00336 0.00245 -0.00511
O26 -0.01425 0.01710 0.01346
O27 -0.00013 -0.00061 -0.00239
O28 0.00245 -0.00664 -0.00389
O29 -0.00568 -0.00471 0.00155
O30 0.00211 -0.00118 -0.00332
O31 -0.00353 -0.01740 -0.01347
O32 0.01949 0.00991 0.00464
P1 0.00224 -0.00435 -0.00399
P2 -0.00731 -0.00410 -0.00750
P3 0.00418 -0.00744 0.03973
P4 0.00253 -0.07539 -0.05784
P5 0.00876 -0.00050 0.04076
P6 0.00494 -0.06534 -0.06759
P7 -0.00227 -0.00151 0.00212
P8 0.00095 0.00161 -0.00324
Ca1 -0.00132 0.00012 0.00249
Ca2 0.00559 0.01142 -0.00366
Ca3 -0.00461 -0.03587 0.01340
Ca4 0.00301 -0.03041 0.03256
Ca5 -0.00063 -0.01001 -0.00358
Ca6 -0.00119 0.00190 -0.00082
Sc1 -0.00250 -0.01565 -0.00622
Sc2 0.00523 0.26537 -0.01505
Sc3 -0.00057 0.01893 0.00012
Sc4 0.00004 -0.00100 -0.00217

Sc2 moved by 0.00011 0.00108 0.01496
O1 -0.00571 -0.00486 0.00153
O2 -0.00108 0.00172 -0.00196
O3 0.01023 -0.00124 -0.02545
O4 -0.00462 -0.00766 0.01148
O5 0.00154 0.01734 -0.00355
O6 0.01157 0.03222 0.03509
O7 -0.00053 -0.00948 0.00381
O8 0.00645 0.03184 -0.00519
O9 0.03013 -0.00838 0.03330
O10 -0.00643 0.01070 -0.01146
O11 -0.02809 -0.01081 0.07630
O12 0.00139 0.00664 0.02983
O13 0.04135 -0.00347 0.04638
O14 0.00391 -0.00372 0.00675
O15 0.00943 0.00097 -0.00906
O16 -0.00270 -0.00318 0.00467
O17 0.00210 -0.00619 -0.00202
O18 0.00971 -0.00029 -0.01430
O19 0.00354 0.00055 -0.01036
O20 -0.00031 -0.00221 -0.00854
O21 -0.00029 -0.00052 -0.00898
O22 -0.00402 0.00300 -0.00849
O23 -0.00130 0.00074 -0.00976
O24 -0.00009 0.00702 -0.01262
O25 -0.00824 0.00464 -0.01583
O26 0.00198 -0.00488 0.00197
O27 0.00185 -0.00016 -0.01150
O28 0.00238 -0.01238 -0.01552
O29 -0.00915 -0.00480 -0.00983
O30 0.00740 -0.00188 -0.01647
O31 0.01592 0.00888 -0.01140
O32 0.01773 0.00872 -0.00551
P1 0.00045 -0.00626 0.01509
P2 -0.00815 -0.00326 0.01358
P3 -0.04582 -0.04268 0.03369
P4 0.00002 0.01907 -0.01151
P5 -0.01564 -0.03150 0.02547
P6 0.00021 0.03278 0.01373
P7 -0.00156 -0.00665 0.01830
P8 0.00231 0.00414 0.01958
Ca1 -0.00159 -0.00110 0.01630
Ca2 0.00576 0.01261 0.03013
Ca3 0.00548 -0.00594 -0.03330
Ca4 0.00020 -0.02717 -0.00228
Ca5 -0.00057 -0.00188 0.01025
Ca6 -0.00123 0.00110 0.01420
Sc1 -0.00234 -0.00430 0.00416
Sc2 -0.04322 0.00292 -0.25358
Sc3 -0.00324 0.00854 0.03307
Sc4 0.00287 0.00069 0.01979

Sc2 moved by -0.00011 -0.00108 -0.01496
O1 -0.00688 -0.00663 0.01772
O2 -0.00598 0.00346 0.01445
O3 -0.00737 -0.00448 0.01556
O4 -0.00209 0.00028 -0.00741
O5 -0.00076 -0.01898 0.00363
O6 -0.00976 -0.03355 -0.03900
O7 -0.00050 0.00889 -0.00599
O8 -0.00989 -0.02331 0.00333
O9 -0.03141 0.00873 -0.03327
O10 -0.00603 0.01437 0.00713
O11 0.02130 0.00544 -0.07371
O12 -0.00264 -0.00293 -0.02806
O13 -0.03703 0.00502 -0.03533
O14 0.00308 0.00006 -0.00660
O15 0.00139 -0.00590 0.00964
O16 0.00614 0.00659 -0.00598
O17 0.00278 0.00682 0.00579
O18 -0.01001 -0.00054 0.01376
O19 0.00032 -0.00055 0.00622
O20 0.00502 -0.00415 0.01705
O21 -0.00007 -0.01311 0.01119
O22 0.00564 -0.00102 0.01336
O23 -0.00103 0.01061 0.00814
O24 -0.00070 -0.00636 0.01028
O25 0.00181 -0.00172 0.00551
O26 -0.00898 0.00761 -0.00285
O27 -0.00407 -0.00411 0.00726
O28 0.00274 -0.00108 0.00590
O29 -0.00008 -0.00037 0.01381
O30 -0.00334 0.00499 0.00666
O31 -0.01163 -0.00961 0.00805
O32 0.02197 0.01525 0.01391
P1 0.00186 0.00586 -0.02211
P2 -0.00751 -0.01181 -0.02093
P3 0.04015 0.04217 -0.03322
P4 0.00003 -0.01494 0.01008
P5 0.01573 0.03241 -0.02128
P6 0.00080 -0.03314 -0.01173
P7 -0.00152 0.00766 -0.01911
P8 -0.00232 -0.00409 -0.02200
Ca1 -0.00101 0.00088 -0.01710
Ca2 0.00156 -0.01157 -0.03041
Ca3 -0.00396 -0.00049 0.03486
Ca4 -0.00013 0.02828 0.00151
Ca5 -0.00038 -0.00163 -0.00443
Ca6 -0.00115 0.00103 -0.01624
Sc1 0.00149 0.00867 -0.00113
Sc2 0.04636 -0.00011 0.25176
Sc3 0.00063 -0.01005 -0.03438
Sc4 -0.00260 0.00115 -0.02428

Sc3 moved by 0.01500 -0.00001 0.00002
O1 -0.00643 -0.00640 0.01190
O2 -0.00454 0.00364 0.00892
O3 0.00108 -0.00258 -0.00264
O4 -0.00321 -0.00391 0.00348
O5 -0.01271 0.00793 0.00499
O6 0.00324 0.00035 0.00362
O7 -0.00015 -0.00041 0.00055
O8 -0.00199 0.00373 0.00053
O9 -0.00232 0.00086 0.01725
O10 -0.00664 0.01279 -0.00119
O11 -0.00202 -0.00218 0.00042
O12 0.00006 0.00243 0.00212
O13 0.00229 0.00067 0.00715
O14 0.00329 -0.00174 0.00147
O15 0.00453 -0.00294 0.00248
O16 0.00053 -0.00227 0.00202
O17 0.02016 0.02103 -0.00984
O18 0.03691 -0.02645 -0.01211
O19 0.00708 -0.00652 -0.01039
O20 -0.00707 -0.00572 0.01608
O21 -0.00015 -0.00764 0.00246
O22 0.00605 -0.00440 0.00784
O23 -0.01441 0.00512 0.00672
O24 0.01603 0.00875 -0.01100
O25 -0.00203 0.00101 -0.00274
O26 0.00415 0.00127 -0.00007
O27 -0.00379 -0.00689 -0.00184
O28 0.00227 -0.00530 -0.00251
O29 0.00486 -0.00525 0.03274
O30 0.02114 -0.02183 -0.00369
O31 -0.01134 -0.00973 -0.00860
O32 0.02006 0.01193 0.00583
P1 0.00159 0.00004 -0.00784
P2 -0.00690 -0.00807 -0.00746
P3 -0.00173 0.00034 -0.00379
P4 -0.00012 0.00152 -0.00377
P5 0.07479 -0.00827 -0.03747
P6 -0.01231 0.00902 -0.01552
P7 -0.00965 0.02911 -0.00009
P8 0.09241 0.02098 -0.03691
Ca1 -0.00067 0.00016 -0.00309
Ca2 0.00357 0.00046 -0.00276
Ca3 0.00179 -0.00316 -0.00111
Ca4 -0.00693 -0.00210 0.00069
Ca5 0.00676 -0.00803 0.01309
Ca6 -0.01003 -0.00261 -0.00451
Sc1 -0.00008 0.00217 -0.00250
Sc2 -0.00903 -0.00029 -0.00011
Sc3 -0.19756 0.00891 0.04799
Sc4 -0.00083 0.00047 -0.00686

Sc3 moved by -0.01500 0.00001 -0.00002
O1 -0.00617 -0.00505 0.00730
O2 -0.00250 0.00150 0.00352
O3 0.00181 -0.00325 -0.00734
O4 -0.00354 -0.00356 0.00047
O5 0.01362 -0.00950 -0.00484
O6 -0.00086 -0.00030 -0.00760
O7 -0.00089 -0.00005 -0.00291
O8 -0.00155 0.00476 -0.00247
O9 0.00244 -0.00121 -0.01715
O10 -0.00584 0.01230 -0.00314
O11 -0.00106 -0.00166 -0.00389
O12 -0.00124 0.00122 -0.00046
O13 0.00082 0.00146 0.00367
O14 0.00380 -0.00199 -0.00147
O15 0.00630 -0.00199 -0.00191
O16 0.00290 0.00565 -0.00314
O17 -0.01516 -0.02117 0.01411
O18 -0.04211 0.02886 0.01396
O19 -0.00328 0.00659 0.00633
O20 0.01164 -0.00070 -0.00735
O21 -0.00021 -0.00604 -0.00023
O22 -0.00450 0.00647 -0.00304
O23 0.01199 0.00623 -0.00831
O24 -0.01690 -0.00770 0.00842
O25 -0.00440 0.00192 -0.00760
O26 -0.01107 0.00146 -0.00071
O27 0.00162 0.00270 -0.00240
O28 0.00285 -0.00815 -0.00713
O29 -0.01555 -0.00043 -0.03119
O30 -0.01359 0.02240 -0.00731
O31 0.01570 0.00903 0.00677
O32 0.01968 0.01205 0.00258
P1 0.00070 -0.00039 0.00083
P2 -0.00878 -0.00705 0.00015
P3 -0.00320 -0.00038 0.00432
P4 0.00016 0.00277 0.00289
P5 -0.07559 0.00947 0.04230
P6 0.01324 -0.00895 0.01684
P7 0.00654 -0.02845 -0.00070
P8 -0.09152 -0.02122 0.03328
Ca1 -0.00192 -0.00037 0.00226
Ca2 0.00376 0.00045 0.00216
Ca3 -0.00026 -0.00334 0.00263
Ca4 0.00708 0.00301 -0.00167
Ca5 -0.00762 0.00438 -0.00726
Ca6 0.00761 0.00476 0.00263
Sc1 -0.00081 0.00221 0.00570
Sc2 0.00752 0.00025 0.00352
Sc3 0.19723 -0.01034 -0.04786
Sc4 0.00111 0.00131 0.00238

Sc3 moved by 0.00081 0.01498 -0.00001
O1 -0.00647 -0.00578 0.01118
O2 -0.00365 0.00219 0.00642
O3 0.00156 -0.00240 -0.00546
O4 -0.00432 -0.00699 0.00413
O5 0.00220 -0.01516 -0.00732
O6 0.00229 0.01305 0.02175
O7 -0.00073 -0.00171 -0.00158
O8 -0.00198 0.00551 0.00013
O9 -0.00821 0.00143 -0.01967
O10 -0.00548 0.01512 -0.00197
O11 -0.00038 0.00040 -0.00324
O12 -0.00061 -0.00191 -0.00438
O13 0.00061 0.00439 0.00455
O14 0.00433 -0.00437 0.00049
O15 0.00495 -0.00495 0.00145
O16 -0.00255 -0.02124 0.01161
O17 0.02779 0.04759 -0.00095
O18 -0.02599 0.02927 0.00301
O19 0.01034 -0.02847 -0.01016
O20 -0.00151 0.00299 -0.01211
O21 -0.00024 -0.00769 0.00080
O22 0.01253 -0.01576 0.01876
O23 0.00011 -0.01096 -0.01412
O24 0.02654 0.04337 -0.02133
O25 -0.00268 -0.00159 -0.00444
O26 0.00718 -0.00910 0.01589
O27 -0.01241 -0.02518 0.00239
O28 0.00202 -0.00548 -0.00052
O29 0.01214 0.02365 0.00492
O30 -0.01805 0.03068 -0.00891
O31 0.00661 0.01220 -0.01549
O32 0.01973 0.01387 0.00485
P1 0.00179 0.00171 -0.00390
P2 -0.00718 -0.01208 -0.00741
P3 -0.00295 -0.00248 0.00070
P4 -0.00014 0.00980 0.00199
P5 -0.00921 0.02006 0.04698
P6 -0.00689 0.03629 -0.07970
P7 -0.00657 0.09170 -0.02051
P8 -0.00787 0.00539 0.05062
Ca1 -0.00153 0.00044 0.00399
Ca2 0.00367 -0.00004 -0.00007
Ca3 0.00143 -0.00166 -0.00882
Ca4 -0.00154 0.02772 0.01816
Ca5 0.00042 0.03524 0.00926
Ca6 -0.00421 -0.01565 -0.01662
Sc1 -0.00071 0.00357 -0.00027
Sc2 -0.00077 -0.01954 0.01226
Sc3 -0.00263 -0.27744 0.02064
Sc4 -0.00074 0.02002 -0.00796

Sc3 moved by -0.00081 -0.01498 0.00001
O1 -0.00613 -0.00564 0.00800
O2 -0.00338 0.00295 0.00601
O3 0.00133 -0.00343 -0.00455
O4 -0.00243 -0.00044 -0.00022
O5 -0.00141 0.01381 0.00744
O6 0.00009 -0.01314 -0.02604
O7 -0.00032 0.00126 -0.00079
O8 -0.00156 0.00296 -0.00209
O9 0.00835 -0.00174 0.02009
O10 -0.00700 0.01000 -0.00238
O11 -0.00271 -0.00427 -0.00022
O12 -0.00056 0.00561 0.00605
O13 0.00251 -0.00230 0.00628
O14 0.00275 0.00066 -0.00050
O15 0.00587 -0.00001 -0.00086
O16 0.00602 0.02467 -0.01283
O17 -0.02536 -0.05196 0.00769
O18 0.02427 -0.02949 -0.00282
O19 -0.00649 0.02845 0.00613
O20 0.00612 -0.00941 0.02051
O21 -0.00012 -0.00601 0.00143
O22 -0.01088 0.01773 -0.01374
O23 -0.00242 0.02199 0.01251
O24 -0.02500 -0.03745 0.01562
O25 -0.00374 0.00448 -0.00588
O26 -0.01429 0.01189 -0.01685
O27 0.01017 0.02096 -0.00650
O28 0.00311 -0.00793 -0.00908
O29 -0.02141 -0.02862 -0.00097
O30 0.02339 -0.02826 -0.00130
O31 -0.00263 -0.01280 0.01368
O32 0.02001 0.01014 0.00354
P1 0.00050 -0.00201 -0.00311
P2 -0.00849 -0.00312 0.00011
P3 -0.00198 0.00248 -0.00015
P4 0.00019 -0.00557 -0.00287
P5 0.00908 -0.01984 -0.04305
P6 0.00787 -0.03681 0.08227
P7 0.00368 -0.09009 0.01909
P8 0.00824 -0.00466 -0.05303
Ca1 -0.00107 -0.00061 -0.00474
Ca2 0.00366 0.00095 -0.00050
Ca3 0.00009 -0.00484 0.01047
Ca4 0.00159 -0.02680 -0.01880
Ca5 -0.00139 -0.03882 -0.00355
Ca6 0.00178 0.01755 0.01465
Sc1 -0.00018 0.00080 0.00351
Sc2 -0.00076 0.01970 -0.00894
Sc3 0.00002 0.27511 -0.02211
Sc4 0.00101 -0.01809 0.00338

Sc3 moved by 0.00011 0.00108 0.01496
O1 -0.00620 0.00066 -0.00346
O2 0.00109 -0.00257 -0.00585
O3 0.00349 -0.00540 -0.01848
O4 -0.00424 -0.00336 -0.00573
O5 -0.00065 -0.02138 0.00539
O6 0.00192 0.00568 -0.00836
O7 -0.00255 0.00056 -0.01090
O8 -0.00102 0.00791 -0.00879
O9 -0.00932 -0.00474 -0.01184
O10 -0.00813 0.01473 -0.01258
O11 0.00302 -0.00027 -0.01490
O12 -0.00061 -0.00705 -0.01034
O13 -0.00447 0.00383 -0.00744
O14 0.00600 -0.00308 -0.00727
O15 0.00829 -0.00226 -0.00646
O16 0.00447 0.00564 -0.00109
O17 -0.00706 -0.01662 0.03027
O18 -0.03549 0.01642 0.03126
O19 -0.00614 0.00978 0.02097
O20 -0.00225 -0.00958 -0.01061
O21 0.00007 -0.00627 -0.00602
O22 -0.00049 0.00869 0.00480
O23 -0.00629 -0.01978 -0.00292
O24 -0.01228 -0.01232 0.03518
O25 -0.00673 0.00064 -0.01329
O26 -0.00867 0.00758 0.00051
O27 -0.00054 0.00324 0.00515
O28 0.00308 -0.00722 -0.01260
O29 0.01810 0.00300 0.06906
O30 -0.02757 0.00685 0.03021
O31 -0.01004 -0.01176 -0.00212
O32 0.02005 0.01266 -0.00549
P1 -0.00056 0.00314 0.01409
P2 -0.00880 -0.01365 0.01530
P3 -0.00420 -0.00205 0.02248
P4 0.00005 0.00771 0.01735
P5 0.01605 0.04159 0.01336
P6 0.00116 -0.02986 0.01808
P7 0.00581 -0.03624 -0.01893
P8 0.03737 0.04904 0.00980
Ca1 -0.00163 0.00252 0.01562
Ca2 0.00362 0.00116 0.01437
Ca3 -0.00021 -0.00647 0.01030
Ca4 -0.00128 0.02102 -0.00580
Ca5 -0.00308 0.00129 -0.02709
Ca6 -0.00403 -0.01666 0.03155
Sc1 -0.00162 0.00087 0.02208
Sc2 0.00083 -0.00209 0.03632
Sc3 0.04814 -0.00225 -0.24061
Sc4 0.00354 0.00670 0.00545

Sc3 moved by -0.00011 -0.00108 -0.01496
O1 -0.00640 -0.01212 0.02266
O2 -0.00812 0.00770 0.01828
O3 -0.00060 -0.00042 0.00850
O4 -0.00252 -0.00410 0.00968
O5 0.00141 0.01977 -0.00514
O6 0.00048 -0.00553 0.00433
O7 0.00151 -0.00102 0.00855
O8 -0.00252 0.00059 0.00684
O9 0.00946 0.00433 0.01227
O10 -0.00432 0.01034 0.00828
O11 -0.00608 -0.00356 0.01144
O12 -0.00057 0.01070 0.01202
O13 0.00758 -0.00171 0.01825
O14 0.00108 -0.00065 0.00728
O15 0.00254 -0.00267 0.00700
O16 -0.00102 -0.00218 0.00000
O17 0.01162 0.01653 -0.02663
O18 0.03402 -0.01656 -0.03192
O19 0.00997 -0.00971 -0.02503
O20 0.00675 0.00334 0.01903
O21 -0.00043 -0.00739 0.00826
O22 0.00206 -0.00668 -0.00004
O23 0.00409 0.03120 0.00119
O24 0.01176 0.01386 -0.03771
O25 0.00029 0.00231 0.00293
O26 0.00168 -0.00482 -0.00120
O27 -0.00163 -0.00743 -0.00947
O28 0.00204 -0.00627 0.00295
O29 -0.03125 -0.00923 -0.07034
O30 0.03228 -0.00402 -0.04005
O31 0.01450 0.01145 0.00157
O32 0.01966 0.01132 0.01392
P1 0.00284 -0.00350 -0.02107
P2 -0.00688 -0.00141 -0.02259
P3 -0.00072 0.00200 -0.02194
P4 -0.00001 -0.00343 -0.01825
P5 -0.01586 -0.04076 -0.00980
P6 -0.00020 0.02941 -0.01669
P7 -0.00884 0.03703 0.01832
P8 -0.03799 -0.04940 -0.01180
Ca1 -0.00097 -0.00275 -0.01645
Ca2 0.00371 -0.00025 -0.01498
Ca3 0.00173 -0.00006 -0.00878
Ca4 0.00135 -0.01999 0.00476
Ca5 0.00213 -0.00469 0.03283
Ca6 0.00169 0.01911 -0.03403
Sc1 0.00073 0.00351 -0.01888
Sc2 -0.00239 0.00219 -0.03273
Sc3 -0.04637 0.00053 0.24417
Sc4 -0.00326 -0.00489 -0.00982

Sc4 moved by 0.01500 -0.00001 0.00002
O1 -0.00469 -0.00508 0.00476
O2 -0.01255 -0.00150 -0.00381
O3 0.00158 -0.00334 -0.00634
O4 -0.00348 -0.00365 0.00056
O5 0.00043 -0.00160 0.00019
O6 0.00121 -0.00056 -0.00348
O7 -0.00084 -0.00034 -0.00260
O8 -0.00146 0.00451 -0.00140
O9 -0.00052 -0.00012 -0.00138
O10 -0.00274 0.00806 -0.00326
O11 -0.00119 -0.00186 -0.00320
O12 -0.00064 0.00096 -0.00085
O13 0.00102 0.00114 0.00411
O14 0.00390 -0.00190 -0.00118
O15 0.00465 -0.00239 -0.01950
O16 0.00205 0.00166 -0.00186
O17 0.00234 0.00112 -0.00009
O18 0.00095 -0.00121 -0.00204
O19 -0.00764 -0.00263 -0.01146
O20 0.00660 -0.00659 0.01045
O21 -0.01545 -0.00621 -0.00448
O22 0.02412 -0.02060 0.00546
O23 0.01357 0.01242 0.00590
O24 -0.01236 0.00230 -0.00918
O25 0.01562 -0.01663 0.00055
O26 -0.00380 0.00151 -0.00135
O27 -0.00242 -0.00461 -0.02569
O28 0.01602 0.00870 0.00219
O29 -0.00544 -0.00571 0.00179
O30 0.00623 -0.00190 -0.00849
O31 0.00185 -0.00070 -0.00259
O32 0.01714 0.00901 0.00344
P1 0.09297 0.01028 0.02090
P2 -0.00999 0.00433 0.01105
P3 -0.00261 0.00032 0.00263
P4 0.00014 0.00284 0.00218
P5 -0.00026 0.00181 0.00467
P6 0.00092 -0.00032 0.00377
P7 0.08255 0.01725 0.03263
P8 -0.00910 0.01727 -0.00278
Ca1 -0.01120 -0.00191 -0.00056
Ca2 0.00343 0.00032 0.00117
Ca3 0.00056 -0.00351 0.00254
Ca4 0.00021 0.00034 0.00166
Ca5 -0.00672 -0.00525 0.00375
Ca6 0.00462 -0.00669 -0.00937
Sc1 -0.00283 0.00188 0.00513
Sc2 -0.00034 0.00009 0.00448
Sc3 -0.00229 -0.00163 0.00292
Sc4 -0.18412 0.00028 -0.01200

Sc4 moved by -0.01500 0.00001 -0.00002
O1 -0.00790 -0.00635 0.01433
O2 0.00556 0.00667 0.01636
O3 0.00131 -0.00250 -0.00366
O4 -0.00327 -0.00381 0.00337
O5 0.00040 0.00003 -0.00004
O6 0.00117 0.00056 -0.00060
O7 -0.00020 -0.00011 0.00023
O8 -0.00208 0.00397 -0.00055
O9 0.00059 -0.00021 0.00167
O10 -0.00967 0.01692 -0.00111
O11 -0.00189 -0.00199 -0.00027
O12 -0.00053 0.00269 0.00250
O13 0.00208 0.00097 0.00671
O14 0.00319 -0.00182 0.00117
O15 0.00668 -0.00210 0.01868
O16 0.00141 0.00180 0.00064
O17 0.00256 -0.00058 0.00395
O18 -0.00132 0.00048 0.00157
O19 0.01139 0.00257 0.00711
O20 -0.00197 0.00029 -0.00197
O21 0.01514 -0.00743 0.00669
O22 -0.01878 0.02032 0.00078
O23 -0.01603 -0.00108 -0.00751
O24 0.01146 -0.00152 0.00678
O25 -0.02507 0.02171 -0.01311
O26 -0.00322 0.00121 0.00055
O27 -0.00064 -0.00005 0.02309
O28 -0.01063 -0.02221 -0.01189
O29 -0.00373 0.00065 0.00223
O30 -0.00224 0.00508 -0.00124
O31 0.00211 -0.00010 0.00054
O32 0.02252 0.01492 0.00493
P1 -0.09116 -0.01027 -0.02873
P2 -0.00565 -0.01923 -0.01806
P3 -0.00232 -0.00034 -0.00208
P4 -0.00009 0.00143 -0.00305
P5 0.00014 -0.00121 -0.00069
P6 0.00012 0.00020 -0.00206
P7 -0.08474 -0.01664 -0.03223
P8 0.00915 -0.01758 0.00026
Ca1 0.00866 0.00171 -0.00017
Ca2 0.00389 0.00061 -0.00175
Ca3 0.00097 -0.00299 -0.00098
Ca4 -0.00012 0.00052 -0.00255
Ca5 0.00577 0.00179 0.00191
Ca6 -0.00696 0.00858 0.00721
Sc1 0.00199 0.00244 -0.00192
Sc2 -0.00120 -0.00005 -0.00105
Sc3 -0.00032 0.00005 -0.00405
Sc4 0.18348 0.00196 0.00800

Sc4 moved by 0.00081 0.01498 -0.00001
O1 -0.00378 -0.00022 -0.01654
O2 -0.01221 0.01523 0.02797
O3 0.00156 -0.00634 -0.00346
O4 -0.00321 -0.00235 0.00145
O5 0.00090 -0.00221 0.00174
O6 0.00129 -0.00041 -0.00344
O7 -0.00054 0.00155 -0.00306
O8 -0.00148 0.00403 0.00073
O9 0.00035 -0.00114 0.00065
O10 -0.00015 -0.01240 -0.01221
O11 -0.00224 -0.00319 -0.00160
O12 -0.00060 0.00141 0.00063
O13 0.00187 0.00047 0.00598
O14 0.00322 -0.00061 -0.00104
O15 0.01948 0.01896 -0.01203
O16 0.00184 0.00399 -0.00078
O17 0.00167 0.00074 -0.00212
O18 0.00128 -0.00417 -0.00093
O19 -0.00294 0.00627 0.01323
O20 0.01233 -0.03054 0.01158
O21 0.00169 -0.02052 0.01197
O22 -0.01805 0.02614 0.00580
O23 0.01968 0.03792 0.01587
O24 -0.00056 -0.01630 0.01155
O25 -0.02172 0.02800 -0.00796
O26 -0.00340 0.00238 -0.00181
O27 0.01167 0.01933 -0.00341
O28 0.02190 0.04816 0.00161
O29 -0.01605 -0.02650 -0.00161
O30 0.01466 -0.01446 -0.01961
O31 0.00141 -0.00248 -0.00116
O32 0.01078 -0.00915 -0.00911
P1 0.00051 0.00249 -0.05154
P2 -0.01364 0.04941 0.06964
P3 -0.00205 0.00209 -0.00163
P4 -0.00034 0.00040 0.00163
P5 -0.00030 0.00399 0.00086
P6 0.00011 -0.00338 0.00494
P7 -0.00480 0.00654 -0.04832
P8 -0.01175 0.08677 0.01755
Ca1 -0.00059 0.03378 -0.02261
Ca2 0.00374 0.00983 0.00457
Ca3 0.00082 -0.00415 0.00105
Ca4 0.00021 0.00092 -0.00413
Ca5 -0.00321 -0.01710 0.01380
Ca6 -0.00337 0.03462 -0.00890
Sc1 0.00739 -0.01308 0.00213
Sc2 -0.00092 0.00196 0.00146
Sc3 -0.00176 0.01834 0.00410
Sc4 -0.01071 -0.27505 0.00647

Sc4 moved by -0.00081 -0.01498 0.00001
O1 -0.00884 -0.01130 0.03604
O2 0.00530 -0.01019 -0.01573
O3 0.00133 0.00055 -0.00648
O4 -0.00354 -0.00513 0.00250
O5 -0.00005 0.00060 -0.00156
O6 0.00108 0.00043 -0.00064
O7 -0.00051 -0.00204 0.00073
O8 -0.00206 0.00447 -0.00269
O9 -0.00027 0.00078 -0.00034
O10 -0.01234 0.03762 0.00803
O11 -0.00084 -0.00064 -0.00184
O12 -0.00057 0.00226 0.00106
O13 0.00125 0.00165 0.00487
O14 0.00387 -0.00313 0.00106
O15 -0.00849 -0.02397 0.01214
O16 0.00161 -0.00050 -0.00041
O17 0.00322 -0.00017 0.00594
O18 -0.00164 0.00339 0.00044
O19 0.00671 -0.00628 -0.01722
O20 -0.00759 0.02414 -0.00314
O21 -0.00204 0.00709 -0.00982
O22 0.02054 -0.02462 -0.00060
O23 -0.02052 -0.02200 -0.01426
O24 -0.00024 0.01669 -0.01387
O25 0.01442 -0.02469 -0.00308
O26 -0.00362 0.00036 0.00102
O27 -0.01380 -0.02339 -0.00088
O28 -0.01875 -0.06791 -0.01441
O29 0.00680 0.02138 0.00544
O30 -0.01056 0.01753 0.00966
O31 0.00254 0.00165 -0.00088
O32 0.02896 0.03320 0.01759
P1 0.00154 -0.00312 0.04481
P2 -0.00212 -0.06532 -0.07799
P3 -0.00287 -0.00218 0.00213
P4 0.00039 0.00389 -0.00256
P5 0.00017 -0.00331 0.00311
P6 0.00092 0.00320 -0.00323
P7 0.00198 -0.00507 0.04737
P8 0.01182 -0.08612 -0.01934
Ca1 -0.00205 -0.03394 0.02142
Ca2 0.00360 -0.00900 -0.00526
Ca3 0.00070 -0.00235 0.00049
Ca4 -0.00012 -0.00002 0.00315
Ca5 0.00224 0.01342 -0.00809
Ca6 0.00100 -0.03256 0.00697
Sc1 -0.00835 0.01762 0.00108
Sc2 -0.00062 -0.00191 0.00193
Sc3 -0.00083 -0.01973 -0.00511
Sc4 0.01124 0.27868 -0.00953

Sc4 moved by 0.00011 0.00108 0.01496
O1 -0.00715 -0.01166 0.00244
O2 0.00915 -0.00422 -0.01722
O3 0.00330 -0.00327 -0.01525
O4 -0.00429 -0.00322 -0.00832
O5 0.00017 0.00410 -0.00852
O6 0.00209 -0.00569 -0.01339
O7 -0.00331 -0.00088 -0.01149
O8 -0.00097 0.00942 -0.01128
O9 -0.00611 0.00336 -0.01205
O10 -0.00075 0.00607 0.00196
O11 0.00247 0.00013 -0.01320
O12 -0.00056 -0.00420 -0.01210
O13 -0.00393 0.00347 -0.00632
O14 0.00665 -0.00303 -0.00913
O15 -0.01444 -0.00979 0.05171
O16 0.00221 0.00026 -0.01054
O17 0.00075 0.00118 -0.00858
O18 0.00312 -0.00055 -0.00828
O19 0.00920 0.00526 -0.01777
O20 0.01338 -0.01616 0.03023
O21 0.00635 0.01379 -0.01004
O22 0.02701 0.00202 0.03949
O23 0.01277 0.02189 0.03969
O24 0.00628 0.02414 -0.00367
O25 0.03645 -0.01075 0.03415
O26 -0.00276 -0.00040 -0.01039
O27 -0.01704 -0.00577 0.05431
O28 0.01112 0.02019 0.02706
O29 -0.00665 -0.01365 0.00762
O30 0.00609 -0.00876 -0.00531
O31 0.00308 0.00109 -0.00933
O32 0.01484 0.00548 0.00541
P1 -0.03102 -0.02590 0.03691
P2 -0.00664 0.02722 0.01467
P3 -0.00329 -0.00551 0.02101
P4 -0.00014 0.00737 0.01950
P5 0.00101 -0.00551 0.02015
P6 -0.00013 0.00296 0.02111
P7 -0.04086 -0.04464 0.01356
P8 -0.01522 0.05264 -0.01626
Ca1 0.00064 -0.02529 -0.00908
Ca2 0.00326 -0.00198 0.00830
Ca3 -0.00034 -0.00383 0.01712
Ca4 0.00017 -0.00231 0.01618
Ca5 0.00066 0.01177 0.03526
Ca6 0.00004 0.00156 -0.03482
Sc1 -0.00404 0.00822 0.03177
Sc2 0.00355 -0.00016 0.02374
Sc3 -0.00596 -0.00476 0.00781
Sc4 -0.01021 -0.01171 -0.29884

Sc4 moved by -0.00011 -0.00108 -0.01496
O1 -0.00542 0.00032 0.01666
O2 -0.01616 0.00927 0.02959
O3 -0.00040 -0.00257 0.00523
O4 -0.00246 -0.00423 0.01224
O5 0.00066 -0.00563 0.00864
O6 0.00029 0.00568 0.00930
O7 0.00226 0.00043 0.00912
O8 -0.00257 -0.00096 0.00933
O9 0.00618 -0.00370 0.01235
O10 -0.01169 0.01897 -0.00637
O11 -0.00553 -0.00398 0.00971
O12 -0.00062 0.00786 0.01375
O13 0.00704 -0.00136 0.01714
O14 0.00043 -0.00069 0.00913
O15 0.02803 0.00650 -0.05524
O16 0.00124 0.00320 0.00932
O17 0.00412 -0.00066 0.01242
O18 -0.00350 -0.00018 0.00783
O19 -0.00547 -0.00511 0.01377
O20 -0.00864 0.00974 -0.02168
O21 -0.00675 -0.02745 0.01222
O22 -0.02485 -0.00026 -0.03449
O23 -0.01452 -0.00862 -0.04036
O24 -0.00695 -0.02341 0.00145
O25 -0.04439 0.01470 -0.04490
O26 -0.00424 0.00311 0.00957
O27 0.01206 0.00048 -0.05428
O28 -0.00648 -0.03532 -0.03698
O29 -0.00256 0.00849 -0.00357
O30 -0.00202 0.01179 -0.00446
O31 0.00088 -0.00189 0.00729
O32 0.02484 0.01847 0.00289
P1 0.03374 0.02597 -0.04388
P2 -0.00912 -0.04253 -0.02162
P3 -0.00165 0.00552 -0.02044
P4 0.00019 -0.00311 -0.02036
P5 -0.00112 0.00608 -0.01619
P6 0.00115 -0.00307 -0.01939
P7 0.03720 0.04517 -0.01480
P8 0.01522 -0.05224 0.01371
Ca1 -0.00327 0.02518 0.00840
Ca2 0.00407 0.00288 -0.00884
Ca3 0.00187 -0.00267 -0.01555
Ca4 -0.00008 0.00317 -0.01708
Ca5 -0.00161 -0.01510 -0.02907
Ca6 -0.00245 0.00072 0.03274
Sc1 0.00314 -0.00388 -0.02863
Sc2 -0.00509 0.00021 -0.02030
Sc3 0.00336 0.00331 -0.00900
Sc4 0.01162 0.01138 0.29364
```

### The modes' shifts

Each relaxed mode's eigenvector was applied to the two cells' dynamical matrices, which gives its frequency in each to first order and keeps the modes paired. The bulk modulus from the two cells is 1.9140/0.02400 = 79.8 GPa. For the highest mode the slope is (1172.74 − 1165.12)/1.9140 = 3.98 cm⁻¹ per GPa, and its Grüneisen parameter, the modulus times the slope over the frequency, is 79.8 × 3.98/1169.4 = 0.27. An error bar is half the difference between the slopes from squeezing and from stretching, so it holds both the noise and the curvature.

| cm⁻¹ | Symmetry | Squeezed | Stretched | Slope (cm⁻¹ per GPa) | Grüneisen parameter | Kinetic energy and motion |
| --- | --- | --- | --- | --- | --- | --- |
| 52.04 | A | 52.14 | 57.19 | -2.64 ± 2.75 | -4.04 | O 63%, Ca 19% |
| 76.36 | A | 78.81 | 74.48 | 2.26 ± 0.29 | 2.36 | O 44%, Ca 26%, P 16% |
| 80.09 | A | 80.73 | 79.77 | 0.50 ± 0.17 | 0.50 | O 44%, Ca 29%, P 18% |
| 86.57 | A | 88.14 | 85.63 | 1.31 ± 0.32 | 1.21 | O 49%, Ca 20%, P 17% |
| 93.31 | A | 96.74 | 90.18 | 3.42 ± 0.15 | 2.93 | O 47%, P 21%, Sc 18%; shifts PO₄ groups |
| 96.13 | A | 97.43 | 95.63 | 0.94 ± 0.42 | 0.78 | O 55%, Ca 16% |
| 102.90 | A | 103.79 | 103.20 | 0.30 ± 0.62 | 0.24 | O 67%, Ca 17% |
| 106.46 | A | 106.65 | 106.69 | -0.02 ± 0.23 | -0.02 | O 73%, P 16% |
| 112.14 | A | 114.36 | 110.86 | 1.83 ± 0.49 | 1.30 | O 48%, Ca 22%, Sc 17% |
| 114.67 | A | 115.43 | 114.37 | 0.55 ± 0.24 | 0.39 | O 61%, Ca 16% |
| 120.99 | A | 122.65 | 120.07 | 1.35 ± 0.38 | 0.89 | O 53%, Ca 26% |
| 124.03 | A | 126.81 | 122.64 | 2.18 ± 0.72 | 1.40 | O 66%, Ca 18% |
| 128.45 | A | 129.63 | 127.91 | 0.90 ± 0.34 | 0.56 | O 55%, Ca 29% |
| 131.68 | A | 133.74 | 130.38 | 1.75 ± 0.40 | 1.06 | O 57%, Ca 21% |
| 136.09 | A | 137.28 | 135.25 | 1.06 ± 0.19 | 0.62 | O 41%, Ca 40% |
| 140.74 | A | 141.39 | 140.68 | 0.37 ± 0.31 | 0.21 | O 61%, Ca 18% |
| 142.39 | A | 143.37 | 141.94 | 0.75 ± 0.29 | 0.42 | O 47%, Ca 36% |
| 146.83 | A | 149.28 | 144.82 | 2.33 ± 0.22 | 1.26 | O 51%, Ca 24%, P 16% |
| 157.24 | A | 159.75 | 155.37 | 2.29 ± 0.34 | 1.16 | O 45%, Ca 41% |
| 160.10 | A | 161.64 | 158.89 | 1.44 ± 0.18 | 0.72 | O 57%, Ca 19% |
| 161.55 | A | 163.19 | 160.25 | 1.54 ± 0.18 | 0.76 | O 56%, Ca 28% |
| 165.22 | A | 166.25 | 164.64 | 0.85 ± 0.24 | 0.41 | O 60%, Ca 28% |
| 166.76 | A | 169.31 | 165.02 | 2.24 ± 0.41 | 1.07 | O 63%, Ca 19% |
| 169.09 | A | 170.91 | 167.95 | 1.55 ± 0.35 | 0.73 | O 64%, Ca 21% |
| 175.32 | A | 177.59 | 173.45 | 2.16 ± 0.20 | 0.98 | O 59%, Ca 25% |
| 176.40 | A | 179.15 | 174.49 | 2.43 ± 0.43 | 1.10 | O 66%, Ca 24% |
| 181.29 | A | 184.69 | 178.49 | 3.24 ± 0.30 | 1.42 | O 59%, Ca 26% |
| 185.07 | A | 190.02 | 180.76 | 4.84 ± 0.32 | 2.08 | O 52%, Ca 31% |
| 185.30 | A | 187.66 | 183.44 | 2.21 ± 0.26 | 0.95 | O 59%, Ca 28% |
| 189.78 | A | 193.16 | 186.82 | 3.31 ± 0.22 | 1.39 | O 57%, Ca 21% |
| 195.15 | A | 198.85 | 191.88 | 3.64 ± 0.21 | 1.49 | O 66%, Ca 20% |
| 196.89 | A | 199.04 | 195.19 | 2.01 ± 0.23 | 0.81 | O 73%; turns PO₄ groups |
| 198.44 | A | 201.38 | 195.95 | 2.84 ± 0.24 | 1.14 | O 52%, Ca 32% |
| 202.61 | A | 205.33 | 200.36 | 2.60 ± 0.25 | 1.02 | O 64%, Ca 16% |
| 204.82 | A | 207.19 | 202.93 | 2.22 ± 0.25 | 0.87 | O 65%, Ca 16% |
| 208.24 | A | 211.37 | 205.67 | 2.98 ± 0.28 | 1.14 | O 63%, Ca 19% |
| 212.38 | A | 216.67 | 208.61 | 4.21 ± 0.27 | 1.58 | O 47%, Ca 33% |
| 216.33 | A | 219.56 | 213.58 | 3.12 ± 0.24 | 1.15 | O 61%, Ca 18% |
| 218.72 | A | 222.46 | 215.31 | 3.73 ± 0.17 | 1.36 | O 55%, Sc 19%, Ca 18% |
| 218.94 | A | 221.05 | 217.11 | 2.06 ± 0.14 | 0.75 | O 60%, Ca 19% |
| 223.31 | A | 225.13 | 221.88 | 1.70 ± 0.20 | 0.61 | O 62%, Ca 23% |
| 228.43 | A | 232.39 | 224.77 | 3.98 ± 0.16 | 1.39 | O 53%, Ca 26% |
| 231.51 | A | 234.41 | 228.93 | 2.86 ± 0.16 | 0.99 | O 61%, Ca 28% |
| 234.33 | A | 238.20 | 230.79 | 3.87 ± 0.16 | 1.32 | O 56%, Ca 22% |
| 238.24 | A | 242.14 | 234.70 | 3.89 ± 0.18 | 1.30 | O 59%, Ca 25% |
| 241.77 | A | 245.45 | 238.45 | 3.66 ± 0.18 | 1.21 | O 54%, Ca 31% |
| 246.07 | A | 249.50 | 242.86 | 3.47 ± 0.11 | 1.13 | O 55%, Ca 24% |
| 247.92 | A | 251.26 | 244.88 | 3.34 ± 0.15 | 1.07 | O 54%, Ca 20%, Sc 17% |
| 254.84 | A | 259.53 | 250.39 | 4.77 ± 0.11 | 1.49 | O 54%, Ca 29% |
| 258.04 | A | 262.28 | 254.08 | 4.29 ± 0.13 | 1.32 | O 54%, Ca 29% |
| 258.66 | A | 262.72 | 254.75 | 4.16 ± 0.07 | 1.28 | O 51%, Ca 27%, Sc 16% |
| 262.93 | A | 269.61 | 256.58 | 6.81 ± 0.16 | 2.06 | O 52%, Ca 30% |
| 264.70 | A | 268.85 | 260.77 | 4.22 ± 0.11 | 1.27 | O 58%, Sc 20% |
| 266.97 | A | 271.66 | 262.53 | 4.77 ± 0.12 | 1.43 | O 55%, Ca 25%, Sc 16% |
| 268.81 | A | 274.90 | 262.96 | 6.24 ± 0.12 | 1.85 | O 46%, Ca 30%, Sc 17% |
| 273.79 | A | 278.15 | 269.65 | 4.44 ± 0.10 | 1.29 | O 50%, Ca 29% |
| 279.51 | A | 285.19 | 274.08 | 5.81 ± 0.12 | 1.66 | O 48%, Ca 37% |
| 283.53 | A | 288.69 | 278.58 | 5.28 ± 0.10 | 1.49 | O 55%, Sc 24% |
| 286.38 | A | 291.96 | 280.98 | 5.74 ± 0.08 | 1.60 | O 55%, Ca 21%, Sc 20% |
| 290.02 | A | 295.54 | 284.70 | 5.66 ± 0.09 | 1.56 | O 48%, Ca 32% |
| 292.22 | A | 296.64 | 287.85 | 4.59 ± 0.02 | 1.25 | O 51%, Ca 28%, Sc 16% |
| 297.29 | A | 303.59 | 291.12 | 6.51 ± 0.05 | 1.75 | O 46%, Ca 36% |
| 305.93 | A | 311.24 | 300.77 | 5.47 ± 0.07 | 1.43 | O 51%, Sc 22%, Ca 20% |
| 310.04 | A | 314.78 | 305.34 | 4.93 ± 0.01 | 1.27 | O 56%, Ca 21%, Sc 17% |
| 315.05 | A | 320.33 | 309.93 | 5.43 ± 0.07 | 1.38 | O 53%, Sc 30% |
| 324.06 | A | 329.58 | 318.64 | 5.71 ± 0.03 | 1.41 | O 44%, Ca 24%, Sc 23% |
| 326.46 | A | 331.03 | 321.98 | 4.73 ± 0.03 | 1.16 | Sc 45%, O 43% |
| 333.07 | A | 338.04 | 328.16 | 5.16 ± 0.03 | 1.24 | Ca 44%, O 33%, Sc 20% |
| 338.19 | A | 341.65 | 334.85 | 3.55 ± 0.06 | 0.84 | O 46%, Sc 34% |
| 340.01 | A | 344.93 | 335.07 | 5.16 ± 0.03 | 1.21 | O 50%, Sc 33% |
| 347.56 | A | 351.78 | 343.36 | 4.40 ± 0.01 | 1.01 | O 47%, Sc 42% |
| 367.04 | A | 372.80 | 361.47 | 5.92 ± 0.08 | 1.29 | O 49%, Sc 39% |
| 381.37 | A | 386.36 | 376.43 | 5.18 ± 0.02 | 1.08 | O 56%, Sc 28% |
| 384.95 | A | 387.54 | 382.45 | 2.66 ± 0.04 | 0.55 | O 56%, Sc 31% |
| 389.45 | A | 391.72 | 387.25 | 2.34 ± 0.03 | 0.48 | O 66%, Sc 21% |
| 396.56 | A | 400.19 | 393.16 | 3.67 ± 0.12 | 0.74 | O 89%; bends PO₄ groups |
| 400.73 | A | 404.11 | 397.55 | 3.43 ± 0.10 | 0.68 | O 96%; bends PO₄ groups |
| 409.66 | A | 412.84 | 406.62 | 3.25 ± 0.07 | 0.63 | O 89%; bends PO₄ groups |
| 414.62 | A | 417.59 | 411.92 | 2.96 ± 0.13 | 0.57 | O 88%; bends PO₄ groups |
| 424.74 | A | 426.33 | 423.42 | 1.52 ± 0.14 | 0.29 | O 94%; bends PO₄ groups |
| 437.24 | A | 440.52 | 434.15 | 3.33 ± 0.09 | 0.61 | O 83%; bends PO₄ groups |
| 439.95 | A | 444.33 | 435.70 | 4.51 ± 0.06 | 0.82 | O 76%; bends PO₄ groups |
| 443.63 | A | 447.59 | 439.83 | 4.05 ± 0.07 | 0.73 | O 89%; bends PO₄ groups |
| 457.20 | A | 461.12 | 453.36 | 4.06 ± 0.03 | 0.71 | O 89%; bends PO₄ groups |
| 459.37 | A | 462.02 | 456.88 | 2.68 ± 0.08 | 0.47 | O 96%; bends PO₄ groups |
| 463.56 | A | 466.38 | 460.81 | 2.91 ± 0.04 | 0.50 | O 92%; bends PO₄ groups |
| 470.27 | A | 474.56 | 466.19 | 4.37 ± 0.10 | 0.74 | O 92%; bends PO₄ groups |
| 470.82 | A | 475.69 | 466.06 | 5.03 ± 0.05 | 0.85 | O 89%; bends PO₄ groups |
| 476.84 | A | 480.99 | 472.80 | 4.28 ± 0.05 | 0.72 | O 87%; bends PO₄ groups |
| 478.25 | A | 482.93 | 473.78 | 4.78 ± 0.10 | 0.80 | O 91%; bends PO₄ groups |
| 489.77 | A | 495.12 | 484.54 | 5.53 ± 0.05 | 0.90 | O 88%; bends PO₄ groups |
| 528.09 | A | 528.55 | 527.69 | 0.45 ± 0.03 | 0.07 | O 72%, P 27%; bends PO₄ groups |
| 538.18 | A | 539.32 | 537.38 | 1.02 ± 0.18 | 0.15 | O 72%, P 26%; bends PO₄ groups |
| 545.45 | A | 546.38 | 544.62 | 0.92 ± 0.05 | 0.13 | O 68%, P 30%; bends PO₄ groups |
| 546.19 | A | 547.36 | 545.10 | 1.18 ± 0.05 | 0.17 | O 70%, P 27%; bends PO₄ groups |
| 548.32 | A | 549.54 | 547.16 | 1.24 ± 0.03 | 0.18 | O 74%, P 23%; bends PO₄ groups |
| 550.22 | A | 551.88 | 548.73 | 1.64 ± 0.09 | 0.24 | O 70%, P 29%; bends PO₄ groups |
| 556.70 | A | 558.67 | 554.89 | 1.98 ± 0.08 | 0.28 | O 71%, P 26%; bends PO₄ groups |
| 558.24 | A | 559.97 | 556.66 | 1.73 ± 0.07 | 0.25 | O 71%, P 27%; bends PO₄ groups |
| 565.93 | A | 567.65 | 564.42 | 1.69 ± 0.10 | 0.24 | O 73%, P 24%; bends PO₄ groups |
| 574.45 | A | 575.96 | 573.01 | 1.54 ± 0.04 | 0.21 | O 70%, P 27%; bends PO₄ groups |
| 575.25 | A | 577.35 | 573.28 | 2.13 ± 0.07 | 0.30 | O 70%, P 27%; bends PO₄ groups |
| 582.91 | A | 584.65 | 581.24 | 1.78 ± 0.03 | 0.24 | O 75%, P 23%; bends PO₄ groups |
| 586.12 | A | 588.36 | 583.95 | 2.31 ± 0.04 | 0.31 | O 72%, P 26%; bends PO₄ groups |
| 588.56 | A | 590.39 | 586.82 | 1.86 ± 0.04 | 0.25 | O 67%, P 29%; bends PO₄ groups |
| 603.40 | A | 606.38 | 600.59 | 3.03 ± 0.08 | 0.40 | O 70%, P 26%; bends PO₄ groups |
| 606.37 | A | 608.84 | 603.95 | 2.56 ± 0.02 | 0.34 | O 72%, P 25%; bends PO₄ groups |
| 610.92 | A | 613.94 | 607.94 | 3.13 ± 0.01 | 0.41 | O 73%, P 24%; bends PO₄ groups |
| 615.61 | A | 618.63 | 612.61 | 3.14 ± 0.01 | 0.41 | O 70%, P 26%; bends PO₄ groups |
| 622.82 | A | 625.45 | 620.19 | 2.75 ± 0.01 | 0.35 | O 73%, P 23%; bends PO₄ groups |
| 625.94 | A | 628.09 | 623.66 | 2.31 ± 0.08 | 0.29 | O 74%, P 23%; bends PO₄ groups |
| 627.84 | A | 630.77 | 624.97 | 3.03 ± 0.03 | 0.39 | O 74%, P 23%; bends PO₄ groups |
| 644.85 | A | 648.42 | 641.32 | 3.71 ± 0.02 | 0.46 | O 75%, P 19%; bends PO₄ groups |
| 653.91 | A | 657.66 | 650.16 | 3.92 ± 0.02 | 0.48 | O 77%, P 19%; bends PO₄ groups |
| 660.44 | A | 663.23 | 657.53 | 2.98 ± 0.07 | 0.36 | O 74%, P 20%; bends PO₄ groups |
| 919.83 | A | 923.96 | 915.64 | 4.35 ± 0.05 | 0.38 | O 75%, P 24%; stretches P–O |
| 931.78 | A | 936.54 | 926.82 | 5.08 ± 0.12 | 0.43 | O 68%, P 32%; stretches P–O out of phase |
| 959.01 | A | 964.18 | 953.25 | 5.71 ± 0.33 | 0.48 | O 77%, P 23%; stretches P–O |
| 966.41 | A | 969.57 | 962.74 | 3.57 ± 0.28 | 0.29 | O 98%; stretches P–O symmetrically |
| 980.72 | A | 983.76 | 976.95 | 3.56 ± 0.40 | 0.29 | O 82%, P 18%; stretches P–O |
| 984.11 | A | 986.44 | 981.15 | 2.76 ± 0.35 | 0.22 | O 80%, P 19%; stretches P–O |
| 986.14 | A | 990.75 | 981.20 | 4.99 ± 0.19 | 0.40 | O 84%, P 16%; stretches P–O |
| 991.16 | A | 995.23 | 986.62 | 4.50 ± 0.26 | 0.36 | O 89%; stretches P–O |
| 991.56 | A | 995.14 | 987.43 | 4.03 ± 0.30 | 0.32 | O 77%, P 23%; stretches P–O |
| 995.68 | A | 1000.52 | 990.29 | 5.34 ± 0.31 | 0.43 | O 74%, P 26%; stretches P–O |
| 998.66 | A | 1000.54 | 995.16 | 2.81 ± 0.86 | 0.22 | O 91%; stretches P–O |
| 1006.28 | A | 1010.27 | 1001.49 | 4.59 ± 0.43 | 0.36 | O 65%, P 35%; stretches P–O out of phase |
| 1007.82 | A | 1011.32 | 1004.12 | 3.76 ± 0.12 | 0.30 | O 66%, P 33%; stretches P–O out of phase |
| 1013.21 | A | 1015.96 | 1009.18 | 3.54 ± 0.68 | 0.28 | O 74%, P 26%; stretches P–O |
| 1018.49 | A | 1023.54 | 1012.85 | 5.59 ± 0.33 | 0.44 | O 63%, P 37%; stretches P–O out of phase |
| 1021.44 | A | 1024.26 | 1017.39 | 3.59 ± 0.66 | 0.28 | O 74%, P 25%; stretches P–O |
| 1023.74 | A | 1027.93 | 1018.61 | 4.87 ± 0.51 | 0.38 | O 68%, P 32%; stretches P–O out of phase |
| 1026.08 | A | 1030.37 | 1020.82 | 4.99 ± 0.53 | 0.39 | O 61%, P 38%; stretches P–O out of phase |
| 1034.89 | A | 1039.56 | 1029.63 | 5.19 ± 0.34 | 0.40 | O 61%, P 38%; stretches P–O out of phase |
| 1045.43 | A | 1049.63 | 1040.56 | 4.74 ± 0.37 | 0.36 | O 59%, P 40%; stretches P–O out of phase |
| 1048.81 | A | 1052.55 | 1044.15 | 4.39 ± 0.50 | 0.33 | O 60%, P 40%; stretches P–O out of phase |
| 1057.72 | A | 1061.57 | 1053.25 | 4.35 ± 0.34 | 0.33 | O 59%, P 40%; stretches P–O out of phase |
| 1060.44 | A | 1065.56 | 1054.28 | 5.89 ± 0.57 | 0.44 | O 60%, P 40%; stretches P–O out of phase |
| 1065.57 | A | 1070.58 | 1060.25 | 5.40 ± 0.18 | 0.40 | O 65%, P 35%; stretches P–O out of phase |
| 1079.38 | A | 1085.40 | 1070.81 | 7.62 ± 1.36 | 0.56 | O 62%, P 38%; stretches P–O out of phase |
| 1091.10 | A | 1096.05 | 1085.53 | 5.50 ± 0.35 | 0.40 | O 58%, P 42%; stretches P–O out of phase |
| 1100.23 | A | 1105.42 | 1094.29 | 5.81 ± 0.42 | 0.42 | O 58%, P 42%; stretches P–O out of phase |
| 1122.75 | A | 1127.43 | 1117.65 | 5.11 ± 0.23 | 0.36 | O 59%, P 41%; stretches P–O out of phase |
| 1128.12 | A | 1131.87 | 1123.42 | 4.41 ± 0.51 | 0.31 | O 60%, P 40%; stretches P–O out of phase |
| 1143.17 | A | 1147.84 | 1138.02 | 5.13 ± 0.27 | 0.36 | O 61%, P 38%; stretches P–O out of phase |
| 1154.39 | A | 1158.15 | 1149.43 | 4.56 ± 0.64 | 0.31 | O 59%, P 40%; stretches P–O out of phase |
| 1169.39 | A | 1172.74 | 1165.12 | 3.98 ± 0.50 | 0.27 | O 60%, P 40%; stretches P–O out of phase |

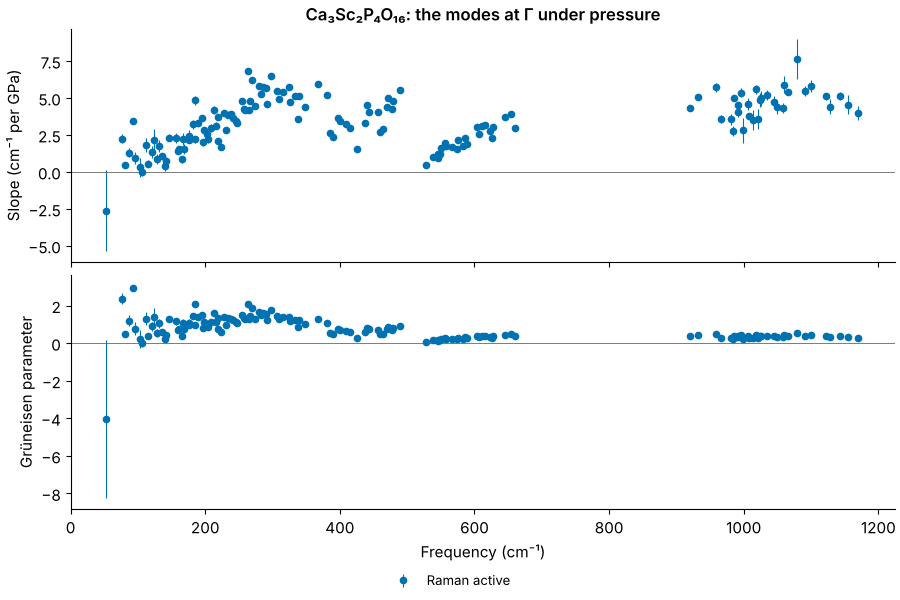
The slope with pressure (top) and the Grüneisen parameter (bottom) of each mode at Γ of polymorph F1 of Ca3Sc2P4O16. An error bar is half the difference between the slopes from squeezing and from stretching.

The error bars are numerical, and rounded up. They leave out the functional's own error, which is usually the larger, and all effects of temperature.


```
Our DFT code, r²SCAN+rVV10, the forces in the squeezed cell: 50 atoms (P1 at rest), 5×3×2 k-points, 500 eV, 4 s (median of 301 runs) on one NVIDIA H100 GPU
Our DFT code, r²SCAN+rVV10, the forces in the stretched cell: 50 atoms (P1 at rest), 5×3×2 k-points, 500 eV, 4 s (median of 301 runs) on one NVIDIA H100 GPU
```

## Optical properties of Ca3Sc2P4O16 in polymorph F1

Values are for ordering F1-1 (P1) alone. It stands for 100% of this polymorph's weight at 300 K, which includes any orderings that have no DFT of their own.

#### Set-up

The cell has 50 atoms, and these vectors in Å, which fix the axes x, y and z and all fractional coordinates: a₁ = (4.9196, 0.0070, -0.0099); a₂ = (0.4541, 8.5807, 0.0110); a₃ = (0.1210, 1.0700, 14.9505). The ground state is that of r²SCAN+rVV10 in VASP, at 600 eV on a 4×2×1 mesh, with 336 valence electrons.

```
       N       E                     dE             d eps       ncg     rms          rms(c)
DAV:   1    -0.538655466463E+03   -0.53866E+03   -0.10305E+01  4416   0.192E+01    0.336E+00
DAV:   2    -0.538610740466E+03    0.44726E-01   -0.93462E-01  4832   0.667E+00    0.273E+00
DAV:   3    -0.538606276215E+03    0.44643E-02   -0.15449E-01  5104   0.187E+00    0.208E+00
DAV:   4    -0.538607182893E+03   -0.90668E-03   -0.24693E-02  4824   0.100E+00    0.252E-01
DAV:   5    -0.538606130022E+03    0.10529E-02   -0.54309E-03  4848   0.470E-01    0.135E-01
DAV:   6    -0.538606215851E+03   -0.85830E-04   -0.26326E-03  4704   0.261E-01    0.823E-02
DAV:   7    -0.538606174065E+03    0.41786E-04   -0.23311E-04  4296   0.884E-02    0.535E-02
DAV:   8    -0.538606149984E+03    0.24081E-04   -0.16371E-04  3864   0.718E-02    0.142E-02
DAV:   9    -0.538606144178E+03    0.58062E-05   -0.15799E-05  2160   0.350E-02
   1 F= -.53860614E+03 E0= -.53860614E+03  d E =-.211245E-23
```

Its density was then held while many empty bands were found on other meshes. ε₂ is the sum of the squared dipoles of all the vertical transitions at each energy, integrated by tetrahedra, and ε₁ follows from it by the Kramers–Kronig relation. This treats electrons and holes as independent, so it has no excitons, no local fields and no transitions that need a phonon. These are the optical run's main settings.

```
ENCUT = 600
NBANDS = 352
ISMEAR = -5
SIGMA = 0.03
METAGGA = R2SCAN
LUSE_VDW = True
BPARAM = 11.95
CPARAM = 0.0093
ICHARG = 11
LOPTICS = True
OMEGAMAX = 120
NEDOS = 12001
CSHIFT = 1e-06
```

#### Convergence

On the 4×2×1 mesh VASP's real part begins with the static tensor:

```
  frequency dependent      REAL DIELECTRIC FUNCTION (independent particle, no local field effects) density-density
     E(ev)        X           Y           Z          XY          YZ          ZX
    0.000000    2.843805    2.854590    2.892998   -0.010806   -0.003117   -0.008192
```

On the 5×3×2 mesh VASP's real part begins with the static tensor:

```
  frequency dependent      REAL DIELECTRIC FUNCTION (independent particle, no local field effects) density-density
     E(ev)        X           Y           Z          XY          YZ          ZX
    0.000000    2.850562    2.862247    2.898598   -0.010433   -0.000310   -0.009693
```

| Mesh | Distinct points | Bands | Complete to (eV) | Least direct gap (eV) | ε₁(0) along x | Along y | Along z | Mean |
| --- | --- | --- | --- | --- | --- | --- | --- | --- |
| 4×2×1 | 6 | 352 | 22.76 | 5.009 | 2.844 | 2.855 | 2.893 | 2.864 |
| 5×3×2 | 16 | 352 | 22.65 | 5.026 | 2.851 | 2.862 | 2.899 | 2.870 |

A run is complete up to its top band's lowest level, measured from the valence top. VASP rounds the number of bands up to suit its processors, so two meshes can have unlike numbers. The finer mesh is the one used from here on. As a check, the static limit was also summed directly from the dipoles at the mesh's points, as ε = 1 + (8π e²/V) Σ w r²/ΔE, where r² is the squared dipole as a mean over x, y and z, with e² = 14.400 eV Å, V = 631.02 Å³ and w each point's weight with its spins. That gives 2.858, against 2.870 from VASP. Up to 20 eV, where both runs are complete, this sum is 2.620 on the coarser mesh and 2.619 on the finer. The table shows how this sum and the oscillator strengths build up with the transitions' energy.

| Up to (eV) | ε₁(0) so far | Electrons' worth of strength |
| --- | --- | --- |
| 6 | 1.076 | 1.15 |
| 7 | 1.182 | 3.11 |
| 8 | 1.311 | 6.50 |
| 9 | 1.508 | 13.03 |
| 10 | 1.708 | 21.31 |
| 11 | 1.873 | 29.62 |
| 12 | 2.020 | 38.51 |
| 13 | 2.141 | 47.08 |
| 14 | 2.232 | 54.71 |
| 16 | 2.382 | 70.05 |
| 18 | 2.510 | 86.96 |
| 20 | 2.619 | 104.87 |
| 22 | 2.686 | 118.18 |
| 24 | 2.725 | 127.72 |
| 26 | 2.744 | 132.94 |
| 28 | 2.783 | 146.40 |
| 30 | 2.813 | 157.49 |
| all | 2.858 | 181.41 |

A complete set of bands would give about the cell's 336 electrons, so 155 are missing, all in transitions above 22.65 eV. One electron's strength at the energy ΔE adds (4π e² ħ²/mV)/ΔE² = 2.19 eV²/ΔE² to the static permittivity. So the permittivity here is too low, by at most 155 × 2.19/22.65² = 0.66, and by less as far as those transitions lie higher.

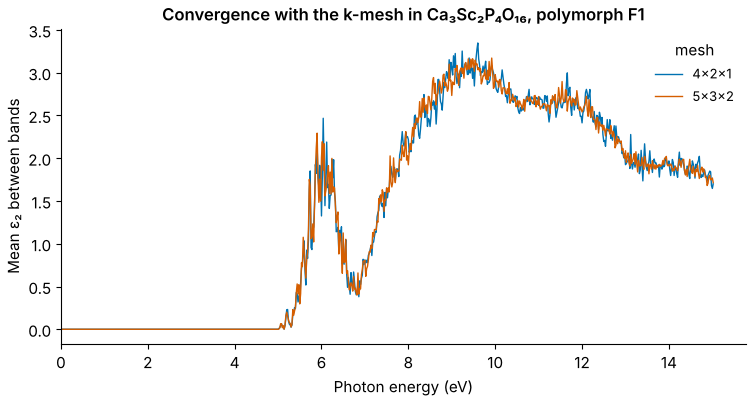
The mean ε₂ of transitions between bands on each k-mesh, as calculated, with no shift and no further smoothing.

#### The gap

The band edges were sought on the finer mesh and in a further run at the held density, at Γ and at the band edges' own points. These are VASP's levels in eV round the gap, where the edges and the least direct gap lie.

```
 k-point     1 :       0.4000    0.0000    0.0000
  band No.  band energies     occupation
    167       2.9707      2.00000
    168       3.0004      2.00000
    169       8.0267      0.00000
    170       8.1569      0.00000
 k-point     2 :       0.4000    0.3333    0.5000
  band No.  band energies     occupation
    167       2.9617      2.00000
    168       2.9735      2.00000
    169       8.0233      0.00000
    170       8.1566      0.00000
```

So r²SCAN+rVV10 has the valence top at (0.4, 0, 0) and the conduction bottom at (0.4, 0.333, 0.5), and its gap is 8.0233 − 3.0004 = 5.023 eV. The least direct gap is 5.026 eV, at (0.4, 0, 0).

A semilocal functional tends to make gaps too narrow, so the levels were calculated again in the hybrid HSE06. A gap needs fewer k-points than a spectrum does. It was run at 500 eV on a 3×2×1 mesh, with the band edges' own points added at no weight where the mesh lacks them. r²SCAN was run first with the same settings and no rVV10, to give the starting orbitals and a gap to compare with.

```
 k-point     3 :       0.0000    0.5000    0.0000
  band No.  band energies     occupation
    167       2.9573      2.00000
    168       3.0174      2.00000
    169       8.0811      0.00000
    170       8.2523      0.00000
 k-point     6 :       0.4000    0.3333    0.5000
  band No.  band energies     occupation
    167       2.9780      2.00000
    168       2.9894      2.00000
    169       8.0413      0.00000
    170       8.1723      0.00000
 k-point     5 :       0.4000    0.0000    0.0000
  band No.  band energies     occupation
    167       2.9868      2.00000
    168       3.0162      2.00000
    169       8.0445      0.00000
    170       8.1725      0.00000
```

Its gap is 8.0413 − 3.0174 = 5.024 eV, and its least direct gap among these few points 5.028 eV. The hybrid then took these settings and cycles.

```
ENCUT = 500
NBANDS = 192
GGA = PE
LHFCALC = True
HFSCREEN = 0.20787
PRECFOCK = Fast
```

```
       N       E                     dE             d eps       ncg     rms          rms(c)
DAV:   1    -0.515679983421E+03   -0.51568E+03   -0.46875E+00  3792   0.136E+01    0.258E+00
DAV:   2    -0.515726129896E+03   -0.46146E-01   -0.40280E-01  4488   0.378E+00    0.265E+00
DAV:   3    -0.515713555966E+03    0.12574E-01   -0.52760E-02  4176   0.956E-01    0.210E+00
DAV:   4    -0.515707839777E+03    0.57162E-02   -0.95656E-03  2976   0.528E-01    0.158E+00
DAV:   5    -0.515705656684E+03    0.21831E-02   -0.32384E-03  2008   0.353E-01    0.117E+00
DAV:   6    -0.515704868429E+03    0.78825E-03   -0.32069E-03  2000   0.363E-01    0.863E-01
DAV:   7    -0.515704573795E+03    0.29463E-03   -0.11204E-03  1584   0.311E-01
   1 F= -.51570457E+03 E0= -.51570457E+03  d E =-.160931E-23
```

These are its levels at every point that was run.

```
 k-point     1 :       0.0000    0.0000    0.0000
  band No.  band energies     occupation
    167       2.1578      2.00000
    168       2.1949      2.00000
    169       8.7884      0.00000
    170       8.9447      0.00000
 k-point     2 :       0.3333    0.0000    0.0000
  band No.  band energies     occupation
    167       2.1592      2.00000
    168       2.2057      2.00000
    169       8.7497      0.00000
    170       8.8607      0.00000
 k-point     3 :       0.0000    0.5000    0.0000
  band No.  band energies     occupation
    167       2.1284      2.00000
    168       2.2155      2.00000
    169       8.7674      0.00000
    170       8.9431      0.00000
 k-point     4 :       0.3333    0.5000    0.0000
  band No.  band energies     occupation
    167       2.1554      2.00000
    168       2.1887      2.00000
    169       8.7482      0.00000
    170       8.8621      0.00000
 k-point     5 :       0.4000    0.0000    0.0000
  band No.  band energies     occupation
    167       2.1581      2.00000
    168       2.2143      2.00000
    169       8.7292      0.00000
    170       8.8526      0.00000
 k-point     6 :       0.4000    0.3333    0.5000
  band No.  band energies     occupation
    167       2.1498      2.00000
    168       2.1862      2.00000
    169       8.7251      0.00000
    170       8.8523      0.00000
```

The valence top lies at (0, 0.5, 0) and the conduction bottom at (0.4, 0.333, 0.5), so the gap is 8.7251 − 2.2155 = 6.510 eV. Among these points the least direct gap is 6.515 eV, at (0.4, 0, 0). At the same settings the hybrid thus changes the gap by +1.486 eV. Those settings, with no rVV10, a lower cutoff and fewer points, take the gap from r²SCAN+rVV10's 5.023 to 5.024 eV, which no error bar here covers. Against the gap of the spectrum's own bands, HSE06's lies 6.5096 − 5.0229 = 1.4867 eV higher. Moving all their empty levels up by that puts their least direct gap at 5.026 + 1.487 = 6.51 eV.

For an error bar both were run again on a 2×1×1 mesh. First r²SCAN, then HSE06:

```
 k-point     2 :       0.5000    0.0000    0.0000
  band No.  band energies     occupation
    167       2.9884      2.00000
    168       3.0238      2.00000
    169       8.0346      0.00000
    170       8.1714      0.00000
```

```
 k-point     2 :       0.5000    0.0000    0.0000
  band No.  band energies     occupation
    167       2.1550      2.00000
    168       2.2156      2.00000
    169       8.7185      0.00000
    170       8.8549      0.00000
```

Here the gaps are 8.0346 − 3.0238 = 5.011 eV and 8.7185 − 2.2156 = 6.503 eV, so the hybrid's change is +1.492 eV. HSE06's gaps on the two meshes differ by |6.5096 − 6.5029| = 0.0067 eV.

Spin–orbit coupling was left out, since no p, d or f shell of arsenic or a heavier element makes up 5% of either band edge.

#### Which transitions are allowed

A transition's oscillator strength along an axis is f = ΔE |r|² / (ħ²/2m), with r the dipole between its two states, read from VASP's file WAVEDER. It is added up over degenerate levels, for one spin. ħ²/2m is 3.810 eV Å². Here and below, physical constants are CODATA's. V1 is the highest filled band and C1 the lowest empty one. Here a transition counts as allowed if f reaches 0.05 along some axis, as forbidden if it stays under 0.001, and as weak in between. These are the lowest at the points of the further run, among those from at most the 11 highest filled bands to at most the 7 lowest empty ones, with r²SCAN+rVV10's own energies.

At (0.4, 0, 0):

| ΔE (eV) | From | To | r² along x, y, z (Å²) | f along x | f along y | f along z | Kind |
| --- | --- | --- | --- | --- | --- | --- | --- |
| 5.026 | V1 (O p 98%) | C1 (Sc d 90%) | 0.0005, 0.0001, 0.0012 | 0.0006 | 0.0002 | 0.0016 | weak |
| 5.056 | V2 (O p 98%) | C1 (Sc d 90%) | 0.0018, 0.0004, 0.0018 | 0.0024 | 0.0005 | 0.0023 | weak |
| 5.157 | V1 (O p 98%) | C2 (Sc d 89%) | 0.0015, 0.0021, 0.0061 | 0.0020 | 0.0029 | 0.0083 | weak |
| 5.186 | V2 (O p 98%) | C2 (Sc d 89%) | 0.0051, 0.0004, 0.0118 | 0.0070 | 0.0006 | 0.0161 | weak |
| 5.220 | V3 (O p 98%) | C1 (Sc d 90%) | 0.0002, 0.0001, 0.0008 | 0.0002 | 0.0001 | 0.0011 | weak |
| 5.305 | V1 (O p 98%) | C3 (Sc d 89%) | 0.0006, 0.0002, 0.0004 | 0.0008 | 0.0003 | 0.0005 | forbidden |
| 5.315 | V4 (O p 98%) | C1 (Sc d 90%) | 0.0001, 0.0001, 0.0002 | 0.0002 | 0.0002 | 0.0003 | forbidden |
| 5.335 | V2 (O p 98%) | C3 (Sc d 89%) | 0.0038, 0.0064, 0.0018 | 0.0053 | 0.0090 | 0.0025 | weak |
| 5.350 | V3 (O p 98%) | C2 (Sc d 89%) | 0.0010, 0.0010, 0.0009 | 0.0014 | 0.0014 | 0.0013 | weak |
| 5.359 | V5 (O p 98%) | C1 (Sc d 90%) | 0.0009, 0.0025, 0.0012 | 0.0013 | 0.0035 | 0.0017 | weak |
| 5.375 | V1 (O p 98%) | C4 (Sc d 89%) | 0.0005, 0.0001, 0.0003 | 0.0007 | 0.0001 | 0.0004 | forbidden |
| 5.405 | V2 (O p 98%) | C4 (Sc d 89%) | 0.0046, 0.0100, 0.0047 | 0.0066 | 0.0142 | 0.0067 | weak |

At (0.4, 0.333, 0.5):

| ΔE (eV) | From | To | r² along x, y, z (Å²) | f along x | f along y | f along z | Kind |
| --- | --- | --- | --- | --- | --- | --- | --- |
| 5.050 | V1 (O p 98%) | C1 (Sc d 90%) | 0.0007, 0.0000, 0.0000 | 0.0009 | 0.0000 | 0.0000 | forbidden |
| 5.062 | V2 (O p 98%) | C1 (Sc d 90%) | 0.0018, 0.0020, 0.0028 | 0.0024 | 0.0027 | 0.0038 | weak |
| 5.180 | V3 (O p 98%) | C1 (Sc d 90%) | 0.0002, 0.0003, 0.0001 | 0.0003 | 0.0004 | 0.0002 | forbidden |
| 5.183 | V1 (O p 98%) | C2 (Sc d 89%) | 0.0042, 0.0015, 0.0095 | 0.0057 | 0.0021 | 0.0129 | weak |
| 5.195 | V2 (O p 98%) | C2 (Sc d 89%) | 0.0033, 0.0012, 0.0105 | 0.0044 | 0.0016 | 0.0143 | weak |
| 5.314 | V3 (O p 98%) | C2 (Sc d 89%) | 0.0004, 0.0002, 0.0018 | 0.0006 | 0.0002 | 0.0026 | weak |
| 5.321 | V4 (O p 97%) | C1 (Sc d 90%) | 0.0005, 0.0009, 0.0004 | 0.0007 | 0.0012 | 0.0006 | weak |
| 5.327 | V1 (O p 98%) | C3 (Sc d 89%) | 0.0005, 0.0005, 0.0009 | 0.0006 | 0.0008 | 0.0013 | weak |
| 5.339 | V2 (O p 98%) | C3 (Sc d 89%) | 0.0032, 0.0046, 0.0038 | 0.0046 | 0.0064 | 0.0053 | weak |
| 5.389 | V5 (O p 97%) | C1 (Sc d 90%) | 0.0007, 0.0018, 0.0007 | 0.0010 | 0.0025 | 0.0010 | weak |
| 5.403 | V1 (O p 98%) | C4 (Sc d 89%) | 0.0011, 0.0044, 0.0027 | 0.0016 | 0.0062 | 0.0038 | weak |
| 5.415 | V2 (O p 98%) | C4 (Sc d 89%) | 0.0040, 0.0067, 0.0042 | 0.0057 | 0.0095 | 0.0060 | weak |

At Γ:

| ΔE (eV) | From | To | r² along x, y, z (Å²) | f along x | f along y | f along z | Kind |
| --- | --- | --- | --- | --- | --- | --- | --- |
| 5.088 | V1 (O p 98%) | C1 (Sc d 89%) | 0.0006, 0.0005, 0.0009 | 0.0008 | 0.0007 | 0.0012 | weak |
| 5.129 | V2 (O p 98%) | C1 (Sc d 89%) | 0.0009, 0.0001, 0.0031 | 0.0012 | 0.0001 | 0.0042 | weak |
| 5.157 | V3 (O p 98%) | C1 (Sc d 89%) | 0.0004, 0.0010, 0.0003 | 0.0005 | 0.0014 | 0.0004 | weak |
| 5.196 | V4 (O p 98%) | C1 (Sc d 89%) | 0.0004, 0.0000, 0.0006 | 0.0006 | 0.0000 | 0.0008 | forbidden |
| 5.244 | V1 (O p 98%) | C2 (Sc d 89%) | 0.0011, 0.0035, 0.0044 | 0.0015 | 0.0049 | 0.0061 | weak |
| 5.285 | V2 (O p 98%) | C2 (Sc d 89%) | 0.0006, 0.0012, 0.0044 | 0.0008 | 0.0017 | 0.0061 | weak |
| 5.313 | V3 (O p 98%) | C2 (Sc d 89%) | 0.0013, 0.0002, 0.0000 | 0.0018 | 0.0003 | 0.0000 | weak |
| 5.313 | V5 (O p 98%) | C1 (Sc d 89%) | 0.0004, 0.0032, 0.0028 | 0.0006 | 0.0044 | 0.0040 | weak |
| 5.342 | V1 (O p 98%) | C3 (Sc d 87%) | 0.0000, 0.0022, 0.0036 | 0.0001 | 0.0031 | 0.0051 | weak |
| 5.352 | V4 (O p 98%) | C2 (Sc d 89%) | 0.0037, 0.0000, 0.0016 | 0.0053 | 0.0000 | 0.0023 | weak |
| 5.383 | V2 (O p 98%) | C3 (Sc d 87%) | 0.0064, 0.0020, 0.0045 | 0.0091 | 0.0028 | 0.0064 | weak |
| 5.392 | V1 (O p 98%) | C4 (Sc d 89%) | 0.0036, 0.0017, 0.0014 | 0.0051 | 0.0024 | 0.0020 | weak |

The lowest transition, at (0.4, 0, 0), goes from O p 98% to Sc d 90%. It is weak, with f = 0.002 along z. None of the transitions listed is allowed.

#### The spectrum

These are rows of VASP's imaginary part, every 0.1 eV and then every 0.5, on the 5×3×2 mesh, from just under the gap, before any shift.

```
  frequency dependent IMAGINARY DIELECTRIC FUNCTION (independent particle, no local field effects) density-density
     E(ev)      X         Y         Z        XY        YZ        ZX
    4.800000    0.000000    0.000000    0.000000    0.000000    0.000000    0.000000
    4.900000    0.000000    0.000000    0.000000    0.000000    0.000000    0.000000
    5.000000    0.000000    0.000000    0.000000    0.000000    0.000000    0.000000
    5.100000    0.012068    0.015738    0.022990   -0.002595   -0.012173    0.000687
    5.200000    0.176062    0.067008    0.399500    0.001995   -0.066332    0.117785
    5.300000    0.011302    0.017448    0.023898   -0.000557   -0.007878   -0.005117
    5.400000    0.104843    0.128289    0.159870   -0.057518   -0.055778    0.008288
    5.500000    0.229918    0.312672    0.429244    0.003377   -0.007250   -0.064889
    5.600000    0.882908    0.755305    1.233913   -0.387364    0.426112   -0.611320
    5.700000    0.963157    0.845385    0.897937   -0.229409    0.154394   -0.095301
    5.800000    1.172964    1.129911    1.347964   -0.420784   -0.222486    0.161718
    5.900000    2.966365    2.478663    3.027233   -1.139131    0.649441   -0.730644
    6.000000    2.200198    1.634499    1.498326   -0.379817    0.083295   -0.317042
    6.100000    1.718339    1.564349    1.369954    0.029580   -0.333945   -0.024514
    6.200000    2.007373    2.263734    1.809494   -0.408115   -0.083619    0.365810
    6.300000    1.490922    2.074080    1.451199   -0.450378   -0.425044    0.285847
    6.400000    0.835512    0.763202    0.833882   -0.131900   -0.043752    0.104925
    6.500000    0.925669    1.608585    1.189975   -0.010523    0.030287   -0.275029
    6.600000    0.683801    0.910728    0.648465   -0.046231    0.089938   -0.200748
    6.700000    0.329802    0.622592    0.611516    0.090553    0.039465    0.004201
    6.800000    0.277717    0.473750    0.509379    0.039392    0.020158    0.062815
    6.900000    0.288352    0.532155    0.484801    0.021102    0.002625    0.020141
    7.000000    0.764899    0.743828    0.916436    0.072235    0.057703    0.144502
    7.100000    0.878784    0.636517    1.153469   -0.045045   -0.093437   -0.057298
    7.200000    1.240411    0.872011    1.113577    0.098019   -0.113539   -0.089807
    7.300000    1.151448    0.974827    1.483367    0.070687   -0.062210    0.015713
    7.400000    1.545486    1.367926    1.881287    0.052078   -0.124216   -0.117202
    7.500000    1.728293    1.454549    1.817524    0.147756   -0.089134    0.009447
    7.600000    1.667561    1.477819    1.916054    0.270003    0.100799    0.239149
    7.700000    1.804630    1.601615    1.667850    0.210056    0.129638    0.205284
    7.800000    2.436495    1.791074    1.727376    0.346796    0.104746    0.403912
    7.900000    2.031103    1.933502    1.882878    0.191140   -0.031106    0.265887
    8.000000    1.803182    1.848456    2.006001   -0.015398   -0.219331    0.107947
    8.100000    2.350726    2.254286    2.561072    0.034498   -0.193377   -0.015677
    8.200000    2.207053    2.481695    2.602064   -0.002400   -0.130884    0.010433
    8.300000    2.359903    2.478360    2.459057    0.054012   -0.162663    0.053481
    8.400000    2.450857    2.679125    2.484970    0.004211    0.005044    0.228326
    8.500000    2.391647    3.084186    2.560647    0.225343    0.029779    0.217364
    8.600000    2.827503    2.667514    2.616684    0.125796    0.083995    0.219169
    8.700000    2.556463    2.919037    2.820689    0.131115    0.118558    0.168580
    8.800000    2.875759    2.966430    2.987477   -0.042715    0.106973   -0.007455
    8.900000    2.677070    2.926654    2.746353   -0.078298    0.173316    0.157477
    9.000000    2.724579    2.456543    2.761474    0.017926   -0.015522   -0.003640
    9.100000    2.998180    2.934346    3.092345   -0.103043    0.037954   -0.200441
    9.200000    2.779304    3.165354    3.087008   -0.096239   -0.002959   -0.120568
    9.300000    2.857428    3.336897    3.268508   -0.026792    0.131088   -0.162420
    9.400000    3.082773    3.037647    2.917303    0.197049   -0.048987   -0.064504
    9.500000    3.087116    3.141597    3.267579   -0.012403    0.125393   -0.292228
    9.600000    3.053034    3.134838    2.985258   -0.086550    0.016249   -0.222791
    9.700000    2.968861    2.764556    2.945991   -0.105956    0.016057   -0.255565
    9.800000    2.859881    2.764397    2.966562   -0.070208    0.020358   -0.219694
    9.900000    3.206612    2.920793    3.089134   -0.163517    0.047692   -0.328123
   10.000000    2.967791    2.945912    3.042417   -0.144760    0.083518   -0.203296
   10.100000    2.663535    3.011602    3.108482   -0.094542    0.029209   -0.189041
   10.200000    2.584788    2.833789    2.910371   -0.016653   -0.052546   -0.099928
   10.300000    2.574272    2.627894    2.951633    0.013510    0.005299   -0.054120
   10.400000    2.658624    2.695905    2.928990    0.097618   -0.004175   -0.026149
   10.500000    2.488718    2.545039    2.823073   -0.090851   -0.039187    0.102290
   10.600000    2.419556    2.531521    2.926849   -0.124894   -0.015489    0.241381
   10.700000    2.470460    2.689999    2.974161    0.054597    0.029608    0.110511
   10.800000    2.591100    2.689930    2.938998    0.188239   -0.091209    0.009352
   10.900000    2.577332    2.793942    2.988162    0.061204    0.063948   -0.058849
   11.000000    2.437785    2.860910    2.906760   -0.054620    0.109511   -0.020987
   11.100000    2.515182    2.591278    2.738553    0.042253    0.181528    0.058958
   11.200000    2.415746    2.728390    2.727791   -0.024105    0.185149   -0.009467
   11.300000    2.475620    2.720451    2.694498    0.049394    0.118345   -0.162189
   11.400000    2.513042    2.531591    2.655405    0.055871    0.036434   -0.090113
   11.500000    2.730246    2.493590    2.600764    0.164510    0.007174   -0.133902
   11.600000    2.828786    2.384494    2.769629    0.098574    0.003630   -0.104823
   11.700000    2.606689    2.655262    2.868554    0.090827   -0.012304   -0.165053
   11.800000    2.586513    2.557595    2.841948    0.091308   -0.155378   -0.027043
   11.900000    2.669958    2.546903    2.787798    0.058076   -0.018235    0.005794
   12.000000    2.464417    2.530338    2.630230    0.143408    0.053298    0.025914
   12.100000    2.682083    2.911267    2.668681    0.099359    0.212193   -0.093672
   12.200000    2.406251    2.468503    2.476235    0.019780    0.069654    0.094496
   12.300000    2.380382    2.331472    2.700293    0.016440    0.092422   -0.032201
   12.400000    2.597993    2.311840    2.438724   -0.079443    0.144039   -0.162144
   12.500000    2.470042    2.284699    2.520721   -0.120072    0.015289    0.015565
   12.600000    2.383475    2.095132    2.538415   -0.066440    0.077002    0.064804
   12.700000    2.499139    2.175618    2.217739   -0.053161   -0.020017    0.128205
   12.800000    2.410724    2.087784    2.364813   -0.059112   -0.011106    0.046066
   12.900000    2.250207    2.062905    2.299709    0.017703   -0.093949    0.070907
   13.000000    2.192542    1.959390    2.148133   -0.067761   -0.038117    0.001701
   13.100000    1.926889    1.795660    1.841402    0.039088    0.085289   -0.004062
   13.200000    2.210677    1.955582    2.084014   -0.048447   -0.084910   -0.052412
   13.300000    2.068542    1.933704    2.147043    0.020607   -0.024926   -0.030227
   13.400000    2.030048    1.801012    2.008090   -0.072019   -0.029622   -0.015366
   13.500000    1.988900    1.774526    1.958065   -0.066540    0.009632   -0.044036
   13.600000    1.864672    1.739472    1.911078   -0.096758    0.053511   -0.091605
   13.700000    1.967392    1.789410    1.804410   -0.055977    0.007613   -0.017232
   13.800000    2.002773    1.814349    1.851219   -0.074268    0.017959   -0.016676
   13.900000    2.031446    1.983970    2.023164   -0.079624    0.056833   -0.034589
   14.000000    1.979920    1.953585    1.816354   -0.070400    0.071014   -0.025544
   14.100000    1.881789    1.785908    2.005777   -0.017388   -0.027829   -0.079709
   14.200000    1.903705    1.819069    1.842006    0.047436   -0.015815   -0.079434
   14.300000    2.015724    1.991106    2.060228   -0.064582    0.010614   -0.071267
   14.400000    1.760410    1.962589    1.930528    0.033684   -0.041723   -0.092891
   14.500000    1.810493    1.807337    1.968584    0.097653    0.035625   -0.057796
   14.600000    1.730014    1.744705    1.797531    0.041273   -0.133041    0.012175
   14.700000    1.685917    1.789929    1.792764    0.052334   -0.115642    0.051642
   14.800000    1.871422    1.993732    1.824007    0.047201   -0.098358    0.027275
   14.900000    1.772683    1.789984    1.527387    0.020829   -0.024837    0.056777
   15.000000    1.699049    1.840589    1.730928    0.065573    0.055806    0.025534
   15.500000    1.601658    1.662499    1.574360    0.078317   -0.005575   -0.044627
   16.000000    1.629577    1.674518    1.862689   -0.005999    0.078595    0.007262
   16.500000    1.704526    1.757592    1.822163    0.042789    0.000893   -0.038748
   17.000000    1.740528    1.676496    1.621004    0.071849    0.010167    0.031611
   17.500000    1.799579    1.767072    1.674402   -0.000509    0.058002    0.017670
   18.000000    1.894528    1.736526    1.750424   -0.008832   -0.071448    0.021704
   18.500000    1.788343    1.774084    1.846068    0.036692   -0.040697    0.113704
   19.000000    1.626524    1.610882    1.795580   -0.007468   -0.062686    0.020049
   19.500000    1.370731    1.388607    1.536688   -0.045122   -0.046806    0.051559
   20.000000    1.290848    1.255159    1.335157    0.013804   -0.035396   -0.011362
   20.500000    1.271539    1.191645    1.188614    0.020896    0.045199   -0.026383
   21.000000    1.178249    1.143676    1.101968   -0.019613    0.059267   -0.007196
   21.500000    1.045670    0.999486    0.985449   -0.022250    0.030734   -0.026833
   22.000000    0.951917    0.935092    0.861457   -0.038400    0.009889   -0.027782
   22.500000    0.749789    0.813373    0.724346   -0.022385   -0.020098   -0.014724
```

Every transition under 30 eV was moved up by the 1.487 eV that brings the gap to HSE06's, with its dipole kept, and ε₁ was found again. That takes the mean static permittivity from 2.87 to 2.65, with principal values from 2.63 to 2.68.

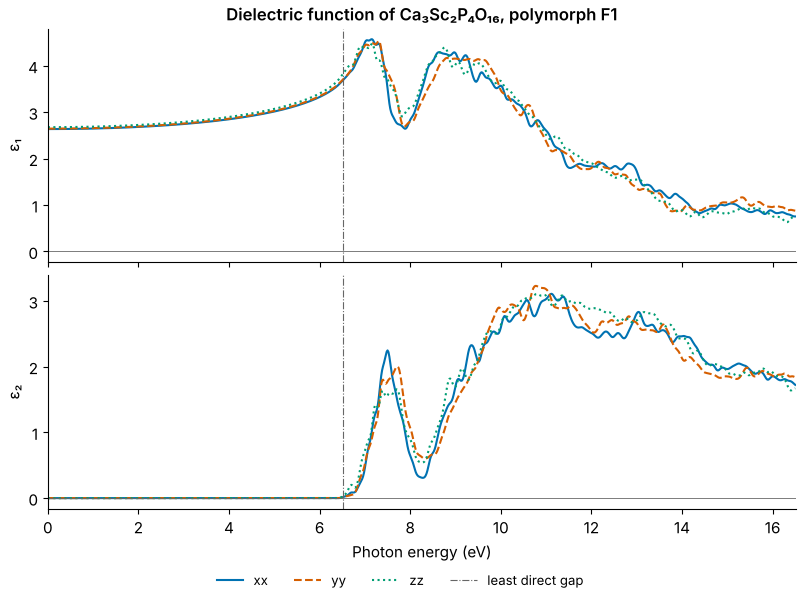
The real (top) and imaginary (bottom) diagonal parts of the dielectric tensor from independent transitions in r²SCAN+rVV10, moved up by 1.49 eV to HSE06's gap, smoothed by 0.05 eV.

The table gives the tensor that results, in the axes above, each value as a mean over 0.02 eV. The complex index is n + ik = √ε, the absorption coefficient is α = 4πk/λ, and the reflectance face on is |(√ε − 1)/(√ε + 1)|². In the table n, k and α are those of the mean of the tensor's diagonal, and R is the mean over its three principal polarisations.

| Energy (eV) | ε₁ xx | ε₁ yy | ε₁ zz | ε₁ xy | ε₁ xz | ε₁ yz | ε₂ xx | ε₂ yy | ε₂ zz | ε₂ xy | ε₂ xz | ε₂ yz | n | k | α (1/µm) | R (%) |
| --- | --- | --- | --- | --- | --- | --- | --- | --- | --- | --- | --- | --- | --- | --- | --- | --- |
| 0.0 | 2.64 | 2.65 | 2.68 | -0.01 | -0.01 | 0.00 | 0.00 | 0.00 | 0.00 | 0.00 | 0.00 | 0.00 | 1.629 | 0.000 | 0.00 | 5.7 |
| 0.5 | 2.64 | 2.65 | 2.68 | -0.01 | -0.01 | 0.00 | 0.00 | 0.00 | 0.00 | 0.00 | 0.00 | 0.00 | 1.630 | 0.000 | 0.00 | 5.7 |
| 1.0 | 2.65 | 2.66 | 2.69 | -0.01 | -0.01 | 0.00 | 0.00 | 0.00 | 0.00 | 0.00 | 0.00 | 0.00 | 1.632 | 0.000 | 0.00 | 5.8 |
| 1.5 | 2.66 | 2.67 | 2.70 | -0.01 | -0.01 | 0.00 | 0.00 | 0.00 | 0.00 | 0.00 | 0.00 | 0.00 | 1.637 | 0.000 | 0.00 | 5.8 |
| 2.0 | 2.68 | 2.69 | 2.72 | -0.01 | -0.01 | 0.00 | 0.00 | 0.00 | 0.00 | 0.00 | 0.00 | 0.00 | 1.643 | 0.000 | 0.00 | 5.9 |
| 2.5 | 2.71 | 2.72 | 2.75 | -0.01 | -0.01 | 0.00 | 0.00 | 0.00 | 0.00 | 0.00 | 0.00 | 0.00 | 1.652 | 0.000 | 0.00 | 6.0 |
| 3.0 | 2.75 | 2.76 | 2.79 | -0.01 | -0.01 | 0.00 | 0.00 | 0.00 | 0.00 | 0.00 | 0.00 | 0.00 | 1.663 | 0.000 | 0.00 | 6.2 |
| 3.5 | 2.79 | 2.80 | 2.84 | -0.01 | -0.01 | 0.00 | 0.00 | 0.00 | 0.00 | 0.00 | 0.00 | 0.00 | 1.676 | 0.000 | 0.00 | 6.4 |
| 4.0 | 2.85 | 2.86 | 2.90 | -0.01 | -0.01 | 0.00 | 0.00 | 0.00 | 0.00 | 0.00 | 0.00 | 0.00 | 1.694 | 0.000 | 0.00 | 6.6 |
| 4.5 | 2.92 | 2.93 | 2.97 | -0.02 | -0.01 | 0.00 | 0.00 | 0.00 | 0.00 | 0.00 | 0.00 | 0.00 | 1.715 | 0.000 | 0.00 | 6.9 |
| 5.0 | 3.01 | 3.03 | 3.07 | -0.02 | -0.01 | 0.00 | 0.00 | 0.00 | 0.00 | 0.00 | 0.00 | 0.00 | 1.743 | 0.000 | 0.00 | 7.3 |
| 5.5 | 3.14 | 3.16 | 3.20 | -0.03 | -0.02 | 0.00 | 0.00 | 0.00 | 0.00 | 0.00 | 0.00 | 0.00 | 1.780 | 0.000 | 0.00 | 7.9 |
| 5.6 | 3.17 | 3.19 | 3.24 | -0.03 | -0.02 | 0.00 | 0.00 | 0.00 | 0.00 | 0.00 | 0.00 | 0.00 | 1.789 | 0.000 | 0.00 | 8.0 |
| 5.7 | 3.21 | 3.22 | 3.27 | -0.03 | -0.02 | 0.00 | 0.00 | 0.00 | 0.00 | 0.00 | 0.00 | 0.00 | 1.798 | 0.000 | 0.00 | 8.1 |
| 5.8 | 3.24 | 3.26 | 3.31 | -0.04 | -0.02 | 0.00 | 0.00 | 0.00 | 0.00 | 0.00 | 0.00 | 0.00 | 1.809 | 0.000 | 0.00 | 8.3 |
| 5.9 | 3.28 | 3.30 | 3.35 | -0.04 | -0.02 | 0.00 | 0.00 | 0.00 | 0.00 | 0.00 | 0.00 | 0.00 | 1.820 | 0.000 | 0.00 | 8.5 |
| 6.0 | 3.33 | 3.34 | 3.40 | -0.04 | -0.02 | 0.00 | 0.00 | 0.00 | 0.00 | 0.00 | 0.00 | 0.00 | 1.832 | 0.000 | 0.00 | 8.6 |
| 6.1 | 3.37 | 3.39 | 3.46 | -0.05 | -0.02 | 0.00 | 0.00 | 0.00 | 0.00 | 0.00 | 0.00 | 0.00 | 1.846 | 0.000 | 0.00 | 8.8 |
| 6.2 | 3.43 | 3.45 | 3.52 | -0.05 | -0.03 | 0.00 | 0.00 | 0.00 | 0.00 | 0.00 | 0.00 | 0.00 | 1.862 | 0.000 | 0.00 | 9.1 |
| 6.3 | 3.49 | 3.51 | 3.59 | -0.06 | -0.03 | 0.00 | 0.00 | 0.00 | 0.00 | 0.00 | 0.00 | 0.00 | 1.879 | 0.000 | 0.00 | 9.3 |
| 6.4 | 3.57 | 3.59 | 3.68 | -0.07 | -0.03 | 0.00 | 0.00 | 0.00 | 0.00 | 0.00 | 0.00 | 0.00 | 1.900 | 0.000 | 0.00 | 9.6 |
| 6.5 | 3.67 | 3.69 | 3.81 | -0.09 | -0.03 | -0.01 | 0.00 | 0.00 | 0.00 | 0.00 | 0.00 | 0.00 | 1.930 | 0.000 | 0.00 | 10.1 |
| 6.6 | 3.76 | 3.77 | 3.91 | -0.10 | -0.05 | 0.02 | 0.02 | 0.03 | 0.05 | 0.01 | -0.02 | -0.02 | 1.953 | 0.009 | 0.59 | 10.4 |
| 6.7 | 3.86 | 3.91 | 3.91 | -0.16 | -0.04 | 0.05 | 0.14 | 0.07 | 0.30 | -0.01 | 0.09 | -0.07 | 1.974 | 0.043 | 2.91 | 10.8 |
| 6.8 | 4.10 | 4.17 | 4.21 | -0.22 | -0.19 | 0.14 | 0.03 | 0.04 | 0.07 | -0.01 | -0.02 | 0.00 | 2.039 | 0.011 | 0.79 | 11.7 |
| 6.9 | 4.26 | 4.33 | 4.61 | -0.22 | -0.22 | 0.26 | 0.25 | 0.41 | 0.44 | -0.20 | 0.12 | -0.15 | 2.100 | 0.088 | 6.15 | 12.7 |
| 7.0 | 4.60 | 4.57 | 4.43 | -0.26 | -0.29 | 0.19 | 0.25 | 0.39 | 0.49 | -0.01 | -0.13 | 0.01 | 2.132 | 0.088 | 6.27 | 13.1 |
| 7.1 | 4.33 | 4.32 | 4.08 | -0.03 | 0.21 | -0.11 | 0.74 | 0.72 | 0.99 | -0.19 | -0.39 | 0.29 | 2.069 | 0.197 | 14.20 | 12.7 |
| 7.2 | 4.62 | 4.63 | 4.81 | -0.19 | 0.19 | -0.03 | 1.44 | 1.26 | 1.97 | -0.46 | -0.39 | 0.51 | 2.193 | 0.355 | 25.88 | 15.2 |
| 7.3 | 4.58 | 4.61 | 4.13 | -0.18 | 0.03 | -0.30 | 1.16 | 0.98 | 1.13 | -0.30 | 0.21 | -0.21 | 2.123 | 0.257 | 19.02 | 13.5 |
| 7.4 | 3.74 | 3.73 | 3.57 | 0.41 | 0.05 | -0.16 | 1.99 | 1.91 | 1.98 | -0.59 | -0.24 | 0.19 | 1.981 | 0.495 | 37.12 | 13.6 |
| 7.5 | 3.51 | 4.04 | 3.84 | 0.28 | 0.22 | -0.34 | 2.74 | 2.04 | 1.62 | -0.58 | -0.35 | 0.03 | 2.018 | 0.528 | 40.17 | 14.4 |
| 7.6 | 3.03 | 3.80 | 3.55 | 0.44 | 0.30 | -0.31 | 1.67 | 1.90 | 1.45 | 0.12 | 0.05 | -0.40 | 1.911 | 0.437 | 33.66 | 11.7 |
| 7.7 | 2.67 | 3.45 | 3.49 | 0.15 | 0.16 | 0.03 | 1.47 | 1.85 | 1.68 | -0.26 | 0.28 | -0.23 | 1.846 | 0.452 | 35.25 | 11.1 |
| 7.8 | 2.67 | 2.65 | 2.79 | 0.16 | -0.17 | 0.15 | 1.24 | 1.88 | 1.41 | -0.22 | 0.12 | -0.23 | 1.703 | 0.444 | 35.09 | 9.4 |
| 7.9 | 2.57 | 2.82 | 3.07 | 0.41 | -0.08 | 0.15 | 0.91 | 1.18 | 1.02 | -0.10 | 0.07 | -0.10 | 1.707 | 0.305 | 24.41 | 8.1 |
| 8.0 | 2.86 | 2.74 | 3.10 | 0.30 | -0.05 | 0.06 | 0.63 | 1.14 | 0.92 | 0.03 | -0.15 | -0.03 | 1.723 | 0.260 | 21.09 | 7.9 |
| 8.1 | 2.94 | 2.77 | 3.14 | 0.13 | 0.09 | 0.03 | 0.43 | 0.76 | 0.61 | -0.03 | -0.11 | 0.03 | 1.726 | 0.174 | 14.26 | 7.5 |
| 8.2 | 3.33 | 3.20 | 3.47 | 0.17 | 0.02 | 0.04 | 0.28 | 0.57 | 0.55 | 0.08 | -0.02 | 0.02 | 1.830 | 0.128 | 10.61 | 8.8 |
| 8.3 | 3.63 | 3.42 | 3.76 | 0.07 | 0.02 | 0.01 | 0.25 | 0.49 | 0.49 | 0.02 | -0.01 | -0.01 | 1.902 | 0.108 | 9.06 | 9.8 |
| 8.4 | 4.07 | 3.57 | 4.15 | 0.13 | 0.06 | -0.02 | 0.38 | 0.61 | 0.76 | 0.00 | 0.00 | 0.02 | 1.988 | 0.147 | 12.51 | 11.1 |
| 8.5 | 3.97 | 3.61 | 4.03 | 0.10 | -0.03 | -0.09 | 0.61 | 0.62 | 0.81 | 0.02 | 0.11 | 0.02 | 1.975 | 0.173 | 14.86 | 11.0 |
| 8.6 | 4.31 | 3.94 | 4.21 | 0.13 | -0.01 | -0.11 | 0.93 | 0.66 | 1.12 | -0.03 | -0.03 | -0.11 | 2.050 | 0.220 | 19.19 | 12.3 |
| 8.7 | 4.23 | 4.07 | 4.35 | 0.21 | -0.12 | -0.05 | 1.21 | 0.98 | 1.22 | 0.10 | -0.19 | -0.18 | 2.072 | 0.275 | 24.21 | 12.9 |
| 8.8 | 4.28 | 4.25 | 4.49 | 0.14 | 0.15 | 0.08 | 1.42 | 1.16 | 1.72 | 0.07 | 0.00 | -0.04 | 2.111 | 0.340 | 30.32 | 13.8 |
| 8.9 | 4.13 | 4.11 | 3.90 | 0.10 | 0.17 | 0.04 | 1.51 | 1.29 | 2.02 | 0.05 | -0.08 | -0.19 | 2.049 | 0.393 | 35.42 | 13.4 |
| 9.0 | 4.36 | 4.14 | 3.96 | 0.15 | 0.27 | 0.23 | 1.77 | 1.45 | 1.63 | 0.16 | -0.02 | -0.06 | 2.075 | 0.390 | 35.57 | 13.6 |
| 9.1 | 3.94 | 4.08 | 4.04 | 0.05 | 0.15 | 0.10 | 1.71 | 1.55 | 1.79 | 0.13 | 0.12 | 0.04 | 2.047 | 0.411 | 37.94 | 13.4 |
| 9.2 | 4.24 | 4.11 | 3.84 | 0.16 | 0.21 | 0.01 | 1.86 | 1.72 | 1.88 | 0.14 | 0.16 | 0.13 | 2.064 | 0.441 | 41.13 | 13.8 |
| 9.3 | 4.05 | 4.18 | 3.98 | -0.05 | -0.07 | -0.15 | 2.38 | 1.85 | 1.73 | 0.27 | 0.32 | 0.01 | 2.073 | 0.479 | 45.16 | 14.4 |
| 9.4 | 3.82 | 4.07 | 4.17 | -0.14 | 0.01 | -0.16 | 2.24 | 1.92 | 2.10 | 0.20 | 0.47 | -0.02 | 2.067 | 0.504 | 48.05 | 14.5 |
| 9.5 | 3.70 | 4.26 | 4.12 | 0.00 | -0.24 | -0.08 | 1.92 | 2.07 | 2.08 | 0.00 | 0.08 | -0.27 | 2.065 | 0.490 | 47.17 | 14.3 |
| 9.6 | 3.95 | 4.05 | 3.94 | 0.04 | -0.05 | 0.11 | 2.33 | 2.16 | 2.37 | 0.09 | -0.03 | -0.17 | 2.070 | 0.552 | 53.75 | 14.9 |
| 9.7 | 3.75 | 4.05 | 3.79 | -0.07 | 0.06 | 0.10 | 2.25 | 2.52 | 2.53 | 0.01 | 0.00 | -0.08 | 2.053 | 0.593 | 58.30 | 15.1 |
| 9.8 | 3.68 | 3.99 | 3.67 | -0.07 | 0.15 | 0.13 | 2.57 | 2.72 | 2.58 | -0.02 | 0.10 | -0.14 | 2.047 | 0.642 | 63.72 | 15.6 |
| 9.9 | 3.43 | 3.79 | 3.60 | 0.14 | -0.02 | 0.30 | 2.51 | 2.79 | 2.50 | 0.03 | 0.33 | 0.02 | 2.007 | 0.649 | 65.08 | 15.2 |
| 10.0 | 3.65 | 3.32 | 3.71 | 0.00 | -0.16 | 0.14 | 2.42 | 2.80 | 2.55 | 0.18 | 0.20 | 0.06 | 1.996 | 0.649 | 65.80 | 15.1 |
| 10.1 | 3.24 | 3.34 | 3.42 | -0.03 | -0.20 | 0.04 | 2.90 | 2.85 | 2.76 | 0.19 | 0.22 | 0.10 | 1.964 | 0.722 | 73.91 | 15.6 |
| 10.2 | 3.35 | 3.25 | 3.46 | -0.09 | -0.19 | 0.11 | 2.70 | 3.00 | 2.94 | 0.16 | 0.16 | 0.07 | 1.971 | 0.731 | 75.57 | 15.8 |
| 10.3 | 3.23 | 3.06 | 3.35 | -0.16 | -0.15 | 0.02 | 2.87 | 3.02 | 3.04 | 0.06 | 0.08 | 0.11 | 1.949 | 0.764 | 79.79 | 16.0 |
| 10.4 | 3.24 | 2.99 | 3.39 | -0.13 | -0.35 | -0.14 | 2.72 | 2.87 | 2.82 | -0.03 | 0.09 | 0.08 | 1.932 | 0.726 | 76.49 | 15.4 |
| 10.5 | 3.07 | 3.05 | 3.11 | -0.17 | -0.36 | -0.02 | 2.96 | 2.61 | 2.95 | 0.00 | 0.03 | 0.03 | 1.905 | 0.745 | 79.29 | 15.3 |
| 10.6 | 2.80 | 3.14 | 2.91 | -0.12 | -0.30 | 0.00 | 3.21 | 2.88 | 3.09 | -0.13 | -0.26 | 0.01 | 1.898 | 0.807 | 86.70 | 16.1 |
| 10.7 | 2.69 | 3.03 | 2.90 | -0.05 | -0.15 | 0.12 | 2.81 | 3.23 | 3.11 | -0.16 | -0.16 | 0.05 | 1.879 | 0.812 | 88.05 | 16.0 |
| 10.8 | 2.88 | 2.71 | 2.76 | 0.08 | -0.15 | -0.12 | 2.87 | 3.25 | 3.20 | -0.06 | -0.19 | 0.04 | 1.865 | 0.833 | 91.23 | 16.2 |
| 10.9 | 2.69 | 2.60 | 2.69 | -0.06 | -0.20 | 0.01 | 3.00 | 3.16 | 2.98 | 0.16 | -0.11 | -0.08 | 1.831 | 0.833 | 92.00 | 15.9 |
| 11.0 | 2.60 | 2.39 | 2.47 | -0.16 | -0.21 | 0.03 | 2.98 | 3.09 | 3.07 | -0.01 | -0.29 | 0.04 | 1.792 | 0.851 | 94.82 | 15.8 |
| 11.1 | 2.51 | 2.15 | 2.37 | -0.01 | -0.11 | -0.06 | 3.13 | 3.09 | 2.94 | -0.08 | -0.26 | -0.03 | 1.759 | 0.867 | 97.56 | 15.9 |
| 11.2 | 2.25 | 2.28 | 2.52 | -0.08 | -0.02 | 0.04 | 2.99 | 2.89 | 2.95 | -0.13 | -0.23 | 0.04 | 1.749 | 0.841 | 95.48 | 15.3 |
| 11.3 | 2.22 | 2.17 | 2.46 | 0.00 | 0.00 | -0.04 | 3.04 | 2.87 | 3.07 | -0.13 | -0.22 | -0.04 | 1.739 | 0.860 | 98.53 | 15.6 |
| 11.4 | 2.01 | 2.15 | 2.25 | 0.08 | 0.05 | 0.04 | 3.24 | 2.96 | 3.17 | -0.08 | -0.35 | 0.07 | 1.721 | 0.908 | 104.97 | 16.3 |
| 11.5 | 1.79 | 2.12 | 2.21 | 0.12 | 0.19 | 0.00 | 2.87 | 2.90 | 3.03 | -0.05 | -0.15 | 0.09 | 1.675 | 0.876 | 102.16 | 15.5 |
| 11.6 | 1.84 | 1.94 | 2.05 | 0.17 | 0.20 | -0.06 | 2.71 | 2.99 | 3.06 | -0.05 | -0.18 | 0.01 | 1.651 | 0.884 | 103.96 | 15.5 |
| 11.7 | 1.88 | 1.81 | 2.06 | 0.10 | 0.19 | 0.00 | 2.64 | 2.85 | 2.98 | 0.00 | -0.08 | -0.09 | 1.632 | 0.864 | 102.49 | 15.0 |
| 11.8 | 1.87 | 1.76 | 1.92 | 0.09 | 0.18 | 0.04 | 2.74 | 2.73 | 3.05 | 0.00 | -0.05 | 0.04 | 1.619 | 0.878 | 104.97 | 15.1 |
| 11.9 | 1.83 | 1.76 | 1.94 | 0.06 | 0.14 | -0.03 | 2.59 | 2.62 | 2.96 | 0.09 | -0.01 | -0.05 | 1.602 | 0.850 | 102.47 | 14.5 |
| 12.0 | 1.85 | 1.77 | 1.94 | -0.03 | 0.23 | 0.01 | 2.52 | 2.56 | 2.91 | -0.08 | 0.13 | -0.05 | 1.596 | 0.833 | 101.36 | 14.1 |
| 12.1 | 1.82 | 1.90 | 1.83 | 0.12 | -0.02 | 0.01 | 2.41 | 2.51 | 2.85 | -0.07 | 0.21 | -0.04 | 1.586 | 0.816 | 100.10 | 13.7 |
| 12.2 | 1.94 | 1.99 | 1.77 | 0.14 | -0.11 | 0.01 | 2.46 | 2.68 | 2.90 | 0.09 | 0.07 | -0.03 | 1.610 | 0.832 | 102.92 | 14.2 |
| 12.3 | 1.87 | 1.79 | 1.67 | -0.01 | -0.02 | 0.13 | 2.58 | 2.64 | 2.84 | 0.14 | 0.07 | -0.02 | 1.581 | 0.849 | 105.88 | 14.4 |
| 12.4 | 1.75 | 1.77 | 1.67 | -0.04 | -0.04 | 0.09 | 2.52 | 2.75 | 2.93 | 0.05 | -0.02 | -0.01 | 1.575 | 0.867 | 109.00 | 14.7 |
| 12.5 | 1.85 | 1.58 | 1.55 | 0.00 | -0.05 | 0.11 | 2.45 | 2.72 | 2.80 | -0.04 | -0.01 | 0.11 | 1.548 | 0.858 | 108.66 | 14.4 |
| 12.6 | 1.77 | 1.74 | 1.58 | 0.06 | -0.09 | 0.09 | 2.53 | 2.68 | 2.70 | 0.01 | 0.03 | 0.17 | 1.555 | 0.848 | 108.26 | 14.2 |
| 12.7 | 1.77 | 1.62 | 1.67 | 0.12 | -0.18 | -0.12 | 2.40 | 2.69 | 2.76 | -0.02 | -0.02 | 0.14 | 1.550 | 0.845 | 108.75 | 14.1 |
| 12.8 | 1.93 | 1.64 | 1.53 | 0.01 | -0.09 | -0.12 | 2.52 | 2.81 | 2.76 | 0.03 | -0.16 | 0.10 | 1.564 | 0.863 | 111.96 | 14.6 |
| 12.9 | 1.88 | 1.45 | 1.52 | 0.13 | -0.01 | -0.01 | 2.57 | 2.61 | 2.59 | 0.06 | -0.11 | 0.05 | 1.528 | 0.848 | 110.86 | 14.1 |
| 13.0 | 1.81 | 1.46 | 1.54 | 0.08 | 0.00 | -0.11 | 2.78 | 2.66 | 2.61 | 0.15 | -0.12 | 0.01 | 1.538 | 0.872 | 114.95 | 14.6 |
| 13.1 | 1.44 | 1.45 | 1.58 | -0.03 | 0.04 | -0.08 | 2.88 | 2.56 | 2.84 | 0.12 | -0.08 | -0.01 | 1.521 | 0.907 | 120.38 | 15.2 |
| 13.2 | 1.47 | 1.35 | 1.35 | -0.06 | 0.00 | -0.07 | 2.70 | 2.60 | 2.85 | 0.10 | -0.27 | -0.04 | 1.490 | 0.911 | 121.90 | 15.2 |
| 13.3 | 1.42 | 1.29 | 1.27 | -0.03 | 0.14 | 0.07 | 2.63 | 2.57 | 2.84 | 0.08 | -0.03 | -0.07 | 1.469 | 0.912 | 122.90 | 15.2 |
| 13.4 | 1.21 | 1.17 | 1.14 | -0.01 | 0.09 | 0.17 | 2.58 | 2.54 | 2.84 | 0.03 | -0.01 | 0.02 | 1.427 | 0.930 | 126.26 | 15.5 |
| 13.5 | 1.39 | 1.24 | 1.10 | -0.02 | 0.02 | 0.08 | 2.54 | 2.49 | 2.63 | 0.13 | 0.01 | 0.04 | 1.429 | 0.894 | 122.31 | 14.7 |
| 13.6 | 1.21 | 0.95 | 1.04 | -0.05 | 0.15 | 0.04 | 2.58 | 2.66 | 2.61 | 0.12 | -0.03 | 0.16 | 1.396 | 0.939 | 129.37 | 15.7 |
| 13.7 | 1.16 | 0.94 | 1.15 | -0.09 | -0.05 | 0.00 | 2.52 | 2.54 | 2.62 | 0.00 | 0.03 | 0.08 | 1.391 | 0.920 | 127.75 | 15.3 |
| 13.8 | 1.23 | 0.86 | 0.92 | -0.14 | 0.01 | 0.03 | 2.29 | 2.26 | 2.56 | 0.03 | -0.04 | 0.09 | 1.338 | 0.886 | 123.96 | 14.5 |
| 13.9 | 1.24 | 0.90 | 0.87 | -0.08 | 0.15 | -0.11 | 2.52 | 2.25 | 2.42 | -0.04 | -0.06 | 0.11 | 1.341 | 0.893 | 125.86 | 14.7 |
| 14.0 | 1.19 | 0.80 | 0.84 | -0.01 | 0.03 | -0.06 | 2.47 | 2.11 | 2.47 | -0.06 | 0.00 | 0.04 | 1.319 | 0.891 | 126.43 | 14.6 |
| 14.1 | 1.04 | 1.03 | 0.76 | -0.07 | 0.06 | -0.09 | 2.39 | 2.15 | 2.45 | -0.12 | 0.01 | 0.07 | 1.315 | 0.886 | 126.59 | 14.4 |
| 14.2 | 0.93 | 0.95 | 0.75 | 0.06 | 0.05 | -0.08 | 2.46 | 2.17 | 2.25 | 0.01 | 0.12 | 0.01 | 1.291 | 0.889 | 127.88 | 14.5 |
| 14.3 | 0.88 | 0.92 | 0.86 | -0.03 | -0.04 | -0.09 | 2.32 | 2.05 | 2.23 | -0.09 | 0.03 | -0.01 | 1.277 | 0.861 | 124.82 | 13.8 |
| 14.4 | 0.78 | 0.89 | 0.71 | 0.03 | 0.01 | 0.02 | 2.12 | 2.03 | 2.24 | 0.03 | 0.08 | -0.04 | 1.238 | 0.861 | 125.61 | 13.9 |
| 14.5 | 0.84 | 0.95 | 0.75 | 0.02 | -0.08 | 0.02 | 2.06 | 1.91 | 2.02 | -0.01 | -0.02 | -0.02 | 1.228 | 0.813 | 119.51 | 12.7 |
| 14.6 | 0.91 | 1.00 | 0.87 | -0.05 | 0.02 | -0.03 | 2.06 | 1.95 | 1.99 | -0.02 | 0.02 | 0.08 | 1.252 | 0.798 | 118.14 | 12.3 |
| 14.7 | 0.90 | 0.99 | 0.87 | 0.03 | -0.02 | -0.02 | 2.06 | 1.86 | 1.99 | 0.01 | -0.03 | -0.06 | 1.244 | 0.792 | 117.99 | 12.1 |
| 14.8 | 1.00 | 0.99 | 0.84 | -0.04 | 0.01 | 0.03 | 1.93 | 1.84 | 2.03 | 0.02 | -0.03 | -0.01 | 1.243 | 0.777 | 116.56 | 11.8 |
| 14.9 | 0.98 | 1.11 | 0.82 | 0.00 | -0.02 | 0.04 | 1.95 | 1.80 | 1.92 | -0.03 | -0.01 | -0.02 | 1.243 | 0.760 | 114.79 | 11.4 |
| 15.0 | 1.00 | 1.07 | 0.73 | -0.06 | -0.03 | 0.03 | 2.00 | 1.87 | 1.91 | -0.05 | -0.02 | 0.01 | 1.240 | 0.777 | 118.14 | 11.8 |
| 15.1 | 1.07 | 1.06 | 0.87 | -0.01 | 0.04 | -0.02 | 2.03 | 1.82 | 1.97 | -0.08 | -0.05 | 0.07 | 1.261 | 0.768 | 117.59 | 11.6 |
| 15.2 | 1.02 | 1.10 | 0.88 | 0.02 | -0.04 | -0.01 | 2.03 | 1.82 | 1.85 | -0.06 | -0.06 | 0.00 | 1.255 | 0.758 | 116.78 | 11.3 |
| 15.3 | 0.92 | 1.19 | 0.92 | 0.04 | 0.01 | 0.03 | 2.02 | 1.87 | 1.84 | -0.07 | -0.03 | 0.04 | 1.259 | 0.758 | 117.57 | 11.4 |
| 15.4 | 0.94 | 1.17 | 0.86 | 0.02 | 0.02 | -0.04 | 2.05 | 2.02 | 1.94 | -0.10 | 0.01 | 0.06 | 1.269 | 0.789 | 123.11 | 12.1 |
| 15.5 | 0.86 | 0.97 | 0.97 | 0.06 | 0.00 | -0.09 | 1.97 | 1.92 | 1.85 | -0.07 | 0.01 | 0.08 | 1.237 | 0.774 | 121.56 | 11.7 |
| 15.6 | 0.88 | 1.07 | 0.91 | 0.10 | -0.02 | -0.10 | 1.88 | 1.79 | 1.93 | -0.02 | -0.08 | -0.04 | 1.234 | 0.755 | 119.44 | 11.3 |
| 15.7 | 0.91 | 1.13 | 0.97 | 0.04 | 0.00 | -0.09 | 1.96 | 1.88 | 1.88 | 0.03 | -0.07 | -0.03 | 1.257 | 0.758 | 120.62 | 11.3 |
| 15.8 | 0.82 | 1.01 | 0.89 | 0.12 | -0.02 | -0.02 | 1.94 | 1.95 | 2.05 | -0.05 | -0.13 | -0.01 | 1.242 | 0.797 | 127.58 | 12.3 |
| 15.9 | 0.87 | 0.96 | 0.85 | 0.12 | 0.10 | -0.07 | 1.72 | 1.86 | 1.87 | 0.04 | -0.09 | -0.05 | 1.207 | 0.751 | 121.08 | 11.2 |
| 16.0 | 0.86 | 0.93 | 0.68 | 0.06 | 0.09 | -0.04 | 1.83 | 1.83 | 1.92 | 0.08 | -0.06 | 0.05 | 1.195 | 0.779 | 126.27 | 11.9 |
| 16.1 | 0.83 | 1.03 | 0.77 | 0.03 | 0.16 | -0.09 | 1.79 | 1.87 | 1.87 | 0.01 | 0.04 | -0.17 | 1.208 | 0.763 | 124.45 | 11.6 |
| 16.2 | 0.89 | 0.97 | 0.77 | 0.05 | 0.08 | 0.04 | 1.73 | 1.82 | 1.85 | 0.06 | 0.10 | -0.05 | 1.199 | 0.752 | 123.41 | 11.2 |
| 16.3 | 0.78 | 0.88 | 0.61 | 0.01 | 0.00 | 0.02 | 1.82 | 1.95 | 1.79 | 0.04 | 0.01 | -0.09 | 1.174 | 0.790 | 130.52 | 12.3 |
| 16.4 | 0.82 | 0.97 | 0.75 | 0.09 | 0.02 | 0.03 | 1.82 | 1.87 | 1.58 | 0.07 | 0.06 | -0.03 | 1.183 | 0.743 | 123.56 | 11.1 |
| 16.5 | 0.76 | 0.88 | 0.69 | -0.01 | 0.05 | 0.02 | 1.71 | 1.82 | 1.67 | 0.07 | 0.04 | 0.06 | 1.156 | 0.750 | 125.36 | 11.3 |
| 17.0 | 0.97 | 0.91 | 0.90 | -0.03 | -0.01 | 0.04 | 1.62 | 1.67 | 1.58 | 0.09 | -0.06 | -0.02 | 1.182 | 0.687 | 118.35 | 9.6 |
| 17.5 | 0.94 | 0.92 | 0.86 | 0.03 | 0.04 | -0.03 | 1.62 | 1.71 | 1.87 | 0.01 | -0.01 | 0.06 | 1.197 | 0.724 | 128.47 | 10.5 |
| 18.0 | 0.89 | 0.88 | 0.73 | 0.01 | 0.07 | -0.07 | 1.70 | 1.75 | 1.82 | 0.04 | -0.04 | -0.01 | 1.178 | 0.746 | 136.07 | 11.1 |
| 18.5 | 0.76 | 0.74 | 0.76 | -0.08 | 0.05 | 0.08 | 1.71 | 1.68 | 1.64 | 0.03 | 0.02 | 0.02 | 1.138 | 0.735 | 137.88 | 11.0 |
| 19.0 | 0.73 | 0.78 | 0.73 | -0.07 | 0.07 | -0.07 | 1.78 | 1.76 | 1.67 | 0.01 | 0.02 | 0.02 | 1.148 | 0.757 | 145.77 | 11.5 |
| 19.5 | 0.69 | 0.65 | 0.72 | 0.01 | 0.04 | -0.04 | 1.98 | 1.74 | 1.74 | 0.00 | 0.03 | -0.08 | 1.146 | 0.793 | 156.78 | 12.4 |
| 20.0 | 0.34 | 0.37 | 0.54 | -0.04 | -0.01 | -0.09 | 1.74 | 1.73 | 1.82 | 0.02 | 0.10 | -0.04 | 1.055 | 0.835 | 169.31 | 14.3 |
| 20.5 | 0.17 | 0.26 | 0.16 | 0.01 | -0.03 | 0.04 | 1.61 | 1.61 | 1.79 | -0.02 | 0.02 | -0.05 | 0.969 | 0.861 | 178.93 | 16.1 |
| 21.0 | 0.14 | 0.14 | 0.04 | -0.01 | 0.01 | 0.01 | 1.40 | 1.44 | 1.56 | -0.04 | 0.06 | -0.06 | 0.888 | 0.827 | 175.93 | 16.4 |
| 21.5 | 0.15 | 0.13 | 0.03 | 0.01 | -0.05 | 0.08 | 1.28 | 1.27 | 1.33 | 0.01 | -0.02 | -0.03 | 0.836 | 0.773 | 168.49 | 15.8 |
| 22.0 | 0.16 | 0.15 | 0.06 | -0.03 | -0.03 | 0.03 | 1.27 | 1.20 | 1.21 | 0.02 | -0.03 | 0.04 | 0.823 | 0.744 | 165.99 | 15.1 |
| 22.5 | 0.08 | 0.18 | 0.02 | -0.02 | -0.01 | 0.00 | 1.15 | 1.14 | 1.07 | -0.02 | -0.01 | 0.06 | 0.780 | 0.718 | 163.77 | 15.4 |
| 23.0 | 0.09 | 0.13 | 0.08 | -0.02 | -0.01 | -0.02 | 1.07 | 1.02 | 0.99 | -0.02 | -0.02 | 0.02 | 0.752 | 0.683 | 159.17 | 14.9 |
| 23.5 | 0.06 | 0.13 | 0.09 | 0.03 | 0.01 | -0.01 | 0.92 | 0.91 | 0.83 | -0.02 | -0.02 | 0.01 | 0.702 | 0.633 | 150.88 | 14.9 |
| 24.0 | 0.12 | 0.19 | 0.10 | -0.02 | 0.02 | 0.01 | 0.74 | 0.81 | 0.72 | -0.03 | -0.01 | -0.01 | 0.673 | 0.563 | 136.94 | 13.7 |

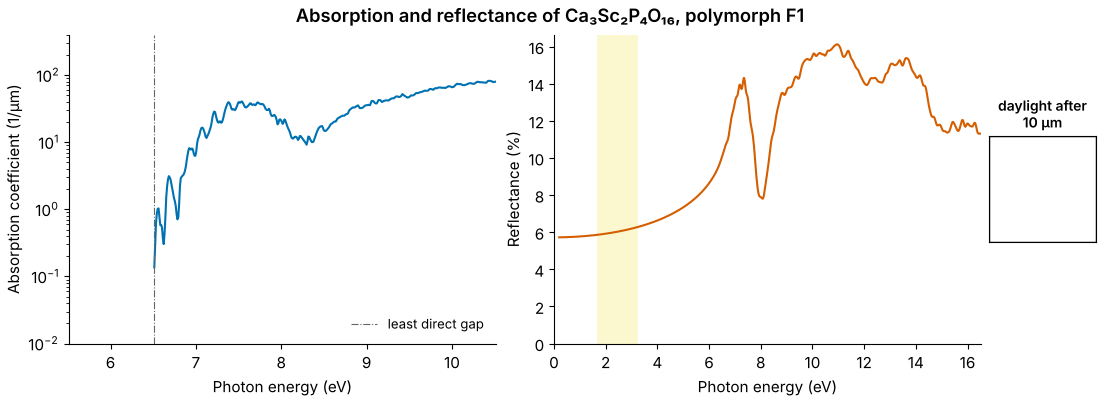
The absorption coefficient of the mean permittivity (left), and the reflectance face on as a mean over polarisations, smoothed by 0.05 eV (middle), moved up by 1.49 eV to HSE06's gap. Yellow marks the visible range. The square is the colour of daylight after 10 µm of the crystal, with no loss to reflection.

Daylight that has passed 10 µm of the crystal has the CIELAB coordinates L* 100, a* 0, b* 0, which is colourless. With no shift it has L* 100, a* 0, b* 0, which is colourless. Daylight and the eye are the CIE's standards, D65 and the observer of 1931.

These are the most prominent peaks of the mean ε₂ between bands below 17 eV, after smoothing by 0.1 eV. The shares are those of the transitions within 0.25 eV of each, by the shells on which they start and end.

| Energy (eV) | ε₂ | Largest shares |
| --- | --- | --- |
| 7.52 | 1.81 | O p → Sc d 86% |
| 10.94 | 3.08 | O p → Ca d 51%, O p → Sc d 26% and O p → O p 9% |

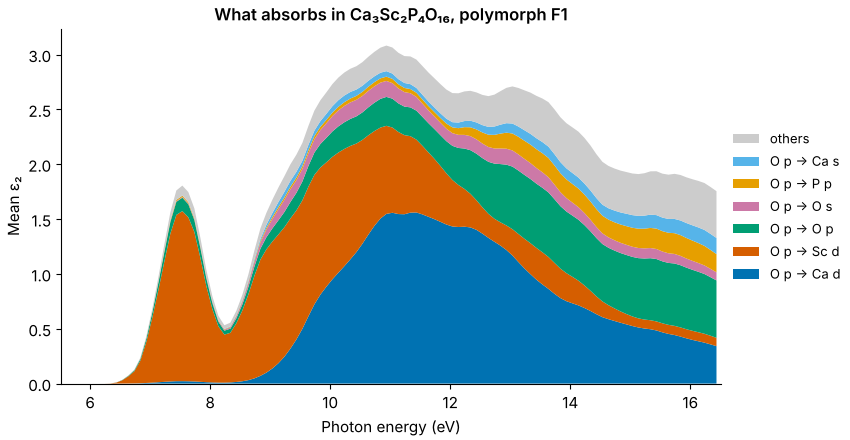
The mean ε₂, moved up by 1.49 eV to HSE06's gap, smoothed by 0.1 eV and split by the shells on which its transitions start and end. The shares are those at the coarser mesh's points, by the states' weights in the atoms' spheres.

#### Energy loss and films

A fast electron loses energy in proportion to −Im(1/ε), which peaks at a plasmon, where ε₁ passes through zero. A peak at which ε₁ stays far from zero comes from transitions between bands, and the main plasmon can lie above the range shown. Local fields, which are left out, move such peaks, and transitions above 30 eV count here only by their static part. The curve is highest near the end of its range, and isn't reliable there, since local fields can damp such a rise strongly and the calculated bands are running out.

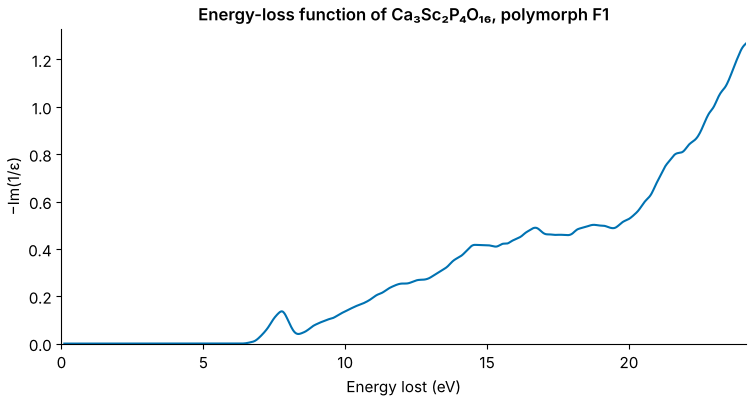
The loss function of the mean permittivity, as fast electrons would see it at small angles, moved up by 1.49 eV to HSE06's gap, smoothed by 0.1 eV.

A free-standing film of thickness d passes the share |(1 − r²) e^(iδ) / (1 − r² e^(2iδ))|² of the light, with r = (√ε − 1)/(√ε + 1) and δ = 2π √ε d/λ. The table gives it in %, for the mean permittivity.

| Wavelength (nm) | 50 nm | 200 nm | 1000 nm |
| --- | --- | --- | --- |
| 193 | 99.9 | 98.9 | 81.2 |
| 248 | 81.9 | 90.4 | 99.0 |
| 355 | 77.6 | 96.7 | 78.0 |
| 405 | 79.3 | 81.4 | 89.9 |
| 486 | 82.6 | 81.7 | 91.4 |
| 589 | 86.3 | 96.7 | 80.0 |
| 656 | 88.2 | 100.0 | 100.0 |
| 1064 | 94.7 | 81.4 | 98.8 |
| 1550 | 97.3 | 80.4 | 97.4 |
| 2500 | 98.9 | 87.9 | 85.3 |

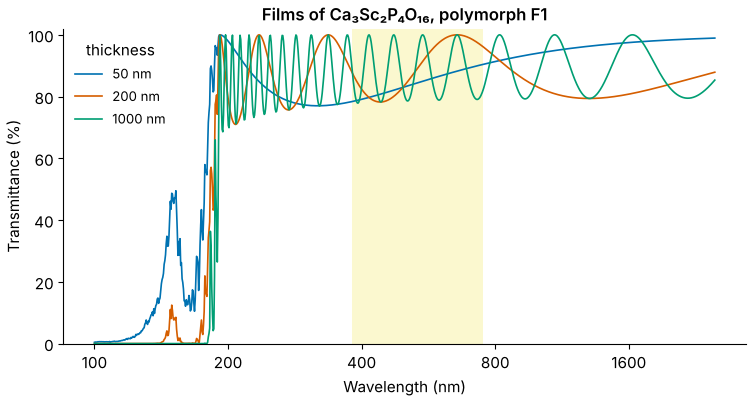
The transmittance of free-standing films of fine grains, with their interference fringes, moved up by 1.49 eV to HSE06's gap. Yellow marks the visible range.

#### Refractive index

Under the gap the principal indices are the roots of the tensor's eigenvalues, and the birefringence is the greatest less the least. The lattice's part, which lowers the index in the infrared, is left out.

| Wavelength (nm) | Least | Middle | Greatest | Mean | Birefringence |
| --- | --- | --- | --- | --- | --- |
| 248 | 1.731 | 1.744 | 1.753 | 1.743 | 0.022 |
| 355 | 1.668 | 1.676 | 1.685 | 1.676 | 0.017 |
| 405 | 1.656 | 1.663 | 1.673 | 1.664 | 0.016 |
| 486 | 1.645 | 1.652 | 1.661 | 1.653 | 0.016 |
| 589 | 1.637 | 1.644 | 1.653 | 1.645 | 0.015 |
| 656 | 1.634 | 1.641 | 1.650 | 1.641 | 0.015 |
| 1064 | 1.627 | 1.632 | 1.641 | 1.634 | 0.015 |
| 1550 | 1.624 | 1.630 | 1.639 | 1.631 | 0.015 |
| 2500 | 1.623 | 1.629 | 1.638 | 1.630 | 0.015 |
| 5000 | 1.622 | 1.628 | 1.637 | 1.629 | 0.015 |

The Abbe number is (n₅₈₉ − 1)/(n₄₈₆ − n₆₅₆) = 0.6447/0.01107 = 58. Infrared phonons and excitons, which are missing, would both lower it.

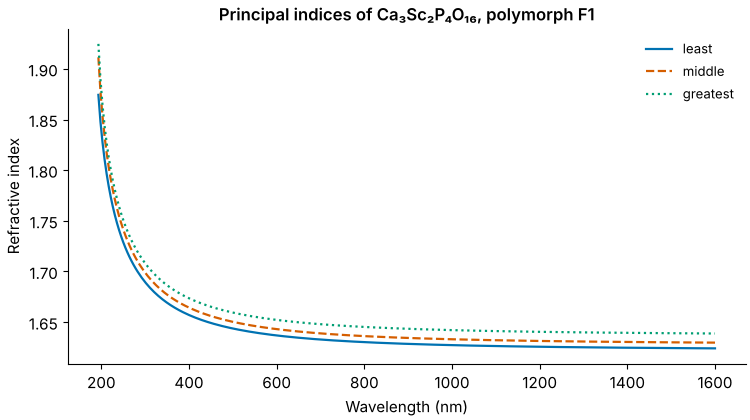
The three principal refractive indices where the crystal doesn't absorb by direct transitions, moved up by 1.49 eV to HSE06's gap. The lattice's part is left out.

Up to 4.88 eV the mean permittivity fits Sellmeier's form n² = 1.6742 + 0.9792 λ²/(λ² − 0.01730), with λ in µm, and misses by 2.2e-04 as a root mean square. From it come the group index, n − λ dn/dλ, and the dispersion of the group velocity, λ³/(2πc²) d²n/dλ². The lattice's part, which turns the dispersion negative in the infrared, is left out.

| Wavelength (nm) | Index | Group index | Dispersion (fs²/mm) |
| --- | --- | --- | --- |
| 355 | 1.676 | 1.784 | 242 |
| 405 | 1.664 | 1.742 | 191 |
| 486 | 1.652 | 1.703 | 143 |
| 589 | 1.645 | 1.678 | 109 |
| 656 | 1.641 | 1.667 | 95 |
| 1064 | 1.634 | 1.643 | 54 |
| 1550 | 1.631 | 1.635 | 36 |
| 2500 | 1.630 | 1.631 | 22 |

#### Excitons

The gap is indirect, so this is the exciton between the two band edges, and not the one that light makes directly. The band structure's run gave the edges' curvatures along x, y and z, as inverse masses in units of the free electron's: 0.068, 0.115, 0.010 for holes and 0.115, 0.021, -0.005 for electrons. Their means are 0.064 and 0.044, so the reduced mass is μ = 1/(0.064 + 0.044) = 9.259. With the electronic permittivity ε = 2.65, the hydrogen model binds an exciton by 13.606 eV × μ/ε² = 17897 meV, at a radius of 0.529 Å × ε/μ = 0.2 Å. That radius is under 8 Å, the least at which the model is trusted here, so the number only says that the exciton is tightly bound.

#### Error bars

Each value was found again from the coarser mesh's spectrum, and with the gap raised by its own error bar. Its error bar is the root of the sum of the two changes' squares. That covers the sampling of the Brillouin zone alone. The last column has each value with r²SCAN+rVV10's own gap, and so shows how much it hangs on the functional. Neither covers excitons, local fields or the lattice's motion.

|  | Finer mesh | Coarser mesh | Gap raised by its error bar | ± | With no shift |
| --- | --- | --- | --- | --- | --- |
| Mean electronic permittivity after the shift | 2.653 | 2.649 | 2.652 | 0.004 | 2.870 |
| Least principal permittivity | 2.631 | 2.628 | 2.630 | 0.004 | 2.843 |
| Greatest principal permittivity | 2.679 | 2.675 | 2.678 | 0.004 | 2.901 |
| Mean index at 589 nm | 1.6447 | 1.6435 | 1.6444 | 0.0012 | 1.7194 |
| Birefringence at 589 nm without local fields | 0.0154 | 0.0153 | 0.0154 | 0.0001 | 0.0185 |
| Abbe number | 58.2 | 58.4 | 58.3 | 0.2 | 39.5 |
| Energy at which absorption first reaches 1 per µm (eV) | 6.552 | 6.648 | 6.556 | 0.097 | 5.165 |
| Absorption 0.5 eV above the least direct gap (1/µm) | 9.25 | 9.75 | 8.80 | 0.67 | 6.83 |
| Absorption 1 eV above the least direct gap (1/µm) | 39.02 | 37.92 | 40.18 | 1.60 | 31.97 |
| Reflectance at 589 nm (%) | 5.94 | 5.93 | 5.94 | 0.02 | 7.00 |

The error bar of HSE06's gaps is the 0.0067 eV between its two meshes, and covers the mesh alone.

#### Limits

The shift rests on HSE06. Another hybrid can give another gap, which the error bars don't cover.

The exciton's radius is too small for the hydrogen model, so its binding is only a rough size.

Local fields differ between the axes, so they can change the birefringence by far more than its error bar here. A self-consistent response to a field includes them, and this spectrum doesn't.

HSE06's gap may not have fully settled, since a run with more cycles gives a slightly different one. The error bars don't cover that.



Further known sources of error: the limited number of empty bands; the electrons' incomplete convergence.

## The gap against temperature of Ca3Sc2P4O16 in polymorph F1

Structure: F1-1 (P1), 50 atoms; these results are for that ordering alone

Atoms move even at 0 K, and that moves the band edges. The shift is found here by freezing the motion. In a supercell every phonon is given its root mean square amplitude at a temperature, with a random sign, and DFT gives the levels of that one arrangement. Each pattern of signs is calculated forward and reversed, which cancels every term that is odd in the displacements, and several patterns show how much is left of the cross terms between modes. The same signs serve at every temperature. Freezing the atoms is sound between levels that lie far more than a phonon's energy apart, and is rough for closer ones.

The levels are from VASP with r²SCAN+rVV10 at a cutoff of 500 eV. The density is summed at the one wave vector (¼, ¼, ¼) of the supercell, which can split degenerate levels a little, and the wave vectors of the band edges are added with no weight. The weighted point alone sets the Fermi level, so the occupations that VASP prints at the others mean nothing, and the edges are found by counting bands. Only differences from the same supercell at rest are used. A single edge's shift is measured from the cell's mean electrostatic potential, and only the gap's is free of that reference.

### The supercells and their phonons

A displaced supercell samples only the phonons whose waves fit it, so it should be wide in every direction. Among the multiples of the cell of its size, the roundest was taken, and a smaller one to show how much the size matters.

| Supercell | Atoms | Rows, in the cell's vectors | Lengths (Å) | Volume (Å³) |
| --- | --- | --- | --- | --- |
| Main | 150 | −1 −1 0; −2 1 0; 0 0 −1 | 10.13, 12.71, 14.99 | 1893 |
| Small | 50 | 1 0 0; 0 1 0; 0 0 1 | 4.92, 8.59, 14.99 | 631 |

The phonons come from PET-MAD, a potential learned from r²SCAN, which is the one meant here unless another is named, by displacements of 0.02 Å at DFT's lattice. Its atoms were first relaxed, and moved by at most 0.038 Å. The modes are then laid on DFT's own positions. The main supercell has 447 modes besides the translations, all real. Their frequencies in THz are:

```
1.45 1.73 1.73 2.25 2.25 2.25 2.37 2.40 2.40 2.53 2.62 2.62 2.76 2.77 2.77 2.85
2.94 2.94 3.07 3.09 3.09 3.11 3.20 3.20 3.25 3.25 3.28 3.31 3.31 3.37 3.37 3.39
3.53 3.53 3.53 3.59 3.64 3.64 3.75 3.81 3.81 3.87 3.91 3.91 4.00 4.05 4.05 4.12
4.12 4.13 4.15 4.15 4.20 4.34 4.34 4.34 4.39 4.39 4.51 4.51 4.58 4.58 4.63 4.71
4.71 4.72 4.75 4.82 4.82 4.88 4.89 4.89 4.95 4.97 5.05 5.05 5.07 5.07 5.15 5.20
5.24 5.24 5.32 5.37 5.37 5.42 5.42 5.46 5.51 5.55 5.55 5.60 5.61 5.61 5.68 5.68
5.75 5.81 5.83 5.83 5.85 5.85 5.85 5.96 5.96 5.96 6.05 6.05 6.07 6.10 6.10 6.18
6.26 6.26 6.26 6.30 6.30 6.39 6.39 6.39 6.45 6.45 6.47 6.49 6.53 6.53 6.59 6.71
6.71 6.75 6.77 6.77 6.86 6.89 6.89 6.95 7.02 7.02 7.06 7.06 7.06 7.15 7.22 7.22
7.28 7.28 7.29 7.33 7.34 7.34 7.43 7.43 7.55 7.58 7.58 7.64 7.69 7.74 7.74 7.81
7.82 7.82 7.85 7.85 7.85 7.93 8.00 8.03 8.03 8.13 8.15 8.15 8.24 8.24 8.32 8.34
8.34 8.35 8.42 8.42 8.45 8.56 8.56 8.61 8.61 8.61 8.65 8.79 8.79 8.82 8.89 8.89
9.05 9.05 9.07 9.17 9.17 9.19 9.32 9.32 9.34 9.42 9.42 9.57 9.57 9.57 9.66 9.70
9.70 9.81 9.81 9.89 9.99 10.12 10.12 10.12 10.25 10.29 10.29 10.52 10.52 10.67 10.67 10.95
11.27 11.27 11.35 11.39 11.45 11.45 11.59 11.76 11.92 11.92 11.96 11.98 11.98 12.07 12.07 12.14
12.25 12.25 12.28 12.44 12.44 12.51 12.77 12.77 12.87 12.87 12.90 13.00 13.03 13.03 13.13 13.23
13.23 13.41 13.41 13.43 13.62 13.62 13.62 13.73 13.76 13.76 13.86 13.86 13.88 13.91 14.05 14.05
14.10 14.14 14.39 14.39 14.53 14.66 14.66 15.70 15.81 15.81 15.87 15.89 15.89 15.96 16.07 16.07
16.12 16.19 16.21 16.21 16.28 16.28 16.32 16.35 16.35 16.41 16.41 16.41 16.53 16.53 16.55 16.70
16.70 16.72 16.87 17.00 17.00 17.04 17.19 17.19 17.30 17.36 17.36 17.36 17.43 17.53 17.53 17.74
17.74 17.82 17.84 17.84 17.88 17.96 17.96 18.03 18.09 18.09 18.26 18.32 18.34 18.34 18.43 18.43
18.48 18.57 18.57 18.57 18.60 18.60 18.82 18.82 18.97 19.17 19.17 19.35 19.51 19.51 19.60 27.58
27.86 28.03 28.03 28.13 28.17 28.17 28.29 28.29 28.70 28.70 28.72 28.83 28.83 28.88 29.07 29.08
29.08 29.11 29.13 29.13 29.29 29.29 29.29 29.37 29.44 29.44 29.51 29.58 29.58 29.70 29.70 29.71
29.78 29.78 29.84 29.93 29.93 29.98 30.16 30.16 30.19 30.26 30.31 30.31 30.38 30.45 30.45 30.46
30.55 30.57 30.57 30.68 30.68 30.82 30.86 30.86 30.97 30.97 31.01 31.16 31.27 31.27 31.36 31.36
31.41 31.51 31.56 31.56 31.73 32.10 32.18 32.18 32.26 32.26 32.30 32.44 32.44 32.63 33.09 33.09
33.26 33.30 33.30 33.30 33.59 33.59 33.73 33.87 33.87 33.98 33.98 34.21 34.55 34.55 34.98
```

A mode of angular frequency ω has the mean square amplitude σ² = (ħ/2ω) coth(ħω/2kT), in coordinates weighted by the square root of the mass. Summed over the modes, that gives each element's root mean square displacement along one axis, in pm:

| T (K) | O | P | Ca | Sc |
| --- | --- | --- | --- | --- |
| 0 | 5.9 | 3.9 | 4.8 | 4.1 |
| 75 | 6.3 | 4.2 | 5.3 | 4.4 |
| 150 | 7.4 | 5.0 | 6.3 | 5.1 |
| 300 | 9.6 | 6.4 | 8.5 | 6.7 |
| 600 | 13.1 | 8.8 | 11.8 | 9.3 |

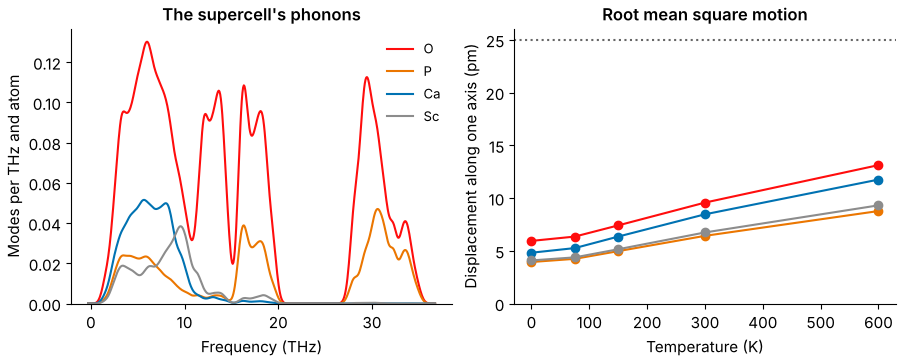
The phonons from which the supercell of 150 atoms is displaced, divided among the elements by their shares of each mode's kinetic energy (left), and each element's harmonic motion (right). Temperatures at which any element passes the dotted line aren't used.

Harmonic motion is taken as a guide only up to 25 pm, and the supercells are displaced as at 0, 300 and 600 K.

### The main supercell, of 150 atoms

At rest its 1008 electrons fill 504 bands. VASP's settings, its cycles and its levels round the gap were:

```
ENCUT = 500
EDIFF = 4.4999999999999996e-05
NBANDS = 639
ISMEAR = 0
SIGMA = 0.02
METAGGA = R2SCAN
LUSE_VDW = True
BPARAM = 11.95
CPARAM = 0.0093
ISYM = -1
```

```
       N       E                     dE             d eps       ncg     rms          rms(c)
DAV:   1    -0.161576325884E+04   -0.16158E+04   -0.34466E+01  6180   0.164E+01    0.676E+00
DAV:   2    -0.161547025702E+04    0.29300E+00   -0.32114E+00  6855   0.713E+00    0.436E+00
DAV:   3    -0.161544053568E+04    0.29721E-01   -0.72137E-01  7425   0.192E+00    0.337E+00
DAV:   4    -0.161544746720E+04   -0.69315E-02   -0.10205E-01  7155   0.100E+00    0.113E+00
DAV:   5    -0.161543914698E+04    0.83202E-02   -0.24624E-02  7125   0.435E-01    0.367E-01
DAV:   6    -0.161543998082E+04   -0.83384E-03   -0.85487E-03  6975   0.267E-01    0.144E-01
DAV:   7    -0.161544026852E+04   -0.28770E-03   -0.61199E-04  5850   0.783E-02    0.110E-01
DAV:   8    -0.161544020405E+04    0.64462E-04   -0.10802E-04  3405   0.467E-02    0.675E-02
DAV:   9    -0.161544015764E+04    0.46410E-04   -0.31695E-04  4800   0.401E-02    0.186E-02
DAV:  10    -0.161544008631E+04    0.71335E-04   -0.31064E-05  3285   0.332E-02    0.138E-02
DAV:  11    -0.161544008756E+04   -0.12457E-05   -0.15904E-05  3255   0.201E-02    0.946E-03
DAV:  12    -0.161544008610E+04    0.14588E-05   -0.24388E-05  3255   0.241E-02
   1 F= -.16154401E+04 E0= -.16154401E+04  d E =-.181640E-16
```

```
 k-point     2 :      -0.4000    0.2000    0.0000
  band No.  band energies     occupation
    499       2.9539      2.00000
    500       2.9543      2.00000
    501       2.9733      2.00000
    502       2.9842      2.00000
    503       2.9942      2.00000
    504       3.0026      2.00000
    505       8.0314      0.00000
    506       8.0584      0.00000
    507       8.0705      0.00000
    508       8.1619      0.00000
    509       8.1791      0.00000
    510       8.2358      0.00000
 k-point     1 :       0.2500    0.2500    0.2500
  band No.  band energies     occupation
    499       2.9449      2.00000
    500       2.9503      2.00000
    501       2.9655      2.00000
    502       2.9934      2.00000
    503       2.9939      2.00000
    504       2.9946      2.00000
    505       8.0174      0.00000
    506       8.0723      0.00000
    507       8.0767      0.00000
    508       8.1622      0.00000
    509       8.2149      0.00000
    510       8.2158      0.00000
```
The first 10 valence levels, from the gap outwards: 3.0026 2.9942 2.9842 2.9733 2.9543 2.9539 2.8603 2.8393 2.8198 2.8094

In the supercell's zone the valence edge lies at (−0.4, 0.2, 0), and the conduction edge at (0.25, 0.25, 0.25). The gap at rest is 8.0174 − 3.0026 = 5.0148 eV, the energy is −1615.4401 eV, and the root mean square force 0.008 eV/Å.

Vibrations mix levels that are closer than a phonon's energy, which here reaches 145 meV. So each edge is followed as the mean of a group of levels, cut off at the widest spacing that starts within 100 meV of the edge and ends beyond 35 meV. That is the mean of 6 levels within 0.049 eV for the valence edge, at 2.9771 eV, and the mean of 3 levels within 0.059 eV for the conduction edge, at 8.0555 eV. Their separation at rest is 5.0784 eV, and its change is taken as the gap's shift.

#### Main supercell at 0 K

Pattern 1, forward: 12 cycles, energy −1608.6388 eV, root mean square force 1.221 eV/Å.

```
 k-point     2 :      -0.4000    0.2000    0.0000
  band No.  band energies     occupation
    499       3.0339      2.00000
    500       3.0677      2.00000
    501       3.1468      2.00000
    502       3.1862      2.00000
    503       3.2431      2.00000
    504       3.2814      2.00000
    505       7.5430      0.00000
    506       7.6407      0.00000
    507       7.9023      0.00000
    508       7.9717      0.00000
    509       8.1000      0.00000
    510       8.1226      0.00000
 k-point     1 :       0.2500    0.2500    0.2500
  band No.  band energies     occupation
    499       3.0348      2.00000
    500       3.0856      2.00000
    501       3.1452      2.00000
    502       3.1750      2.00000
    503       3.2409      2.00000
    504       3.2811      2.00000
    505       7.5430      0.00000
    506       7.6399      0.00000
    507       7.9031      0.00000
    508       7.9739      0.00000
    509       8.1094      0.00000
    510       8.1183      0.00000
```
The first 10 valence levels, from the gap outwards: 3.2814 3.2431 3.1862 3.1468 3.0677 3.0339 3.0070 2.9968 2.9815 2.9523

Pattern 1, reversed: 12 cycles, energy −1608.7864 eV, root mean square force 1.184 eV/Å.

```
 k-point     2 :      -0.4000    0.2000    0.0000
  band No.  band energies     occupation
    499       3.0191      2.00000
    500       3.0561      2.00000
    501       3.1115      2.00000
    502       3.1682      2.00000
    503       3.2145      2.00000
    504       3.3473      2.00000
    505       7.9971      0.00000
    506       8.0580      0.00000
    507       8.1123      0.00000
    508       8.1982      0.00000
    509       8.2340      0.00000
    510       8.2594      0.00000
 k-point     1 :       0.2500    0.2500    0.2500
  band No.  band energies     occupation
    499       3.0268      2.00000
    500       3.0489      2.00000
    501       3.1152      2.00000
    502       3.1666      2.00000
    503       3.2255      2.00000
    504       3.3461      2.00000
    505       7.9999      0.00000
    506       8.0581      0.00000
    507       8.1140      0.00000
    508       8.2058      0.00000
    509       8.2331      0.00000
    510       8.2598      0.00000
```
The first 10 valence levels, from the gap outwards: 3.3473 3.2145 3.1682 3.1115 3.0561 3.0191 2.9960 2.9592 2.9512 2.9094

Pattern 2, forward: 12 cycles, energy −1608.6091 eV, root mean square force 1.259 eV/Å.

```
 k-point     2 :      -0.4000    0.2000    0.0000
  band No.  band energies     occupation
    499       3.0197      2.00000
    500       3.0590      2.00000
    501       3.0976      2.00000
    502       3.1541      2.00000
    503       3.1735      2.00000
    504       3.2993      2.00000
    505       7.7349      0.00000
    506       7.8183      0.00000
    507       7.9846      0.00000
    508       8.0048      0.00000
    509       8.0473      0.00000
    510       8.0894      0.00000
 k-point     1 :       0.2500    0.2500    0.2500
  band No.  band energies     occupation
    499       3.0282      2.00000
    500       3.0559      2.00000
    501       3.0913      2.00000
    502       3.1524      2.00000
    503       3.1777      2.00000
    504       3.2974      2.00000
    505       7.7383      0.00000
    506       7.8173      0.00000
    507       7.9870      0.00000
    508       8.0111      0.00000
    509       8.0520      0.00000
    510       8.0868      0.00000
```
The first 10 valence levels, from the gap outwards: 3.2993 3.1735 3.1541 3.0976 3.0590 3.0197 2.9905 2.9865 2.9324 2.9238

Pattern 2, reversed: 12 cycles, energy −1608.7245 eV, root mean square force 1.160 eV/Å.

```
 k-point     2 :      -0.4000    0.2000    0.0000
  band No.  band energies     occupation
    499       3.0830      2.00000
    500       3.1082      2.00000
    501       3.1334      2.00000
    502       3.1579      2.00000
    503       3.2106      2.00000
    504       3.2277      2.00000
    505       7.9568      0.00000
    506       8.0567      0.00000
    507       8.1136      0.00000
    508       8.1269      0.00000
    509       8.2089      0.00000
    510       8.2197      0.00000
 k-point     1 :       0.2500    0.2500    0.2500
  band No.  band energies     occupation
    499       3.0860      2.00000
    500       3.1065      2.00000
    501       3.1368      2.00000
    502       3.1647      2.00000
    503       3.2072      2.00000
    504       3.2297      2.00000
    505       7.9567      0.00000
    506       8.0565      0.00000
    507       8.1145      0.00000
    508       8.1319      0.00000
    509       8.2043      0.00000
    510       8.2257      0.00000
```
The first 10 valence levels, from the gap outwards: 3.2277 3.2106 3.1579 3.1334 3.1082 3.0830 3.0591 3.0181 2.9717 2.9367

Pattern 3, forward: 12 cycles, energy −1608.5965 eV, root mean square force 1.221 eV/Å.

```
 k-point     2 :      -0.4000    0.2000    0.0000
  band No.  band energies     occupation
    499       3.0457      2.00000
    500       3.0716      2.00000
    501       3.1468      2.00000
    502       3.1762      2.00000
    503       3.2504      2.00000
    504       3.2757      2.00000
    505       7.7523      0.00000
    506       8.0383      0.00000
    507       8.0608      0.00000
    508       8.0926      0.00000
    509       8.1129      0.00000
    510       8.1599      0.00000
 k-point     1 :       0.2500    0.2500    0.2500
  band No.  band energies     occupation
    499       3.0488      2.00000
    500       3.0780      2.00000
    501       3.1486      2.00000
    502       3.1738      2.00000
    503       3.2523      2.00000
    504       3.2732      2.00000
    505       7.7586      0.00000
    506       8.0284      0.00000
    507       8.0648      0.00000
    508       8.0948      0.00000
    509       8.1155      0.00000
    510       8.1719      0.00000
```
The first 10 valence levels, from the gap outwards: 3.2757 3.2504 3.1762 3.1468 3.0716 3.0457 2.9932 2.9749 2.9461 2.9154

Pattern 3, reversed: 12 cycles, energy −1608.7565 eV, root mean square force 1.198 eV/Å.

```
 k-point     2 :      -0.4000    0.2000    0.0000
  band No.  band energies     occupation
    499       2.9933      2.00000
    500       3.0562      2.00000
    501       3.0751      2.00000
    502       3.0969      2.00000
    503       3.1389      2.00000
    504       3.2749      2.00000
    505       7.9121      0.00000
    506       7.9784      0.00000
    507       8.0127      0.00000
    508       8.0558      0.00000
    509       8.0733      0.00000
    510       8.1353      0.00000
 k-point     1 :       0.2500    0.2500    0.2500
  band No.  band energies     occupation
    499       2.9851      2.00000
    500       3.0457      2.00000
    501       3.0742      2.00000
    502       3.0971      2.00000
    503       3.1636      2.00000
    504       3.2746      2.00000
    505       7.9089      0.00000
    506       7.9807      0.00000
    507       8.0153      0.00000
    508       8.0569      0.00000
    509       8.0752      0.00000
    510       8.1366      0.00000
```
The first 10 valence levels, from the gap outwards: 3.2749 3.1389 3.0969 3.0751 3.0562 2.9933 2.9433 2.9240 2.9047 2.8915

| Pattern | Separation, forward (eV) | Reversed (eV) | Their mean (eV) | Less that at rest (meV) | Valence edge's shift (meV) | Conduction edge's shift (meV) |
| --- | --- | --- | --- | --- | --- | --- |
| 1 | 4.5355 | 4.9046 | 4.7200 | −358.4 | +179.2 | −179.1 |
| 2 | 4.7137 | 4.8891 | 4.8014 | −277.0 | +166.6 | −110.4 |
| 3 | 4.7895 | 4.8624 | 4.8260 | −252.4 | +156.4 | −96.0 |

The mean shift of the gap is −295.9 meV, with a standard error of 32.0 meV over the 3 patterns.

#### Main supercell at 300 K

Pattern 1, forward: 12 cycles, energy −1606.0618 eV, root mean square force 1.259 eV/Å.

```
 k-point     2 :      -0.4000    0.2000    0.0000
  band No.  band energies     occupation
    499       3.0580      2.00000
    500       3.0692      2.00000
    501       3.1825      2.00000
    502       3.2743      2.00000
    503       3.3228      2.00000
    504       3.3550      2.00000
    505       7.4960      0.00000
    506       7.5836      0.00000
    507       7.8838      0.00000
    508       7.9297      0.00000
    509       8.0406      0.00000
    510       8.0506      0.00000
 k-point     1 :       0.2500    0.2500    0.2500
  band No.  band energies     occupation
    499       3.0471      2.00000
    500       3.0883      2.00000
    501       3.1785      2.00000
    502       3.2710      2.00000
    503       3.3215      2.00000
    504       3.3531      2.00000
    505       7.4949      0.00000
    506       7.5825      0.00000
    507       7.8850      0.00000
    508       7.9306      0.00000
    509       8.0403      0.00000
    510       8.0585      0.00000
```
The first 10 valence levels, from the gap outwards: 3.3550 3.3228 3.2743 3.1825 3.0692 3.0580 3.0387 3.0198 2.9963 2.9810

Pattern 1, reversed: 12 cycles, energy −1606.4960 eV, root mean square force 1.218 eV/Å.

```
 k-point     2 :      -0.4000    0.2000    0.0000
  band No.  band energies     occupation
    499       3.0745      2.00000
    500       3.1059      2.00000
    501       3.1769      2.00000
    502       3.2235      2.00000
    503       3.2828      2.00000
    504       3.4435      2.00000
    505       8.0351      0.00000
    506       8.0572      0.00000
    507       8.1411      0.00000
    508       8.2172      0.00000
    509       8.2491      0.00000
    510       8.2609      0.00000
 k-point     1 :       0.2500    0.2500    0.2500
  band No.  band energies     occupation
    499       3.0696      2.00000
    500       3.1073      2.00000
    501       3.1760      2.00000
    502       3.2271      2.00000
    503       3.2905      2.00000
    504       3.4424      2.00000
    505       8.0385      0.00000
    506       8.0576      0.00000
    507       8.1441      0.00000
    508       8.2238      0.00000
    509       8.2526      0.00000
    510       8.2633      0.00000
```
The first 10 valence levels, from the gap outwards: 3.4435 3.2828 3.2235 3.1769 3.1059 3.0745 3.0222 3.0091 2.9872 2.9586

Pattern 2, forward: 12 cycles, energy −1606.3582 eV, root mean square force 1.281 eV/Å.

```
 k-point     2 :      -0.4000    0.2000    0.0000
  band No.  band energies     occupation
    499       3.0720      2.00000
    500       3.1254      2.00000
    501       3.1481      2.00000
    502       3.2048      2.00000
    503       3.2381      2.00000
    504       3.3222      2.00000
    505       7.7663      0.00000
    506       7.8266      0.00000
    507       7.9397      0.00000
    508       7.9602      0.00000
    509       8.0338      0.00000
    510       8.0911      0.00000
 k-point     1 :       0.2500    0.2500    0.2500
  band No.  band energies     occupation
    499       3.0872      2.00000
    500       3.1152      2.00000
    501       3.1551      2.00000
    502       3.2005      2.00000
    503       3.2518      2.00000
    504       3.3214      2.00000
    505       7.7696      0.00000
    506       7.8264      0.00000
    507       7.9438      0.00000
    508       7.9642      0.00000
    509       8.0392      0.00000
    510       8.0862      0.00000
```
The first 10 valence levels, from the gap outwards: 3.3222 3.2381 3.2048 3.1481 3.1254 3.0720 3.0523 3.0040 2.9843 2.9654

Pattern 2, reversed: 12 cycles, energy −1606.3051 eV, root mean square force 1.203 eV/Å.

```
 k-point     2 :      -0.4000    0.2000    0.0000
  band No.  band energies     occupation
    499       3.1050      2.00000
    500       3.1190      2.00000
    501       3.1497      2.00000
    502       3.2044      2.00000
    503       3.2755      2.00000
    504       3.2888      2.00000
    505       7.9546      0.00000
    506       7.9920      0.00000
    507       8.0608      0.00000
    508       8.1348      0.00000
    509       8.1411      0.00000
    510       8.1698      0.00000
 k-point     1 :       0.2500    0.2500    0.2500
  band No.  band energies     occupation
    499       3.1070      2.00000
    500       3.1190      2.00000
    501       3.1437      2.00000
    502       3.2156      2.00000
    503       3.2742      2.00000
    504       3.2941      2.00000
    505       7.9541      0.00000
    506       7.9923      0.00000
    507       8.0631      0.00000
    508       8.1327      0.00000
    509       8.1414      0.00000
    510       8.1731      0.00000
```
The first 10 valence levels, from the gap outwards: 3.2888 3.2755 3.2044 3.1497 3.1190 3.1050 3.0894 3.0269 3.0143 2.9593

Pattern 3, forward: 12 cycles, energy −1606.1796 eV, root mean square force 1.259 eV/Å.

```
 k-point     2 :      -0.4000    0.2000    0.0000
  band No.  band energies     occupation
    499       3.0894      2.00000
    500       3.1015      2.00000
    501       3.1720      2.00000
    502       3.2519      2.00000
    503       3.2778      2.00000
    504       3.3093      2.00000
    505       7.6615      0.00000
    506       8.0043      0.00000
    507       8.0416      0.00000
    508       8.0837      0.00000
    509       8.0975      0.00000
    510       8.1311      0.00000
 k-point     1 :       0.2500    0.2500    0.2500
  band No.  band energies     occupation
    499       3.0836      2.00000
    500       3.1112      2.00000
    501       3.1853      2.00000
    502       3.2496      2.00000
    503       3.2766      2.00000
    504       3.3079      2.00000
    505       7.6664      0.00000
    506       8.0012      0.00000
    507       8.0363      0.00000
    508       8.0856      0.00000
    509       8.1057      0.00000
    510       8.1346      0.00000
```
The first 10 valence levels, from the gap outwards: 3.3093 3.2778 3.2519 3.1720 3.1015 3.0894 3.0408 3.0232 2.9900 2.9637

Pattern 3, reversed: 12 cycles, energy −1606.5064 eV, root mean square force 1.229 eV/Å.

```
 k-point     2 :      -0.4000    0.2000    0.0000
  band No.  band energies     occupation
    499       3.0231      2.00000
    500       3.0655      2.00000
    501       3.1015      2.00000
    502       3.1404      2.00000
    503       3.2376      2.00000
    504       3.3301      2.00000
    505       7.8663      0.00000
    506       7.9812      0.00000
    507       7.9920      0.00000
    508       8.0164      0.00000
    509       8.0430      0.00000
    510       8.0966      0.00000
 k-point     1 :       0.2500    0.2500    0.2500
  band No.  band energies     occupation
    499       3.0150      2.00000
    500       3.0507      2.00000
    501       3.1018      2.00000
    502       3.1411      2.00000
    503       3.2629      2.00000
    504       3.3302      2.00000
    505       7.8655      0.00000
    506       7.9818      0.00000
    507       7.9944      0.00000
    508       8.0183      0.00000
    509       8.0433      0.00000
    510       8.1000      0.00000
```
The first 10 valence levels, from the gap outwards: 3.3301 3.2376 3.1404 3.1015 3.0655 3.0231 2.9860 2.9593 2.9309 2.9208

| Pattern | Separation, forward (eV) | Reversed (eV) | Their mean (eV) | Less that at rest (meV) | Valence edge's shift (meV) | Conduction edge's shift (meV) |
| --- | --- | --- | --- | --- | --- | --- |
| 1 | 4.4438 | 4.8622 | 4.6530 | −425.4 | +237.0 | −188.4 |
| 2 | 4.6615 | 4.8128 | 4.7371 | −341.3 | +210.7 | −130.6 |
| 3 | 4.7010 | 4.7975 | 4.7493 | −329.1 | +197.9 | −131.2 |

The mean shift of the gap is −365.2 meV, with a standard error of 30.3 meV over the 3 patterns.

#### Main supercell at 600 K

Pattern 1, forward: 12 cycles, energy −1600.2943 eV, root mean square force 1.451 eV/Å.

```
 k-point     2 :      -0.4000    0.2000    0.0000
  band No.  band energies     occupation
    499       3.1563      2.00000
    500       3.1663      2.00000
    501       3.2907      2.00000
    502       3.3999      2.00000
    503       3.4558      2.00000
    504       3.4892      2.00000
    505       7.3751      0.00000
    506       7.4725      0.00000
    507       7.8128      0.00000
    508       7.8633      0.00000
    509       7.9472      0.00000
    510       7.9541      0.00000
 k-point     1 :       0.2500    0.2500    0.2500
  band No.  band energies     occupation
    499       3.1527      2.00000
    500       3.1705      2.00000
    501       3.2864      2.00000
    502       3.4015      2.00000
    503       3.4519      2.00000
    504       3.4882      2.00000
    505       7.3733      0.00000
    506       7.4713      0.00000
    507       7.8131      0.00000
    508       7.8660      0.00000
    509       7.9496      0.00000
    510       7.9534      0.00000
```
The first 10 valence levels, from the gap outwards: 3.4892 3.4558 3.3999 3.2907 3.1663 3.1563 3.1267 3.0677 3.0333 3.0195

Pattern 1, reversed: 12 cycles, energy −1601.3908 eV, root mean square force 1.385 eV/Å.

```
 k-point     2 :      -0.4000    0.2000    0.0000
  band No.  band energies     occupation
    499       3.1978      2.00000
    500       3.2568      2.00000
    501       3.3300      2.00000
    502       3.3587      2.00000
    503       3.4072      2.00000
    504       3.6071      2.00000
    505       8.0060      0.00000
    506       8.0574      0.00000
    507       8.1491      0.00000
    508       8.2057      0.00000
    509       8.2274      0.00000
    510       8.2561      0.00000
 k-point     1 :       0.2500    0.2500    0.2500
  band No.  band energies     occupation
    499       3.1844      2.00000
    500       3.2647      2.00000
    501       3.3313      2.00000
    502       3.3580      2.00000
    503       3.4116      2.00000
    504       3.6063      2.00000
    505       8.0064      0.00000
    506       8.0642      0.00000
    507       8.1544      0.00000
    508       8.2094      0.00000
    509       8.2217      0.00000
    510       8.2673      0.00000
```
The first 10 valence levels, from the gap outwards: 3.6071 3.4072 3.3587 3.3300 3.2568 3.1978 3.1330 3.1030 3.0819 3.0331

Pattern 2, forward: 12 cycles, energy −1601.3991 eV, root mean square force 1.437 eV/Å.

```
 k-point     2 :      -0.4000    0.2000    0.0000
  band No.  band energies     occupation
    499       3.1721      2.00000
    500       3.2265      2.00000
    501       3.2552      2.00000
    502       3.2991      2.00000
    503       3.3681      2.00000
    504       3.4287      2.00000
    505       7.7516      0.00000
    506       7.8044      0.00000
    507       7.8537      0.00000
    508       7.9169      0.00000
    509       7.9974      0.00000
    510       8.0584      0.00000
 k-point     1 :       0.2500    0.2500    0.2500
  band No.  band energies     occupation
    499       3.1894      2.00000
    500       3.2086      2.00000
    501       3.2649      2.00000
    502       3.2902      2.00000
    503       3.3896      2.00000
    504       3.4305      2.00000
    505       7.7531      0.00000
    506       7.8068      0.00000
    507       7.8597      0.00000
    508       7.9161      0.00000
    509       8.0004      0.00000
    510       8.0575      0.00000
```
The first 10 valence levels, from the gap outwards: 3.4287 3.3681 3.2991 3.2552 3.2265 3.1721 3.1605 3.1000 3.0736 3.0492

Pattern 2, reversed: 12 cycles, energy −1601.0964 eV, root mean square force 1.370 eV/Å.

```
 k-point     2 :      -0.4000    0.2000    0.0000
  band No.  band energies     occupation
    499       3.1697      2.00000
    500       3.1966      2.00000
    501       3.2230      2.00000
    502       3.3082      2.00000
    503       3.4062      2.00000
    504       3.4254      2.00000
    505       7.8153      0.00000
    506       7.8352      0.00000
    507       7.9096      0.00000
    508       8.0116      0.00000
    509       8.0327      0.00000
    510       8.1547      0.00000
 k-point     1 :       0.2500    0.2500    0.2500
  band No.  band energies     occupation
    499       3.1735      2.00000
    500       3.1915      2.00000
    501       3.2177      2.00000
    502       3.3110      2.00000
    503       3.4067      2.00000
    504       3.4340      2.00000
    505       7.8100      0.00000
    506       7.8418      0.00000
    507       7.9091      0.00000
    508       8.0127      0.00000
    509       8.0327      0.00000
    510       8.1510      0.00000
```
The first 10 valence levels, from the gap outwards: 3.4254 3.4062 3.3082 3.2230 3.1966 3.1697 3.1543 3.1164 3.0862 3.0402

Pattern 3, forward: 12 cycles, energy −1600.8760 eV, root mean square force 1.436 eV/Å.

```
 k-point     2 :      -0.4000    0.2000    0.0000
  band No.  band energies     occupation
    499       3.1818      2.00000
    500       3.1968      2.00000
    501       3.2877      2.00000
    502       3.3495      2.00000
    503       3.4133      2.00000
    504       3.4251      2.00000
    505       7.5013      0.00000
    506       7.8934      0.00000
    507       8.0170      0.00000
    508       8.0332      0.00000
    509       8.0369      0.00000
    510       8.0581      0.00000
 k-point     1 :       0.2500    0.2500    0.2500
  band No.  band energies     occupation
    499       3.1875      2.00000
    500       3.2178      2.00000
    501       3.3000      2.00000
    502       3.3545      2.00000
    503       3.4068      2.00000
    504       3.4249      2.00000
    505       7.5047      0.00000
    506       7.8926      0.00000
    507       8.0092      0.00000
    508       8.0311      0.00000
    509       8.0442      0.00000
    510       8.0632      0.00000
```
The first 10 valence levels, from the gap outwards: 3.4251 3.4133 3.3495 3.2877 3.1968 3.1818 3.0996 3.0819 3.0774 3.0431

Pattern 3, reversed: 12 cycles, energy −1601.5775 eV, root mean square force 1.391 eV/Å.

```
 k-point     2 :      -0.4000    0.2000    0.0000
  band No.  band energies     occupation
    499       3.0915      2.00000
    500       3.1249      2.00000
    501       3.2090      2.00000
    502       3.2310      2.00000
    503       3.3983      2.00000
    504       3.4458      2.00000
    505       7.8058      0.00000
    506       7.9301      0.00000
    507       7.9626      0.00000
    508       8.0050      0.00000
    509       8.0206      0.00000
    510       8.0557      0.00000
 k-point     1 :       0.2500    0.2500    0.2500
  band No.  band energies     occupation
    499       3.0876      2.00000
    500       3.1112      2.00000
    501       3.2051      2.00000
    502       3.2322      2.00000
    503       3.4187      2.00000
    504       3.4493      2.00000
    505       7.8063      0.00000
    506       7.9297      0.00000
    507       7.9646      0.00000
    508       8.0107      0.00000
    509       8.0178      0.00000
    510       8.0525      0.00000
```
The first 10 valence levels, from the gap outwards: 3.4458 3.3983 3.2310 3.2090 3.1249 3.0915 3.0771 3.0535 3.0068 2.9922

| Pattern | Separation, forward (eV) | Reversed (eV) | Their mean (eV) | Less that at rest (meV) | Valence edge's shift (meV) | Conduction edge's shift (meV) |
| --- | --- | --- | --- | --- | --- | --- |
| 1 | 4.2262 | 4.7154 | 4.4708 | −607.6 | +365.9 | −241.7 |
| 2 | 4.5149 | 4.5655 | 4.5402 | −538.2 | +312.8 | −225.4 |
| 3 | 4.4931 | 4.6501 | 4.5716 | −506.8 | +302.5 | −204.3 |

The mean shift of the gap is −550.8 meV, with a standard error of 29.8 meV over the 3 patterns.

### The small supercell, of 50 atoms

At rest its 336 electrons fill 168 bands. VASP's settings, its cycles and its levels round the gap were:

```
ENCUT = 500
EDIFF = 1.4999999999999999e-05
NBANDS = 213
ISMEAR = 0
SIGMA = 0.02
METAGGA = R2SCAN
LUSE_VDW = True
BPARAM = 11.95
CPARAM = 0.0093
ISYM = -1
```

```
       N       E                     dE             d eps       ncg     rms          rms(c)
DAV:   1    -0.538579654436E+03   -0.53858E+03   -0.98887E+00  2205   0.164E+01    0.366E+00
DAV:   2    -0.538511063717E+03    0.68591E-01   -0.88658E-01  2430   0.566E+00    0.253E+00
DAV:   3    -0.538501338743E+03    0.97250E-02   -0.15981E-01  2610   0.172E+00    0.189E+00
DAV:   4    -0.538503565982E+03   -0.22272E-02   -0.31627E-02  2475   0.931E-01    0.441E-01
DAV:   5    -0.538500589649E+03    0.29763E-02   -0.73456E-03  2580   0.452E-01    0.188E-01
DAV:   6    -0.538500850457E+03   -0.26081E-03   -0.28798E-03  2445   0.236E-01    0.776E-02
DAV:   7    -0.538500890186E+03   -0.39730E-04   -0.18746E-04  2130   0.745E-02    0.481E-02
DAV:   8    -0.538500863819E+03    0.26367E-04   -0.76778E-05  1680   0.501E-02    0.167E-02
DAV:   9    -0.538500849274E+03    0.14545E-04   -0.20430E-05  1245   0.314E-02    0.644E-03
DAV:  10    -0.538500845464E+03    0.38100E-05   -0.10992E-05  1215   0.304E-02    0.308E-03
DAV:  11    -0.538500843220E+03    0.22446E-05   -0.71032E-06  1215   0.215E-02    0.192E-03
DAV:  12    -0.538500843593E+03   -0.37283E-06   -0.46191E-06  1155   0.187E-02
   1 F= -.53850084E+03 E0= -.53850084E+03  d E =-.182619E-17
```

```
 k-point     2 :       0.4000    0.0000    0.0000
  band No.  band energies     occupation
    163       2.5976      2.00000
    164       2.6691      2.00000
    165       2.7117      2.00000
    166       2.8078      2.00000
    167       2.9707      2.00000
    168       3.0003      2.00000
    169       8.0293      0.00000
    170       8.1593      0.00000
    171       8.3079      0.00000
    172       8.3785      0.00000
    173       8.4526      0.00000
    174       8.5035      0.00000
 k-point     3 :       0.4000    0.3333   -0.5000
  band No.  band energies     occupation
    163       2.5934      2.00000
    164       2.6349      2.00000
    165       2.7029      2.00000
    166       2.8440      2.00000
    167       2.9617      2.00000
    168       2.9734      2.00000
    169       8.0261      0.00000
    170       8.1590      0.00000
    171       8.3031      0.00000
    172       8.3791      0.00000
    173       8.4498      0.00000
    174       8.4991      0.00000
```

In the supercell's zone the valence edge lies at (0.4, 0, 0), and the conduction edge at (0.4, 0.333, −0.5). The gap at rest is 8.0261 − 3.0003 = 5.0258 eV, the energy is −538.5008 eV, and the root mean square force 0.011 eV/Å.

Vibrations mix levels that are closer than a phonon's energy, which here reaches 145 meV. So each edge is followed as the mean of a group of levels, cut off at the widest spacing that starts within 100 meV of the edge and ends beyond 35 meV. That is the mean of 2 levels within 0.030 eV for the valence edge, at 2.9855 eV, and one level for the conduction edge, at 8.0261 eV. Their separation at rest is 5.0406 eV, and its change is taken as the gap's shift.

#### Small supercell at 300 K

Pattern 1, forward: 12 cycles, energy −535.5183 eV, root mean square force 1.263 eV/Å.

```
 k-point     2 :       0.4000    0.0000    0.0000
  band No.  band energies     occupation
    163       2.8304      2.00000
    164       2.9215      2.00000
    165       2.9971      2.00000
    166       3.0727      2.00000
    167       3.1210      2.00000
    168       3.2179      2.00000
    169       8.0483      0.00000
    170       8.1138      0.00000
    171       8.1999      0.00000
    172       8.2667      0.00000
    173       8.4032      0.00000
    174       8.4807      0.00000
 k-point     3 :       0.4000    0.3333   -0.5000
  band No.  band energies     occupation
    163       2.8221      2.00000
    164       2.9061      2.00000
    165       3.0149      2.00000
    166       3.0665      2.00000
    167       3.1118      2.00000
    168       3.2417      2.00000
    169       8.0420      0.00000
    170       8.1152      0.00000
    171       8.1890      0.00000
    172       8.2744      0.00000
    173       8.4097      0.00000
    174       8.4845      0.00000
```

Pattern 1, reversed: 12 cycles, energy −535.5940 eV, root mean square force 1.222 eV/Å.

```
 k-point     2 :       0.4000    0.0000    0.0000
  band No.  band energies     occupation
    163       2.8820      2.00000
    164       3.0042      2.00000
    165       3.1068      2.00000
    166       3.1885      2.00000
    167       3.2221      2.00000
    168       3.4381      2.00000
    169       7.7633      0.00000
    170       7.8985      0.00000
    171       8.0294      0.00000
    172       8.1430      0.00000
    173       8.2773      0.00000
    174       8.3255      0.00000
 k-point     3 :       0.4000    0.3333   -0.5000
  band No.  band energies     occupation
    163       2.8638      2.00000
    164       3.0002      2.00000
    165       3.1098      2.00000
    166       3.1316      2.00000
    167       3.2051      2.00000
    168       3.4420      2.00000
    169       7.7635      0.00000
    170       7.8964      0.00000
    171       8.0271      0.00000
    172       8.1380      0.00000
    173       8.2906      0.00000
    174       8.3275      0.00000
```

Pattern 2, forward: 12 cycles, energy −535.4560 eV, root mean square force 1.268 eV/Å.

```
 k-point     2 :       0.4000    0.0000    0.0000
  band No.  band energies     occupation
    163       2.7019      2.00000
    164       2.7401      2.00000
    165       2.7789      2.00000
    166       2.8579      2.00000
    167       3.0014      2.00000
    168       3.1945      2.00000
    169       8.2092      0.00000
    170       8.3578      0.00000
    171       8.5343      0.00000
    172       8.6873      0.00000
    173       8.7352      0.00000
    174       8.7941      0.00000
 k-point     3 :       0.4000    0.3333   -0.5000
  band No.  band energies     occupation
    163       2.6913      2.00000
    164       2.7497      2.00000
    165       2.7842      2.00000
    166       2.8734      2.00000
    167       2.9898      2.00000
    168       3.1955      2.00000
    169       8.2117      0.00000
    170       8.3635      0.00000
    171       8.5321      0.00000
    172       8.6752      0.00000
    173       8.7377      0.00000
    174       8.7971      0.00000
```

Pattern 2, reversed: 12 cycles, energy −535.6079 eV, root mean square force 1.179 eV/Å.

```
 k-point     2 :       0.4000    0.0000    0.0000
  band No.  band energies     occupation
    163       2.7228      2.00000
    164       2.7736      2.00000
    165       2.8976      2.00000
    166       2.9791      2.00000
    167       3.0781      2.00000
    168       3.3016      2.00000
    169       7.4321      0.00000
    170       7.6047      0.00000
    171       7.9274      0.00000
    172       8.2661      0.00000
    173       8.3372      0.00000
    174       8.4447      0.00000
 k-point     3 :       0.4000    0.3333   -0.5000
  band No.  band energies     occupation
    163       2.7149      2.00000
    164       2.7367      2.00000
    165       2.9344      2.00000
    166       3.0076      2.00000
    167       3.0991      2.00000
    168       3.2639      2.00000
    169       7.4316      0.00000
    170       7.6005      0.00000
    171       7.9278      0.00000
    172       8.2617      0.00000
    173       8.3428      0.00000
    174       8.4506      0.00000
```

| Pattern | Separation, forward (eV) | Reversed (eV) | Their mean (eV) | Less that at rest (meV) | Valence edge's shift (meV) | Conduction edge's shift (meV) |
| --- | --- | --- | --- | --- | --- | --- |
| 1 | 4.8725 | 4.4334 | 4.6530 | −387.6 | +264.3 | −123.4 |
| 2 | 5.1138 | 4.2418 | 4.6778 | −362.8 | +158.4 | −204.4 |

The mean shift of the gap is −375.2 meV, with a standard error of 12.4 meV over the 2 patterns.

### Wider groups of levels

Displacements also make the edge's levels repel those a little further out. That narrows the gap in the real crystal too, but a supercell holds only a few of those levels, and one that happens to lie close can push far too hard. In a flat band the outermost level is also just that of the site which the displacements favour most. The mean of a wider group, cut off at the widest spacing between 0.15 and 0.35 eV from the edge, has none of these effects among its own levels, real or not, though it keeps those with deeper ones, and may take in other bands that move differently. Its difference from the edge's own shift is counted as an error. In the main supercell the wide groups have 10 and 6 of the valence and conduction levels, whose means lie 5.2074 eV apart at rest. In the small supercell the wide groups have 2 and 2 of the valence and conduction levels, whose means lie 5.1070 eV apart at rest.

| Supercell | T (K) | Pattern | Separation, forward (eV) | Reversed (eV) | Their mean less that at rest (meV) |
| --- | --- | --- | --- | --- | --- |
| Main | 0 | 1 | 4.7916 | 5.0719 | −275.7 |
| Main | 0 | 2 | 4.8851 | 5.0243 | −252.7 |
| Main | 0 | 3 | 4.9594 | 4.9991 | −228.2 |
| Main | 300 | 1 | 4.7022 | 5.0349 | −338.9 |
| Main | 300 | 2 | 4.8266 | 4.9529 | −317.7 |
| Main | 300 | 3 | 4.8830 | 4.9310 | −300.4 |
| Main | 600 | 1 | 4.5172 | 4.9030 | −497.3 |
| Main | 600 | 2 | 4.6856 | 4.7469 | −491.1 |
| Main | 600 | 3 | 4.7085 | 4.8006 | −452.9 |
| Small | 300 | 1 | 4.9091 | 4.4999 | −402.5 |
| Small | 300 | 2 | 5.1897 | 4.3262 | −349.1 |

### The amplitudes against DFT's forces

The displaced supercells also test the amplitudes. DFT's forces F do the work W = −F·u against the displacements u, which for harmonic motion is twice the energy E above rest. So 2E − W/2 is the quadratic part of DFT's energy, which should equal the potential's harmonic energy, and W/2 − E is the quartic part.

| T (K) | Pattern | Potential's harmonic energy (eV) | E, mean of the pair (eV) | W, mean of the pair (eV) | Quadratic part (eV) | Quartic part (eV) |
| --- | --- | --- | --- | --- | --- | --- |
| 0 | 1 | 6.529 | 6.728 | 13.502 | 6.704 | 0.023 |
| 0 | 2 | 6.529 | 6.773 | 13.578 | 6.757 | 0.016 |
| 0 | 3 | 6.529 | 6.764 | 13.593 | 6.731 | 0.033 |
| 300 | 1 | 8.678 | 9.161 | 18.783 | 8.931 | 0.230 |
| 300 | 2 | 8.678 | 9.108 | 18.414 | 9.010 | 0.099 |
| 300 | 3 | 8.678 | 9.097 | 18.469 | 8.960 | 0.138 |
| 600 | 1 | 13.253 | 14.598 | 31.047 | 13.672 | 0.926 |
| 600 | 2 | 13.253 | 14.192 | 29.149 | 13.810 | 0.382 |
| 600 | 3 | 13.253 | 14.213 | 29.450 | 13.701 | 0.512 |

The mean work over twice the potential's mean harmonic energy is r = 1.038 at 0 K, r = 1.069 at 300 K and r = 1.127 at 600 K. A ratio above 1, from either part, means that DFT's own amplitudes would be smaller. Their squares, and with them the shift, go as 1/√r at 0 K and nearer to 1/r when warm.

### Polar waves longer than the supercell

A periodic supercell holds no wave longer than itself, and so misses the long-range field of those longitudinal optical phonons, which binds a free electron and a free hole. That part is added by Fröhlich's model, to lowest order, over a sphere of wave vectors with the volume of the supercell's zone. Its radius is q = (6π²/1893)^(1/3) = 0.3151 Å⁻¹. A phonon of energy ħω and strength s moves an edge of mass m into the gap by s (e²k/π) [(n + 1) arctan(q/k) + (n/2) ln|(q − k)/(q + k)|], where k = √(2mω/ħ), n is its Bose occupation and e² = 14.400 eV Å. The second term, for absorption, works against the first, so this part need not grow on warming. Its singularity at q = k is rounded off over a tenth of k.

The phonons and strengths are the poles of the inverse of the direction-averaged permittivity, from this structure's Born charges, modes at Γ and electronic permittivity, ε∞ = 2.909. Those three are taken from the calculation of the permittivity and Born charges, by perturbation theory and finite displacements. The strengths add up to 0.2346, which is 1/ε∞ less the inverse of the static permittivity. The bands' curvatures are second differences of VASP's r²SCAN levels in the relaxed structure, at each edge and 0.05 Å⁻¹ to either side of it:

| Inverse mass (1/mₑ) | Along x | Along y | Along z |
| --- | --- | --- | --- |
| Holes | 0.068 | 0.115 | 0.010 |
| Electrons | 0.115 | 0.021 | −0.005 |

The masses are the inverses of these, and are capped at 50 electron masses. An inverse mass under 0.1 means that the level moves by under 1 meV over that step, or the wrong way, so it shows little more than that the band is flat there. The formula is averaged over 400 directions d, along each of which the inverse mass is the sum of d²/m over x, y and z.

| Phonon (meV) | Strength s | Hole at 0 K (meV) | Electron at 0 K (meV) | Hole at 300 K (meV) | Electron at 300 K (meV) | Hole at 600 K (meV) | Electron at 600 K (meV) |
| --- | --- | --- | --- | --- | --- | --- | --- |
| 6.57 | 0.0038 | 3.1 | 3.4 | 7.2 | 4.4 | 11.7 | 5.4 |
| 9.49 | 0.0004 | 0.4 | 0.4 | 0.5 | 0.2 | 0.7 | 0.0 |
| 9.95 | 0.0004 | 0.4 | 0.4 | 0.4 | 0.2 | 0.5 | −0.1 |
| 10.75 | 0.0003 | 0.3 | 0.4 | 0.4 | 0.2 | 0.4 | −0.1 |
| 11.69 | 0.0018 | 1.8 | 1.9 | 1.7 | 0.9 | 1.7 | −0.4 |
| 11.95 | 0.0008 | 0.8 | 0.8 | 0.7 | 0.4 | 0.7 | −0.2 |
| 12.77 | 0.0002 | 0.2 | 0.2 | 0.2 | 0.1 | 0.1 | 0.0 |
| 13.22 | 0.0003 | 0.3 | 0.3 | 0.3 | 0.2 | 0.2 | −0.1 |
| 13.95 | 0.0006 | 0.6 | 0.7 | 0.5 | 0.3 | 0.3 | −0.1 |
| 14.24 | 0.0003 | 0.3 | 0.3 | 0.2 | 0.2 | 0.1 | 0.0 |
| 15.01 | 0.0001 | 0.1 | 0.1 | 0.1 | 0.1 | 0.0 | 0.0 |
| 15.42 | 0.0005 | 0.5 | 0.5 | 0.4 | 0.3 | 0.2 | 0.0 |
| 15.99 | 0.0008 | 0.8 | 0.9 | 0.6 | 0.5 | 0.3 | −0.1 |
| 16.35 | 0.0003 | 0.3 | 0.3 | 0.2 | 0.2 | 0.1 | 0.0 |
| 16.89 | 0.0002 | 0.3 | 0.3 | 0.2 | 0.2 | 0.1 | 0.0 |
| 17.48 | 0.0003 | 0.3 | 0.3 | 0.2 | 0.2 | 0.1 | 0.0 |
| 17.73 | 0.0009 | 1.0 | 1.0 | 0.7 | 0.6 | 0.2 | 0.0 |
| 18.25 | 0.0005 | 0.6 | 0.6 | 0.4 | 0.4 | 0.1 | 0.0 |
| 19.52 | 0.0002 | 0.2 | 0.2 | 0.1 | 0.1 | 0.0 | 0.0 |
| 19.88 | 0.0002 | 0.2 | 0.2 | 0.1 | 0.1 | 0.0 | 0.0 |
| 20.10 | 0.0006 | 0.6 | 0.7 | 0.4 | 0.4 | 0.1 | 0.1 |
| 20.51 | 0.0001 | 0.2 | 0.2 | 0.1 | 0.1 | 0.0 | 0.0 |
| 20.77 | 0.0008 | 0.9 | 1.0 | 0.6 | 0.6 | 0.1 | 0.1 |
| 20.99 | 0.0004 | 0.4 | 0.4 | 0.3 | 0.3 | 0.0 | 0.1 |
| 21.95 | 0.0007 | 0.7 | 0.8 | 0.5 | 0.5 | 0.1 | 0.1 |
| 23.08 | 0.0008 | 0.9 | 1.0 | 0.6 | 0.7 | 0.1 | 0.2 |
| 23.68 | 0.0013 | 1.5 | 1.5 | 0.9 | 1.1 | 0.1 | 0.4 |
| 24.67 | 0.0005 | 0.5 | 0.6 | 0.3 | 0.4 | 0.0 | 0.2 |
| 25.46 | 0.0003 | 0.4 | 0.4 | 0.3 | 0.3 | 0.0 | 0.1 |
| 25.97 | 0.0009 | 1.0 | 1.1 | 0.7 | 0.8 | 0.1 | 0.3 |
| 26.38 | 0.0003 | 0.4 | 0.4 | 0.2 | 0.3 | 0.0 | 0.1 |
| 26.91 | 0.0004 | 0.4 | 0.5 | 0.3 | 0.4 | 0.1 | 0.2 |
| 27.31 | 0.0012 | 1.4 | 1.5 | 1.0 | 1.1 | 0.2 | 0.5 |
| 27.76 | 0.0005 | 0.6 | 0.7 | 0.4 | 0.5 | 0.1 | 0.2 |
| 28.45 | 0.0007 | 0.9 | 0.9 | 0.6 | 0.7 | 0.2 | 0.4 |
| 28.77 | 0.0005 | 0.6 | 0.6 | 0.4 | 0.5 | 0.1 | 0.2 |
| 29.09 | 0.0002 | 0.3 | 0.3 | 0.2 | 0.2 | 0.1 | 0.1 |
| 29.69 | 0.0008 | 0.9 | 0.9 | 0.7 | 0.8 | 0.2 | 0.4 |
| 30.09 | 0.0009 | 1.0 | 1.1 | 0.8 | 0.9 | 0.2 | 0.5 |
| 30.82 | 0.0005 | 0.6 | 0.7 | 0.5 | 0.5 | 0.2 | 0.3 |
| 31.66 | 0.0002 | 0.3 | 0.3 | 0.2 | 0.2 | 0.1 | 0.1 |
| 32.34 | 0.0009 | 1.1 | 1.1 | 0.8 | 0.9 | 0.3 | 0.6 |
| 32.74 | 0.0006 | 0.7 | 0.7 | 0.5 | 0.6 | 0.2 | 0.4 |
| 32.88 | 0.0007 | 0.9 | 0.9 | 0.7 | 0.7 | 0.3 | 0.5 |
| 33.16 | 0.0005 | 0.6 | 0.6 | 0.5 | 0.5 | 0.2 | 0.3 |
| 33.36 | 0.0003 | 0.4 | 0.4 | 0.3 | 0.3 | 0.1 | 0.2 |
| 34.00 | 0.0003 | 0.3 | 0.3 | 0.2 | 0.3 | 0.1 | 0.2 |
| 34.79 | 0.0003 | 0.4 | 0.4 | 0.3 | 0.4 | 0.2 | 0.2 |
| 35.34 | 0.0003 | 0.4 | 0.4 | 0.3 | 0.3 | 0.2 | 0.2 |
| 35.74 | 0.0006 | 0.7 | 0.8 | 0.6 | 0.7 | 0.3 | 0.4 |
| 36.21 | 0.0001 | 0.2 | 0.2 | 0.1 | 0.1 | 0.1 | 0.1 |
| 36.46 | 0.0027 | 3.3 | 3.4 | 2.7 | 3.0 | 1.4 | 2.0 |
| 36.92 | 0.0006 | 0.7 | 0.8 | 0.6 | 0.7 | 0.3 | 0.5 |
| 38.26 | 0.0012 | 1.4 | 1.5 | 1.2 | 1.3 | 0.7 | 0.9 |
| 38.47 | 0.0002 | 0.3 | 0.3 | 0.2 | 0.2 | 0.1 | 0.2 |
| 39.33 | 0.0010 | 1.2 | 1.2 | 1.0 | 1.1 | 0.6 | 0.8 |
| 41.11 | 0.0007 | 0.8 | 0.8 | 0.7 | 0.8 | 0.5 | 0.6 |
| 41.62 | 0.0011 | 1.3 | 1.4 | 1.1 | 1.2 | 0.8 | 0.9 |
| 42.83 | 0.0009 | 1.1 | 1.1 | 0.9 | 1.0 | 0.7 | 0.8 |
| 45.05 | 0.0063 | 7.8 | 8.1 | 7.1 | 7.5 | 5.2 | 6.1 |
| 46.03 | 0.0061 | 7.6 | 7.9 | 6.9 | 7.3 | 5.2 | 6.0 |
| 47.64 | 0.0003 | 0.3 | 0.4 | 0.3 | 0.3 | 0.2 | 0.3 |
| 48.24 | 0.0003 | 0.4 | 0.4 | 0.3 | 0.4 | 0.3 | 0.3 |
| 49.05 | 0.0017 | 2.1 | 2.1 | 1.9 | 2.0 | 1.5 | 1.7 |
| 49.63 | 0.0010 | 1.3 | 1.3 | 1.2 | 1.2 | 0.9 | 1.1 |
| 50.24 | 0.0091 | 11.4 | 11.7 | 10.6 | 11.2 | 8.6 | 9.6 |
| 51.27 | 0.0022 | 2.8 | 2.9 | 2.6 | 2.8 | 2.1 | 2.4 |
| 52.28 | 0.0162 | 20.5 | 21.1 | 19.3 | 20.2 | 15.9 | 17.7 |
| 52.95 | 0.0139 | 17.6 | 18.2 | 16.7 | 17.4 | 13.9 | 15.3 |
| 54.23 | 0.0003 | 0.4 | 0.4 | 0.3 | 0.3 | 0.3 | 0.3 |
| 54.93 | 0.0062 | 7.8 | 8.1 | 7.4 | 7.8 | 6.3 | 6.9 |
| 55.03 | 0.0022 | 2.9 | 2.9 | 2.7 | 2.8 | 2.3 | 2.5 |
| 56.85 | 0.0007 | 0.9 | 1.0 | 0.9 | 0.9 | 0.8 | 0.9 |
| 57.16 | 0.0029 | 3.7 | 3.8 | 3.5 | 3.6 | 3.0 | 3.3 |
| 57.67 | 0.0038 | 4.8 | 4.9 | 4.6 | 4.8 | 4.0 | 4.3 |
| 58.60 | 0.0043 | 5.5 | 5.7 | 5.3 | 5.5 | 4.6 | 5.0 |
| 59.18 | 0.0005 | 0.6 | 0.7 | 0.6 | 0.6 | 0.5 | 0.6 |
| 59.58 | 0.0075 | 9.7 | 9.9 | 9.3 | 9.6 | 8.2 | 8.8 |
| 60.80 | 0.0016 | 2.1 | 2.2 | 2.0 | 2.1 | 1.8 | 1.9 |
| 65.78 | 0.0026 | 3.4 | 3.5 | 3.3 | 3.4 | 3.0 | 3.2 |
| 66.80 | 0.0007 | 0.9 | 0.9 | 0.9 | 0.9 | 0.8 | 0.8 |
| 67.68 | 0.0001 | 0.1 | 0.1 | 0.1 | 0.1 | 0.1 | 0.1 |
| 67.79 | 0.0005 | 0.7 | 0.7 | 0.6 | 0.7 | 0.6 | 0.6 |
| 68.06 | 0.0005 | 0.6 | 0.6 | 0.6 | 0.6 | 0.5 | 0.6 |
| 68.42 | 0.0023 | 3.0 | 3.1 | 2.9 | 3.0 | 2.7 | 2.8 |
| 69.09 | 0.0005 | 0.6 | 0.6 | 0.6 | 0.6 | 0.6 | 0.6 |
| 69.31 | 0.0015 | 1.9 | 1.9 | 1.9 | 1.9 | 1.7 | 1.8 |
| 70.24 | 0.0008 | 1.0 | 1.0 | 1.0 | 1.0 | 0.9 | 1.0 |
| 71.58 | 0.0022 | 2.9 | 2.9 | 2.8 | 2.9 | 2.6 | 2.7 |
| 72.39 | 0.0012 | 1.5 | 1.6 | 1.5 | 1.6 | 1.4 | 1.5 |
| 72.68 | 0.0001 | 0.2 | 0.2 | 0.2 | 0.2 | 0.2 | 0.2 |
| 73.07 | 0.0011 | 1.4 | 1.4 | 1.4 | 1.4 | 1.3 | 1.3 |
| 75.04 | 0.0007 | 0.9 | 0.9 | 0.9 | 0.9 | 0.9 | 0.9 |
| 75.38 | 0.0020 | 2.6 | 2.6 | 2.5 | 2.6 | 2.4 | 2.5 |
| 75.90 | 0.0018 | 2.4 | 2.5 | 2.4 | 2.4 | 2.2 | 2.3 |
| 76.38 | 0.0006 | 0.8 | 0.8 | 0.8 | 0.8 | 0.7 | 0.8 |
| 77.30 | 0.0005 | 0.6 | 0.6 | 0.6 | 0.6 | 0.6 | 0.6 |
| 77.66 | 0.0002 | 0.3 | 0.3 | 0.2 | 0.3 | 0.2 | 0.2 |
| 78.46 | 0.0077 | 10.1 | 10.3 | 10.0 | 10.3 | 9.5 | 9.9 |
| 80.09 | 0.0019 | 2.6 | 2.6 | 2.5 | 2.6 | 2.4 | 2.5 |
| 81.12 | 0.0006 | 0.8 | 0.8 | 0.7 | 0.8 | 0.7 | 0.7 |
| 81.96 | 0.0010 | 1.3 | 1.3 | 1.3 | 1.3 | 1.2 | 1.3 |
| 114.22 | 0.0004 | 0.6 | 0.6 | 0.6 | 0.6 | 0.6 | 0.6 |
| 115.74 | 0.0006 | 0.8 | 0.8 | 0.8 | 0.8 | 0.8 | 0.8 |
| 119.12 | 0.0004 | 0.6 | 0.6 | 0.6 | 0.6 | 0.6 | 0.6 |
| 121.75 | 0.0001 | 0.1 | 0.1 | 0.1 | 0.1 | 0.1 | 0.1 |
| 122.45 | 0.0003 | 0.4 | 0.4 | 0.4 | 0.4 | 0.4 | 0.4 |
| 123.17 | 0.0003 | 0.4 | 0.4 | 0.4 | 0.4 | 0.4 | 0.4 |
| 123.53 | 0.0001 | 0.2 | 0.2 | 0.2 | 0.2 | 0.2 | 0.2 |
| 123.93 | 0.0002 | 0.3 | 0.3 | 0.3 | 0.3 | 0.2 | 0.3 |
| 125.50 | 0.0002 | 0.3 | 0.3 | 0.3 | 0.3 | 0.3 | 0.3 |
| 125.91 | 0.0006 | 0.8 | 0.8 | 0.8 | 0.8 | 0.8 | 0.8 |
| 126.39 | 0.0002 | 0.2 | 0.2 | 0.2 | 0.2 | 0.2 | 0.2 |
| 126.75 | 0.0001 | 0.1 | 0.1 | 0.1 | 0.1 | 0.1 | 0.1 |
| 127.07 | 0.0001 | 0.1 | 0.1 | 0.1 | 0.1 | 0.1 | 0.1 |
| 127.65 | 0.0006 | 0.8 | 0.8 | 0.8 | 0.8 | 0.8 | 0.8 |
| 129.35 | 0.0006 | 0.8 | 0.8 | 0.8 | 0.8 | 0.8 | 0.8 |
| 129.85 | 0.0002 | 0.3 | 0.3 | 0.3 | 0.3 | 0.3 | 0.3 |
| 131.08 | 0.0002 | 0.3 | 0.3 | 0.3 | 0.3 | 0.3 | 0.3 |
| 131.44 | 0.0002 | 0.2 | 0.3 | 0.2 | 0.3 | 0.2 | 0.3 |
| 131.83 | 0.0012 | 1.6 | 1.6 | 1.6 | 1.6 | 1.6 | 1.6 |
| 133.20 | 0.0032 | 4.4 | 4.4 | 4.4 | 4.4 | 4.3 | 4.4 |
| 134.62 | 0.0026 | 3.6 | 3.6 | 3.6 | 3.6 | 3.5 | 3.6 |
| 136.03 | 0.0015 | 2.1 | 2.1 | 2.1 | 2.1 | 2.1 | 2.1 |
| 138.18 | 0.0075 | 10.3 | 10.4 | 10.2 | 10.4 | 10.2 | 10.3 |
| 139.74 | 0.0007 | 0.9 | 1.0 | 0.9 | 1.0 | 0.9 | 0.9 |
| 141.10 | 0.0068 | 9.2 | 9.3 | 9.2 | 9.3 | 9.2 | 9.3 |
| 142.89 | 0.0047 | 6.4 | 6.5 | 6.4 | 6.5 | 6.3 | 6.4 |
| 144.13 | 0.0221 | 30.3 | 30.6 | 30.3 | 30.6 | 30.1 | 30.5 |
| 145.59 | 0.0219 | 30.0 | 30.4 | 30.0 | 30.4 | 29.8 | 30.2 |
| Sum | 0.2346 | 299.6 | 307.3 | 287.3 | 291.9 | 255.0 | 259.9 |

Both edges move into the gap, so its shift is minus their sum. A band isn't parabolic over the whole sphere, so the sum is repeated with every mass halved and doubled, and the larger change is its error bar.

| T (K) | Shift of the gap (meV) | With the masses halved | Doubled | Error bar |
| --- | --- | --- | --- | --- |
| 0 | −607.0 | −562.7 | −636.7 | 44.3 |
| 300 | −579.2 | −552.9 | −600.5 | 26.3 |
| 600 | −514.9 | −502.3 | −541.3 | 26.4 |

Fröhlich's coupling constant, the sum of s e²k/2ħω averaged over directions, is 14.69 for holes and 17.61 for electrons with these masses. Thermally averaged masses and one effective phonon would give other constants.

### Thermal expansion

The supercells keep the static lattice. In the calculation of compression and biaxial strain, VASP's relaxations under pressure changed this polymorph's gap by dE/d ln V = −2.14 eV. The calculation of thermal expansion and heat capacity works to first order in the phonons' Grüneisen tensors, in the structure search's learned potential, which isn't PET-MAD. It gave the volume's expansion coefficient, in 10⁻⁶/K, as 10.0 at 100 K, 18.9 at 200 K, 22.9 at 300 K, 25.0 at 400 K and 27.1 at 600 K. That is joined by straight lines from zero at 0 K and integrated. This leaves out the expansion by zero-point motion, and takes the cell to swell in the shape in which it shrinks under pressure.

| T (K) | ΔV/V | Shift of the gap (meV) |
| --- | --- | --- |
| 300 | 0.00403 | −2.14 eV × 0.00403 = −8.6 |
| 600 | 0.01164 | −2.14 eV × 0.01164 = −24.9 |

### Error bars and the sum

The sampling error is the standard error over the patterns. The error from the choice of levels is the difference from the wide groups' mean shifts, of −252.2 meV at 0 K, −319.0 meV at 300 K and −480.4 meV at 600 K. The error from the size is the difference between the two supercells' wide groups at 300 K, |−319.0 − (−375.8)| = 56.9 meV, or that difference's standard error of 28.9 meV if it is more. It includes the smaller supercell's sampling noise and its coarser sum over the electrons' wave vectors, and tests no direction in which the two are equally long. At another temperature it is multiplied by the ratio of the wide groups' shifts, capped at 2. The error from the amplitudes is the shift times |1/√r − 1| at 0 K, and times |1/r − 1| above.

| T (K) | Sampling (meV) | Choice of levels (meV) | Supercell's size, by the wider groups (meV) | Amplitudes (meV) | In quadrature (meV) | DFT's restoring work over the harmonic one |
| --- | --- | --- | --- | --- | --- | --- |
| 0 | 32.0 | 43.7 | 44.9 | 5.5 | 70.6 | 1.04 |
| 300 | 30.3 | 46.3 | 56.9 | 23.6 | 82.7 | 1.07 |
| 600 | 29.8 | 70.4 | 85.6 | 62.2 | 130.6 | 1.13 |

The parts add up as follows, and their bars in quadrature.

| T (K) | In the supercell (meV) | By longer polar waves (meV) | By expansion (meV) | In all (meV) |
| --- | --- | --- | --- | --- |
| 0 | −296 ± 71 | −607 ± 44 | 0 | −903 ± 83 |
| 300 | −365 ± 83 | −579 ± 26 | −9 | −953 ± 87 |
| 600 | −551 ± 131 | −515 ± 26 | −25 | −1091 ± 133 |

Between 300 and 600 K the slope is (−1091 − (−953))/300 = −0.460 meV/K. The patterns' own slopes in the supercell are −0.607, −0.657 and −0.592 meV/K, with a standard error of 0.019. The errors from the levels, the size and the amplitudes change between those temperatures by 0.081, 0.096 and 0.129 meV/K, and all four in quadrature give ±0.181 meV/K.

If one phonon of energy E did it all, the supercell's shift would be A coth(E/2kT). A least-squares fit to the three temperatures gives A = −299.9 meV and E = 62.7 meV, and misses by at most 7.3 meV. Fitted one at a time, the patterns give 71.2, 58.9 and 57.3 meV, a standard error of 4.4. Fitted in the same way, the wider groups of levels give 61.2. The supercell's mean phonon has 58.4 meV.

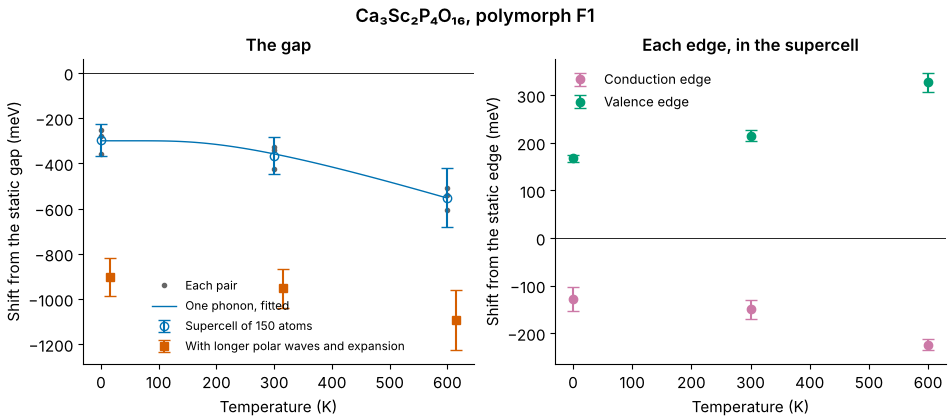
The gap's shift from its value with the atoms at rest, with its error bars (left), and each edge's shift in the main supercell, with its standard error (right). Points of one temperature are set a little apart.

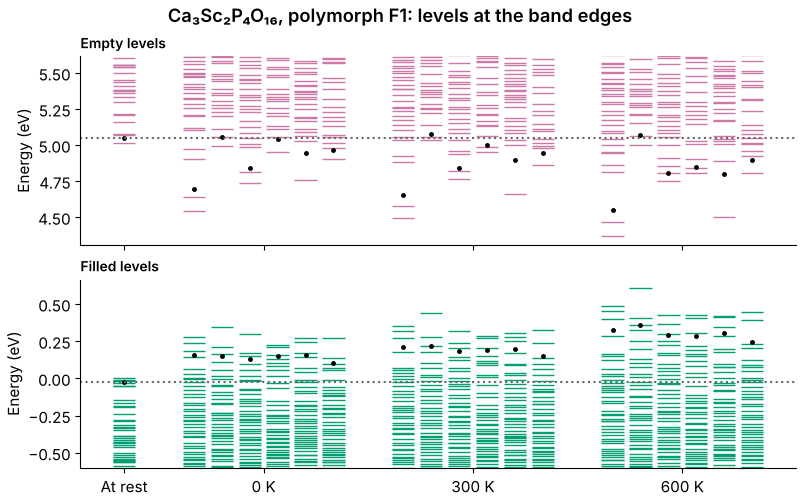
The levels at each band edge's wave vector in the main supercell, at rest and in each displaced arrangement that is used, measured from the highest filled level at rest. Black dots are the means that stand for the edges, and the dotted lines are those at rest.

### Limits

No bar covers the functional's error in the coupling, or the error of the expansion's part. Self-trapping and spin–orbit coupling are left out. Each edge is followed at one wave vector, and another may pass it.

Fröhlich's coupling constant is 14.7 for holes and 17.6 for electrons, from the masses at the very edges and summed over all polar phonons (thermally averaged masses and one effective phonon, as used for mobility, give other values). The longer polar waves are taken only to lowest order, which no bar covers.

The longer polar waves' part is for a free electron and a free hole, and would be smaller for a bound pair. Its bar is from halving and doubling the masses.

The expansion by zero-point motion is left out.

### Wall time and hardware

Phonons by finite displacements in PET-MAD, supercells of 150 and 50 atoms: 189 s of wall time on 16 virtual x86-64 CPUs (AMD EPYC), loading included
